# Simulated properties of In2Ni3Si3, polymorph S4

The nominal charges in In2Ni3Si3 are In +3, Ni +2 and Si -4. A structure search gave the polymorphs and their orderings their names. “The learned potential” is the interatomic potential of that search. PET-MAD and PET-OMat are open learned potentials, and are named wherever they're used. Our DFT code, like VASP, is a plane-wave DFT code. These logs supplement a report on the compound, whose other calculations supply the inputs that aren't derived here.

S4, an ordered state, as partly relaxed in r²SCAN+rVV10 with no U, in fractional coordinates:
P1; a 4.785, b 7.506, c 27.179, α 92.3, β 90.3, γ 90.1
In 0.489 0.234 0.498
In 0.816 0.704 0.953
In 0.167 0.762 0.043
In 0.028 0.174 0.052
In 0.305 0.189 0.150
In 0.261 0.553 0.880
In 0.675 0.278 0.846
In 0.719 0.914 0.115
In 0.486 0.029 0.982
In 0.489 0.734 0.498
In 0.953 0.292 0.944
In 0.495 0.437 0.014
In 0.263 0.680 0.150
In 0.234 0.013 0.879
In 0.717 0.786 0.846
In 0.746 0.454 0.117
Si 0.711 0.964 0.356
Si 0.267 0.503 0.640
Si 0.758 0.247 0.593
Si 0.220 0.221 0.403
Si 0.964 0.978 0.453
Si 0.014 0.489 0.543
Si 0.745 0.511 0.696
Si 0.233 0.956 0.300
Si 0.685 0.198 0.253
Si 0.294 0.268 0.743
Si 0.016 0.524 0.786
Si 0.963 0.942 0.210
Si 0.710 0.464 0.356
Si 0.268 0.003 0.640
Si 0.758 0.747 0.592
Si 0.219 0.720 0.404
Si 0.964 0.477 0.453
Si 0.014 0.990 0.543
Si 0.742 0.011 0.696
Si 0.236 0.456 0.300
Si 0.687 0.700 0.254
Si 0.292 0.767 0.742
Si 0.015 0.024 0.784
Si 0.964 0.442 0.212
Ni 0.756 0.222 0.414
Ni 0.221 0.245 0.582
Ni 0.466 0.210 0.330
Ni 0.964 0.210 0.328
Ni 0.537 0.493 0.564
Ni 0.441 0.975 0.432
Ni 0.805 0.269 0.751
Ni 0.174 0.197 0.245
Ni 0.513 0.257 0.666
Ni 0.014 0.257 0.668
Ni 0.484 0.942 0.218
Ni 0.495 0.524 0.778
Ni 0.756 0.723 0.414
Ni 0.222 0.745 0.582
Ni 0.465 0.711 0.331
Ni 0.963 0.710 0.329
Ni 0.537 0.993 0.564
Ni 0.441 0.475 0.432
Ni 0.803 0.769 0.749
Ni 0.176 0.698 0.247
Ni 0.513 0.756 0.665
Ni 0.015 0.757 0.667
Ni 0.487 0.445 0.217
Ni 0.492 0.022 0.779
In has 0 to 10 Si at 2.78–3.37 Å (uncounted ones from 3.47); Ni has 5 or 6 Si at 2.24–2.58 Å; Si–Si contacts of 2.47–2.58 Å.
By those neighbours, the In polyhedra share corners, edges and faces with one another and form isolated groups, chains and sheets; the Ni polyhedra share corners, edges and faces with one another and form sheets. All the bonds between cations and anions together form isolated groups and sheets.

A calculation below may use another cell or other axes, or relax the structure again.

## Magnetism of In2Ni3Si3, polymorph S4

These runs look for the magnetic ground state. They fix a Hubbard U, try several fillings of the open shells, and go on to compare spin orders where there are any to compare.

Starting structure, polymorph S4, from a relaxation in r²SCAN+rVV10 that didn't meet its tolerances
atoms  volume (Å³ an atom)
64     15.242

Our DFT code, linear response in r²SCAN+U, polymorph S4, in a first state, with U in = Ni 4.0 eV, cell repeated 1×1×1
Crystal: 64 atoms, lattice volume = 975.511 Å³
Ni (atom 24 and its equivalents): n₀ = 9.0139, χ₀ = -0.3157 eV⁻¹, χ = -0.0728 eV⁻¹, U = 10.574 eV
Ni (atom 25 and its equivalents): n₀ = 9.0141, χ₀ = -0.3155 eV⁻¹, χ = -0.0728 eV⁻¹, U = 10.568 eV
Ni (atom 26 and its equivalents): n₀ = 9.0133, χ₀ = -0.2960 eV⁻¹, χ = -0.0725 eV⁻¹, U = 10.413 eV
Ni (atom 27 and its equivalents): n₀ = 9.0139, χ₀ = -0.3288 eV⁻¹, χ = -0.0750 eV⁻¹, U = 10.296 eV
Ni (atom 28 and its equivalents): n₀ = 9.0545, χ₀ = -0.3018 eV⁻¹, χ = -0.0725 eV⁻¹, U = 10.475 eV
Ni (atom 29 and its equivalents): n₀ = 9.0545, χ₀ = -0.3017 eV⁻¹, χ = -0.0725 eV⁻¹, U = 10.477 eV
Ni (atom 30 and its equivalents): n₀ = 9.0131, χ₀ = -0.3217 eV⁻¹, χ = -0.0725 eV⁻¹, U = 10.693 eV
Ni (atom 31 and its equivalents): n₀ = 9.0132, χ₀ = -0.3219 eV⁻¹, χ = -0.0724 eV⁻¹, U = 10.695 eV
(the other sites' lines are left out, though they count in each element's mean)

Our DFT code, linear response in r²SCAN+U, polymorph S4, in the lowest state of the search below, with U in = Ni 10.48 eV, cell repeated 1×1×1
Crystal: 64 atoms, lattice volume = 975.511 Å³
Ni (atom 24 and its equivalents): n₀ = 8.7917, χ₀ = -0.1070 eV⁻¹, χ = -0.0532 eV⁻¹, U = 9.464 eV
Ni (atom 25 and its equivalents): n₀ = 8.7927, χ₀ = -0.1066 eV⁻¹, χ = -0.0530 eV⁻¹, U = 9.499 eV
Ni (atom 26 and its equivalents): n₀ = 9.1812, χ₀ = -0.1940 eV⁻¹, χ = -0.0587 eV⁻¹, U = 11.894 eV
Ni (atom 27 and its equivalents): n₀ = 8.7611, χ₀ = -0.0898 eV⁻¹, χ = -0.0461 eV⁻¹, U = 10.550 eV
Ni (atom 28 and its equivalents): n₀ = 8.7521, χ₀ = -0.0821 eV⁻¹, χ = -0.0430 eV⁻¹, U = 11.070 eV
Ni (atom 29 and its equivalents): n₀ = 8.7416, χ₀ = -0.0807 eV⁻¹, χ = -0.0423 eV⁻¹, U = 11.272 eV
Ni (atom 30 and its equivalents): n₀ = 8.7947, χ₀ = -0.1088 eV⁻¹, χ = -0.0543 eV⁻¹, U = 9.228 eV
Ni (atom 31 and its equivalents): n₀ = 8.7941, χ₀ = -0.1083 eV⁻¹, χ = -0.0542 eV⁻¹, U = 9.237 eV
(the other sites' lines are left out, though they count in each element's mean)



Occupation-matrix control in r²SCAN+U, polymorph S4, Ni with 9 electrons: 5 of 5 starts converged (the shell has 5 high-spin fillings), and the lowest 5 are listed
start                                  above lowest (eV an ion)  gap (eV)  moments (μB)
↑ z2 xz yz x2-y2 xy, ↓ z2 xz yz xy     0.0000                    0.00      Ni |m| 0.05 to 0.93
↑ z2 xz yz x2-y2 xy, ↓ z2 yz x2-y2 xy  0.0137                    0.00      Si |m| 0.03 to 0.18 Ni |m| 0.75 to 0.93
↑ z2 xz yz x2-y2 xy, ↓ xz yz x2-y2 xy  0.0151                    0.00      Si |m| 0.00 to 0.16 Ni |m| 0.78 to 0.93
↑ z2 xz yz x2-y2 xy, ↓ z2 xz x2-y2 xy  0.0155                    0.00      Si |m| 0.02 to 0.16 Ni |m| 0.76 to 0.94
↑ z2 xz yz x2-y2 xy, ↓ z2 xz yz x2-y2  0.0193                    0.00      Si |m| 0.02 to 0.12 Ni |m| 0.78 to 0.94

Our DFT code, U-ramping in r²SCAN+U, polymorph S4 (some columns)
ramp step   1: up U = 0.0000 eV  F+E_penalty+E_count = -245431.64987544 eV  (n_scf = 32, accepted)
ramp step   2: up U = 0.2500 eV  F+E_penalty+E_count = -245428.78443570 eV  (n_scf = 19, accepted)
ramp step   3: up U = 0.5000 eV  F+E_penalty+E_count = -245425.93632296 eV  (n_scf = 19, accepted)
ramp step   4: up U = 1.0000 eV  F+E_penalty+E_count = -245420.29195075 eV  (n_scf = 20, accepted)
ramp step   5: up U = 1.5000 eV  F+E_penalty+E_count = -245414.71648365 eV  (n_scf = 19, accepted)
ramp step   6: up U = 2.2500 eV  F+E_penalty+E_count = -245406.48180710 eV  (n_scf = 20, accepted)
ramp step   7: up U = 3.0000 eV  F+E_penalty+E_count = -245398.40034848 eV  (n_scf = 19, accepted)
ramp step   8: up U = 3.7500 eV  F+E_penalty+E_count = -245390.47089191 eV  (n_scf = 19, accepted)
ramp step   9: up U = 4.5000 eV  F+E_penalty+E_count = -245382.69216612 eV  (n_scf = 18, accepted)
ramp step  10: up U = 5.2500 eV  F+E_penalty+E_count = -245375.06286344 eV  (n_scf = 18, accepted)
ramp step  11: up U = 6.0000 eV  F+E_penalty+E_count = -245367.58164458 eV  (n_scf = 18, accepted)
ramp step  12: up U = 6.7500 eV  F+E_penalty+E_count = -245360.24713565 eV  (n_scf = 17, accepted)
ramp step  13: up U = 7.5000 eV  F+E_penalty+E_count = -245353.05792310 eV  (n_scf = 18, accepted)
ramp step  14: up U = 8.2500 eV  F+E_penalty+E_count = -245346.01254958 eV  (n_scf = 18, accepted)
(the later steps, up to the full U, are left out; the next table has where the ramp ended)

The routes to the ground state at that U, polymorph S4. Each is named for its start, which the run is free to leave. The fillings tried have the nominal charge's count of electrons, or one within an electron of it. Where none of them beat the state that the search began with, an element's lowest filling is that state's
route                          E (eV)         gap (eV)  moments (μB)
lowest of all                  -245327.39103  0.0       Ni |m| 0.05 to 0.93
each element's lowest filling  -245327.39103  0.0       Ni |m| 0.05 to 0.93
Our code's search              -245325.88886  0.0       Ni |m| 0.00 to 0.00
U-ramping                      -245325.88886  0.0       Ni |m| 0.00 to 0.00

Unlike fillings after relaxation of the cell and atoms in r²SCAN+U+D4, polymorph S4. The spin orders are calculated on filling 1
state                      atoms  volume (Å³ an atom)  space group  E (eV)         gap (eV)  moments (μB)
filling 1                  64     17.592               P1           -245350.83278  0.0       Ni |m| 0.00 to 0.99
filling 2 (stopped short)  64     17.878               P1           -245350.10238  0.0       Si |m| 0.00 to 0.10 Ni |m| 0.94 to 0.98

The primitive cell to which the supercells and wavevectors below refer, and its spins, polymorph S4
a =   4.7643  -0.0007   0.0903  (Å; length 4.765)
b =  -0.0137   7.8927  -0.6327  (Å; length 7.918)
c =   0.3509  -3.4108  30.2207  (Å; length 30.415)
element  fractional position   moment (μB)
Ni       0.9009 0.1968 0.4111  +0.97
Ni       0.1649 0.2136 0.5785  +0.99
Ni       0.9461 0.3061 0.3288  +0.98
Ni       0.3224 0.4756 0.5370  +0.96
Ni       0.6668 0.8916 0.4030  +0.98
Ni       0.7833 0.2227 0.7546  +0.97
Ni       0.1618 0.2726 0.2382  +0.97
Ni       0.9976 0.1798 0.6713  +0.97
Ni       0.4051 0.9994 0.1940  +0.97
Ni       0.5399 0.5016 0.7992  +0.98
Ni       0.8498 0.5850 0.4007  +0.97
Ni       0.1211 0.7598 0.5813  +0.99
Ni       0.9454 0.8205 0.3240  +0.98
Ni       0.7651 0.0038 0.6005  +0.97
Ni       0.6591 0.4400 0.4684  +0.97
Ni       0.7835 0.7119 0.7544  +0.97
Ni       0.1519 0.7971 0.2386  +0.98
Ni       0.9987 0.6708 0.6749  +0.98
Ni       0.3950 0.5159 0.1983  +0.98
Ni       0.5439 0.9896 0.7956  +0.97

Collinear spin orders in r²SCAN+U, polymorph S4: the lowest 14 of 34, each against parallel spins in its own supercell (rows of the matrix on the primitive cell)
supercell    spins                 above parallel (meV a primitive cell)  gap (eV)
100/010/001  dddddddddduddddddddd  -6.855                                 0.00
100/010/001  udududdduuddududdddd  4.569                                  0.00
100/010/001  dddddddddddddudddddd  5.732                                  0.00
100/010/001  uuuuduuuuuduuudduduu  8.355                                  0.00
100/010/001  uuddddududuuuddduuud  8.735                                  0.00
100/010/001  uuddudduddddududdudd  11.248                                 0.00
100/010/001  uuddduuududduudududu  13.101                                 0.00
100/010/001  ududduudududddduduuu  16.215                                 0.00
100/010/001  udduduuuduuddudddddd  18.149                                 0.00
100/010/001  udddudududduudduudud  18.573                                 0.00
100/010/001  uuuddduuduuudddduudu  20.484                                 0.00
100/010/001  dddduudduududuuuuuuu  21.422                                 0.00
100/010/001  uuuuddddduduudududdd  21.599                                 0.00
100/010/001  uddduuddduududdududu  21.675                                 0.00

The order that is called the lowest from here on, polymorph S4
dddddddddduddddddddd in 100/010/001

Heisenberg fit, E = −Σ J s·s′ over pairs of unit spins within 12.5 Å, polymorph S4: 34 orders, rms energy 23.470 meV, rms miss of an order that is left out 7.870 meV
pair   distance (Å)  pairs a cell  J (meV)         error (meV)
Ni–Ni  2.55–2.72     22            0.054           0.214
Ni–Ni  2.80–2.97     4             0.058           0.324
Ni–Ni  3.10–3.28     3             -0.603          0.381
Ni–Ni  3.46–3.62     4             0.133           0.362
Ni–Ni  3.77–3.92     8             0.600           0.351
Ni–Ni  3.97–4.15     7             not determined
Ni–Ni  4.23–4.42     17            0.513           0.203
Ni–Ni  4.44–4.63     14            0.257           0.183
Ni–Ni  4.66–4.86     37            0.041           0.144
Ni–Ni  4.90–5.03     13            not determined
Ni–Ni  5.11–5.27     11            not determined
Ni–Ni  5.35–5.54     11            not determined
Ni–Ni  5.56–5.76     13            not determined
Ni–Ni  5.78–5.98     18            not determined
Ni–Ni  6.00–6.20     40            not determined
Ni–Ni  6.21–6.37     39            not determined
Ni–Ni  6.41–6.61     25            not determined
Ni–Ni  6.63–6.82     21            not determined
Ni–Ni  6.83–7.02     21            not determined
Ni–Ni  7.04–7.22     22            not determined
Ni–Ni  7.24–7.43     25            not determined
Ni–Ni  7.46–7.66     21            not determined
Ni–Ni  7.67–7.87     25            not determined
Ni–Ni  7.87–8.07     55            not determined
Ni–Ni  8.07–8.26     34            not determined
Ni–Ni  8.27–8.46     33            not determined
Ni–Ni  8.47–8.67     36            not determined
Ni–Ni  8.68–8.88     29            not determined
Ni–Ni  8.88–9.07     33            not determined
Ni–Ni  9.08–9.28     64            not determined
Ni–Ni  9.30–9.50     25            not determined
Ni–Ni  9.51–9.70     55            not determined
Ni–Ni  9.71–9.91     51            not determined
Ni–Ni  9.91–10.11    59            not determined
Ni–Ni  10.11–10.31   55            not determined
Ni–Ni  10.32–10.51   85            not determined
Ni–Ni  10.52–10.72   59            not determined
Ni–Ni  10.72–10.92   55            not determined
Ni–Ni  10.93–11.09   36            not determined
Ni–Ni  11.13–11.33   35            not determined
Ni–Ni  11.33–11.53   54            not determined
Ni–Ni  11.54–11.74   67            not determined
Ni–Ni  11.74–11.94   56            not determined
Ni–Ni  11.94–12.14   56            not determined
Ni–Ni  12.15–12.35   65            not determined
Ni–Ni  12.36–12.50   83            not determined

Classical Monte Carlo on the fitted couplings, without anisotropy, polymorph S4. Those that aren't determined keep the damped fit's own values. The order parameter m is the root of the spins' share in their strongest wavevector, and the other columns are the largest cell's. χ is from the net moment's mean square with nothing subtracted, so in a cell with a net moment it grows with the cell
T (K)  m, 960 spins  m, 1920 spins  m, 3840 spins  C (k_B a spin)  χ (μB/T a spin)  net moment / saturation  wavevector
0.317  0.851         0.937          0.935          0.96            2.16e+03         0.915                    0 0 0
0.421  0.921         0.919          0.841          1.10            1.32e+03         0.823                    0 0 0
0.559  0.887         0.895          0.833          0.94            976              0.815                    0 0 0
0.741  0.898         0.696          0.872          1.12            804              0.853                    0 0 0
0.984  0.884         0.693          0.800          1.18            504              0.773                    0 0 0
1.31   0.786         0.725          0.872          1.09            455              0.852                    0 0 0
1.73   0.839         0.831          0.851          0.85            326              0.832                    0 0 0
2.14   0.763         0.772          0.683          0.99            120              0.553                    0 0 0.5
2.84   0.774         0.761          0.714          0.98            140              0.696                    0 0 0
3.77   0.761         0.717          0.704          1.14            102              0.685                    0 0 0
5      0.620         0.614          0.586          1.17            46.7             0.523                    0 0 0
6.19   0.543         0.510          0.504          1.67            17.5             0.334                    0 0 0.5
8.22   0.294         0.223          0.176          1.41            1.22             0.103                    0 0 0.5
10.2   0.238         0.176          0.131          0.34            0.143            0.039                    0 0.125 0
13.5   0.231         0.168          0.121          0.16            0.0531           0.028                    0.083 0 0.5

Peaks in that Monte Carlo, polymorph S4
spins  peak of m's variance (K)  maximum of smoothed C (K)  its height (k_B a spin)
960    0.91                      7.66                       1.82
1920   1.97                      7.66                       1.95
3840   0.98                      7.13                       1.79
peak of m's variance for 8 sets of couplings drawn from the fit's errors, each cooled through half as many temperatures, 960 spins (K): 1.16, 2.31, 2.95, 2.34, 1.59, 1.26, 3.82, 1.61
their standard deviation (K): 0.92
m at the lowest temperature (0.317 K), from the smallest cell to the largest: 0.851, 0.937, 0.935
the largest cell's strongest wavevector at the 16 temperatures below the peak: 0 0 0 at 14; 0 0 0.5 at 2
its highest m there: 0.935
m stays large well above the peak of its variance, so that peak may lie below the temperature at which the order is lost
changes of that wavevector where m > 0.7: 0.8–0.85 K, [0.0, 0.0, 0.0] to [0.0, 0.0, 0.5]

The lowest order after its own relaxation in r²SCAN+U+D4, polymorph S4
state         atoms  volume (Å³ an atom)  space group  E (eV)         gap (eV)  moments (μB)
lowest order  64     17.592               P1           -245350.84241  0.0       Ni |m| 0.00 to 0.99



Our DFT code, the lowest of the runs with spin–orbit coupling, polymorph S4. Fully relativistic potentials give this energy a zero of its own.
r²SCAN+U gives a shell that isn't half full too little orbital moment, in an f shell by several times, so its orbital and total moments here are unreliable
Magnetization: |M| = 3.2717 μB,  M = (-3.2716, +0.0202, +0.0078) μB
E sigma→0 (E₀):  -245127.378625 eV
--- Hubbard shell moments (per corrected site; Tr N in electrons; μ in μ_B) ---
  shell 0 (Ni): Tr N=9.2625  μ_S=(-0.0172, +0.0010, +0.0005)  μ_L=(-0.0014, -0.0000, +0.0009)  μ=(-0.0186, +0.0010, +0.0014)
  shell 1 (Ni): Tr N=8.7850  μ_S=(-1.0134, -0.0003, +0.0004)  μ_L=(-0.0893, -0.0275, +0.0167)  μ=(-1.1027, -0.0279, +0.0171)
  shell 2 (Ni): Tr N=9.2203  μ_S=(-0.0048, -0.0001, -0.0002)  μ_L=(-0.0000, +0.0006, -0.0002)  μ=(-0.0048, +0.0005, -0.0004)
  shell 3 (Ni): Tr N=9.2569  μ_S=(-0.0035, -0.0001, +0.0001)  μ_L=(+0.0001, +0.0001, -0.0006)  μ=(-0.0034, -0.0000, -0.0005)
  shell 4 (Ni): Tr N=8.7880  μ_S=(-0.9992, -0.0003, +0.0005)  μ_L=(-0.1072, -0.0054, +0.0136)  μ=(-1.1064, -0.0057, +0.0141)
  (the other shells' lines are left out)

On the structure relaxed in HSE06+D4, polymorph S4 (64 atoms, P1, 14.893 Å³ an atom). The gaps are between the points of a coarse k-mesh, and so are upper limits
method and order        E (eV)         gap (eV)  net moment (μB)  moments (μB)
HSE06+D4, lowest order  -245049.31713  0.0       -0.0             Ni |m| 0.00 to 0.00
runs in which some moments turned over or changed size, to under a third, and which so ended in another state than they started in: that relaxation

Our DFT code, HSE06+D4, polymorph S4: the lowest order once more, with slower mixing, since none of the final hybrid runs ended in it. It is on the structure that r²SCAN+U+D4 relaxed, at 500 eV and on a 3×2×1 k-mesh
Crystal: 64 atoms, lattice volume = 1125.861 Å³
Magnetization: -13.3333 μB (361.3333 up, 374.6667 down)
Absolute magnetization: 18.9915 μB (∫|ρ↑−ρ↓|, with the PAW one-centre terms)
E sigma→0 (E₀):  -245028.621212 eV
gap on that mesh (eV): 0.000
element  moment in r²SCAN+U (μB)  in HSE06 (μB)
Ni       -0.97                    -0.81
Ni       -0.99                    -0.93
Ni       -0.98                    -0.95
Ni       -0.96                    -0.88
Ni       -0.98                    -0.93
Ni       -0.97                    -0.79
Ni       -0.97                    -0.90
Ni       -0.97                    -0.00
Ni       -0.97                    -0.94
Ni       -0.98                    -0.85
Ni       +0.98                    +0.94
Ni       -0.99                    -0.88
Ni       -0.98                    -0.82
Ni       -0.97                    -0.95
Ni       -0.97                    -0.80
Ni       -0.97                    -0.85
Ni       -0.98                    -0.35
Ni       -0.98                    -0.07
Ni       -0.98                    -0.91
Ni       -0.97                    -0.86
runs in which some moments turned over or changed size, to under a third, and which so ended in another state than they started in: this one

### Limits

An order is the lowest only among the collinear ones that were tried, and on the one state of the open shells that they started from. Any temperature is for classical spins with fitted couplings. For an open f shell that isn't half filled, those leave out the shell's large anisotropy, and the temperature is no prediction.

## Charges and bonding of In2Ni3Si3 in polymorph S4

It is one ordered structure, in space group P1.

Bader's analysis divides space at the surfaces across which the electron density has no gradient, so that each nucleus has a basin. The basins were found in the density of all electrons, rebuilt from the projector-augmented waves, with the weights of Yu and Trinkle in critic2. The smooth valence density was then added up in them, since a grid can't resolve the cusps at the nuclei.

The cell has 64 atoms, and these vectors in Å, which fix the axes x, y and z and all fractional coordinates: a₁ = (4.7853, 0.0000, 0.0000); a₂ = (-0.0123, 7.5064, 0.0000); a₃ = (-0.1638, -1.0708, 27.1578). The density is that of r²SCAN+rVV10 in VASP at 600 eV, on a 7×5×2 mesh of k-points, and is tabulated on a grid of 80×128×480 points.

```
       N       E                     dE             d eps       ncg     rms          rms(c)
DAV:   1    -0.890239217820E+03   -0.89024E+03   -0.50355E+01 56544   0.153E+02    0.266E+01
DAV:   2    -0.934745970420E+03   -0.44507E+02   -0.10701E+02 44968   0.430E+02    0.964E+01
DAV:   3    -0.944362469862E+03   -0.96165E+01   -0.11529E+02 48464   0.342E+02    0.967E+01
DAV:   4    -0.885568459938E+03    0.58794E+02   -0.78563E+01 59568   0.241E+02    0.252E+01
DAV:   5    -0.882156286467E+03    0.34122E+01   -0.22905E+01 56468   0.114E+02    0.141E+01
DAV:   6    -0.881355122288E+03    0.80116E+00   -0.10116E+01 56888   0.629E+01    0.122E+01
DAV:   7    -0.880804343084E+03    0.55078E+00   -0.44579E+00 51272   0.529E+01    0.887E+00
DAV:   8    -0.880146033593E+03    0.65831E+00   -0.30056E+00 58056   0.349E+01    0.499E+00
DAV:   9    -0.880276582528E+03   -0.13055E+00   -0.17079E+00 52688   0.394E+01    0.507E+00
DAV:  10    -0.880107614042E+03    0.16897E+00   -0.10455E+00 54472   0.300E+01    0.250E+00
DAV:  11    -0.880106456096E+03    0.11579E-02   -0.59738E-01 55936   0.210E+01    0.253E+00
DAV:  12    -0.880098984951E+03    0.74711E-02   -0.24924E-01 45808   0.125E+01    0.173E+00
DAV:  13    -0.880082495846E+03    0.16489E-01   -0.12024E-01 52184   0.878E+00    0.130E+00
DAV:  14    -0.880078081820E+03    0.44140E-02   -0.32734E-02 58184   0.408E+00    0.112E+00
DAV:  15    -0.880073095734E+03    0.49861E-02   -0.14362E-02 48848   0.381E+00    0.903E-01
DAV:  16    -0.880065987196E+03    0.71085E-02   -0.14766E-02 57280   0.369E+00    0.218E-01
DAV:  17    -0.880066803201E+03   -0.81600E-03   -0.10154E-02 57648   0.187E+00    0.218E-01
DAV:  18    -0.880066601235E+03    0.20197E-03   -0.32136E-03 40368   0.158E+00    0.886E-02
DAV:  19    -0.880066607489E+03   -0.62541E-05   -0.13501E-03 53152   0.534E-01    0.678E-02
DAV:  20    -0.880066553814E+03    0.53675E-04   -0.22478E-04 35248   0.442E-01    0.543E-02
DAV:  21    -0.880066481784E+03    0.72030E-04   -0.11651E-04 28576   0.384E-01    0.238E-02
DAV:  22    -0.880066481876E+03   -0.91241E-07   -0.42217E-05 20768   0.213E-01
   1 F= -.88006648E+03 E0= -.88001321E+03  d E =-.106542E+00
```

This is critic2's table, with the atoms in order of atomic number. Volumes are in bohr³, each of 0.14818 Å³. The last column has the valence electrons in each basin, and the columns cp, ncp and mult, which label the sites, aren't used. Nor are Pop and Lap, the sums of the whole density and its Laplacian, which the cusps spoil.

```
* Integrated atomic properties
# Integrable properties 1 to 4
# Id   cp   ncp   Name  Z   mult     Volume            Pop             Lap          electrons
  1    1    1      Si   14  --   8.21615418E+01  1.34687882E+01  2.03239338E-02  3.51942282E+00
  2    2    2      Si   14  --   8.21579591E+01  1.33093848E+01  7.35163447E-02  3.51933013E+00
  3    3    3      Si   14  --   7.79288092E+01  1.31527012E+01 -4.04348171E-01  3.38960036E+00
  4    4    4      Si   14  --   7.80290600E+01  1.31946789E+01 -1.64695850E-01  3.39173813E+00
  5    5    5      Si   14  --   9.74163898E+01  1.38229197E+01 -1.53990545E-01  3.72076949E+00
  6    6    6      Si   14  --   9.73719685E+01  1.37903494E+01 -1.35650156E+00  3.71982504E+00
  7    7    7      Si   14  --   8.20964744E+01  1.33572829E+01 -1.68806284E-02  3.52312295E+00
  8    8    8      Si   14  --   8.20884235E+01  1.34392618E+01 -5.99041087E-02  3.52216601E+00
  9    9    9      Si   14  --   8.32759216E+01  1.33628238E+01  1.37270736E-01  3.47581344E+00
  10   10   10     Si   14  --   8.33141454E+01  1.32432325E+01  2.10844882E-02  3.47681050E+00
  11   11   11     Si   14  --   1.01402073E+02  1.39718701E+01 -2.96411435E-02  3.90245081E+00
  12   12   12     Si   14  --   1.01475441E+02  1.39202388E+01 -1.26021067E-01  3.90019155E+00
  13   13   13     Si   14  --   8.23419262E+01  1.34781742E+01  5.38402936E-02  3.52464850E+00
  14   14   14     Si   14  --   8.22856471E+01  1.32910924E+01  5.75444278E-02  3.52402700E+00
  15   15   15     Si   14  --   7.78556313E+01  1.31822002E+01 -3.45497985E-01  3.39157404E+00
  16   16   16     Si   14  --   7.78642615E+01  1.32738005E+01  2.51262906E-01  3.39125553E+00
  17   17   17     Si   14  --   9.74276576E+01  1.38650207E+01 -6.92659861E-02  3.72158293E+00
  18   18   18     Si   14  --   9.74262147E+01  1.38393110E+01 -1.02459486E+00  3.72147164E+00
  19   19   19     Si   14  --   8.22047475E+01  1.33846303E+01 -2.88647240E-02  3.52885307E+00
  20   20   20     Si   14  --   8.21993444E+01  1.37051996E+01  9.65180690E-02  3.52910661E+00
  21   21   21     Si   14  --   8.33468913E+01  1.35283395E+01 -6.02058559E-01  3.47890159E+00
  22   22   22     Si   14  --   8.34222332E+01  1.34729988E+01 -2.65886513E-01  3.48055335E+00
  23   23   23     Si   14  --   9.69863274E+01  1.39685519E+01 -3.13101105E-01  3.84489744E+00
  24   24   24     Si   14  --   9.70733395E+01  1.38557388E+01  5.00957460E-01  3.84438704E+00
  25   25   25     Ni   28  --   8.01680316E+01  2.72897786E+01 -1.06517293E+00  1.85441672E+01
  26   26   26     Ni   28  --   8.01973611E+01  2.74568062E+01 -9.96032363E-01  1.85460856E+01
  27   27   27     Ni   28  --   7.78589642E+01  2.79529741E+01  3.44423559E-02  1.85647168E+01
  28   28   28     Ni   28  --   7.74721805E+01  2.81418538E+01 -1.81847985E-02  1.83729058E+01
  29   29   29     Ni   28  --   8.66968109E+01  3.40747340E+01  1.14196938E+00  1.86641565E+01
  30   30   30     Ni   28  --   8.67148240E+01  2.82732165E+01  2.51234376E-01  1.86649869E+01
  31   31   31     Ni   28  --   7.83249538E+01  2.73327930E+01  1.20591931E-01  1.85376039E+01
  32   32   32     Ni   28  --   7.83639482E+01  2.88864342E+01 -8.64755077E-02  1.85371961E+01
  33   33   33     Ni   28  --   7.78622008E+01  2.85360136E+01  7.04541576E-02  1.85647613E+01
  34   34   34     Ni   28  --   7.74526577E+01  2.83239063E+01  1.10754732E-01  1.83724253E+01
  35   35   35     Ni   28  --   8.90153473E+01  2.74294100E+01  6.99011873E-01  1.85099176E+01
  36   36   36     Ni   28  --   8.89930163E+01  2.75566560E+01  1.16565994E-01  1.85095220E+01
  37   37   37     Ni   28  --   8.01639797E+01  2.74568329E+01 -1.20383155E+00  1.85414547E+01
  38   38   38     Ni   28  --   8.01468057E+01  2.77858461E+01 -1.08301167E+00  1.85419470E+01
  39   39   39     Ni   28  --   7.76827124E+01  3.16555149E+01 -5.10404206E-01  1.85569732E+01
  40   40   40     Ni   28  --   7.73388773E+01  3.33590264E+01  5.47854050E-01  1.83757103E+01
  41   41   41     Ni   28  --   8.67365631E+01  3.24456679E+01  6.11148785E-01  1.86709836E+01
  42   42   42     Ni   28  --   8.67633097E+01  2.78051771E+01 -2.33236538E-02  1.86702456E+01
  43   43   43     Ni   28  --   7.76617173E+01  2.76368845E+01  1.72437707E-01  1.85396637E+01
  44   44   44     Ni   28  --   7.76463695E+01  2.79252336E+01  3.61817237E+00  1.85401102E+01
  45   45   45     Ni   28  --   7.76951254E+01  2.93886981E+01 -2.37096352E-02  1.85580186E+01
  46   46   46     Ni   28  --   7.73087895E+01  2.91292974E+01  2.34504686E-01  1.83745989E+01
  47   47   47     Ni   28  --   8.86962084E+01  2.91496374E+01 -7.15409259E-01  1.85148238E+01
  48   48   48     Ni   28  --   8.86688921E+01  2.83325894E+01  3.60981896E-01  1.85111839E+01
  49   49   49     In   49  --   1.09679361E+02  6.29001425E+01  2.83336225E+00  1.23289587E+01
  50   50   50     In   49  --   1.79295289E+02  4.73330838E+01  3.61076107E-01  1.29188990E+01
  51   51   51     In   49  --   1.79174373E+02  4.72249463E+01  8.67122419E-01  1.29203516E+01
  52   52   52     In   49  --   1.72755405E+02  4.76039375E+01  6.29535479E-02  1.29919053E+01
  53   53   53     In   49  --   1.49608291E+02  4.73273691E+01 -9.77040047E-01  1.27463703E+01
  54   54   54     In   49  --   1.68479117E+02  4.76123700E+01  1.19790477E-01  1.29282630E+01
  55   55   55     In   49  --   1.49564699E+02  4.76315138E+01 -2.29787643E-01  1.27465025E+01
  56   56   56     In   49  --   1.68604179E+02  4.72943684E+01  1.35435889E-01  1.29280432E+01
  57   57   57     In   49  --   1.79860363E+02  4.94582980E+01  1.22395720E-01  1.29530816E+01
  58   58   58     In   49  --   1.09647124E+02  6.72335638E+01  2.97123763E+00  1.23325845E+01
  59   59   59     In   49  --   1.72633601E+02  4.76746707E+01 -2.55382923E-01  1.29923852E+01
  60   60   60     In   49  --   1.79909400E+02  4.77770551E+01 -1.67934367E-01  1.29542364E+01
  61   61   61     In   49  --   1.42907470E+02  7.74490115E+01 -3.84817708E+00  1.27832589E+01
  62   62   62     In   49  --   1.66500400E+02  4.75026063E+01 -2.40180461E-01  1.29316948E+01
  63   63   63     In   49  --   1.42977728E+02  4.72132148E+01 -2.01971632E-01  1.27840068E+01
  64   64   64     In   49  --   1.66693362E+02  4.76639617E+01 -1.68534464E-01  1.29327946E+01
------------------------------------------------------------------------------------------------
  Sum                            6.58307224E+03  1.84510369E+03 -2.79793133E-11  7.35999995E+02
```

critic2 took 29.7 s, reading the grids included, with 16 threads (AMD EPYC).

The basins hold 736.000 of the cell's 736 valence electrons, and fill 975.51 of its 975.51 Å³. An atom's charge is the valence count that the calculation gives it, less the electrons N in its basin. Its radius is that of a sphere of the basin's volume.

| Site | Atoms | Fractional position | Valence | N | Charge (e) | Volume (Å³) | Radius (Å) |
| --- | --- | --- | --- | --- | --- | --- | --- |
| In1 | 1 | 0.489 0.234 0.498 | 13 | 12.329 | +0.671 | 16.25 | 1.57 |
| In2 | 1 | 0.816 0.704 0.953 | 13 | 12.919 | +0.081 | 26.57 | 1.85 |
| In3 | 1 | 0.167 0.762 0.043 | 13 | 12.920 | +0.080 | 26.55 | 1.85 |
| In4 | 1 | 0.028 0.174 0.052 | 13 | 12.992 | +0.008 | 25.60 | 1.83 |
| In5 | 1 | 0.305 0.189 0.150 | 13 | 12.746 | +0.254 | 22.17 | 1.74 |
| In6 | 1 | 0.261 0.553 0.880 | 13 | 12.928 | +0.072 | 24.97 | 1.81 |
| In7 | 1 | 0.675 0.278 0.846 | 13 | 12.746 | +0.254 | 22.16 | 1.74 |
| In8 | 1 | 0.719 0.914 0.115 | 13 | 12.928 | +0.072 | 24.98 | 1.81 |
| In9 | 1 | 0.486 0.029 0.982 | 13 | 12.953 | +0.047 | 26.65 | 1.85 |
| In10 | 1 | 0.489 0.734 0.498 | 13 | 12.333 | +0.667 | 16.25 | 1.57 |
| In11 | 1 | 0.953 0.292 0.944 | 13 | 12.992 | +0.008 | 25.58 | 1.83 |
| In12 | 1 | 0.495 0.437 0.014 | 13 | 12.954 | +0.046 | 26.66 | 1.85 |
| In13 | 1 | 0.263 0.680 0.150 | 13 | 12.783 | +0.217 | 21.18 | 1.72 |
| In14 | 1 | 0.234 0.013 0.879 | 13 | 12.932 | +0.068 | 24.67 | 1.81 |
| In15 | 1 | 0.717 0.786 0.846 | 13 | 12.784 | +0.216 | 21.19 | 1.72 |
| In16 | 1 | 0.746 0.454 0.117 | 13 | 12.933 | +0.067 | 24.70 | 1.81 |
| Si1 | 1 | 0.711 0.964 0.356 | 4 | 3.519 | +0.481 | 12.18 | 1.43 |
| Si2 | 1 | 0.267 0.503 0.640 | 4 | 3.519 | +0.481 | 12.17 | 1.43 |
| Si3 | 1 | 0.758 0.247 0.593 | 4 | 3.390 | +0.610 | 11.55 | 1.40 |
| Si4 | 1 | 0.220 0.221 0.403 | 4 | 3.392 | +0.608 | 11.56 | 1.40 |
| Si5 | 1 | 0.964 0.978 0.453 | 4 | 3.721 | +0.279 | 14.44 | 1.51 |
| Si6 | 1 | 0.014 0.489 0.543 | 4 | 3.720 | +0.280 | 14.43 | 1.51 |
| Si7 | 1 | 0.745 0.511 0.696 | 4 | 3.523 | +0.477 | 12.17 | 1.43 |
| Si8 | 1 | 0.233 0.956 0.300 | 4 | 3.522 | +0.478 | 12.16 | 1.43 |
| Si9 | 1 | 0.685 0.198 0.253 | 4 | 3.476 | +0.524 | 12.34 | 1.43 |
| Si10 | 1 | 0.294 0.268 0.743 | 4 | 3.477 | +0.523 | 12.35 | 1.43 |
| Si11 | 1 | 0.016 0.524 0.786 | 4 | 3.902 | +0.098 | 15.03 | 1.53 |
| Si12 | 1 | 0.963 0.942 0.210 | 4 | 3.900 | +0.100 | 15.04 | 1.53 |
| Si13 | 1 | 0.710 0.464 0.356 | 4 | 3.525 | +0.475 | 12.20 | 1.43 |
| Si14 | 1 | 0.268 0.003 0.640 | 4 | 3.524 | +0.476 | 12.19 | 1.43 |
| Si15 | 1 | 0.758 0.747 0.592 | 4 | 3.392 | +0.608 | 11.54 | 1.40 |
| Si16 | 1 | 0.219 0.720 0.404 | 4 | 3.391 | +0.609 | 11.54 | 1.40 |
| Si17 | 1 | 0.964 0.477 0.453 | 4 | 3.722 | +0.278 | 14.44 | 1.51 |
| Si18 | 1 | 0.014 0.990 0.543 | 4 | 3.721 | +0.279 | 14.44 | 1.51 |
| Si19 | 1 | 0.742 0.011 0.696 | 4 | 3.529 | +0.471 | 12.18 | 1.43 |
| Si20 | 1 | 0.236 0.456 0.300 | 4 | 3.529 | +0.471 | 12.18 | 1.43 |
| Si21 | 1 | 0.687 0.700 0.254 | 4 | 3.479 | +0.521 | 12.35 | 1.43 |
| Si22 | 1 | 0.292 0.767 0.742 | 4 | 3.481 | +0.519 | 12.36 | 1.43 |
| Si23 | 1 | 0.015 0.024 0.784 | 4 | 3.845 | +0.155 | 14.37 | 1.51 |
| Si24 | 1 | 0.964 0.442 0.212 | 4 | 3.844 | +0.156 | 14.38 | 1.51 |
| Ni1 | 1 | 0.756 0.222 0.414 | 18 | 18.544 | -0.544 | 11.88 | 1.42 |
| Ni2 | 1 | 0.221 0.245 0.582 | 18 | 18.546 | -0.546 | 11.88 | 1.42 |
| Ni3 | 1 | 0.466 0.210 0.330 | 18 | 18.565 | -0.565 | 11.54 | 1.40 |
| Ni4 | 1 | 0.964 0.210 0.328 | 18 | 18.373 | -0.373 | 11.48 | 1.40 |
| Ni5 | 1 | 0.537 0.493 0.564 | 18 | 18.664 | -0.664 | 12.85 | 1.45 |
| Ni6 | 1 | 0.441 0.975 0.432 | 18 | 18.665 | -0.665 | 12.85 | 1.45 |
| Ni7 | 1 | 0.805 0.269 0.751 | 18 | 18.538 | -0.538 | 11.61 | 1.40 |
| Ni8 | 1 | 0.174 0.197 0.245 | 18 | 18.537 | -0.537 | 11.61 | 1.40 |
| Ni9 | 1 | 0.513 0.257 0.666 | 18 | 18.565 | -0.565 | 11.54 | 1.40 |
| Ni10 | 1 | 0.014 0.257 0.668 | 18 | 18.372 | -0.372 | 11.48 | 1.40 |
| Ni11 | 1 | 0.484 0.942 0.218 | 18 | 18.510 | -0.510 | 13.19 | 1.47 |
| Ni12 | 1 | 0.495 0.524 0.778 | 18 | 18.509 | -0.509 | 13.19 | 1.47 |
| Ni13 | 1 | 0.756 0.723 0.414 | 18 | 18.541 | -0.541 | 11.88 | 1.42 |
| Ni14 | 1 | 0.222 0.745 0.582 | 18 | 18.542 | -0.542 | 11.88 | 1.42 |
| Ni15 | 1 | 0.465 0.711 0.331 | 18 | 18.557 | -0.557 | 11.51 | 1.40 |
| Ni16 | 1 | 0.963 0.710 0.329 | 18 | 18.376 | -0.376 | 11.46 | 1.40 |
| Ni17 | 1 | 0.537 0.993 0.564 | 18 | 18.671 | -0.671 | 12.85 | 1.45 |
| Ni18 | 1 | 0.441 0.475 0.432 | 18 | 18.670 | -0.670 | 12.86 | 1.45 |
| Ni19 | 1 | 0.803 0.769 0.749 | 18 | 18.540 | -0.540 | 11.51 | 1.40 |
| Ni20 | 1 | 0.176 0.698 0.247 | 18 | 18.540 | -0.540 | 11.51 | 1.40 |
| Ni21 | 1 | 0.513 0.756 0.665 | 18 | 18.558 | -0.558 | 11.51 | 1.40 |
| Ni22 | 1 | 0.015 0.757 0.667 | 18 | 18.375 | -0.375 | 11.46 | 1.40 |
| Ni23 | 1 | 0.487 0.445 0.217 | 18 | 18.515 | -0.515 | 13.14 | 1.46 |
| Ni24 | 1 | 0.492 0.022 0.779 | 18 | 18.511 | -0.511 | 13.14 | 1.46 |

For an error bar the charges were found again in r²SCAN with lighter settings: 500 eV, a 5×3×1 mesh, a grid of 72×108×384 points and no rVV10.

```
* Integrated atomic properties
# Integrable properties 1 to 4
# Id   cp   ncp   Name  Z   mult     Volume            Pop             Lap          electrons
  1    1    1      Si   14  --   8.27122747E+01  1.35093349E+01  5.06562484E-02  3.55203404E+00
  2    2    2      Si   14  --   8.27062132E+01  1.35623149E+01 -6.35449563E-02  3.55163744E+00
  3    3    3      Si   14  --   7.90783766E+01  1.30855838E+01  7.43937099E-02  3.44202861E+00
  4    4    4      Si   14  --   7.91688229E+01  1.40834939E+01  5.29759865E-01  3.44385393E+00
  5    5    5      Si   14  --   9.80131065E+01  1.35252761E+01  1.02778917E-01  3.74989442E+00
  6    6    6      Si   14  --   9.79363502E+01  1.39342742E+01 -3.23430186E-02  3.74807843E+00
  7    7    7      Si   14  --   8.25361856E+01  1.34040143E+01  6.39751998E-02  3.55202656E+00
  8    8    8      Si   14  --   8.25373990E+01  1.36701334E+01 -1.58232422E-02  3.55123167E+00
  9    9    9      Si   14  --   8.43962303E+01  1.32148575E+01  1.40622634E-01  3.52247254E+00
  10   10   10     Si   14  --   8.44313887E+01  1.43423525E+01  8.87552061E-01  3.52413761E+00
  11   11   11     Si   14  --   1.02196192E+02  1.38419318E+01 -9.30216293E-02  3.93235616E+00
  12   12   12     Si   14  --   1.02287898E+02  1.37319487E+01 -3.59059435E-02  3.93038187E+00
  13   13   13     Si   14  --   8.28676670E+01  1.37587864E+01  9.27959885E-02  3.55612622E+00
  14   14   14     Si   14  --   8.28128316E+01  1.33938347E+01 -9.09064651E-02  3.55539325E+00
  15   15   15     Si   14  --   7.89876871E+01  1.30755616E+01 -6.91920048E-02  3.44343191E+00
  16   16   16     Si   14  --   7.89917323E+01  1.38725265E+01  4.12547904E-01  3.44287390E+00
  17   17   17     Si   14  --   9.80260023E+01  1.35217821E+01  1.38967833E-01  3.75095249E+00
  18   18   18     Si   14  --   9.79992977E+01  1.39164133E+01 -2.98188949E-02  3.75019367E+00
  19   19   19     Si   14  --   8.26142546E+01  1.33500580E+01  1.09482900E-01  3.55683868E+00
  20   20   20     Si   14  --   8.26195504E+01  1.39400781E+01 -5.93994330E-02  3.55731229E+00
  21   21   21     Si   14  --   8.44714796E+01  1.31221890E+01 -3.52163061E-02  3.52649137E+00
  22   22   22     Si   14  --   8.45496192E+01  1.47239976E+01  7.13651871E-01  3.52894198E+00
  23   23   23     Si   14  --   9.78186408E+01  1.39571041E+01 -2.99363691E-01  3.87932253E+00
  24   24   24     Si   14  --   9.78939804E+01  1.35638263E+01  5.80469027E-01  3.87770933E+00
  25   25   25     Ni   28  --   7.95773189E+01  2.84064756E+01 -7.73360216E-01  1.85078170E+01
  26   26   26     Ni   28  --   7.95989557E+01  2.71826729E+01  4.08100535E-02  1.85097566E+01
  27   27   27     Ni   28  --   7.71872689E+01  2.73743056E+01  3.79042124E-02  1.85313426E+01
  28   28   28     Ni   28  --   7.69306916E+01  2.75950010E+01 -1.65556779E-01  1.83427504E+01
  29   29   29     Ni   28  --   8.62767373E+01  2.75955340E+01  6.99112866E-02  1.86328083E+01
  30   30   30     Ni   28  --   8.62958977E+01  2.82319664E+01  1.55484738E-01  1.86333165E+01
  31   31   31     Ni   28  --   7.76021793E+01  2.99707528E+01 -7.66214773E-01  1.84997616E+01
  32   32   32     Ni   28  --   7.76606457E+01  2.74499944E+01 -3.14957462E-01  1.85003921E+01
  33   33   33     Ni   28  --   7.71978645E+01  2.77585346E+01 -1.15582272E-01  1.85314397E+01
  34   34   34     Ni   28  --   7.69109759E+01  2.72928362E+01  2.48892947E-01  1.83420001E+01
  35   35   35     Ni   28  --   8.87126854E+01  2.81666403E+01 -1.57946431E-01  1.84886688E+01
  36   36   36     Ni   28  --   8.87109153E+01  2.71936816E+01 -8.57160286E-02  1.84888674E+01
  37   37   37     Ni   28  --   7.95589250E+01  2.81977909E+01 -7.65176254E-01  1.85045248E+01
  38   38   38     Ni   28  --   7.95359350E+01  2.72568786E+01  6.72876421E-02  1.85048675E+01
  39   39   39     Ni   28  --   7.70210006E+01  2.76154114E+01  4.06910551E-02  1.85239446E+01
  40   40   40     Ni   28  --   7.67907592E+01  2.71862033E+01  5.80428379E-02  1.83450597E+01
  41   41   41     Ni   28  --   8.63090883E+01  2.74795657E+01  6.77313713E-02  1.86394486E+01
  42   42   42     Ni   28  --   8.63474683E+01  2.90967304E+01  1.40992773E-01  1.86387431E+01
  43   43   43     Ni   28  --   7.68655534E+01  2.97620869E+01 -1.13890631E+00  1.84993908E+01
  44   44   44     Ni   28  --   7.68723000E+01  2.74211299E+01 -2.95959568E-01  1.85010462E+01
  45   45   45     Ni   28  --   7.70514490E+01  2.74431533E+01 -1.54223891E-01  1.85254269E+01
  46   46   46     Ni   28  --   7.67650300E+01  2.91090443E+01 -7.71895735E-02  1.83440495E+01
  47   47   47     Ni   28  --   8.84359990E+01  2.79197810E+01 -4.83881397E-01  1.84957219E+01
  48   48   48     Ni   28  --   8.83685921E+01  2.73666235E+01  3.05224334E-01  1.84899493E+01
  49   49   49     In   49  --   1.08525838E+02  4.71901674E+01 -5.01943446E-02  1.23067501E+01
  50   50   50     In   49  --   1.78992588E+02  5.46714067E+01  4.32039975E-01  1.29172824E+01
  51   51   51     In   49  --   1.78854310E+02  4.71334043E+01 -6.41257177E-01  1.29185674E+01
  52   52   52     In   49  --   1.72337633E+02  5.39452036E+01  1.05932358E+00  1.29877912E+01
  53   53   53     In   49  --   1.49066355E+02  4.70400632E+01  3.52541461E-01  1.27316013E+01
  54   54   54     In   49  --   1.68689846E+02  4.77873082E+01  3.89511450E-02  1.29269336E+01
  55   55   55     In   49  --   1.49032792E+02  4.76159228E+01 -1.74341002E-01  1.27321110E+01
  56   56   56     In   49  --   1.68793636E+02  4.71521791E+01  5.68315107E-01  1.29264760E+01
  57   57   57     In   49  --   1.80029966E+02  6.52246504E+01  5.35058608E-01  1.29548558E+01
  58   58   58     In   49  --   1.08429154E+02  4.69070905E+01 -2.72577448E-02  1.23079746E+01
  59   59   59     In   49  --   1.72221001E+02  4.68744666E+01 -9.48668487E-01  1.29883789E+01
  60   60   60     In   49  --   1.80075814E+02  4.70296454E+01 -8.02296728E-01  1.29559035E+01
  61   61   61     In   49  --   1.42539585E+02  4.70414814E+01  1.27612041E-01  1.27719850E+01
  62   62   62     In   49  --   1.66215780E+02  4.69896292E+01  1.38710653E-01  1.29262253E+01
  63   63   63     In   49  --   1.42614965E+02  4.79552305E+01  9.23415553E-01  1.27728865E+01
  64   64   64     In   49  --   1.66415556E+02  5.04109551E+01 -5.43373510E-01  1.29274704E+01
------------------------------------------------------------------------------------------------
  Sum                            6.58307224E+03  1.78914327E+03  7.83173526E-12  7.36000008E+02
```

critic2 took 13.4 s, reading the grids included, with 16 threads (AMD EPYC).

The error bar is the size of the change in each element's mean. It covers the settings, but neither the functional nor the choice of how to divide space.

| Element | First run (e) | Lighter settings (e) | ± |
| --- | --- | --- | --- |
| In | +0.177 | +0.184 | 0.008 |
| Si | +0.415 | +0.378 | 0.037 |
| Ni | -0.533 | -0.501 | 0.032 |

Hirshfeld's rule divides space otherwise. It shares the density at each point among the atoms in proportion to their free, neutral densities, and usually gives smaller charges. Here it was applied to the smooth valence density of the first run.

```
* Integrated atomic properties
# Integrable properties 1 to 4
# Id   cp   ncp   Name  Z   mult     Volume            Pop             Lap          electrons
  1    1    1      Si   14  --   8.58854963E+01  1.37876331E+01  2.07380163E+00  3.90777247E+00
  2    2    2      Si   14  --   8.58834286E+01  1.36283174E+01  2.06610026E+00  3.90776562E+00
  3    3    3      Si   14  --   8.58316190E+01  1.36555113E+01  2.10881851E+00  3.96003655E+00
  4    4    4      Si   14  --   8.58853628E+01  1.36948322E+01  2.05615317E+00  3.95939939E+00
  5    5    5      Si   14  --   9.83773537E+01  1.40202592E+01  1.25227896E+00  3.95770933E+00
  6    6    6      Si   14  --   9.83564118E+01  1.39884994E+01  1.28723119E+00  3.95760792E+00
  7    7    7      Si   14  --   8.58982070E+01  1.36690345E+01  1.98767084E+00  3.90187695E+00
  8    8    8      Si   14  --   8.59079848E+01  1.37518357E+01  2.01488969E+00  3.90173808E+00
  9    9    9      Si   14  --   8.95552660E+01  1.37523395E+01  1.88380199E+00  3.92745272E+00
  10   10   10     Si   14  --   8.95621438E+01  1.36313517E+01  1.87004988E+00  3.92702632E+00
  11   11   11     Si   14  --   9.84680797E+01  1.40303315E+01  1.42974043E+00  4.00394150E+00
  12   12   12     Si   14  --   9.85691065E+01  1.39807738E+01  1.44102051E+00  4.00372690E+00
  13   13   13     Si   14  --   8.59668754E+01  1.37924052E+01  2.06414187E+00  3.90814252E+00
  14   14   14     Si   14  --   8.59273213E+01  1.36063723E+01  2.05733583E+00  3.90866797E+00
  15   15   15     Si   14  --   8.57349811E+01  1.36845787E+01  2.12783377E+00  3.96184457E+00
  16   16   16     Si   14  --   8.57516786E+01  1.37765179E+01  2.10565960E+00  3.96185105E+00
  17   17   17     Si   14  --   9.83806629E+01  1.40612845E+01  1.24966180E+00  3.95741103E+00
  18   18   18     Si   14  --   9.83735999E+01  1.40356673E+01  1.27677665E+00  3.95738893E+00
  19   19   19     Si   14  --   8.58674980E+01  1.36909431E+01  1.97225159E+00  3.90160457E+00
  20   20   20     Si   14  --   8.58591012E+01  1.40114841E+01  2.00218815E+00  3.90186195E+00
  21   21   21     Si   14  --   8.93818661E+01  1.39149915E+01  1.91472711E+00  3.92809447E+00
  22   22   22     Si   14  --   8.94113992E+01  1.38578030E+01  1.88260283E+00  3.92782116E+00
  23   23   23     Si   14  --   9.60704857E+01  1.40800777E+01  1.51226565E+00  4.00122173E+00
  24   24   24     Si   14  --   9.61523775E+01  1.39677872E+01  1.52834258E+00  4.00114204E+00
  25   25   25     Ni   28  --   7.48957482E+01  2.69105621E+01 -1.72064202E+00  1.81013728E+01
  26   26   26     Ni   28  --   7.48842992E+01  2.70757156E+01 -1.69898331E+00  1.81013635E+01
  27   27   27     Ni   28  --   7.25921644E+01  2.75393015E+01 -2.02585190E+00  1.80811965E+01
  28   28   28     Ni   28  --   7.49315806E+01  2.79168217E+01 -1.78775778E+00  1.80883898E+01
  29   29   29     Ni   28  --   7.89207394E+01  3.36081525E+01 -1.85089324E+00  1.81327629E+01
  30   30   30     Ni   28  --   7.89217621E+01  2.78059824E+01 -1.68568526E+00  1.81329255E+01
  31   31   31     Ni   28  --   7.44340598E+01  2.69649422E+01 -1.80797319E+00  1.81030549E+01
  32   32   32     Ni   28  --   7.44668590E+01  2.85188860E+01 -1.85421373E+00  1.81030345E+01
  33   33   33     Ni   28  --   7.25903604E+01  2.81221310E+01 -2.04185465E+00  1.80810307E+01
  34   34   34     Ni   28  --   7.49197177E+01  2.80991599E+01 -1.79157596E+00  1.80882364E+01
  35   35   35     Ni   28  --   8.42208271E+01  2.71150243E+01 -1.62359999E+00  1.81352997E+01
  36   36   36     Ni   28  --   8.41977375E+01  2.72424462E+01 -1.63682553E+00  1.81349876E+01
  37   37   37     Ni   28  --   7.49102725E+01  2.70801812E+01 -1.69824173E+00  1.81014008E+01
  38   38   38     Ni   28  --   7.48893046E+01  2.74087494E+01 -1.69522984E+00  1.81013671E+01
  39   39   39     Ni   28  --   7.25291179E+01  3.12484694E+01 -2.11449462E+00  1.80803845E+01
  40   40   40     Ni   28  --   7.47741346E+01  3.31317800E+01 -1.93509390E+00  1.80888316E+01
  41   41   41     Ni   28  --   7.88511954E+01  3.19730051E+01 -1.80919903E+00  1.81332429E+01
  42   42   42     Ni   28  --   7.88913151E+01  2.73333920E+01 -1.67589850E+00  1.81334365E+01
  43   43   43     Ni   28  --   7.38229767E+01  2.72679788E+01 -1.81402864E+00  1.81039928E+01
  44   44   44     Ni   28  --   7.38017610E+01  2.75557919E+01 -1.80186569E+00  1.81038895E+01
  45   45   45     Ni   28  --   7.25223202E+01  2.89806329E+01 -2.05899627E+00  1.80803667E+01
  46   46   46     Ni   28  --   7.47646604E+01  2.89029596E+01 -1.81318456E+00  1.80886689E+01
  47   47   47     Ni   28  --   8.38043180E+01  2.88333521E+01 -1.65780618E+00  1.81375165E+01
  48   48   48     Ni   28  --   8.38555573E+01  2.80205363E+01 -1.64112443E+00  1.81381449E+01
  49   49   49     In   49  --   1.19298915E+02  6.32546114E+01  1.01881584E-01  1.27219141E+01
  50   50   50     In   49  --   1.82276558E+02  4.73937523E+01  3.46154081E-02  1.29795282E+01
  51   51   51     In   49  --   1.82128940E+02  4.72847204E+01  4.09455166E-02  1.29800969E+01
  52   52   52     In   49  --   1.73793194E+02  4.76130701E+01  1.61820256E-02  1.30009293E+01
  53   53   53     In   49  --   1.51502392E+02  4.74546742E+01  4.07220406E-02  1.28881337E+01
  54   54   54     In   49  --   1.67468690E+02  4.76414409E+01 -6.47729788E-02  1.29596330E+01
  55   55   55     In   49  --   1.51451205E+02  4.77589205E+01  3.20107096E-02  1.28883602E+01
  56   56   56     In   49  --   1.67610493E+02  4.73236963E+01 -5.25969183E-02  1.29596524E+01
  57   57   57     In   49  --   1.81534986E+02  4.94933201E+01  1.40483915E-02  1.29881046E+01
  58   58   58     In   49  --   1.19169245E+02  6.75853056E+01  8.68458047E-02  1.27230527E+01
  59   59   59     In   49  --   1.73683015E+02  4.76836439E+01  1.59036702E-02  1.30012380E+01
  60   60   60     In   49  --   1.81534169E+02  4.78111524E+01  1.76691066E-02  1.29883387E+01
  61   61   61     In   49  --   1.45343136E+02  7.75521106E+01 -7.47626698E-02  1.28995606E+01
  62   62   62     In   49  --   1.66141286E+02  4.75250029E+01 -6.94608583E-02  1.29565936E+01
  63   63   63     In   49  --   1.45385864E+02  4.73159018E+01 -7.32396756E-03  1.28998400E+01
  64   64   64     In   49  --   1.66299052E+02  4.76857760E+01 -5.62314069E-02  1.29570150E+01
------------------------------------------------------------------------------------------------
  Sum                            6.58307224E+03  1.84510369E+03 -1.71083671E-09  7.35999995E+02
```

critic2 took 54.3 s, reading the grids included, with 16 threads (AMD EPYC).

| Element | Valence | Mean N | Hirshfeld charge (e) | Bader charge (e) |
| --- | --- | --- | --- | --- |
| In | 13 | 12.924 | +0.076 | +0.177 |
| Si | 4 | 3.943 | +0.057 | +0.415 |
| Ni | 18 | 18.107 | -0.107 | -0.533 |

The nominal charges are oxidation states that were assumed with the composition, and not calculated, so they need not be this structure's. Against them the mean Bader charges are In +0.18 for +3 (6%), Si +0.41 for -4 (the opposite sign) and Ni -0.53 for +2 (the opposite sign).

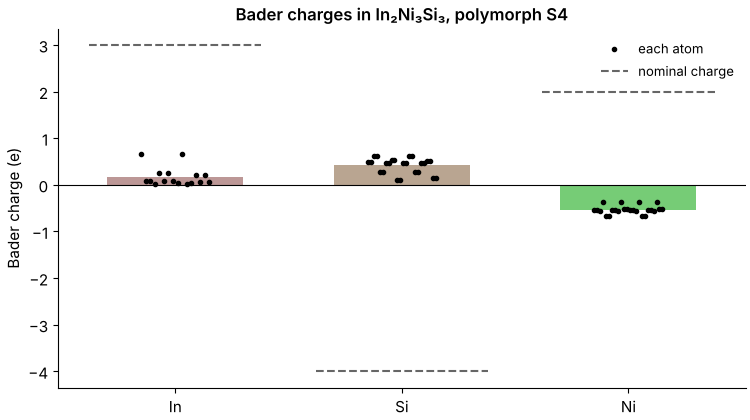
The Bader charge of each atom (dots) and each element's mean (bars), with the assumed nominal charges (dashed).

Neighbours are pairs with no third atom in the sphere that they span, and within 1.2 times either atom's nearest distance, with each distance scaled by the two covalent radii. A contact with under a fifth of the density of the densest one between the same elements is left out, as is one whose line dips twice. Along each pair's straight line the density of all electrons was interpolated, and its least value found. That lies close to the bond critical point of an unbent bond. It is low where closed shells touch, and higher where electrons are shared. Its place divides the distance into two radii.

| Pair | Distance (Å) | In the cell | Least density (e/Å³) | First radius (Å) | Second radius (Å) |
| --- | --- | --- | --- | --- | --- |
| Si3–Ni2 | 2.238 | 1 | 0.531 | 1.01 | 1.23 |
| Si15–Ni14 | 2.238 | 1 | 0.531 | 1.01 | 1.23 |
| Si16–Ni13 | 2.238 | 1 | 0.531 | 1.01 | 1.23 |
| Si4–Ni1 | 2.240 | 1 | 0.529 | 1.01 | 1.23 |
| Si3–Ni17 | 2.284 | 1 | 0.509 | 1.05 | 1.23 |
| Si4–Ni18 | 2.285 | 1 | 0.508 | 1.05 | 1.23 |
| Si15–Ni5 | 2.286 | 1 | 0.507 | 1.05 | 1.23 |
| Si16–Ni6 | 2.286 | 1 | 0.507 | 1.05 | 1.23 |
| Si15–Ni17 | 2.287 | 1 | 0.506 | 1.05 | 1.23 |
| Si16–Ni18 | 2.287 | 1 | 0.506 | 1.05 | 1.23 |
| Si3–Ni5 | 2.288 | 1 | 0.506 | 1.05 | 1.24 |
| Si4–Ni6 | 2.288 | 1 | 0.506 | 1.05 | 1.24 |
| Si23–Ni24 | 2.289 | 1 | 0.501 | 1.10 | 1.19 |
| Si24–Ni23 | 2.290 | 1 | 0.502 | 1.10 | 1.19 |
| Si11–Ni12 | 2.302 | 1 | 0.492 | 1.10 | 1.20 |
| Si12–Ni11 | 2.303 | 1 | 0.491 | 1.11 | 1.20 |
| Si15–Ni21 | 2.303 | 1 | 0.466 | 1.08 | 1.22 |
| Si16–Ni15 | 2.303 | 1 | 0.467 | 1.08 | 1.22 |
| Si3–Ni9 | 2.306 | 1 | 0.464 | 1.08 | 1.22 |
| Si4–Ni3 | 2.309 | 1 | 0.462 | 1.09 | 1.22 |
| Si23–Ni7 | 2.309 | 1 | 0.483 | 1.09 | 1.22 |
| Si24–Ni8 | 2.310 | 1 | 0.483 | 1.09 | 1.22 |
| Si1–Ni15 | 2.311 | 1 | 0.470 | 1.09 | 1.22 |
| Si2–Ni21 | 2.311 | 1 | 0.470 | 1.09 | 1.22 |
| Si1–Ni3 | 2.313 | 1 | 0.469 | 1.09 | 1.23 |
| Si2–Ni9 | 2.313 | 1 | 0.469 | 1.09 | 1.23 |
| Si14–Ni9 | 2.314 | 1 | 0.468 | 1.09 | 1.23 |
| Si13–Ni15 | 2.315 | 1 | 0.468 | 1.09 | 1.23 |
| Si13–Ni3 | 2.315 | 1 | 0.468 | 1.09 | 1.23 |
| Si14–Ni21 | 2.316 | 1 | 0.467 | 1.09 | 1.23 |
| Si21–Ni11 | 2.316 | 1 | 0.490 | 1.09 | 1.23 |
| Si22–Ni12 | 2.316 | 1 | 0.490 | 1.09 | 1.23 |
| Si10–Ni12 | 2.319 | 1 | 0.488 | 1.09 | 1.23 |
| Si9–Ni11 | 2.320 | 1 | 0.487 | 1.09 | 1.23 |
| Si8–Ni3 | 2.325 | 1 | 0.465 | 1.12 | 1.21 |
| Si20–Ni3 | 2.325 | 1 | 0.465 | 1.12 | 1.21 |
| Si21–Ni23 | 2.325 | 1 | 0.484 | 1.09 | 1.23 |
| Si7–Ni9 | 2.326 | 1 | 0.465 | 1.12 | 1.21 |
| Si19–Ni9 | 2.327 | 1 | 0.464 | 1.12 | 1.21 |
| Si22–Ni24 | 2.327 | 1 | 0.482 | 1.09 | 1.23 |
| Si23–Ni19 | 2.327 | 1 | 0.473 | 1.09 | 1.23 |
| Si24–Ni20 | 2.328 | 1 | 0.472 | 1.09 | 1.23 |
| Si19–Ni21 | 2.329 | 1 | 0.463 | 1.12 | 1.21 |
| Si20–Ni15 | 2.330 | 1 | 0.462 | 1.12 | 1.21 |
| Si9–Ni23 | 2.331 | 1 | 0.479 | 1.10 | 1.24 |
| Si10–Ni24 | 2.332 | 1 | 0.478 | 1.10 | 1.24 |
| Si11–Ni7 | 2.332 | 1 | 0.468 | 1.10 | 1.24 |
| Si12–Ni8 | 2.332 | 1 | 0.469 | 1.10 | 1.24 |
| Si7–Ni21 | 2.333 | 1 | 0.459 | 1.12 | 1.21 |
| Si8–Ni15 | 2.333 | 1 | 0.459 | 1.12 | 1.21 |
| Si9–Ni3 | 2.344 | 1 | 0.447 | 1.10 | 1.24 |
| Si10–Ni9 | 2.345 | 1 | 0.446 | 1.10 | 1.24 |
| Si22–Ni21 | 2.348 | 1 | 0.445 | 1.10 | 1.24 |
| Si21–Ni20 | 2.349 | 1 | 0.456 | 1.10 | 1.24 |
| Si22–Ni19 | 2.349 | 1 | 0.456 | 1.10 | 1.24 |
| Si9–Ni8 | 2.350 | 1 | 0.456 | 1.10 | 1.25 |
| Si21–Ni15 | 2.350 | 1 | 0.443 | 1.13 | 1.22 |
| Si10–Ni7 | 2.352 | 1 | 0.455 | 1.11 | 1.25 |
| Si1–Ni16 | 2.353 | 1 | 0.451 | 1.13 | 1.22 |
| Si2–Ni22 | 2.354 | 1 | 0.450 | 1.13 | 1.22 |
| Si14–Ni22 | 2.354 | 1 | 0.450 | 1.13 | 1.22 |
| Si5–Ni6 | 2.355 | 1 | 0.465 | 1.11 | 1.25 |
| Si6–Ni5 | 2.355 | 1 | 0.464 | 1.11 | 1.25 |
| Si11–Ni19 | 2.355 | 1 | 0.453 | 1.13 | 1.22 |
| Si12–Ni20 | 2.355 | 1 | 0.453 | 1.13 | 1.22 |
| Si13–Ni16 | 2.355 | 1 | 0.450 | 1.15 | 1.20 |
| Si17–Ni18 | 2.357 | 1 | 0.463 | 1.13 | 1.23 |
| Si1–Ni4 | 2.358 | 1 | 0.447 | 1.16 | 1.20 |
| Si2–Ni10 | 2.358 | 1 | 0.447 | 1.16 | 1.20 |
| Si18–Ni17 | 2.358 | 1 | 0.463 | 1.13 | 1.23 |
| Si14–Ni10 | 2.360 | 1 | 0.446 | 1.16 | 1.20 |
| Si5–Ni13 | 2.361 | 1 | 0.458 | 1.13 | 1.23 |
| Si13–Ni4 | 2.361 | 1 | 0.446 | 1.16 | 1.20 |
| Si6–Ni14 | 2.362 | 1 | 0.457 | 1.13 | 1.23 |
| Si18–Ni2 | 2.363 | 1 | 0.456 | 1.13 | 1.23 |
| Si17–Ni1 | 2.364 | 1 | 0.456 | 1.13 | 1.23 |
| Si15–Ni22 | 2.366 | 1 | 0.443 | 1.16 | 1.21 |
| Si6–Ni2 | 2.367 | 1 | 0.453 | 1.14 | 1.23 |
| Si16–Ni16 | 2.367 | 1 | 0.443 | 1.16 | 1.21 |
| Si17–Ni13 | 2.367 | 1 | 0.454 | 1.14 | 1.23 |
| Si18–Ni14 | 2.367 | 1 | 0.454 | 1.14 | 1.23 |
| Si5–Ni1 | 2.369 | 1 | 0.452 | 1.14 | 1.23 |
| Si4–Ni4 | 2.374 | 1 | 0.438 | 1.16 | 1.21 |
| Si3–Ni10 | 2.375 | 1 | 0.437 | 1.16 | 1.21 |
| Si20–Ni20 | 2.384 | 1 | 0.420 | 1.14 | 1.24 |
| Si19–Ni19 | 2.386 | 1 | 0.418 | 1.15 | 1.24 |
| Si7–Ni19 | 2.387 | 1 | 0.417 | 1.15 | 1.24 |
| Si8–Ni20 | 2.388 | 1 | 0.416 | 1.15 | 1.24 |
| Si20–Ni4 | 2.405 | 1 | 0.418 | 1.18 | 1.23 |
| Si8–Ni8 | 2.406 | 1 | 0.405 | 1.15 | 1.25 |
| Si7–Ni10 | 2.407 | 1 | 0.417 | 1.18 | 1.23 |
| Si19–Ni10 | 2.407 | 1 | 0.417 | 1.18 | 1.23 |
| Si8–Ni16 | 2.408 | 1 | 0.417 | 1.18 | 1.23 |
| Si7–Ni22 | 2.409 | 1 | 0.416 | 1.18 | 1.23 |
| Si7–Ni7 | 2.409 | 1 | 0.403 | 1.16 | 1.25 |
| Si8–Ni4 | 2.409 | 1 | 0.416 | 1.18 | 1.23 |
| Si19–Ni7 | 2.410 | 1 | 0.403 | 1.16 | 1.25 |
| Si20–Ni8 | 2.416 | 1 | 0.400 | 1.16 | 1.26 |
| Si21–Ni16 | 2.416 | 1 | 0.419 | 1.18 | 1.23 |
| Si22–Ni22 | 2.419 | 1 | 0.417 | 1.19 | 1.23 |
| Si9–Ni4 | 2.422 | 1 | 0.415 | 1.19 | 1.24 |
| Si10–Ni10 | 2.422 | 1 | 0.415 | 1.19 | 1.24 |
| Si19–Ni22 | 2.422 | 1 | 0.408 | 1.19 | 1.24 |
| Si20–Ni16 | 2.424 | 1 | 0.406 | 1.19 | 1.24 |
| Si14–Ni17 | 2.437 | 1 | 0.378 | 1.17 | 1.27 |
| Si13–Ni18 | 2.440 | 1 | 0.377 | 1.17 | 1.27 |
| Si2–Ni5 | 2.441 | 1 | 0.375 | 1.17 | 1.27 |
| Si1–Ni6 | 2.442 | 1 | 0.375 | 1.17 | 1.27 |
| Si21–Ni20 | 2.453 | 1 | 0.370 | 1.23 | 1.23 |
| Si22–Ni19 | 2.453 | 1 | 0.371 | 1.23 | 1.23 |
| Si10–Ni7 | 2.454 | 1 | 0.369 | 1.23 | 1.23 |
| Si9–Ni8 | 2.455 | 1 | 0.368 | 1.23 | 1.23 |
| Si13–Ni1 | 2.456 | 1 | 0.379 | 1.20 | 1.25 |
| Si2–Ni2 | 2.459 | 1 | 0.378 | 1.20 | 1.25 |
| Si1–Ni1 | 2.460 | 1 | 0.377 | 1.21 | 1.25 |
| Si14–Ni2 | 2.462 | 1 | 0.376 | 1.21 | 1.26 |
| Si14–Ni14 | 2.467 | 1 | 0.373 | 1.21 | 1.26 |
| Si1–Ni13 | 2.470 | 1 | 0.372 | 1.21 | 1.26 |
| Si2–Ni14 | 2.470 | 1 | 0.372 | 1.21 | 1.26 |
| Si13–Ni13 | 2.471 | 1 | 0.371 | 1.21 | 1.26 |
| Si12–Ni11 | 2.502 | 1 | 0.350 | 1.25 | 1.25 |
| Si11–Ni12 | 2.503 | 1 | 0.349 | 1.25 | 1.25 |
| Si23–Ni24 | 2.503 | 1 | 0.349 | 1.25 | 1.25 |
| Si24–Ni23 | 2.504 | 1 | 0.349 | 1.25 | 1.25 |
| Si7–Ni12 | 2.534 | 1 | 0.335 | 1.22 | 1.32 |
| Si8–Ni11 | 2.538 | 1 | 0.333 | 1.22 | 1.32 |
| Si20–Ni23 | 2.550 | 1 | 0.327 | 1.22 | 1.33 |
| Si19–Ni24 | 2.557 | 1 | 0.324 | 1.23 | 1.33 |
| Si17–Ni18 | 2.559 | 1 | 0.332 | 1.31 | 1.25 |
| Si18–Ni17 | 2.561 | 1 | 0.332 | 1.31 | 1.25 |
| Si6–Ni5 | 2.562 | 1 | 0.331 | 1.31 | 1.26 |
| Si5–Ni6 | 2.563 | 1 | 0.330 | 1.31 | 1.26 |
| Si4–Ni1 | 2.579 | 1 | 0.315 | 1.32 | 1.26 |
| Si3–Ni2 | 2.582 | 1 | 0.314 | 1.32 | 1.27 |
| Si15–Ni14 | 2.583 | 1 | 0.314 | 1.32 | 1.27 |
| Si16–Ni13 | 2.583 | 1 | 0.314 | 1.32 | 1.27 |
| Si17–Si6 | 2.472 | 1 | 0.500 | 1.24 | 1.24 |
| Si18–Si5 | 2.472 | 1 | 0.500 | 1.24 | 1.24 |
| Si10–Si23 | 2.565 | 1 | 0.383 | 1.26 | 1.31 |
| Si24–Si9 | 2.566 | 1 | 0.383 | 1.31 | 1.26 |
| Si22–Si23 | 2.575 | 1 | 0.381 | 1.26 | 1.31 |
| Si21–Si24 | 2.578 | 1 | 0.380 | 1.26 | 1.31 |
| Si11–Si22 | 2.582 | 1 | 0.378 | 1.29 | 1.29 |
| Si12–Si21 | 2.582 | 1 | 0.378 | 1.29 | 1.29 |
| Si10–Si11 | 2.587 | 1 | 0.374 | 1.29 | 1.29 |
| Si12–Si9 | 2.587 | 1 | 0.374 | 1.29 | 1.29 |
| Si16–Si17 | 2.609 | 1 | 0.368 | 1.30 | 1.30 |
| Si15–Si18 | 2.610 | 1 | 0.368 | 1.30 | 1.30 |
| Si3–Si6 | 2.611 | 1 | 0.368 | 1.31 | 1.31 |
| Si4–Si5 | 2.613 | 1 | 0.367 | 1.31 | 1.31 |
| Si15–Si6 | 2.614 | 1 | 0.366 | 1.31 | 1.31 |
| Si16–Si5 | 2.614 | 1 | 0.366 | 1.31 | 1.31 |
| Si18–Si3 | 2.616 | 1 | 0.366 | 1.31 | 1.31 |
| Si17–Si4 | 2.617 | 1 | 0.365 | 1.31 | 1.31 |
| Ni15–Ni16 | 2.385 | 1 | 0.399 | 1.19 | 1.19 |
| Ni21–Ni22 | 2.385 | 1 | 0.399 | 1.19 | 1.19 |
| Ni3–Ni4 | 2.387 | 1 | 0.397 | 1.19 | 1.19 |
| Ni10–Ni9 | 2.387 | 1 | 0.397 | 1.19 | 1.19 |
| Ni3–Ni4 | 2.400 | 1 | 0.390 | 1.20 | 1.20 |
| Ni10–Ni9 | 2.400 | 1 | 0.390 | 1.20 | 1.20 |
| Ni21–Ni22 | 2.401 | 1 | 0.389 | 1.20 | 1.20 |
| Ni15–Ni16 | 2.402 | 1 | 0.389 | 1.20 | 1.20 |
| Ni2–Ni5 | 2.456 | 1 | 0.351 | 1.23 | 1.23 |
| Ni13–Ni6 | 2.456 | 1 | 0.351 | 1.23 | 1.23 |
| Ni14–Ni5 | 2.456 | 1 | 0.351 | 1.23 | 1.23 |
| Ni16–Ni20 | 2.456 | 1 | 0.351 | 1.23 | 1.23 |
| Ni19–Ni22 | 2.456 | 1 | 0.351 | 1.23 | 1.23 |
| Ni1–Ni6 | 2.457 | 1 | 0.350 | 1.23 | 1.23 |
| Ni13–Ni18 | 2.457 | 1 | 0.350 | 1.23 | 1.23 |
| Ni14–Ni17 | 2.457 | 1 | 0.350 | 1.23 | 1.23 |
| Ni17–Ni2 | 2.457 | 1 | 0.350 | 1.23 | 1.23 |
| Ni1–Ni18 | 2.458 | 1 | 0.350 | 1.23 | 1.23 |
| Ni10–Ni7 | 2.468 | 1 | 0.344 | 1.23 | 1.23 |
| Ni4–Ni8 | 2.471 | 1 | 0.343 | 1.24 | 1.24 |
| Ni11–Ni20 | 2.506 | 1 | 0.330 | 1.25 | 1.25 |
| Ni12–Ni19 | 2.506 | 1 | 0.330 | 1.25 | 1.25 |
| Ni11–Ni8 | 2.514 | 1 | 0.326 | 1.26 | 1.26 |
| Ni12–Ni7 | 2.514 | 1 | 0.326 | 1.26 | 1.26 |
| Ni20–Ni23 | 2.520 | 1 | 0.324 | 1.26 | 1.26 |
| Ni19–Ni24 | 2.523 | 1 | 0.323 | 1.26 | 1.26 |
| Ni23–Ni8 | 2.529 | 1 | 0.320 | 1.26 | 1.26 |
| Ni24–Ni7 | 2.529 | 1 | 0.320 | 1.26 | 1.26 |
| Ni14–Ni22 | 2.530 | 1 | 0.324 | 1.26 | 1.26 |
| Ni13–Ni16 | 2.532 | 1 | 0.323 | 1.27 | 1.27 |
| Ni1–Ni4 | 2.538 | 1 | 0.320 | 1.27 | 1.27 |
| Ni10–Ni2 | 2.538 | 1 | 0.320 | 1.27 | 1.27 |
| Ni13–Ni15 | 2.651 | 1 | 0.268 | 1.30 | 1.35 |
| Ni2–Ni9 | 2.652 | 1 | 0.269 | 1.30 | 1.35 |
| Ni14–Ni21 | 2.652 | 1 | 0.268 | 1.30 | 1.35 |
| Ni1–Ni3 | 2.653 | 1 | 0.269 | 1.30 | 1.35 |
| Ni15–Ni20 | 2.667 | 1 | 0.275 | 1.36 | 1.31 |
| Ni19–Ni21 | 2.668 | 1 | 0.275 | 1.31 | 1.36 |
| Ni3–Ni8 | 2.693 | 1 | 0.266 | 1.37 | 1.32 |
| Ni7–Ni9 | 2.696 | 1 | 0.266 | 1.32 | 1.37 |
| In1–Ni6 | 2.605 | 1 | 0.319 | 1.35 | 1.25 |
| In10–Ni17 | 2.605 | 1 | 0.320 | 1.35 | 1.25 |
| In10–Ni18 | 2.605 | 1 | 0.320 | 1.35 | 1.25 |
| In1–Ni5 | 2.606 | 1 | 0.319 | 1.36 | 1.25 |
| In1–Ni18 | 2.607 | 1 | 0.318 | 1.36 | 1.25 |
| In1–Ni17 | 2.607 | 1 | 0.318 | 1.36 | 1.25 |
| In10–Ni5 | 2.612 | 1 | 0.316 | 1.36 | 1.25 |
| In10–Ni6 | 2.612 | 1 | 0.316 | 1.36 | 1.25 |
| In10–Ni13 | 2.614 | 1 | 0.316 | 1.33 | 1.28 |
| In10–Ni14 | 2.614 | 1 | 0.316 | 1.33 | 1.28 |
| In1–Ni2 | 2.624 | 1 | 0.312 | 1.34 | 1.29 |
| In1–Ni1 | 2.626 | 1 | 0.311 | 1.34 | 1.29 |
| In13–Ni20 | 2.657 | 1 | 0.292 | 1.36 | 1.30 |
| In15–Ni19 | 2.657 | 1 | 0.292 | 1.36 | 1.30 |
| In5–Ni8 | 2.658 | 1 | 0.289 | 1.36 | 1.30 |
| In7–Ni7 | 2.659 | 1 | 0.288 | 1.36 | 1.30 |
| In7–Ni24 | 2.731 | 1 | 0.255 | 1.42 | 1.31 |
| In5–Ni23 | 2.734 | 1 | 0.254 | 1.42 | 1.31 |
| In5–Ni11 | 2.792 | 1 | 0.231 | 1.42 | 1.37 |
| In7–Ni12 | 2.795 | 1 | 0.229 | 1.43 | 1.37 |
| In13–Ni23 | 2.796 | 1 | 0.231 | 1.45 | 1.34 |
| In15–Ni24 | 2.798 | 1 | 0.230 | 1.45 | 1.34 |
| In13–Ni11 | 2.842 | 1 | 0.216 | 1.48 | 1.36 |
| In15–Ni12 | 2.848 | 1 | 0.214 | 1.45 | 1.40 |
| In14–Ni24 | 2.986 | 1 | 0.192 | 1.55 | 1.43 |
| In16–Ni23 | 3.000 | 1 | 0.189 | 1.56 | 1.44 |
| In6–Ni12 | 3.008 | 1 | 0.183 | 1.56 | 1.44 |
| In8–Ni11 | 3.013 | 1 | 0.182 | 1.57 | 1.45 |
| In14–Si23 | 2.780 | 1 | 0.294 | 1.39 | 1.39 |
| In16–Si24 | 2.780 | 1 | 0.294 | 1.39 | 1.39 |
| In6–Si11 | 2.819 | 1 | 0.279 | 1.41 | 1.41 |
| In8–Si12 | 2.819 | 1 | 0.279 | 1.41 | 1.41 |
| In10–Si15 | 2.862 | 1 | 0.254 | 1.46 | 1.40 |
| In10–Si16 | 2.863 | 1 | 0.254 | 1.46 | 1.40 |
| In1–Si3 | 2.869 | 1 | 0.252 | 1.46 | 1.41 |
| In1–Si4 | 2.870 | 1 | 0.252 | 1.46 | 1.41 |
| In13–Si24 | 2.880 | 1 | 0.246 | 1.44 | 1.44 |
| In15–Si23 | 2.881 | 1 | 0.246 | 1.44 | 1.44 |
| In15–Si11 | 2.892 | 1 | 0.243 | 1.45 | 1.45 |
| In13–Si12 | 2.894 | 1 | 0.242 | 1.45 | 1.45 |
| In7–Si23 | 2.980 | 1 | 0.219 | 1.46 | 1.52 |
| In5–Si24 | 2.983 | 1 | 0.218 | 1.46 | 1.52 |
| In7–Si11 | 2.998 | 1 | 0.213 | 1.47 | 1.53 |
| In5–Si12 | 3.003 | 1 | 0.211 | 1.47 | 1.53 |
| In4–In5 | 2.961 | 1 | 0.240 | 1.45 | 1.51 |
| In11–In7 | 2.961 | 1 | 0.239 | 1.45 | 1.51 |
| In2–In3 | 2.978 | 1 | 0.229 | 1.49 | 1.49 |
| In15–In6 | 2.979 | 1 | 0.222 | 1.49 | 1.49 |
| In13–In8 | 2.983 | 1 | 0.220 | 1.49 | 1.49 |
| In12–In3 | 2.985 | 1 | 0.230 | 1.49 | 1.49 |
| In2–In9 | 2.986 | 1 | 0.230 | 1.49 | 1.49 |
| In13–In16 | 2.991 | 1 | 0.219 | 1.50 | 1.50 |
| In14–In15 | 2.991 | 1 | 0.219 | 1.50 | 1.50 |
| In6–In7 | 2.992 | 1 | 0.219 | 1.50 | 1.50 |
| In5–In8 | 2.996 | 1 | 0.217 | 1.50 | 1.50 |
| In11–In14 | 3.009 | 1 | 0.216 | 1.50 | 1.50 |
| In16–In4 | 3.011 | 1 | 0.215 | 1.51 | 1.51 |
| In13–In3 | 3.031 | 1 | 0.208 | 1.55 | 1.49 |
| In15–In2 | 3.034 | 1 | 0.207 | 1.55 | 1.49 |
| In14–In9 | 3.035 | 1 | 0.215 | 1.55 | 1.49 |
| In12–In16 | 3.036 | 1 | 0.215 | 1.49 | 1.55 |
| In11–In6 | 3.037 | 1 | 0.207 | 1.52 | 1.52 |
| In4–In8 | 3.038 | 1 | 0.207 | 1.52 | 1.52 |
| In16–In5 | 3.057 | 1 | 0.196 | 1.53 | 1.53 |
| In14–In7 | 3.059 | 1 | 0.196 | 1.53 | 1.53 |
| In3–In9 | 3.072 | 1 | 0.197 | 1.54 | 1.54 |
| In12–In2 | 3.074 | 1 | 0.196 | 1.54 | 1.54 |
| In11–In12 | 3.096 | 1 | 0.191 | 1.55 | 1.55 |
| In2–In6 | 3.098 | 1 | 0.189 | 1.55 | 1.55 |
| In4–In9 | 3.099 | 1 | 0.190 | 1.55 | 1.55 |
| In3–In8 | 3.103 | 1 | 0.188 | 1.55 | 1.55 |
| In13–In16 | 3.105 | 1 | 0.190 | 1.55 | 1.55 |
| In14–In15 | 3.106 | 1 | 0.190 | 1.55 | 1.55 |
| In11–In4 | 3.141 | 1 | 0.174 | 1.57 | 1.57 |
| In12–In9 | 3.155 | 1 | 0.169 | 1.58 | 1.58 |
| In11–In2 | 3.166 | 1 | 0.166 | 1.58 | 1.58 |
| In3–In4 | 3.167 | 1 | 0.166 | 1.58 | 1.58 |
| In11–In9 | 3.181 | 1 | 0.165 | 1.59 | 1.59 |
| In12–In4 | 3.181 | 1 | 0.166 | 1.59 | 1.59 |
| In15–In6 | 3.293 | 1 | 0.144 | 1.65 | 1.65 |
| In13–In8 | 3.298 | 1 | 0.144 | 1.65 | 1.65 |
| In11–In12 | 3.373 | 1 | 0.124 | 1.69 | 1.69 |
| In4–In9 | 3.376 | 1 | 0.124 | 1.69 | 1.69 |
| In11–In9 | 3.409 | 1 | 0.119 | 1.70 | 1.70 |
| In12–In4 | 3.409 | 1 | 0.119 | 1.70 | 1.70 |
| In3–In8 | 3.445 | 1 | 0.116 | 1.69 | 1.76 |
| In14–In6 | 3.460 | 1 | 0.111 | 1.73 | 1.73 |
| In16–In8 | 3.460 | 1 | 0.111 | 1.73 | 1.73 |
| In2–In6 | 3.464 | 1 | 0.113 | 1.70 | 1.77 |
| In14–In7 | 3.470 | 1 | 0.117 | 1.74 | 1.74 |
| In16–In5 | 3.470 | 1 | 0.117 | 1.74 | 1.74 |

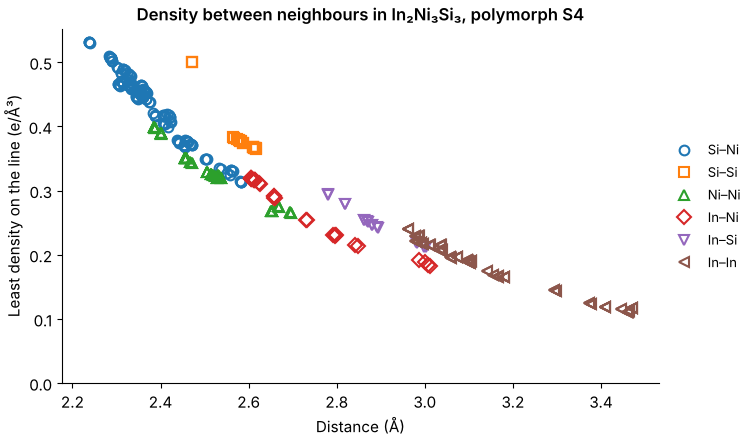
The least electron density on the straight line between each pair of neighbours, against their distance.

This is the density in e/Å³ along the densest contact of each pair of elements, against the share of the way from the first atom to the second.

| Share | Si–Ni, 2.24 Å | Si–Si, 2.47 Å | Ni–Ni, 2.39 Å | In–Ni, 2.60 Å | In–Si, 2.78 Å | In–In, 2.96 Å |
| --- | --- | --- | --- | --- | --- | --- |
| 0.15 | 12.8 | 8.5 | 23.8 | 21.2 | 19.1 | 16.8 |
| 0.20 | 3.5 | 2.13 | 9.6 | 10.7 | 8.52 | 6.64 |
| 0.25 | 1.17 | 0.83 | 3.68 | 4.37 | 3.22 | 2.36 |
| 0.30 | 0.659 | 0.596 | 1.56 | 1.8 | 1.3 | 0.952 |
| 0.35 | 0.558 | 0.547 | 0.81 | 0.851 | 0.635 | 0.483 |
| 0.40 | 0.537 | 0.522 | 0.529 | 0.498 | 0.399 | 0.315 |
| 0.45 | 0.531 | 0.506 | 0.425 | 0.364 | 0.315 | 0.253 |
| 0.50 | 0.544 | 0.5 | 0.399 | 0.322 | 0.294 | 0.24 |
| 0.55 | 0.603 | 0.506 | 0.425 | 0.33 | 0.305 | 0.26 |
| 0.60 | 0.761 | 0.522 | 0.53 | 0.396 | 0.336 | 0.328 |
| 0.65 | 1.16 | 0.547 | 0.812 | 0.579 | 0.379 | 0.499 |
| 0.70 | 2.2 | 0.596 | 1.57 | 1.07 | 0.433 | 0.965 |
| 0.75 | 4.95 | 0.83 | 3.68 | 2.49 | 0.544 | 2.37 |
| 0.80 | 12.1 | 2.13 | 9.59 | 6.79 | 1.16 | 6.63 |
| 0.85 | 27.1 | 8.5 | 23.8 | 18.9 | 4.93 | 16.8 |

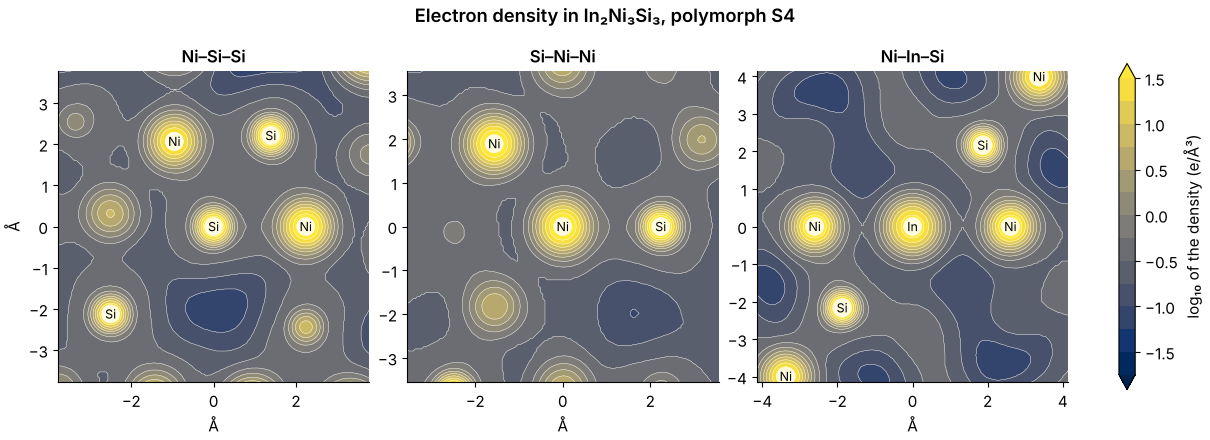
The density of all electrons in planes through Ni–Si–Si, Si–Ni–Ni and Ni–In–Si, with contours a quarter of a decade apart. Atoms within 0.35 Å of a plane are labelled.

The electron localisation function, ELF, is near 1 where electrons pair, 0.5 in a uniform gas, and near 0 between closed shells. It was found from the smooth valence orbitals on a grid of 30×48×168 points, so it is only qualitative near a nucleus, and means nothing inside the cores. These are its values along the same lines.

| Share | Si–Ni | Si–Si | Ni–Ni | In–Ni | In–Si | In–In |
| --- | --- | --- | --- | --- | --- | --- |
| 0.25 | 0.54 | 0.81 | 0.35 | 0.15 | 0.18 | 0.22 |
| 0.30 | 0.66 | 0.89 | 0.24 | 0.24 | 0.26 | 0.27 |
| 0.35 | 0.72 | 0.92 | 0.18 | 0.26 | 0.25 | 0.24 |
| 0.40 | 0.72 | 0.93 | 0.17 | 0.23 | 0.24 | 0.27 |
| 0.45 | 0.65 | 0.94 | 0.23 | 0.24 | 0.35 | 0.37 |
| 0.50 | 0.52 | 0.94 | 0.26 | 0.28 | 0.52 | 0.44 |
| 0.55 | 0.36 | 0.94 | 0.23 | 0.27 | 0.66 | 0.41 |
| 0.60 | 0.25 | 0.93 | 0.18 | 0.21 | 0.75 | 0.31 |
| 0.65 | 0.23 | 0.92 | 0.18 | 0.19 | 0.79 | 0.27 |
| 0.70 | 0.29 | 0.89 | 0.24 | 0.23 | 0.78 | 0.28 |
| 0.75 | 0.39 | 0.81 | 0.35 | 0.32 | 0.70 | 0.23 |

| Pair | Mean ELF where the density is least |
| --- | --- |
| Si–Ni | 0.55 |
| Si–Si | 0.71 |
| Ni–Ni | 0.25 |
| In–Ni | 0.27 |
| In–Si | 0.42 |
| In–In | 0.35 |

Only the outer shell of Si counts in this ELF, which raises it beside that element even where a bond is ionic. A high value there doesn't show covalent bonding.

Its maxima above 0.6 that lie over 0.45 Å from every nucleus mark bonding pairs, lone pairs, or the closed outer shell of an anion or a cation. One this close to a heavy atom can lie inside its core. In a void with almost no density the function is unreliable. Those over 0.5 Å beyond the nearest atom's covalent radius aren't listed. This is the highest beside each site.

| Nearest site | ELF | Fractional position | Distance (Å) | Next nearest | Its distance (Å) |
| --- | --- | --- | --- | --- | --- |
| Si6 | 0.94 | 0.000 0.479 0.500 | 1.18 | Si17 | 1.29 |
| Si18 | 0.94 | 0.000 0.979 0.500 | 1.18 | Si5 | 1.30 |
| Si12 | 0.82 | 0.900 0.938 0.179 | 0.90 | In8 | 1.92 |
| Si11 | 0.82 | 0.067 0.542 0.821 | 1.00 | In6 | 1.85 |
| Si24 | 0.80 | 0.900 0.438 0.179 | 0.96 | In16 | 1.83 |
| Si23 | 0.80 | 0.067 0.021 0.815 | 0.89 | In14 | 1.90 |
| Si9 | 0.79 | 0.700 0.208 0.286 | 0.88 | Ni3 | 1.66 |
| Si21 | 0.79 | 0.700 0.708 0.286 | 0.86 | Ni15 | 1.67 |
| Si22 | 0.79 | 0.267 0.771 0.708 | 0.93 | Ni22 | 1.64 |
| Si10 | 0.79 | 0.267 0.271 0.708 | 0.94 | Ni10 | 1.63 |
| Si15 | 0.78 | 0.767 0.750 0.625 | 0.88 | Ni21 | 1.64 |
| Si3 | 0.78 | 0.767 0.250 0.625 | 0.88 | Ni9 | 1.65 |
| Si17 | 0.78 | 0.867 0.375 0.446 | 0.91 | Ni1 | 1.51 |
| Si5 | 0.78 | 0.867 0.875 0.446 | 0.91 | Ni13 | 1.50 |
| Si4 | 0.77 | 0.233 0.208 0.369 | 0.93 | Ni3 | 1.53 |
| Si16 | 0.77 | 0.200 0.708 0.369 | 0.95 | Ni16 | 1.57 |
| Si13 | 0.75 | 0.833 0.542 0.345 | 0.89 | Ni16 | 1.49 |
| Si14 | 0.75 | 0.167 0.917 0.649 | 0.85 | Ni22 | 1.50 |
| Si1 | 0.75 | 0.833 0.042 0.345 | 0.88 | Ni4 | 1.50 |
| Si2 | 0.75 | 0.167 0.417 0.649 | 0.85 | Ni10 | 1.52 |
| Si20 | 0.74 | 0.233 0.354 0.315 | 0.88 | Ni3 | 1.62 |
| Si8 | 0.74 | 0.233 0.062 0.315 | 0.89 | Ni3 | 1.60 |
| Si7 | 0.74 | 0.833 0.417 0.685 | 0.87 | Ni10 | 1.54 |
| Si19 | 0.74 | 0.833 0.104 0.685 | 0.89 | Ni10 | 1.52 |

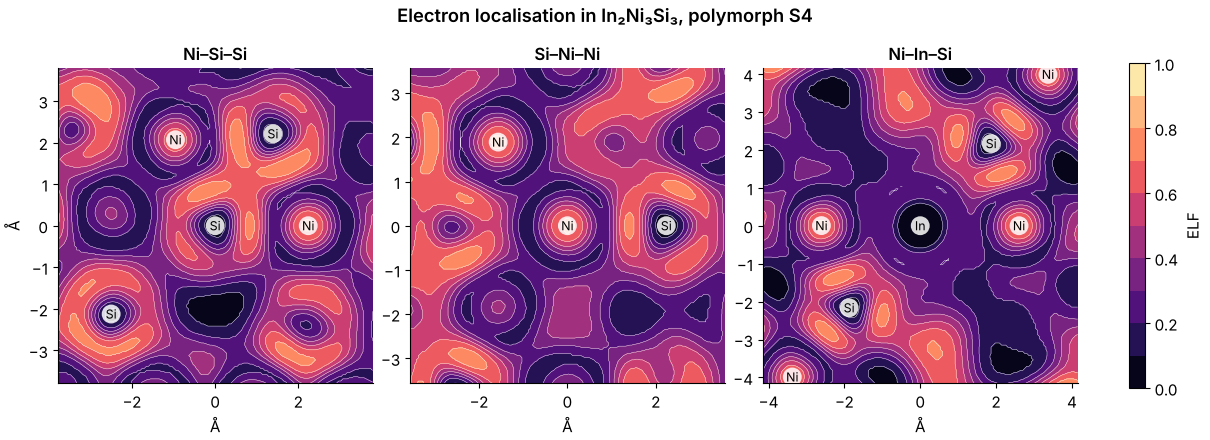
The electron localisation function of the valence electrons in planes through Ni–Si–Si, Si–Ni–Ni and Ni–In–Si. Atoms within 0.35 Å of a plane are labelled, and values inside their cores mean nothing. Any specks or ragged edges where the density is low are numerical noise.

VASP averages an electron's electrostatic energy in the smooth density over a small sphere round each nucleus. Between atoms of one element, a lower energy tends to bind the core electrons more tightly. It isn't a core level, which also feels exchange and correlation, and the true shape of the atom's own shells inside its sphere. So calculated core levels can split by more or less. These are VASP's values in eV, with the atoms in order of atomic number.

```
 average (electrostatic) potential at core
       1 -84.7815       2 -84.7818       3 -84.6193       4 -84.6221       5 -84.6963
       6 -84.6961       7 -84.8516       8 -84.8507       9 -84.7304      10 -84.7349
      11 -84.6975      12 -84.6970      13 -84.7743      14 -84.7727      15 -84.6075
      16 -84.6069      17 -84.6979      18 -84.6986      19 -84.8638      20 -84.8598
      21 -84.6956      22 -84.6998      23 -84.7727      24 -84.7693      25 -85.8146
      26 -85.8141      27 -85.8278      28 -85.6601      29 -85.6184      30 -85.6194
      31 -85.8475      32 -85.8438      33 -85.8308      34 -85.6620      35 -85.4960
      36 -85.4981      37 -85.8022      38 -85.8051      39 -85.8128      40 -85.6452
      41 -85.6271      42 -85.6260      43 -85.8326      44 -85.8322      45 -85.8160
      46 -85.6469      47 -85.5369      48 -85.5367      49 -76.3378      50 -76.1646
      51 -76.1652      52 -76.1790      53 -76.1033      54 -76.1110      55 -76.1027
      56 -76.1102      57 -76.1348      58 -76.3343      59 -76.1789      60 -76.1354
      61 -76.2212      62 -76.1515      63 -76.2206      64 -76.1513
```

| Site | Energy at the core (eV) | Below the element's mean (eV) | Madelung potential of the Bader charges (V) | Of the nominal charges (V) |
| --- | --- | --- | --- | --- |
| In1 | -76.338 | +0.16 | -6.74 | -279.96 |
| In2 | -76.165 | -0.01 | +4.83 | +308.05 |
| In3 | -76.165 | -0.01 | +4.84 | +307.94 |
| In4 | -76.179 | 0.00 | +5.07 | +302.20 |
| In5 | -76.103 | -0.07 | -0.58 | +153.51 |
| In6 | -76.111 | -0.06 | +2.91 | +219.01 |
| In7 | -76.103 | -0.07 | -0.58 | +153.67 |
| In8 | -76.110 | -0.06 | +2.92 | +219.31 |
| In9 | -76.135 | -0.04 | +5.14 | +321.61 |
| In10 | -76.334 | +0.16 | -6.73 | -279.87 |
| In11 | -76.179 | 0.00 | +5.07 | +302.22 |
| In12 | -76.135 | -0.04 | +5.14 | +321.65 |
| In13 | -76.221 | +0.05 | -0.24 | +154.04 |
| In14 | -76.151 | -0.02 | +2.91 | +216.07 |
| In15 | -76.221 | +0.05 | -0.23 | +154.29 |
| In16 | -76.151 | -0.02 | +2.93 | +216.18 |
| Si1 | -84.781 | +0.05 | -8.58 | -173.04 |
| Si2 | -84.782 | +0.05 | -8.59 | -173.01 |
| Si3 | -84.619 | -0.11 | -8.59 | -208.37 |
| Si4 | -84.622 | -0.11 | -8.57 | -208.38 |
| Si5 | -84.696 | -0.04 | -3.57 | -231.26 |
| Si6 | -84.696 | -0.04 | -3.58 | -231.27 |
| Si7 | -84.852 | +0.12 | -8.57 | -104.96 |
| Si8 | -84.851 | +0.12 | -8.56 | -104.98 |
| Si9 | -84.730 | 0.00 | -8.07 | -24.83 |
| Si10 | -84.735 | 0.00 | -8.07 | -24.94 |
| Si11 | -84.698 | -0.03 | -2.63 | +67.97 |
| Si12 | -84.697 | -0.04 | -2.62 | +68.17 |
| Si13 | -84.774 | +0.04 | -8.54 | -173.26 |
| Si14 | -84.773 | +0.04 | -8.56 | -173.18 |
| Si15 | -84.608 | -0.12 | -8.58 | -208.35 |
| Si16 | -84.607 | -0.13 | -8.57 | -208.41 |
| Si17 | -84.698 | -0.03 | -3.58 | -231.33 |
| Si18 | -84.699 | -0.03 | -3.58 | -231.28 |
| Si19 | -84.864 | +0.13 | -8.44 | -105.15 |
| Si20 | -84.860 | +0.13 | -8.44 | -105.17 |
| Si21 | -84.696 | -0.04 | -8.12 | -25.86 |
| Si22 | -84.700 | -0.03 | -8.11 | -25.67 |
| Si23 | -84.773 | +0.04 | -3.03 | +64.00 |
| Si24 | -84.769 | +0.04 | -3.03 | +63.95 |
| Ni1 | -85.815 | +0.10 | +2.54 | -270.44 |
| Ni2 | -85.814 | +0.10 | +2.56 | -270.43 |
| Ni3 | -85.828 | +0.12 | +1.95 | -206.94 |
| Ni4 | -85.660 | -0.05 | +0.23 | -203.72 |
| Ni5 | -85.618 | -0.09 | +4.49 | -273.77 |
| Ni6 | -85.619 | -0.09 | +4.50 | -273.77 |
| Ni7 | -85.847 | +0.14 | +1.99 | -64.84 |
| Ni8 | -85.844 | +0.13 | +2.00 | -64.67 |
| Ni9 | -85.831 | +0.12 | +1.94 | -207.14 |
| Ni10 | -85.662 | -0.05 | +0.22 | -203.69 |
| Ni11 | -85.496 | -0.21 | +2.76 | -2.81 |
| Ni12 | -85.498 | -0.21 | +2.73 | -3.15 |
| Ni13 | -85.802 | +0.09 | +2.52 | -270.43 |
| Ni14 | -85.805 | +0.09 | +2.52 | -270.38 |
| Ni15 | -85.813 | +0.10 | +1.85 | -207.50 |
| Ni16 | -85.645 | -0.07 | +0.24 | -204.42 |
| Ni17 | -85.627 | -0.08 | +4.54 | -273.84 |
| Ni18 | -85.626 | -0.08 | +4.54 | -273.93 |
| Ni19 | -85.833 | +0.12 | +1.91 | -67.22 |
| Ni20 | -85.832 | +0.12 | +1.93 | -67.38 |
| Ni21 | -85.816 | +0.11 | +1.85 | -207.36 |
| Ni22 | -85.647 | -0.06 | +0.22 | -204.37 |
| Ni23 | -85.537 | -0.17 | +3.01 | -1.07 |
| Ni24 | -85.537 | -0.17 | +2.99 | -0.18 |

The Madelung potentials are Ewald sums over point charges at the other nuclei. A higher one binds electrons more tightly, but it leaves out the atom's own charge and the shapes of its neighbours, so it need not follow small shifts. Their energy, E = ½ Σ qV, is -0.90 eV per atom with the Bader charges and 86.07 with the nominal ones.

## Vibrations at the zone centre, in DFT: polymorph S4 of In2Ni3Si3

### The relaxed cell

Frequencies are curvatures of the energy at its minimum, and a low one moves a lot with a small error in the structure. So the cell and the atoms were relaxed again with the settings that give the forces: r²SCAN+rVV10 in our DFT code, with projector-augmented waves up to 500 eV and a mesh of 8×5×2 k-points through Γ. All the runs here are without spin polarisation or spin–orbit coupling, so what follows holds for the unpolarised crystal only. Our DFT code's steps follow, between which the energy can also shift slightly as the basis follows the cell. The aim was forces under 0.004 eV/Å and stresses under 0.01 GPa.

| Step | Energy above the lowest (meV/atom) | Largest force component (eV/Å) | Pressure (GPa) |
| --- | --- | --- | --- |
| 1 | 0.590 | 0.1299 | 0.051 |
| 2 | 0.254 | 0.0582 | -0.031 |
| 3 | 0.128 | 0.0735 | -0.012 |
| 4 | 0.051 | 0.0163 | -0.032 |
| 5 | 0.013 | 0.0145 | -0.010 |
| 6 | 0.005 | 0.0090 | -0.007 |
| 7 | 0.001 | 0.0023 | 0.001 |
| 8 | 0.000 | 0.0007 | 0.001 |

The volume went from 15.242 to 15.258 Å³ per atom. The total energy at rest is -3833.8727 eV per atom, which compares only with runs of the same build and settings. The space group is P-1 and the point group -1. The primitive cell that it returned, averaged over that symmetry, has these vectors, as rows in Å. They fix the Cartesian axes x, y and z of every tensor below:

```
 4.7529  -0.0012  -0.0284
-0.0140   7.5215  -0.0336
-0.3236  -1.1946  27.3227
```

| Atom | Fractional coordinates in the primitive cell |
| --- | --- |
| Si1 | 0.70225 0.95841 0.35639 |
| Si2 | 0.27647 0.50847 0.63972 |
| Si3 | 0.75899 0.25008 0.59297 |
| Si4 | 0.21974 0.21680 0.40315 |
| Si5 | 0.96223 0.97597 0.45293 |
| Si6 | 0.01649 0.49091 0.54318 |
| Si7 | 0.76397 0.51880 0.69536 |
| Si8 | 0.21475 0.94808 0.30075 |
| Si9 | 0.67191 0.18859 0.25365 |
| Si10 | 0.30681 0.27829 0.74246 |
| Si11 | 0.03040 0.53517 0.78597 |
| Si12 | 0.94832 0.93171 0.21015 |
| Si13 | 0.70089 0.45792 0.35649 |
| Si14 | 0.27784 0.00896 0.63962 |
| Si15 | 0.75947 0.75052 0.59262 |
| Si16 | 0.21925 0.71636 0.40349 |
| Si17 | 0.96185 0.47511 0.45300 |
| Si18 | 0.01687 0.99177 0.54311 |
| Si19 | 0.76075 0.01852 0.69521 |
| Si20 | 0.21797 0.44836 0.30090 |
| Si21 | 0.67355 0.69044 0.25416 |
| Si22 | 0.30518 0.77644 0.74195 |
| Si23 | 0.02802 0.03490 0.78362 |
| Si24 | 0.95070 0.43198 0.21249 |
| Ni1 | 0.75265 0.21862 0.41372 |
| Ni2 | 0.22608 0.24826 0.58239 |
| Ni3 | 0.45534 0.20270 0.32965 |
| Ni4 | 0.95399 0.20353 0.32870 |
| Ni5 | 0.53868 0.49491 0.56359 |
| Ni6 | 0.44005 0.97197 0.43252 |
| Ni7 | 0.81842 0.27904 0.74999 |
| Ni8 | 0.16030 0.18784 0.24612 |
| Ni9 | 0.52338 0.26418 0.66647 |
| Ni10 | 0.02473 0.26335 0.66741 |
| Ni11 | 0.46768 0.93195 0.21795 |
| Ni12 | 0.51105 0.53492 0.77816 |
| Ni13 | 0.75291 0.71887 0.41418 |
| Ni14 | 0.22581 0.74801 0.58193 |
| Ni15 | 0.45531 0.70400 0.33030 |
| Ni16 | 0.95364 0.70314 0.32924 |
| Ni17 | 0.53847 0.99518 0.56344 |
| Ni18 | 0.44025 0.47170 0.43267 |
| Ni19 | 0.81666 0.77843 0.74891 |
| Ni20 | 0.16206 0.68845 0.24720 |
| Ni21 | 0.52341 0.76288 0.66581 |
| Ni22 | 0.02509 0.76374 0.66688 |
| Ni23 | 0.47056 0.43446 0.21751 |
| Ni24 | 0.50816 0.03242 0.77860 |
| In1 | 0.48936 0.23344 0.49806 |
| In2 | 0.79941 0.69748 0.95405 |
| In3 | 0.17931 0.76940 0.04207 |
| In4 | 0.02038 0.17115 0.05243 |
| In5 | 0.28688 0.17490 0.15134 |
| In6 | 0.26898 0.56542 0.88155 |
| In7 | 0.69185 0.29198 0.84477 |
| In8 | 0.70974 0.90145 0.11457 |
| In9 | 0.49564 0.03342 0.98055 |
| In10 | 0.48936 0.73344 0.49806 |
| In11 | 0.95834 0.29573 0.94368 |
| In12 | 0.48308 0.43346 0.01556 |
| In13 | 0.24212 0.66815 0.15017 |
| In14 | 0.25389 0.02805 0.87763 |
| In15 | 0.73660 0.79873 0.84595 |
| In16 | 0.72483 0.43883 0.11848 |

On the 8×5×2 k-mesh, r²SCAN+rVV10 gives this structure no gap. The levels are filled as a metal's, with a Gaussian smearing of 0.1 eV, and the frequencies can depend on both that width and the mesh. The response to an electric field wasn't calculated, as that is done here only for gaps above 0.3 eV.

### Displaced cells and force constants

Each atom that symmetry doesn't relate to an earlier one was moved by 0.015 Å, in as many directions as its site's symmetry needs, and in both senses unless symmetry turns one into the other. That takes 192 cells, where there would be 384 without symmetry. Our DFT code returned these energies in eV (at zero smearing) and forces along x, y and z in eV/Å, with the shifts in Å:

```
at rest; energy -245367.855383
Si1 0.00027 0.00009 0.00001
Si2 -0.00027 -0.00009 -0.00001
Si3 0.00013 0.00010 0.00009
Si4 -0.00013 -0.00010 -0.00009
Si5 0.00017 0.00003 -0.00006
Si6 -0.00017 -0.00003 0.00006
Si7 0.00030 -0.00005 0.00037
Si8 -0.00030 0.00005 -0.00037
Si9 0.00011 -0.00011 -0.00007
Si10 -0.00011 0.00011 0.00007
Si11 -0.00035 0.00008 -0.00004
Si12 0.00035 -0.00008 0.00004
Si13 0.00010 0.00031 -0.00021
Si14 -0.00010 -0.00031 0.00021
Si15 0.00005 -0.00004 0.00005
Si16 -0.00005 0.00004 -0.00005
Si17 0.00028 -0.00002 -0.00007
Si18 -0.00028 0.00002 0.00007
Si19 0.00001 -0.00004 0.00042
Si20 -0.00001 0.00004 -0.00042
Si21 -0.00005 0.00009 -0.00015
Si22 0.00005 -0.00009 0.00015
Si23 -0.00018 -0.00007 0.00016
Si24 0.00018 0.00007 -0.00016
Ni1 0.00007 -0.00017 0.00028
Ni2 -0.00007 0.00017 -0.00028
Ni3 0.00021 -0.00011 0.00018
Ni4 -0.00015 -0.00006 -0.00026
Ni5 0.00015 0.00018 0.00002
Ni6 -0.00015 -0.00018 -0.00002
Ni7 0.00020 -0.00023 -0.00024
Ni8 -0.00020 0.00023 0.00024
Ni9 -0.00021 0.00011 -0.00018
Ni10 0.00015 0.00006 0.00026
Ni11 0.00014 0.00006 0.00046
Ni12 -0.00014 -0.00006 -0.00046
Ni13 0.00021 -0.00027 0.00018
Ni14 -0.00021 0.00027 -0.00018
Ni15 -0.00006 0.00019 0.00019
Ni16 0.00015 0.00007 -0.00046
Ni17 0.00030 0.00016 -0.00011
Ni18 -0.00030 -0.00016 0.00011
Ni19 0.00028 -0.00009 0.00011
Ni20 -0.00028 0.00009 -0.00011
Ni21 0.00006 -0.00019 -0.00019
Ni22 -0.00015 -0.00007 0.00046
Ni23 -0.00016 0.00027 0.00048
Ni24 0.00016 -0.00027 -0.00048
In1 0.00000 0.00000 0.00000
In2 -0.00030 0.00033 -0.00012
In3 0.00030 -0.00033 0.00012
In4 -0.00044 -0.00022 0.00002
In5 -0.00016 0.00024 0.00029
In6 0.00039 0.00067 -0.00002
In7 0.00016 -0.00024 -0.00029
In8 -0.00039 -0.00067 0.00002
In9 0.00039 0.00011 -0.00029
In10 0.00000 0.00000 0.00000
In11 0.00044 0.00022 -0.00002
In12 -0.00039 -0.00011 0.00029
In13 0.00007 0.00026 0.00030
In14 0.00026 -0.00015 0.00005
In15 -0.00007 -0.00026 -0.00030
In16 -0.00026 0.00015 -0.00005

Si1 moved by 0.01500 0.00000 -0.00009; energy -245367.854685
Si1 -0.08945 -0.00082 -0.00364
Si2 -0.00029 -0.00011 -0.00006
Si3 0.00012 0.00065 0.00003
Si4 0.00548 0.00242 0.00109
Si5 0.00295 0.00008 0.00392
Si6 -0.00034 -0.00002 0.00093
Si7 0.00040 -0.00006 0.00037
Si8 0.01130 0.00023 0.00310
Si9 -0.00066 -0.00009 -0.00017
Si10 -0.00007 0.00014 0.00010
Si11 -0.00049 0.00006 0.00001
Si12 0.00001 0.00009 -0.00031
Si13 -0.00246 0.00027 0.00016
Si14 -0.00074 -0.00031 0.00111
Si15 0.00001 -0.00057 0.00002
Si16 0.00562 -0.00245 0.00106
Si17 0.00140 -0.00001 -0.00115
Si18 -0.00050 0.00000 0.00148
Si19 0.00022 -0.00001 0.00053
Si20 0.00627 0.00022 -0.00028
Si21 -0.00088 -0.00010 -0.00027
Si22 0.00013 -0.00015 0.00014
Si23 -0.00033 -0.00008 0.00003
Si24 0.00019 -0.00003 -0.00057
Ni1 0.00219 -0.00331 -0.00066
Ni2 -0.00006 -0.00002 -0.00104
Ni3 0.01412 -0.02398 0.01010
Ni4 0.01271 0.01572 -0.00530
Ni5 0.00010 0.00019 0.00024
Ni6 0.00242 -0.00026 -0.01732
Ni7 0.00022 -0.00030 -0.00022
Ni8 -0.00014 0.00005 0.00089
Ni9 -0.00008 -0.00020 -0.00051
Ni10 -0.00001 -0.00002 0.00023
Ni11 0.00068 -0.00008 0.00073
Ni12 -0.00008 -0.00001 -0.00064
Ni13 0.00232 0.00295 -0.00109
Ni14 -0.00019 0.00044 -0.00093
Ni15 0.01383 0.02470 0.00949
Ni16 0.01293 -0.01559 -0.00489
Ni17 0.00052 0.00012 0.00067
Ni18 0.00098 -0.00013 0.00080
Ni19 0.00023 -0.00008 0.00006
Ni20 -0.00023 0.00033 0.00080
Ni21 0.00022 0.00011 -0.00058
Ni22 -0.00030 0.00000 0.00038
Ni23 -0.00011 0.00038 0.00149
Ni24 0.00012 -0.00030 -0.00041
In1 -0.00019 0.00013 -0.00018
In2 -0.00029 0.00019 -0.00022
In3 0.00010 -0.00039 0.00005
In4 -0.00045 -0.00025 -0.00013
In5 -0.00036 0.00029 0.00040
In6 0.00038 0.00079 0.00006
In7 0.00016 -0.00025 -0.00024
In8 0.00014 -0.00075 0.00012
In9 0.00037 0.00023 -0.00008
In10 -0.00022 -0.00013 -0.00007
In11 0.00037 0.00026 0.00004
In12 -0.00045 -0.00011 0.00024
In13 -0.00013 0.00025 0.00030
In14 0.00024 -0.00024 0.00003
In15 0.00004 -0.00026 -0.00026
In16 0.00001 0.00017 0.00005

Si1 moved by -0.01500 0.00000 0.00009; energy -245367.854733
Si1 0.09018 0.00102 0.00528
Si2 -0.00025 -0.00008 0.00004
Si3 0.00014 -0.00046 0.00016
Si4 -0.00571 -0.00264 -0.00126
Si5 -0.00265 -0.00002 -0.00394
Si6 0.00000 -0.00005 -0.00082
Si7 0.00020 -0.00004 0.00036
Si8 -0.01227 -0.00013 -0.00467
Si9 0.00089 -0.00014 0.00007
Si10 -0.00015 0.00007 0.00004
Si11 -0.00021 0.00010 -0.00007
Si12 0.00069 -0.00026 0.00038
Si13 0.00268 0.00035 -0.00062
Si14 0.00055 -0.00031 -0.00069
Si15 0.00010 0.00051 0.00008
Si16 -0.00569 0.00255 -0.00115
Si17 -0.00089 -0.00003 0.00103
Si18 -0.00007 0.00003 -0.00132
Si19 -0.00019 -0.00007 0.00029
Si20 -0.00628 -0.00014 -0.00053
Si21 0.00079 0.00030 0.00000
Si22 -0.00003 -0.00003 0.00016
Si23 -0.00004 -0.00006 0.00029
Si24 0.00016 0.00018 0.00028
Ni1 -0.00202 0.00299 0.00118
Ni2 -0.00008 0.00037 0.00049
Ni3 -0.01391 0.02463 -0.01013
Ni4 -0.01270 -0.01499 0.00443
Ni5 0.00021 0.00017 -0.00021
Ni6 -0.00290 -0.00010 0.01791
Ni7 0.00017 -0.00016 -0.00026
Ni8 -0.00024 0.00041 -0.00043
Ni9 -0.00033 0.00042 0.00016
Ni10 0.00030 0.00014 0.00029
Ni11 -0.00042 0.00020 0.00023
Ni12 -0.00021 -0.00011 -0.00028
Ni13 -0.00186 -0.00350 0.00142
Ni14 -0.00022 0.00009 0.00057
Ni15 -0.01415 -0.02519 -0.00949
Ni16 -0.01232 0.01487 0.00364
Ni17 0.00008 0.00019 -0.00089
Ni18 -0.00158 -0.00020 -0.00059
Ni19 0.00034 -0.00009 0.00016
Ni20 -0.00033 -0.00015 -0.00105
Ni21 -0.00010 -0.00050 0.00021
Ni22 0.00001 -0.00014 0.00053
Ni23 -0.00020 0.00015 -0.00056
Ni24 0.00020 -0.00023 -0.00055
In1 0.00021 -0.00016 0.00016
In2 -0.00031 0.00049 -0.00002
In3 0.00050 -0.00028 0.00019
In4 -0.00043 -0.00020 0.00017
In5 0.00006 0.00019 0.00018
In6 0.00040 0.00056 -0.00010
In7 0.00015 -0.00023 -0.00034
In8 -0.00092 -0.00059 -0.00009
In9 0.00040 -0.00001 -0.00050
In10 0.00024 0.00015 0.00006
In11 0.00051 0.00019 -0.00008
In12 -0.00033 -0.00011 0.00034
In13 0.00028 0.00028 0.00031
In14 0.00027 -0.00006 0.00007
In15 -0.00019 -0.00026 -0.00035
In16 -0.00053 0.00013 -0.00015

Si1 moved by -0.00003 0.01500 -0.00007; energy -245367.853784
Si1 -0.00036 -0.21444 0.00156
Si2 -0.00028 -0.00037 -0.00003
Si3 0.00025 0.00020 0.00030
Si4 0.00213 0.00177 0.00613
Si5 0.00014 -0.00381 0.00007
Si6 -0.00016 -0.00086 0.00009
Si7 0.00036 -0.00020 0.00031
Si8 -0.00051 0.00103 -0.00056
Si9 -0.00002 0.00042 -0.00616
Si10 -0.00009 0.00010 0.00004
Si11 -0.00037 0.00002 -0.00010
Si12 0.00038 0.00038 0.00003
Si13 0.00013 0.01849 -0.00022
Si14 -0.00009 -0.00019 0.00020
Si15 -0.00005 0.00009 -0.00025
Si16 -0.00241 0.00181 -0.00631
Si17 0.00029 0.00616 0.00006
Si18 -0.00021 0.00159 0.00004
Si19 0.00000 0.00005 0.00040
Si20 0.00007 0.01896 -0.00062
Si21 0.00011 0.00078 0.00593
Si22 0.00002 -0.00006 0.00014
Si23 -0.00019 -0.00001 0.00009
Si24 0.00017 0.00094 -0.00017
Ni1 0.00087 0.01566 0.01181
Ni2 -0.00001 0.00020 0.00019
Ni3 -0.02490 0.03956 -0.01864
Ni4 0.01737 0.02937 -0.01062
Ni5 0.00014 0.00069 0.00003
Ni6 -0.00008 0.00107 -0.00018
Ni7 0.00026 -0.00021 -0.00007
Ni8 0.00012 0.00057 -0.00156
Ni9 -0.00024 0.00001 -0.00002
Ni10 0.00009 0.00018 0.00042
Ni11 0.00014 0.00075 0.00053
Ni12 -0.00013 -0.00002 -0.00053
Ni13 -0.00046 0.01345 -0.00985
Ni14 -0.00024 0.00026 -0.00054
Ni15 0.02377 0.03880 0.01759
Ni16 -0.01568 0.02740 0.00848
Ni17 0.00027 0.00026 -0.00009
Ni18 -0.00025 -0.00186 0.00010
Ni19 0.00020 -0.00008 0.00004
Ni20 -0.00053 0.00067 0.00180
Ni21 0.00008 -0.00030 -0.00033
Ni22 -0.00012 0.00003 0.00036
Ni23 -0.00008 0.00031 0.00037
Ni24 0.00018 -0.00028 -0.00039
In1 -0.00068 0.00012 0.00172
In2 -0.00035 0.00033 -0.00005
In3 0.00032 -0.00033 0.00018
In4 -0.00047 -0.00023 0.00002
In5 -0.00037 0.00052 0.00004
In6 0.00038 0.00072 -0.00006
In7 0.00017 -0.00032 -0.00030
In8 -0.00039 -0.00081 0.00004
In9 0.00043 -0.00001 -0.00027
In10 0.00072 0.00022 -0.00174
In11 0.00045 0.00029 -0.00002
In12 -0.00042 -0.00011 0.00035
In13 0.00013 0.00040 0.00044
In14 0.00034 -0.00016 0.00006
In15 -0.00011 -0.00025 -0.00028
In16 -0.00021 0.00022 0.00000

Si1 moved by 0.00003 -0.01500 0.00007; energy -245367.853764
Si1 0.00120 0.21466 0.00052
Si2 -0.00025 0.00018 0.00001
Si3 0.00001 0.00000 -0.00012
Si4 -0.00239 -0.00201 -0.00623
Si5 0.00021 0.00388 -0.00023
Si6 -0.00018 0.00080 0.00004
Si7 0.00025 0.00009 0.00042
Si8 -0.00012 -0.00092 -0.00025
Si9 0.00025 -0.00068 0.00596
Si10 -0.00014 0.00012 0.00010
Si11 -0.00034 0.00015 0.00003
Si12 0.00033 -0.00055 0.00006
Si13 0.00006 -0.01787 -0.00015
Si14 -0.00011 -0.00043 0.00023
Si15 0.00016 -0.00017 0.00034
Si16 0.00230 -0.00169 0.00629
Si17 0.00033 -0.00619 -0.00012
Si18 -0.00034 -0.00156 0.00009
Si19 0.00002 -0.00013 0.00043
Si20 -0.00011 -0.01889 -0.00041
Si21 -0.00021 -0.00055 -0.00629
Si22 0.00008 -0.00013 0.00016
Si23 -0.00018 -0.00014 0.00022
Si24 0.00019 -0.00080 -0.00014
Ni1 -0.00061 -0.01481 -0.01015
Ni2 -0.00012 0.00013 -0.00073
Ni3 0.02358 -0.03762 0.01786
Ni4 -0.01626 -0.02758 0.00920
Ni5 0.00017 -0.00033 0.00001
Ni6 -0.00011 -0.00143 -0.00008
Ni7 0.00013 -0.00025 -0.00042
Ni8 -0.00052 -0.00010 0.00204
Ni9 -0.00017 0.00021 -0.00035
Ni10 0.00020 -0.00006 0.00010
Ni11 0.00015 -0.00063 0.00044
Ni12 -0.00015 -0.00009 -0.00039
Ni13 0.00099 -0.01511 0.01129
Ni14 -0.00017 0.00028 0.00020
Ni15 -0.02564 -0.04065 -0.01834
Ni16 0.01737 -0.02921 -0.01025
Ni17 0.00033 0.00005 -0.00012
Ni18 -0.00034 0.00154 0.00014
Ni19 0.00037 -0.00010 0.00018
Ni20 -0.00004 -0.00051 -0.00203
Ni21 0.00004 -0.00008 -0.00005
Ni22 -0.00018 -0.00017 0.00055
Ni23 -0.00020 0.00022 0.00061
Ni24 0.00014 -0.00026 -0.00056
In1 0.00067 -0.00013 -0.00171
In2 -0.00025 0.00034 -0.00018
In3 0.00028 -0.00034 0.00005
In4 -0.00042 -0.00021 0.00002
In5 0.00006 -0.00004 0.00053
In6 0.00040 0.00063 0.00002
In7 0.00015 -0.00016 -0.00028
In8 -0.00039 -0.00054 0.00000
In9 0.00035 0.00023 -0.00031
In10 -0.00074 -0.00022 0.00175
In11 0.00043 0.00015 -0.00002
In12 -0.00036 -0.00011 0.00023
In13 0.00002 0.00012 0.00015
In14 0.00017 -0.00014 0.00004
In15 -0.00004 -0.00028 -0.00032
In16 -0.00030 0.00008 -0.00009

Si1 moved by -0.00018 -0.00066 0.01498; energy -245367.854729
Si1 -0.00319 0.00941 -0.09940
Si2 -0.00031 -0.00010 0.00032
Si3 -0.00016 -0.00027 0.00034
Si4 0.00129 0.00241 -0.00380
Si5 0.00443 0.00025 0.01148
Si6 0.00009 0.00002 -0.00078
Si7 0.00023 -0.00004 0.00014
Si8 0.00462 0.00007 0.00342
Si9 0.00028 -0.00313 0.00626
Si10 -0.00009 0.00016 0.00006
Si11 -0.00022 0.00013 0.00016
Si12 0.00075 -0.00016 0.00145
Si13 0.00041 -0.00046 -0.00494
Si14 0.00083 -0.00028 -0.00023
Si15 -0.00018 0.00033 0.00027
Si16 0.00170 -0.00280 -0.00309
Si17 0.00056 -0.00026 0.00404
Si18 -0.00090 -0.00012 0.00122
Si19 -0.00020 -0.00003 0.00020
Si20 -0.00053 -0.00118 0.00176
Si21 0.00015 0.00324 0.00553
Si22 0.00000 -0.00014 0.00017
Si23 -0.00015 -0.00012 0.00035
Si24 -0.00044 0.00006 0.00025
Ni1 0.00334 0.00797 0.00852
Ni2 -0.00079 0.00031 -0.00007
Ni3 0.00742 -0.01186 0.00559
Ni4 -0.00642 -0.01092 0.00818
Ni5 0.00005 0.00014 -0.00008
Ni6 -0.01391 -0.00007 0.02764
Ni7 0.00022 -0.00025 -0.00030
Ni8 -0.00086 -0.00063 0.00195
Ni9 -0.00028 0.00046 0.00047
Ni10 0.00004 0.00003 0.00010
Ni11 -0.00022 0.00010 0.00076
Ni12 -0.00019 -0.00011 -0.00046
Ni13 0.00359 -0.00928 0.00929
Ni14 -0.00103 0.00016 0.00005
Ni15 0.00494 0.00834 0.00319
Ni16 -0.00447 0.00806 0.00685
Ni17 -0.00014 0.00016 -0.00327
Ni18 0.00086 -0.00011 0.00012
Ni19 0.00037 -0.00002 0.00005
Ni20 -0.00096 0.00112 0.00124
Ni21 -0.00005 -0.00059 0.00041
Ni22 -0.00022 -0.00003 0.00031
Ni23 -0.00032 0.00017 0.00042
Ni24 0.00023 -0.00028 -0.00056
In1 -0.00021 0.00067 0.00234
In2 -0.00034 0.00033 -0.00018
In3 0.00036 -0.00036 -0.00005
In4 -0.00054 -0.00005 -0.00002
In5 -0.00005 0.00004 0.00044
In6 0.00036 0.00061 -0.00011
In7 0.00010 -0.00022 -0.00037
In8 -0.00031 -0.00052 -0.00006
In9 0.00035 0.00019 -0.00035
In10 -0.00027 -0.00062 0.00257
In11 0.00048 0.00019 -0.00009
In12 -0.00026 -0.00016 0.00043
In13 0.00033 0.00035 0.00053
In14 0.00026 -0.00013 0.00002
In15 0.00002 -0.00028 -0.00031
In16 -0.00043 0.00013 -0.00035

Si1 moved by 0.00018 0.00066 -0.01498; energy -245367.854564
Si1 0.00466 -0.00950 0.09617
Si2 -0.00022 -0.00009 -0.00034
Si3 0.00041 0.00047 -0.00014
Si4 -0.00153 -0.00259 0.00348
Si5 -0.00391 -0.00018 -0.01117
Si6 -0.00045 -0.00008 0.00089
Si7 0.00038 -0.00007 0.00059
Si8 -0.00549 0.00003 -0.00442
Si9 -0.00005 0.00295 -0.00644
Si10 -0.00014 0.00006 0.00007
Si11 -0.00048 0.00003 -0.00022
Si12 -0.00001 0.00000 -0.00139
Si13 -0.00016 0.00109 0.00445
Si14 -0.00102 -0.00035 0.00066
Si15 0.00029 -0.00040 -0.00016
Si16 -0.00179 0.00284 0.00284
Si17 0.00002 0.00021 -0.00411
Si18 0.00032 0.00015 -0.00105
Si19 0.00022 -0.00005 0.00062
Si20 0.00047 0.00129 -0.00253
Si21 -0.00024 -0.00309 -0.00585
Si22 0.00010 -0.00004 0.00012
Si23 -0.00022 -0.00003 -0.00003
Si24 0.00082 0.00009 -0.00055
Ni1 -0.00310 -0.00763 -0.00754
Ni2 0.00065 0.00003 -0.00049
Ni3 -0.00719 0.01188 -0.00507
Ni4 0.00632 0.01110 -0.00869
Ni5 0.00026 0.00022 0.00013
Ni6 0.01237 -0.00027 -0.02581
Ni7 0.00017 -0.00021 -0.00018
Ni8 0.00049 0.00114 -0.00151
Ni9 -0.00013 -0.00024 -0.00082
Ni10 0.00025 0.00009 0.00042
Ni11 0.00049 0.00002 0.00016
Ni12 -0.00009 -0.00001 -0.00046
Ni13 -0.00304 0.00787 -0.00830
Ni14 0.00060 0.00038 -0.00040
Ni15 -0.00508 -0.00794 -0.00264
Ni16 0.00482 -0.00803 -0.00770
Ni17 0.00074 0.00016 0.00301
Ni18 -0.00144 -0.00021 0.00011
Ni19 0.00020 -0.00016 0.00018
Ni20 0.00041 -0.00099 -0.00151
Ni21 0.00017 0.00020 -0.00078
Ni22 -0.00008 -0.00010 0.00060
Ni23 0.00000 0.00036 0.00052
Ni24 0.00008 -0.00025 -0.00040
In1 0.00022 -0.00063 -0.00230
In2 -0.00026 0.00034 -0.00005
In3 0.00025 -0.00031 0.00028
In4 -0.00034 -0.00039 0.00005
In5 -0.00026 0.00045 0.00015
In6 0.00042 0.00073 0.00007
In7 0.00021 -0.00026 -0.00021
In8 -0.00046 -0.00082 0.00009
In9 0.00043 0.00004 -0.00022
In10 0.00027 0.00059 -0.00252
In11 0.00041 0.00025 0.00006
In12 -0.00052 -0.00006 0.00016
In13 -0.00018 0.00017 0.00007
In14 0.00025 -0.00017 0.00007
In15 -0.00017 -0.00025 -0.00029
In16 -0.00009 0.00016 0.00026

Si3 moved by 0.01500 0.00000 -0.00009; energy -245367.853885
Si1 0.00026 0.00021 -0.00027
Si2 0.00534 0.00220 0.00162
Si3 -0.19688 -0.00054 -0.00713
Si4 -0.00011 -0.00009 0.00000
Si5 0.00011 0.00161 -0.00066
Si6 0.00692 0.01017 -0.00674
Si7 -0.00074 0.00041 0.00061
Si8 -0.00027 0.00011 -0.00046
Si9 0.00014 -0.00013 -0.00010
Si10 0.00445 0.00007 -0.00180
Si11 -0.00018 0.00020 0.00037
Si12 0.00043 -0.00008 -0.00001
Si13 0.00010 0.00022 -0.00046
Si14 0.00551 -0.00257 0.00186
Si15 -0.00118 -0.00002 -0.00038
Si16 -0.00010 0.00002 0.00026
Si17 0.00026 -0.00160 -0.00069
Si18 0.00680 -0.00993 -0.00640
Si19 -0.00104 -0.00051 0.00055
Si20 0.00002 0.00002 -0.00048
Si21 -0.00008 0.00009 -0.00008
Si22 -0.00020 -0.00008 0.00012
Si23 0.00002 -0.00017 0.00046
Si24 0.00026 0.00006 -0.00020
Ni1 0.00006 -0.00017 -0.00045
Ni2 0.09973 0.00015 -0.01047
Ni3 0.00015 -0.00013 0.00018
Ni4 -0.00017 -0.00005 -0.00001
Ni5 0.01839 -0.02526 0.01541
Ni6 -0.00030 -0.00028 -0.00064
Ni7 0.00094 -0.00024 -0.00083
Ni8 -0.00014 0.00024 0.00039
Ni9 0.01441 -0.00011 -0.02951
Ni10 0.01291 0.00016 0.01613
Ni11 0.00012 0.00007 0.00048
Ni12 -0.00036 -0.00002 -0.00067
Ni13 0.00079 -0.00027 0.00171
Ni14 -0.00127 0.00027 -0.00011
Ni15 -0.00014 0.00019 0.00048
Ni16 0.00036 0.00005 -0.00039
Ni17 0.01856 0.02607 0.01518
Ni18 -0.00042 -0.00006 -0.00059
Ni19 0.00058 -0.00007 0.00023
Ni20 -0.00038 0.00008 -0.00003
Ni21 0.00036 -0.00024 0.00081
Ni22 0.00036 -0.00009 -0.00034
Ni23 -0.00017 0.00027 0.00053
Ni24 -0.00012 -0.00021 -0.00063
In1 0.00528 0.00005 0.01133
In2 -0.00020 0.00037 -0.00014
In3 0.00028 -0.00032 0.00011
In4 -0.00050 -0.00030 -0.00003
In5 -0.00015 0.00027 0.00024
In6 0.00025 0.00080 -0.00015
In7 0.00015 -0.00023 -0.00036
In8 -0.00039 -0.00071 0.00000
In9 0.00042 0.00007 -0.00023
In10 0.00073 -0.00002 0.00214
In11 0.00046 0.00023 0.00007
In12 -0.00031 -0.00011 0.00027
In13 0.00005 0.00028 0.00023
In14 0.00018 -0.00026 -0.00009
In15 -0.00013 -0.00032 -0.00019
In16 -0.00023 0.00017 -0.00003

Si3 moved by -0.01500 0.00000 0.00009; energy -245367.853964
Si1 0.00028 -0.00002 0.00029
Si2 -0.00586 -0.00229 -0.00157
Si3 0.19198 0.00073 0.00820
Si4 -0.00015 -0.00011 -0.00020
Si5 0.00025 -0.00154 0.00052
Si6 -0.00730 -0.00982 0.00662
Si7 0.00135 -0.00055 0.00008
Si8 -0.00034 0.00000 -0.00028
Si9 0.00009 -0.00009 -0.00004
Si10 -0.00468 0.00015 0.00199
Si11 -0.00052 -0.00004 -0.00044
Si12 0.00027 -0.00009 0.00008
Si13 0.00010 0.00040 0.00004
Si14 -0.00568 0.00185 -0.00137
Si15 0.00133 -0.00005 0.00048
Si16 -0.00001 0.00005 -0.00035
Si17 0.00032 0.00156 0.00052
Si18 -0.00739 0.00955 0.00632
Si19 0.00107 0.00044 0.00023
Si20 -0.00004 0.00006 -0.00035
Si21 -0.00001 0.00009 -0.00021
Si22 0.00030 -0.00010 0.00017
Si23 -0.00039 0.00003 -0.00015
Si24 0.00010 0.00009 -0.00013
Ni1 0.00010 -0.00017 0.00096
Ni2 -0.09491 0.00018 0.00871
Ni3 0.00026 -0.00009 0.00017
Ni4 -0.00012 -0.00007 -0.00050
Ni5 -0.01820 0.02638 -0.01579
Ni6 -0.00001 -0.00008 0.00062
Ni7 -0.00055 -0.00021 0.00032
Ni8 -0.00026 0.00022 0.00009
Ni9 -0.01489 0.00033 0.03015
Ni10 -0.01241 -0.00004 -0.01476
Ni11 0.00016 0.00004 0.00045
Ni12 0.00008 -0.00010 -0.00026
Ni13 -0.00038 -0.00026 -0.00134
Ni14 0.00086 0.00026 -0.00025
Ni15 0.00002 0.00020 -0.00010
Ni16 -0.00006 0.00009 -0.00052
Ni17 -0.01808 -0.02651 -0.01581
Ni18 -0.00017 -0.00026 0.00082
Ni19 -0.00001 -0.00010 -0.00001
Ni20 -0.00019 0.00009 -0.00020
Ni21 -0.00024 -0.00014 -0.00117
Ni22 -0.00065 -0.00005 0.00126
Ni23 -0.00015 0.00026 0.00043
Ni24 0.00044 -0.00032 -0.00033
In1 -0.00510 -0.00006 -0.01157
In2 -0.00041 0.00030 -0.00009
In3 0.00032 -0.00035 0.00012
In4 -0.00038 -0.00015 0.00007
In5 -0.00017 0.00021 0.00034
In6 0.00052 0.00055 0.00011
In7 0.00016 -0.00025 -0.00022
In8 -0.00039 -0.00063 0.00004
In9 0.00036 0.00015 -0.00035
In10 -0.00072 0.00002 -0.00214
In11 0.00042 0.00021 -0.00011
In12 -0.00048 -0.00011 0.00031
In13 0.00009 0.00024 0.00037
In14 0.00034 -0.00003 0.00018
In15 -0.00002 -0.00021 -0.00041
In16 -0.00028 0.00012 -0.00006

Si3 moved by -0.00003 0.01500 -0.00007; energy -245367.854376
Si1 0.00082 0.00019 -0.00035
Si2 0.00226 0.00177 0.00261
Si3 0.00136 -0.13316 0.00271
Si4 -0.00011 0.00008 -0.00013
Si5 0.00071 -0.00083 0.00076
Si6 0.00959 0.01475 -0.00978
Si7 -0.00087 0.00044 0.00361
Si8 -0.00032 0.00009 -0.00027
Si9 0.00010 -0.00008 -0.00006
Si10 -0.00012 -0.00029 0.00006
Si11 -0.00068 0.00006 -0.00018
Si12 0.00028 -0.00003 0.00003
Si13 -0.00049 0.00045 0.00020
Si14 -0.00264 0.00145 -0.00253
Si15 0.00007 0.00861 -0.00006
Si16 -0.00006 -0.00008 -0.00007
Si17 -0.00027 -0.00081 -0.00091
Si18 -0.00924 0.01369 0.00903
Si19 0.00118 0.00041 -0.00275
Si20 -0.00001 0.00009 -0.00050
Si21 -0.00001 0.00002 -0.00016
Si22 0.00001 0.00046 0.00013
Si23 0.00020 -0.00016 0.00041
Si24 0.00023 0.00007 -0.00020
Ni1 0.00009 -0.00013 0.00025
Ni2 -0.00051 -0.00220 -0.00012
Ni3 0.00020 -0.00045 0.00020
Ni4 -0.00012 -0.00012 -0.00029
Ni5 -0.02265 0.04911 -0.02124
Ni6 0.00051 -0.00033 -0.00154
Ni7 0.00021 0.00046 -0.00032
Ni8 -0.00019 0.00026 0.00022
Ni9 -0.00035 -0.00352 -0.00012
Ni10 0.00008 0.00631 0.00018
Ni11 0.00020 0.00005 0.00047
Ni12 -0.00003 -0.00011 -0.00015
Ni13 0.00025 -0.00036 0.00014
Ni14 -0.00012 -0.00414 -0.00012
Ni15 -0.00007 0.00073 0.00013
Ni16 0.00013 0.00001 -0.00044
Ni17 0.02169 0.04704 0.01950
Ni18 -0.00095 -0.00036 0.00173
Ni19 0.00026 0.00069 0.00010
Ni20 -0.00029 0.00007 -0.00015
Ni21 -0.00006 0.00179 -0.00024
Ni22 -0.00010 -0.00077 0.00041
Ni23 -0.00027 0.00028 0.00057
Ni24 0.00006 -0.00020 -0.00072
In1 0.00001 -0.00452 0.00002
In2 -0.00031 0.00038 -0.00016
In3 0.00032 -0.00037 0.00016
In4 -0.00045 -0.00027 0.00001
In5 -0.00014 0.00020 0.00032
In6 0.00038 0.00061 -0.00001
In7 0.00021 -0.00012 -0.00029
In8 -0.00039 -0.00063 0.00001
In9 0.00035 0.00010 -0.00025
In10 0.00002 0.00350 -0.00008
In11 0.00052 0.00020 0.00003
In12 -0.00042 -0.00007 0.00029
In13 0.00007 0.00031 0.00028
In14 0.00021 -0.00023 0.00002
In15 -0.00009 -0.00055 -0.00039
In16 -0.00025 0.00014 -0.00001

Si3 moved by 0.00003 -0.01500 0.00007; energy -245367.854392
Si1 -0.00029 -0.00001 0.00038
Si2 -0.00280 -0.00198 -0.00264
Si3 0.00190 0.13340 0.00240
Si4 -0.00012 -0.00028 -0.00006
Si5 -0.00033 0.00086 -0.00087
Si6 -0.00928 -0.01409 0.00908
Si7 0.00147 -0.00056 -0.00284
Si8 -0.00028 0.00001 -0.00046
Si9 0.00012 -0.00014 -0.00007
Si10 -0.00008 0.00051 0.00000
Si11 -0.00003 0.00011 0.00012
Si12 0.00043 -0.00014 0.00005
Si13 0.00067 0.00018 -0.00062
Si14 0.00244 -0.00205 0.00295
Si15 0.00008 -0.00868 0.00025
Si16 -0.00005 0.00015 -0.00004
Si17 0.00085 0.00081 0.00077
Si18 0.00933 -0.01437 -0.00968
Si19 -0.00117 -0.00048 0.00361
Si20 -0.00001 0.00000 -0.00032
Si21 -0.00008 0.00016 -0.00013
Si22 0.00008 -0.00064 0.00017
Si23 -0.00056 0.00002 -0.00009
Si24 0.00013 0.00008 -0.00011
Ni1 0.00004 -0.00021 0.00033
Ni2 -0.00040 0.00253 -0.00040
Ni3 0.00021 0.00023 0.00016
Ni4 -0.00018 0.00000 -0.00022
Ni5 0.02122 -0.04594 0.01979
Ni6 -0.00081 -0.00003 0.00151
Ni7 0.00018 -0.00092 -0.00023
Ni8 -0.00020 0.00020 0.00027
Ni9 0.00007 0.00372 -0.00067
Ni10 0.00004 -0.00619 0.00005
Ni11 0.00008 0.00007 0.00045
Ni12 -0.00025 0.00000 -0.00077
Ni13 0.00015 -0.00017 0.00021
Ni14 -0.00042 0.00468 -0.00022
Ni15 -0.00005 -0.00035 0.00023
Ni16 0.00016 0.00013 -0.00047
Ni17 -0.02284 -0.04957 -0.02119
Ni18 0.00036 0.00004 -0.00151
Ni19 0.00032 -0.00087 0.00012
Ni20 -0.00028 0.00011 -0.00008
Ni21 0.00014 -0.00217 -0.00005
Ni22 -0.00020 0.00063 0.00049
Ni23 -0.00005 0.00025 0.00038
Ni24 0.00025 -0.00033 -0.00024
In1 0.00011 0.00452 0.00021
In2 -0.00030 0.00029 -0.00007
In3 0.00028 -0.00030 0.00007
In4 -0.00043 -0.00018 0.00003
In5 -0.00017 0.00028 0.00027
In6 0.00039 0.00074 -0.00004
In7 0.00010 -0.00036 -0.00030
In8 -0.00039 -0.00072 0.00003
In9 0.00043 0.00012 -0.00033
In10 -0.00005 -0.00350 0.00003
In11 0.00037 0.00025 -0.00007
In12 -0.00036 -0.00015 0.00029
In13 0.00008 0.00022 0.00033
In14 0.00030 -0.00007 0.00008
In15 -0.00006 0.00003 -0.00021
In16 -0.00026 0.00015 -0.00009

Si3 moved by -0.00018 -0.00066 0.01498; energy -245367.854131
Si1 0.00019 0.00029 0.00028
Si2 0.00069 0.00598 -0.00355
Si3 -0.00557 0.00510 -0.16222
Si4 -0.00003 -0.00015 -0.00173
Si5 0.00004 0.00046 -0.00082
Si6 -0.00750 -0.01156 0.01023
Si7 0.00005 0.00541 0.00542
Si8 -0.00035 0.00016 -0.00016
Si9 0.00017 -0.00011 -0.00006
Si10 -0.00203 0.00032 0.01219
Si11 -0.00009 -0.00017 0.00069
Si12 0.00039 -0.00008 -0.00006
Si13 0.00012 0.00005 -0.00005
Si14 0.00108 -0.00650 -0.00306
Si15 -0.00033 -0.00038 -0.00310
Si16 0.00021 0.00009 -0.00124
Si17 0.00020 -0.00041 -0.00073
Si18 -0.00656 0.01002 0.00897
Si19 -0.00038 -0.00560 0.00581
Si20 0.00000 -0.00013 -0.00015
Si21 0.00011 0.00011 -0.00025
Si22 0.00014 -0.00010 0.00070
Si23 0.00011 0.00009 0.00090
Si24 0.00015 0.00006 -0.00025
Ni1 0.00024 -0.00010 -0.00035
Ni2 -0.00486 0.00048 0.00419
Ni3 0.00013 -0.00006 -0.00031
Ni4 -0.00017 -0.00005 -0.00007
Ni5 0.01252 -0.01889 0.01070
Ni6 -0.00041 -0.00045 -0.00004
Ni7 0.00027 -0.00026 0.00141
Ni8 -0.00021 0.00026 0.00007
Ni9 -0.02461 0.00074 0.04684
Ni10 0.01611 -0.00024 0.02917
Ni11 0.00011 0.00002 0.00052
Ni12 0.00013 -0.00025 -0.00101
Ni13 0.00027 -0.00026 0.00060
Ni14 -0.00094 0.00047 0.00092
Ni15 0.00027 0.00012 -0.00011
Ni16 -0.00032 0.00011 -0.00001
Ni17 0.01078 0.01527 0.00895
Ni18 -0.00052 0.00011 -0.00011
Ni19 0.00060 -0.00013 0.00053
Ni20 -0.00028 0.00006 -0.00009
Ni21 0.00049 -0.00020 0.00029
Ni22 -0.00096 -0.00010 0.00102
Ni23 -0.00015 0.00030 0.00044
Ni24 0.00044 -0.00015 -0.00108
In1 0.01149 0.00029 0.02728
In2 -0.00021 0.00034 -0.00012
In3 0.00032 -0.00033 0.00017
In4 -0.00037 -0.00019 -0.00001
In5 -0.00022 0.00017 0.00034
In6 0.00033 0.00046 0.00004
In7 0.00012 -0.00020 0.00007
In8 -0.00034 -0.00065 0.00000
In9 0.00028 0.00015 -0.00034
In10 -0.00110 -0.00011 0.00234
In11 0.00046 0.00022 -0.00003
In12 -0.00045 -0.00016 0.00031
In13 0.00009 0.00031 0.00041
In14 0.00033 0.00019 0.00016
In15 -0.00018 -0.00034 -0.00074
In16 -0.00026 0.00009 -0.00012

Si3 moved by 0.00018 0.00066 -0.01498; energy -245367.854235
Si1 0.00036 -0.00011 -0.00025
Si2 -0.00127 -0.00612 0.00344
Si3 0.00701 -0.00541 0.15768
Si4 -0.00021 -0.00005 0.00159
Si5 0.00035 -0.00044 0.00067
Si6 0.00746 0.01194 -0.01038
Si7 0.00057 -0.00537 -0.00465
Si8 -0.00026 -0.00006 -0.00058
Si9 0.00005 -0.00010 -0.00008
Si10 0.00179 -0.00010 -0.01179
Si11 -0.00062 0.00033 -0.00076
Si12 0.00031 -0.00009 0.00013
Si13 0.00009 0.00057 -0.00038
Si14 -0.00131 0.00584 0.00340
Si15 0.00044 0.00032 0.00324
Si16 -0.00034 -0.00002 0.00115
Si17 0.00040 0.00042 0.00055
Si18 0.00622 -0.01031 -0.00899
Si19 0.00042 0.00536 -0.00494
Si20 -0.00002 0.00022 -0.00068
Si21 -0.00021 0.00007 -0.00004
Si22 -0.00004 -0.00009 -0.00043
Si23 -0.00048 -0.00024 -0.00058
Si24 0.00022 0.00009 -0.00007
Ni1 -0.00011 -0.00023 0.00083
Ni2 0.00427 -0.00014 -0.00426
Ni3 0.00029 -0.00016 0.00068
Ni4 -0.00013 -0.00007 -0.00044
Ni5 -0.01247 0.01969 -0.01055
Ni6 0.00012 0.00010 -0.00003
Ni7 0.00012 -0.00021 -0.00194
Ni8 -0.00017 0.00020 0.00041
Ni9 0.02218 -0.00045 -0.04421
Ni10 -0.01422 0.00038 -0.02633
Ni11 0.00018 0.00009 0.00040
Ni12 -0.00040 0.00013 0.00009
Ni13 0.00012 -0.00027 -0.00027
Ni14 0.00053 0.00006 -0.00123
Ni15 -0.00039 0.00027 0.00049
Ni16 0.00062 0.00003 -0.00091
Ni17 -0.01027 -0.01511 -0.00896
Ni18 -0.00006 -0.00043 0.00029
Ni19 -0.00003 -0.00004 -0.00027
Ni20 -0.00028 0.00012 -0.00015
Ni21 -0.00036 -0.00019 -0.00062
Ni22 0.00066 -0.00004 -0.00012
Ni23 -0.00016 0.00024 0.00052
Ni24 -0.00011 -0.00037 0.00012
In1 -0.01201 -0.00031 -0.02834
In2 -0.00039 0.00033 -0.00011
In3 0.00028 -0.00034 0.00006
In4 -0.00052 -0.00025 0.00004
In5 -0.00009 0.00031 0.00025
In6 0.00045 0.00089 -0.00008
In7 0.00019 -0.00028 -0.00065
In8 -0.00043 -0.00069 0.00004
In9 0.00050 0.00007 -0.00024
In10 0.00108 0.00011 -0.00233
In11 0.00043 0.00022 -0.00001
In12 -0.00033 -0.00006 0.00026
In13 0.00005 0.00021 0.00020
In14 0.00019 -0.00048 -0.00006
In15 0.00003 -0.00018 0.00014
In16 -0.00025 0.00020 0.00003

Si5 moved by 0.01500 0.00000 -0.00009; energy -245367.854449
Si1 0.00312 0.00009 0.00412
Si2 -0.00045 -0.00008 0.00026
Si3 0.00006 0.00061 -0.00002
Si4 0.00695 0.00954 -0.00728
Si5 -0.12582 -0.00078 -0.00575
Si6 0.00066 -0.00003 0.00036
Si7 0.00029 -0.00006 0.00035
Si8 -0.00042 0.00000 0.00006
Si9 0.00016 0.00027 0.00014
Si10 -0.00004 0.00007 0.00029
Si11 -0.00040 0.00009 0.00011
Si12 0.00031 -0.00012 0.00010
Si13 0.00126 0.00030 0.00009
Si14 -0.00021 -0.00032 -0.00049
Si15 0.00000 -0.00057 -0.00001
Si16 0.00694 -0.00933 -0.00696
Si17 -0.00022 -0.00004 -0.00015
Si18 -0.00041 0.00005 0.00539
Si19 -0.00005 -0.00005 0.00086
Si20 0.00011 0.00003 -0.00086
Si21 -0.00001 -0.00025 0.00011
Si22 0.00008 -0.00002 0.00039
Si23 -0.00018 -0.00013 0.00004
Si24 -0.00001 0.00009 -0.00025
Ni1 0.01138 -0.01360 0.00723
Ni2 0.00001 0.00025 0.00071
Ni3 0.00050 0.00015 0.00039
Ni4 0.00060 -0.00017 -0.00069
Ni5 0.00037 0.00018 0.00190
Ni6 0.05816 -0.00027 -0.00773
Ni7 0.00024 -0.00015 -0.00054
Ni8 -0.00032 0.00014 0.00032
Ni9 -0.00032 0.00044 -0.00037
Ni10 0.00043 0.00010 0.00030
Ni11 0.00006 0.00004 0.00038
Ni12 -0.00003 -0.00005 -0.00059
Ni13 0.01150 0.01367 0.00724
Ni14 -0.00016 0.00018 0.00082
Ni15 0.00021 -0.00006 0.00037
Ni16 0.00092 0.00014 -0.00093
Ni17 0.00624 0.00017 0.00000
Ni18 0.00035 -0.00010 0.00058
Ni19 0.00030 -0.00022 -0.00026
Ni20 -0.00036 0.00026 -0.00009
Ni21 -0.00003 -0.00053 -0.00038
Ni22 0.00013 -0.00008 0.00048
Ni23 0.00012 0.00025 0.00033
Ni24 0.00018 -0.00026 -0.00033
In1 0.00896 -0.00280 0.00005
In2 -0.00030 0.00036 -0.00014
In3 0.00028 -0.00034 0.00011
In4 -0.00042 -0.00022 0.00002
In5 -0.00026 0.00022 0.00023
In6 0.00040 0.00063 0.00000
In7 0.00015 -0.00022 -0.00025
In8 -0.00033 -0.00063 0.00000
In9 0.00040 0.00008 -0.00030
In10 0.00888 0.00292 -0.00004
In11 0.00045 0.00028 -0.00007
In12 -0.00039 -0.00012 0.00032
In13 -0.00004 0.00023 0.00029
In14 0.00029 -0.00016 0.00002
In15 -0.00006 -0.00025 -0.00027
In16 -0.00019 0.00016 0.00001

Si5 moved by -0.01500 0.00000 0.00009; energy -245367.854444
Si1 -0.00248 0.00010 -0.00414
Si2 -0.00010 -0.00011 -0.00028
Si3 0.00020 -0.00042 0.00023
Si4 -0.00726 -0.00940 0.00681
Si5 0.12378 0.00085 0.00858
Si6 -0.00099 -0.00003 -0.00029
Si7 0.00032 -0.00005 0.00038
Si8 -0.00017 0.00011 -0.00077
Si9 0.00006 -0.00049 -0.00025
Si10 -0.00019 0.00014 -0.00015
Si11 -0.00030 0.00007 -0.00018
Si12 0.00040 -0.00005 -0.00001
Si13 -0.00105 0.00032 -0.00052
Si14 0.00003 -0.00031 0.00085
Si15 0.00011 0.00051 0.00013
Si16 -0.00709 0.00906 0.00659
Si17 0.00077 0.00001 0.00008
Si18 -0.00027 -0.00002 -0.00555
Si19 0.00007 -0.00003 -0.00004
Si20 -0.00014 0.00006 0.00005
Si21 -0.00009 0.00043 -0.00039
Si22 0.00002 -0.00016 -0.00009
Si23 -0.00019 -0.00002 0.00028
Si24 0.00038 0.00006 -0.00006
Ni1 -0.01130 0.01380 -0.00707
Ni2 -0.00014 0.00012 -0.00124
Ni3 -0.00007 -0.00030 -0.00008
Ni4 -0.00088 0.00005 0.00012
Ni5 -0.00006 0.00018 -0.00188
Ni6 -0.05607 -0.00010 0.00634
Ni7 0.00015 -0.00031 0.00005
Ni8 -0.00007 0.00032 0.00015
Ni9 -0.00009 -0.00021 0.00003
Ni10 -0.00013 0.00003 0.00023
Ni11 0.00022 0.00007 0.00052
Ni12 -0.00025 -0.00007 -0.00032
Ni13 -0.01112 -0.01474 -0.00727
Ni14 -0.00025 0.00032 -0.00115
Ni15 -0.00031 0.00037 -0.00005
Ni16 -0.00062 -0.00001 -0.00004
Ni17 -0.00556 0.00015 -0.00025
Ni18 -0.00089 -0.00022 -0.00039
Ni19 0.00027 0.00004 0.00049
Ni20 -0.00021 -0.00008 -0.00015
Ni21 0.00014 0.00013 0.00003
Ni22 -0.00042 -0.00006 0.00044
Ni23 -0.00044 0.00028 0.00062
Ni24 0.00014 -0.00028 -0.00063
In1 -0.00898 0.00299 0.00007
In2 -0.00031 0.00031 -0.00009
In3 0.00033 -0.00033 0.00013
In4 -0.00046 -0.00022 0.00002
In5 -0.00006 0.00026 0.00035
In6 0.00038 0.00071 -0.00004
In7 0.00016 -0.00026 -0.00033
In8 -0.00045 -0.00071 0.00004
In9 0.00038 0.00014 -0.00029
In10 -0.00890 -0.00311 0.00016
In11 0.00043 0.00017 0.00003
In12 -0.00039 -0.00010 0.00026
In13 0.00019 0.00029 0.00032
In14 0.00022 -0.00013 0.00007
In15 -0.00009 -0.00028 -0.00034
In16 -0.00032 0.00013 -0.00011

Si5 moved by -0.00003 0.01500 -0.00007; energy -245367.854474
Si1 0.00031 -0.00375 0.00008
Si2 -0.00025 -0.00092 0.00001
Si3 0.00170 -0.00073 0.00055
Si4 0.01014 0.01465 -0.01147
Si5 0.00043 -0.12245 0.00230
Si6 -0.00018 -0.00182 0.00008
Si7 0.00029 -0.00031 0.00039
Si8 -0.00027 0.00007 -0.00043
Si9 -0.00005 -0.00016 -0.00031
Si10 -0.00008 0.00003 -0.00003
Si11 -0.00031 -0.00005 -0.00006
Si12 0.00036 -0.00022 0.00005
Si13 0.00012 0.00647 -0.00038
Si14 -0.00009 0.00125 0.00019
Si15 -0.00155 -0.00091 -0.00039
Si16 -0.00945 0.01377 0.01009
Si17 0.00032 0.01267 -0.00014
Si18 -0.00024 0.01201 -0.00007
Si19 0.00001 0.00048 0.00045
Si20 -0.00004 0.00064 -0.00045
Si21 0.00006 0.00014 0.00006
Si22 0.00005 -0.00014 0.00025
Si23 -0.00019 0.00000 0.00019
Si24 0.00018 0.00009 -0.00016
Ni1 -0.01132 0.02889 -0.00924
Ni2 0.00146 0.00127 0.00425
Ni3 -0.00025 -0.00142 0.00004
Ni4 -0.00010 0.00070 -0.00062
Ni5 0.00017 0.00027 -0.00005
Ni6 -0.00036 0.00060 0.00004
Ni7 0.00033 -0.00019 0.00003
Ni8 -0.00033 0.00016 0.00022
Ni9 -0.00053 -0.00005 -0.00005
Ni10 0.00003 0.00058 0.00177
Ni11 0.00018 0.00006 0.00046
Ni12 -0.00016 0.00011 -0.00047
Ni13 0.01076 0.02791 0.00847
Ni14 -0.00178 0.00130 -0.00456
Ni15 0.00044 -0.00114 0.00050
Ni16 0.00003 0.00094 0.00004
Ni17 0.00030 -0.00047 -0.00018
Ni18 -0.00022 -0.00167 0.00003
Ni19 0.00016 -0.00011 -0.00015
Ni20 -0.00021 -0.00003 -0.00008
Ni21 0.00035 -0.00033 -0.00034
Ni22 -0.00001 0.00048 -0.00108
Ni23 -0.00016 0.00044 0.00051
Ni24 0.00017 -0.00026 -0.00049
In1 -0.00305 0.00556 0.00577
In2 -0.00032 0.00040 -0.00010
In3 0.00031 -0.00032 0.00019
In4 -0.00044 -0.00021 0.00002
In5 -0.00011 0.00022 0.00027
In6 0.00040 0.00068 -0.00005
In7 0.00015 -0.00026 -0.00032
In8 -0.00041 -0.00063 0.00001
In9 0.00040 0.00005 -0.00032
In10 0.00286 0.00552 -0.00559
In11 0.00047 0.00022 -0.00006
In12 -0.00042 -0.00012 0.00029
In13 0.00009 0.00032 0.00027
In14 0.00022 -0.00016 0.00007
In15 -0.00010 -0.00022 -0.00022
In16 -0.00025 0.00010 -0.00004

Si5 moved by 0.00003 -0.01500 0.00007; energy -245367.854455
Si1 0.00025 0.00394 0.00009
Si2 -0.00027 0.00073 -0.00002
Si3 -0.00146 0.00095 -0.00033
Si4 -0.00977 -0.01418 0.01063
Si5 0.00159 0.12257 0.00126
Si6 -0.00017 0.00175 0.00008
Si7 0.00032 0.00020 0.00034
Si8 -0.00034 0.00004 -0.00030
Si9 0.00028 -0.00006 0.00018
Si10 -0.00014 0.00019 0.00017
Si11 -0.00039 0.00021 -0.00001
Si12 0.00034 0.00006 0.00002
Si13 0.00005 -0.00585 -0.00016
Si14 -0.00012 -0.00187 0.00023
Si15 0.00164 0.00081 0.00051
Si16 0.00996 -0.01437 -0.01083
Si17 0.00032 -0.01270 -0.00002
Si18 -0.00036 -0.01198 -0.00008
Si19 0.00002 -0.00056 0.00038
Si20 0.00001 -0.00056 -0.00039
Si21 -0.00015 0.00003 -0.00036
Si22 0.00005 -0.00004 0.00005
Si23 -0.00018 -0.00014 0.00013
Si24 0.00018 0.00005 -0.00016
Ni1 0.01031 -0.02733 0.00853
Ni2 -0.00158 -0.00090 -0.00475
Ni3 0.00063 0.00121 0.00031
Ni4 -0.00021 -0.00084 0.00015
Ni5 0.00013 0.00009 0.00005
Ni6 -0.00024 -0.00096 -0.00001
Ni7 0.00006 -0.00027 -0.00052
Ni8 -0.00007 0.00029 0.00026
Ni9 0.00012 0.00027 -0.00031
Ni10 0.00026 -0.00046 -0.00126
Ni11 0.00011 0.00005 0.00047
Ni12 -0.00012 -0.00023 -0.00045
Ni13 -0.01151 -0.03039 -0.00937
Ni14 0.00137 -0.00079 0.00426
Ni15 -0.00059 0.00151 -0.00014
Ni16 0.00025 -0.00079 -0.00090
Ni17 0.00032 0.00079 -0.00011
Ni18 -0.00037 0.00135 0.00014
Ni19 0.00040 -0.00007 0.00037
Ni20 -0.00036 0.00022 -0.00015
Ni21 -0.00023 -0.00006 -0.00003
Ni22 -0.00028 -0.00061 0.00198
Ni23 -0.00015 0.00009 0.00046
Ni24 0.00015 -0.00027 -0.00047
In1 0.00290 -0.00550 -0.00564
In2 -0.00029 0.00027 -0.00013
In3 0.00030 -0.00035 0.00004
In4 -0.00044 -0.00023 0.00002
In5 -0.00020 0.00026 0.00031
In6 0.00038 0.00067 0.00001
In7 0.00016 -0.00022 -0.00026
In8 -0.00037 -0.00071 0.00003
In9 0.00038 0.00017 -0.00026
In10 -0.00300 -0.00558 0.00572
In11 0.00042 0.00023 0.00002
In12 -0.00036 -0.00010 0.00029
In13 0.00006 0.00020 0.00033
In14 0.00029 -0.00014 0.00002
In15 -0.00005 -0.00030 -0.00038
In16 -0.00026 0.00019 -0.00006

Si5 moved by -0.00018 -0.00066 0.01498; energy -245367.854333
Si1 0.00408 0.00046 0.01114
Si2 0.00061 -0.00004 -0.00084
Si3 -0.00054 0.00096 -0.00060
Si4 -0.00704 -0.00994 0.01015
Si5 -0.00650 0.00509 -0.13776
Si6 0.00014 0.00005 -0.00033
Si7 0.00009 -0.00006 0.00031
Si8 0.00057 0.00010 -0.00055
Si9 0.00028 -0.00025 0.00022
Si10 -0.00009 0.00006 -0.00006
Si11 -0.00033 0.00007 0.00006
Si12 0.00033 -0.00007 0.00001
Si13 -0.00110 -0.00018 0.00389
Si14 0.00134 -0.00032 0.00139
Si15 -0.00046 -0.00085 -0.00053
Si16 -0.00593 0.00837 0.00881
Si17 0.00009 -0.00067 -0.00280
Si18 0.00567 -0.00031 0.06012
Si19 -0.00021 -0.00002 0.00059
Si20 0.00052 -0.00003 -0.00004
Si21 0.00005 0.00023 0.00011
Si22 0.00002 -0.00004 0.00005
Si23 -0.00016 -0.00008 0.00021
Si24 0.00007 0.00006 -0.00068
Ni1 0.00882 -0.01497 0.01285
Ni2 -0.00025 -0.00120 -0.00012
Ni3 0.00085 0.00011 -0.00192
Ni4 -0.00032 -0.00289 0.00406
Ni5 0.00010 0.00016 -0.00112
Ni6 -0.00151 -0.00011 0.01406
Ni7 0.00019 -0.00017 -0.00040
Ni8 -0.00073 0.00044 0.00081
Ni9 -0.00018 -0.00042 0.00017
Ni10 -0.00002 -0.00058 -0.00059
Ni11 0.00000 0.00002 -0.00034
Ni12 -0.00015 -0.00007 -0.00053
Ni13 0.00810 0.01226 0.01192
Ni14 -0.00030 0.00149 0.00051
Ni15 0.00054 -0.00002 -0.00162
Ni16 0.00004 0.00300 0.00379
Ni17 -0.00286 0.00018 0.00471
Ni18 -0.00044 0.00008 0.00167
Ni19 0.00034 -0.00018 -0.00003
Ni20 -0.00074 -0.00010 0.00061
Ni21 0.00009 0.00032 0.00021
Ni22 -0.00031 0.00052 -0.00029
Ni23 -0.00013 0.00024 0.00097
Ni24 0.00018 -0.00023 -0.00022
In1 -0.00120 0.00450 -0.00141
In2 -0.00027 0.00040 -0.00011
In3 0.00030 -0.00039 0.00011
In4 -0.00043 -0.00026 -0.00001
In5 -0.00025 0.00031 0.00034
In6 0.00040 0.00068 -0.00012
In7 0.00017 -0.00026 -0.00034
In8 -0.00052 -0.00066 0.00018
In9 0.00037 0.00008 -0.00033
In10 -0.00146 -0.00498 -0.00085
In11 0.00052 0.00024 0.00006
In12 -0.00045 -0.00014 0.00040
In13 0.00001 0.00020 0.00035
In14 0.00036 -0.00012 0.00006
In15 -0.00015 -0.00024 -0.00036
In16 -0.00018 0.00016 0.00002

Si5 moved by 0.00018 0.00066 -0.01498; energy -245367.854400
Si1 -0.00385 -0.00029 -0.01152
Si2 -0.00113 -0.00015 0.00082
Si3 0.00079 -0.00073 0.00087
Si4 0.00723 0.01031 -0.01061
Si5 0.00645 -0.00542 0.13352
Si6 -0.00048 -0.00011 0.00043
Si7 0.00052 -0.00004 0.00042
Si8 -0.00114 0.00001 -0.00023
Si9 -0.00005 0.00004 -0.00037
Si10 -0.00013 0.00016 0.00020
Si11 -0.00038 0.00010 -0.00014
Si12 0.00038 -0.00010 0.00006
Si13 0.00123 0.00081 -0.00434
Si14 -0.00156 -0.00031 -0.00104
Si15 0.00056 0.00074 0.00073
Si16 0.00616 -0.00874 -0.00909
Si17 0.00046 0.00065 0.00269
Si18 -0.00569 0.00038 -0.05505
Si19 0.00024 -0.00006 0.00023
Si20 -0.00052 0.00012 -0.00077
Si21 -0.00015 -0.00005 -0.00042
Si22 0.00008 -0.00014 0.00025
Si23 -0.00021 -0.00006 0.00010
Si24 0.00030 0.00008 0.00036
Ni1 -0.00899 0.01527 -0.01257
Ni2 0.00016 0.00161 -0.00033
Ni3 -0.00043 -0.00031 0.00221
Ni4 0.00001 0.00282 -0.00458
Ni5 0.00021 0.00019 0.00113
Ni6 0.00095 -0.00025 -0.01366
Ni7 0.00020 -0.00029 -0.00007
Ni8 0.00035 0.00002 -0.00034
Ni9 -0.00022 0.00065 -0.00051
Ni10 0.00032 0.00072 0.00111
Ni11 0.00029 0.00009 0.00129
Ni12 -0.00013 -0.00004 -0.00039
Ni13 -0.00786 -0.01320 -0.01171
Ni14 -0.00007 -0.00103 -0.00075
Ni15 -0.00064 0.00037 0.00192
Ni16 0.00024 -0.00291 -0.00470
Ni17 0.00353 0.00014 -0.00496
Ni18 -0.00015 -0.00041 -0.00143
Ni19 0.00022 0.00000 0.00027
Ni20 0.00018 0.00028 -0.00085
Ni21 0.00003 -0.00072 -0.00055
Ni22 0.00003 -0.00067 0.00121
Ni23 -0.00020 0.00029 0.00000
Ni24 0.00014 -0.00031 -0.00075
In1 0.00118 -0.00448 0.00135
In2 -0.00033 0.00027 -0.00012
In3 0.00030 -0.00028 0.00013
In4 -0.00045 -0.00019 0.00005
In5 -0.00006 0.00017 0.00025
In6 0.00038 0.00067 0.00009
In7 0.00014 -0.00022 -0.00024
In8 -0.00026 -0.00069 -0.00014
In9 0.00041 0.00015 -0.00025
In10 0.00144 0.00494 0.00079
In11 0.00036 0.00020 -0.00009
In12 -0.00033 -0.00008 0.00017
In13 0.00014 0.00032 0.00026
In14 0.00015 -0.00018 0.00004
In15 0.00000 -0.00028 -0.00025
In16 -0.00033 0.00013 -0.00012

Si7 moved by 0.01500 0.00000 -0.00009; energy -245367.854793
Si1 0.00037 0.00015 -0.00006
Si2 0.01133 -0.00024 0.00473
Si3 -0.00092 -0.00108 -0.00024
Si4 -0.00009 -0.00012 -0.00014
Si5 0.00016 0.00001 -0.00028
Si6 -0.00030 0.00001 0.00091
Si7 -0.07814 -0.00186 -0.02194
Si8 -0.00042 0.00012 -0.00021
Si9 0.00011 -0.00015 0.00004
Si10 0.00494 -0.00015 0.00066
Si11 0.00263 -0.00021 0.00725
Si12 0.00044 0.00002 -0.00007
Si13 0.00027 0.00030 -0.00041
Si14 0.00614 -0.00026 -0.00032
Si15 -0.00098 0.00121 -0.00030
Si16 -0.00001 0.00003 -0.00005
Si17 0.00025 0.00001 -0.00026
Si18 -0.00019 -0.00007 0.00050
Si19 -0.00147 -0.00009 0.00050
Si20 -0.00008 -0.00002 -0.00033
Si21 -0.00011 0.00015 -0.00006
Si22 0.00541 0.00025 0.00071
Si23 0.00069 0.00007 -0.00039
Si24 0.00031 0.00004 -0.00010
Ni1 0.00000 -0.00016 0.00035
Ni2 -0.00073 0.00045 -0.00009
Ni3 0.00018 -0.00010 0.00024
Ni4 -0.00008 -0.00002 -0.00022
Ni5 0.00039 0.00014 0.00215
Ni6 -0.00021 -0.00019 -0.00025
Ni7 0.00101 0.00042 -0.00113
Ni8 -0.00018 0.00028 0.00031
Ni9 0.01341 0.02166 0.00796
Ni10 0.01171 -0.01303 -0.00394
Ni11 0.00007 0.00000 0.00049
Ni12 -0.00162 0.00014 -0.00016
Ni13 0.00012 -0.00026 0.00019
Ni14 -0.00089 0.00001 0.00013
Ni15 -0.00010 0.00020 0.00030
Ni16 0.00025 0.00005 -0.00045
Ni17 0.00046 0.00020 -0.00002
Ni18 -0.00024 -0.00015 -0.00006
Ni19 0.00108 -0.00055 -0.00058
Ni20 -0.00018 0.00007 -0.00010
Ni21 0.01327 -0.02060 0.00852
Ni22 0.01153 0.01332 -0.00432
Ni23 -0.00017 0.00030 0.00031
Ni24 0.00097 -0.00038 0.00048
In1 0.00006 -0.00006 -0.00005
In2 0.00001 0.00041 0.00016
In3 0.00026 -0.00021 0.00017
In4 -0.00035 -0.00015 -0.00011
In5 -0.00013 0.00025 0.00037
In6 0.00011 0.00072 0.00073
In7 0.00017 -0.00017 -0.00062
In8 -0.00041 -0.00078 -0.00004
In9 0.00045 -0.00003 -0.00039
In10 0.00010 0.00005 -0.00006
In11 0.00046 0.00034 0.00001
In12 -0.00056 -0.00014 -0.00003
In13 -0.00002 0.00021 0.00029
In14 -0.00023 -0.00013 -0.00018
In15 -0.00011 -0.00034 -0.00048
In16 -0.00021 0.00011 0.00000

Si7 moved by -0.01500 0.00000 0.00009; energy -245367.854797
Si1 0.00017 0.00004 0.00008
Si2 -0.01225 0.00005 -0.00561
Si3 0.00119 0.00130 0.00047
Si4 -0.00016 -0.00008 -0.00005
Si5 0.00019 0.00005 0.00016
Si6 -0.00005 -0.00007 -0.00080
Si7 0.07899 0.00183 0.02456
Si8 -0.00019 -0.00001 -0.00053
Si9 0.00011 -0.00006 -0.00017
Si10 -0.00516 0.00034 -0.00045
Si11 -0.00334 0.00037 -0.00719
Si12 0.00027 -0.00019 0.00014
Si13 -0.00008 0.00032 -0.00002
Si14 -0.00633 -0.00036 0.00076
Si15 0.00111 -0.00130 0.00043
Si16 -0.00010 0.00004 -0.00005
Si17 0.00031 -0.00004 0.00012
Si18 -0.00038 0.00010 -0.00035
Si19 0.00151 0.00001 0.00031
Si20 0.00006 0.00011 -0.00050
Si21 0.00001 0.00003 -0.00024
Si22 -0.00531 -0.00041 -0.00035
Si23 -0.00111 -0.00022 0.00070
Si24 0.00005 0.00011 -0.00022
Ni1 0.00014 -0.00018 0.00021
Ni2 0.00059 -0.00012 -0.00048
Ni3 0.00023 -0.00012 0.00012
Ni4 -0.00021 -0.00010 -0.00030
Ni5 -0.00010 0.00022 -0.00207
Ni6 -0.00010 -0.00017 0.00021
Ni7 -0.00062 -0.00088 0.00059
Ni8 -0.00022 0.00018 0.00017
Ni9 -0.01398 -0.02218 -0.00867
Ni10 -0.01109 0.01235 0.00412
Ni11 0.00021 0.00012 0.00043
Ni12 0.00122 -0.00026 -0.00061
Ni13 0.00030 -0.00028 0.00018
Ni14 0.00047 0.00053 -0.00050
Ni15 -0.00001 0.00018 0.00008
Ni16 0.00004 0.00008 -0.00046
Ni17 0.00014 0.00012 -0.00020
Ni18 -0.00036 -0.00017 0.00027
Ni19 -0.00052 0.00035 0.00074
Ni20 -0.00039 0.00010 -0.00013
Ni21 -0.01333 0.02092 -0.00924
Ni22 -0.01150 -0.01267 0.00490
Ni23 -0.00015 0.00024 0.00065
Ni24 -0.00068 -0.00015 -0.00143
In1 -0.00006 0.00007 0.00006
In2 -0.00062 0.00026 -0.00039
In3 0.00035 -0.00046 0.00007
In4 -0.00054 -0.00030 0.00015
In5 -0.00018 0.00023 0.00021
In6 0.00069 0.00063 -0.00077
In7 0.00013 -0.00032 0.00002
In8 -0.00037 -0.00056 0.00008
In9 0.00034 0.00026 -0.00019
In10 -0.00010 -0.00006 0.00007
In11 0.00043 0.00010 -0.00005
In12 -0.00022 -0.00009 0.00061
In13 0.00017 0.00031 0.00032
In14 0.00075 -0.00016 0.00026
In15 -0.00004 -0.00017 -0.00014
In16 -0.00030 0.00019 -0.00009

Si7 moved by -0.00003 0.01500 -0.00007; energy -245367.853761
Si1 0.00026 -0.00005 0.00002
Si2 -0.00012 0.00088 -0.00002
Si3 0.00064 0.00064 0.00547
Si4 -0.00007 -0.00006 0.00002
Si5 0.00017 -0.00022 -0.00008
Si6 -0.00023 -0.00001 0.00010
Si7 -0.00120 -0.21715 -0.00035
Si8 -0.00023 -0.00005 -0.00044
Si9 0.00011 -0.00012 -0.00007
Si10 -0.00067 0.00240 -0.00573
Si11 -0.00049 -0.00328 0.00001
Si12 0.00033 -0.00015 -0.00001
Si13 0.00007 0.00043 -0.00020
Si14 -0.00011 0.01837 0.00013
Si15 -0.00052 0.00022 -0.00538
Si16 -0.00006 0.00006 -0.00026
Si17 0.00030 0.00048 -0.00010
Si18 -0.00025 0.00065 0.00017
Si19 -0.00003 0.01855 0.00049
Si20 0.00000 0.00017 -0.00049
Si21 -0.00009 0.00012 -0.00017
Si22 0.00073 0.00234 0.00623
Si23 -0.00032 0.00791 0.00024
Si24 0.00022 0.00011 -0.00016
Ni1 0.00018 -0.00018 0.00047
Ni2 -0.00051 0.00070 0.00079
Ni3 0.00018 -0.00015 0.00029
Ni4 -0.00014 0.00000 -0.00021
Ni5 0.00012 0.00004 -0.00004
Ni6 -0.00018 0.00011 -0.00002
Ni7 -0.00142 0.01949 -0.01739
Ni8 -0.00016 0.00020 0.00033
Ni9 0.02183 0.03622 0.01644
Ni10 -0.01375 0.02297 0.00923
Ni11 0.00014 0.00007 0.00037
Ni12 -0.00031 0.00416 -0.00042
Ni13 0.00013 -0.00026 0.00005
Ni14 0.00029 0.00081 -0.00119
Ni15 -0.00004 0.00015 0.00011
Ni16 0.00009 0.00010 -0.00045
Ni17 0.00034 -0.00010 -0.00007
Ni18 -0.00031 -0.00020 0.00012
Ni19 0.00222 0.02409 0.01990
Ni20 -0.00029 0.00008 -0.00008
Ni21 -0.02246 0.03597 -0.01782
Ni22 0.01533 0.02439 -0.00988
Ni23 -0.00016 0.00028 0.00061
Ni24 0.00018 -0.00230 -0.00051
In1 0.00034 0.00013 0.00039
In2 -0.00016 0.00027 0.00011
In3 0.00025 -0.00035 0.00013
In4 -0.00032 -0.00023 0.00005
In5 -0.00019 0.00023 0.00027
In6 0.00043 0.00093 -0.00010
In7 -0.00006 0.00012 -0.00234
In8 -0.00043 -0.00063 -0.00005
In9 0.00032 0.00019 -0.00026
In10 -0.00032 0.00009 -0.00036
In11 0.00040 0.00036 -0.00017
In12 -0.00039 -0.00015 0.00014
In13 0.00010 0.00027 0.00026
In14 0.00034 -0.00027 0.00019
In15 0.00012 -0.00003 0.00167
In16 -0.00017 0.00017 -0.00002

Si7 moved by 0.00003 -0.01500 0.00007; energy -245367.853750
Si1 0.00028 0.00023 0.00000
Si2 -0.00040 -0.00107 -0.00008
Si3 -0.00039 -0.00039 -0.00534
Si4 -0.00018 -0.00014 -0.00021
Si5 0.00018 0.00029 -0.00004
Si6 -0.00012 -0.00005 0.00002
Si7 0.00211 0.21701 0.00209
Si8 -0.00037 0.00016 -0.00029
Si9 0.00011 -0.00010 -0.00007
Si10 0.00043 -0.00214 0.00595
Si11 -0.00020 0.00344 -0.00011
Si12 0.00037 -0.00002 0.00008
Si13 0.00012 0.00019 -0.00023
Si14 -0.00012 -0.01899 0.00011
Si15 0.00063 -0.00034 0.00543
Si16 -0.00004 0.00001 0.00015
Si17 0.00026 -0.00051 -0.00005
Si18 -0.00031 -0.00062 -0.00003
Si19 0.00006 -0.01863 0.00038
Si20 -0.00002 -0.00009 -0.00034
Si21 -0.00001 0.00006 -0.00012
Si22 -0.00064 -0.00257 -0.00585
Si23 0.00004 -0.00805 0.00017
Si24 0.00015 0.00004 -0.00016
Ni1 -0.00004 -0.00016 0.00008
Ni2 0.00036 -0.00038 -0.00133
Ni3 0.00023 -0.00007 0.00007
Ni4 -0.00015 -0.00012 -0.00031
Ni5 0.00019 0.00032 0.00011
Ni6 -0.00013 -0.00047 -0.00001
Ni7 0.00200 -0.02138 0.01831
Ni8 -0.00023 0.00027 0.00015
Ni9 -0.02387 -0.03816 -0.01802
Ni10 0.01527 -0.02446 -0.00945
Ni11 0.00014 0.00005 0.00055
Ni12 0.00004 -0.00427 -0.00052
Ni13 0.00029 -0.00028 0.00031
Ni14 -0.00073 -0.00026 0.00085
Ni15 -0.00008 0.00024 0.00026
Ni16 0.00020 0.00003 -0.00046
Ni17 0.00027 0.00042 -0.00013
Ni18 -0.00029 -0.00012 0.00011
Ni19 -0.00146 -0.02271 -0.01820
Ni20 -0.00027 0.00010 -0.00015
Ni21 0.02101 -0.03429 0.01625
Ni22 -0.01439 -0.02293 0.01003
Ni23 -0.00016 0.00025 0.00034
Ni24 0.00013 0.00176 -0.00046
In1 -0.00034 -0.00013 -0.00040
In2 -0.00044 0.00039 -0.00035
In3 0.00035 -0.00031 0.00011
In4 -0.00056 -0.00021 -0.00001
In5 -0.00012 0.00025 0.00031
In6 0.00034 0.00042 0.00004
In7 0.00036 -0.00060 0.00179
In8 -0.00035 -0.00071 0.00009
In9 0.00047 0.00003 -0.00032
In10 0.00032 -0.00009 0.00035
In11 0.00048 0.00008 0.00013
In12 -0.00039 -0.00008 0.00044
In13 0.00005 0.00026 0.00035
In14 0.00018 -0.00002 -0.00008
In15 -0.00027 -0.00050 -0.00223
In16 -0.00034 0.00012 -0.00007

Si7 moved by -0.00018 -0.00066 0.01498; energy -245367.854696
Si1 0.00026 0.00004 -0.00022
Si2 0.00335 -0.00027 0.00377
Si3 0.00043 0.00330 0.00503
Si4 -0.00022 -0.00001 0.00011
Si5 0.00016 0.00007 -0.00011
Si6 0.00026 -0.00010 -0.00013
Si7 -0.02248 0.00768 -0.09463
Si8 -0.00014 -0.00002 -0.00061
Si9 0.00007 -0.00014 -0.00025
Si10 0.00075 -0.00387 -0.00374
Si11 0.00603 0.00027 0.01622
Si12 0.00040 -0.00006 0.00011
Si13 0.00024 0.00030 -0.00041
Si14 -0.00014 -0.00124 0.00252
Si15 0.00028 -0.00313 0.00565
Si16 -0.00010 -0.00003 0.00016
Si17 0.00071 -0.00001 0.00008
Si18 -0.00067 0.00005 0.00047
Si19 -0.00004 -0.00109 -0.00343
Si20 -0.00002 0.00006 -0.00072
Si21 -0.00009 0.00009 -0.00026
Si22 0.00129 0.00351 -0.00413
Si23 0.00160 -0.00049 0.00459
Si24 0.00037 -0.00001 -0.00007
Ni1 -0.00009 -0.00013 0.00058
Ni2 -0.00043 0.00066 0.00043
Ni3 0.00013 -0.00008 0.00040
Ni4 -0.00021 -0.00006 -0.00020
Ni5 0.00004 0.00026 0.00303
Ni6 -0.00024 -0.00018 0.00009
Ni7 0.00317 -0.01500 0.01385
Ni8 -0.00020 0.00027 0.00032
Ni9 0.00522 0.01064 0.00476
Ni10 -0.00248 0.00599 0.00667
Ni11 0.00006 0.00009 0.00043
Ni12 -0.00502 -0.00045 0.00651
Ni13 0.00007 -0.00026 0.00052
Ni14 -0.00057 -0.00025 0.00067
Ni15 -0.00010 0.00017 0.00048
Ni16 0.00008 0.00004 -0.00037
Ni17 0.00008 0.00018 -0.00041
Ni18 -0.00026 -0.00012 -0.00020
Ni19 0.00330 0.01480 0.01241
Ni20 -0.00026 0.00009 -0.00018
Ni21 0.00712 -0.01334 0.00650
Ni22 -0.00394 -0.00825 0.00798
Ni23 -0.00017 0.00028 0.00064
Ni24 0.00163 -0.00013 -0.00167
In1 0.00009 0.00029 0.00044
In2 0.00005 0.00054 0.00041
In3 0.00010 -0.00035 -0.00005
In4 -0.00043 -0.00029 -0.00003
In5 -0.00004 0.00021 0.00044
In6 0.00114 0.00072 0.00130
In7 0.00025 -0.00096 0.00225
In8 -0.00050 -0.00069 0.00011
In9 0.00048 0.00027 -0.00033
In10 0.00008 -0.00034 0.00038
In11 0.00029 0.00018 -0.00011
In12 -0.00046 -0.00029 0.00011
In13 0.00018 0.00031 0.00033
In14 0.00039 -0.00010 -0.00016
In15 -0.00056 0.00023 0.00164
In16 -0.00029 0.00016 0.00006

Si7 moved by 0.00018 0.00066 -0.01498; energy -245367.854667
Si1 0.00027 0.00014 0.00024
Si2 -0.00416 0.00007 -0.00403
Si3 -0.00014 -0.00316 -0.00487
Si4 -0.00004 -0.00019 -0.00030
Si5 0.00019 0.00000 0.00000
Si6 -0.00057 0.00003 0.00022
Si7 0.02306 -0.00798 0.09243
Si8 -0.00046 0.00012 -0.00012
Si9 0.00016 -0.00008 0.00012
Si10 -0.00094 0.00408 0.00374
Si11 -0.00632 -0.00009 -0.01554
Si12 0.00030 -0.00011 -0.00004
Si13 -0.00004 0.00033 -0.00003
Si14 -0.00009 0.00064 -0.00204
Si15 -0.00014 0.00312 -0.00558
Si16 -0.00001 0.00010 -0.00026
Si17 -0.00014 -0.00002 -0.00021
Si18 0.00013 -0.00002 -0.00034
Si19 0.00011 0.00101 0.00421
Si20 0.00000 0.00003 -0.00010
Si21 -0.00001 0.00009 -0.00003
Si22 -0.00116 -0.00370 0.00432
Si23 -0.00195 0.00032 -0.00423
Si24 0.00000 0.00016 -0.00025
Ni1 0.00023 -0.00020 -0.00002
Ni2 0.00029 -0.00036 -0.00103
Ni3 0.00028 -0.00014 -0.00004
Ni4 -0.00007 -0.00006 -0.00032
Ni5 0.00031 0.00010 -0.00293
Ni6 -0.00007 -0.00018 -0.00013
Ni7 -0.00263 0.01348 -0.01363
Ni8 -0.00019 0.00019 0.00016
Ni9 -0.00571 -0.01048 -0.00498
Ni10 0.00285 -0.00599 -0.00614
Ni11 0.00023 0.00003 0.00049
Ni12 0.00412 0.00034 -0.00619
Ni13 0.00036 -0.00027 -0.00015
Ni14 0.00015 0.00082 -0.00106
Ni15 -0.00002 0.00021 -0.00010
Ni16 0.00022 0.00010 -0.00054
Ni17 0.00052 0.00014 0.00021
Ni18 -0.00033 -0.00019 0.00042
Ni19 -0.00261 -0.01417 -0.01175
Ni20 -0.00032 0.00009 -0.00005
Ni21 -0.00723 0.01327 -0.00679
Ni22 0.00385 0.00840 -0.00710
Ni23 -0.00014 0.00025 0.00031
Ni24 -0.00130 -0.00040 0.00072
In1 -0.00010 -0.00030 -0.00044
In2 -0.00065 0.00014 -0.00062
In3 0.00050 -0.00031 0.00029
In4 -0.00045 -0.00015 0.00007
In5 -0.00027 0.00027 0.00014
In6 -0.00036 0.00063 -0.00134
In7 0.00007 0.00044 -0.00277
In8 -0.00028 -0.00066 -0.00006
In9 0.00030 -0.00005 -0.00026
In10 -0.00010 0.00036 -0.00039
In11 0.00059 0.00025 0.00008
In12 -0.00032 0.00006 0.00047
In13 -0.00004 0.00021 0.00027
In14 0.00013 -0.00020 0.00026
In15 0.00041 -0.00072 -0.00220
In16 -0.00022 0.00013 -0.00016

Si9 moved by 0.01500 0.00000 -0.00009; energy -245367.854151
Si1 -0.00050 0.00001 0.00010
Si2 -0.00023 -0.00007 0.00002
Si3 0.00015 0.00009 0.00015
Si4 0.00445 -0.00012 -0.00201
Si5 0.00022 -0.00013 0.00010
Si6 -0.00010 0.00000 0.00008
Si7 0.00030 -0.00006 0.00033
Si8 0.00474 -0.00052 0.00057
Si9 -0.16714 -0.00371 0.00258
Si10 -0.00009 0.00012 0.00000
Si11 -0.00042 0.00007 -0.00006
Si12 0.01070 -0.01253 -0.00957
Si13 -0.00066 0.00038 -0.00019
Si14 -0.00003 -0.00034 0.00019
Si15 0.00001 0.00001 0.00021
Si16 -0.00030 0.00001 -0.00003
Si17 0.00030 0.00013 0.00007
Si18 -0.00026 -0.00003 0.00005
Si19 -0.00003 -0.00006 0.00033
Si20 0.00518 0.00070 0.00052
Si21 -0.00084 -0.00001 -0.00103
Si22 0.00005 -0.00009 0.00010
Si23 -0.00021 -0.00008 0.00006
Si24 0.01143 0.01447 -0.01093
Ni1 0.00088 -0.00024 0.00043
Ni2 -0.00006 0.00017 -0.00032
Ni3 0.01012 -0.00033 -0.02168
Ni4 0.01086 -0.00011 0.01129
Ni5 0.00014 0.00018 -0.00007
Ni6 -0.00010 -0.00037 0.00006
Ni7 0.00020 -0.00023 -0.00016
Ni8 0.07911 0.00014 0.00023
Ni9 -0.00020 0.00013 -0.00015
Ni10 0.00016 0.00005 0.00030
Ni11 0.01318 0.01818 0.01263
Ni12 -0.00006 -0.00003 -0.00048
Ni13 0.00029 -0.00030 0.00052
Ni14 -0.00016 0.00026 -0.00010
Ni15 0.00035 0.00021 0.00112
Ni16 0.00075 0.00011 -0.00102
Ni17 0.00029 0.00016 -0.00023
Ni18 -0.00025 0.00004 0.00018
Ni19 0.00026 -0.00007 0.00027
Ni20 -0.00077 0.00036 -0.00014
Ni21 -0.00004 -0.00022 -0.00018
Ni22 -0.00007 -0.00005 0.00042
Ni23 0.01209 -0.01604 0.01204
Ni24 0.00017 -0.00022 -0.00034
In1 0.00005 0.00001 -0.00003
In2 -0.00025 0.00026 -0.00026
In3 0.00014 -0.00027 0.00012
In4 -0.00040 -0.00033 0.00024
In5 0.00287 0.00041 0.00263
In6 0.00041 0.00073 0.00010
In7 0.00017 -0.00025 -0.00030
In8 0.00022 -0.00060 0.00022
In9 0.00031 0.00013 -0.00028
In10 -0.00007 0.00002 0.00004
In11 0.00045 0.00024 0.00010
In12 -0.00039 -0.00003 0.00026
In13 0.00220 -0.00003 0.00062
In14 0.00024 -0.00010 0.00007
In15 -0.00002 -0.00022 -0.00024
In16 0.00019 0.00004 0.00047

Si9 moved by -0.01500 0.00000 0.00009; energy -245367.854124
Si1 0.00104 0.00021 -0.00013
Si2 -0.00031 -0.00012 -0.00004
Si3 0.00010 0.00011 0.00003
Si4 -0.00468 -0.00008 0.00185
Si5 0.00013 0.00020 -0.00021
Si6 -0.00025 -0.00006 0.00004
Si7 0.00030 -0.00005 0.00041
Si8 -0.00536 0.00049 -0.00124
Si9 0.16495 0.00346 -0.00217
Si10 -0.00013 0.00010 0.00014
Si11 -0.00029 0.00010 -0.00001
Si12 -0.00990 0.01179 0.00936
Si13 0.00085 0.00021 -0.00029
Si14 -0.00017 -0.00028 0.00024
Si15 0.00010 -0.00008 -0.00011
Si16 0.00020 0.00006 -0.00008
Si17 0.00026 -0.00016 -0.00022
Si18 -0.00030 0.00006 0.00010
Si19 0.00005 -0.00002 0.00050
Si20 -0.00522 -0.00048 -0.00130
Si21 0.00077 0.00020 0.00075
Si22 0.00005 -0.00009 0.00020
Si23 -0.00015 -0.00007 0.00026
Si24 -0.01095 -0.01368 0.01032
Ni1 -0.00074 -0.00009 0.00010
Ni2 -0.00008 0.00016 -0.00023
Ni3 -0.00973 0.00011 0.02275
Ni4 -0.01088 -0.00001 -0.01111
Ni5 0.00017 0.00018 0.00011
Ni6 -0.00021 0.00001 -0.00010
Ni7 0.00019 -0.00023 -0.00032
Ni8 -0.07751 0.00032 -0.00044
Ni9 -0.00022 0.00009 -0.00021
Ni10 0.00013 0.00007 0.00022
Ni11 -0.01295 -0.01854 -0.01203
Ni12 -0.00023 -0.00009 -0.00044
Ni13 0.00014 -0.00024 -0.00017
Ni14 -0.00026 0.00027 -0.00025
Ni15 -0.00045 0.00018 -0.00071
Ni16 -0.00045 0.00003 0.00011
Ni17 0.00031 0.00016 0.00001
Ni18 -0.00035 -0.00035 0.00005
Ni19 0.00031 -0.00010 -0.00004
Ni20 0.00022 -0.00019 -0.00010
Ni21 0.00015 -0.00016 -0.00020
Ni22 -0.00023 -0.00008 0.00050
Ni23 -0.01248 0.01702 -0.01139
Ni24 0.00015 -0.00031 -0.00062
In1 -0.00006 -0.00001 0.00003
In2 -0.00035 0.00041 0.00003
In3 0.00047 -0.00040 0.00010
In4 -0.00048 -0.00012 -0.00021
In5 -0.00317 0.00007 -0.00218
In6 0.00036 0.00062 -0.00014
In7 0.00014 -0.00024 -0.00029
In8 -0.00099 -0.00074 -0.00018
In9 0.00048 0.00009 -0.00030
In10 0.00006 -0.00002 -0.00005
In11 0.00043 0.00021 -0.00014
In12 -0.00040 -0.00019 0.00032
In13 -0.00206 0.00056 0.00001
In14 0.00027 -0.00019 0.00002
In15 -0.00012 -0.00030 -0.00036
In16 -0.00069 0.00025 -0.00055

Si9 moved by -0.00003 0.01500 -0.00007; energy -245367.854373
Si1 0.00028 0.00066 -0.00303
Si2 -0.00023 -0.00011 0.00003
Si3 0.00011 0.00013 0.00009
Si4 -0.00015 -0.00050 0.00000
Si5 0.00055 -0.00002 -0.00020
Si6 -0.00021 -0.00012 0.00000
Si7 0.00026 -0.00007 0.00034
Si8 -0.00062 0.00233 -0.00423
Si9 -0.00261 -0.13276 0.00258
Si10 -0.00011 0.00011 0.00007
Si11 -0.00037 0.00011 -0.00028
Si12 -0.01119 0.01706 0.01234
Si13 0.00027 0.00105 0.00292
Si14 -0.00007 -0.00027 0.00015
Si15 0.00006 -0.00005 -0.00002
Si16 -0.00006 0.00062 0.00003
Si17 -0.00007 0.00005 0.00001
Si18 -0.00024 -0.00006 0.00008
Si19 0.00004 -0.00001 0.00038
Si20 -0.00022 0.00253 0.00339
Si21 0.00003 0.01387 -0.00046
Si22 0.00010 -0.00012 0.00017
Si23 -0.00021 -0.00016 0.00016
Si24 0.01405 0.02039 -0.01402
Ni1 -0.00004 0.00070 0.00035
Ni2 -0.00007 0.00016 -0.00027
Ni3 0.00034 0.00132 -0.00013
Ni4 -0.00014 0.00690 -0.00012
Ni5 0.00017 0.00014 0.00017
Ni6 -0.00023 -0.00026 0.00030
Ni7 0.00023 -0.00025 -0.00012
Ni8 -0.00015 0.00061 0.00018
Ni9 -0.00023 0.00015 -0.00017
Ni10 0.00013 -0.00003 0.00029
Ni11 0.01385 0.03523 0.01548
Ni12 -0.00018 -0.00001 -0.00037
Ni13 0.00019 0.00053 0.00021
Ni14 -0.00021 0.00023 -0.00010
Ni15 -0.00008 -0.00008 -0.00009
Ni16 0.00012 -0.00042 -0.00033
Ni17 0.00026 0.00008 -0.00014
Ni18 -0.00021 -0.00030 -0.00032
Ni19 0.00031 -0.00006 0.00004
Ni20 -0.00030 -0.00547 0.00000
Ni21 0.00006 -0.00015 -0.00021
Ni22 -0.00015 -0.00012 0.00053
Ni23 -0.01336 0.03472 -0.01477
Ni24 0.00017 -0.00032 -0.00049
In1 0.00002 -0.00003 -0.00002
In2 -0.00029 0.00052 -0.00010
In3 0.00051 -0.00026 0.00007
In4 -0.00038 -0.00059 0.00009
In5 -0.00057 -0.00219 0.00034
In6 0.00048 0.00076 0.00015
In7 0.00022 -0.00024 -0.00034
In8 0.00016 -0.00091 0.00046
In9 0.00049 -0.00003 -0.00042
In10 -0.00002 -0.00012 -0.00005
In11 0.00031 0.00011 -0.00008
In12 -0.00049 0.00010 0.00010
In13 -0.00006 0.00461 0.00032
In14 0.00028 -0.00010 -0.00001
In15 -0.00005 -0.00017 -0.00038
In16 -0.00050 0.00060 -0.00053

Si9 moved by 0.00003 -0.01500 0.00007; energy -245367.854403
Si1 0.00026 -0.00046 0.00307
Si2 -0.00030 -0.00008 -0.00006
Si3 0.00015 0.00007 0.00010
Si4 -0.00007 0.00030 -0.00029
Si5 -0.00020 0.00008 0.00009
Si6 -0.00014 0.00005 0.00011
Si7 0.00035 -0.00004 0.00040
Si8 -0.00006 -0.00222 0.00350
Si9 0.00402 0.13255 0.00219
Si10 -0.00012 0.00011 0.00006
Si11 -0.00033 0.00005 0.00021
Si12 0.01275 -0.01806 -0.01298
Si13 -0.00007 -0.00045 -0.00332
Si14 -0.00012 -0.00035 0.00027
Si15 0.00005 -0.00002 0.00012
Si16 -0.00006 -0.00055 -0.00013
Si17 0.00063 -0.00008 -0.00015
Si18 -0.00032 0.00009 0.00007
Si19 -0.00002 -0.00008 0.00045
Si20 0.00013 -0.00246 -0.00422
Si21 -0.00010 -0.01368 0.00027
Si22 -0.00001 -0.00006 0.00012
Si23 -0.00015 0.00001 0.00016
Si24 -0.01273 -0.01930 0.01295
Ni1 0.00018 -0.00103 0.00014
Ni2 -0.00007 0.00018 -0.00027
Ni3 0.00015 -0.00154 0.00008
Ni4 -0.00023 -0.00702 -0.00054
Ni5 0.00014 0.00022 -0.00014
Ni6 -0.00009 -0.00010 -0.00033
Ni7 0.00017 -0.00021 -0.00035
Ni8 -0.00056 -0.00016 0.00026
Ni9 -0.00019 0.00007 -0.00019
Ni10 0.00016 0.00015 0.00023
Ni11 -0.01487 -0.03755 -0.01600
Ni12 -0.00010 -0.00011 -0.00055
Ni13 0.00024 -0.00106 0.00015
Ni14 -0.00021 0.00031 -0.00025
Ni15 -0.00004 0.00046 0.00053
Ni16 0.00018 0.00056 -0.00060
Ni17 0.00033 0.00024 -0.00008
Ni18 -0.00039 -0.00001 0.00054
Ni19 0.00026 -0.00012 0.00019
Ni20 -0.00033 0.00565 -0.00026
Ni21 0.00006 -0.00023 -0.00016
Ni22 -0.00014 -0.00002 0.00038
Ni23 0.01181 -0.03185 0.01433
Ni24 0.00015 -0.00021 -0.00047
In1 -0.00002 0.00004 0.00002
In2 -0.00031 0.00015 -0.00014
In3 0.00010 -0.00041 0.00015
In4 -0.00049 0.00014 -0.00005
In5 0.00031 0.00267 0.00031
In6 0.00030 0.00058 -0.00019
In7 0.00009 -0.00024 -0.00024
In8 -0.00096 -0.00044 -0.00043
In9 0.00029 0.00025 -0.00016
In10 0.00002 0.00012 0.00005
In11 0.00057 0.00034 0.00004
In12 -0.00030 -0.00032 0.00047
In13 0.00015 -0.00408 0.00026
In14 0.00023 -0.00020 0.00010
In15 -0.00010 -0.00035 -0.00022
In16 -0.00001 -0.00030 0.00043

Si9 moved by -0.00018 -0.00066 0.01498; energy -245367.854329
Si1 0.00020 -0.00602 0.00625
Si2 -0.00024 -0.00013 -0.00002
Si3 0.00010 0.00010 0.00010
Si4 -0.00201 0.00000 0.01202
Si5 0.00036 -0.00021 0.00024
Si6 0.00004 -0.00013 -0.00007
Si7 0.00040 -0.00006 0.00019
Si8 0.00015 -0.00590 -0.00423
Si9 0.00414 0.00506 -0.14156
Si10 -0.00018 0.00011 0.00004
Si11 -0.00024 0.00001 -0.00009
Si12 -0.00649 0.01175 0.00783
Si13 0.00000 0.00634 0.00552
Si14 -0.00008 -0.00028 0.00021
Si15 0.00011 -0.00004 -0.00010
Si16 -0.00008 0.00003 0.00052
Si17 0.00050 0.00022 0.00027
Si18 -0.00004 0.00012 -0.00002
Si19 0.00011 -0.00003 0.00024
Si20 0.00049 0.00576 -0.00470
Si21 -0.00080 -0.00038 -0.00428
Si22 0.00005 -0.00005 0.00005
Si23 -0.00009 0.00000 0.00019
Si24 -0.00875 -0.01433 0.00786
Ni1 -0.00004 -0.00022 0.00102
Ni2 -0.00004 0.00020 -0.00025
Ni3 -0.01887 0.00031 0.04479
Ni4 0.01063 -0.00028 0.02076
Ni5 0.00012 0.00026 -0.00003
Ni6 0.00048 0.00014 -0.00061
Ni7 0.00017 -0.00024 -0.00032
Ni8 0.00032 -0.00002 0.00487
Ni9 -0.00025 0.00010 -0.00013
Ni10 0.00008 0.00006 0.00032
Ni11 0.00942 0.01335 0.01251
Ni12 -0.00020 -0.00001 -0.00050
Ni13 0.00081 -0.00033 0.00071
Ni14 -0.00029 0.00029 -0.00010
Ni15 0.00058 0.00017 0.00015
Ni16 -0.00049 0.00009 -0.00029
Ni17 0.00027 0.00009 -0.00015
Ni18 0.00030 -0.00049 -0.00047
Ni19 0.00026 -0.00010 0.00021
Ni20 -0.00197 0.00023 0.00129
Ni21 0.00008 -0.00020 -0.00019
Ni22 -0.00031 -0.00006 0.00071
Ni23 0.00958 -0.01480 0.01375
Ni24 0.00008 -0.00025 -0.00049
In1 -0.00016 0.00001 0.00036
In2 -0.00060 0.00032 0.00005
In3 0.00070 -0.00015 0.00050
In4 -0.00008 -0.00041 0.00045
In5 0.00223 0.00039 0.00814
In6 0.00044 0.00068 -0.00011
In7 0.00004 -0.00025 -0.00035
In8 -0.00120 -0.00012 0.00203
In9 0.00035 -0.00018 -0.00019
In10 -0.00034 -0.00001 -0.00033
In11 0.00064 0.00029 0.00033
In12 -0.00035 -0.00007 0.00040
In13 0.00019 0.00019 0.00259
In14 0.00029 -0.00024 0.00002
In15 -0.00008 -0.00021 -0.00023
In16 -0.00042 -0.00050 0.00233

Si9 moved by 0.00018 0.00066 -0.01498; energy -245367.854350
Si1 0.00035 0.00608 -0.00618
Si2 -0.00030 -0.00006 0.00000
Si3 0.00016 0.00010 0.00008
Si4 0.00174 -0.00020 -0.01195
Si5 0.00000 0.00027 -0.00034
Si6 -0.00039 0.00007 0.00018
Si7 0.00020 -0.00005 0.00055
Si8 -0.00081 0.00598 0.00343
Si9 -0.00320 -0.00577 0.13630
Si10 -0.00004 0.00011 0.00010
Si11 -0.00045 0.00016 0.00002
Si12 0.00746 -0.01227 -0.00774
Si13 0.00020 -0.00560 -0.00592
Si14 -0.00012 -0.00034 0.00021
Si15 0.00000 -0.00003 0.00019
Si16 -0.00004 0.00005 -0.00063
Si17 0.00007 -0.00025 -0.00041
Si18 -0.00052 -0.00009 0.00017
Si19 -0.00008 -0.00006 0.00059
Si20 -0.00056 -0.00566 0.00382
Si21 0.00071 0.00057 0.00403
Si22 0.00005 -0.00013 0.00025
Si23 -0.00028 -0.00014 0.00013
Si24 0.00948 0.01496 -0.00817
Ni1 0.00017 -0.00012 -0.00048
Ni2 -0.00010 0.00014 -0.00030
Ni3 0.01745 -0.00046 -0.04124
Ni4 -0.00963 0.00019 -0.01950
Ni5 0.00019 0.00010 0.00007
Ni6 -0.00078 -0.00050 0.00057
Ni7 0.00022 -0.00022 -0.00016
Ni8 -0.00091 0.00049 -0.00404
Ni9 -0.00016 0.00012 -0.00024
Ni10 0.00020 0.00006 0.00020
Ni11 -0.00930 -0.01353 -0.01160
Ni12 -0.00009 -0.00010 -0.00041
Ni13 -0.00038 -0.00021 -0.00032
Ni14 -0.00013 0.00025 -0.00025
Ni15 -0.00069 0.00021 0.00027
Ni16 0.00080 0.00005 -0.00063
Ni17 0.00033 0.00023 -0.00007
Ni18 -0.00089 0.00017 0.00068
Ni19 0.00031 -0.00008 0.00001
Ni20 0.00145 -0.00006 -0.00152
Ni21 0.00004 -0.00018 -0.00019
Ni22 0.00002 -0.00007 0.00020
Ni23 -0.01021 0.01591 -0.01296
Ni24 0.00024 -0.00029 -0.00046
In1 0.00015 -0.00001 -0.00036
In2 0.00000 0.00035 -0.00027
In3 -0.00009 -0.00053 -0.00028
In4 -0.00081 -0.00004 -0.00040
In5 -0.00265 0.00008 -0.00775
In6 0.00033 0.00066 0.00007
In7 0.00027 -0.00023 -0.00023
In8 0.00044 -0.00125 -0.00206
In9 0.00044 0.00040 -0.00039
In10 0.00034 0.00001 0.00032
In11 0.00024 0.00015 -0.00038
In12 -0.00043 -0.00016 0.00017
In13 -0.00009 0.00035 -0.00197
In14 0.00022 -0.00006 0.00007
In15 -0.00007 -0.00031 -0.00037
In16 -0.00008 0.00085 -0.00250

Si11 moved by 0.01500 0.00000 -0.00009; energy -245367.854206
Si1 0.00013 0.00008 0.00014
Si2 -0.00059 -0.00006 0.00036
Si3 0.00030 -0.00022 0.00035
Si4 -0.00005 -0.00018 -0.00005
Si5 0.00012 0.00007 -0.00003
Si6 -0.00022 -0.00002 0.00003
Si7 0.00332 -0.00017 0.00636
Si8 -0.00021 0.00004 -0.00032
Si9 0.00005 -0.00012 0.00004
Si10 0.01023 -0.01222 -0.00755
Si11 -0.15811 -0.00084 -0.00553
Si12 0.00025 -0.00012 -0.00007
Si13 0.00000 0.00033 -0.00021
Si14 -0.00004 -0.00037 -0.00031
Si15 0.00022 0.00027 0.00025
Si16 0.00006 0.00011 -0.00011
Si17 0.00027 -0.00008 0.00005
Si18 -0.00045 0.00003 -0.00005
Si19 0.00083 -0.00004 0.00181
Si20 0.00012 0.00008 -0.00035
Si21 -0.00016 0.00009 0.00000
Si22 0.01007 0.01241 -0.00756
Si23 0.00032 -0.00017 -0.00003
Si24 0.00025 0.00016 -0.00008
Ni1 0.00010 -0.00015 0.00020
Ni2 -0.00021 0.00034 -0.00048
Ni3 0.00022 -0.00005 0.00019
Ni4 -0.00017 -0.00007 -0.00035
Ni5 0.00011 0.00020 0.00024
Ni6 -0.00020 -0.00018 0.00008
Ni7 0.01381 0.01830 0.01112
Ni8 -0.00031 0.00026 0.00013
Ni9 0.00072 0.00004 0.00061
Ni10 0.00092 0.00024 0.00001
Ni11 0.00009 0.00008 0.00048
Ni12 0.08770 -0.00014 -0.00811
Ni13 0.00022 -0.00030 0.00023
Ni14 -0.00031 0.00007 -0.00035
Ni15 -0.00010 0.00013 0.00018
Ni16 0.00018 0.00003 -0.00051
Ni17 0.00050 0.00018 -0.00044
Ni18 -0.00027 -0.00017 0.00011
Ni19 0.01306 -0.01603 0.01063
Ni20 -0.00027 0.00020 -0.00039
Ni21 0.00100 -0.00024 0.00064
Ni22 0.00060 -0.00024 0.00050
Ni23 -0.00022 0.00016 0.00043
Ni24 0.00045 -0.00032 -0.00039
In1 -0.00012 -0.00008 -0.00009
In2 -0.00118 0.00050 -0.00134
In3 0.00068 0.00004 0.00059
In4 -0.00085 -0.00066 -0.00001
In5 -0.00009 0.00024 0.00000
In6 0.00536 0.00198 0.01167
In7 0.00573 0.00317 -0.00568
In8 -0.00039 -0.00075 0.00013
In9 0.00042 0.00011 -0.00020
In10 -0.00008 0.00008 -0.00005
In11 0.00098 -0.00012 -0.00004
In12 -0.00001 -0.00037 0.00042
In13 0.00012 0.00033 0.00005
In14 -0.00085 -0.00015 0.00058
In15 0.00630 -0.00597 -0.00784
In16 -0.00032 0.00023 -0.00011

Si11 moved by -0.01500 0.00000 0.00009; energy -245367.854214
Si1 0.00041 0.00011 -0.00012
Si2 0.00009 -0.00012 -0.00037
Si3 -0.00004 0.00043 -0.00015
Si4 -0.00021 -0.00002 -0.00014
Si5 0.00023 -0.00001 -0.00009
Si6 -0.00013 -0.00004 0.00008
Si7 -0.00264 0.00006 -0.00587
Si8 -0.00039 0.00007 -0.00042
Si9 0.00017 -0.00009 -0.00017
Si10 -0.01040 0.01190 0.00733
Si11 0.15458 0.00098 0.00697
Si12 0.00046 -0.00005 0.00014
Si13 0.00020 0.00029 -0.00021
Si14 -0.00015 -0.00025 0.00075
Si15 -0.00010 -0.00035 -0.00014
Si16 -0.00017 -0.00005 0.00000
Si17 0.00029 0.00005 -0.00020
Si18 -0.00011 0.00001 0.00020
Si19 -0.00082 -0.00005 -0.00099
Si20 -0.00014 0.00000 -0.00048
Si21 0.00006 0.00008 -0.00030
Si22 -0.00991 -0.01207 0.00750
Si23 -0.00068 0.00001 0.00038
Si24 0.00011 -0.00001 -0.00024
Ni1 0.00004 -0.00019 0.00036
Ni2 0.00007 -0.00001 -0.00006
Ni3 0.00019 -0.00017 0.00018
Ni4 -0.00012 -0.00006 -0.00016
Ni5 0.00020 0.00016 -0.00021
Ni6 -0.00011 -0.00018 -0.00012
Ni7 -0.01348 -0.01926 -0.01189
Ni8 -0.00008 0.00020 0.00035
Ni9 -0.00114 0.00014 -0.00102
Ni10 -0.00063 -0.00010 0.00052
Ni11 0.00020 0.00004 0.00045
Ni12 -0.08513 0.00005 0.00657
Ni13 0.00020 -0.00024 0.00013
Ni14 -0.00011 0.00046 0.00001
Ni15 -0.00001 0.00026 0.00019
Ni16 0.00012 0.00011 -0.00040
Ni17 0.00010 0.00013 0.00022
Ni18 -0.00032 -0.00015 0.00011
Ni19 -0.01260 0.01632 -0.01070
Ni20 -0.00030 -0.00003 0.00017
Ni21 -0.00089 -0.00010 -0.00108
Ni22 -0.00089 0.00008 0.00043
Ni23 -0.00010 0.00037 0.00054
Ni24 -0.00009 -0.00020 -0.00060
In1 0.00012 0.00008 0.00009
In2 0.00054 0.00015 0.00110
In3 -0.00008 -0.00072 -0.00037
In4 -0.00004 0.00022 0.00006
In5 -0.00022 0.00024 0.00058
In6 -0.00463 -0.00060 -0.01145
In7 -0.00548 -0.00388 0.00528
In8 -0.00038 -0.00059 -0.00009
In9 0.00036 0.00011 -0.00038
In10 0.00008 -0.00008 0.00005
In11 -0.00010 0.00056 0.00001
In12 -0.00078 0.00016 0.00017
In13 0.00003 0.00019 0.00056
In14 0.00141 -0.00014 -0.00050
In15 -0.00647 0.00569 0.00744
In16 -0.00019 0.00008 0.00002

Si11 moved by -0.00003 0.01500 -0.00007; energy -245367.854353
Si1 0.00025 0.00003 0.00006
Si2 -0.00009 0.00037 -0.00007
Si3 0.00025 0.00007 -0.00016
Si4 -0.00013 -0.00005 -0.00009
Si5 0.00018 -0.00010 -0.00008
Si6 -0.00021 -0.00017 0.00006
Si7 -0.00003 -0.00342 0.00036
Si8 -0.00020 -0.00001 -0.00034
Si9 0.00010 -0.00008 -0.00014
Si10 -0.01179 0.01726 0.01234
Si11 0.00003 -0.13868 -0.00439
Si12 0.00032 0.00006 0.00014
Si13 0.00004 0.00036 -0.00017
Si14 0.00001 0.00044 0.00010
Si15 -0.00022 -0.00021 0.00008
Si16 -0.00008 0.00002 -0.00004
Si17 0.00028 0.00001 -0.00010
Si18 -0.00030 0.00001 0.00002
Si19 -0.00006 0.00717 0.00031
Si20 0.00000 0.00005 -0.00049
Si21 -0.00008 0.00006 -0.00012
Si22 0.01249 0.01813 -0.01299
Si23 -0.00011 0.01388 0.00020
Si24 0.00015 0.00000 -0.00014
Ni1 0.00008 -0.00019 0.00021
Ni2 -0.00010 0.00014 0.00031
Ni3 0.00026 -0.00011 0.00021
Ni4 -0.00012 -0.00012 -0.00028
Ni5 0.00017 0.00035 0.00003
Ni6 -0.00015 -0.00008 0.00004
Ni7 0.01595 0.03453 0.01520
Ni8 -0.00018 0.00023 0.00035
Ni9 0.00068 -0.00095 -0.00018
Ni10 0.00001 0.00098 0.00139
Ni11 0.00015 0.00005 0.00028
Ni12 -0.00018 0.00069 0.00037
Ni13 0.00018 -0.00022 0.00020
Ni14 -0.00027 0.00026 -0.00068
Ni15 -0.00009 0.00021 0.00021
Ni16 0.00016 0.00012 -0.00054
Ni17 0.00027 0.00025 -0.00011
Ni18 -0.00030 -0.00021 0.00014
Ni19 -0.01499 0.03276 -0.01566
Ni20 -0.00030 0.00019 -0.00021
Ni21 -0.00051 -0.00112 0.00023
Ni22 0.00004 0.00079 -0.00081
Ni23 -0.00012 0.00035 0.00060
Ni24 0.00025 -0.00199 -0.00060
In1 0.00006 0.00010 0.00005
In2 -0.00021 0.00037 0.00055
In3 0.00040 -0.00062 0.00033
In4 -0.00059 -0.00012 0.00003
In5 -0.00011 0.00022 0.00030
In6 0.00183 0.00090 0.00120
In7 0.00332 0.00585 -0.00885
In8 -0.00056 -0.00062 0.00006
In9 0.00007 0.00051 -0.00002
In10 -0.00001 0.00003 0.00000
In11 0.00001 0.00060 -0.00133
In12 -0.00036 -0.00006 0.00004
In13 0.00023 0.00032 0.00025
In14 0.00063 0.00047 0.00033
In15 -0.00626 0.00980 0.01206
In16 -0.00014 0.00011 -0.00006

Si11 moved by 0.00003 -0.01500 0.00007; energy -245367.854331
Si1 0.00029 0.00016 -0.00003
Si2 -0.00045 -0.00056 0.00006
Si3 0.00002 0.00013 0.00035
Si4 -0.00013 -0.00015 -0.00010
Si5 0.00017 0.00016 -0.00004
Si6 -0.00014 0.00011 0.00005
Si7 0.00064 0.00331 0.00047
Si8 -0.00041 0.00012 -0.00039
Si9 0.00013 -0.00014 0.00000
Si10 0.01234 -0.01786 -0.01293
Si11 0.00136 0.13893 0.00785
Si12 0.00039 -0.00022 -0.00007
Si13 0.00016 0.00026 -0.00025
Si14 -0.00021 -0.00107 0.00031
Si15 0.00034 0.00015 0.00002
Si16 -0.00003 0.00005 -0.00006
Si17 0.00028 -0.00004 -0.00004
Si18 -0.00027 0.00002 0.00013
Si19 0.00009 -0.00726 0.00039
Si20 -0.00002 0.00003 -0.00034
Si21 -0.00001 0.00013 -0.00017
Si22 -0.01162 -0.01748 0.01255
Si23 -0.00022 -0.01402 0.00013
Si24 0.00022 0.00015 -0.00018
Ni1 0.00006 -0.00014 0.00034
Ni2 -0.00004 0.00020 -0.00086
Ni3 0.00015 -0.00011 0.00016
Ni4 -0.00017 0.00000 -0.00024
Ni5 0.00015 0.00001 0.00001
Ni6 -0.00016 -0.00028 -0.00008
Ni7 -0.01695 -0.03717 -0.01711
Ni8 -0.00022 0.00023 0.00014
Ni9 -0.00111 0.00114 -0.00020
Ni10 0.00027 -0.00083 -0.00085
Ni11 0.00013 0.00007 0.00064
Ni12 -0.00050 -0.00081 -0.00120
Ni13 0.00024 -0.00031 0.00016
Ni14 -0.00015 0.00027 0.00033
Ni15 -0.00003 0.00017 0.00017
Ni16 0.00014 0.00002 -0.00037
Ni17 0.00032 0.00007 -0.00010
Ni18 -0.00029 -0.00011 0.00007
Ni19 0.01428 -0.03097 0.01456
Ni20 -0.00027 -0.00001 -0.00001
Ni21 0.00061 0.00077 -0.00062
Ni22 -0.00034 -0.00096 0.00175
Ni23 -0.00020 0.00019 0.00035
Ni24 0.00010 0.00146 -0.00041
In1 -0.00006 -0.00011 -0.00005
In2 -0.00039 0.00030 -0.00075
In3 0.00020 -0.00005 -0.00011
In4 -0.00029 -0.00033 0.00002
In5 -0.00021 0.00026 0.00027
In6 -0.00108 0.00043 -0.00139
In7 -0.00325 -0.00647 0.00856
In8 -0.00022 -0.00072 -0.00002
In9 0.00071 -0.00030 -0.00055
In10 0.00001 -0.00003 0.00000
In11 0.00086 -0.00016 0.00131
In12 -0.00043 -0.00016 0.00054
In13 -0.00009 0.00020 0.00035
In14 -0.00007 -0.00075 -0.00023
In15 0.00575 -0.01006 -0.01222
In16 -0.00037 0.00018 -0.00004

Si11 moved by -0.00018 -0.00066 0.01498; energy -245367.854690
Si1 0.00031 0.00003 0.00020
Si2 -0.00058 -0.00012 0.00135
Si3 0.00052 -0.00004 0.00082
Si4 -0.00017 -0.00011 -0.00018
Si5 0.00032 0.00002 0.00004
Si6 -0.00013 -0.00002 0.00004
Si7 0.00734 0.00023 0.01586
Si8 -0.00042 0.00001 -0.00030
Si9 0.00009 -0.00036 -0.00013
Si10 -0.00894 0.01198 0.00785
Si11 -0.00521 -0.00070 -0.09241
Si12 0.00026 0.00002 0.00042
Si13 0.00010 0.00032 -0.00002
Si14 -0.00048 -0.00031 0.00077
Si15 0.00032 0.00003 0.00096
Si16 -0.00014 0.00004 -0.00016
Si17 0.00017 0.00002 0.00006
Si18 -0.00038 0.00003 -0.00043
Si19 -0.00053 -0.00039 0.00448
Si20 -0.00009 0.00010 -0.00025
Si21 -0.00007 0.00026 -0.00009
Si22 -0.01046 -0.01363 0.00982
Si23 -0.00076 -0.00065 -0.00335
Si24 0.00029 0.00017 0.00017
Ni1 0.00009 -0.00017 0.00006
Ni2 -0.00041 0.00020 0.00046
Ni3 0.00032 -0.00014 0.00021
Ni4 -0.00015 -0.00003 -0.00041
Ni5 0.00014 0.00014 -0.00083
Ni6 -0.00016 -0.00019 -0.00018
Ni7 0.00693 0.01270 0.00774
Ni8 -0.00019 0.00036 -0.00015
Ni9 0.00048 0.00011 -0.00160
Ni10 0.00052 0.00281 0.00296
Ni11 0.00016 0.00001 0.00051
Ni12 0.00327 0.00043 -0.00194
Ni13 0.00022 -0.00024 0.00010
Ni14 -0.00063 0.00027 0.00066
Ni15 0.00007 0.00022 0.00021
Ni16 0.00018 0.00003 -0.00068
Ni17 0.00046 0.00019 -0.00028
Ni18 -0.00038 -0.00017 0.00047
Ni19 0.00774 -0.01494 0.00992
Ni20 -0.00044 0.00000 -0.00030
Ni21 0.00080 -0.00013 -0.00152
Ni22 0.00031 -0.00304 0.00304
Ni23 -0.00022 0.00037 0.00000
Ni24 0.00057 0.00006 0.00187
In1 -0.00008 -0.00035 0.00002
In2 0.00004 0.00080 -0.00017
In3 0.00067 -0.00028 0.00086
In4 -0.00053 -0.00025 -0.00031
In5 -0.00015 0.00015 0.00014
In6 0.00881 0.00047 0.02321
In7 -0.00301 -0.00801 0.00366
In8 -0.00062 -0.00086 -0.00007
In9 0.00037 0.00034 -0.00040
In10 -0.00014 0.00032 0.00011
In11 0.00010 -0.00022 0.00119
In12 0.00040 -0.00043 0.00106
In13 -0.00002 0.00053 0.00015
In14 0.00078 0.00062 0.00063
In15 -0.00702 0.01109 0.00475
In16 -0.00066 0.00029 -0.00067

Si11 moved by 0.00018 0.00066 -0.01498; energy -245367.854701
Si1 0.00023 0.00015 -0.00018
Si2 0.00010 -0.00006 -0.00148
Si3 -0.00028 0.00025 -0.00064
Si4 -0.00008 -0.00009 0.00000
Si5 0.00003 0.00005 -0.00016
Si6 -0.00023 -0.00005 0.00009
Si7 -0.00724 -0.00036 -0.01593
Si8 -0.00019 0.00010 -0.00044
Si9 0.00013 0.00015 0.00000
Si10 0.00905 -0.01209 -0.00767
Si11 0.00464 0.00022 0.09120
Si12 0.00045 -0.00019 -0.00036
Si13 0.00011 0.00030 -0.00041
Si14 0.00033 -0.00032 -0.00033
Si15 -0.00022 -0.00012 -0.00087
Si16 0.00003 0.00002 0.00006
Si17 0.00040 -0.00005 -0.00021
Si18 -0.00018 0.00000 0.00059
Si19 0.00052 0.00032 -0.00366
Si20 0.00007 -0.00002 -0.00058
Si21 -0.00003 -0.00009 -0.00020
Si22 0.01101 0.01396 -0.00958
Si23 0.00039 0.00052 0.00369
Si24 0.00006 -0.00002 -0.00051
Ni1 0.00005 -0.00016 0.00050
Ni2 0.00027 0.00013 -0.00101
Ni3 0.00009 -0.00008 0.00015
Ni4 -0.00014 -0.00010 -0.00010
Ni5 0.00017 0.00022 0.00085
Ni6 -0.00015 -0.00017 0.00014
Ni7 -0.00672 -0.01357 -0.00824
Ni8 -0.00020 0.00010 0.00065
Ni9 -0.00088 0.00008 0.00120
Ni10 -0.00023 -0.00273 -0.00241
Ni11 0.00012 0.00011 0.00041
Ni12 -0.00389 -0.00053 0.00136
Ni13 0.00020 -0.00029 0.00026
Ni14 0.00020 0.00028 -0.00102
Ni15 -0.00020 0.00017 0.00015
Ni16 0.00012 0.00010 -0.00022
Ni17 0.00013 0.00013 0.00008
Ni18 -0.00022 -0.00015 -0.00024
Ni19 -0.00748 0.01540 -0.00980
Ni20 -0.00012 0.00018 0.00009
Ni21 -0.00067 -0.00023 0.00110
Ni22 -0.00061 0.00294 -0.00208
Ni23 -0.00009 0.00017 0.00096
Ni24 -0.00025 -0.00060 -0.00282
In1 0.00009 0.00035 -0.00002
In2 -0.00070 -0.00014 -0.00003
In3 -0.00007 -0.00039 -0.00065
In4 -0.00035 -0.00019 0.00036
In5 -0.00017 0.00033 0.00045
In6 -0.00720 0.00097 -0.02165
In7 0.00313 0.00735 -0.00420
In8 -0.00014 -0.00047 0.00011
In9 0.00040 -0.00014 -0.00017
In10 0.00014 -0.00032 -0.00011
In11 0.00078 0.00066 -0.00119
In12 -0.00119 0.00022 -0.00048
In13 0.00017 -0.00002 0.00045
In14 -0.00021 -0.00090 -0.00055
In15 0.00660 -0.01131 -0.00529
In16 0.00016 -0.00001 0.00060

Si13 moved by 0.01500 0.00000 -0.00009; energy -245367.854683
Si1 -0.00229 0.00012 0.00028
Si2 -0.00091 -0.00008 0.00091
Si3 0.00012 -0.00048 0.00008
Si4 0.00548 -0.00260 0.00109
Si5 0.00130 0.00006 -0.00122
Si6 -0.00029 -0.00001 0.00151
Si7 0.00048 -0.00008 0.00051
Si8 0.00595 0.00006 -0.00032
Si9 -0.00064 0.00004 -0.00019
Si10 -0.00004 0.00013 0.00009
Si11 -0.00045 0.00003 -0.00004
Si12 0.00040 0.00002 -0.00035
Si13 -0.08937 -0.00005 -0.00412
Si14 -0.00019 -0.00035 0.00017
Si15 0.00006 0.00058 0.00006
Si16 0.00560 0.00245 0.00098
Si17 0.00302 0.00004 0.00373
Si18 -0.00050 -0.00004 0.00101
Si19 0.00017 -0.00003 0.00043
Si20 0.01225 0.00013 0.00422
Si21 -0.00095 -0.00008 -0.00017
Si22 0.00008 -0.00009 0.00017
Si23 -0.00037 -0.00004 0.00026
Si24 -0.00018 -0.00007 -0.00064
Ni1 0.00207 0.00302 -0.00075
Ni2 -0.00009 0.00036 -0.00104
Ni3 0.01355 0.02319 0.00965
Ni4 0.01264 -0.01549 -0.00498
Ni5 0.00036 0.00018 0.00064
Ni6 0.00106 -0.00019 0.00070
Ni7 0.00019 -0.00018 -0.00026
Ni8 -0.00018 0.00037 0.00102
Ni9 -0.00006 0.00045 -0.00062
Ni10 0.00000 0.00011 0.00022
Ni11 0.00025 0.00002 0.00139
Ni12 -0.00014 -0.00007 -0.00044
Ni13 0.00221 -0.00349 -0.00094
Ni14 -0.00024 0.00001 -0.00088
Ni15 0.01342 -0.02321 0.00941
Ni16 0.01326 0.01616 -0.00516
Ni17 0.00027 0.00020 0.00016
Ni18 0.00241 -0.00034 -0.01703
Ni19 0.00028 -0.00011 0.00004
Ni20 -0.00033 -0.00006 0.00086
Ni21 0.00024 -0.00050 -0.00054
Ni22 -0.00031 -0.00013 0.00035
Ni23 0.00049 0.00025 0.00041
Ni24 0.00021 -0.00031 -0.00072
In1 -0.00021 -0.00021 -0.00009
In2 -0.00034 0.00023 -0.00025
In3 0.00024 -0.00038 0.00011
In4 -0.00054 -0.00019 -0.00005
In5 -0.00039 0.00035 0.00036
In6 0.00041 0.00071 0.00000
In7 0.00018 -0.00024 -0.00028
In8 -0.00002 -0.00071 0.00013
In9 0.00034 0.00014 -0.00018
In10 -0.00020 0.00025 -0.00003
In11 0.00046 0.00023 0.00002
In12 -0.00041 -0.00012 0.00015
In13 0.00000 0.00031 0.00030
In14 0.00023 -0.00015 0.00003
In15 -0.00005 -0.00028 -0.00022
In16 0.00004 0.00014 0.00007

Si13 moved by -0.01500 0.00000 0.00009; energy -245367.854738
Si1 0.00285 0.00006 -0.00028
Si2 0.00038 -0.00011 -0.00094
Si3 0.00013 0.00069 0.00010
Si4 -0.00570 0.00242 -0.00126
Si5 -0.00099 0.00000 0.00113
Si6 -0.00007 -0.00006 -0.00138
Si7 0.00012 -0.00003 0.00023
Si8 -0.00653 0.00004 -0.00039
Si9 0.00087 -0.00025 0.00009
Si10 -0.00018 0.00008 0.00005
Si11 -0.00026 0.00014 -0.00003
Si12 0.00029 -0.00019 0.00045
Si13 0.08985 0.00064 0.00531
Si14 0.00000 -0.00028 0.00025
Si15 0.00005 -0.00066 0.00005
Si16 -0.00568 -0.00239 -0.00106
Si17 -0.00251 -0.00007 -0.00379
Si18 -0.00005 0.00007 -0.00087
Si19 -0.00015 -0.00005 0.00040
Si20 -0.01273 -0.00005 -0.00592
Si21 0.00086 0.00024 -0.00009
Si22 0.00002 -0.00009 0.00013
Si23 0.00000 -0.00010 0.00007
Si24 0.00054 0.00023 0.00032
Ni1 -0.00189 -0.00336 0.00127
Ni2 -0.00005 -0.00003 0.00049
Ni3 -0.01333 -0.02424 -0.00966
Ni4 -0.01261 0.01452 0.00412
Ni5 -0.00005 0.00018 -0.00061
Ni6 -0.00138 -0.00017 -0.00076
Ni7 0.00020 -0.00028 -0.00023
Ni8 -0.00020 0.00008 -0.00056
Ni9 -0.00035 -0.00023 0.00026
Ni10 0.00030 0.00001 0.00030
Ni11 0.00004 0.00010 -0.00049
Ni12 -0.00014 -0.00005 -0.00048
Ni13 -0.00176 0.00297 0.00127
Ni14 -0.00018 0.00053 0.00052
Ni15 -0.01374 0.02444 -0.00941
Ni16 -0.01266 -0.01515 0.00390
Ni17 0.00032 0.00011 -0.00039
Ni18 -0.00318 0.00002 0.01788
Ni19 0.00029 -0.00007 0.00018
Ni20 -0.00023 0.00024 -0.00112
Ni21 -0.00012 0.00011 0.00017
Ni22 0.00002 0.00000 0.00056
Ni23 -0.00082 0.00028 0.00058
Ni24 0.00011 -0.00023 -0.00024
In1 0.00023 0.00023 0.00007
In2 -0.00026 0.00044 0.00001
In3 0.00037 -0.00028 0.00012
In4 -0.00035 -0.00026 0.00009
In5 0.00009 0.00013 0.00023
In6 0.00037 0.00063 -0.00004
In7 0.00013 -0.00024 -0.00031
In8 -0.00077 -0.00063 -0.00009
In9 0.00044 0.00008 -0.00040
In10 0.00021 -0.00028 0.00001
In11 0.00043 0.00021 -0.00006
In12 -0.00037 -0.00010 0.00044
In13 0.00015 0.00021 0.00031
In14 0.00028 -0.00015 0.00006
In15 -0.00009 -0.00024 -0.00038
In16 -0.00055 0.00015 -0.00017

Si13 moved by -0.00003 0.01500 -0.00007; energy -245367.853777
Si1 0.00023 0.01828 0.00008
Si2 -0.00027 0.00003 0.00003
Si3 0.00004 0.00023 -0.00017
Si4 -0.00239 0.00166 -0.00616
Si5 0.00019 0.00619 -0.00025
Si6 -0.00017 0.00153 0.00010
Si7 0.00029 0.00007 0.00036
Si8 -0.00027 0.01874 -0.00060
Si9 0.00024 0.00067 0.00589
Si10 -0.00014 0.00015 0.00010
Si11 -0.00033 0.00013 -0.00003
Si12 0.00029 0.00067 0.00008
Si13 0.00002 -0.21226 0.00367
Si14 -0.00013 -0.00061 0.00024
Si15 0.00019 0.00004 0.00034
Si16 0.00232 0.00189 0.00625
Si17 0.00030 -0.00383 -0.00017
Si18 -0.00032 -0.00083 0.00012
Si19 0.00003 -0.00021 0.00041
Si20 -0.00001 0.00099 -0.00046
Si21 -0.00014 0.00069 -0.00626
Si22 0.00006 -0.00013 0.00017
Si23 -0.00018 -0.00014 0.00012
Si24 0.00022 0.00044 -0.00012
Ni1 -0.00079 0.01506 -0.01083
Ni2 -0.00010 0.00018 -0.00072
Ni3 0.02288 0.03697 0.01743
Ni4 -0.01577 0.02658 0.00842
Ni5 0.00016 0.00027 0.00000
Ni6 -0.00018 -0.00181 -0.00002
Ni7 0.00015 -0.00022 -0.00037
Ni8 -0.00055 0.00057 0.00205
Ni9 -0.00018 -0.00001 -0.00037
Ni10 0.00020 0.00017 0.00014
Ni11 0.00017 0.00016 0.00045
Ni12 -0.00016 -0.00007 -0.00041
Ni13 0.00085 0.01437 0.01063
Ni14 -0.00017 0.00029 0.00019
Ni15 -0.02471 0.03971 -0.01825
Ni16 0.01792 0.02960 -0.01079
Ni17 0.00030 0.00068 -0.00008
Ni18 -0.00034 0.00115 0.00016
Ni19 0.00035 -0.00005 0.00020
Ni20 0.00003 0.00064 -0.00201
Ni21 0.00004 -0.00029 -0.00009
Ni22 -0.00021 0.00004 0.00059
Ni23 -0.00018 0.00102 0.00054
Ni24 0.00016 -0.00022 -0.00051
In1 0.00069 0.00018 -0.00171
In2 -0.00032 0.00031 -0.00021
In3 0.00034 -0.00038 0.00012
In4 -0.00043 -0.00014 0.00002
In5 0.00003 0.00048 0.00051
In6 0.00041 0.00062 0.00002
In7 0.00015 -0.00021 -0.00030
In8 -0.00048 -0.00062 0.00003
In9 0.00035 0.00032 -0.00030
In10 -0.00072 0.00019 0.00177
In11 0.00044 0.00016 -0.00003
In12 -0.00040 -0.00015 0.00028
In13 0.00003 0.00049 0.00014
In14 0.00026 -0.00014 0.00004
In15 -0.00004 -0.00030 -0.00035
In16 -0.00022 0.00002 -0.00013

Si13 moved by 0.00003 -0.01500 0.00007; energy -245367.853800
Si1 0.00030 -0.01809 0.00000
Si2 -0.00027 -0.00021 -0.00005
Si3 0.00022 -0.00004 0.00035
Si4 0.00213 -0.00182 0.00606
Si5 0.00022 -0.00613 0.00023
Si6 -0.00016 -0.00160 -0.00001
Si7 0.00032 -0.00018 0.00038
Si8 -0.00036 -0.01862 -0.00033
Si9 -0.00001 -0.00085 -0.00609
Si10 -0.00008 0.00007 0.00004
Si11 -0.00038 0.00003 -0.00005
Si12 0.00041 -0.00084 0.00001
Si13 0.00040 0.21289 -0.00208
Si14 -0.00006 -0.00002 0.00018
Si15 -0.00008 -0.00010 -0.00025
Si16 -0.00242 -0.00186 -0.00627
Si17 0.00026 0.00380 -0.00003
Si18 -0.00024 0.00086 0.00003
Si19 -0.00001 0.00012 0.00042
Si20 -0.00002 -0.00090 -0.00045
Si21 0.00004 -0.00056 0.00590
Si22 0.00004 -0.00005 0.00013
Si23 -0.00019 0.00000 0.00020
Si24 0.00015 -0.00029 -0.00019
Ni1 0.00105 -0.01659 0.01253
Ni2 -0.00003 0.00016 0.00018
Ni3 -0.02416 -0.03936 -0.01819
Ni4 0.01685 -0.02858 -0.00979
Ni5 0.00016 0.00009 0.00004
Ni6 -0.00012 0.00145 0.00000
Ni7 0.00025 -0.00024 -0.00012
Ni8 0.00016 -0.00013 -0.00156
Ni9 -0.00023 0.00023 0.00000
Ni10 0.00009 -0.00005 0.00038
Ni11 0.00015 -0.00004 0.00048
Ni12 -0.00012 -0.00005 -0.00050
Ni13 -0.00032 -0.01378 -0.00922
Ni14 -0.00024 0.00024 -0.00053
Ni15 0.02288 -0.03713 0.01750
Ni16 -0.01622 -0.02754 0.00899
Ni17 0.00029 -0.00036 -0.00013
Ni18 -0.00014 -0.00147 -0.00015
Ni19 0.00022 -0.00012 0.00002
Ni20 -0.00061 -0.00045 0.00179
Ni21 0.00008 -0.00010 -0.00029
Ni22 -0.00009 -0.00018 0.00032
Ni23 -0.00013 -0.00049 0.00047
Ni24 0.00016 -0.00031 -0.00045
In1 -0.00070 -0.00018 0.00173
In2 -0.00029 0.00036 -0.00002
In3 0.00027 -0.00029 0.00011
In4 -0.00046 -0.00030 0.00002
In5 -0.00034 0.00001 0.00007
In6 0.00037 0.00072 -0.00006
In7 0.00016 -0.00027 -0.00028
In8 -0.00030 -0.00073 0.00001
In9 0.00044 -0.00010 -0.00028
In10 0.00070 -0.00020 -0.00175
In11 0.00045 0.00028 -0.00001
In12 -0.00038 -0.00007 0.00029
In13 0.00012 0.00003 0.00046
In14 0.00025 -0.00015 0.00005
In15 -0.00011 -0.00022 -0.00026
In16 -0.00029 0.00028 0.00004

Si13 moved by -0.00018 -0.00066 0.01498; energy -245367.854734
Si1 0.00069 -0.00076 -0.00472
Si2 0.00064 -0.00011 -0.00046
Si3 -0.00012 0.00051 0.00029
Si4 0.00151 -0.00291 -0.00324
Si5 0.00049 -0.00034 0.00412
Si6 -0.00085 -0.00012 0.00126
Si7 0.00011 -0.00005 0.00017
Si8 -0.00092 -0.00073 0.00194
Si9 0.00021 0.00298 0.00551
Si10 -0.00014 0.00005 0.00006
Si11 -0.00035 0.00012 0.00017
Si12 -0.00016 -0.00022 0.00059
Si13 -0.00362 0.01197 -0.10081
Si14 -0.00013 -0.00026 0.00061
Si15 -0.00024 -0.00046 0.00023
Si16 0.00142 0.00258 -0.00370
Si17 0.00459 0.00026 0.01157
Si18 -0.00003 0.00006 -0.00078
Si19 -0.00008 -0.00002 0.00021
Si20 0.00629 -0.00009 0.00350
Si21 0.00008 -0.00294 0.00609
Si22 0.00004 -0.00009 0.00012
Si23 -0.00004 -0.00008 0.00031
Si24 0.00053 0.00012 0.00153
Ni1 0.00374 -0.01029 0.01016
Ni2 -0.00076 0.00007 0.00001
Ni3 0.00482 0.00781 0.00384
Ni4 -0.00463 0.00764 0.00709
Ni5 -0.00025 0.00018 -0.00301
Ni6 0.00095 -0.00009 -0.00013
Ni7 0.00024 -0.00021 -0.00035
Ni8 -0.00082 0.00108 0.00150
Ni9 -0.00033 -0.00030 0.00048
Ni10 0.00007 0.00010 0.00009
Ni11 0.00015 0.00009 0.00047
Ni12 -0.00006 -0.00012 -0.00051
Ni13 0.00344 0.00690 0.00778
Ni14 -0.00097 0.00041 -0.00005
Ni15 0.00688 -0.01106 0.00482
Ni16 -0.00626 -0.01062 0.00799
Ni17 0.00017 0.00011 -0.00023
Ni18 -0.01426 -0.00015 0.02838
Ni19 0.00034 -0.00010 0.00008
Ni20 -0.00110 -0.00093 0.00150
Ni21 -0.00004 0.00018 0.00034
Ni22 -0.00024 -0.00008 0.00030
Ni23 -0.00072 0.00018 0.00077
Ni24 0.00008 -0.00022 -0.00044
In1 -0.00029 -0.00061 0.00252
In2 -0.00030 0.00031 -0.00018
In3 0.00043 -0.00023 0.00013
In4 -0.00052 -0.00020 -0.00001
In5 -0.00004 0.00042 0.00046
In6 0.00034 0.00070 -0.00008
In7 0.00014 -0.00026 -0.00035
In8 -0.00046 -0.00055 -0.00030
In9 0.00036 0.00012 -0.00025
In10 -0.00021 0.00058 0.00235
In11 0.00052 0.00020 -0.00009
In12 -0.00045 -0.00020 0.00039
In13 0.00026 0.00004 0.00051
In14 0.00020 -0.00019 -0.00003
In15 -0.00002 -0.00027 -0.00036
In16 -0.00030 0.00006 -0.00016

Si13 moved by 0.00018 0.00066 -0.01498; energy -245367.854538
Si1 -0.00010 0.00095 0.00468
Si2 -0.00117 -0.00008 0.00044
Si3 0.00038 -0.00031 -0.00010
Si4 -0.00175 0.00268 0.00292
Si5 -0.00013 0.00038 -0.00416
Si6 0.00048 0.00005 -0.00112
Si7 0.00050 -0.00006 0.00056
Si8 0.00028 0.00086 -0.00262
Si9 0.00003 -0.00324 -0.00568
Si10 -0.00009 0.00017 0.00007
Si11 -0.00035 0.00004 -0.00023
Si12 0.00088 0.00006 -0.00050
Si13 0.00481 -0.01145 0.09710
Si14 -0.00007 -0.00036 -0.00018
Si15 0.00035 0.00039 -0.00012
Si16 -0.00151 -0.00248 0.00347
Si17 -0.00386 -0.00028 -0.01129
Si18 -0.00053 -0.00003 0.00092
Si19 0.00010 -0.00007 0.00061
Si20 -0.00662 0.00016 -0.00459
Si21 -0.00017 0.00316 -0.00643
Si22 0.00006 -0.00010 0.00017
Si23 -0.00032 -0.00007 0.00003
Si24 -0.00012 0.00003 -0.00186
Ni1 -0.00346 0.00902 -0.00896
Ni2 0.00061 0.00027 -0.00057
Ni3 -0.00444 -0.00805 -0.00330
Ni4 0.00440 -0.00787 -0.00756
Ni5 0.00057 0.00018 0.00300
Ni6 -0.00124 -0.00027 0.00011
Ni7 0.00016 -0.00024 -0.00014
Ni8 0.00045 -0.00066 -0.00106
Ni9 -0.00009 0.00052 -0.00083
Ni10 0.00022 0.00002 0.00043
Ni11 0.00013 0.00002 0.00043
Ni12 -0.00023 0.00000 -0.00041
Ni13 -0.00293 -0.00681 -0.00700
Ni14 0.00054 0.00013 -0.00031
Ni15 -0.00716 0.01166 -0.00429
Ni16 0.00674 0.01104 -0.00889
Ni17 0.00042 0.00021 0.00001
Ni18 0.01242 -0.00015 -0.02625
Ni19 0.00023 -0.00008 0.00016
Ni20 0.00055 0.00116 -0.00178
Ni21 0.00016 -0.00056 -0.00071
Ni22 -0.00006 -0.00006 0.00061
Ni23 0.00039 0.00035 0.00018
Ni24 0.00024 -0.00031 -0.00053
In1 0.00028 0.00057 -0.00247
In2 -0.00030 0.00035 -0.00005
In3 0.00018 -0.00044 0.00010
In4 -0.00036 -0.00024 0.00005
In5 -0.00027 0.00005 0.00012
In6 0.00044 0.00065 0.00004
In7 0.00017 -0.00022 -0.00023
In8 -0.00033 -0.00079 0.00034
In9 0.00042 0.00010 -0.00032
In10 0.00021 -0.00054 -0.00229
In11 0.00036 0.00025 0.00005
In12 -0.00034 -0.00002 0.00020
In13 -0.00011 0.00048 0.00011
In14 0.00031 -0.00011 0.00012
In15 -0.00013 -0.00025 -0.00024
In16 -0.00021 0.00023 0.00006

Si15 moved by 0.01500 0.00000 -0.00009; energy -245367.853877
Si1 0.00022 -0.00001 -0.00023
Si2 0.00540 -0.00244 0.00175
Si3 -0.00111 0.00009 -0.00029
Si4 -0.00017 -0.00011 0.00019
Si5 0.00012 -0.00157 -0.00065
Si6 0.00683 -0.01002 -0.00651
Si7 -0.00073 -0.00059 0.00049
Si8 -0.00026 0.00005 -0.00042
Si9 0.00007 -0.00010 -0.00001
Si10 -0.00036 0.00011 0.00004
Si11 -0.00019 -0.00020 0.00022
Si12 0.00047 -0.00011 -0.00005
Si13 0.00010 0.00044 -0.00050
Si14 0.00556 0.00209 0.00190
Si15 -0.19917 -0.00047 -0.00652
Si16 -0.00004 0.00003 0.00001
Si17 0.00025 0.00158 -0.00069
Si18 0.00693 0.01037 -0.00685
Si19 -0.00112 0.00048 0.00044
Si20 0.00002 0.00007 -0.00050
Si21 -0.00001 0.00006 -0.00020
Si22 0.00476 -0.00006 -0.00168
Si23 -0.00003 0.00016 0.00051
Si24 0.00024 0.00009 -0.00014
Ni1 0.00069 -0.00018 0.00185
Ni2 -0.00120 0.00025 -0.00018
Ni3 0.00015 -0.00011 0.00052
Ni4 0.00007 -0.00008 -0.00021
Ni5 0.01841 0.02625 0.01516
Ni6 -0.00030 -0.00007 -0.00059
Ni7 0.00058 -0.00024 0.00009
Ni8 -0.00028 0.00025 0.00026
Ni9 0.00014 0.00017 0.00086
Ni10 0.00059 0.00005 -0.00048
Ni11 0.00010 0.00005 0.00057
Ni12 -0.00043 0.00006 -0.00062
Ni13 0.00024 -0.00027 -0.00059
Ni14 0.10055 0.00004 -0.01076
Ni15 -0.00015 0.00019 0.00011
Ni16 0.00016 0.00007 -0.00020
Ni17 0.01866 -0.02583 0.01539
Ni18 -0.00045 -0.00027 -0.00056
Ni19 0.00099 -0.00007 -0.00061
Ni20 -0.00023 0.00008 0.00001
Ni21 0.01528 -0.00036 -0.03067
Ni22 0.01279 0.00007 0.01699
Ni23 -0.00016 0.00029 0.00047
Ni24 -0.00018 -0.00039 -0.00062
In1 0.00067 -0.00001 0.00218
In2 -0.00023 0.00028 -0.00010
In3 0.00032 -0.00031 0.00017
In4 -0.00045 -0.00027 0.00000
In5 -0.00013 0.00025 0.00021
In6 0.00030 0.00074 -0.00013
In7 0.00006 -0.00033 -0.00034
In8 -0.00035 -0.00070 0.00001
In9 0.00039 0.00015 -0.00020
In10 0.00548 0.00007 0.01160
In11 0.00047 0.00024 0.00009
In12 -0.00035 -0.00013 0.00018
In13 0.00005 0.00029 0.00022
In14 0.00021 -0.00013 -0.00007
In15 0.00001 -0.00022 -0.00034
In16 -0.00024 0.00016 -0.00001

Si15 moved by -0.01500 0.00000 0.00009; energy -245367.853939
Si1 0.00031 0.00019 0.00026
Si2 -0.00591 0.00216 -0.00171
Si3 0.00141 0.00011 0.00047
Si4 -0.00009 -0.00009 -0.00037
Si5 0.00024 0.00162 0.00051
Si6 -0.00720 0.00954 0.00640
Si7 0.00135 0.00050 0.00020
Si8 -0.00035 0.00006 -0.00032
Si9 0.00016 -0.00012 -0.00013
Si10 0.00014 0.00011 0.00009
Si11 -0.00051 0.00036 -0.00029
Si12 0.00024 -0.00006 0.00012
Si13 0.00010 0.00018 0.00008
Si14 -0.00573 -0.00261 -0.00141
Si15 0.19402 0.00040 0.00748
Si16 -0.00007 0.00004 -0.00011
Si17 0.00033 -0.00160 0.00053
Si18 -0.00752 -0.00992 0.00677
Si19 0.00115 -0.00059 0.00034
Si20 -0.00004 0.00002 -0.00033
Si21 -0.00008 0.00012 -0.00010
Si22 -0.00466 -0.00013 0.00202
Si23 -0.00034 -0.00031 -0.00020
Si24 0.00013 0.00006 -0.00018
Ni1 -0.00056 -0.00016 -0.00129
Ni2 0.00107 0.00008 -0.00036
Ni3 0.00026 -0.00011 -0.00016
Ni4 -0.00036 -0.00004 -0.00031
Ni5 -0.01821 -0.02665 -0.01553
Ni6 0.00000 -0.00030 0.00056
Ni7 -0.00019 -0.00022 -0.00058
Ni8 -0.00011 0.00021 0.00022
Ni9 -0.00055 0.00006 -0.00120
Ni10 -0.00029 0.00008 0.00100
Ni11 0.00018 0.00007 0.00035
Ni12 0.00014 -0.00017 -0.00030
Ni13 0.00020 -0.00027 0.00091
Ni14 -0.09590 0.00047 0.00917
Ni15 0.00003 0.00019 0.00025
Ni16 0.00014 0.00006 -0.00071
Ni17 -0.01819 0.02692 -0.01603
Ni18 -0.00014 -0.00005 0.00079
Ni19 -0.00043 -0.00011 0.00081
Ni20 -0.00034 0.00009 -0.00024
Ni21 -0.01524 -0.00003 0.03133
Ni22 -0.01288 -0.00021 -0.01521
Ni23 -0.00015 0.00025 0.00049
Ni24 0.00050 -0.00014 -0.00034
In1 -0.00066 0.00001 -0.00218
In2 -0.00037 0.00039 -0.00013
In3 0.00029 -0.00035 0.00006
In4 -0.00043 -0.00018 0.00004
In5 -0.00018 0.00023 0.00037
In6 0.00048 0.00061 0.00009
In7 0.00024 -0.00015 -0.00024
In8 -0.00043 -0.00064 0.00003
In9 0.00039 0.00007 -0.00038
In10 -0.00530 -0.00007 -0.01186
In11 0.00041 0.00021 -0.00013
In12 -0.00043 -0.00009 0.00040
In13 0.00010 0.00024 0.00038
In14 0.00030 -0.00016 0.00016
In15 -0.00016 -0.00030 -0.00026
In16 -0.00027 0.00013 -0.00008

Si15 moved by -0.00003 0.01500 -0.00007; energy -245367.854384
Si1 -0.00028 0.00023 0.00037
Si2 -0.00280 0.00168 -0.00277
Si3 0.00017 0.00875 0.00019
Si4 -0.00015 -0.00021 -0.00004
Si5 -0.00035 -0.00081 -0.00089
Si6 -0.00897 0.01367 0.00870
Si7 0.00153 0.00024 -0.00275
Si8 -0.00031 0.00008 -0.00043
Si9 0.00016 -0.00013 -0.00007
Si10 -0.00014 0.00069 0.00008
Si11 -0.00004 -0.00010 0.00004
Si12 0.00043 -0.00010 0.00005
Si13 0.00071 0.00038 -0.00062
Si14 0.00232 0.00154 0.00287
Si15 0.00151 -0.13332 0.00366
Si16 -0.00005 0.00026 -0.00006
Si17 0.00090 -0.00091 0.00077
Si18 0.00978 0.01497 -0.01009
Si19 -0.00114 0.00035 0.00359
Si20 -0.00008 0.00005 -0.00032
Si21 -0.00007 0.00012 -0.00013
Si22 0.00004 -0.00039 0.00015
Si23 -0.00057 -0.00019 -0.00009
Si24 0.00014 0.00008 -0.00008
Ni1 0.00002 -0.00026 0.00028
Ni2 -0.00022 -0.00438 -0.00033
Ni3 0.00022 0.00041 0.00016
Ni4 -0.00019 -0.00010 -0.00022
Ni5 0.02160 0.04717 0.01949
Ni6 -0.00083 -0.00032 0.00152
Ni7 0.00016 0.00063 -0.00020
Ni8 -0.00020 0.00024 0.00025
Ni9 -0.00006 0.00191 -0.00026
Ni10 0.00008 -0.00058 0.00031
Ni11 0.00008 0.00002 0.00046
Ni12 -0.00027 0.00007 -0.00074
Ni13 0.00017 -0.00020 0.00021
Ni14 -0.00098 -0.00224 -0.00011
Ni15 -0.00006 -0.00017 0.00025
Ni16 0.00015 0.00002 -0.00046
Ni17 -0.02294 0.04942 -0.02142
Ni18 0.00039 -0.00025 -0.00155
Ni19 0.00031 0.00061 0.00006
Ni20 -0.00026 0.00015 -0.00015
Ni21 0.00012 -0.00418 -0.00029
Ni22 -0.00026 0.00611 0.00025
Ni23 -0.00007 0.00022 0.00039
Ni24 0.00026 -0.00026 -0.00024
In1 -0.00002 0.00366 0.00002
In2 -0.00030 0.00029 -0.00008
In3 0.00030 -0.00030 0.00009
In4 -0.00044 -0.00018 0.00003
In5 -0.00018 0.00030 0.00030
In6 0.00041 0.00071 -0.00004
In7 0.00014 -0.00054 -0.00032
In8 -0.00037 -0.00073 0.00004
In9 0.00041 0.00017 -0.00036
In10 0.00005 -0.00465 0.00022
In11 0.00037 0.00022 -0.00003
In12 -0.00035 -0.00016 0.00031
In13 0.00006 0.00025 0.00034
In14 0.00028 -0.00009 0.00006
In15 -0.00006 -0.00007 -0.00025
In16 -0.00028 0.00015 -0.00010

Si15 moved by 0.00003 -0.01500 0.00007; energy -245367.854384
Si1 0.00080 -0.00004 -0.00035
Si2 0.00226 -0.00184 0.00275
Si3 0.00012 -0.00855 0.00010
Si4 -0.00011 0.00001 -0.00015
Si5 0.00073 0.00091 0.00078
Si6 0.00927 -0.01446 -0.00938
Si7 -0.00095 -0.00034 0.00351
Si8 -0.00030 0.00003 -0.00030
Si9 0.00007 -0.00009 -0.00006
Si10 -0.00009 -0.00047 0.00006
Si11 -0.00066 0.00026 -0.00010
Si12 0.00027 -0.00007 0.00003
Si13 -0.00052 0.00024 0.00020
Si14 -0.00252 -0.00219 -0.00244
Si15 0.00163 0.13327 0.00137
Si16 -0.00004 -0.00018 -0.00005
Si17 -0.00031 0.00085 -0.00091
Si18 -0.00968 -0.01420 0.00941
Si19 0.00115 -0.00044 -0.00274
Si20 0.00006 0.00003 -0.00050
Si21 -0.00003 0.00006 -0.00016
Si22 0.00008 0.00021 0.00007
Si23 0.00020 0.00004 0.00041
Si24 0.00023 0.00007 -0.00024
Ni1 0.00010 -0.00008 0.00027
Ni2 -0.00004 0.00472 -0.00020
Ni3 0.00020 -0.00063 0.00019
Ni4 -0.00010 -0.00002 -0.00030
Ni5 -0.02304 -0.04968 -0.02091
Ni6 0.00052 -0.00004 -0.00155
Ni7 0.00024 -0.00109 -0.00028
Ni8 -0.00019 0.00022 0.00023
Ni9 -0.00038 -0.00169 -0.00002
Ni10 0.00021 0.00070 0.00020
Ni11 0.00020 0.00010 0.00045
Ni12 -0.00002 -0.00019 -0.00019
Ni13 0.00024 -0.00034 0.00017
Ni14 -0.00023 0.00278 -0.00021
Ni15 -0.00006 0.00055 0.00012
Ni16 0.00014 0.00012 -0.00044
Ni17 0.02178 -0.04627 0.01972
Ni18 -0.00098 -0.00007 0.00178
Ni19 0.00025 -0.00079 0.00011
Ni20 -0.00030 0.00003 -0.00008
Ni21 0.00014 0.00379 -0.00051
Ni22 -0.00022 -0.00625 0.00036
Ni23 -0.00024 0.00031 0.00056
Ni24 0.00005 -0.00028 -0.00072
In1 -0.00001 -0.00366 -0.00007
In2 -0.00031 0.00038 -0.00015
In3 0.00031 -0.00036 0.00014
In4 -0.00045 -0.00027 0.00001
In5 -0.00013 0.00018 0.00029
In6 0.00036 0.00063 -0.00001
In7 0.00017 0.00006 -0.00026
In8 -0.00041 -0.00061 0.00000
In9 0.00037 0.00005 -0.00022
In10 0.00007 0.00465 0.00001
In11 0.00051 0.00023 -0.00001
In12 -0.00043 -0.00006 0.00027
In13 0.00009 0.00028 0.00027
In14 0.00023 -0.00020 0.00003
In15 -0.00009 -0.00045 -0.00036
In16 -0.00023 0.00015 0.00001

Si15 moved by -0.00018 -0.00066 0.01498; energy -245367.854105
Si1 0.00027 -0.00020 0.00020
Si2 0.00084 -0.00647 -0.00318
Si3 -0.00031 -0.00045 -0.00306
Si4 0.00016 -0.00011 -0.00129
Si5 0.00015 -0.00034 -0.00068
Si6 -0.00646 0.00978 0.00898
Si7 -0.00007 -0.00551 0.00590
Si8 -0.00030 -0.00015 -0.00016
Si9 0.00027 -0.00017 -0.00021
Si10 -0.00008 0.00017 0.00064
Si11 -0.00018 0.00013 0.00088
Si12 0.00029 -0.00007 -0.00007
Si13 0.00008 0.00060 0.00000
Si14 0.00071 0.00584 -0.00326
Si15 -0.00495 0.00594 -0.16461
Si16 0.00000 0.00002 -0.00181
Si17 0.00020 0.00045 -0.00082
Si18 -0.00771 -0.01148 0.01017
Si19 -0.00017 0.00530 0.00545
Si20 -0.00008 0.00018 -0.00016
Si21 0.00002 0.00018 -0.00009
Si22 -0.00174 -0.00003 0.01230
Si23 0.00005 -0.00013 0.00087
Si24 0.00024 0.00009 -0.00027
Ni1 0.00013 -0.00016 0.00077
Ni2 -0.00083 0.00051 0.00071
Ni3 0.00050 -0.00010 -0.00008
Ni4 -0.00062 -0.00003 0.00023
Ni5 0.01047 0.01501 0.00851
Ni6 -0.00037 0.00009 -0.00021
Ni7 0.00053 -0.00027 0.00010
Ni8 -0.00019 0.00028 0.00025
Ni9 0.00017 -0.00002 0.00025
Ni10 -0.00067 0.00012 0.00078
Ni11 0.00018 0.00003 0.00043
Ni12 0.00017 0.00015 -0.00104
Ni13 0.00034 -0.00026 -0.00032
Ni14 -0.00528 0.00037 0.00430
Ni15 -0.00012 0.00019 -0.00032
Ni16 0.00013 0.00006 -0.00034
Ni17 0.01274 -0.01910 0.01058
Ni18 -0.00057 -0.00038 0.00004
Ni19 0.00047 -0.00010 0.00197
Ni20 -0.00026 0.00006 -0.00026
Ni21 -0.02554 0.00018 0.04810
Ni22 0.01671 -0.00015 0.03026
Ni23 -0.00018 0.00025 0.00059
Ni24 0.00041 -0.00042 -0.00109
In1 -0.00108 -0.00027 0.00232
In2 -0.00024 0.00036 -0.00013
In3 0.00023 -0.00035 0.00012
In4 -0.00039 -0.00021 -0.00002
In5 -0.00015 0.00016 0.00040
In6 0.00032 0.00083 -0.00002
In7 0.00001 -0.00010 -0.00075
In8 -0.00040 -0.00069 -0.00002
In9 0.00033 0.00011 -0.00027
In10 0.01172 0.00048 0.02777
In11 0.00058 0.00030 -0.00004
In12 -0.00040 -0.00009 0.00027
In13 0.00004 0.00028 0.00036
In14 0.00022 -0.00041 0.00009
In15 -0.00016 -0.00043 0.00007
In16 -0.00019 0.00019 -0.00010

Si15 moved by 0.00018 0.00066 -0.01498; energy -245367.854224
Si1 0.00028 0.00039 -0.00018
Si2 -0.00141 0.00624 0.00307
Si3 0.00056 0.00065 0.00329
Si4 -0.00044 -0.00009 0.00111
Si5 0.00025 0.00045 0.00053
Si6 0.00633 -0.01016 -0.00903
Si7 0.00069 0.00526 -0.00512
Si8 -0.00030 0.00026 -0.00057
Si9 -0.00005 -0.00004 0.00008
Si10 -0.00015 0.00005 -0.00052
Si11 -0.00054 0.00004 -0.00095
Si12 0.00041 -0.00009 0.00014
Si13 0.00012 0.00002 -0.00042
Si14 -0.00095 -0.00642 0.00361
Si15 0.00629 -0.00651 0.15991
Si16 -0.00010 0.00006 0.00176
Si17 0.00040 -0.00053 0.00064
Si18 0.00745 0.01197 -0.01028
Si19 0.00022 -0.00524 -0.00459
Si20 0.00005 -0.00010 -0.00068
Si21 -0.00011 0.00000 -0.00020
Si22 0.00183 -0.00015 -0.01174
Si23 -0.00043 -0.00001 -0.00055
Si24 0.00013 0.00006 -0.00006
Ni1 -0.00002 -0.00018 -0.00025
Ni2 0.00069 -0.00018 -0.00122
Ni3 -0.00010 -0.00012 0.00045
Ni4 0.00034 -0.00009 -0.00076
Ni5 -0.01024 -0.01480 -0.00827
Ni6 0.00007 -0.00046 0.00013
Ni7 -0.00013 -0.00018 -0.00055
Ni8 -0.00020 0.00018 0.00023
Ni9 -0.00057 0.00023 -0.00057
Ni10 0.00095 0.00000 -0.00027
Ni11 0.00010 0.00009 0.00049
Ni12 -0.00045 -0.00026 0.00011
Ni13 0.00007 -0.00027 0.00060
Ni14 0.00440 0.00017 -0.00416
Ni15 0.00000 0.00020 0.00070
Ni16 0.00016 0.00008 -0.00056
Ni17 -0.01240 0.01986 -0.01067
Ni18 -0.00001 0.00007 0.00015
Ni19 0.00009 -0.00008 -0.00179
Ni20 -0.00030 0.00012 0.00003
Ni21 0.02358 -0.00051 -0.04543
Ni22 -0.01538 0.00004 -0.02700
Ni23 -0.00013 0.00029 0.00036
Ni24 -0.00008 -0.00013 0.00012
In1 0.00107 0.00028 -0.00231
In2 -0.00036 0.00031 -0.00010
In3 0.00037 -0.00032 0.00011
In4 -0.00049 -0.00024 0.00006
In5 -0.00017 0.00032 0.00019
In6 0.00046 0.00052 -0.00002
In7 0.00030 -0.00038 0.00016
In8 -0.00038 -0.00066 0.00007
In9 0.00045 0.00012 -0.00031
In10 -0.01225 -0.00050 -0.02886
In11 0.00030 0.00015 0.00000
In12 -0.00038 -0.00013 0.00031
In13 0.00010 0.00024 0.00024
In14 0.00030 0.00011 0.00000
In15 0.00001 -0.00009 -0.00067
In16 -0.00032 0.00011 0.00001

Si17 moved by 0.01500 0.00000 -0.00009; energy -245367.854418
Si1 0.00143 0.00007 0.00027
Si2 -0.00048 -0.00003 -0.00066
Si3 0.00010 -0.00045 -0.00002
Si4 0.00694 -0.00962 -0.00701
Si5 -0.00032 0.00003 -0.00019
Si6 -0.00031 0.00005 0.00524
Si7 0.00028 -0.00003 0.00079
Si8 -0.00022 0.00008 -0.00076
Si9 0.00013 -0.00046 0.00014
Si10 -0.00009 0.00015 0.00031
Si11 -0.00036 0.00008 -0.00015
Si12 0.00018 -0.00010 -0.00006
Si13 0.00292 0.00035 0.00396
Si14 -0.00034 -0.00035 0.00047
Si15 0.00002 0.00056 -0.00001
Si16 0.00715 0.00997 -0.00732
Si17 -0.12510 -0.00091 -0.00566
Si18 0.00060 -0.00002 0.00037
Si19 0.00003 -0.00009 0.00039
Si20 -0.00020 0.00007 0.00003
Si21 0.00001 0.00042 0.00013
Si22 0.00013 -0.00013 0.00035
Si23 -0.00023 -0.00010 0.00037
Si24 0.00019 0.00006 -0.00007
Ni1 0.01129 0.01352 0.00741
Ni2 0.00000 0.00010 0.00073
Ni3 0.00040 -0.00036 0.00040
Ni4 0.00063 0.00006 -0.00069
Ni5 0.00606 0.00015 0.00012
Ni6 0.00051 -0.00018 0.00048
Ni7 0.00021 -0.00034 -0.00059
Ni8 -0.00026 0.00033 0.00026
Ni9 -0.00033 -0.00014 -0.00041
Ni10 0.00044 0.00004 0.00033
Ni11 0.00040 0.00008 0.00030
Ni12 -0.00012 -0.00007 -0.00030
Ni13 0.01140 -0.01377 0.00718
Ni14 -0.00011 0.00035 0.00078
Ni15 0.00022 0.00044 0.00033
Ni16 0.00095 -0.00002 -0.00093
Ni17 0.00049 0.00016 0.00176
Ni18 0.05771 -0.00012 -0.00735
Ni19 0.00027 -0.00003 -0.00019
Ni20 -0.00037 -0.00006 -0.00013
Ni21 -0.00004 0.00010 -0.00038
Ni22 0.00012 -0.00004 0.00047
Ni23 -0.00025 0.00029 0.00037
Ni24 0.00028 -0.00026 -0.00062
In1 0.00893 0.00294 -0.00020
In2 -0.00030 0.00033 -0.00006
In3 0.00034 -0.00028 0.00009
In4 -0.00039 -0.00017 0.00005
In5 -0.00025 0.00027 0.00026
In6 0.00042 0.00065 -0.00006
In7 0.00018 -0.00025 -0.00026
In8 -0.00035 -0.00067 0.00012
In9 0.00037 0.00015 -0.00032
In10 0.00878 -0.00279 0.00006
In11 0.00045 0.00016 -0.00008
In12 -0.00042 -0.00011 0.00026
In13 -0.00003 0.00022 0.00027
In14 0.00024 -0.00015 0.00002
In15 -0.00007 -0.00023 -0.00030
In16 -0.00027 0.00012 -0.00009

Si17 moved by -0.01500 0.00000 0.00009; energy -245367.854483
Si1 -0.00087 0.00012 -0.00025
Si2 -0.00004 -0.00015 0.00057
Si3 0.00016 0.00066 0.00022
Si4 -0.00724 0.00909 0.00654
Si5 0.00066 0.00004 0.00015
Si6 -0.00017 -0.00011 -0.00543
Si7 0.00033 -0.00008 -0.00006
Si8 -0.00039 0.00003 0.00004
Si9 0.00009 0.00024 -0.00026
Si10 -0.00013 0.00007 -0.00017
Si11 -0.00034 0.00008 0.00008
Si12 0.00052 -0.00007 0.00014
Si13 -0.00262 0.00027 -0.00442
Si14 0.00013 -0.00027 -0.00004
Si15 0.00009 -0.00064 0.00012
Si16 -0.00730 -0.00956 0.00694
Si17 0.12332 0.00088 0.00845
Si18 -0.00115 0.00005 -0.00027
Si19 -0.00001 0.00001 0.00043
Si20 0.00019 0.00002 -0.00083
Si21 -0.00011 -0.00024 -0.00040
Si22 -0.00003 -0.00005 -0.00006
Si23 -0.00013 -0.00005 -0.00004
Si24 0.00018 0.00008 -0.00023
Ni1 -0.01120 -0.01439 -0.00725
Ni2 -0.00013 0.00020 -0.00126
Ni3 0.00003 0.00006 -0.00010
Ni4 -0.00091 -0.00018 0.00012
Ni5 -0.00566 0.00021 -0.00011
Ni6 -0.00076 -0.00017 -0.00055
Ni7 0.00018 -0.00012 0.00010
Ni8 -0.00014 0.00012 0.00022
Ni9 -0.00009 0.00035 0.00006
Ni10 -0.00014 0.00008 0.00020
Ni11 -0.00012 0.00004 0.00061
Ni12 -0.00016 -0.00004 -0.00063
Ni13 -0.01104 0.01376 -0.00722
Ni14 -0.00030 0.00022 -0.00111
Ni15 -0.00032 0.00002 -0.00001
Ni16 -0.00065 0.00017 -0.00004
Ni17 0.00010 0.00016 -0.00199
Ni18 -0.05596 -0.00020 0.00623
Ni19 0.00029 -0.00015 0.00042
Ni20 -0.00020 0.00024 -0.00011
Ni21 0.00015 -0.00047 0.00002
Ni22 -0.00040 -0.00009 0.00045
Ni23 -0.00007 0.00024 0.00057
Ni24 0.00004 -0.00028 -0.00032
In1 -0.00895 -0.00313 0.00032
In2 -0.00030 0.00034 -0.00017
In3 0.00026 -0.00039 0.00014
In4 -0.00049 -0.00027 -0.00001
In5 -0.00006 0.00021 0.00032
In6 0.00036 0.00069 0.00002
In7 0.00013 -0.00023 -0.00033
In8 -0.00043 -0.00067 -0.00008
In9 0.00040 0.00007 -0.00026
In10 -0.00880 0.00297 0.00005
In11 0.00043 0.00029 0.00004
In12 -0.00036 -0.00011 0.00032
In13 0.00017 0.00030 0.00034
In14 0.00027 -0.00014 0.00008
In15 -0.00008 -0.00030 -0.00031
In16 -0.00025 0.00017 -0.00001

Si17 moved by -0.00003 0.01500 -0.00007; energy -245367.854452
Si1 0.00027 0.00627 -0.00003
Si2 -0.00029 0.00148 -0.00008
Si3 -0.00146 -0.00072 -0.00036
Si4 -0.00948 0.01361 0.01024
Si5 0.00019 0.01272 -0.00016
Si6 -0.00018 0.01196 -0.00018
Si7 0.00033 0.00044 0.00039
Si8 -0.00039 0.00069 -0.00032
Si9 0.00026 -0.00005 0.00017
Si10 -0.00015 0.00003 0.00017
Si11 -0.00041 0.00011 0.00000
Si12 0.00036 -0.00009 0.00005
Si13 0.00014 -0.00351 -0.00009
Si14 -0.00015 -0.00116 0.00024
Si15 0.00164 -0.00090 0.00054
Si16 0.01037 0.01495 -0.01139
Si17 0.00044 -0.12239 0.00244
Si18 -0.00032 -0.00175 0.00010
Si19 0.00005 -0.00030 0.00041
Si20 -0.00001 0.00005 -0.00035
Si21 -0.00014 0.00008 -0.00036
Si22 0.00006 -0.00013 0.00004
Si23 -0.00017 -0.00019 0.00012
Si24 0.00020 -0.00012 -0.00016
Ni1 0.01038 0.02740 0.00854
Ni2 -0.00160 0.00115 -0.00474
Ni3 0.00061 -0.00148 0.00033
Ni4 -0.00020 0.00077 0.00014
Ni5 0.00016 -0.00045 0.00003
Ni6 -0.00014 -0.00171 -0.00005
Ni7 0.00006 -0.00023 -0.00055
Ni8 -0.00004 0.00014 0.00025
Ni9 0.00012 -0.00006 -0.00036
Ni10 0.00026 0.00059 -0.00126
Ni11 0.00013 0.00023 0.00044
Ni12 -0.00013 -0.00003 -0.00043
Ni13 -0.01110 0.02894 -0.00916
Ni14 0.00139 0.00138 0.00430
Ni15 -0.00054 -0.00122 -0.00012
Ni16 0.00023 0.00093 -0.00092
Ni17 0.00030 0.00024 -0.00004
Ni18 -0.00052 0.00088 0.00011
Ni19 0.00042 -0.00006 0.00038
Ni20 -0.00041 0.00000 -0.00014
Ni21 -0.00023 -0.00033 -0.00001
Ni22 -0.00025 0.00052 0.00195
Ni23 -0.00017 0.00025 0.00050
Ni24 0.00015 -0.00009 -0.00049
In1 0.00302 0.00549 -0.00574
In2 -0.00030 0.00029 -0.00014
In3 0.00029 -0.00034 0.00010
In4 -0.00043 -0.00021 0.00003
In5 -0.00024 0.00032 0.00031
In6 0.00038 0.00066 0.00000
In7 0.00017 -0.00018 -0.00026
In8 -0.00036 -0.00074 0.00003
In9 0.00037 0.00014 -0.00027
In10 -0.00299 0.00559 0.00559
In11 0.00041 0.00019 0.00002
In12 -0.00039 -0.00009 0.00031
In13 0.00011 0.00031 0.00031
In14 0.00027 -0.00014 0.00002
In15 -0.00007 -0.00031 -0.00037
In16 -0.00027 0.00014 -0.00008

Si17 moved by 0.00003 -0.01500 0.00007; energy -245367.854478
Si1 0.00024 -0.00609 -0.00006
Si2 -0.00025 -0.00167 0.00006
Si3 0.00170 0.00090 0.00057
Si4 0.00984 -0.01446 -0.01106
Si5 0.00023 -0.01266 0.00003
Si6 -0.00021 -0.01203 0.00000
Si7 0.00027 -0.00055 0.00034
Si8 -0.00022 -0.00058 -0.00043
Si9 -0.00003 -0.00017 -0.00031
Si10 -0.00007 0.00019 -0.00003
Si11 -0.00029 0.00006 -0.00007
Si12 0.00034 -0.00008 0.00002
Si13 0.00008 0.00413 -0.00019
Si14 -0.00004 0.00053 0.00021
Si15 -0.00155 0.00085 -0.00041
Si16 -0.00984 -0.01421 0.01064
Si17 0.00176 0.12234 0.00109
Si18 -0.00024 0.00178 0.00009
Si19 -0.00003 0.00021 0.00042
Si20 -0.00002 0.00003 -0.00047
Si21 0.00005 0.00011 0.00006
Si22 0.00003 -0.00005 0.00026
Si23 -0.00020 0.00005 0.00020
Si24 0.00016 0.00026 -0.00016
Ni1 -0.01139 -0.02966 -0.00924
Ni2 0.00148 -0.00085 0.00424
Ni3 -0.00023 0.00125 0.00002
Ni4 -0.00011 -0.00087 -0.00060
Ni5 0.00019 0.00081 -0.00007
Ni6 -0.00018 0.00135 -0.00004
Ni7 0.00033 -0.00023 0.00007
Ni8 -0.00036 0.00033 0.00023
Ni9 -0.00053 0.00028 0.00000
Ni10 0.00004 -0.00046 0.00177
Ni11 0.00015 -0.00011 0.00049
Ni12 -0.00015 -0.00009 -0.00049
Ni13 0.01037 -0.02756 0.00827
Ni14 -0.00180 -0.00082 -0.00461
Ni15 0.00040 0.00163 0.00048
Ni16 0.00005 -0.00081 0.00006
Ni17 0.00029 0.00008 -0.00022
Ni18 -0.00036 -0.00120 0.00016
Ni19 0.00014 -0.00012 -0.00016
Ni20 -0.00016 0.00017 -0.00009
Ni21 0.00035 -0.00006 -0.00035
Ni22 -0.00005 -0.00066 -0.00105
Ni23 -0.00014 0.00028 0.00046
Ni24 0.00017 -0.00044 -0.00048
In1 -0.00317 -0.00555 0.00586
In2 -0.00030 0.00038 -0.00009
In3 0.00032 -0.00033 0.00013
In4 -0.00046 -0.00023 0.00000
In5 -0.00007 0.00016 0.00027
In6 0.00040 0.00069 -0.00004
In7 0.00014 -0.00030 -0.00032
In8 -0.00042 -0.00061 0.00001
In9 0.00041 0.00007 -0.00031
In10 0.00284 -0.00553 -0.00547
In11 0.00047 0.00025 -0.00005
In12 -0.00039 -0.00013 0.00027
In13 0.00003 0.00022 0.00030
In14 0.00024 -0.00016 0.00007
In15 -0.00008 -0.00022 -0.00023
In16 -0.00024 0.00015 -0.00001

Si17 moved by -0.00018 -0.00066 0.01498; energy -245367.854328
Si1 -0.00084 -0.00007 0.00406
Si2 0.00113 -0.00018 0.00111
Si3 -0.00041 -0.00072 -0.00052
Si4 -0.00591 0.00854 0.00875
Si5 0.00004 -0.00060 -0.00278
Si6 0.00591 -0.00026 0.06011
Si7 0.00011 -0.00010 0.00050
Si8 0.00014 0.00013 0.00006
Si9 0.00025 -0.00003 0.00026
Si10 -0.00013 0.00012 -0.00003
Si11 -0.00022 0.00005 0.00010
Si12 0.00022 -0.00014 -0.00047
Si13 0.00374 0.00046 0.01100
Si14 0.00085 -0.00023 -0.00063
Si15 -0.00063 0.00084 -0.00062
Si16 -0.00711 -0.01013 0.01010
Si17 -0.00629 0.00522 -0.13781
Si18 0.00004 0.00010 -0.00046
Si19 -0.00025 -0.00001 0.00039
Si20 0.00099 -0.00001 -0.00055
Si21 0.00015 -0.00004 0.00009
Si22 0.00006 -0.00012 0.00004
Si23 -0.00018 -0.00004 0.00022
Si24 0.00019 0.00014 -0.00015
Ni1 0.00787 0.01213 0.01217
Ni2 -0.00014 0.00147 0.00036
Ni3 0.00091 -0.00037 -0.00201
Ni4 -0.00027 0.00271 0.00401
Ni5 -0.00304 0.00025 0.00487
Ni6 -0.00037 -0.00020 0.00148
Ni7 0.00019 -0.00028 -0.00035
Ni8 -0.00075 0.00007 0.00078
Ni9 -0.00020 0.00066 0.00027
Ni10 -0.00003 0.00067 -0.00046
Ni11 0.00020 0.00007 0.00095
Ni12 -0.00009 -0.00001 -0.00031
Ni13 0.00886 -0.01498 0.01252
Ni14 -0.00047 -0.00101 0.00015
Ni15 0.00055 0.00066 -0.00175
Ni16 0.00000 -0.00280 0.00395
Ni17 0.00018 0.00011 -0.00134
Ni18 -0.00145 -0.00010 0.01436
Ni19 0.00029 -0.00007 -0.00001
Ni20 -0.00080 0.00030 0.00065
Ni21 0.00011 -0.00073 0.00018
Ni22 -0.00031 -0.00079 -0.00039
Ni23 -0.00029 0.00021 -0.00027
Ni24 0.00015 -0.00029 -0.00052
In1 -0.00158 -0.00508 -0.00080
In2 -0.00024 0.00031 -0.00008
In3 0.00035 -0.00039 0.00010
In4 -0.00037 -0.00027 -0.00004
In5 -0.00023 0.00017 0.00031
In6 0.00038 0.00063 -0.00008
In7 0.00017 -0.00022 -0.00037
In8 -0.00044 -0.00072 0.00016
In9 0.00037 0.00014 -0.00032
In10 -0.00120 0.00440 -0.00139
In11 0.00047 0.00030 0.00003
In12 -0.00045 -0.00004 0.00031
In13 0.00009 0.00040 0.00038
In14 0.00025 -0.00016 0.00005
In15 -0.00008 -0.00026 -0.00035
In16 -0.00042 0.00018 0.00003

Si17 moved by 0.00018 0.00066 -0.01498; energy -245367.854405
Si1 0.00131 0.00026 -0.00406
Si2 -0.00169 -0.00001 -0.00121
Si3 0.00066 0.00089 0.00080
Si4 0.00600 -0.00919 -0.00912
Si5 0.00029 0.00066 0.00270
Si6 -0.00571 0.00024 -0.05507
Si7 0.00050 -0.00001 0.00022
Si8 -0.00072 -0.00002 -0.00077
Si9 -0.00003 -0.00019 -0.00041
Si10 -0.00009 0.00010 0.00018
Si11 -0.00048 0.00011 -0.00017
Si12 0.00048 -0.00003 0.00055
Si13 -0.00385 0.00015 -0.01184
Si14 -0.00103 -0.00039 0.00106
Si15 0.00073 -0.00088 0.00082
Si16 0.00744 0.01078 -0.01047
Si17 0.00645 -0.00560 0.13354
Si18 -0.00058 -0.00007 0.00060
Si19 0.00028 -0.00008 0.00043
Si20 -0.00098 0.00009 -0.00033
Si21 -0.00025 0.00022 -0.00040
Si22 0.00004 -0.00006 0.00026
Si23 -0.00020 -0.00010 0.00009
Si24 0.00018 0.00000 -0.00017
Ni1 -0.00792 -0.01287 -0.01177
Ni2 0.00005 -0.00121 -0.00081
Ni3 -0.00049 0.00013 0.00231
Ni4 -0.00004 -0.00289 -0.00452
Ni5 0.00342 0.00011 -0.00486
Ni6 0.00007 -0.00016 -0.00149
Ni7 0.00020 -0.00018 -0.00013
Ni8 0.00037 0.00039 -0.00031
Ni9 -0.00021 -0.00046 -0.00061
Ni10 0.00034 -0.00057 0.00099
Ni11 0.00008 0.00004 -0.00003
Ni12 -0.00019 -0.00011 -0.00062
Ni13 -0.00875 0.01507 -0.01244
Ni14 0.00010 0.00161 -0.00040
Ni15 -0.00066 -0.00024 0.00204
Ni16 0.00028 0.00298 -0.00487
Ni17 0.00041 0.00021 0.00109
Ni18 0.00060 -0.00022 -0.01371
Ni19 0.00027 -0.00011 0.00025
Ni20 0.00024 -0.00012 -0.00089
Ni21 0.00001 0.00036 -0.00052
Ni22 0.00002 0.00066 0.00131
Ni23 -0.00003 0.00033 0.00125
Ni24 0.00017 -0.00024 -0.00043
In1 0.00156 0.00503 0.00075
In2 -0.00036 0.00036 -0.00015
In3 0.00025 -0.00027 0.00013
In4 -0.00052 -0.00017 0.00008
In5 -0.00008 0.00031 0.00027
In6 0.00039 0.00071 0.00004
In7 0.00014 -0.00026 -0.00021
In8 -0.00033 -0.00063 -0.00013
In9 0.00042 0.00008 -0.00025
In10 0.00119 -0.00439 0.00133
In11 0.00041 0.00015 -0.00006
In12 -0.00034 -0.00018 0.00027
In13 0.00006 0.00013 0.00023
In14 0.00025 -0.00013 0.00005
In15 -0.00006 -0.00027 -0.00026
In16 -0.00009 0.00012 -0.00013

Si19 moved by 0.01500 0.00000 -0.00009; energy -245367.854780
Si1 0.00047 0.00008 -0.00020
Si2 0.00601 0.00000 -0.00044
Si3 -0.00092 0.00128 -0.00028
Si4 -0.00010 -0.00010 -0.00008
Si5 0.00011 0.00002 -0.00028
Si6 -0.00005 -0.00006 0.00058
Si7 -0.00118 -0.00010 0.00029
Si8 -0.00037 0.00006 -0.00037
Si9 0.00007 -0.00008 0.00003
Si10 0.00509 -0.00007 0.00070
Si11 0.00044 0.00000 -0.00059
Si12 0.00048 -0.00008 -0.00004
Si13 0.00026 0.00033 -0.00030
Si14 0.01216 -0.00026 0.00636
Si15 -0.00107 -0.00120 -0.00022
Si16 -0.00002 -0.00003 -0.00012
Si17 0.00030 0.00002 -0.00033
Si18 -0.00047 0.00002 0.00106
Si19 -0.07923 -0.00060 -0.02698
Si20 -0.00010 0.00006 -0.00035
Si21 -0.00005 0.00007 -0.00005
Si22 0.00531 -0.00003 0.00060
Si23 0.00365 0.00032 0.00940
Si24 0.00020 0.00007 -0.00036
Ni1 -0.00003 -0.00017 0.00028
Ni2 -0.00069 -0.00007 -0.00016
Ni3 0.00016 -0.00015 0.00030
Ni4 -0.00011 -0.00004 -0.00015
Ni5 0.00036 0.00012 0.00006
Ni6 -0.00008 -0.00017 -0.00012
Ni7 0.00127 -0.00043 -0.00124
Ni8 -0.00010 0.00019 0.00030
Ni9 0.01298 -0.02079 0.00796
Ni10 0.01201 0.01369 -0.00426
Ni11 0.00010 0.00004 0.00040
Ni12 0.00066 0.00010 0.00050
Ni13 0.00017 -0.00024 0.00021
Ni14 -0.00080 0.00051 0.00011
Ni15 -0.00011 0.00020 0.00030
Ni16 0.00021 0.00010 -0.00032
Ni17 0.00052 0.00017 0.00186
Ni18 -0.00038 -0.00018 -0.00017
Ni19 0.00132 -0.00022 -0.00061
Ni20 -0.00021 0.00013 0.00001
Ni21 0.01301 0.02060 0.00849
Ni22 0.01126 -0.01296 -0.00419
Ni23 -0.00021 0.00029 0.00057
Ni24 -0.00200 -0.00012 0.00151
In1 0.00010 0.00004 -0.00005
In2 -0.00017 0.00035 -0.00002
In3 0.00010 -0.00023 0.00020
In4 -0.00050 -0.00028 -0.00004
In5 -0.00012 0.00020 0.00032
In6 -0.00019 0.00071 -0.00017
In7 0.00010 -0.00061 -0.00070
In8 -0.00035 -0.00070 0.00002
In9 0.00029 0.00025 0.00010
In10 0.00009 -0.00005 -0.00013
In11 0.00058 0.00006 0.00007
In12 -0.00033 -0.00021 0.00028
In13 0.00006 0.00029 0.00025
In14 0.00056 -0.00032 0.00075
In15 -0.00036 -0.00009 -0.00052
In16 -0.00015 0.00023 0.00001

Si19 moved by -0.01500 0.00000 0.00009; energy -245367.854797
Si1 0.00007 0.00010 0.00022
Si2 -0.00653 -0.00019 0.00043
Si3 0.00119 -0.00110 0.00050
Si4 -0.00016 -0.00010 -0.00010
Si5 0.00024 0.00004 0.00017
Si6 -0.00031 -0.00001 -0.00046
Si7 0.00180 0.00000 0.00043
Si8 -0.00023 0.00005 -0.00036
Si9 0.00015 -0.00014 -0.00016
Si10 -0.00531 0.00030 -0.00051
Si11 -0.00119 0.00016 0.00050
Si12 0.00022 -0.00009 0.00012
Si13 -0.00006 0.00029 -0.00013
Si14 -0.01284 -0.00037 -0.00681
Si15 0.00120 0.00114 0.00036
Si16 -0.00009 0.00011 0.00002
Si17 0.00026 -0.00005 0.00019
Si18 -0.00009 0.00001 -0.00092
Si19 0.07955 0.00044 0.02963
Si20 0.00007 0.00002 -0.00049
Si21 -0.00005 0.00011 -0.00024
Si22 -0.00521 -0.00016 -0.00024
Si23 -0.00401 -0.00047 -0.00889
Si24 0.00017 0.00008 0.00004
Ni1 0.00016 -0.00016 0.00028
Ni2 0.00055 0.00041 -0.00042
Ni3 0.00025 -0.00007 0.00007
Ni4 -0.00018 -0.00008 -0.00036
Ni5 -0.00005 0.00024 -0.00002
Ni6 -0.00023 -0.00019 0.00008
Ni7 -0.00089 -0.00001 0.00071
Ni8 -0.00030 0.00027 0.00018
Ni9 -0.01354 0.02171 -0.00865
Ni10 -0.01138 -0.01275 0.00443
Ni11 0.00018 0.00007 0.00052
Ni12 -0.00096 -0.00021 -0.00140
Ni13 0.00024 -0.00029 0.00015
Ni14 0.00038 0.00002 -0.00048
Ni15 -0.00001 0.00018 0.00008
Ni16 0.00008 0.00004 -0.00059
Ni17 0.00005 0.00015 -0.00204
Ni18 -0.00021 -0.00014 0.00039
Ni19 -0.00076 0.00005 0.00078
Ni20 -0.00036 0.00005 -0.00024
Ni21 -0.01303 -0.02167 -0.00919
Ni22 -0.01123 0.01202 0.00477
Ni23 -0.00010 0.00024 0.00039
Ni24 0.00220 -0.00041 -0.00234
In1 -0.00010 -0.00005 0.00006
In2 -0.00044 0.00032 -0.00021
In3 0.00051 -0.00044 0.00003
In4 -0.00038 -0.00016 0.00008
In5 -0.00019 0.00028 0.00026
In6 0.00098 0.00064 0.00013
In7 0.00020 0.00013 0.00010
In8 -0.00043 -0.00065 0.00002
In9 0.00049 -0.00003 -0.00068
In10 -0.00009 0.00006 0.00013
In11 0.00030 0.00039 -0.00011
In12 -0.00045 -0.00002 0.00030
In13 0.00008 0.00023 0.00035
In14 -0.00004 0.00002 -0.00066
In15 0.00021 -0.00043 -0.00010
In16 -0.00036 0.00007 -0.00010

Si19 moved by -0.00003 0.01500 -0.00007; energy -245367.853772
Si1 0.00029 0.00018 0.00002
Si2 -0.00011 0.01883 -0.00052
Si3 -0.00038 0.00050 -0.00543
Si4 -0.00015 -0.00005 -0.00027
Si5 0.00016 0.00055 -0.00002
Si6 -0.00019 0.00057 0.00000
Si7 0.00026 0.01854 0.00017
Si8 -0.00037 0.00018 -0.00034
Si9 0.00009 -0.00007 -0.00005
Si10 0.00049 0.00259 0.00596
Si11 -0.00031 0.00730 -0.00005
Si12 0.00039 -0.00007 0.00009
Si13 0.00011 0.00015 -0.00019
Si14 -0.00004 0.00063 0.00007
Si15 0.00062 0.00040 0.00531
Si16 -0.00002 0.00004 0.00008
Si17 0.00023 -0.00027 -0.00005
Si18 -0.00025 0.00002 0.00002
Si19 -0.00009 -0.21466 0.00583
Si20 0.00001 -0.00010 -0.00039
Si21 -0.00004 0.00005 -0.00010
Si22 -0.00068 0.00241 -0.00584
Si23 -0.00008 -0.00436 0.00016
Si24 0.00016 0.00001 -0.00018
Ni1 -0.00001 -0.00013 0.00007
Ni2 0.00042 0.00076 -0.00124
Ni3 0.00023 -0.00021 0.00010
Ni4 -0.00017 0.00002 -0.00029
Ni5 0.00017 -0.00001 0.00000
Ni6 -0.00014 -0.00025 -0.00005
Ni7 0.00222 0.01961 0.01625
Ni8 -0.00024 0.00020 0.00017
Ni9 -0.02362 0.03830 -0.01788
Ni10 0.01566 0.02440 -0.00990
Ni11 0.00010 0.00009 0.00049
Ni12 -0.00005 -0.00184 -0.00058
Ni13 0.00029 -0.00025 0.00024
Ni14 -0.00080 0.00079 0.00084
Ni15 -0.00003 0.00015 0.00023
Ni16 0.00016 0.00015 -0.00042
Ni17 0.00028 0.00011 0.00000
Ni18 -0.00031 0.00014 0.00016
Ni19 -0.00209 0.02226 -0.01836
Ni20 -0.00027 0.00006 -0.00011
Ni21 0.02149 0.03539 0.01638
Ni22 -0.01353 0.02122 0.00940
Ni23 -0.00013 0.00032 0.00032
Ni24 0.00038 0.00410 -0.00054
In1 -0.00032 0.00014 -0.00040
In2 -0.00032 0.00042 -0.00019
In3 0.00031 -0.00036 0.00023
In4 -0.00053 -0.00028 -0.00001
In5 -0.00014 0.00026 0.00027
In6 0.00015 0.00054 0.00000
In7 0.00028 0.00000 0.00181
In8 -0.00035 -0.00070 0.00002
In9 0.00045 0.00005 -0.00030
In10 0.00034 0.00012 0.00048
In11 0.00048 0.00030 0.00018
In12 -0.00046 -0.00003 0.00043
In13 0.00004 0.00025 0.00034
In14 0.00027 0.00018 0.00001
In15 -0.00008 0.00016 -0.00238
In16 -0.00026 0.00018 -0.00008

Si19 moved by 0.00003 -0.01500 0.00007; energy -245367.853775
Si1 0.00024 0.00001 0.00000
Si2 -0.00046 -0.01901 0.00032
Si3 0.00063 -0.00036 0.00556
Si4 -0.00010 -0.00015 0.00008
Si5 0.00019 -0.00049 -0.00010
Si6 -0.00016 -0.00063 0.00010
Si7 0.00035 -0.01865 0.00061
Si8 -0.00024 -0.00007 -0.00039
Si9 0.00013 -0.00015 -0.00008
Si10 -0.00073 -0.00242 -0.00574
Si11 -0.00032 -0.00713 0.00007
Si12 0.00031 -0.00009 -0.00003
Si13 0.00009 0.00048 -0.00023
Si14 -0.00013 -0.00126 0.00029
Si15 -0.00052 -0.00042 -0.00526
Si16 -0.00008 0.00003 -0.00019
Si17 0.00033 0.00024 -0.00010
Si18 -0.00030 0.00001 0.00013
Si19 0.00046 0.21466 -0.00392
Si20 -0.00003 0.00018 -0.00044
Si21 -0.00006 0.00013 -0.00019
Si22 0.00077 -0.00254 0.00621
Si23 -0.00029 0.00421 0.00011
Si24 0.00021 0.00014 -0.00015
Ni1 0.00015 -0.00021 0.00048
Ni2 -0.00058 -0.00041 0.00071
Ni3 0.00018 -0.00001 0.00025
Ni4 -0.00012 -0.00014 -0.00022
Ni5 0.00016 0.00038 0.00006
Ni6 -0.00017 -0.00011 0.00002
Ni7 -0.00165 -0.01868 -0.01543
Ni8 -0.00015 0.00026 0.00031
Ni9 0.02158 -0.03591 0.01629
Ni10 -0.01413 -0.02269 0.00966
Ni11 0.00018 0.00002 0.00043
Ni12 -0.00024 0.00172 -0.00034
Ni13 0.00013 -0.00028 0.00012
Ni14 0.00037 -0.00027 -0.00117
Ni15 -0.00008 0.00024 0.00014
Ni16 0.00014 -0.00002 -0.00049
Ni17 0.00032 0.00021 -0.00019
Ni18 -0.00029 -0.00045 0.00006
Ni19 0.00288 -0.02399 0.02008
Ni20 -0.00030 0.00012 -0.00012
Ni21 -0.02297 -0.03794 -0.01797
Ni22 0.01442 -0.02289 -0.00920
Ni23 -0.00018 0.00022 0.00064
Ni24 -0.00006 -0.00462 -0.00042
In1 0.00032 -0.00014 0.00038
In2 -0.00029 0.00024 -0.00004
In3 0.00030 -0.00031 0.00001
In4 -0.00035 -0.00016 0.00005
In5 -0.00018 0.00022 0.00031
In6 0.00064 0.00080 -0.00002
In7 0.00002 -0.00049 -0.00235
In8 -0.00042 -0.00064 0.00003
In9 0.00033 0.00016 -0.00029
In10 -0.00034 -0.00012 -0.00049
In11 0.00041 0.00014 -0.00022
In12 -0.00033 -0.00019 0.00015
In13 0.00011 0.00027 0.00026
In14 0.00023 -0.00046 0.00007
In15 -0.00008 -0.00069 0.00182
In16 -0.00025 0.00011 -0.00001

Si19 moved by -0.00018 -0.00066 0.01498; energy -245367.854699
Si1 0.00038 0.00007 -0.00020
Si2 -0.00023 -0.00100 0.00218
Si3 0.00037 -0.00305 0.00556
Si4 -0.00019 -0.00018 0.00017
Si5 0.00063 0.00004 0.00014
Si6 -0.00062 -0.00009 0.00040
Si7 0.00042 -0.00082 -0.00346
Si8 -0.00021 -0.00003 -0.00068
Si9 0.00002 -0.00015 -0.00024
Si10 0.00070 0.00379 -0.00433
Si11 0.00107 -0.00026 0.00408
Si12 0.00042 -0.00016 0.00020
Si13 0.00011 0.00031 -0.00041
Si14 0.00468 -0.00034 0.00412
Si15 0.00015 0.00312 0.00498
Si16 -0.00014 0.00012 0.00021
Si17 0.00027 -0.00001 -0.00009
Si18 0.00017 0.00008 -0.00005
Si19 -0.02796 0.01375 -0.09591
Si20 0.00006 0.00007 -0.00071
Si21 -0.00008 0.00010 -0.00028
Si22 0.00133 -0.00403 -0.00351
Si23 0.00879 0.00059 0.01992
Si24 0.00032 0.00022 -0.00010
Ni1 -0.00010 -0.00016 0.00061
Ni2 -0.00043 -0.00041 0.00065
Ni3 0.00016 -0.00007 0.00037
Ni4 -0.00017 -0.00007 -0.00022
Ni5 -0.00007 0.00021 -0.00027
Ni6 -0.00015 -0.00017 -0.00036
Ni7 0.00319 0.01114 0.01098
Ni8 -0.00021 0.00029 0.00017
Ni9 0.00704 -0.01377 0.00646
Ni10 -0.00386 -0.00770 0.00758
Ni11 0.00012 0.00003 0.00049
Ni12 0.00112 -0.00015 -0.00140
Ni13 0.00008 -0.00027 0.00057
Ni14 -0.00038 0.00081 0.00047
Ni15 -0.00017 0.00020 0.00053
Ni16 0.00007 0.00005 -0.00038
Ni17 0.00018 0.00016 0.00295
Ni18 -0.00037 -0.00011 0.00018
Ni19 0.00396 -0.01692 0.01504
Ni20 -0.00026 0.00009 -0.00013
Ni21 0.00526 0.01008 0.00505
Ni22 -0.00216 0.00511 0.00663
Ni23 -0.00022 0.00031 0.00059
Ni24 -0.00369 -0.00036 0.00454
In1 0.00010 -0.00028 0.00046
In2 -0.00025 0.00039 -0.00003
In3 0.00020 -0.00031 0.00002
In4 -0.00042 -0.00038 -0.00008
In5 0.00000 0.00023 0.00039
In6 0.00061 0.00094 0.00009
In7 0.00034 0.00025 0.00213
In8 -0.00053 -0.00077 0.00011
In9 0.00094 0.00009 0.00027
In10 0.00007 0.00024 0.00037
In11 0.00007 0.00047 -0.00010
In12 -0.00043 -0.00028 0.00014
In13 0.00010 0.00029 0.00034
In14 0.00033 -0.00071 0.00093
In15 -0.00020 -0.00080 0.00174
In16 -0.00030 0.00017 0.00016

Si19 moved by 0.00018 0.00066 -0.01498; energy -245367.854643
Si1 0.00015 0.00012 0.00022
Si2 -0.00034 0.00084 -0.00215
Si3 -0.00008 0.00332 -0.00540
Si4 -0.00007 -0.00001 -0.00036
Si5 -0.00027 0.00002 -0.00024
Si6 0.00029 0.00002 -0.00030
Si7 0.00023 0.00072 0.00414
Si8 -0.00039 0.00014 -0.00005
Si9 0.00020 -0.00007 0.00011
Si10 -0.00089 -0.00357 0.00435
Si11 -0.00175 0.00041 -0.00411
Si12 0.00029 -0.00001 -0.00013
Si13 0.00008 0.00031 -0.00001
Si14 -0.00519 -0.00029 -0.00394
Si15 0.00000 -0.00325 -0.00490
Si16 0.00003 -0.00006 -0.00031
Si17 0.00030 -0.00002 -0.00005
Si18 -0.00069 -0.00004 0.00018
Si19 0.02781 -0.01380 0.09365
Si20 -0.00008 0.00001 -0.00012
Si21 -0.00002 0.00008 -0.00001
Si22 -0.00119 0.00384 0.00368
Si23 -0.00859 -0.00071 -0.01871
Si24 0.00005 -0.00007 -0.00022
Ni1 0.00024 -0.00017 -0.00005
Ni2 0.00028 0.00079 -0.00125
Ni3 0.00025 -0.00016 -0.00001
Ni4 -0.00011 -0.00006 -0.00029
Ni5 0.00039 0.00014 0.00032
Ni6 -0.00016 -0.00019 0.00033
Ni7 -0.00270 -0.01087 -0.01101
Ni8 -0.00019 0.00017 0.00032
Ni9 -0.00767 0.01428 -0.00673
Ni10 0.00434 0.00809 -0.00710
Ni11 0.00017 0.00009 0.00043
Ni12 -0.00140 0.00003 0.00049
Ni13 0.00035 -0.00027 -0.00020
Ni14 -0.00004 -0.00031 -0.00087
Ni15 0.00005 0.00019 -0.00016
Ni16 0.00023 0.00009 -0.00053
Ni17 0.00046 0.00016 -0.00310
Ni18 -0.00022 -0.00020 0.00004
Ni19 -0.00322 0.01559 -0.01410
Ni20 -0.00031 0.00009 -0.00011
Ni21 -0.00523 -0.01054 -0.00528
Ni22 0.00196 -0.00537 -0.00572
Ni23 -0.00009 0.00022 0.00037
Ni24 0.00341 -0.00017 -0.00432
In1 -0.00011 0.00030 -0.00046
In2 -0.00035 0.00028 -0.00020
In3 0.00040 -0.00036 0.00021
In4 -0.00046 -0.00007 0.00011
In5 -0.00030 0.00025 0.00019
In6 0.00017 0.00041 -0.00012
In7 -0.00002 -0.00069 -0.00265
In8 -0.00025 -0.00058 -0.00007
In9 -0.00015 0.00013 -0.00084
In10 -0.00008 -0.00026 -0.00037
In11 0.00081 -0.00003 0.00007
In12 -0.00035 0.00007 0.00043
In13 0.00005 0.00023 0.00026
In14 0.00017 0.00041 -0.00084
In15 0.00005 0.00024 -0.00228
In16 -0.00021 0.00013 -0.00025

Si21 moved by 0.01500 0.00000 -0.00009; energy -245367.854148
Si1 -0.00057 0.00020 0.00014
Si2 -0.00019 -0.00012 -0.00006
Si3 0.00009 0.00013 0.00025
Si4 -0.00038 -0.00013 -0.00002
Si5 0.00022 0.00013 0.00005
Si6 -0.00014 -0.00003 0.00003
Si7 0.00024 -0.00009 0.00033
Si8 0.00505 0.00079 0.00100
Si9 -0.00068 -0.00004 -0.00079
Si10 -0.00011 0.00016 0.00007
Si11 -0.00046 0.00005 -0.00006
Si12 0.01038 0.01230 -0.01026
Si13 -0.00081 0.00027 -0.00017
Si14 -0.00007 -0.00030 0.00020
Si15 0.00009 -0.00006 0.00011
Si16 0.00467 0.00002 -0.00184
Si17 0.00034 -0.00011 0.00013
Si18 -0.00020 0.00003 0.00009
Si19 0.00001 -0.00003 0.00039
Si20 0.00524 -0.00070 0.00093
Si21 -0.16770 0.00181 0.00064
Si22 0.00010 -0.00012 0.00016
Si23 -0.00028 -0.00007 0.00012
Si24 0.01089 -0.01356 -0.01068
Ni1 0.00013 -0.00016 0.00067
Ni2 -0.00002 0.00019 -0.00022
Ni3 0.00055 -0.00010 0.00125
Ni4 0.00044 -0.00013 -0.00088
Ni5 0.00013 0.00016 -0.00016
Ni6 -0.00009 0.00010 0.00009
Ni7 0.00017 -0.00026 -0.00012
Ni8 -0.00056 0.00020 0.00038
Ni9 -0.00034 0.00007 -0.00021
Ni10 0.00023 0.00005 0.00024
Ni11 0.01369 -0.01865 0.01332
Ni12 -0.00012 0.00000 -0.00042
Ni13 0.00101 -0.00023 0.00013
Ni14 -0.00021 0.00029 -0.00021
Ni15 0.00947 0.00024 -0.02130
Ni16 0.01137 0.00023 0.01190
Ni17 0.00028 0.00016 -0.00020
Ni18 -0.00021 -0.00042 0.00023
Ni19 0.00027 -0.00009 0.00011
Ni20 0.07945 0.00001 -0.00024
Ni21 0.00009 -0.00017 -0.00016
Ni22 -0.00014 -0.00006 0.00050
Ni23 0.01274 0.01821 0.01235
Ni24 0.00021 -0.00028 -0.00056
In1 -0.00007 0.00001 0.00002
In2 -0.00020 0.00028 -0.00014
In3 0.00021 -0.00034 0.00030
In4 -0.00053 -0.00035 0.00009
In5 0.00200 0.00038 0.00115
In6 0.00048 0.00072 0.00007
In7 0.00010 -0.00020 -0.00024
In8 0.00021 -0.00119 0.00032
In9 0.00017 0.00013 -0.00008
In10 0.00002 -0.00004 -0.00008
In11 0.00046 0.00031 0.00013
In12 -0.00054 -0.00010 0.00033
In13 0.00292 0.00037 0.00100
In14 0.00026 -0.00016 0.00005
In15 -0.00009 -0.00031 -0.00028
In16 0.00036 0.00062 0.00011

Si21 moved by -0.01500 0.00000 0.00009; energy -245367.854121
Si1 0.00111 -0.00004 -0.00017
Si2 -0.00035 -0.00007 0.00004
Si3 0.00016 0.00006 -0.00007
Si4 0.00012 -0.00007 -0.00018
Si5 0.00013 -0.00007 -0.00016
Si6 -0.00021 -0.00003 0.00008
Si7 0.00037 -0.00001 0.00041
Si8 -0.00568 -0.00054 -0.00168
Si9 0.00093 -0.00017 0.00068
Si10 -0.00011 0.00005 0.00007
Si11 -0.00024 0.00012 -0.00001
Si12 -0.00957 -0.01190 0.01005
Si13 0.00101 0.00038 -0.00031
Si14 -0.00012 -0.00032 0.00022
Si15 0.00002 -0.00001 -0.00001
Si16 -0.00475 0.00006 0.00176
Si17 0.00022 0.00008 -0.00026
Si18 -0.00036 0.00000 0.00006
Si19 0.00002 -0.00005 0.00044
Si20 -0.00529 0.00065 -0.00171
Si21 0.16523 -0.00161 -0.00044
Si22 0.00000 -0.00006 0.00014
Si23 -0.00009 -0.00008 0.00020
Si24 -0.01041 0.01308 0.01009
Ni1 0.00001 -0.00018 -0.00011
Ni2 -0.00012 0.00014 -0.00034
Ni3 -0.00012 -0.00012 -0.00085
Ni4 -0.00073 0.00001 0.00037
Ni5 0.00018 0.00020 0.00020
Ni6 -0.00021 -0.00045 -0.00012
Ni7 0.00023 -0.00020 -0.00037
Ni8 0.00019 0.00027 0.00009
Ni9 -0.00007 0.00015 -0.00015
Ni10 0.00006 0.00007 0.00027
Ni11 -0.01347 0.01928 -0.01275
Ni12 -0.00016 -0.00012 -0.00050
Ni13 -0.00059 -0.00030 0.00020
Ni14 -0.00021 0.00025 -0.00014
Ni15 -0.00961 0.00014 0.02237
Ni16 -0.01081 -0.00009 -0.01210
Ni17 0.00031 0.00016 -0.00002
Ni18 -0.00039 0.00010 -0.00001
Ni19 0.00030 -0.00008 0.00011
Ni20 -0.07804 0.00016 -0.00062
Ni21 0.00003 -0.00022 -0.00022
Ni22 -0.00016 -0.00008 0.00041
Ni23 -0.01311 -0.01815 -0.01171
Ni24 0.00011 -0.00026 -0.00040
In1 0.00007 -0.00001 -0.00003
In2 -0.00040 0.00039 -0.00009
In3 0.00039 -0.00033 -0.00009
In4 -0.00034 -0.00009 -0.00006
In5 -0.00232 0.00010 -0.00055
In6 0.00030 0.00063 -0.00011
In7 0.00021 -0.00029 -0.00034
In8 -0.00098 -0.00016 -0.00027
In9 0.00061 0.00009 -0.00050
In10 -0.00003 0.00004 0.00007
In11 0.00042 0.00013 -0.00017
In12 -0.00025 -0.00012 0.00025
In13 -0.00275 0.00015 -0.00050
In14 0.00025 -0.00013 0.00004
In15 -0.00006 -0.00021 -0.00032
In16 -0.00085 -0.00032 -0.00019

Si21 moved by -0.00003 0.01500 -0.00007; energy -245367.854376
Si1 0.00009 0.00074 0.00319
Si2 -0.00033 -0.00006 -0.00007
Si3 0.00013 0.00003 0.00011
Si4 -0.00012 0.00045 -0.00008
Si5 -0.00017 0.00009 0.00008
Si6 -0.00010 -0.00008 0.00010
Si7 0.00036 -0.00002 0.00037
Si8 0.00001 0.00250 0.00337
Si9 0.00003 0.01366 0.00012
Si10 -0.00011 0.00008 0.00011
Si11 -0.00035 0.00005 0.00014
Si12 0.01297 0.01815 -0.01325
Si13 -0.00008 0.00096 -0.00326
Si14 -0.00010 -0.00035 0.00022
Si15 0.00003 0.00000 0.00015
Si16 0.00000 -0.00027 -0.00010
Si17 0.00061 -0.00003 -0.00020
Si18 -0.00032 -0.00003 0.00004
Si19 -0.00001 -0.00008 0.00042
Si20 -0.00002 0.00253 -0.00423
Si21 0.00260 -0.13597 0.00325
Si22 0.00002 -0.00011 0.00012
Si23 -0.00019 0.00007 0.00020
Si24 -0.01202 0.01862 0.01260
Ni1 0.00013 0.00070 0.00021
Ni2 -0.00007 0.00013 -0.00025
Ni3 0.00017 -0.00012 0.00030
Ni4 -0.00011 -0.00057 -0.00040
Ni5 0.00014 0.00013 -0.00011
Ni6 -0.00010 -0.00027 -0.00030
Ni7 0.00015 -0.00025 -0.00037
Ni8 -0.00022 -0.00546 0.00011
Ni9 -0.00017 0.00018 -0.00014
Ni10 0.00017 0.00005 0.00025
Ni11 -0.01600 0.03772 -0.01738
Ni12 -0.00010 -0.00011 -0.00061
Ni13 0.00024 0.00055 0.00005
Ni14 -0.00022 0.00024 -0.00018
Ni15 -0.00001 0.00187 0.00012
Ni16 -0.00006 0.00729 -0.00076
Ni17 0.00034 0.00012 -0.00008
Ni18 -0.00039 -0.00026 0.00049
Ni19 0.00025 -0.00013 0.00022
Ni20 -0.00059 0.00023 0.00004
Ni21 0.00004 -0.00017 -0.00015
Ni22 -0.00013 -0.00012 0.00036
Ni23 0.01341 0.03452 0.01530
Ni24 0.00016 -0.00024 -0.00052
In1 -0.00002 -0.00020 0.00002
In2 -0.00032 0.00028 -0.00018
In3 0.00025 -0.00060 0.00022
In4 -0.00054 0.00011 -0.00004
In5 0.00006 0.00536 0.00034
In6 0.00034 0.00066 -0.00012
In7 0.00009 -0.00022 -0.00032
In8 -0.00089 -0.00038 -0.00045
In9 0.00037 0.00023 -0.00029
In10 0.00000 0.00001 -0.00001
In11 0.00056 0.00030 0.00011
In12 -0.00025 -0.00048 0.00037
In13 0.00028 -0.00154 0.00031
In14 0.00021 -0.00019 0.00015
In15 -0.00012 -0.00032 -0.00021
In16 0.00000 0.00004 0.00048

Si21 moved by 0.00003 -0.01500 0.00007; energy -245367.854348
Si1 0.00045 -0.00057 -0.00315
Si2 -0.00020 -0.00013 0.00004
Si3 0.00012 0.00017 0.00008
Si4 -0.00014 -0.00065 -0.00011
Si5 0.00052 -0.00002 -0.00019
Si6 -0.00025 0.00002 0.00001
Si7 0.00024 -0.00009 0.00036
Si8 -0.00068 -0.00239 -0.00411
Si9 0.00022 -0.01389 -0.00016
Si10 -0.00011 0.00014 0.00002
Si11 -0.00036 0.00012 -0.00021
Si12 -0.01141 -0.01746 0.01258
Si13 0.00027 -0.00032 0.00286
Si14 -0.00010 -0.00027 0.00021
Si15 0.00008 -0.00007 -0.00004
Si16 -0.00007 0.00034 -0.00010
Si17 -0.00005 0.00000 0.00006
Si18 -0.00024 0.00005 0.00010
Si19 0.00004 0.00000 0.00040
Si20 -0.00008 -0.00244 0.00340
Si21 -0.00138 0.13622 0.00146
Si22 0.00008 -0.00007 0.00017
Si23 -0.00018 -0.00022 0.00013
Si24 0.01331 -0.01941 -0.01365
Ni1 0.00001 -0.00104 0.00035
Ni2 -0.00007 0.00021 -0.00030
Ni3 0.00024 -0.00010 0.00014
Ni4 -0.00018 0.00045 -0.00013
Ni5 0.00017 0.00023 0.00014
Ni6 -0.00022 -0.00009 0.00027
Ni7 0.00024 -0.00022 -0.00011
Ni8 -0.00022 0.00593 0.00035
Ni9 -0.00024 0.00004 -0.00022
Ni10 0.00012 0.00007 0.00027
Ni11 0.01496 -0.03525 0.01681
Ni12 -0.00018 -0.00001 -0.00031
Ni13 0.00017 -0.00108 0.00024
Ni14 -0.00020 0.00030 -0.00017
Ni15 -0.00004 -0.00149 -0.00014
Ni16 0.00027 -0.00715 -0.00031
Ni17 0.00026 0.00020 -0.00015
Ni18 -0.00021 -0.00006 -0.00027
Ni19 0.00032 -0.00005 0.00002
Ni20 -0.00031 -0.00004 -0.00033
Ni21 0.00007 -0.00022 -0.00023
Ni22 -0.00016 -0.00002 0.00055
Ni23 -0.01498 -0.03634 -0.01579
Ni24 0.00016 -0.00029 -0.00043
In1 0.00002 0.00020 -0.00002
In2 -0.00029 0.00038 -0.00005
In3 0.00036 -0.00007 0.00000
In4 -0.00034 -0.00055 0.00006
In5 -0.00044 -0.00489 0.00021
In6 0.00044 0.00069 0.00008
In7 0.00022 -0.00026 -0.00026
In8 0.00011 -0.00097 0.00048
In9 0.00040 -0.00001 -0.00029
In10 0.00000 -0.00001 0.00002
In11 0.00033 0.00015 -0.00015
In12 -0.00054 0.00026 0.00020
In13 -0.00010 0.00206 0.00034
In14 0.00030 -0.00011 -0.00006
In15 -0.00003 -0.00020 -0.00039
In16 -0.00051 0.00027 -0.00057

Si21 moved by -0.00018 -0.00066 0.01498; energy -245367.854337
Si1 0.00019 0.00625 0.00584
Si2 -0.00028 -0.00011 0.00001
Si3 0.00019 0.00009 -0.00002
Si4 -0.00015 -0.00014 0.00046
Si5 0.00044 0.00024 0.00022
Si6 0.00006 0.00007 -0.00004
Si7 0.00039 -0.00008 0.00025
Si8 0.00010 0.00597 -0.00452
Si9 -0.00078 -0.00109 -0.00422
Si10 -0.00016 0.00013 -0.00003
Si11 -0.00020 0.00011 0.00001
Si12 -0.00759 -0.01347 0.00974
Si13 0.00012 -0.00582 0.00593
Si14 -0.00008 -0.00029 0.00019
Si15 0.00001 -0.00002 0.00010
Si16 -0.00190 0.00014 0.01211
Si17 0.00053 -0.00022 0.00017
Si18 -0.00008 -0.00009 -0.00004
Si19 0.00010 0.00000 0.00028
Si20 0.00030 -0.00610 -0.00415
Si21 0.00187 0.00603 -0.14236
Si22 0.00006 -0.00011 0.00018
Si23 -0.00011 -0.00012 0.00004
Si24 -0.00665 0.01171 0.00699
Ni1 0.00072 -0.00020 0.00092
Ni2 -0.00013 0.00018 -0.00020
Ni3 0.00091 -0.00004 0.00044
Ni4 -0.00099 -0.00006 -0.00011
Ni5 0.00012 0.00009 0.00001
Ni6 0.00045 -0.00048 -0.00064
Ni7 0.00020 -0.00022 -0.00030
Ni8 -0.00157 0.00075 0.00186
Ni9 -0.00018 0.00012 -0.00027
Ni10 0.00002 0.00007 0.00047
Ni11 0.01173 -0.01785 0.01469
Ni12 -0.00020 -0.00002 -0.00044
Ni13 0.00006 -0.00030 0.00088
Ni14 -0.00022 0.00027 -0.00019
Ni15 -0.01842 0.00020 0.04274
Ni16 0.01162 -0.00018 0.02145
Ni17 0.00030 0.00027 -0.00015
Ni18 0.00026 0.00018 -0.00052
Ni19 0.00025 -0.00011 0.00000
Ni20 -0.00019 0.00043 0.00434
Ni21 0.00003 -0.00021 -0.00014
Ni22 -0.00025 -0.00009 0.00052
Ni23 0.00943 0.01421 0.01311
Ni24 0.00010 -0.00022 -0.00047
In1 -0.00034 0.00001 -0.00034
In2 -0.00039 0.00022 -0.00006
In3 0.00054 -0.00058 0.00098
In4 -0.00058 -0.00022 0.00057
In5 -0.00010 -0.00005 0.00280
In6 0.00035 0.00063 -0.00004
In7 0.00021 -0.00021 -0.00018
In8 -0.00109 -0.00173 0.00224
In9 0.00043 0.00009 -0.00027
In10 -0.00020 0.00001 0.00032
In11 0.00049 0.00027 -0.00004
In12 -0.00035 -0.00021 0.00039
In13 0.00093 0.00066 0.00648
In14 0.00025 -0.00017 -0.00005
In15 -0.00012 -0.00024 -0.00027
In16 -0.00045 0.00164 0.00230

Si21 moved by 0.00018 0.00066 -0.01498; energy -245367.854330
Si1 0.00035 -0.00594 -0.00579
Si2 -0.00026 -0.00008 -0.00004
Si3 0.00007 0.00011 0.00020
Si4 -0.00012 -0.00006 -0.00066
Si5 -0.00009 -0.00018 -0.00033
Si6 -0.00041 -0.00013 0.00015
Si7 0.00021 -0.00003 0.00049
Si8 -0.00075 -0.00584 0.00374
Si9 0.00102 0.00089 0.00414
Si10 -0.00006 0.00008 0.00017
Si11 -0.00050 0.00005 -0.00009
Si12 0.00865 0.01382 -0.00974
Si13 0.00009 0.00632 -0.00632
Si14 -0.00012 -0.00033 0.00024
Si15 0.00010 -0.00005 0.00000
Si16 0.00177 -0.00007 -0.01194
Si17 0.00003 0.00019 -0.00031
Si18 -0.00048 0.00012 0.00018
Si19 -0.00008 -0.00009 0.00055
Si20 -0.00037 0.00617 0.00326
Si21 -0.00134 -0.00636 0.13701
Si22 0.00004 -0.00006 0.00012
Si23 -0.00026 -0.00003 0.00028
Si24 0.00726 -0.01190 -0.00725
Ni1 -0.00057 -0.00013 -0.00033
Ni2 0.00000 0.00016 -0.00035
Ni3 -0.00050 -0.00018 -0.00003
Ni4 0.00072 -0.00006 -0.00042
Ni5 0.00019 0.00026 0.00003
Ni6 -0.00076 0.00012 0.00059
Ni7 0.00020 -0.00024 -0.00018
Ni8 0.00122 -0.00030 -0.00138
Ni9 -0.00024 0.00010 -0.00010
Ni10 0.00027 0.00005 0.00005
Ni11 -0.01180 0.01858 -0.01392
Ni12 -0.00009 -0.00010 -0.00048
Ni13 0.00035 -0.00023 -0.00054
Ni14 -0.00020 0.00026 -0.00015
Ni15 0.01652 0.00023 -0.03929
Ni16 -0.01000 0.00032 -0.02054
Ni17 0.00030 0.00005 -0.00006
Ni18 -0.00085 -0.00049 0.00074
Ni19 0.00032 -0.00006 0.00022
Ni20 -0.00057 -0.00023 -0.00425
Ni21 0.00009 -0.00017 -0.00024
Ni22 -0.00005 -0.00005 0.00039
Ni23 -0.00993 -0.01401 -0.01219
Ni24 0.00022 -0.00031 -0.00048
In1 0.00034 0.00000 0.00033
In2 -0.00021 0.00045 -0.00017
In3 0.00008 -0.00009 -0.00077
In4 -0.00029 -0.00023 -0.00056
In5 -0.00026 0.00053 -0.00222
In6 0.00043 0.00071 0.00000
In7 0.00010 -0.00027 -0.00040
In8 0.00033 0.00044 -0.00227
In9 0.00036 0.00014 -0.00032
In10 0.00018 -0.00002 -0.00033
In11 0.00039 0.00016 0.00000
In12 -0.00044 -0.00002 0.00019
In13 -0.00082 -0.00015 -0.00598
In14 0.00026 -0.00013 0.00014
In15 -0.00002 -0.00028 -0.00033
In16 -0.00003 -0.00139 -0.00247

Si23 moved by 0.01500 0.00000 -0.00009; energy -245367.854119
Si1 0.00012 0.00009 0.00004
Si2 -0.00025 -0.00011 -0.00063
Si3 0.00033 0.00048 0.00041
Si4 -0.00005 -0.00005 -0.00013
Si5 0.00018 0.00002 -0.00003
Si6 -0.00037 -0.00003 -0.00006
Si7 0.00121 -0.00022 0.00212
Si8 -0.00017 0.00009 -0.00018
Si9 0.00008 -0.00014 0.00003
Si10 0.01112 0.01385 -0.00857
Si11 0.00015 0.00014 -0.00057
Si12 0.00042 -0.00012 0.00015
Si13 -0.00008 0.00032 -0.00008
Si14 -0.00044 -0.00028 0.00053
Si15 0.00021 -0.00041 0.00028
Si16 0.00000 -0.00001 0.00001
Si17 0.00023 0.00000 -0.00006
Si18 -0.00028 0.00004 0.00008
Si19 0.00388 0.00011 0.00890
Si20 0.00001 0.00002 -0.00028
Si21 -0.00014 0.00009 -0.00007
Si22 0.01075 -0.01314 -0.00747
Si23 -0.16621 0.00110 -0.01161
Si24 0.00037 0.00007 -0.00014
Ni1 0.00010 -0.00019 0.00023
Ni2 -0.00025 -0.00004 -0.00041
Ni3 0.00028 -0.00013 0.00017
Ni4 -0.00012 -0.00008 -0.00039
Ni5 0.00033 0.00022 -0.00038
Ni6 -0.00014 -0.00019 0.00000
Ni7 0.01503 -0.02126 0.01186
Ni8 -0.00029 0.00021 -0.00001
Ni9 0.00096 0.00014 0.00050
Ni10 0.00102 -0.00013 -0.00018
Ni11 0.00009 0.00003 0.00036
Ni12 0.00010 -0.00007 -0.00010
Ni13 0.00025 -0.00024 0.00008
Ni14 -0.00027 0.00049 -0.00031
Ni15 -0.00010 0.00021 0.00014
Ni16 0.00020 0.00005 -0.00065
Ni17 0.00028 0.00019 0.00010
Ni18 -0.00032 -0.00016 0.00020
Ni19 0.01411 0.01833 0.01092
Ni20 -0.00041 0.00017 -0.00024
Ni21 0.00100 -0.00019 0.00077
Ni22 0.00066 0.00018 0.00020
Ni23 -0.00017 0.00020 0.00057
Ni24 0.09053 -0.00024 -0.00711
In1 -0.00008 0.00013 -0.00006
In2 -0.00064 -0.00030 -0.00037
In3 0.00054 -0.00062 0.00015
In4 -0.00039 -0.00005 -0.00033
In5 -0.00011 0.00036 0.00021
In6 -0.00065 0.00119 0.00060
In7 0.00656 -0.00421 -0.00587
In8 -0.00057 -0.00082 -0.00026
In9 0.00055 -0.00022 -0.00068
In10 -0.00010 -0.00013 -0.00010
In11 0.00089 0.00063 -0.00021
In12 -0.00042 0.00024 0.00021
In13 0.00007 0.00019 0.00025
In14 0.00451 -0.00212 0.01491
In15 0.00624 0.00625 -0.00747
In16 -0.00036 0.00008 0.00005

Si23 moved by -0.01500 0.00000 0.00009; energy -245367.854179
Si1 0.00041 0.00010 -0.00002
Si2 -0.00028 -0.00008 0.00063
Si3 -0.00007 -0.00029 -0.00021
Si4 -0.00021 -0.00015 -0.00006
Si5 0.00017 0.00004 -0.00008
Si6 0.00002 -0.00003 0.00017
Si7 -0.00061 0.00012 -0.00140
Si8 -0.00043 0.00002 -0.00055
Si9 0.00014 -0.00008 -0.00016
Si10 -0.01128 -0.01304 0.00833
Si11 -0.00084 0.00003 0.00052
Si12 0.00028 -0.00004 -0.00008
Si13 0.00028 0.00030 -0.00035
Si14 0.00027 -0.00035 -0.00009
Si15 -0.00009 0.00035 -0.00017
Si16 -0.00011 0.00008 -0.00011
Si17 0.00033 -0.00003 -0.00008
Si18 -0.00028 -0.00001 0.00006
Si19 -0.00377 -0.00019 -0.00836
Si20 -0.00003 0.00007 -0.00055
Si21 0.00004 0.00010 -0.00022
Si22 -0.01058 0.01238 0.00741
Si23 0.16275 -0.00121 0.01326
Si24 0.00000 0.00008 -0.00018
Ni1 0.00004 -0.00015 0.00033
Ni2 0.00011 0.00038 -0.00013
Ni3 0.00013 -0.00009 0.00019
Ni4 -0.00017 -0.00005 -0.00012
Ni5 -0.00002 0.00014 0.00041
Ni6 -0.00017 -0.00017 -0.00004
Ni7 -0.01468 0.02136 -0.01266
Ni8 -0.00011 0.00025 0.00050
Ni9 -0.00138 0.00012 -0.00091
Ni10 -0.00072 0.00023 0.00071
Ni11 0.00019 0.00008 0.00056
Ni12 -0.00034 -0.00006 -0.00086
Ni13 0.00017 -0.00029 0.00028
Ni14 -0.00015 0.00004 -0.00004
Ni15 -0.00002 0.00018 0.00024
Ni16 0.00010 0.00008 -0.00026
Ni17 0.00031 0.00013 -0.00033
Ni18 -0.00027 -0.00015 0.00002
Ni19 -0.01363 -0.01903 -0.01099
Ni20 -0.00016 0.00001 0.00001
Ni21 -0.00089 -0.00024 -0.00120
Ni22 -0.00096 -0.00029 0.00073
Ni23 -0.00015 0.00033 0.00038
Ni24 -0.08713 -0.00034 0.00581
In1 0.00008 -0.00013 0.00006
In2 0.00003 0.00097 0.00014
In3 0.00007 -0.00005 0.00008
In4 -0.00050 -0.00040 0.00036
In5 -0.00020 0.00012 0.00038
In6 0.00147 0.00015 -0.00065
In7 -0.00631 0.00397 0.00548
In8 -0.00021 -0.00052 0.00030
In9 0.00024 0.00045 0.00010
In10 0.00009 0.00014 0.00010
In11 -0.00001 -0.00019 0.00018
In12 -0.00036 -0.00047 0.00038
In13 0.00007 0.00033 0.00036
In14 -0.00415 0.00179 -0.01456
In15 -0.00636 -0.00702 0.00708
In16 -0.00015 0.00022 -0.00015

Si23 moved by -0.00003 0.01500 -0.00007; energy -245367.854248
Si1 0.00026 0.00016 -0.00003
Si2 -0.00037 0.00078 0.00001
Si3 0.00003 0.00001 0.00025
Si4 -0.00014 -0.00011 -0.00011
Si5 0.00012 0.00010 -0.00007
Si6 -0.00016 -0.00001 0.00005
Si7 0.00045 0.00793 0.00021
Si8 -0.00034 0.00009 -0.00045
Si9 0.00011 -0.00020 0.00000
Si10 0.01435 0.02042 -0.01397
Si11 -0.00042 0.01403 0.00002
Si12 0.00044 -0.00016 0.00012
Si13 0.00013 0.00024 -0.00022
Si14 -0.00025 0.00006 0.00027
Si15 0.00029 -0.00015 -0.00001
Si16 -0.00004 0.00004 -0.00004
Si17 0.00026 -0.00014 -0.00005
Si18 -0.00029 -0.00017 0.00013
Si19 0.00038 -0.00432 0.00084
Si20 -0.00001 -0.00002 -0.00027
Si21 -0.00004 0.00023 -0.00018
Si22 -0.01275 0.01846 0.01226
Si23 0.00253 -0.15125 0.00968
Si24 0.00018 0.00025 -0.00011
Ni1 -0.00001 -0.00011 0.00030
Ni2 -0.00001 0.00019 -0.00106
Ni3 0.00014 -0.00007 0.00017
Ni4 -0.00013 0.00000 -0.00028
Ni5 0.00019 0.00022 -0.00001
Ni6 -0.00014 -0.00025 -0.00006
Ni7 -0.02075 0.04261 -0.01909
Ni8 -0.00025 0.00038 0.00012
Ni9 -0.00098 -0.00091 -0.00023
Ni10 0.00003 0.00101 -0.00058
Ni11 0.00019 0.00016 0.00043
Ni12 -0.00009 -0.00204 -0.00013
Ni13 0.00021 -0.00025 0.00008
Ni14 -0.00019 0.00025 0.00026
Ni15 0.00003 0.00017 0.00018
Ni16 0.00017 0.00003 -0.00042
Ni17 0.00027 0.00039 0.00000
Ni18 -0.00032 -0.00008 0.00009
Ni19 0.01738 0.03637 0.01611
Ni20 -0.00038 -0.00005 -0.00003
Ni21 0.00058 -0.00123 -0.00032
Ni22 -0.00011 0.00082 0.00145
Ni23 -0.00017 0.00020 0.00017
Ni24 -0.00042 0.00064 -0.00120
In1 -0.00005 0.00002 0.00000
In2 -0.00080 0.00084 -0.00042
In3 -0.00007 -0.00019 -0.00025
In4 -0.00048 -0.00027 0.00002
In5 -0.00018 0.00015 0.00016
In6 -0.00006 0.00136 -0.00005
In7 -0.00271 0.00550 0.00834
In8 -0.00037 -0.00077 0.00004
In9 0.00076 -0.00022 -0.00001
In10 0.00003 0.00008 0.00008
In11 0.00092 0.00057 0.00140
In12 -0.00005 -0.00004 0.00086
In13 0.00011 0.00035 0.00040
In14 -0.00313 -0.00129 -0.00269
In15 0.00656 0.00893 -0.01185
In16 -0.00042 0.00026 -0.00029

Si23 moved by 0.00003 -0.01500 0.00007; energy -245367.854252
Si1 0.00028 0.00003 0.00005
Si2 -0.00017 -0.00096 -0.00004
Si3 0.00023 0.00019 -0.00006
Si4 -0.00011 -0.00009 -0.00008
Si5 0.00023 -0.00004 -0.00005
Si6 -0.00019 -0.00005 0.00006
Si7 0.00015 -0.00803 0.00038
Si8 -0.00026 0.00002 -0.00028
Si9 0.00011 -0.00002 -0.00013
Si10 -0.01371 -0.01928 0.01333
Si11 -0.00024 -0.01387 -0.00006
Si12 0.00027 -0.00001 -0.00006
Si13 0.00007 0.00038 -0.00020
Si14 0.00005 -0.00067 0.00017
Si15 -0.00017 0.00008 0.00011
Si16 -0.00007 0.00003 -0.00007
Si17 0.00030 0.00010 -0.00010
Si18 -0.00027 0.00020 0.00001
Si19 -0.00033 0.00424 0.00010
Si20 -0.00001 0.00011 -0.00056
Si21 -0.00005 -0.00005 -0.00011
Si22 0.01369 -0.01956 -0.01271
Si23 -0.00052 0.15103 -0.00546
Si24 0.00019 -0.00010 -0.00021
Ni1 0.00014 -0.00023 0.00026
Ni2 -0.00013 0.00014 0.00051
Ni3 0.00027 -0.00015 0.00020
Ni4 -0.00016 -0.00012 -0.00024
Ni5 0.00012 0.00014 0.00006
Ni6 -0.00017 -0.00010 0.00003
Ni7 0.01954 -0.04058 0.01705
Ni8 -0.00014 0.00008 0.00037
Ni9 0.00054 0.00116 -0.00014
Ni10 0.00025 -0.00093 0.00113
Ni11 0.00010 -0.00004 0.00049
Ni12 -0.00016 0.00192 -0.00083
Ni13 0.00021 -0.00028 0.00028
Ni14 -0.00023 0.00029 -0.00062
Ni15 -0.00015 0.00022 0.00019
Ni16 0.00013 0.00010 -0.00049
Ni17 0.00033 -0.00008 -0.00022
Ni18 -0.00028 -0.00024 0.00013
Ni19 -0.01830 -0.03888 -0.01733
Ni20 -0.00019 0.00023 -0.00018
Ni21 -0.00049 0.00081 -0.00007
Ni22 -0.00019 -0.00092 -0.00049
Ni23 -0.00015 0.00033 0.00079
Ni24 0.00030 -0.00117 0.00030
In1 0.00005 -0.00001 0.00000
In2 0.00020 -0.00017 0.00019
In3 0.00067 -0.00047 0.00047
In4 -0.00040 -0.00018 0.00001
In5 -0.00013 0.00033 0.00042
In6 0.00088 -0.00005 0.00001
In7 0.00279 -0.00586 -0.00863
In8 -0.00040 -0.00057 0.00001
In9 0.00003 0.00046 -0.00054
In10 -0.00003 -0.00009 -0.00008
In11 -0.00004 -0.00013 -0.00143
In12 -0.00074 -0.00018 -0.00028
In13 0.00003 0.00017 0.00021
In14 0.00355 0.00103 0.00258
In15 -0.00702 -0.00970 0.01169
In16 -0.00009 0.00004 0.00019

Si23 moved by -0.00018 -0.00066 0.01498; energy -245367.854685
Si1 0.00014 0.00003 0.00020
Si2 -0.00066 -0.00014 0.00039
Si3 0.00043 0.00034 0.00084
Si4 -0.00016 -0.00015 -0.00018
Si5 0.00006 0.00006 0.00000
Si6 -0.00027 -0.00004 -0.00045
Si7 -0.00024 -0.00034 0.00475
Si8 -0.00024 0.00006 -0.00028
Si9 0.00001 -0.00010 -0.00004
Si10 -0.01122 -0.01412 0.00807
Si11 -0.00058 -0.00052 -0.00355
Si12 0.00043 -0.00006 0.00037
Si13 0.00019 0.00027 -0.00008
Si14 -0.00052 -0.00029 0.00184
Si15 0.00039 -0.00026 0.00075
Si16 -0.00003 0.00012 -0.00015
Si17 0.00049 -0.00005 -0.00001
Si18 -0.00021 0.00002 0.00008
Si19 0.00889 0.00026 0.01923
Si20 -0.00021 0.00003 -0.00036
Si21 -0.00009 0.00012 -0.00026
Si22 -0.00967 0.01218 0.00730
Si23 -0.01123 0.01360 -0.09874
Si24 0.00020 0.00011 0.00028
Ni1 0.00000 -0.00010 0.00019
Ni2 -0.00041 0.00010 0.00045
Ni3 0.00041 0.00007 0.00038
Ni4 -0.00009 -0.00008 -0.00061
Ni5 0.00042 0.00013 -0.00019
Ni6 -0.00021 -0.00014 0.00034
Ni7 0.00925 -0.01905 0.00950
Ni8 -0.00040 0.00025 -0.00012
Ni9 0.00047 0.00036 -0.00163
Ni10 0.00056 -0.00282 0.00285
Ni11 0.00002 0.00016 0.00008
Ni12 0.00000 -0.00070 0.00187
Ni13 0.00014 -0.00035 -0.00005
Ni14 -0.00063 0.00037 0.00061
Ni15 0.00002 0.00009 0.00022
Ni16 0.00018 0.00004 -0.00070
Ni17 0.00036 0.00012 -0.00079
Ni18 -0.00027 -0.00016 -0.00010
Ni19 0.00748 0.01435 0.00914
Ni20 -0.00035 0.00008 -0.00054
Ni21 0.00064 -0.00022 -0.00160
Ni22 0.00038 0.00298 0.00296
Ni23 -0.00010 0.00019 0.00061
Ni24 0.00540 -0.00077 -0.00166
In1 -0.00017 0.00032 0.00008
In2 0.00006 0.00008 -0.00056
In3 0.00035 -0.00070 0.00034
In4 -0.00037 -0.00002 0.00076
In5 -0.00013 0.00024 0.00002
In6 0.00094 0.00028 0.00027
In7 -0.00352 0.00814 0.00282
In8 -0.00081 -0.00064 -0.00046
In9 0.00059 -0.00075 -0.00161
In10 -0.00010 -0.00031 0.00014
In11 0.00015 0.00115 0.00148
In12 -0.00026 0.00025 -0.00035
In13 0.00013 0.00021 0.00003
In14 0.01468 0.00030 0.02976
In15 -0.01024 -0.01468 0.00612
In16 -0.00045 0.00005 -0.00005

Si23 moved by 0.00018 0.00066 -0.01498; energy -245367.854603
Si1 0.00040 0.00016 -0.00018
Si2 0.00017 -0.00004 -0.00040
Si3 -0.00019 -0.00016 -0.00065
Si4 -0.00009 -0.00005 0.00000
Si5 0.00029 0.00000 -0.00012
Si6 -0.00008 -0.00002 0.00058
Si7 0.00082 0.00024 -0.00402
Si8 -0.00036 0.00006 -0.00046
Si9 0.00021 -0.00012 -0.00009
Si10 0.01142 0.01483 -0.00792
Si11 -0.00013 0.00067 0.00349
Si12 0.00028 -0.00011 -0.00031
Si13 0.00000 0.00035 -0.00035
Si14 0.00039 -0.00034 -0.00153
Si15 -0.00030 0.00021 -0.00066
Si16 -0.00007 -0.00004 0.00006
Si17 0.00007 0.00002 -0.00014
Si18 -0.00036 0.00001 0.00007
Si19 -0.00950 -0.00037 -0.01938
Si20 0.00019 0.00005 -0.00046
Si21 -0.00001 0.00006 -0.00003
Si22 0.01008 -0.01270 -0.00692
Si23 0.01103 -0.01377 0.09749
Si24 0.00016 0.00003 -0.00061
Ni1 0.00014 -0.00024 0.00037
Ni2 0.00026 0.00024 -0.00099
Ni3 0.00000 -0.00029 -0.00003
Ni4 -0.00020 -0.00004 0.00010
Ni5 -0.00011 0.00022 0.00024
Ni6 -0.00011 -0.00022 -0.00038
Ni7 -0.00919 0.01928 -0.01002
Ni8 0.00001 0.00022 0.00062
Ni9 -0.00087 -0.00011 0.00122
Ni10 -0.00026 0.00296 -0.00228
Ni11 0.00026 -0.00004 0.00084
Ni12 -0.00028 0.00059 -0.00276
Ni13 0.00029 -0.00019 0.00040
Ni14 0.00021 0.00015 -0.00096
Ni15 -0.00014 0.00029 0.00015
Ni16 0.00011 0.00009 -0.00021
Ni17 0.00023 0.00020 0.00054
Ni18 -0.00033 -0.00016 0.00032
Ni19 -0.00708 -0.01493 -0.00883
Ni20 -0.00022 0.00009 0.00032
Ni21 -0.00051 -0.00019 0.00119
Ni22 -0.00067 -0.00315 -0.00200
Ni23 -0.00021 0.00034 0.00034
Ni24 -0.00541 0.00022 0.00097
In1 0.00018 -0.00033 -0.00009
In2 -0.00066 0.00060 0.00033
In3 0.00025 0.00004 -0.00012
In4 -0.00052 -0.00043 -0.00074
In5 -0.00017 0.00024 0.00057
In6 -0.00011 0.00103 -0.00034
In7 0.00368 -0.00842 -0.00339
In8 0.00004 -0.00071 0.00051
In9 0.00017 0.00099 0.00098
In10 0.00010 0.00032 -0.00014
In11 0.00073 -0.00072 -0.00147
In12 -0.00052 -0.00048 0.00095
In13 0.00002 0.00031 0.00059
In14 -0.01324 -0.00070 -0.02766
In15 0.00975 0.01368 -0.00655
In16 -0.00006 0.00026 -0.00005

Ni1 moved by 0.01500 0.00000 -0.00009; energy -245367.853925
Si1 0.00238 0.00080 0.00324
Si2 -0.00026 -0.00005 -0.00073
Si3 0.00011 0.00013 0.00028
Si4 0.09965 0.00001 -0.00414
Si5 0.01158 -0.01095 0.00862
Si6 -0.00011 0.00146 -0.00007
Si7 0.00023 0.00005 0.00021
Si8 -0.00096 -0.00040 -0.00077
Si9 0.00092 -0.00022 -0.00017
Si10 -0.00010 0.00011 0.00010
Si11 -0.00032 0.00009 -0.00001
Si12 0.00021 -0.00012 -0.00031
Si13 0.00208 -0.00055 0.00332
Si14 -0.00012 -0.00034 -0.00048
Si15 0.00067 -0.00007 0.00012
Si16 -0.00117 -0.00005 -0.00081
Si17 0.01158 0.01114 0.00853
Si18 -0.00022 -0.00150 -0.00008
Si19 -0.00009 -0.00012 0.00024
Si20 -0.00064 0.00056 -0.00077
Si21 0.00002 0.00015 0.00050
Si22 0.00010 -0.00009 0.00008
Si23 -0.00016 -0.00015 0.00009
Si24 0.00000 0.00014 -0.00050
Ni1 -0.19357 -0.00069 0.03263
Ni2 -0.00087 0.00019 0.00178
Ni3 0.00471 -0.00004 0.01235
Ni4 0.00186 -0.00011 -0.02272
Ni5 0.00006 -0.00050 -0.00041
Ni6 0.02859 0.02623 -0.00939
Ni7 0.00014 -0.00026 -0.00025
Ni8 -0.00189 0.00029 0.00106
Ni9 -0.00025 0.00009 0.00019
Ni10 -0.00003 0.00005 0.00060
Ni11 0.00016 -0.00011 0.00072
Ni12 -0.00011 -0.00016 -0.00044
Ni13 -0.00182 -0.00030 -0.00067
Ni14 0.00046 0.00031 0.00049
Ni15 0.00087 0.00019 -0.00216
Ni16 0.00084 0.00010 -0.00076
Ni17 0.00019 0.00086 -0.00052
Ni18 0.02839 -0.02609 -0.00890
Ni19 0.00026 -0.00007 0.00027
Ni20 0.00013 0.00004 -0.00120
Ni21 -0.00002 -0.00020 -0.00012
Ni22 -0.00023 -0.00006 0.00115
Ni23 -0.00018 0.00045 0.00076
Ni24 0.00015 -0.00020 -0.00043
In1 0.00566 -0.00005 -0.02142
In2 -0.00028 0.00033 -0.00018
In3 0.00037 -0.00030 0.00019
In4 -0.00045 -0.00021 0.00009
In5 -0.00012 0.00019 0.00014
In6 0.00037 0.00068 -0.00005
In7 0.00007 -0.00024 -0.00029
In8 -0.00043 -0.00068 0.00009
In9 0.00032 0.00014 -0.00032
In10 0.00107 -0.00006 0.00085
In11 0.00046 0.00023 -0.00010
In12 -0.00039 -0.00016 0.00032
In13 0.00014 0.00035 0.00037
In14 0.00033 -0.00018 0.00006
In15 -0.00004 -0.00027 -0.00029
In16 -0.00030 0.00017 0.00002

Ni1 moved by -0.01500 0.00000 0.00009; energy -245367.853964
Si1 -0.00188 -0.00057 -0.00322
Si2 -0.00028 -0.00014 0.00071
Si3 0.00014 0.00007 -0.00008
Si4 -0.09507 -0.00022 0.00277
Si5 -0.01112 0.01045 -0.00839
Si6 -0.00025 -0.00153 0.00020
Si7 0.00037 -0.00016 0.00053
Si8 0.00036 0.00049 0.00001
Si9 -0.00070 0.00000 0.00005
Si10 -0.00012 0.00011 0.00004
Si11 -0.00038 0.00007 -0.00006
Si12 0.00049 -0.00005 0.00038
Si13 -0.00192 0.00112 -0.00375
Si14 -0.00008 -0.00028 0.00090
Si15 -0.00056 0.00000 -0.00003
Si16 0.00110 0.00013 0.00075
Si17 -0.01092 -0.01061 -0.00834
Si18 -0.00034 0.00153 0.00025
Si19 0.00011 0.00004 0.00059
Si20 0.00061 -0.00045 -0.00009
Si21 -0.00011 0.00003 -0.00079
Si22 0.00000 -0.00009 0.00021
Si23 -0.00021 0.00000 0.00024
Si24 0.00036 0.00002 0.00019
Ni1 0.18956 0.00037 -0.03226
Ni2 0.00073 0.00015 -0.00228
Ni3 -0.00439 -0.00018 -0.01245
Ni4 -0.00224 -0.00002 0.02199
Ni5 0.00025 0.00085 0.00043
Ni6 -0.02916 -0.02800 0.00975
Ni7 0.00025 -0.00019 -0.00024
Ni8 0.00153 0.00016 -0.00054
Ni9 -0.00017 0.00013 -0.00055
Ni10 0.00032 0.00007 -0.00009
Ni11 0.00013 0.00023 0.00019
Ni12 -0.00017 0.00004 -0.00048
Ni13 0.00230 -0.00023 0.00094
Ni14 -0.00086 0.00023 -0.00081
Ni15 -0.00101 0.00019 0.00248
Ni16 -0.00055 0.00004 -0.00016
Ni17 0.00040 -0.00053 0.00029
Ni18 -0.02925 0.02718 0.00951
Ni19 0.00030 -0.00011 -0.00005
Ni20 -0.00070 0.00013 0.00095
Ni21 0.00014 -0.00018 -0.00026
Ni22 -0.00008 -0.00008 -0.00023
Ni23 -0.00013 0.00008 0.00018
Ni24 0.00017 -0.00034 -0.00052
In1 -0.00580 0.00005 0.02207
In2 -0.00032 0.00035 -0.00005
In3 0.00024 -0.00037 0.00004
In4 -0.00044 -0.00024 -0.00005
In5 -0.00019 0.00029 0.00044
In6 0.00040 0.00066 0.00001
In7 0.00024 -0.00024 -0.00030
In8 -0.00035 -0.00067 -0.00005
In9 0.00046 0.00008 -0.00026
In10 -0.00112 0.00005 -0.00088
In11 0.00043 0.00021 0.00007
In12 -0.00039 -0.00006 0.00027
In13 0.00001 0.00018 0.00023
In14 0.00018 -0.00012 0.00004
In15 -0.00010 -0.00026 -0.00031
In16 -0.00021 0.00013 -0.00012

Ni1 moved by -0.00003 0.01500 -0.00007; energy -245367.854249
Si1 -0.00287 0.01473 0.00785
Si2 -0.00046 -0.00006 0.00013
Si3 0.00013 0.00014 0.00017
Si4 -0.00050 -0.00247 0.00011
Si5 -0.01304 0.02713 -0.01361
Si6 -0.00011 0.00104 -0.00130
Si7 0.00031 -0.00007 0.00040
Si8 -0.00002 0.00058 0.00018
Si9 0.00004 0.00075 -0.00008
Si10 -0.00010 0.00010 0.00010
Si11 -0.00033 0.00006 -0.00004
Si12 0.00053 -0.00011 0.00007
Si13 0.00319 0.01674 -0.00979
Si14 0.00010 -0.00030 0.00011
Si15 0.00003 -0.00012 0.00005
Si16 -0.00001 -0.00451 0.00013
Si17 0.01491 0.02955 0.01441
Si18 -0.00031 0.00103 0.00146
Si19 0.00001 0.00000 0.00042
Si20 -0.00025 0.00064 -0.00099
Si21 -0.00004 0.00096 -0.00013
Si22 0.00007 -0.00013 0.00015
Si23 -0.00020 -0.00001 0.00024
Si24 -0.00003 0.00010 -0.00023
Ni1 0.00048 -0.14744 -0.00007
Ni2 -0.00006 -0.00052 -0.00030
Ni3 0.00030 -0.00642 0.00038
Ni4 -0.00025 -0.00995 0.00014
Ni5 -0.00022 0.00031 0.00166
Ni6 0.03034 0.03364 -0.01155
Ni7 0.00017 -0.00024 -0.00026
Ni8 -0.00018 -0.00018 0.00024
Ni9 -0.00022 0.00041 -0.00023
Ni10 0.00015 0.00001 0.00027
Ni11 0.00005 0.00028 -0.00005
Ni12 -0.00015 -0.00008 -0.00036
Ni13 0.00009 0.01626 0.00017
Ni14 -0.00018 0.00019 -0.00017
Ni15 -0.00001 -0.00253 0.00028
Ni16 0.00006 -0.00130 -0.00050
Ni17 0.00064 0.00035 -0.00179
Ni18 -0.03202 0.03457 0.01179
Ni19 0.00031 -0.00010 0.00010
Ni20 -0.00033 -0.00011 -0.00012
Ni21 0.00009 -0.00025 -0.00019
Ni22 -0.00015 0.00017 0.00044
Ni23 -0.00001 0.00043 0.00095
Ni24 0.00016 -0.00025 -0.00059
In1 -0.00003 -0.00270 -0.00003
In2 -0.00037 0.00041 -0.00014
In3 0.00030 -0.00032 0.00018
In4 -0.00048 -0.00025 0.00000
In5 -0.00020 0.00004 0.00030
In6 0.00043 0.00066 0.00000
In7 0.00015 -0.00019 -0.00032
In8 -0.00033 -0.00056 -0.00007
In9 0.00045 -0.00004 -0.00024
In10 -0.00003 -0.00044 -0.00002
In11 0.00046 0.00026 -0.00002
In12 -0.00043 -0.00011 0.00024
In13 0.00010 0.00044 0.00036
In14 0.00025 -0.00013 -0.00001
In15 -0.00011 -0.00028 -0.00031
In16 -0.00026 0.00020 0.00002

Ni1 moved by 0.00003 -0.01500 0.00007; energy -245367.854307
Si1 0.00332 -0.01570 -0.00896
Si2 -0.00008 -0.00012 -0.00015
Si3 0.00013 0.00006 0.00003
Si4 -0.00020 0.00227 -0.00028
Si5 0.01465 -0.02904 0.01471
Si6 -0.00021 -0.00108 0.00142
Si7 0.00029 -0.00005 0.00033
Si8 -0.00059 -0.00050 -0.00089
Si9 0.00020 -0.00097 -0.00005
Si10 -0.00012 0.00012 0.00004
Si11 -0.00037 0.00011 -0.00003
Si12 0.00017 -0.00005 0.00001
Si13 -0.00309 -0.01495 0.00820
Si14 -0.00030 -0.00032 0.00031
Si15 0.00007 0.00005 0.00005
Si16 -0.00019 0.00459 -0.00015
Si17 -0.01309 -0.02757 -0.01333
Si18 -0.00022 -0.00103 -0.00130
Si19 0.00002 -0.00008 0.00041
Si20 0.00023 -0.00053 0.00018
Si21 -0.00006 -0.00078 -0.00014
Si22 0.00003 -0.00005 0.00014
Si23 -0.00016 -0.00013 0.00008
Si24 0.00039 0.00005 -0.00008
Ni1 0.00117 0.14706 -0.00144
Ni2 -0.00008 0.00085 -0.00023
Ni3 0.00011 0.00620 0.00016
Ni4 -0.00016 0.00983 -0.00020
Ni5 0.00052 0.00003 -0.00160
Ni6 -0.03216 -0.03537 0.01216
Ni7 0.00022 -0.00022 -0.00023
Ni8 -0.00019 0.00064 0.00023
Ni9 -0.00019 -0.00019 -0.00014
Ni10 0.00014 0.00012 0.00025
Ni11 0.00024 -0.00016 0.00098
Ni12 -0.00013 -0.00004 -0.00056
Ni13 0.00012 -0.01679 0.00026
Ni14 -0.00021 0.00035 -0.00013
Ni15 -0.00010 0.00291 0.00003
Ni16 0.00024 0.00144 -0.00048
Ni17 -0.00004 -0.00002 0.00159
Ni18 0.02993 -0.03352 -0.01093
Ni19 0.00025 -0.00008 0.00013
Ni20 -0.00024 0.00029 -0.00016
Ni21 0.00005 -0.00014 -0.00019
Ni22 -0.00015 -0.00031 0.00046
Ni23 -0.00030 0.00010 0.00001
Ni24 0.00016 -0.00028 -0.00037
In1 0.00002 0.00270 -0.00013
In2 -0.00024 0.00026 -0.00009
In3 0.00031 -0.00035 0.00005
In4 -0.00040 -0.00020 0.00003
In5 -0.00012 0.00044 0.00027
In6 0.00035 0.00069 -0.00004
In7 0.00016 -0.00030 -0.00027
In8 -0.00045 -0.00078 0.00011
In9 0.00033 0.00026 -0.00034
In10 -0.00003 0.00044 -0.00001
In11 0.00042 0.00019 -0.00002
In12 -0.00035 -0.00011 0.00034
In13 0.00004 0.00009 0.00024
In14 0.00026 -0.00016 0.00010
In15 -0.00003 -0.00024 -0.00030
In16 -0.00025 0.00009 -0.00012

Ni1 moved by -0.00018 -0.00066 0.01498; energy -245367.854417
Si1 -0.00056 0.01004 0.00790
Si2 -0.00103 0.00036 0.00020
Si3 -0.00059 0.00006 -0.00049
Si4 -0.01096 0.00014 0.00427
Si5 0.00803 -0.01020 0.01305
Si6 0.00083 0.00442 0.00046
Si7 0.00037 0.00013 0.00067
Si8 -0.00012 0.00105 0.00036
Si9 0.00027 -0.00004 0.00064
Si10 -0.00016 0.00011 0.00009
Si11 -0.00043 0.00002 -0.00026
Si12 0.00014 0.00049 0.00081
Si13 -0.00110 -0.01150 0.00889
Si14 -0.00087 -0.00076 0.00047
Si15 0.00161 -0.00002 0.00057
Si16 0.00006 0.00017 0.00088
Si17 0.00704 0.00776 0.01178
Si18 0.00075 -0.00453 0.00044
Si19 0.00001 -0.00024 0.00073
Si20 0.00013 -0.00091 0.00049
Si21 0.00034 -0.00002 0.00048
Si22 0.00011 -0.00006 0.00022
Si23 -0.00023 -0.00005 0.00007
Si24 0.00006 -0.00069 0.00054
Ni1 0.03409 0.00654 -0.12586
Ni2 0.00194 0.00014 -0.00524
Ni3 0.00615 0.00037 0.01533
Ni4 -0.01783 0.00057 0.04264
Ni5 0.00011 0.00122 0.00404
Ni6 -0.01064 -0.01421 -0.00445
Ni7 -0.00006 -0.00024 -0.00009
Ni8 0.00088 0.00008 -0.00587
Ni9 -0.00014 0.00008 -0.00099
Ni10 0.00101 0.00006 -0.00112
Ni11 0.00029 -0.00009 0.00123
Ni12 -0.00005 -0.00006 -0.00015
Ni13 -0.00067 -0.00098 -0.00234
Ni14 0.00057 0.00031 0.00060
Ni15 -0.00110 0.00032 -0.00104
Ni16 0.00080 0.00020 -0.00075
Ni17 0.00024 -0.00091 0.00427
Ni18 -0.00771 0.01039 -0.00567
Ni19 0.00034 -0.00010 -0.00027
Ni20 -0.00133 0.00008 -0.00052
Ni21 -0.00052 -0.00016 -0.00132
Ni22 0.00010 -0.00006 0.00164
Ni23 -0.00001 0.00043 0.00115
Ni24 0.00022 -0.00028 -0.00024
In1 -0.01133 0.00035 0.03136
In2 -0.00039 0.00033 -0.00013
In3 0.00030 -0.00013 0.00012
In4 -0.00044 -0.00028 0.00002
In5 -0.00033 0.00030 -0.00001
In6 0.00052 0.00069 0.00002
In7 0.00012 -0.00029 -0.00026
In8 -0.00054 -0.00063 0.00003
In9 0.00053 0.00019 -0.00028
In10 0.00111 -0.00003 0.00042
In11 0.00026 0.00029 0.00002
In12 -0.00030 -0.00015 0.00014
In13 0.00033 0.00026 0.00046
In14 0.00019 -0.00014 -0.00002
In15 -0.00010 -0.00023 -0.00023
In16 -0.00035 0.00002 0.00009

Ni1 moved by 0.00018 0.00066 -0.01498; energy -245367.854435
Si1 0.00095 -0.01062 -0.00829
Si2 0.00048 -0.00055 -0.00025
Si3 0.00082 0.00015 0.00072
Si4 0.01042 -0.00035 -0.00403
Si5 -0.00733 0.00959 -0.01280
Si6 -0.00112 -0.00444 -0.00029
Si7 0.00023 -0.00025 0.00005
Si8 -0.00050 -0.00103 -0.00116
Si9 -0.00005 -0.00018 -0.00087
Si10 -0.00007 0.00011 0.00004
Si11 -0.00027 0.00015 0.00019
Si12 0.00057 -0.00069 -0.00072
Si13 0.00113 0.01311 -0.00990
Si14 0.00067 0.00014 -0.00007
Si15 -0.00151 -0.00005 -0.00049
Si16 -0.00016 -0.00010 -0.00105
Si17 -0.00626 -0.00736 -0.01169
Si18 -0.00125 0.00449 -0.00024
Si19 0.00001 0.00016 0.00009
Si20 -0.00017 0.00109 -0.00139
Si21 -0.00044 0.00019 -0.00076
Si22 -0.00001 -0.00012 0.00007
Si23 -0.00013 -0.00009 0.00026
Si24 0.00032 0.00088 -0.00084
Ni1 -0.03379 -0.00669 0.12810
Ni2 -0.00207 0.00019 0.00476
Ni3 -0.00649 -0.00062 -0.01595
Ni4 0.01883 -0.00074 -0.04563
Ni5 0.00018 -0.00082 -0.00396
Ni6 0.01048 0.01397 0.00429
Ni7 0.00045 -0.00022 -0.00041
Ni8 -0.00123 0.00038 0.00656
Ni9 -0.00027 0.00014 0.00066
Ni10 -0.00073 0.00006 0.00162
Ni11 0.00003 0.00022 -0.00031
Ni12 -0.00023 -0.00006 -0.00076
Ni13 0.00111 0.00044 0.00262
Ni14 -0.00095 0.00022 -0.00085
Ni15 0.00099 0.00007 0.00133
Ni16 -0.00050 -0.00006 -0.00024
Ni17 0.00032 0.00119 -0.00444
Ni18 0.00735 -0.01092 0.00579
Ni19 0.00022 -0.00007 0.00049
Ni20 0.00076 0.00011 0.00023
Ni21 0.00065 -0.00022 0.00095
Ni22 -0.00041 -0.00007 -0.00071
Ni23 -0.00027 0.00008 -0.00019
Ni24 0.00009 -0.00025 -0.00071
In1 0.01013 -0.00032 -0.02939
In2 -0.00021 0.00034 -0.00009
In3 0.00031 -0.00054 0.00010
In4 -0.00045 -0.00017 0.00001
In5 0.00001 0.00018 0.00059
In6 0.00025 0.00066 -0.00006
In7 0.00019 -0.00020 -0.00033
In8 -0.00024 -0.00072 -0.00001
In9 0.00024 0.00003 -0.00030
In10 -0.00114 0.00003 -0.00039
In11 0.00063 0.00015 -0.00006
In12 -0.00047 -0.00007 0.00045
In13 -0.00020 0.00026 0.00012
In14 0.00031 -0.00015 0.00011
In15 -0.00005 -0.00029 -0.00037
In16 -0.00017 0.00028 -0.00020

Ni3 moved by 0.01500 0.00000 -0.00009; energy -245367.853333
Si1 0.01439 -0.02461 0.00666
Si2 -0.00014 -0.00013 -0.00009
Si3 0.00007 0.00009 0.00002
Si4 0.01457 -0.00038 -0.02311
Si5 0.00047 -0.00042 0.00062
Si6 -0.00029 -0.00036 0.00006
Si7 0.00027 -0.00008 0.00029
Si8 0.01328 0.02226 0.00599
Si9 0.01006 -0.00008 -0.01878
Si10 -0.00010 0.00009 0.00002
Si11 -0.00033 0.00014 0.00008
Si12 0.00128 0.00080 0.00075
Si13 0.01363 0.02437 0.00583
Si14 0.00005 -0.00029 0.00009
Si15 0.00000 -0.00002 0.00035
Si16 0.00028 0.00020 0.00034
Si17 0.00048 0.00042 0.00070
Si18 -0.00040 0.00034 0.00009
Si19 -0.00004 -0.00002 0.00037
Si20 0.01313 -0.02184 0.00585
Si21 0.00029 0.00006 0.00054
Si22 -0.00008 -0.00005 0.00018
Si23 -0.00011 -0.00014 0.00036
Si24 0.00135 -0.00066 0.00047
Ni1 0.00467 -0.00003 0.00679
Ni2 -0.00011 0.00015 -0.00021
Ni3 -0.27679 -0.00021 -0.00307
Ni4 0.18301 0.00016 0.00432
Ni5 0.00027 0.00020 -0.00006
Ni6 -0.00065 0.00052 -0.00033
Ni7 0.00019 -0.00020 -0.00031
Ni8 0.00461 0.00026 0.00670
Ni9 -0.00008 0.00013 -0.00001
Ni10 0.00003 0.00004 0.00029
Ni11 -0.00007 -0.00037 -0.00046
Ni12 -0.00014 -0.00003 -0.00052
Ni13 0.00119 -0.00036 -0.00091
Ni14 -0.00027 0.00031 -0.00076
Ni15 -0.00046 0.00022 0.00170
Ni16 0.00213 0.00013 0.00094
Ni17 0.00047 0.00011 -0.00018
Ni18 -0.00076 -0.00088 -0.00034
Ni19 0.00024 -0.00006 0.00024
Ni20 0.00036 0.00015 -0.00121
Ni21 0.00018 -0.00022 0.00003
Ni22 -0.00016 -0.00009 0.00032
Ni23 -0.00036 0.00066 -0.00033
Ni24 0.00010 -0.00029 -0.00060
In1 -0.00016 -0.00002 0.00076
In2 -0.00025 0.00036 -0.00015
In3 0.00012 -0.00038 0.00008
In4 -0.00040 -0.00021 0.00008
In5 -0.00006 0.00023 0.00026
In6 0.00033 0.00064 -0.00003
In7 0.00021 -0.00026 -0.00031
In8 -0.00043 -0.00043 -0.00030
In9 0.00051 0.00023 -0.00021
In10 0.00035 0.00003 -0.00021
In11 0.00050 0.00015 0.00010
In12 -0.00039 -0.00013 0.00025
In13 0.00024 0.00021 0.00063
In14 0.00015 -0.00010 0.00000
In15 -0.00007 -0.00023 -0.00041
In16 -0.00033 -0.00008 -0.00025

Ni3 moved by -0.01500 0.00000 0.00009; energy -245367.853280
Si1 -0.01360 0.02355 -0.00614
Si2 -0.00039 -0.00006 0.00007
Si3 0.00018 0.00011 0.00017
Si4 -0.01480 0.00019 0.02392
Si5 -0.00011 0.00045 -0.00066
Si6 -0.00006 0.00030 0.00005
Si7 0.00033 -0.00003 0.00045
Si8 -0.01409 -0.02331 -0.00721
Si9 -0.00985 -0.00015 0.01782
Si10 -0.00012 0.00013 0.00012
Si11 -0.00037 0.00003 -0.00016
Si12 -0.00059 -0.00101 -0.00073
Si13 -0.01321 -0.02253 -0.00577
Si14 -0.00024 -0.00033 0.00033
Si15 0.00011 -0.00005 -0.00025
Si16 -0.00041 -0.00013 -0.00041
Si17 0.00010 -0.00042 -0.00077
Si18 -0.00016 -0.00031 0.00005
Si19 0.00005 -0.00007 0.00046
Si20 -0.01336 0.02305 -0.00716
Si21 -0.00037 0.00013 -0.00087
Si22 0.00018 -0.00013 0.00012
Si23 -0.00026 -0.00001 -0.00004
Si24 -0.00099 0.00085 -0.00086
Ni1 -0.00436 -0.00030 -0.00578
Ni2 -0.00003 0.00018 -0.00034
Ni3 0.27692 0.00000 0.00329
Ni4 -0.18306 -0.00025 -0.00497
Ni5 0.00004 0.00016 0.00009
Ni6 0.00035 -0.00086 0.00026
Ni7 0.00020 -0.00026 -0.00018
Ni8 -0.00519 0.00020 -0.00661
Ni9 -0.00032 0.00009 -0.00035
Ni10 0.00026 0.00008 0.00022
Ni11 0.00035 0.00053 0.00145
Ni12 -0.00015 -0.00009 -0.00040
Ni13 -0.00072 -0.00017 0.00128
Ni14 -0.00014 0.00023 0.00040
Ni15 0.00035 0.00018 -0.00134
Ni16 -0.00184 0.00001 -0.00185
Ni17 0.00013 0.00021 -0.00004
Ni18 0.00018 0.00054 0.00052
Ni19 0.00033 -0.00012 -0.00001
Ni20 -0.00099 0.00002 0.00095
Ni21 -0.00007 -0.00017 -0.00041
Ni22 -0.00013 -0.00005 0.00059
Ni23 0.00004 -0.00017 0.00135
Ni24 0.00022 -0.00024 -0.00035
In1 0.00016 0.00002 -0.00076
In2 -0.00035 0.00031 -0.00008
In3 0.00049 -0.00028 0.00015
In4 -0.00048 -0.00024 -0.00005
In5 -0.00024 0.00025 0.00031
In6 0.00045 0.00070 -0.00001
In7 0.00010 -0.00022 -0.00027
In8 -0.00036 -0.00091 0.00035
In9 0.00027 -0.00001 -0.00037
In10 -0.00036 -0.00003 0.00019
In11 0.00038 0.00029 -0.00014
In12 -0.00039 -0.00009 0.00033
In13 -0.00010 0.00032 0.00000
In14 0.00036 -0.00020 0.00009
In15 -0.00008 -0.00029 -0.00019
In16 -0.00019 0.00038 0.00016

Ni3 moved by -0.00003 0.01500 -0.00007; energy -245367.854470
Si1 -0.02325 0.03755 -0.01003
Si2 -0.00057 -0.00019 0.00033
Si3 0.00011 -0.00024 0.00013
Si4 -0.00018 -0.00372 -0.00004
Si5 0.00039 -0.00131 0.00014
Si6 0.00014 -0.00019 -0.00048
Si7 0.00031 -0.00010 0.00039
Si8 0.02079 0.03607 0.01152
Si9 -0.00006 0.00132 0.00042
Si10 -0.00009 0.00015 0.00006
Si11 -0.00029 0.00008 -0.00007
Si12 0.00031 -0.00116 -0.00001
Si13 0.02473 0.03962 0.01014
Si14 0.00024 -0.00044 -0.00020
Si15 0.00005 0.00048 0.00008
Si16 -0.00002 0.00184 -0.00010
Si17 0.00006 -0.00135 -0.00034
Si18 -0.00052 -0.00015 0.00062
Si19 -0.00003 -0.00014 0.00045
Si20 -0.02227 0.03834 -0.01369
Si21 -0.00003 0.00008 -0.00009
Si22 0.00001 -0.00002 0.00016
Si23 -0.00020 -0.00003 0.00034
Si24 0.00020 -0.00094 0.00002
Ni1 0.00005 -0.00648 0.00034
Ni2 -0.00009 0.00047 -0.00029
Ni3 0.00054 -0.12104 0.00049
Ni4 -0.00060 -0.02659 -0.00012
Ni5 0.00014 0.00050 0.00036
Ni6 -0.00033 0.00007 -0.00047
Ni7 0.00017 -0.00016 -0.00028
Ni8 0.00008 -0.00640 0.00020
Ni9 -0.00019 0.00032 -0.00017
Ni10 0.00016 0.00013 0.00026
Ni11 0.00109 0.00133 0.00331
Ni12 -0.00018 -0.00013 -0.00039
Ni13 0.00014 -0.00293 0.00024
Ni14 -0.00024 0.00023 -0.00019
Ni15 -0.00017 0.02048 0.00006
Ni16 0.00014 -0.00501 -0.00029
Ni17 0.00031 0.00051 -0.00054
Ni18 -0.00005 0.00018 0.00086
Ni19 0.00032 -0.00007 0.00015
Ni20 -0.00035 -0.00229 -0.00024
Ni21 0.00006 -0.00045 -0.00014
Ni22 -0.00014 -0.00013 0.00041
Ni23 -0.00099 0.00136 -0.00239
Ni24 0.00020 -0.00027 -0.00068
In1 0.00000 -0.00049 0.00004
In2 -0.00033 0.00038 -0.00014
In3 0.00046 -0.00038 0.00012
In4 -0.00050 -0.00005 0.00004
In5 -0.00013 0.00048 0.00028
In6 0.00047 0.00068 0.00002
In7 0.00015 -0.00029 -0.00032
In8 -0.00064 -0.00072 0.00002
In9 0.00045 0.00015 -0.00036
In10 -0.00002 0.00101 0.00004
In11 0.00041 0.00025 -0.00005
In12 -0.00024 -0.00022 0.00022
In13 0.00031 0.00038 0.00028
In14 0.00019 -0.00018 -0.00002
In15 -0.00010 -0.00025 -0.00025
In16 -0.00037 0.00006 -0.00017

Ni3 moved by 0.00003 -0.01500 0.00007; energy -245367.854486
Si1 0.02564 -0.03970 0.01105
Si2 0.00004 0.00001 -0.00035
Si3 0.00014 0.00044 0.00005
Si4 0.00006 0.00352 -0.00059
Si5 -0.00006 0.00131 -0.00018
Si6 -0.00050 0.00013 0.00060
Si7 0.00030 -0.00001 0.00034
Si8 -0.02313 -0.03827 -0.01335
Si9 0.00022 -0.00154 -0.00016
Si10 -0.00013 0.00007 0.00008
Si11 -0.00041 0.00008 -0.00001
Si12 0.00041 0.00094 0.00004
Si13 -0.02274 -0.03666 -0.00961
Si14 -0.00044 -0.00019 0.00063
Si15 0.00006 -0.00056 0.00002
Si16 -0.00012 -0.00177 -0.00001
Si17 0.00048 0.00138 0.00028
Si18 -0.00004 0.00018 -0.00048
Si19 0.00005 0.00006 0.00038
Si20 0.02053 -0.03593 0.01176
Si21 -0.00005 0.00010 -0.00021
Si22 0.00009 -0.00016 0.00013
Si23 -0.00017 -0.00012 -0.00002
Si24 0.00019 0.00113 -0.00038
Ni1 0.00005 0.00614 0.00006
Ni2 -0.00004 -0.00013 -0.00027
Ni3 -0.00026 0.12084 0.00018
Ni4 0.00023 0.02645 -0.00034
Ni5 0.00017 -0.00014 -0.00031
Ni6 -0.00003 -0.00031 0.00033
Ni7 0.00021 -0.00030 -0.00021
Ni8 -0.00039 0.00686 0.00050
Ni9 -0.00022 -0.00010 -0.00020
Ni10 0.00012 -0.00001 0.00026
Ni11 -0.00079 -0.00114 -0.00236
Ni12 -0.00010 0.00001 -0.00053
Ni13 0.00033 0.00240 0.00006
Ni14 -0.00016 0.00031 -0.00017
Ni15 0.00004 -0.02008 0.00033
Ni16 0.00015 0.00514 -0.00060
Ni17 0.00027 -0.00019 0.00033
Ni18 -0.00059 -0.00062 -0.00074
Ni19 0.00025 -0.00011 0.00008
Ni20 -0.00027 0.00246 0.00006
Ni21 0.00005 0.00006 -0.00024
Ni22 -0.00016 -0.00001 0.00050
Ni23 0.00069 -0.00091 0.00337
Ni24 0.00011 -0.00027 -0.00027
In1 0.00001 0.00049 -0.00002
In2 -0.00027 0.00029 -0.00009
In3 0.00015 -0.00029 0.00012
In4 -0.00038 -0.00040 -0.00002
In5 -0.00019 0.00000 0.00028
In6 0.00030 0.00067 -0.00006
In7 0.00016 -0.00019 -0.00027
In8 -0.00014 -0.00062 0.00001
In9 0.00033 0.00007 -0.00022
In10 0.00002 -0.00101 -0.00010
In11 0.00048 0.00019 0.00002
In12 -0.00054 -0.00001 0.00036
In13 -0.00017 0.00015 0.00035
In14 0.00032 -0.00012 0.00010
In15 -0.00004 -0.00027 -0.00036
In16 -0.00014 0.00023 0.00007

Ni3 moved by -0.00018 -0.00066 0.01498; energy -245367.854503
Si1 0.01137 -0.01960 0.00500
Si2 -0.00059 0.00008 0.00062
Si3 0.00013 0.00013 -0.00040
Si4 -0.03088 0.00051 0.04679
Si5 0.00039 -0.00007 -0.00206
Si6 -0.00039 0.00012 0.00043
Si7 0.00036 0.00006 0.00059
Si8 0.00688 0.01536 0.00478
Si9 -0.02098 -0.00015 0.04139
Si10 -0.00008 0.00012 0.00013
Si11 -0.00034 0.00010 -0.00001
Si12 0.00115 -0.00006 -0.00140
Si13 0.00858 0.01618 0.00369
Si14 -0.00056 -0.00049 0.00087
Si15 0.00039 -0.00007 -0.00022
Si16 0.00097 -0.00017 0.00038
Si17 0.00053 0.00021 -0.00214
Si18 -0.00051 -0.00017 0.00048
Si19 0.00013 -0.00011 0.00060
Si20 0.00899 -0.01817 0.00603
Si21 0.00100 0.00018 0.00007
Si22 0.00002 -0.00005 0.00005
Si23 -0.00019 -0.00009 0.00035
Si24 0.00087 0.00010 -0.00163
Ni1 0.01298 0.00033 0.01647
Ni2 0.00030 0.00010 -0.00109
Ni3 -0.00021 0.00480 -0.11162
Ni4 -0.00727 0.00101 -0.03163
Ni5 0.00045 0.00006 0.00134
Ni6 -0.00054 -0.00013 0.00204
Ni7 0.00012 -0.00023 -0.00056
Ni8 0.01246 0.00065 0.01597
Ni9 -0.00004 0.00012 -0.00088
Ni10 0.00028 0.00004 0.00001
Ni11 -0.00001 0.00150 0.00485
Ni12 -0.00023 -0.00007 -0.00030
Ni13 -0.00226 -0.00020 -0.00107
Ni14 -0.00012 0.00025 -0.00139
Ni15 0.00152 -0.00082 -0.00529
Ni16 -0.00128 0.00027 0.00139
Ni17 0.00063 0.00026 0.00144
Ni18 -0.00066 -0.00015 0.00234
Ni19 0.00038 -0.00009 0.00016
Ni20 -0.00272 0.00017 0.00017
Ni21 0.00030 -0.00016 -0.00093
Ni22 -0.00037 -0.00004 0.00060
Ni23 -0.00020 -0.00134 0.00528
Ni24 0.00005 -0.00029 -0.00058
In1 -0.00028 0.00003 -0.00097
In2 -0.00033 0.00041 0.00008
In3 0.00037 -0.00052 -0.00012
In4 -0.00038 -0.00015 -0.00004
In5 -0.00132 0.00015 -0.00090
In6 0.00042 0.00068 -0.00019
In7 0.00007 -0.00017 -0.00039
In8 -0.00079 -0.00082 0.00009
In9 0.00059 0.00018 -0.00022
In10 0.00037 -0.00004 0.00053
In11 0.00055 0.00020 0.00026
In12 -0.00064 -0.00016 0.00019
In13 0.00087 0.00040 0.00092
In14 0.00014 -0.00021 -0.00018
In15 -0.00004 -0.00028 -0.00042
In16 -0.00037 0.00031 0.00027

Ni3 moved by 0.00018 0.00066 -0.01498; energy -245367.854584
Si1 -0.01068 0.01956 -0.00507
Si2 0.00004 -0.00027 -0.00065
Si3 0.00012 0.00007 0.00059
Si4 0.02854 -0.00065 -0.04412
Si5 -0.00003 0.00009 0.00210
Si6 0.00003 -0.00017 -0.00031
Si7 0.00024 -0.00017 0.00014
Si8 -0.00756 -0.01533 -0.00542
Si9 0.02315 -0.00012 -0.04452
Si10 -0.00014 0.00010 0.00002
Si11 -0.00035 0.00006 -0.00007
Si12 -0.00045 -0.00014 0.00140
Si13 -0.00837 -0.01556 -0.00424
Si14 0.00035 -0.00014 -0.00045
Si15 -0.00028 0.00000 0.00031
Si16 -0.00108 0.00023 -0.00045
Si17 0.00004 -0.00020 0.00215
Si18 -0.00007 0.00018 -0.00033
Si19 -0.00011 0.00003 0.00022
Si20 -0.00922 0.01855 -0.00682
Si21 -0.00110 0.00002 -0.00042
Si22 0.00008 -0.00013 0.00023
Si23 -0.00017 -0.00006 -0.00003
Si24 -0.00050 0.00009 0.00123
Ni1 -0.01189 -0.00063 -0.01496
Ni2 -0.00044 0.00023 0.00056
Ni3 0.00086 -0.00505 0.11207
Ni4 0.00696 -0.00114 0.03130
Ni5 -0.00015 0.00031 -0.00126
Ni6 0.00027 -0.00016 -0.00215
Ni7 0.00026 -0.00023 0.00007
Ni8 -0.01379 -0.00022 -0.01653
Ni9 -0.00036 0.00010 0.00053
Ni10 0.00002 0.00008 0.00050
Ni11 0.00027 -0.00134 -0.00389
Ni12 -0.00006 -0.00004 -0.00061
Ni13 0.00276 -0.00033 0.00139
Ni14 -0.00026 0.00029 0.00102
Ni15 -0.00161 0.00121 0.00565
Ni16 0.00156 -0.00012 -0.00229
Ni17 -0.00004 0.00006 -0.00161
Ni18 0.00010 -0.00024 -0.00219
Ni19 0.00018 -0.00009 0.00008
Ni20 0.00209 0.00000 -0.00040
Ni21 -0.00019 -0.00022 0.00055
Ni22 0.00007 -0.00010 0.00033
Ni23 -0.00014 0.00183 -0.00429
Ni24 0.00027 -0.00024 -0.00037
In1 0.00028 -0.00003 0.00098
In2 -0.00028 0.00026 -0.00032
In3 0.00025 -0.00014 0.00035
In4 -0.00050 -0.00031 0.00009
In5 0.00102 0.00032 0.00146
In6 0.00035 0.00066 0.00015
In7 0.00023 -0.00031 -0.00020
In8 0.00000 -0.00053 -0.00004
In9 0.00020 0.00004 -0.00036
In10 -0.00037 0.00004 -0.00062
In11 0.00033 0.00024 -0.00031
In12 -0.00013 -0.00006 0.00040
In13 -0.00074 0.00015 -0.00028
In14 0.00037 -0.00009 0.00026
In15 -0.00010 -0.00023 -0.00019
In16 -0.00015 -0.00002 -0.00036

Ni4 moved by 0.01500 0.00000 -0.00009; energy -245367.853295
Si1 0.01277 0.01639 -0.00530
Si2 -0.00042 -0.00015 -0.00012
Si3 0.00009 0.00013 0.00007
Si4 0.01268 0.00001 0.01552
Si5 0.00091 0.00010 -0.00025
Si6 0.00011 -0.00016 -0.00011
Si7 0.00037 -0.00005 0.00030
Si8 0.01130 -0.01503 -0.00378
Si9 0.01084 0.00000 0.00967
Si10 -0.00010 0.00010 0.00001
Si11 -0.00038 0.00011 -0.00003
Si12 0.00113 -0.00019 0.00042
Si13 0.01252 -0.01549 -0.00513
Si14 -0.00025 -0.00025 0.00014
Si15 0.00027 -0.00008 -0.00043
Si16 0.00039 -0.00003 -0.00086
Si17 0.00105 -0.00007 -0.00022
Si18 0.00001 0.00014 -0.00009
Si19 0.00005 -0.00007 0.00039
Si20 0.01188 0.01553 -0.00399
Si21 0.00053 0.00012 -0.00100
Si22 0.00013 -0.00007 0.00002
Si23 -0.00015 -0.00006 0.00022
Si24 0.00106 -0.00005 0.00026
Ni1 0.00218 -0.00029 -0.01812
Ni2 -0.00024 0.00018 0.00060
Ni3 0.18308 -0.00022 -0.00454
Ni4 -0.27513 -0.00065 0.03539
Ni5 0.00032 0.00023 0.00017
Ni6 0.00170 0.00018 0.00140
Ni7 0.00018 -0.00023 -0.00050
Ni8 0.00419 0.00012 -0.02366
Ni9 -0.00032 0.00013 -0.00005
Ni10 0.00027 0.00005 0.00021
Ni11 0.00135 -0.00018 0.00116
Ni12 -0.00014 -0.00009 -0.00027
Ni13 0.00089 -0.00027 0.00091
Ni14 -0.00027 0.00027 0.00009
Ni15 0.00195 0.00024 -0.00124
Ni16 0.00011 0.00004 -0.00075
Ni17 0.00042 0.00015 0.00001
Ni18 0.00156 -0.00047 0.00165
Ni19 0.00026 -0.00014 -0.00010
Ni20 0.00045 0.00003 0.00058
Ni21 0.00004 -0.00019 -0.00038
Ni22 -0.00027 -0.00005 0.00070
Ni23 0.00123 0.00051 0.00118
Ni24 0.00021 -0.00024 -0.00032
In1 -0.00041 0.00004 -0.00009
In2 -0.00041 0.00037 -0.00005
In3 0.00045 -0.00033 0.00007
In4 -0.00039 -0.00021 0.00018
In5 -0.00034 0.00033 0.00062
In6 0.00041 0.00066 -0.00003
In7 0.00013 -0.00024 -0.00031
In8 -0.00040 -0.00071 0.00006
In9 0.00040 0.00004 -0.00032
In10 -0.00026 -0.00002 -0.00002
In11 0.00037 0.00018 -0.00014
In12 -0.00033 -0.00009 0.00020
In13 0.00009 0.00027 0.00024
In14 0.00019 -0.00017 0.00006
In15 -0.00009 -0.00027 -0.00025
In16 -0.00021 0.00018 -0.00005

Ni4 moved by -0.01500 0.00000 0.00009; energy -245367.853341
Si1 -0.01263 -0.01733 0.00577
Si2 -0.00012 -0.00004 0.00010
Si3 0.00015 0.00007 0.00011
Si4 -0.01264 -0.00021 -0.01481
Si5 -0.00057 -0.00002 0.00010
Si6 -0.00045 0.00009 0.00023
Si7 0.00024 -0.00005 0.00044
Si8 -0.01151 0.01409 0.00264
Si9 -0.01088 -0.00022 -0.01062
Si10 -0.00013 0.00012 0.00013
Si11 -0.00033 0.00005 -0.00003
Si12 -0.00043 0.00007 -0.00030
Si13 -0.01273 0.01725 0.00515
Si14 0.00005 -0.00037 0.00029
Si15 -0.00016 0.00001 0.00053
Si16 -0.00049 0.00010 0.00076
Si17 -0.00049 0.00002 0.00005
Si18 -0.00056 -0.00010 0.00025
Si19 -0.00002 -0.00002 0.00045
Si20 -0.01152 -0.01438 0.00273
Si21 -0.00064 0.00006 0.00070
Si22 -0.00003 -0.00011 0.00028
Si23 -0.00021 -0.00009 0.00011
Si24 -0.00070 0.00015 -0.00054
Ni1 -0.00197 -0.00004 0.01904
Ni2 0.00010 0.00016 -0.00115
Ni3 -0.18288 -0.00004 0.00502
Ni4 0.27502 0.00055 -0.03610
Ni5 0.00000 0.00013 -0.00012
Ni6 -0.00199 -0.00055 -0.00142
Ni7 0.00021 -0.00023 0.00001
Ni8 -0.00465 0.00033 0.02366
Ni9 -0.00009 0.00009 -0.00031
Ni10 0.00002 0.00007 0.00029
Ni11 -0.00108 0.00027 -0.00026
Ni12 -0.00014 -0.00003 -0.00065
Ni13 -0.00050 -0.00026 -0.00053
Ni14 -0.00015 0.00026 -0.00045
Ni15 -0.00207 0.00015 0.00162
Ni16 0.00018 0.00010 -0.00015
Ni17 0.00018 0.00017 -0.00022
Ni18 -0.00214 0.00017 -0.00141
Ni19 0.00031 -0.00004 0.00032
Ni20 -0.00099 0.00015 -0.00083
Ni21 0.00008 -0.00019 0.00001
Ni22 -0.00003 -0.00009 0.00020
Ni23 -0.00156 0.00005 -0.00024
Ni24 0.00011 -0.00030 -0.00064
In1 0.00039 -0.00004 0.00010
In2 -0.00019 0.00030 -0.00018
In3 0.00016 -0.00034 0.00016
In4 -0.00049 -0.00024 -0.00014
In5 0.00004 0.00014 -0.00005
In6 0.00036 0.00068 -0.00001
In7 0.00018 -0.00024 -0.00027
In8 -0.00038 -0.00063 -0.00004
In9 0.00038 0.00019 -0.00025
In10 0.00027 0.00002 0.00001
In11 0.00051 0.00026 0.00010
In12 -0.00045 -0.00013 0.00038
In13 0.00007 0.00025 0.00037
In14 0.00031 -0.00012 0.00003
In15 -0.00005 -0.00026 -0.00036
In16 -0.00030 0.00012 -0.00005

Ni4 moved by -0.00003 0.01500 -0.00007; energy -245367.854729
Si1 0.01489 0.02757 -0.00917
Si2 -0.00035 0.00002 -0.00004
Si3 0.00014 0.00004 0.00010
Si4 -0.00015 0.00615 -0.00041
Si5 0.00003 0.00078 -0.00292
Si6 -0.00014 0.00047 -0.00057
Si7 0.00035 0.00001 0.00037
Si8 -0.01235 0.02289 0.00614
Si9 0.00001 0.00685 -0.00003
Si10 -0.00012 0.00002 0.00007
Si11 -0.00036 0.00003 0.00000
Si12 0.00055 0.00084 0.00288
Si13 -0.01556 0.02888 0.00900
Si14 -0.00005 -0.00020 0.00026
Si15 0.00004 -0.00008 0.00008
Si16 -0.00005 -0.00061 -0.00006
Si17 0.00040 0.00083 0.00273
Si18 -0.00030 0.00055 0.00072
Si19 0.00004 0.00004 0.00041
Si20 0.01381 0.02446 -0.00753
Si21 -0.00014 -0.00042 -0.00013
Si22 0.00004 -0.00010 0.00016
Si23 -0.00020 -0.00001 0.00014
Si24 -0.00001 0.00102 -0.00298
Ni1 0.00019 -0.01006 0.00010
Ni2 -0.00007 0.00011 -0.00027
Ni3 0.00006 -0.02662 0.00024
Ni4 -0.00022 -0.08503 0.00013
Ni5 0.00006 -0.00001 0.00022
Ni6 -0.00205 -0.00019 -0.00162
Ni7 0.00020 -0.00015 -0.00030
Ni8 -0.00041 -0.01109 0.00091
Ni9 -0.00022 0.00018 -0.00020
Ni10 0.00013 0.00009 0.00029
Ni11 0.00160 -0.00002 0.00112
Ni12 -0.00013 -0.00006 -0.00042
Ni13 0.00020 -0.00175 0.00016
Ni14 -0.00022 0.00049 -0.00016
Ni15 -0.00001 -0.00495 0.00016
Ni16 0.00006 0.02183 -0.00056
Ni17 0.00041 -0.00002 -0.00037
Ni18 0.00161 -0.00018 0.00175
Ni19 0.00026 -0.00015 0.00014
Ni20 -0.00025 -0.00176 -0.00015
Ni21 0.00004 -0.00023 -0.00017
Ni22 -0.00013 -0.00003 0.00043
Ni23 -0.00165 0.00023 -0.00030
Ni24 0.00014 -0.00029 -0.00053
In1 0.00001 -0.00002 0.00002
In2 -0.00025 0.00034 -0.00013
In3 0.00023 -0.00038 0.00015
In4 -0.00050 -0.00022 0.00001
In5 -0.00011 -0.00005 0.00036
In6 0.00027 0.00060 -0.00005
In7 0.00020 -0.00021 -0.00029
In8 -0.00062 -0.00034 -0.00002
In9 0.00044 0.00014 -0.00026
In10 -0.00001 -0.00018 -0.00001
In11 0.00049 0.00024 -0.00005
In12 -0.00029 -0.00012 0.00042
In13 0.00015 -0.00003 0.00040
In14 0.00020 -0.00011 0.00005
In15 -0.00005 -0.00021 -0.00027
In16 -0.00025 0.00020 -0.00014

Ni4 moved by 0.00003 -0.01500 0.00007; energy -245367.854763
Si1 -0.01575 -0.02939 0.01009
Si2 -0.00019 -0.00021 0.00002
Si3 0.00012 0.00016 0.00009
Si4 -0.00017 -0.00635 -0.00003
Si5 0.00029 -0.00074 0.00277
Si6 -0.00021 -0.00054 0.00069
Si7 0.00027 -0.00011 0.00037
Si8 0.01297 -0.02453 -0.00760
Si9 0.00025 -0.00707 0.00006
Si10 -0.00011 0.00020 0.00007
Si11 -0.00035 0.00014 -0.00007
Si12 0.00018 -0.00099 -0.00273
Si13 0.01438 -0.02629 -0.00856
Si14 -0.00015 -0.00042 0.00017
Si15 0.00008 0.00000 0.00002
Si16 -0.00003 0.00068 -0.00011
Si17 0.00013 -0.00083 -0.00291
Si18 -0.00026 -0.00051 -0.00057
Si19 0.00000 -0.00012 0.00041
Si20 -0.01259 -0.02266 0.00597
Si21 -0.00001 0.00061 -0.00008
Si22 0.00006 -0.00008 0.00014
Si23 -0.00017 -0.00014 0.00018
Si24 0.00038 -0.00090 0.00275
Ni1 0.00009 0.00972 -0.00002
Ni2 -0.00006 0.00022 -0.00028
Ni3 0.00039 0.02642 0.00010
Ni4 0.00031 0.08497 -0.00093
Ni5 0.00025 0.00036 -0.00018
Ni6 0.00177 -0.00014 0.00162
Ni7 0.00020 -0.00030 -0.00018
Ni8 -0.00018 0.01155 0.00009
Ni9 -0.00019 0.00004 -0.00017
Ni10 0.00016 0.00003 0.00023
Ni11 -0.00136 0.00013 -0.00025
Ni12 -0.00016 -0.00006 -0.00051
Ni13 0.00014 0.00121 0.00022
Ni14 -0.00021 0.00004 -0.00019
Ni15 -0.00010 0.00534 0.00023
Ni16 0.00024 -0.02170 -0.00036
Ni17 0.00019 0.00034 0.00016
Ni18 -0.00217 -0.00015 -0.00149
Ni19 0.00031 -0.00003 0.00008
Ni20 -0.00021 0.00195 -0.00014
Ni21 0.00008 -0.00015 -0.00021
Ni22 -0.00018 -0.00011 0.00048
Ni23 0.00128 0.00032 0.00121
Ni24 0.00018 -0.00025 -0.00043
In1 -0.00003 0.00002 0.00001
In2 -0.00036 0.00033 -0.00010
In3 0.00038 -0.00028 0.00008
In4 -0.00038 -0.00023 0.00002
In5 -0.00019 0.00053 0.00020
In6 0.00051 0.00075 0.00000
In7 0.00012 -0.00027 -0.00029
In8 -0.00016 -0.00099 0.00005
In9 0.00034 0.00008 -0.00032
In10 0.00001 0.00018 0.00001
In11 0.00039 0.00020 0.00001
In12 -0.00050 -0.00010 0.00016
In13 0.00002 0.00055 0.00020
In14 0.00031 -0.00018 0.00004
In15 -0.00009 -0.00031 -0.00034
In16 -0.00027 0.00009 0.00003

Ni4 moved by -0.00018 -0.00066 0.01498; energy -245367.854169
Si1 -0.00548 -0.01142 0.00847
Si2 -0.00029 0.00006 -0.00015
Si3 0.00037 0.00007 0.00027
Si4 0.01612 -0.00015 0.02876
Si5 -0.00021 -0.00039 0.00437
Si6 -0.00014 0.00146 -0.00068
Si7 0.00034 -0.00001 0.00044
Si8 -0.00381 0.00842 0.00614
Si9 0.01064 -0.00010 0.01924
Si10 -0.00007 0.00014 0.00013
Si11 -0.00045 0.00006 -0.00019
Si12 0.00011 0.00102 0.00269
Si13 -0.00396 0.00852 0.00714
Si14 -0.00015 -0.00044 0.00004
Si15 0.00010 0.00001 0.00055
Si16 -0.00078 0.00012 0.00047
Si17 -0.00012 0.00036 0.00408
Si18 -0.00022 -0.00152 -0.00073
Si19 0.00012 -0.00008 0.00046
Si20 -0.00492 -0.01071 0.00675
Si21 -0.00069 -0.00003 0.00001
Si22 0.00003 -0.00010 0.00036
Si23 -0.00032 -0.00010 -0.00020
Si24 -0.00023 -0.00083 0.00254
Ni1 -0.02276 0.00062 0.04556
Ni2 0.00028 0.00018 -0.00167
Ni3 0.00251 0.00103 -0.03125
Ni4 0.03753 0.00356 -0.16048
Ni5 -0.00006 0.00007 -0.00013
Ni6 -0.00007 -0.00280 0.00182
Ni7 0.00030 -0.00026 0.00025
Ni8 -0.02692 0.00098 0.05015
Ni9 -0.00017 0.00010 -0.00044
Ni10 0.00011 0.00009 0.00063
Ni11 -0.00047 0.00211 0.00206
Ni12 -0.00006 -0.00004 -0.00072
Ni13 0.00000 -0.00023 -0.00013
Ni14 0.00043 0.00022 0.00102
Ni15 0.00126 0.00043 0.00208
Ni16 -0.00012 -0.00100 -0.00322
Ni17 0.00005 0.00021 -0.00027
Ni18 -0.00039 0.00251 0.00173
Ni19 0.00020 -0.00002 0.00041
Ni20 0.00011 0.00021 0.00022
Ni21 -0.00011 -0.00016 -0.00005
Ni22 0.00017 -0.00013 0.00052
Ni23 -0.00072 -0.00167 0.00228
Ni24 0.00016 -0.00025 -0.00048
In1 0.00172 -0.00006 -0.00125
In2 -0.00016 0.00027 -0.00028
In3 0.00017 -0.00024 0.00010
In4 -0.00016 -0.00043 -0.00020
In5 0.00064 0.00026 -0.00045
In6 0.00042 0.00070 0.00006
In7 0.00018 -0.00024 -0.00021
In8 -0.00043 -0.00066 0.00027
In9 0.00033 0.00024 -0.00034
In10 -0.00026 0.00005 0.00043
In11 0.00043 0.00031 0.00002
In12 -0.00066 -0.00021 0.00014
In13 0.00037 0.00009 0.00050
In14 0.00052 -0.00013 0.00017
In15 -0.00012 -0.00029 -0.00032
In16 -0.00025 0.00019 0.00049

Ni4 moved by 0.00018 0.00066 -0.01498; energy -245367.854188
Si1 0.00579 0.01120 -0.00839
Si2 -0.00025 -0.00025 0.00015
Si3 -0.00012 0.00013 -0.00010
Si4 -0.01479 -0.00004 -0.02678
Si5 0.00055 0.00041 -0.00448
Si6 -0.00020 -0.00152 0.00082
Si7 0.00027 -0.00010 0.00031
Si8 0.00332 -0.00855 -0.00687
Si9 -0.01174 -0.00013 -0.02108
Si10 -0.00015 0.00007 0.00000
Si11 -0.00026 0.00010 0.00013
Si12 0.00062 -0.00116 -0.00252
Si13 0.00403 -0.00767 -0.00756
Si14 -0.00006 -0.00019 0.00040
Si15 0.00000 -0.00008 -0.00045
Si16 0.00070 -0.00005 -0.00058
Si17 0.00067 -0.00035 -0.00423
Si18 -0.00033 0.00156 0.00090
Si19 -0.00009 -0.00001 0.00038
Si20 0.00511 0.01118 -0.00764
Si21 0.00056 0.00021 -0.00030
Si22 0.00006 -0.00008 -0.00006
Si23 -0.00005 -0.00005 0.00052
Si24 0.00063 0.00094 -0.00275
Ni1 0.02146 -0.00090 -0.04263
Ni2 -0.00040 0.00016 0.00109
Ni3 -0.00205 -0.00124 0.03146
Ni4 -0.03853 -0.00363 0.15986
Ni5 0.00037 0.00029 0.00020
Ni6 -0.00023 0.00242 -0.00178
Ni7 0.00009 -0.00019 -0.00072
Ni8 0.02827 -0.00060 -0.05241
Ni9 -0.00024 0.00012 0.00006
Ni10 0.00019 0.00003 -0.00013
Ni11 0.00076 -0.00205 -0.00122
Ni12 -0.00023 -0.00008 -0.00021
Ni13 0.00039 -0.00031 0.00053
Ni14 -0.00085 0.00031 -0.00136
Ni15 -0.00138 -0.00004 -0.00169
Ni16 0.00043 0.00113 0.00231
Ni17 0.00054 0.00012 0.00009
Ni18 -0.00019 -0.00282 -0.00144
Ni19 0.00036 -0.00016 -0.00019
Ni20 -0.00062 -0.00002 -0.00052
Ni21 0.00023 -0.00022 -0.00032
Ni22 -0.00046 -0.00001 0.00036
Ni23 0.00040 0.00226 -0.00140
Ni24 0.00016 -0.00028 -0.00049
In1 -0.00174 0.00005 0.00127
In2 -0.00044 0.00039 0.00005
In3 0.00043 -0.00042 0.00013
In4 -0.00072 -0.00002 0.00023
In5 -0.00094 0.00023 0.00100
In6 0.00036 0.00064 -0.00011
In7 0.00013 -0.00024 -0.00038
In8 -0.00038 -0.00068 -0.00026
In9 0.00046 -0.00001 -0.00023
In10 0.00026 -0.00006 -0.00042
In11 0.00045 0.00013 -0.00005
In12 -0.00012 -0.00002 0.00042
In13 -0.00019 0.00043 0.00007
In14 -0.00002 -0.00016 -0.00009
In15 -0.00002 -0.00024 -0.00029
In16 -0.00028 0.00011 -0.00061

Ni5 moved by 0.01500 0.00000 -0.00009; energy -245367.854164
Si1 0.00022 0.00008 -0.00009
Si2 0.00231 -0.00013 -0.01291
Si3 0.01853 -0.02213 0.01204
Si4 -0.00027 0.00057 -0.00034
Si5 0.00038 0.00005 -0.00009
Si6 0.05813 0.00000 -0.00137
Si7 0.00053 -0.00009 0.00020
Si8 -0.00036 0.00003 -0.00045
Si9 0.00010 -0.00009 -0.00010
Si10 -0.00005 0.00004 0.00071
Si11 -0.00040 0.00009 -0.00004
Si12 0.00031 -0.00007 0.00003
Si13 0.00029 0.00031 -0.00059
Si14 0.00111 -0.00033 0.00132
Si15 0.01846 0.02273 0.01178
Si16 -0.00020 -0.00066 -0.00031
Si17 0.00608 -0.00004 -0.00329
Si18 0.00037 0.00004 -0.00016
Si19 0.00021 -0.00004 0.00020
Si20 0.00007 0.00006 -0.00040
Si21 -0.00007 0.00007 -0.00018
Si22 0.00011 -0.00002 0.00076
Si23 0.00000 -0.00004 0.00043
Si24 0.00020 0.00009 -0.00021
Ni1 -0.00003 -0.00056 0.00019
Ni2 0.02872 0.03075 -0.00890
Ni3 0.00032 -0.00013 0.00046
Ni4 0.00001 -0.00016 -0.00048
Ni5 -0.16391 -0.00045 0.00600
Ni6 0.00020 -0.00019 -0.00053
Ni7 0.00031 -0.00030 -0.00096
Ni8 -0.00017 0.00021 0.00011
Ni9 -0.00070 -0.00005 -0.00062
Ni10 0.00198 -0.00185 0.00029
Ni11 0.00008 0.00008 0.00047
Ni12 -0.00023 -0.00004 -0.00046
Ni13 0.00008 0.00013 0.00004
Ni14 0.02883 -0.03010 -0.00813
Ni15 0.00011 0.00024 0.00052
Ni16 0.00027 0.00017 -0.00072
Ni17 0.00026 0.00018 0.00179
Ni18 0.00180 -0.00016 -0.00135
Ni19 0.00046 -0.00011 -0.00065
Ni20 -0.00026 0.00008 -0.00029
Ni21 -0.00041 0.00004 -0.00047
Ni22 0.00164 0.00191 0.00044
Ni23 -0.00015 0.00028 0.00051
Ni24 0.00039 -0.00030 -0.00034
In1 -0.00279 0.00223 0.00290
In2 -0.00033 0.00040 -0.00004
In3 0.00022 -0.00030 0.00012
In4 -0.00040 -0.00026 0.00001
In5 -0.00015 0.00024 0.00028
In6 0.00036 0.00067 -0.00001
In7 0.00021 -0.00033 -0.00028
In8 -0.00036 -0.00067 0.00001
In9 0.00035 0.00012 -0.00030
In10 -0.00277 -0.00237 0.00309
In11 0.00045 0.00014 0.00004
In12 -0.00043 -0.00016 0.00025
In13 0.00004 0.00024 0.00031
In14 0.00022 -0.00007 0.00005
In15 -0.00005 -0.00019 -0.00029
In16 -0.00022 0.00015 0.00000

Ni5 moved by -0.01500 0.00000 0.00009; energy -245367.854156
Si1 0.00033 0.00011 0.00012
Si2 -0.00307 -0.00006 0.01363
Si3 -0.01801 0.02132 -0.01139
Si4 0.00001 -0.00076 0.00014
Si5 -0.00003 0.00001 0.00001
Si6 -0.05618 -0.00008 -0.00007
Si7 0.00008 -0.00002 0.00049
Si8 -0.00025 0.00008 -0.00028
Si9 0.00012 -0.00013 -0.00003
Si10 -0.00017 0.00018 -0.00056
Si11 -0.00031 0.00007 -0.00003
Si12 0.00040 -0.00009 0.00004
Si13 -0.00011 0.00031 0.00020
Si14 -0.00133 -0.00029 -0.00089
Si15 -0.01811 -0.02179 -0.01124
Si16 0.00009 0.00071 0.00019
Si17 -0.00561 0.00000 0.00310
Si18 -0.00089 0.00000 0.00028
Si19 -0.00019 -0.00005 0.00065
Si20 -0.00008 0.00003 -0.00042
Si21 -0.00003 0.00011 -0.00011
Si22 -0.00001 -0.00016 -0.00046
Si23 -0.00036 -0.00011 -0.00011
Si24 0.00017 0.00005 -0.00011
Ni1 0.00015 0.00020 0.00034
Ni2 -0.02905 -0.03189 0.00878
Ni3 0.00009 -0.00010 -0.00012
Ni4 -0.00030 0.00004 -0.00005
Ni5 0.16211 0.00081 -0.00708
Ni6 -0.00050 -0.00017 0.00046
Ni7 0.00007 -0.00016 0.00047
Ni8 -0.00022 0.00025 0.00037
Ni9 0.00030 0.00025 0.00024
Ni10 -0.00170 0.00195 0.00027
Ni11 0.00020 0.00004 0.00045
Ni12 -0.00006 -0.00007 -0.00047
Ni13 0.00033 -0.00064 0.00029
Ni14 -0.02946 0.03211 0.00819
Ni15 -0.00022 0.00016 -0.00016
Ni16 0.00003 -0.00003 -0.00019
Ni17 0.00037 0.00014 -0.00205
Ni18 -0.00240 -0.00016 0.00164
Ni19 0.00010 -0.00007 0.00088
Ni20 -0.00031 0.00010 0.00006
Ni21 0.00053 -0.00040 0.00009
Ni22 -0.00195 -0.00201 0.00052
Ni23 -0.00017 0.00026 0.00045
Ni24 -0.00008 -0.00023 -0.00060
In1 0.00280 -0.00209 -0.00279
In2 -0.00027 0.00027 -0.00020
In3 0.00038 -0.00036 0.00011
In4 -0.00048 -0.00019 0.00003
In5 -0.00016 0.00024 0.00031
In6 0.00042 0.00068 -0.00003
In7 0.00010 -0.00015 -0.00029
In8 -0.00041 -0.00068 0.00003
In9 0.00043 0.00010 -0.00028
In10 0.00278 0.00223 -0.00297
In11 0.00043 0.00030 -0.00008
In12 -0.00035 -0.00006 0.00033
In13 0.00010 0.00029 0.00030
In14 0.00029 -0.00022 0.00004
In15 -0.00010 -0.00033 -0.00031
In16 -0.00029 0.00015 -0.00010

Ni5 moved by -0.00003 0.01500 -0.00007; energy -245367.853759
Si1 0.00028 0.00061 0.00000
Si2 -0.00034 0.00116 0.00012
Si3 -0.02491 0.04615 -0.01682
Si4 -0.00023 -0.00026 -0.00038
Si5 0.00017 0.00013 -0.00006
Si6 -0.00063 0.00074 0.00006
Si7 0.00028 -0.00020 0.00044
Si8 -0.00032 0.00034 -0.00036
Si9 0.00011 -0.00015 0.00002
Si10 -0.00030 0.00002 0.00038
Si11 -0.00033 0.00025 -0.00006
Si12 0.00036 0.00001 0.00003
Si13 0.00010 0.00040 -0.00021
Si14 -0.00013 -0.00194 0.00024
Si15 0.02754 0.04989 0.01806
Si16 0.00006 -0.00010 0.00022
Si17 0.00023 -0.00065 -0.00005
Si18 -0.00032 -0.00152 0.00006
Si19 -0.00005 -0.00024 0.00044
Si20 0.00000 -0.00003 -0.00041
Si21 -0.00007 0.00004 -0.00023
Si22 0.00032 -0.00017 -0.00015
Si23 -0.00014 -0.00003 0.00011
Si24 0.00017 0.00000 -0.00013
Ni1 -0.00060 -0.00002 0.00128
Ni2 0.02620 0.03400 -0.01225
Ni3 0.00023 0.00021 0.00007
Ni4 -0.00010 -0.00024 -0.00038
Ni5 -0.00012 -0.21681 0.00084
Ni6 -0.00017 -0.00286 -0.00001
Ni7 0.00036 0.00002 -0.00021
Ni8 -0.00028 0.00026 -0.00018
Ni9 0.00049 0.00037 -0.00020
Ni10 0.00047 0.00003 -0.00237
Ni11 0.00013 0.00003 0.00051
Ni12 -0.00016 -0.00029 -0.00047
Ni13 0.00089 -0.00013 -0.00090
Ni14 -0.02775 0.03518 0.01167
Ni15 -0.00011 0.00053 0.00031
Ni16 0.00015 -0.00012 -0.00040
Ni17 0.00014 0.01348 -0.00021
Ni18 -0.00031 -0.00122 0.00017
Ni19 0.00008 0.00013 0.00016
Ni20 -0.00018 0.00018 0.00030
Ni21 -0.00061 -0.00012 -0.00047
Ni22 -0.00037 -0.00010 0.00301
Ni23 -0.00016 0.00027 0.00043
Ni24 0.00013 -0.00054 -0.00046
In1 0.00059 0.02128 0.02372
In2 -0.00033 0.00031 -0.00011
In3 0.00033 -0.00038 0.00008
In4 -0.00044 -0.00022 0.00005
In5 -0.00018 0.00028 0.00031
In6 0.00042 0.00063 -0.00001
In7 0.00007 -0.00032 -0.00023
In8 -0.00040 -0.00070 0.00002
In9 0.00042 0.00013 -0.00029
In10 -0.00079 0.02210 -0.02527
In11 0.00039 0.00025 -0.00003
In12 -0.00040 -0.00007 0.00034
In13 0.00011 0.00027 0.00027
In14 0.00030 -0.00003 0.00005
In15 -0.00003 -0.00032 -0.00036
In16 -0.00028 0.00013 -0.00009

Ni5 moved by 0.00003 -0.01500 0.00007; energy -245367.853752
Si1 0.00026 -0.00042 0.00003
Si2 -0.00032 -0.00134 0.00000
Si3 0.02717 -0.04891 0.01844
Si4 -0.00003 0.00004 0.00019
Si5 0.00019 -0.00006 -0.00005
Si6 -0.00031 -0.00081 -0.00003
Si7 0.00037 0.00009 0.00032
Si8 -0.00029 -0.00024 -0.00038
Si9 0.00011 -0.00007 -0.00015
Si10 0.00008 0.00018 -0.00025
Si11 -0.00037 -0.00008 0.00000
Si12 0.00035 -0.00018 0.00004
Si13 0.00012 0.00022 -0.00025
Si14 -0.00011 0.00132 0.00021
Si15 -0.02542 -0.04695 -0.01656
Si16 -0.00018 0.00019 -0.00032
Si17 0.00031 0.00062 -0.00009
Si18 -0.00030 0.00155 0.00026
Si19 0.00007 0.00015 0.00038
Si20 -0.00002 0.00011 -0.00042
Si21 -0.00003 0.00014 -0.00006
Si22 -0.00022 0.00001 0.00045
Si23 -0.00022 -0.00012 0.00019
Si24 0.00019 0.00015 -0.00019
Ni1 0.00074 -0.00029 -0.00073
Ni2 -0.02788 -0.03498 0.01223
Ni3 0.00018 -0.00043 0.00030
Ni4 -0.00019 0.00013 -0.00015
Ni5 0.00069 0.21714 -0.00183
Ni6 -0.00014 0.00251 -0.00004
Ni7 0.00002 -0.00046 -0.00027
Ni8 -0.00012 0.00020 0.00066
Ni9 -0.00090 -0.00002 -0.00025
Ni10 -0.00020 0.00009 0.00286
Ni11 0.00015 0.00009 0.00041
Ni12 -0.00012 0.00017 -0.00048
Ni13 -0.00046 -0.00042 0.00126
Ni14 0.02580 -0.03333 -0.01153
Ni15 -0.00001 -0.00014 0.00008
Ni16 0.00015 0.00025 -0.00052
Ni17 0.00029 -0.01316 0.00002
Ni18 -0.00030 0.00090 0.00004
Ni19 0.00046 -0.00032 0.00007
Ni20 -0.00039 0.00000 -0.00053
Ni21 0.00073 -0.00039 0.00001
Ni22 0.00006 -0.00004 -0.00213
Ni23 -0.00015 0.00027 0.00053
Ni24 0.00017 0.00001 -0.00048
In1 -0.00068 -0.02238 -0.02515
In2 -0.00028 0.00037 -0.00011
In3 0.00027 -0.00029 0.00015
In4 -0.00044 -0.00023 -0.00002
In5 -0.00013 0.00020 0.00027
In6 0.00035 0.00071 -0.00003
In7 0.00024 -0.00016 -0.00035
In8 -0.00038 -0.00065 0.00002
In9 0.00036 0.00009 -0.00029
In10 0.00070 -0.02102 0.02383
In11 0.00049 0.00020 -0.00001
In12 -0.00038 -0.00015 0.00024
In13 0.00004 0.00025 0.00033
In14 0.00021 -0.00026 0.00004
In15 -0.00012 -0.00020 -0.00024
In16 -0.00023 0.00017 -0.00001

Ni5 moved by -0.00018 -0.00066 0.01498; energy -245367.854600
Si1 0.00051 0.00008 -0.00009
Si2 -0.01854 -0.00009 0.02752
Si3 0.01688 -0.02246 0.01055
Si4 -0.00076 -0.00161 -0.00018
Si5 0.00204 -0.00002 -0.00115
Si6 -0.00763 0.00001 0.01392
Si7 0.00251 -0.00010 0.00342
Si8 -0.00054 0.00004 -0.00026
Si9 0.00002 0.00004 -0.00012
Si10 -0.00002 0.00043 -0.00053
Si11 -0.00013 0.00008 -0.00085
Si12 0.00045 -0.00003 -0.00012
Si13 0.00068 0.00027 -0.00316
Si14 0.00059 -0.00025 0.00009
Si15 0.01417 0.01800 0.00850
Si16 -0.00064 0.00157 -0.00019
Si17 0.00029 0.00008 0.00478
Si18 0.00026 0.00009 0.00158
Si19 0.00004 -0.00006 0.00011
Si20 -0.00011 0.00001 -0.00076
Si21 -0.00023 -0.00003 -0.00016
Si22 0.00014 -0.00037 -0.00047
Si23 -0.00058 -0.00011 -0.00007
Si24 0.00021 0.00003 0.00020
Ni1 -0.00027 0.00143 0.00425
Ni2 -0.01120 -0.01360 -0.00471
Ni3 0.00014 0.00020 0.00147
Ni4 0.00000 0.00015 -0.00042
Ni5 0.00831 0.01058 -0.11022
Ni6 -0.00067 -0.00007 -0.00350
Ni7 0.00034 -0.00009 0.00007
Ni8 -0.00031 0.00015 0.00017
Ni9 -0.00048 -0.00021 0.00185
Ni10 0.00154 -0.00156 0.00215
Ni11 0.00021 0.00000 0.00097
Ni12 -0.00027 0.00007 0.00152
Ni13 -0.00024 -0.00189 0.00439
Ni14 -0.00826 0.01016 -0.00616
Ni15 -0.00013 -0.00012 0.00165
Ni16 0.00026 -0.00016 -0.00056
Ni17 0.00217 -0.00045 -0.00481
Ni18 -0.00180 -0.00010 -0.00028
Ni19 0.00036 -0.00027 0.00020
Ni20 -0.00034 0.00020 -0.00025
Ni21 -0.00008 -0.00011 0.00184
Ni22 0.00129 0.00167 0.00212
Ni23 -0.00010 0.00028 0.00010
Ni24 0.00028 -0.00027 -0.00054
In1 -0.00045 0.02102 0.02223
In2 -0.00024 0.00038 -0.00003
In3 0.00027 -0.00022 0.00005
In4 -0.00042 -0.00025 -0.00003
In5 -0.00014 0.00020 0.00015
In6 0.00049 0.00079 -0.00005
In7 0.00019 -0.00047 -0.00037
In8 -0.00034 -0.00072 0.00005
In9 0.00054 0.00014 -0.00039
In10 -0.00034 -0.02266 0.02454
In11 0.00039 0.00013 0.00000
In12 -0.00039 -0.00021 0.00015
In13 0.00008 0.00026 0.00014
In14 0.00023 -0.00017 0.00006
In15 0.00007 -0.00004 -0.00032
In16 -0.00031 0.00022 -0.00005

Ni5 moved by 0.00018 0.00066 -0.01498; energy -245367.854498
Si1 0.00006 0.00011 0.00011
Si2 0.01643 -0.00006 -0.02581
Si3 -0.01622 0.02198 -0.01054
Si4 0.00049 0.00144 -0.00005
Si5 -0.00172 0.00008 0.00105
Si6 0.00758 -0.00007 -0.01364
Si7 -0.00175 0.00000 -0.00258
Si8 -0.00008 0.00007 -0.00047
Si9 0.00020 -0.00027 -0.00002
Si10 -0.00019 -0.00021 0.00066
Si11 -0.00057 0.00008 0.00082
Si12 0.00026 -0.00014 0.00018
Si13 -0.00053 0.00035 0.00283
Si14 -0.00084 -0.00038 0.00033
Si15 -0.01386 -0.01771 -0.00863
Si16 0.00052 -0.00152 0.00004
Si17 0.00013 -0.00012 -0.00503
Si18 -0.00077 -0.00005 -0.00141
Si19 -0.00004 -0.00002 0.00070
Si20 0.00009 0.00007 -0.00006
Si21 0.00013 0.00022 -0.00014
Si22 -0.00003 0.00019 0.00077
Si23 0.00021 -0.00003 0.00038
Si24 0.00017 0.00012 -0.00052
Ni1 0.00045 -0.00185 -0.00380
Ni2 0.01103 0.01391 0.00402
Ni3 0.00027 -0.00046 -0.00115
Ni4 -0.00028 -0.00027 -0.00013
Ni5 -0.00734 -0.01009 0.11103
Ni6 0.00037 -0.00029 0.00339
Ni7 0.00004 -0.00037 -0.00061
Ni8 -0.00009 0.00032 0.00032
Ni9 0.00013 0.00058 -0.00231
Ni10 -0.00121 0.00161 -0.00158
Ni11 0.00007 0.00012 -0.00004
Ni12 -0.00002 -0.00019 -0.00248
Ni13 0.00070 0.00143 -0.00414
Ni14 0.00793 -0.00971 0.00571
Ni15 0.00001 0.00055 -0.00131
Ni16 0.00005 0.00030 -0.00038
Ni17 -0.00155 0.00076 0.00458
Ni18 0.00124 -0.00022 0.00079
Ni19 0.00019 0.00009 -0.00002
Ni20 -0.00023 -0.00002 0.00002
Ni21 0.00026 -0.00041 -0.00228
Ni22 -0.00155 -0.00174 -0.00117
Ni23 -0.00021 0.00026 0.00086
Ni24 0.00004 -0.00027 -0.00039
In1 0.00029 -0.02221 -0.02298
In2 -0.00036 0.00029 -0.00020
In3 0.00033 -0.00045 0.00018
In4 -0.00046 -0.00020 0.00007
In5 -0.00017 0.00028 0.00043
In6 0.00027 0.00055 0.00000
In7 0.00012 -0.00001 -0.00021
In8 -0.00043 -0.00063 -0.00001
In9 0.00024 0.00008 -0.00019
In10 0.00015 0.02408 -0.02555
In11 0.00049 0.00031 -0.00003
In12 -0.00038 -0.00001 0.00043
In13 0.00007 0.00026 0.00046
In14 0.00029 -0.00012 0.00004
In15 -0.00022 -0.00048 -0.00029
In16 -0.00020 0.00007 -0.00005

Ni7 moved by 0.01500 0.00000 -0.00009; energy -245367.854206
Si1 0.00029 0.00015 0.00004
Si2 -0.00023 0.00025 -0.00070
Si3 0.00088 0.00011 0.00017
Si4 -0.00007 -0.00010 -0.00011
Si5 0.00022 0.00016 -0.00006
Si6 -0.00030 -0.00016 -0.00049
Si7 0.00113 -0.00169 0.00318
Si8 -0.00028 0.00009 -0.00037
Si9 0.00012 -0.00008 -0.00009
Si10 0.07913 0.00047 0.00129
Si11 0.01329 0.01678 0.00778
Si12 0.00024 -0.00007 0.00004
Si13 0.00009 0.00026 -0.00017
Si14 -0.00010 -0.00069 -0.00047
Si15 0.00045 -0.00007 0.00038
Si16 -0.00014 0.00003 -0.00005
Si17 0.00030 -0.00015 -0.00009
Si18 -0.00035 0.00017 -0.00049
Si19 0.00111 0.00185 0.00344
Si20 0.00009 0.00000 -0.00042
Si21 -0.00008 0.00005 -0.00015
Si22 -0.00033 -0.00009 -0.00125
Si23 0.01466 -0.02038 0.00879
Si24 0.00009 0.00002 -0.00037
Ni1 0.00001 -0.00019 0.00002
Ni2 -0.00176 0.00018 0.00082
Ni3 0.00020 -0.00013 0.00011
Ni4 -0.00016 -0.00006 -0.00015
Ni5 0.00028 0.00035 0.00017
Ni6 -0.00013 -0.00026 -0.00013
Ni7 -0.15948 0.00323 0.02436
Ni8 -0.00020 0.00019 0.00043
Ni9 0.00465 0.00041 0.01269
Ni10 0.00445 -0.00017 -0.02776
Ni11 0.00017 0.00002 0.00036
Ni12 0.01984 -0.01853 -0.00937
Ni13 0.00018 -0.00026 0.00030
Ni14 0.00014 0.00032 -0.00119
Ni15 -0.00011 0.00023 0.00026
Ni16 0.00013 0.00007 -0.00053
Ni17 0.00044 -0.00003 0.00002
Ni18 -0.00028 -0.00008 0.00005
Ni19 -0.00099 0.00012 0.00003
Ni20 -0.00020 0.00004 -0.00003
Ni21 0.00054 -0.00026 -0.00286
Ni22 0.00077 0.00001 0.00100
Ni23 -0.00009 0.00029 0.00054
Ni24 0.01930 0.01699 -0.00912
In1 0.00002 -0.00003 0.00008
In2 -0.00062 0.00059 -0.00027
In3 0.00029 -0.00038 0.00016
In4 -0.00051 -0.00026 0.00007
In5 -0.00009 0.00026 0.00034
In6 0.00069 0.00109 -0.00021
In7 -0.00011 0.00017 -0.00985
In8 -0.00036 -0.00062 0.00009
In9 0.00035 0.00030 -0.00059
In10 0.00006 0.00001 0.00030
In11 0.00084 0.00034 -0.00050
In12 -0.00060 -0.00019 0.00038
In13 0.00010 0.00025 0.00034
In14 0.00033 -0.00064 0.00018
In15 0.00183 -0.00038 -0.00045
In16 -0.00016 0.00007 0.00008

Ni7 moved by -0.01500 0.00000 0.00009; energy -245367.854174
Si1 0.00025 0.00003 -0.00002
Si2 -0.00031 -0.00042 0.00064
Si3 -0.00062 0.00008 0.00002
Si4 -0.00019 -0.00010 -0.00008
Si5 0.00012 -0.00010 -0.00006
Si6 -0.00005 0.00010 0.00060
Si7 -0.00054 0.00149 -0.00235
Si8 -0.00032 0.00002 -0.00036
Si9 0.00011 -0.00014 -0.00004
Si10 -0.07753 -0.00025 -0.00176
Si11 -0.01395 -0.01600 -0.00754
Si12 0.00047 -0.00010 0.00002
Si13 0.00010 0.00036 -0.00025
Si14 -0.00010 0.00005 0.00085
Si15 -0.00033 0.00000 -0.00028
Si16 0.00003 0.00004 -0.00006
Si17 0.00026 0.00012 -0.00006
Si18 -0.00022 -0.00015 0.00063
Si19 -0.00110 -0.00185 -0.00252
Si20 -0.00011 0.00009 -0.00041
Si21 -0.00002 0.00013 -0.00015
Si22 0.00044 -0.00009 0.00158
Si23 -0.01501 0.01955 -0.00817
Si24 0.00027 0.00013 0.00004
Ni1 0.00013 -0.00014 0.00053
Ni2 0.00166 0.00016 -0.00132
Ni3 0.00022 -0.00009 0.00025
Ni4 -0.00013 -0.00006 -0.00037
Ni5 0.00004 0.00001 -0.00014
Ni6 -0.00018 -0.00010 0.00010
Ni7 0.15845 -0.00364 -0.02516
Ni8 -0.00019 0.00027 0.00006
Ni9 -0.00523 -0.00020 -0.01352
Ni10 -0.00434 0.00029 0.02798
Ni11 0.00011 0.00009 0.00056
Ni12 -0.02023 0.01948 0.00895
Ni13 0.00023 -0.00028 0.00005
Ni14 -0.00056 0.00021 0.00082
Ni15 0.00000 0.00015 0.00011
Ni16 0.00016 0.00007 -0.00038
Ni17 0.00016 0.00034 -0.00025
Ni18 -0.00031 -0.00024 0.00017
Ni19 0.00156 -0.00031 0.00013
Ni20 -0.00037 0.00013 -0.00019
Ni21 -0.00047 -0.00012 0.00244
Ni22 -0.00107 -0.00015 -0.00010
Ni23 -0.00023 0.00025 0.00042
Ni24 -0.01909 -0.01856 0.00867
In1 -0.00002 0.00003 -0.00009
In2 0.00002 0.00009 0.00004
In3 0.00030 -0.00029 0.00007
In4 -0.00037 -0.00018 -0.00003
In5 -0.00022 0.00021 0.00024
In6 0.00008 0.00028 0.00020
In7 0.00055 -0.00064 0.00922
In8 -0.00041 -0.00073 -0.00005
In9 0.00043 -0.00008 0.00002
In10 -0.00006 -0.00001 -0.00030
In11 0.00004 0.00011 0.00046
In12 -0.00019 -0.00003 0.00020
In13 0.00005 0.00027 0.00027
In14 0.00016 0.00031 -0.00005
In15 -0.00199 -0.00015 -0.00014
In16 -0.00035 0.00022 -0.00017

Ni7 moved by -0.00003 0.01500 -0.00007; energy -245367.854191
Si1 0.00020 0.00012 -0.00001
Si2 -0.00046 0.00025 -0.00087
Si3 0.00012 0.00079 0.00010
Si4 -0.00012 -0.00007 -0.00006
Si5 0.00025 0.00007 0.00000
Si6 -0.00026 -0.00009 0.00026
Si7 0.00081 0.02112 -0.01379
Si8 -0.00026 0.00002 -0.00033
Si9 0.00011 -0.00013 -0.00007
Si10 -0.00052 0.00048 -0.00022
Si11 0.01918 0.03702 0.01550
Si12 0.00038 -0.00008 0.00016
Si13 0.00015 0.00032 -0.00020
Si14 0.00004 0.00003 0.00112
Si15 0.00005 0.00082 0.00006
Si16 -0.00003 0.00004 -0.00001
Si17 0.00017 -0.00002 -0.00013
Si18 -0.00018 -0.00008 -0.00009
Si19 -0.00018 0.01840 0.01155
Si20 -0.00005 0.00001 -0.00035
Si21 -0.00008 0.00008 -0.00013
Si22 -0.00003 -0.00578 0.00046
Si23 -0.02087 0.04029 -0.01683
Si24 0.00016 0.00022 -0.00014
Ni1 0.00003 -0.00018 0.00027
Ni2 0.00001 -0.00025 -0.00042
Ni3 0.00023 -0.00004 0.00019
Ni4 -0.00014 0.00001 -0.00030
Ni5 0.00009 0.00041 0.00016
Ni6 -0.00017 -0.00015 -0.00010
Ni7 0.00390 -0.15540 0.00305
Ni8 -0.00024 0.00027 0.00019
Ni9 -0.00020 -0.00652 -0.00004
Ni10 0.00004 -0.01126 0.00065
Ni11 0.00015 0.00005 0.00032
Ni12 -0.02469 0.02608 0.01387
Ni13 0.00022 -0.00031 0.00015
Ni14 -0.00020 0.00006 -0.00026
Ni15 -0.00008 0.00022 0.00021
Ni16 0.00014 0.00006 -0.00045
Ni17 0.00030 0.00042 -0.00022
Ni18 -0.00028 -0.00008 0.00008
Ni19 0.00008 0.01695 0.00021
Ni20 -0.00029 0.00008 -0.00009
Ni21 0.00008 -0.00243 -0.00004
Ni22 -0.00006 -0.00202 0.00026
Ni23 -0.00022 0.00035 0.00041
Ni24 0.02250 0.02396 -0.01423
In1 -0.00002 0.00006 -0.00002
In2 -0.00049 0.00052 -0.00015
In3 0.00047 -0.00034 0.00039
In4 -0.00045 -0.00037 0.00012
In5 -0.00019 0.00021 0.00027
In6 -0.00031 0.00086 -0.00056
In7 0.00031 -0.00262 -0.00069
In8 -0.00051 -0.00073 -0.00002
In9 0.00072 -0.00003 0.00014
In10 0.00002 0.00005 -0.00003
In11 0.00056 0.00051 0.00004
In12 -0.00055 -0.00016 0.00036
In13 -0.00002 0.00031 0.00032
In14 0.00078 -0.00052 0.00056
In15 0.00014 -0.00196 -0.00054
In16 -0.00028 0.00010 -0.00004

Ni7 moved by 0.00003 -0.01500 0.00007; energy -245367.854246
Si1 0.00034 0.00007 0.00003
Si2 -0.00009 -0.00043 0.00088
Si3 0.00015 -0.00059 0.00011
Si4 -0.00014 -0.00013 -0.00013
Si5 0.00009 0.00000 -0.00012
Si6 -0.00009 0.00003 -0.00014
Si7 -0.00033 -0.01980 0.01307
Si8 -0.00035 0.00009 -0.00040
Si9 0.00011 -0.00009 -0.00006
Si10 -0.00004 -0.00028 0.00031
Si11 -0.01846 -0.03468 -0.01430
Si12 0.00032 -0.00009 -0.00010
Si13 0.00005 0.00030 -0.00023
Si14 -0.00025 -0.00066 -0.00065
Si15 0.00007 -0.00090 0.00007
Si16 -0.00008 0.00002 -0.00010
Si17 0.00039 -0.00002 -0.00002
Si18 -0.00039 0.00011 0.00023
Si19 0.00008 -0.01986 -0.01207
Si20 0.00003 0.00008 -0.00047
Si21 -0.00002 0.00010 -0.00016
Si22 0.00004 0.00561 -0.00009
Si23 0.02214 -0.04291 0.01855
Si24 0.00020 -0.00008 -0.00019
Ni1 0.00010 -0.00016 0.00029
Ni2 -0.00012 0.00058 -0.00014
Ni3 0.00018 -0.00018 0.00018
Ni4 -0.00015 -0.00014 -0.00023
Ni5 0.00022 -0.00006 -0.00013
Ni6 -0.00014 -0.00022 0.00006
Ni7 -0.00332 0.15517 -0.00562
Ni8 -0.00015 0.00019 0.00029
Ni9 -0.00019 0.00674 -0.00014
Ni10 0.00005 0.01138 0.00042
Ni11 0.00013 0.00007 0.00061
Ni12 0.02324 -0.02517 -0.01409
Ni13 0.00019 -0.00022 0.00021
Ni14 -0.00024 0.00047 -0.00015
Ni15 -0.00003 0.00017 0.00016
Ni16 0.00016 0.00008 -0.00046
Ni17 0.00030 -0.00009 0.00000
Ni18 -0.00031 -0.00023 0.00013
Ni19 0.00029 -0.01716 0.00016
Ni20 -0.00028 0.00010 -0.00015
Ni21 0.00005 0.00206 -0.00035
Ni22 -0.00025 0.00188 0.00060
Ni23 -0.00009 0.00019 0.00055
Ni24 -0.02331 -0.02547 0.01396
In1 0.00002 -0.00006 0.00000
In2 -0.00012 0.00014 -0.00008
In3 0.00013 -0.00032 -0.00016
In4 -0.00044 -0.00007 -0.00009
In5 -0.00012 0.00027 0.00031
In6 0.00109 0.00048 0.00052
In7 0.00002 0.00215 0.00000
In8 -0.00026 -0.00062 0.00006
In9 0.00007 0.00025 -0.00072
In10 -0.00002 -0.00005 0.00003
In11 0.00033 -0.00008 -0.00005
In12 -0.00023 -0.00005 0.00023
In13 0.00016 0.00021 0.00028
In14 -0.00028 0.00023 -0.00046
In15 -0.00025 0.00145 -0.00004
In16 -0.00023 0.00019 -0.00005

Ni7 moved by -0.00018 -0.00066 0.01498; energy -245367.854388
Si1 0.00029 0.00026 -0.00004
Si2 0.00040 -0.00186 0.00165
Si3 -0.00043 0.00003 0.00170
Si4 0.00002 -0.00012 -0.00026
Si5 -0.00011 0.00030 -0.00022
Si6 -0.00008 -0.00004 0.00062
Si7 -0.00061 -0.01810 0.01355
Si8 -0.00024 0.00014 -0.00029
Si9 0.00019 0.00001 -0.00014
Si10 -0.00070 0.00007 0.00465
Si11 0.01031 0.01465 0.00808
Si12 0.00024 0.00002 -0.00037
Si13 0.00009 0.00019 -0.00032
Si14 0.00068 0.00145 0.00151
Si15 0.00040 -0.00004 0.00038
Si16 -0.00004 0.00004 -0.00005
Si17 -0.00005 -0.00032 -0.00020
Si18 -0.00025 0.00003 0.00062
Si19 -0.00096 0.01453 0.01133
Si20 0.00004 -0.00003 -0.00050
Si21 0.00008 -0.00004 -0.00022
Si22 0.00022 0.00005 0.00176
Si23 0.01304 -0.01990 0.01001
Si24 -0.00007 -0.00006 -0.00054
Ni1 0.00006 -0.00018 0.00045
Ni2 0.00074 0.00017 -0.00638
Ni3 0.00014 -0.00015 -0.00012
Ni4 -0.00039 -0.00012 0.00021
Ni5 -0.00053 0.00019 0.00036
Ni6 -0.00029 -0.00060 -0.00011
Ni7 0.02565 0.01035 -0.14038
Ni8 -0.00001 0.00017 0.00015
Ni9 0.00605 0.00032 0.01542
Ni10 -0.02249 0.00111 0.05022
Ni11 0.00000 -0.00013 0.00090
Ni12 -0.00955 0.01286 -0.00284
Ni13 0.00029 -0.00030 -0.00001
Ni14 -0.00135 0.00024 -0.00074
Ni15 0.00004 0.00023 0.00017
Ni16 0.00001 0.00011 -0.00017
Ni17 -0.00030 0.00020 0.00015
Ni18 -0.00045 0.00023 -0.00006
Ni19 0.00048 -0.00084 -0.00332
Ni20 -0.00010 0.00020 -0.00010
Ni21 -0.00094 -0.00006 -0.00041
Ni22 0.00046 -0.00006 0.00077
Ni23 -0.00016 0.00026 0.00103
Ni24 -0.01145 -0.01558 -0.00092
In1 -0.00038 0.00001 -0.00046
In2 -0.00024 -0.00011 -0.00100
In3 0.00081 -0.00032 0.00060
In4 -0.00004 -0.00015 -0.00022
In5 -0.00025 0.00027 0.00048
In6 0.00112 0.00222 0.00064
In7 -0.01015 -0.00066 0.03403
In8 -0.00039 -0.00061 0.00011
In9 -0.00095 0.00058 -0.00021
In10 0.00046 0.00001 0.00065
In11 -0.00028 0.00056 -0.00220
In12 -0.00078 -0.00010 -0.00064
In13 0.00009 0.00025 0.00029
In14 0.00124 -0.00165 0.00152
In15 0.00125 -0.00015 -0.00069
In16 0.00013 -0.00005 0.00014

Ni7 moved by 0.00018 0.00066 -0.01498; energy -245367.854246
Si1 0.00025 -0.00008 0.00006
Si2 -0.00096 0.00176 -0.00177
Si3 0.00072 0.00017 -0.00163
Si4 -0.00028 -0.00007 0.00008
Si5 0.00048 -0.00024 0.00010
Si6 -0.00027 -0.00001 -0.00052
Si7 0.00104 0.01919 -0.01346
Si8 -0.00037 -0.00003 -0.00045
Si9 0.00003 -0.00022 0.00001
Si10 0.00042 0.00014 -0.00424
Si11 -0.01082 -0.01419 -0.00811
Si12 0.00047 -0.00019 0.00043
Si13 0.00012 0.00044 -0.00010
Si14 -0.00091 -0.00215 -0.00117
Si15 -0.00026 -0.00004 -0.00028
Si16 -0.00007 0.00003 -0.00006
Si17 0.00063 0.00029 0.00005
Si18 -0.00029 -0.00001 -0.00050
Si19 0.00085 -0.01549 -0.01093
Si20 -0.00008 0.00011 -0.00033
Si21 -0.00017 0.00022 -0.00008
Si22 -0.00010 -0.00023 -0.00148
Si23 -0.01308 0.01919 -0.00956
Si24 0.00043 0.00021 0.00022
Ni1 0.00006 -0.00016 0.00012
Ni2 -0.00081 0.00017 0.00604
Ni3 0.00028 -0.00007 0.00051
Ni4 0.00011 0.00000 -0.00075
Ni5 0.00089 0.00015 -0.00028
Ni6 -0.00002 0.00025 0.00007
Ni7 -0.02562 -0.01062 0.14235
Ni8 -0.00037 0.00028 0.00033
Ni9 -0.00733 -0.00012 -0.01692
Ni10 0.02429 -0.00107 -0.05246
Ni11 0.00029 0.00024 0.00006
Ni12 0.00928 -0.01298 0.00180
Ni13 0.00012 -0.00023 0.00039
Ni14 0.00092 0.00030 0.00035
Ni15 -0.00015 0.00016 0.00020
Ni16 0.00029 0.00003 -0.00073
Ni17 0.00094 0.00013 -0.00032
Ni18 -0.00014 -0.00056 0.00028
Ni19 0.00010 0.00066 0.00352
Ni20 -0.00046 -0.00002 -0.00015
Ni21 0.00104 -0.00033 -0.00004
Ni22 -0.00074 -0.00008 0.00008
Ni23 -0.00015 0.00028 -0.00007
Ni24 0.01167 0.01494 -0.00018
In1 0.00038 -0.00001 0.00044
In2 -0.00035 0.00076 0.00077
In3 -0.00022 -0.00035 -0.00036
In4 -0.00087 -0.00029 0.00022
In5 -0.00005 0.00022 0.00011
In6 -0.00029 -0.00085 -0.00062
In7 0.00982 0.00018 -0.03221
In8 -0.00038 -0.00074 -0.00006
In9 0.00175 -0.00036 -0.00035
In10 -0.00048 -0.00002 -0.00065
In11 0.00113 -0.00012 0.00218
In12 -0.00002 -0.00013 0.00122
In13 0.00005 0.00028 0.00031
In14 -0.00070 0.00129 -0.00136
In15 -0.00140 -0.00037 0.00011
In16 -0.00064 0.00035 -0.00023

Ni11 moved by 0.01500 0.00000 -0.00009; energy -245367.854241
Si1 0.00083 0.00008 -0.00035
Si2 -0.00020 -0.00009 -0.00006
Si3 0.00011 0.00016 0.00006
Si4 -0.00034 0.00001 0.00018
Si5 0.00010 0.00007 -0.00019
Si6 -0.00006 -0.00005 0.00005
Si7 0.00023 -0.00005 0.00028
Si8 -0.00185 -0.00014 -0.00478
Si9 0.01326 0.01452 0.01023
Si10 -0.00003 0.00007 0.00001
Si11 -0.00041 0.00010 -0.00001
Si12 0.08822 0.00026 0.00435
Si13 0.00019 0.00032 -0.00020
Si14 -0.00010 -0.00033 0.00030
Si15 0.00001 -0.00010 0.00009
Si16 -0.00034 -0.00009 0.00026
Si17 0.00054 -0.00002 -0.00001
Si18 -0.00026 0.00003 0.00012
Si19 -0.00003 -0.00008 0.00039
Si20 0.00079 0.00015 0.00086
Si21 0.01361 -0.01554 0.01127
Si22 0.00007 -0.00005 0.00009
Si23 -0.00023 -0.00003 0.00005
Si24 0.00041 0.00011 0.00000
Ni1 0.00008 -0.00026 0.00040
Ni2 -0.00004 0.00016 -0.00019
Ni3 0.00000 0.00080 0.00005
Ni4 0.00106 0.00143 -0.00080
Ni5 0.00009 0.00017 0.00008
Ni6 -0.00024 -0.00020 -0.00016
Ni7 0.00023 -0.00022 -0.00039
Ni8 0.01982 -0.02328 -0.00976
Ni9 -0.00020 0.00007 -0.00027
Ni10 0.00015 0.00008 0.00034
Ni11 -0.15382 0.00082 -0.00871
Ni12 -0.00013 -0.00009 -0.00035
Ni13 0.00020 -0.00011 0.00032
Ni14 -0.00020 0.00027 -0.00009
Ni15 -0.00026 -0.00066 0.00025
Ni16 0.00154 -0.00146 -0.00104
Ni17 0.00028 0.00017 -0.00005
Ni18 -0.00006 -0.00012 0.00027
Ni19 0.00025 -0.00013 0.00020
Ni20 0.02000 0.02430 -0.01034
Ni21 0.00005 -0.00014 -0.00025
Ni22 -0.00011 -0.00010 0.00043
Ni23 -0.00123 0.00063 0.00109
Ni24 0.00021 -0.00026 -0.00049
In1 -0.00001 0.00011 -0.00014
In2 -0.00023 0.00027 -0.00012
In3 -0.00038 -0.00044 -0.00023
In4 -0.00066 -0.00012 -0.00006
In5 -0.00091 -0.00402 0.00525
In6 0.00038 0.00061 0.00006
In7 0.00011 -0.00029 -0.00020
In8 0.00011 -0.00078 -0.00220
In9 0.00033 0.00023 -0.00037
In10 -0.00006 -0.00010 -0.00008
In11 0.00031 0.00023 -0.00007
In12 -0.00034 -0.00011 0.00043
In13 0.00005 0.00387 0.00456
In14 0.00028 -0.00005 0.00008
In15 -0.00009 -0.00027 -0.00011
In16 -0.00108 -0.00032 -0.00032

Ni11 moved by -0.01500 0.00000 0.00009; energy -245367.854238
Si1 -0.00026 0.00010 0.00035
Si2 -0.00033 -0.00010 0.00004
Si3 0.00015 0.00004 0.00013
Si4 0.00008 -0.00021 -0.00036
Si5 0.00026 0.00000 0.00009
Si6 -0.00028 -0.00001 0.00007
Si7 0.00038 -0.00006 0.00045
Si8 0.00105 0.00026 0.00448
Si9 -0.01285 -0.01411 -0.00993
Si10 -0.00020 0.00015 0.00013
Si11 -0.00030 0.00007 -0.00005
Si12 -0.08477 -0.00040 -0.00492
Si13 0.00000 0.00030 -0.00023
Si14 -0.00010 -0.00029 0.00013
Si15 0.00009 0.00003 0.00001
Si16 0.00023 0.00015 -0.00035
Si17 0.00002 -0.00001 -0.00013
Si18 -0.00030 0.00001 0.00002
Si19 0.00005 0.00000 0.00044
Si20 -0.00084 -0.00006 -0.00170
Si21 -0.01353 0.01506 -0.01110
Si22 0.00003 -0.00013 0.00020
Si23 -0.00013 -0.00012 0.00028
Si24 -0.00002 0.00004 -0.00025
Ni1 0.00006 -0.00008 0.00015
Ni2 -0.00010 0.00017 -0.00036
Ni3 0.00041 -0.00104 0.00030
Ni4 -0.00135 -0.00152 0.00030
Ni5 0.00022 0.00019 -0.00005
Ni6 -0.00007 -0.00016 0.00011
Ni7 0.00017 -0.00024 -0.00010
Ni8 -0.02024 0.02484 0.01071
Ni9 -0.00021 0.00015 -0.00009
Ni10 0.00014 0.00005 0.00017
Ni11 0.15117 -0.00067 0.00818
Ni12 -0.00015 -0.00003 -0.00058
Ni13 0.00022 -0.00042 0.00004
Ni14 -0.00022 0.00026 -0.00027
Ni15 0.00015 0.00107 0.00012
Ni16 -0.00124 0.00155 0.00015
Ni17 0.00031 0.00015 -0.00017
Ni18 -0.00054 -0.00020 -0.00003
Ni19 0.00031 -0.00005 0.00003
Ni20 -0.02060 -0.02524 0.01063
Ni21 0.00007 -0.00024 -0.00013
Ni22 -0.00018 -0.00004 0.00048
Ni23 0.00096 -0.00009 -0.00021
Ni24 0.00011 -0.00027 -0.00048
In1 0.00001 -0.00011 0.00015
In2 -0.00037 0.00040 -0.00011
In3 0.00097 -0.00022 0.00047
In4 -0.00023 -0.00033 0.00008
In5 0.00063 0.00456 -0.00470
In6 0.00039 0.00073 -0.00010
In7 0.00019 -0.00019 -0.00038
In8 -0.00088 -0.00057 0.00213
In9 0.00045 -0.00002 -0.00020
In10 0.00006 0.00010 0.00008
In11 0.00058 0.00021 0.00003
In12 -0.00045 -0.00010 0.00015
In13 0.00009 -0.00344 -0.00403
In14 0.00023 -0.00025 0.00001
In15 -0.00005 -0.00025 -0.00049
In16 0.00056 0.00061 0.00023

Ni11 moved by -0.00003 0.01500 -0.00007; energy -245367.854217
Si1 0.00015 0.00078 0.00008
Si2 -0.00021 -0.00006 -0.00006
Si3 0.00014 0.00009 0.00006
Si4 -0.00008 -0.00015 -0.00029
Si5 0.00016 0.00004 -0.00008
Si6 -0.00016 0.00014 0.00005
Si7 0.00024 -0.00004 0.00039
Si8 -0.00019 0.00427 -0.00054
Si9 0.01929 0.03758 0.01590
Si10 -0.00008 0.00016 0.00011
Si11 -0.00033 0.00007 -0.00009
Si12 -0.00005 0.00066 0.00053
Si13 0.00005 0.00041 -0.00018
Si14 -0.00011 -0.00032 0.00015
Si15 0.00004 -0.00007 0.00002
Si16 0.00007 0.00016 0.00016
Si17 0.00030 0.00015 -0.00006
Si18 -0.00029 0.00005 0.00012
Si19 0.00000 -0.00001 0.00039
Si20 0.00011 -0.00174 -0.00057
Si21 -0.01841 0.03531 -0.01633
Si22 0.00011 -0.00014 0.00019
Si23 -0.00021 0.00002 0.00026
Si24 0.00017 -0.00190 -0.00081
Ni1 -0.00011 0.00005 0.00013
Ni2 -0.00017 0.00015 -0.00027
Ni3 -0.00023 0.00107 0.00162
Ni4 -0.00038 -0.00012 0.00181
Ni5 0.00017 0.00015 -0.00005
Ni6 -0.00014 -0.00041 0.00008
Ni7 0.00016 -0.00024 -0.00043
Ni8 -0.01972 0.02636 0.01444
Ni9 -0.00018 0.00004 -0.00020
Ni10 0.00011 0.00006 0.00028
Ni11 0.00142 -0.15480 0.00433
Ni12 -0.00017 -0.00010 -0.00047
Ni13 0.00045 -0.00010 0.00018
Ni14 -0.00019 0.00031 -0.00017
Ni15 0.00025 0.00114 -0.00133
Ni16 0.00036 -0.00001 -0.00224
Ni17 0.00031 0.00017 -0.00012
Ni18 -0.00031 -0.00042 0.00007
Ni19 0.00028 -0.00006 0.00014
Ni20 0.01913 0.02645 -0.01470
Ni21 0.00006 -0.00018 -0.00018
Ni22 -0.00017 -0.00006 0.00054
Ni23 -0.00056 0.00975 0.00078
Ni24 0.00020 -0.00032 -0.00062
In1 -0.00006 -0.00002 0.00007
In2 -0.00045 0.00031 -0.00025
In3 0.00014 -0.00016 -0.00056
In4 0.00031 -0.00048 0.00111
In5 -0.00173 0.01033 -0.00964
In6 0.00050 0.00076 -0.00006
In7 0.00003 -0.00017 -0.00039
In8 -0.00044 -0.00035 -0.00028
In9 0.00036 0.00003 -0.00024
In10 0.00004 -0.00004 0.00001
In11 0.00047 0.00031 0.00025
In12 -0.00014 0.00007 0.00030
In13 0.00053 0.00585 0.00654
In14 0.00032 -0.00014 0.00007
In15 -0.00012 -0.00037 -0.00030
In16 -0.00105 -0.00025 0.00034

Ni11 moved by 0.00003 -0.01500 0.00007; energy -245367.854227
Si1 0.00043 -0.00060 -0.00006
Si2 -0.00032 -0.00013 0.00004
Si3 0.00011 0.00011 0.00013
Si4 -0.00017 -0.00003 0.00010
Si5 0.00020 0.00003 -0.00002
Si6 -0.00019 -0.00020 0.00007
Si7 0.00037 -0.00007 0.00034
Si8 -0.00059 -0.00415 -0.00009
Si9 -0.01751 -0.03521 -0.01451
Si10 -0.00014 0.00006 0.00002
Si11 -0.00037 0.00009 0.00002
Si12 0.00039 -0.00083 -0.00049
Si13 0.00013 0.00021 -0.00026
Si14 -0.00009 -0.00030 0.00028
Si15 0.00007 0.00000 0.00008
Si16 -0.00017 -0.00011 -0.00027
Si17 0.00026 -0.00019 -0.00010
Si18 -0.00027 -0.00001 0.00002
Si19 0.00003 -0.00008 0.00044
Si20 -0.00018 0.00181 -0.00025
Si21 0.01990 -0.03765 0.01761
Si22 -0.00001 -0.00004 0.00011
Si23 -0.00016 -0.00017 0.00006
Si24 0.00020 0.00206 0.00068
Ni1 0.00024 -0.00040 0.00042
Ni2 0.00003 0.00019 -0.00028
Ni3 0.00064 -0.00138 -0.00128
Ni4 0.00007 0.00003 -0.00232
Ni5 0.00014 0.00021 0.00008
Ni6 -0.00017 0.00005 -0.00014
Ni7 0.00023 -0.00022 -0.00005
Ni8 0.01813 -0.02490 -0.01329
Ni9 -0.00024 0.00018 -0.00016
Ni10 0.00017 0.00006 0.00024
Ni11 -0.00070 0.15467 -0.00687
Ni12 -0.00011 -0.00001 -0.00045
Ni13 -0.00004 -0.00043 0.00018
Ni14 -0.00023 0.00022 -0.00019
Ni15 -0.00037 -0.00067 0.00168
Ni16 -0.00008 0.00011 0.00134
Ni17 0.00028 0.00015 -0.00010
Ni18 -0.00029 0.00010 0.00017
Ni19 0.00029 -0.00012 0.00009
Ni20 -0.02094 -0.02726 0.01517
Ni21 0.00005 -0.00020 -0.00020
Ni22 -0.00013 -0.00008 0.00037
Ni23 0.00016 -0.00919 0.00012
Ni24 0.00012 -0.00022 -0.00033
In1 0.00006 0.00002 -0.00008
In2 -0.00015 0.00036 0.00001
In3 0.00045 -0.00051 0.00079
In4 -0.00118 0.00002 -0.00108
In5 0.00116 -0.00936 0.00956
In6 0.00028 0.00059 0.00002
In7 0.00028 -0.00031 -0.00020
In8 -0.00034 -0.00099 0.00032
In9 0.00042 0.00020 -0.00034
In10 -0.00004 0.00004 -0.00001
In11 0.00042 0.00013 -0.00028
In12 -0.00065 -0.00028 0.00028
In13 -0.00064 -0.00568 -0.00638
In14 0.00020 -0.00015 0.00002
In15 -0.00002 -0.00015 -0.00031
In16 0.00061 0.00057 -0.00048

Ni11 moved by -0.00018 -0.00066 0.01498; energy -245367.854915
Si1 0.00059 0.00012 0.00035
Si2 -0.00045 -0.00017 -0.00002
Si3 0.00014 0.00011 0.00016
Si4 -0.00034 0.00022 -0.00064
Si5 0.00011 0.00002 -0.00088
Si6 -0.00031 -0.00005 -0.00001
Si7 0.00034 -0.00014 0.00034
Si8 -0.00049 -0.00004 0.00672
Si9 0.01173 0.01424 0.01204
Si10 -0.00014 0.00020 0.00003
Si11 -0.00034 -0.00010 0.00002
Si12 -0.00808 0.00064 -0.00158
Si13 0.00103 0.00029 -0.00020
Si14 -0.00008 -0.00027 0.00017
Si15 0.00017 -0.00003 0.00003
Si16 -0.00022 -0.00026 -0.00066
Si17 0.00012 -0.00005 0.00041
Si18 -0.00011 0.00004 0.00022
Si19 -0.00005 -0.00002 0.00045
Si20 0.00090 -0.00001 -0.00135
Si21 0.01399 -0.01877 0.01423
Si22 0.00009 -0.00023 0.00016
Si23 -0.00029 -0.00011 -0.00022
Si24 0.00058 0.00052 0.00222
Ni1 0.00034 -0.00069 0.00104
Ni2 -0.00004 0.00027 0.00004
Ni3 -0.00070 0.00266 0.00460
Ni4 0.00060 0.00064 0.00136
Ni5 0.00017 0.00023 0.00053
Ni6 -0.00014 -0.00016 0.00196
Ni7 0.00010 -0.00037 0.00017
Ni8 -0.00876 0.01328 -0.00211
Ni9 -0.00026 0.00018 -0.00003
Ni10 0.00034 0.00010 0.00001
Ni11 -0.00673 0.01225 -0.06040
Ni12 -0.00002 -0.00006 -0.00087
Ni13 0.00048 0.00016 0.00095
Ni14 -0.00017 0.00018 0.00002
Ni15 -0.00100 -0.00246 0.00457
Ni16 0.00080 -0.00055 0.00155
Ni17 0.00035 0.00010 -0.00040
Ni18 -0.00014 -0.00016 0.00013
Ni19 0.00028 -0.00013 0.00048
Ni20 -0.01135 -0.01678 -0.00037
Ni21 -0.00005 -0.00033 -0.00028
Ni22 -0.00004 -0.00005 0.00051
Ni23 0.00053 -0.00027 -0.00269
Ni24 0.00021 -0.00032 -0.00003
In1 0.00009 0.00031 -0.00021
In2 -0.00071 0.00058 -0.00116
In3 -0.00171 -0.00050 -0.00074
In4 -0.00017 -0.00063 -0.00201
In5 0.00303 -0.00895 0.01034
In6 0.00070 0.00108 -0.00014
In7 -0.00017 -0.00033 -0.00016
In8 0.00315 0.00158 0.00265
In9 0.00039 0.00042 -0.00030
In10 0.00012 -0.00030 -0.00026
In11 0.00044 0.00013 0.00071
In12 -0.00110 -0.00025 0.00089
In13 0.00159 0.00362 0.00710
In14 0.00060 -0.00037 0.00043
In15 0.00015 -0.00043 -0.00013
In16 -0.00014 0.00018 0.00028

Ni11 moved by 0.00018 0.00066 -0.01498; energy -245367.854936
Si1 0.00009 0.00008 -0.00026
Si2 -0.00009 -0.00002 -0.00001
Si3 0.00011 0.00009 0.00002
Si4 0.00008 -0.00040 0.00044
Si5 0.00024 0.00004 0.00075
Si6 -0.00004 -0.00001 0.00013
Si7 0.00027 0.00003 0.00040
Si8 -0.00101 0.00017 -0.00612
Si9 -0.01115 -0.01381 -0.01217
Si10 -0.00008 0.00002 0.00011
Si11 -0.00037 0.00026 -0.00008
Si12 0.00863 -0.00081 0.00200
Si13 -0.00084 0.00033 -0.00026
Si14 -0.00012 -0.00035 0.00026
Si15 -0.00006 -0.00005 0.00008
Si16 0.00011 0.00031 0.00054
Si17 0.00044 0.00001 -0.00055
Si18 -0.00044 -0.00001 -0.00008
Si19 0.00007 -0.00007 0.00038
Si20 -0.00095 0.00009 0.00054
Si21 -0.01355 0.01800 -0.01441
Si22 0.00001 0.00005 0.00014
Si23 -0.00009 -0.00003 0.00055
Si24 -0.00021 -0.00037 -0.00251
Ni1 -0.00021 0.00035 -0.00047
Ni2 -0.00010 0.00007 -0.00058
Ni3 0.00111 -0.00292 -0.00424
Ni4 -0.00083 -0.00071 -0.00183
Ni5 0.00014 0.00013 -0.00050
Ni6 -0.00018 -0.00020 -0.00204
Ni7 0.00029 -0.00009 -0.00068
Ni8 0.00837 -0.01292 0.00249
Ni9 -0.00015 0.00004 -0.00034
Ni10 -0.00005 0.00002 0.00051
Ni11 0.00733 -0.01187 0.06057
Ni12 -0.00025 -0.00005 -0.00005
Ni13 -0.00007 -0.00069 -0.00058
Ni14 -0.00025 0.00036 -0.00037
Ni15 0.00087 0.00289 -0.00421
Ni16 -0.00044 0.00064 -0.00241
Ni17 0.00024 0.00022 0.00017
Ni18 -0.00045 -0.00016 0.00011
Ni19 0.00028 -0.00005 -0.00025
Ni20 0.01067 0.01690 0.00003
Ni21 0.00017 -0.00005 -0.00010
Ni22 -0.00026 -0.00009 0.00040
Ni23 -0.00082 0.00080 0.00361
Ni24 0.00011 -0.00022 -0.00093
In1 -0.00009 -0.00030 0.00020
In2 0.00013 0.00006 0.00094
In3 0.00227 -0.00017 0.00098
In4 -0.00074 0.00018 0.00205
In5 -0.00354 0.01004 -0.01013
In6 0.00007 0.00027 0.00011
In7 0.00047 -0.00015 -0.00042
In8 -0.00386 -0.00299 -0.00295
In9 0.00038 -0.00021 -0.00024
In10 -0.00012 0.00029 0.00025
In11 0.00044 0.00032 -0.00073
In12 0.00031 0.00004 -0.00030
In13 -0.00160 -0.00347 -0.00673
In14 -0.00009 0.00008 -0.00035
In15 -0.00030 -0.00009 -0.00046
In16 -0.00032 0.00016 -0.00040

Ni13 moved by 0.01500 0.00000 -0.00009; energy -245367.853927
Si1 0.00236 -0.00057 0.00327
Si2 -0.00026 -0.00013 -0.00083
Si3 0.00071 0.00015 0.00017
Si4 -0.00117 0.00005 -0.00082
Si5 0.01155 0.01145 0.00865
Si6 -0.00014 -0.00158 -0.00012
Si7 0.00021 -0.00013 0.00021
Si8 -0.00099 0.00058 -0.00073
Si9 0.00019 -0.00013 0.00053
Si10 -0.00006 0.00011 -0.00001
Si11 -0.00034 0.00006 -0.00002
Si12 0.00025 -0.00014 -0.00038
Si13 0.00209 0.00087 0.00297
Si14 -0.00013 -0.00028 -0.00054
Si15 0.00008 -0.00007 0.00019
Si16 0.10068 -0.00019 -0.00438
Si17 0.01156 -0.01092 0.00851
Si18 -0.00020 0.00158 -0.00014
Si19 -0.00002 0.00004 0.00028
Si20 -0.00060 -0.00056 -0.00063
Si21 0.00075 0.00012 -0.00028
Si22 0.00004 -0.00010 0.00014
Si23 -0.00014 -0.00007 0.00009
Si24 0.00012 0.00008 -0.00058
Ni1 -0.00196 -0.00020 -0.00066
Ni2 0.00060 0.00019 0.00051
Ni3 0.00114 -0.00022 -0.00234
Ni4 0.00054 -0.00003 -0.00045
Ni5 0.00003 0.00086 -0.00046
Ni6 0.02886 -0.02630 -0.00873
Ni7 0.00017 -0.00022 -0.00016
Ni8 0.00015 0.00024 -0.00090
Ni9 -0.00026 0.00007 -0.00010
Ni10 0.00008 0.00006 0.00090
Ni11 0.00014 0.00031 0.00073
Ni12 -0.00013 -0.00004 -0.00042
Ni13 -0.19512 -0.00042 0.03380
Ni14 -0.00110 0.00031 0.00195
Ni15 0.00451 0.00032 0.01285
Ni16 0.00237 -0.00002 -0.02317
Ni17 0.00018 -0.00054 -0.00058
Ni18 0.02830 0.02608 -0.00897
Ni19 0.00025 -0.00008 0.00014
Ni20 -0.00200 0.00007 0.00065
Ni21 0.00000 -0.00018 0.00024
Ni22 -0.00034 -0.00009 0.00087
Ni23 -0.00018 0.00003 0.00078
Ni24 0.00017 -0.00034 -0.00042
In1 0.00103 0.00000 0.00075
In2 -0.00035 0.00034 -0.00007
In3 0.00041 -0.00029 0.00013
In4 -0.00048 -0.00018 -0.00004
In5 -0.00007 0.00022 0.00045
In6 0.00042 0.00061 -0.00001
In7 0.00013 -0.00020 -0.00027
In8 -0.00053 -0.00067 0.00014
In9 0.00034 0.00011 -0.00028
In10 0.00618 -0.00011 -0.02267
In11 0.00052 0.00016 0.00000
In12 -0.00036 -0.00015 0.00035
In13 0.00005 0.00031 0.00022
In14 0.00028 -0.00010 0.00010
In15 -0.00013 -0.00029 -0.00033
In16 -0.00035 0.00015 -0.00004

Ni13 moved by -0.01500 0.00000 0.00009; energy -245367.853938
Si1 -0.00187 0.00072 -0.00326
Si2 -0.00028 -0.00005 0.00080
Si3 -0.00044 0.00005 0.00001
Si4 0.00096 -0.00024 0.00068
Si5 -0.01109 -0.01081 -0.00842
Si6 -0.00021 0.00152 0.00025
Si7 0.00039 0.00003 0.00052
Si8 0.00038 -0.00045 -0.00003
Si9 0.00004 -0.00009 -0.00065
Si10 -0.00016 0.00011 0.00014
Si11 -0.00036 0.00011 -0.00004
Si12 0.00045 -0.00002 0.00046
Si13 -0.00193 -0.00022 -0.00341
Si14 -0.00007 -0.00034 0.00096
Si15 0.00003 0.00000 -0.00008
Si16 -0.09585 0.00023 0.00308
Si17 -0.01089 0.01033 -0.00832
Si18 -0.00037 -0.00155 0.00030
Si19 0.00005 -0.00013 0.00055
Si20 0.00058 0.00062 -0.00022
Si21 -0.00086 0.00005 0.00000
Si22 0.00005 -0.00008 0.00015
Si23 -0.00023 -0.00008 0.00023
Si24 0.00025 0.00006 0.00027
Ni1 0.00216 -0.00014 0.00113
Ni2 -0.00072 0.00014 -0.00103
Ni3 -0.00075 -0.00001 0.00265
Ni4 -0.00084 -0.00009 -0.00008
Ni5 0.00027 -0.00049 0.00048
Ni6 -0.02943 0.02736 0.00907
Ni7 0.00022 -0.00024 -0.00033
Ni8 -0.00055 0.00021 0.00136
Ni9 -0.00014 0.00015 -0.00026
Ni10 0.00020 0.00006 -0.00037
Ni11 0.00015 -0.00019 0.00017
Ni12 -0.00015 -0.00008 -0.00050
Ni13 0.19128 -0.00010 -0.03360
Ni14 0.00067 0.00023 -0.00226
Ni15 -0.00471 0.00006 -0.01295
Ni16 -0.00216 0.00016 0.02205
Ni17 0.00040 0.00084 0.00034
Ni18 -0.02915 -0.02780 0.00959
Ni19 0.00032 -0.00010 0.00009
Ni20 0.00147 0.00011 -0.00085
Ni21 0.00011 -0.00020 -0.00061
Ni22 0.00004 -0.00005 0.00004
Ni23 -0.00013 0.00052 0.00016
Ni24 0.00015 -0.00020 -0.00053
In1 -0.00109 0.00000 -0.00078
In2 -0.00025 0.00032 -0.00016
In3 0.00019 -0.00037 0.00011
In4 -0.00041 -0.00026 0.00008
In5 -0.00023 0.00026 0.00013
In6 0.00035 0.00073 -0.00003
In7 0.00018 -0.00028 -0.00032
In8 -0.00025 -0.00068 -0.00010
In9 0.00044 0.00011 -0.00030
In10 -0.00633 0.00011 0.02335
In11 0.00037 0.00029 -0.00003
In12 -0.00042 -0.00007 0.00024
In13 0.00009 0.00021 0.00038
In14 0.00023 -0.00019 0.00000
In15 -0.00002 -0.00024 -0.00027
In16 -0.00017 0.00014 -0.00005

Ni13 moved by -0.00003 0.01500 -0.00007; energy -245367.854299
Si1 0.00341 0.01495 -0.00852
Si2 -0.00009 -0.00010 -0.00012
Si3 0.00012 0.00001 0.00009
Si4 -0.00017 -0.00451 -0.00004
Si5 0.01507 0.03023 0.01469
Si6 -0.00023 0.00102 0.00136
Si7 0.00031 -0.00004 0.00037
Si8 -0.00057 0.00061 -0.00087
Si9 0.00008 0.00069 -0.00009
Si10 -0.00012 0.00007 0.00008
Si11 -0.00038 0.00013 -0.00001
Si12 0.00016 -0.00008 0.00002
Si13 -0.00312 0.01382 0.00666
Si14 -0.00036 -0.00029 0.00035
Si15 0.00006 0.00003 0.00007
Si16 -0.00064 -0.00247 -0.00007
Si17 -0.01300 0.02721 -0.01351
Si18 -0.00022 0.00111 -0.00119
Si19 0.00004 -0.00003 0.00041
Si20 0.00023 0.00056 0.00018
Si21 -0.00001 0.00091 -0.00014
Si22 0.00007 -0.00012 0.00015
Si23 -0.00016 -0.00006 0.00008
Si24 0.00041 0.00005 -0.00005
Ni1 -0.00006 0.01636 0.00034
Ni2 -0.00002 0.00009 -0.00021
Ni3 0.00012 -0.00277 0.00011
Ni4 -0.00016 -0.00154 -0.00032
Ni5 0.00053 0.00033 -0.00164
Ni6 -0.03196 0.03476 0.01142
Ni7 0.00020 -0.00028 -0.00028
Ni8 -0.00015 0.00003 0.00019
Ni9 -0.00016 0.00007 -0.00020
Ni10 0.00015 0.00028 0.00021
Ni11 0.00030 0.00022 0.00089
Ni12 -0.00013 -0.00002 -0.00055
Ni13 0.00097 -0.14529 -0.00025
Ni14 -0.00018 -0.00045 -0.00018
Ni15 -0.00006 -0.00619 0.00026
Ni16 0.00006 -0.00971 -0.00003
Ni17 -0.00005 0.00029 0.00167
Ni18 0.03013 0.03366 -0.01101
Ni19 0.00026 -0.00013 0.00009
Ni20 -0.00032 -0.00037 -0.00016
Ni21 0.00005 0.00011 -0.00022
Ni22 -0.00016 -0.00011 0.00047
Ni23 -0.00027 0.00043 0.00002
Ni24 0.00013 -0.00025 -0.00035
In1 -0.00005 -0.00045 -0.00011
In2 -0.00024 0.00029 -0.00011
In3 0.00032 -0.00036 0.00009
In4 -0.00040 -0.00017 0.00004
In5 -0.00014 0.00042 0.00030
In6 0.00034 0.00068 -0.00003
In7 0.00014 -0.00023 -0.00031
In8 -0.00043 -0.00068 0.00010
In9 0.00032 0.00019 -0.00032
In10 -0.00002 -0.00284 -0.00014
In11 0.00043 0.00020 0.00000
In12 -0.00037 -0.00011 0.00033
In13 0.00013 0.00007 0.00028
In14 0.00023 -0.00015 0.00010
In15 -0.00005 -0.00024 -0.00030
In16 -0.00032 0.00016 -0.00012

Ni13 moved by 0.00003 -0.01500 0.00007; energy -245367.854291
Si1 -0.00296 -0.01366 0.00743
Si2 -0.00045 -0.00009 0.00009
Si3 0.00014 0.00019 0.00009
Si4 -0.00018 0.00431 -0.00007
Si5 -0.01344 -0.02813 -0.01357
Si6 -0.00010 -0.00112 -0.00124
Si7 0.00029 -0.00006 0.00037
Si8 -0.00004 -0.00047 0.00016
Si9 0.00015 -0.00091 -0.00003
Si10 -0.00011 0.00015 0.00005
Si11 -0.00032 0.00004 -0.00006
Si12 0.00054 -0.00008 0.00005
Si13 0.00324 -0.01430 -0.00816
Si14 0.00016 -0.00034 0.00007
Si15 0.00005 -0.00010 0.00004
Si16 0.00007 0.00255 -0.00002
Si17 0.01482 -0.02924 0.01460
Si18 -0.00032 -0.00104 0.00134
Si19 -0.00001 -0.00006 0.00042
Si20 -0.00026 -0.00051 -0.00099
Si21 -0.00008 -0.00073 -0.00014
Si22 0.00003 -0.00006 0.00014
Si23 -0.00021 -0.00009 0.00024
Si24 -0.00005 0.00009 -0.00026
Ni1 -0.00001 -0.01669 0.00029
Ni2 -0.00009 0.00025 -0.00029
Ni3 0.00030 0.00256 0.00019
Ni4 -0.00014 0.00142 -0.00027
Ni5 -0.00022 0.00005 0.00170
Ni6 0.03015 -0.03374 -0.01083
Ni7 0.00018 -0.00018 -0.00021
Ni8 -0.00026 0.00043 0.00025
Ni9 -0.00024 0.00015 -0.00017
Ni10 0.00014 -0.00016 0.00030
Ni11 -0.00001 -0.00011 0.00003
Ni12 -0.00015 -0.00010 -0.00037
Ni13 0.00093 0.14469 -0.00157
Ni14 -0.00024 0.00098 -0.00015
Ni15 -0.00004 0.00658 0.00029
Ni16 0.00011 0.00985 -0.00042
Ni17 0.00064 0.00002 -0.00186
Ni18 -0.03224 -0.03536 0.01187
Ni19 0.00031 -0.00005 0.00013
Ni20 -0.00023 0.00055 -0.00009
Ni21 0.00007 -0.00050 -0.00016
Ni22 -0.00014 -0.00003 0.00046
Ni23 -0.00004 0.00011 0.00094
Ni24 0.00019 -0.00028 -0.00061
In1 0.00000 0.00045 0.00007
In2 -0.00036 0.00038 -0.00011
In3 0.00028 -0.00030 0.00014
In4 -0.00048 -0.00028 0.00000
In5 -0.00017 0.00006 0.00028
In6 0.00043 0.00066 -0.00001
In7 0.00017 -0.00025 -0.00028
In8 -0.00034 -0.00067 -0.00006
In9 0.00046 0.00003 -0.00026
In10 0.00002 0.00284 -0.00004
In11 0.00045 0.00024 -0.00004
In12 -0.00041 -0.00010 0.00025
In13 0.00001 0.00045 0.00031
In14 0.00028 -0.00014 0.00000
In15 -0.00009 -0.00028 -0.00030
In16 -0.00018 0.00014 0.00002

Ni13 moved by -0.00018 -0.00066 0.01498; energy -245367.854461
Si1 -0.00118 -0.01056 0.00836
Si2 -0.00103 -0.00046 0.00019
Si3 0.00164 0.00008 0.00054
Si4 -0.00003 0.00015 0.00096
Si5 0.00684 0.00781 0.01164
Si6 0.00084 -0.00449 0.00048
Si7 0.00031 -0.00018 0.00069
Si8 0.00002 -0.00094 0.00044
Si9 0.00046 -0.00011 0.00046
Si10 -0.00003 0.00019 0.00014
Si11 -0.00030 0.00010 -0.00011
Si12 0.00019 -0.00057 0.00087
Si13 -0.00091 0.00926 0.00704
Si14 -0.00079 0.00004 0.00034
Si15 -0.00071 -0.00003 -0.00039
Si16 -0.01126 0.00020 0.00433
Si17 0.00818 -0.01008 0.01282
Si18 0.00069 0.00443 0.00064
Si19 0.00004 0.00001 0.00080
Si20 0.00027 0.00098 0.00025
Si21 -0.00009 -0.00004 0.00052
Si22 0.00001 -0.00009 0.00013
Si23 -0.00028 -0.00018 -0.00006
Si24 0.00005 0.00050 0.00065
Ni1 -0.00071 -0.00095 -0.00225
Ni2 0.00059 0.00016 0.00050
Ni3 -0.00090 0.00008 -0.00106
Ni4 0.00057 -0.00003 -0.00062
Ni5 0.00003 -0.00092 0.00434
Ni6 -0.00720 0.01007 -0.00597
Ni7 0.00032 -0.00026 -0.00045
Ni8 -0.00121 0.00018 -0.00034
Ni9 -0.00079 0.00009 -0.00139
Ni10 0.00041 0.00007 0.00146
Ni11 0.00030 0.00004 0.00121
Ni12 -0.00005 -0.00005 -0.00026
Ni13 0.03551 0.00631 -0.12662
Ni14 0.00188 0.00026 -0.00487
Ni15 0.00618 0.00052 0.01584
Ni16 -0.01766 0.00092 0.04275
Ni17 0.00024 0.00129 0.00404
Ni18 -0.01056 -0.01398 -0.00450
Ni19 -0.00003 -0.00007 0.00013
Ni20 0.00071 0.00011 -0.00639
Ni21 0.00010 -0.00018 -0.00092
Ni22 0.00070 -0.00010 -0.00092
Ni23 0.00006 0.00029 0.00122
Ni24 0.00022 -0.00032 -0.00025
In1 0.00110 0.00000 0.00031
In2 -0.00035 0.00029 -0.00017
In3 0.00020 -0.00035 0.00036
In4 -0.00064 -0.00023 0.00020
In5 0.00023 0.00033 0.00065
In6 0.00048 0.00066 -0.00005
In7 0.00013 -0.00020 -0.00010
In8 -0.00047 -0.00108 0.00001
In9 0.00053 0.00015 -0.00021
In10 -0.01234 0.00029 0.03296
In11 0.00035 0.00032 -0.00002
In12 -0.00041 -0.00016 0.00013
In13 -0.00020 0.00024 -0.00016
In14 0.00016 -0.00017 -0.00013
In15 -0.00019 -0.00031 -0.00024
In16 -0.00024 0.00062 0.00005

Ni13 moved by 0.00018 0.00066 -0.01498; energy -245367.854381
Si1 0.00156 0.01172 -0.00891
Si2 0.00049 0.00028 -0.00024
Si3 -0.00140 0.00012 -0.00037
Si4 -0.00021 -0.00034 -0.00121
Si5 -0.00628 -0.00732 -0.01152
Si6 -0.00113 0.00437 -0.00031
Si7 0.00029 0.00008 0.00003
Si8 -0.00065 0.00115 -0.00126
Si9 -0.00023 -0.00010 -0.00057
Si10 -0.00018 0.00003 -0.00001
Si11 -0.00040 0.00007 0.00005
Si12 0.00052 0.00044 -0.00078
Si13 0.00098 -0.00939 -0.00786
Si14 0.00058 -0.00067 0.00006
Si15 0.00079 -0.00005 0.00054
Si16 0.01088 -0.00013 -0.00399
Si17 -0.00728 0.00938 -0.01259
Si18 -0.00119 -0.00435 -0.00044
Si19 -0.00002 -0.00011 0.00001
Si20 -0.00032 -0.00100 -0.00114
Si21 -0.00001 0.00022 -0.00090
Si22 0.00008 -0.00008 0.00017
Si23 -0.00008 0.00003 0.00039
Si24 0.00033 -0.00039 -0.00095
Ni1 0.00088 0.00061 0.00272
Ni2 -0.00069 0.00017 -0.00094
Ni3 0.00132 -0.00031 0.00135
Ni4 -0.00085 -0.00009 0.00003
Ni5 0.00025 0.00123 -0.00426
Ni6 0.00714 -0.01066 0.00585
Ni7 0.00006 -0.00020 -0.00005
Ni8 0.00082 0.00028 0.00076
Ni9 0.00039 0.00013 0.00103
Ni10 -0.00014 0.00005 -0.00092
Ni11 0.00002 0.00006 -0.00029
Ni12 -0.00023 -0.00007 -0.00066
Ni13 -0.03490 -0.00666 0.12853
Ni14 -0.00229 0.00027 0.00460
Ni15 -0.00705 -0.00016 -0.01646
Ni16 0.01925 -0.00085 -0.04614
Ni17 0.00032 -0.00093 -0.00422
Ni18 0.01012 0.01379 0.00462
Ni19 0.00060 -0.00011 0.00009
Ni20 -0.00124 0.00008 0.00637
Ni21 0.00001 -0.00020 0.00058
Ni22 -0.00101 -0.00004 0.00181
Ni23 -0.00034 0.00026 -0.00026
Ni24 0.00010 -0.00022 -0.00070
In1 -0.00114 0.00000 -0.00028
In2 -0.00026 0.00038 -0.00006
In3 0.00041 -0.00031 -0.00014
In4 -0.00025 -0.00021 -0.00017
In5 -0.00055 0.00016 -0.00009
In6 0.00030 0.00068 0.00001
In7 0.00018 -0.00029 -0.00048
In8 -0.00031 -0.00026 0.00002
In9 0.00025 0.00007 -0.00037
In10 0.01107 -0.00027 -0.03093
In11 0.00054 0.00012 -0.00002
In12 -0.00036 -0.00006 0.00045
In13 0.00034 0.00027 0.00076
In14 0.00035 -0.00012 0.00022
In15 0.00004 -0.00021 -0.00037
In16 -0.00028 -0.00033 -0.00016

Ni15 moved by 0.01500 0.00000 -0.00009; energy -245367.853334
Si1 0.01437 0.02535 0.00650
Si2 -0.00010 -0.00007 -0.00012
Si3 0.00005 0.00009 0.00043
Si4 0.00016 -0.00020 0.00034
Si5 0.00044 0.00056 0.00061
Si6 -0.00026 0.00025 0.00009
Si7 0.00026 -0.00004 0.00032
Si8 0.01287 -0.02096 0.00574
Si9 0.00051 -0.00012 0.00056
Si10 -0.00021 0.00011 0.00009
Si11 -0.00040 0.00005 0.00010
Si12 0.00129 -0.00062 0.00074
Si13 0.01378 -0.02394 0.00616
Si14 0.00009 -0.00033 0.00011
Si15 -0.00004 -0.00004 0.00000
Si16 0.01524 -0.00006 -0.02421
Si17 0.00056 -0.00049 0.00056
Si18 -0.00037 -0.00028 0.00011
Si19 -0.00004 -0.00002 0.00031
Si20 0.01290 0.02165 0.00569
Si21 0.00951 0.00004 -0.01816
Si22 0.00008 -0.00010 0.00012
Si23 -0.00022 0.00001 0.00024
Si24 0.00113 0.00060 0.00043
Ni1 0.00104 -0.00012 -0.00075
Ni2 -0.00015 0.00019 -0.00085
Ni3 -0.00020 -0.00022 0.00176
Ni4 0.00188 -0.00001 0.00108
Ni5 0.00031 0.00013 -0.00007
Ni6 -0.00062 -0.00087 -0.00025
Ni7 0.00015 -0.00025 -0.00015
Ni8 0.00029 0.00024 -0.00076
Ni9 -0.00008 0.00011 0.00007
Ni10 0.00013 0.00004 0.00009
Ni11 -0.00007 0.00035 -0.00046
Ni12 -0.00015 -0.00005 -0.00057
Ni13 0.00487 -0.00024 0.00699
Ni14 -0.00027 0.00026 -0.00013
Ni15 -0.27699 -0.00142 -0.00433
Ni16 0.18288 0.00012 0.00452
Ni17 0.00045 0.00017 -0.00024
Ni18 -0.00073 0.00048 -0.00031
Ni19 0.00028 -0.00009 0.00007
Ni20 0.00523 0.00017 0.00735
Ni21 0.00019 -0.00017 -0.00001
Ni22 -0.00026 -0.00005 0.00051
Ni23 -0.00019 -0.00001 -0.00035
Ni24 0.00020 -0.00024 -0.00052
In1 0.00026 -0.00002 -0.00017
In2 -0.00017 0.00030 0.00008
In3 0.00013 -0.00032 0.00016
In4 -0.00056 -0.00029 0.00000
In5 -0.00001 0.00026 0.00071
In6 0.00026 0.00070 -0.00011
In7 0.00018 -0.00022 -0.00037
In8 -0.00044 -0.00086 -0.00026
In9 0.00040 -0.00001 -0.00015
In10 -0.00006 0.00002 0.00081
In11 0.00036 0.00032 -0.00003
In12 -0.00034 -0.00007 0.00021
In13 0.00027 0.00035 0.00026
In14 0.00021 -0.00018 -0.00004
In15 -0.00001 -0.00032 -0.00032
In16 -0.00028 0.00036 -0.00023

Ni15 moved by -0.01500 0.00000 0.00009; energy -245367.853282
Si1 -0.01358 -0.02391 -0.00599
Si2 -0.00043 -0.00012 0.00010
Si3 0.00021 0.00011 -0.00024
Si4 -0.00043 0.00000 -0.00050
Si5 -0.00008 -0.00047 -0.00065
Si6 -0.00009 -0.00032 0.00001
Si7 0.00034 -0.00007 0.00041
Si8 -0.01370 0.02220 -0.00698
Si9 -0.00028 -0.00010 -0.00072
Si10 -0.00001 0.00011 0.00005
Si11 -0.00031 0.00012 -0.00017
Si12 -0.00059 0.00049 -0.00072
Si13 -0.01334 0.02333 -0.00611
Si14 -0.00028 -0.00029 0.00031
Si15 0.00014 -0.00003 0.00011
Si16 -0.01536 0.00013 0.02514
Si17 0.00001 0.00043 -0.00063
Si18 -0.00018 0.00032 0.00003
Si19 0.00006 -0.00007 0.00053
Si20 -0.01312 -0.02268 -0.00700
Si21 -0.00963 0.00013 0.01706
Si22 0.00002 -0.00008 0.00018
Si23 -0.00014 -0.00016 0.00008
Si24 -0.00076 -0.00049 -0.00081
Ni1 -0.00085 -0.00021 0.00131
Ni2 0.00002 0.00015 0.00030
Ni3 0.00061 -0.00001 -0.00142
Ni4 -0.00217 -0.00011 -0.00159
Ni5 -0.00001 0.00023 0.00010
Ni6 0.00032 0.00048 0.00018
Ni7 0.00025 -0.00021 -0.00033
Ni8 -0.00075 0.00022 0.00120
Ni9 -0.00034 0.00011 -0.00043
Ni10 0.00017 0.00008 0.00043
Ni11 0.00035 -0.00027 0.00144
Ni12 -0.00013 -0.00006 -0.00035
Ni13 -0.00428 -0.00029 -0.00617
Ni14 -0.00015 0.00028 -0.00022
Ni15 0.27650 0.00181 0.00455
Ni16 -0.18226 0.00000 -0.00558
Ni17 0.00014 0.00015 0.00001
Ni18 0.00015 -0.00078 0.00050
Ni19 0.00029 -0.00008 0.00015
Ni20 -0.00600 0.00001 -0.00799
Ni21 -0.00007 -0.00021 -0.00035
Ni22 -0.00003 -0.00009 0.00039
Ni23 -0.00013 0.00058 0.00138
Ni24 0.00011 -0.00029 -0.00044
In1 -0.00027 0.00002 0.00014
In2 -0.00043 0.00037 -0.00032
In3 0.00048 -0.00035 0.00008
In4 -0.00033 -0.00016 0.00004
In5 -0.00030 0.00022 -0.00011
In6 0.00052 0.00064 0.00007
In7 0.00013 -0.00026 -0.00021
In8 -0.00035 -0.00049 0.00031
In9 0.00037 0.00023 -0.00043
In10 0.00005 -0.00002 -0.00081
In11 0.00053 0.00012 -0.00001
In12 -0.00044 -0.00015 0.00038
In13 -0.00012 0.00017 0.00033
In14 0.00030 -0.00011 0.00013
In15 -0.00014 -0.00021 -0.00028
In16 -0.00023 -0.00006 0.00014

Ni15 moved by -0.00003 0.01500 -0.00007; energy -245367.854510
Si1 0.02617 0.04099 0.01067
Si2 0.00004 -0.00021 -0.00041
Si3 0.00012 0.00064 0.00004
Si4 -0.00020 0.00188 -0.00002
Si5 -0.00005 -0.00127 -0.00026
Si6 -0.00050 -0.00017 0.00057
Si7 0.00031 -0.00010 0.00034
Si8 -0.02205 0.03632 -0.01300
Si9 0.00013 -0.00038 -0.00010
Si10 -0.00014 0.00015 0.00006
Si11 -0.00042 0.00010 -0.00001
Si12 0.00029 -0.00100 0.00003
Si13 -0.02295 0.03759 -0.00975
Si14 -0.00040 -0.00041 0.00058
Si15 0.00005 -0.00040 0.00003
Si16 -0.00004 -0.00395 -0.00027
Si17 0.00048 -0.00147 0.00037
Si18 0.00000 -0.00012 -0.00048
Si19 0.00002 -0.00009 0.00042
Si20 0.02031 0.03553 0.01120
Si21 0.00005 0.00177 -0.00004
Si22 0.00007 -0.00007 0.00013
Si23 -0.00017 -0.00010 0.00006
Si24 0.00021 -0.00097 -0.00023
Ni1 0.00011 -0.00289 0.00026
Ni2 -0.00007 0.00011 -0.00025
Ni3 0.00022 0.02016 0.00009
Ni4 -0.00010 -0.00521 -0.00025
Ni5 0.00018 0.00051 -0.00031
Ni6 0.00004 -0.00010 0.00008
Ni7 0.00023 -0.00021 -0.00020
Ni8 -0.00028 -0.00201 0.00031
Ni9 -0.00023 -0.00015 -0.00016
Ni10 0.00014 0.00002 0.00029
Ni11 -0.00073 0.00092 -0.00220
Ni12 -0.00009 -0.00005 -0.00060
Ni13 0.00025 -0.00665 0.00008
Ni14 -0.00020 0.00057 -0.00015
Ni15 -0.00132 -0.11823 -0.00024
Ni16 -0.00032 -0.02676 -0.00039
Ni17 0.00027 0.00047 0.00026
Ni18 -0.00048 0.00013 -0.00032
Ni19 0.00025 -0.00006 0.00006
Ni20 -0.00009 -0.00683 0.00020
Ni21 0.00008 -0.00005 -0.00019
Ni22 -0.00017 0.00003 0.00046
Ni23 0.00079 0.00143 0.00343
Ni24 0.00011 -0.00028 -0.00028
In1 -0.00001 0.00099 -0.00007
In2 -0.00031 0.00034 -0.00009
In3 0.00023 -0.00027 0.00015
In4 -0.00038 -0.00044 0.00010
In5 -0.00021 0.00024 0.00032
In6 0.00045 0.00076 0.00004
In7 0.00015 -0.00031 -0.00032
In8 -0.00014 -0.00055 -0.00008
In9 0.00042 0.00014 -0.00028
In10 0.00002 -0.00048 0.00000
In11 0.00034 0.00019 0.00004
In12 -0.00051 -0.00013 0.00030
In13 -0.00002 0.00041 0.00023
In14 0.00033 -0.00017 0.00007
In15 -0.00005 -0.00027 -0.00035
In16 -0.00023 0.00038 0.00004

Ni15 moved by 0.00003 -0.01500 0.00007; energy -245367.854485
Si1 -0.02375 -0.03840 -0.00967
Si2 -0.00058 0.00002 0.00039
Si3 0.00013 -0.00044 0.00014
Si4 -0.00010 -0.00208 -0.00018
Si5 0.00038 0.00140 0.00023
Si6 0.00014 0.00010 -0.00045
Si7 0.00029 -0.00001 0.00039
Si8 0.01977 -0.03399 0.01118
Si9 0.00011 0.00016 -0.00003
Si10 -0.00008 0.00007 0.00008
Si11 -0.00029 0.00007 -0.00006
Si12 0.00044 0.00089 0.00000
Si13 0.02497 -0.03932 0.01029
Si14 0.00020 -0.00021 -0.00015
Si15 0.00005 0.00033 0.00007
Si16 0.00007 0.00402 -0.00028
Si17 0.00006 0.00137 -0.00043
Si18 -0.00056 0.00015 0.00063
Si19 0.00000 0.00001 0.00041
Si20 -0.02203 -0.03776 -0.01311
Si21 -0.00021 -0.00159 0.00014
Si22 0.00003 -0.00012 0.00017
Si23 -0.00020 -0.00005 0.00025
Si24 0.00018 0.00107 -0.00012
Ni1 0.00009 0.00255 0.00023
Ni2 -0.00004 0.00022 -0.00031
Ni3 0.00018 -0.02040 0.00030
Ni4 -0.00019 0.00509 -0.00025
Ni5 0.00012 -0.00015 0.00035
Ni6 -0.00040 -0.00038 -0.00023
Ni7 0.00016 -0.00025 -0.00027
Ni8 -0.00016 0.00248 0.00022
Ni9 -0.00018 0.00037 -0.00021
Ni10 0.00014 0.00010 0.00024
Ni11 0.00103 -0.00088 0.00314
Ni12 -0.00019 -0.00007 -0.00032
Ni13 0.00012 0.00612 0.00012
Ni14 -0.00021 -0.00004 -0.00021
Ni15 0.00091 0.11863 0.00090
Ni16 0.00053 0.02692 -0.00047
Ni17 0.00032 -0.00015 -0.00046
Ni18 -0.00016 -0.00033 0.00044
Ni19 0.00032 -0.00011 0.00016
Ni20 -0.00040 0.00702 -0.00021
Ni21 0.00004 -0.00033 -0.00019
Ni22 -0.00014 -0.00017 0.00045
Ni23 -0.00109 -0.00082 -0.00245
Ni24 0.00021 -0.00025 -0.00067
In1 0.00002 -0.00099 0.00000
In2 -0.00030 0.00033 -0.00014
In3 0.00038 -0.00040 0.00008
In4 -0.00051 0.00000 -0.00006
In5 -0.00011 0.00024 0.00029
In6 0.00033 0.00059 -0.00008
In7 0.00016 -0.00017 -0.00027
In8 -0.00063 -0.00080 0.00011
In9 0.00036 0.00008 -0.00030
In10 -0.00001 0.00048 0.00002
In11 0.00055 0.00025 -0.00008
In12 -0.00027 -0.00010 0.00029
In13 0.00017 0.00012 0.00035
In14 0.00019 -0.00013 0.00002
In15 -0.00010 -0.00025 -0.00026
In16 -0.00027 -0.00008 -0.00015

Ni15 moved by -0.00018 -0.00066 0.01498; energy -245367.854548
Si1 0.00852 0.01603 0.00324
Si2 -0.00068 -0.00023 0.00059
Si3 0.00042 0.00003 -0.00021
Si4 0.00085 -0.00028 0.00038
Si5 0.00039 0.00042 -0.00172
Si6 -0.00037 -0.00019 0.00041
Si7 0.00041 -0.00012 0.00065
Si8 0.00924 -0.01802 0.00610
Si9 0.00102 -0.00040 -0.00016
Si10 -0.00010 0.00008 0.00006
Si11 -0.00035 0.00011 -0.00001
Si12 0.00119 0.00040 -0.00131
Si13 0.01047 -0.01900 0.00400
Si14 -0.00044 -0.00020 0.00072
Si15 -0.00002 0.00005 -0.00046
Si16 -0.03201 0.00049 0.04811
Si17 0.00043 -0.00027 -0.00191
Si18 -0.00049 0.00020 0.00045
Si19 0.00012 0.00000 0.00076
Si20 0.00773 0.01531 0.00505
Si21 -0.02080 0.00027 0.03939
Si22 0.00008 -0.00005 0.00020
Si23 -0.00023 -0.00008 0.00020
Si24 0.00115 -0.00003 -0.00160
Ni1 -0.00222 0.00007 -0.00093
Ni2 0.00002 0.00017 -0.00141
Ni3 0.00170 -0.00115 -0.00530
Ni4 -0.00158 0.00013 0.00160
Ni5 0.00050 0.00029 0.00154
Ni6 -0.00040 -0.00044 0.00199
Ni7 0.00027 -0.00021 -0.00025
Ni8 -0.00288 0.00048 0.00003
Ni9 0.00000 0.00017 -0.00092
Ni10 -0.00005 0.00008 0.00040
Ni11 0.00026 -0.00149 0.00494
Ni12 -0.00020 -0.00005 -0.00054
Ni13 0.01362 0.00011 0.01688
Ni14 0.00020 0.00022 -0.00091
Ni15 -0.00156 0.00430 -0.11143
Ni16 -0.00715 0.00117 -0.03151
Ni17 0.00059 0.00002 0.00140
Ni18 -0.00054 0.00008 0.00204
Ni19 0.00011 -0.00007 -0.00033
Ni20 0.01331 0.00052 0.01707
Ni21 0.00023 -0.00020 -0.00088
Ni22 0.00006 -0.00012 0.00011
Ni23 -0.00009 0.00191 0.00522
Ni24 0.00010 -0.00032 -0.00040
In1 0.00039 -0.00015 0.00020
In2 -0.00022 0.00052 0.00032
In3 0.00035 -0.00022 -0.00007
In4 -0.00031 -0.00032 0.00001
In5 0.00061 0.00008 0.00081
In6 0.00024 0.00059 -0.00015
In7 0.00033 -0.00029 -0.00022
In8 -0.00128 -0.00067 0.00015
In9 0.00061 0.00007 -0.00034
In10 -0.00027 0.00012 -0.00107
In11 0.00026 0.00013 -0.00014
In12 -0.00037 -0.00013 0.00015
In13 -0.00065 0.00036 -0.00084
In14 0.00027 -0.00009 -0.00003
In15 -0.00017 -0.00022 -0.00029
In16 -0.00061 0.00009 0.00015

Ni15 moved by 0.00018 0.00066 -0.01498; energy -245367.854546
Si1 -0.00798 -0.01586 -0.00335
Si2 0.00013 0.00004 -0.00062
Si3 -0.00016 0.00017 0.00039
Si4 -0.00112 0.00007 -0.00054
Si5 -0.00003 -0.00031 0.00177
Si6 0.00001 0.00011 -0.00029
Si7 0.00019 0.00002 0.00007
Si8 -0.01007 0.01846 -0.00682
Si9 -0.00080 0.00019 -0.00002
Si10 -0.00012 0.00014 0.00006
Si11 -0.00035 0.00006 -0.00006
Si12 -0.00049 -0.00053 0.00128
Si13 -0.01013 0.01941 -0.00451
Si14 0.00023 -0.00042 -0.00030
Si15 0.00012 -0.00012 0.00056
Si16 0.02976 -0.00038 -0.04528
Si17 0.00014 0.00020 0.00194
Si18 -0.00008 -0.00016 -0.00030
Si19 -0.00010 -0.00009 0.00006
Si20 -0.00785 -0.01533 -0.00578
Si21 0.02261 -0.00013 -0.04257
Si22 0.00002 -0.00013 0.00010
Si23 -0.00013 -0.00007 0.00012
Si24 -0.00078 0.00015 0.00119
Ni1 0.00245 -0.00040 0.00146
Ni2 -0.00012 0.00017 0.00085
Ni3 -0.00128 0.00093 0.00564
Ni4 0.00129 -0.00026 -0.00210
Ni5 -0.00020 0.00006 -0.00146
Ni6 0.00014 0.00001 -0.00210
Ni7 0.00012 -0.00025 -0.00022
Ni8 0.00242 -0.00002 0.00044
Ni9 -0.00042 0.00005 0.00055
Ni10 0.00034 0.00004 0.00013
Ni11 0.00000 0.00157 -0.00397
Ni12 -0.00008 -0.00007 -0.00038
Ni13 -0.01224 -0.00061 -0.01557
Ni14 -0.00063 0.00031 0.00058
Ni15 0.00189 -0.00393 0.11176
Ni16 0.00741 -0.00103 0.03082
Ni17 -0.00001 0.00031 -0.00157
Ni18 -0.00001 -0.00032 -0.00191
Ni19 0.00046 -0.00010 0.00056
Ni20 -0.01488 -0.00037 -0.01841
Ni21 -0.00010 -0.00019 0.00052
Ni22 -0.00035 -0.00002 0.00079
Ni23 -0.00025 -0.00135 -0.00422
Ni24 0.00021 -0.00022 -0.00054
In1 -0.00039 0.00015 -0.00031
In2 -0.00039 0.00015 -0.00055
In3 0.00028 -0.00044 0.00032
In4 -0.00058 -0.00013 0.00001
In5 -0.00095 0.00039 -0.00018
In6 0.00054 0.00075 0.00010
In7 -0.00002 -0.00019 -0.00037
In8 0.00050 -0.00068 -0.00009
In9 0.00017 0.00016 -0.00024
In10 0.00027 -0.00012 0.00107
In11 0.00063 0.00030 0.00009
In12 -0.00042 -0.00010 0.00044
In13 0.00080 0.00018 0.00144
In14 0.00024 -0.00020 0.00012
In15 0.00002 -0.00030 -0.00032
In16 0.00011 0.00021 -0.00024

Ni16 moved by 0.01500 0.00000 -0.00009; energy -245367.853310
Si1 0.01268 -0.01591 -0.00505
Si2 -0.00043 -0.00006 -0.00008
Si3 0.00034 0.00008 -0.00038
Si4 0.00038 -0.00005 -0.00090
Si5 0.00095 -0.00009 -0.00020
Si6 0.00011 0.00012 -0.00009
Si7 0.00041 -0.00011 0.00030
Si8 0.01141 0.01549 -0.00373
Si9 0.00070 -0.00014 -0.00070
Si10 -0.00003 0.00010 -0.00010
Si11 -0.00032 0.00009 0.00000
Si12 0.00110 0.00010 0.00052
Si13 0.01285 0.01685 -0.00565
Si14 -0.00027 -0.00038 0.00012
Si15 0.00006 -0.00003 0.00003
Si16 0.01293 0.00011 0.01644
Si17 0.00108 0.00008 -0.00024
Si18 -0.00002 -0.00010 -0.00008
Si19 0.00008 -0.00003 0.00034
Si20 0.01143 -0.01450 -0.00321
Si21 0.01091 -0.00001 0.01025
Si22 0.00006 -0.00007 0.00005
Si23 -0.00013 -0.00005 0.00020
Si24 0.00100 0.00013 0.00038
Ni1 0.00076 -0.00025 0.00095
Ni2 -0.00015 0.00016 -0.00003
Ni3 0.00217 -0.00012 -0.00123
Ni4 -0.00018 -0.00016 -0.00052
Ni5 0.00028 0.00018 0.00013
Ni6 0.00165 -0.00039 0.00142
Ni7 0.00018 -0.00024 -0.00039
Ni8 0.00074 0.00032 0.00084
Ni9 -0.00022 0.00012 -0.00041
Ni10 0.00003 0.00009 0.00057
Ni11 0.00153 0.00031 0.00109
Ni12 -0.00010 -0.00008 -0.00035
Ni13 0.00254 -0.00037 -0.01835
Ni14 -0.00040 0.00026 0.00069
Ni15 0.18231 0.00010 -0.00469
Ni16 -0.27581 -0.00112 0.03494
Ni17 0.00044 0.00021 0.00004
Ni18 0.00152 0.00017 0.00159
Ni19 0.00023 -0.00006 -0.00012
Ni20 0.00477 -0.00007 -0.02537
Ni21 -0.00006 -0.00021 0.00002
Ni22 -0.00007 -0.00009 0.00043
Ni23 0.00124 -0.00003 0.00104
Ni24 0.00013 -0.00028 -0.00027
In1 -0.00025 0.00004 -0.00005
In2 -0.00039 0.00037 -0.00017
In3 0.00040 -0.00033 0.00013
In4 -0.00043 -0.00017 0.00003
In5 -0.00016 0.00019 0.00014
In6 0.00035 0.00062 -0.00004
In7 0.00014 -0.00025 -0.00027
In8 -0.00046 -0.00051 -0.00003
In9 0.00046 0.00014 -0.00041
In10 -0.00047 -0.00003 -0.00019
In11 0.00047 0.00018 -0.00002
In12 -0.00028 -0.00015 0.00020
In13 -0.00001 0.00012 0.00076
In14 0.00029 -0.00013 0.00004
In15 -0.00015 -0.00026 -0.00025
In16 -0.00031 0.00011 -0.00010

Ni16 moved by -0.01500 0.00000 0.00009; energy -245367.853312
Si1 -0.01256 0.01725 0.00550
Si2 -0.00011 -0.00012 0.00006
Si3 -0.00008 0.00012 0.00057
Si4 -0.00063 -0.00015 0.00072
Si5 -0.00060 0.00014 0.00005
Si6 -0.00045 -0.00017 0.00022
Si7 0.00020 0.00000 0.00045
Si8 -0.01164 -0.01434 0.00258
Si9 -0.00049 -0.00008 0.00057
Si10 -0.00019 0.00012 0.00023
Si11 -0.00038 0.00007 -0.00006
Si12 -0.00039 -0.00030 -0.00041
Si13 -0.01306 -0.01738 0.00567
Si14 0.00007 -0.00025 0.00031
Si15 0.00004 -0.00004 0.00007
Si16 -0.01274 -0.00003 -0.01564
Si17 -0.00052 -0.00010 0.00007
Si18 -0.00054 0.00012 0.00024
Si19 -0.00005 -0.00005 0.00050
Si20 -0.01108 0.01355 0.00197
Si21 -0.01126 0.00018 -0.01138
Si22 0.00004 -0.00011 0.00025
Si23 -0.00024 -0.00009 0.00013
Si24 -0.00063 0.00005 -0.00066
Ni1 -0.00064 -0.00008 -0.00037
Ni2 0.00001 0.00017 -0.00052
Ni3 -0.00177 -0.00010 0.00159
Ni4 -0.00011 0.00003 0.00001
Ni5 0.00004 0.00018 -0.00009
Ni6 -0.00195 0.00005 -0.00143
Ni7 0.00021 -0.00022 -0.00010
Ni8 -0.00110 0.00013 -0.00039
Ni9 -0.00019 0.00010 0.00004
Ni10 0.00027 0.00003 -0.00006
Ni11 -0.00127 -0.00016 -0.00018
Ni12 -0.00018 -0.00004 -0.00057
Ni13 -0.00205 -0.00016 0.01907
Ni14 -0.00002 0.00027 -0.00104
Ni15 -0.18271 0.00031 0.00520
Ni16 0.27639 0.00123 -0.03602
Ni17 0.00016 0.00011 -0.00025
Ni18 -0.00210 -0.00050 -0.00135
Ni19 0.00034 -0.00012 0.00034
Ni20 -0.00541 0.00025 0.02463
Ni21 0.00018 -0.00018 -0.00039
Ni22 -0.00022 -0.00004 0.00047
Ni23 -0.00157 0.00054 -0.00009
Ni24 0.00019 -0.00025 -0.00069
In1 0.00026 -0.00004 0.00004
In2 -0.00022 0.00030 -0.00005
In3 0.00020 -0.00034 0.00010
In4 -0.00046 -0.00028 0.00001
In5 -0.00015 0.00030 0.00044
In6 0.00042 0.00072 0.00000
In7 0.00017 -0.00023 -0.00031
In8 -0.00033 -0.00084 0.00006
In9 0.00032 0.00008 -0.00017
In10 0.00044 0.00003 0.00021
In11 0.00041 0.00027 -0.00002
In12 -0.00050 -0.00007 0.00038
In13 0.00016 0.00040 -0.00016
In14 0.00022 -0.00016 0.00005
In15 0.00001 -0.00027 -0.00035
In16 -0.00020 0.00019 0.00000

Ni16 moved by -0.00003 0.01500 -0.00007; energy -245367.854740
Si1 -0.01563 0.02943 0.00954
Si2 -0.00021 0.00001 0.00003
Si3 0.00011 0.00004 0.00012
Si4 -0.00013 -0.00080 -0.00019
Si5 0.00026 0.00092 0.00290
Si6 -0.00018 0.00053 0.00068
Si7 0.00029 -0.00002 0.00034
Si8 0.01328 0.02460 -0.00793
Si9 0.00013 -0.00060 -0.00002
Si10 -0.00010 0.00006 0.00007
Si11 -0.00039 0.00013 -0.00006
Si12 0.00018 0.00078 -0.00290
Si13 0.01500 0.02787 -0.00921
Si14 -0.00017 -0.00020 0.00021
Si15 0.00006 -0.00008 0.00004
Si16 -0.00004 0.00621 -0.00017
Si17 0.00016 0.00083 -0.00297
Si18 -0.00025 0.00059 -0.00062
Si19 0.00004 0.00004 0.00040
Si20 -0.01188 0.02126 0.00530
Si21 0.00005 0.00732 -0.00011
Si22 0.00006 -0.00014 0.00012
Si23 -0.00020 -0.00011 0.00014
Si24 0.00044 0.00097 0.00298
Ni1 0.00005 -0.00154 0.00036
Ni2 -0.00006 0.00040 -0.00026
Ni3 0.00025 -0.00518 0.00016
Ni4 -0.00017 0.02171 -0.00036
Ni5 0.00026 0.00000 -0.00021
Ni6 0.00183 -0.00022 0.00172
Ni7 0.00020 -0.00024 -0.00021
Ni8 -0.00006 -0.00172 0.00014
Ni9 -0.00023 0.00005 -0.00015
Ni10 0.00016 0.00010 0.00020
Ni11 -0.00139 0.00000 -0.00019
Ni12 -0.00017 -0.00005 -0.00044
Ni13 0.00028 -0.01005 0.00023
Ni14 -0.00023 0.00022 -0.00020
Ni15 -0.00033 -0.02666 0.00024
Ni16 -0.00044 -0.08416 0.00040
Ni17 0.00021 -0.00005 0.00016
Ni18 -0.00221 -0.00022 -0.00166
Ni19 0.00028 -0.00004 0.00006
Ni20 -0.00045 -0.01163 0.00041
Ni21 0.00007 -0.00009 -0.00023
Ni22 -0.00017 -0.00007 0.00051
Ni23 0.00126 0.00023 0.00117
Ni24 0.00017 -0.00031 -0.00047
In1 -0.00001 -0.00016 0.00001
In2 -0.00031 0.00032 -0.00014
In3 0.00031 -0.00027 0.00017
In4 -0.00041 -0.00020 0.00004
In5 -0.00018 -0.00016 0.00029
In6 0.00037 0.00072 -0.00004
In7 0.00018 -0.00020 -0.00026
In8 -0.00009 -0.00040 0.00005
In9 0.00035 0.00002 -0.00026
In10 -0.00001 -0.00008 -0.00001
In11 0.00049 0.00019 -0.00001
In12 -0.00047 -0.00007 0.00028
In13 0.00005 0.00009 0.00020
In14 0.00024 -0.00014 0.00005
In15 -0.00008 -0.00027 -0.00033
In16 -0.00045 0.00051 -0.00008

Ni16 moved by 0.00003 -0.01500 0.00007; energy -245367.854765
Si1 0.01475 -0.02720 -0.00865
Si2 -0.00034 -0.00020 -0.00005
Si3 0.00015 0.00016 0.00006
Si4 -0.00009 0.00060 -0.00007
Si5 0.00007 -0.00083 -0.00305
Si6 -0.00017 -0.00058 -0.00057
Si7 0.00032 -0.00009 0.00039
Si8 -0.01266 -0.02275 0.00644
Si9 0.00005 0.00038 -0.00002
Si10 -0.00013 0.00016 0.00007
Si11 -0.00031 0.00003 0.00000
Si12 0.00055 -0.00096 0.00304
Si13 -0.01623 -0.02928 0.00968
Si14 -0.00004 -0.00042 0.00022
Si15 0.00005 0.00001 0.00007
Si16 -0.00013 -0.00614 -0.00020
Si17 0.00038 -0.00089 0.00279
Si18 -0.00030 -0.00057 0.00077
Si19 -0.00001 -0.00013 0.00043
Si20 0.01304 -0.02284 -0.00680
Si21 -0.00011 -0.00713 -0.00001
Si22 0.00004 -0.00004 0.00017
Si23 -0.00017 -0.00004 0.00019
Si24 -0.00006 -0.00080 -0.00322
Ni1 0.00000 0.00120 0.00023
Ni2 -0.00008 -0.00007 -0.00028
Ni3 0.00016 0.00497 0.00022
Ni4 -0.00012 -0.02182 -0.00016
Ni5 0.00005 0.00037 0.00026
Ni6 -0.00211 -0.00016 -0.00172
Ni7 0.00019 -0.00022 -0.00028
Ni8 -0.00022 0.00218 0.00030
Ni9 -0.00018 0.00017 -0.00020
Ni10 0.00012 0.00002 0.00031
Ni11 0.00163 0.00013 0.00106
Ni12 -0.00011 -0.00007 -0.00048
Ni13 0.00028 0.00951 -0.00036
Ni14 -0.00019 0.00031 -0.00015
Ni15 0.00028 0.02702 0.00009
Ni16 0.00123 0.08421 -0.00165
Ni17 0.00039 0.00036 -0.00037
Ni18 0.00164 -0.00008 0.00193
Ni19 0.00029 -0.00013 0.00016
Ni20 -0.00033 0.01183 -0.00012
Ni21 0.00004 -0.00029 -0.00015
Ni22 -0.00012 -0.00007 0.00041
Ni23 -0.00163 0.00029 -0.00026
Ni24 0.00014 -0.00023 -0.00049
In1 0.00001 0.00016 -0.00001
In2 -0.00030 0.00035 -0.00008
In3 0.00030 -0.00040 0.00007
In4 -0.00047 -0.00024 0.00001
In5 -0.00012 0.00065 0.00028
In6 0.00040 0.00063 -0.00001
In7 0.00013 -0.00028 -0.00032
In8 -0.00069 -0.00095 -0.00002
In9 0.00044 0.00020 -0.00031
In10 -0.00001 0.00008 0.00004
In11 0.00039 0.00026 -0.00002
In12 -0.00032 -0.00015 0.00030
In13 0.00011 0.00044 0.00038
In14 0.00027 -0.00016 0.00004
In15 -0.00007 -0.00025 -0.00028
In16 -0.00007 -0.00021 -0.00003

Ni16 moved by -0.00018 -0.00066 0.01498; energy -245367.854122
Si1 -0.00349 0.00853 0.00730
Si2 -0.00035 -0.00019 -0.00016
Si3 0.00019 0.00012 0.00055
Si4 -0.00092 -0.00011 0.00048
Si5 -0.00026 0.00051 0.00407
Si6 -0.00016 -0.00159 -0.00077
Si7 0.00031 -0.00005 0.00046
Si8 -0.00545 -0.01086 0.00701
Si9 -0.00047 0.00004 0.00011
Si10 -0.00015 0.00019 0.00033
Si11 -0.00040 0.00000 -0.00027
Si12 0.00041 -0.00140 0.00271
Si13 -0.00533 -0.01119 0.00824
Si14 -0.00020 -0.00018 0.00007
Si15 0.00031 -0.00004 0.00016
Si16 0.01688 -0.00012 0.02969
Si17 -0.00015 -0.00055 0.00444
Si18 -0.00027 0.00149 -0.00066
Si19 0.00015 -0.00001 0.00050
Si20 -0.00398 0.00843 0.00588
Si21 0.01126 -0.00032 0.01999
Si22 0.00009 -0.00018 0.00021
Si23 -0.00039 -0.00004 -0.00008
Si24 -0.00007 0.00102 0.00226
Ni1 -0.00026 -0.00012 0.00003
Ni2 0.00063 0.00015 0.00091
Ni3 0.00158 0.00028 0.00207
Ni4 -0.00046 -0.00112 -0.00302
Ni5 -0.00012 0.00025 -0.00005
Ni6 -0.00029 0.00240 0.00168
Ni7 0.00012 -0.00023 0.00004
Ni8 0.00037 0.00015 0.00055
Ni9 -0.00033 0.00007 -0.00004
Ni10 0.00040 0.00003 0.00033
Ni11 -0.00039 -0.00170 0.00233
Ni12 -0.00016 0.00002 -0.00041
Ni13 -0.02288 0.00054 0.04577
Ni14 0.00021 0.00027 -0.00157
Ni15 0.00267 0.00127 -0.03095
Ni16 0.03754 0.00413 -0.16511
Ni17 0.00007 0.00007 -0.00016
Ni18 -0.00020 -0.00281 0.00190
Ni19 0.00039 -0.00018 0.00053
Ni20 -0.02862 0.00119 0.05141
Ni21 0.00012 -0.00019 -0.00053
Ni22 -0.00016 -0.00001 0.00081
Ni23 -0.00088 0.00207 0.00226
Ni24 0.00023 -0.00031 -0.00087
In1 -0.00023 -0.00007 0.00045
In2 -0.00014 0.00026 -0.00007
In3 0.00012 -0.00054 -0.00001
In4 -0.00037 -0.00038 0.00007
In5 -0.00009 0.00024 0.00057
In6 0.00066 0.00073 0.00011
In7 0.00009 -0.00017 -0.00034
In8 -0.00018 -0.00108 0.00029
In9 0.00038 0.00029 -0.00005
In10 0.00175 0.00007 -0.00123
In11 0.00036 0.00027 0.00005
In12 -0.00074 0.00001 0.00016
In13 0.00103 0.00067 -0.00058
In14 0.00019 -0.00016 0.00005
In15 -0.00003 -0.00033 -0.00032
In16 0.00008 0.00050 0.00043

Ni16 moved by 0.00018 0.00066 -0.01498; energy -245367.854167
Si1 0.00391 -0.00813 -0.00730
Si2 -0.00019 0.00001 0.00015
Si3 0.00005 0.00008 -0.00036
Si4 0.00069 -0.00009 -0.00067
Si5 0.00060 -0.00040 -0.00420
Si6 -0.00018 0.00152 0.00092
Si7 0.00030 -0.00006 0.00029
Si8 0.00508 0.01139 -0.00779
Si9 0.00067 -0.00026 -0.00024
Si10 -0.00007 0.00003 -0.00019
Si11 -0.00030 0.00017 0.00020
Si12 0.00032 0.00122 -0.00255
Si13 0.00529 0.01140 -0.00862
Si14 0.00000 -0.00044 0.00037
Si15 -0.00021 -0.00003 -0.00007
Si16 -0.01536 0.00021 -0.02758
Si17 0.00070 0.00047 -0.00458
Si18 -0.00028 -0.00146 0.00084
Si19 -0.00012 -0.00008 0.00034
Si20 0.00407 -0.00859 -0.00671
Si21 -0.01272 0.00052 -0.02203
Si22 0.00001 0.00000 0.00008
Si23 0.00001 -0.00011 0.00041
Si24 0.00047 -0.00085 -0.00248
Ni1 0.00037 -0.00022 0.00057
Ni2 -0.00077 0.00018 -0.00145
Ni3 -0.00117 -0.00050 -0.00169
Ni4 0.00018 0.00100 0.00252
Ni5 0.00043 0.00012 0.00012
Ni6 -0.00001 -0.00275 -0.00164
Ni7 0.00027 -0.00023 -0.00052
Ni8 -0.00070 0.00031 -0.00013
Ni9 -0.00007 0.00015 -0.00031
Ni10 -0.00010 0.00009 0.00016
Ni11 0.00068 0.00186 -0.00149
Ni12 -0.00012 -0.00014 -0.00052
Ni13 0.02185 -0.00102 -0.04302
Ni14 -0.00061 0.00026 0.00118
Ni15 -0.00272 -0.00090 0.03115
Ni16 -0.03802 -0.00396 0.16419
Ni17 0.00053 0.00025 -0.00003
Ni18 -0.00037 0.00248 -0.00160
Ni19 0.00017 0.00000 -0.00030
Ni20 0.02985 -0.00107 -0.05446
Ni21 -0.00001 -0.00019 0.00014
Ni22 -0.00012 -0.00012 0.00008
Ni23 0.00057 -0.00158 -0.00137
Ni24 0.00009 -0.00022 -0.00009
In1 0.00023 0.00006 -0.00044
In2 -0.00047 0.00041 -0.00016
In3 0.00048 -0.00013 0.00026
In4 -0.00052 -0.00007 -0.00002
In5 -0.00020 0.00025 -0.00003
In6 0.00011 0.00062 -0.00016
In7 0.00022 -0.00031 -0.00024
In8 -0.00061 -0.00028 -0.00029
In9 0.00042 -0.00007 -0.00052
In10 -0.00177 -0.00007 0.00125
In11 0.00052 0.00019 -0.00009
In12 -0.00004 -0.00024 0.00041
In13 -0.00086 -0.00015 0.00116
In14 0.00031 -0.00013 0.00002
In15 -0.00011 -0.00020 -0.00029
In16 -0.00061 -0.00019 -0.00055

Ni17 moved by 0.01500 0.00000 -0.00009; energy -245367.854163
Si1 0.00047 0.00006 -0.00039
Si2 0.00101 -0.00004 0.00116
Si3 0.01855 0.02281 0.01199
Si4 -0.00025 -0.00077 -0.00036
Si5 0.00601 0.00002 -0.00323
Si6 0.00047 0.00004 -0.00010
Si7 0.00045 -0.00002 0.00016
Si8 -0.00024 0.00004 -0.00033
Si9 0.00010 -0.00015 -0.00010
Si10 -0.00006 0.00020 0.00067
Si11 -0.00015 0.00006 0.00013
Si12 0.00038 -0.00009 -0.00005
Si13 0.00007 0.00031 -0.00034
Si14 0.00261 -0.00046 -0.01290
Si15 0.01859 -0.02269 0.01205
Si16 -0.00021 0.00073 -0.00031
Si17 0.00046 -0.00001 -0.00016
Si18 0.05772 0.00004 -0.00114
Si19 0.00024 -0.00006 0.00024
Si20 -0.00010 0.00003 -0.00049
Si21 -0.00006 0.00013 -0.00015
Si22 0.00014 -0.00018 0.00071
Si23 -0.00020 -0.00011 0.00023
Si24 0.00016 0.00005 -0.00013
Ni1 -0.00004 0.00019 0.00021
Ni2 0.02866 -0.03013 -0.00859
Ni3 0.00038 -0.00008 0.00050
Ni4 -0.00003 0.00005 -0.00050
Ni5 0.00012 0.00011 0.00189
Ni6 0.00194 -0.00019 -0.00148
Ni7 0.00033 -0.00023 -0.00086
Ni8 -0.00018 0.00025 0.00008
Ni9 -0.00067 0.00038 -0.00058
Ni10 0.00198 0.00196 0.00028
Ni11 0.00012 0.00008 0.00052
Ni12 0.00010 -0.00007 -0.00029
Ni13 0.00010 -0.00063 0.00009
Ni14 0.02843 0.03079 -0.00858
Ni15 0.00010 0.00016 0.00048
Ni16 0.00028 -0.00002 -0.00069
Ni17 -0.16350 0.00001 0.00557
Ni18 -0.00001 -0.00016 -0.00041
Ni19 0.00041 -0.00011 -0.00068
Ni20 -0.00024 0.00007 -0.00030
Ni21 -0.00038 -0.00036 -0.00048
Ni22 0.00164 -0.00200 0.00049
Ni23 -0.00019 0.00028 0.00049
Ni24 0.00015 -0.00029 -0.00051
In1 -0.00280 -0.00232 0.00308
In2 -0.00035 0.00027 -0.00014
In3 0.00029 -0.00032 0.00010
In4 -0.00046 -0.00017 0.00002
In5 -0.00017 0.00023 0.00030
In6 0.00038 0.00061 0.00003
In7 0.00020 -0.00016 -0.00023
In8 -0.00036 -0.00068 0.00008
In9 0.00047 0.00011 -0.00024
In10 -0.00282 0.00224 0.00297
In11 0.00039 0.00027 -0.00001
In12 -0.00040 -0.00009 0.00020
In13 0.00007 0.00032 0.00033
In14 0.00021 -0.00018 -0.00001
In15 -0.00006 -0.00027 -0.00026
In16 -0.00027 0.00013 -0.00003

Ni17 moved by -0.01500 0.00000 0.00009; energy -245367.854160
Si1 0.00005 0.00013 0.00045
Si2 -0.00157 -0.00015 -0.00118
Si3 -0.01805 -0.02160 -0.01135
Si4 -0.00001 0.00056 0.00016
Si5 -0.00575 0.00005 0.00308
Si6 -0.00077 -0.00011 0.00018
Si7 0.00014 -0.00009 0.00059
Si8 -0.00036 0.00006 -0.00040
Si9 0.00012 -0.00007 -0.00003
Si10 -0.00016 0.00002 -0.00053
Si11 -0.00056 0.00011 -0.00021
Si12 0.00033 -0.00008 0.00011
Si13 0.00013 0.00031 -0.00009
Si14 -0.00304 -0.00015 0.01406
Si15 -0.01822 0.02160 -0.01150
Si16 0.00010 -0.00065 0.00020
Si17 0.00010 -0.00002 0.00005
Si18 -0.05603 -0.00001 -0.00025
Si19 -0.00021 -0.00003 0.00055
Si20 0.00007 0.00005 -0.00034
Si21 -0.00004 0.00005 -0.00015
Si22 -0.00005 0.00000 -0.00041
Si23 -0.00017 -0.00004 0.00009
Si24 0.00021 0.00009 -0.00019
Ni1 0.00016 -0.00051 0.00032
Ni2 -0.02900 0.03193 0.00846
Ni3 0.00004 -0.00013 -0.00015
Ni4 -0.00026 -0.00017 -0.00002
Ni5 0.00022 0.00024 -0.00189
Ni6 -0.00226 -0.00017 0.00151
Ni7 0.00006 -0.00022 0.00038
Ni8 -0.00021 0.00021 0.00040
Ni9 0.00027 -0.00014 0.00020
Ni10 -0.00170 -0.00181 0.00029
Ni11 0.00016 0.00004 0.00040
Ni12 -0.00038 -0.00005 -0.00061
Ni13 0.00031 0.00008 0.00025
Ni14 -0.02904 -0.03172 0.00865
Ni15 -0.00021 0.00021 -0.00011
Ni16 0.00001 0.00016 -0.00022
Ni17 0.16204 0.00031 -0.00694
Ni18 -0.00058 -0.00016 0.00060
Ni19 0.00016 -0.00007 0.00090
Ni20 -0.00033 0.00010 0.00006
Ni21 0.00050 -0.00005 0.00009
Ni22 -0.00195 0.00183 0.00047
Ni23 -0.00013 0.00025 0.00046
Ni24 0.00016 -0.00024 -0.00046
In1 0.00281 0.00218 -0.00296
In2 -0.00026 0.00040 -0.00009
In3 0.00032 -0.00034 0.00014
In4 -0.00042 -0.00027 0.00002
In5 -0.00015 0.00025 0.00029
In6 0.00039 0.00073 -0.00007
In7 0.00011 -0.00032 -0.00035
In8 -0.00042 -0.00066 -0.00004
In9 0.00031 0.00011 -0.00035
In10 0.00283 -0.00210 -0.00285
In11 0.00049 0.00018 -0.00003
In12 -0.00038 -0.00013 0.00039
In13 0.00008 0.00020 0.00028
In14 0.00029 -0.00011 0.00011
In15 -0.00008 -0.00025 -0.00035
In16 -0.00024 0.00016 -0.00006

Ni17 moved by -0.00003 0.01500 -0.00007; energy -245367.853734
Si1 0.00024 0.00020 0.00002
Si2 -0.00026 -0.00179 -0.00002
Si3 0.02746 0.04990 0.01839
Si4 -0.00003 -0.00030 0.00017
Si5 0.00016 -0.00060 -0.00008
Si6 -0.00015 -0.00154 0.00032
Si7 0.00034 -0.00031 0.00037
Si8 -0.00029 0.00001 -0.00034
Si9 0.00011 -0.00019 -0.00013
Si10 0.00008 -0.00003 -0.00027
Si11 -0.00032 0.00018 -0.00001
Si12 0.00034 -0.00013 0.00002
Si13 0.00014 0.00083 -0.00024
Si14 -0.00027 0.00099 0.00024
Si15 -0.02553 0.04633 -0.01705
Si16 -0.00017 -0.00006 -0.00028
Si17 0.00028 0.00006 -0.00012
Si18 -0.00061 0.00106 0.00007
Si19 0.00003 -0.00009 0.00041
Si20 -0.00004 0.00034 -0.00036
Si21 -0.00005 0.00005 -0.00003
Si22 -0.00021 -0.00020 0.00047
Si23 -0.00015 0.00016 0.00014
Si24 0.00018 0.00015 -0.00016
Ni1 0.00076 0.00001 -0.00077
Ni2 -0.02740 0.03487 0.01186
Ni3 0.00015 0.00024 0.00029
Ni4 -0.00015 -0.00024 -0.00022
Ni5 0.00009 0.01350 0.00002
Ni6 -0.00016 -0.00124 -0.00001
Ni7 0.00000 0.00002 -0.00020
Ni8 -0.00012 0.00031 0.00064
Ni9 -0.00091 0.00044 -0.00018
Ni10 -0.00018 0.00005 0.00290
Ni11 0.00015 0.00007 0.00040
Ni12 -0.00011 -0.00032 -0.00046
Ni13 -0.00047 -0.00012 0.00127
Ni14 0.02590 0.03410 -0.01196
Ni15 -0.00005 0.00050 0.00006
Ni16 0.00020 -0.00013 -0.00056
Ni17 0.00048 -0.21828 -0.00020
Ni18 -0.00029 -0.00288 0.00008
Ni19 0.00049 0.00012 0.00012
Ni20 -0.00038 0.00014 -0.00054
Ni21 0.00069 0.00010 -0.00002
Ni22 0.00015 -0.00014 -0.00222
Ni23 -0.00015 0.00024 0.00048
Ni24 0.00017 -0.00046 -0.00043
In1 -0.00080 0.02262 -0.02584
In2 -0.00032 0.00038 -0.00007
In3 0.00034 -0.00027 0.00012
In4 -0.00046 -0.00025 -0.00005
In5 -0.00012 0.00020 0.00033
In6 0.00033 0.00076 -0.00001
In7 0.00026 -0.00034 -0.00038
In8 -0.00045 -0.00065 0.00001
In9 0.00042 0.00007 -0.00027
In10 0.00065 0.02160 0.02394
In11 0.00045 0.00022 -0.00008
In12 -0.00037 -0.00012 0.00026
In13 0.00005 0.00033 0.00037
In14 0.00023 -0.00020 0.00003
In15 -0.00015 -0.00036 -0.00027
In16 -0.00024 0.00009 -0.00004

Ni17 moved by 0.00003 -0.01500 0.00007; energy -245367.853753
Si1 0.00032 -0.00001 -0.00002
Si2 -0.00032 0.00161 0.00003
Si3 -0.02519 -0.04670 -0.01678
Si4 -0.00023 0.00012 -0.00036
Si5 0.00017 0.00066 -0.00003
Si6 -0.00027 0.00148 -0.00003
Si7 0.00026 0.00020 0.00035
Si8 -0.00032 0.00009 -0.00041
Si9 0.00011 -0.00003 0.00000
Si10 -0.00030 0.00026 0.00040
Si11 -0.00037 -0.00001 -0.00008
Si12 0.00036 -0.00003 0.00005
Si13 0.00005 -0.00020 -0.00019
Si14 -0.00005 -0.00162 0.00033
Si15 0.02766 -0.04937 0.01858
Si16 0.00005 0.00011 0.00018
Si17 0.00029 -0.00009 -0.00003
Si18 -0.00054 -0.00103 -0.00002
Si19 0.00003 0.00001 0.00045
Si20 0.00001 -0.00025 -0.00047
Si21 -0.00005 0.00013 -0.00026
Si22 0.00031 0.00000 -0.00018
Si23 -0.00021 -0.00031 0.00019
Si24 0.00019 0.00000 -0.00016
Ni1 -0.00062 -0.00036 0.00133
Ni2 0.02574 -0.03323 -0.01190
Ni3 0.00025 -0.00047 0.00008
Ni4 -0.00013 0.00011 -0.00030
Ni5 0.00006 -0.01314 0.00004
Ni6 -0.00016 0.00088 -0.00004
Ni7 0.00037 -0.00049 -0.00029
Ni8 -0.00028 0.00015 -0.00016
Ni9 0.00050 -0.00035 -0.00027
Ni10 0.00045 0.00008 -0.00242
Ni11 0.00014 0.00004 0.00052
Ni12 -0.00018 0.00020 -0.00044
Ni13 0.00089 -0.00039 -0.00091
Ni14 -0.02785 -0.03489 0.01212
Ni15 -0.00007 -0.00011 0.00033
Ni16 0.00010 0.00028 -0.00036
Ni17 0.00034 0.21859 -0.00103
Ni18 -0.00030 0.00256 0.00013
Ni19 0.00006 -0.00029 0.00011
Ni20 -0.00020 0.00004 0.00031
Ni21 -0.00058 -0.00036 -0.00043
Ni22 -0.00047 0.00000 0.00310
Ni23 -0.00017 0.00030 0.00047
Ni24 0.00015 -0.00008 -0.00055
In1 0.00070 -0.02151 0.02437
In2 -0.00028 0.00029 -0.00016
In3 0.00027 -0.00040 0.00011
In4 -0.00042 -0.00019 0.00008
In5 -0.00019 0.00028 0.00025
In6 0.00045 0.00059 -0.00003
In7 0.00004 -0.00015 -0.00019
In8 -0.00033 -0.00069 0.00003
In9 0.00036 0.00015 -0.00031
In10 -0.00074 -0.02271 -0.02539
In11 0.00043 0.00022 0.00004
In12 -0.00042 -0.00010 0.00032
In13 0.00010 0.00019 0.00024
In14 0.00027 -0.00009 0.00006
In15 0.00000 -0.00016 -0.00033
In16 -0.00027 0.00020 -0.00006

Ni17 moved by -0.00018 -0.00066 0.01498; energy -245367.854576
Si1 0.00100 0.00009 -0.00306
Si2 0.00039 -0.00004 -0.00002
Si3 0.01442 0.01830 0.00910
Si4 -0.00084 0.00152 -0.00026
Si5 0.00019 0.00004 0.00477
Si6 0.00034 -0.00001 0.00162
Si7 0.00037 -0.00001 0.00005
Si8 -0.00046 0.00006 -0.00068
Si9 -0.00001 -0.00013 -0.00011
Si10 -0.00005 -0.00032 -0.00052
Si11 -0.00069 0.00008 -0.00023
Si12 0.00036 -0.00004 0.00039
Si13 0.00039 0.00031 -0.00033
Si14 -0.01821 -0.00010 0.02837
Si15 0.01694 -0.02266 0.01052
Si16 -0.00073 -0.00162 -0.00020
Si17 0.00213 0.00007 -0.00125
Si18 -0.00749 0.00000 0.01411
Si19 0.00205 0.00008 0.00353
Si20 -0.00029 0.00008 -0.00035
Si21 -0.00014 0.00013 -0.00020
Si22 0.00018 0.00029 -0.00049
Si23 0.00003 0.00002 -0.00047
Si24 0.00027 0.00005 -0.00037
Ni1 -0.00031 -0.00181 0.00454
Ni2 -0.00843 0.01031 -0.00609
Ni3 0.00014 -0.00053 0.00165
Ni4 -0.00002 -0.00032 -0.00046
Ni5 0.00206 -0.00053 -0.00469
Ni6 -0.00166 -0.00007 -0.00040
Ni7 0.00033 -0.00035 -0.00003
Ni8 -0.00026 0.00020 0.00006
Ni9 -0.00056 0.00083 0.00208
Ni10 0.00169 0.00170 0.00184
Ni11 0.00020 0.00004 0.00017
Ni12 0.00001 -0.00010 -0.00044
Ni13 -0.00017 0.00148 0.00428
Ni14 -0.01103 -0.01308 -0.00479
Ni15 -0.00018 0.00052 0.00167
Ni16 0.00029 0.00034 -0.00051
Ni17 0.00813 0.00964 -0.11325
Ni18 -0.00082 -0.00008 -0.00332
Ni19 0.00042 0.00003 0.00019
Ni20 -0.00039 0.00007 -0.00020
Ni21 -0.00033 -0.00049 0.00171
Ni22 0.00131 -0.00186 0.00229
Ni23 -0.00009 0.00033 0.00107
Ni24 0.00001 -0.00021 0.00173
In1 -0.00029 -0.02308 0.02513
In2 -0.00039 0.00036 -0.00019
In3 0.00041 -0.00032 0.00001
In4 -0.00059 -0.00023 -0.00009
In5 -0.00013 0.00037 0.00021
In6 0.00045 0.00070 0.00002
In7 0.00026 -0.00015 -0.00036
In8 -0.00050 -0.00071 -0.00003
In9 0.00050 0.00006 -0.00018
In10 -0.00038 0.02098 0.02231
In11 0.00044 0.00017 -0.00004
In12 -0.00042 -0.00008 0.00025
In13 0.00014 0.00012 0.00018
In14 0.00028 -0.00025 -0.00008
In15 -0.00003 -0.00036 -0.00031
In16 -0.00021 0.00016 0.00013

Ni17 moved by 0.00018 0.00066 -0.01498; energy -245367.854479
Si1 -0.00051 0.00009 0.00318
Si2 -0.00097 -0.00015 -0.00001
Si3 -0.01393 -0.01770 -0.00915
Si4 0.00057 -0.00175 0.00003
Si5 0.00002 0.00002 -0.00498
Si6 -0.00063 -0.00005 -0.00148
Si7 0.00021 -0.00009 0.00067
Si8 -0.00013 0.00005 -0.00005
Si9 0.00023 -0.00008 -0.00003
Si10 -0.00016 0.00054 0.00065
Si11 -0.00002 0.00009 0.00015
Si12 0.00035 -0.00012 -0.00033
Si13 -0.00016 0.00031 -0.00010
Si14 0.01642 -0.00048 -0.02618
Si15 -0.01643 0.02191 -0.01059
Si16 0.00060 0.00172 0.00005
Si17 -0.00160 -0.00010 0.00112
Si18 0.00723 0.00004 -0.01380
Si19 -0.00188 -0.00016 -0.00259
Si20 0.00026 0.00001 -0.00048
Si21 0.00004 0.00005 -0.00010
Si22 -0.00007 -0.00048 0.00078
Si23 -0.00039 -0.00017 0.00084
Si24 0.00009 0.00009 0.00005
Ni1 0.00050 0.00156 -0.00410
Ni2 0.00837 -0.01006 0.00544
Ni3 0.00027 0.00036 -0.00133
Ni4 -0.00025 0.00020 -0.00009
Ni5 -0.00172 0.00089 0.00471
Ni6 0.00139 -0.00028 0.00066
Ni7 0.00005 -0.00012 -0.00050
Ni8 -0.00014 0.00026 0.00044
Ni9 0.00020 -0.00074 -0.00251
Ni10 -0.00137 -0.00152 -0.00128
Ni11 0.00009 0.00007 0.00074
Ni12 -0.00029 -0.00002 -0.00046
Ni13 0.00063 -0.00209 -0.00402
Ni14 0.01060 0.01361 0.00430
Ni15 0.00006 -0.00018 -0.00133
Ni16 0.00002 -0.00021 -0.00043
Ni17 -0.00688 -0.00928 0.11377
Ni18 0.00024 -0.00023 0.00347
Ni19 0.00013 -0.00020 -0.00001
Ni20 -0.00018 0.00011 -0.00003
Ni21 0.00050 0.00026 -0.00218
Ni22 -0.00157 0.00166 -0.00133
Ni23 -0.00023 0.00021 -0.00011
Ni24 0.00029 -0.00032 -0.00271
In1 0.00010 0.02454 -0.02615
In2 -0.00022 0.00031 -0.00004
In3 0.00020 -0.00035 0.00022
In4 -0.00029 -0.00022 0.00013
In5 -0.00018 0.00010 0.00037
In6 0.00033 0.00064 -0.00006
In7 0.00005 -0.00034 -0.00022
In8 -0.00027 -0.00064 0.00007
In9 0.00028 0.00015 -0.00040
In10 0.00022 -0.02218 -0.02307
In11 0.00044 0.00028 0.00001
In12 -0.00035 -0.00014 0.00033
In13 0.00001 0.00041 0.00043
In14 0.00022 -0.00004 0.00017
In15 -0.00011 -0.00017 -0.00030
In16 -0.00030 0.00013 -0.00022

Ni19 moved by 0.01500 0.00000 -0.00009; energy -245367.854192
Si1 0.00022 0.00001 0.00009
Si2 -0.00022 -0.00036 -0.00074
Si3 0.00043 0.00007 0.00041
Si4 -0.00022 -0.00010 -0.00010
Si5 0.00019 -0.00009 -0.00001
Si6 -0.00025 0.00004 -0.00041
Si7 0.00113 0.00174 0.00339
Si8 -0.00020 0.00004 -0.00034
Si9 0.00008 -0.00009 -0.00009
Si10 -0.00061 0.00012 -0.00164
Si11 0.01249 -0.01470 0.00720
Si12 0.00036 -0.00010 -0.00013
Si13 0.00010 0.00037 -0.00015
Si14 -0.00016 0.00002 -0.00063
Si15 0.00077 0.00000 0.00025
Si16 0.00000 0.00006 -0.00003
Si17 0.00027 0.00012 -0.00006
Si18 -0.00037 -0.00011 -0.00046
Si19 0.00108 -0.00245 0.00388
Si20 0.00006 0.00006 -0.00039
Si21 -0.00006 0.00006 -0.00018
Si22 0.07970 -0.00009 0.00094
Si23 0.01369 0.01804 0.00847
Si24 0.00006 -0.00003 -0.00023
Ni1 0.00005 -0.00014 0.00034
Ni2 0.00034 0.00012 -0.00132
Ni3 0.00016 -0.00007 0.00028
Ni4 -0.00017 -0.00009 -0.00034
Ni5 0.00034 -0.00001 0.00009
Ni6 -0.00013 -0.00008 -0.00006
Ni7 -0.00108 -0.00034 -0.00008
Ni8 -0.00011 0.00023 0.00042
Ni9 0.00044 0.00006 -0.00261
Ni10 0.00086 0.00004 0.00063
Ni11 0.00011 0.00005 0.00046
Ni12 0.02010 0.01951 -0.01008
Ni13 0.00018 -0.00029 -0.00014
Ni14 -0.00192 0.00022 0.00084
Ni15 -0.00007 0.00016 0.00001
Ni16 0.00010 0.00006 -0.00034
Ni17 0.00043 0.00038 0.00004
Ni18 -0.00025 -0.00025 0.00001
Ni19 -0.15954 -0.00412 0.02318
Ni20 -0.00032 0.00008 0.00000
Ni21 0.00563 0.00003 0.01364
Ni22 0.00482 -0.00025 -0.02924
Ni23 -0.00012 0.00019 0.00035
Ni24 0.01984 -0.01808 -0.00956
In1 0.00012 -0.00003 0.00035
In2 -0.00080 0.00012 0.00039
In3 0.00032 -0.00030 -0.00026
In4 -0.00048 -0.00009 -0.00008
In5 -0.00002 0.00021 0.00043
In6 0.00101 0.00075 -0.00046
In7 0.00224 -0.00015 -0.00021
In8 -0.00038 -0.00067 0.00007
In9 0.00037 0.00000 -0.00070
In10 0.00001 0.00003 0.00012
In11 0.00044 0.00044 0.00046
In12 -0.00043 0.00001 0.00043
In13 0.00020 0.00031 0.00039
In14 0.00024 -0.00022 -0.00009
In15 -0.00074 -0.00056 -0.00630
In16 -0.00033 0.00010 -0.00008

Ni19 moved by -0.01500 0.00000 0.00009; energy -245367.854184
Si1 0.00032 0.00018 -0.00006
Si2 -0.00031 0.00016 0.00067
Si3 -0.00016 0.00013 -0.00022
Si4 -0.00003 -0.00010 -0.00009
Si5 0.00015 0.00015 -0.00011
Si6 -0.00010 -0.00011 0.00052
Si7 -0.00053 -0.00172 -0.00255
Si8 -0.00041 0.00006 -0.00040
Si9 0.00014 -0.00013 -0.00005
Si10 0.00040 0.00010 0.00181
Si11 -0.01313 0.01428 -0.00697
Si12 0.00034 -0.00007 0.00019
Si13 0.00010 0.00025 -0.00027
Si14 -0.00004 -0.00063 0.00101
Si15 -0.00066 -0.00007 -0.00014
Si16 -0.00011 0.00002 -0.00007
Si17 0.00029 -0.00015 -0.00009
Si18 -0.00020 0.00014 0.00060
Si19 -0.00105 0.00227 -0.00295
Si20 -0.00008 0.00002 -0.00044
Si21 -0.00003 0.00013 -0.00012
Si22 -0.07781 -0.00012 -0.00123
Si23 -0.01402 -0.01752 -0.00788
Si24 0.00030 0.00017 -0.00009
Ni1 0.00009 -0.00020 0.00021
Ni2 -0.00049 0.00022 0.00076
Ni3 0.00025 -0.00015 0.00008
Ni4 -0.00013 -0.00004 -0.00017
Ni5 -0.00003 0.00037 -0.00006
Ni6 -0.00018 -0.00028 0.00003
Ni7 0.00147 -0.00012 -0.00047
Ni8 -0.00028 0.00023 0.00007
Ni9 -0.00090 0.00016 0.00220
Ni10 -0.00058 0.00008 -0.00012
Ni11 0.00017 0.00007 0.00046
Ni12 -0.02050 -0.02070 0.00971
Ni13 0.00024 -0.00024 0.00050
Ni14 0.00154 0.00031 -0.00115
Ni15 -0.00005 0.00023 0.00037
Ni16 0.00020 0.00008 -0.00057
Ni17 0.00017 -0.00006 -0.00027
Ni18 -0.00034 -0.00007 0.00022
Ni19 0.15878 0.00391 -0.02315
Ni20 -0.00025 0.00009 -0.00022
Ni21 -0.00568 -0.00042 -0.01450
Ni22 -0.00530 0.00011 0.02978
Ni23 -0.00019 0.00035 0.00061
Ni24 -0.01965 0.01860 0.00913
In1 -0.00012 0.00003 -0.00035
In2 0.00020 0.00055 -0.00060
In3 0.00027 -0.00037 0.00048
In4 -0.00041 -0.00036 0.00011
In5 -0.00029 0.00027 0.00016
In6 -0.00024 0.00057 0.00046
In7 -0.00194 -0.00032 -0.00037
In8 -0.00039 -0.00068 -0.00003
In9 0.00042 0.00022 0.00012
In10 0.00000 -0.00004 -0.00012
In11 0.00043 0.00001 -0.00048
In12 -0.00035 -0.00023 0.00015
In13 -0.00005 0.00022 0.00022
In14 0.00025 -0.00004 0.00023
In15 0.00066 0.00001 0.00554
In16 -0.00018 0.00019 -0.00001

Ni19 moved by -0.00003 0.01500 -0.00007; energy -245367.854231
Si1 0.00027 0.00010 0.00008
Si2 -0.00003 0.00049 0.00108
Si3 0.00015 0.00088 0.00010
Si4 -0.00013 -0.00012 -0.00013
Si5 0.00004 0.00001 -0.00015
Si6 -0.00001 -0.00016 -0.00014
Si7 -0.00011 0.02255 0.01507
Si8 -0.00032 0.00004 -0.00036
Si9 0.00013 -0.00008 -0.00007
Si10 0.00012 -0.00545 0.00000
Si11 -0.01602 0.03097 -0.01350
Si12 0.00046 0.00002 -0.00005
Si13 0.00008 0.00035 -0.00022
Si14 -0.00026 0.00024 -0.00080
Si15 0.00009 0.00066 0.00008
Si16 -0.00006 0.00009 -0.00008
Si17 0.00034 0.00002 -0.00005
Si18 -0.00043 -0.00006 0.00028
Si19 -0.00028 0.02388 -0.01570
Si20 0.00003 0.00001 -0.00041
Si21 -0.00006 0.00005 -0.00017
Si22 -0.00034 0.00005 0.00042
Si23 0.01932 0.03873 0.01728
Si24 0.00026 -0.00007 -0.00017
Ni1 0.00009 -0.00018 0.00026
Ni2 -0.00012 -0.00003 -0.00032
Ni3 0.00023 -0.00009 0.00018
Ni4 -0.00019 -0.00012 -0.00020
Ni5 0.00014 0.00040 -0.00015
Ni6 -0.00017 -0.00009 0.00010
Ni7 0.00033 0.01684 -0.00015
Ni8 -0.00024 0.00022 0.00035
Ni9 -0.00014 -0.00226 -0.00020
Ni10 0.00008 -0.00179 0.00026
Ni11 0.00010 0.00009 0.00042
Ni12 0.02395 0.02630 -0.01545
Ni13 0.00022 -0.00030 0.00020
Ni14 -0.00022 -0.00019 -0.00016
Ni15 -0.00006 0.00022 0.00020
Ni16 0.00018 0.00011 -0.00055
Ni17 0.00028 0.00036 0.00001
Ni18 -0.00031 -0.00011 0.00009
Ni19 -0.00335 -0.15549 -0.00403
Ni20 -0.00029 0.00018 -0.00009
Ni21 0.00011 -0.00711 -0.00006
Ni22 -0.00031 -0.01179 0.00116
Ni23 -0.00016 0.00024 0.00044
Ni24 -0.02350 0.02523 0.01439
In1 0.00001 0.00006 0.00002
In2 -0.00016 0.00026 0.00004
In3 0.00027 -0.00040 0.00019
In4 -0.00047 -0.00023 0.00007
In5 -0.00017 0.00026 0.00035
In6 0.00184 0.00012 0.00066
In7 0.00003 -0.00220 -0.00013
In8 -0.00039 -0.00069 0.00000
In9 0.00027 0.00044 -0.00060
In10 -0.00001 0.00013 -0.00004
In11 0.00046 0.00050 0.00000
In12 -0.00031 0.00005 0.00029
In13 0.00020 0.00033 0.00031
In14 -0.00083 -0.00009 -0.00027
In15 -0.00024 -0.00258 0.00023
In16 -0.00038 0.00022 -0.00020

Ni19 moved by 0.00003 -0.01500 0.00007; energy -245367.854206
Si1 0.00026 0.00008 -0.00006
Si2 -0.00052 -0.00068 -0.00108
Si3 0.00012 -0.00068 0.00012
Si4 -0.00012 -0.00008 -0.00007
Si5 0.00030 0.00005 0.00003
Si6 -0.00034 0.00009 0.00025
Si7 0.00058 -0.02422 -0.01587
Si8 -0.00029 0.00007 -0.00037
Si9 0.00010 -0.00014 -0.00006
Si10 -0.00042 0.00567 0.00020
Si11 0.01665 -0.03277 0.01461
Si12 0.00024 -0.00018 0.00012
Si13 0.00012 0.00028 -0.00020
Si14 0.00006 -0.00086 0.00126
Si15 0.00004 -0.00073 0.00006
Si16 -0.00005 -0.00002 -0.00002
Si17 0.00021 -0.00005 -0.00010
Si18 -0.00013 0.00010 -0.00013
Si19 0.00016 -0.02241 0.01500
Si20 -0.00005 0.00007 -0.00041
Si21 -0.00004 0.00013 -0.00012
Si22 0.00010 -0.00021 -0.00020
Si23 -0.01814 -0.03653 -0.01568
Si24 0.00010 0.00022 -0.00015
Ni1 0.00005 -0.00016 0.00029
Ni2 -0.00004 0.00037 -0.00028
Ni3 0.00018 -0.00013 0.00018
Ni4 -0.00010 0.00000 -0.00032
Ni5 0.00017 -0.00004 0.00019
Ni6 -0.00015 -0.00026 -0.00014
Ni7 -0.00011 -0.01728 -0.00017
Ni8 -0.00015 0.00024 0.00013
Ni9 -0.00027 0.00248 -0.00018
Ni10 0.00021 0.00191 0.00020
Ni11 0.00019 0.00003 0.00050
Ni12 -0.02545 -0.02743 0.01530
Ni13 0.00020 -0.00023 0.00016
Ni14 -0.00018 0.00073 -0.00021
Ni15 -0.00005 0.00017 0.00017
Ni16 0.00012 0.00002 -0.00036
Ni17 0.00031 -0.00005 -0.00023
Ni18 -0.00029 -0.00021 0.00013
Ni19 0.00441 0.15493 0.00257
Ni20 -0.00028 0.00000 -0.00014
Ni21 0.00004 0.00674 -0.00013
Ni22 -0.00019 0.01167 0.00030
Ni23 -0.00015 0.00029 0.00052
Ni24 0.02267 -0.02479 -0.01464
In1 -0.00001 -0.00006 -0.00002
In2 -0.00045 0.00040 -0.00026
In3 0.00033 -0.00027 0.00004
In4 -0.00042 -0.00022 -0.00002
In5 -0.00015 0.00022 0.00022
In6 -0.00105 0.00123 -0.00070
In7 0.00028 0.00173 -0.00046
In8 -0.00038 -0.00065 0.00004
In9 0.00051 -0.00022 0.00002
In10 0.00001 -0.00013 0.00002
In11 0.00041 -0.00006 -0.00003
In12 -0.00047 -0.00026 0.00029
In13 -0.00005 0.00020 0.00029
In14 0.00136 -0.00021 0.00038
In15 0.00010 0.00203 -0.00089
In16 -0.00012 0.00007 0.00010

Ni19 moved by -0.00018 -0.00066 0.01498; energy -245367.854366
Si1 0.00022 0.00002 -0.00006
Si2 0.00064 0.00177 0.00138
Si3 0.00026 0.00006 0.00049
Si4 -0.00004 -0.00013 -0.00007
Si5 -0.00018 -0.00023 -0.00022
Si6 -0.00014 0.00000 0.00079
Si7 -0.00034 0.01750 0.01234
Si8 -0.00029 0.00009 -0.00043
Si9 0.00027 -0.00018 0.00003
Si10 -0.00012 0.00049 0.00149
Si11 0.01109 -0.01645 0.00990
Si12 0.00006 -0.00018 -0.00016
Si13 0.00003 0.00040 -0.00025
Si14 0.00089 -0.00218 0.00179
Si15 -0.00063 -0.00009 0.00187
Si16 0.00007 0.00000 -0.00019
Si17 -0.00002 0.00025 -0.00020
Si18 -0.00027 0.00001 0.00083
Si19 -0.00070 -0.01953 0.01443
Si20 0.00011 0.00005 -0.00043
Si21 -0.00005 0.00019 -0.00025
Si22 -0.00070 0.00011 0.00455
Si23 0.00994 0.01499 0.00918
Si24 0.00006 0.00015 -0.00059
Ni1 0.00022 -0.00019 -0.00009
Ni2 -0.00115 0.00019 -0.00067
Ni3 0.00033 -0.00007 0.00022
Ni4 -0.00035 -0.00003 0.00005
Ni5 -0.00058 0.00022 0.00015
Ni6 -0.00033 0.00022 -0.00014
Ni7 0.00014 -0.00096 -0.00367
Ni8 -0.00011 0.00026 0.00026
Ni9 -0.00130 0.00006 0.00008
Ni10 0.00085 0.00014 0.00060
Ni11 0.00023 0.00008 0.00083
Ni12 -0.01201 -0.01647 -0.00070
Ni13 0.00023 -0.00028 0.00021
Ni14 0.00056 0.00023 -0.00646
Ni15 -0.00010 0.00014 -0.00025
Ni16 -0.00008 0.00002 -0.00004
Ni17 -0.00047 0.00015 0.00000
Ni18 -0.00047 -0.00058 0.00000
Ni19 0.02433 0.00288 -0.14580
Ni20 -0.00017 0.00011 -0.00014
Ni21 0.00730 0.00039 0.01687
Ni22 -0.02409 0.00087 0.05201
Ni23 -0.00028 0.00003 0.00067
Ni24 -0.00896 0.01297 -0.00265
In1 0.00052 -0.00001 0.00054
In2 -0.00054 0.00110 -0.00269
In3 0.00055 -0.00023 -0.00008
In4 -0.00075 -0.00037 -0.00054
In5 -0.00008 0.00029 0.00028
In6 -0.00004 -0.00105 0.00066
In7 0.00182 -0.00039 -0.00116
In8 -0.00021 -0.00079 0.00009
In9 -0.00015 0.00024 -0.00033
In10 -0.00032 0.00000 -0.00050
In11 0.00141 0.00004 0.00054
In12 -0.00045 0.00024 0.00053
In13 -0.00006 0.00022 0.00048
In14 0.00035 0.00183 0.00188
In15 -0.00584 0.00103 0.03263
In16 -0.00008 0.00037 0.00014

Ni19 moved by 0.00018 0.00066 -0.01498; energy -245367.854185
Si1 0.00032 0.00016 0.00008
Si2 -0.00120 -0.00203 -0.00148
Si3 0.00003 0.00014 -0.00030
Si4 -0.00021 -0.00007 -0.00013
Si5 0.00056 0.00029 0.00010
Si6 -0.00019 -0.00008 -0.00069
Si7 0.00080 -0.01857 -0.01205
Si8 -0.00032 0.00002 -0.00031
Si9 -0.00004 -0.00004 -0.00018
Si10 -0.00008 -0.00027 -0.00138
Si11 -0.01145 0.01603 -0.00982
Si12 0.00064 0.00002 0.00023
Si13 0.00017 0.00022 -0.00018
Si14 -0.00112 0.00165 -0.00146
Si15 0.00078 0.00002 -0.00187
Si16 -0.00018 0.00007 0.00009
Si17 0.00060 -0.00028 0.00004
Si18 -0.00028 0.00004 -0.00071
Si19 0.00055 0.02070 -0.01427
Si20 -0.00014 0.00004 -0.00041
Si21 -0.00005 -0.00001 -0.00004
Si22 0.00073 -0.00028 -0.00401
Si23 -0.01010 -0.01480 -0.00888
Si24 0.00032 -0.00001 0.00026
Ni1 -0.00009 -0.00015 0.00067
Ni2 0.00101 0.00014 0.00007
Ni3 0.00008 -0.00014 0.00013
Ni4 0.00006 -0.00009 -0.00055
Ni5 0.00095 0.00016 -0.00007
Ni6 0.00002 -0.00059 0.00010
Ni7 0.00027 0.00051 0.00317
Ni8 -0.00027 0.00020 0.00022
Ni9 0.00087 0.00015 -0.00051
Ni10 -0.00055 -0.00002 -0.00015
Ni11 0.00006 0.00003 0.00009
Ni12 0.01159 0.01623 -0.00032
Ni13 0.00018 -0.00025 0.00016
Ni14 -0.00091 0.00031 0.00631
Ni15 -0.00002 0.00025 0.00064
Ni16 0.00038 0.00012 -0.00087
Ni17 0.00111 0.00016 -0.00017
Ni18 -0.00012 0.00027 0.00021
Ni19 -0.02432 -0.00295 0.14871
Ni20 -0.00039 0.00007 -0.00007
Ni21 -0.00810 -0.00080 -0.01847
Ni22 0.02536 -0.00107 -0.05394
Ni23 -0.00004 0.00050 0.00033
Ni24 0.00927 -0.01351 0.00153
In1 -0.00054 0.00001 -0.00053
In2 -0.00006 -0.00040 0.00240
In3 0.00003 -0.00043 0.00027
In4 -0.00011 -0.00010 0.00059
In5 -0.00024 0.00020 0.00031
In6 0.00088 0.00237 -0.00061
In7 -0.00150 -0.00008 0.00059
In8 -0.00056 -0.00055 -0.00003
In9 0.00095 -0.00002 -0.00021
In10 0.00032 0.00000 0.00047
In11 -0.00053 0.00041 -0.00057
In12 -0.00034 -0.00045 0.00003
In13 0.00021 0.00031 0.00014
In14 0.00019 -0.00209 -0.00169
In15 0.00522 -0.00159 -0.03079
In16 -0.00042 -0.00007 -0.00020

Ni23 moved by 0.01500 0.00000 -0.00009; energy -245367.854193
Si1 0.00030 0.00015 -0.00014
Si2 -0.00031 -0.00007 0.00007
Si3 0.00012 -0.00001 0.00009
Si4 -0.00041 -0.00019 0.00018
Si5 0.00046 0.00003 -0.00002
Si6 -0.00016 -0.00002 0.00007
Si7 0.00029 -0.00006 0.00035
Si8 0.00051 0.00009 0.00111
Si9 0.01249 -0.01283 0.00957
Si10 -0.00010 0.00012 -0.00001
Si11 -0.00041 0.00012 -0.00010
Si12 0.00064 0.00000 0.00047
Si13 0.00077 0.00028 -0.00078
Si14 -0.00005 -0.00031 0.00013
Si15 0.00005 0.00005 0.00003
Si16 -0.00040 0.00014 0.00020
Si17 0.00019 -0.00003 -0.00020
Si18 -0.00016 0.00001 0.00006
Si19 -0.00004 -0.00002 0.00035
Si20 -0.00225 0.00024 -0.00380
Si21 0.01295 0.01454 0.01045
Si22 0.00010 -0.00009 0.00009
Si23 -0.00019 -0.00008 0.00021
Si24 0.09058 -0.00012 0.00612
Ni1 0.00004 -0.00003 0.00040
Ni2 -0.00008 0.00017 -0.00021
Ni3 0.00002 -0.00092 0.00007
Ni4 0.00124 -0.00154 -0.00086
Ni5 0.00017 0.00017 0.00007
Ni6 0.00008 -0.00020 0.00012
Ni7 0.00027 -0.00029 -0.00025
Ni8 0.01898 0.02267 -0.00987
Ni9 -0.00027 0.00016 -0.00029
Ni10 0.00020 0.00004 0.00026
Ni11 -0.00094 -0.00031 0.00109
Ni12 -0.00009 -0.00002 -0.00041
Ni13 0.00018 -0.00038 0.00036
Ni14 -0.00020 0.00024 -0.00012
Ni15 -0.00008 0.00110 0.00027
Ni16 0.00154 0.00153 -0.00110
Ni17 0.00027 0.00017 -0.00005
Ni18 -0.00031 -0.00015 -0.00005
Ni19 0.00032 -0.00009 -0.00001
Ni20 0.01944 -0.02254 -0.00977
Ni21 0.00010 -0.00025 -0.00024
Ni22 -0.00018 -0.00005 0.00053
Ni23 -0.15698 -0.00284 -0.01149
Ni24 0.00017 -0.00026 -0.00034
In1 -0.00002 -0.00012 -0.00011
In2 -0.00039 0.00048 -0.00008
In3 0.00013 -0.00027 -0.00014
In4 -0.00066 -0.00004 -0.00019
In5 -0.00018 0.00563 0.00632
In6 0.00046 0.00073 0.00010
In7 0.00011 -0.00025 -0.00006
In8 -0.00098 -0.00039 -0.00007
In9 0.00029 -0.00005 -0.00045
In10 -0.00003 0.00013 -0.00008
In11 0.00047 0.00030 -0.00006
In12 -0.00029 -0.00009 -0.00013
In13 0.00038 -0.00446 0.00514
In14 0.00030 -0.00017 0.00016
In15 -0.00013 -0.00030 -0.00019
In16 0.00167 0.00058 -0.00278

Ni23 moved by -0.01500 0.00000 0.00009; energy -245367.854244
Si1 0.00022 0.00003 0.00017
Si2 -0.00023 -0.00012 -0.00009
Si3 0.00014 0.00021 0.00010
Si4 0.00015 -0.00001 -0.00036
Si5 -0.00011 0.00004 -0.00009
Si6 -0.00019 -0.00004 0.00004
Si7 0.00031 -0.00005 0.00039
Si8 -0.00114 0.00002 -0.00186
Si9 -0.01206 0.01203 -0.00929
Si10 -0.00012 0.00010 0.00015
Si11 -0.00029 0.00004 0.00003
Si12 0.00009 -0.00017 -0.00033
Si13 -0.00054 0.00034 0.00032
Si14 -0.00015 -0.00031 0.00029
Si15 0.00006 -0.00012 0.00007
Si16 0.00028 -0.00006 -0.00030
Si17 0.00038 0.00000 0.00006
Si18 -0.00040 0.00002 0.00009
Si19 0.00007 -0.00007 0.00048
Si20 0.00202 -0.00016 0.00338
Si21 -0.01288 -0.01376 -0.01032
Si22 0.00000 -0.00009 0.00021
Si23 -0.00018 -0.00006 0.00011
Si24 -0.08724 0.00021 -0.00681
Ni1 0.00010 -0.00030 0.00014
Ni2 -0.00006 0.00016 -0.00034
Ni3 0.00040 0.00073 0.00027
Ni4 -0.00153 0.00139 0.00037
Ni5 0.00014 0.00019 -0.00004
Ni6 -0.00039 -0.00016 -0.00013
Ni7 0.00013 -0.00017 -0.00023
Ni8 -0.01939 -0.02327 0.01080
Ni9 -0.00014 0.00006 -0.00007
Ni10 0.00009 0.00008 0.00026
Ni11 0.00125 0.00042 -0.00024
Ni12 -0.00019 -0.00010 -0.00051
Ni13 0.00024 -0.00016 -0.00001
Ni14 -0.00022 0.00030 -0.00023
Ni15 -0.00003 -0.00075 0.00009
Ni16 -0.00125 -0.00135 0.00022
Ni17 0.00032 0.00015 -0.00018
Ni18 -0.00029 -0.00017 0.00026
Ni19 0.00025 -0.00009 0.00024
Ni20 -0.02005 0.02382 0.01003
Ni21 0.00001 -0.00014 -0.00013
Ni22 -0.00012 -0.00009 0.00038
Ni23 0.15349 0.00335 0.01096
Ni24 0.00015 -0.00027 -0.00062
In1 0.00002 0.00012 0.00011
In2 -0.00021 0.00018 -0.00016
In3 0.00046 -0.00040 0.00038
In4 -0.00024 -0.00038 0.00021
In5 -0.00008 -0.00522 -0.00579
In6 0.00032 0.00062 -0.00014
In7 0.00020 -0.00023 -0.00053
In8 0.00020 -0.00095 0.00012
In9 0.00048 0.00028 -0.00014
In10 0.00003 -0.00013 0.00008
In11 0.00042 0.00015 0.00003
In12 -0.00047 -0.00014 0.00071
In13 -0.00022 0.00510 -0.00464
In14 0.00021 -0.00012 -0.00006
In15 -0.00002 -0.00022 -0.00042
In16 -0.00219 -0.00030 0.00253

Ni23 moved by -0.00003 0.01500 -0.00007; energy -245367.854238
Si1 0.00037 0.00014 -0.00009
Si2 -0.00030 -0.00010 -0.00003
Si3 0.00013 0.00011 0.00013
Si4 -0.00007 -0.00005 0.00002
Si5 0.00016 0.00021 -0.00008
Si6 -0.00016 -0.00002 0.00009
Si7 0.00033 -0.00004 0.00038
Si8 -0.00044 -0.00198 -0.00031
Si9 -0.01586 0.03193 -0.01354
Si10 -0.00006 0.00006 0.00009
Si11 -0.00046 0.00016 0.00007
Si12 0.00030 -0.00180 0.00037
Si13 0.00011 0.00106 -0.00026
Si14 -0.00014 -0.00027 0.00026
Si15 0.00008 -0.00008 0.00003
Si16 -0.00018 0.00005 -0.00020
Si17 0.00031 -0.00003 -0.00012
Si18 -0.00027 0.00019 0.00006
Si19 0.00004 0.00001 0.00046
Si20 0.00004 0.00440 -0.00028
Si21 0.01892 0.03677 0.01645
Si22 0.00004 -0.00007 0.00019
Si23 -0.00025 -0.00014 0.00008
Si24 -0.00007 0.00098 -0.00064
Ni1 0.00025 0.00000 0.00046
Ni2 0.00000 0.00018 -0.00029
Ni3 0.00061 0.00107 -0.00138
Ni4 0.00005 -0.00013 -0.00223
Ni5 0.00016 0.00018 0.00003
Ni6 -0.00020 -0.00046 -0.00002
Ni7 0.00021 -0.00015 -0.00025
Ni8 0.01694 0.02446 -0.01340
Ni9 -0.00023 0.00011 -0.00021
Ni10 0.00017 0.00004 0.00027
Ni11 0.00046 0.00951 0.00033
Ni12 -0.00014 -0.00011 -0.00051
Ni13 -0.00004 -0.00011 0.00019
Ni14 -0.00028 0.00028 -0.00023
Ni15 -0.00034 0.00127 0.00183
Ni16 -0.00014 0.00006 0.00136
Ni17 0.00031 0.00013 -0.00006
Ni18 -0.00032 -0.00035 0.00013
Ni19 0.00021 -0.00011 -0.00013
Ni20 -0.01912 0.02558 0.01438
Ni21 0.00008 -0.00021 -0.00024
Ni22 -0.00016 -0.00011 0.00041
Ni23 -0.00271 -0.15100 -0.00668
Ni24 0.00016 -0.00023 -0.00059
In1 0.00007 -0.00005 -0.00011
In2 -0.00033 0.00037 -0.00012
In3 0.00079 -0.00102 0.00152
In4 -0.00135 -0.00010 -0.00038
In5 0.00201 0.01192 0.01189
In6 0.00041 0.00077 -0.00005
In7 0.00025 -0.00020 -0.00026
In8 0.00063 -0.00064 -0.00025
In9 0.00063 0.00025 -0.00031
In10 -0.00007 -0.00003 0.00003
In11 0.00037 0.00006 -0.00007
In12 -0.00049 -0.00014 0.00037
In13 -0.00231 0.00774 -0.00785
In14 0.00030 -0.00022 -0.00004
In15 -0.00017 -0.00019 -0.00042
In16 0.00073 0.00006 -0.00025

Ni23 moved by 0.00003 -0.01500 0.00007; energy -245367.854257
Si1 0.00015 0.00005 0.00010
Si2 -0.00023 -0.00008 0.00001
Si3 0.00012 0.00009 0.00006
Si4 -0.00018 -0.00017 -0.00021
Si5 0.00019 -0.00014 -0.00005
Si6 -0.00018 -0.00004 0.00001
Si7 0.00027 -0.00007 0.00035
Si8 -0.00020 0.00209 -0.00041
Si9 0.01753 -0.03463 0.01488
Si10 -0.00016 0.00016 0.00005
Si11 -0.00025 0.00000 -0.00014
Si12 0.00041 0.00164 -0.00012
Si13 0.00014 -0.00044 -0.00016
Si14 -0.00006 -0.00035 0.00017
Si15 0.00003 0.00001 0.00007
Si16 0.00007 0.00004 0.00009
Si17 0.00026 0.00000 -0.00001
Si18 -0.00029 -0.00016 0.00009
Si19 -0.00002 -0.00009 0.00037
Si20 -0.00024 -0.00432 -0.00045
Si21 -0.01752 -0.03410 -0.01521
Si22 0.00006 -0.00011 0.00010
Si23 -0.00012 -0.00001 0.00024
Si24 0.00010 -0.00083 0.00028
Ni1 -0.00012 -0.00033 0.00010
Ni2 -0.00014 0.00015 -0.00026
Ni3 -0.00020 -0.00121 0.00172
Ni4 -0.00037 -0.00003 0.00172
Ni5 0.00015 0.00018 0.00001
Ni6 -0.00012 0.00010 0.00001
Ni7 0.00018 -0.00031 -0.00023
Ni8 -0.01847 -0.02495 0.01453
Ni9 -0.00019 0.00011 -0.00016
Ni10 0.00012 0.00008 0.00024
Ni11 -0.00026 -0.00942 0.00054
Ni12 -0.00014 -0.00001 -0.00040
Ni13 0.00045 -0.00043 0.00016
Ni14 -0.00014 0.00026 -0.00013
Ni15 0.00022 -0.00096 -0.00148
Ni16 0.00041 0.00011 -0.00227
Ni17 0.00028 0.00019 -0.00017
Ni18 -0.00027 0.00003 0.00006
Ni19 0.00036 -0.00006 0.00035
Ni20 0.01737 -0.02446 -0.01395
Ni21 0.00003 -0.00017 -0.00014
Ni22 -0.00013 -0.00003 0.00050
Ni23 0.00296 0.15176 0.00447
Ni24 0.00015 -0.00031 -0.00037
In1 -0.00007 0.00005 0.00011
In2 -0.00027 0.00029 -0.00011
In3 -0.00020 0.00035 -0.00129
In4 0.00047 -0.00033 0.00041
In5 -0.00265 -0.01198 -0.01205
In6 0.00037 0.00058 0.00001
In7 0.00006 -0.00028 -0.00033
In8 -0.00133 -0.00072 0.00025
In9 0.00015 -0.00003 -0.00027
In10 0.00007 0.00002 -0.00003
In11 0.00051 0.00038 0.00003
In12 -0.00029 -0.00009 0.00020
In13 0.00220 -0.00684 0.00795
In14 0.00021 -0.00008 0.00013
In15 0.00002 -0.00034 -0.00018
In16 -0.00126 0.00021 0.00017

Ni23 moved by -0.00018 -0.00066 0.01498; energy -245367.854926
Si1 0.00128 -0.00002 -0.00004
Si2 -0.00019 -0.00001 -0.00009
Si3 0.00018 0.00019 0.00005
Si4 -0.00028 -0.00035 -0.00072
Si5 0.00003 0.00005 0.00043
Si6 -0.00002 -0.00004 0.00031
Si7 0.00013 0.00008 0.00054
Si8 0.00063 0.00011 -0.00155
Si9 0.01272 -0.01631 0.01337
Si10 0.00002 0.00010 0.00005
Si11 -0.00041 0.00020 -0.00051
Si12 0.00047 -0.00009 0.00239
Si13 0.00009 0.00031 0.00012
Si14 -0.00034 -0.00034 0.00025
Si15 0.00004 -0.00012 0.00016
Si16 -0.00019 0.00029 -0.00065
Si17 0.00018 0.00000 -0.00084
Si18 -0.00043 0.00000 0.00003
Si19 0.00010 -0.00020 0.00052
Si20 0.00153 -0.00018 0.00472
Si21 0.01128 0.01430 0.01251
Si22 -0.00003 -0.00014 0.00015
Si23 -0.00009 -0.00038 0.00029
Si24 -0.00744 -0.00074 -0.00151
Ni1 0.00035 0.00030 0.00097
Ni2 -0.00003 0.00006 -0.00004
Ni3 -0.00063 -0.00298 0.00489
Ni4 0.00058 -0.00081 0.00168
Ni5 0.00018 0.00012 -0.00037
Ni6 -0.00003 -0.00016 -0.00007
Ni7 0.00026 -0.00030 0.00031
Ni8 -0.01014 -0.01524 -0.00018
Ni9 -0.00033 -0.00009 -0.00030
Ni10 0.00031 0.00001 0.00026
Ni11 0.00078 -0.00004 -0.00270
Ni12 -0.00014 -0.00020 -0.00001
Ni13 0.00053 -0.00074 0.00091
Ni14 -0.00015 0.00040 0.00006
Ni15 -0.00088 0.00307 0.00495
Ni16 0.00075 0.00080 0.00135
Ni17 0.00032 0.00017 0.00048
Ni18 -0.00031 -0.00008 0.00232
Ni19 0.00016 -0.00013 0.00029
Ni20 -0.00906 0.01371 -0.00225
Ni21 0.00002 0.00000 -0.00011
Ni22 0.00006 -0.00006 0.00007
Ni23 -0.00963 0.00128 -0.06060
Ni24 0.00030 -0.00038 -0.00083
In1 0.00015 -0.00026 -0.00022
In2 -0.00010 0.00060 -0.00065
In3 0.00023 0.00069 -0.00028
In4 -0.00122 0.00101 -0.00292
In5 0.00388 0.01101 0.01191
In6 0.00068 0.00056 0.00028
In7 0.00038 -0.00013 0.00004
In8 -0.00012 -0.00144 0.00037
In9 -0.00013 0.00075 -0.00028
In10 0.00008 0.00023 -0.00020
In11 0.00030 0.00000 -0.00121
In12 0.00032 -0.00044 -0.00128
In13 0.00426 -0.00584 0.00868
In14 0.00013 0.00013 -0.00038
In15 -0.00017 -0.00046 -0.00001
In16 -0.00124 -0.00184 0.00509

Ni23 moved by 0.00018 0.00066 -0.01498; energy -245367.854926
Si1 -0.00076 0.00021 0.00004
Si2 -0.00034 -0.00018 0.00007
Si3 0.00008 0.00000 0.00013
Si4 0.00002 0.00013 0.00051
Si5 0.00032 0.00001 -0.00054
Si6 -0.00032 -0.00002 -0.00021
Si7 0.00047 -0.00019 0.00021
Si8 -0.00126 -0.00001 0.00085
Si9 -0.01200 0.01518 -0.01337
Si10 -0.00025 0.00012 0.00008
Si11 -0.00031 -0.00003 0.00045
Si12 0.00024 -0.00007 -0.00226
Si13 0.00026 0.00031 -0.00049
Si14 0.00014 -0.00028 0.00017
Si15 0.00007 0.00006 -0.00006
Si16 0.00008 -0.00019 0.00053
Si17 0.00039 -0.00004 0.00067
Si18 -0.00013 0.00003 0.00012
Si19 -0.00008 0.00012 0.00031
Si20 -0.00238 0.00027 -0.00427
Si21 -0.01102 -0.01346 -0.01279
Si22 0.00013 -0.00004 0.00015
Si23 -0.00028 0.00023 0.00005
Si24 0.00759 0.00087 0.00146
Ni1 -0.00022 -0.00062 -0.00040
Ni2 -0.00011 0.00028 -0.00051
Ni3 0.00103 0.00281 -0.00454
Ni4 -0.00081 0.00064 -0.00214
Ni5 0.00013 0.00023 0.00040
Ni6 -0.00028 -0.00020 0.00007
Ni7 0.00013 -0.00016 -0.00080
Ni8 0.00965 0.01565 0.00054
Ni9 -0.00009 0.00032 -0.00007
Ni10 -0.00001 0.00011 0.00025
Ni11 -0.00048 0.00015 0.00356
Ni12 -0.00014 0.00009 -0.00091
Ni13 -0.00012 0.00019 -0.00053
Ni14 -0.00027 0.00013 -0.00041
Ni15 0.00076 -0.00272 -0.00458
Ni16 -0.00039 -0.00062 -0.00222
Ni17 0.00028 0.00015 -0.00070
Ni18 -0.00029 -0.00023 -0.00213
Ni19 0.00041 -0.00005 -0.00008
Ni20 0.00849 -0.01358 0.00188
Ni21 0.00010 -0.00039 -0.00027
Ni22 -0.00036 -0.00008 0.00084
Ni23 0.00959 -0.00031 0.06122
Ni24 0.00002 -0.00015 -0.00013
In1 -0.00015 0.00025 0.00022
In2 -0.00050 0.00005 0.00043
In3 0.00037 -0.00137 0.00054
In4 0.00031 -0.00143 0.00295
In5 -0.00439 -0.01109 -0.01168
In6 0.00010 0.00080 -0.00031
In7 -0.00008 -0.00036 -0.00062
In8 -0.00062 0.00007 -0.00037
In9 0.00090 -0.00053 -0.00029
In10 -0.00008 -0.00022 0.00020
In11 0.00060 0.00046 0.00120
In12 -0.00109 0.00022 0.00183
In13 -0.00431 0.00688 -0.00844
In14 0.00037 -0.00043 0.00047
In15 0.00001 -0.00006 -0.00059
In16 0.00086 0.00212 -0.00569

In1 moved by 0.01500 0.00000 -0.00009; energy -245367.855023
Si1 0.00006 -0.00059 -0.00027
Si2 -0.00047 -0.00079 -0.00026
Si3 0.00526 0.00012 0.01186
Si4 0.00512 -0.00009 0.01145
Si5 0.00915 -0.00308 -0.00139
Si6 0.00878 -0.00292 -0.00103
Si7 0.00036 0.00028 0.00048
Si8 -0.00024 0.00040 -0.00026
Si9 0.00017 -0.00009 -0.00023
Si10 -0.00006 0.00013 -0.00009
Si11 -0.00047 0.00015 -0.00012
Si12 0.00023 -0.00002 -0.00005
Si13 -0.00012 0.00101 -0.00050
Si14 -0.00032 0.00040 -0.00004
Si15 0.00067 -0.00005 -0.00102
Si16 0.00062 0.00003 -0.00115
Si17 0.00923 0.00324 -0.00152
Si18 0.00864 0.00304 -0.00112
Si19 0.00011 -0.00036 0.00051
Si20 0.00009 -0.00028 -0.00033
Si21 -0.00012 0.00007 -0.00049
Si22 -0.00003 -0.00011 -0.00019
Si23 -0.00026 -0.00013 -0.00002
Si24 0.00010 0.00002 -0.00034
Ni1 0.00590 -0.00023 -0.01086
Ni2 0.00569 0.00011 -0.01083
Ni3 0.00004 -0.00012 -0.00011
Ni4 -0.00053 -0.00003 0.00149
Ni5 -0.00266 0.00060 -0.00056
Ni6 -0.00296 0.00035 -0.00049
Ni7 0.00022 -0.00025 -0.00062
Ni8 -0.00018 0.00021 -0.00013
Ni9 -0.00037 0.00010 -0.00045
Ni10 -0.00024 0.00009 0.00198
Ni11 0.00013 0.00000 0.00055
Ni12 -0.00015 -0.00012 -0.00037
Ni13 0.00128 -0.00028 0.00134
Ni14 0.00084 0.00025 0.00092
Ni15 0.00020 0.00018 0.00059
Ni16 -0.00011 0.00006 -0.00068
Ni17 -0.00253 -0.00040 -0.00057
Ni18 -0.00312 -0.00083 -0.00024
Ni19 0.00040 -0.00007 0.00064
Ni20 -0.00016 0.00010 0.00041
Ni21 0.00033 -0.00020 0.00019
Ni22 -0.00040 -0.00008 0.00020
Ni23 -0.00018 0.00034 0.00064
Ni24 0.00014 -0.00019 -0.00032
In1 -0.04828 0.00005 0.00302
In2 -0.00036 0.00031 -0.00012
In3 0.00024 -0.00035 0.00011
In4 -0.00047 -0.00020 0.00002
In5 -0.00008 0.00026 0.00032
In6 0.00038 0.00066 0.00000
In7 0.00023 -0.00022 -0.00026
In8 -0.00040 -0.00069 0.00004
In9 0.00036 0.00013 -0.00029
In10 0.00018 -0.00001 0.00004
In11 0.00041 0.00025 -0.00001
In12 -0.00042 -0.00009 0.00030
In13 0.00012 0.00022 0.00036
In14 0.00027 -0.00015 0.00011
In15 -0.00003 -0.00030 -0.00025
In16 -0.00024 0.00014 0.00002

In1 moved by -0.00003 0.01500 -0.00007; energy -245367.854587
Si1 0.00041 0.00023 0.00067
Si2 -0.00011 0.00002 0.00063
Si3 0.00007 -0.00442 -0.00003
Si4 -0.00009 -0.00462 -0.00006
Si5 -0.00268 0.00554 0.00459
Si6 -0.00309 0.00551 0.00483
Si7 0.00024 0.00007 0.00065
Si8 -0.00036 0.00019 -0.00005
Si9 0.00012 -0.00014 -0.00005
Si10 -0.00011 0.00007 0.00007
Si11 -0.00043 0.00019 -0.00038
Si12 0.00027 0.00002 -0.00032
Si13 -0.00013 0.00048 -0.00080
Si14 -0.00032 -0.00012 -0.00039
Si15 0.00004 0.00363 -0.00005
Si16 -0.00009 0.00370 -0.00019
Si17 0.00331 0.00552 -0.00491
Si18 0.00268 0.00553 -0.00464
Si19 0.00005 0.00011 0.00011
Si20 0.00003 0.00018 -0.00069
Si21 -0.00004 -0.00011 -0.00015
Si22 0.00006 -0.00029 0.00014
Si23 -0.00005 -0.00006 0.00049
Si24 0.00032 0.00009 0.00017
Ni1 0.00002 -0.00287 0.00044
Ni2 0.00005 -0.00253 -0.00024
Ni3 0.00019 -0.00060 0.00016
Ni4 -0.00010 -0.00008 -0.00031
Ni5 0.00252 0.02254 0.02321
Ni6 0.00207 0.02111 0.02183
Ni7 0.00017 -0.00017 -0.00022
Ni8 -0.00022 0.00029 0.00025
Ni9 -0.00023 -0.00038 -0.00013
Ni10 0.00019 0.00004 0.00020
Ni11 0.00026 0.00004 0.00076
Ni12 -0.00002 -0.00008 -0.00015
Ni13 0.00025 -0.00072 0.00012
Ni14 -0.00025 -0.00018 -0.00017
Ni15 -0.00008 0.00118 0.00007
Ni16 0.00019 -0.00009 -0.00054
Ni17 -0.00202 0.02169 -0.02243
Ni18 -0.00276 0.02245 -0.02358
Ni19 0.00025 -0.00003 0.00011
Ni20 -0.00031 0.00015 -0.00012
Ni21 0.00004 0.00080 -0.00029
Ni22 -0.00011 -0.00023 0.00039
Ni23 -0.00028 0.00022 0.00021
Ni24 0.00004 -0.00031 -0.00072
In1 0.00011 -0.10633 0.00161
In2 -0.00027 0.00028 -0.00011
In3 0.00034 -0.00039 0.00013
In4 -0.00044 -0.00019 0.00002
In5 -0.00015 0.00022 0.00031
In6 0.00039 0.00067 0.00010
In7 0.00016 -0.00026 -0.00028
In8 -0.00038 -0.00068 0.00014
In9 0.00039 0.00017 -0.00033
In10 0.00002 0.00277 -0.00003
In11 0.00045 0.00025 -0.00002
In12 -0.00038 -0.00005 0.00026
In13 0.00010 0.00028 0.00027
In14 0.00013 -0.00018 -0.00005
In15 -0.00004 -0.00024 -0.00034
In16 -0.00038 0.00011 -0.00015

In1 moved by -0.00018 -0.00066 0.01498; energy -245367.853738
Si1 0.00011 0.00180 0.00235
Si2 -0.00044 0.00164 0.00238
Si3 0.01199 0.00036 0.02848
Si4 0.01111 0.00014 0.02713
Si5 0.00016 0.00551 -0.00136
Si6 -0.00016 0.00547 -0.00129
Si7 0.00026 0.00034 0.00081
Si8 -0.00035 0.00044 0.00007
Si9 0.00009 -0.00012 0.00029
Si10 -0.00014 0.00010 0.00043
Si11 -0.00044 0.00013 0.00000
Si12 0.00027 -0.00004 0.00007
Si13 0.00006 -0.00140 0.00220
Si14 -0.00016 -0.00205 0.00269
Si15 0.00226 -0.00014 0.00242
Si16 0.00211 -0.00006 0.00230
Si17 -0.00023 -0.00607 -0.00086
Si18 -0.00077 -0.00609 -0.00076
Si19 -0.00004 -0.00043 0.00087
Si20 -0.00007 -0.00035 0.00003
Si21 -0.00002 0.00012 -0.00048
Si22 0.00007 -0.00006 -0.00018
Si23 -0.00024 -0.00007 0.00024
Si24 0.00012 0.00008 -0.00009
Ni1 -0.02090 0.00008 0.02951
Ni2 -0.02233 0.00045 0.03097
Ni3 0.00095 -0.00006 -0.00080
Ni4 -0.00023 -0.00006 -0.00152
Ni5 0.00313 0.02429 0.02311
Ni6 0.00271 0.02283 0.02235
Ni7 0.00028 -0.00024 -0.00069
Ni8 -0.00012 0.00022 -0.00019
Ni9 0.00056 0.00016 -0.00112
Ni10 0.00003 0.00006 -0.00104
Ni11 -0.00001 0.00013 0.00025
Ni12 -0.00029 0.00002 -0.00068
Ni13 0.00096 -0.00033 0.00048
Ni14 0.00055 0.00020 0.00010
Ni15 -0.00021 0.00012 0.00045
Ni16 0.00011 0.00009 -0.00002
Ni17 0.00367 -0.02644 0.02598
Ni18 0.00293 -0.02538 0.02520
Ni19 0.00064 -0.00007 0.00064
Ni20 0.00007 0.00011 0.00042
Ni21 -0.00010 -0.00026 0.00006
Ni22 -0.00019 -0.00005 0.00092
Ni23 -0.00027 0.00016 0.00026
Ni24 0.00005 -0.00038 -0.00070
In1 0.00228 0.00528 -0.21928
In2 -0.00033 0.00023 -0.00011
In3 0.00028 -0.00044 0.00012
In4 -0.00043 -0.00025 0.00013
In5 0.00001 0.00028 0.00037
In6 0.00034 0.00069 0.00004
In7 0.00032 -0.00020 -0.00021
In8 -0.00043 -0.00066 0.00008
In9 0.00037 0.00015 -0.00024
In10 0.00008 -0.00005 -0.00319
In11 0.00045 0.00020 0.00009
In12 -0.00041 -0.00007 0.00035
In13 0.00008 0.00022 0.00034
In14 0.00022 -0.00011 0.00009
In15 -0.00006 -0.00030 -0.00027
In16 -0.00029 0.00018 -0.00001

In2 moved by 0.01500 0.00000 -0.00009; energy -245367.855187
Si1 0.00028 0.00004 -0.00003
Si2 -0.00047 -0.00007 0.00004
Si3 0.00024 0.00010 0.00019
Si4 -0.00015 -0.00008 -0.00007
Si5 0.00018 0.00002 -0.00003
Si6 -0.00020 -0.00003 0.00006
Si7 0.00061 0.00009 0.00072
Si8 -0.00035 0.00001 -0.00057
Si9 0.00016 -0.00010 -0.00037
Si10 -0.00027 0.00032 0.00047
Si11 -0.00119 0.00018 0.00035
Si12 0.00073 0.00002 0.00041
Si13 0.00006 0.00029 -0.00021
Si14 -0.00016 -0.00028 0.00034
Si15 0.00013 -0.00003 0.00011
Si16 -0.00004 0.00003 -0.00012
Si17 0.00028 -0.00001 -0.00001
Si18 -0.00024 0.00000 0.00012
Si19 0.00015 -0.00006 0.00046
Si20 -0.00022 0.00004 -0.00052
Si21 0.00005 0.00008 -0.00024
Si22 -0.00004 -0.00015 0.00037
Si23 -0.00052 -0.00057 0.00049
Si24 0.00041 -0.00030 -0.00013
Ni1 0.00009 -0.00023 0.00018
Ni2 0.00000 0.00016 -0.00028
Ni3 0.00026 -0.00014 0.00015
Ni4 -0.00026 -0.00001 -0.00012
Ni5 0.00013 0.00016 0.00008
Ni6 -0.00023 -0.00015 -0.00005
Ni7 -0.00012 -0.00041 -0.00018
Ni8 -0.00020 0.00040 0.00076
Ni9 -0.00040 0.00027 -0.00011
Ni10 0.00029 -0.00001 0.00013
Ni11 0.00021 -0.00010 0.00004
Ni12 -0.00083 -0.00022 -0.00245
Ni13 0.00016 -0.00021 0.00014
Ni14 -0.00010 0.00029 -0.00028
Ni15 0.00007 0.00019 0.00027
Ni16 0.00006 0.00007 -0.00029
Ni17 0.00025 0.00014 -0.00019
Ni18 -0.00031 -0.00013 0.00022
Ni19 -0.00022 0.00006 -0.00011
Ni20 -0.00025 0.00006 0.00015
Ni21 -0.00011 -0.00027 -0.00015
Ni22 -0.00005 -0.00006 0.00028
Ni23 -0.00024 0.00023 0.00068
Ni24 -0.00001 0.00023 -0.00052
In1 -0.00006 0.00003 -0.00002
In2 -0.02875 0.00961 0.00069
In3 0.01102 0.00261 0.01162
In4 -0.00063 -0.00044 0.00111
In5 -0.00058 0.00042 0.00022
In6 0.01446 -0.00013 -0.00701
In7 0.00008 0.00111 0.00106
In8 0.00010 -0.00058 -0.00108
In9 0.00587 -0.01501 -0.00416
In10 -0.00002 -0.00003 0.00001
In11 -0.00183 -0.00475 0.00067
In12 0.00564 0.00900 -0.00585
In13 0.00029 0.00031 -0.00042
In14 0.00112 -0.00017 0.00092
In15 -0.00437 -0.00185 0.00221
In16 0.00008 0.00003 -0.00011

In2 moved by -0.01500 0.00000 0.00009; energy -245367.855153
Si1 0.00026 0.00015 0.00005
Si2 -0.00007 -0.00012 -0.00007
Si3 0.00002 0.00010 0.00000
Si4 -0.00011 -0.00012 -0.00011
Si5 0.00017 0.00005 -0.00008
Si6 -0.00015 -0.00004 0.00006
Si7 -0.00001 -0.00020 0.00001
Si8 -0.00026 0.00010 -0.00017
Si9 0.00006 -0.00012 0.00024
Si10 0.00005 -0.00009 -0.00034
Si11 0.00051 0.00000 -0.00039
Si12 -0.00003 -0.00018 -0.00035
Si13 0.00014 0.00033 -0.00021
Si14 -0.00003 -0.00034 0.00009
Si15 -0.00002 -0.00004 -0.00001
Si16 -0.00007 0.00004 0.00002
Si17 0.00028 -0.00002 -0.00014
Si18 -0.00032 0.00003 0.00003
Si19 -0.00012 -0.00003 0.00036
Si20 0.00020 0.00004 -0.00031
Si21 -0.00014 0.00010 -0.00006
Si22 0.00014 -0.00004 -0.00008
Si23 0.00015 0.00041 -0.00018
Si24 -0.00005 0.00044 -0.00019
Ni1 0.00005 -0.00010 0.00037
Ni2 -0.00014 0.00017 -0.00027
Ni3 0.00016 -0.00008 0.00020
Ni4 -0.00003 -0.00012 -0.00040
Ni5 0.00018 0.00021 -0.00004
Ni6 -0.00008 -0.00021 0.00001
Ni7 0.00052 -0.00004 -0.00027
Ni8 -0.00020 0.00005 -0.00028
Ni9 -0.00002 -0.00005 -0.00024
Ni10 0.00000 0.00014 0.00039
Ni11 0.00007 0.00021 0.00088
Ni12 0.00054 0.00010 0.00155
Ni13 0.00026 -0.00033 0.00022
Ni14 -0.00032 0.00025 -0.00008
Ni15 -0.00019 0.00020 0.00010
Ni16 0.00023 0.00007 -0.00062
Ni17 0.00034 0.00018 -0.00002
Ni18 -0.00028 -0.00019 0.00000
Ni19 0.00079 -0.00023 0.00034
Ni20 -0.00032 0.00012 -0.00037
Ni21 0.00023 -0.00012 -0.00022
Ni22 -0.00025 -0.00008 0.00064
Ni23 -0.00007 0.00030 0.00028
Ni24 0.00032 -0.00075 -0.00043
In1 0.00006 -0.00003 0.00003
In2 0.02796 -0.00896 -0.00126
In3 -0.01029 -0.00314 -0.01084
In4 -0.00025 -0.00004 -0.00107
In5 0.00026 0.00006 0.00037
In6 -0.01359 0.00128 0.00631
In7 0.00021 -0.00153 -0.00165
In8 -0.00087 -0.00077 0.00111
In9 -0.00510 0.01560 0.00367
In10 0.00002 0.00003 -0.00001
In11 0.00264 0.00518 -0.00066
In12 -0.00640 -0.00947 0.00664
In13 -0.00013 0.00022 0.00102
In14 -0.00061 -0.00013 -0.00082
In15 0.00428 0.00127 -0.00274
In16 -0.00060 0.00026 0.00000

In2 moved by -0.00003 0.01500 -0.00007; energy -245367.854990
Si1 0.00012 0.00009 0.00001
Si2 -0.00032 -0.00009 -0.00004
Si3 0.00016 0.00015 0.00010
Si4 -0.00012 -0.00013 -0.00009
Si5 0.00020 0.00010 0.00001
Si6 -0.00018 -0.00002 0.00000
Si7 0.00038 -0.00011 0.00056
Si8 -0.00018 0.00003 -0.00039
Si9 0.00004 0.00007 -0.00007
Si10 -0.00005 0.00018 0.00026
Si11 -0.00018 0.00012 0.00044
Si12 0.00074 -0.00037 0.00007
Si13 0.00000 0.00028 -0.00024
Si14 -0.00015 -0.00036 0.00032
Si15 0.00000 -0.00008 0.00007
Si16 -0.00004 0.00006 -0.00006
Si17 0.00028 -0.00006 -0.00010
Si18 -0.00022 0.00001 0.00001
Si19 0.00003 0.00005 0.00047
Si20 0.00009 0.00002 -0.00039
Si21 -0.00010 0.00004 -0.00026
Si22 0.00004 -0.00036 -0.00011
Si23 -0.00082 0.00043 -0.00010
Si24 -0.00010 0.00022 -0.00053
Ni1 0.00006 -0.00010 0.00028
Ni2 -0.00003 0.00019 -0.00007
Ni3 0.00023 -0.00006 0.00026
Ni4 -0.00011 -0.00006 -0.00032
Ni5 0.00022 0.00015 0.00006
Ni6 -0.00012 -0.00023 0.00009
Ni7 0.00045 -0.00004 -0.00066
Ni8 -0.00024 0.00022 0.00025
Ni9 -0.00026 0.00006 -0.00037
Ni10 0.00015 0.00001 0.00035
Ni11 0.00008 0.00003 0.00072
Ni12 -0.00025 0.00012 -0.00060
Ni13 0.00022 -0.00031 0.00014
Ni14 -0.00017 0.00024 -0.00020
Ni15 -0.00009 0.00020 0.00037
Ni16 0.00018 0.00006 -0.00053
Ni17 0.00023 0.00021 -0.00009
Ni18 -0.00029 -0.00010 0.00013
Ni19 0.00007 -0.00016 0.00087
Ni20 -0.00025 0.00002 -0.00001
Ni21 0.00007 -0.00013 -0.00008
Ni22 -0.00014 -0.00001 0.00026
Ni23 -0.00001 0.00031 0.00076
Ni24 0.00023 -0.00096 0.00053
In1 -0.00002 -0.00005 -0.00011
In2 0.00943 -0.05157 -0.00598
In3 0.00310 -0.00383 0.00506
In4 0.00054 0.00054 0.00007
In5 0.00011 0.00014 0.00027
In6 -0.00259 -0.00195 0.00702
In7 0.00099 0.00141 0.00067
In8 -0.00062 -0.00093 0.00003
In9 -0.01450 0.02478 0.00730
In10 -0.00004 0.00004 -0.00005
In11 -0.00411 0.02254 0.00195
In12 0.00882 0.00899 -0.01097
In13 0.00029 0.00020 0.00055
In14 0.00021 0.00116 -0.00093
In15 -0.00107 -0.00154 -0.00720
In16 -0.00043 0.00014 0.00026

In2 moved by 0.00003 -0.01500 0.00007; energy -245367.854995
Si1 0.00042 0.00009 0.00002
Si2 -0.00021 -0.00010 0.00001
Si3 0.00009 0.00005 0.00008
Si4 -0.00014 -0.00007 -0.00009
Si5 0.00015 -0.00004 -0.00012
Si6 -0.00017 -0.00004 0.00011
Si7 0.00023 0.00001 0.00017
Si8 -0.00043 0.00007 -0.00035
Si9 0.00018 -0.00029 -0.00006
Si10 -0.00018 0.00003 -0.00013
Si11 -0.00054 0.00005 -0.00051
Si12 -0.00002 0.00020 -0.00001
Si13 0.00020 0.00034 -0.00019
Si14 -0.00005 -0.00027 0.00011
Si15 0.00011 0.00001 0.00003
Si16 -0.00007 0.00000 -0.00003
Si17 0.00028 0.00003 -0.00005
Si18 -0.00034 0.00002 0.00013
Si19 0.00000 -0.00013 0.00036
Si20 -0.00012 0.00006 -0.00044
Si21 0.00000 0.00014 -0.00003
Si22 0.00006 0.00018 0.00040
Si23 0.00046 -0.00058 0.00040
Si24 0.00047 -0.00007 0.00021
Ni1 0.00008 -0.00024 0.00028
Ni2 -0.00011 0.00015 -0.00048
Ni3 0.00018 -0.00016 0.00011
Ni4 -0.00018 -0.00006 -0.00020
Ni5 0.00009 0.00021 -0.00002
Ni6 -0.00019 -0.00013 -0.00013
Ni7 -0.00005 -0.00042 0.00018
Ni8 -0.00016 0.00024 0.00023
Ni9 -0.00016 0.00016 0.00001
Ni10 0.00014 0.00011 0.00017
Ni11 0.00020 0.00009 0.00019
Ni12 -0.00003 -0.00023 -0.00031
Ni13 0.00020 -0.00022 0.00022
Ni14 -0.00025 0.00030 -0.00016
Ni15 -0.00002 0.00018 0.00001
Ni16 0.00011 0.00008 -0.00038
Ni17 0.00036 0.00011 -0.00013
Ni18 -0.00031 -0.00022 0.00009
Ni19 0.00049 -0.00002 -0.00064
Ni20 -0.00032 0.00016 -0.00021
Ni21 0.00004 -0.00026 -0.00030
Ni22 -0.00015 -0.00013 0.00066
Ni23 -0.00031 0.00023 0.00020
Ni24 0.00009 0.00042 -0.00148
In1 0.00002 0.00005 0.00011
In2 -0.00916 0.05258 0.00526
In3 -0.00256 0.00303 -0.00498
In4 -0.00142 -0.00098 -0.00002
In5 -0.00042 0.00033 0.00031
In6 0.00338 0.00341 -0.00707
In7 -0.00069 -0.00190 -0.00128
In8 -0.00016 -0.00041 0.00002
In9 0.01446 -0.02353 -0.00747
In10 0.00004 -0.00004 0.00005
In11 0.00538 -0.02315 -0.00213
In12 -0.00996 -0.00946 0.01195
In13 -0.00013 0.00033 0.00007
In14 0.00027 -0.00145 0.00102
In15 0.00093 0.00096 0.00659
In16 -0.00009 0.00016 -0.00033

In2 moved by -0.00018 -0.00066 0.01498; energy -245367.855069
Si1 0.00018 0.00016 -0.00005
Si2 -0.00033 -0.00003 -0.00018
Si3 0.00010 0.00006 0.00008
Si4 -0.00013 -0.00005 -0.00003
Si5 0.00015 0.00005 -0.00005
Si6 -0.00018 0.00004 0.00005
Si7 0.00057 0.00018 0.00088
Si8 -0.00026 0.00007 -0.00053
Si9 -0.00004 -0.00009 0.00009
Si10 -0.00010 0.00007 0.00044
Si11 -0.00155 0.00071 -0.00013
Si12 0.00082 0.00015 0.00080
Si13 -0.00003 0.00022 -0.00028
Si14 -0.00010 -0.00030 0.00022
Si15 0.00007 0.00000 0.00004
Si16 0.00000 0.00001 -0.00005
Si17 0.00034 -0.00004 -0.00004
Si18 -0.00031 0.00000 0.00006
Si19 0.00011 -0.00012 0.00049
Si20 0.00007 0.00015 -0.00050
Si21 -0.00008 0.00003 -0.00009
Si22 0.00025 0.00003 0.00104
Si23 -0.00041 -0.00040 -0.00029
Si24 0.00023 -0.00029 0.00007
Ni1 0.00000 -0.00020 0.00025
Ni2 0.00000 0.00023 -0.00028
Ni3 0.00017 -0.00013 0.00038
Ni4 -0.00008 -0.00007 -0.00042
Ni5 0.00023 0.00018 0.00010
Ni6 -0.00015 -0.00021 -0.00009
Ni7 0.00003 -0.00027 -0.00110
Ni8 -0.00014 0.00051 0.00073
Ni9 -0.00023 0.00011 -0.00040
Ni10 0.00010 0.00010 0.00024
Ni11 0.00013 -0.00007 -0.00059
Ni12 -0.00049 -0.00075 -0.00134
Ni13 0.00025 -0.00026 0.00013
Ni14 -0.00020 0.00024 0.00007
Ni15 0.00015 0.00022 0.00062
Ni16 0.00009 0.00004 -0.00041
Ni17 0.00027 0.00021 -0.00018
Ni18 -0.00032 -0.00016 0.00000
Ni19 0.00078 0.00005 -0.00243
Ni20 -0.00066 0.00017 -0.00031
Ni21 0.00010 -0.00016 -0.00038
Ni22 -0.00014 -0.00002 0.00034
Ni23 -0.00013 0.00026 -0.00008
Ni24 -0.00010 0.00115 -0.00087
In1 0.00000 0.00002 0.00001
In2 0.00005 -0.00334 -0.04668
In3 0.01171 0.00499 0.01701
In4 0.00069 0.00054 0.00092
In5 -0.00001 0.00046 0.00026
In6 -0.00507 0.00878 0.00937
In7 0.00040 0.00149 0.00034
In8 -0.00149 0.00005 -0.00020
In9 -0.00326 0.00693 -0.00199
In10 -0.00002 -0.00001 0.00000
In11 0.00151 0.00223 -0.00266
In12 -0.00620 -0.01049 0.00703
In13 -0.00007 0.00053 -0.00104
In14 -0.00011 -0.00537 0.00071
In15 0.00311 -0.00785 0.02064
In16 -0.00028 -0.00067 0.00024

In2 moved by 0.00018 0.00066 -0.01498; energy -245367.854997
Si1 0.00036 0.00003 0.00007
Si2 -0.00021 -0.00016 0.00015
Si3 0.00016 0.00014 0.00010
Si4 -0.00012 -0.00014 -0.00015
Si5 0.00020 0.00002 -0.00006
Si6 -0.00017 -0.00010 0.00006
Si7 0.00004 -0.00029 -0.00015
Si8 -0.00035 0.00004 -0.00020
Si9 0.00025 -0.00012 -0.00023
Si10 -0.00012 0.00016 -0.00031
Si11 0.00088 -0.00057 0.00003
Si12 -0.00011 -0.00031 -0.00072
Si13 0.00022 0.00040 -0.00014
Si14 -0.00010 -0.00032 0.00020
Si15 0.00004 -0.00008 0.00006
Si16 -0.00011 0.00006 -0.00005
Si17 0.00022 0.00001 -0.00011
Si18 -0.00025 0.00003 0.00009
Si19 -0.00008 0.00004 0.00033
Si20 -0.00009 -0.00007 -0.00032
Si21 -0.00003 0.00015 -0.00021
Si22 -0.00015 -0.00022 -0.00074
Si23 0.00005 0.00025 0.00062
Si24 0.00014 0.00043 -0.00039
Ni1 0.00014 -0.00014 0.00030
Ni2 -0.00014 0.00011 -0.00028
Ni3 0.00024 -0.00009 -0.00002
Ni4 -0.00021 -0.00005 -0.00010
Ni5 0.00008 0.00018 -0.00006
Ni6 -0.00016 -0.00015 0.00005
Ni7 0.00036 -0.00018 0.00063
Ni8 -0.00025 -0.00005 -0.00024
Ni9 -0.00018 0.00011 0.00004
Ni10 0.00019 0.00002 0.00027
Ni11 0.00014 0.00019 0.00153
Ni12 0.00019 0.00063 0.00038
Ni13 0.00016 -0.00027 0.00023
Ni14 -0.00022 0.00029 -0.00043
Ni15 -0.00026 0.00017 -0.00024
Ni16 0.00021 0.00010 -0.00050
Ni17 0.00032 0.00011 -0.00004
Ni18 -0.00028 -0.00016 0.00021
Ni19 -0.00022 -0.00023 0.00270
Ni20 0.00009 0.00001 0.00006
Ni21 0.00002 -0.00022 0.00001
Ni22 -0.00017 -0.00011 0.00059
Ni23 -0.00019 0.00028 0.00104
Ni24 0.00042 -0.00170 -0.00008
In1 0.00000 -0.00001 -0.00001
In2 -0.00119 0.00398 0.04709
In3 -0.01043 -0.00547 -0.01609
In4 -0.00157 -0.00098 -0.00088
In5 -0.00029 0.00001 0.00034
In6 0.00600 -0.00767 -0.00966
In7 -0.00011 -0.00196 -0.00094
In8 0.00069 -0.00139 0.00026
In9 0.00411 -0.00683 0.00128
In10 0.00002 0.00001 0.00000
In11 -0.00062 -0.00164 0.00265
In12 0.00519 0.00996 -0.00636
In13 0.00021 0.00000 0.00164
In14 0.00063 0.00510 -0.00060
In15 -0.00339 0.00772 -0.02238
In16 -0.00022 0.00097 -0.00032

In4 moved by 0.01500 0.00000 -0.00009; energy -245367.855146
Si1 0.00026 0.00007 -0.00009
Si2 -0.00034 -0.00009 0.00002
Si3 0.00007 0.00009 0.00017
Si4 -0.00011 -0.00002 -0.00007
Si5 0.00019 0.00003 -0.00005
Si6 -0.00017 0.00000 0.00014
Si7 0.00040 0.00006 0.00038
Si8 -0.00029 0.00002 -0.00051
Si9 0.00015 -0.00005 0.00030
Si10 -0.00010 -0.00002 0.00026
Si11 -0.00076 -0.00007 -0.00013
Si12 0.00089 -0.00050 -0.00032
Si13 0.00000 0.00032 -0.00029
Si14 -0.00008 -0.00031 0.00029
Si15 0.00004 -0.00003 0.00010
Si16 -0.00002 -0.00004 0.00009
Si17 0.00033 0.00000 0.00000
Si18 -0.00027 -0.00001 0.00010
Si19 -0.00004 -0.00013 0.00043
Si20 0.00012 0.00007 -0.00078
Si21 -0.00015 -0.00001 -0.00030
Si22 0.00007 0.00002 0.00020
Si23 -0.00012 -0.00011 0.00023
Si24 0.00062 0.00054 -0.00043
Ni1 0.00006 -0.00021 0.00028
Ni2 -0.00006 0.00019 -0.00046
Ni3 0.00025 -0.00017 0.00023
Ni4 -0.00010 -0.00012 0.00002
Ni5 0.00020 0.00018 0.00004
Ni6 -0.00015 -0.00023 -0.00007
Ni7 0.00013 -0.00023 0.00017
Ni8 0.00021 0.00034 -0.00044
Ni9 -0.00014 0.00007 -0.00007
Ni10 0.00008 0.00012 0.00025
Ni11 -0.00008 0.00080 0.00078
Ni12 -0.00027 -0.00004 -0.00046
Ni13 0.00017 -0.00022 -0.00001
Ni14 -0.00014 0.00026 -0.00027
Ni15 -0.00017 0.00026 0.00032
Ni16 0.00016 0.00010 -0.00039
Ni17 0.00028 0.00014 -0.00026
Ni18 -0.00035 -0.00015 0.00011
Ni19 0.00025 -0.00012 -0.00020
Ni20 -0.00028 0.00012 0.00084
Ni21 -0.00003 -0.00030 -0.00038
Ni22 -0.00012 -0.00002 0.00038
Ni23 -0.00038 -0.00065 -0.00032
Ni24 0.00019 -0.00034 -0.00062
In1 -0.00003 0.00001 0.00001
In2 -0.00050 0.00133 0.00105
In3 -0.00196 -0.00510 0.00097
In4 -0.03652 0.00545 0.00585
In5 0.00381 -0.00025 0.01423
In6 -0.00022 0.00037 0.00002
In7 0.00102 -0.00041 0.00010
In8 0.00486 0.00483 -0.00620
In9 0.01629 -0.00098 -0.00627
In10 -0.00003 -0.00001 0.00002
In11 -0.00421 -0.00175 0.00117
In12 0.01271 0.00457 0.00090
In13 -0.00073 0.00004 0.00109
In14 0.00004 0.00012 -0.00012
In15 -0.00012 -0.00001 -0.00015
In16 0.00517 -0.00783 -0.01191

In4 moved by -0.01500 0.00000 0.00009; energy -245367.855079
Si1 0.00028 0.00012 0.00011
Si2 -0.00020 -0.00010 -0.00005
Si3 0.00018 0.00011 0.00002
Si4 -0.00015 -0.00017 -0.00011
Si5 0.00015 0.00003 -0.00006
Si6 -0.00018 -0.00006 -0.00002
Si7 0.00021 -0.00017 0.00035
Si8 -0.00031 0.00009 -0.00022
Si9 0.00007 -0.00017 -0.00042
Si10 -0.00013 0.00024 -0.00013
Si11 0.00005 0.00023 0.00007
Si12 -0.00020 0.00034 0.00039
Si13 0.00019 0.00030 -0.00013
Si14 -0.00012 -0.00031 0.00013
Si15 0.00007 -0.00004 -0.00001
Si16 -0.00009 0.00011 -0.00019
Si17 0.00023 -0.00003 -0.00015
Si18 -0.00029 0.00005 0.00005
Si19 0.00007 0.00005 0.00040
Si20 -0.00015 0.00001 -0.00004
Si21 0.00005 0.00019 0.00001
Si22 0.00003 -0.00020 0.00009
Si23 -0.00024 -0.00003 0.00009
Si24 -0.00027 -0.00040 0.00012
Ni1 0.00007 -0.00013 0.00027
Ni2 -0.00008 0.00015 -0.00009
Ni3 0.00017 -0.00005 0.00012
Ni4 -0.00020 -0.00001 -0.00054
Ni5 0.00012 0.00018 0.00000
Ni6 -0.00017 -0.00013 0.00003
Ni7 0.00026 -0.00023 -0.00065
Ni8 -0.00060 0.00012 0.00092
Ni9 -0.00027 0.00015 -0.00029
Ni10 0.00021 0.00001 0.00027
Ni11 0.00035 -0.00068 0.00013
Ni12 -0.00001 -0.00008 -0.00045
Ni13 0.00025 -0.00031 0.00037
Ni14 -0.00028 0.00027 -0.00008
Ni15 0.00006 0.00013 0.00005
Ni16 0.00013 0.00004 -0.00053
Ni17 0.00031 0.00018 0.00004
Ni18 -0.00025 -0.00017 0.00011
Ni19 0.00032 -0.00006 0.00043
Ni20 -0.00030 0.00006 -0.00109
Ni21 0.00014 -0.00009 0.00000
Ni22 -0.00018 -0.00012 0.00053
Ni23 0.00005 0.00117 0.00126
Ni24 0.00014 -0.00020 -0.00032
In1 0.00003 -0.00001 -0.00001
In2 -0.00013 -0.00064 -0.00129
In3 0.00251 0.00442 -0.00073
In4 0.03561 -0.00614 -0.00565
In5 -0.00419 0.00072 -0.01340
In6 0.00099 0.00097 -0.00006
In7 -0.00071 -0.00008 -0.00067
In8 -0.00563 -0.00639 0.00639
In9 -0.01545 0.00092 0.00504
In10 0.00003 0.00001 -0.00002
In11 0.00515 0.00216 -0.00112
In12 -0.01343 -0.00426 -0.00060
In13 0.00088 0.00048 -0.00049
In14 0.00049 -0.00041 0.00022
In15 -0.00002 -0.00051 -0.00046
In16 -0.00567 0.00839 0.01206

In4 moved by -0.00003 0.01500 -0.00007; energy -245367.855067
Si1 0.00024 0.00009 0.00018
Si2 -0.00023 -0.00002 -0.00004
Si3 0.00005 0.00006 0.00012
Si4 -0.00012 -0.00012 -0.00009
Si5 0.00017 0.00004 -0.00009
Si6 -0.00012 -0.00004 0.00008
Si7 0.00038 -0.00006 0.00030
Si8 -0.00018 0.00020 -0.00040
Si9 0.00001 -0.00047 -0.00027
Si10 -0.00010 0.00000 0.00013
Si11 -0.00080 0.00019 -0.00007
Si12 0.00001 0.00030 -0.00039
Si13 0.00013 0.00039 -0.00019
Si14 -0.00009 -0.00037 0.00018
Si15 0.00001 0.00001 0.00006
Si16 -0.00004 0.00003 0.00003
Si17 0.00033 0.00000 -0.00012
Si18 -0.00034 -0.00002 0.00015
Si19 -0.00004 -0.00010 0.00026
Si20 -0.00018 0.00012 -0.00016
Si21 -0.00018 0.00042 -0.00013
Si22 0.00014 -0.00001 0.00021
Si23 -0.00001 -0.00011 0.00036
Si24 0.00059 0.00041 0.00080
Ni1 0.00008 -0.00019 0.00022
Ni2 -0.00006 0.00021 -0.00020
Ni3 0.00022 0.00007 0.00027
Ni4 -0.00013 -0.00006 -0.00046
Ni5 0.00012 0.00018 -0.00001
Ni6 -0.00024 -0.00016 -0.00011
Ni7 0.00016 -0.00038 -0.00017
Ni8 -0.00007 0.00052 0.00061
Ni9 -0.00028 0.00014 -0.00020
Ni10 0.00010 0.00008 0.00035
Ni11 0.00024 -0.00020 0.00005
Ni12 -0.00013 0.00003 -0.00056
Ni13 0.00025 -0.00021 0.00017
Ni14 -0.00028 0.00025 -0.00009
Ni15 -0.00012 -0.00003 0.00008
Ni16 0.00020 0.00009 -0.00061
Ni17 0.00034 0.00013 -0.00011
Ni18 -0.00025 -0.00016 0.00006
Ni19 0.00042 -0.00010 -0.00001
Ni20 -0.00008 0.00037 -0.00029
Ni21 0.00016 -0.00022 -0.00027
Ni22 -0.00020 -0.00011 0.00049
Ni23 0.00002 0.00038 0.00172
Ni24 0.00023 -0.00042 -0.00071
In1 0.00002 0.00003 -0.00002
In2 -0.00051 0.00108 0.00066
In3 -0.00445 0.02197 0.00294
In4 0.00549 -0.04518 -0.00186
In5 0.00025 -0.00405 -0.00037
In6 0.00033 0.00097 0.00013
In7 -0.00003 -0.00031 0.00022
In8 0.00832 0.00795 -0.01165
In9 -0.00168 -0.00243 0.00576
In10 0.00001 -0.00002 0.00001
In11 -0.00155 -0.00086 -0.00702
In12 0.00225 0.00776 -0.00515
In13 0.00073 0.00129 0.00066
In14 0.00011 0.00010 -0.00044
In15 0.00002 -0.00021 -0.00005
In16 -0.00967 0.01080 0.01508

In4 moved by 0.00003 -0.01500 0.00007; energy -245367.855021
Si1 0.00029 0.00010 -0.00016
Si2 -0.00030 -0.00016 0.00002
Si3 0.00020 0.00014 0.00006
Si4 -0.00014 -0.00007 -0.00009
Si5 0.00018 0.00002 -0.00003
Si6 -0.00023 -0.00002 0.00004
Si7 0.00023 -0.00004 0.00044
Si8 -0.00042 -0.00009 -0.00034
Si9 0.00022 0.00026 0.00014
Si10 -0.00012 0.00022 0.00000
Si11 0.00009 -0.00002 0.00000
Si12 0.00070 -0.00048 0.00047
Si13 0.00006 0.00023 -0.00023
Si14 -0.00011 -0.00025 0.00024
Si15 0.00010 -0.00008 0.00004
Si16 -0.00007 0.00004 -0.00012
Si17 0.00023 -0.00003 -0.00002
Si18 -0.00022 0.00005 0.00000
Si19 0.00008 0.00002 0.00057
Si20 0.00015 -0.00004 -0.00067
Si21 0.00008 -0.00024 -0.00017
Si22 -0.00004 -0.00017 0.00009
Si23 -0.00036 -0.00003 -0.00004
Si24 -0.00024 -0.00028 -0.00110
Ni1 0.00005 -0.00014 0.00034
Ni2 -0.00008 0.00013 -0.00035
Ni3 0.00019 -0.00029 0.00010
Ni4 -0.00016 -0.00007 -0.00006
Ni5 0.00019 0.00018 0.00004
Ni6 -0.00007 -0.00020 0.00007
Ni7 0.00023 -0.00008 -0.00031
Ni8 -0.00032 -0.00007 -0.00013
Ni9 -0.00014 0.00008 -0.00016
Ni10 0.00018 0.00004 0.00017
Ni11 0.00004 0.00033 0.00087
Ni12 -0.00015 -0.00015 -0.00036
Ni13 0.00016 -0.00032 0.00019
Ni14 -0.00014 0.00029 -0.00028
Ni15 0.00001 0.00041 0.00029
Ni16 0.00009 0.00005 -0.00030
Ni17 0.00025 0.00019 -0.00010
Ni18 -0.00034 -0.00016 0.00016
Ni19 0.00015 -0.00008 0.00025
Ni20 -0.00050 -0.00019 0.00006
Ni21 -0.00004 -0.00016 -0.00010
Ni22 -0.00010 -0.00003 0.00042
Ni23 -0.00034 0.00014 -0.00077
Ni24 0.00008 -0.00011 -0.00024
In1 -0.00002 -0.00003 0.00002
In2 -0.00011 -0.00044 -0.00091
In3 0.00543 -0.02372 -0.00283
In4 -0.00614 0.04549 0.00159
In5 -0.00064 0.00454 0.00075
In6 0.00044 0.00038 -0.00017
In7 0.00033 -0.00017 -0.00080
In8 -0.00943 -0.00954 0.01207
In9 0.00249 0.00280 -0.00638
In10 -0.00001 0.00002 -0.00001
In11 0.00244 0.00125 0.00696
In12 -0.00292 -0.00772 0.00555
In13 -0.00057 -0.00077 -0.00002
In14 0.00042 -0.00040 0.00052
In15 -0.00017 -0.00032 -0.00056
In16 0.00881 -0.01022 -0.01468

In4 moved by -0.00018 -0.00066 0.01498; energy -245367.854862
Si1 0.00012 0.00009 -0.00003
Si2 -0.00021 -0.00010 -0.00009
Si3 0.00008 0.00009 0.00007
Si4 -0.00004 -0.00005 -0.00010
Si5 0.00017 0.00003 -0.00009
Si6 -0.00023 -0.00007 0.00013
Si7 0.00017 -0.00003 0.00032
Si8 -0.00028 -0.00010 -0.00047
Si9 0.00034 -0.00002 0.00036
Si10 0.00001 0.00005 0.00041
Si11 -0.00037 0.00009 -0.00037
Si12 0.00034 -0.00142 0.00120
Si13 0.00003 0.00031 -0.00025
Si14 -0.00006 -0.00032 0.00014
Si15 0.00003 -0.00003 0.00001
Si16 0.00006 0.00003 -0.00007
Si17 0.00031 0.00000 -0.00013
Si18 -0.00033 0.00005 0.00012
Si19 -0.00004 -0.00007 0.00033
Si20 0.00009 0.00024 -0.00050
Si21 0.00003 0.00003 0.00042
Si22 0.00020 0.00004 0.00013
Si23 -0.00053 -0.00007 0.00089
Si24 -0.00003 0.00148 0.00135
Ni1 0.00014 -0.00018 0.00028
Ni2 -0.00016 0.00017 -0.00024
Ni3 0.00027 -0.00009 0.00011
Ni4 0.00001 -0.00007 -0.00046
Ni5 0.00014 0.00022 -0.00003
Ni6 -0.00009 -0.00019 0.00000
Ni7 0.00025 -0.00012 -0.00046
Ni8 -0.00070 0.00025 -0.00194
Ni9 -0.00008 0.00007 0.00010
Ni10 0.00003 0.00003 0.00028
Ni11 0.00006 0.00115 -0.00151
Ni12 -0.00019 0.00020 0.00028
Ni13 0.00015 -0.00025 0.00037
Ni14 -0.00019 0.00029 -0.00018
Ni15 -0.00007 0.00028 0.00020
Ni16 0.00016 0.00008 -0.00041
Ni17 0.00030 0.00010 -0.00022
Ni18 -0.00029 -0.00021 0.00008
Ni19 0.00018 -0.00005 -0.00044
Ni20 0.00019 0.00009 0.00045
Ni21 0.00005 -0.00013 -0.00029
Ni22 -0.00015 -0.00006 0.00053
Ni23 -0.00038 -0.00014 -0.00251
Ni24 0.00011 -0.00032 -0.00166
In1 0.00001 0.00000 0.00011
In2 0.00081 0.00035 0.00075
In3 0.00118 0.00083 -0.00256
In4 0.00490 -0.00044 -0.06157
In5 0.01354 -0.00056 0.02984
In6 0.00050 0.00061 -0.00010
In7 0.00061 -0.00033 -0.00090
In8 -0.00652 -0.01084 0.00648
In9 -0.00370 0.00997 0.00951
In10 0.00003 -0.00001 0.00002
In11 0.00179 -0.00645 0.01678
In12 -0.00394 -0.01000 -0.00194
In13 0.00083 0.00088 -0.00013
In14 -0.00089 0.00015 -0.00059
In15 -0.00013 0.00019 -0.00097
In16 -0.00861 0.01426 0.00912

In4 moved by 0.00018 0.00066 -0.01498; energy -245367.854987
Si1 0.00042 0.00009 0.00005
Si2 -0.00033 -0.00009 0.00006
Si3 0.00017 0.00011 0.00012
Si4 -0.00022 -0.00015 -0.00008
Si5 0.00018 0.00003 -0.00003
Si6 -0.00012 0.00001 -0.00001
Si7 0.00044 -0.00008 0.00042
Si8 -0.00033 0.00020 -0.00027
Si9 -0.00012 -0.00020 -0.00052
Si10 -0.00024 0.00016 -0.00029
Si11 -0.00034 0.00009 0.00029
Si12 0.00036 0.00123 -0.00111
Si13 0.00017 0.00032 -0.00018
Si14 -0.00014 -0.00030 0.00028
Si15 0.00008 -0.00004 0.00009
Si16 -0.00017 0.00004 -0.00003
Si17 0.00025 -0.00003 -0.00002
Si18 -0.00022 -0.00002 0.00003
Si19 0.00007 -0.00002 0.00051
Si20 -0.00011 -0.00015 -0.00033
Si21 -0.00013 0.00015 -0.00071
Si22 -0.00010 -0.00022 0.00016
Si23 0.00017 -0.00009 -0.00058
Si24 0.00039 -0.00132 -0.00164
Ni1 0.00000 -0.00015 0.00026
Ni2 0.00002 0.00016 -0.00032
Ni3 0.00014 -0.00013 0.00025
Ni4 -0.00030 -0.00006 -0.00005
Ni5 0.00017 0.00014 0.00007
Ni6 -0.00022 -0.00017 -0.00004
Ni7 0.00015 -0.00035 -0.00001
Ni8 0.00031 0.00021 0.00246
Ni9 -0.00033 0.00015 -0.00047
Ni10 0.00026 0.00009 0.00023
Ni11 0.00022 -0.00103 0.00243
Ni12 -0.00010 -0.00033 -0.00119
Ni13 0.00027 -0.00029 -0.00001
Ni14 -0.00023 0.00024 -0.00018
Ni15 -0.00005 0.00010 0.00019
Ni16 0.00015 0.00005 -0.00051
Ni17 0.00030 0.00022 0.00000
Ni18 -0.00031 -0.00010 0.00014
Ni19 0.00039 -0.00013 0.00066
Ni20 -0.00074 0.00008 -0.00067
Ni21 0.00007 -0.00026 -0.00008
Ni22 -0.00015 -0.00008 0.00038
Ni23 0.00007 0.00067 0.00349
Ni24 0.00021 -0.00022 0.00073
In1 0.00000 0.00000 -0.00011
In2 -0.00141 0.00034 -0.00099
In3 -0.00060 -0.00134 0.00283
In4 -0.00618 -0.00030 0.06067
In5 -0.01308 0.00098 -0.02784
In6 0.00025 0.00073 0.00006
In7 -0.00027 -0.00016 0.00036
In8 0.00554 0.00923 -0.00633
In9 0.00459 -0.00996 -0.01028
In10 -0.00002 0.00001 -0.00002
In11 -0.00098 0.00723 -0.01766
In12 0.00317 0.00981 0.00263
In13 -0.00066 -0.00035 0.00075
In14 0.00141 -0.00046 0.00066
In15 -0.00001 -0.00072 0.00037
In16 0.00784 -0.01364 -0.00909

In5 moved by 0.01500 0.00000 -0.00009; energy -245367.854983
Si1 0.00006 -0.00012 0.00011
Si2 -0.00026 -0.00009 -0.00007
Si3 0.00014 0.00011 0.00003
Si4 -0.00013 -0.00005 -0.00013
Si5 0.00008 0.00007 -0.00015
Si6 -0.00018 -0.00004 0.00007
Si7 0.00033 -0.00008 0.00048
Si8 -0.00028 -0.00014 -0.00029
Si9 0.00313 -0.00053 0.00240
Si10 -0.00010 0.00017 -0.00005
Si11 -0.00028 0.00013 -0.00002
Si12 0.00593 0.00315 -0.00274
Si13 -0.00014 0.00049 -0.00009
Si14 -0.00007 -0.00032 0.00019
Si15 0.00008 -0.00006 0.00006
Si16 -0.00014 0.00002 -0.00019
Si17 0.00019 -0.00010 -0.00016
Si18 -0.00025 0.00003 0.00009
Si19 0.00005 -0.00002 0.00057
Si20 -0.00006 0.00016 -0.00024
Si21 0.00209 0.00034 -0.00006
Si22 0.00000 -0.00016 0.00020
Si23 -0.00014 -0.00010 0.00018
Si24 0.00660 -0.00264 -0.00373
Ni1 0.00011 -0.00021 0.00011
Ni2 -0.00016 0.00016 -0.00031
Ni3 0.00029 -0.00009 -0.00098
Ni4 -0.00034 -0.00002 0.00053
Ni5 0.00016 0.00015 0.00003
Ni6 -0.00010 -0.00026 0.00001
Ni7 0.00026 -0.00027 -0.00034
Ni8 -0.00048 0.00032 -0.00996
Ni9 -0.00015 0.00010 -0.00026
Ni10 0.00012 0.00010 0.00028
Ni11 -0.00068 -0.00132 0.00364
Ni12 -0.00018 -0.00019 -0.00079
Ni13 0.00029 -0.00025 0.00057
Ni14 -0.00024 0.00025 -0.00021
Ni15 0.00009 0.00014 0.00096
Ni16 0.00014 0.00004 -0.00041
Ni17 0.00029 0.00019 -0.00008
Ni18 -0.00026 -0.00005 0.00022
Ni19 0.00042 -0.00010 0.00020
Ni20 0.00182 -0.00002 0.00157
Ni21 0.00008 -0.00020 -0.00001
Ni22 -0.00016 -0.00005 0.00039
Ni23 -0.00026 0.00255 0.00469
Ni24 0.00011 -0.00017 -0.00025
In1 0.00008 0.00000 0.00016
In2 -0.00072 0.00060 0.00002
In3 0.00023 0.00052 0.00040
In4 0.00360 0.00030 0.01307
In5 -0.04815 0.00003 0.00270
In6 0.00036 0.00071 -0.00010
In7 -0.00002 -0.00025 -0.00007
In8 0.01320 -0.01152 -0.00656
In9 0.00017 0.00001 -0.00058
In10 0.00007 0.00000 0.00005
In11 0.00132 0.00004 0.00041
In12 -0.00034 0.00028 -0.00028
In13 -0.00294 0.00022 0.00046
In14 0.00051 -0.00042 0.00017
In15 -0.00009 -0.00049 -0.00013
In16 0.01494 0.00890 -0.00580

In5 moved by -0.01500 0.00000 0.00009; energy -245367.855065
Si1 0.00048 0.00030 -0.00008
Si2 -0.00027 -0.00010 0.00004
Si3 0.00012 0.00009 0.00016
Si4 -0.00013 -0.00015 -0.00006
Si5 0.00028 -0.00001 0.00004
Si6 -0.00016 -0.00002 0.00005
Si7 0.00028 -0.00002 0.00026
Si8 -0.00033 0.00026 -0.00043
Si9 -0.00291 0.00031 -0.00242
Si10 -0.00012 0.00005 0.00018
Si11 -0.00042 0.00003 -0.00005
Si12 -0.00531 -0.00352 0.00302
Si13 0.00034 0.00013 -0.00033
Si14 -0.00013 -0.00030 0.00023
Si15 0.00003 -0.00001 0.00004
Si16 0.00004 0.00005 0.00009
Si17 0.00037 0.00007 0.00001
Si18 -0.00031 0.00000 0.00006
Si19 -0.00002 -0.00006 0.00026
Si20 0.00004 -0.00008 -0.00058
Si21 -0.00222 -0.00016 -0.00026
Si22 0.00010 -0.00003 0.00010
Si23 -0.00023 -0.00005 0.00014
Si24 -0.00630 0.00298 0.00361
Ni1 0.00003 -0.00013 0.00044
Ni2 0.00002 0.00017 -0.00024
Ni3 0.00012 -0.00013 0.00134
Ni4 0.00004 -0.00011 -0.00105
Ni5 0.00015 0.00021 0.00001
Ni6 -0.00021 -0.00010 -0.00005
Ni7 0.00014 -0.00019 -0.00014
Ni8 0.00018 0.00013 0.01041
Ni9 -0.00026 0.00012 -0.00010
Ni10 0.00017 0.00002 0.00023
Ni11 0.00088 0.00142 -0.00267
Ni12 -0.00010 0.00007 -0.00013
Ni13 0.00013 -0.00028 -0.00021
Ni14 -0.00018 0.00028 -0.00015
Ni15 -0.00020 0.00024 -0.00060
Ni16 0.00015 0.00010 -0.00051
Ni17 0.00031 0.00013 -0.00014
Ni18 -0.00034 -0.00027 0.00000
Ni19 0.00015 -0.00008 0.00004
Ni20 -0.00238 0.00021 -0.00179
Ni21 0.00003 -0.00019 -0.00037
Ni22 -0.00014 -0.00009 0.00052
Ni23 -0.00014 -0.00198 -0.00364
Ni24 0.00020 -0.00036 -0.00071
In1 -0.00008 0.00000 -0.00016
In2 0.00012 0.00007 -0.00028
In3 0.00038 -0.00116 -0.00017
In4 -0.00439 -0.00072 -0.01335
In5 0.04764 0.00040 -0.00176
In6 0.00042 0.00064 0.00007
In7 0.00033 -0.00023 -0.00051
In8 -0.01382 0.00953 0.00628
In9 0.00062 0.00020 -0.00001
In10 -0.00007 0.00000 -0.00005
In11 -0.00041 0.00041 -0.00047
In12 -0.00044 -0.00050 0.00088
In13 0.00311 0.00030 0.00015
In14 0.00000 0.00012 -0.00008
In15 -0.00006 -0.00003 -0.00047
In16 -0.01530 -0.00795 0.00540

In5 moved by -0.00003 0.01500 -0.00007; energy -245367.854923
Si1 0.00032 0.00038 -0.00018
Si2 -0.00028 -0.00017 0.00001
Si3 0.00016 0.00006 0.00002
Si4 -0.00012 0.00002 -0.00004
Si5 0.00016 0.00001 0.00001
Si6 -0.00015 -0.00005 0.00004
Si7 0.00031 -0.00007 0.00034
Si8 -0.00023 0.00043 -0.00106
Si9 0.00026 -0.00254 -0.00008
Si10 -0.00012 0.00011 0.00006
Si11 -0.00035 0.00006 -0.00012
Si12 0.00372 0.00602 -0.00719
Si13 0.00021 0.00054 -0.00002
Si14 -0.00010 -0.00028 0.00020
Si15 0.00007 0.00003 -0.00003
Si16 -0.00014 -0.00026 0.00008
Si17 0.00031 0.00006 -0.00014
Si18 -0.00029 0.00007 0.00009
Si19 -0.00003 -0.00002 0.00041
Si20 -0.00038 0.00027 0.00006
Si21 0.00011 0.00522 -0.00022
Si22 0.00009 -0.00007 0.00018
Si23 -0.00006 -0.00016 0.00016
Si24 -0.00397 0.00580 0.00850
Ni1 0.00002 -0.00037 0.00033
Ni2 -0.00007 0.00022 -0.00032
Ni3 0.00020 0.00013 0.00012
Ni4 -0.00005 -0.00035 -0.00026
Ni5 0.00015 0.00021 -0.00002
Ni6 -0.00025 -0.00026 -0.00025
Ni7 0.00022 -0.00026 -0.00021
Ni8 0.00029 -0.00215 -0.00050
Ni9 -0.00022 0.00006 -0.00011
Ni10 0.00014 0.00009 0.00026
Ni11 -0.00410 0.00965 -0.00841
Ni12 -0.00019 0.00001 -0.00056
Ni13 0.00019 -0.00009 0.00027
Ni14 -0.00017 0.00028 -0.00014
Ni15 -0.00004 0.00019 0.00002
Ni16 0.00009 -0.00034 -0.00048
Ni17 0.00029 0.00012 0.00002
Ni18 -0.00021 -0.00025 0.00020
Ni19 0.00025 -0.00007 0.00016
Ni20 -0.00022 -0.00188 -0.00035
Ni21 0.00007 -0.00026 -0.00025
Ni22 -0.00016 -0.00003 0.00053
Ni23 0.00547 0.01250 0.01245
Ni24 0.00015 -0.00023 -0.00037
In1 0.00002 -0.00002 0.00003
In2 -0.00012 0.00024 0.00010
In3 0.00162 0.00132 0.00191
In4 -0.00095 -0.00454 -0.00100
In5 -0.00087 -0.06187 -0.00355
In6 0.00031 0.00074 -0.00007
In7 0.00014 -0.00018 -0.00034
In8 -0.01141 0.00946 0.00723
In9 0.00047 -0.00006 -0.00004
In10 -0.00004 0.00002 -0.00005
In11 0.00027 0.00015 -0.00011
In12 0.00002 0.00064 -0.00031
In13 -0.00063 0.01147 0.00021
In14 0.00010 -0.00012 -0.00020
In15 0.00007 -0.00011 -0.00027
In16 0.00966 0.01048 -0.00678

In5 moved by 0.00003 -0.01500 0.00007; energy -245367.854911
Si1 0.00022 -0.00019 0.00021
Si2 -0.00026 -0.00002 -0.00003
Si3 0.00010 0.00013 0.00016
Si4 -0.00014 -0.00022 -0.00013
Si5 0.00019 0.00005 -0.00013
Si6 -0.00020 -0.00001 0.00008
Si7 0.00029 -0.00004 0.00040
Si8 -0.00038 -0.00031 0.00033
Si9 -0.00004 0.00232 -0.00010
Si10 -0.00011 0.00011 0.00008
Si11 -0.00035 0.00011 0.00006
Si12 -0.00327 -0.00631 0.00759
Si13 -0.00001 0.00007 -0.00041
Si14 -0.00010 -0.00034 0.00023
Si15 0.00004 -0.00010 0.00013
Si16 0.00003 0.00034 -0.00018
Si17 0.00025 -0.00010 0.00000
Si18 -0.00027 -0.00004 0.00006
Si19 0.00005 -0.00006 0.00042
Si20 0.00034 -0.00020 -0.00087
Si21 -0.00016 -0.00503 -0.00008
Si22 0.00001 -0.00011 0.00012
Si23 -0.00030 0.00001 0.00016
Si24 0.00409 -0.00556 -0.00847
Ni1 0.00012 0.00003 0.00022
Ni2 -0.00007 0.00011 -0.00023
Ni3 0.00021 -0.00035 0.00025
Ni4 -0.00024 0.00023 -0.00027
Ni5 0.00016 0.00014 0.00006
Ni6 -0.00006 -0.00009 0.00022
Ni7 0.00017 -0.00020 -0.00026
Ni8 -0.00060 0.00262 0.00080
Ni9 -0.00019 0.00016 -0.00025
Ni10 0.00015 0.00003 0.00026
Ni11 0.00464 -0.01004 0.00995
Ni12 -0.00009 -0.00013 -0.00037
Ni13 0.00023 -0.00045 0.00009
Ni14 -0.00025 0.00025 -0.00023
Ni15 -0.00008 0.00019 0.00034
Ni16 0.00020 0.00048 -0.00042
Ni17 0.00031 0.00020 -0.00024
Ni18 -0.00038 -0.00007 0.00002
Ni19 0.00032 -0.00011 0.00007
Ni20 -0.00038 0.00205 0.00012
Ni21 0.00004 -0.00012 -0.00013
Ni22 -0.00014 -0.00011 0.00038
Ni23 -0.00548 -0.01141 -0.01073
Ni24 0.00017 -0.00031 -0.00060
In1 -0.00003 0.00002 -0.00004
In2 -0.00049 0.00043 -0.00035
In3 -0.00102 -0.00200 -0.00171
In4 0.00017 0.00407 0.00124
In5 -0.00059 0.06229 0.00274
In6 0.00047 0.00061 0.00002
In7 0.00017 -0.00029 -0.00025
In8 0.01109 -0.01113 -0.00748
In9 0.00032 0.00029 -0.00054
In10 0.00004 -0.00002 0.00005
In11 0.00061 0.00029 0.00006
In12 -0.00080 -0.00087 0.00087
In13 0.00081 -0.01087 0.00039
In14 0.00041 -0.00017 0.00030
In15 -0.00022 -0.00042 -0.00034
In16 -0.00976 -0.00986 0.00639

In5 moved by -0.00018 -0.00066 0.01498; energy -245367.854625
Si1 0.00038 -0.00016 0.00016
Si2 -0.00022 -0.00010 -0.00009
Si3 0.00008 0.00013 0.00014
Si4 -0.00020 -0.00010 0.00027
Si5 0.00012 0.00001 -0.00001
Si6 -0.00014 -0.00006 0.00000
Si7 0.00038 -0.00007 0.00052
Si8 -0.00061 -0.00203 0.00210
Si9 0.00256 0.00006 0.00799
Si10 -0.00012 0.00006 0.00001
Si11 -0.00064 0.00010 -0.00019
Si12 -0.00542 -0.00921 0.00392
Si13 0.00016 0.00052 -0.00004
Si14 -0.00008 -0.00033 0.00015
Si15 -0.00002 -0.00003 0.00016
Si16 -0.00010 0.00002 -0.00051
Si17 0.00025 0.00000 -0.00004
Si18 -0.00025 0.00004 -0.00001
Si19 0.00004 -0.00006 0.00051
Si20 -0.00038 0.00214 0.00207
Si21 0.00079 -0.00006 0.00240
Si22 0.00010 -0.00012 0.00025
Si23 -0.00028 -0.00020 -0.00012
Si24 -0.00545 0.00845 0.00295
Ni1 -0.00008 -0.00015 -0.00004
Ni2 -0.00006 0.00014 -0.00024
Ni3 0.00018 -0.00013 -0.00097
Ni4 0.00017 0.00003 -0.00098
Ni5 0.00014 0.00019 -0.00012
Ni6 -0.00015 -0.00011 -0.00009
Ni7 0.00025 -0.00025 -0.00006
Ni8 -0.00992 0.00012 0.03466
Ni9 -0.00023 0.00008 -0.00028
Ni10 0.00012 0.00006 0.00034
Ni11 0.00549 -0.01016 0.01091
Ni12 -0.00005 -0.00016 -0.00033
Ni13 0.00037 -0.00027 0.00055
Ni14 -0.00019 0.00025 0.00001
Ni15 0.00035 0.00021 0.00068
Ni16 0.00000 0.00009 -0.00016
Ni17 0.00030 0.00020 -0.00020
Ni18 -0.00025 -0.00025 0.00003
Ni19 0.00042 -0.00002 0.00010
Ni20 -0.00023 0.00034 -0.00100
Ni21 -0.00002 -0.00021 -0.00012
Ni22 -0.00013 -0.00004 0.00041
Ni23 0.00585 0.01200 0.01248
Ni24 0.00039 -0.00023 -0.00015
In1 0.00003 0.00001 0.00008
In2 -0.00038 0.00032 -0.00018
In3 0.00160 0.00056 0.00073
In4 0.01310 -0.00042 0.02816
In5 0.00266 -0.00065 -0.10780
In6 0.00028 0.00060 0.00040
In7 0.00037 -0.00028 0.00037
In8 -0.00609 0.00776 0.00015
In9 -0.00040 0.00036 -0.00069
In10 0.00009 -0.00001 0.00001
In11 0.00084 0.00073 -0.00062
In12 -0.00202 -0.00017 0.00147
In13 0.00049 -0.00043 -0.00056
In14 0.00040 -0.00029 0.00020
In15 -0.00010 -0.00027 0.00008
In16 -0.00458 -0.00855 0.00019

In5 moved by 0.00018 0.00066 -0.01498; energy -245367.854540
Si1 0.00016 0.00034 -0.00013
Si2 -0.00032 -0.00009 0.00007
Si3 0.00018 0.00007 0.00004
Si4 -0.00006 -0.00010 -0.00045
Si5 0.00023 0.00006 -0.00010
Si6 -0.00021 -0.00001 0.00011
Si7 0.00022 -0.00004 0.00022
Si8 0.00000 0.00211 -0.00279
Si9 -0.00225 -0.00028 -0.00790
Si10 -0.00010 0.00016 0.00013
Si11 -0.00006 0.00007 0.00012
Si12 0.00592 0.00879 -0.00377
Si13 0.00004 0.00011 -0.00038
Si14 -0.00011 -0.00030 0.00027
Si15 0.00013 -0.00004 -0.00006
Si16 -0.00001 0.00005 0.00041
Si17 0.00031 -0.00003 -0.00010
Si18 -0.00032 -0.00001 0.00015
Si19 -0.00002 -0.00003 0.00032
Si20 0.00035 -0.00202 -0.00284
Si21 -0.00087 0.00024 -0.00265
Si22 0.00000 -0.00006 0.00004
Si23 -0.00009 0.00006 0.00044
Si24 0.00565 -0.00808 -0.00321
Ni1 0.00022 -0.00019 0.00057
Ni2 -0.00008 0.00020 -0.00031
Ni3 0.00024 -0.00009 0.00136
Ni4 -0.00048 -0.00015 0.00047
Ni5 0.00017 0.00017 0.00015
Ni6 -0.00016 -0.00024 0.00005
Ni7 0.00015 -0.00021 -0.00043
Ni8 0.00879 0.00034 -0.03162
Ni9 -0.00019 0.00013 -0.00008
Ni10 0.00017 0.00006 0.00017
Ni11 -0.00497 0.00973 -0.00957
Ni12 -0.00023 0.00004 -0.00060
Ni13 0.00005 -0.00027 -0.00019
Ni14 -0.00023 0.00028 -0.00037
Ni15 -0.00047 0.00018 -0.00032
Ni16 0.00029 0.00005 -0.00075
Ni17 0.00029 0.00012 -0.00002
Ni18 -0.00035 -0.00007 0.00018
Ni19 0.00015 -0.00015 0.00013
Ni20 -0.00033 -0.00016 0.00075
Ni21 0.00014 -0.00017 -0.00026
Ni22 -0.00017 -0.00010 0.00051
Ni23 -0.00593 -0.01095 -0.01118
Ni24 -0.00008 -0.00030 -0.00081
In1 -0.00003 -0.00002 -0.00008
In2 -0.00022 0.00036 -0.00008
In3 -0.00100 -0.00124 -0.00051
In4 -0.01481 0.00003 -0.02959
In5 -0.00166 0.00114 0.10584
In6 0.00050 0.00076 -0.00045
In7 -0.00008 -0.00020 -0.00094
In8 0.00533 -0.00913 0.00002
In9 0.00119 -0.00014 0.00009
In10 -0.00009 0.00001 -0.00001
In11 0.00008 -0.00029 0.00060
In12 0.00123 -0.00004 -0.00090
In13 -0.00035 0.00094 0.00117
In14 0.00012 -0.00001 -0.00010
In15 -0.00006 -0.00027 -0.00067
In16 0.00409 0.00889 -0.00017

In6 moved by 0.01500 0.00000 -0.00009; energy -245367.854927
Si1 0.00026 0.00008 -0.00002
Si2 0.00027 -0.00009 0.00007
Si3 -0.00001 0.00009 0.00003
Si4 -0.00013 -0.00010 -0.00005
Si5 0.00019 0.00004 -0.00004
Si6 -0.00012 -0.00005 -0.00007
Si7 0.00001 0.00000 0.00111
Si8 -0.00032 0.00001 -0.00048
Si9 0.00014 -0.00002 -0.00001
Si10 0.00050 0.00067 -0.00073
Si11 0.00467 0.00157 0.00783
Si12 0.00034 -0.00025 -0.00021
Si13 0.00012 0.00033 -0.00026
Si14 0.00028 -0.00040 0.00015
Si15 -0.00004 -0.00001 -0.00002
Si16 -0.00002 0.00006 -0.00006
Si17 0.00031 -0.00002 -0.00008
Si18 -0.00024 0.00004 0.00002
Si19 -0.00058 -0.00029 0.00061
Si20 0.00003 0.00008 -0.00055
Si21 0.00004 0.00004 -0.00019
Si22 0.00064 -0.00059 -0.00059
Si23 -0.00126 -0.00055 0.00067
Si24 0.00000 0.00008 -0.00058
Ni1 0.00006 -0.00013 0.00042
Ni2 -0.00011 0.00023 -0.00042
Ni3 0.00014 -0.00003 0.00022
Ni4 -0.00012 -0.00018 -0.00023
Ni5 0.00013 0.00022 0.00013
Ni6 -0.00013 -0.00019 0.00003
Ni7 0.00051 -0.00092 0.00044
Ni8 -0.00017 0.00011 0.00023
Ni9 -0.00024 -0.00014 -0.00059
Ni10 0.00013 -0.00017 0.00023
Ni11 0.00014 0.00017 0.00078
Ni12 0.00037 -0.00009 0.00298
Ni13 0.00024 -0.00031 0.00027
Ni14 -0.00035 0.00022 -0.00026
Ni15 -0.00019 0.00025 0.00004
Ni16 0.00011 0.00006 -0.00018
Ni17 0.00029 0.00010 -0.00005
Ni18 -0.00027 -0.00022 -0.00001
Ni19 0.00092 0.00136 -0.00029
Ni20 -0.00028 0.00009 0.00006
Ni21 0.00001 0.00005 -0.00107
Ni22 -0.00021 0.00024 0.00069
Ni23 -0.00009 0.00029 0.00077
Ni24 -0.00043 0.00073 -0.00016
In1 -0.00001 0.00000 -0.00004
In2 0.01370 -0.00255 -0.00532
In3 0.00077 -0.00057 -0.00100
In4 -0.00105 -0.00028 0.00015
In5 -0.00019 0.00015 0.00018
In6 -0.05735 -0.00250 0.01042
In7 0.01375 -0.01187 -0.00653
In8 -0.00020 -0.00055 0.00021
In9 0.00018 0.00071 -0.00001
In10 0.00005 -0.00003 -0.00008
In11 0.00571 0.00905 -0.00555
In12 -0.00102 -0.00102 0.00135
In13 0.00025 0.00036 0.00030
In14 -0.00428 -0.00046 0.00039
In15 0.02398 0.00695 -0.00527
In16 0.00010 0.00017 0.00026

In6 moved by -0.01500 0.00000 0.00009; energy -245367.854976
Si1 0.00028 0.00010 0.00004
Si2 -0.00080 -0.00010 -0.00009
Si3 0.00026 0.00010 0.00015
Si4 -0.00013 -0.00010 -0.00014
Si5 0.00016 0.00002 -0.00007
Si6 -0.00023 -0.00001 0.00019
Si7 0.00060 -0.00010 -0.00037
Si8 -0.00029 0.00010 -0.00026
Si9 0.00009 -0.00020 -0.00013
Si10 -0.00070 -0.00044 0.00087
Si11 -0.00527 -0.00141 -0.00816
Si12 0.00036 0.00009 0.00028
Si13 0.00008 0.00029 -0.00017
Si14 -0.00047 -0.00022 0.00027
Si15 0.00014 -0.00006 0.00011
Si16 -0.00009 0.00001 -0.00004
Si17 0.00025 0.00000 -0.00007
Si18 -0.00032 -0.00001 0.00013
Si19 0.00059 0.00020 0.00021
Si20 -0.00005 0.00001 -0.00028
Si21 -0.00014 0.00014 -0.00010
Si22 -0.00053 0.00041 0.00089
Si23 0.00087 0.00039 -0.00031
Si24 0.00037 0.00006 0.00026
Ni1 0.00008 -0.00021 0.00014
Ni2 -0.00003 0.00011 -0.00012
Ni3 0.00027 -0.00019 0.00014
Ni4 -0.00017 0.00006 -0.00028
Ni5 0.00018 0.00014 -0.00009
Ni6 -0.00018 -0.00017 -0.00006
Ni7 -0.00011 0.00046 -0.00091
Ni8 -0.00022 0.00035 0.00025
Ni9 -0.00017 0.00036 0.00023
Ni10 0.00015 0.00029 0.00030
Ni11 0.00014 -0.00006 0.00014
Ni12 -0.00068 -0.00002 -0.00401
Ni13 0.00018 -0.00022 0.00009
Ni14 -0.00007 0.00031 -0.00009
Ni15 0.00007 0.00013 0.00034
Ni16 0.00018 0.00008 -0.00073
Ni17 0.00030 0.00022 -0.00017
Ni18 -0.00033 -0.00010 0.00023
Ni19 -0.00033 -0.00152 0.00051
Ni20 -0.00029 0.00009 -0.00028
Ni21 0.00010 -0.00043 0.00069
Ni22 -0.00009 -0.00037 0.00024
Ni23 -0.00023 0.00025 0.00019
Ni24 0.00074 -0.00124 -0.00073
In1 0.00001 0.00000 0.00005
In2 -0.01436 0.00350 0.00581
In3 -0.00020 -0.00010 0.00119
In4 0.00016 -0.00017 -0.00009
In5 -0.00013 0.00032 0.00040
In6 0.05767 0.00354 -0.01015
In7 -0.01327 0.01073 0.00558
In8 -0.00058 -0.00079 -0.00016
In9 0.00062 -0.00052 -0.00056
In10 -0.00005 0.00003 0.00008
In11 -0.00479 -0.00879 0.00569
In12 0.00024 0.00081 -0.00077
In13 -0.00010 0.00016 0.00030
In14 0.00480 0.00013 -0.00032
In15 -0.02396 -0.00654 0.00412
In16 -0.00061 0.00012 -0.00036

In6 moved by -0.00003 0.01500 -0.00007; energy -245367.855072
Si1 0.00038 0.00014 -0.00005
Si2 -0.00035 -0.00023 0.00013
Si3 0.00026 0.00003 -0.00012
Si4 -0.00017 -0.00005 -0.00007
Si5 0.00013 0.00004 -0.00005
Si6 -0.00013 0.00001 0.00007
Si7 0.00035 0.00020 0.00043
Si8 -0.00041 0.00009 -0.00038
Si9 0.00017 -0.00002 -0.00005
Si10 -0.00004 -0.00013 0.00062
Si11 0.00091 0.00032 -0.00032
Si12 0.00027 -0.00003 -0.00016
Si13 0.00014 0.00026 -0.00019
Si14 -0.00014 -0.00025 0.00033
Si15 0.00012 0.00001 0.00021
Si16 -0.00008 -0.00003 -0.00007
Si17 0.00026 -0.00003 -0.00011
Si18 -0.00028 -0.00005 0.00002
Si19 0.00005 -0.00017 0.00067
Si20 -0.00004 0.00001 -0.00051
Si21 -0.00001 0.00008 -0.00019
Si22 -0.00047 0.00021 -0.00095
Si23 0.00033 0.00064 -0.00019
Si24 0.00003 -0.00003 -0.00013
Ni1 0.00008 -0.00018 0.00029
Ni2 -0.00007 0.00028 -0.00023
Ni3 0.00018 -0.00010 0.00020
Ni4 -0.00015 -0.00014 -0.00023
Ni5 0.00015 0.00014 0.00014
Ni6 -0.00015 -0.00021 -0.00007
Ni7 0.00060 -0.00003 0.00128
Ni8 -0.00014 0.00018 0.00030
Ni9 0.00003 0.00006 -0.00032
Ni10 0.00011 0.00039 0.00028
Ni11 0.00008 0.00014 0.00087
Ni12 -0.00024 0.00028 0.00185
Ni13 0.00015 -0.00026 0.00017
Ni14 -0.00021 0.00026 -0.00059
Ni15 -0.00003 0.00028 0.00011
Ni16 0.00010 0.00011 -0.00040
Ni17 0.00024 0.00024 -0.00008
Ni18 -0.00031 -0.00014 0.00008
Ni19 0.00036 -0.00067 -0.00162
Ni20 -0.00028 0.00007 -0.00024
Ni21 -0.00012 -0.00006 -0.00018
Ni22 0.00002 0.00021 0.00007
Ni23 -0.00010 0.00036 0.00037
Ni24 0.00045 -0.00023 -0.00126
In1 -0.00001 -0.00001 0.00001
In2 -0.00095 -0.00241 0.00798
In3 0.00041 -0.00059 0.00082
In4 -0.00073 0.00007 -0.00003
In5 -0.00012 0.00031 0.00021
In6 -0.00278 -0.03726 0.00482
In7 -0.01010 0.00990 0.00835
In8 -0.00027 -0.00041 0.00009
In9 0.00057 0.00056 0.00094
In10 0.00002 0.00000 0.00010
In11 0.00587 0.00886 -0.00944
In12 -0.00090 -0.00075 0.00001
In13 0.00012 0.00025 -0.00005
In14 0.00062 0.00880 -0.00091
In15 0.00658 0.01058 -0.01253
In16 -0.00036 0.00008 -0.00010

In6 moved by 0.00003 -0.01500 0.00007; energy -245367.855123
Si1 0.00016 0.00005 0.00007
Si2 -0.00019 0.00004 -0.00015
Si3 0.00000 0.00016 0.00031
Si4 -0.00009 -0.00015 -0.00011
Si5 0.00021 0.00003 -0.00007
Si6 -0.00021 -0.00007 0.00005
Si7 0.00026 -0.00031 0.00032
Si8 -0.00020 0.00002 -0.00035
Si9 0.00006 -0.00020 -0.00008
Si10 -0.00018 0.00034 -0.00048
Si11 -0.00154 -0.00015 0.00037
Si12 0.00043 -0.00013 0.00023
Si13 0.00006 0.00036 -0.00024
Si14 -0.00005 -0.00037 0.00009
Si15 -0.00001 -0.00008 -0.00011
Si16 -0.00003 0.00010 -0.00003
Si17 0.00030 0.00000 -0.00003
Si18 -0.00028 0.00008 0.00012
Si19 -0.00002 0.00008 0.00016
Si20 0.00001 0.00007 -0.00032
Si21 -0.00009 0.00010 -0.00011
Si22 0.00058 -0.00038 0.00123
Si23 -0.00071 -0.00077 0.00049
Si24 0.00033 0.00017 -0.00019
Ni1 0.00006 -0.00015 0.00026
Ni2 -0.00007 0.00006 -0.00033
Ni3 0.00023 -0.00012 0.00017
Ni4 -0.00014 0.00002 -0.00029
Ni5 0.00016 0.00022 -0.00010
Ni6 -0.00016 -0.00015 0.00003
Ni7 -0.00022 -0.00042 -0.00180
Ni8 -0.00025 0.00028 0.00018
Ni9 -0.00045 0.00016 -0.00004
Ni10 0.00019 -0.00027 0.00023
Ni11 0.00020 -0.00003 0.00005
Ni12 -0.00008 -0.00039 -0.00272
Ni13 0.00027 -0.00028 0.00019
Ni14 -0.00021 0.00027 0.00023
Ni15 -0.00009 0.00011 0.00026
Ni16 0.00020 0.00002 -0.00051
Ni17 0.00036 0.00007 -0.00015
Ni18 -0.00029 -0.00018 0.00014
Ni19 0.00020 0.00047 0.00186
Ni20 -0.00029 0.00010 0.00001
Ni21 0.00024 -0.00032 -0.00020
Ni22 -0.00031 -0.00034 0.00085
Ni23 -0.00021 0.00018 0.00060
Ni24 -0.00010 -0.00030 0.00026
In1 0.00001 0.00001 -0.00001
In2 0.00036 0.00294 -0.00817
In3 0.00019 -0.00008 -0.00060
In4 -0.00014 -0.00051 0.00008
In5 -0.00018 0.00017 0.00036
In6 0.00310 0.03876 -0.00475
In7 0.01084 -0.01071 -0.00924
In8 -0.00051 -0.00094 -0.00005
In9 0.00022 -0.00034 -0.00150
In10 -0.00002 0.00000 -0.00010
In11 -0.00528 -0.00865 0.00979
In12 0.00013 0.00054 0.00057
In13 0.00003 0.00028 0.00065
In14 -0.00013 -0.00880 0.00096
In15 -0.00649 -0.01090 0.01165
In16 -0.00015 0.00021 0.00001

In6 moved by -0.00018 -0.00066 0.01498; energy -245367.854988
Si1 0.00035 0.00005 -0.00007
Si2 -0.00017 -0.00006 -0.00010
Si3 -0.00001 0.00012 0.00016
Si4 -0.00015 -0.00012 -0.00011
Si5 0.00020 0.00000 -0.00017
Si6 -0.00020 -0.00004 0.00022
Si7 0.00107 -0.00012 0.00167
Si8 -0.00036 -0.00001 -0.00029
Si9 0.00022 0.00005 -0.00015
Si10 0.00009 0.00055 0.00210
Si11 0.01083 0.00143 0.02179
Si12 0.00047 -0.00004 -0.00004
Si13 0.00011 0.00036 -0.00027
Si14 0.00001 -0.00030 -0.00011
Si15 -0.00006 -0.00005 0.00004
Si16 -0.00006 0.00006 -0.00009
Si17 0.00024 0.00000 -0.00013
Si18 -0.00018 0.00003 0.00022
Si19 -0.00013 -0.00002 0.00051
Si20 -0.00001 0.00004 -0.00032
Si21 0.00003 -0.00001 -0.00017
Si22 0.00037 -0.00053 0.00242
Si23 0.00043 -0.00012 0.00048
Si24 -0.00009 0.00009 -0.00064
Ni1 0.00004 -0.00015 0.00032
Ni2 0.00000 0.00007 -0.00026
Ni3 0.00020 -0.00007 0.00001
Ni4 -0.00015 -0.00008 -0.00018
Ni5 0.00017 0.00019 -0.00002
Ni6 -0.00016 -0.00018 0.00001
Ni7 -0.00003 -0.00076 0.00028
Ni8 -0.00013 0.00019 0.00033
Ni9 -0.00054 0.00012 -0.00011
Ni10 0.00020 0.00002 0.00052
Ni11 0.00022 0.00001 0.00031
Ni12 -0.00220 -0.00037 0.00197
Ni13 0.00022 -0.00028 0.00014
Ni14 -0.00009 0.00035 -0.00016
Ni15 -0.00015 0.00025 0.00007
Ni16 0.00013 0.00005 -0.00033
Ni17 0.00035 0.00016 -0.00007
Ni18 -0.00023 -0.00017 0.00006
Ni19 -0.00018 0.00060 0.00083
Ni20 -0.00024 0.00007 -0.00005
Ni21 -0.00022 -0.00029 -0.00007
Ni22 -0.00019 -0.00005 0.00075
Ni23 -0.00004 0.00023 0.00078
Ni24 0.00006 -0.00052 -0.00010
In1 0.00002 0.00012 0.00007
In2 -0.00714 0.00767 0.00944
In3 -0.00081 -0.00033 -0.00014
In4 -0.00037 -0.00008 -0.00004
In5 -0.00024 0.00019 0.00072
In6 0.01161 0.00701 -0.05073
In7 -0.00595 0.00679 -0.00024
In8 -0.00021 -0.00061 0.00011
In9 0.00135 -0.00027 -0.00026
In10 0.00007 -0.00012 0.00001
In11 -0.00622 -0.01226 0.00633
In12 0.00088 -0.00004 0.00191
In13 -0.00001 0.00006 0.00073
In14 0.00084 -0.00091 -0.00092
In15 -0.00407 -0.00809 0.00051
In16 0.00020 0.00014 0.00050

In6 moved by 0.00018 0.00066 -0.01498; energy -245367.855000
Si1 0.00019 0.00014 0.00010
Si2 -0.00037 -0.00012 0.00007
Si3 0.00026 0.00008 0.00002
Si4 -0.00011 -0.00008 -0.00007
Si5 0.00016 0.00006 0.00005
Si6 -0.00015 -0.00002 -0.00010
Si7 -0.00044 0.00002 -0.00095
Si8 -0.00025 0.00012 -0.00045
Si9 0.00000 -0.00027 0.00001
Si10 -0.00031 -0.00037 -0.00200
Si11 -0.01232 -0.00135 -0.02331
Si12 0.00024 -0.00012 0.00011
Si13 0.00009 0.00027 -0.00015
Si14 -0.00021 -0.00032 0.00054
Si15 0.00017 -0.00002 0.00006
Si16 -0.00005 0.00002 0.00000
Si17 0.00032 -0.00003 -0.00002
Si18 -0.00038 0.00000 -0.00008
Si19 0.00016 -0.00006 0.00032
Si20 -0.00002 0.00005 -0.00052
Si21 -0.00013 0.00019 -0.00013
Si22 -0.00027 0.00039 -0.00217
Si23 -0.00080 -0.00002 -0.00016
Si24 0.00046 0.00005 0.00033
Ni1 0.00010 -0.00018 0.00024
Ni2 -0.00014 0.00026 -0.00029
Ni3 0.00022 -0.00015 0.00035
Ni4 -0.00013 -0.00004 -0.00034
Ni5 0.00015 0.00017 0.00005
Ni6 -0.00015 -0.00018 -0.00005
Ni7 0.00042 0.00031 -0.00078
Ni8 -0.00026 0.00027 0.00016
Ni9 0.00013 0.00010 -0.00026
Ni10 0.00009 0.00011 -0.00001
Ni11 0.00006 0.00011 0.00061
Ni12 0.00211 0.00024 -0.00326
Ni13 0.00020 -0.00026 0.00021
Ni14 -0.00033 0.00019 -0.00019
Ni15 0.00003 0.00014 0.00031
Ni16 0.00017 0.00009 -0.00058
Ni17 0.00025 0.00016 -0.00014
Ni18 -0.00036 -0.00015 0.00016
Ni19 0.00075 -0.00077 -0.00065
Ni20 -0.00034 0.00010 -0.00018
Ni21 0.00033 -0.00009 -0.00032
Ni22 -0.00010 -0.00009 0.00015
Ni23 -0.00028 0.00030 0.00018
Ni24 0.00026 0.00000 -0.00087
In1 -0.00002 -0.00012 -0.00007
In2 0.00632 -0.00677 -0.00947
In3 0.00141 -0.00035 0.00038
In4 -0.00049 -0.00035 0.00009
In5 -0.00007 0.00029 -0.00013
In6 -0.00994 -0.00551 0.05209
In7 0.00626 -0.00725 -0.00023
In8 -0.00057 -0.00073 -0.00007
In9 -0.00056 0.00048 -0.00034
In10 -0.00007 0.00012 -0.00001
In11 0.00690 0.01238 -0.00627
In12 -0.00168 -0.00021 -0.00127
In13 0.00016 0.00046 -0.00012
In14 -0.00030 0.00060 0.00102
In15 0.00396 0.00760 -0.00099
In16 -0.00072 0.00017 -0.00060

In9 moved by 0.01500 0.00000 -0.00009; energy -245367.855131
Si1 0.00025 0.00013 -0.00002
Si2 -0.00033 -0.00012 0.00012
Si3 0.00015 0.00006 -0.00002
Si4 -0.00004 -0.00013 -0.00015
Si5 0.00018 0.00004 -0.00008
Si6 -0.00018 -0.00006 -0.00001
Si7 0.00036 -0.00013 0.00046
Si8 -0.00047 0.00006 -0.00044
Si9 0.00003 -0.00001 -0.00011
Si10 -0.00010 0.00002 0.00010
Si11 -0.00033 -0.00024 -0.00006
Si12 0.00074 -0.00004 0.00084
Si13 0.00005 0.00026 -0.00024
Si14 -0.00012 -0.00032 0.00015
Si15 0.00006 -0.00001 -0.00001
Si16 -0.00001 0.00008 -0.00006
Si17 0.00027 -0.00003 -0.00010
Si18 -0.00031 0.00001 0.00002
Si19 -0.00008 0.00002 0.00096
Si20 0.00005 -0.00002 -0.00045
Si21 -0.00027 0.00007 -0.00012
Si22 -0.00009 0.00005 0.00020
Si23 -0.00003 0.00030 0.00039
Si24 0.00015 0.00042 -0.00001
Ni1 0.00000 -0.00010 0.00042
Ni2 -0.00007 0.00013 -0.00019
Ni3 0.00033 -0.00005 0.00038
Ni4 -0.00014 -0.00001 -0.00032
Ni5 0.00011 0.00021 0.00017
Ni6 -0.00020 -0.00019 -0.00003
Ni7 0.00015 0.00008 -0.00158
Ni8 -0.00041 0.00007 -0.00014
Ni9 -0.00021 0.00026 -0.00043
Ni10 0.00021 0.00016 -0.00001
Ni11 0.00008 0.00003 0.00045
Ni12 -0.00009 0.00019 -0.00114
Ni13 0.00016 -0.00034 0.00031
Ni14 -0.00018 0.00029 -0.00021
Ni15 -0.00004 0.00022 0.00041
Ni16 0.00022 0.00002 -0.00048
Ni17 0.00038 0.00019 0.00000
Ni18 -0.00031 -0.00013 0.00007
Ni19 0.00026 -0.00021 -0.00044
Ni20 -0.00032 0.00016 -0.00016
Ni21 0.00011 -0.00031 -0.00017
Ni22 -0.00004 -0.00015 0.00011
Ni23 -0.00025 0.00050 -0.00003
Ni24 0.00026 -0.00037 0.00022
In1 -0.00003 0.00001 -0.00002
In2 0.00518 -0.01437 -0.00443
In3 0.00634 0.00898 -0.00505
In4 0.01540 -0.00217 -0.00378
In5 -0.00039 0.00031 -0.00051
In6 0.00017 0.00083 0.00094
In7 0.00020 0.00017 -0.00190
In8 -0.00102 -0.00118 0.00126
In9 -0.03514 0.00271 0.00669
In10 -0.00002 0.00000 -0.00004
In11 0.01353 0.00310 -0.00343
In12 -0.00609 -0.00049 0.00061
In13 -0.00007 -0.00013 0.00065
In14 0.00281 0.00073 0.01093
In15 -0.00015 0.00007 -0.00086
In16 -0.00062 0.00037 0.00037

In9 moved by -0.01500 0.00000 0.00009; energy -245367.855103
Si1 0.00028 0.00006 0.00005
Si2 -0.00021 -0.00007 -0.00014
Si3 0.00010 0.00014 0.00020
Si4 -0.00021 -0.00007 -0.00003
Si5 0.00017 0.00002 -0.00004
Si6 -0.00017 0.00000 0.00012
Si7 0.00025 0.00002 0.00029
Si8 -0.00014 0.00005 -0.00030
Si9 0.00020 -0.00021 -0.00002
Si10 -0.00012 0.00020 0.00004
Si11 -0.00038 0.00040 -0.00001
Si12 -0.00003 -0.00013 -0.00076
Si13 0.00015 0.00036 -0.00018
Si14 -0.00008 -0.00030 0.00027
Si15 0.00005 -0.00006 0.00011
Si16 -0.00010 -0.00001 -0.00004
Si17 0.00030 0.00000 -0.00005
Si18 -0.00025 0.00002 0.00013
Si19 0.00012 -0.00010 -0.00012
Si20 -0.00007 0.00011 -0.00038
Si21 0.00017 0.00010 -0.00018
Si22 0.00019 -0.00024 0.00010
Si23 -0.00035 -0.00043 -0.00008
Si24 0.00022 -0.00027 -0.00031
Ni1 0.00013 -0.00023 0.00013
Ni2 -0.00007 0.00021 -0.00036
Ni3 0.00008 -0.00017 -0.00002
Ni4 -0.00015 -0.00011 -0.00020
Ni5 0.00020 0.00015 -0.00013
Ni6 -0.00011 -0.00017 -0.00001
Ni7 0.00025 -0.00054 0.00109
Ni8 0.00001 0.00039 0.00062
Ni9 -0.00021 -0.00004 0.00007
Ni10 0.00008 -0.00004 0.00053
Ni11 0.00020 0.00009 0.00044
Ni12 -0.00019 -0.00031 0.00024
Ni13 0.00026 -0.00020 0.00005
Ni14 -0.00023 0.00025 -0.00016
Ni15 -0.00007 0.00016 -0.00003
Ni16 0.00008 0.00012 -0.00043
Ni17 0.00022 0.00013 -0.00022
Ni18 -0.00029 -0.00018 0.00014
Ni19 0.00031 0.00004 0.00067
Ni20 -0.00024 0.00001 -0.00005
Ni21 0.00000 -0.00007 -0.00021
Ni22 -0.00025 0.00001 0.00081
Ni23 -0.00006 0.00003 0.00098
Ni24 0.00006 -0.00017 -0.00121
In1 0.00003 0.00000 0.00002
In2 -0.00579 0.01469 0.00408
In3 -0.00571 -0.00990 0.00546
In4 -0.01635 0.00204 0.00445
In5 0.00007 0.00017 0.00107
In6 0.00061 0.00048 -0.00098
In7 0.00012 -0.00064 0.00133
In8 0.00023 -0.00017 -0.00122
In9 0.03584 -0.00252 -0.00749
In10 0.00002 -0.00001 0.00004
In11 -0.01256 -0.00215 0.00312
In12 0.00531 0.00015 -0.00006
In13 0.00022 0.00065 -0.00004
In14 -0.00222 -0.00103 -0.01095
In15 -0.00001 -0.00062 0.00026
In16 0.00012 -0.00007 -0.00048

In9 moved by -0.00003 0.01500 -0.00007; energy -245367.854926
Si1 0.00039 -0.00003 0.00008
Si2 -0.00027 -0.00009 -0.00007
Si3 0.00009 0.00009 0.00014
Si4 -0.00013 -0.00006 -0.00014
Si5 0.00014 -0.00003 -0.00009
Si6 -0.00019 -0.00004 0.00002
Si7 0.00016 0.00002 0.00053
Si8 -0.00033 0.00002 -0.00055
Si9 0.00013 -0.00025 -0.00036
Si10 -0.00003 0.00032 0.00012
Si11 -0.00036 0.00049 0.00022
Si12 0.00009 -0.00003 -0.00030
Si13 0.00013 0.00052 -0.00019
Si14 -0.00011 -0.00035 0.00012
Si15 0.00010 0.00002 0.00005
Si16 -0.00008 -0.00001 -0.00003
Si17 0.00032 0.00002 -0.00004
Si18 -0.00028 0.00004 0.00015
Si19 0.00015 -0.00009 0.00039
Si20 -0.00011 0.00012 -0.00059
Si21 -0.00003 0.00021 -0.00017
Si22 0.00006 -0.00046 0.00004
Si23 -0.00053 -0.00042 -0.00074
Si24 0.00054 0.00014 0.00021
Ni1 0.00010 -0.00032 0.00035
Ni2 -0.00012 0.00017 -0.00031
Ni3 0.00033 -0.00007 0.00026
Ni4 -0.00022 -0.00003 -0.00013
Ni5 0.00017 0.00020 0.00005
Ni6 -0.00021 -0.00014 -0.00012
Ni7 0.00039 -0.00036 0.00023
Ni8 -0.00027 0.00017 0.00026
Ni9 -0.00023 0.00000 -0.00024
Ni10 0.00017 0.00005 0.00016
Ni11 0.00027 -0.00002 0.00078
Ni12 -0.00014 0.00012 -0.00060
Ni13 0.00021 -0.00018 0.00022
Ni14 -0.00025 0.00026 -0.00023
Ni15 -0.00017 0.00022 0.00014
Ni16 0.00018 -0.00002 -0.00028
Ni17 0.00030 0.00012 -0.00015
Ni18 -0.00028 -0.00017 0.00014
Ni19 0.00018 0.00025 0.00025
Ni20 -0.00016 0.00025 0.00024
Ni21 0.00010 -0.00021 -0.00021
Ni22 -0.00019 -0.00003 0.00059
Ni23 -0.00032 0.00041 0.00113
Ni24 0.00018 -0.00029 -0.00080
In1 0.00002 0.00006 0.00005
In2 -0.01515 0.02398 0.00745
In3 0.00935 0.00876 -0.00943
In4 -0.00134 -0.00289 0.00984
In5 -0.00025 0.00007 0.00054
In6 0.00098 0.00112 -0.00037
In7 0.00055 0.00052 -0.00032
In8 -0.00130 -0.00132 0.00005
In9 0.00266 -0.06017 -0.00578
In10 0.00002 -0.00005 -0.00005
In11 0.00486 0.00806 -0.00963
In12 -0.00069 0.02268 0.00704
In13 -0.00026 0.00047 0.00086
In14 0.00085 -0.00254 -0.00114
In15 -0.00038 -0.00028 0.00083
In16 0.00020 0.00100 -0.00046

In9 moved by 0.00003 -0.01500 0.00007; energy -245367.854935
Si1 0.00015 0.00021 -0.00006
Si2 -0.00027 -0.00010 0.00004
Si3 0.00017 0.00011 0.00005
Si4 -0.00013 -0.00014 -0.00005
Si5 0.00021 0.00009 -0.00002
Si6 -0.00016 -0.00002 0.00009
Si7 0.00045 -0.00013 0.00021
Si8 -0.00028 0.00009 -0.00020
Si9 0.00009 0.00003 0.00022
Si10 -0.00019 -0.00010 0.00002
Si11 -0.00036 -0.00032 -0.00029
Si12 0.00063 -0.00013 0.00036
Si13 0.00007 0.00010 -0.00023
Si14 -0.00009 -0.00027 0.00030
Si15 0.00001 -0.00009 0.00005
Si16 -0.00004 0.00008 -0.00006
Si17 0.00024 -0.00005 -0.00011
Si18 -0.00028 0.00000 0.00000
Si19 -0.00012 0.00001 0.00044
Si20 0.00008 -0.00004 -0.00025
Si21 -0.00007 -0.00003 -0.00013
Si22 0.00004 0.00028 0.00026
Si23 0.00016 0.00027 0.00103
Si24 -0.00018 0.00001 -0.00054
Ni1 0.00004 -0.00002 0.00020
Ni2 -0.00002 0.00016 -0.00024
Ni3 0.00009 -0.00015 0.00011
Ni4 -0.00007 -0.00009 -0.00038
Ni5 0.00014 0.00016 -0.00001
Ni6 -0.00010 -0.00022 0.00008
Ni7 0.00000 -0.00009 -0.00071
Ni8 -0.00012 0.00028 0.00023
Ni9 -0.00018 0.00022 -0.00013
Ni10 0.00012 0.00007 0.00035
Ni11 0.00001 0.00014 0.00015
Ni12 -0.00013 -0.00023 -0.00032
Ni13 0.00021 -0.00035 0.00013
Ni14 -0.00017 0.00027 -0.00013
Ni15 0.00006 0.00016 0.00023
Ni16 0.00012 0.00016 -0.00063
Ni17 0.00030 0.00020 -0.00006
Ni18 -0.00032 -0.00015 0.00008
Ni19 0.00039 -0.00042 -0.00004
Ni20 -0.00040 -0.00007 -0.00046
Ni21 0.00002 -0.00018 -0.00018
Ni22 -0.00011 -0.00011 0.00033
Ni23 0.00000 0.00013 -0.00016
Ni24 0.00013 -0.00024 -0.00015
In1 -0.00002 -0.00006 -0.00005
In2 0.01535 -0.02433 -0.00811
In3 -0.00904 -0.00970 0.01005
In4 0.00045 0.00230 -0.00978
In5 -0.00006 0.00042 0.00005
In6 -0.00024 0.00023 0.00033
In7 -0.00023 -0.00100 -0.00026
In8 0.00053 -0.00003 -0.00002
In9 -0.00255 0.06058 0.00485
In10 -0.00002 0.00005 0.00005
In11 -0.00380 -0.00739 0.00939
In12 -0.00016 -0.02192 -0.00606
In13 0.00041 0.00006 -0.00025
In14 -0.00028 0.00222 0.00143
In15 0.00025 -0.00024 -0.00144
In16 -0.00073 -0.00068 0.00038

In9 moved by -0.00018 -0.00066 0.01498; energy -245367.855088
Si1 0.00047 0.00012 -0.00005
Si2 -0.00032 -0.00004 0.00013
Si3 0.00019 0.00014 0.00004
Si4 -0.00015 -0.00010 -0.00006
Si5 0.00017 0.00001 -0.00010
Si6 -0.00014 -0.00003 0.00017
Si7 0.00021 -0.00003 0.00033
Si8 -0.00062 -0.00010 -0.00055
Si9 0.00012 -0.00024 0.00004
Si10 -0.00015 -0.00008 0.00017
Si11 -0.00026 0.00033 -0.00015
Si12 0.00049 -0.00033 0.00083
Si13 0.00021 0.00029 -0.00018
Si14 -0.00025 -0.00031 0.00031
Si15 0.00014 -0.00011 0.00007
Si16 -0.00017 0.00006 -0.00007
Si17 0.00025 0.00000 -0.00011
Si18 -0.00031 0.00003 0.00009
Si19 0.00040 -0.00004 0.00097
Si20 -0.00002 0.00018 -0.00055
Si21 0.00016 0.00009 -0.00012
Si22 0.00009 0.00001 0.00026
Si23 -0.00056 0.00020 -0.00105
Si24 0.00009 0.00064 -0.00080
Ni1 0.00004 -0.00011 0.00028
Ni2 -0.00004 0.00012 -0.00043
Ni3 0.00028 -0.00018 0.00025
Ni4 -0.00017 -0.00003 -0.00033
Ni5 0.00014 0.00017 -0.00009
Ni6 -0.00019 -0.00013 -0.00015
Ni7 -0.00012 0.00021 -0.00017
Ni8 -0.00011 0.00029 -0.00069
Ni9 -0.00025 0.00004 -0.00029
Ni10 0.00005 0.00019 0.00012
Ni11 0.00005 0.00011 0.00039
Ni12 0.00000 -0.00005 0.00017
Ni13 0.00022 -0.00030 0.00026
Ni14 -0.00016 0.00031 -0.00033
Ni15 0.00009 0.00020 0.00014
Ni16 0.00003 0.00010 -0.00024
Ni17 0.00035 0.00018 0.00001
Ni18 -0.00039 -0.00019 0.00007
Ni19 -0.00013 -0.00041 0.00003
Ni20 -0.00015 0.00009 0.00012
Ni21 -0.00003 -0.00019 -0.00033
Ni22 -0.00024 -0.00008 0.00032
Ni23 -0.00030 0.00024 0.00046
Ni24 -0.00027 -0.00019 -0.00204
In1 0.00000 -0.00004 0.00005
In2 -0.00364 0.00686 -0.00171
In3 -0.00648 -0.01245 0.00677
In4 -0.00626 0.00612 0.00984
In5 -0.00045 0.00050 -0.00008
In6 0.00063 0.00186 0.00008
In7 -0.00043 -0.00085 0.00086
In8 0.00072 -0.00091 0.00162
In9 0.00805 -0.00280 -0.04068
In10 -0.00003 0.00003 0.00001
In11 0.00085 -0.00547 -0.00204
In12 0.00003 0.00545 0.00093
In13 0.00012 0.00030 0.00005
In14 0.00881 -0.00052 0.02557
In15 -0.00103 0.00044 0.00145
In16 0.00036 0.00042 0.00013

In9 moved by 0.00018 0.00066 -0.01498; energy -245367.855066
Si1 0.00006 0.00007 0.00008
Si2 -0.00022 -0.00015 -0.00015
Si3 0.00007 0.00006 0.00014
Si4 -0.00011 -0.00009 -0.00012
Si5 0.00018 0.00005 -0.00002
Si6 -0.00021 -0.00003 -0.00006
Si7 0.00040 -0.00008 0.00041
Si8 0.00002 0.00021 -0.00018
Si9 0.00010 0.00002 -0.00018
Si10 -0.00009 0.00030 -0.00004
Si11 -0.00044 -0.00016 0.00007
Si12 0.00021 0.00017 -0.00071
Si13 -0.00001 0.00033 -0.00025
Si14 0.00004 -0.00031 0.00011
Si15 -0.00003 0.00004 0.00004
Si16 0.00006 0.00001 -0.00003
Si17 0.00031 -0.00004 -0.00004
Si18 -0.00025 0.00000 0.00005
Si19 -0.00037 -0.00004 -0.00014
Si20 -0.00001 -0.00009 -0.00028
Si21 -0.00026 0.00010 -0.00017
Si22 0.00000 -0.00018 0.00004
Si23 0.00021 -0.00034 0.00146
Si24 0.00029 -0.00049 0.00049
Ni1 0.00010 -0.00022 0.00027
Ni2 -0.00010 0.00022 -0.00012
Ni3 0.00013 -0.00003 0.00012
Ni4 -0.00011 -0.00009 -0.00021
Ni5 0.00017 0.00019 0.00012
Ni6 -0.00012 -0.00023 0.00012
Ni7 0.00051 -0.00066 -0.00033
Ni8 -0.00030 0.00017 0.00116
Ni9 -0.00016 0.00018 -0.00007
Ni10 0.00024 -0.00007 0.00038
Ni11 0.00023 0.00001 0.00049
Ni12 -0.00029 -0.00006 -0.00106
Ni13 0.00020 -0.00023 0.00011
Ni14 -0.00026 0.00023 -0.00003
Ni15 -0.00020 0.00018 0.00024
Ni16 0.00027 0.00004 -0.00069
Ni17 0.00024 0.00013 -0.00023
Ni18 -0.00020 -0.00013 0.00015
Ni19 0.00069 0.00024 0.00018
Ni20 -0.00042 0.00010 -0.00036
Ni21 0.00015 -0.00020 -0.00005
Ni22 -0.00006 -0.00005 0.00058
Ni23 -0.00001 0.00030 0.00051
Ni24 0.00060 -0.00034 0.00106
In1 -0.00001 0.00004 -0.00005
In2 0.00298 -0.00609 0.00159
In3 0.00687 0.01143 -0.00645
In4 0.00522 -0.00636 -0.00959
In5 0.00011 -0.00001 0.00068
In6 0.00013 -0.00053 -0.00013
In7 0.00075 0.00039 -0.00148
In8 -0.00152 -0.00044 -0.00153
In9 -0.00621 0.00295 0.04103
In10 0.00002 -0.00003 -0.00001
In11 0.00007 0.00597 0.00206
In12 -0.00081 -0.00569 -0.00043
In13 0.00003 0.00023 0.00057
In14 -0.00896 0.00026 -0.02681
In15 0.00092 -0.00098 -0.00211
In16 -0.00086 -0.00014 -0.00021

In10 moved by 0.01500 0.00000 -0.00009; energy -245367.855012
Si1 0.00003 0.00082 -0.00026
Si2 -0.00050 0.00065 -0.00026
Si3 0.00080 0.00013 -0.00099
Si4 0.00060 -0.00007 -0.00120
Si5 0.00907 0.00311 -0.00139
Si6 0.00869 0.00283 -0.00103
Si7 0.00041 -0.00037 0.00045
Si8 -0.00020 -0.00027 -0.00029
Si9 0.00005 -0.00013 -0.00041
Si10 -0.00018 0.00009 -0.00027
Si11 -0.00043 0.00007 -0.00018
Si12 0.00027 -0.00009 -0.00011
Si13 -0.00011 -0.00040 -0.00048
Si14 -0.00030 -0.00104 -0.00003
Si15 0.00539 0.00002 0.01205
Si16 0.00539 0.00009 0.01172
Si17 0.00908 -0.00307 -0.00141
Si18 0.00849 -0.00281 -0.00102
Si19 0.00011 0.00029 0.00050
Si20 0.00008 0.00038 -0.00033
Si21 -0.00002 0.00009 -0.00034
Si22 0.00007 -0.00009 -0.00004
Si23 -0.00028 -0.00004 0.00006
Si24 0.00009 0.00010 -0.00026
Ni1 0.00117 -0.00016 0.00144
Ni2 0.00102 0.00018 0.00083
Ni3 0.00055 -0.00013 0.00057
Ni4 -0.00041 -0.00008 -0.00051
Ni5 -0.00265 -0.00037 -0.00048
Ni6 -0.00295 -0.00084 -0.00042
Ni7 0.00026 -0.00020 0.00023
Ni8 -0.00013 0.00025 0.00071
Ni9 0.00016 0.00009 0.00017
Ni10 -0.00012 0.00005 -0.00002
Ni11 0.00008 0.00010 0.00059
Ni12 -0.00020 -0.00002 -0.00034
Ni13 0.00657 -0.00033 -0.01195
Ni14 0.00608 0.00021 -0.01170
Ni15 -0.00012 0.00021 -0.00009
Ni16 -0.00029 0.00008 0.00132
Ni17 -0.00255 0.00064 -0.00061
Ni18 -0.00314 0.00043 -0.00030
Ni19 0.00029 -0.00010 -0.00020
Ni20 -0.00028 0.00007 -0.00043
Ni21 0.00000 -0.00018 -0.00044
Ni22 -0.00059 -0.00006 0.00221
Ni23 -0.00018 0.00020 0.00056
Ni24 0.00013 -0.00033 -0.00041
In1 0.00018 0.00002 0.00011
In2 -0.00033 0.00030 -0.00014
In3 0.00028 -0.00037 0.00009
In4 -0.00047 -0.00021 0.00004
In5 -0.00008 0.00020 0.00038
In6 0.00044 0.00070 0.00005
In7 0.00023 -0.00028 -0.00020
In8 -0.00034 -0.00065 0.00009
In9 0.00037 0.00013 -0.00031
In10 -0.04964 -0.00009 0.00437
In11 0.00041 0.00023 0.00001
In12 -0.00041 -0.00009 0.00027
In13 0.00012 0.00028 0.00029
In14 0.00025 -0.00010 0.00008
In15 -0.00002 -0.00024 -0.00031
In16 -0.00026 0.00019 -0.00002

In10 moved by -0.00003 0.01500 -0.00007; energy -245367.854592
Si1 0.00012 0.00030 -0.00059
Si2 -0.00041 0.00015 -0.00063
Si3 0.00011 0.00360 0.00014
Si4 -0.00017 0.00340 -0.00008
Si5 0.00319 0.00560 -0.00480
Si6 0.00277 0.00551 -0.00456
Si7 0.00035 0.00005 0.00001
Si8 -0.00025 0.00014 -0.00070
Si9 0.00014 -0.00023 -0.00008
Si10 -0.00009 -0.00001 0.00005
Si11 -0.00027 0.00011 0.00029
Si12 0.00043 -0.00005 0.00036
Si13 0.00037 0.00052 0.00036
Si14 0.00018 -0.00013 0.00077
Si15 0.00002 -0.00469 0.00011
Si16 0.00000 -0.00462 0.00017
Si17 -0.00255 0.00553 0.00449
Si18 -0.00318 0.00559 0.00476
Si19 -0.00004 0.00007 0.00065
Si20 -0.00006 0.00017 -0.00015
Si21 -0.00008 0.00010 -0.00012
Si22 0.00001 -0.00008 0.00015
Si23 -0.00032 0.00001 -0.00016
Si24 0.00004 0.00016 -0.00047
Ni1 0.00005 -0.00061 0.00019
Ni2 -0.00017 -0.00027 -0.00030
Ni3 0.00024 0.00090 0.00018
Ni4 -0.00016 -0.00024 -0.00023
Ni5 -0.00222 0.02121 -0.02190
Ni6 -0.00267 0.02191 -0.02328
Ni7 0.00020 -0.00018 -0.00023
Ni8 -0.00018 0.00028 0.00026
Ni9 -0.00018 0.00112 -0.00017
Ni10 0.00013 -0.00012 0.00032
Ni11 0.00004 0.00001 0.00016
Ni12 -0.00024 -0.00010 -0.00075
Ni13 0.00010 -0.00310 0.00028
Ni14 -0.00014 -0.00257 -0.00021
Ni15 -0.00003 -0.00029 0.00025
Ni16 0.00012 -0.00001 -0.00039
Ni17 0.00267 0.02285 0.02306
Ni18 0.00193 0.02144 0.02193
Ni19 0.00032 0.00004 0.00013
Ni20 -0.00025 0.00021 -0.00011
Ni21 0.00007 -0.00067 -0.00004
Ni22 -0.00018 -0.00015 0.00052
Ni23 -0.00003 0.00024 0.00070
Ni24 0.00029 -0.00029 -0.00024
In1 -0.00001 0.00277 0.00008
In2 -0.00033 0.00038 -0.00013
In3 0.00028 -0.00029 0.00011
In4 -0.00046 -0.00024 0.00001
In5 -0.00016 0.00026 0.00029
In6 0.00035 0.00067 -0.00014
In7 0.00015 -0.00022 -0.00030
In8 -0.00042 -0.00067 -0.00010
In9 0.00039 0.00006 -0.00027
In10 -0.00005 -0.10562 -0.00019
In11 0.00043 0.00021 -0.00003
In12 -0.00038 -0.00016 0.00032
In13 0.00004 0.00024 0.00034
In14 0.00039 -0.00011 0.00015
In15 -0.00011 -0.00028 -0.00027
In16 -0.00012 0.00019 0.00004

In10 moved by -0.00018 -0.00066 0.01498; energy -245367.853711
Si1 0.00024 -0.00164 0.00248
Si2 -0.00032 -0.00186 0.00252
Si3 0.00229 -0.00010 0.00247
Si4 0.00199 -0.00029 0.00226
Si5 -0.00018 -0.00587 -0.00089
Si6 -0.00050 -0.00599 -0.00081
Si7 0.00024 -0.00040 0.00075
Si8 -0.00037 -0.00029 0.00001
Si9 0.00015 -0.00016 -0.00039
Si10 -0.00007 0.00006 -0.00025
Si11 -0.00040 0.00008 0.00006
Si12 0.00030 -0.00009 0.00013
Si13 0.00010 0.00207 0.00214
Si14 -0.00012 0.00147 0.00262
Si15 0.01220 0.00044 0.02896
Si16 0.01145 0.00048 0.02767
Si17 0.00028 0.00528 -0.00135
Si18 -0.00025 0.00534 -0.00125
Si19 -0.00011 0.00043 0.00079
Si20 -0.00014 0.00052 -0.00004
Si21 -0.00012 0.00008 0.00017
Si22 -0.00003 -0.00010 0.00047
Si23 -0.00028 0.00001 0.00032
Si24 0.00009 0.00015 0.00000
Ni1 0.00092 -0.00015 0.00069
Ni2 0.00079 0.00018 0.00012
Ni3 0.00000 -0.00009 0.00076
Ni4 -0.00015 -0.00006 0.00015
Ni5 0.00354 -0.02584 0.02552
Ni6 0.00308 -0.02484 0.02449
Ni7 0.00050 -0.00026 0.00040
Ni8 0.00011 0.00020 0.00089
Ni9 -0.00041 0.00014 0.00038
Ni10 0.00013 0.00006 0.00069
Ni11 0.00006 0.00007 0.00022
Ni12 -0.00022 -0.00005 -0.00071
Ni13 -0.02199 -0.00011 0.03095
Ni14 -0.02376 0.00045 0.03267
Ni15 0.00073 0.00020 -0.00089
Ni16 -0.00004 0.00004 -0.00170
Ni17 0.00334 0.02448 0.02308
Ni18 0.00263 0.02306 0.02257
Ni19 0.00040 -0.00012 -0.00037
Ni20 -0.00017 0.00005 -0.00059
Ni21 0.00087 -0.00018 -0.00122
Ni22 -0.00036 -0.00010 -0.00083
Ni23 -0.00025 0.00030 0.00027
Ni24 0.00007 -0.00024 -0.00069
In1 0.00002 -0.00016 -0.00319
In2 -0.00029 0.00028 -0.00011
In3 0.00032 -0.00039 0.00012
In4 -0.00042 -0.00021 0.00004
In5 -0.00011 0.00019 0.00030
In6 0.00031 0.00078 0.00000
In7 0.00021 -0.00030 -0.00029
In8 -0.00046 -0.00057 0.00004
In9 0.00035 0.00006 -0.00028
In10 0.00363 0.00344 -0.22296
In11 0.00046 0.00023 0.00000
In12 -0.00043 -0.00016 0.00030
In13 0.00023 0.00029 0.00044
In14 0.00018 -0.00017 0.00009
In15 0.00008 -0.00023 -0.00016
In16 -0.00033 0.00012 -0.00001

In13 moved by 0.01500 0.00000 -0.00009; energy -245367.854835
Si1 0.00006 0.00015 0.00026
Si2 -0.00015 -0.00013 0.00008
Si3 0.00011 0.00010 0.00011
Si4 -0.00019 -0.00012 -0.00020
Si5 0.00006 0.00005 -0.00013
Si6 -0.00016 -0.00006 -0.00002
Si7 0.00021 -0.00003 0.00048
Si8 -0.00033 0.00023 -0.00085
Si9 0.00224 -0.00021 0.00007
Si10 -0.00006 0.00013 0.00006
Si11 -0.00030 0.00024 -0.00013
Si12 0.00672 -0.00605 -0.00689
Si13 0.00002 0.00027 -0.00003
Si14 -0.00008 -0.00028 0.00027
Si15 0.00003 -0.00005 0.00002
Si16 0.00003 0.00005 -0.00013
Si17 0.00018 0.00002 -0.00006
Si18 -0.00027 0.00002 0.00006
Si19 0.00000 -0.00007 0.00044
Si20 -0.00029 0.00005 -0.00055
Si21 0.00277 0.00029 0.00078
Si22 0.00004 -0.00013 0.00010
Si23 -0.00018 -0.00004 0.00021
Si24 0.00647 0.00677 -0.00971
Ni1 0.00013 -0.00014 0.00055
Ni2 -0.00004 0.00013 -0.00030
Ni3 0.00038 0.00014 0.00098
Ni4 -0.00014 0.00000 0.00002
Ni5 0.00012 0.00021 0.00003
Ni6 -0.00013 -0.00013 0.00013
Ni7 0.00022 -0.00032 -0.00022
Ni8 0.00173 0.00044 0.00161
Ni9 -0.00020 0.00008 -0.00015
Ni10 0.00013 0.00008 0.00021
Ni11 0.00009 0.00064 0.00209
Ni12 -0.00016 -0.00011 -0.00024
Ni13 0.00019 -0.00021 -0.00009
Ni14 -0.00027 0.00029 -0.00030
Ni15 0.00013 0.00009 -0.00053
Ni16 0.00006 0.00004 0.00049
Ni17 0.00029 0.00013 -0.00005
Ni18 -0.00029 -0.00023 0.00015
Ni19 0.00041 0.00003 -0.00002
Ni20 -0.00096 -0.00011 -0.00596
Ni21 0.00012 -0.00017 -0.00028
Ni22 -0.00023 -0.00007 0.00049
Ni23 0.00011 -0.00196 0.00469
Ni24 0.00010 -0.00036 -0.00057
In1 0.00005 0.00003 0.00001
In2 -0.00009 0.00054 -0.00023
In3 -0.00399 -0.00130 0.00322
In4 -0.00126 0.00043 0.00078
In5 -0.00318 -0.00048 0.00065
In6 0.00057 0.00072 -0.00010
In7 0.00014 -0.00010 -0.00030
In8 0.02366 0.00640 -0.00368
In9 0.00024 -0.00023 -0.00026
In10 0.00005 -0.00003 0.00015
In11 0.00039 0.00032 -0.00007
In12 -0.00047 -0.00044 -0.00071
In13 -0.06855 0.00051 0.01614
In14 0.00023 -0.00015 0.00011
In15 -0.00015 -0.00055 -0.00019
In16 0.03362 -0.00536 -0.00250

In13 moved by -0.01500 0.00000 0.00009; energy -245367.854901
Si1 0.00047 0.00004 -0.00024
Si2 -0.00038 -0.00006 -0.00010
Si3 0.00015 0.00010 0.00008
Si4 -0.00007 -0.00008 0.00001
Si5 0.00029 0.00002 0.00001
Si6 -0.00019 0.00000 0.00013
Si7 0.00040 -0.00008 0.00026
Si8 -0.00027 -0.00013 0.00013
Si9 -0.00203 -0.00001 -0.00022
Si10 -0.00016 0.00008 0.00007
Si11 -0.00040 -0.00008 0.00005
Si12 -0.00605 0.00615 0.00719
Si13 0.00017 0.00035 -0.00039
Si14 -0.00012 -0.00035 0.00015
Si15 0.00008 -0.00002 0.00008
Si16 -0.00014 0.00002 0.00003
Si17 0.00038 -0.00006 -0.00009
Si18 -0.00028 0.00001 0.00008
Si19 0.00002 -0.00001 0.00039
Si20 0.00027 0.00003 -0.00027
Si21 -0.00289 -0.00011 -0.00098
Si22 0.00007 -0.00005 0.00020
Si23 -0.00019 -0.00011 0.00010
Si24 -0.00611 -0.00689 0.00962
Ni1 0.00001 -0.00020 0.00001
Ni2 -0.00010 0.00021 -0.00025
Ni3 0.00004 -0.00036 -0.00064
Ni4 -0.00016 -0.00013 -0.00054
Ni5 0.00019 0.00015 0.00001
Ni6 -0.00018 -0.00023 -0.00016
Ni7 0.00017 -0.00014 -0.00026
Ni8 -0.00211 0.00002 -0.00111
Ni9 -0.00022 0.00014 -0.00021
Ni10 0.00016 0.00004 0.00031
Ni11 0.00016 -0.00046 -0.00106
Ni12 -0.00012 -0.00001 -0.00068
Ni13 0.00023 -0.00033 0.00045
Ni14 -0.00015 0.00025 -0.00006
Ni15 -0.00024 0.00029 0.00091
Ni16 0.00023 0.00010 -0.00141
Ni17 0.00030 0.00019 -0.00017
Ni18 -0.00031 -0.00008 0.00007
Ni19 0.00016 -0.00022 0.00024
Ni20 0.00044 0.00030 0.00551
Ni21 -0.00001 -0.00022 -0.00010
Ni22 -0.00007 -0.00007 0.00042
Ni23 -0.00048 0.00242 -0.00360
Ni24 0.00021 -0.00018 -0.00039
In1 -0.00004 -0.00003 -0.00001
In2 -0.00052 0.00012 0.00001
In3 0.00465 0.00060 -0.00284
In4 0.00035 -0.00086 -0.00075
In5 0.00288 0.00098 -0.00008
In6 0.00021 0.00063 0.00006
In7 0.00017 -0.00039 -0.00027
In8 -0.02430 -0.00688 0.00322
In9 0.00054 0.00045 -0.00032
In10 -0.00005 0.00003 -0.00015
In11 0.00049 0.00013 0.00003
In12 -0.00032 0.00022 0.00129
In13 0.06853 0.00046 -0.01509
In14 0.00028 -0.00015 -0.00001
In15 0.00000 0.00003 -0.00042
In16 -0.03403 0.00439 0.00177

In13 moved by -0.00003 0.01500 -0.00007; energy -245367.854890
Si1 0.00025 0.00023 0.00011
Si2 -0.00027 -0.00008 -0.00003
Si3 0.00015 0.00015 0.00014
Si4 -0.00018 -0.00039 -0.00019
Si5 0.00015 0.00009 -0.00011
Si6 -0.00016 0.00001 0.00008
Si7 0.00025 -0.00005 0.00042
Si8 -0.00038 0.00028 0.00011
Si9 -0.00017 0.00423 0.00002
Si10 -0.00007 0.00020 0.00012
Si11 -0.00028 0.00014 0.00024
Si12 -0.00556 0.00998 0.01185
Si13 0.00015 0.00054 -0.00043
Si14 -0.00012 -0.00035 0.00020
Si15 0.00008 -0.00005 0.00007
Si16 -0.00001 0.00023 -0.00021
Si17 0.00024 0.00003 0.00006
Si18 -0.00025 -0.00003 0.00008
Si19 0.00005 -0.00005 0.00045
Si20 0.00015 0.00047 -0.00091
Si21 0.00005 -0.00171 0.00013
Si22 0.00000 -0.00015 0.00016
Si23 -0.00025 0.00002 0.00011
Si24 0.00660 0.00927 -0.01363
Ni1 0.00015 0.00001 0.00028
Ni2 -0.00007 0.00015 -0.00025
Ni3 0.00015 0.00001 0.00030
Ni4 -0.00014 -0.00035 -0.00044
Ni5 0.00013 0.00019 0.00002
Ni6 -0.00009 -0.00024 0.00020
Ni7 0.00019 -0.00018 -0.00025
Ni8 -0.00033 -0.00148 0.00029
Ni9 -0.00018 0.00012 -0.00021
Ni10 0.00014 0.00011 0.00024
Ni11 0.00391 0.00600 0.00449
Ni12 -0.00016 -0.00017 -0.00064
Ni13 0.00026 -0.00046 0.00016
Ni14 -0.00023 0.00029 -0.00023
Ni15 0.00003 0.00034 0.00029
Ni16 0.00001 -0.00010 -0.00006
Ni17 0.00036 0.00023 -0.00025
Ni18 -0.00031 -0.00026 0.00001
Ni19 0.00033 -0.00002 0.00007
Ni20 -0.00050 -0.00222 0.00084
Ni21 0.00000 -0.00020 -0.00015
Ni22 -0.00014 -0.00008 0.00039
Ni23 -0.00488 0.00738 -0.00543
Ni24 0.00012 -0.00019 -0.00068
In1 -0.00004 0.00002 -0.00004
In2 -0.00025 0.00027 0.00015
In3 -0.00131 -0.00164 -0.00785
In4 -0.00067 0.00081 0.00066
In5 -0.00015 0.01137 0.00011
In6 0.00049 0.00066 -0.00023
In7 -0.00008 -0.00008 -0.00028
In8 0.00640 0.01020 -0.00741
In9 0.00000 0.00032 -0.00026
In10 0.00002 -0.00002 0.00003
In11 0.00070 0.00028 0.00044
In12 -0.00004 -0.00013 0.00098
In13 0.00005 -0.06294 0.00621
In14 0.00031 -0.00030 0.00022
In15 -0.00037 -0.00060 -0.00030
In16 -0.00422 0.00990 0.00972

In13 moved by 0.00003 -0.01500 0.00007; energy -245367.854927
Si1 0.00028 -0.00005 -0.00008
Si2 -0.00027 -0.00011 0.00000
Si3 0.00011 0.00005 0.00004
Si4 -0.00007 0.00019 0.00000
Si5 0.00020 -0.00003 0.00000
Si6 -0.00019 -0.00007 0.00004
Si7 0.00035 -0.00006 0.00032
Si8 -0.00022 -0.00018 -0.00084
Si9 0.00043 -0.00445 -0.00018
Si10 -0.00015 0.00002 0.00001
Si11 -0.00042 0.00002 -0.00031
Si12 0.00591 -0.00988 -0.01129
Si13 0.00005 0.00008 0.00000
Si14 -0.00008 -0.00027 0.00022
Si15 0.00003 -0.00002 0.00003
Si16 -0.00010 -0.00015 0.00012
Si17 0.00032 -0.00006 -0.00021
Si18 -0.00032 0.00006 0.00007
Si19 -0.00002 -0.00003 0.00038
Si20 -0.00019 -0.00039 0.00010
Si21 -0.00015 0.00189 -0.00047
Si22 0.00010 -0.00003 0.00013
Si23 -0.00011 -0.00016 0.00021
Si24 -0.00656 -0.00934 0.01381
Ni1 -0.00002 -0.00034 0.00027
Ni2 -0.00006 0.00019 -0.00031
Ni3 0.00027 -0.00022 0.00005
Ni4 -0.00016 0.00023 -0.00007
Ni5 0.00018 0.00017 0.00002
Ni6 -0.00022 -0.00012 -0.00024
Ni7 0.00021 -0.00028 -0.00022
Ni8 -0.00009 0.00193 0.00022
Ni9 -0.00024 0.00010 -0.00016
Ni10 0.00015 0.00001 0.00028
Ni11 -0.00342 -0.00552 -0.00314
Ni12 -0.00013 0.00006 -0.00028
Ni13 0.00016 -0.00008 0.00020
Ni14 -0.00018 0.00025 -0.00013
Ni15 -0.00015 0.00004 0.00009
Ni16 0.00029 0.00024 -0.00087
Ni17 0.00024 0.00009 0.00003
Ni18 -0.00028 -0.00006 0.00021
Ni19 0.00024 -0.00015 0.00016
Ni20 -0.00001 0.00238 -0.00131
Ni21 0.00011 -0.00018 -0.00023
Ni22 -0.00015 -0.00006 0.00052
Ni23 0.00480 -0.00721 0.00687
Ni24 0.00020 -0.00034 -0.00029
In1 0.00004 -0.00002 0.00004
In2 -0.00035 0.00040 -0.00038
In3 0.00192 0.00087 0.00807
In4 -0.00023 -0.00126 -0.00066
In5 -0.00009 -0.01097 0.00049
In6 0.00028 0.00068 0.00018
In7 0.00039 -0.00039 -0.00029
In8 -0.00696 -0.01133 0.00719
In9 0.00079 -0.00009 -0.00033
In10 -0.00002 0.00002 -0.00003
In11 0.00019 0.00017 -0.00049
In12 -0.00074 -0.00009 -0.00043
In13 -0.00016 0.06359 -0.00661
In14 0.00020 0.00000 -0.00013
In15 0.00022 0.00007 -0.00030
In16 0.00385 -0.00980 -0.01014

In13 moved by -0.00018 -0.00066 0.01498; energy -245367.854720
Si1 0.00027 0.00024 0.00025
Si2 -0.00022 -0.00007 -0.00002
Si3 0.00006 0.00007 0.00020
Si4 -0.00002 -0.00018 -0.00053
Si5 0.00016 0.00000 -0.00001
Si6 -0.00014 0.00004 0.00001
Si7 0.00029 -0.00010 0.00040
Si8 -0.00046 0.00202 0.00164
Si9 0.00043 -0.00026 0.00222
Si10 -0.00005 0.00003 0.00013
Si11 -0.00061 0.00003 -0.00020
Si12 -0.00717 0.01184 0.00512
Si13 0.00009 0.00014 -0.00001
Si14 -0.00002 -0.00035 0.00015
Si15 -0.00003 0.00000 0.00011
Si16 -0.00010 0.00008 0.00033
Si17 0.00025 -0.00001 0.00000
Si18 -0.00028 -0.00005 0.00003
Si19 -0.00004 -0.00001 0.00046
Si20 -0.00022 -0.00209 0.00155
Si21 0.00071 0.00018 0.00612
Si22 0.00007 0.00000 0.00018
Si23 -0.00023 0.00002 -0.00012
Si24 -0.00757 -0.01236 0.00638
Ni1 0.00014 -0.00012 0.00045
Ni2 -0.00006 0.00017 -0.00021
Ni3 0.00052 -0.00015 0.00077
Ni4 -0.00021 0.00005 -0.00003
Ni5 0.00016 0.00015 -0.00014
Ni6 -0.00015 -0.00024 -0.00005
Ni7 0.00023 -0.00021 -0.00025
Ni8 -0.00037 0.00005 -0.00019
Ni9 -0.00032 0.00016 -0.00030
Ni10 0.00020 0.00009 0.00025
Ni11 0.00440 0.00644 0.00763
Ni12 0.00005 -0.00005 -0.00029
Ni13 0.00012 -0.00028 -0.00028
Ni14 -0.00024 0.00027 -0.00011
Ni15 -0.00010 0.00012 -0.00094
Ni16 0.00060 -0.00002 -0.00135
Ni17 0.00032 0.00022 -0.00022
Ni18 -0.00025 -0.00012 0.00011
Ni19 0.00037 -0.00008 0.00029
Ni20 -0.00623 0.00091 0.03287
Ni21 0.00004 -0.00024 -0.00018
Ni22 -0.00010 -0.00009 0.00044
Ni23 0.00511 -0.00808 0.00916
Ni24 0.00027 -0.00039 -0.00018
In1 0.00006 -0.00004 0.00003
In2 -0.00102 0.00057 -0.00145
In3 0.00296 -0.00684 0.02111
In4 0.00036 0.00006 -0.00045
In5 0.00004 -0.00033 -0.00056
In6 0.00039 0.00032 0.00039
In7 0.00034 -0.00021 0.00009
In8 -0.00564 -0.01328 0.00062
In9 0.00074 0.00065 -0.00053
In10 -0.00001 0.00004 0.00014
In11 0.00059 0.00047 -0.00070
In12 -0.00095 0.00102 0.00208
In13 0.01625 0.00892 -0.09261
In14 0.00017 0.00009 0.00032
In15 0.00006 -0.00025 0.00007
In16 -0.00401 0.01103 -0.00016

In13 moved by 0.00018 0.00066 -0.01498; energy -245367.854666
Si1 0.00027 -0.00004 -0.00021
Si2 -0.00031 -0.00011 0.00000
Si3 0.00020 0.00013 -0.00001
Si4 -0.00024 -0.00002 0.00034
Si5 0.00019 0.00006 -0.00011
Si6 -0.00021 -0.00011 0.00010
Si7 0.00032 -0.00001 0.00034
Si8 -0.00015 -0.00187 -0.00233
Si9 -0.00018 0.00004 -0.00233
Si10 -0.00017 0.00019 0.00000
Si11 -0.00010 0.00014 0.00013
Si12 0.00767 -0.01171 -0.00496
Si13 0.00010 0.00048 -0.00041
Si14 -0.00018 -0.00027 0.00028
Si15 0.00014 -0.00007 -0.00001
Si16 -0.00001 -0.00001 -0.00043
Si17 0.00031 -0.00002 -0.00014
Si18 -0.00028 0.00008 0.00012
Si19 0.00006 -0.00008 0.00037
Si20 0.00019 0.00213 -0.00233
Si21 -0.00079 0.00000 -0.00631
Si22 0.00003 -0.00018 0.00011
Si23 -0.00013 -0.00016 0.00043
Si24 0.00763 0.01210 -0.00652
Ni1 0.00000 -0.00022 0.00011
Ni2 -0.00008 0.00017 -0.00035
Ni3 -0.00011 -0.00006 -0.00041
Ni4 -0.00008 -0.00017 -0.00048
Ni5 0.00015 0.00021 0.00018
Ni6 -0.00017 -0.00012 0.00001
Ni7 0.00016 -0.00025 -0.00023
Ni8 -0.00001 0.00041 0.00066
Ni9 -0.00009 0.00006 -0.00007
Ni10 0.00009 0.00003 0.00027
Ni11 -0.00396 -0.00603 -0.00649
Ni12 -0.00033 -0.00007 -0.00063
Ni13 0.00030 -0.00026 0.00063
Ni14 -0.00018 0.00027 -0.00025
Ni15 0.00000 0.00026 0.00134
Ni16 -0.00032 0.00015 0.00045
Ni17 0.00027 0.00010 0.00000
Ni18 -0.00035 -0.00020 0.00011
Ni19 0.00021 -0.00010 -0.00006
Ni20 0.00518 -0.00068 -0.03051
Ni21 0.00008 -0.00015 -0.00020
Ni22 -0.00020 -0.00005 0.00047
Ni23 -0.00518 0.00819 -0.00783
Ni24 0.00004 -0.00015 -0.00078
In1 -0.00005 0.00004 -0.00004
In2 0.00044 0.00010 0.00124
In3 -0.00248 0.00661 -0.02199
In4 -0.00125 -0.00051 0.00046
In5 -0.00034 0.00081 0.00117
In6 0.00039 0.00102 -0.00044
In7 -0.00003 -0.00027 -0.00067
In8 0.00490 0.01198 -0.00044
In9 0.00001 -0.00045 -0.00005
In10 0.00001 -0.00004 -0.00014
In11 0.00031 -0.00003 0.00065
In12 0.00017 -0.00127 -0.00153
In13 -0.01548 -0.00866 0.09032
In14 0.00034 -0.00039 -0.00022
In15 -0.00020 -0.00029 -0.00066
In16 0.00351 -0.01069 0.00026

In14 moved by 0.01500 0.00000 -0.00009; energy -245367.854923
Si1 0.00026 0.00017 0.00002
Si2 0.00000 -0.00005 -0.00018
Si3 0.00005 0.00005 0.00016
Si4 -0.00010 -0.00009 -0.00009
Si5 0.00021 0.00000 0.00005
Si6 -0.00011 -0.00003 0.00013
Si7 -0.00019 0.00003 0.00050
Si8 -0.00026 0.00014 -0.00040
Si9 0.00009 -0.00008 -0.00003
Si10 0.00033 -0.00014 -0.00013
Si11 -0.00150 0.00044 0.00048
Si12 0.00029 0.00003 -0.00037
Si13 0.00007 0.00031 -0.00027
Si14 0.00020 -0.00027 0.00018
Si15 0.00001 -0.00001 0.00001
Si16 -0.00004 0.00001 0.00001
Si17 0.00026 0.00000 -0.00007
Si18 -0.00029 0.00000 -0.00009
Si19 0.00032 -0.00002 0.00050
Si20 0.00009 0.00004 -0.00046
Si21 -0.00004 0.00005 -0.00015
Si22 0.00065 0.00016 -0.00006
Si23 0.00424 -0.00331 0.01372
Si24 0.00007 -0.00009 -0.00036
Ni1 0.00014 -0.00018 0.00022
Ni2 -0.00011 0.00016 -0.00037
Ni3 0.00010 -0.00018 0.00006
Ni4 -0.00020 -0.00011 0.00001
Ni5 0.00012 0.00023 -0.00001
Ni6 -0.00012 -0.00020 -0.00007
Ni7 0.00029 0.00031 0.00074
Ni8 -0.00010 0.00021 0.00063
Ni9 -0.00028 -0.00001 -0.00030
Ni10 0.00019 0.00007 0.00027
Ni11 0.00017 0.00012 0.00080
Ni12 -0.00096 -0.00089 -0.00038
Ni13 0.00023 -0.00029 0.00009
Ni14 -0.00030 0.00020 -0.00016
Ni15 -0.00010 0.00026 0.00020
Ni16 0.00018 0.00005 -0.00051
Ni17 0.00026 0.00014 -0.00008
Ni18 -0.00031 -0.00015 0.00015
Ni19 0.00028 -0.00119 0.00014
Ni20 -0.00035 -0.00004 0.00005
Ni21 0.00003 -0.00017 -0.00055
Ni22 -0.00020 -0.00026 0.00079
Ni23 -0.00011 0.00032 0.00036
Ni24 0.00209 0.00073 -0.00160
In1 0.00002 -0.00012 -0.00004
In2 0.00055 0.00030 -0.00046
In3 0.00064 -0.00050 0.00008
In4 -0.00068 -0.00038 -0.00114
In5 0.00010 0.00009 0.00043
In6 -0.00416 0.00104 0.00049
In7 0.01538 0.00988 -0.00420
In8 -0.00003 -0.00077 0.00048
In9 0.00284 0.00073 0.00856
In10 0.00000 0.00013 -0.00007
In11 0.00591 -0.00904 -0.00854
In12 -0.00076 0.00036 0.00092
In13 0.00004 0.00032 0.00022
In14 -0.05872 0.00607 -0.00595
In15 0.03381 -0.00497 -0.00417
In16 -0.00049 0.00039 -0.00016

In14 moved by -0.01500 0.00000 0.00009; energy -245367.854963
Si1 0.00028 0.00001 0.00000
Si2 -0.00053 -0.00014 0.00015
Si3 0.00021 0.00015 0.00002
Si4 -0.00016 -0.00011 -0.00009
Si5 0.00013 0.00006 -0.00016
Si6 -0.00024 -0.00003 -0.00002
Si7 0.00078 -0.00014 0.00024
Si8 -0.00035 -0.00003 -0.00034
Si9 0.00013 -0.00014 -0.00011
Si10 -0.00055 0.00035 0.00025
Si11 0.00076 -0.00025 -0.00051
Si12 0.00042 -0.00020 0.00044
Si13 0.00012 0.00031 -0.00016
Si14 -0.00039 -0.00035 0.00025
Si15 0.00010 -0.00006 0.00009
Si16 -0.00007 0.00006 -0.00011
Si17 0.00030 -0.00003 -0.00007
Si18 -0.00027 0.00003 0.00024
Si19 -0.00028 -0.00006 0.00033
Si20 -0.00011 0.00005 -0.00037
Si21 -0.00005 0.00013 -0.00015
Si22 -0.00055 -0.00034 0.00035
Si23 -0.00441 0.00321 -0.01368
Si24 0.00029 0.00024 0.00004
Ni1 0.00000 -0.00016 0.00034
Ni2 -0.00003 0.00017 -0.00019
Ni3 0.00031 -0.00004 0.00030
Ni4 -0.00009 -0.00001 -0.00052
Ni5 0.00019 0.00013 0.00004
Ni6 -0.00019 -0.00016 0.00004
Ni7 0.00010 -0.00075 -0.00123
Ni8 -0.00029 0.00025 -0.00014
Ni9 -0.00014 0.00022 -0.00006
Ni10 0.00010 0.00005 0.00024
Ni11 0.00011 0.00000 0.00011
Ni12 0.00067 0.00077 -0.00046
Ni13 0.00018 -0.00024 0.00028
Ni14 -0.00012 0.00034 -0.00019
Ni15 -0.00002 0.00012 0.00017
Ni16 0.00011 0.00009 -0.00039
Ni17 0.00034 0.00018 -0.00013
Ni18 -0.00028 -0.00017 0.00007
Ni19 0.00029 0.00100 0.00010
Ni20 -0.00021 0.00022 -0.00028
Ni21 0.00008 -0.00021 0.00017
Ni22 -0.00009 0.00012 0.00012
Ni23 -0.00020 0.00022 0.00059
Ni24 -0.00179 -0.00126 0.00043
In1 -0.00001 0.00012 0.00004
In2 -0.00116 0.00035 0.00027
In3 -0.00004 -0.00017 0.00015
In4 -0.00021 -0.00007 0.00117
In5 -0.00041 0.00039 0.00016
In6 0.00492 0.00029 -0.00058
In7 -0.01488 -0.00963 0.00327
In8 -0.00075 -0.00057 -0.00043
In9 -0.00216 -0.00050 -0.00901
In10 0.00000 -0.00014 0.00007
In11 -0.00497 0.00968 0.00874
In12 -0.00002 -0.00059 -0.00033
In13 0.00010 0.00021 0.00039
In14 0.05881 -0.00599 0.00706
In15 -0.03382 0.00313 0.00292
In16 -0.00001 -0.00009 0.00007

In14 moved by -0.00003 0.01500 -0.00007; energy -245367.855124
Si1 0.00018 0.00008 0.00003
Si2 -0.00025 -0.00003 -0.00002
Si3 0.00002 0.00003 0.00043
Si4 -0.00010 -0.00010 -0.00015
Si5 0.00016 0.00002 -0.00003
Si6 -0.00016 -0.00008 0.00007
Si7 0.00032 -0.00018 0.00042
Si8 -0.00034 0.00008 -0.00035
Si9 0.00016 -0.00006 -0.00015
Si10 -0.00023 0.00056 -0.00060
Si11 -0.00036 0.00069 0.00073
Si12 0.00043 -0.00012 0.00018
Si13 0.00010 0.00032 -0.00025
Si14 -0.00011 -0.00044 0.00013
Si15 0.00007 0.00001 -0.00021
Si16 -0.00004 0.00004 -0.00001
Si17 0.00027 -0.00001 -0.00009
Si18 -0.00031 0.00001 0.00011
Si19 -0.00016 0.00028 -0.00014
Si20 0.00007 0.00008 -0.00040
Si21 -0.00007 0.00005 -0.00017
Si22 0.00053 -0.00021 0.00165
Si23 -0.00217 -0.00124 0.00050
Si24 0.00011 0.00018 -0.00027
Ni1 0.00004 -0.00015 0.00029
Ni2 -0.00005 0.00022 -0.00041
Ni3 0.00026 -0.00014 0.00012
Ni4 -0.00017 -0.00003 -0.00024
Ni5 0.00023 0.00029 0.00000
Ni6 -0.00016 -0.00020 0.00005
Ni7 -0.00029 -0.00062 -0.00175
Ni8 -0.00027 0.00018 0.00004
Ni9 -0.00044 0.00003 -0.00002
Ni10 0.00018 0.00012 0.00029
Ni11 0.00024 0.00006 0.00024
Ni12 -0.00058 -0.00047 -0.00049
Ni13 0.00026 -0.00028 0.00016
Ni14 -0.00020 0.00028 0.00029
Ni15 -0.00009 0.00017 0.00024
Ni16 0.00016 0.00008 -0.00047
Ni17 0.00026 0.00010 -0.00022
Ni18 -0.00031 -0.00021 0.00012
Ni19 0.00020 -0.00001 0.00206
Ni20 -0.00033 0.00016 0.00011
Ni21 0.00027 0.00004 -0.00024
Ni22 -0.00019 0.00029 0.00081
Ni23 -0.00018 0.00020 0.00076
Ni24 0.00057 -0.00037 -0.00245
In1 -0.00001 -0.00003 0.00003
In2 -0.00035 0.00162 -0.00528
In3 0.00018 -0.00035 -0.00071
In4 -0.00018 0.00003 0.00034
In5 -0.00042 0.00027 0.00015
In6 0.00011 0.00932 -0.00039
In7 0.00872 0.01009 -0.00860
In8 -0.00037 -0.00074 0.00000
In9 0.00117 -0.00225 -0.00099
In10 0.00004 0.00004 -0.00002
In11 -0.00769 0.01086 0.01452
In12 -0.00017 0.00073 0.00062
In13 0.00008 0.00011 0.00053
In14 0.00625 -0.03946 -0.01162
In15 -0.00485 0.00948 0.01078
In16 -0.00001 0.00056 -0.00007

In14 moved by 0.00003 -0.01500 0.00007; energy -245367.855053
Si1 0.00036 0.00011 -0.00001
Si2 -0.00028 -0.00016 0.00000
Si3 0.00024 0.00018 -0.00023
Si4 -0.00016 -0.00010 -0.00004
Si5 0.00019 0.00004 -0.00009
Si6 -0.00019 0.00001 0.00005
Si7 0.00028 0.00007 0.00032
Si8 -0.00027 0.00003 -0.00039
Si9 0.00007 -0.00016 0.00002
Si10 0.00000 -0.00034 0.00073
Si11 -0.00036 -0.00053 -0.00084
Si12 0.00028 -0.00005 -0.00012
Si13 0.00010 0.00031 -0.00017
Si14 -0.00009 -0.00018 0.00031
Si15 0.00004 -0.00009 0.00031
Si16 -0.00007 0.00003 -0.00009
Si17 0.00029 -0.00002 -0.00006
Si18 -0.00025 0.00002 0.00004
Si19 0.00020 -0.00036 0.00097
Si20 -0.00009 0.00001 -0.00044
Si21 -0.00003 0.00013 -0.00012
Si22 -0.00043 0.00002 -0.00136
Si23 0.00189 0.00105 -0.00004
Si24 0.00025 -0.00004 -0.00006
Ni1 0.00010 -0.00019 0.00027
Ni2 -0.00009 0.00011 -0.00015
Ni3 0.00016 -0.00008 0.00024
Ni4 -0.00012 -0.00010 -0.00027
Ni5 0.00008 0.00007 0.00003
Ni6 -0.00016 -0.00016 -0.00009
Ni7 0.00067 0.00015 0.00126
Ni8 -0.00012 0.00027 0.00045
Ni9 0.00002 0.00019 -0.00033
Ni10 0.00012 0.00000 0.00022
Ni11 0.00004 0.00006 0.00068
Ni12 0.00034 0.00035 -0.00046
Ni13 0.00016 -0.00026 0.00020
Ni14 -0.00022 0.00026 -0.00066
Ni15 -0.00002 0.00021 0.00013
Ni16 0.00013 0.00006 -0.00044
Ni17 0.00033 0.00022 0.00000
Ni18 -0.00028 -0.00011 0.00010
Ni19 0.00036 -0.00016 -0.00186
Ni20 -0.00024 0.00001 -0.00034
Ni21 -0.00015 -0.00042 -0.00014
Ni22 -0.00011 -0.00043 0.00010
Ni23 -0.00013 0.00034 0.00020
Ni24 -0.00030 -0.00020 0.00156
In1 0.00001 0.00003 -0.00003
In2 -0.00024 -0.00095 0.00510
In3 0.00042 -0.00032 0.00095
In4 -0.00071 -0.00048 -0.00030
In5 0.00012 0.00021 0.00044
In6 0.00068 -0.00829 0.00035
In7 -0.00804 -0.01023 0.00777
In8 -0.00041 -0.00061 0.00004
In9 -0.00047 0.00250 0.00024
In10 -0.00004 -0.00004 0.00002
In11 0.00826 -0.01016 -0.01409
In12 -0.00062 -0.00096 -0.00002
In13 0.00007 0.00041 0.00007
In14 -0.00594 0.03920 0.01184
In15 0.00487 -0.01023 -0.01173
In16 -0.00049 -0.00026 -0.00002

In14 moved by -0.00018 -0.00066 0.01498; energy -245367.854734
Si1 0.00025 0.00010 -0.00001
Si2 -0.00018 -0.00005 -0.00031
Si3 0.00000 0.00007 0.00018
Si4 -0.00012 -0.00006 -0.00016
Si5 0.00015 0.00005 -0.00005
Si6 -0.00011 -0.00002 0.00013
Si7 0.00008 0.00009 0.00015
Si8 -0.00026 0.00008 -0.00026
Si9 0.00013 -0.00017 -0.00009
Si10 0.00041 -0.00035 0.00248
Si11 0.00021 0.00034 0.00054
Si12 0.00028 -0.00010 -0.00060
Si13 0.00008 0.00031 -0.00029
Si14 0.00002 -0.00039 0.00010
Si15 -0.00006 -0.00003 0.00010
Si16 -0.00002 -0.00002 -0.00011
Si17 0.00025 -0.00004 -0.00008
Si18 -0.00032 -0.00002 0.00016
Si19 0.00074 -0.00008 0.00132
Si20 0.00004 0.00001 -0.00022
Si21 -0.00005 0.00020 -0.00023
Si22 0.00019 0.00043 0.00247
Si23 0.01428 -0.00239 0.02782
Si24 0.00028 -0.00016 -0.00016
Ni1 0.00008 -0.00022 0.00021
Ni2 0.00000 0.00023 -0.00013
Ni3 0.00016 -0.00017 -0.00004
Ni4 -0.00013 -0.00005 -0.00013
Ni5 0.00016 0.00018 0.00003
Ni6 -0.00011 -0.00022 -0.00002
Ni7 0.00035 0.00030 0.00127
Ni8 -0.00007 0.00024 0.00043
Ni9 -0.00040 0.00000 0.00012
Ni10 0.00015 -0.00003 0.00080
Ni11 0.00017 0.00009 0.00086
Ni12 -0.00038 0.00038 -0.00011
Ni13 0.00026 -0.00022 0.00001
Ni14 -0.00020 0.00019 -0.00010
Ni15 -0.00014 0.00021 0.00011
Ni16 0.00014 0.00007 -0.00044
Ni17 0.00025 0.00015 -0.00024
Ni18 -0.00028 -0.00015 0.00028
Ni19 0.00014 -0.00039 0.00178
Ni20 -0.00032 -0.00006 0.00004
Ni21 -0.00013 -0.00010 0.00001
Ni22 -0.00019 -0.00011 0.00093
Ni23 -0.00005 0.00018 0.00004
Ni24 -0.00236 -0.00046 0.00471
In1 0.00006 -0.00010 0.00004
In2 0.00058 -0.00070 0.00072
In3 0.00025 -0.00003 0.00046
In4 -0.00063 -0.00072 -0.00062
In5 -0.00002 -0.00001 0.00044
In6 0.00082 -0.00064 -0.00102
In7 -0.00598 -0.00737 -0.00001
In8 -0.00008 -0.00072 0.00057
In9 0.01174 -0.00094 0.02656
In10 0.00003 0.00009 0.00004
In11 -0.01135 0.01495 0.00914
In12 0.00004 -0.00059 0.00043
In13 0.00013 0.00044 0.00058
In14 -0.00618 -0.01089 -0.07957
In15 -0.00240 0.00928 -0.00046
In16 -0.00038 0.00011 -0.00059

In14 moved by 0.00018 0.00066 -0.01498; energy -245367.854840
Si1 0.00029 0.00008 0.00004
Si2 -0.00036 -0.00013 0.00029
Si3 0.00025 0.00013 0.00000
Si4 -0.00014 -0.00014 -0.00002
Si5 0.00020 0.00001 -0.00007
Si6 -0.00023 -0.00004 -0.00001
Si7 0.00052 -0.00019 0.00058
Si8 -0.00035 0.00003 -0.00048
Si9 0.00009 -0.00005 -0.00004
Si10 -0.00063 0.00061 -0.00239
Si11 -0.00091 -0.00017 -0.00061
Si12 0.00042 -0.00007 0.00068
Si13 0.00012 0.00031 -0.00014
Si14 -0.00022 -0.00023 0.00032
Si15 0.00017 -0.00005 -0.00001
Si16 -0.00009 0.00009 0.00001
Si17 0.00031 0.00001 -0.00007
Si18 -0.00025 0.00005 -0.00001
Si19 -0.00068 0.00000 -0.00051
Si20 -0.00006 0.00008 -0.00062
Si21 -0.00005 -0.00002 -0.00006
Si22 -0.00008 -0.00065 -0.00222
Si23 -0.01559 0.00238 -0.02936
Si24 0.00008 0.00032 -0.00016
Ni1 0.00006 -0.00011 0.00034
Ni2 -0.00014 0.00010 -0.00043
Ni3 0.00025 -0.00005 0.00040
Ni4 -0.00016 -0.00007 -0.00039
Ni5 0.00015 0.00018 0.00001
Ni6 -0.00021 -0.00014 -0.00002
Ni7 0.00005 -0.00076 -0.00176
Ni8 -0.00032 0.00022 0.00005
Ni9 -0.00001 0.00022 -0.00049
Ni10 0.00014 0.00015 -0.00029
Ni11 0.00011 0.00003 0.00006
Ni12 0.00010 -0.00050 -0.00082
Ni13 0.00016 -0.00032 0.00035
Ni14 -0.00022 0.00034 -0.00026
Ni15 0.00002 0.00017 0.00027
Ni16 0.00015 0.00007 -0.00047
Ni17 0.00035 0.00017 0.00002
Ni18 -0.00032 -0.00017 -0.00006
Ni19 0.00043 0.00022 -0.00158
Ni20 -0.00025 0.00024 -0.00026
Ni21 0.00024 -0.00028 -0.00040
Ni22 -0.00010 -0.00003 -0.00002
Ni23 -0.00027 0.00036 0.00092
Ni24 0.00296 -0.00006 -0.00619
In1 -0.00006 0.00010 -0.00004
In2 -0.00116 0.00135 -0.00098
In3 0.00035 -0.00063 -0.00021
In4 -0.00028 0.00027 0.00067
In5 -0.00029 0.00048 0.00015
In6 -0.00002 0.00201 0.00097
In7 0.00631 0.00692 -0.00046
In8 -0.00069 -0.00062 -0.00051
In9 -0.01031 0.00116 -0.02581
In10 -0.00003 -0.00009 -0.00005
In11 0.01191 -0.01412 -0.00904
In12 -0.00080 0.00034 0.00016
In13 0.00001 0.00008 0.00004
In14 0.00695 0.00999 0.08045
In15 0.00224 -0.00978 0.00004
In16 -0.00013 0.00020 0.00051
```

The force constants are Φ(iα, jβ) = −ΔF(jβ)/Δu(iα), with the forces at rest taken off. In the first cell the force on Si1 changes by -0.08969 eV/Å along its shift, so its spring that way is 0.08969/0.015 = 5.980 eV/Å² from this one sense. The two senses are averaged, and symmetry supplies the other atoms.

An exact Φ is symmetric, and each row sums to zero over the atoms, since moving the whole crystal costs nothing. The raw one is asymmetric by 0.00014 eV/Å² in root mean square and 0.002 at most, and its sums miss zero by up to 0.00014. Both faults were taken out. That repair, weighted by the masses and applied to a mode's eigenvector, measures the mode's noise, which is taken as no less than the root-mean-square asymmetry divided by the mode's mean mass, weighted by the squared displacements. For the lowest mode its size is 4.94e-06 eV/Å²/amu, which is worth 521.47 × √4.94e-06 = 1.2 cm⁻¹. A mode whose frequency is under its own noise can't be told from zero.

Each site's own block of Φ gives the springs that hold it when all other atoms stand still, and the frequencies at which it would rattle alone:

| Site | Atoms | Principal springs (eV/Å²) | Lone frequencies (cm⁻¹) |
| --- | --- | --- | --- |
| Si1 | 2 | 5.83 6.69 14.30 | 238 255 372 |
| Si3 | 2 | 8.88 10.55 13.10 | 293 320 356 |
| Si5 | 2 | 8.03 8.18 9.34 | 279 281 301 |
| Si7 | 2 | 4.09 7.42 14.48 | 199 268 374 |
| Si9 | 2 | 8.82 9.27 11.10 | 292 300 328 |
| Si11 | 2 | 6.05 9.30 10.48 | 242 300 319 |
| Si13 | 2 | 5.82 6.76 14.17 | 237 256 370 |
| Si15 | 2 | 8.89 10.72 13.23 | 293 322 358 |
| Si17 | 2 | 8.00 8.18 9.33 | 278 281 300 |
| Si19 | 2 | 3.82 7.81 14.32 | 192 275 372 |
| Si21 | 2 | 9.07 9.32 11.10 | 296 300 328 |
| Si23 | 2 | 6.32 10.10 11.16 | 247 313 329 |
| Ni1 | 2 | 7.59 9.82 13.62 | 187 213 251 |
| Ni3 | 2 | 7.46 8.06 18.46 | 186 193 292 |
| Ni4 | 2 | 5.67 10.01 18.97 | 162 215 296 |
| Ni5 | 2 | 7.33 10.91 14.47 | 184 225 259 |
| Ni7 | 2 | 8.24 10.40 11.70 | 195 220 233 |
| Ni11 | 2 | 3.95 10.18 10.38 | 135 217 219 |
| Ni13 | 2 | 7.58 9.67 13.78 | 187 212 253 |
| Ni15 | 2 | 7.43 7.91 18.46 | 186 191 292 |
| Ni16 | 2 | 5.61 10.31 19.05 | 161 219 297 |
| Ni17 | 2 | 7.53 10.89 14.56 | 187 225 260 |
| Ni19 | 2 | 8.60 10.43 11.75 | 200 220 233 |
| Ni23 | 2 | 3.98 9.98 10.59 | 136 215 221 |
| In1 | 1 | 3.22 7.09 14.63 | 87 130 186 |
| In2 | 2 | 1.67 2.95 3.88 | 63 84 96 |
| In4 | 2 | 2.18 3.13 4.19 | 72 86 100 |
| In5 | 2 | 3.19 4.12 7.16 | 87 99 130 |
| In6 | 2 | 2.44 2.95 4.38 | 76 84 102 |
| In9 | 2 | 2.06 2.90 4.17 | 70 83 99 |
| In10 | 1 | 3.30 7.04 14.88 | 88 129 188 |
| In13 | 2 | 3.92 4.30 6.63 | 96 101 125 |
| In14 | 2 | 2.25 4.00 5.67 | 73 97 116 |

### The modes

Dividing Φ by the square roots of the two masses gives the dynamical matrix, whose eigenvalues are the squared frequencies. Three are the crystal's rigid translations, which leaves 189 optical modes. The matrix was first split by the point group's representations, so that each mode has a label however close two frequencies lie. By symmetry the optical modes are 93Ag, allowed in Raman spectra alone; 96Au, allowed in infrared spectra alone.

For the highest mode the eigenvalue is 0.6678 eV/Å²/amu, and 521.47 × √0.6678 = 426.1 cm⁻¹. The number of atoms that take part is the inverse of the sum of the squares of their shares of the kinetic energy.

| Mode | cm⁻¹ | THz | Symmetry | Allowed in | Atoms taking part | Kinetic energy and motion |
| --- | --- | --- | --- | --- | --- | --- |
| 1 | 11.9 | 0.36 | Au | infrared | 6.4 | In 86% |
| 2 | 21.5 | 0.65 | Au | infrared | 10.9 | In 79% |
| 3 | 22.3 | 0.67 | Ag | Raman | 24.6 | In 68%, Ni 22% |
| 4 | 26.6 | 0.80 | Ag | Raman | 18.4 | In 74%, Ni 18% |
| 5 | 27.5 | 0.82 | Ag | Raman | 10.8 | In 81% |
| 6 | 31.3 | 0.94 | Au | infrared | 9.3 | In 92% |
| 7 | 35.4 | 1.06 | Ag | Raman | 12.6 | In 77%, Ni 16% |
| 8 | 37.4 | 1.12 | Au | infrared | 16.1 | In 42%, Ni 40%, Si 17% |
| 9 | 38.7 | 1.16 | Au | infrared | 18.5 | In 55%, Ni 31% |
| 10 | 40.8 | 1.22 | Au | infrared | 11.0 | In 98% |
| 11 | 43.8 | 1.31 | Ag | Raman | 12.0 | In 86% |
| 12 | 48.3 | 1.45 | Au | infrared | 19.6 | In 76%, Ni 16% |
| 13 | 48.9 | 1.47 | Ag | Raman | 12.3 | In 75%, Ni 18% |
| 14 | 50.9 | 1.53 | Ag | Raman | 10.1 | In 84% |
| 15 | 53.7 | 1.61 | Au | infrared | 13.3 | In 75%, Ni 18% |
| 16 | 54.1 | 1.62 | Ag | Raman | 22.8 | In 62%, Ni 27% |
| 17 | 55.9 | 1.68 | Ag | Raman | 20.7 | In 61%, Ni 28% |
| 18 | 57.6 | 1.73 | Au | infrared | 13.4 | In 90% |
| 19 | 60.9 | 1.83 | Au | infrared | 24.1 | In 56%, Ni 32% |
| 20 | 63.4 | 1.90 | Ag | Raman | 15.2 | In 86% |
| 21 | 65.9 | 1.98 | Au | infrared | 14.4 | In 77%, Ni 17% |
| 22 | 66.1 | 1.98 | Ag | Raman | 11.2 | In 80% |
| 23 | 69.3 | 2.08 | Au | infrared | 19.7 | In 78%, Ni 17% |
| 24 | 73.8 | 2.21 | Au | infrared | 15.2 | In 70%, Ni 21% |
| 25 | 74.3 | 2.23 | Ag | Raman | 28.8 | Ni 54%, Si 28%, In 18% |
| 26 | 78.4 | 2.35 | Ag | Raman | 21.3 | In 64%, Ni 26% |
| 27 | 80.2 | 2.41 | Au | infrared | 14.8 | In 94% |
| 28 | 81.7 | 2.45 | Ag | Raman | 13.0 | In 73%, Ni 21% |
| 29 | 82.0 | 2.46 | Au | infrared | 2.2 | In 97% |
| 30 | 84.4 | 2.53 | Ag | Raman | 30.5 | Ni 45%, In 41% |
| 31 | 85.2 | 2.56 | Au | infrared | 20.2 | In 52%, Ni 39% |
| 32 | 87.8 | 2.63 | Ag | Raman | 29.1 | In 60%, Ni 30% |
| 33 | 89.0 | 2.67 | Au | infrared | 22.4 | In 66%, Ni 29% |
| 34 | 91.8 | 2.75 | Ag | Raman | 20.3 | Ni 70%, Si 23% |
| 35 | 93.0 | 2.79 | Ag | Raman | 28.3 | In 50%, Ni 40% |
| 36 | 93.2 | 2.79 | Au | infrared | 16.5 | In 45%, Ni 40% |
| 37 | 94.1 | 2.82 | Au | infrared | 14.1 | In 78%, Ni 17% |
| 38 | 95.6 | 2.87 | Au | infrared | 19.4 | Ni 43%, In 40%, Si 16% |
| 39 | 96.7 | 2.90 | Ag | Raman | 12.1 | In 78%, Ni 18% |
| 40 | 98.1 | 2.94 | Ag | Raman | 20.3 | Ni 53%, In 33% |
| 41 | 100.3 | 3.01 | Ag | Raman | 19.0 | In 67%, Ni 26% |
| 42 | 100.4 | 3.01 | Au | infrared | 14.8 | Ni 69%, Si 16% |
| 43 | 102.0 | 3.06 | Ag | Raman | 16.5 | In 60%, Ni 35% |
| 44 | 102.5 | 3.07 | Au | infrared | 28.5 | In 55%, Ni 38% |
| 45 | 104.7 | 3.14 | Au | infrared | 17.7 | In 65%, Ni 30% |
| 46 | 108.9 | 3.26 | Ag | Raman | 14.5 | In 62%, Ni 32% |
| 47 | 109.6 | 3.28 | Au | infrared | 19.4 | In 62%, Ni 32% |
| 48 | 110.6 | 3.32 | Au | infrared | 10.1 | In 86% |
| 49 | 112.5 | 3.37 | Ag | Raman | 13.0 | In 84% |
| 50 | 117.7 | 3.53 | Ag | Raman | 13.7 | Ni 86% |
| 51 | 118.1 | 3.54 | Au | infrared | 19.2 | Ni 66%, In 27% |
| 52 | 118.8 | 3.56 | Ag | Raman | 38.9 | Ni 57%, In 23%, Si 19% |
| 53 | 119.1 | 3.57 | Au | infrared | 23.9 | In 50%, Ni 43% |
| 54 | 121.8 | 3.65 | Au | infrared | 25.0 | In 58%, Ni 27% |
| 55 | 122.2 | 3.66 | Ag | Raman | 20.5 | In 74%, Ni 18% |
| 56 | 124.3 | 3.73 | Ag | Raman | 12.9 | In 55%, Ni 41% |
| 57 | 124.5 | 3.73 | Au | infrared | 14.1 | In 58%, Ni 40% |
| 58 | 126.3 | 3.79 | Au | infrared | 19.1 | In 68%, Ni 27% |
| 59 | 127.6 | 3.83 | Ag | Raman | 28.8 | Ni 62%, In 33% |
| 60 | 128.9 | 3.86 | Au | infrared | 14.9 | In 83% |
| 61 | 129.8 | 3.89 | Ag | Raman | 14.3 | Ni 74%, Si 24% |
| 62 | 131.0 | 3.93 | Ag | Raman | 20.1 | In 69%, Ni 28% |
| 63 | 133.7 | 4.01 | Ag | Raman | 16.9 | In 69%, Ni 27% |
| 64 | 135.3 | 4.06 | Au | infrared | 26.0 | Ni 59%, In 36% |
| 65 | 136.0 | 4.08 | Ag | Raman | 22.7 | Ni 56%, In 39% |
| 66 | 136.9 | 4.10 | Au | infrared | 23.2 | Ni 62%, In 34% |
| 67 | 138.7 | 4.16 | Au | infrared | 4.5 | In 64%, Ni 27% |
| 68 | 139.7 | 4.19 | Ag | Raman | 17.0 | In 59%, Ni 36% |
| 69 | 140.3 | 4.21 | Au | infrared | 21.3 | In 50%, Ni 46% |
| 70 | 141.7 | 4.25 | Ag | Raman | 18.5 | In 48%, Ni 47% |
| 71 | 149.3 | 4.48 | Au | infrared | 18.6 | Ni 66%, In 24% |
| 72 | 150.4 | 4.51 | Ag | Raman | 18.1 | In 50%, Ni 43% |
| 73 | 153.7 | 4.61 | Au | infrared | 10.2 | Ni 55%, In 37% |
| 74 | 155.0 | 4.65 | Au | infrared | 24.4 | Ni 50%, In 42% |
| 75 | 155.6 | 4.66 | Ag | Raman | 13.2 | Ni 85% |
| 76 | 158.1 | 4.74 | Ag | Raman | 12.3 | Ni 90% |
| 77 | 159.3 | 4.77 | Ag | Raman | 9.7 | Ni 85% |
| 78 | 162.7 | 4.88 | Au | infrared | 20.2 | Ni 81%, Si 15% |
| 79 | 163.3 | 4.90 | Ag | Raman | 25.2 | Ni 87% |
| 80 | 163.4 | 4.90 | Au | infrared | 23.9 | Ni 84% |
| 81 | 163.9 | 4.91 | Ag | Raman | 17.5 | Ni 80%, Si 17% |
| 82 | 166.3 | 4.99 | Au | infrared | 12.7 | Ni 89% |
| 83 | 168.5 | 5.05 | Au | infrared | 15.1 | Ni 68%, In 23% |
| 84 | 172.3 | 5.16 | Ag | Raman | 20.0 | Ni 90% |
| 85 | 175.3 | 5.25 | Au | infrared | 24.7 | Ni 64%, Si 27% |
| 86 | 176.0 | 5.28 | Ag | Raman | 22.8 | Ni 61%, Si 38% |
| 87 | 176.0 | 5.28 | Au | infrared | 26.8 | Ni 63%, Si 34% |
| 88 | 179.2 | 5.37 | Au | infrared | 9.4 | Ni 85% |
| 89 | 180.8 | 5.42 | Ag | Raman | 25.4 | Ni 64%, Si 26% |
| 90 | 182.0 | 5.46 | Au | infrared | 12.1 | Ni 39%, In 31%, Si 30% |
| 91 | 191.4 | 5.74 | Ag | Raman | 14.2 | Ni 89% |
| 92 | 192.7 | 5.78 | Ag | Raman | 34.7 | Si 53%, Ni 45% |
| 93 | 199.0 | 5.97 | Au | infrared | 19.2 | Ni 87% |
| 94 | 199.1 | 5.97 | Au | infrared | 33.9 | Ni 60%, Si 32% |
| 95 | 200.3 | 6.01 | Ag | Raman | 13.2 | Ni 76%, Si 24% |
| 96 | 200.5 | 6.01 | Au | infrared | 13.1 | Ni 76%, Si 23% |
| 97 | 205.1 | 6.15 | Au | infrared | 10.7 | Ni 39%, In 36%, Si 25% |
| 98 | 208.1 | 6.24 | Ag | Raman | 26.6 | Ni 50%, Si 47% |
| 99 | 210.6 | 6.31 | Ag | Raman | 13.2 | Ni 68%, Si 32% |
| 100 | 211.9 | 6.35 | Au | infrared | 15.4 | Ni 56%, Si 39% |
| 101 | 213.5 | 6.40 | Au | infrared | 22.8 | Ni 52%, Si 45% |
| 102 | 215.3 | 6.45 | Ag | Raman | 22.4 | Ni 76%, Si 24% |
| 103 | 215.5 | 6.46 | Au | infrared | 26.7 | Ni 73%, Si 25% |
| 104 | 219.7 | 6.59 | Ag | Raman | 20.1 | Ni 50%, Si 49% |
| 105 | 221.4 | 6.64 | Au | infrared | 22.5 | Ni 54%, Si 45% |
| 106 | 221.7 | 6.65 | Ag | Raman | 12.0 | Ni 81%, Si 17% |
| 107 | 222.4 | 6.67 | Au | infrared | 16.9 | Ni 77%, Si 20% |
| 108 | 225.8 | 6.77 | Au | infrared | 9.5 | Si 63%, Ni 36%; stretches Ni–Si |
| 109 | 226.2 | 6.78 | Ag | Raman | 10.6 | Si 59%, Ni 41%; stretches Ni–Si |
| 110 | 227.1 | 6.81 | Ag | Raman | 22.7 | Si 80%, Ni 18% |
| 111 | 232.1 | 6.96 | Au | infrared | 21.6 | Si 78%, Ni 20% |
| 112 | 237.4 | 7.12 | Ag | Raman | 18.8 | Si 68%, Ni 31% |
| 113 | 239.4 | 7.18 | Au | infrared | 15.6 | Si 85% |
| 114 | 239.8 | 7.19 | Ag | Raman | 28.4 | Si 60%, Ni 37% |
| 115 | 241.8 | 7.25 | Au | infrared | 28.6 | Si 56%, Ni 38% |
| 116 | 245.2 | 7.35 | Ag | Raman | 23.2 | Ni 54%, Si 45% |
| 117 | 245.9 | 7.37 | Ag | Raman | 16.8 | Ni 65%, Si 34% |
| 118 | 246.0 | 7.37 | Au | infrared | 27.2 | Ni 61%, Si 38% |
| 119 | 249.7 | 7.49 | Au | infrared | 35.8 | Si 65%, Ni 32%; stretches Ni–Si |
| 120 | 250.2 | 7.50 | Au | infrared | 33.6 | Ni 54%, Si 41% |
| 121 | 251.5 | 7.54 | Ag | Raman | 25.3 | Si 76%, Ni 23%; stretches Ni–Si |
| 122 | 255.5 | 7.66 | Ag | Raman | 19.5 | Ni 87% |
| 123 | 255.7 | 7.67 | Au | infrared | 20.0 | Si 84%, Ni 15%; stretches Ni–Si |
| 124 | 258.1 | 7.74 | Ag | Raman | 9.5 | Si 63%, Ni 37%; stretches Ni–Si |
| 125 | 258.5 | 7.75 | Ag | Raman | 9.9 | Si 73%, Ni 27%; stretches Ni–Si |
| 126 | 258.5 | 7.75 | Au | infrared | 14.3 | Ni 84% |
| 127 | 262.2 | 7.86 | Au | infrared | 23.7 | Ni 51%, Si 44% |
| 128 | 267.0 | 8.00 | Au | infrared | 10.0 | Si 75%, Ni 21%; stretches Ni–Si |
| 129 | 268.3 | 8.04 | Ag | Raman | 18.9 | Si 71%, Ni 29%; stretches Ni–Si |
| 130 | 268.5 | 8.05 | Au | infrared | 9.2 | Si 73%, Ni 27%; stretches Ni–Si |
| 131 | 270.3 | 8.10 | Ag | Raman | 8.7 | Si 86%; stretches Ni–Si |
| 132 | 271.9 | 8.15 | Ag | Raman | 14.3 | Si 60%, Ni 40%; stretches Ni–Si |
| 133 | 273.1 | 8.19 | Au | infrared | 13.9 | Si 61%, Ni 39%; stretches Ni–Si |
| 134 | 275.7 | 8.26 | Ag | Raman | 10.7 | Si 74%, Ni 25%; stretches Ni–Si |
| 135 | 275.7 | 8.27 | Au | infrared | 10.7 | Si 74%, Ni 26%; stretches Ni–Si |
| 136 | 281.0 | 8.42 | Ag | Raman | 8.3 | Si 78%, Ni 22%; stretches Ni–Si |
| 137 | 281.0 | 8.42 | Au | infrared | 20.6 | Si 78%, Ni 22%; stretches Ni–Si |
| 138 | 282.4 | 8.47 | Ag | Raman | 15.0 | Si 82%, Ni 17%; stretches Ni–Si |
| 139 | 285.0 | 8.54 | Ag | Raman | 17.0 | Si 83%, Ni 17%; stretches Ni–Si |
| 140 | 286.4 | 8.59 | Au | infrared | 14.2 | Si 81%, Ni 19%; stretches Ni–Si |
| 141 | 287.5 | 8.62 | Au | infrared | 16.4 | Si 91%; stretches Ni–Si |
| 142 | 290.2 | 8.70 | Au | infrared | 20.1 | Si 68%, Ni 32%; stretches Ni–Si |
| 143 | 299.5 | 8.98 | Ag | Raman | 26.7 | Si 69%, Ni 31%; stretches Ni–Si |
| 144 | 300.6 | 9.01 | Au | infrared | 16.4 | Si 74%, Ni 26%; stretches Ni–Si |
| 145 | 301.2 | 9.03 | Ag | Raman | 22.5 | Si 64%, Ni 36%; stretches Ni–Si |
| 146 | 307.0 | 9.20 | Ag | Raman | 20.4 | Si 77%, Ni 23%; stretches Ni–Si |
| 147 | 314.8 | 9.44 | Au | infrared | 11.9 | Si 67%, Ni 32%; stretches Ni–Si |
| 148 | 320.7 | 9.62 | Ag | Raman | 31.2 | Si 65%, Ni 35% |
| 149 | 325.6 | 9.76 | Au | infrared | 20.8 | Si 74%, Ni 25%; stretches Ni–Si |
| 150 | 325.9 | 9.77 | Ag | Raman | 11.3 | Si 84%, Ni 16%; stretches Ni–Si |
| 151 | 326.2 | 9.78 | Au | infrared | 21.9 | Si 76%, Ni 23%; stretches Ni–Si |
| 152 | 328.3 | 9.84 | Ag | Raman | 11.1 | Si 85%, Ni 15%; stretches Ni–Si |
| 153 | 328.6 | 9.85 | Au | infrared | 11.0 | Si 83%, Ni 17%; stretches Ni–Si |
| 154 | 334.4 | 10.02 | Ag | Raman | 14.5 | Si 85%; stretches Ni–Si |
| 155 | 336.7 | 10.09 | Au | infrared | 19.3 | Si 79%, Ni 20%; stretches Ni–Si |
| 156 | 338.9 | 10.16 | Ag | Raman | 13.1 | Si 81%, Ni 19%; stretches Ni–Si |
| 157 | 344.0 | 10.31 | Au | infrared | 11.7 | Si 76%, Ni 24%; stretches Ni–Si |
| 158 | 347.3 | 10.41 | Ag | Raman | 13.4 | Si 73%, Ni 27%; stretches Ni–Si |
| 159 | 347.9 | 10.43 | Au | infrared | 12.7 | Si 82%, Ni 18%; stretches Ni–Si |
| 160 | 348.0 | 10.43 | Ag | Raman | 13.3 | Si 82%, Ni 18%; stretches Ni–Si |
| 161 | 352.2 | 10.56 | Au | infrared | 12.2 | Si 74%, Ni 25%; stretches Ni–Si |
| 162 | 354.1 | 10.61 | Au | infrared | 12.1 | Si 60%, Ni 39%; stretches Ni–Si |
| 163 | 354.8 | 10.64 | Ag | Raman | 12.8 | Si 66%, Ni 34%; stretches Ni–Si |
| 164 | 357.4 | 10.71 | Ag | Raman | 17.1 | Si 66%, Ni 34%; stretches Ni–Si |
| 165 | 359.9 | 10.79 | Ag | Raman | 12.3 | Si 75%, Ni 25%; stretches Ni–Si |
| 166 | 360.7 | 10.81 | Au | infrared | 13.4 | Si 78%, Ni 22%; stretches Ni–Si |
| 167 | 361.1 | 10.83 | Au | infrared | 15.5 | Si 70%, Ni 28%; stretches Ni–Si |
| 168 | 362.5 | 10.87 | Au | infrared | 4.9 | Si 94% |
| 169 | 365.9 | 10.97 | Ag | Raman | 12.7 | Si 84%, Ni 15%; stretches Ni–Si |
| 170 | 366.3 | 10.98 | Au | infrared | 9.5 | Si 84%, Ni 16%; stretches Ni–Si |
| 171 | 368.2 | 11.04 | Ag | Raman | 15.9 | Si 90%; stretches Ni–Si |
| 172 | 376.0 | 11.27 | Au | infrared | 7.2 | Si 76%, Ni 23%; stretches Ni–Si |
| 173 | 376.1 | 11.27 | Ag | Raman | 6.9 | Si 77%, Ni 23%; stretches Ni–Si |
| 174 | 377.7 | 11.32 | Au | infrared | 16.8 | Si 91%; stretches Ni–Si |
| 175 | 377.8 | 11.33 | Ag | Raman | 16.4 | Si 91%; stretches Ni–Si |
| 176 | 380.2 | 11.40 | Au | infrared | 16.5 | Si 85%; stretches Ni–Si |
| 177 | 380.3 | 11.40 | Ag | Raman | 16.3 | Si 85%; stretches Ni–Si |
| 178 | 385.4 | 11.55 | Au | infrared | 14.9 | Si 74%, Ni 26%; stretches Ni–Si |
| 179 | 385.4 | 11.55 | Ag | Raman | 15.0 | Si 73%, Ni 27%; stretches Ni–Si |
| 180 | 387.1 | 11.60 | Ag | Raman | 12.2 | Ni 81%, Si 19%; stretches Ni–Si |
| 181 | 387.3 | 11.61 | Au | infrared | 11.8 | Ni 82%, Si 18%; stretches Ni–Si |
| 182 | 395.6 | 11.86 | Au | infrared | 6.3 | Si 78%, Ni 22%; stretches Ni–Si |
| 183 | 397.2 | 11.91 | Ag | Raman | 7.1 | Si 79%, Ni 21%; stretches Ni–Si |
| 184 | 400.6 | 12.01 | Ag | Raman | 9.8 | Si 77%, Ni 23%; stretches Ni–Si |
| 185 | 401.7 | 12.04 | Au | infrared | 14.2 | Si 79%, Ni 20%; stretches Ni–Si |
| 186 | 411.5 | 12.34 | Ag | Raman | 14.0 | Si 91%; stretches Ni–Si |
| 187 | 414.9 | 12.44 | Au | infrared | 15.9 | Si 88%; stretches Ni–Si |
| 188 | 425.9 | 12.77 | Ag | Raman | 16.9 | Ni 51%, Si 49%; stretches Ni–Si |
| 189 | 426.1 | 12.78 | Au | infrared | 17.4 | Si 50%, Ni 50%; stretches Ni–Si |

The eigenvectors of the lowest and highest modes follow, weighted by mass and of unit length, with one partner of any degenerate set:

| Atom | 12 cm⁻¹ (Au) | 22 cm⁻¹ (Au) | 22 cm⁻¹ (Ag) | 426 cm⁻¹ (Ag) | 426 cm⁻¹ (Au) |
| --- | --- | --- | --- | --- | --- |
| Si1 | 0.039 0.026 -0.008 | -0.039 0.040 0.001 | -0.017 -0.058 0.000 | -0.002 -0.245 -0.001 | 0.002 0.257 0.000 |
| Si2 | 0.039 0.026 -0.008 | -0.039 0.040 0.001 | 0.017 0.058 0.000 | 0.002 0.245 0.001 | 0.002 0.257 0.000 |
| Si3 | 0.036 0.029 -0.006 | -0.040 0.050 0.000 | 0.012 0.016 -0.002 | -0.028 -0.001 0.029 | -0.048 -0.001 0.028 |
| Si4 | 0.036 0.029 -0.006 | -0.040 0.050 0.000 | -0.012 -0.016 0.002 | 0.028 0.001 -0.029 | -0.048 -0.001 0.028 |
| Si5 | 0.037 0.027 -0.006 | -0.041 0.051 0.000 | -0.008 -0.011 0.001 | 0.000 -0.018 0.001 | 0.000 0.036 -0.001 |
| Si6 | 0.037 0.027 -0.006 | -0.041 0.051 0.000 | 0.008 0.011 -0.001 | 0.000 0.018 -0.001 | 0.000 0.036 -0.001 |
| Si7 | 0.032 0.025 -0.006 | -0.034 0.036 0.001 | 0.020 0.070 0.000 | -0.004 -0.259 -0.003 | -0.003 -0.243 -0.003 |
| Si8 | 0.032 0.025 -0.006 | -0.034 0.036 0.001 | -0.020 -0.070 0.000 | 0.004 0.259 0.003 | -0.003 -0.243 -0.003 |
| Si9 | 0.032 0.027 -0.007 | -0.028 0.026 0.002 | -0.025 -0.086 0.001 | 0.007 0.001 -0.018 | -0.007 -0.001 0.020 |
| Si10 | 0.032 0.027 -0.007 | -0.028 0.026 0.002 | 0.025 0.086 -0.001 | -0.007 -0.001 0.018 | -0.007 -0.001 0.020 |
| Si11 | 0.032 0.023 -0.002 | -0.025 0.026 -0.005 | 0.027 0.086 0.001 | 0.000 -0.021 0.000 | -0.001 -0.020 0.000 |
| Si12 | 0.032 0.023 -0.002 | -0.025 0.026 -0.005 | -0.027 -0.086 -0.001 | 0.000 0.021 0.000 | -0.001 -0.020 0.000 |
| Si13 | 0.033 0.026 -0.005 | -0.036 0.041 0.000 | -0.017 -0.057 -0.001 | 0.001 0.231 -0.004 | -0.001 -0.243 0.005 |
| Si14 | 0.033 0.026 -0.005 | -0.036 0.041 0.000 | 0.017 0.057 0.001 | -0.001 -0.231 0.004 | -0.001 -0.243 0.005 |
| Si15 | 0.036 0.025 -0.005 | -0.039 0.052 0.000 | 0.012 0.016 -0.001 | 0.031 0.000 -0.030 | 0.053 0.000 -0.028 |
| Si16 | 0.036 0.025 -0.005 | -0.039 0.052 0.000 | -0.012 -0.016 0.001 | -0.031 0.000 0.030 | 0.053 0.000 -0.028 |
| Si17 | 0.036 0.027 -0.005 | -0.041 0.051 0.000 | -0.008 -0.010 0.000 | 0.000 0.018 0.000 | 0.000 -0.036 0.001 |
| Si18 | 0.036 0.027 -0.005 | -0.041 0.051 0.000 | 0.008 0.010 0.000 | 0.000 -0.018 0.000 | 0.000 -0.036 0.001 |
| Si19 | 0.038 0.025 -0.005 | -0.038 0.036 0.003 | 0.017 0.070 -0.002 | 0.000 0.247 -0.007 | 0.000 0.234 -0.007 |
| Si20 | 0.038 0.025 -0.005 | -0.038 0.036 0.003 | -0.017 -0.070 0.002 | 0.000 -0.247 0.007 | 0.000 0.234 -0.007 |
| Si21 | 0.032 0.023 -0.005 | -0.028 0.031 0.001 | -0.025 -0.084 -0.001 | -0.007 0.000 0.019 | 0.006 -0.001 -0.021 |
| Si22 | 0.032 0.023 -0.005 | -0.028 0.031 0.001 | 0.025 0.084 0.001 | 0.007 0.000 -0.019 | 0.006 -0.001 -0.021 |
| Si23 | 0.034 0.026 -0.001 | -0.028 0.024 0.000 | 0.024 0.086 -0.013 | 0.000 0.023 -0.001 | 0.000 0.023 -0.001 |
| Si24 | 0.034 0.026 -0.001 | -0.028 0.024 0.000 | -0.024 -0.086 0.013 | 0.000 -0.023 0.001 | 0.000 0.023 -0.001 |
| Ni1 | 0.052 0.039 -0.009 | -0.059 0.073 0.000 | -0.015 -0.022 0.003 | -0.014 0.000 0.038 | 0.023 0.000 -0.042 |
| Ni2 | 0.052 0.039 -0.009 | -0.059 0.073 0.000 | 0.015 0.022 -0.003 | 0.014 0.000 -0.038 | 0.023 0.000 -0.042 |
| Ni3 | 0.051 0.034 -0.008 | -0.053 0.056 0.002 | -0.027 -0.102 0.001 | -0.250 0.000 -0.050 | 0.249 0.000 0.048 |
| Ni4 | 0.051 0.041 -0.009 | -0.052 0.055 0.000 | -0.026 -0.089 0.003 | 0.230 0.001 -0.062 | -0.227 -0.002 0.061 |
| Ni5 | 0.052 0.040 -0.013 | -0.058 0.074 0.003 | 0.015 0.018 0.000 | 0.000 -0.009 0.000 | 0.000 -0.016 0.000 |
| Ni6 | 0.052 0.040 -0.013 | -0.058 0.074 0.003 | -0.015 -0.018 0.000 | 0.000 0.009 0.000 | 0.000 -0.016 0.000 |
| Ni7 | 0.048 0.038 -0.009 | -0.041 0.040 0.001 | 0.036 0.125 -0.002 | 0.006 0.001 -0.049 | 0.006 0.001 -0.047 |
| Ni8 | 0.048 0.038 -0.009 | -0.041 0.040 0.001 | -0.036 -0.125 0.002 | -0.006 -0.001 0.049 | 0.006 0.001 -0.047 |
| Ni9 | 0.051 0.034 -0.008 | -0.053 0.056 0.002 | 0.027 0.102 -0.001 | 0.250 0.000 0.050 | 0.249 0.000 0.048 |
| Ni10 | 0.051 0.041 -0.009 | -0.052 0.055 0.000 | 0.026 0.089 -0.003 | -0.230 -0.001 0.062 | -0.227 -0.002 0.061 |
| Ni11 | 0.047 0.037 0.001 | -0.041 0.040 -0.003 | -0.036 -0.126 -0.007 | 0.000 -0.007 0.000 | 0.000 0.006 0.000 |
| Ni12 | 0.047 0.037 0.001 | -0.041 0.040 -0.003 | 0.036 0.126 0.007 | 0.000 0.007 0.000 | 0.000 0.006 0.000 |
| Ni13 | 0.052 0.040 -0.008 | -0.058 0.074 -0.001 | -0.015 -0.020 0.002 | 0.016 0.001 -0.037 | -0.026 -0.001 0.041 |
| Ni14 | 0.052 0.040 -0.008 | -0.058 0.074 -0.001 | 0.015 0.020 -0.002 | -0.016 -0.001 0.037 | -0.026 -0.001 0.041 |
| Ni15 | 0.051 0.039 -0.008 | -0.052 0.053 -0.001 | -0.026 -0.100 0.000 | 0.249 0.004 0.050 | -0.249 -0.004 -0.048 |
| Ni16 | 0.050 0.034 -0.007 | -0.052 0.060 0.000 | -0.026 -0.089 0.001 | -0.231 -0.002 0.063 | 0.228 0.002 -0.063 |
| Ni17 | 0.053 0.039 -0.005 | -0.059 0.074 -0.002 | 0.013 0.017 0.001 | 0.000 0.010 0.000 | 0.000 0.017 -0.001 |
| Ni18 | 0.053 0.039 -0.005 | -0.059 0.074 -0.002 | -0.013 -0.017 -0.001 | 0.000 -0.010 0.000 | 0.000 0.017 -0.001 |
| Ni19 | 0.050 0.031 -0.006 | -0.044 0.041 0.001 | 0.036 0.117 0.002 | -0.006 0.001 0.056 | -0.005 0.001 0.054 |
| Ni20 | 0.050 0.031 -0.006 | -0.044 0.041 0.001 | -0.036 -0.117 -0.002 | 0.006 -0.001 -0.056 | -0.005 0.001 0.054 |
| Ni21 | 0.051 0.039 -0.008 | -0.052 0.053 -0.001 | 0.026 0.100 0.000 | -0.249 -0.004 -0.050 | -0.249 -0.004 -0.048 |
| Ni22 | 0.050 0.034 -0.007 | -0.052 0.060 0.000 | 0.026 0.089 -0.001 | 0.231 0.002 -0.063 | 0.228 0.002 -0.063 |
| Ni23 | 0.050 0.035 -0.030 | -0.038 0.041 0.009 | -0.039 -0.126 0.000 | 0.000 0.007 0.000 | 0.000 -0.006 0.001 |
| Ni24 | 0.050 0.035 -0.030 | -0.038 0.041 0.009 | 0.039 0.126 0.000 | 0.000 -0.007 0.000 | 0.000 -0.006 0.001 |
| In1 | 0.076 0.050 -0.012 | -0.089 0.110 0.001 | 0.000 0.000 0.000 | 0.000 0.000 0.000 | 0.001 0.000 0.001 |
| In2 | -0.420 -0.271 -0.104 | 0.268 -0.271 0.108 | -0.162 -0.030 0.106 | 0.000 0.000 0.000 | 0.000 0.000 0.000 |
| In3 | -0.420 -0.271 -0.104 | 0.268 -0.271 0.108 | 0.162 0.030 -0.106 | 0.000 0.000 0.000 | 0.000 0.000 0.000 |
| In4 | -0.131 -0.181 0.053 | 0.134 -0.231 -0.024 | -0.082 -0.139 -0.004 | 0.000 0.000 0.000 | 0.000 0.000 0.000 |
| In5 | 0.000 0.055 -0.021 | 0.014 0.051 0.012 | -0.052 -0.230 0.000 | 0.000 0.000 0.000 | -0.001 0.000 0.000 |
| In6 | -0.095 -0.003 0.060 | 0.043 0.000 -0.019 | 0.016 0.267 0.031 | 0.000 0.000 0.000 | 0.000 0.000 0.000 |
| In7 | 0.000 0.055 -0.021 | 0.014 0.051 0.012 | 0.052 0.230 0.000 | 0.000 0.000 0.000 | -0.001 0.000 0.000 |
| In8 | -0.095 -0.003 0.060 | 0.043 0.000 -0.019 | -0.016 -0.267 -0.031 | 0.000 0.000 0.000 | 0.000 0.000 0.000 |
| In9 | -0.137 -0.211 0.138 | 0.144 -0.312 -0.062 | 0.025 0.110 -0.138 | 0.000 0.000 0.000 | 0.000 0.000 0.000 |
| In10 | 0.074 0.061 -0.012 | -0.088 0.103 0.000 | 0.000 0.000 0.000 | 0.000 0.000 0.000 | 0.000 0.000 -0.002 |
| In11 | -0.131 -0.181 0.053 | 0.134 -0.231 -0.024 | 0.082 0.139 0.004 | 0.000 0.000 0.000 | 0.000 0.000 0.000 |
| In12 | -0.137 -0.211 0.138 | 0.144 -0.312 -0.062 | -0.025 -0.110 0.138 | 0.000 0.000 0.000 | 0.000 0.000 0.000 |
| In13 | 0.021 0.051 -0.019 | 0.049 -0.001 0.045 | -0.101 -0.199 -0.033 | 0.000 0.000 0.000 | 0.000 0.000 0.000 |
| In14 | 0.049 0.032 0.016 | 0.078 -0.057 -0.068 | 0.086 0.228 -0.082 | 0.000 0.000 0.000 | 0.000 0.000 0.000 |
| In15 | 0.021 0.051 -0.019 | 0.049 -0.001 0.045 | 0.101 0.199 0.033 | 0.000 0.000 0.000 | 0.000 0.000 0.000 |
| In16 | 0.049 0.032 0.016 | 0.078 -0.057 -0.068 | -0.086 -0.228 0.082 | 0.000 0.000 0.000 | 0.000 0.000 0.000 |

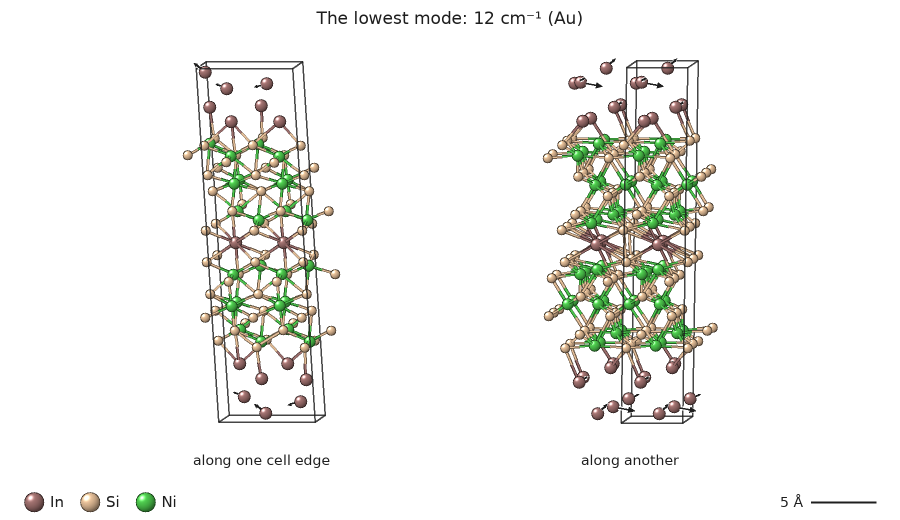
The lowest mode of polymorph S4 of In2Ni3Si3, at 12 cm⁻¹ (Au). Its kinetic energy and motion: In 86%. The arrows give the atoms' displacements, much enlarged and seen along two edges of the cell. Those under 15% of the largest are left out.

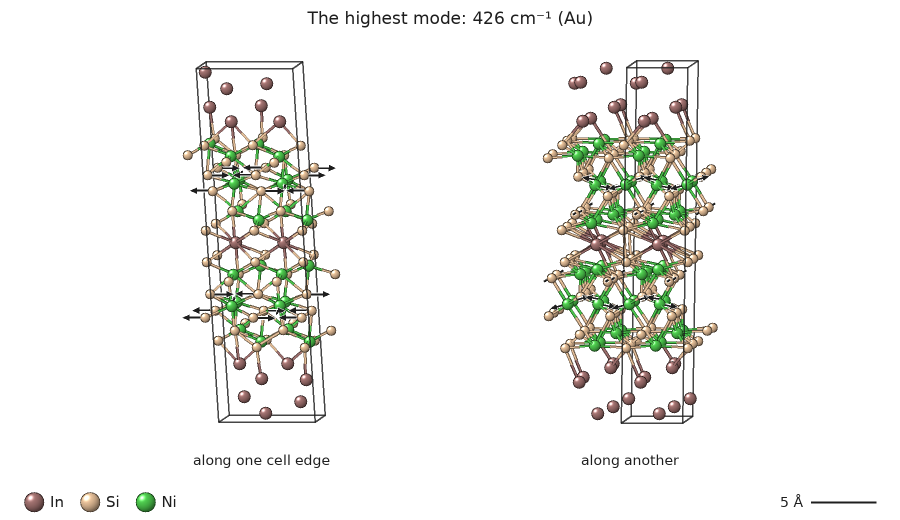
The highest mode of polymorph S4 of In2Ni3Si3, at 426 cm⁻¹ (Au). Its kinetic energy and motion: Si 50%, Ni 50%; stretches Ni–Si. The arrows give the atoms' displacements, much enlarged and seen along two edges of the cell. Those under 15% of the largest are left out.

### Convergence and error bars

To test the settings, a mode was frozen in, by 0.03 Å for the atom that moves most, in both senses. The table has its normal coordinate Q in Å √amu, and the returned forces projected on it, in eV/(Å √amu). The frequency is 521.47 times the root of (F₋ − F₊)/2Q.

| Mode | k-mesh | Cutoff (eV) | Q | F₊ | F₋ | cm⁻¹ |
| --- | --- | --- | --- | --- | --- | --- |
| 12 cm⁻¹ (Au) | 8×5×2 | 500 | 0.62942 | -0.000331 | 0.000331 | 11.96 |
| 12 cm⁻¹ (Au) | 11×7×2 | 500 | 0.62942 | -0.000340 | 0.000340 | 12.11 |
| 12 cm⁻¹ (Au) | 8×5×2 | 650 | 0.62942 | -0.000332 | 0.000332 | 11.98 |
| 426 cm⁻¹ (Au) | 8×5×2 | 500 | 0.61863 | -0.414411 | 0.414411 | 426.81 |
| 426 cm⁻¹ (Au) | 11×7×2 | 500 | 0.61863 | -0.414439 | 0.414439 | 426.82 |
| 426 cm⁻¹ (Au) | 8×5×2 | 650 | 0.61863 | -0.414248 | 0.414248 | 426.72 |

So the mode at 12 cm⁻¹ (Au) moves by 0.16 for the finer mesh, 0.02 for the higher cutoff, 0.05 for freezing the mode in place of single atoms and 0.06 for the noise in the force constants, which add in quadrature to ±0.2 cm⁻¹.

So the mode at 426 cm⁻¹ (Au) moves by 0.01 for the finer mesh, 0.08 for the higher cutoff, 0.66 for freezing the mode in place of single atoms and 0.01 for the noise in the force constants, which add in quadrature to ±0.7 cm⁻¹.

The error bars are numerical, and rounded up. They leave out the functional's own error, which is usually the larger, and all effects of temperature.

### Against the learned potential

The search for structures calculated the same modes in its learned interatomic potential, which is neither PET-MAD nor PET-OMat, and returned the frequencies in the last column.

| Place | DFT (cm⁻¹) | Potential (cm⁻¹) |
| --- | --- | --- |
| 1 | 12 | 18 |
| 2 | 22 | 18 |
| 3 | 22 | 23 |
| 4 | 27 | 25 |
| 5 | 27 | 28 |
| 6 | 31 | 33 |
| 7 | 35 | 34 |
| 8 | 37 | 34 |
| 9 | 39 | 36 |
| 10 | 41 | 40 |
| 11 | 44 | 41 |
| 12 | 48 | 43 |
| 13 | 49 | 48 |
| 14 | 51 | 49 |
| 15 | 54 | 51 |
| 16 | 54 | 52 |
| 17 | 56 | 54 |
| 18 | 58 | 54 |
| 19 | 61 | 58 |
| 20 | 63 | 60 |
| 21 | 66 | 63 |
| 22 | 66 | 66 |
| 23 | 69 | 68 |
| 24 | 74 | 69 |
| 25 | 74 | 70 |
| 26 | 78 | 77 |
| 27 | 80 | 78 |
| 28 | 82 | 82 |
| 29 | 82 | 82 |
| 30 | 84 | 84 |
| 31 | 85 | 84 |
| 32 | 88 | 85 |
| 33 | 89 | 86 |
| 34 | 92 | 91 |
| 35 | 93 | 93 |
| 36 | 93 | 94 |
| 37 | 94 | 94 |
| 38 | 96 | 98 |
| 39 | 97 | 98 |
| 40 | 98 | 100 |
| 41 | 100 | 100 |
| 42 | 100 | 101 |
| 43 | 102 | 103 |
| 44 | 102 | 103 |
| 45 | 105 | 103 |
| 46 | 109 | 106 |
| 47 | 110 | 107 |
| 48 | 111 | 111 |
| 49 | 112 | 113 |
| 50 | 118 | 116 |
| 51 | 118 | 117 |
| 52 | 119 | 118 |
| 53 | 119 | 122 |
| 54 | 122 | 124 |
| 55 | 122 | 125 |
| 56 | 124 | 126 |
| 57 | 125 | 128 |
| 58 | 126 | 128 |
| 59 | 128 | 129 |
| 60 | 129 | 129 |
| 61 | 130 | 130 |
| 62 | 131 | 133 |
| 63 | 134 | 134 |
| 64 | 135 | 139 |
| 65 | 136 | 140 |
| 66 | 137 | 141 |
| 67 | 139 | 141 |
| 68 | 140 | 142 |
| 69 | 140 | 145 |
| 70 | 142 | 148 |
| 71 | 149 | 149 |
| 72 | 150 | 151 |
| 73 | 154 | 151 |
| 74 | 155 | 153 |
| 75 | 156 | 154 |
| 76 | 158 | 154 |
| 77 | 159 | 157 |
| 78 | 163 | 157 |
| 79 | 163 | 159 |
| 80 | 163 | 161 |
| 81 | 164 | 162 |
| 82 | 166 | 163 |
| 83 | 168 | 169 |
| 84 | 172 | 170 |
| 85 | 175 | 170 |
| 86 | 176 | 172 |
| 87 | 176 | 178 |
| 88 | 179 | 180 |
| 89 | 181 | 183 |
| 90 | 182 | 184 |
| 91 | 191 | 189 |
| 92 | 193 | 190 |
| 93 | 199 | 193 |
| 94 | 199 | 194 |
| 95 | 200 | 195 |
| 96 | 201 | 196 |
| 97 | 205 | 204 |
| 98 | 208 | 207 |
| 99 | 211 | 208 |
| 100 | 212 | 208 |
| 101 | 214 | 209 |
| 102 | 215 | 209 |
| 103 | 215 | 210 |
| 104 | 220 | 219 |
| 105 | 221 | 220 |
| 106 | 222 | 220 |
| 107 | 222 | 221 |
| 108 | 226 | 222 |
| 109 | 226 | 227 |
| 110 | 227 | 227 |
| 111 | 232 | 228 |
| 112 | 237 | 234 |
| 113 | 239 | 237 |
| 114 | 240 | 237 |
| 115 | 242 | 239 |
| 116 | 245 | 243 |
| 117 | 246 | 243 |
| 118 | 246 | 244 |
| 119 | 250 | 245 |
| 120 | 250 | 246 |
| 121 | 251 | 248 |
| 122 | 255 | 255 |
| 123 | 256 | 257 |
| 124 | 258 | 257 |
| 125 | 258 | 258 |
| 126 | 258 | 259 |
| 127 | 262 | 260 |
| 128 | 267 | 261 |
| 129 | 268 | 261 |
| 130 | 269 | 263 |
| 131 | 270 | 265 |
| 132 | 272 | 268 |
| 133 | 273 | 268 |
| 134 | 276 | 273 |
| 135 | 276 | 274 |
| 136 | 281 | 274 |
| 137 | 281 | 275 |
| 138 | 282 | 275 |
| 139 | 285 | 280 |
| 140 | 286 | 280 |
| 141 | 287 | 281 |
| 142 | 290 | 286 |
| 143 | 299 | 296 |
| 144 | 301 | 298 |
| 145 | 301 | 300 |
| 146 | 307 | 303 |
| 147 | 315 | 304 |
| 148 | 321 | 316 |
| 149 | 326 | 320 |
| 150 | 326 | 320 |
| 151 | 326 | 320 |
| 152 | 328 | 323 |
| 153 | 329 | 323 |
| 154 | 334 | 332 |
| 155 | 337 | 334 |
| 156 | 339 | 337 |
| 157 | 344 | 338 |
| 158 | 347 | 338 |
| 159 | 348 | 339 |
| 160 | 348 | 339 |
| 161 | 352 | 348 |
| 162 | 354 | 348 |
| 163 | 355 | 348 |
| 164 | 357 | 351 |
| 165 | 360 | 352 |
| 166 | 361 | 357 |
| 167 | 361 | 358 |
| 168 | 363 | 359 |
| 169 | 366 | 362 |
| 170 | 366 | 364 |
| 171 | 368 | 364 |
| 172 | 376 | 368 |
| 173 | 376 | 368 |
| 174 | 378 | 376 |
| 175 | 378 | 380 |
| 176 | 380 | 381 |
| 177 | 380 | 381 |
| 178 | 385 | 384 |
| 179 | 385 | 385 |
| 180 | 387 | 389 |
| 181 | 387 | 390 |
| 182 | 396 | 390 |
| 183 | 397 | 396 |
| 184 | 401 | 398 |
| 185 | 402 | 398 |
| 186 | 412 | 408 |
| 187 | 415 | 410 |
| 188 | 426 | 427 |
| 189 | 426 | 427 |

Paired in order of frequency, the learned potential's 189 optical modes differ from DFT's by 4 cm⁻¹ in root mean square, and by 11 at most. Above 100 cm⁻¹ the potential is 1.0% lower at the median. Its lowest is 18 cm⁻¹ and its highest 427. Each method is on its own relaxed cell.

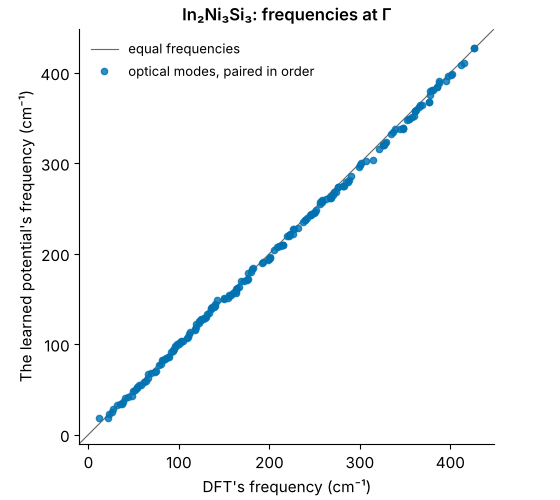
The optical frequencies at Γ of polymorph S4 of In2Ni3Si3, in the learned potential against DFT, paired in order of frequency and not by symmetry. An imaginary frequency is drawn as negative.


```
Our DFT code, r²SCAN+rVV10, a relaxation of the cell and the atoms: 64 atoms (P-1 at rest), 8×5×2 k-points, 500 eV, 45 s on one NVIDIA H100 GPU
Our DFT code, r²SCAN+rVV10, the forces and stress at rest: 64 atoms (P-1 at rest), 8×5×2 k-points, 500 eV, 7 s on one NVIDIA H100 GPU
Our DFT code, r²SCAN+rVV10, the forces of a displaced cell: 64 atoms (P-1 at rest), 8×5×2 k-points, 500 eV, 13 s (median of 192 runs) on one NVIDIA H100 GPU
Our DFT code, r²SCAN+rVV10, the forces of a frozen mode: 64 atoms (P-1 at rest), 8×5×2 k-points, 500 eV, 13 s (median of 4 runs) on one NVIDIA H100 GPU
Our DFT code, r²SCAN+rVV10, the forces of a frozen mode: 64 atoms (P-1 at rest), 11×7×2 k-points, 500 eV, 22 s (median of 4 runs) on one NVIDIA H100 GPU
Our DFT code, r²SCAN+rVV10, the forces of a frozen mode: 64 atoms (P-1 at rest), 8×5×2 k-points, 650 eV, 18 s (median of 4 runs) on one NVIDIA H100 GPU
```

### Limits

Only Γ was calculated, so these modes say nothing of distortions that enlarge the cell. They are harmonic, at 0 K.

## Isotope shifts of the vibrations: polymorph S4 of In2Ni3Si3

The modes are from r²SCAN+rVV10, in our DFT code. The log of the vibrations tells of the occupations.

Changing an isotope changes the masses and leaves the force constants alone, so the shifts show which atoms each line belongs to. The dynamical matrix was built again from the force constants that were calculated for the vibrations at Γ, with each of the elements below in turn given another mass, and modes were paired by the overlap of their eigenvectors. A star marks a pair whose squared overlap is under 0.7, where the new mass mixes neighbouring modes and the shift means little. The masses are physical constants.

| Element | Usual mass (amu) | Substituted mass (amu) |
| --- | --- | --- |
| Si | 28.085 | 29.974 |
| Ni | 58.693 | 61.928 |

| cm⁻¹ | Symmetry | Si's share (%), and shift with ³⁰Si (cm⁻¹) | Ni's share (%), and shift with ⁶²Ni (cm⁻¹) |
| --- | --- | --- | --- |
| 11.9 | Au | 5, -0.02 | 10, -0.03 |
| 21.5 | Au | 7, -0.05 | 14, -0.08 |
| 22.3 | Ag | 10, -0.08 | 22, -0.13 |
| 26.6 | Ag | 8, -0.08 | 18, -0.14 |
| 27.5 | Ag | 6, -0.05 | 13, -0.09 |
| 31.3 | Au | 2, -0.03 | 6, -0.05 |
| 35.4 | Ag | 7, -0.08 | 16, -0.15 |
| 37.4 | Au | 17, -0.22 | 40, -0.42 |
| 38.7 | Au | 14, -0.18 | 31, -0.32 |
| 40.8 | Au | 1, -0.01 | 2, -0.02 |
| 43.8 | Ag | 5, -0.07 | 9, -0.11 |
| 48.3 | Au | 7, -0.12 | 16, -0.22 |
| 48.9 | Ag | 7, -0.12 | 18, -0.24 |
| 50.9 | Ag | 5, -0.08 | 11, -0.15 |
| 53.7 | Au | 7, -0.12 | 18, -0.26 |
| 54.1 | Ag | 11, -0.20 | 27, -0.39 |
| 55.9 | Ag | 11, -0.20 | 28, -0.42 |
| 57.6 | Au | 3, -0.06 | 7, -0.12 |
| 60.9 | Au | 12, -0.24 | 32, -0.51 |
| 63.4 | Ag | 4, -0.09 | 10, -0.18 |
| 65.9 | Au | 7, -0.15 | 17, -0.31 |
| 66.1 | Ag | 6, -0.13 | 14, -0.27 |
| 69.3 | Au | 5, -0.12 | 17, -0.32 |
| 73.8 | Au | 9, -0.22 | 21, -0.42 |
| 74.3 | Ag | 28, -0.70 | 54, -1.10 |
| 78.4 | Ag | 10, -0.24 | 26, -0.56 |
| 80.2 | Au | 2, -0.04 | 5, -0.11 |
| 81.7 | Ag | 6, -0.18 | 21, -0.50 |
| 82.0 | Au | 1, -0.03 | 2, -0.04 |
| 84.4 | Ag | 14, -0.40 | 45, -1.05 |
| 85.2 | Au | 9, -0.27 | 39, -0.93 |
| 87.8 | Ag | 10, -0.31 | 30, -0.76 |
| 89.0 | Au | 5, -0.15 | 29, -0.71 |
| 91.8 | Ag | 23, -0.71 | 70, -1.72 |
| 93.0 | Ag | 10, -0.29 | 40, -0.97 |
| 93.2 | Au | 14, -0.46 | 40, -1.05 |
| 94.1 | Au | 5, -0.14 | 17, -0.46 |
| 95.6 | Au | 16, -0.51 | 43, -1.09 |
| 96.7 | Ag | 4, -0.17 | 18, -0.98* |
| 98.1 | Ag | 14, -0.42 | 53, -0.84* |
| 100.3 | Ag | 7, -0.25 | 26, -0.69 |
| 100.4 | Au | 16, -0.54 | 69, -1.88 |
| 102.0 | Ag | 5, -0.16 | 35, -0.99 |
| 102.5 | Au | 8, -0.25 | 38, -1.00 |
| 104.7 | Au | 5, -0.18 | 30, -0.89 |
| 108.9 | Ag | 6, -0.23 | 32, -0.91 |
| 109.6 | Au | 6, -0.22 | 32, -0.93 |
| 110.6 | Au | 3, -0.13 | 10, -0.27 |
| 112.5 | Ag | 4, -0.17 | 11, -0.36 |
| 117.7 | Ag | 8, -0.48 | 86, -2.78 |
| 118.1 | Au | 7, -0.31 | 66, -2.57 |
| 118.8 | Ag | 19, -0.64 | 57, -1.79 |
| 119.1 | Au | 7, -0.30 | 43, -0.97 |
| 121.8 | Au | 14, -0.56 | 27, -0.79 |
| 122.2 | Ag | 8, -0.28 | 18, -0.61 |
| 124.3 | Ag | 4, -0.16 | 41, -1.44 |
| 124.5 | Au | 2, -0.10 | 40, -1.32 |
| 126.3 | Au | 4, -0.16 | 27, -1.11 |
| 127.6 | Ag | 5, -0.22 | 62, -2.15 |
| 128.9 | Au | 3, -0.11 | 14, -0.39 |
| 129.8 | Ag | 24, -1.05 | 74, -2.57 |
| 131.0 | Ag | 4, -0.15 | 28, -0.79 |
| 133.7 | Ag | 4, -0.19 | 27, -1.14 |
| 135.3 | Au | 5, -0.23 | 59, -2.27 |
| 136.0 | Ag | 6, -0.26 | 56, -2.28 |
| 136.9 | Au | 5, -0.21 | 62, -2.31 |
| 138.7 | Au | 9, -0.40 | 27, -1.02 |
| 139.7 | Ag | 5, -0.22 | 36, -1.27 |
| 140.3 | Au | 4, -0.19 | 46, -1.47 |
| 141.7 | Ag | 5, -0.26 | 47, -1.43 |
| 149.3 | Au | 10, -0.49 | 66, -2.51 |
| 150.4 | Ag | 6, -0.33 | 43, -1.68 |
| 153.7 | Au | 7, -0.39 | 55, -2.42 |
| 155.0 | Au | 8, -0.43 | 50, -2.08 |
| 155.6 | Ag | 13, -0.69 | 85, -3.53 |
| 158.1 | Ag | 7, -0.39 | 90, -3.72 |
| 159.3 | Ag | 14, -0.71 | 85, -3.62 |
| 162.7 | Au | 15, -0.91 | 81, -3.55 |
| 163.3 | Ag | 8, -0.69* | 87, -3.81 |
| 163.4 | Au | 4, -0.22 | 84, -3.66 |
| 163.9 | Ag | 17, -0.76* | 80, -3.46 |
| 166.3 | Au | 10, -0.55 | 89, -3.93 |
| 168.5 | Au | 9, -0.53 | 68, -2.96 |
| 172.3 | Ag | 10, -0.56 | 90, -4.11 |
| 175.3 | Au | 27, -1.79 | 64, -3.07 |
| 176.0 | Ag | 38, -2.27 | 61, -2.94 |
| 176.0 | Au | 34, -1.91 | 63, -3.00 |
| 179.2 | Au | 9, -0.54 | 85, -3.99 |
| 180.8 | Ag | 26, -1.65 | 64, -3.14 |
| 182.0 | Au | 30, -1.88 | 39, -1.89 |
| 191.4 | Ag | 10, -0.51 | 89, -4.61 |
| 192.7 | Ag | 53, -3.58 | 45, -2.34 |
| 199.0 | Au | 7, -0.44 | 87, -4.61 |
| 199.1 | Au | 32, -2.11 | 60, -3.24 |
| 200.3 | Ag | 24, -1.64 | 76, -4.08 |
| 200.5 | Au | 23, -1.56 | 76, -4.05 |
| 205.1 | Au | 25, -1.75 | 39, -2.07 |
| 208.1 | Ag | 47, -3.32 | 50, -2.93 |
| 210.6 | Ag | 32, -2.24 | 68, -3.86 |
| 211.9 | Au | 39, -2.80 | 56, -3.20 |
| 213.5 | Au | 45, -3.63 | 52, -3.72* |
| 215.3 | Ag | 24, -1.99 | 76, -4.49 |
| 215.5 | Au | 25, -1.40 | 73, -3.55* |
| 219.7 | Ag | 49, -3.29 | 50, -2.68* |
| 221.4 | Au | 45, -3.52 | 54, -2.96* |
| 221.7 | Ag | 17, -1.35 | 81, -4.98* |
| 222.4 | Au | 20, -1.72* | 77, -4.92* |
| 225.8 | Au | 63, -4.30* | 36, -2.13 |
| 226.2 | Ag | 59, -4.14 | 41, -2.38 |
| 227.1 | Ag | 80, -5.78 | 18, -1.04 |
| 232.1 | Au | 78, -5.59 | 20, -1.15 |
| 237.4 | Ag | 68, -5.22 | 31, -2.07 |
| 239.4 | Au | 85, -6.50 | 12, -1.04 |
| 239.8 | Ag | 60, -5.16 | 37, -2.85 |
| 241.8 | Au | 56, -4.61 | 38, -2.51 |
| 245.2 | Ag | 45, -3.69 | 54, -2.18* |
| 245.9 | Ag | 34, -2.30 | 65, -5.23* |
| 246.0 | Au | 38, -3.00 | 61, -3.72 |
| 249.7 | Au | 65, -5.99 | 32, -1.11* |
| 250.2 | Au | 41, -2.50 | 54, -4.60* |
| 251.5 | Ag | 76, -5.90 | 23, -1.27 |
| 255.5 | Ag | 13, -0.97 | 87, -6.07 |
| 255.7 | Au | 84, -6.82 | 15, -1.01 |
| 258.1 | Ag | 63, -4.59* | 37, -3.27 |
| 258.5 | Ag | 73, -6.91* | 27, -1.26 |
| 258.5 | Au | 12, -1.16 | 84, -5.70 |
| 262.2 | Au | 44, -4.04 | 51, -3.74 |
| 267.0 | Au | 75, -5.97 | 21, -1.43 |
| 268.3 | Ag | 71, -6.03 | 29, -2.11 |
| 268.5 | Au | 73, -6.25 | 27, -1.87 |
| 270.3 | Ag | 86, -7.41 | 14, -0.81* |
| 271.9 | Ag | 60, -5.32 | 40, -3.02* |
| 273.1 | Au | 61, -5.41 | 39, -2.79 |
| 275.7 | Ag | 74, -6.54 | 25, -1.84 |
| 275.7 | Au | 74, -6.50 | 26, -1.86 |
| 281.0 | Ag | 78, -6.99 | 22, -1.66 |
| 281.0 | Au | 78, -7.03 | 22, -1.63 |
| 282.4 | Ag | 82, -7.37 | 17, -1.25 |
| 285.0 | Ag | 83, -7.36 | 17, -1.18 |
| 286.4 | Au | 81, -6.83* | 19, -1.33 |
| 287.5 | Au | 91, -8.69* | 8, -0.58 |
| 290.2 | Au | 68, -6.27 | 32, -2.36 |
| 299.5 | Ag | 69, -6.56 | 31, -2.43 |
| 300.6 | Au | 74, -6.99 | 26, -2.04 |
| 301.2 | Ag | 64, -5.91 | 36, -2.66 |
| 307.0 | Ag | 77, -7.49 | 23, -1.86 |
| 314.8 | Au | 67, -6.61 | 32, -2.57 |
| 320.7 | Ag | 65, -6.86 | 35, -3.12 |
| 325.6 | Au | 74, -8.52* | 25, -2.80* |
| 325.9 | Ag | 84, -8.74 | 16, -1.38 |
| 326.2 | Au | 76, -7.32* | 23, -1.51* |
| 328.3 | Ag | 85, -8.84 | 15, -1.30 |
| 328.6 | Au | 83, -8.59 | 17, -1.42 |
| 334.4 | Ag | 85, -9.02 | 15, -1.31 |
| 336.7 | Au | 79, -8.47 | 20, -1.80 |
| 338.9 | Ag | 81, -8.70 | 19, -1.68 |
| 344.0 | Au | 76, -8.33 | 24, -2.12 |
| 347.3 | Ag | 73, -7.88 | 27, -2.41 |
| 347.9 | Au | 82, -9.04 | 18, -1.65 |
| 348.0 | Ag | 82, -9.09 | 18, -1.64 |
| 352.2 | Au | 74, -8.47 | 25, -2.51 |
| 354.1 | Au | 60, -6.73 | 39, -3.58 |
| 354.8 | Ag | 66, -7.44 | 34, -3.10 |
| 357.4 | Ag | 66, -7.51 | 34, -3.16 |
| 359.9 | Ag | 75, -8.63 | 25, -2.35 |
| 360.7 | Au | 78, -8.89 | 22, -2.05 |
| 361.1 | Au | 70, -8.03 | 28, -2.60 |
| 362.5 | Au | 94, -10.81 | 6, -0.53 |
| 365.9 | Ag | 84, -10.01 | 15, -1.58 |
| 366.3 | Au | 84, -9.79 | 16, -1.46 |
| 368.2 | Ag | 90, -10.53 | 10, -1.09 |
| 376.0 | Au | 76, -9.08 | 23, -2.31 |
| 376.1 | Ag | 77, -9.12 | 23, -2.26 |
| 377.7 | Au | 91, -11.04 | 9, -1.02 |
| 377.8 | Ag | 91, -11.06 | 9, -0.98 |
| 380.2 | Au | 85, -10.19 | 14, -1.21* |
| 380.3 | Ag | 85, -10.16 | 15, -1.25* |
| 385.4 | Au | 74, -9.18 | 26, -2.40 |
| 385.4 | Ag | 73, -9.18 | 27, -2.41 |
| 387.1 | Ag | 19, -2.44 | 81, -8.21* |
| 387.3 | Au | 18, -2.18* | 82, -8.38* |
| 395.6 | Au | 78, -9.31* | 22, -2.19 |
| 397.2 | Ag | 79, -9.29 | 21, -2.15 |
| 400.6 | Ag | 77, -10.06 | 23, -2.48 |
| 401.7 | Au | 79, -10.37 | 20, -2.25 |
| 411.5 | Ag | 91, -11.72 | 9, -0.78 |
| 414.9 | Au | 88, -11.33 | 12, -1.10 |
| 425.9 | Ag | 49, -6.39 | 51, -5.45 |
| 426.1 | Au | 50, -6.47 | 50, -5.39 |

For a small change of mass, or a mode that the element dominates, and unless the mode mixes with a near one of its own symmetry, a shift is close to ω[√(1 − s(1 − m/m′)) − 1], where m and m′ are the two masses and s is the element's share of the kinetic energy. That is exact for a diatomic molecule, and for any mode to first order in the change of mass. For the mode at 412 cm⁻¹ (Ag) with ³⁰Si that is 411.5 × [√(1 − 0.915 × 0.0630) − 1] = -12.03 cm⁻¹, against -11.72 from the whole matrix. The shifts are harmonic, and leave out the change of volume and the disorder of a mixture of isotopes.

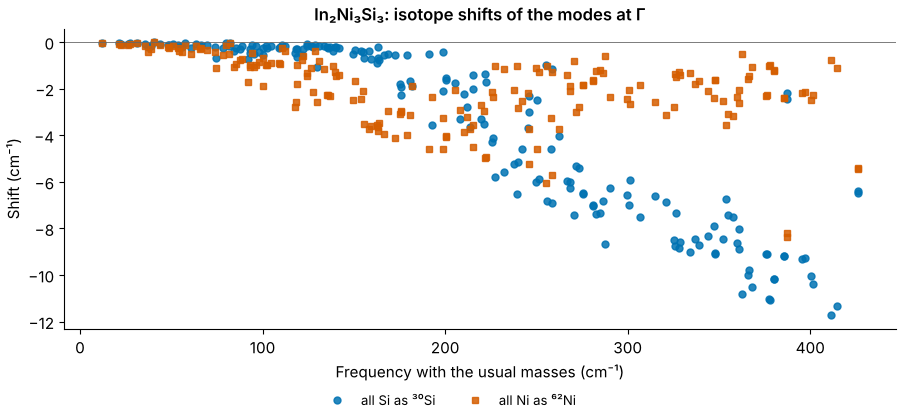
How far each real mode at Γ of polymorph S4 of In2Ni3Si3 moves when all atoms of one element are given another isotope's mass.

## The vibrations under pressure: polymorph S4 of In2Ni3Si3

The modes are from r²SCAN+rVV10, in our DFT code. The log of the vibrations tells of the occupations.

Pressure shortens bonds and usually raises their frequencies, and a mode that falls instead may point to a coming distortion. The elastic constants and the atoms' shifts under strain, from strained cells, gave the cell and the atoms for a small pressure of each sign. Each of those cells then had its force constants calculated as the relaxed one had, by displacements of 0.015 Å in r²SCAN+rVV10, in our DFT code.

The relaxed cell was strained in each of the six ways, in both senses, with the atoms held at their fractional places. The stress in GPa, positive in tension, and the forces in eV/Å are from r²SCAN+rVV10 on a mesh of 8×5×2 k-points. Shears are engineering strains, and tensors are listed as xx, yy, zz, yz, xz and xy. Our DFT code returned:

```
strain xx +1%
stress 2.2076 1.0421 0.7990 -0.0188 -0.0134 -0.0065
Si1 0.00669 0.00086 0.01468
Si2 -0.00669 -0.00086 -0.01468
Si3 0.09291 0.00030 -0.02298
Si4 -0.09291 -0.00030 0.02298
Si5 0.02841 -0.00004 -0.02881
Si6 -0.02841 0.00004 0.02881
Si7 0.00927 -0.00197 0.01398
Si8 -0.00927 0.00197 -0.01398
Si9 0.02936 0.00096 -0.00729
Si10 -0.02936 -0.00096 0.00729
Si11 0.04608 -0.00164 -0.03456
Si12 -0.04608 0.00164 0.03456
Si13 0.00478 0.00165 0.01364
Si14 -0.00478 -0.00165 -0.01364
Si15 0.09436 -0.00044 -0.02250
Si16 -0.09436 0.00044 0.02250
Si17 0.02836 -0.00050 -0.02860
Si18 -0.02836 0.00050 0.02860
Si19 0.00520 0.00320 0.01387
Si20 -0.00520 -0.00320 -0.01387
Si21 0.03124 0.00016 -0.00469
Si22 -0.03124 -0.00016 0.00469
Si23 0.05047 -0.00214 -0.02690
Si24 -0.05047 0.00214 0.02690
Ni1 0.10065 -0.00048 -0.00923
Ni2 -0.10065 0.00048 0.00923
Ni3 0.00759 -0.00123 0.00625
Ni4 -0.00715 0.00052 0.00251
Ni5 0.05261 0.00066 0.04446
Ni6 -0.05261 -0.00066 -0.04446
Ni7 0.04273 -0.00139 -0.00655
Ni8 -0.04273 0.00139 0.00655
Ni9 -0.00759 0.00123 -0.00625
Ni10 0.00715 -0.00052 -0.00251
Ni11 0.07663 0.00009 0.05252
Ni12 -0.07663 -0.00009 -0.05252
Ni13 0.10330 -0.00094 -0.01034
Ni14 -0.10330 0.00094 0.01034
Ni15 0.00708 -0.00018 0.00478
Ni16 -0.00895 0.00073 0.00181
Ni17 0.05132 -0.00072 0.04504
Ni18 -0.05132 0.00072 -0.04504
Ni19 0.03980 -0.00196 -0.00351
Ni20 -0.03980 0.00196 0.00351
Ni21 -0.00708 0.00018 -0.00478
Ni22 0.00895 -0.00073 -0.00181
Ni23 0.08084 0.00318 0.04152
Ni24 -0.08084 -0.00318 -0.04152
In1 0.00000 0.00000 0.00000
In2 0.01137 0.00542 -0.00001
In3 -0.01137 -0.00542 0.00001
In4 0.00710 0.00738 -0.00130
In5 0.00793 0.00226 -0.00073
In6 -0.00180 0.00234 -0.01334
In7 -0.00793 -0.00226 0.00073
In8 0.00180 -0.00234 0.01334
In9 -0.00285 0.00321 0.00802
In10 0.00000 0.00000 0.00000
In11 -0.00710 -0.00738 0.00130
In12 0.00285 -0.00321 -0.00802
In13 0.01284 -0.00412 -0.00407
In14 0.00622 -0.00269 -0.02297
In15 -0.01284 0.00412 0.00407
In16 -0.00622 0.00269 0.02297

strain xx -1%
stress -2.4828 -1.0611 -0.8209 0.0118 0.0135 0.0083
Si1 -0.00404 -0.00050 -0.01528
Si2 0.00404 0.00050 0.01528
Si3 -0.09888 0.00008 0.02877
Si4 0.09888 -0.00008 -0.02877
Si5 -0.03299 -0.00010 0.02580
Si6 0.03299 0.00010 -0.02580
Si7 -0.00662 0.00142 -0.00937
Si8 0.00662 -0.00142 0.00937
Si9 -0.03126 -0.00105 0.00923
Si10 0.03126 0.00105 -0.00923
Si11 -0.05193 0.00121 0.03222
Si12 0.05193 -0.00121 -0.03222
Si13 -0.00210 -0.00091 -0.01486
Si14 0.00210 0.00091 0.01486
Si15 -0.10103 0.00036 0.02802
Si16 0.10103 -0.00036 -0.02802
Si17 -0.03223 0.00051 0.02533
Si18 0.03223 -0.00051 -0.02533
Si19 -0.00274 -0.00316 -0.00901
Si20 0.00274 0.00316 0.00901
Si21 -0.03432 0.00001 0.00599
Si22 0.03432 -0.00001 -0.00599
Si23 -0.05591 0.00191 0.02374
Si24 0.05591 -0.00191 -0.02374
Ni1 -0.10925 0.00038 0.01323
Ni2 0.10925 -0.00038 -0.01323
Ni3 -0.00743 0.00112 -0.00440
Ni4 0.00718 -0.00060 -0.00359
Ni5 -0.05525 -0.00021 -0.04149
Ni6 0.05525 0.00021 0.04149
Ni7 -0.04537 0.00168 0.00646
Ni8 0.04537 -0.00168 -0.00646
Ni9 0.00743 -0.00112 0.00440
Ni10 -0.00718 0.00060 0.00359
Ni11 -0.08162 0.00016 -0.04954
Ni12 0.08162 -0.00016 0.04954
Ni13 -0.11177 0.00023 0.01345
Ni14 0.11177 -0.00023 -0.01345
Ni15 -0.00745 0.00062 -0.00296
Ni16 0.00956 -0.00057 -0.00384
Ni17 -0.05353 0.00106 -0.04212
Ni18 0.05353 -0.00106 0.04212
Ni19 -0.04216 0.00154 0.00430
Ni20 0.04216 -0.00154 -0.00430
Ni21 0.00745 -0.00062 0.00296
Ni22 -0.00956 0.00057 0.00384
Ni23 -0.08647 -0.00239 -0.03870
Ni24 0.08647 0.00239 0.03870
In1 0.00000 0.00000 0.00000
In2 -0.01245 -0.00304 -0.00202
In3 0.01245 0.00304 0.00202
In4 -0.00848 -0.00765 0.00258
In5 -0.00893 -0.00214 0.00362
In6 0.00170 -0.00079 0.01255
In7 0.00893 0.00214 -0.00362
In8 -0.00170 0.00079 -0.01255
In9 0.00209 -0.00391 -0.01084
In10 0.00000 0.00000 0.00000
In11 0.00848 0.00765 -0.00258
In12 -0.00209 0.00391 0.01084
In13 -0.01332 0.00609 0.00818
In14 -0.00654 0.00260 0.02467
In15 0.01332 -0.00609 -0.00818
In16 0.00654 -0.00260 -0.02467

strain yy +1%
stress 1.0075 2.3562 0.7396 0.0026 -0.0019 0.0066
Si1 -0.02006 -0.00094 -0.04554
Si2 0.02006 0.00094 0.04554
Si3 -0.05155 -0.00073 -0.05338
Si4 0.05155 0.00073 0.05338
Si5 -0.03427 -0.00074 -0.05831
Si6 0.03427 0.00074 0.05831
Si7 -0.01700 0.00123 -0.01912
Si8 0.01700 -0.00123 0.01912
Si9 -0.02560 -0.00187 -0.05403
Si10 0.02560 0.00187 0.05403
Si11 -0.04486 -0.00100 -0.04383
Si12 0.04486 0.00100 0.04383
Si13 -0.01832 -0.00055 -0.04452
Si14 0.01832 0.00055 0.04452
Si15 -0.05174 -0.00029 -0.05245
Si16 0.05174 0.00029 0.05245
Si17 -0.03375 0.00009 -0.05817
Si18 0.03375 -0.00009 0.05817
Si19 -0.01865 -0.00382 -0.02101
Si20 0.01865 0.00382 0.02101
Si21 -0.03042 -0.00056 -0.05793
Si22 0.03042 0.00056 0.05793
Si23 -0.04926 0.00122 -0.04724
Si24 0.04926 -0.00122 0.04724
Ni1 -0.03730 0.00209 0.04104
Ni2 0.03730 -0.00209 -0.04104
Ni3 -0.00152 -0.00206 0.00433
Ni4 -0.00362 -0.00040 0.00447
Ni5 -0.01810 0.00056 0.02740
Ni6 0.01810 -0.00056 -0.02740
Ni7 -0.00549 -0.00275 0.01949
Ni8 0.00549 0.00275 -0.01949
Ni9 0.00152 0.00206 -0.00433
Ni10 0.00362 0.00040 -0.00447
Ni11 -0.02218 0.00563 0.06096
Ni12 0.02218 -0.00563 -0.06096
Ni13 -0.03732 0.00213 0.04356
Ni14 0.03732 -0.00213 -0.04356
Ni15 0.00134 0.00095 0.00603
Ni16 -0.00572 0.00145 0.00739
Ni17 -0.01757 0.00016 0.02669
Ni18 0.01757 -0.00016 -0.02669
Ni19 -0.01234 0.00600 0.01702
Ni20 0.01234 -0.00600 -0.01702
Ni21 -0.00134 -0.00095 -0.00603
Ni22 0.00572 -0.00145 -0.00739
Ni23 -0.02474 -0.00345 0.05237
Ni24 0.02474 0.00345 -0.05237
In1 0.00000 0.00000 0.00000
In2 -0.01779 -0.00937 -0.00315
In3 0.01779 0.00937 0.00315
In4 -0.00175 -0.01961 -0.00582
In5 0.01967 0.00040 0.03980
In6 0.01128 -0.00456 -0.00281
In7 -0.01967 -0.00040 -0.03980
In8 -0.01128 0.00456 0.00281
In9 0.00825 -0.00464 0.01338
In10 0.00000 0.00000 0.00000
In11 0.00175 0.01961 0.00582
In12 -0.00825 0.00464 -0.01338
In13 0.00446 -0.00448 0.02519
In14 0.01113 0.00267 -0.00201
In15 -0.00446 0.00448 -0.02519
In16 -0.01113 -0.00267 0.00201

strain yy -1%
stress -1.0991 -2.4993 -0.8104 -0.0077 0.0016 -0.0046
Si1 0.02014 0.00093 0.04618
Si2 -0.02014 -0.00093 -0.04618
Si3 0.05863 0.00113 0.06209
Si4 -0.05863 -0.00113 -0.06209
Si5 0.03987 0.00093 0.06358
Si6 -0.03987 -0.00093 -0.06358
Si7 0.01754 -0.00130 0.02140
Si8 -0.01754 0.00130 -0.02140
Si9 0.02887 0.00191 0.06049
Si10 -0.02887 -0.00191 -0.06049
Si11 0.04917 0.00146 0.04725
Si12 -0.04917 -0.00146 -0.04725
Si13 0.01800 0.00118 0.04429
Si14 -0.01800 -0.00118 -0.04429
Si15 0.05861 0.00050 0.06100
Si16 -0.05861 -0.00050 -0.06100
Si17 0.03996 0.00006 0.06335
Si18 -0.03996 -0.00006 -0.06335
Si19 0.01913 0.00430 0.02323
Si20 -0.01913 -0.00430 -0.02323
Si21 0.03338 0.00089 0.06425
Si22 -0.03338 -0.00089 -0.06425
Si23 0.05500 -0.00132 0.05136
Si24 -0.05500 0.00132 -0.05136
Ni1 0.04189 -0.00220 -0.04311
Ni2 -0.04189 0.00220 0.04311
Ni3 0.00166 0.00190 -0.00463
Ni4 0.00430 0.00076 -0.00450
Ni5 0.01975 -0.00054 -0.02966
Ni6 -0.01975 0.00054 0.02966
Ni7 0.00616 0.00296 -0.02360
Ni8 -0.00616 -0.00296 0.02360
Ni9 -0.00166 -0.00190 0.00463
Ni10 -0.00430 -0.00076 0.00450
Ni11 0.02392 -0.00579 -0.06369
Ni12 -0.02392 0.00579 0.06369
Ni13 0.04227 -0.00281 -0.04635
Ni14 -0.04227 0.00281 0.04635
Ni15 -0.00217 -0.00053 -0.00640
Ni16 0.00719 -0.00141 -0.00836
Ni17 0.01961 0.00012 -0.02888
Ni18 -0.01961 -0.00012 0.02888
Ni19 0.01364 -0.00702 -0.01938
Ni20 -0.01364 0.00702 0.01938
Ni21 0.00217 0.00053 0.00640
Ni22 -0.00719 0.00141 0.00836
Ni23 0.02602 0.00433 -0.05312
Ni24 -0.02602 -0.00433 0.05312
In1 0.00000 0.00000 0.00000
In2 0.01715 0.01209 0.00198
In3 -0.01715 -0.01209 -0.00198
In4 -0.00045 0.02275 0.00510
In5 -0.02088 -0.00094 -0.04262
In6 -0.01069 0.00570 0.00293
In7 0.02088 0.00094 0.04262
In8 0.01069 -0.00570 -0.00293
In9 -0.00868 0.00509 -0.01480
In10 0.00000 0.00000 0.00000
In11 0.00045 -0.02275 -0.00510
In12 0.00868 -0.00509 0.01480
In13 -0.00428 0.00581 -0.02708
In14 -0.01106 -0.00275 0.00289
In15 0.00428 -0.00581 0.02708
In16 0.01106 0.00275 -0.00289

strain zz +1%
stress 0.7761 0.7654 1.9302 -0.0092 0.0108 0.0067
Si1 -0.02878 0.00020 0.02759
Si2 0.02878 -0.00020 -0.02759
Si3 -0.04349 0.00218 0.08119
Si4 0.04349 -0.00218 -0.08119
Si5 0.01495 -0.00023 0.00298
Si6 -0.01495 0.00023 -0.00298
Si7 -0.00516 0.00147 0.01733
Si8 0.00516 -0.00147 -0.01733
Si9 -0.02408 0.00229 0.06786
Si10 0.02408 -0.00229 -0.06786
Si11 -0.01371 0.00746 -0.02764
Si12 0.01371 -0.00746 0.02764
Si13 -0.02704 0.00063 0.02764
Si14 0.02704 -0.00063 -0.02764
Si15 -0.04506 0.00006 0.08329
Si16 0.04506 -0.00006 -0.08329
Si17 0.01459 0.00049 0.00294
Si18 -0.01459 -0.00049 -0.00294
Si19 0.00427 -0.00208 0.01991
Si20 -0.00427 0.00208 -0.01991
Si21 -0.02128 0.00038 0.06726
Si22 0.02128 -0.00038 -0.06726
Si23 -0.01371 -0.00708 -0.02586
Si24 0.01371 0.00708 0.02586
Ni1 -0.00514 -0.00061 -0.03723
Ni2 0.00514 0.00061 0.03723
Ni3 -0.00370 0.00231 -0.00997
Ni4 0.01060 -0.00204 0.00261
Ni5 0.00074 -0.00050 -0.01223
Ni6 -0.00074 0.00050 0.01223
Ni7 0.00721 0.00286 -0.06396
Ni8 -0.00721 -0.00286 0.06396
Ni9 0.00370 -0.00231 0.00997
Ni10 -0.01060 0.00204 -0.00261
Ni11 -0.00848 0.00173 0.03132
Ni12 0.00848 -0.00173 -0.03132
Ni13 -0.00697 -0.00103 -0.03547
Ni14 0.00697 0.00103 0.03547
Ni15 -0.00732 -0.00108 -0.00849
Ni16 0.01283 0.00123 -0.00068
Ni17 0.00098 0.00175 -0.00996
Ni18 -0.00098 -0.00175 0.00996
Ni19 0.01189 -0.00075 -0.07077
Ni20 -0.01189 0.00075 0.07077
Ni21 0.00732 0.00108 0.00849
Ni22 -0.01283 -0.00123 0.00068
Ni23 -0.01069 -0.00077 0.04164
Ni24 0.01069 0.00077 -0.04164
In1 0.00000 0.00000 0.00000
In2 0.00480 -0.00073 -0.01284
In3 -0.00480 0.00073 0.01284
In4 -0.00053 0.01378 0.02566
In5 -0.02185 0.00186 0.05287
In6 -0.01848 0.00268 -0.03593
In7 0.02185 -0.00186 -0.05287
In8 0.01848 -0.00268 0.03593
In9 -0.01294 0.01742 -0.02782
In10 0.00000 0.00000 0.00000
In11 0.00053 -0.01378 -0.02566
In12 0.01294 -0.01742 0.02782
In13 -0.01471 0.00748 0.06260
In14 -0.01221 0.00466 -0.02604
In15 0.01471 -0.00748 -0.06260
In16 0.01221 -0.00466 0.02604

strain zz -1%
stress -0.8469 -0.7846 -2.1098 0.0008 -0.0046 -0.0059
Si1 0.03460 0.00018 -0.03713
Si2 -0.03460 -0.00018 0.03713
Si3 0.04938 -0.00200 -0.08739
Si4 -0.04938 0.00200 0.08739
Si5 -0.01379 0.00028 -0.01484
Si6 0.01379 -0.00028 0.01484
Si7 0.00881 -0.00190 -0.02276
Si8 -0.00881 0.00190 0.02276
Si9 0.02708 -0.00199 -0.07697
Si10 -0.02708 0.00199 0.07697
Si11 0.01383 -0.00764 0.02337
Si12 -0.01383 0.00764 -0.02337
Si13 0.03231 0.00038 -0.03790
Si14 -0.03231 -0.00038 0.03790
Si15 0.05068 -0.00003 -0.08901
Si16 -0.05068 0.00003 0.08901
Si17 -0.01312 -0.00073 -0.01481
Si18 0.01312 0.00073 0.01481
Si19 -0.00206 0.00207 -0.02526
Si20 0.00206 -0.00207 0.02526
Si21 0.02416 -0.00032 -0.07710
Si22 -0.02416 0.00032 0.07710
Si23 0.01519 0.00750 0.02236
Si24 -0.01519 -0.00750 -0.02236
Ni1 0.00818 0.00037 0.04378
Ni2 -0.00818 -0.00037 -0.04378
Ni3 0.00347 -0.00272 0.01235
Ni4 -0.01127 0.00233 -0.00287
Ni5 0.00289 0.00090 0.01319
Ni6 -0.00289 -0.00090 -0.01319
Ni7 -0.00619 -0.00296 0.06570
Ni8 0.00619 0.00296 -0.06570
Ni9 -0.00347 0.00272 -0.01235
Ni10 0.01127 -0.00233 0.00287
Ni11 0.01148 -0.00171 -0.02946
Ni12 -0.01148 0.00171 0.02946
Ni13 0.01047 0.00037 0.04154
Ni14 -0.01047 -0.00037 -0.04154
Ni15 0.00643 0.00153 0.01017
Ni16 -0.01316 -0.00106 0.00075
Ni17 0.00304 -0.00149 0.01030
Ni18 -0.00304 0.00149 -0.01030
Ni19 -0.01184 -0.00043 0.07270
Ni20 0.01184 0.00043 -0.07270
Ni21 -0.00643 -0.00153 -0.01017
Ni22 0.01316 0.00106 -0.00075
Ni23 0.01257 0.00171 -0.04006
Ni24 -0.01257 -0.00171 0.04006
In1 0.00000 0.00000 0.00000
In2 -0.00626 0.00070 0.01474
In3 0.00626 -0.00070 -0.01474
In4 -0.00371 -0.01505 -0.02701
In5 0.02511 -0.00108 -0.05765
In6 0.02077 -0.00155 0.04155
In7 -0.02511 0.00108 0.05765
In8 -0.02077 0.00155 -0.04155
In9 0.01387 -0.01825 0.02981
In10 0.00000 0.00000 0.00000
In11 0.00371 0.01505 0.02701
In12 -0.01387 0.01825 -0.02981
In13 0.01663 -0.00782 -0.06776
In14 0.01205 -0.00606 0.02981
In15 -0.01663 0.00782 0.06776
In16 -0.01205 0.00606 -0.02981

strain yz +2%
stress -0.0528 -0.0720 -0.0488 1.1626 -0.0237 0.1562
Si1 0.00437 -0.10557 -0.00308
Si2 -0.00437 0.10557 0.00308
Si3 0.00076 -0.11596 0.00170
Si4 -0.00076 0.11596 -0.00170
Si5 0.00194 -0.07445 0.00500
Si6 -0.00194 0.07445 -0.00500
Si7 0.00248 -0.05967 0.00037
Si8 -0.00248 0.05967 -0.00037
Si9 -0.00738 -0.11605 0.00359
Si10 0.00738 0.11605 -0.00359
Si11 -0.00477 -0.12256 0.01715
Si12 0.00477 0.12256 -0.01715
Si13 0.00184 -0.10382 -0.00719
Si14 -0.00184 0.10382 0.00719
Si15 0.00238 -0.11458 0.00330
Si16 -0.00238 0.11458 -0.00330
Si17 0.00276 -0.07372 0.00418
Si18 -0.00276 0.07372 -0.00418
Si19 0.00002 -0.06527 -0.00656
Si20 -0.00002 0.06527 0.00656
Si21 0.00251 -0.12187 0.00464
Si22 -0.00251 0.12187 -0.00464
Si23 -0.00188 -0.13663 -0.01368
Si24 0.00188 0.13663 0.01368
Ni1 0.00051 0.11460 0.00050
Ni2 -0.00051 -0.11460 -0.00050
Ni3 -0.00252 -0.01729 0.00446
Ni4 0.00099 0.01879 -0.00311
Ni5 0.00204 0.05402 0.01187
Ni6 -0.00204 -0.05402 -0.01187
Ni7 -0.00448 0.11363 -0.00186
Ni8 0.00448 -0.11363 0.00186
Ni9 0.00252 0.01729 -0.00446
Ni10 -0.00099 -0.01879 0.00311
Ni11 0.00643 0.13222 0.01723
Ni12 -0.00643 -0.13222 -0.01723
Ni13 0.00198 0.12190 0.00402
Ni14 -0.00198 -0.12190 -0.00402
Ni15 -0.00136 -0.01608 0.00383
Ni16 0.00089 0.01953 -0.00089
Ni17 0.00072 0.05383 0.01388
Ni18 -0.00072 -0.05383 -0.01388
Ni19 0.00309 0.09805 0.00896
Ni20 -0.00309 -0.09805 -0.00896
Ni21 0.00136 0.01608 -0.00383
Ni22 -0.00089 -0.01953 0.00089
Ni23 -0.00246 0.12119 -0.00480
Ni24 0.00246 -0.12119 0.00480
In1 0.00000 0.00000 0.00000
In2 0.01770 0.02669 0.01349
In3 -0.01770 -0.02669 -0.01349
In4 -0.00441 0.03246 0.02112
In5 0.00234 0.05403 -0.00219
In6 0.00493 -0.02319 -0.01378
In7 -0.00234 -0.05403 0.00219
In8 -0.00493 0.02319 0.01378
In9 0.01711 0.01429 -0.00725
In10 0.00000 0.00000 0.00000
In11 0.00441 -0.03246 -0.02112
In12 -0.01711 -0.01429 0.00725
In13 0.00236 0.04722 0.00846
In14 -0.01483 0.00003 0.02155
In15 -0.00236 -0.04722 -0.00846
In16 0.01483 -0.00003 -0.02155

strain yz -2%
stress 0.0110 -0.0920 -0.0279 -1.1888 0.0121 -0.1511
Si1 -0.00086 0.10573 -0.00761
Si2 0.00086 -0.10573 0.00761
Si3 0.00284 0.11673 0.00318
Si4 -0.00284 -0.11673 -0.00318
Si5 0.00099 0.07374 0.00280
Si6 -0.00099 -0.07374 -0.00280
Si7 -0.00099 0.05791 -0.00567
Si8 0.00099 -0.05791 0.00567
Si9 0.00768 0.11636 0.00054
Si10 -0.00768 -0.11636 -0.00054
Si11 0.00643 0.12132 -0.01670
Si12 -0.00643 -0.12132 0.01670
Si13 0.00140 0.10539 -0.00419
Si14 -0.00140 -0.10539 0.00419
Si15 0.00046 0.11368 0.00113
Si16 -0.00046 -0.11368 -0.00113
Si17 0.00150 0.07409 0.00404
Si18 -0.00150 -0.07409 -0.00404
Si19 0.00143 0.06607 0.00050
Si20 -0.00143 -0.06607 -0.00050
Si21 -0.00189 0.12202 -0.00114
Si22 0.00189 -0.12202 0.00114
Si23 0.00540 0.13528 0.01325
Si24 -0.00540 -0.13528 -0.01325
Ni1 -0.00255 -0.11492 0.00495
Ni2 0.00255 0.11492 -0.00495
Ni3 0.00336 0.01691 0.00388
Ni4 -0.00213 -0.01823 0.00149
Ni5 -0.00239 -0.05341 0.01024
Ni6 0.00239 0.05341 -0.01024
Ni7 0.00321 -0.11429 0.00570
Ni8 -0.00321 0.11429 -0.00570
Ni9 -0.00336 -0.01691 -0.00388
Ni10 0.00213 0.01823 -0.00149
Ni11 -0.00509 -0.13127 -0.00817
Ni12 0.00509 0.13127 0.00817
Ni13 -0.00389 -0.12269 0.00014
Ni14 0.00389 0.12269 -0.00014
Ni15 0.00123 0.01611 0.00344
Ni16 -0.00081 -0.01904 -0.00011
Ni17 -0.00090 -0.05279 0.00849
Ni18 0.00090 0.05279 -0.00849
Ni19 -0.00313 -0.09902 -0.00510
Ni20 0.00313 0.09902 0.00510
Ni21 -0.00123 -0.01611 -0.00344
Ni22 0.00081 0.01904 0.00011
Ni23 0.00421 -0.11883 0.01146
Ni24 -0.00421 0.11883 -0.01146
In1 0.00000 0.00000 0.00000
In2 -0.01573 -0.02280 -0.01379
In3 0.01573 0.02280 0.01379
In4 0.00655 -0.03224 -0.02237
In5 -0.00606 -0.05344 -0.00753
In6 -0.00425 0.02436 0.01338
In7 0.00606 0.05344 0.00753
In8 0.00425 -0.02436 -0.01338
In9 -0.01614 -0.01536 0.00324
In10 0.00000 0.00000 0.00000
In11 -0.00655 0.03224 0.02237
In12 0.01614 0.01536 -0.00324
In13 -0.00208 -0.04575 -0.01558
In14 0.01470 -0.00518 -0.02021
In15 0.00208 0.04575 0.01558
In16 -0.01470 0.00518 0.02021

strain xz +2%
stress -0.0536 -0.0338 -0.0452 -0.0205 1.1543 0.0138
Si1 -0.04046 -0.00126 -0.03012
Si2 0.04046 0.00126 0.03012
Si3 -0.01362 -0.00036 -0.06154
Si4 0.01362 0.00036 0.06154
Si5 -0.06698 -0.00213 -0.00930
Si6 0.06698 0.00213 0.00930
Si7 -0.05135 -0.00013 0.02675
Si8 0.05135 0.00013 -0.02675
Si9 -0.01232 -0.00714 -0.03769
Si10 0.01232 0.00714 0.03769
Si11 -0.07991 -0.00483 -0.01424
Si12 0.07991 0.00483 0.01424
Si13 -0.04100 -0.00180 -0.02951
Si14 0.04100 0.00180 0.02951
Si15 -0.01082 -0.00145 -0.06261
Si16 0.01082 0.00145 0.06261
Si17 -0.06679 0.00036 -0.00887
Si18 0.06679 -0.00036 0.00887
Si19 -0.05011 -0.00311 0.03118
Si20 0.05011 0.00311 -0.03118
Si21 -0.00541 0.00295 -0.03070
Si22 0.00541 -0.00295 0.03070
Si23 -0.07242 -0.00287 -0.01139
Si24 0.07242 0.00287 0.01139
Ni1 0.02730 0.00152 0.05245
Ni2 -0.02730 -0.00152 -0.05245
Ni3 0.00074 -0.00174 -0.00951
Ni4 0.00660 0.00255 0.03955
Ni5 0.04103 0.00160 0.01600
Ni6 -0.04103 -0.00160 -0.01600
Ni7 0.02584 -0.00630 0.05299
Ni8 -0.02584 0.00630 -0.05299
Ni9 -0.00074 0.00174 0.00951
Ni10 -0.00660 -0.00255 -0.03955
Ni11 0.06768 0.00396 0.01301
Ni12 -0.06768 -0.00396 -0.01301
Ni13 0.02711 0.00196 0.04860
Ni14 -0.02711 -0.00196 -0.04860
Ni15 0.00240 -0.00101 -0.01925
Ni16 0.00336 0.00121 0.04414
Ni17 0.04506 0.00074 0.01627
Ni18 -0.04506 -0.00074 -0.01627
Ni19 0.02315 0.00835 0.06629
Ni20 -0.02315 -0.00835 -0.06629
Ni21 -0.00240 0.00101 0.01925
Ni22 -0.00336 -0.00121 -0.04414
Ni23 0.06022 -0.00244 0.00988
Ni24 -0.06022 0.00244 -0.00988
In1 0.00000 0.00000 0.00000
In2 0.05359 0.03492 0.01852
In3 -0.05359 -0.03492 -0.01852
In4 0.00707 0.01801 0.03362
In5 -0.01028 0.00035 -0.05451
In6 -0.01855 0.00496 -0.04111
In7 0.01028 -0.00035 0.05451
In8 0.01855 -0.00496 0.04111
In9 0.00354 0.01892 -0.03872
In10 0.00000 0.00000 0.00000
In11 -0.00707 -0.01801 -0.03362
In12 -0.00354 -0.01892 0.03872
In13 -0.00218 0.00734 -0.02860
In14 -0.05263 -0.01109 -0.00997
In15 0.00218 -0.00734 0.02860
In16 0.05263 0.01109 0.00997

strain xz -2%
stress 0.0019 -0.0281 -0.0752 0.0148 -1.1478 -0.0125
Si1 0.04422 0.00065 0.02670
Si2 -0.04422 -0.00065 -0.02670
Si3 0.01284 0.00115 0.04954
Si4 -0.01284 -0.00115 -0.04954
Si5 0.06253 0.00179 0.00779
Si6 -0.06253 -0.00179 -0.00779
Si7 0.05275 0.00024 -0.02485
Si8 -0.05275 -0.00024 0.02485
Si9 0.01058 0.00701 0.02208
Si10 -0.01058 -0.00701 -0.02208
Si11 0.08108 0.00365 0.01274
Si12 -0.08108 -0.00365 -0.01274
Si13 0.04511 0.00330 0.02492
Si14 -0.04511 -0.00330 -0.02492
Si15 0.00948 0.00071 0.05037
Si16 -0.00948 -0.00071 -0.05037
Si17 0.06341 -0.00018 0.00749
Si18 -0.06341 0.00018 -0.00749
Si19 0.05182 0.00266 -0.03052
Si20 -0.05182 -0.00266 0.03052
Si21 0.00359 -0.00273 0.01529
Si22 -0.00359 0.00273 -0.01529
Si23 0.07623 0.00290 0.01143
Si24 -0.07623 -0.00290 -0.01143
Ni1 -0.02665 -0.00074 -0.04600
Ni2 0.02665 0.00074 0.04600
Ni3 -0.00005 0.00252 0.00854
Ni4 -0.00771 -0.00239 -0.03738
Ni5 -0.03694 -0.00112 -0.01952
Ni6 0.03694 0.00112 0.01952
Ni7 -0.02624 0.00593 -0.05088
Ni8 0.02624 -0.00593 0.05088
Ni9 0.00005 -0.00252 -0.00854
Ni10 0.00771 0.00239 0.03738
Ni11 -0.06655 -0.00318 -0.01472
Ni12 0.06655 0.00318 0.01472
Ni13 -0.02557 -0.00278 -0.04283
Ni14 0.02557 0.00278 0.04283
Ni15 -0.00189 0.00054 0.01762
Ni16 -0.00485 -0.00144 -0.04141
Ni17 -0.04088 0.00003 -0.01905
Ni18 0.04088 -0.00003 0.01905
Ni19 -0.02312 -0.00838 -0.05905
Ni20 0.02312 0.00838 0.05905
Ni21 0.00189 -0.00054 -0.01762
Ni22 0.00485 0.00144 0.04141
Ni23 -0.06004 0.00213 -0.00696
Ni24 0.06004 -0.00213 0.00696
In1 0.00000 0.00000 0.00000
In2 -0.05808 -0.03435 -0.02479
In3 0.05808 0.03435 0.02479
In4 -0.01274 -0.01935 -0.03836
In5 0.01084 -0.00213 0.05720
In6 0.01958 -0.00372 0.04414
In7 -0.01084 0.00213 -0.05720
In8 -0.01958 0.00372 -0.04414
In9 -0.00265 -0.01914 0.03577
In10 0.00000 0.00000 0.00000
In11 0.01274 0.01935 0.03836
In12 0.00265 0.01914 -0.03577
In13 0.00094 -0.00393 0.02658
In14 0.05321 0.01001 0.01481
In15 -0.00094 0.00393 -0.02658
In16 -0.05321 -0.01001 -0.01481

strain xy +2%
stress -0.0560 -0.0849 -0.0099 0.1498 0.0219 1.6253
Si1 0.00146 -0.01966 0.00703
Si2 -0.00146 0.01966 -0.00703
Si3 0.00109 -0.07959 0.00304
Si4 -0.00109 0.07959 -0.00304
Si5 -0.00024 -0.03459 0.00240
Si6 0.00024 0.03459 -0.00240
Si7 0.00172 -0.00742 0.00491
Si8 -0.00172 0.00742 -0.00491
Si9 0.00391 -0.02788 0.00230
Si10 -0.00391 0.02788 -0.00230
Si11 -0.00333 -0.05532 -0.00967
Si12 0.00333 0.05532 0.00967
Si13 0.00002 -0.01783 0.00629
Si14 -0.00002 0.01783 -0.00629
Si15 0.00169 -0.07704 0.00247
Si16 -0.00169 0.07704 -0.00247
Si17 0.00125 -0.03347 0.00162
Si18 -0.00125 0.03347 -0.00162
Si19 0.00110 -0.01341 -0.00040
Si20 -0.00110 0.01341 0.00040
Si21 -0.00067 -0.03558 0.00724
Si22 0.00067 0.03558 -0.00724
Si23 0.00428 -0.06878 0.01068
Si24 -0.00428 0.06878 -0.01068
Ni1 0.00304 -0.09501 -0.00627
Ni2 -0.00304 0.09501 0.00627
Ni3 0.00033 0.01199 -0.00717
Ni4 -0.00161 -0.00943 -0.00169
Ni5 0.00155 -0.05236 -0.00410
Ni6 -0.00155 0.05236 0.00410
Ni7 -0.00152 -0.05027 0.00246
Ni8 0.00152 0.05027 -0.00246
Ni9 -0.00033 -0.01199 0.00717
Ni10 0.00161 0.00943 0.00169
Ni11 -0.00069 -0.04411 0.00431
Ni12 0.00069 0.04411 -0.00431
Ni13 0.00461 -0.09101 -0.00532
Ni14 -0.00461 0.09101 0.00532
Ni15 0.00007 0.01489 -0.00250
Ni16 0.00035 -0.01601 0.00040
Ni17 0.00074 -0.05118 -0.00620
Ni18 -0.00074 0.05118 0.00620
Ni19 0.00168 -0.06161 0.00098
Ni20 -0.00168 0.06161 -0.00098
Ni21 -0.00007 -0.01489 0.00250
Ni22 -0.00035 0.01601 -0.00040
Ni23 -0.00116 -0.04883 -0.01583
Ni24 0.00116 0.04883 0.01583
In1 0.00000 0.00000 0.00000
In2 0.00049 -0.04344 0.00713
In3 -0.00049 0.04344 -0.00713
In4 0.01519 -0.02063 -0.01064
In5 0.00243 0.05605 0.00557
In6 0.01015 0.02965 0.02115
In7 -0.00243 -0.05605 -0.00557
In8 -0.01015 -0.02965 -0.02115
In9 -0.00497 0.04201 0.03500
In10 0.00000 0.00000 0.00000
In11 -0.01519 0.02063 0.01064
In12 0.00497 -0.04201 -0.03500
In13 -0.02535 0.01048 -0.00088
In14 -0.01519 0.01154 -0.04365
In15 0.02535 -0.01048 0.00088
In16 0.01519 -0.01154 0.04365

strain xy -2%
stress -0.0249 -0.1043 -0.0362 -0.1555 -0.0036 -1.6138
Si1 0.00215 0.02027 0.00168
Si2 -0.00215 -0.02027 -0.00168
Si3 0.00192 0.08018 0.00516
Si4 -0.00192 -0.08018 -0.00516
Si5 0.00115 0.03474 0.00123
Si6 -0.00115 -0.03474 -0.00123
Si7 0.00125 0.00739 0.00757
Si8 -0.00125 -0.00739 -0.00757
Si9 -0.00335 0.02765 0.00558
Si10 0.00335 -0.02765 -0.00558
Si11 0.00522 0.05706 0.01316
Si12 -0.00522 -0.05706 -0.01316
Si13 0.00208 0.01874 0.00182
Si14 -0.00208 -0.01874 -0.00182
Si15 0.00041 0.07741 0.00571
Si16 -0.00041 -0.07741 -0.00571
Si17 0.00101 0.03418 0.00252
Si18 -0.00101 -0.03418 -0.00252
Si19 0.00096 0.01272 0.01221
Si20 -0.00096 -0.01272 -0.01221
Si21 0.00099 0.03580 -0.00010
Si22 -0.00099 -0.03580 0.00010
Si23 -0.00324 0.06808 -0.00747
Si24 0.00324 -0.06808 0.00747
Ni1 0.00192 0.09456 -0.00275
Ni2 -0.00192 -0.09456 0.00275
Ni3 -0.00178 -0.01165 0.00912
Ni4 0.00124 0.00922 0.00155
Ni5 -0.00011 0.05197 -0.00590
Ni6 0.00011 -0.05197 0.00590
Ni7 0.00170 0.05052 -0.01337
Ni8 -0.00170 -0.05052 0.01337
Ni9 0.00178 0.01165 -0.00912
Ni10 -0.00124 -0.00922 -0.00155
Ni11 0.00193 0.04558 -0.00727
Ni12 -0.00193 -0.04558 0.00727
Ni13 0.00102 0.09017 -0.00469
Ni14 -0.00102 -0.09017 0.00469
Ni15 -0.00207 -0.01538 0.00480
Ni16 -0.00031 0.01642 -0.00016
Ni17 0.00087 0.05135 -0.00436
Ni18 -0.00087 -0.05135 0.00436
Ni19 -0.00047 0.06038 -0.01350
Ni20 0.00047 -0.06038 0.01350
Ni21 0.00207 0.01538 -0.00480
Ni22 0.00031 -0.01642 0.00016
Ni23 0.00247 0.04927 0.01198
Ni24 -0.00247 -0.04927 -0.01198
In1 0.00000 0.00000 0.00000
In2 0.00290 0.04140 -0.01504
In3 -0.00290 -0.04140 0.01504
In4 -0.02047 0.01605 0.01447
In5 -0.00252 -0.05661 -0.00973
In6 -0.01234 -0.02383 -0.02043
In7 0.00252 0.05661 0.00973
In8 0.01234 0.02383 0.02043
In9 0.00247 -0.03619 -0.03580
In10 0.00000 0.00000 0.00000
In11 0.02047 -0.01605 -0.01447
In12 -0.00247 0.03619 0.03580
In13 0.02585 -0.00887 -0.00199
In14 0.01386 -0.01753 0.04646
In15 -0.02585 0.00887 0.00199
In16 -0.01386 0.01753 -0.04646
```

### The squeezed cell

Its vectors, as rows in Å, are:

```
 4.7436  -0.0011  -0.0198
-0.0139   7.5055  -0.0307
-0.2747  -1.1826  27.1049
```

It returned this stress in GPa, positive in tension:

```
-1.1557   0.0011   0.0012
 0.0011  -1.1532  -0.0073
 0.0012  -0.0073  -1.1773
```

So its pressure is +1.1615 GPa from the relaxed cell's 0.0006, at a volume -1.20% from it. The largest force left on an atom is 5.5 meV/Å. Its displaced cells returned these forces in eV/Å, with the shifts in Å:

```
at rest
Si1 0.00059 0.00005 -0.00054
Si2 -0.00059 -0.00005 0.00054
Si3 0.00058 0.00007 -0.00049
Si4 -0.00058 -0.00007 0.00049
Si5 0.00009 0.00008 -0.00033
Si6 -0.00009 -0.00008 0.00033
Si7 0.00029 0.00012 0.00169
Si8 -0.00029 -0.00012 -0.00169
Si9 -0.00013 0.00016 0.00075
Si10 0.00013 -0.00016 -0.00075
Si11 0.00021 0.00030 -0.00288
Si12 -0.00021 -0.00030 0.00288
Si13 0.00027 0.00039 -0.00063
Si14 -0.00027 -0.00039 0.00063
Si15 0.00038 -0.00002 -0.00023
Si16 -0.00038 0.00002 0.00023
Si17 0.00023 -0.00013 -0.00033
Si18 -0.00023 0.00013 0.00033
Si19 0.00025 -0.00006 0.00145
Si20 -0.00025 0.00006 -0.00145
Si21 -0.00013 0.00012 0.00050
Si22 0.00013 -0.00012 -0.00050
Si23 0.00094 -0.00065 -0.00207
Si24 -0.00094 0.00065 0.00207
Ni1 0.00002 -0.00012 0.00108
Ni2 -0.00002 0.00012 -0.00108
Ni3 0.00019 -0.00012 0.00132
Ni4 0.00029 0.00009 -0.00031
Ni5 0.00011 0.00008 0.00113
Ni6 -0.00011 -0.00008 -0.00113
Ni7 0.00136 0.00001 -0.00247
Ni8 -0.00136 -0.00001 0.00247
Ni9 -0.00019 0.00012 -0.00132
Ni10 -0.00029 -0.00009 0.00031
Ni11 0.00103 0.00080 0.00020
Ni12 -0.00103 -0.00080 -0.00020
Ni13 0.00027 -0.00027 0.00109
Ni14 -0.00027 0.00027 -0.00109
Ni15 -0.00007 0.00018 0.00117
Ni16 0.00035 0.00026 -0.00007
Ni17 0.00047 0.00018 0.00100
Ni18 -0.00047 -0.00018 -0.00100
Ni19 0.00058 -0.00077 -0.00251
Ni20 -0.00058 0.00077 0.00251
Ni21 0.00007 -0.00018 -0.00117
Ni22 -0.00035 -0.00026 0.00007
Ni23 0.00085 0.00077 0.00091
Ni24 -0.00085 -0.00077 -0.00091
In1 0.00000 0.00000 0.00000
In2 -0.00338 0.00006 -0.00148
In3 0.00338 -0.00006 0.00148
In4 -0.00076 0.00134 0.00513
In5 -0.00090 0.00016 0.00289
In6 0.00186 0.00159 -0.00333
In7 0.00090 -0.00016 -0.00289
In8 -0.00186 -0.00159 0.00333
In9 0.00102 0.00209 -0.00430
In10 0.00000 0.00000 0.00000
In11 0.00076 -0.00134 -0.00513
In12 -0.00102 -0.00209 0.00430
In13 0.00125 0.00029 0.00534
In14 0.00049 -0.00122 -0.00041
In15 -0.00125 -0.00029 -0.00534
In16 -0.00049 0.00122 0.00041

Si1 moved by 0.01500 0.00000 -0.00006
Si1 -0.09135 -0.00081 -0.00416
Si2 -0.00057 -0.00007 0.00049
Si3 0.00056 0.00066 -0.00055
Si4 0.00508 0.00250 0.00169
Si5 0.00288 0.00012 0.00384
Si6 -0.00024 -0.00007 0.00121
Si7 0.00038 0.00011 0.00166
Si8 0.01178 0.00005 0.00171
Si9 -0.00095 0.00015 0.00067
Si10 0.00018 -0.00013 -0.00073
Si11 0.00008 0.00029 -0.00286
Si12 -0.00058 -0.00013 0.00253
Si13 -0.00232 0.00036 -0.00026
Si14 -0.00094 -0.00038 0.00156
Si15 0.00032 -0.00060 -0.00025
Si16 0.00536 -0.00251 0.00134
Si17 0.00134 -0.00013 -0.00142
Si18 -0.00046 0.00011 0.00177
Si19 0.00045 -0.00004 0.00154
Si20 0.00613 0.00025 -0.00125
Si21 -0.00097 -0.00006 0.00038
Si22 0.00020 -0.00018 -0.00051
Si23 0.00081 -0.00067 -0.00219
Si24 -0.00090 0.00059 0.00169
Ni1 0.00210 -0.00322 0.00017
Ni2 0.00001 -0.00009 -0.00188
Ni3 0.01455 -0.02480 0.01158
Ni4 0.01345 0.01658 -0.00561
Ni5 0.00005 0.00008 0.00133
Ni6 0.00265 -0.00014 -0.01894
Ni7 0.00137 -0.00007 -0.00243
Ni8 -0.00127 -0.00017 0.00314
Ni9 -0.00007 -0.00022 -0.00165
Ni10 -0.00045 -0.00018 0.00028
Ni11 0.00156 0.00068 0.00046
Ni12 -0.00096 -0.00076 -0.00035
Ni13 0.00234 0.00289 -0.00015
Ni14 -0.00025 0.00047 -0.00187
Ni15 0.01417 0.02545 0.01079
Ni16 0.01345 -0.01610 -0.00474
Ni17 0.00069 0.00015 0.00185
Ni18 0.00082 -0.00015 -0.00030
Ni19 0.00054 -0.00074 -0.00253
Ni20 -0.00049 0.00102 0.00341
Ni21 0.00024 0.00017 -0.00157
Ni22 -0.00052 -0.00019 -0.00001
Ni23 0.00091 0.00085 0.00193
Ni24 -0.00090 -0.00079 -0.00080
In1 -0.00020 0.00013 -0.00019
In2 -0.00336 -0.00009 -0.00158
In3 0.00318 -0.00010 0.00139
In4 -0.00077 0.00129 0.00496
In5 -0.00109 0.00018 0.00298
In6 0.00187 0.00172 -0.00323
In7 0.00090 -0.00017 -0.00285
In8 -0.00133 -0.00165 0.00342
In9 0.00098 0.00221 -0.00411
In10 -0.00024 -0.00013 -0.00009
In11 0.00067 -0.00131 -0.00507
In12 -0.00109 -0.00210 0.00425
In13 0.00106 0.00029 0.00536
In14 0.00052 -0.00132 -0.00042
In15 -0.00115 -0.00030 -0.00531
In16 -0.00023 0.00122 0.00049

Si1 moved by -0.01500 0.00000 0.00006
Si1 0.09272 0.00092 0.00473
Si2 -0.00060 -0.00003 0.00059
Si3 0.00060 -0.00052 -0.00043
Si4 -0.00621 -0.00266 -0.00069
Si5 -0.00276 0.00003 -0.00440
Si6 0.00008 -0.00009 -0.00056
Si7 0.00020 0.00013 0.00171
Si8 -0.01272 -0.00030 -0.00595
Si9 0.00069 0.00016 0.00086
Si10 0.00009 -0.00019 -0.00076
Si11 0.00034 0.00030 -0.00290
Si12 0.00014 -0.00046 0.00322
Si13 0.00289 0.00043 -0.00105
Si14 0.00040 -0.00041 -0.00030
Si15 0.00043 0.00056 -0.00021
Si16 -0.00608 0.00258 -0.00087
Si17 -0.00092 -0.00013 0.00080
Si18 -0.00002 0.00014 -0.00110
Si19 0.00005 -0.00009 0.00136
Si20 -0.00662 -0.00013 -0.00163
Si21 0.00073 0.00032 0.00065
Si22 0.00006 -0.00006 -0.00049
Si23 0.00108 -0.00063 -0.00194
Si24 -0.00100 0.00071 0.00248
Ni1 -0.00203 0.00299 0.00195
Ni2 -0.00004 0.00034 -0.00029
Ni3 -0.01437 0.02545 -0.00933
Ni4 -0.01257 -0.01553 0.00464
Ni5 0.00016 0.00006 0.00093
Ni6 -0.00303 0.00000 0.01731
Ni7 0.00135 0.00009 -0.00250
Ni8 -0.00143 0.00015 0.00178
Ni9 -0.00032 0.00046 -0.00099
Ni10 -0.00013 -0.00001 0.00033
Ni11 0.00048 0.00092 -0.00004
Ni12 -0.00110 -0.00084 -0.00004
Ni13 -0.00177 -0.00346 0.00230
Ni14 -0.00029 0.00007 -0.00031
Ni15 -0.01451 -0.02599 -0.00883
Ni16 -0.01244 0.01576 0.00425
Ni17 0.00025 0.00021 0.00014
Ni18 -0.00176 -0.00021 -0.00171
Ni19 0.00062 -0.00080 -0.00249
Ni20 -0.00066 0.00053 0.00159
Ni21 -0.00010 -0.00052 -0.00077
Ni22 -0.00017 -0.00034 0.00014
Ni23 0.00079 0.00068 -0.00013
Ni24 -0.00079 -0.00074 -0.00102
In1 0.00021 -0.00016 0.00018
In2 -0.00339 0.00020 -0.00138
In3 0.00357 -0.00001 0.00158
In4 -0.00076 0.00137 0.00530
In5 -0.00071 0.00013 0.00280
In6 0.00184 0.00147 -0.00342
In7 0.00090 -0.00015 -0.00293
In8 -0.00238 -0.00154 0.00323
In9 0.00106 0.00198 -0.00450
In10 0.00025 0.00016 0.00008
In11 0.00086 -0.00136 -0.00519
In12 -0.00096 -0.00209 0.00436
In13 0.00145 0.00030 0.00534
In14 0.00047 -0.00113 -0.00040
In15 -0.00136 -0.00029 -0.00538
In16 -0.00077 0.00123 0.00033

Si1 moved by -0.00003 0.01500 -0.00006
Si1 0.00001 -0.22026 0.00098
Si2 -0.00060 -0.00032 0.00052
Si3 0.00070 0.00017 -0.00029
Si4 0.00170 0.00186 0.00679
Si5 0.00005 -0.00384 -0.00020
Si6 -0.00007 -0.00092 0.00035
Si7 0.00034 -0.00003 0.00163
Si8 -0.00050 0.00075 -0.00190
Si9 -0.00025 0.00068 -0.00545
Si10 0.00016 -0.00016 -0.00078
Si11 0.00020 0.00021 -0.00294
Si12 -0.00019 0.00023 0.00289
Si13 0.00030 0.01880 -0.00063
Si14 -0.00026 -0.00027 0.00063
Si15 0.00027 0.00011 -0.00051
Si16 -0.00276 0.00182 -0.00610
Si17 0.00023 0.00614 -0.00019
Si18 -0.00016 0.00172 0.00030
Si19 0.00024 0.00002 0.00143
Si20 -0.00017 0.01928 -0.00165
Si21 0.00002 0.00082 0.00668
Si22 0.00010 -0.00009 -0.00051
Si23 0.00094 -0.00058 -0.00213
Si24 -0.00096 0.00148 0.00207
Ni1 0.00080 0.01632 0.01310
Ni2 0.00004 0.00015 -0.00061
Ni3 -0.02563 0.04057 -0.01800
Ni4 0.01852 0.03062 -0.01106
Ni5 0.00009 0.00058 0.00114
Ni6 -0.00003 0.00110 -0.00129
Ni7 0.00142 0.00002 -0.00229
Ni8 -0.00102 0.00035 0.00065
Ni9 -0.00023 0.00002 -0.00117
Ni10 -0.00035 0.00003 0.00048
Ni11 0.00103 0.00151 0.00026
Ni12 -0.00101 -0.00075 -0.00027
Ni13 -0.00037 0.01402 -0.00936
Ni14 -0.00032 0.00027 -0.00145
Ni15 0.02443 0.03972 0.01903
Ni16 -0.01618 0.02864 0.00924
Ni17 0.00045 0.00028 0.00101
Ni18 -0.00042 -0.00188 -0.00101
Ni19 0.00050 -0.00077 -0.00260
Ni20 -0.00084 0.00138 0.00446
Ni21 0.00010 -0.00029 -0.00130
Ni22 -0.00032 -0.00017 -0.00005
Ni23 0.00092 0.00079 0.00081
Ni24 -0.00083 -0.00078 -0.00082
In1 -0.00070 0.00013 0.00175
In2 -0.00344 0.00005 -0.00143
In3 0.00339 -0.00005 0.00155
In4 -0.00078 0.00134 0.00513
In5 -0.00112 0.00044 0.00266
In6 0.00185 0.00164 -0.00338
In7 0.00093 -0.00022 -0.00290
In8 -0.00184 -0.00175 0.00337
In9 0.00105 0.00198 -0.00428
In10 0.00074 0.00021 -0.00177
In11 0.00077 -0.00128 -0.00513
In12 -0.00105 -0.00208 0.00437
In13 0.00132 0.00044 0.00548
In14 0.00057 -0.00124 -0.00042
In15 -0.00129 -0.00029 -0.00533
In16 -0.00046 0.00128 0.00046

Si1 moved by 0.00003 -0.01500 0.00006
Si1 0.00146 0.22039 0.00003
Si2 -0.00057 0.00022 0.00056
Si3 0.00047 -0.00002 -0.00070
Si4 -0.00286 -0.00205 -0.00572
Si5 0.00012 0.00399 -0.00051
Si6 -0.00009 0.00077 0.00032
Si7 0.00023 0.00026 0.00175
Si8 -0.00010 -0.00098 -0.00156
Si9 -0.00001 -0.00041 0.00688
Si10 0.00011 -0.00016 -0.00071
Si11 0.00023 0.00039 -0.00282
Si12 -0.00023 -0.00082 0.00288
Si13 0.00023 -0.01802 -0.00059
Si14 -0.00029 -0.00051 0.00065
Si15 0.00048 -0.00016 0.00005
Si16 0.00201 -0.00173 0.00665
Si17 0.00030 -0.00640 -0.00037
Si18 -0.00029 -0.00147 0.00033
Si19 0.00027 -0.00014 0.00148
Si20 -0.00035 -0.01916 -0.00145
Si21 -0.00027 -0.00053 -0.00574
Si22 0.00016 -0.00016 -0.00049
Si23 0.00094 -0.00071 -0.00201
Si24 -0.00093 -0.00019 0.00208
Ni1 -0.00065 -0.01535 -0.00980
Ni2 -0.00007 0.00009 -0.00153
Ni3 0.02426 -0.03861 0.01947
Ni4 -0.01651 -0.02847 0.00954
Ni5 0.00012 -0.00043 0.00114
Ni6 -0.00006 -0.00125 -0.00120
Ni7 0.00129 0.00000 -0.00265
Ni8 -0.00171 -0.00036 0.00429
Ni9 -0.00016 0.00022 -0.00148
Ni10 -0.00023 -0.00022 0.00013
Ni11 0.00104 0.00008 0.00019
Ni12 -0.00104 -0.00085 -0.00013
Ni13 0.00102 -0.01572 0.01264
Ni14 -0.00022 0.00028 -0.00072
Ni15 -0.02636 -0.04164 -0.01783
Ni16 0.01831 -0.03010 -0.01025
Ni17 0.00049 0.00008 0.00099
Ni18 -0.00051 0.00153 -0.00096
Ni19 0.00066 -0.00078 -0.00243
Ni20 -0.00032 0.00015 0.00058
Ni21 0.00004 -0.00006 -0.00105
Ni22 -0.00037 -0.00036 0.00018
Ni23 0.00080 0.00074 0.00103
Ni24 -0.00087 -0.00075 -0.00099
In1 0.00068 -0.00014 -0.00173
In2 -0.00330 0.00006 -0.00153
In3 0.00336 -0.00006 0.00141
In4 -0.00075 0.00133 0.00513
In5 -0.00069 -0.00013 0.00311
In6 0.00187 0.00155 -0.00328
In7 0.00088 -0.00010 -0.00287
In8 -0.00187 -0.00145 0.00329
In9 0.00099 0.00221 -0.00432
In10 -0.00076 -0.00021 0.00179
In11 0.00076 -0.00139 -0.00512
In12 -0.00100 -0.00211 0.00424
In13 0.00119 0.00015 0.00519
In14 0.00042 -0.00121 -0.00041
In15 -0.00121 -0.00030 -0.00536
In16 -0.00054 0.00117 0.00036

Si1 moved by -0.00015 -0.00065 0.01498
Si1 -0.00281 0.00958 -0.10207
Si2 -0.00064 -0.00005 0.00091
Si3 0.00030 -0.00032 -0.00024
Si4 0.00089 0.00246 -0.00320
Si5 0.00444 0.00031 0.01159
Si6 0.00017 -0.00002 -0.00056
Si7 0.00023 0.00013 0.00144
Si8 0.00462 -0.00008 0.00223
Si9 0.00005 -0.00291 0.00710
Si10 0.00016 -0.00010 -0.00077
Si11 0.00036 0.00034 -0.00268
Si12 0.00014 -0.00038 0.00425
Si13 0.00055 -0.00039 -0.00541
Si14 0.00067 -0.00036 0.00020
Si15 0.00014 0.00036 0.00000
Si16 0.00144 -0.00282 -0.00278
Si17 0.00053 -0.00037 0.00385
Si18 -0.00088 0.00000 0.00141
Si19 0.00006 -0.00005 0.00121
Si20 -0.00073 -0.00118 0.00071
Si21 0.00007 0.00332 0.00623
Si22 0.00008 -0.00018 -0.00051
Si23 0.00098 -0.00069 -0.00191
Si24 -0.00158 0.00060 0.00242
Ni1 0.00332 0.00852 0.00971
Ni2 -0.00077 0.00027 -0.00088
Ni3 0.00770 -0.01233 0.00685
Ni4 -0.00622 -0.01121 0.00819
Ni5 0.00000 0.00004 0.00103
Ni6 -0.01426 0.00003 0.02700
Ni7 0.00141 -0.00001 -0.00252
Ni8 -0.00204 -0.00090 0.00423
Ni9 -0.00027 0.00048 -0.00068
Ni10 -0.00039 -0.00012 0.00015
Ni11 0.00065 0.00081 0.00049
Ni12 -0.00108 -0.00084 -0.00020
Ni13 0.00367 -0.00982 0.01061
Ni14 -0.00111 0.00016 -0.00086
Ni15 0.00520 0.00869 0.00423
Ni16 -0.00445 0.00862 0.00725
Ni17 0.00004 0.00018 -0.00224
Ni18 0.00071 -0.00012 -0.00101
Ni19 0.00067 -0.00071 -0.00255
Ni20 -0.00125 0.00183 0.00395
Ni21 -0.00005 -0.00060 -0.00058
Ni22 -0.00042 -0.00023 -0.00007
Ni23 0.00068 0.00069 0.00085
Ni24 -0.00077 -0.00078 -0.00100
In1 -0.00021 0.00068 0.00237
In2 -0.00343 0.00004 -0.00154
In3 0.00341 -0.00010 0.00133
In4 -0.00086 0.00151 0.00511
In5 -0.00084 -0.00004 0.00304
In6 0.00181 0.00152 -0.00342
In7 0.00085 -0.00013 -0.00295
In8 -0.00178 -0.00145 0.00329
In9 0.00103 0.00221 -0.00437
In10 -0.00028 -0.00064 0.00261
In11 0.00080 -0.00137 -0.00521
In12 -0.00089 -0.00216 0.00445
In13 0.00149 0.00040 0.00558
In14 0.00048 -0.00119 -0.00043
In15 -0.00115 -0.00031 -0.00534
In16 -0.00063 0.00121 0.00013

Si1 moved by 0.00015 0.00065 -0.01498
Si1 0.00494 -0.00976 0.09765
Si2 -0.00054 -0.00004 0.00018
Si3 0.00087 0.00046 -0.00074
Si4 -0.00204 -0.00257 0.00405
Si5 -0.00410 -0.00014 -0.01180
Si6 -0.00034 -0.00013 0.00121
Si7 0.00036 0.00010 0.00193
Si8 -0.00547 -0.00017 -0.00587
Si9 -0.00031 0.00326 -0.00565
Si10 0.00010 -0.00022 -0.00072
Si11 0.00007 0.00025 -0.00306
Si12 -0.00053 -0.00021 0.00149
Si13 0.00005 0.00118 0.00407
Si14 -0.00122 -0.00043 0.00108
Si15 0.00061 -0.00041 -0.00045
Si16 -0.00217 0.00284 0.00309
Si17 -0.00005 0.00010 -0.00443
Si18 0.00039 0.00026 -0.00073
Si19 0.00045 -0.00007 0.00168
Si20 0.00018 0.00133 -0.00354
Si21 -0.00032 -0.00310 -0.00525
Si22 0.00017 -0.00006 -0.00049
Si23 0.00091 -0.00060 -0.00221
Si24 -0.00029 0.00070 0.00175
Ni1 -0.00318 -0.00806 -0.00710
Ni2 0.00073 -0.00003 -0.00129
Ni3 -0.00751 0.01233 -0.00404
Ni4 0.00699 0.01170 -0.00878
Ni5 0.00020 0.00011 0.00124
Ni6 0.01280 -0.00017 -0.02740
Ni7 0.00130 0.00002 -0.00242
Ni8 -0.00065 0.00093 0.00066
Ni9 -0.00011 -0.00024 -0.00195
Ni10 -0.00019 -0.00007 0.00046
Ni11 0.00139 0.00078 -0.00010
Ni12 -0.00098 -0.00076 -0.00021
Ni13 -0.00300 0.00837 -0.00779
Ni14 0.00056 0.00039 -0.00132
Ni15 -0.00536 -0.00833 -0.00169
Ni16 0.00520 -0.00819 -0.00732
Ni17 0.00090 0.00018 0.00418
Ni18 -0.00163 -0.00023 -0.00097
Ni19 0.00049 -0.00083 -0.00247
Ni20 0.00011 -0.00034 0.00103
Ni21 0.00019 0.00024 -0.00176
Ni22 -0.00027 -0.00030 0.00021
Ni23 0.00101 0.00084 0.00094
Ni24 -0.00092 -0.00075 -0.00082
In1 0.00022 -0.00065 -0.00233
In2 -0.00332 0.00007 -0.00142
In3 0.00334 -0.00001 0.00163
In4 -0.00066 0.00116 0.00515
In5 -0.00096 0.00036 0.00274
In6 0.00190 0.00167 -0.00324
In7 0.00095 -0.00019 -0.00282
In8 -0.00194 -0.00174 0.00336
In9 0.00102 0.00199 -0.00423
In10 0.00028 0.00060 -0.00256
In11 0.00073 -0.00130 -0.00504
In12 -0.00116 -0.00203 0.00416
In13 0.00102 0.00019 0.00511
In14 0.00051 -0.00126 -0.00039
In15 -0.00136 -0.00028 -0.00535
In16 -0.00037 0.00123 0.00069

Si3 moved by 0.01500 0.00000 -0.00006
Si1 0.00057 0.00017 -0.00082
Si2 0.00508 0.00227 0.00221
Si3 -0.20100 -0.00056 -0.00843
Si4 -0.00056 -0.00007 0.00058
Si5 0.00002 0.00167 -0.00095
Si6 0.00721 0.01043 -0.00665
Si7 -0.00076 0.00062 0.00194
Si8 -0.00024 -0.00006 -0.00177
Si9 -0.00011 0.00014 0.00071
Si10 0.00474 -0.00020 -0.00259
Si11 0.00037 0.00041 -0.00247
Si12 -0.00013 -0.00030 0.00283
Si13 0.00027 0.00030 -0.00089
Si14 0.00538 -0.00270 0.00232
Si15 -0.00087 0.00000 -0.00064
Si16 -0.00041 0.00002 0.00055
Si17 0.00020 -0.00173 -0.00096
Si18 0.00705 -0.01012 -0.00635
Si19 -0.00082 -0.00055 0.00159
Si20 -0.00022 0.00004 -0.00150
Si21 -0.00016 0.00013 0.00057
Si22 -0.00012 -0.00010 -0.00052
Si23 0.00114 -0.00076 -0.00177
Si24 -0.00086 0.00063 0.00202
Ni1 0.00000 -0.00012 0.00036
Ni2 0.10246 0.00013 -0.01124
Ni3 0.00014 -0.00013 0.00131
Ni4 0.00026 0.00010 -0.00006
Ni5 0.01862 -0.02611 0.01689
Ni6 -0.00024 -0.00017 -0.00175
Ni7 0.00211 -0.00001 -0.00308
Ni8 -0.00128 0.00001 0.00261
Ni9 0.01481 -0.00012 -0.03140
Ni10 0.01276 0.00001 0.01685
Ni11 0.00101 0.00082 0.00021
Ni12 -0.00124 -0.00076 -0.00043
Ni13 0.00083 -0.00028 0.00266
Ni14 -0.00133 0.00028 -0.00106
Ni15 -0.00015 0.00016 0.00147
Ni16 0.00057 0.00024 0.00000
Ni17 0.01903 0.02685 0.01670
Ni18 -0.00058 -0.00009 -0.00170
Ni19 0.00088 -0.00076 -0.00236
Ni20 -0.00066 0.00076 0.00257
Ni21 0.00037 -0.00024 -0.00018
Ni22 0.00017 -0.00029 -0.00074
Ni23 0.00083 0.00077 0.00097
Ni24 -0.00114 -0.00070 -0.00106
In1 0.00540 0.00004 0.01163
In2 -0.00325 0.00009 -0.00149
In3 0.00334 -0.00005 0.00148
In4 -0.00083 0.00127 0.00508
In5 -0.00089 0.00019 0.00283
In6 0.00169 0.00172 -0.00346
In7 0.00092 -0.00016 -0.00297
In8 -0.00185 -0.00164 0.00331
In9 0.00105 0.00205 -0.00424
In10 0.00072 -0.00002 0.00216
In11 0.00078 -0.00132 -0.00503
In12 -0.00092 -0.00208 0.00428
In13 0.00123 0.00032 0.00528
In14 0.00041 -0.00134 -0.00055
In15 -0.00130 -0.00034 -0.00524
In16 -0.00047 0.00124 0.00041

Si3 moved by -0.01500 0.00000 0.00006
Si1 0.00061 -0.00006 -0.00026
Si2 -0.00623 -0.00227 -0.00106
Si3 0.19693 0.00070 0.00834
Si4 -0.00061 -0.00007 0.00040
Si5 0.00017 -0.00150 0.00027
Si6 -0.00740 -0.01017 0.00707
Si7 0.00135 -0.00041 0.00139
Si8 -0.00034 -0.00017 -0.00161
Si9 -0.00015 0.00019 0.00078
Si10 -0.00448 -0.00012 0.00114
Si11 0.00005 0.00018 -0.00329
Si12 -0.00030 -0.00029 0.00293
Si13 0.00028 0.00048 -0.00038
Si14 -0.00590 0.00181 -0.00098
Si15 0.00166 -0.00004 0.00018
Si16 -0.00035 0.00003 -0.00008
Si17 0.00028 0.00146 0.00029
Si18 -0.00754 0.00996 0.00677
Si19 0.00133 0.00045 0.00126
Si20 -0.00029 0.00008 -0.00140
Si21 -0.00009 0.00011 0.00044
Si22 0.00038 -0.00015 -0.00050
Si23 0.00075 -0.00053 -0.00237
Si24 -0.00103 0.00066 0.00211
Ni1 0.00005 -0.00012 0.00176
Ni2 -0.09747 0.00011 0.00787
Ni3 0.00025 -0.00011 0.00132
Ni4 0.00032 0.00008 -0.00054
Ni5 -0.01852 0.02703 -0.01505
Ni6 0.00003 0.00003 -0.00050
Ni7 0.00059 0.00003 -0.00188
Ni8 -0.00144 -0.00002 0.00233
Ni9 -0.01526 0.00036 0.02978
Ni10 -0.01313 -0.00019 -0.01537
Ni11 0.00105 0.00078 0.00018
Ni12 -0.00081 -0.00083 0.00004
Ni13 -0.00030 -0.00027 -0.00048
Ni14 0.00079 0.00027 -0.00112
Ni15 0.00001 0.00019 0.00088
Ni16 0.00013 0.00029 -0.00014
Ni17 -0.01820 -0.02727 -0.01512
Ni18 -0.00035 -0.00027 -0.00027
Ni19 0.00028 -0.00079 -0.00267
Ni20 -0.00049 0.00079 0.00245
Ni21 -0.00022 -0.00011 -0.00215
Ni22 -0.00085 -0.00023 0.00089
Ni23 0.00087 0.00076 0.00085
Ni24 -0.00055 -0.00084 -0.00076
In1 -0.00523 -0.00004 -0.01189
In2 -0.00350 0.00002 -0.00147
In3 0.00341 -0.00006 0.00149
In4 -0.00070 0.00140 0.00517
In5 -0.00092 0.00013 0.00294
In6 0.00202 0.00148 -0.00320
In7 0.00089 -0.00016 -0.00280
In8 -0.00186 -0.00155 0.00335
In9 0.00099 0.00214 -0.00437
In10 -0.00071 0.00002 -0.00216
In11 0.00075 -0.00135 -0.00523
In12 -0.00112 -0.00211 0.00433
In13 0.00127 0.00027 0.00541
In14 0.00059 -0.00111 -0.00027
In15 -0.00121 -0.00025 -0.00544
In16 -0.00052 0.00121 0.00041

Si3 moved by -0.00003 0.01500 -0.00006
Si1 0.00117 0.00014 -0.00092
Si2 0.00199 0.00188 0.00318
Si3 0.00185 -0.13594 0.00199
Si4 -0.00058 0.00015 0.00045
Si5 0.00062 -0.00077 0.00047
Si6 0.00997 0.01509 -0.00977
Si7 -0.00091 0.00063 0.00497
Si8 -0.00032 -0.00007 -0.00160
Si9 -0.00014 0.00018 0.00074
Si10 0.00012 -0.00056 -0.00074
Si11 -0.00013 0.00025 -0.00305
Si12 -0.00029 -0.00024 0.00286
Si13 -0.00035 0.00055 -0.00020
Si14 -0.00286 0.00141 -0.00209
Si15 0.00039 0.00869 -0.00033
Si16 -0.00038 -0.00012 0.00020
Si17 -0.00032 -0.00093 -0.00115
Si18 -0.00950 0.01419 0.00960
Si19 0.00144 0.00039 -0.00175
Si20 -0.00024 0.00012 -0.00153
Si21 -0.00010 0.00006 0.00050
Si22 0.00010 0.00044 -0.00053
Si23 0.00134 -0.00074 -0.00181
Si24 -0.00089 0.00065 0.00203
Ni1 0.00005 -0.00010 0.00105
Ni2 -0.00044 -0.00245 -0.00091
Ni3 0.00019 -0.00049 0.00134
Ni4 0.00031 0.00003 -0.00032
Ni5 -0.02333 0.05017 -0.02080
Ni6 0.00055 -0.00022 -0.00269
Ni7 0.00138 0.00069 -0.00254
Ni8 -0.00136 0.00002 0.00246
Ni9 -0.00036 -0.00376 -0.00122
Ni10 -0.00035 0.00608 0.00024
Ni11 0.00109 0.00079 0.00020
Ni12 -0.00092 -0.00084 0.00013
Ni13 0.00032 -0.00035 0.00106
Ni14 -0.00016 -0.00416 -0.00102
Ni15 -0.00008 0.00074 0.00111
Ni16 0.00033 0.00021 -0.00005
Ni17 0.02247 0.04818 0.02128
Ni18 -0.00112 -0.00037 0.00068
Ni19 0.00055 0.00001 -0.00252
Ni20 -0.00058 0.00076 0.00246
Ni21 -0.00006 0.00190 -0.00123
Ni22 -0.00029 -0.00100 0.00001
Ni23 0.00074 0.00077 0.00101
Ni24 -0.00094 -0.00070 -0.00114
In1 0.00001 -0.00458 0.00000
In2 -0.00337 0.00011 -0.00152
In3 0.00340 -0.00008 0.00152
In4 -0.00078 0.00128 0.00512
In5 -0.00088 0.00011 0.00292
In6 0.00185 0.00153 -0.00332
In7 0.00096 -0.00002 -0.00287
In8 -0.00186 -0.00153 0.00332
In9 0.00098 0.00207 -0.00427
In10 0.00001 0.00353 -0.00011
In11 0.00083 -0.00138 -0.00510
In12 -0.00107 -0.00204 0.00429
In13 0.00124 0.00034 0.00533
In14 0.00045 -0.00130 -0.00044
In15 -0.00128 -0.00058 -0.00543
In16 -0.00048 0.00121 0.00045

Si3 moved by 0.00003 -0.01500 0.00006
Si1 -0.00001 -0.00005 -0.00016
Si2 -0.00317 -0.00200 -0.00210
Si3 0.00237 0.13612 0.00205
Si4 -0.00057 -0.00030 0.00053
Si5 -0.00042 0.00090 -0.00112
Si6 -0.00947 -0.01450 0.00959
Si7 0.00148 -0.00041 -0.00156
Si8 -0.00026 -0.00017 -0.00177
Si9 -0.00012 0.00014 0.00075
Si10 0.00016 0.00023 -0.00083
Si11 0.00056 0.00035 -0.00270
Si12 -0.00013 -0.00035 0.00289
Si13 0.00088 0.00025 -0.00107
Si14 0.00231 -0.00218 0.00336
Si15 0.00040 -0.00874 -0.00004
Si16 -0.00038 0.00017 0.00025
Si17 0.00081 0.00070 0.00050
Si18 0.00969 -0.01465 -0.00976
Si19 -0.00095 -0.00050 0.00468
Si20 -0.00026 0.00001 -0.00136
Si21 -0.00016 0.00019 0.00051
Si22 0.00015 -0.00068 -0.00047
Si23 0.00055 -0.00056 -0.00232
Si24 -0.00100 0.00064 0.00211
Ni1 -0.00002 -0.00014 0.00114
Ni2 -0.00038 0.00269 -0.00121
Ni3 0.00019 0.00025 0.00130
Ni4 0.00026 0.00016 -0.00027
Ni5 0.02178 -0.04716 0.02155
Ni6 -0.00075 0.00007 0.00042
Ni7 0.00132 -0.00068 -0.00247
Ni8 -0.00135 -0.00004 0.00248
Ni9 0.00011 0.00398 -0.00185
Ni10 -0.00040 -0.00626 0.00007
Ni11 0.00096 0.00081 0.00018
Ni12 -0.00114 -0.00075 -0.00052
Ni13 0.00021 -0.00020 0.00112
Ni14 -0.00050 0.00471 -0.00114
Ni15 -0.00006 -0.00039 0.00122
Ni16 0.00036 0.00032 -0.00009
Ni17 -0.02332 -0.05071 -0.02079
Ni18 0.00019 0.00001 -0.00267
Ni19 0.00061 -0.00156 -0.00251
Ni20 -0.00057 0.00078 0.00256
Ni21 0.00017 -0.00225 -0.00103
Ni22 -0.00040 0.00047 0.00012
Ni23 0.00096 0.00076 0.00080
Ni24 -0.00076 -0.00083 -0.00068
In1 0.00011 0.00458 0.00024
In2 -0.00338 0.00000 -0.00144
In3 0.00335 -0.00003 0.00145
In4 -0.00075 0.00139 0.00513
In5 -0.00092 0.00021 0.00286
In6 0.00186 0.00167 -0.00334
In7 0.00084 -0.00029 -0.00291
In8 -0.00185 -0.00166 0.00334
In9 0.00106 0.00211 -0.00433
In10 -0.00004 -0.00353 0.00006
In11 0.00070 -0.00129 -0.00516
In12 -0.00098 -0.00215 0.00431
In13 0.00127 0.00025 0.00536
In14 0.00054 -0.00115 -0.00038
In15 -0.00123 -0.00001 -0.00526
In16 -0.00052 0.00123 0.00037

Si3 moved by -0.00015 -0.00065 0.01498
Si1 0.00050 0.00025 -0.00027
Si2 0.00040 0.00610 -0.00297
Si3 -0.00583 0.00503 -0.16639
Si4 -0.00049 -0.00013 -0.00115
Si5 -0.00007 0.00054 -0.00105
Si6 -0.00760 -0.01190 0.01065
Si7 0.00001 0.00561 0.00678
Si8 -0.00033 -0.00001 -0.00151
Si9 -0.00008 0.00016 0.00075
Si10 -0.00176 0.00006 0.01149
Si11 0.00049 0.00003 -0.00223
Si12 -0.00017 -0.00028 0.00282
Si13 0.00030 0.00014 -0.00046
Si14 0.00092 -0.00666 -0.00262
Si15 0.00001 -0.00037 -0.00347
Si16 -0.00010 0.00008 -0.00098
Si17 0.00013 -0.00055 -0.00096
Si18 -0.00669 0.01042 0.00937
Si19 -0.00014 -0.00563 0.00688
Si20 -0.00025 -0.00011 -0.00122
Si21 0.00002 0.00014 0.00039
Si22 0.00023 -0.00014 -0.00001
Si23 0.00124 -0.00046 -0.00134
Si24 -0.00099 0.00063 0.00198
Ni1 0.00019 -0.00006 0.00047
Ni2 -0.00457 0.00045 0.00323
Ni3 0.00011 -0.00007 0.00087
Ni4 0.00027 0.00009 -0.00015
Ni5 0.01281 -0.01956 0.01198
Ni6 -0.00036 -0.00034 -0.00114
Ni7 0.00141 -0.00002 -0.00075
Ni8 -0.00138 0.00000 0.00234
Ni9 -0.02549 0.00082 0.04668
Ni10 0.01645 -0.00042 0.03031
Ni11 0.00099 0.00077 0.00022
Ni12 -0.00077 -0.00100 -0.00071
Ni13 0.00034 -0.00026 0.00152
Ni14 -0.00101 0.00047 0.00003
Ni15 0.00027 0.00010 0.00089
Ni16 -0.00013 0.00030 0.00037
Ni17 0.01129 0.01587 0.01025
Ni18 -0.00071 0.00008 -0.00119
Ni19 0.00090 -0.00083 -0.00213
Ni20 -0.00058 0.00075 0.00255
Ni21 0.00048 -0.00017 -0.00073
Ni22 -0.00117 -0.00029 0.00070
Ni23 0.00086 0.00079 0.00087
Ni24 -0.00057 -0.00065 -0.00152
In1 0.01180 0.00028 0.02798
In2 -0.00329 0.00009 -0.00150
In3 0.00340 -0.00005 0.00155
In4 -0.00068 0.00136 0.00511
In5 -0.00098 0.00008 0.00296
In6 0.00181 0.00137 -0.00327
In7 0.00085 -0.00010 -0.00253
In8 -0.00181 -0.00155 0.00331
In9 0.00091 0.00214 -0.00437
In10 -0.00109 -0.00010 0.00239
In11 0.00081 -0.00136 -0.00515
In12 -0.00110 -0.00216 0.00435
In13 0.00129 0.00033 0.00547
In14 0.00055 -0.00088 -0.00030
In15 -0.00137 -0.00038 -0.00580
In16 -0.00050 0.00117 0.00036

Si3 moved by 0.00015 0.00065 -0.01498
Si1 0.00068 -0.00016 -0.00082
Si2 -0.00161 -0.00615 0.00397
Si3 0.00822 -0.00540 0.16061
Si4 -0.00065 -0.00002 0.00218
Si5 0.00029 -0.00042 0.00036
Si6 0.00774 0.01220 -0.01025
Si7 0.00058 -0.00523 -0.00337
Si8 -0.00025 -0.00023 -0.00187
Si9 -0.00018 0.00016 0.00074
Si10 0.00201 -0.00037 -0.01271
Si11 -0.00007 0.00057 -0.00353
Si12 -0.00026 -0.00031 0.00293
Si13 0.00025 0.00065 -0.00081
Si14 -0.00151 0.00583 0.00381
Si15 0.00074 0.00033 0.00305
Si16 -0.00067 -0.00003 0.00144
Si17 0.00038 0.00035 0.00028
Si18 0.00645 -0.01049 -0.00888
Si19 0.00065 0.00536 -0.00394
Si20 -0.00026 0.00024 -0.00168
Si21 -0.00028 0.00011 0.00062
Si22 0.00002 -0.00011 -0.00101
Si23 0.00064 -0.00084 -0.00279
Si24 -0.00090 0.00066 0.00215
Ni1 -0.00015 -0.00018 0.00162
Ni2 0.00407 -0.00020 -0.00490
Ni3 0.00027 -0.00017 0.00178
Ni4 0.00030 0.00010 -0.00045
Ni5 -0.01287 0.02016 -0.00959
Ni6 0.00017 0.00019 -0.00116
Ni7 0.00130 0.00003 -0.00423
Ni8 -0.00133 -0.00002 0.00260
Ni9 0.02305 -0.00050 -0.04632
Ni10 -0.01539 0.00025 -0.02731
Ni11 0.00107 0.00083 0.00017
Ni12 -0.00128 -0.00060 0.00031
Ni13 0.00017 -0.00029 0.00063
Ni14 0.00047 0.00008 -0.00216
Ni15 -0.00042 0.00025 0.00146
Ni16 0.00082 0.00023 -0.00052
Ni17 -0.01044 -0.01568 -0.00805
Ni18 -0.00022 -0.00044 -0.00084
Ni19 0.00026 -0.00071 -0.00286
Ni20 -0.00057 0.00079 0.00247
Ni21 -0.00034 -0.00018 -0.00158
Ni22 0.00047 -0.00024 -0.00057
Ni23 0.00084 0.00074 0.00095
Ni24 -0.00112 -0.00087 -0.00031
In1 -0.01234 -0.00029 -0.02908
In2 -0.00346 0.00003 -0.00146
In3 0.00334 -0.00007 0.00141
In4 -0.00085 0.00131 0.00514
In5 -0.00082 0.00024 0.00282
In6 0.00191 0.00182 -0.00339
In7 0.00096 -0.00022 -0.00324
In8 -0.00190 -0.00163 0.00335
In9 0.00114 0.00205 -0.00424
In10 0.00107 0.00010 -0.00238
In11 0.00072 -0.00131 -0.00511
In12 -0.00095 -0.00203 0.00425
In13 0.00122 0.00026 0.00522
In14 0.00044 -0.00157 -0.00051
In15 -0.00114 -0.00022 -0.00489
In16 -0.00049 0.00128 0.00046

Si5 moved by 0.01500 0.00000 -0.00006
Si1 0.00346 0.00004 0.00368
Si2 -0.00076 -0.00004 0.00080
Si3 0.00051 0.00058 -0.00064
Si4 0.00670 0.00984 -0.00687
Si5 -0.12893 -0.00072 -0.00672
Si6 0.00076 -0.00008 0.00065
Si7 0.00026 0.00012 0.00168
Si8 -0.00041 -0.00017 -0.00129
Si9 -0.00009 0.00054 0.00096
Si10 0.00022 -0.00020 -0.00053
Si11 0.00015 0.00032 -0.00272
Si12 -0.00024 -0.00033 0.00294
Si13 0.00143 0.00037 -0.00030
Si14 -0.00038 -0.00040 -0.00009
Si15 0.00031 -0.00056 -0.00032
Si16 0.00680 -0.00959 -0.00686
Si17 -0.00029 -0.00017 -0.00041
Si18 -0.00055 0.00017 0.00597
Si19 0.00018 -0.00007 0.00190
Si20 -0.00011 0.00004 -0.00191
Si21 -0.00009 -0.00021 0.00076
Si22 0.00017 -0.00005 -0.00025
Si23 0.00094 -0.00071 -0.00219
Si24 -0.00113 0.00066 0.00199
Ni1 0.01152 -0.01404 0.00832
Ni2 0.00007 0.00019 -0.00006
Ni3 0.00049 0.00015 0.00153
Ni4 0.00104 -0.00002 -0.00071
Ni5 0.00031 0.00007 0.00303
Ni6 0.06013 -0.00017 -0.00896
Ni7 0.00140 0.00009 -0.00278
Ni8 -0.00149 -0.00010 0.00255
Ni9 -0.00032 0.00046 -0.00150
Ni10 0.00000 -0.00006 0.00035
Ni11 0.00094 0.00078 0.00012
Ni12 -0.00091 -0.00079 -0.00033
Ni13 0.01173 0.01415 0.00844
Ni14 -0.00023 0.00019 -0.00007
Ni15 0.00019 -0.00008 0.00136
Ni16 0.00114 0.00034 -0.00053
Ni17 0.00648 0.00019 0.00114
Ni18 0.00021 -0.00010 -0.00052
Ni19 0.00058 -0.00090 -0.00291
Ni20 -0.00066 0.00093 0.00255
Ni21 -0.00001 -0.00052 -0.00137
Ni22 -0.00007 -0.00028 0.00010
Ni23 0.00113 0.00076 0.00074
Ni24 -0.00082 -0.00075 -0.00076
In1 0.00918 -0.00284 0.00006
In2 -0.00338 0.00008 -0.00149
In3 0.00336 -0.00006 0.00147
In4 -0.00075 0.00134 0.00511
In5 -0.00100 0.00013 0.00284
In6 0.00187 0.00155 -0.00331
In7 0.00089 -0.00013 -0.00285
In8 -0.00181 -0.00156 0.00331
In9 0.00103 0.00205 -0.00431
In10 0.00909 0.00296 0.00000
In11 0.00078 -0.00128 -0.00517
In12 -0.00102 -0.00210 0.00434
In13 0.00113 0.00027 0.00533
In14 0.00054 -0.00124 -0.00044
In15 -0.00124 -0.00028 -0.00532
In16 -0.00044 0.00126 0.00046

Si5 moved by -0.01500 0.00000 0.00006
Si1 -0.00218 0.00006 -0.00481
Si2 -0.00043 -0.00006 0.00029
Si3 0.00066 -0.00045 -0.00033
Si4 -0.00791 -0.00963 0.00757
Si5 0.12669 0.00089 0.00907
Si6 -0.00092 -0.00007 -0.00003
Si7 0.00032 0.00012 0.00169
Si8 -0.00016 -0.00006 -0.00206
Si9 -0.00017 -0.00021 0.00056
Si10 0.00004 -0.00013 -0.00096
Si11 0.00028 0.00028 -0.00303
Si12 -0.00018 -0.00027 0.00284
Si13 -0.00086 0.00042 -0.00098
Si14 -0.00015 -0.00039 0.00130
Si15 0.00044 0.00052 -0.00012
Si16 -0.00760 0.00929 0.00705
Si17 0.00074 -0.00009 -0.00017
Si18 -0.00004 0.00009 -0.00565
Si19 0.00032 -0.00005 0.00099
Si20 -0.00040 0.00009 -0.00098
Si21 -0.00016 0.00046 0.00027
Si22 0.00008 -0.00020 -0.00075
Si23 0.00095 -0.00058 -0.00194
Si24 -0.00076 0.00064 0.00215
Ni1 -0.01154 0.01434 -0.00657
Ni2 -0.00010 0.00008 -0.00207
Ni3 -0.00008 -0.00031 0.00105
Ni4 -0.00045 0.00021 0.00005
Ni5 -0.00011 0.00008 -0.00077
Ni6 -0.05792 0.00001 0.00531
Ni7 0.00131 -0.00008 -0.00216
Ni8 -0.00123 0.00008 0.00238
Ni9 -0.00007 -0.00021 -0.00112
Ni10 -0.00057 -0.00012 0.00027
Ni11 0.00112 0.00082 0.00025
Ni12 -0.00114 -0.00081 -0.00006
Ni13 -0.01123 -0.01524 -0.00666
Ni14 -0.00030 0.00033 -0.00208
Ni15 -0.00032 0.00036 0.00093
Ni16 -0.00043 0.00018 0.00034
Ni17 -0.00546 0.00017 0.00081
Ni18 -0.00109 -0.00025 -0.00150
Ni19 0.00057 -0.00064 -0.00211
Ni20 -0.00050 0.00061 0.00246
Ni21 0.00015 0.00015 -0.00095
Ni22 -0.00062 -0.00026 0.00005
Ni23 0.00056 0.00077 0.00106
Ni24 -0.00087 -0.00078 -0.00106
In1 -0.00919 0.00304 0.00007
In2 -0.00337 0.00003 -0.00147
In3 0.00339 -0.00005 0.00149
In4 -0.00078 0.00134 0.00514
In5 -0.00081 0.00018 0.00294
In6 0.00185 0.00163 -0.00335
In7 0.00091 -0.00018 -0.00293
In8 -0.00191 -0.00163 0.00334
In9 0.00101 0.00214 -0.00429
In10 -0.00911 -0.00316 0.00012
In11 0.00075 -0.00139 -0.00508
In12 -0.00103 -0.00209 0.00427
In13 0.00137 0.00032 0.00536
In14 0.00044 -0.00120 -0.00039
In15 -0.00127 -0.00031 -0.00538
In16 -0.00055 0.00119 0.00036

Si5 moved by -0.00003 0.01500 -0.00006
Si1 0.00062 -0.00387 -0.00047
Si2 -0.00057 -0.00089 0.00057
Si3 0.00216 -0.00075 -0.00001
Si4 0.01001 0.01506 -0.01119
Si5 0.00037 -0.12518 0.00207
Si6 -0.00009 -0.00188 0.00035
Si7 0.00027 -0.00014 0.00171
Si8 -0.00025 -0.00011 -0.00175
Si9 -0.00029 0.00011 0.00049
Si10 0.00017 -0.00025 -0.00085
Si11 0.00025 0.00018 -0.00289
Si12 -0.00020 -0.00042 0.00288
Si13 0.00030 0.00665 -0.00081
Si14 -0.00026 0.00119 0.00062
Si15 -0.00125 -0.00090 -0.00068
Si16 -0.01007 0.01413 0.01064
Si17 0.00027 0.01273 -0.00039
Si18 -0.00017 0.01204 0.00016
Si19 0.00025 0.00047 0.00148
Si20 -0.00029 0.00068 -0.00149
Si21 -0.00003 0.00018 0.00073
Si22 0.00012 -0.00018 -0.00039
Si23 0.00094 -0.00058 -0.00204
Si24 -0.00094 0.00066 0.00207
Ni1 -0.01183 0.02978 -0.00897
Ni2 0.00152 0.00124 0.00348
Ni3 -0.00028 -0.00141 0.00118
Ni4 0.00035 0.00087 -0.00067
Ni5 0.00013 0.00018 0.00106
Ni6 -0.00031 0.00063 -0.00107
Ni7 0.00150 0.00005 -0.00219
Ni8 -0.00150 -0.00008 0.00245
Ni9 -0.00053 -0.00005 -0.00118
Ni10 -0.00040 0.00043 0.00183
Ni11 0.00107 0.00080 0.00019
Ni12 -0.00105 -0.00062 -0.00022
Ni13 0.01125 0.02873 0.00991
Ni14 -0.00184 0.00132 -0.00550
Ni15 0.00044 -0.00115 0.00148
Ni16 0.00023 0.00115 0.00044
Ni17 0.00047 -0.00048 0.00092
Ni18 -0.00039 -0.00170 -0.00108
Ni19 0.00045 -0.00080 -0.00280
Ni20 -0.00050 0.00064 0.00255
Ni21 0.00037 -0.00033 -0.00133
Ni22 -0.00021 0.00029 -0.00149
Ni23 0.00085 0.00095 0.00093
Ni24 -0.00084 -0.00077 -0.00092
In1 -0.00313 0.00569 0.00588
In2 -0.00339 0.00013 -0.00146
In3 0.00337 -0.00005 0.00156
In4 -0.00076 0.00135 0.00513
In5 -0.00088 0.00013 0.00287
In6 0.00187 0.00159 -0.00336
In7 0.00090 -0.00018 -0.00291
In8 -0.00187 -0.00156 0.00332
In9 0.00103 0.00202 -0.00433
In10 0.00292 0.00566 -0.00569
In11 0.00080 -0.00134 -0.00517
In12 -0.00106 -0.00210 0.00430
In13 0.00127 0.00037 0.00531
In14 0.00046 -0.00123 -0.00038
In15 -0.00128 -0.00025 -0.00527
In16 -0.00050 0.00118 0.00042

Si5 moved by 0.00003 -0.01500 0.00006
Si1 0.00058 0.00396 -0.00046
Si2 -0.00059 0.00080 0.00053
Si3 -0.00101 0.00092 -0.00094
Si4 -0.01054 -0.01452 0.01150
Si5 0.00150 0.12539 0.00104
Si6 -0.00008 0.00173 0.00035
Si7 0.00030 0.00038 0.00167
Si8 -0.00034 -0.00012 -0.00162
Si9 0.00004 0.00022 0.00099
Si10 0.00009 -0.00007 -0.00063
Si11 0.00018 0.00042 -0.00286
Si12 -0.00023 -0.00017 0.00287
Si13 0.00022 -0.00586 -0.00058
Si14 -0.00030 -0.00198 0.00066
Si15 0.00198 0.00083 0.00025
Si16 0.00995 -0.01477 -0.01083
Si17 0.00027 -0.01299 -0.00028
Si18 -0.00032 -0.01178 0.00018
Si19 0.00026 -0.00060 0.00142
Si20 -0.00023 -0.00055 -0.00142
Si21 -0.00022 0.00006 0.00027
Si22 0.00014 -0.00007 -0.00061
Si23 0.00094 -0.00071 -0.00209
Si24 -0.00095 0.00063 0.00207
Ni1 0.01070 -0.02809 0.00984
Ni2 -0.00155 -0.00097 -0.00559
Ni3 0.00064 0.00119 0.00145
Ni4 0.00021 -0.00070 0.00011
Ni5 0.00008 -0.00003 0.00117
Ni6 -0.00019 -0.00078 -0.00113
Ni7 0.00121 -0.00003 -0.00276
Ni8 -0.00122 0.00006 0.00249
Ni9 0.00015 0.00028 -0.00145
Ni10 -0.00017 -0.00062 -0.00123
Ni11 0.00100 0.00079 0.00021
Ni12 -0.00101 -0.00098 -0.00018
Ni13 -0.01190 -0.03126 -0.00902
Ni14 0.00131 -0.00080 0.00338
Ni15 -0.00060 0.00149 0.00085
Ni16 0.00045 -0.00061 -0.00053
Ni17 0.00050 0.00084 0.00100
Ni18 -0.00055 0.00135 -0.00096
Ni19 0.00070 -0.00075 -0.00223
Ni20 -0.00066 0.00091 0.00248
Ni21 -0.00022 -0.00002 -0.00101
Ni22 -0.00048 -0.00081 0.00162
Ni23 0.00085 0.00058 0.00090
Ni24 -0.00085 -0.00076 -0.00090
In1 0.00299 -0.00562 -0.00575
In2 -0.00336 -0.00002 -0.00150
In3 0.00338 -0.00006 0.00140
In4 -0.00077 0.00133 0.00512
In5 -0.00093 0.00019 0.00291
In6 0.00185 0.00160 -0.00330
In7 0.00091 -0.00014 -0.00287
In8 -0.00184 -0.00163 0.00334
In9 0.00102 0.00216 -0.00428
In10 -0.00307 -0.00573 0.00582
In11 0.00073 -0.00133 -0.00508
In12 -0.00099 -0.00209 0.00431
In13 0.00123 0.00022 0.00538
In14 0.00054 -0.00122 -0.00044
In15 -0.00122 -0.00034 -0.00542
In16 -0.00049 0.00127 0.00040

Si5 moved by -0.00015 -0.00065 0.01498
Si1 0.00456 0.00042 0.01095
Si2 0.00030 0.00001 -0.00033
Si3 -0.00010 0.00091 -0.00114
Si4 -0.00770 -0.01016 0.01089
Si5 -0.00727 0.00527 -0.14260
Si6 0.00025 0.00000 -0.00009
Si7 0.00007 0.00011 0.00163
Si8 0.00059 -0.00008 -0.00188
Si9 0.00003 0.00001 0.00105
Si10 0.00016 -0.00022 -0.00088
Si11 0.00022 0.00030 -0.00276
Si12 -0.00024 -0.00028 0.00287
Si13 -0.00098 -0.00009 0.00356
Si14 0.00119 -0.00040 0.00173
Si15 -0.00015 -0.00082 -0.00076
Si16 -0.00642 0.00856 0.00920
Si17 0.00002 -0.00079 -0.00304
Si18 0.00600 -0.00019 0.06341
Si19 0.00001 -0.00005 0.00164
Si20 0.00030 -0.00001 -0.00107
Si21 -0.00002 0.00027 0.00078
Si22 0.00009 -0.00007 -0.00059
Si23 0.00097 -0.00067 -0.00202
Si24 -0.00107 0.00062 0.00153
Ni1 0.00909 -0.01551 0.01391
Ni2 -0.00020 -0.00122 -0.00086
Ni3 0.00088 0.00008 -0.00079
Ni4 0.00009 -0.00276 0.00407
Ni5 0.00004 0.00006 0.00000
Ni6 -0.00138 -0.00001 0.01297
Ni7 0.00133 0.00006 -0.00264
Ni8 -0.00187 0.00018 0.00303
Ni9 -0.00018 -0.00041 -0.00094
Ni10 -0.00044 -0.00073 -0.00056
Ni11 0.00088 0.00076 -0.00062
Ni12 -0.00103 -0.00082 -0.00026
Ni13 0.00844 0.01279 0.01304
Ni14 -0.00036 0.00146 -0.00032
Ni15 0.00057 -0.00003 -0.00066
Ni16 0.00022 0.00324 0.00424
Ni17 -0.00270 0.00019 0.00583
Ni18 -0.00063 0.00006 0.00058
Ni19 0.00062 -0.00085 -0.00266
Ni20 -0.00103 0.00059 0.00321
Ni21 0.00009 0.00032 -0.00073
Ni22 -0.00049 0.00033 -0.00071
Ni23 0.00087 0.00074 0.00141
Ni24 -0.00081 -0.00071 -0.00062
In1 -0.00121 0.00460 -0.00138
In2 -0.00334 0.00011 -0.00148
In3 0.00337 -0.00011 0.00146
In4 -0.00075 0.00131 0.00509
In5 -0.00100 0.00024 0.00293
In6 0.00186 0.00160 -0.00343
In7 0.00090 -0.00018 -0.00293
In8 -0.00198 -0.00158 0.00349
In9 0.00098 0.00206 -0.00435
In10 -0.00146 -0.00508 -0.00082
In11 0.00083 -0.00130 -0.00506
In12 -0.00108 -0.00213 0.00441
In13 0.00119 0.00024 0.00538
In14 0.00061 -0.00119 -0.00040
In15 -0.00134 -0.00028 -0.00541
In16 -0.00040 0.00124 0.00050

Si5 moved by 0.00015 0.00065 -0.01498
Si1 -0.00371 -0.00034 -0.01245
Si2 -0.00146 -0.00010 0.00143
Si3 0.00126 -0.00074 0.00025
Si4 0.00698 0.01060 -0.01017
Si5 0.00705 -0.00551 0.13765
Si6 -0.00041 -0.00016 0.00074
Si7 0.00051 0.00012 0.00173
Si8 -0.00113 -0.00016 -0.00154
Si9 -0.00029 0.00031 0.00043
Si10 0.00010 -0.00010 -0.00060
Si11 0.00020 0.00030 -0.00300
Si12 -0.00018 -0.00031 0.00289
Si13 0.00147 0.00089 -0.00486
Si14 -0.00176 -0.00039 -0.00055
Si15 0.00090 0.00074 0.00040
Si16 0.00601 -0.00896 -0.00892
Si17 0.00042 0.00054 0.00241
Si18 -0.00590 0.00050 -0.05767
Si19 0.00050 -0.00008 0.00125
Si20 -0.00078 0.00014 -0.00181
Si21 -0.00023 -0.00002 0.00021
Si22 0.00016 -0.00018 -0.00040
Si23 0.00092 -0.00063 -0.00211
Si24 -0.00082 0.00068 0.00261
Ni1 -0.00937 0.01592 -0.01202
Ni2 0.00021 0.00153 -0.00120
Ni3 -0.00048 -0.00029 0.00336
Ni4 0.00046 0.00301 -0.00469
Ni5 0.00017 0.00009 0.00224
Ni6 0.00090 -0.00014 -0.01479
Ni7 0.00137 -0.00005 -0.00229
Ni8 -0.00083 -0.00020 0.00190
Ni9 -0.00020 0.00066 -0.00168
Ni10 -0.00013 0.00056 0.00118
Ni11 0.00118 0.00083 0.00103
Ni12 -0.00103 -0.00078 -0.00013
Ni13 -0.00808 -0.01375 -0.01101
Ni14 -0.00013 -0.00099 -0.00174
Ni15 -0.00070 0.00035 0.00292
Ni16 0.00045 -0.00276 -0.00438
Ni17 0.00371 0.00017 -0.00386
Ni18 -0.00030 -0.00043 -0.00255
Ni19 0.00052 -0.00069 -0.00236
Ni20 -0.00012 0.00095 0.00180
Ni21 0.00005 -0.00068 -0.00159
Ni22 -0.00019 -0.00087 0.00085
Ni23 0.00082 0.00079 0.00041
Ni24 -0.00088 -0.00082 -0.00121
In1 0.00120 -0.00458 0.00132
In2 -0.00341 0.00000 -0.00148
In3 0.00338 0.00000 0.00150
In4 -0.00078 0.00136 0.00516
In5 -0.00080 0.00008 0.00284
In6 0.00185 0.00159 -0.00322
In7 0.00090 -0.00014 -0.00285
In8 -0.00174 -0.00161 0.00316
In9 0.00106 0.00213 -0.00425
In10 0.00144 0.00504 0.00077
In11 0.00070 -0.00137 -0.00520
In12 -0.00097 -0.00206 0.00419
In13 0.00132 0.00035 0.00531
In14 0.00039 -0.00125 -0.00042
In15 -0.00117 -0.00030 -0.00529
In16 -0.00059 0.00121 0.00032

Si7 moved by 0.01500 0.00000 -0.00006
Si1 0.00067 0.00010 -0.00061
Si2 0.01148 -0.00020 0.00525
Si3 -0.00047 -0.00113 -0.00085
Si4 -0.00054 -0.00010 0.00045
Si5 0.00006 0.00006 -0.00055
Si6 -0.00021 -0.00003 0.00118
Si7 -0.08005 -0.00174 -0.02102
Si8 -0.00040 -0.00005 -0.00151
Si9 -0.00014 0.00012 0.00088
Si10 0.00526 -0.00038 -0.00021
Si11 0.00327 0.00000 0.00464
Si12 -0.00014 -0.00021 0.00279
Si13 0.00047 0.00037 -0.00083
Si14 0.00606 -0.00036 0.00012
Si15 -0.00068 0.00123 -0.00057
Si16 -0.00032 0.00003 0.00023
Si17 0.00020 -0.00010 -0.00053
Si18 -0.00013 0.00005 0.00076
Si19 -0.00123 -0.00013 0.00149
Si20 -0.00032 0.00000 -0.00135
Si21 -0.00019 0.00017 0.00060
Si22 0.00554 0.00018 0.00002
Si23 0.00180 -0.00052 -0.00268
Si24 -0.00081 0.00064 0.00212
Ni1 -0.00007 -0.00009 0.00119
Ni2 -0.00067 0.00038 -0.00092
Ni3 0.00017 -0.00010 0.00139
Ni4 0.00036 0.00014 -0.00028
Ni5 0.00033 0.00004 0.00333
Ni6 -0.00015 -0.00009 -0.00137
Ni7 0.00204 0.00052 -0.00332
Ni8 -0.00132 0.00004 0.00250
Ni9 0.01377 0.02243 0.00710
Ni10 0.01164 -0.01382 -0.00409
Ni11 0.00096 0.00074 0.00021
Ni12 -0.00249 -0.00057 0.00015
Ni13 0.00018 -0.00027 0.00111
Ni14 -0.00094 0.00002 -0.00079
Ni15 -0.00011 0.00017 0.00131
Ni16 0.00047 0.00025 -0.00008
Ni17 0.00064 0.00024 0.00110
Ni18 -0.00042 -0.00017 -0.00122
Ni19 0.00124 -0.00113 -0.00311
Ni20 -0.00050 0.00076 0.00251
Ni21 0.01366 -0.02130 0.00783
Ni22 0.01169 0.01377 -0.00498
Ni23 0.00085 0.00078 0.00071
Ni24 -0.00005 -0.00085 0.00009
In1 0.00006 -0.00007 -0.00005
In2 -0.00310 0.00014 -0.00120
In3 0.00332 0.00006 0.00151
In4 -0.00063 0.00146 0.00496
In5 -0.00088 0.00018 0.00298
In6 0.00168 0.00163 -0.00261
In7 0.00088 -0.00003 -0.00322
In8 -0.00190 -0.00172 0.00327
In9 0.00105 0.00196 -0.00441
In10 0.00010 0.00006 -0.00004
In11 0.00077 -0.00124 -0.00507
In12 -0.00119 -0.00216 0.00400
In13 0.00117 0.00024 0.00536
In14 0.00000 -0.00120 -0.00063
In15 -0.00132 -0.00043 -0.00554
In16 -0.00047 0.00120 0.00046

Si7 moved by -0.01500 0.00000 0.00006
Si1 0.00050 -0.00001 -0.00048
Si2 -0.01303 0.00011 -0.00505
Si3 0.00165 0.00129 -0.00010
Si4 -0.00063 -0.00004 0.00054
Si5 0.00011 0.00009 -0.00011
Si6 0.00003 -0.00013 -0.00054
Si7 0.08086 0.00205 0.02633
Si8 -0.00018 -0.00018 -0.00187
Si9 -0.00012 0.00020 0.00062
Si10 -0.00499 0.00003 -0.00121
Si11 -0.00285 0.00059 -0.01026
Si12 -0.00028 -0.00038 0.00297
Si13 0.00008 0.00042 -0.00044
Si14 -0.00660 -0.00044 0.00117
Si15 0.00145 -0.00130 0.00014
Si16 -0.00043 0.00001 0.00023
Si17 0.00026 -0.00015 -0.00012
Si18 -0.00034 0.00021 -0.00011
Si19 0.00175 0.00000 0.00139
Si20 -0.00019 0.00013 -0.00155
Si21 -0.00007 0.00007 0.00041
Si22 -0.00528 -0.00041 -0.00096
Si23 0.00004 -0.00077 -0.00146
Si24 -0.00107 0.00066 0.00201
Ni1 0.00010 -0.00015 0.00098
Ni2 0.00063 -0.00015 -0.00126
Ni3 0.00022 -0.00014 0.00126
Ni4 0.00021 0.00005 -0.00034
Ni5 -0.00014 0.00011 -0.00103
Ni6 -0.00006 -0.00006 -0.00090
Ni7 0.00066 -0.00051 -0.00167
Ni8 -0.00140 -0.00005 0.00243
Ni9 -0.01432 -0.02296 -0.01010
Ni10 -0.01188 0.01282 0.00435
Ni11 0.00110 0.00085 0.00018
Ni12 0.00032 -0.00102 -0.00038
Ni13 0.00036 -0.00028 0.00107
Ni14 0.00040 0.00053 -0.00141
Ni15 -0.00003 0.00018 0.00104
Ni16 0.00022 0.00028 -0.00006
Ni17 0.00030 0.00012 0.00089
Ni18 -0.00052 -0.00018 -0.00078
Ni19 -0.00010 -0.00045 -0.00199
Ni20 -0.00066 0.00078 0.00252
Ni21 -0.01369 0.02167 -0.01054
Ni22 -0.01206 -0.01350 0.00478
Ni23 0.00084 0.00076 0.00110
Ni24 -0.00167 -0.00069 -0.00190
In1 -0.00006 0.00008 0.00005
In2 -0.00366 -0.00002 -0.00176
In3 0.00343 -0.00017 0.00145
In4 -0.00090 0.00121 0.00530
In5 -0.00092 0.00014 0.00279
In6 0.00206 0.00156 -0.00406
In7 0.00091 -0.00029 -0.00257
In8 -0.00181 -0.00147 0.00338
In9 0.00100 0.00223 -0.00420
In10 -0.00010 -0.00007 0.00005
In11 0.00076 -0.00144 -0.00519
In12 -0.00085 -0.00204 0.00460
In13 0.00134 0.00035 0.00532
In14 0.00100 -0.00125 -0.00019
In15 -0.00119 -0.00015 -0.00517
In16 -0.00052 0.00125 0.00036

Si7 moved by -0.00003 0.01500 -0.00006
Si1 0.00057 -0.00010 -0.00053
Si2 -0.00044 0.00082 0.00056
Si3 0.00112 0.00063 0.00492
Si4 -0.00053 -0.00003 0.00060
Si5 0.00009 -0.00018 -0.00035
Si6 -0.00014 -0.00007 0.00037
Si7 -0.00126 -0.22263 0.00074
Si8 -0.00022 -0.00023 -0.00175
Si9 -0.00013 0.00016 0.00074
Si10 -0.00039 0.00218 -0.00663
Si11 0.00004 -0.00308 -0.00282
Si12 -0.00023 -0.00037 0.00282
Si13 0.00025 0.00052 -0.00063
Si14 -0.00029 0.01857 0.00057
Si15 -0.00022 0.00022 -0.00569
Si16 -0.00038 0.00006 0.00003
Si17 0.00026 0.00037 -0.00035
Si18 -0.00020 0.00078 0.00042
Si19 0.00022 0.01879 0.00155
Si20 -0.00025 0.00019 -0.00152
Si21 -0.00017 0.00015 0.00048
Si22 0.00076 0.00235 0.00568
Si23 0.00077 0.00733 -0.00197
Si24 -0.00092 0.00067 0.00208
Ni1 0.00012 -0.00014 0.00126
Ni2 -0.00048 0.00066 0.00001
Ni3 0.00017 -0.00017 0.00142
Ni4 0.00029 0.00016 -0.00025
Ni5 0.00006 -0.00009 0.00107
Ni6 -0.00013 0.00022 -0.00114
Ni7 -0.00017 0.02018 -0.02005
Ni8 -0.00132 -0.00003 0.00255
Ni9 0.02257 0.03729 0.01577
Ni10 -0.01484 0.02372 0.00966
Ni11 0.00103 0.00080 0.00014
Ni12 -0.00121 0.00346 -0.00015
Ni13 0.00019 -0.00026 0.00098
Ni14 0.00025 0.00084 -0.00211
Ni15 -0.00006 0.00013 0.00110
Ni16 0.00029 0.00030 -0.00008
Ni17 0.00051 -0.00009 0.00103
Ni18 -0.00047 -0.00021 -0.00099
Ni19 0.00247 0.02416 0.01788
Ni20 -0.00059 0.00076 0.00252
Ni21 -0.02313 0.03700 -0.01927
Ni22 0.01580 0.02514 -0.01070
Ni23 0.00085 0.00078 0.00102
Ni24 -0.00082 -0.00281 -0.00091
In1 0.00035 0.00014 0.00040
In2 -0.00323 -0.00003 -0.00124
In3 0.00331 -0.00008 0.00149
In4 -0.00065 0.00133 0.00517
In5 -0.00093 0.00015 0.00287
In6 0.00191 0.00188 -0.00339
In7 0.00070 0.00022 -0.00497
In8 -0.00189 -0.00156 0.00327
In9 0.00094 0.00218 -0.00428
In10 -0.00033 0.00010 -0.00037
In11 0.00071 -0.00117 -0.00531
In12 -0.00103 -0.00213 0.00416
In13 0.00127 0.00030 0.00529
In14 0.00059 -0.00138 -0.00026
In15 -0.00103 -0.00004 -0.00330
In16 -0.00042 0.00123 0.00039

Si7 moved by 0.00003 -0.01500 0.00006
Si1 0.00059 0.00019 -0.00055
Si2 -0.00072 -0.00092 0.00045
Si3 0.00005 -0.00043 -0.00595
Si4 -0.00063 -0.00012 0.00038
Si5 0.00009 0.00034 -0.00031
Si6 -0.00003 -0.00008 0.00029
Si7 0.00215 0.22283 0.00367
Si8 -0.00035 0.00000 -0.00162
Si9 -0.00013 0.00016 0.00075
Si10 0.00063 -0.00245 0.00523
Si11 0.00040 0.00368 -0.00297
Si12 -0.00019 -0.00023 0.00293
Si13 0.00029 0.00027 -0.00064
Si14 -0.00028 -0.01936 0.00052
Si15 0.00097 -0.00032 0.00518
Si16 -0.00036 -0.00001 0.00042
Si17 0.00021 -0.00063 -0.00031
Si18 -0.00026 -0.00052 0.00022
Si19 0.00029 -0.01890 0.00139
Si20 -0.00026 -0.00006 -0.00137
Si21 -0.00009 0.00010 0.00052
Si22 -0.00052 -0.00264 -0.00660
Si23 0.00120 -0.00862 -0.00207
Si24 -0.00096 0.00062 0.00205
Ni1 -0.00008 -0.00010 0.00090
Ni2 0.00042 -0.00043 -0.00216
Ni3 0.00022 -0.00007 0.00122
Ni4 0.00028 0.00003 -0.00036
Ni5 0.00015 0.00024 0.00123
Ni6 -0.00008 -0.00037 -0.00112
Ni7 0.00307 -0.02161 0.01654
Ni8 -0.00140 0.00001 0.00238
Ni9 -0.02462 -0.03925 -0.01965
Ni10 0.01553 -0.02556 -0.00981
Ni11 0.00103 0.00080 0.00026
Ni12 -0.00084 -0.00505 -0.00026
Ni13 0.00036 -0.00029 0.00120
Ni14 -0.00081 -0.00027 -0.00005
Ni15 -0.00008 0.00022 0.00124
Ni16 0.00040 0.00023 -0.00006
Ni17 0.00045 0.00045 0.00099
Ni18 -0.00046 -0.00015 -0.00099
Ni19 -0.00112 -0.02411 -0.02140
Ni20 -0.00057 0.00078 0.00250
Ni21 0.02167 -0.03525 0.01571
Ni22 -0.01523 -0.02403 0.01006
Ni23 0.00084 0.00076 0.00080
Ni24 -0.00088 0.00128 -0.00091
In1 -0.00035 -0.00014 -0.00041
In2 -0.00352 0.00014 -0.00172
In3 0.00344 -0.00003 0.00148
In4 -0.00088 0.00134 0.00509
In5 -0.00088 0.00016 0.00290
In6 0.00180 0.00131 -0.00329
In7 0.00110 -0.00054 -0.00077
In8 -0.00183 -0.00163 0.00339
In9 0.00111 0.00201 -0.00433
In10 0.00033 -0.00010 0.00035
In11 0.00082 -0.00150 -0.00495
In12 -0.00102 -0.00206 0.00445
In13 0.00123 0.00029 0.00540
In14 0.00041 -0.00107 -0.00055
In15 -0.00148 -0.00055 -0.00734
In16 -0.00057 0.00122 0.00043

Si7 moved by -0.00015 -0.00065 0.01498
Si1 0.00056 0.00000 -0.00079
Si2 0.00299 -0.00024 0.00445
Si3 0.00088 0.00332 0.00449
Si4 -0.00067 0.00001 0.00066
Si5 0.00008 0.00011 -0.00037
Si6 0.00032 -0.00015 0.00014
Si7 -0.02287 0.00785 -0.09551
Si8 -0.00011 -0.00018 -0.00193
Si9 -0.00018 0.00010 0.00055
Si10 0.00104 -0.00420 -0.00459
Si11 0.00679 0.00047 0.01401
Si12 -0.00016 -0.00024 0.00294
Si13 0.00039 0.00038 -0.00085
Si14 -0.00025 -0.00131 0.00292
Si15 0.00060 -0.00316 0.00541
Si16 -0.00042 -0.00004 0.00042
Si17 0.00068 -0.00012 -0.00016
Si18 -0.00062 0.00016 0.00074
Si19 0.00014 -0.00112 -0.00252
Si20 -0.00025 0.00008 -0.00174
Si21 -0.00018 0.00014 0.00040
Si22 0.00143 0.00356 -0.00482
Si23 0.00274 -0.00104 0.00248
Si24 -0.00075 0.00055 0.00216
Ni1 -0.00013 -0.00009 0.00136
Ni2 -0.00037 0.00063 -0.00034
Ni3 0.00012 -0.00007 0.00154
Ni4 0.00020 0.00009 -0.00021
Ni5 -0.00001 0.00015 0.00419
Ni6 -0.00020 -0.00008 -0.00102
Ni7 0.00426 -0.01523 0.01205
Ni8 -0.00137 0.00005 0.00257
Ni9 0.00557 0.01115 0.00371
Ni10 -0.00310 0.00614 0.00675
Ni11 0.00094 0.00083 0.00013
Ni12 -0.00602 -0.00123 0.00673
Ni13 0.00014 -0.00027 0.00141
Ni14 -0.00065 -0.00025 -0.00021
Ni15 -0.00012 0.00015 0.00146
Ni16 0.00027 0.00023 0.00003
Ni17 0.00025 0.00020 0.00067
Ni18 -0.00044 -0.00013 -0.00131
Ni19 0.00360 0.01474 0.01030
Ni20 -0.00054 0.00075 0.00243
Ni21 0.00746 -0.01387 0.00566
Ni22 -0.00434 -0.00885 0.00768
Ni23 0.00082 0.00077 0.00104
Ni24 0.00066 -0.00064 -0.00210
In1 0.00008 0.00029 0.00047
In2 -0.00296 0.00029 -0.00097
In3 0.00315 -0.00009 0.00133
In4 -0.00078 0.00126 0.00512
In5 -0.00078 0.00007 0.00298
In6 0.00258 0.00169 -0.00192
In7 0.00103 -0.00092 -0.00025
In8 -0.00196 -0.00158 0.00341
In9 0.00117 0.00219 -0.00432
In10 0.00008 -0.00035 0.00041
In11 0.00056 -0.00138 -0.00528
In12 -0.00105 -0.00227 0.00415
In13 0.00139 0.00038 0.00532
In14 0.00059 -0.00114 -0.00062
In15 -0.00174 0.00023 -0.00331
In16 -0.00054 0.00124 0.00046

Si7 moved by 0.00015 0.00065 -0.01498
Si1 0.00061 0.00010 -0.00030
Si2 -0.00444 0.00013 -0.00361
Si3 0.00032 -0.00323 -0.00549
Si4 -0.00050 -0.00015 0.00032
Si5 0.00010 0.00004 -0.00028
Si6 -0.00046 -0.00001 0.00049
Si7 0.02343 -0.00781 0.09587
Si8 -0.00046 -0.00005 -0.00144
Si9 -0.00009 0.00022 0.00094
Si10 -0.00074 0.00388 0.00297
Si11 -0.00594 0.00014 -0.01899
Si12 -0.00027 -0.00035 0.00280
Si13 0.00015 0.00041 -0.00043
Si14 -0.00033 0.00055 -0.00159
Si15 0.00019 0.00318 -0.00590
Si16 -0.00033 0.00009 0.00004
Si17 -0.00021 -0.00013 -0.00048
Si18 0.00018 0.00010 -0.00010
Si19 0.00041 0.00100 0.00537
Si20 -0.00025 0.00005 -0.00116
Si21 -0.00008 0.00011 0.00061
Si22 -0.00115 -0.00382 0.00370
Si23 -0.00084 -0.00028 -0.00657
Si24 -0.00113 0.00074 0.00198
Ni1 0.00017 -0.00015 0.00081
Ni2 0.00033 -0.00043 -0.00187
Ni3 0.00027 -0.00016 0.00110
Ni4 0.00038 0.00010 -0.00040
Ni5 0.00027 0.00000 -0.00185
Ni6 -0.00001 -0.00007 -0.00125
Ni7 -0.00141 0.01416 -0.01628
Ni8 -0.00135 -0.00006 0.00237
Ni9 -0.00603 -0.01098 -0.00621
Ni10 0.00261 -0.00645 -0.00613
Ni11 0.00112 0.00077 0.00026
Ni12 0.00334 -0.00035 -0.00589
Ni13 0.00041 -0.00028 0.00078
Ni14 0.00010 0.00083 -0.00201
Ni15 -0.00003 0.00020 0.00088
Ni16 0.00043 0.00030 -0.00017
Ni17 0.00069 0.00016 0.00134
Ni18 -0.00050 -0.00022 -0.00067
Ni19 -0.00233 -0.01545 -0.01488
Ni20 -0.00062 0.00079 0.00259
Ni21 -0.00755 0.01383 -0.00791
Ni22 0.00385 0.00861 -0.00757
Ni23 0.00087 0.00076 0.00077
Ni24 -0.00234 -0.00089 0.00029
In1 -0.00010 -0.00031 -0.00047
In2 -0.00379 -0.00017 -0.00198
In3 0.00359 -0.00002 0.00163
In4 -0.00075 0.00141 0.00514
In5 -0.00102 0.00024 0.00279
In6 0.00113 0.00151 -0.00473
In7 0.00079 0.00056 -0.00547
In8 -0.00175 -0.00161 0.00325
In9 0.00088 0.00201 -0.00429
In10 -0.00010 0.00036 -0.00042
In11 0.00097 -0.00129 -0.00497
In12 -0.00099 -0.00192 0.00445
In13 0.00111 0.00021 0.00537
In14 0.00041 -0.00131 -0.00019
In15 -0.00076 -0.00078 -0.00733
In16 -0.00046 0.00121 0.00036

Si9 moved by 0.01500 0.00000 -0.00006
Si1 -0.00023 -0.00004 -0.00043
Si2 -0.00054 -0.00002 0.00057
Si3 0.00061 0.00006 -0.00044
Si4 0.00404 -0.00010 -0.00139
Si5 0.00013 -0.00009 -0.00017
Si6 0.00000 -0.00004 0.00036
Si7 0.00028 0.00012 0.00165
Si8 0.00483 -0.00066 -0.00072
Si9 -0.17132 -0.00377 0.00329
Si10 0.00016 -0.00016 -0.00082
Si11 0.00018 0.00029 -0.00294
Si12 0.01044 -0.01317 -0.00697
Si13 -0.00054 0.00047 -0.00061
Si14 -0.00021 -0.00042 0.00062
Si15 0.00033 0.00002 -0.00009
Si16 -0.00061 0.00000 0.00026
Si17 0.00024 0.00001 -0.00019
Si18 -0.00021 0.00008 0.00031
Si19 0.00021 -0.00008 0.00136
Si20 0.00504 0.00071 -0.00052
Si21 -0.00090 -0.00001 -0.00037
Si22 0.00013 -0.00013 -0.00057
Si23 0.00092 -0.00065 -0.00216
Si24 0.01061 0.01548 -0.00890
Ni1 0.00085 -0.00019 0.00126
Ni2 -0.00001 0.00012 -0.00114
Ni3 0.01041 -0.00032 -0.02116
Ni4 0.01158 0.00004 0.01184
Ni5 0.00009 0.00008 0.00107
Ni6 -0.00005 -0.00027 -0.00107
Ni7 0.00136 0.00003 -0.00239
Ni8 0.08027 -0.00003 0.00263
Ni9 -0.00018 0.00013 -0.00130
Ni10 -0.00027 -0.00011 0.00034
Ni11 0.01415 0.01925 0.01251
Ni12 -0.00097 -0.00078 -0.00017
Ni13 0.00035 -0.00031 0.00148
Ni14 -0.00021 0.00027 -0.00105
Ni15 0.00034 0.00020 0.00213
Ni16 0.00094 0.00029 -0.00066
Ni17 0.00046 0.00018 0.00090
Ni18 -0.00041 0.00001 -0.00095
Ni19 0.00054 -0.00077 -0.00234
Ni20 -0.00106 0.00106 0.00244
Ni21 -0.00004 -0.00020 -0.00121
Ni22 -0.00027 -0.00024 0.00006
Ni23 0.01301 -0.01560 0.01255
Ni24 -0.00084 -0.00071 -0.00077
In1 0.00004 0.00001 -0.00003
In2 -0.00333 -0.00003 -0.00163
In3 0.00323 -0.00003 0.00148
In4 -0.00075 0.00123 0.00532
In5 0.00226 0.00033 0.00533
In6 0.00190 0.00165 -0.00321
In7 0.00092 -0.00016 -0.00292
In8 -0.00125 -0.00155 0.00355
In9 0.00096 0.00212 -0.00429
In10 -0.00006 0.00002 0.00004
In11 0.00076 -0.00131 -0.00500
In12 -0.00102 -0.00198 0.00425
In13 0.00346 0.00000 0.00565
In14 0.00047 -0.00118 -0.00040
In15 -0.00120 -0.00025 -0.00529
In16 -0.00004 0.00112 0.00098

Si9 moved by -0.01500 0.00000 0.00006
Si1 0.00140 0.00016 -0.00071
Si2 -0.00063 -0.00007 0.00051
Si3 0.00056 0.00008 -0.00054
Si4 -0.00518 -0.00005 0.00239
Si5 0.00004 0.00024 -0.00048
Si6 -0.00017 -0.00012 0.00030
Si7 0.00030 0.00011 0.00174
Si8 -0.00542 0.00028 -0.00259
Si9 0.16865 0.00406 -0.00125
Si10 0.00010 -0.00016 -0.00067
Si11 0.00024 0.00031 -0.00282
Si12 -0.01076 0.01199 0.01244
Si13 0.00108 0.00029 -0.00071
Si14 -0.00034 -0.00037 0.00065
Si15 0.00042 -0.00006 -0.00037
Si16 -0.00014 0.00005 0.00019
Si17 0.00022 -0.00026 -0.00046
Si18 -0.00026 0.00018 0.00034
Si19 0.00030 -0.00004 0.00154
Si20 -0.00556 -0.00044 -0.00233
Si21 0.00067 0.00026 0.00139
Si22 0.00012 -0.00012 -0.00043
Si23 0.00097 -0.00064 -0.00197
Si24 -0.01238 -0.01353 0.01273
Ni1 -0.00081 -0.00005 0.00087
Ni2 -0.00003 0.00012 -0.00102
Ni3 -0.01004 0.00009 0.02452
Ni4 -0.01074 0.00016 -0.01174
Ni5 0.00012 0.00007 0.00120
Ni6 -0.00017 0.00012 -0.00119
Ni7 0.00135 -0.00001 -0.00255
Ni8 -0.08101 0.00001 0.00161
Ni9 -0.00021 0.00011 -0.00135
Ni10 -0.00030 -0.00008 0.00027
Ni11 -0.01214 -0.01813 -0.01245
Ni12 -0.00109 -0.00082 -0.00022
Ni13 0.00020 -0.00024 0.00069
Ni14 -0.00033 0.00028 -0.00113
Ni15 -0.00046 0.00015 0.00025
Ni16 -0.00024 0.00023 0.00053
Ni17 0.00048 0.00017 0.00109
Ni18 -0.00053 -0.00036 -0.00104
Ni19 0.00061 -0.00077 -0.00269
Ni20 -0.00008 0.00048 0.00257
Ni21 0.00018 -0.00015 -0.00114
Ni22 -0.00042 -0.00029 0.00008
Ni23 -0.01139 0.01758 -0.01104
Ni24 -0.00085 -0.00082 -0.00104
In1 -0.00004 -0.00001 0.00003
In2 -0.00342 0.00014 -0.00132
In3 0.00352 -0.00008 0.00147
In4 -0.00078 0.00144 0.00493
In5 -0.00406 -0.00002 0.00031
In6 0.00181 0.00154 -0.00345
In7 0.00089 -0.00016 -0.00286
In8 -0.00246 -0.00164 0.00311
In9 0.00109 0.00207 -0.00432
In10 0.00006 -0.00002 -0.00004
In11 0.00077 -0.00135 -0.00526
In12 -0.00103 -0.00220 0.00435
In13 -0.00096 0.00060 0.00507
In14 0.00052 -0.00126 -0.00042
In15 -0.00130 -0.00034 -0.00540
In16 -0.00094 0.00133 -0.00015

Si9 moved by -0.00003 0.01500 -0.00006
Si1 0.00056 0.00062 -0.00362
Si2 -0.00055 -0.00005 0.00060
Si3 0.00056 0.00009 -0.00049
Si4 -0.00061 -0.00047 0.00059
Si5 0.00046 0.00002 -0.00048
Si6 -0.00012 -0.00017 0.00026
Si7 0.00025 0.00012 0.00163
Si8 -0.00055 0.00221 -0.00562
Si9 -0.00320 -0.13430 0.00315
Si10 0.00013 -0.00020 -0.00075
Si11 0.00020 0.00034 -0.00311
Si12 -0.01227 0.01738 0.01555
Si13 0.00046 0.00113 0.00252
Si14 -0.00025 -0.00035 0.00058
Si15 0.00038 -0.00004 -0.00029
Si16 -0.00038 0.00064 0.00031
Si17 -0.00013 -0.00007 -0.00024
Si18 -0.00018 0.00005 0.00034
Si19 0.00028 -0.00002 0.00140
Si20 -0.00054 0.00260 0.00244
Si21 -0.00004 0.01414 0.00012
Si22 0.00017 -0.00013 -0.00046
Si23 0.00094 -0.00074 -0.00206
Si24 0.01341 0.02155 -0.01211
Ni1 -0.00010 0.00075 0.00116
Ni2 -0.00002 0.00010 -0.00109
Ni3 0.00035 0.00127 0.00101
Ni4 0.00031 0.00704 -0.00018
Ni5 0.00013 0.00004 0.00130
Ni6 -0.00018 -0.00016 -0.00079
Ni7 0.00138 0.00000 -0.00235
Ni8 -0.00132 0.00019 0.00241
Ni9 -0.00020 0.00017 -0.00131
Ni10 -0.00031 -0.00019 0.00034
Ni11 0.01503 0.03657 0.01558
Ni12 -0.00107 -0.00074 -0.00011
Ni13 0.00024 0.00054 0.00110
Ni14 -0.00027 0.00023 -0.00101
Ni15 -0.00008 -0.00015 0.00087
Ni16 0.00031 -0.00026 0.00005
Ni17 0.00043 0.00009 0.00096
Ni18 -0.00037 -0.00033 -0.00145
Ni19 0.00061 -0.00075 -0.00256
Ni20 -0.00061 -0.00493 0.00262
Ni21 0.00006 -0.00013 -0.00121
Ni22 -0.00035 -0.00033 0.00015
Ni23 -0.01227 0.03527 -0.01449
Ni24 -0.00084 -0.00082 -0.00089
In1 0.00002 -0.00004 -0.00001
In2 -0.00339 0.00029 -0.00146
In3 0.00363 -0.00002 0.00147
In4 -0.00070 0.00096 0.00516
In5 -0.00134 -0.00239 0.00294
In6 0.00194 0.00169 -0.00315
In7 0.00096 -0.00018 -0.00297
In8 -0.00132 -0.00184 0.00385
In9 0.00114 0.00195 -0.00447
In10 -0.00002 -0.00012 -0.00005
In11 0.00061 -0.00151 -0.00516
In12 -0.00109 -0.00186 0.00411
In13 0.00110 0.00480 0.00537
In14 0.00054 -0.00115 -0.00046
In15 -0.00121 -0.00017 -0.00543
In16 -0.00074 0.00177 -0.00011

Si9 moved by 0.00003 -0.01500 0.00006
Si1 0.00061 -0.00050 0.00256
Si2 -0.00062 -0.00005 0.00048
Si3 0.00061 0.00005 -0.00049
Si4 -0.00052 0.00032 0.00029
Si5 -0.00029 0.00013 -0.00018
Si6 -0.00005 0.00001 0.00039
Si7 0.00033 0.00012 0.00175
Si8 -0.00009 -0.00244 0.00225
Si9 0.00408 0.13465 0.00333
Si10 0.00013 -0.00012 -0.00075
Si11 0.00023 0.00026 -0.00264
Si12 0.01273 -0.01884 -0.01052
Si13 0.00009 -0.00036 -0.00377
Si14 -0.00030 -0.00044 0.00069
Si15 0.00037 -0.00001 -0.00017
Si16 -0.00038 -0.00059 0.00015
Si17 0.00059 -0.00019 -0.00041
Si18 -0.00028 0.00021 0.00031
Si19 0.00023 -0.00010 0.00150
Si20 -0.00004 -0.00249 -0.00534
Si21 -0.00019 -0.01388 0.00098
Si22 0.00008 -0.00011 -0.00055
Si23 0.00095 -0.00056 -0.00207
Si24 -0.01431 -0.01929 0.01547
Ni1 0.00014 -0.00099 0.00094
Ni2 -0.00002 0.00014 -0.00106
Ni3 0.00012 -0.00150 0.00120
Ni4 0.00017 -0.00686 -0.00059
Ni5 0.00008 0.00011 0.00096
Ni6 -0.00003 0.00000 -0.00147
Ni7 0.00134 0.00002 -0.00258
Ni8 -0.00171 -0.00022 0.00248
Ni9 -0.00019 0.00007 -0.00133
Ni10 -0.00027 0.00000 0.00027
Ni11 -0.01429 -0.03743 -0.01665
Ni12 -0.00099 -0.00086 -0.00028
Ni13 0.00031 -0.00108 0.00108
Ni14 -0.00028 0.00031 -0.00117
Ni15 -0.00007 0.00049 0.00155
Ni16 0.00039 0.00079 -0.00020
Ni17 0.00050 0.00027 0.00103
Ni18 -0.00057 -0.00002 -0.00054
Ni19 0.00054 -0.00079 -0.00246
Ni20 -0.00061 0.00647 0.00238
Ni21 0.00008 -0.00022 -0.00113
Ni22 -0.00034 -0.00020 -0.00001
Ni23 0.01273 -0.03139 0.01489
Ni24 -0.00085 -0.00072 -0.00093
In1 -0.00002 0.00004 0.00001
In2 -0.00336 -0.00018 -0.00150
In3 0.00312 -0.00009 0.00149
In4 -0.00082 0.00171 0.00509
In5 -0.00041 0.00270 0.00290
In6 0.00177 0.00150 -0.00350
In7 0.00085 -0.00014 -0.00281
In8 -0.00242 -0.00135 0.00280
In9 0.00091 0.00224 -0.00414
In10 0.00002 0.00012 0.00005
In11 0.00092 -0.00116 -0.00510
In12 -0.00096 -0.00234 0.00448
In13 0.00134 -0.00420 0.00528
In14 0.00045 -0.00129 -0.00037
In15 -0.00129 -0.00042 -0.00526
In16 -0.00025 0.00068 0.00093

Si9 moved by -0.00015 -0.00065 0.01498
Si1 0.00053 -0.00617 0.00572
Si2 -0.00057 -0.00009 0.00051
Si3 0.00055 0.00006 -0.00049
Si4 -0.00245 0.00004 0.01272
Si5 0.00027 -0.00017 -0.00002
Si6 0.00013 -0.00019 0.00019
Si7 0.00042 0.00011 0.00150
Si8 0.00012 -0.00617 -0.00559
Si9 0.00381 0.00514 -0.14433
Si10 0.00006 -0.00016 -0.00077
Si11 0.00030 0.00023 -0.00293
Si12 -0.00726 0.01196 0.01087
Si13 0.00020 0.00654 0.00515
Si14 -0.00025 -0.00035 0.00061
Si15 0.00044 -0.00003 -0.00039
Si16 -0.00040 0.00001 0.00074
Si17 0.00046 0.00012 0.00003
Si18 0.00001 0.00025 0.00023
Si19 0.00035 -0.00004 0.00128
Si20 0.00021 0.00589 -0.00578
Si21 -0.00082 -0.00030 -0.00365
Si22 0.00011 -0.00008 -0.00058
Si23 0.00105 -0.00058 -0.00200
Si24 -0.01011 -0.01421 0.01015
Ni1 -0.00009 -0.00018 0.00180
Ni2 0.00002 0.00015 -0.00101
Ni3 -0.01972 0.00025 0.04709
Ni4 0.01170 -0.00010 0.02177
Ni5 0.00006 0.00016 0.00107
Ni6 0.00055 0.00025 -0.00171
Ni7 0.00131 -0.00001 -0.00253
Ni8 -0.00052 -0.00026 0.00696
Ni9 -0.00025 0.00012 -0.00124
Ni10 -0.00033 -0.00009 0.00036
Ni11 0.01054 0.01451 0.01240
Ni12 -0.00108 -0.00075 -0.00029
Ni13 0.00087 -0.00032 0.00163
Ni14 -0.00034 0.00029 -0.00098
Ni15 0.00055 0.00016 0.00113
Ni16 -0.00026 0.00029 0.00014
Ni17 0.00044 0.00011 0.00094
Ni18 0.00013 -0.00051 -0.00155
Ni19 0.00055 -0.00079 -0.00245
Ni20 -0.00230 0.00092 0.00400
Ni21 0.00008 -0.00019 -0.00114
Ni22 -0.00049 -0.00026 0.00029
Ni23 0.01068 -0.01450 0.01441
Ni24 -0.00091 -0.00074 -0.00091
In1 -0.00017 0.00002 0.00038
In2 -0.00371 0.00004 -0.00131
In3 0.00373 0.00017 0.00188
In4 -0.00035 0.00111 0.00546
In5 0.00156 0.00036 0.01105
In6 0.00190 0.00162 -0.00340
In7 0.00079 -0.00020 -0.00296
In8 -0.00265 -0.00099 0.00550
In9 0.00091 0.00178 -0.00421
In10 -0.00035 -0.00002 -0.00032
In11 0.00100 -0.00130 -0.00473
In12 -0.00096 -0.00205 0.00442
In13 0.00136 0.00018 0.00770
In14 0.00050 -0.00132 -0.00044
In15 -0.00124 -0.00025 -0.00529
In16 -0.00066 0.00053 0.00291

Si9 moved by 0.00015 0.00065 -0.01498
Si1 0.00065 0.00614 -0.00676
Si2 -0.00060 -0.00001 0.00057
Si3 0.00062 0.00008 -0.00049
Si4 0.00127 -0.00018 -0.01147
Si5 -0.00010 0.00032 -0.00063
Si6 -0.00030 0.00003 0.00047
Si7 0.00016 0.00012 0.00188
Si8 -0.00075 0.00590 0.00215
Si9 -0.00333 -0.00532 0.14061
Si10 0.00021 -0.00016 -0.00072
Si11 0.00013 0.00037 -0.00283
Si12 0.00709 -0.01292 -0.00509
Si13 0.00036 -0.00562 -0.00639
Si14 -0.00029 -0.00044 0.00067
Si15 0.00032 -0.00002 -0.00008
Si16 -0.00037 0.00004 -0.00030
Si17 0.00001 -0.00038 -0.00068
Si18 -0.00048 0.00001 0.00043
Si19 0.00016 -0.00008 0.00163
Si20 -0.00076 -0.00574 0.00283
Si21 0.00059 0.00056 0.00470
Si22 0.00015 -0.00017 -0.00043
Si23 0.00084 -0.00071 -0.00214
Si24 0.00859 0.01599 -0.00599
Ni1 0.00012 -0.00006 0.00035
Ni2 -0.00006 0.00009 -0.00114
Ni3 0.01823 -0.00042 -0.04123
Ni4 -0.00980 0.00032 -0.02055
Ni5 0.00014 -0.00001 0.00120
Ni6 -0.00075 -0.00040 -0.00056
Ni7 0.00141 0.00003 -0.00241
Ni8 -0.00239 0.00025 -0.00167
Ni9 -0.00014 0.00012 -0.00141
Ni10 -0.00025 -0.00010 0.00025
Ni11 -0.00866 -0.01322 -0.01201
Ni12 -0.00099 -0.00085 -0.00010
Ni13 -0.00032 -0.00023 0.00058
Ni14 -0.00020 0.00026 -0.00120
Ni15 -0.00069 0.00018 0.00126
Ni16 0.00096 0.00023 -0.00028
Ni17 0.00050 0.00025 0.00105
Ni18 -0.00106 0.00015 -0.00045
Ni19 0.00061 -0.00076 -0.00258
Ni20 0.00119 0.00062 0.00103
Ni21 0.00006 -0.00016 -0.00122
Ni22 -0.00020 -0.00027 -0.00016
Ni23 -0.00931 0.01662 -0.01278
Ni24 -0.00079 -0.00079 -0.00091
In1 0.00016 -0.00002 -0.00038
In2 -0.00303 0.00007 -0.00164
In3 0.00303 -0.00030 0.00107
In4 -0.00118 0.00155 0.00481
In5 -0.00348 -0.00005 -0.00547
In6 0.00181 0.00157 -0.00326
In7 0.00102 -0.00012 -0.00281
In8 -0.00106 -0.00223 0.00110
In9 0.00115 0.00241 -0.00440
In10 0.00035 0.00002 0.00031
In11 0.00052 -0.00137 -0.00554
In12 -0.00109 -0.00215 0.00417
In13 0.00110 0.00043 0.00300
In14 0.00049 -0.00113 -0.00038
In15 -0.00126 -0.00034 -0.00540
In16 -0.00031 0.00198 -0.00217

Si11 moved by 0.01500 0.00000 -0.00006
Si1 0.00046 0.00003 -0.00040
Si2 -0.00093 -0.00003 0.00088
Si3 0.00075 -0.00027 -0.00022
Si4 -0.00050 -0.00015 0.00053
Si5 0.00002 0.00011 -0.00032
Si6 -0.00012 -0.00006 0.00029
Si7 0.00338 -0.00003 0.00789
Si8 -0.00022 -0.00014 -0.00163
Si9 -0.00016 0.00015 0.00083
Si10 0.01077 -0.01300 -0.00858
Si11 -0.16277 -0.00064 -0.00946
Si12 -0.00033 -0.00034 0.00277
Si13 0.00018 0.00042 -0.00062
Si14 -0.00019 -0.00044 0.00009
Si15 0.00053 0.00030 -0.00004
Si16 -0.00025 0.00010 0.00017
Si17 0.00022 -0.00019 -0.00021
Si18 -0.00040 0.00013 0.00020
Si19 0.00107 -0.00004 0.00285
Si20 -0.00013 0.00011 -0.00137
Si21 -0.00023 0.00012 0.00064
Si22 0.01040 0.01283 -0.00839
Si23 0.00144 -0.00077 -0.00225
Si24 -0.00092 0.00072 0.00214
Ni1 0.00005 -0.00010 0.00100
Ni2 -0.00016 0.00031 -0.00126
Ni3 0.00022 -0.00006 0.00127
Ni4 0.00024 0.00009 -0.00037
Ni5 0.00005 0.00009 0.00134
Ni6 -0.00016 -0.00008 -0.00103
Ni7 0.01527 0.01913 0.00928
Ni8 -0.00146 0.00004 0.00228
Ni9 0.00074 0.00008 -0.00052
Ni10 0.00050 0.00010 0.00010
Ni11 0.00096 0.00081 0.00028
Ni12 0.08969 -0.00085 -0.00780
Ni13 0.00027 -0.00030 0.00115
Ni14 -0.00037 0.00006 -0.00127
Ni15 -0.00011 0.00010 0.00113
Ni16 0.00036 0.00022 -0.00013
Ni17 0.00068 0.00021 0.00064
Ni18 -0.00043 -0.00019 -0.00099
Ni19 0.01354 -0.01710 0.00829
Ni20 -0.00054 0.00087 0.00216
Ni21 0.00100 -0.00024 -0.00031
Ni22 0.00040 -0.00045 0.00018
Ni23 0.00079 0.00065 0.00092
Ni24 -0.00052 -0.00081 -0.00081
In1 -0.00011 -0.00008 -0.00009
In2 -0.00422 0.00023 -0.00272
In3 0.00377 0.00034 0.00201
In4 -0.00120 0.00083 0.00509
In5 -0.00081 0.00017 0.00262
In6 0.00738 0.00298 0.00937
In7 0.00672 0.00329 -0.00836
In8 -0.00186 -0.00174 0.00342
In9 0.00104 0.00213 -0.00428
In10 -0.00007 0.00008 -0.00004
In11 0.00138 -0.00167 -0.00513
In12 -0.00054 -0.00227 0.00439
In13 0.00128 0.00035 0.00513
In14 -0.00074 -0.00124 0.00010
In15 0.00542 -0.00625 -0.01319
In16 -0.00055 0.00132 0.00037

Si11 moved by -0.01500 0.00000 0.00006
Si1 0.00071 0.00006 -0.00068
Si2 -0.00021 -0.00007 0.00023
Si3 0.00042 0.00042 -0.00075
Si4 -0.00067 0.00001 0.00045
Si5 0.00015 0.00005 -0.00034
Si6 -0.00005 -0.00010 0.00036
Si7 -0.00273 0.00026 -0.00475
Si8 -0.00036 -0.00010 -0.00175
Si9 -0.00010 0.00018 0.00066
Si10 -0.01045 0.01213 0.00673
Si11 0.16031 0.00121 0.00520
Si12 -0.00010 -0.00025 0.00298
Si13 0.00037 0.00037 -0.00065
Si14 -0.00036 -0.00035 0.00119
Si15 0.00023 -0.00036 -0.00041
Si16 -0.00050 -0.00006 0.00028
Si17 0.00025 -0.00007 -0.00045
Si18 -0.00006 0.00013 0.00046
Si19 -0.00057 -0.00009 0.00004
Si20 -0.00038 0.00002 -0.00154
Si21 -0.00003 0.00012 0.00036
Si22 -0.01009 -0.01254 0.00703
Si23 0.00045 -0.00053 -0.00185
Si24 -0.00097 0.00057 0.00199
Ni1 -0.00001 -0.00014 0.00117
Ni2 0.00012 -0.00007 -0.00089
Ni3 0.00016 -0.00018 0.00138
Ni4 0.00034 0.00009 -0.00024
Ni5 0.00016 0.00006 0.00091
Ni6 -0.00005 -0.00007 -0.00124
Ni7 -0.01262 -0.01962 -0.01451
Ni8 -0.00126 -0.00006 0.00266
Ni9 -0.00113 0.00012 -0.00217
Ni10 -0.00107 -0.00027 0.00052
Ni11 0.00109 0.00079 0.00012
Ni12 -0.08886 -0.00072 0.00680
Ni13 0.00028 -0.00025 0.00103
Ni14 -0.00017 0.00049 -0.00089
Ni15 -0.00003 0.00025 0.00121
Ni16 0.00033 0.00031 0.00000
Ni17 0.00026 0.00014 0.00135
Ni18 -0.00051 -0.00017 -0.00100
Ni19 -0.01249 0.01603 -0.01361
Ni20 -0.00062 0.00067 0.00288
Ni21 -0.00086 -0.00006 -0.00209
Ni22 -0.00110 -0.00010 -0.00003
Ni23 0.00091 0.00088 0.00091
Ni24 -0.00113 -0.00071 -0.00104
In1 0.00011 0.00009 0.00009
In2 -0.00257 -0.00014 -0.00024
In3 0.00298 -0.00046 0.00095
In4 -0.00033 0.00184 0.00518
In5 -0.00100 0.00014 0.00315
In6 -0.00371 0.00024 -0.01574
In7 -0.00498 -0.00384 0.00277
In8 -0.00185 -0.00144 0.00324
In9 0.00101 0.00207 -0.00433
In10 0.00007 -0.00009 0.00004
In11 0.00015 -0.00101 -0.00512
In12 -0.00151 -0.00191 0.00423
In13 0.00123 0.00024 0.00557
In14 0.00178 -0.00121 -0.00093
In15 -0.00794 0.00591 0.00271
In16 -0.00045 0.00113 0.00045

Si11 moved by -0.00003 0.01500 -0.00006
Si1 0.00058 -0.00004 -0.00050
Si2 -0.00042 0.00047 0.00048
Si3 0.00070 0.00002 -0.00077
Si4 -0.00058 -0.00002 0.00051
Si5 0.00010 -0.00004 -0.00034
Si6 -0.00012 -0.00021 0.00034
Si7 -0.00004 -0.00327 0.00168
Si8 -0.00021 -0.00019 -0.00164
Si9 -0.00014 0.00020 0.00068
Si10 -0.01198 0.01753 0.01199
Si11 0.00063 -0.14235 -0.00790
Si12 -0.00026 -0.00014 0.00296
Si13 0.00022 0.00045 -0.00059
Si14 -0.00019 0.00034 0.00050
Si15 0.00010 -0.00020 -0.00016
Si16 -0.00040 0.00001 0.00023
Si17 0.00022 -0.00011 -0.00036
Si18 -0.00026 0.00012 0.00026
Si19 0.00022 0.00720 0.00136
Si20 -0.00024 0.00007 -0.00152
Si21 -0.00014 0.00007 0.00053
Si22 0.01291 0.01865 -0.01402
Si23 0.00102 0.01364 -0.00201
Si24 -0.00101 0.00055 0.00205
Ni1 0.00002 -0.00014 0.00099
Ni2 -0.00005 0.00011 -0.00045
Ni3 0.00026 -0.00013 0.00134
Ni4 0.00030 0.00003 -0.00032
Ni5 0.00012 0.00023 0.00113
Ni6 -0.00009 0.00003 -0.00108
Ni7 0.01777 0.03586 0.01354
Ni8 -0.00134 0.00000 0.00260
Ni9 0.00071 -0.00093 -0.00131
Ni10 -0.00044 0.00086 0.00152
Ni11 0.00103 0.00077 0.00006
Ni12 -0.00106 -0.00026 0.00068
Ni13 0.00024 -0.00023 0.00110
Ni14 -0.00034 0.00027 -0.00164
Ni15 -0.00011 0.00021 0.00117
Ni16 0.00035 0.00031 -0.00014
Ni17 0.00044 0.00030 0.00098
Ni18 -0.00047 -0.00022 -0.00096
Ni19 -0.01515 0.03284 -0.01873
Ni20 -0.00059 0.00089 0.00236
Ni21 -0.00051 -0.00111 -0.00073
Ni22 -0.00014 0.00062 -0.00131
Ni23 0.00086 0.00084 0.00099
Ni24 -0.00077 -0.00250 -0.00104
In1 0.00007 0.00010 0.00005
In2 -0.00330 0.00004 -0.00073
In3 0.00348 -0.00038 0.00179
In4 -0.00097 0.00143 0.00512
In5 -0.00086 0.00014 0.00292
In6 0.00333 0.00181 -0.00202
In7 0.00425 0.00610 -0.01166
In8 -0.00201 -0.00155 0.00334
In9 0.00073 0.00255 -0.00401
In10 -0.00001 0.00004 0.00001
In11 0.00028 -0.00082 -0.00652
In12 -0.00091 -0.00205 0.00409
In13 0.00140 0.00034 0.00527
In14 0.00089 -0.00069 -0.00009
In15 -0.00779 0.01032 0.00759
In16 -0.00036 0.00121 0.00035

Si11 moved by 0.00003 -0.01500 0.00006
Si1 0.00059 0.00014 -0.00058
Si2 -0.00075 -0.00057 0.00062
Si3 0.00047 0.00012 -0.00022
Si4 -0.00058 -0.00013 0.00048
Si5 0.00007 0.00020 -0.00032
Si6 -0.00006 0.00005 0.00032
Si7 0.00062 0.00350 0.00181
Si8 -0.00037 -0.00005 -0.00174
Si9 -0.00012 0.00012 0.00082
Si10 0.01303 -0.01869 -0.01422
Si11 0.00194 0.14303 0.00575
Si12 -0.00017 -0.00045 0.00279
Si13 0.00033 0.00034 -0.00069
Si14 -0.00037 -0.00113 0.00076
Si15 0.00066 0.00016 -0.00030
Si16 -0.00035 0.00004 0.00022
Si17 0.00024 -0.00014 -0.00029
Si18 -0.00021 0.00014 0.00039
Si19 0.00029 -0.00733 0.00141
Si20 -0.00027 0.00006 -0.00138
Si21 -0.00011 0.00018 0.00048
Si22 -0.01187 -0.01805 0.01226
Si23 0.00091 -0.01493 -0.00211
Si24 -0.00088 0.00074 0.00208
Ni1 0.00001 -0.00010 0.00117
Ni2 0.00001 0.00014 -0.00171
Ni3 0.00012 -0.00011 0.00130
Ni4 0.00028 0.00015 -0.00029
Ni5 0.00009 -0.00008 0.00113
Ni6 -0.00012 -0.00018 -0.00118
Ni7 -0.01649 -0.03806 -0.01994
Ni8 -0.00137 -0.00002 0.00234
Ni9 -0.00112 0.00114 -0.00134
Ni10 -0.00014 -0.00101 -0.00089
Ni11 0.00103 0.00083 0.00033
Ni12 -0.00141 -0.00135 -0.00098
Ni13 0.00030 -0.00031 0.00107
Ni14 -0.00021 0.00027 -0.00053
Ni15 -0.00003 0.00014 0.00118
Ni16 0.00035 0.00022 0.00001
Ni17 0.00050 0.00005 0.00102
Ni18 -0.00047 -0.00013 -0.00103
Ni19 0.01500 -0.03239 0.01235
Ni20 -0.00057 0.00065 0.00267
Ni21 0.00063 0.00079 -0.00163
Ni22 -0.00055 -0.00118 0.00148
Ni23 0.00083 0.00069 0.00082
Ni24 -0.00089 0.00097 -0.00084
In1 -0.00007 -0.00011 -0.00005
In2 -0.00345 0.00006 -0.00220
In3 0.00326 0.00027 0.00117
In4 -0.00056 0.00124 0.00514
In5 -0.00096 0.00017 0.00285
In6 0.00036 0.00137 -0.00479
In7 -0.00270 -0.00656 0.00618
In8 -0.00170 -0.00164 0.00332
In9 0.00132 0.00162 -0.00459
In10 0.00001 -0.00004 -0.00001
In11 0.00124 -0.00186 -0.00372
In12 -0.00114 -0.00214 0.00452
In13 0.00111 0.00025 0.00542
In14 0.00015 -0.00174 -0.00073
In15 0.00490 -0.01063 -0.01781
In16 -0.00063 0.00124 0.00047

Si11 moved by -0.00015 -0.00065 0.01498
Si1 0.00061 -0.00001 -0.00036
Si2 -0.00090 -0.00006 0.00187
Si3 0.00098 -0.00009 0.00016
Si4 -0.00063 -0.00009 0.00044
Si5 0.00024 0.00007 -0.00021
Si6 -0.00004 -0.00007 0.00033
Si7 0.00753 0.00041 0.01779
Si8 -0.00039 -0.00017 -0.00163
Si9 -0.00019 -0.00007 0.00069
Si10 -0.00892 0.01204 0.00724
Si11 -0.00579 -0.00103 -0.09891
Si12 -0.00031 -0.00021 0.00335
Si13 0.00026 0.00041 -0.00046
Si14 -0.00061 -0.00039 0.00114
Si15 0.00063 0.00006 0.00064
Si16 -0.00046 0.00003 0.00016
Si17 0.00010 -0.00009 -0.00019
Si18 -0.00034 0.00016 -0.00021
Si19 -0.00036 -0.00042 0.00564
Si20 -0.00030 0.00014 -0.00131
Si21 -0.00015 0.00028 0.00058
Si22 -0.01059 -0.01396 0.00942
Si23 0.00041 -0.00126 -0.00563
Si24 -0.00082 0.00076 0.00244
Ni1 0.00003 -0.00011 0.00087
Ni2 -0.00036 0.00017 -0.00034
Ni3 0.00031 -0.00015 0.00138
Ni4 0.00032 0.00011 -0.00050
Ni5 0.00010 0.00004 0.00034
Ni6 -0.00010 -0.00009 -0.00129
Ni7 0.00841 0.01355 0.00549
Ni8 -0.00137 0.00009 0.00215
Ni9 0.00046 0.00014 -0.00267
Ni10 0.00015 0.00271 0.00306
Ni11 0.00107 0.00078 0.00017
Ni12 0.00280 -0.00029 -0.00229
Ni13 0.00028 -0.00024 0.00101
Ni14 -0.00072 0.00026 -0.00020
Ni15 0.00004 0.00020 0.00125
Ni16 0.00040 0.00023 -0.00031
Ni17 0.00062 0.00021 0.00087
Ni18 -0.00054 -0.00019 -0.00064
Ni19 0.00830 -0.01612 0.00723
Ni20 -0.00079 0.00068 0.00243
Ni21 0.00083 -0.00014 -0.00249
Ni22 0.00014 -0.00333 0.00275
Ni23 0.00080 0.00089 0.00030
Ni24 -0.00042 -0.00041 0.00145
In1 -0.00009 -0.00038 -0.00001
In2 -0.00295 0.00051 -0.00113
In3 0.00370 0.00000 0.00217
In4 -0.00086 0.00130 0.00489
In5 -0.00087 0.00009 0.00270
In6 0.01100 0.00142 0.02147
In7 -0.00231 -0.00800 0.00132
In8 -0.00211 -0.00169 0.00321
In9 0.00100 0.00231 -0.00438
In10 -0.00015 0.00034 0.00009
In11 0.00039 -0.00182 -0.00373
In12 -0.00024 -0.00239 0.00521
In13 0.00118 0.00054 0.00515
In14 0.00104 -0.00035 0.00025
In15 -0.00848 0.01138 0.00006
In16 -0.00096 0.00130 -0.00022

Si11 moved by 0.00015 0.00065 -0.01498
Si1 0.00056 0.00010 -0.00073
Si2 -0.00022 -0.00003 -0.00089
Si3 0.00017 0.00024 -0.00115
Si4 -0.00053 -0.00005 0.00055
Si5 -0.00007 0.00009 -0.00046
Si6 -0.00014 -0.00009 0.00034
Si7 -0.00747 -0.00020 -0.01525
Si8 -0.00019 -0.00007 -0.00175
Si9 -0.00007 0.00040 0.00080
Si10 0.00951 -0.01270 -0.00868
Si11 0.00634 0.00095 0.09194
Si12 -0.00012 -0.00038 0.00239
Si13 0.00029 0.00038 -0.00081
Si14 0.00011 -0.00041 0.00015
Si15 0.00011 -0.00012 -0.00110
Si16 -0.00029 0.00001 0.00030
Si17 0.00036 -0.00016 -0.00047
Si18 -0.00012 0.00010 0.00087
Si19 0.00084 0.00031 -0.00275
Si20 -0.00020 -0.00002 -0.00159
Si21 -0.00010 -0.00004 0.00043
Si22 0.01131 0.01423 -0.01046
Si23 0.00147 -0.00001 0.00151
Si24 -0.00107 0.00053 0.00167
Ni1 0.00002 -0.00012 0.00130
Ni2 0.00032 0.00006 -0.00182
Ni3 0.00008 -0.00009 0.00126
Ni4 0.00026 0.00007 -0.00010
Ni5 0.00010 0.00011 0.00191
Ni6 -0.00012 -0.00006 -0.00098
Ni7 -0.00589 -0.01394 -0.01043
Ni8 -0.00134 -0.00011 0.00281
Ni9 -0.00084 0.00007 -0.00001
Ni10 -0.00073 -0.00294 -0.00241
Ni11 0.00099 0.00082 0.00022
Ni12 -0.00522 -0.00128 0.00225
Ni13 0.00026 -0.00031 0.00116
Ni14 0.00017 0.00030 -0.00198
Ni15 -0.00019 0.00015 0.00108
Ni16 0.00029 0.00030 0.00018
Ni17 0.00032 0.00014 0.00114
Ni18 -0.00039 -0.00017 -0.00134
Ni19 -0.00746 0.01523 -0.01235
Ni20 -0.00036 0.00087 0.00261
Ni21 -0.00068 -0.00019 0.00010
Ni22 -0.00084 0.00284 -0.00256
Ni23 0.00090 0.00064 0.00154
Ni24 -0.00126 -0.00113 -0.00326
In1 0.00009 0.00039 0.00000
In2 -0.00387 -0.00042 -0.00180
In3 0.00305 -0.00011 0.00077
In4 -0.00067 0.00138 0.00539
In5 -0.00094 0.00023 0.00308
In6 -0.00638 0.00186 -0.02646
In7 0.00391 0.00750 -0.00705
In8 -0.00159 -0.00149 0.00345
In9 0.00104 0.00186 -0.00421
In10 0.00016 -0.00035 -0.00009
In11 0.00114 -0.00086 -0.00649
In12 -0.00182 -0.00178 0.00340
In13 0.00133 0.00004 0.00554
In14 0.00002 -0.00209 -0.00109
In15 0.00569 -0.01165 -0.01068
In16 -0.00002 0.00114 0.00107

Si13 moved by 0.01500 0.00000 -0.00006
Si1 -0.00201 0.00007 -0.00031
Si2 -0.00126 -0.00003 0.00148
Si3 0.00058 -0.00054 -0.00050
Si4 0.00507 -0.00262 0.00168
Si5 0.00120 0.00011 -0.00154
Si6 -0.00020 -0.00006 0.00181
Si7 0.00049 0.00010 0.00181
Si8 0.00605 -0.00012 -0.00159
Si9 -0.00094 0.00034 0.00065
Si10 0.00020 -0.00014 -0.00072
Si11 0.00012 0.00024 -0.00290
Si12 -0.00013 -0.00021 0.00253
Si13 -0.09140 0.00010 -0.00456
Si14 -0.00035 -0.00043 0.00059
Si15 0.00036 0.00062 -0.00021
Si16 0.00533 0.00249 0.00125
Si17 0.00300 -0.00008 0.00366
Si18 -0.00044 0.00008 0.00126
Si19 0.00041 -0.00006 0.00145
Si20 0.01257 0.00017 0.00340
Si21 -0.00106 -0.00008 0.00052
Si22 0.00014 -0.00012 -0.00049
Si23 0.00076 -0.00064 -0.00198
Si24 -0.00131 0.00053 0.00159
Ni1 0.00194 0.00302 0.00013
Ni2 -0.00003 0.00032 -0.00186
Ni3 0.01382 0.02381 0.01109
Ni4 0.01349 -0.01612 -0.00532
Ni5 0.00032 0.00007 0.00180
Ni6 0.00111 -0.00009 -0.00039
Ni7 0.00134 0.00006 -0.00248
Ni8 -0.00130 0.00016 0.00326
Ni9 -0.00006 0.00048 -0.00176
Ni10 -0.00045 -0.00004 0.00027
Ni11 0.00113 0.00079 0.00111
Ni12 -0.00103 -0.00082 -0.00016
Ni13 0.00221 -0.00345 0.00001
Ni14 -0.00030 -0.00001 -0.00181
Ni15 0.01366 -0.02392 0.01069
Ni16 0.01388 0.01715 -0.00504
Ni17 0.00044 0.00023 0.00125
Ni18 0.00247 -0.00037 -0.01865
Ni19 0.00059 -0.00079 -0.00256
Ni20 -0.00059 0.00062 0.00347
Ni21 0.00025 -0.00049 -0.00153
Ni22 -0.00053 -0.00033 -0.00003
Ni23 0.00147 0.00072 0.00078
Ni24 -0.00080 -0.00079 -0.00113
In1 -0.00022 -0.00022 -0.00009
In2 -0.00340 -0.00006 -0.00160
In3 0.00330 -0.00011 0.00146
In4 -0.00083 0.00140 0.00505
In5 -0.00114 0.00025 0.00292
In6 0.00190 0.00163 -0.00330
In7 0.00093 -0.00015 -0.00287
In8 -0.00148 -0.00161 0.00344
In9 0.00097 0.00213 -0.00420
In10 -0.00019 0.00026 -0.00003
In11 0.00078 -0.00133 -0.00510
In12 -0.00106 -0.00211 0.00416
In13 0.00119 0.00035 0.00534
In14 0.00046 -0.00122 -0.00041
In15 -0.00122 -0.00031 -0.00528
In16 -0.00020 0.00117 0.00051

Si13 moved by -0.01500 0.00000 0.00006
Si1 0.00321 0.00002 -0.00080
Si2 0.00009 -0.00007 -0.00040
Si3 0.00059 0.00069 -0.00049
Si4 -0.00620 0.00250 -0.00068
Si5 -0.00107 0.00004 0.00091
Si6 0.00002 -0.00010 -0.00113
Si7 0.00009 0.00014 0.00156
Si8 -0.00661 -0.00012 -0.00177
Si9 0.00068 0.00000 0.00087
Si10 0.00006 -0.00018 -0.00077
Si11 0.00031 0.00035 -0.00286
Si12 -0.00031 -0.00039 0.00325
Si13 0.09224 0.00066 0.00495
Si14 -0.00020 -0.00036 0.00068
Si15 0.00039 -0.00067 -0.00025
Si16 -0.00605 -0.00245 -0.00077
Si17 -0.00259 -0.00018 -0.00421
Si18 -0.00001 0.00018 -0.00062
Si19 0.00009 -0.00006 0.00145
Si20 -0.01354 -0.00005 -0.00720
Si21 0.00081 0.00031 0.00052
Si22 0.00011 -0.00013 -0.00051
Si23 0.00113 -0.00066 -0.00215
Si24 -0.00059 0.00077 0.00255
Ni1 -0.00187 -0.00326 0.00199
Ni2 0.00000 -0.00009 -0.00030
Ni3 -0.01363 -0.02489 -0.00882
Ni4 -0.01259 0.01544 0.00436
Ni5 -0.00011 0.00008 0.00047
Ni6 -0.00132 -0.00006 -0.00189
Ni7 0.00137 -0.00004 -0.00246
Ni8 -0.00140 -0.00018 0.00166
Ni9 -0.00033 -0.00024 -0.00088
Ni10 -0.00013 -0.00015 0.00034
Ni11 0.00093 0.00081 -0.00074
Ni12 -0.00103 -0.00077 -0.00023
Ni13 -0.00163 0.00291 0.00214
Ni14 -0.00024 0.00056 -0.00037
Ni15 -0.01400 0.02514 -0.00872
Ni16 -0.01288 -0.01573 0.00455
Ni17 0.00049 0.00013 0.00074
Ni18 -0.00358 0.00002 0.01730
Ni19 0.00057 -0.00075 -0.00246
Ni20 -0.00056 0.00093 0.00153
Ni21 -0.00012 0.00014 -0.00081
Ni22 -0.00016 -0.00020 0.00017
Ni23 0.00021 0.00081 0.00107
Ni24 -0.00089 -0.00074 -0.00069
In1 0.00023 0.00024 0.00007
In2 -0.00335 0.00017 -0.00136
In3 0.00345 0.00000 0.00150
In4 -0.00070 0.00127 0.00520
In5 -0.00066 0.00007 0.00287
In6 0.00182 0.00156 -0.00336
In7 0.00087 -0.00016 -0.00290
In8 -0.00224 -0.00158 0.00321
In9 0.00108 0.00206 -0.00441
In10 0.00021 -0.00028 0.00001
In11 0.00076 -0.00134 -0.00516
In12 -0.00098 -0.00208 0.00446
In13 0.00132 0.00024 0.00536
In14 0.00052 -0.00123 -0.00041
In15 -0.00128 -0.00028 -0.00541
In16 -0.00079 0.00127 0.00030

Si13 moved by -0.00003 0.01500 -0.00006
Si1 0.00055 0.01846 -0.00048
Si2 -0.00058 0.00007 0.00058
Si3 0.00049 0.00022 -0.00074
Si4 -0.00288 0.00173 -0.00565
Si5 0.00009 0.00634 -0.00052
Si6 -0.00008 0.00150 0.00038
Si7 0.00026 0.00024 0.00169
Si8 -0.00027 0.01885 -0.00190
Si9 -0.00001 0.00094 0.00681
Si10 0.00010 -0.00012 -0.00070
Si11 0.00024 0.00035 -0.00286
Si12 -0.00026 0.00044 0.00293
Si13 0.00024 -0.21803 0.00333
Si14 -0.00031 -0.00069 0.00066
Si15 0.00051 0.00004 0.00005
Si16 0.00204 0.00193 0.00659
Si17 0.00024 -0.00402 -0.00042
Si18 -0.00027 -0.00074 0.00036
Si19 0.00028 -0.00023 0.00145
Si20 -0.00026 0.00088 -0.00147
Si21 -0.00020 0.00074 -0.00572
Si22 0.00014 -0.00016 -0.00049
Si23 0.00094 -0.00072 -0.00212
Si24 -0.00090 0.00104 0.00210
Ni1 -0.00085 0.01584 -0.01060
Ni2 -0.00005 0.00013 -0.00152
Ni3 0.02341 0.03782 0.01904
Ni4 -0.01609 0.02782 0.00879
Ni5 0.00012 0.00017 0.00111
Ni6 -0.00013 -0.00170 -0.00113
Ni7 0.00131 0.00001 -0.00260
Ni8 -0.00174 0.00037 0.00430
Ni9 -0.00017 -0.00001 -0.00149
Ni10 -0.00024 0.00001 0.00018
Ni11 0.00105 0.00086 0.00021
Ni12 -0.00105 -0.00081 -0.00016
Ni13 0.00092 0.01493 0.01195
Ni14 -0.00023 0.00030 -0.00072
Ni15 -0.02533 0.04065 -0.01775
Ni16 0.01892 0.03093 -0.01080
Ni17 0.00046 0.00069 0.00103
Ni18 -0.00052 0.00106 -0.00093
Ni19 0.00064 -0.00074 -0.00240
Ni20 -0.00026 0.00135 0.00059
Ni21 0.00005 -0.00026 -0.00108
Ni22 -0.00041 -0.00015 0.00022
Ni23 0.00082 0.00154 0.00097
Ni24 -0.00085 -0.00072 -0.00095
In1 0.00071 0.00017 -0.00174
In2 -0.00337 0.00003 -0.00157
In3 0.00340 -0.00010 0.00147
In4 -0.00076 0.00142 0.00516
In5 -0.00072 0.00039 0.00309
In6 0.00188 0.00154 -0.00330
In7 0.00088 -0.00013 -0.00290
In8 -0.00195 -0.00151 0.00333
In9 0.00098 0.00231 -0.00432
In10 -0.00073 0.00020 0.00182
In11 0.00075 -0.00139 -0.00515
In12 -0.00103 -0.00213 0.00431
In13 0.00121 0.00054 0.00518
In14 0.00051 -0.00121 -0.00041
In15 -0.00122 -0.00034 -0.00538
In16 -0.00045 0.00108 0.00032

Si13 moved by 0.00003 -0.01500 0.00006
Si1 0.00061 -0.01836 -0.00055
Si2 -0.00060 -0.00017 0.00051
Si3 0.00067 -0.00008 -0.00025
Si4 0.00172 -0.00183 0.00672
Si5 0.00014 -0.00618 -0.00005
Si6 -0.00007 -0.00166 0.00026
Si7 0.00031 0.00000 0.00170
Si8 -0.00033 -0.01908 -0.00168
Si9 -0.00025 -0.00057 -0.00538
Si10 0.00016 -0.00021 -0.00079
Si11 0.00019 0.00025 -0.00289
Si12 -0.00017 -0.00103 0.00284
Si13 0.00050 0.21882 -0.00257
Si14 -0.00024 -0.00010 0.00060
Si15 0.00024 -0.00008 -0.00051
Si16 -0.00279 -0.00192 -0.00604
Si17 0.00021 0.00376 -0.00029
Si18 -0.00019 0.00100 0.00030
Si19 0.00023 0.00011 0.00146
Si20 -0.00025 -0.00076 -0.00150
Si21 -0.00006 -0.00055 0.00666
Si22 0.00011 -0.00009 -0.00051
Si23 0.00094 -0.00057 -0.00201
Si24 -0.00098 0.00025 0.00204
Ni1 0.00102 -0.01730 0.01394
Ni2 0.00002 0.00012 -0.00063
Ni3 -0.02474 -0.04026 -0.01753
Ni4 0.01808 -0.02954 -0.01028
Ni5 0.00011 -0.00002 0.00117
Ni6 -0.00007 0.00155 -0.00112
Ni7 0.00141 0.00001 -0.00235
Ni8 -0.00098 -0.00041 0.00064
Ni9 -0.00022 0.00025 -0.00116
Ni10 -0.00034 -0.00020 0.00043
Ni11 0.00104 0.00074 0.00021
Ni12 -0.00101 -0.00079 -0.00023
Ni13 -0.00027 -0.01433 -0.00870
Ni14 -0.00031 0.00025 -0.00144
Ni15 0.02345 -0.03808 0.01895
Ni16 -0.01679 -0.02843 0.00976
Ni17 0.00047 -0.00033 0.00097
Ni18 -0.00030 -0.00141 -0.00128
Ni19 0.00052 -0.00081 -0.00263
Ni20 -0.00091 0.00021 0.00445
Ni21 0.00009 -0.00009 -0.00127
Ni22 -0.00028 -0.00038 -0.00008
Ni23 0.00088 -0.00001 0.00091
Ni24 -0.00085 -0.00081 -0.00088
In1 -0.00072 -0.00017 0.00176
In2 -0.00338 0.00008 -0.00139
In3 0.00335 -0.00001 0.00149
In4 -0.00077 0.00125 0.00510
In5 -0.00109 -0.00007 0.00267
In6 0.00183 0.00165 -0.00336
In7 0.00093 -0.00019 -0.00288
In8 -0.00177 -0.00168 0.00332
In9 0.00106 0.00188 -0.00429
In10 0.00072 -0.00020 -0.00180
In11 0.00078 -0.00128 -0.00510
In12 -0.00102 -0.00206 0.00429
In13 0.00130 0.00005 0.00550
In14 0.00048 -0.00124 -0.00041
In15 -0.00128 -0.00025 -0.00531
In16 -0.00054 0.00137 0.00050

Si13 moved by -0.00015 -0.00065 0.01498
Si1 0.00102 -0.00079 -0.00532
Si2 0.00035 -0.00006 0.00010
Si3 0.00033 0.00051 -0.00028
Si4 0.00110 -0.00287 -0.00264
Si5 0.00044 -0.00030 0.00394
Si6 -0.00079 -0.00016 0.00145
Si7 0.00009 0.00012 0.00147
Si8 -0.00089 -0.00090 0.00060
Si9 -0.00004 0.00328 0.00638
Si10 0.00011 -0.00022 -0.00078
Si11 0.00023 0.00034 -0.00270
Si12 -0.00075 -0.00046 0.00337
Si13 -0.00343 0.01240 -0.10363
Si14 -0.00032 -0.00035 0.00107
Si15 0.00009 -0.00047 -0.00005
Si16 0.00114 0.00257 -0.00341
Si17 0.00463 0.00015 0.01167
Si18 0.00000 0.00017 -0.00057
Si19 0.00018 -0.00003 0.00122
Si20 0.00629 -0.00005 0.00262
Si21 0.00001 -0.00295 0.00679
Si22 0.00012 -0.00012 -0.00055
Si23 0.00109 -0.00065 -0.00196
Si24 -0.00061 0.00070 0.00368
Ni1 0.00375 -0.01091 0.01146
Ni2 -0.00073 0.00001 -0.00080
Ni3 0.00503 0.00816 0.00506
Ni4 -0.00443 0.00820 0.00714
Ni5 -0.00030 0.00008 -0.00196
Ni6 0.00101 0.00003 -0.00130
Ni7 0.00142 0.00003 -0.00253
Ni8 -0.00199 0.00086 0.00379
Ni9 -0.00033 -0.00032 -0.00068
Ni10 -0.00036 -0.00005 0.00014
Ni11 0.00103 0.00083 0.00021
Ni12 -0.00094 -0.00085 -0.00024
Ni13 0.00356 0.00736 0.00903
Ni14 -0.00104 0.00042 -0.00094
Ni15 0.00714 -0.01149 0.00586
Ni16 -0.00638 -0.01088 0.00848
Ni17 0.00035 0.00013 0.00089
Ni18 -0.01491 -0.00017 0.02793
Ni19 0.00065 -0.00079 -0.00254
Ni20 -0.00137 -0.00028 0.00423
Ni21 -0.00004 0.00022 -0.00065
Ni22 -0.00044 -0.00028 -0.00008
Ni23 0.00025 0.00068 0.00118
Ni24 -0.00094 -0.00074 -0.00087
In1 -0.00029 -0.00059 0.00256
In2 -0.00338 0.00005 -0.00154
In3 0.00347 0.00006 0.00148
In4 -0.00084 0.00133 0.00510
In5 -0.00082 0.00033 0.00306
In6 0.00180 0.00162 -0.00338
In7 0.00089 -0.00018 -0.00292
In8 -0.00191 -0.00147 0.00303
In9 0.00102 0.00211 -0.00429
In10 -0.00022 0.00057 0.00237
In11 0.00082 -0.00138 -0.00520
In12 -0.00108 -0.00219 0.00439
In13 0.00140 0.00009 0.00555
In14 0.00045 -0.00126 -0.00049
In15 -0.00120 -0.00030 -0.00538
In16 -0.00049 0.00113 0.00033

Si13 moved by 0.00015 0.00065 -0.01498
Si1 0.00021 0.00089 0.00417
Si2 -0.00152 -0.00003 0.00099
Si3 0.00083 -0.00036 -0.00069
Si4 -0.00225 0.00270 0.00348
Si5 -0.00025 0.00044 -0.00452
Si6 0.00059 0.00001 -0.00077
Si7 0.00049 0.00012 0.00190
Si8 0.00027 0.00069 -0.00391
Si9 -0.00020 -0.00299 -0.00491
Si10 0.00014 -0.00011 -0.00071
Si11 0.00020 0.00025 -0.00305
Si12 0.00034 -0.00014 0.00241
Si13 0.00501 -0.01170 0.09900
Si14 -0.00023 -0.00044 0.00020
Si15 0.00066 0.00042 -0.00039
Si16 -0.00189 -0.00249 0.00372
Si17 -0.00399 -0.00040 -0.01188
Si18 -0.00047 0.00008 0.00122
Si19 0.00033 -0.00009 0.00166
Si20 -0.00712 0.00016 -0.00579
Si21 -0.00025 0.00323 -0.00583
Si22 0.00013 -0.00013 -0.00046
Si23 0.00081 -0.00065 -0.00216
Si24 -0.00124 0.00060 0.00045
Ni1 -0.00357 0.00972 -0.00864
Ni2 0.00068 0.00023 -0.00136
Ni3 -0.00468 -0.00842 -0.00222
Ni4 0.00507 -0.00811 -0.00769
Ni5 0.00051 0.00007 0.00418
Ni6 -0.00120 -0.00018 -0.00096
Ni7 0.00130 -0.00001 -0.00241
Ni8 -0.00070 -0.00092 0.00111
Ni9 -0.00006 0.00055 -0.00196
Ni10 -0.00022 -0.00014 0.00047
Ni11 0.00103 0.00077 0.00017
Ni12 -0.00112 -0.00075 -0.00015
Ni13 -0.00293 -0.00726 -0.00643
Ni14 0.00049 0.00012 -0.00124
Ni15 -0.00746 0.01207 -0.00336
Ni16 0.00725 0.01170 -0.00859
Ni17 0.00058 0.00023 0.00110
Ni18 0.01270 -0.00016 -0.02800
Ni19 0.00051 -0.00076 -0.00248
Ni20 0.00024 0.00188 0.00074
Ni21 0.00018 -0.00056 -0.00169
Ni22 -0.00026 -0.00026 0.00022
Ni23 0.00143 0.00085 0.00062
Ni24 -0.00076 -0.00080 -0.00096
In1 0.00029 0.00055 -0.00250
In2 -0.00337 0.00006 -0.00143
In3 0.00328 -0.00017 0.00148
In4 -0.00068 0.00134 0.00515
In5 -0.00099 -0.00002 0.00271
In6 0.00191 0.00157 -0.00328
In7 0.00091 -0.00013 -0.00286
In8 -0.00182 -0.00171 0.00362
In9 0.00102 0.00208 -0.00431
In10 0.00022 -0.00053 -0.00232
In11 0.00071 -0.00129 -0.00506
In12 -0.00096 -0.00200 0.00422
In13 0.00111 0.00051 0.00515
In14 0.00054 -0.00119 -0.00034
In15 -0.00131 -0.00029 -0.00530
In16 -0.00050 0.00131 0.00047

Si15 moved by 0.01500 0.00000 -0.00006
Si1 0.00053 -0.00006 -0.00078
Si2 0.00515 -0.00244 0.00235
Si3 -0.00066 0.00006 -0.00086
Si4 -0.00062 -0.00007 0.00079
Si5 0.00003 -0.00154 -0.00094
Si6 0.00710 -0.01035 -0.00642
Si7 -0.00077 -0.00045 0.00181
Si8 -0.00024 -0.00013 -0.00174
Si9 -0.00017 0.00017 0.00081
Si10 -0.00011 -0.00016 -0.00077
Si11 0.00036 0.00002 -0.00263
Si12 -0.00009 -0.00033 0.00279
Si13 0.00026 0.00053 -0.00092
Si14 0.00543 0.00206 0.00236
Si15 -0.20348 -0.00046 -0.00763
Si16 -0.00036 0.00002 0.00027
Si17 0.00019 0.00148 -0.00097
Si18 0.00718 0.01078 -0.00679
Si19 -0.00090 0.00049 0.00146
Si20 -0.00021 0.00010 -0.00152
Si21 -0.00009 0.00009 0.00045
Si22 0.00489 -0.00009 -0.00230
Si23 0.00108 -0.00040 -0.00172
Si24 -0.00088 0.00066 0.00209
Ni1 0.00063 -0.00014 0.00268
Ni2 -0.00115 0.00021 -0.00102
Ni3 0.00014 -0.00012 0.00166
Ni4 0.00051 0.00008 -0.00025
Ni5 0.01864 0.02689 0.01665
Ni6 -0.00025 0.00004 -0.00171
Ni7 0.00175 0.00000 -0.00212
Ni8 -0.00144 0.00002 0.00249
Ni9 0.00017 0.00018 -0.00028
Ni10 0.00015 -0.00011 -0.00042
Ni11 0.00099 0.00080 0.00031
Ni12 -0.00132 -0.00068 -0.00036
Ni13 0.00030 -0.00028 0.00032
Ni14 0.10317 0.00005 -0.01168
Ni15 -0.00016 0.00018 0.00109
Ni16 0.00035 0.00027 0.00019
Ni17 0.01913 -0.02660 0.01688
Ni18 -0.00062 -0.00029 -0.00166
Ni19 0.00130 -0.00075 -0.00326
Ni20 -0.00051 0.00076 0.00262
Ni21 0.01572 -0.00029 -0.03238
Ni22 0.01290 -0.00013 0.01740
Ni23 0.00084 0.00079 0.00088
Ni24 -0.00120 -0.00090 -0.00107
In1 0.00066 0.00000 0.00221
In2 -0.00330 0.00000 -0.00146
In3 0.00338 -0.00003 0.00155
In4 -0.00077 0.00129 0.00510
In5 -0.00089 0.00017 0.00282
In6 0.00175 0.00166 -0.00345
In7 0.00081 -0.00025 -0.00294
In8 -0.00181 -0.00162 0.00332
In9 0.00103 0.00213 -0.00421
In10 0.00562 0.00007 0.01192
In11 0.00079 -0.00134 -0.00500
In12 -0.00097 -0.00212 0.00420
In13 0.00122 0.00032 0.00526
In14 0.00046 -0.00119 -0.00052
In15 -0.00117 -0.00025 -0.00540
In16 -0.00049 0.00124 0.00043

Si15 moved by -0.01500 0.00000 0.00006
Si1 0.00065 0.00015 -0.00030
Si2 -0.00630 0.00224 -0.00120
Si3 0.00187 0.00008 -0.00013
Si4 -0.00055 -0.00007 0.00021
Si5 0.00016 0.00169 0.00026
Si6 -0.00730 0.00978 0.00684
Si7 0.00135 0.00070 0.00152
Si8 -0.00034 -0.00011 -0.00164
Si9 -0.00009 0.00015 0.00069
Si10 0.00037 -0.00016 -0.00073
Si11 0.00007 0.00058 -0.00313
Si12 -0.00034 -0.00027 0.00296
Si13 0.00029 0.00026 -0.00035
Si14 -0.00596 -0.00274 -0.00102
Si15 0.19890 0.00042 0.00803
Si16 -0.00040 0.00003 0.00018
Si17 0.00029 -0.00172 0.00030
Si18 -0.00768 -0.01010 0.00721
Si19 0.00141 -0.00063 0.00139
Si20 -0.00030 0.00003 -0.00138
Si21 -0.00016 0.00016 0.00055
Si22 -0.00464 -0.00015 0.00135
Si23 0.00080 -0.00090 -0.00242
Si24 -0.00101 0.00063 0.00204
Ni1 -0.00059 -0.00010 -0.00051
Ni2 0.00112 0.00003 -0.00113
Ni3 0.00025 -0.00011 0.00099
Ni4 0.00007 0.00011 -0.00037
Ni5 -0.01854 -0.02751 -0.01479
Ni6 0.00004 -0.00019 -0.00055
Ni7 0.00097 0.00002 -0.00283
Ni8 -0.00128 -0.00003 0.00245
Ni9 -0.00056 0.00006 -0.00234
Ni10 -0.00072 -0.00008 0.00104
Ni11 0.00107 0.00080 0.00008
Ni12 -0.00074 -0.00091 -0.00004
Ni13 0.00026 -0.00027 0.00181
Ni14 -0.09857 0.00047 0.00826
Ni15 0.00002 0.00017 0.00124
Ni16 0.00034 0.00026 -0.00033
Ni17 -0.01831 0.02774 -0.01532
Ni18 -0.00032 -0.00007 -0.00032
Ni19 -0.00015 -0.00080 -0.00179
Ni20 -0.00065 0.00078 0.00240
Ni21 -0.01567 -0.00006 0.03110
Ni22 -0.01338 -0.00039 -0.01638
Ni23 0.00086 0.00075 0.00094
Ni24 -0.00050 -0.00063 -0.00075
In1 -0.00065 0.00000 -0.00222
In2 -0.00345 0.00011 -0.00151
In3 0.00337 -0.00008 0.00141
In4 -0.00076 0.00139 0.00515
In5 -0.00092 0.00015 0.00296
In6 0.00196 0.00153 -0.00321
In7 0.00099 -0.00006 -0.00283
In8 -0.00191 -0.00157 0.00334
In9 0.00101 0.00206 -0.00439
In10 -0.00544 -0.00007 -0.01219
In11 0.00073 -0.00133 -0.00526
In12 -0.00108 -0.00207 0.00441
In13 0.00128 0.00027 0.00543
In14 0.00054 -0.00126 -0.00030
In15 -0.00134 -0.00034 -0.00528
In16 -0.00050 0.00121 0.00039

Si15 moved by -0.00003 0.01500 -0.00006
Si1 0.00000 0.00019 -0.00016
Si2 -0.00316 0.00176 -0.00223
Si3 0.00063 0.00879 -0.00040
Si4 -0.00059 -0.00022 0.00054
Si5 -0.00044 -0.00077 -0.00115
Si6 -0.00914 0.01399 0.00920
Si7 0.00153 0.00041 -0.00147
Si8 -0.00028 -0.00008 -0.00175
Si9 -0.00009 0.00015 0.00074
Si10 0.00010 0.00045 -0.00074
Si11 0.00054 0.00012 -0.00279
Si12 -0.00013 -0.00031 0.00289
Si13 0.00091 0.00045 -0.00107
Si14 0.00219 0.00150 0.00329
Si15 0.00185 -0.13602 0.00348
Si16 -0.00037 0.00028 0.00024
Si17 0.00086 -0.00102 0.00051
Si18 0.01014 0.01547 -0.01014
Si19 -0.00093 0.00032 0.00465
Si20 -0.00032 0.00007 -0.00137
Si21 -0.00015 0.00016 0.00051
Si22 0.00012 -0.00043 -0.00049
Si23 0.00055 -0.00078 -0.00231
Si24 -0.00100 0.00064 0.00215
Ni1 -0.00003 -0.00018 0.00109
Ni2 -0.00018 -0.00445 -0.00114
Ni3 0.00020 0.00043 0.00130
Ni4 0.00024 0.00005 -0.00027
Ni5 0.02217 0.04819 0.02126
Ni6 -0.00077 -0.00021 0.00044
Ni7 0.00132 0.00088 -0.00243
Ni8 -0.00136 0.00000 0.00246
Ni9 -0.00004 0.00200 -0.00140
Ni10 -0.00037 -0.00076 0.00036
Ni11 0.00096 0.00076 0.00021
Ni12 -0.00116 -0.00067 -0.00047
Ni13 0.00023 -0.00021 0.00111
Ni14 -0.00108 -0.00245 -0.00102
Ni15 -0.00008 -0.00022 0.00124
Ni16 0.00035 0.00022 -0.00007
Ni17 -0.02342 0.05063 -0.02101
Ni18 0.00022 -0.00025 -0.00272
Ni19 0.00061 -0.00008 -0.00258
Ni20 -0.00056 0.00083 0.00249
Ni21 0.00017 -0.00443 -0.00128
Ni22 -0.00046 0.00583 -0.00014
Ni23 0.00094 0.00073 0.00080
Ni24 -0.00074 -0.00075 -0.00068
In1 -0.00003 0.00370 0.00004
In2 -0.00338 0.00001 -0.00144
In3 0.00336 -0.00004 0.00147
In4 -0.00074 0.00140 0.00514
In5 -0.00093 0.00022 0.00289
In6 0.00189 0.00163 -0.00333
In7 0.00087 -0.00045 -0.00292
In8 -0.00183 -0.00166 0.00335
In9 0.00104 0.00215 -0.00438
In10 0.00006 -0.00474 0.00025
In11 0.00071 -0.00133 -0.00513
In12 -0.00098 -0.00214 0.00434
In13 0.00125 0.00028 0.00537
In14 0.00053 -0.00114 -0.00040
In15 -0.00125 -0.00011 -0.00531
In16 -0.00053 0.00122 0.00035

Si15 moved by 0.00003 -0.01500 0.00006
Si1 0.00116 -0.00009 -0.00092
Si2 0.00199 -0.00183 0.00331
Si3 0.00058 -0.00864 -0.00048
Si4 -0.00058 0.00007 0.00044
Si5 0.00064 0.00096 0.00050
Si6 0.00964 -0.01489 -0.00936
Si7 -0.00097 -0.00016 0.00488
Si8 -0.00030 -0.00015 -0.00162
Si9 -0.00017 0.00017 0.00075
Si10 0.00015 -0.00077 -0.00075
Si11 -0.00011 0.00048 -0.00296
Si12 -0.00029 -0.00029 0.00287
Si13 -0.00037 0.00033 -0.00020
Si14 -0.00274 -0.00232 -0.00202
Si15 0.00197 0.13599 0.00109
Si16 -0.00036 -0.00023 0.00021
Si17 -0.00037 0.00073 -0.00116
Si18 -0.00993 -0.01446 0.00994
Si19 0.00142 -0.00045 -0.00173
Si20 -0.00018 0.00005 -0.00153
Si21 -0.00010 0.00009 0.00050
Si22 0.00015 0.00018 -0.00059
Si23 0.00134 -0.00052 -0.00181
Si24 -0.00089 0.00065 0.00199
Ni1 0.00005 -0.00005 0.00107
Ni2 0.00002 0.00469 -0.00100
Ni3 0.00019 -0.00066 0.00133
Ni4 0.00033 0.00013 -0.00034
Ni5 -0.02374 -0.05095 -0.02048
Ni6 0.00057 0.00005 -0.00271
Ni7 0.00140 -0.00086 -0.00251
Ni8 -0.00135 -0.00002 0.00248
Ni9 -0.00038 -0.00177 -0.00116
Ni10 -0.00021 0.00058 0.00024
Ni11 0.00109 0.00084 0.00018
Ni12 -0.00090 -0.00093 0.00007
Ni13 0.00031 -0.00033 0.00109
Ni14 -0.00026 0.00300 -0.00112
Ni15 -0.00006 0.00057 0.00109
Ni16 0.00034 0.00031 -0.00005
Ni17 0.02257 -0.04740 0.02149
Ni18 -0.00115 -0.00011 0.00073
Ni19 0.00054 -0.00147 -0.00250
Ni20 -0.00059 0.00071 0.00253
Ni21 0.00013 0.00408 -0.00150
Ni22 -0.00042 -0.00636 -0.00003
Ni23 0.00076 0.00080 0.00101
Ni24 -0.00096 -0.00078 -0.00114
In1 0.00000 -0.00371 -0.00009
In2 -0.00337 0.00011 -0.00152
In3 0.00339 -0.00007 0.00149
In4 -0.00079 0.00127 0.00512
In5 -0.00087 0.00010 0.00289
In6 0.00182 0.00155 -0.00333
In7 0.00093 0.00014 -0.00285
In8 -0.00189 -0.00153 0.00331
In9 0.00101 0.00203 -0.00423
In10 0.00006 0.00474 -0.00001
In11 0.00082 -0.00134 -0.00513
In12 -0.00107 -0.00205 0.00427
In13 0.00126 0.00031 0.00532
In14 0.00046 -0.00130 -0.00043
In15 -0.00126 -0.00048 -0.00539
In16 -0.00046 0.00123 0.00047

Si15 moved by -0.00015 -0.00065 0.01498
Si1 0.00059 -0.00024 -0.00035
Si2 0.00054 -0.00650 -0.00260
Si3 0.00017 -0.00046 -0.00374
Si4 -0.00028 -0.00010 -0.00072
Si5 0.00003 -0.00031 -0.00090
Si6 -0.00654 0.00997 0.00937
Si7 -0.00008 -0.00537 0.00726
Si8 -0.00029 -0.00031 -0.00151
Si9 0.00001 0.00010 0.00059
Si10 0.00017 -0.00011 -0.00023
Si11 0.00038 0.00038 -0.00201
Si12 -0.00027 -0.00029 0.00281
Si13 0.00027 0.00067 -0.00043
Si14 0.00054 0.00582 -0.00281
Si15 -0.00546 0.00615 -0.16863
Si16 -0.00033 0.00002 -0.00153
Si17 0.00012 0.00036 -0.00102
Si18 -0.00786 -0.01165 0.01055
Si19 0.00007 0.00529 0.00653
Si20 -0.00032 0.00019 -0.00122
Si21 -0.00007 0.00021 0.00055
Si22 -0.00165 -0.00006 0.01177
Si23 0.00120 -0.00076 -0.00139
Si24 -0.00091 0.00066 0.00197
Ni1 0.00008 -0.00010 0.00159
Ni2 -0.00078 0.00045 -0.00005
Ni3 0.00050 -0.00010 0.00107
Ni4 -0.00018 0.00012 0.00017
Ni5 0.01072 0.01542 0.00974
Ni6 -0.00032 0.00018 -0.00130
Ni7 0.00171 -0.00004 -0.00216
Ni8 -0.00136 0.00003 0.00247
Ni9 0.00015 -0.00001 -0.00091
Ni10 -0.00109 -0.00002 0.00087
Ni11 0.00108 0.00077 0.00014
Ni12 -0.00072 -0.00059 -0.00077
Ni13 0.00039 -0.00026 0.00062
Ni14 -0.00511 0.00038 0.00324
Ni15 -0.00013 0.00016 0.00071
Ni16 0.00034 0.00025 0.00001
Ni17 0.01327 -0.01972 0.01190
Ni18 -0.00074 -0.00038 -0.00106
Ni19 0.00077 -0.00078 -0.00057
Ni20 -0.00057 0.00074 0.00240
Ni21 -0.02641 0.00014 0.04805
Ni22 0.01737 -0.00031 0.03112
Ni23 0.00083 0.00074 0.00102
Ni24 -0.00060 -0.00090 -0.00150
In1 -0.00108 -0.00028 0.00235
In2 -0.00331 0.00008 -0.00149
In3 0.00331 -0.00008 0.00146
In4 -0.00071 0.00137 0.00511
In5 -0.00088 0.00009 0.00300
In6 0.00178 0.00176 -0.00334
In7 0.00077 -0.00001 -0.00333
In8 -0.00188 -0.00160 0.00331
In9 0.00095 0.00209 -0.00430
In10 0.01205 0.00048 0.02850
In11 0.00090 -0.00128 -0.00518
In12 -0.00104 -0.00208 0.00430
In13 0.00124 0.00031 0.00542
In14 0.00046 -0.00148 -0.00037
In15 -0.00136 -0.00048 -0.00496
In16 -0.00044 0.00126 0.00036

Si15 moved by 0.00015 0.00065 -0.01498
Si1 0.00058 0.00034 -0.00074
Si2 -0.00175 0.00636 0.00360
Si3 0.00100 0.00061 0.00280
Si4 -0.00090 -0.00005 0.00171
Si5 0.00018 0.00051 0.00021
Si6 0.00659 -0.01045 -0.00887
Si7 0.00067 0.00546 -0.00383
Si8 -0.00029 0.00008 -0.00187
Si9 -0.00027 0.00022 0.00090
Si10 0.00009 -0.00022 -0.00128
Si11 0.00004 0.00022 -0.00375
Si12 -0.00016 -0.00030 0.00295
Si13 0.00028 0.00011 -0.00084
Si14 -0.00113 -0.00656 0.00401
Si15 0.00747 -0.00671 0.16329
Si16 -0.00041 0.00003 0.00204
Si17 0.00038 -0.00066 0.00033
Si18 0.00771 0.01237 -0.01015
Si19 0.00046 -0.00527 -0.00360
Si20 -0.00018 -0.00006 -0.00168
Si21 -0.00018 0.00003 0.00045
Si22 0.00190 -0.00019 -0.01251
Si23 0.00068 -0.00053 -0.00274
Si24 -0.00098 0.00063 0.00216
Ni1 -0.00007 -0.00013 0.00055
Ni2 0.00074 -0.00022 -0.00207
Ni3 -0.00012 -0.00013 0.00157
Ni4 0.00076 0.00006 -0.00079
Ni5 -0.01058 -0.01542 -0.00726
Ni6 0.00013 -0.00033 -0.00101
Ni7 0.00101 0.00006 -0.00275
Ni8 -0.00135 -0.00005 0.00246
Ni9 -0.00053 0.00025 -0.00169
Ni10 0.00051 -0.00017 -0.00027
Ni11 0.00098 0.00083 0.00025
Ni12 -0.00133 -0.00099 0.00037
Ni13 0.00015 -0.00028 0.00148
Ni14 0.00409 0.00017 -0.00491
Ni15 -0.00001 0.00019 0.00164
Ni16 0.00034 0.00028 -0.00014
Ni17 -0.01260 0.02053 -0.00978
Ni18 -0.00018 0.00003 -0.00097
Ni19 0.00037 -0.00077 -0.00450
Ni20 -0.00058 0.00080 0.00262
Ni21 0.02443 -0.00044 -0.04734
Ni22 -0.01639 -0.00019 -0.02857
Ni23 0.00087 0.00079 0.00079
Ni24 -0.00109 -0.00064 -0.00032
In1 0.00106 0.00029 -0.00234
In2 -0.00344 0.00003 -0.00146
In3 0.00344 -0.00003 0.00149
In4 -0.00081 0.00130 0.00514
In5 -0.00093 0.00023 0.00278
In6 0.00194 0.00144 -0.00332
In7 0.00103 -0.00031 -0.00245
In8 -0.00183 -0.00159 0.00335
In9 0.00109 0.00210 -0.00431
In10 -0.01260 -0.00051 -0.02963
In11 0.00063 -0.00139 -0.00507
In12 -0.00101 -0.00211 0.00430
In13 0.00127 0.00027 0.00527
In14 0.00053 -0.00097 -0.00045
In15 -0.00115 -0.00011 -0.00573
In16 -0.00055 0.00119 0.00046

Si17 moved by 0.01500 0.00000 -0.00006
Si1 0.00173 0.00002 -0.00026
Si2 -0.00081 0.00002 -0.00013
Si3 0.00055 -0.00049 -0.00063
Si4 0.00669 -0.00989 -0.00661
Si5 -0.00044 0.00008 -0.00049
Si6 -0.00040 0.00001 0.00586
Si7 0.00026 0.00014 0.00213
Si8 -0.00019 -0.00009 -0.00208
Si9 -0.00012 -0.00020 0.00097
Si10 0.00016 -0.00011 -0.00050
Si11 0.00020 0.00028 -0.00301
Si12 -0.00038 -0.00032 0.00277
Si13 0.00312 0.00043 0.00364
Si14 -0.00050 -0.00043 0.00087
Si15 0.00033 0.00058 -0.00032
Si16 0.00703 0.01025 -0.00723
Si17 -0.12813 -0.00101 -0.00655
Si18 0.00067 0.00008 0.00065
Si19 0.00026 -0.00011 0.00144
Si20 -0.00043 0.00009 -0.00101
Si21 -0.00007 0.00045 0.00078
Si22 0.00023 -0.00017 -0.00030
Si23 0.00088 -0.00067 -0.00187
Si24 -0.00092 0.00064 0.00216
Ni1 0.01140 0.01402 0.00851
Ni2 0.00005 0.00005 -0.00004
Ni3 0.00037 -0.00037 0.00155
Ni4 0.00107 0.00022 -0.00072
Ni5 0.00607 0.00004 0.00127
Ni6 0.00057 -0.00008 -0.00062
Ni7 0.00137 -0.00011 -0.00282
Ni8 -0.00142 0.00010 0.00249
Ni9 -0.00031 -0.00014 -0.00155
Ni10 0.00000 -0.00011 0.00037
Ni11 0.00128 0.00082 0.00003
Ni12 -0.00100 -0.00081 -0.00004
Ni13 0.01162 -0.01423 0.00837
Ni14 -0.00017 0.00036 -0.00009
Ni15 0.00021 0.00042 0.00130
Ni16 0.00116 0.00017 -0.00053
Ni17 0.00066 0.00018 0.00288
Ni18 0.05947 -0.00013 -0.00854
Ni19 0.00056 -0.00070 -0.00283
Ni20 -0.00067 0.00061 0.00250
Ni21 -0.00002 0.00012 -0.00136
Ni22 -0.00009 -0.00024 0.00009
Ni23 0.00074 0.00080 0.00078
Ni24 -0.00072 -0.00076 -0.00105
In1 0.00914 0.00298 -0.00020
In2 -0.00338 0.00006 -0.00143
In3 0.00342 -0.00001 0.00146
In4 -0.00072 0.00137 0.00515
In5 -0.00099 0.00020 0.00286
In6 0.00189 0.00157 -0.00337
In7 0.00093 -0.00017 -0.00285
In8 -0.00182 -0.00160 0.00343
In9 0.00101 0.00213 -0.00433
In10 0.00899 -0.00283 0.00007
In11 0.00077 -0.00140 -0.00519
In12 -0.00105 -0.00208 0.00427
In13 0.00115 0.00025 0.00531
In14 0.00047 -0.00123 -0.00044
In15 -0.00125 -0.00026 -0.00533
In16 -0.00051 0.00120 0.00036

Si17 moved by -0.01500 0.00000 0.00006
Si1 -0.00054 0.00008 -0.00083
Si2 -0.00035 -0.00011 0.00115
Si3 0.00062 0.00064 -0.00033
Si4 -0.00790 0.00941 0.00731
Si5 0.00060 0.00008 -0.00010
Si6 0.00010 -0.00017 -0.00554
Si7 0.00032 0.00009 0.00124
Si8 -0.00039 -0.00014 -0.00128
Si9 -0.00014 0.00052 0.00055
Si10 0.00010 -0.00021 -0.00099
Si11 0.00023 0.00031 -0.00275
Si12 -0.00005 -0.00028 0.00299
Si13 -0.00247 0.00036 -0.00495
Si14 -0.00006 -0.00036 0.00040
Si15 0.00042 -0.00064 -0.00012
Si16 -0.00783 -0.00985 0.00740
Si17 0.12624 0.00076 0.00890
Si18 -0.00112 0.00017 -0.00005
Si19 0.00025 -0.00001 0.00146
Si20 -0.00006 0.00003 -0.00186
Si21 -0.00018 -0.00021 0.00024
Si22 0.00003 -0.00008 -0.00071
Si23 0.00101 -0.00063 -0.00226
Si24 -0.00097 0.00065 0.00199
Ni1 -0.01141 -0.01480 -0.00675
Ni2 -0.00008 0.00015 -0.00209
Ni3 0.00002 0.00006 0.00104
Ni4 -0.00048 -0.00004 0.00006
Ni5 -0.00578 0.00011 0.00096
Ni6 -0.00072 -0.00007 -0.00168
Ni7 0.00134 0.00013 -0.00211
Ni8 -0.00129 -0.00012 0.00244
Ni9 -0.00008 0.00036 -0.00107
Ni10 -0.00057 -0.00008 0.00024
Ni11 0.00078 0.00077 0.00035
Ni12 -0.00106 -0.00079 -0.00036
Ni13 -0.01113 0.01422 -0.00659
Ni14 -0.00036 0.00022 -0.00205
Ni15 -0.00034 0.00001 0.00098
Ni16 -0.00046 0.00036 0.00034
Ni17 0.00027 0.00018 -0.00090
Ni18 -0.05805 -0.00023 0.00518
Ni19 0.00059 -0.00084 -0.00220
Ni20 -0.00049 0.00093 0.00252
Ni21 0.00016 -0.00046 -0.00096
Ni22 -0.00060 -0.00029 0.00005
Ni23 0.00095 0.00074 0.00102
Ni24 -0.00097 -0.00077 -0.00075
In1 -0.00916 -0.00318 0.00032
In2 -0.00337 0.00005 -0.00153
In3 0.00333 -0.00011 0.00150
In4 -0.00081 0.00130 0.00510
In5 -0.00081 0.00012 0.00292
In6 0.00182 0.00162 -0.00329
In7 0.00087 -0.00015 -0.00293
In8 -0.00189 -0.00159 0.00323
In9 0.00103 0.00206 -0.00428
In10 -0.00901 0.00302 0.00005
In11 0.00075 -0.00127 -0.00507
In12 -0.00099 -0.00210 0.00434
In13 0.00135 0.00034 0.00539
In14 0.00052 -0.00121 -0.00038
In15 -0.00126 -0.00033 -0.00536
In16 -0.00048 0.00125 0.00045

Si17 moved by -0.00003 0.01500 -0.00006
Si1 0.00058 0.00632 -0.00058
Si2 -0.00061 0.00155 0.00048
Si3 -0.00102 -0.00075 -0.00098
Si4 -0.01024 0.01402 0.01114
Si5 0.00008 0.01293 -0.00043
Si6 -0.00008 0.01183 0.00008
Si7 0.00031 0.00062 0.00171
Si8 -0.00038 0.00053 -0.00164
Si9 0.00001 0.00022 0.00100
Si10 0.00008 -0.00024 -0.00063
Si11 0.00016 0.00031 -0.00284
Si12 -0.00021 -0.00031 0.00291
Si13 0.00032 -0.00349 -0.00051
Si14 -0.00032 -0.00126 0.00065
Si15 0.00197 -0.00088 0.00027
Si16 0.01036 0.01533 -0.01140
Si17 0.00042 -0.12516 0.00218
Si18 -0.00028 -0.00166 0.00037
Si19 0.00029 -0.00033 0.00145
Si20 -0.00025 0.00005 -0.00139
Si21 -0.00022 0.00012 0.00028
Si22 0.00016 -0.00017 -0.00062
Si23 0.00096 -0.00075 -0.00210
Si24 -0.00093 0.00046 0.00206
Ni1 0.01071 0.02817 0.00984
Ni2 -0.00157 0.00113 -0.00559
Ni3 0.00062 -0.00149 0.00146
Ni4 0.00022 0.00094 0.00010
Ni5 0.00011 -0.00058 0.00116
Ni6 -0.00009 -0.00162 -0.00117
Ni7 0.00121 0.00000 -0.00280
Ni8 -0.00120 -0.00010 0.00247
Ni9 0.00014 -0.00006 -0.00150
Ni10 -0.00017 0.00044 -0.00123
Ni11 0.00102 0.00098 0.00016
Ni12 -0.00102 -0.00078 -0.00016
Ni13 -0.01144 0.02972 -0.00876
Ni14 0.00134 0.00141 0.00344
Ni15 -0.00056 -0.00124 0.00088
Ni16 0.00042 0.00115 -0.00056
Ni17 0.00047 0.00027 0.00107
Ni18 -0.00071 0.00081 -0.00099
Ni19 0.00072 -0.00073 -0.00223
Ni20 -0.00070 0.00069 0.00249
Ni21 -0.00023 -0.00032 -0.00099
Ni22 -0.00044 0.00034 0.00159
Ni23 0.00082 0.00074 0.00094
Ni24 -0.00085 -0.00058 -0.00092
In1 0.00312 0.00563 -0.00585
In2 -0.00337 0.00003 -0.00152
In3 0.00336 -0.00005 0.00146
In4 -0.00075 0.00135 0.00514
In5 -0.00098 0.00023 0.00290
In6 0.00185 0.00159 -0.00332
In7 0.00091 -0.00010 -0.00286
In8 -0.00183 -0.00166 0.00333
In9 0.00102 0.00212 -0.00429
In10 -0.00307 0.00574 0.00570
In11 0.00073 -0.00137 -0.00509
In12 -0.00101 -0.00208 0.00433
In13 0.00129 0.00035 0.00536
In14 0.00052 -0.00122 -0.00044
In15 -0.00125 -0.00034 -0.00540
In16 -0.00052 0.00122 0.00038

Si17 moved by 0.00003 -0.01500 0.00006
Si1 0.00057 -0.00622 -0.00062
Si2 -0.00057 -0.00164 0.00061
Si3 0.00217 0.00088 0.00002
Si4 0.00971 -0.01483 -0.01080
Si5 0.00016 -0.01278 -0.00024
Si6 -0.00012 -0.01199 0.00025
Si7 0.00026 -0.00038 0.00167
Si8 -0.00021 -0.00076 -0.00175
Si9 -0.00026 0.00010 0.00049
Si10 0.00018 -0.00009 -0.00086
Si11 0.00027 0.00028 -0.00291
Si12 -0.00022 -0.00029 0.00285
Si13 0.00026 0.00428 -0.00061
Si14 -0.00022 0.00047 0.00063
Si15 -0.00124 0.00086 -0.00070
Si16 -0.01047 -0.01459 0.01119
Si17 0.00171 0.12488 0.00094
Si18 -0.00018 0.00192 0.00033
Si19 0.00022 0.00020 0.00146
Si20 -0.00026 0.00007 -0.00151
Si21 -0.00003 0.00013 0.00072
Si22 0.00010 -0.00008 -0.00038
Si23 0.00093 -0.00054 -0.00203
Si24 -0.00096 0.00083 0.00207
Ni1 -0.01185 -0.03036 -0.00896
Ni2 0.00154 -0.00092 0.00348
Ni3 -0.00026 0.00124 0.00117
Ni4 0.00034 -0.00073 -0.00066
Ni5 0.00014 0.00074 0.00104
Ni6 -0.00013 0.00147 -0.00116
Ni7 0.00150 0.00001 -0.00215
Ni8 -0.00152 0.00009 0.00246
Ni9 -0.00053 0.00030 -0.00113
Ni10 -0.00040 -0.00063 0.00183
Ni11 0.00104 0.00062 0.00024
Ni12 -0.00104 -0.00082 -0.00023
Ni13 0.01082 -0.02832 0.00966
Ni14 -0.00187 -0.00083 -0.00556
Ni15 0.00039 0.00161 0.00145
Ni16 0.00025 -0.00064 0.00047
Ni17 0.00046 0.00009 0.00088
Ni18 -0.00052 -0.00116 -0.00094
Ni19 0.00043 -0.00082 -0.00280
Ni20 -0.00046 0.00085 0.00254
Ni21 0.00038 -0.00004 -0.00135
Ni22 -0.00025 -0.00087 -0.00146
Ni23 0.00088 0.00079 0.00089
Ni24 -0.00084 -0.00095 -0.00090
In1 -0.00326 -0.00569 0.00598
In2 -0.00338 0.00008 -0.00144
In3 0.00339 -0.00006 0.00150
In4 -0.00077 0.00132 0.00512
In5 -0.00083 0.00008 0.00287
In6 0.00187 0.00160 -0.00335
In7 0.00089 -0.00021 -0.00291
In8 -0.00188 -0.00153 0.00332
In9 0.00103 0.00207 -0.00431
In10 0.00292 -0.00567 -0.00558
In11 0.00080 -0.00130 -0.00517
In12 -0.00103 -0.00211 0.00428
In13 0.00121 0.00024 0.00532
In14 0.00047 -0.00123 -0.00038
In15 -0.00126 -0.00025 -0.00528
In16 -0.00047 0.00123 0.00045

Si17 moved by -0.00015 -0.00065 0.01498
Si1 -0.00055 -0.00012 0.00358
Si2 0.00085 -0.00013 0.00159
Si3 0.00002 -0.00073 -0.00108
Si4 -0.00656 0.00886 0.00947
Si5 -0.00005 -0.00055 -0.00304
Si6 0.00626 -0.00033 0.06342
Si7 0.00008 0.00008 0.00184
Si8 0.00016 -0.00004 -0.00125
Si9 0.00000 0.00025 0.00109
Si10 0.00011 -0.00015 -0.00085
Si11 0.00034 0.00026 -0.00274
Si12 -0.00035 -0.00037 0.00234
Si13 0.00407 0.00055 0.01092
Si14 0.00067 -0.00033 -0.00024
Si15 -0.00033 0.00085 -0.00085
Si16 -0.00764 -0.01043 0.01050
Si17 -0.00696 0.00518 -0.14253
Si18 0.00012 0.00022 -0.00024
Si19 -0.00001 -0.00003 0.00143
Si20 0.00076 0.00001 -0.00159
Si21 0.00008 -0.00001 0.00074
Si22 0.00014 -0.00016 -0.00061
Si23 0.00095 -0.00061 -0.00200
Si24 -0.00093 0.00072 0.00208
Ni1 0.00808 0.01266 0.01318
Ni2 -0.00009 0.00139 -0.00037
Ni3 0.00094 -0.00041 -0.00090
Ni4 0.00014 0.00291 0.00403
Ni5 -0.00311 0.00014 0.00599
Ni6 -0.00033 -0.00012 0.00037
Ni7 0.00133 -0.00004 -0.00260
Ni8 -0.00190 -0.00016 0.00301
Ni9 -0.00020 0.00065 -0.00086
Ni10 -0.00044 0.00051 -0.00043
Ni11 0.00109 0.00082 0.00072
Ni12 -0.00096 -0.00075 -0.00004
Ni13 0.00921 -0.01551 0.01364
Ni14 -0.00053 -0.00096 -0.00068
Ni15 0.00057 0.00068 -0.00080
Ni16 0.00018 -0.00265 0.00442
Ni17 0.00035 0.00012 -0.00022
Ni18 -0.00152 -0.00012 0.01328
Ni19 0.00057 -0.00075 -0.00262
Ni20 -0.00109 0.00098 0.00327
Ni21 0.00011 -0.00071 -0.00077
Ni22 -0.00049 -0.00097 -0.00079
Ni23 0.00072 0.00070 0.00015
Ni24 -0.00085 -0.00078 -0.00094
In1 -0.00160 -0.00519 -0.00078
In2 -0.00332 0.00003 -0.00145
In3 0.00343 -0.00011 0.00146
In4 -0.00067 0.00126 0.00507
In5 -0.00098 0.00008 0.00289
In6 0.00185 0.00155 -0.00338
In7 0.00090 -0.00013 -0.00298
In8 -0.00191 -0.00164 0.00348
In9 0.00098 0.00212 -0.00432
In10 -0.00122 0.00449 -0.00137
In11 0.00079 -0.00124 -0.00509
In12 -0.00107 -0.00202 0.00433
In13 0.00128 0.00044 0.00542
In14 0.00049 -0.00125 -0.00042
In15 -0.00127 -0.00030 -0.00538
In16 -0.00066 0.00126 0.00050

Si17 moved by 0.00015 0.00065 -0.01498
Si1 0.00166 0.00022 -0.00468
Si2 -0.00204 0.00003 -0.00059
Si3 0.00114 0.00085 0.00020
Si4 0.00574 -0.00946 -0.00867
Si5 0.00020 0.00071 0.00241
Si6 -0.00587 0.00021 -0.05767
Si7 0.00050 0.00016 0.00153
Si8 -0.00072 -0.00019 -0.00211
Si9 -0.00026 0.00008 0.00039
Si10 0.00015 -0.00018 -0.00063
Si11 0.00009 0.00034 -0.00302
Si12 -0.00008 -0.00023 0.00343
Si13 -0.00384 0.00023 -0.01262
Si14 -0.00121 -0.00047 0.00152
Si15 0.00108 -0.00087 0.00049
Si16 0.00733 0.01107 -0.01032
Si17 0.00703 -0.00580 0.13759
Si18 -0.00057 0.00003 0.00088
Si19 0.00052 -0.00009 0.00146
Si20 -0.00124 0.00011 -0.00136
Si21 -0.00033 0.00026 0.00025
Si22 0.00012 -0.00008 -0.00039
Si23 0.00093 -0.00069 -0.00214
Si24 -0.00095 0.00057 0.00205
Ni1 -0.00823 -0.01332 -0.01117
Ni2 0.00010 -0.00123 -0.00168
Ni3 -0.00054 0.00015 0.00348
Ni4 0.00042 -0.00277 -0.00464
Ni5 0.00340 0.00001 -0.00376
Ni6 0.00012 -0.00004 -0.00261
Ni7 0.00138 0.00006 -0.00234
Ni8 -0.00080 0.00014 0.00192
Ni9 -0.00018 -0.00043 -0.00176
Ni10 -0.00012 -0.00072 0.00105
Ni11 0.00097 0.00077 -0.00032
Ni12 -0.00110 -0.00084 -0.00036
Ni13 -0.00898 0.01560 -0.01174
Ni14 0.00004 0.00158 -0.00139
Ni15 -0.00070 -0.00030 0.00306
Ni16 0.00049 0.00323 -0.00456
Ni17 0.00059 0.00023 0.00219
Ni18 0.00031 -0.00024 -0.01483
Ni19 0.00057 -0.00080 -0.00239
Ni20 -0.00005 0.00057 0.00174
Ni21 0.00004 0.00038 -0.00154
Ni22 -0.00020 0.00046 0.00094
Ni23 0.00098 0.00083 0.00170
Ni24 -0.00084 -0.00075 -0.00088
In1 0.00158 0.00514 0.00072
In2 -0.00343 0.00008 -0.00151
In3 0.00332 -0.00001 0.00150
In4 -0.00086 0.00140 0.00518
In5 -0.00083 0.00023 0.00288
In6 0.00187 0.00164 -0.00327
In7 0.00090 -0.00018 -0.00280
In8 -0.00180 -0.00155 0.00318
In9 0.00106 0.00207 -0.00428
In10 0.00121 -0.00448 0.00131
In11 0.00074 -0.00143 -0.00517
In12 -0.00098 -0.00217 0.00428
In13 0.00123 0.00015 0.00527
In14 0.00050 -0.00119 -0.00040
In15 -0.00123 -0.00029 -0.00531
In16 -0.00032 0.00119 0.00032

Si19 moved by 0.01500 0.00000 -0.00006
Si1 0.00078 0.00004 -0.00074
Si2 0.00579 0.00005 0.00015
Si3 -0.00048 0.00127 -0.00085
Si4 -0.00055 -0.00006 0.00050
Si5 0.00001 0.00007 -0.00057
Si6 0.00006 -0.00011 0.00087
Si7 -0.00120 0.00008 0.00154
Si8 -0.00036 -0.00011 -0.00169
Si9 -0.00018 0.00019 0.00084
Si10 0.00543 -0.00040 -0.00017
Si11 0.00100 0.00026 -0.00349
Si12 -0.00009 -0.00028 0.00283
Si13 0.00043 0.00042 -0.00071
Si14 0.01254 -0.00035 0.00702
Si15 -0.00077 -0.00121 -0.00049
Si16 -0.00033 -0.00005 0.00016
Si17 0.00024 -0.00009 -0.00059
Si18 -0.00042 0.00014 0.00132
Si19 -0.08088 -0.00069 -0.02682
Si20 -0.00034 0.00008 -0.00137
Si21 -0.00013 0.00011 0.00061
Si22 0.00545 0.00000 -0.00015
Si23 0.00482 -0.00024 0.00744
Si24 -0.00092 0.00067 0.00189
Ni1 -0.00008 -0.00012 0.00110
Ni2 -0.00063 -0.00012 -0.00099
Ni3 0.00017 -0.00015 0.00146
Ni4 0.00034 0.00012 -0.00023
Ni5 0.00032 0.00002 0.00119
Ni6 -0.00003 -0.00006 -0.00124
Ni7 0.00232 -0.00009 -0.00338
Ni8 -0.00126 -0.00005 0.00251
Ni9 0.01324 -0.02138 0.00705
Ni10 0.01201 0.01424 -0.00448
Ni11 0.00100 0.00079 0.00013
Ni12 -0.00022 -0.00065 0.00083
Ni13 0.00023 -0.00024 0.00114
Ni14 -0.00085 0.00052 -0.00081
Ni15 -0.00013 0.00019 0.00129
Ni16 0.00044 0.00028 0.00005
Ni17 0.00066 0.00019 0.00300
Ni18 -0.00056 -0.00021 -0.00128
Ni19 0.00148 -0.00105 -0.00314
Ni20 -0.00051 0.00081 0.00259
Ni21 0.01332 0.02124 0.00773
Ni22 0.01147 -0.01381 -0.00482
Ni23 0.00080 0.00079 0.00102
Ni24 -0.00304 -0.00061 0.00149
In1 0.00009 0.00005 -0.00005
In2 -0.00322 0.00009 -0.00136
In3 0.00316 0.00006 0.00153
In4 -0.00079 0.00127 0.00505
In5 -0.00086 0.00011 0.00291
In6 0.00126 0.00160 -0.00348
In7 0.00082 -0.00057 -0.00328
In8 -0.00185 -0.00159 0.00332
In9 0.00095 0.00221 -0.00390
In10 0.00009 -0.00006 -0.00013
In11 0.00087 -0.00150 -0.00504
In12 -0.00099 -0.00223 0.00427
In13 0.00123 0.00033 0.00530
In14 0.00084 -0.00137 0.00026
In15 -0.00159 -0.00008 -0.00558
In16 -0.00041 0.00129 0.00048

Si19 moved by -0.01500 0.00000 0.00006
Si1 0.00039 0.00006 -0.00035
Si2 -0.00695 -0.00014 0.00095
Si3 0.00167 -0.00114 -0.00010
Si4 -0.00061 -0.00008 0.00049
Si5 0.00016 0.00009 -0.00008
Si6 -0.00024 -0.00005 -0.00021
Si7 0.00179 0.00017 0.00182
Si8 -0.00022 -0.00012 -0.00169
Si9 -0.00008 0.00014 0.00065
Si10 -0.00517 0.00010 -0.00126
Si11 -0.00062 0.00033 -0.00228
Si12 -0.00034 -0.00032 0.00293
Si13 0.00011 0.00037 -0.00056
Si14 -0.01358 -0.00045 -0.00665
Si15 0.00154 0.00117 0.00007
Si16 -0.00042 0.00009 0.00031
Si17 0.00023 -0.00016 -0.00006
Si18 -0.00005 0.00012 -0.00068
Si19 0.08169 0.00049 0.03160
Si20 -0.00016 0.00004 -0.00153
Si21 -0.00012 0.00014 0.00039
Si22 -0.00520 -0.00027 -0.00079
Si23 -0.00293 -0.00106 -0.01138
Si24 -0.00097 0.00063 0.00224
Ni1 0.00012 -0.00012 0.00107
Ni2 0.00059 0.00036 -0.00120
Ni3 0.00022 -0.00009 0.00119
Ni4 0.00024 0.00007 -0.00038
Ni5 -0.00011 0.00013 0.00108
Ni6 -0.00018 -0.00009 -0.00104
Ni7 0.00038 0.00013 -0.00160
Ni8 -0.00146 0.00003 0.00243
Ni9 -0.01377 0.02233 -0.01003
Ni10 -0.01225 -0.01358 0.00473
Ni11 0.00106 0.00081 0.00027
Ni12 -0.00186 -0.00095 -0.00121
Ni13 0.00031 -0.00030 0.00104
Ni14 0.00031 0.00002 -0.00138
Ni15 -0.00002 0.00016 0.00106
Ni16 0.00026 0.00025 -0.00019
Ni17 0.00025 0.00016 -0.00097
Ni18 -0.00038 -0.00015 -0.00071
Ni19 -0.00034 -0.00048 -0.00195
Ni20 -0.00065 0.00074 0.00244
Ni21 -0.01331 -0.02229 -0.01041
Ni22 -0.01184 0.01247 0.00463
Ni23 0.00090 0.00075 0.00080
Ni24 0.00123 -0.00092 -0.00318
In1 -0.00010 -0.00005 0.00006
In2 -0.00354 0.00002 -0.00160
In3 0.00359 -0.00017 0.00144
In4 -0.00074 0.00140 0.00520
In5 -0.00095 0.00021 0.00286
In6 0.00246 0.00159 -0.00318
In7 0.00098 0.00026 -0.00251
In8 -0.00187 -0.00160 0.00334
In9 0.00110 0.00197 -0.00471
In10 -0.00009 0.00006 0.00014
In11 0.00066 -0.00117 -0.00521
In12 -0.00105 -0.00196 0.00434
In13 0.00127 0.00026 0.00539
In14 0.00017 -0.00109 -0.00109
In15 -0.00092 -0.00051 -0.00512
In16 -0.00058 0.00116 0.00034

Si19 moved by -0.00003 0.01500 -0.00006
Si1 0.00061 0.00013 -0.00053
Si2 -0.00043 0.01917 0.00002
Si3 0.00006 0.00048 -0.00602
Si4 -0.00060 -0.00002 0.00032
Si5 0.00007 0.00061 -0.00029
Si6 -0.00011 0.00054 0.00027
Si7 0.00024 0.01896 0.00149
Si8 -0.00035 0.00001 -0.00167
Si9 -0.00015 0.00020 0.00077
Si10 0.00071 0.00236 0.00525
Si11 0.00027 0.00756 -0.00290
Si12 -0.00017 -0.00029 0.00296
Si13 0.00027 0.00022 -0.00061
Si14 -0.00019 0.00043 0.00050
Si15 0.00096 0.00040 0.00503
Si16 -0.00034 0.00003 0.00035
Si17 0.00018 -0.00039 -0.00031
Si18 -0.00020 0.00012 0.00028
Si19 0.00007 -0.22078 0.00694
Si20 -0.00023 -0.00009 -0.00142
Si21 -0.00012 0.00009 0.00054
Si22 -0.00056 0.00246 -0.00659
Si23 0.00107 -0.00498 -0.00207
Si24 -0.00096 0.00059 0.00203
Ni1 -0.00006 -0.00008 0.00090
Ni2 0.00050 0.00073 -0.00207
Ni3 0.00022 -0.00022 0.00125
Ni4 0.00026 0.00017 -0.00034
Ni5 0.00012 -0.00012 0.00112
Ni6 -0.00009 -0.00014 -0.00117
Ni7 0.00340 0.02061 0.01472
Ni8 -0.00141 -0.00004 0.00240
Ni9 -0.02423 0.03935 -0.01945
Ni10 0.01599 0.02520 -0.01026
Ni11 0.00099 0.00083 0.00019
Ni12 -0.00092 -0.00257 -0.00031
Ni13 0.00036 -0.00026 0.00114
Ni14 -0.00088 0.00080 -0.00008
Ni15 -0.00004 0.00013 0.00122
Ni16 0.00035 0.00035 -0.00002
Ni17 0.00046 0.00012 0.00112
Ni18 -0.00048 0.00012 -0.00093
Ni19 -0.00188 0.02247 -0.02178
Ni20 -0.00057 0.00076 0.00255
Ni21 0.02209 0.03637 0.01583
Ni22 -0.01439 0.02188 0.00943
Ni23 0.00086 0.00081 0.00076
Ni24 -0.00064 0.00365 -0.00096
In1 -0.00034 0.00015 -0.00040
In2 -0.00339 0.00019 -0.00156
In3 0.00339 -0.00008 0.00158
In4 -0.00085 0.00127 0.00508
In5 -0.00090 0.00016 0.00287
In6 0.00160 0.00146 -0.00333
In7 0.00103 0.00010 -0.00075
In8 -0.00182 -0.00163 0.00331
In9 0.00110 0.00202 -0.00430
In10 0.00035 0.00012 0.00050
In11 0.00082 -0.00128 -0.00486
In12 -0.00109 -0.00200 0.00444
In13 0.00121 0.00028 0.00541
In14 0.00051 -0.00090 -0.00044
In15 -0.00125 0.00016 -0.00752
In16 -0.00049 0.00127 0.00039

Si19 moved by 0.00003 -0.01500 0.00006
Si1 0.00056 -0.00003 -0.00056
Si2 -0.00078 -0.01926 0.00088
Si3 0.00110 -0.00039 0.00499
Si4 -0.00056 -0.00013 0.00066
Si5 0.00010 -0.00046 -0.00037
Si6 -0.00006 -0.00069 0.00037
Si7 0.00035 -0.01873 0.00193
Si8 -0.00023 -0.00024 -0.00171
Si9 -0.00011 0.00013 0.00072
Si10 -0.00046 -0.00274 -0.00666
Si11 0.00023 -0.00697 -0.00277
Si12 -0.00026 -0.00030 0.00279
Si13 0.00027 0.00057 -0.00066
Si14 -0.00031 -0.00122 0.00070
Si15 -0.00021 -0.00040 -0.00554
Si16 -0.00041 0.00001 0.00010
Si17 0.00029 0.00014 -0.00035
Si18 -0.00026 0.00014 0.00038
Si19 0.00077 0.22075 -0.00296
Si20 -0.00027 0.00021 -0.00147
Si21 -0.00014 0.00015 0.00046
Si22 0.00080 -0.00266 0.00567
Si23 0.00082 0.00368 -0.00212
Si24 -0.00093 0.00070 0.00210
Ni1 0.00010 -0.00016 0.00127
Ni2 -0.00055 -0.00047 -0.00007
Ni3 0.00017 -0.00002 0.00139
Ni4 0.00032 0.00002 -0.00026
Ni5 0.00011 0.00027 0.00117
Ni6 -0.00012 -0.00001 -0.00109
Ni7 -0.00050 -0.01918 -0.01832
Ni8 -0.00131 0.00002 0.00254
Ni9 0.02219 -0.03689 0.01556
Ni10 -0.01529 -0.02376 0.01010
Ni11 0.00106 0.00077 0.00020
Ni12 -0.00114 0.00097 -0.00008
Ni13 0.00018 -0.00029 0.00103
Ni14 0.00032 -0.00027 -0.00207
Ni15 -0.00010 0.00022 0.00112
Ni16 0.00034 0.00018 -0.00012
Ni17 0.00049 0.00024 0.00091
Ni18 -0.00045 -0.00048 -0.00105
Ni19 0.00326 -0.02561 0.01829
Ni20 -0.00059 0.00079 0.00248
Ni21 -0.02358 -0.03892 -0.01942
Ni22 0.01492 -0.02396 -0.01003
Ni23 0.00083 0.00072 0.00106
Ni24 -0.00106 -0.00517 -0.00085
In1 0.00034 -0.00014 0.00039
In2 -0.00337 -0.00008 -0.00140
In3 0.00336 -0.00004 0.00138
In4 -0.00068 0.00140 0.00518
In5 -0.00091 0.00015 0.00290
In6 0.00213 0.00173 -0.00332
In7 0.00077 -0.00041 -0.00499
In8 -0.00190 -0.00156 0.00335
In9 0.00094 0.00216 -0.00431
In10 -0.00035 -0.00012 -0.00051
In11 0.00071 -0.00140 -0.00539
In12 -0.00096 -0.00219 0.00417
In13 0.00129 0.00031 0.00528
In14 0.00048 -0.00154 -0.00040
In15 -0.00127 -0.00075 -0.00312
In16 -0.00050 0.00118 0.00043

Si19 moved by -0.00015 -0.00065 0.01498
Si1 0.00067 0.00002 -0.00078
Si2 -0.00048 -0.00097 0.00272
Si3 0.00082 -0.00312 0.00501
Si4 -0.00063 -0.00015 0.00073
Si5 0.00055 0.00009 -0.00012
Si6 -0.00054 -0.00014 0.00068
Si7 0.00036 -0.00064 -0.00226
Si8 -0.00019 -0.00020 -0.00198
Si9 -0.00022 0.00011 0.00057
Si10 0.00096 0.00359 -0.00519
Si11 0.00164 -0.00003 0.00136
Si12 -0.00013 -0.00036 0.00301
Si13 0.00026 0.00040 -0.00086
Si14 0.00474 -0.00039 0.00471
Si15 0.00044 0.00315 0.00474
Si16 -0.00045 0.00010 0.00045
Si17 0.00023 -0.00012 -0.00034
Si18 0.00021 0.00019 0.00020
Si19 -0.02857 0.01408 -0.09681
Si20 -0.00017 0.00009 -0.00170
Si21 -0.00016 0.00014 0.00036
Si22 0.00144 -0.00412 -0.00419
Si23 0.01010 0.00008 0.01819
Si24 -0.00083 0.00080 0.00214
Ni1 -0.00014 -0.00012 0.00138
Ni2 -0.00037 -0.00048 -0.00010
Ni3 0.00015 -0.00007 0.00151
Ni4 0.00025 0.00009 -0.00025
Ni5 -0.00013 0.00010 0.00082
Ni6 -0.00011 -0.00007 -0.00146
Ni7 0.00444 0.01200 0.00930
Ni8 -0.00137 0.00007 0.00240
Ni9 0.00735 -0.01430 0.00543
Ni10 -0.00455 -0.00827 0.00774
Ni11 0.00100 0.00077 0.00023
Ni12 0.00024 -0.00090 -0.00117
Ni13 0.00015 -0.00027 0.00146
Ni14 -0.00044 0.00084 -0.00040
Ni15 -0.00019 0.00018 0.00151
Ni16 0.00027 0.00025 0.00000
Ni17 0.00033 0.00017 0.00409
Ni18 -0.00055 -0.00012 -0.00093
Ni19 0.00435 -0.01843 0.01314
Ni20 -0.00056 0.00074 0.00246
Ni21 0.00554 0.01059 0.00423
Ni22 -0.00251 0.00523 0.00631
Ni23 0.00078 0.00080 0.00097
Ni24 -0.00457 -0.00084 0.00359
In1 0.00009 -0.00029 0.00048
In2 -0.00332 0.00013 -0.00139
In3 0.00327 -0.00006 0.00139
In4 -0.00077 0.00120 0.00503
In5 -0.00070 0.00012 0.00295
In6 0.00204 0.00188 -0.00323
In7 0.00111 0.00044 -0.00035
In8 -0.00201 -0.00166 0.00339
In9 0.00158 0.00199 -0.00372
In10 0.00007 0.00024 0.00040
In11 0.00035 -0.00112 -0.00524
In12 -0.00103 -0.00225 0.00421
In13 0.00128 0.00034 0.00535
In14 0.00055 -0.00183 0.00051
In15 -0.00135 -0.00092 -0.00318
In16 -0.00058 0.00123 0.00054

Si19 moved by 0.00015 0.00065 -0.01498
Si1 0.00050 0.00008 -0.00031
Si2 -0.00073 0.00090 -0.00157
Si3 0.00038 0.00333 -0.00602
Si4 -0.00054 0.00002 0.00025
Si5 -0.00037 0.00007 -0.00052
Si6 0.00039 -0.00001 -0.00004
Si7 0.00027 0.00088 0.00559
Si8 -0.00039 -0.00004 -0.00140
Si9 -0.00004 0.00021 0.00093
Si10 -0.00066 -0.00392 0.00359
Si11 -0.00119 0.00061 -0.00708
Si12 -0.00030 -0.00023 0.00274
Si13 0.00028 0.00039 -0.00042
Si14 -0.00562 -0.00040 -0.00367
Si15 0.00035 -0.00326 -0.00522
Si16 -0.00030 -0.00006 0.00000
Si17 0.00024 -0.00013 -0.00031
Si18 -0.00064 0.00007 0.00043
Si19 0.02890 -0.01416 0.09657
Si20 -0.00033 0.00003 -0.00120
Si21 -0.00010 0.00011 0.00065
Si22 -0.00115 0.00388 0.00306
Si23 -0.00764 -0.00136 -0.02141
Si24 -0.00106 0.00050 0.00199
Ni1 0.00018 -0.00012 0.00079
Ni2 0.00032 0.00076 -0.00211
Ni3 0.00023 -0.00017 0.00113
Ni4 0.00033 0.00010 -0.00036
Ni5 0.00035 0.00005 0.00146
Ni6 -0.00010 -0.00008 -0.00080
Ni7 -0.00163 -0.01123 -0.01378
Ni8 -0.00135 -0.00009 0.00254
Ni9 -0.00796 0.01483 -0.00797
Ni10 0.00417 0.00835 -0.00717
Ni11 0.00106 0.00082 0.00016
Ni12 -0.00229 -0.00070 0.00079
Ni13 0.00040 -0.00028 0.00073
Ni14 -0.00011 -0.00033 -0.00182
Ni15 0.00004 0.00018 0.00084
Ni16 0.00043 0.00028 -0.00014
Ni17 0.00065 0.00019 -0.00203
Ni18 -0.00039 -0.00023 -0.00106
Ni19 -0.00302 0.01569 -0.01743
Ni20 -0.00060 0.00081 0.00256
Ni21 -0.00548 -0.01102 -0.00641
Ni22 0.00191 -0.00588 -0.00616
Ni23 0.00092 0.00073 0.00086
Ni24 0.00230 -0.00069 -0.00425
In1 -0.00011 0.00030 -0.00048
In2 -0.00343 -0.00002 -0.00156
In3 0.00348 -0.00005 0.00157
In4 -0.00077 0.00147 0.00522
In5 -0.00110 0.00020 0.00282
In6 0.00168 0.00131 -0.00341
In7 0.00070 -0.00071 -0.00536
In8 -0.00171 -0.00153 0.00327
In9 0.00048 0.00220 -0.00487
In10 -0.00008 -0.00026 -0.00040
In11 0.00117 -0.00155 -0.00501
In12 -0.00102 -0.00194 0.00439
In13 0.00122 0.00025 0.00533
In14 0.00043 -0.00062 -0.00132
In15 -0.00116 0.00029 -0.00745
In16 -0.00041 0.00122 0.00029

Si21 moved by 0.01500 0.00000 -0.00006
Si1 -0.00026 0.00015 -0.00040
Si2 -0.00051 -0.00008 0.00050
Si3 0.00055 0.00010 -0.00034
Si4 -0.00083 -0.00010 0.00059
Si5 0.00012 0.00017 -0.00022
Si6 -0.00004 -0.00009 0.00030
Si7 0.00023 0.00008 0.00164
Si8 0.00511 0.00058 -0.00027
Si9 -0.00090 0.00023 0.00006
Si10 0.00013 -0.00012 -0.00076
Si11 0.00011 0.00028 -0.00291
Si12 0.01007 0.01240 -0.00762
Si13 -0.00066 0.00037 -0.00057
Si14 -0.00026 -0.00038 0.00063
Si15 0.00041 -0.00005 -0.00017
Si16 0.00440 0.00001 -0.00154
Si17 0.00029 -0.00022 -0.00012
Si18 -0.00013 0.00016 0.00034
Si19 0.00025 -0.00005 0.00142
Si20 0.00506 -0.00065 -0.00009
Si21 -0.17181 0.00214 0.00119
Si22 0.00017 -0.00014 -0.00051
Si23 0.00089 -0.00065 -0.00213
Si24 0.00999 -0.01333 -0.00868
Ni1 0.00009 -0.00011 0.00150
Ni2 0.00005 0.00014 -0.00104
Ni3 0.00053 -0.00011 0.00241
Ni4 0.00088 0.00002 -0.00097
Ni5 0.00008 0.00005 0.00097
Ni6 -0.00003 0.00021 -0.00105
Ni7 0.00132 -0.00002 -0.00231
Ni8 -0.00174 -0.00003 0.00261
Ni9 -0.00034 0.00008 -0.00137
Ni10 -0.00021 -0.00010 0.00031
Ni11 0.01466 -0.01832 0.01327
Ni12 -0.00101 -0.00074 -0.00015
Ni13 0.00108 -0.00025 0.00104
Ni14 -0.00027 0.00029 -0.00113
Ni15 0.00978 0.00026 -0.02098
Ni16 0.01183 0.00041 0.01292
Ni17 0.00045 0.00018 0.00093
Ni18 -0.00037 -0.00045 -0.00088
Ni19 0.00058 -0.00077 -0.00250
Ni20 0.08165 0.00066 0.00251
Ni21 0.00010 -0.00016 -0.00114
Ni22 -0.00034 -0.00026 0.00011
Ni23 0.01371 0.01884 0.01290
Ni24 -0.00081 -0.00076 -0.00092
In1 -0.00007 0.00001 0.00003
In2 -0.00327 0.00003 -0.00147
In3 0.00331 -0.00004 0.00162
In4 -0.00085 0.00118 0.00520
In5 0.00128 0.00032 0.00373
In6 0.00195 0.00164 -0.00326
In7 0.00085 -0.00012 -0.00284
In8 -0.00127 -0.00210 0.00364
In9 0.00078 0.00214 -0.00414
In10 0.00001 -0.00003 -0.00009
In11 0.00076 -0.00131 -0.00498
In12 -0.00114 -0.00209 0.00434
In13 0.00424 0.00041 0.00602
In14 0.00051 -0.00123 -0.00040
In15 -0.00125 -0.00034 -0.00535
In16 0.00014 0.00165 0.00059

Si21 moved by -0.01500 0.00000 0.00006
Si1 0.00144 -0.00008 -0.00074
Si2 -0.00066 -0.00001 0.00059
Si3 0.00062 0.00004 -0.00064
Si4 -0.00033 -0.00005 0.00039
Si5 0.00005 -0.00001 -0.00043
Si6 -0.00013 -0.00007 0.00036
Si7 0.00035 0.00016 0.00174
Si8 -0.00571 -0.00067 -0.00305
Si9 0.00067 0.00010 0.00145
Si10 0.00013 -0.00021 -0.00072
Si11 0.00031 0.00031 -0.00285
Si12 -0.01040 -0.01242 0.01309
Si13 0.00121 0.00045 -0.00076
Si14 -0.00029 -0.00041 0.00064
Si15 0.00034 0.00000 -0.00029
Si16 -0.00513 0.00004 0.00202
Si17 0.00017 -0.00003 -0.00052
Si18 -0.00033 0.00010 0.00031
Si19 0.00026 -0.00007 0.00148
Si20 -0.00559 0.00063 -0.00276
Si21 0.16917 -0.00188 0.00031
Si22 0.00009 -0.00011 -0.00050
Si23 0.00100 -0.00064 -0.00200
Si24 -0.01177 0.01399 0.01253
Ni1 -0.00004 -0.00013 0.00066
Ni2 -0.00009 0.00010 -0.00111
Ni3 -0.00013 -0.00013 0.00027
Ni4 -0.00030 0.00017 0.00036
Ni5 0.00013 0.00010 0.00130
Ni6 -0.00018 -0.00035 -0.00122
Ni7 0.00140 0.00004 -0.00264
Ni8 -0.00095 0.00002 0.00232
Ni9 -0.00005 0.00016 -0.00127
Ni10 -0.00037 -0.00009 0.00030
Ni11 -0.01267 0.02042 -0.01323
Ni12 -0.00105 -0.00085 -0.00024
Ni13 -0.00054 -0.00030 0.00111
Ni14 -0.00027 0.00026 -0.00104
Ni15 -0.00994 0.00009 0.02403
Ni16 -0.01087 0.00012 -0.01233
Ni17 0.00049 0.00018 0.00106
Ni18 -0.00057 0.00009 -0.00111
Ni19 0.00058 -0.00077 -0.00252
Ni20 -0.08083 0.00087 0.00189
Ni21 0.00004 -0.00020 -0.00120
Ni22 -0.00035 -0.00027 0.00003
Ni23 -0.01207 -0.01778 -0.01140
Ni24 -0.00088 -0.00077 -0.00089
In1 0.00007 -0.00001 -0.00004
In2 -0.00348 0.00008 -0.00149
In3 0.00344 -0.00007 0.00132
In4 -0.00066 0.00149 0.00505
In5 -0.00310 -0.00001 0.00206
In6 0.00176 0.00155 -0.00340
In7 0.00096 -0.00020 -0.00294
In8 -0.00244 -0.00110 0.00303
In9 0.00127 0.00205 -0.00446
In10 -0.00002 0.00003 0.00008
In11 0.00077 -0.00136 -0.00527
In12 -0.00091 -0.00210 0.00426
In13 -0.00172 0.00018 0.00456
In14 0.00047 -0.00122 -0.00042
In15 -0.00125 -0.00025 -0.00534
In16 -0.00112 0.00081 0.00026

Si21 moved by -0.00003 0.01500 -0.00006
Si1 0.00041 0.00070 0.00268
Si2 -0.00065 -0.00002 0.00048
Si3 0.00059 0.00001 -0.00048
Si4 -0.00056 0.00049 0.00050
Si5 -0.00025 0.00014 -0.00018
Si6 -0.00002 -0.00013 0.00038
Si7 0.00034 0.00014 0.00171
Si8 -0.00002 0.00237 0.00213
Si9 -0.00024 0.01417 0.00099
Si10 0.00013 -0.00017 -0.00070
Si11 0.00022 0.00024 -0.00272
Si12 0.01287 0.01849 -0.01070
Si13 0.00007 0.00106 -0.00372
Si14 -0.00027 -0.00043 0.00064
Si15 0.00035 0.00001 -0.00014
Si16 -0.00033 -0.00028 0.00019
Si17 0.00056 -0.00013 -0.00045
Si18 -0.00028 0.00008 0.00028
Si19 0.00024 -0.00009 0.00146
Si20 -0.00018 0.00263 -0.00533
Si21 0.00281 -0.13782 0.00411
Si22 0.00011 -0.00015 -0.00054
Si23 0.00091 -0.00051 -0.00204
Si24 -0.01353 0.01972 0.01512
Ni1 0.00009 0.00077 0.00102
Ni2 -0.00003 0.00008 -0.00105
Ni3 0.00014 -0.00018 0.00140
Ni4 0.00033 -0.00046 -0.00045
Ni5 0.00009 0.00002 0.00100
Ni6 -0.00004 -0.00016 -0.00144
Ni7 0.00132 -0.00002 -0.00260
Ni8 -0.00135 -0.00582 0.00230
Ni9 -0.00017 0.00020 -0.00127
Ni10 -0.00025 -0.00011 0.00028
Ni11 -0.01547 0.03911 -0.01814
Ni12 -0.00099 -0.00084 -0.00032
Ni13 0.00031 0.00054 0.00099
Ni14 -0.00029 0.00024 -0.00110
Ni15 -0.00002 0.00180 0.00116
Ni16 0.00013 0.00746 -0.00038
Ni17 0.00051 0.00014 0.00103
Ni18 -0.00057 -0.00028 -0.00059
Ni19 0.00053 -0.00082 -0.00242
Ni20 -0.00086 0.00075 0.00268
Ni21 0.00007 -0.00014 -0.00112
Ni22 -0.00033 -0.00032 -0.00002
Ni23 0.01442 0.03518 0.01596
Ni24 -0.00085 -0.00073 -0.00097
In1 -0.00001 -0.00021 0.00002
In2 -0.00338 -0.00003 -0.00155
In3 0.00327 -0.00028 0.00158
In4 -0.00087 0.00167 0.00510
In5 -0.00068 0.00542 0.00294
In6 0.00182 0.00157 -0.00344
In7 0.00084 -0.00012 -0.00290
In8 -0.00235 -0.00124 0.00278
In9 0.00100 0.00221 -0.00429
In10 -0.00001 0.00001 -0.00001
In11 0.00088 -0.00122 -0.00502
In12 -0.00090 -0.00249 0.00438
In13 0.00150 -0.00164 0.00536
In14 0.00045 -0.00128 -0.00032
In15 -0.00131 -0.00038 -0.00526
In16 -0.00028 0.00108 0.00100

Si21 moved by 0.00003 -0.01500 0.00006
Si1 0.00076 -0.00063 -0.00375
Si2 -0.00052 -0.00008 0.00060
Si3 0.00057 0.00014 -0.00050
Si4 -0.00061 -0.00063 0.00049
Si5 0.00042 0.00002 -0.00047
Si6 -0.00016 -0.00002 0.00028
Si7 0.00024 0.00009 0.00167
Si8 -0.00062 -0.00261 -0.00551
Si9 0.00001 -0.01386 0.00060
Si10 0.00013 -0.00015 -0.00079
Si11 0.00021 0.00035 -0.00304
Si12 -0.01242 -0.01821 0.01571
Si13 0.00048 -0.00025 0.00247
Si14 -0.00028 -0.00036 0.00063
Si15 0.00041 -0.00006 -0.00032
Si16 -0.00038 0.00033 0.00017
Si17 -0.00010 -0.00013 -0.00019
Si18 -0.00019 0.00017 0.00037
Si19 0.00027 -0.00003 0.00144
Si20 -0.00040 -0.00251 0.00242
Si21 -0.00178 0.13811 0.00199
Si22 0.00015 -0.00010 -0.00046
Si23 0.00098 -0.00079 -0.00209
Si24 0.01259 -0.01937 -0.01173
Ni1 -0.00004 -0.00102 0.00114
Ni2 -0.00002 0.00016 -0.00111
Ni3 0.00024 -0.00006 0.00131
Ni4 0.00025 0.00065 -0.00018
Ni5 0.00012 0.00013 0.00126
Ni6 -0.00017 0.00002 -0.00082
Ni7 0.00139 0.00003 -0.00234
Ni8 -0.00141 0.00581 0.00262
Ni9 -0.00022 0.00004 -0.00137
Ni10 -0.00032 -0.00008 0.00032
Ni11 0.01619 -0.03514 0.01702
Ni12 -0.00107 -0.00075 -0.00007
Ni13 0.00022 -0.00109 0.00113
Ni14 -0.00026 0.00031 -0.00108
Ni15 -0.00005 -0.00145 0.00078
Ni16 0.00048 -0.00692 0.00008
Ni17 0.00043 0.00022 0.00095
Ni18 -0.00037 -0.00008 -0.00140
Ni19 0.00063 -0.00072 -0.00260
Ni20 -0.00063 0.00082 0.00229
Ni21 0.00007 -0.00021 -0.00122
Ni22 -0.00036 -0.00021 0.00016
Ni23 -0.01399 -0.03600 -0.01560
Ni24 -0.00085 -0.00080 -0.00084
In1 0.00002 0.00021 -0.00002
In2 -0.00337 0.00014 -0.00141
In3 0.00349 0.00017 0.00138
In4 -0.00066 0.00100 0.00514
In5 -0.00119 -0.00511 0.00280
In6 0.00190 0.00162 -0.00323
In7 0.00096 -0.00020 -0.00288
In8 -0.00137 -0.00196 0.00387
In9 0.00104 0.00198 -0.00431
In10 0.00001 -0.00001 0.00001
In11 0.00066 -0.00145 -0.00523
In12 -0.00116 -0.00169 0.00422
In13 0.00103 0.00223 0.00538
In14 0.00054 -0.00117 -0.00051
In15 -0.00120 -0.00022 -0.00543
In16 -0.00070 0.00139 -0.00017

Si21 moved by -0.00015 -0.00065 0.01498
Si1 0.00050 0.00631 0.00534
Si2 -0.00060 -0.00006 0.00053
Si3 0.00065 0.00007 -0.00061
Si4 -0.00059 -0.00013 0.00098
Si5 0.00035 0.00031 -0.00004
Si6 0.00016 0.00004 0.00024
Si7 0.00038 0.00010 0.00158
Si8 0.00010 0.00590 -0.00588
Si9 -0.00100 -0.00089 -0.00343
Si10 0.00007 -0.00012 -0.00082
Si11 0.00035 0.00032 -0.00281
Si12 -0.00835 -0.01406 0.01282
Si13 0.00032 -0.00586 0.00556
Si14 -0.00027 -0.00038 0.00059
Si15 0.00033 -0.00002 -0.00019
Si16 -0.00221 0.00013 0.01250
Si17 0.00049 -0.00035 -0.00008
Si18 -0.00003 0.00000 0.00021
Si19 0.00036 -0.00002 0.00131
Si20 -0.00004 -0.00619 -0.00521
Si21 0.00168 0.00633 -0.14544
Si22 0.00012 -0.00016 -0.00044
Si23 0.00101 -0.00069 -0.00215
Si24 -0.00789 0.01262 0.00935
Ni1 0.00067 -0.00014 0.00173
Ni2 -0.00008 0.00012 -0.00098
Ni3 0.00087 -0.00004 0.00155
Ni4 -0.00056 0.00008 -0.00011
Ni5 0.00007 -0.00001 0.00111
Ni6 0.00052 -0.00040 -0.00172
Ni7 0.00134 0.00002 -0.00254
Ni8 -0.00273 0.00053 0.00409
Ni9 -0.00016 0.00012 -0.00138
Ni10 -0.00041 -0.00008 0.00049
Ni11 0.01287 -0.01761 0.01461
Ni12 -0.00108 -0.00075 -0.00021
Ni13 0.00013 -0.00031 0.00175
Ni14 -0.00027 0.00027 -0.00106
Ni15 -0.01924 0.00019 0.04486
Ni16 0.01249 -0.00002 0.02291
Ni17 0.00046 0.00030 0.00094
Ni18 0.00011 0.00017 -0.00162
Ni19 0.00053 -0.00079 -0.00261
Ni20 -0.00026 0.00112 0.00689
Ni21 0.00002 -0.00018 -0.00109
Ni22 -0.00042 -0.00028 0.00011
Ni23 0.01060 0.01504 0.01382
Ni24 -0.00088 -0.00071 -0.00097
In1 -0.00034 0.00000 -0.00033
In2 -0.00343 -0.00011 -0.00144
In3 0.00361 -0.00033 0.00240
In4 -0.00091 0.00131 0.00568
In5 -0.00083 -0.00013 0.00552
In6 0.00181 0.00157 -0.00333
In7 0.00095 -0.00014 -0.00280
In8 -0.00263 -0.00272 0.00570
In9 0.00100 0.00207 -0.00426
In10 -0.00021 0.00001 0.00035
In11 0.00081 -0.00122 -0.00513
In12 -0.00095 -0.00217 0.00439
In13 0.00214 0.00075 0.01172
In14 0.00048 -0.00124 -0.00048
In15 -0.00128 -0.00030 -0.00532
In16 -0.00068 0.00277 0.00286

Si21 moved by 0.00015 0.00065 -0.01498
Si1 0.00068 -0.00609 -0.00639
Si2 -0.00058 -0.00004 0.00055
Si3 0.00052 0.00008 -0.00038
Si4 -0.00058 -0.00002 -0.00001
Si5 -0.00017 -0.00015 -0.00061
Si6 -0.00033 -0.00019 0.00042
Si7 0.00020 0.00014 0.00180
Si8 -0.00072 -0.00611 0.00245
Si9 0.00076 0.00123 0.00498
Si10 0.00020 -0.00021 -0.00067
Si11 0.00008 0.00027 -0.00295
Si12 0.00829 0.01398 -0.00712
Si13 0.00024 0.00652 -0.00679
Si14 -0.00028 -0.00041 0.00068
Si15 0.00042 -0.00003 -0.00027
Si16 0.00144 -0.00009 -0.01177
Si17 -0.00002 0.00009 -0.00056
Si18 -0.00043 0.00025 0.00044
Si19 0.00014 -0.00010 0.00160
Si20 -0.00052 0.00629 0.00225
Si21 -0.00129 -0.00659 0.14130
Si22 0.00013 -0.00008 -0.00056
Si23 0.00088 -0.00060 -0.00198
Si24 0.00625 -0.01167 -0.00514
Ni1 -0.00063 -0.00010 0.00047
Ni2 0.00004 0.00012 -0.00118
Ni3 -0.00048 -0.00021 0.00114
Ni4 0.00115 0.00010 -0.00050
Ni5 0.00014 0.00016 0.00117
Ni6 -0.00072 0.00024 -0.00055
Ni7 0.00138 0.00000 -0.00240
Ni8 0.00006 -0.00055 0.00085
Ni9 -0.00023 0.00012 -0.00127
Ni10 -0.00016 -0.00010 0.00012
Ni11 -0.01118 0.01983 -0.01437
Ni12 -0.00098 -0.00084 -0.00019
Ni13 0.00041 -0.00024 0.00042
Ni14 -0.00027 0.00027 -0.00110
Ni15 0.01728 0.00021 -0.03940
Ni16 -0.01044 0.00056 -0.02116
Ni17 0.00048 0.00006 0.00106
Ni18 -0.00103 -0.00052 -0.00037
Ni19 0.00062 -0.00075 -0.00242
Ni20 -0.00109 0.00044 -0.00154
Ni21 0.00012 -0.00017 -0.00126
Ni22 -0.00027 -0.00025 0.00002
Ni23 -0.00909 -0.01386 -0.01205
Ni24 -0.00082 -0.00082 -0.00084
In1 0.00035 0.00000 0.00032
In2 -0.00332 0.00022 -0.00152
In3 0.00315 0.00022 0.00055
In4 -0.00060 0.00136 0.00454
In5 -0.00103 0.00044 0.00025
In6 0.00191 0.00161 -0.00333
In7 0.00086 -0.00018 -0.00298
In8 -0.00108 -0.00042 0.00088
In9 0.00106 0.00212 -0.00436
In10 0.00019 -0.00002 -0.00035
In11 0.00072 -0.00146 -0.00513
In12 -0.00110 -0.00202 0.00422
In13 0.00032 -0.00017 -0.00114
In14 0.00051 -0.00120 -0.00034
In15 -0.00122 -0.00029 -0.00537
In16 -0.00028 -0.00038 -0.00211

Si23 moved by 0.01500 0.00000 -0.00006
Si1 0.00045 0.00005 -0.00051
Si2 -0.00054 -0.00007 -0.00010
Si3 0.00078 0.00046 -0.00017
Si4 -0.00050 -0.00002 0.00045
Si5 0.00008 0.00008 -0.00030
Si6 -0.00028 -0.00007 0.00021
Si7 0.00118 -0.00009 0.00346
Si8 -0.00016 -0.00010 -0.00150
Si9 -0.00015 0.00016 0.00085
Si10 0.01167 0.01404 -0.00960
Si11 0.00071 0.00035 -0.00338
Si12 -0.00019 -0.00036 0.00300
Si13 0.00009 0.00040 -0.00050
Si14 -0.00062 -0.00035 0.00096
Si15 0.00052 -0.00042 0.00002
Si16 -0.00032 -0.00003 0.00027
Si17 0.00017 -0.00011 -0.00032
Si18 -0.00021 0.00014 0.00033
Si19 0.00417 0.00010 0.01014
Si20 -0.00023 0.00005 -0.00134
Si21 -0.00018 0.00009 0.00056
Si22 0.01106 -0.01354 -0.00825
Si23 -0.17053 0.00072 -0.01459
Si24 -0.00078 0.00065 0.00205
Ni1 0.00005 -0.00014 0.00106
Ni2 -0.00019 -0.00010 -0.00121
Ni3 0.00026 -0.00014 0.00128
Ni4 0.00031 0.00007 -0.00043
Ni5 0.00028 0.00011 0.00070
Ni6 -0.00008 -0.00009 -0.00113
Ni7 0.01653 -0.02171 0.01008
Ni8 -0.00142 -0.00005 0.00214
Ni9 0.00096 0.00013 -0.00067
Ni10 0.00060 -0.00029 -0.00012
Ni11 0.00097 0.00078 0.00011
Ni12 -0.00075 -0.00081 0.00019
Ni13 0.00031 -0.00024 0.00100
Ni14 -0.00033 0.00050 -0.00123
Ni15 -0.00010 0.00020 0.00110
Ni16 0.00036 0.00025 -0.00023
Ni17 0.00044 0.00022 0.00120
Ni18 -0.00049 -0.00018 -0.00089
Ni19 0.01462 0.01800 0.00859
Ni20 -0.00070 0.00087 0.00235
Ni21 0.00098 -0.00015 -0.00018
Ni22 0.00048 -0.00001 -0.00017
Ni23 0.00083 0.00070 0.00103
Ni24 0.09269 -0.00073 -0.00741
In1 -0.00007 0.00013 -0.00006
In2 -0.00370 -0.00062 -0.00171
In3 0.00358 -0.00036 0.00154
In4 -0.00070 0.00151 0.00481
In5 -0.00085 0.00030 0.00279
In6 0.00074 0.00220 -0.00268
In7 0.00773 -0.00452 -0.00878
In8 -0.00202 -0.00177 0.00304
In9 0.00113 0.00175 -0.00470
In10 -0.00009 -0.00014 -0.00009
In11 0.00124 -0.00085 -0.00531
In12 -0.00103 -0.00174 0.00423
In13 0.00123 0.00019 0.00528
In14 0.00510 -0.00334 0.01520
In15 0.00545 0.00680 -0.01296
In16 -0.00057 0.00115 0.00048

Si23 moved by -0.01500 0.00000 0.00006
Si1 0.00072 0.00005 -0.00057
Si2 -0.00063 -0.00003 0.00120
Si3 0.00039 -0.00033 -0.00081
Si4 -0.00067 -0.00013 0.00053
Si5 0.00009 0.00008 -0.00035
Si6 0.00010 -0.00008 0.00045
Si7 -0.00061 0.00033 -0.00009
Si8 -0.00042 -0.00014 -0.00188
Si9 -0.00011 0.00016 0.00064
Si10 -0.01134 -0.01375 0.00773
Si11 -0.00027 0.00025 -0.00236
Si12 -0.00024 -0.00023 0.00275
Si13 0.00045 0.00039 -0.00078
Si14 0.00010 -0.00044 0.00034
Si15 0.00024 0.00038 -0.00047
Si16 -0.00044 0.00008 0.00019
Si17 0.00029 -0.00014 -0.00034
Si18 -0.00026 0.00011 0.00031
Si19 -0.00357 -0.00023 -0.00754
Si20 -0.00028 0.00007 -0.00156
Si21 -0.00007 0.00016 0.00044
Si22 -0.01073 0.01271 0.00689
Si23 0.16920 -0.00198 0.01175
Si24 -0.00111 0.00065 0.00208
Ni1 -0.00001 -0.00010 0.00111
Ni2 0.00015 0.00034 -0.00094
Ni3 0.00013 -0.00009 0.00135
Ni4 0.00027 0.00011 -0.00018
Ni5 -0.00007 0.00004 0.00156
Ni6 -0.00013 -0.00006 -0.00114
Ni7 -0.01386 0.02229 -0.01533
Ni8 -0.00130 0.00004 0.00281
Ni9 -0.00135 0.00015 -0.00202
Ni10 -0.00117 0.00008 0.00074
Ni11 0.00109 0.00082 0.00029
Ni12 -0.00126 -0.00079 -0.00062
Ni13 0.00024 -0.00031 0.00118
Ni14 -0.00022 0.00004 -0.00094
Ni15 -0.00005 0.00016 0.00124
Ni16 0.00033 0.00027 0.00009
Ni17 0.00049 0.00014 0.00078
Ni18 -0.00045 -0.00017 -0.00110
Ni19 -0.01355 -0.02007 -0.01391
Ni20 -0.00045 0.00067 0.00268
Ni21 -0.00085 -0.00025 -0.00222
Ni22 -0.00118 -0.00050 0.00032
Ni23 0.00086 0.00084 0.00079
Ni24 -0.09120 -0.00085 0.00529
In1 0.00007 -0.00014 0.00006
In2 -0.00304 0.00073 -0.00125
In3 0.00317 0.00025 0.00142
In4 -0.00084 0.00116 0.00544
In5 -0.00096 0.00001 0.00298
In6 0.00301 0.00099 -0.00400
In7 -0.00598 0.00446 0.00320
In8 -0.00170 -0.00142 0.00363
In9 0.00093 0.00245 -0.00391
In10 0.00009 0.00014 0.00009
In11 0.00028 -0.00182 -0.00494
In12 -0.00101 -0.00246 0.00439
In13 0.00127 0.00040 0.00541
In14 -0.00426 0.00085 -0.01574
In15 -0.00792 -0.00765 0.00249
In16 -0.00042 0.00130 0.00034

Si23 moved by -0.00003 0.01500 -0.00006
Si1 0.00057 0.00011 -0.00059
Si2 -0.00065 0.00079 0.00052
Si3 0.00047 -0.00002 -0.00031
Si4 -0.00060 -0.00007 0.00048
Si5 0.00002 0.00014 -0.00035
Si6 -0.00008 -0.00006 0.00030
Si7 0.00041 0.00809 0.00157
Si8 -0.00030 -0.00009 -0.00178
Si9 -0.00013 0.00007 0.00080
Si10 0.01506 0.02073 -0.01524
Si11 0.00012 0.01458 -0.00285
Si12 -0.00014 -0.00039 0.00298
Si13 0.00028 0.00032 -0.00064
Si14 -0.00039 0.00001 0.00070
Si15 0.00063 -0.00015 -0.00035
Si16 -0.00036 0.00002 0.00024
Si17 0.00021 -0.00024 -0.00029
Si18 -0.00024 -0.00005 0.00039
Si19 0.00062 -0.00439 0.00194
Si20 -0.00023 0.00001 -0.00130
Si21 -0.00013 0.00026 0.00046
Si22 -0.01303 0.01896 0.01198
Si23 0.00388 -0.15586 0.00812
Si24 -0.00094 0.00082 0.00210
Ni1 -0.00005 -0.00006 0.00113
Ni2 0.00004 0.00013 -0.00191
Ni3 0.00011 -0.00007 0.00130
Ni4 0.00031 0.00014 -0.00032
Ni5 0.00013 0.00015 0.00111
Ni6 -0.00010 -0.00015 -0.00118
Ni7 -0.02035 0.04407 -0.02203
Ni8 -0.00140 0.00013 0.00235
Ni9 -0.00098 -0.00093 -0.00132
Ni10 -0.00038 0.00089 -0.00063
Ni11 0.00108 0.00091 0.00011
Ni12 -0.00099 -0.00278 0.00020
Ni13 0.00028 -0.00024 0.00098
Ni14 -0.00026 0.00026 -0.00062
Ni15 0.00003 0.00015 0.00119
Ni16 0.00036 0.00022 -0.00003
Ni17 0.00044 0.00040 0.00112
Ni18 -0.00049 -0.00010 -0.00100
Ni19 0.01806 0.03636 0.01389
Ni20 -0.00067 0.00066 0.00264
Ni21 0.00057 -0.00121 -0.00134
Ni22 -0.00030 0.00065 0.00119
Ni23 0.00083 0.00069 0.00065
Ni24 -0.00150 -0.00005 -0.00168
In1 -0.00006 0.00004 0.00000
In2 -0.00397 0.00060 -0.00188
In3 0.00300 0.00012 0.00115
In4 -0.00078 0.00131 0.00517
In5 -0.00096 0.00006 0.00277
In6 0.00141 0.00222 -0.00337
In7 -0.00227 0.00590 0.00617
In8 -0.00186 -0.00172 0.00336
In9 0.00145 0.00180 -0.00399
In10 0.00004 0.00007 0.00007
In11 0.00132 -0.00098 -0.00358
In12 -0.00069 -0.00205 0.00490
In13 0.00130 0.00040 0.00547
In14 -0.00312 -0.00239 -0.00344
In15 0.00606 0.00952 -0.01764
In16 -0.00066 0.00131 0.00018

Si23 moved by 0.00003 -0.01500 0.00006
Si1 0.00061 -0.00001 -0.00050
Si2 -0.00053 -0.00088 0.00056
Si3 0.00070 0.00017 -0.00067
Si4 -0.00057 -0.00007 0.00050
Si5 0.00015 0.00001 -0.00031
Si6 -0.00010 -0.00010 0.00035
Si7 0.00016 -0.00786 0.00166
Si8 -0.00028 -0.00014 -0.00159
Si9 -0.00013 0.00025 0.00069
Si10 -0.01390 -0.02011 0.01296
Si11 0.00035 -0.01399 -0.00287
Si12 -0.00029 -0.00020 0.00276
Si13 0.00026 0.00047 -0.00063
Si14 -0.00015 -0.00079 0.00058
Si15 0.00014 0.00010 -0.00011
Si16 -0.00039 0.00003 0.00021
Si17 0.00025 -0.00002 -0.00036
Si18 -0.00023 0.00031 0.00026
Si19 -0.00010 0.00427 0.00107
Si20 -0.00027 0.00012 -0.00159
Si21 -0.00012 -0.00001 0.00054
Si22 0.01414 -0.02013 -0.01375
Si23 0.00045 0.15448 -0.00830
Si24 -0.00094 0.00047 0.00203
Ni1 0.00009 -0.00018 0.00104
Ni2 -0.00008 0.00011 -0.00025
Ni3 0.00028 -0.00017 0.00135
Ni4 0.00026 0.00004 -0.00029
Ni5 0.00008 0.00000 0.00116
Ni6 -0.00012 0.00000 -0.00109
Ni7 0.02143 -0.04152 0.01550
Ni8 -0.00131 -0.00014 0.00259
Ni9 0.00057 0.00120 -0.00133
Ni10 -0.00020 -0.00111 0.00127
Ni11 0.00098 0.00069 0.00029
Ni12 -0.00104 0.00118 -0.00063
Ni13 0.00026 -0.00030 0.00119
Ni14 -0.00029 0.00030 -0.00156
Ni15 -0.00017 0.00020 0.00116
Ni16 0.00033 0.00031 -0.00011
Ni17 0.00051 -0.00005 0.00087
Ni18 -0.00044 -0.00025 -0.00099
Ni19 -0.01841 -0.04027 -0.02038
Ni20 -0.00048 0.00089 0.00239
Ni21 -0.00046 0.00083 -0.00102
Ni22 -0.00040 -0.00114 -0.00100
Ni23 0.00087 0.00084 0.00117
Ni24 -0.00064 -0.00148 -0.00008
In1 0.00006 -0.00004 0.00000
In2 -0.00278 -0.00049 -0.00108
In3 0.00374 -0.00023 0.00181
In4 -0.00075 0.00135 0.00509
In5 -0.00084 0.00025 0.00300
In6 0.00235 0.00093 -0.00329
In7 0.00383 -0.00608 -0.01165
In8 -0.00185 -0.00147 0.00331
In9 0.00061 0.00240 -0.00460
In10 -0.00004 -0.00008 -0.00007
In11 0.00020 -0.00169 -0.00666
In12 -0.00136 -0.00214 0.00371
In13 0.00120 0.00019 0.00522
In14 0.00402 -0.00002 0.00240
In15 -0.00890 -0.01037 0.00743
In16 -0.00033 0.00114 0.00064

Si23 moved by -0.00015 -0.00065 0.01498
Si1 0.00046 -0.00001 -0.00040
Si2 -0.00096 -0.00009 0.00089
Si3 0.00088 0.00032 0.00024
Si4 -0.00063 -0.00012 0.00041
Si5 -0.00004 0.00010 -0.00029
Si6 -0.00016 -0.00008 -0.00020
Si7 -0.00033 -0.00016 0.00619
Si8 -0.00023 -0.00010 -0.00160
Si9 -0.00023 0.00017 0.00081
Si10 -0.01117 -0.01471 0.00733
Si11 -0.00001 -0.00030 -0.00644
Si12 -0.00015 -0.00030 0.00324
Si13 0.00036 0.00034 -0.00054
Si14 -0.00071 -0.00038 0.00218
Si15 0.00071 -0.00025 0.00044
Si16 -0.00035 0.00011 0.00014
Si17 0.00043 -0.00016 -0.00026
Si18 -0.00015 0.00014 0.00035
Si19 0.00936 0.00024 0.02074
Si20 -0.00043 0.00003 -0.00138
Si21 -0.00019 0.00014 0.00042
Si22 -0.00979 0.01240 0.00678
Si23 -0.01089 0.01386 -0.10408
Si24 -0.00096 0.00068 0.00249
Ni1 -0.00005 -0.00004 0.00102
Ni2 -0.00038 0.00005 -0.00035
Ni3 0.00038 0.00006 0.00155
Ni4 0.00034 0.00008 -0.00064
Ni5 0.00039 0.00003 0.00095
Ni6 -0.00015 -0.00004 -0.00078
Ni7 0.01080 -0.01950 0.00741
Ni8 -0.00159 0.00001 0.00217
Ni9 0.00047 0.00037 -0.00276
Ni10 0.00018 -0.00301 0.00296
Ni11 0.00090 0.00094 -0.00031
Ni12 -0.00091 -0.00151 0.00222
Ni13 0.00018 -0.00035 0.00088
Ni14 -0.00072 0.00039 -0.00027
Ni15 0.00002 0.00007 0.00124
Ni16 0.00040 0.00023 -0.00034
Ni17 0.00055 0.00013 0.00033
Ni18 -0.00042 -0.00019 -0.00122
Ni19 0.00812 0.01413 0.00663
Ni20 -0.00066 0.00076 0.00214
Ni21 0.00064 -0.00019 -0.00263
Ni22 0.00021 0.00282 0.00267
Ni23 0.00093 0.00067 0.00091
Ni24 0.00483 -0.00129 -0.00269
In1 -0.00017 0.00034 0.00006
In2 -0.00302 -0.00015 -0.00180
In3 0.00337 -0.00046 0.00168
In4 -0.00064 0.00157 0.00591
In5 -0.00085 0.00018 0.00262
In6 0.00242 0.00105 -0.00314
In7 -0.00290 0.00872 0.00047
In8 -0.00231 -0.00158 0.00282
In9 0.00115 0.00129 -0.00561
In10 -0.00010 -0.00033 0.00012
In11 0.00059 -0.00058 -0.00345
In12 -0.00092 -0.00161 0.00389
In13 0.00133 0.00025 0.00512
In14 0.01536 -0.00079 0.03082
In15 -0.01192 -0.01561 0.00157
In16 -0.00070 0.00117 0.00036

Si23 moved by 0.00015 0.00065 -0.01498
Si1 0.00071 0.00011 -0.00069
Si2 -0.00017 0.00000 0.00021
Si3 0.00027 -0.00020 -0.00122
Si4 -0.00053 -0.00003 0.00058
Si5 0.00021 0.00005 -0.00038
Si6 -0.00001 -0.00008 0.00087
Si7 0.00089 0.00040 -0.00282
Si8 -0.00035 -0.00013 -0.00178
Si9 -0.00003 0.00015 0.00068
Si10 0.01187 0.01487 -0.00880
Si11 0.00042 0.00088 0.00069
Si12 -0.00028 -0.00029 0.00249
Si13 0.00019 0.00045 -0.00074
Si14 0.00022 -0.00042 -0.00103
Si15 0.00003 0.00022 -0.00090
Si16 -0.00040 -0.00006 0.00032
Si17 0.00003 -0.00010 -0.00040
Si18 -0.00032 0.00012 0.00031
Si19 -0.00951 -0.00038 -0.01884
Si20 -0.00008 0.00009 -0.00151
Si21 -0.00006 0.00011 0.00059
Si22 0.01036 -0.01299 -0.00770
Si23 0.01297 -0.01516 0.09831
Si24 -0.00094 0.00062 0.00163
Ni1 0.00010 -0.00020 0.00114
Ni2 0.00033 0.00020 -0.00180
Ni3 0.00000 -0.00029 0.00109
Ni4 0.00024 0.00010 0.00004
Ni5 -0.00018 0.00012 0.00134
Ni6 -0.00007 -0.00012 -0.00148
Ni7 -0.00843 0.02023 -0.01239
Ni8 -0.00112 -0.00003 0.00278
Ni9 -0.00085 -0.00011 0.00007
Ni10 -0.00075 0.00284 -0.00230
Ni11 0.00116 0.00066 0.00071
Ni12 -0.00115 -0.00008 -0.00258
Ni13 0.00037 -0.00020 0.00130
Ni14 0.00018 0.00015 -0.00189
Ni15 -0.00017 0.00028 0.00109
Ni16 0.00030 0.00030 0.00020
Ni17 0.00038 0.00022 0.00163
Ni18 -0.00052 -0.00017 -0.00077
Ni19 -0.00714 -0.01609 -0.01158
Ni20 -0.00050 0.00078 0.00290
Ni21 -0.00048 -0.00018 0.00024
Ni22 -0.00090 -0.00338 -0.00248
Ni23 0.00077 0.00086 0.00090
Ni24 -0.00688 -0.00026 0.00113
In1 0.00018 -0.00035 -0.00007
In2 -0.00372 0.00027 -0.00116
In3 0.00338 0.00036 0.00127
In4 -0.00089 0.00109 0.00433
In5 -0.00095 0.00014 0.00316
In6 0.00135 0.00211 -0.00354
In7 0.00455 -0.00883 -0.00623
In8 -0.00140 -0.00161 0.00385
In9 0.00087 0.00293 -0.00305
In10 0.00010 0.00034 -0.00012
In11 0.00093 -0.00209 -0.00674
In12 -0.00112 -0.00258 0.00473
In13 0.00117 0.00034 0.00558
In14 -0.01340 -0.00179 -0.02957
In15 0.00906 0.01452 -0.01208
In16 -0.00029 0.00129 0.00046

Ni1 moved by 0.01500 0.00000 -0.00006
Si1 0.00265 0.00076 0.00273
Si2 -0.00056 0.00000 -0.00021
Si3 0.00056 0.00011 -0.00031
Si4 0.10186 0.00007 -0.00344
Si5 0.01168 -0.01137 0.00866
Si6 0.00000 0.00143 0.00020
Si7 0.00020 0.00022 0.00154
Si8 -0.00094 -0.00059 -0.00208
Si9 0.00070 0.00004 0.00064
Si10 0.00014 -0.00016 -0.00071
Si11 0.00024 0.00030 -0.00287
Si12 -0.00036 -0.00034 0.00253
Si13 0.00218 -0.00050 0.00297
Si14 -0.00029 -0.00043 -0.00008
Si15 0.00098 -0.00006 -0.00016
Si16 -0.00149 -0.00008 -0.00053
Si17 0.01169 0.01144 0.00856
Si18 -0.00017 -0.00141 0.00017
Si19 0.00015 -0.00014 0.00129
Si20 -0.00087 0.00060 -0.00179
Si21 -0.00006 0.00019 0.00116
Si22 0.00020 -0.00013 -0.00057
Si23 0.00097 -0.00072 -0.00214
Si24 -0.00112 0.00071 0.00172
Ni1 -0.19857 -0.00067 0.03381
Ni2 -0.00084 0.00014 0.00100
Ni3 0.00486 -0.00006 0.01397
Ni4 0.00249 0.00008 -0.02326
Ni5 0.00001 -0.00062 0.00069
Ni6 0.02933 0.02715 -0.01071
Ni7 0.00131 -0.00002 -0.00249
Ni8 -0.00307 0.00004 0.00327
Ni9 -0.00024 0.00009 -0.00096
Ni10 -0.00046 -0.00010 0.00065
Ni11 0.00104 0.00061 0.00045
Ni12 -0.00100 -0.00089 -0.00015
Ni13 -0.00182 -0.00032 0.00023
Ni14 0.00041 0.00031 -0.00041
Ni15 0.00088 0.00018 -0.00122
Ni16 0.00104 0.00030 -0.00035
Ni17 0.00036 0.00089 0.00056
Ni18 0.02887 -0.02687 -0.01023
Ni19 0.00057 -0.00076 -0.00235
Ni20 -0.00014 0.00074 0.00144
Ni21 -0.00001 -0.00018 -0.00111
Ni22 -0.00042 -0.00025 0.00078
Ni23 0.00082 0.00096 0.00121
Ni24 -0.00085 -0.00070 -0.00087
In1 0.00600 -0.00005 -0.02214
In2 -0.00336 0.00005 -0.00156
In3 0.00344 -0.00002 0.00155
In4 -0.00077 0.00135 0.00521
In5 -0.00089 0.00011 0.00274
In6 0.00184 0.00160 -0.00335
In7 0.00082 -0.00016 -0.00289
In8 -0.00189 -0.00161 0.00342
In9 0.00095 0.00213 -0.00434
In10 0.00110 -0.00005 0.00087
In11 0.00078 -0.00132 -0.00522
In12 -0.00104 -0.00213 0.00433
In13 0.00130 0.00039 0.00542
In14 0.00057 -0.00125 -0.00041
In15 -0.00123 -0.00030 -0.00533
In16 -0.00052 0.00123 0.00048

Ni1 moved by -0.01500 0.00000 0.00006
Si1 -0.00152 -0.00062 -0.00381
Si2 -0.00061 -0.00010 0.00129
Si3 0.00060 0.00004 -0.00066
Si4 -0.09813 -0.00022 0.00323
Si5 -0.01140 0.01095 -0.00897
Si6 -0.00017 -0.00159 0.00048
Si7 0.00037 0.00001 0.00183
Si8 0.00037 0.00033 -0.00132
Si9 -0.00096 0.00028 0.00086
Si10 0.00012 -0.00016 -0.00078
Si11 0.00019 0.00029 -0.00288
Si12 -0.00007 -0.00027 0.00322
Si13 -0.00167 0.00124 -0.00424
Si14 -0.00026 -0.00035 0.00134
Si15 -0.00022 0.00001 -0.00031
Si16 0.00078 0.00013 0.00103
Si17 -0.01113 -0.01112 -0.00887
Si18 -0.00029 0.00167 0.00050
Si19 0.00035 0.00002 0.00161
Si20 0.00036 -0.00046 -0.00114
Si21 -0.00019 0.00006 -0.00014
Si22 0.00006 -0.00012 -0.00044
Si23 0.00092 -0.00058 -0.00199
Si24 -0.00077 0.00059 0.00243
Ni1 0.19441 0.00045 -0.03185
Ni2 0.00079 0.00010 -0.00312
Ni3 -0.00457 -0.00018 -0.01180
Ni4 -0.00200 0.00011 0.02243
Ni5 0.00020 0.00076 0.00156
Ni6 -0.02981 -0.02874 0.00886
Ni7 0.00140 0.00003 -0.00245
Ni8 0.00039 -0.00006 0.00171
Ni9 -0.00015 0.00015 -0.00168
Ni10 -0.00012 -0.00009 -0.00005
Ni11 0.00103 0.00099 -0.00007
Ni12 -0.00106 -0.00070 -0.00024
Ni13 0.00242 -0.00023 0.00186
Ni14 -0.00093 0.00023 -0.00173
Ni15 -0.00105 0.00017 0.00352
Ni16 -0.00036 0.00023 0.00021
Ni17 0.00057 -0.00052 0.00141
Ni18 -0.03007 0.02795 0.00864
Ni19 0.00059 -0.00079 -0.00268
Ni20 -0.00102 0.00080 0.00356
Ni21 0.00016 -0.00018 -0.00123
Ni22 -0.00028 -0.00028 -0.00063
Ni23 0.00089 0.00057 0.00060
Ni24 -0.00085 -0.00083 -0.00094
In1 -0.00614 0.00005 0.02281
In2 -0.00339 0.00007 -0.00140
In3 0.00331 -0.00009 0.00141
In4 -0.00076 0.00132 0.00505
In5 -0.00092 0.00021 0.00304
In6 0.00187 0.00159 -0.00331
In7 0.00099 -0.00015 -0.00289
In8 -0.00182 -0.00159 0.00324
In9 0.00109 0.00206 -0.00427
In10 -0.00115 0.00005 -0.00090
In11 0.00075 -0.00135 -0.00504
In12 -0.00101 -0.00206 0.00428
In13 0.00121 0.00020 0.00527
In14 0.00042 -0.00120 -0.00041
In15 -0.00128 -0.00029 -0.00535
In16 -0.00047 0.00121 0.00033

Ni1 moved by -0.00003 0.01500 -0.00006
Si1 -0.00252 0.01527 0.00780
Si2 -0.00080 -0.00002 0.00069
Si3 0.00059 0.00009 -0.00042
Si4 -0.00095 -0.00265 0.00070
Si5 -0.01358 0.02798 -0.01440
Si6 -0.00002 0.00101 -0.00100
Si7 0.00032 0.00010 0.00172
Si8 -0.00002 0.00041 -0.00112
Si9 -0.00020 0.00103 0.00073
Si10 0.00013 -0.00018 -0.00072
Si11 0.00024 0.00028 -0.00287
Si12 -0.00002 -0.00032 0.00293
Si13 0.00333 0.01758 -0.01086
Si14 -0.00007 -0.00039 0.00053
Si15 0.00035 -0.00009 -0.00022
Si16 -0.00033 -0.00454 0.00040
Si17 0.01531 0.03018 0.01467
Si18 -0.00027 0.00117 0.00168
Si19 0.00025 -0.00002 0.00145
Si20 -0.00050 0.00068 -0.00204
Si21 -0.00011 0.00102 0.00053
Si22 0.00015 -0.00016 -0.00050
Si23 0.00093 -0.00059 -0.00199
Si24 -0.00117 0.00066 0.00199
Ni1 0.00044 -0.15197 0.00085
Ni2 0.00000 -0.00055 -0.00112
Ni3 0.00031 -0.00651 0.00154
Ni4 0.00018 -0.00993 0.00008
Ni5 -0.00026 0.00022 0.00281
Ni6 0.03120 0.03469 -0.01288
Ni7 0.00133 -0.00001 -0.00250
Ni8 -0.00134 -0.00041 0.00247
Ni9 -0.00021 0.00044 -0.00137
Ni10 -0.00028 -0.00015 0.00031
Ni11 0.00093 0.00101 -0.00033
Ni12 -0.00104 -0.00082 -0.00010
Ni13 0.00014 0.01649 0.00107
Ni14 -0.00024 0.00018 -0.00108
Ni15 -0.00001 -0.00256 0.00128
Ni16 0.00026 -0.00110 -0.00012
Ni17 0.00080 0.00038 -0.00074
Ni18 -0.03302 0.03548 0.01094
Ni19 0.00060 -0.00079 -0.00251
Ni20 -0.00063 0.00055 0.00251
Ni21 0.00009 -0.00024 -0.00117
Ni22 -0.00035 -0.00003 0.00006
Ni23 0.00099 0.00093 0.00138
Ni24 -0.00084 -0.00075 -0.00102
In1 -0.00003 -0.00284 -0.00002
In2 -0.00342 0.00013 -0.00150
In3 0.00336 -0.00003 0.00155
In4 -0.00080 0.00132 0.00511
In5 -0.00095 -0.00005 0.00288
In6 0.00189 0.00157 -0.00331
In7 0.00090 -0.00011 -0.00291
In8 -0.00180 -0.00148 0.00323
In9 0.00109 0.00195 -0.00425
In10 -0.00002 -0.00043 -0.00002
In11 0.00078 -0.00131 -0.00512
In12 -0.00106 -0.00210 0.00425
In13 0.00129 0.00048 0.00539
In14 0.00048 -0.00120 -0.00046
In15 -0.00128 -0.00030 -0.00536
In16 -0.00049 0.00129 0.00049

Ni1 moved by 0.00003 -0.01500 0.00006
Si1 0.00361 -0.01637 -0.01005
Si2 -0.00038 -0.00008 0.00039
Si3 0.00058 0.00005 -0.00055
Si4 -0.00067 0.00251 0.00029
Si5 0.01503 -0.02984 0.01499
Si6 -0.00012 -0.00114 0.00166
Si7 0.00026 0.00013 0.00166
Si8 -0.00056 -0.00068 -0.00223
Si9 -0.00005 -0.00071 0.00077
Si10 0.00014 -0.00014 -0.00077
Si11 0.00019 0.00031 -0.00288
Si12 -0.00041 -0.00028 0.00283
Si13 -0.00288 -0.01559 0.00839
Si14 -0.00049 -0.00040 0.00074
Si15 0.00040 0.00004 -0.00024
Si16 -0.00051 0.00460 0.00014
Si17 -0.01357 -0.02841 -0.01408
Si18 -0.00017 -0.00094 -0.00102
Si19 0.00026 -0.00010 0.00145
Si20 -0.00001 -0.00053 -0.00084
Si21 -0.00014 -0.00077 0.00050
Si22 0.00011 -0.00009 -0.00051
Si23 0.00096 -0.00070 -0.00215
Si24 -0.00073 0.00064 0.00215
Ni1 0.00116 0.15169 -0.00078
Ni2 -0.00003 0.00079 -0.00102
Ni3 0.00008 0.00628 0.00129
Ni4 0.00027 0.01012 -0.00022
Ni5 0.00047 -0.00008 -0.00052
Ni6 -0.03297 -0.03625 0.01127
Ni7 0.00139 0.00002 -0.00245
Ni8 -0.00135 0.00039 0.00245
Ni9 -0.00018 -0.00020 -0.00128
Ni10 -0.00030 -0.00004 0.00031
Ni11 0.00113 0.00059 0.00073
Ni12 -0.00102 -0.00078 -0.00029
Ni13 0.00019 -0.01704 0.00118
Ni14 -0.00028 0.00036 -0.00104
Ni15 -0.00013 0.00291 0.00100
Ni16 0.00043 0.00163 -0.00009
Ni17 0.00013 -0.00001 0.00275
Ni18 0.03054 -0.03444 -0.01227
Ni19 0.00055 -0.00075 -0.00252
Ni20 -0.00054 0.00099 0.00247
Ni21 0.00007 -0.00011 -0.00117
Ni22 -0.00034 -0.00050 0.00007
Ni23 0.00071 0.00060 0.00044
Ni24 -0.00085 -0.00079 -0.00079
In1 0.00003 0.00284 -0.00014
In2 -0.00333 -0.00002 -0.00146
In3 0.00339 -0.00008 0.00141
In4 -0.00073 0.00135 0.00514
In5 -0.00086 0.00036 0.00288
In6 0.00183 0.00161 -0.00335
In7 0.00090 -0.00021 -0.00286
In8 -0.00191 -0.00170 0.00342
In9 0.00095 0.00223 -0.00436
In10 -0.00004 0.00043 -0.00001
In11 0.00075 -0.00136 -0.00513
In12 -0.00099 -0.00209 0.00436
In13 0.00121 0.00011 0.00530
In14 0.00051 -0.00124 -0.00036
In15 -0.00122 -0.00029 -0.00533
In16 -0.00050 0.00115 0.00033

Ni1 moved by -0.00015 -0.00065 0.01498
Si1 -0.00022 0.01043 0.00772
Si2 -0.00137 0.00041 0.00075
Si3 -0.00013 0.00003 -0.00106
Si4 -0.01126 0.00019 0.00471
Si5 0.00826 -0.01073 0.01305
Si6 0.00095 0.00442 0.00079
Si7 0.00039 0.00029 0.00197
Si8 -0.00013 0.00090 -0.00093
Si9 0.00006 0.00024 0.00144
Si10 0.00007 -0.00017 -0.00069
Si11 0.00013 0.00020 -0.00309
Si12 -0.00039 0.00032 0.00365
Si13 -0.00085 -0.01203 0.00895
Si14 -0.00106 -0.00084 0.00089
Si15 0.00196 -0.00001 0.00030
Si16 -0.00030 0.00016 0.00121
Si17 0.00727 0.00815 0.01174
Si18 0.00083 -0.00446 0.00077
Si19 0.00027 -0.00024 0.00174
Si20 -0.00013 -0.00092 -0.00050
Si21 0.00029 0.00002 0.00114
Si22 0.00017 -0.00009 -0.00040
Si23 0.00092 -0.00060 -0.00212
Si24 -0.00106 -0.00016 0.00277
Ni1 0.03438 0.00693 -0.12906
Ni2 0.00203 0.00009 -0.00605
Ni3 0.00646 0.00042 0.01712
Ni4 -0.01790 0.00064 0.04346
Ni5 0.00007 0.00117 0.00521
Ni6 -0.01078 -0.01436 -0.00564
Ni7 0.00107 0.00000 -0.00229
Ni8 -0.00027 -0.00015 -0.00368
Ni9 -0.00013 0.00009 -0.00209
Ni10 0.00057 -0.00010 -0.00106
Ni11 0.00121 0.00067 0.00100
Ni12 -0.00095 -0.00079 0.00006
Ni13 -0.00064 -0.00098 -0.00149
Ni14 0.00052 0.00031 -0.00031
Ni15 -0.00112 0.00027 -0.00011
Ni16 0.00100 0.00040 -0.00036
Ni17 0.00042 -0.00093 0.00542
Ni18 -0.00801 0.01056 -0.00687
Ni19 0.00062 -0.00078 -0.00286
Ni20 -0.00163 0.00074 0.00212
Ni21 -0.00051 -0.00014 -0.00232
Ni22 -0.00011 -0.00026 0.00129
Ni23 0.00100 0.00093 0.00158
Ni24 -0.00078 -0.00078 -0.00071
In1 -0.01209 0.00032 0.03250
In2 -0.00347 0.00005 -0.00150
In3 0.00334 0.00015 0.00151
In4 -0.00076 0.00127 0.00510
In5 -0.00108 0.00021 0.00259
In6 0.00197 0.00161 -0.00329
In7 0.00088 -0.00021 -0.00289
In8 -0.00200 -0.00157 0.00333
In9 0.00112 0.00215 -0.00428
In10 0.00111 -0.00001 0.00044
In11 0.00062 -0.00126 -0.00505
In12 -0.00092 -0.00211 0.00415
In13 0.00150 0.00028 0.00551
In14 0.00045 -0.00122 -0.00046
In15 -0.00125 -0.00024 -0.00530
In16 -0.00058 0.00111 0.00050

Ni1 moved by 0.00015 0.00065 -0.01498
Si1 0.00125 -0.01112 -0.00923
Si2 0.00019 -0.00051 0.00031
Si3 0.00127 0.00012 0.00012
Si4 0.00980 -0.00033 -0.00329
Si5 -0.00773 0.01020 -0.01332
Si6 -0.00106 -0.00452 -0.00008
Si7 0.00018 -0.00007 0.00140
Si8 -0.00046 -0.00123 -0.00252
Si9 -0.00033 0.00009 -0.00004
Si10 0.00019 -0.00015 -0.00081
Si11 0.00030 0.00039 -0.00265
Si12 -0.00002 -0.00095 0.00212
Si13 0.00123 0.01384 -0.01083
Si14 0.00051 0.00005 0.00036
Si15 -0.00122 -0.00005 -0.00077
Si16 -0.00044 -0.00012 -0.00082
Si17 -0.00658 -0.00795 -0.01215
Si18 -0.00123 0.00465 -0.00005
Si19 0.00023 0.00013 0.00115
Si20 -0.00039 0.00113 -0.00248
Si21 -0.00055 0.00022 -0.00011
Si22 0.00010 -0.00015 -0.00061
Si23 0.00097 -0.00069 -0.00200
Si24 -0.00082 0.00150 0.00139
Ni1 -0.03415 -0.00699 0.13295
Ni2 -0.00206 0.00016 0.00397
Ni3 -0.00684 -0.00069 -0.01549
Ni4 0.01979 -0.00050 -0.04658
Ni5 0.00012 -0.00098 -0.00290
Ni6 0.01072 0.01434 0.00325
Ni7 0.00164 0.00002 -0.00266
Ni8 -0.00240 0.00012 0.00883
Ni9 -0.00025 0.00015 -0.00052
Ni10 -0.00115 -0.00009 0.00164
Ni11 0.00088 0.00094 -0.00060
Ni12 -0.00111 -0.00081 -0.00045
Ni13 0.00120 0.00042 0.00359
Ni14 -0.00103 0.00024 -0.00176
Ni15 0.00099 0.00009 0.00237
Ni16 -0.00031 0.00013 0.00015
Ni17 0.00049 0.00124 -0.00339
Ni18 0.00732 -0.01114 0.00478
Ni19 0.00053 -0.00076 -0.00217
Ni20 0.00047 0.00081 0.00284
Ni21 0.00066 -0.00021 -0.00002
Ni22 -0.00059 -0.00027 -0.00113
Ni23 0.00073 0.00058 0.00023
Ni24 -0.00091 -0.00075 -0.00110
In1 0.01085 -0.00029 -0.03048
In2 -0.00328 0.00006 -0.00145
In3 0.00342 -0.00026 0.00145
In4 -0.00077 0.00140 0.00515
In5 -0.00073 0.00011 0.00318
In6 0.00174 0.00157 -0.00337
In7 0.00092 -0.00011 -0.00289
In8 -0.00172 -0.00163 0.00332
In9 0.00092 0.00204 -0.00433
In10 -0.00114 0.00001 -0.00041
In11 0.00091 -0.00141 -0.00521
In12 -0.00112 -0.00208 0.00446
In13 0.00100 0.00031 0.00516
In14 0.00054 -0.00122 -0.00036
In15 -0.00126 -0.00035 -0.00539
In16 -0.00041 0.00135 0.00031

Ni3 moved by 0.01500 0.00000 -0.00006
Si1 0.01515 -0.02540 0.00638
Si2 -0.00046 -0.00008 0.00046
Si3 0.00052 0.00007 -0.00057
Si4 0.01449 -0.00038 -0.02334
Si5 0.00038 -0.00039 0.00038
Si6 -0.00021 -0.00041 0.00032
Si7 0.00026 0.00009 0.00161
Si8 0.01365 0.02285 0.00502
Si9 0.01010 0.00021 -0.01873
Si10 0.00014 -0.00017 -0.00080
Si11 0.00025 0.00037 -0.00276
Si12 0.00071 0.00060 0.00355
Si13 0.01409 0.02504 0.00564
Si14 -0.00013 -0.00037 0.00050
Si15 0.00032 -0.00002 0.00008
Si16 -0.00003 0.00020 0.00059
Si17 0.00042 0.00033 0.00048
Si18 -0.00034 0.00046 0.00032
Si19 0.00022 -0.00004 0.00141
Si20 0.01315 -0.02245 0.00507
Si21 0.00021 0.00008 0.00116
Si22 -0.00001 -0.00010 -0.00046
Si23 0.00101 -0.00073 -0.00188
Si24 0.00020 -0.00010 0.00268
Ni1 0.00480 0.00004 0.00795
Ni2 -0.00007 0.00010 -0.00102
Ni3 -0.28318 -0.00020 -0.00267
Ni4 0.18739 0.00033 0.00476
Ni5 0.00021 0.00010 0.00106
Ni6 -0.00060 0.00064 -0.00142
Ni7 0.00135 0.00004 -0.00255
Ni8 0.00361 0.00002 0.00923
Ni9 -0.00006 0.00013 -0.00114
Ni10 -0.00041 -0.00011 0.00034
Ni11 0.00082 0.00037 -0.00068
Ni12 -0.00103 -0.00078 -0.00026
Ni13 0.00126 -0.00037 0.00001
Ni14 -0.00034 0.00032 -0.00167
Ni15 -0.00047 0.00021 0.00270
Ni16 0.00236 0.00032 0.00134
Ni17 0.00063 0.00012 0.00091
Ni18 -0.00092 -0.00092 -0.00147
Ni19 0.00054 -0.00074 -0.00240
Ni20 0.00007 0.00084 0.00142
Ni21 0.00019 -0.00020 -0.00094
Ni22 -0.00036 -0.00029 -0.00007
Ni23 0.00067 0.00115 0.00008
Ni24 -0.00091 -0.00079 -0.00104
In1 -0.00016 -0.00001 0.00079
In2 -0.00333 0.00008 -0.00151
In3 0.00318 -0.00011 0.00146
In4 -0.00070 0.00136 0.00520
In5 -0.00081 0.00015 0.00288
In6 0.00180 0.00157 -0.00333
In7 0.00094 -0.00017 -0.00289
In8 -0.00187 -0.00133 0.00298
In9 0.00115 0.00224 -0.00423
In10 0.00035 0.00001 -0.00023
In11 0.00084 -0.00142 -0.00499
In12 -0.00102 -0.00211 0.00427
In13 0.00141 0.00023 0.00570
In14 0.00040 -0.00117 -0.00045
In15 -0.00124 -0.00028 -0.00545
In16 -0.00056 0.00099 0.00019

Ni3 moved by -0.01500 0.00000 0.00006
Si1 -0.01373 0.02423 -0.00695
Si2 -0.00071 -0.00001 0.00062
Si3 0.00063 0.00007 -0.00041
Si4 -0.01563 0.00024 0.02533
Si5 -0.00020 0.00052 -0.00096
Si6 0.00004 0.00026 0.00034
Si7 0.00031 0.00014 0.00177
Si8 -0.01444 -0.02427 -0.00890
Si9 -0.01038 0.00010 0.01938
Si10 0.00012 -0.00016 -0.00069
Si11 0.00019 0.00023 -0.00300
Si12 -0.00115 -0.00124 0.00214
Si13 -0.01332 -0.02302 -0.00643
Si14 -0.00041 -0.00042 0.00077
Si15 0.00044 -0.00003 -0.00054
Si16 -0.00075 -0.00015 -0.00010
Si17 0.00006 -0.00055 -0.00106
Si18 -0.00012 -0.00021 0.00032
Si19 0.00028 -0.00009 0.00149
Si20 -0.01385 0.02372 -0.00846
Si21 -0.00045 0.00017 -0.00019
Si22 0.00027 -0.00015 -0.00054
Si23 0.00088 -0.00056 -0.00225
Si24 -0.00210 0.00144 0.00139
Ni1 -0.00458 -0.00027 -0.00532
Ni2 0.00003 0.00014 -0.00114
Ni3 0.28328 -0.00002 0.00516
Ni4 -0.18656 -0.00010 -0.00550
Ni5 0.00000 0.00005 0.00121
Ni6 0.00040 -0.00077 -0.00088
Ni7 0.00137 -0.00002 -0.00239
Ni8 -0.00652 -0.00003 -0.00470
Ni9 -0.00032 0.00010 -0.00150
Ni10 -0.00016 -0.00008 0.00026
Ni11 0.00123 0.00127 0.00114
Ni12 -0.00102 -0.00082 -0.00013
Ni13 -0.00067 -0.00018 0.00219
Ni14 -0.00020 0.00023 -0.00050
Ni15 0.00034 0.00015 -0.00038
Ni16 -0.00168 0.00022 -0.00147
Ni17 0.00030 0.00023 0.00107
Ni18 0.00000 0.00055 -0.00056
Ni19 0.00062 -0.00080 -0.00263
Ni20 -0.00129 0.00070 0.00358
Ni21 -0.00006 -0.00015 -0.00141
Ni22 -0.00033 -0.00024 0.00021
Ni23 0.00102 0.00034 0.00180
Ni24 -0.00078 -0.00074 -0.00078
In1 0.00016 0.00001 -0.00078
In2 -0.00342 0.00004 -0.00145
In3 0.00357 0.00000 0.00150
In4 -0.00082 0.00130 0.00506
In5 -0.00098 0.00016 0.00288
In6 0.00191 0.00162 -0.00333
In7 0.00086 -0.00014 -0.00288
In8 -0.00185 -0.00186 0.00368
In9 0.00090 0.00195 -0.00438
In10 -0.00035 -0.00002 0.00020
In11 0.00069 -0.00125 -0.00527
In12 -0.00102 -0.00207 0.00434
In13 0.00110 0.00037 0.00501
In14 0.00059 -0.00127 -0.00038
In15 -0.00126 -0.00031 -0.00524
In16 -0.00044 0.00146 0.00064

Ni3 moved by -0.00003 0.01500 -0.00006
Si1 -0.02372 0.03849 -0.01095
Si2 -0.00093 -0.00014 0.00089
Si3 0.00057 -0.00030 -0.00046
Si4 -0.00065 -0.00395 0.00061
Si5 0.00031 -0.00125 -0.00015
Si6 0.00024 -0.00024 -0.00021
Si7 0.00031 0.00007 0.00173
Si8 0.02154 0.03696 0.01071
Si9 -0.00029 0.00155 0.00119
Si10 0.00014 -0.00011 -0.00074
Si11 0.00028 0.00028 -0.00291
Si12 -0.00023 -0.00136 0.00285
Si13 0.02554 0.04060 0.01009
Si14 0.00009 -0.00053 0.00020
Si15 0.00037 0.00052 -0.00019
Si16 -0.00034 0.00191 0.00017
Si17 0.00001 -0.00146 -0.00062
Si18 -0.00048 -0.00005 0.00086
Si19 0.00022 -0.00017 0.00150
Si20 -0.02311 0.03939 -0.01520
Si21 -0.00012 0.00007 0.00058
Si22 0.00009 -0.00005 -0.00050
Si23 0.00092 -0.00059 -0.00189
Si24 -0.00095 -0.00040 0.00224
Ni1 0.00000 -0.00651 0.00120
Ni2 -0.00005 0.00044 -0.00110
Ni3 0.00055 -0.12443 0.00155
Ni4 -0.00016 -0.02689 -0.00019
Ni5 0.00009 0.00038 0.00151
Ni6 -0.00026 0.00016 -0.00150
Ni7 0.00135 0.00009 -0.00252
Ni8 -0.00107 -0.00674 0.00237
Ni9 -0.00018 0.00035 -0.00132
Ni10 -0.00026 -0.00002 0.00030
Ni11 0.00199 0.00209 0.00308
Ni12 -0.00107 -0.00087 -0.00012
Ni13 0.00019 -0.00295 0.00116
Ni14 -0.00031 0.00023 -0.00110
Ni15 -0.00018 0.02070 0.00106
Ni16 0.00034 -0.00481 0.00009
Ni17 0.00048 0.00053 0.00053
Ni18 -0.00021 0.00020 -0.00025
Ni19 0.00061 -0.00075 -0.00246
Ni20 -0.00065 -0.00156 0.00237
Ni21 0.00007 -0.00045 -0.00111
Ni22 -0.00033 -0.00032 0.00001
Ni23 -0.00001 0.00189 -0.00203
Ni24 -0.00080 -0.00076 -0.00114
In1 0.00000 -0.00052 0.00003
In2 -0.00343 0.00010 -0.00148
In3 0.00353 -0.00011 0.00150
In4 -0.00082 0.00153 0.00517
In5 -0.00090 0.00042 0.00288
In6 0.00194 0.00159 -0.00329
In7 0.00090 -0.00021 -0.00291
In8 -0.00211 -0.00164 0.00334
In9 0.00108 0.00212 -0.00438
In10 -0.00001 0.00104 0.00005
In11 0.00074 -0.00129 -0.00517
In12 -0.00088 -0.00219 0.00423
In13 0.00152 0.00038 0.00531
In14 0.00040 -0.00126 -0.00046
In15 -0.00127 -0.00030 -0.00528
In16 -0.00063 0.00113 0.00028

Ni3 moved by 0.00003 -0.01500 0.00006
Si1 0.02678 -0.04077 0.01089
Si2 -0.00025 0.00005 0.00019
Si3 0.00059 0.00044 -0.00053
Si4 -0.00037 0.00380 -0.00008
Si5 -0.00016 0.00134 -0.00043
Si6 -0.00042 0.00009 0.00086
Si7 0.00027 0.00017 0.00165
Si8 -0.02390 -0.03955 -0.01521
Si9 -0.00003 -0.00123 0.00070
Si10 0.00012 -0.00021 -0.00074
Si11 0.00015 0.00031 -0.00286
Si12 -0.00018 0.00071 0.00286
Si13 -0.02317 -0.03743 -0.01039
Si14 -0.00064 -0.00027 0.00108
Si15 0.00038 -0.00057 -0.00027
Si16 -0.00045 -0.00186 0.00027
Si17 0.00044 0.00127 0.00005
Si18 0.00001 0.00030 -0.00020
Si19 0.00028 0.00004 0.00140
Si20 0.02086 -0.03690 0.01118
Si21 -0.00012 0.00019 0.00042
Si22 0.00017 -0.00020 -0.00051
Si23 0.00097 -0.00070 -0.00224
Si24 -0.00092 0.00174 0.00185
Ni1 0.00000 0.00627 0.00081
Ni2 0.00001 -0.00020 -0.00107
Ni3 -0.00029 0.12423 0.00142
Ni4 0.00066 0.02705 -0.00037
Ni5 0.00011 -0.00023 0.00077
Ni6 0.00000 -0.00019 -0.00087
Ni7 0.00136 -0.00007 -0.00242
Ni8 -0.00156 0.00673 0.00279
Ni9 -0.00020 -0.00011 -0.00133
Ni10 -0.00032 -0.00017 0.00031
Ni11 0.00009 -0.00041 -0.00266
Ni12 -0.00098 -0.00073 -0.00027
Ni13 0.00041 0.00240 0.00095
Ni14 -0.00021 0.00032 -0.00108
Ni15 0.00003 -0.02033 0.00130
Ni16 0.00035 0.00534 -0.00021
Ni17 0.00044 -0.00017 0.00147
Ni18 -0.00077 -0.00068 -0.00183
Ni19 0.00054 -0.00079 -0.00255
Ni20 -0.00056 0.00310 0.00270
Ni21 0.00007 0.00010 -0.00124
Ni22 -0.00037 -0.00021 0.00013
Ni23 0.00172 -0.00044 0.00387
Ni24 -0.00090 -0.00077 -0.00068
In1 0.00001 0.00052 -0.00001
In2 -0.00332 0.00001 -0.00148
In3 0.00322 0.00000 0.00146
In4 -0.00071 0.00114 0.00507
In5 -0.00091 -0.00010 0.00287
In6 0.00177 0.00160 -0.00337
In7 0.00091 -0.00010 -0.00287
In8 -0.00160 -0.00155 0.00331
In9 0.00096 0.00206 -0.00422
In10 0.00002 -0.00104 -0.00011
In11 0.00079 -0.00138 -0.00508
In12 -0.00117 -0.00200 0.00439
In13 0.00098 0.00022 0.00540
In14 0.00059 -0.00119 -0.00037
In15 -0.00123 -0.00029 -0.00541
In16 -0.00036 0.00131 0.00053

Ni3 moved by -0.00015 -0.00065 0.01498
Si1 0.01208 -0.02020 0.00456
Si2 -0.00091 0.00011 0.00116
Si3 0.00057 0.00011 -0.00094
Si4 -0.03217 0.00058 0.04838
Si5 0.00031 -0.00002 -0.00234
Si6 -0.00029 0.00008 0.00073
Si7 0.00035 0.00022 0.00191
Si8 0.00716 0.01565 0.00354
Si9 -0.02188 0.00012 0.04334
Si10 0.00015 -0.00016 -0.00065
Si11 0.00016 0.00032 -0.00282
Si12 0.00059 -0.00027 0.00151
Si13 0.00904 0.01675 0.00333
Si14 -0.00074 -0.00056 0.00128
Si15 0.00071 -0.00007 -0.00049
Si16 0.00065 -0.00018 0.00064
Si17 0.00049 0.00009 -0.00242
Si18 -0.00046 -0.00006 0.00075
Si19 0.00039 -0.00012 0.00163
Si20 0.00901 -0.01864 0.00510
Si21 0.00094 0.00018 0.00068
Si22 0.00008 -0.00008 -0.00056
Si23 0.00091 -0.00067 -0.00184
Si24 -0.00028 0.00072 0.00060
Ni1 0.01341 0.00039 0.01795
Ni2 0.00034 0.00006 -0.00185
Ni3 -0.00118 0.00487 -0.11408
Ni4 -0.00637 0.00117 -0.03216
Ni5 0.00041 -0.00005 0.00242
Ni6 -0.00050 0.00001 0.00093
Ni7 0.00126 0.00000 -0.00282
Ni8 0.01171 0.00038 0.01880
Ni9 -0.00001 0.00011 -0.00198
Ni10 -0.00013 -0.00011 0.00001
Ni11 0.00090 0.00226 0.00475
Ni12 -0.00110 -0.00084 -0.00008
Ni13 -0.00224 -0.00023 -0.00019
Ni14 -0.00019 0.00026 -0.00230
Ni15 0.00156 -0.00082 -0.00445
Ni16 -0.00111 0.00046 0.00181
Ni17 0.00079 0.00027 0.00255
Ni18 -0.00084 -0.00019 0.00130
Ni19 0.00067 -0.00077 -0.00249
Ni20 -0.00303 0.00087 0.00272
Ni21 0.00033 -0.00013 -0.00189
Ni22 -0.00056 -0.00023 0.00017
Ni23 0.00080 -0.00086 0.00582
Ni24 -0.00094 -0.00078 -0.00106
In1 -0.00029 0.00002 -0.00097
In2 -0.00342 0.00012 -0.00130
In3 0.00340 -0.00024 0.00127
In4 -0.00073 0.00144 0.00503
In5 -0.00203 0.00010 0.00172
In6 0.00188 0.00161 -0.00347
In7 0.00081 -0.00009 -0.00296
In8 -0.00223 -0.00178 0.00338
In9 0.00120 0.00214 -0.00423
In10 0.00037 -0.00001 0.00055
In11 0.00089 -0.00135 -0.00481
In12 -0.00126 -0.00213 0.00418
In13 0.00202 0.00040 0.00596
In14 0.00038 -0.00129 -0.00062
In15 -0.00121 -0.00032 -0.00544
In16 -0.00063 0.00141 0.00072

Ni3 moved by 0.00015 0.00065 -0.01498
Si1 -0.01074 0.02007 -0.00573
Si2 -0.00028 -0.00021 -0.00009
Si3 0.00059 0.00004 -0.00004
Si4 0.02889 -0.00066 -0.04451
Si5 -0.00013 0.00014 0.00184
Si6 0.00011 -0.00022 -0.00007
Si7 0.00022 0.00001 0.00146
Si8 -0.00781 -0.01597 -0.00683
Si9 0.02361 0.00015 -0.04489
Si10 0.00011 -0.00017 -0.00083
Si11 0.00028 0.00027 -0.00295
Si12 -0.00103 -0.00036 0.00417
Si13 -0.00848 -0.01594 -0.00474
Si14 0.00018 -0.00023 -0.00002
Si15 0.00004 0.00002 0.00002
Si16 -0.00141 0.00022 -0.00016
Si17 -0.00001 -0.00031 0.00192
Si18 -0.00002 0.00030 -0.00009
Si19 0.00011 0.00000 0.00126
Si20 -0.00973 0.01908 -0.00796
Si21 -0.00120 0.00008 0.00027
Si22 0.00018 -0.00017 -0.00045
Si23 0.00098 -0.00062 -0.00228
Si24 -0.00160 0.00062 0.00345
Ni1 -0.01239 -0.00060 -0.01478
Ni2 -0.00038 0.00018 -0.00029
Ni3 0.00180 -0.00513 0.11682
Ni4 0.00691 -0.00100 0.03175
Ni5 -0.00021 0.00021 -0.00011
Ni6 0.00033 -0.00008 -0.00327
Ni7 0.00145 0.00002 -0.00213
Ni8 -0.01540 -0.00042 -0.01495
Ni9 -0.00036 0.00013 -0.00065
Ni10 -0.00044 -0.00008 0.00059
Ni11 0.00114 -0.00063 -0.00432
Ni12 -0.00096 -0.00075 -0.00030
Ni13 0.00286 -0.00032 0.00234
Ni14 -0.00032 0.00029 0.00012
Ni15 -0.00167 0.00118 0.00677
Ni16 0.00179 0.00008 -0.00194
Ni17 0.00013 0.00008 -0.00051
Ni18 -0.00006 -0.00024 -0.00335
Ni19 0.00048 -0.00078 -0.00253
Ni20 0.00180 0.00067 0.00230
Ni21 -0.00019 -0.00022 -0.00046
Ni22 -0.00013 -0.00030 -0.00002
Ni23 0.00086 0.00235 -0.00397
Ni24 -0.00075 -0.00075 -0.00076
In1 0.00029 -0.00002 0.00097
In2 -0.00334 -0.00001 -0.00167
In3 0.00336 0.00013 0.00169
In4 -0.00079 0.00122 0.00524
In5 0.00024 0.00021 0.00404
In6 0.00183 0.00158 -0.00319
In7 0.00099 -0.00023 -0.00283
In8 -0.00149 -0.00141 0.00329
In9 0.00085 0.00204 -0.00438
In10 -0.00037 0.00002 -0.00064
In11 0.00064 -0.00132 -0.00545
In12 -0.00078 -0.00207 0.00443
In13 0.00046 0.00021 0.00477
In14 0.00061 -0.00115 -0.00021
In15 -0.00129 -0.00027 -0.00525
In16 -0.00036 0.00103 0.00010

Ni4 moved by 0.01500 0.00000 -0.00006
Si1 0.01340 0.01702 -0.00606
Si2 -0.00075 -0.00011 0.00044
Si3 0.00055 0.00010 -0.00051
Si4 0.01251 0.00005 0.01689
Si5 0.00083 0.00016 -0.00053
Si6 0.00020 -0.00020 0.00018
Si7 0.00036 0.00012 0.00161
Si8 0.01167 -0.01588 -0.00533
Si9 0.01089 0.00029 0.01111
Si10 0.00014 -0.00018 -0.00078
Si11 0.00016 0.00031 -0.00285
Si12 0.00057 -0.00043 0.00333
Si13 0.01311 -0.01615 -0.00581
Si14 -0.00044 -0.00035 0.00056
Si15 0.00059 -0.00007 -0.00070
Si16 0.00006 -0.00006 -0.00057
Si17 0.00101 -0.00020 -0.00049
Si18 0.00006 0.00025 0.00018
Si19 0.00030 -0.00009 0.00141
Si20 0.01208 0.01628 -0.00526
Si21 0.00045 0.00016 -0.00035
Si22 0.00021 -0.00009 -0.00062
Si23 0.00097 -0.00062 -0.00201
Si24 -0.00006 0.00054 0.00254
Ni1 0.00232 -0.00024 -0.01776
Ni2 -0.00018 0.00013 -0.00021
Ni3 0.18702 -0.00023 -0.00325
Ni4 -0.28136 -0.00054 0.03569
Ni5 0.00027 0.00012 0.00126
Ni6 0.00178 0.00026 0.00028
Ni7 0.00132 0.00001 -0.00268
Ni8 0.00330 -0.00012 -0.02203
Ni9 -0.00032 0.00015 -0.00116
Ni10 -0.00016 -0.00011 0.00026
Ni11 0.00226 0.00055 0.00087
Ni12 -0.00101 -0.00082 -0.00008
Ni13 0.00097 -0.00028 0.00181
Ni14 -0.00033 0.00028 -0.00084
Ni15 0.00199 0.00023 -0.00024
Ni16 0.00026 0.00025 -0.00038
Ni17 0.00059 0.00018 0.00110
Ni18 0.00141 -0.00047 0.00057
Ni19 0.00053 -0.00083 -0.00267
Ni20 0.00017 0.00071 0.00320
Ni21 0.00005 -0.00018 -0.00135
Ni22 -0.00047 -0.00025 0.00031
Ni23 0.00227 0.00102 0.00158
Ni24 -0.00079 -0.00074 -0.00082
In1 -0.00042 0.00004 -0.00010
In2 -0.00346 0.00010 -0.00142
In3 0.00350 -0.00002 0.00144
In4 -0.00071 0.00132 0.00527
In5 -0.00105 0.00026 0.00323
In6 0.00185 0.00160 -0.00334
In7 0.00089 -0.00017 -0.00291
In8 -0.00191 -0.00166 0.00335
In9 0.00104 0.00203 -0.00429
In10 -0.00026 -0.00002 -0.00001
In11 0.00069 -0.00136 -0.00525
In12 -0.00094 -0.00210 0.00418
In13 0.00128 0.00029 0.00527
In14 0.00042 -0.00123 -0.00041
In15 -0.00125 -0.00030 -0.00528
In16 -0.00048 0.00129 0.00042

Ni4 moved by -0.01500 0.00000 0.00006
Si1 -0.01262 -0.01807 0.00543
Si2 -0.00042 0.00001 0.00065
Si3 0.00061 0.00005 -0.00048
Si4 -0.01338 -0.00018 -0.01500
Si5 -0.00066 0.00002 -0.00015
Si6 -0.00036 0.00004 0.00048
Si7 0.00021 0.00011 0.00178
Si8 -0.01185 0.01457 0.00154
Si9 -0.01142 0.00002 -0.01046
Si10 0.00012 -0.00014 -0.00070
Si11 0.00026 0.00029 -0.00290
Si12 -0.00100 -0.00012 0.00248
Si13 -0.01297 0.01810 0.00500
Si14 -0.00011 -0.00044 0.00071
Si15 0.00016 0.00002 0.00024
Si16 -0.00081 0.00010 0.00104
Si17 -0.00055 -0.00008 -0.00019
Si18 -0.00051 0.00002 0.00048
Si19 0.00020 -0.00003 0.00150
Si20 -0.01220 -0.01507 0.00193
Si21 -0.00072 0.00009 0.00135
Si22 0.00005 -0.00016 -0.00038
Si23 0.00092 -0.00067 -0.00211
Si24 -0.00184 0.00070 0.00163
Ni1 -0.00220 -0.00001 0.02029
Ni2 0.00015 0.00011 -0.00194
Ni3 -0.18685 -0.00006 0.00601
Ni4 0.28212 0.00075 -0.03649
Ni5 -0.00005 0.00003 0.00102
Ni6 -0.00197 -0.00043 -0.00253
Ni7 0.00140 0.00001 -0.00227
Ni8 -0.00608 0.00010 0.02647
Ni9 -0.00007 0.00009 -0.00147
Ni10 -0.00041 -0.00008 0.00034
Ni11 -0.00022 0.00102 -0.00049
Ni12 -0.00105 -0.00078 -0.00032
Ni13 -0.00045 -0.00027 0.00039
Ni14 -0.00021 0.00027 -0.00134
Ni15 -0.00214 0.00012 0.00259
Ni16 0.00042 0.00028 0.00025
Ni17 0.00035 0.00018 0.00090
Ni18 -0.00233 0.00013 -0.00254
Ni19 0.00062 -0.00071 -0.00237
Ni20 -0.00130 0.00083 0.00180
Ni21 0.00009 -0.00017 -0.00100
Ni22 -0.00022 -0.00028 -0.00019
Ni23 -0.00059 0.00054 0.00022
Ni24 -0.00091 -0.00079 -0.00101
In1 0.00039 -0.00004 0.00012
In2 -0.00328 0.00001 -0.00154
In3 0.00325 -0.00009 0.00152
In4 -0.00082 0.00134 0.00499
In5 -0.00074 0.00005 0.00254
In6 0.00186 0.00159 -0.00332
In7 0.00092 -0.00015 -0.00287
In8 -0.00182 -0.00153 0.00329
In9 0.00101 0.00217 -0.00431
In10 0.00027 0.00001 0.00001
In11 0.00084 -0.00131 -0.00500
In12 -0.00111 -0.00209 0.00441
In13 0.00124 0.00030 0.00542
In14 0.00057 -0.00121 -0.00042
In15 -0.00125 -0.00029 -0.00541
In16 -0.00051 0.00117 0.00040

Ni4 moved by -0.00003 0.01500 -0.00006
Si1 0.01590 0.02856 -0.01014
Si2 -0.00068 0.00007 0.00053
Si3 0.00059 0.00001 -0.00050
Si4 -0.00060 0.00610 0.00014
Si5 -0.00005 0.00084 -0.00322
Si6 -0.00006 0.00043 -0.00029
Si7 0.00034 0.00018 0.00169
Si8 -0.01296 0.02363 0.00517
Si9 -0.00024 0.00711 0.00082
Si10 0.00012 -0.00026 -0.00074
Si11 0.00022 0.00024 -0.00286
Si12 -0.00001 0.00066 0.00577
Si13 -0.01620 0.03009 0.00905
Si14 -0.00023 -0.00028 0.00069
Si15 0.00036 -0.00006 -0.00020
Si16 -0.00037 -0.00065 0.00024
Si17 0.00036 0.00073 0.00252
Si18 -0.00025 0.00068 0.00097
Si19 0.00028 0.00002 0.00145
Si20 0.01428 0.02543 -0.00897
Si21 -0.00023 -0.00043 0.00051
Si22 0.00012 -0.00014 -0.00049
Si23 0.00093 -0.00060 -0.00207
Si24 -0.00114 0.00162 -0.00079
Ni1 0.00017 -0.01015 0.00082
Ni2 -0.00002 0.00006 -0.00108
Ni3 0.00006 -0.02708 0.00136
Ni4 0.00019 -0.08836 0.00007
Ni5 0.00001 -0.00011 0.00134
Ni6 -0.00201 -0.00009 -0.00277
Ni7 0.00136 0.00008 -0.00254
Ni8 -0.00157 -0.01157 0.00311
Ni9 -0.00021 0.00020 -0.00134
Ni10 -0.00030 -0.00007 0.00033
Ni11 0.00252 0.00072 0.00088
Ni12 -0.00102 -0.00080 -0.00013
Ni13 0.00026 -0.00175 0.00107
Ni14 -0.00027 0.00050 -0.00108
Ni15 -0.00002 -0.00495 0.00115
Ni16 0.00026 0.02233 -0.00018
Ni17 0.00058 0.00000 0.00073
Ni18 0.00143 -0.00021 0.00067
Ni19 0.00055 -0.00085 -0.00249
Ni20 -0.00053 -0.00107 0.00251
Ni21 0.00005 -0.00022 -0.00116
Ni22 -0.00032 -0.00022 0.00004
Ni23 -0.00063 0.00075 0.00011
Ni24 -0.00087 -0.00077 -0.00096
In1 0.00001 -0.00003 0.00003
In2 -0.00332 0.00004 -0.00151
In3 0.00330 -0.00011 0.00153
In4 -0.00083 0.00135 0.00512
In5 -0.00086 -0.00013 0.00296
In6 0.00174 0.00153 -0.00335
In7 0.00095 -0.00013 -0.00289
In8 -0.00213 -0.00124 0.00330
In9 0.00108 0.00213 -0.00425
In10 -0.00002 -0.00018 0.00000
In11 0.00081 -0.00129 -0.00516
In12 -0.00092 -0.00213 0.00445
In13 0.00132 -0.00003 0.00545
In14 0.00044 -0.00120 -0.00042
In15 -0.00124 -0.00024 -0.00532
In16 -0.00047 0.00130 0.00032

Ni4 moved by 0.00003 -0.01500 0.00006
Si1 -0.01617 -0.03053 0.00996
Si2 -0.00050 -0.00017 0.00056
Si3 0.00057 0.00013 -0.00049
Si4 -0.00063 -0.00624 0.00057
Si5 0.00020 -0.00071 0.00253
Si6 -0.00011 -0.00060 0.00095
Si7 0.00025 0.00006 0.00169
Si8 0.01365 -0.02565 -0.00929
Si9 0.00001 -0.00679 0.00085
Si10 0.00014 -0.00007 -0.00075
Si11 0.00021 0.00036 -0.00289
Si12 -0.00040 -0.00123 0.00006
Si13 0.01532 -0.02728 -0.00944
Si14 -0.00033 -0.00050 0.00059
Si15 0.00040 0.00001 -0.00026
Si16 -0.00035 0.00069 0.00015
Si17 0.00008 -0.00096 -0.00320
Si18 -0.00021 -0.00041 -0.00031
Si19 0.00024 -0.00014 0.00145
Si20 -0.01351 -0.02355 0.00532
Si21 -0.00008 0.00068 0.00058
Si22 0.00013 -0.00011 -0.00051
Si23 0.00096 -0.00070 -0.00206
Si24 -0.00074 -0.00036 0.00501
Ni1 0.00002 0.00990 0.00085
Ni2 -0.00001 0.00018 -0.00108
Ni3 0.00038 0.02687 0.00126
Ni4 0.00077 0.08860 -0.00098
Ni5 0.00020 0.00025 0.00093
Ni6 0.00183 -0.00004 0.00054
Ni7 0.00135 -0.00006 -0.00240
Ni8 -0.00135 0.01155 0.00235
Ni9 -0.00018 0.00004 -0.00131
Ni10 -0.00028 -0.00012 0.00028
Ni11 -0.00050 0.00086 -0.00054
Ni12 -0.00104 -0.00080 -0.00027
Ni13 0.00020 0.00120 0.00113
Ni14 -0.00027 0.00005 -0.00109
Ni15 -0.00012 0.00530 0.00121
Ni16 0.00044 -0.02182 0.00004
Ni17 0.00036 0.00036 0.00127
Ni18 -0.00234 -0.00017 -0.00262
Ni19 0.00061 -0.00070 -0.00254
Ni20 -0.00051 0.00263 0.00246
Ni21 0.00009 -0.00013 -0.00119
Ni22 -0.00037 -0.00031 0.00009
Ni23 0.00227 0.00080 0.00166
Ni24 -0.00083 -0.00076 -0.00086
In1 -0.00003 0.00003 0.00000
In2 -0.00343 0.00007 -0.00145
In3 0.00346 0.00001 0.00144
In4 -0.00070 0.00132 0.00513
In5 -0.00094 0.00044 0.00279
In6 0.00197 0.00167 -0.00331
In7 0.00086 -0.00018 -0.00289
In8 -0.00160 -0.00194 0.00335
In9 0.00097 0.00207 -0.00435
In10 0.00002 0.00018 0.00000
In11 0.00072 -0.00138 -0.00509
In12 -0.00113 -0.00207 0.00415
In13 0.00121 0.00062 0.00523
In14 0.00055 -0.00125 -0.00041
In15 -0.00126 -0.00035 -0.00537
In16 -0.00053 0.00114 0.00049

Ni4 moved by -0.00015 -0.00065 0.01498
Si1 -0.00545 -0.01188 0.00796
Si2 -0.00061 0.00012 0.00040
Si3 0.00082 0.00005 -0.00034
Si4 0.01633 -0.00010 0.03044
Si5 -0.00029 -0.00035 0.00416
Si6 -0.00005 0.00142 -0.00044
Si7 0.00032 0.00017 0.00179
Si8 -0.00396 0.00859 0.00486
Si9 0.01095 0.00016 0.02105
Si10 0.00017 -0.00012 -0.00069
Si11 0.00015 0.00028 -0.00308
Si12 -0.00041 0.00090 0.00558
Si13 -0.00403 0.00897 0.00679
Si14 -0.00031 -0.00053 0.00047
Si15 0.00043 0.00002 0.00026
Si16 -0.00109 0.00011 0.00080
Si17 -0.00016 0.00026 0.00390
Si18 -0.00017 -0.00142 -0.00049
Si19 0.00033 -0.00011 0.00151
Si20 -0.00545 -0.01112 0.00583
Si21 -0.00081 0.00001 0.00070
Si22 0.00013 -0.00014 -0.00031
Si23 0.00081 -0.00067 -0.00241
Si24 -0.00135 -0.00036 0.00482
Ni1 -0.02339 0.00063 0.04728
Ni2 0.00033 0.00011 -0.00245
Ni3 0.00330 0.00103 -0.03062
Ni4 0.03818 0.00390 -0.16466
Ni5 -0.00011 -0.00002 0.00104
Ni6 -0.00002 -0.00274 0.00077
Ni7 0.00150 -0.00003 -0.00208
Ni8 -0.02884 0.00073 0.05346
Ni9 -0.00015 0.00011 -0.00162
Ni10 -0.00032 -0.00007 0.00065
Ni11 0.00041 0.00291 0.00179
Ni12 -0.00096 -0.00080 -0.00034
Ni13 0.00008 -0.00023 0.00078
Ni14 0.00038 0.00023 0.00014
Ni15 0.00121 0.00038 0.00308
Ni16 0.00009 -0.00081 -0.00291
Ni17 0.00022 0.00021 0.00088
Ni18 -0.00055 0.00255 0.00068
Ni19 0.00051 -0.00069 -0.00227
Ni20 -0.00019 0.00085 0.00281
Ni21 -0.00011 -0.00015 -0.00109
Ni22 -0.00002 -0.00031 0.00016
Ni23 0.00025 -0.00119 0.00276
Ni24 -0.00086 -0.00074 -0.00079
In1 0.00171 -0.00006 -0.00130
In2 -0.00324 0.00001 -0.00162
In3 0.00331 -0.00002 0.00145
In4 -0.00048 0.00115 0.00495
In5 -0.00014 0.00013 0.00209
In6 0.00192 0.00161 -0.00324
In7 0.00092 -0.00013 -0.00280
In8 -0.00190 -0.00156 0.00361
In9 0.00093 0.00219 -0.00444
In10 -0.00027 0.00006 0.00041
In11 0.00076 -0.00124 -0.00510
In12 -0.00135 -0.00210 0.00415
In13 0.00160 0.00016 0.00551
In14 0.00078 -0.00123 -0.00026
In15 -0.00133 -0.00032 -0.00537
In16 -0.00046 0.00123 0.00093

Ni4 moved by 0.00015 0.00065 -0.01498
Si1 0.00639 0.01156 -0.00900
Si2 -0.00057 -0.00021 0.00070
Si3 0.00034 0.00009 -0.00065
Si4 -0.01586 -0.00003 -0.02722
Si5 0.00045 0.00046 -0.00481
Si6 -0.00011 -0.00158 0.00112
Si7 0.00026 0.00007 0.00160
Si8 0.00349 -0.00905 -0.00822
Si9 -0.01258 0.00014 -0.02132
Si10 0.00009 -0.00020 -0.00080
Si11 0.00028 0.00031 -0.00267
Si12 0.00002 -0.00146 0.00027
Si13 0.00446 -0.00796 -0.00807
Si14 -0.00024 -0.00026 0.00081
Si15 0.00031 -0.00006 -0.00072
Si16 0.00037 -0.00007 -0.00034
Si17 0.00061 -0.00047 -0.00455
Si18 -0.00029 0.00168 0.00117
Si19 0.00018 -0.00002 0.00140
Si20 0.00516 0.01163 -0.00879
Si21 0.00052 0.00024 0.00032
Si22 0.00012 -0.00010 -0.00069
Si23 0.00107 -0.00063 -0.00173
Si24 -0.00051 0.00161 -0.00058
Ni1 0.02196 -0.00082 -0.04270
Ni2 -0.00035 0.00013 0.00026
Ni3 -0.00287 -0.00126 0.03309
Ni4 -0.03832 -0.00366 0.16395
Ni5 0.00032 0.00017 0.00127
Ni6 -0.00017 0.00257 -0.00296
Ni7 0.00121 0.00005 -0.00285
Ni8 0.02790 -0.00082 -0.05131
Ni9 -0.00024 0.00013 -0.00104
Ni10 -0.00024 -0.00012 -0.00006
Ni11 0.00166 -0.00136 -0.00147
Ni12 -0.00110 -0.00080 -0.00007
Ni13 0.00043 -0.00032 0.00143
Ni14 -0.00092 0.00032 -0.00230
Ni15 -0.00135 -0.00003 -0.00072
Ni16 0.00062 0.00133 0.00277
Ni17 0.00071 0.00014 0.00115
Ni18 -0.00038 -0.00289 -0.00259
Ni19 0.00064 -0.00086 -0.00276
Ni20 -0.00091 0.00070 0.00215
Ni21 0.00025 -0.00020 -0.00125
Ni22 -0.00066 -0.00022 -0.00005
Ni23 0.00144 0.00279 -0.00102
Ni24 -0.00084 -0.00079 -0.00103
In1 -0.00173 0.00006 0.00131
In2 -0.00351 0.00010 -0.00134
In3 0.00344 -0.00008 0.00151
In4 -0.00104 0.00152 0.00531
In5 -0.00165 0.00019 0.00366
In6 0.00179 0.00158 -0.00342
In7 0.00089 -0.00019 -0.00298
In8 -0.00184 -0.00162 0.00302
In9 0.00113 0.00201 -0.00415
In10 0.00027 -0.00006 -0.00041
In11 0.00076 -0.00142 -0.00515
In12 -0.00069 -0.00209 0.00444
In13 0.00093 0.00042 0.00515
In14 0.00021 -0.00122 -0.00057
In15 -0.00117 -0.00027 -0.00532
In16 -0.00055 0.00121 -0.00014

Ni5 moved by 0.01500 0.00000 -0.00006
Si1 0.00053 0.00003 -0.00065
Si2 0.00216 -0.00009 -0.01270
Si3 0.01927 -0.02282 0.01177
Si4 -0.00072 0.00059 0.00025
Si5 0.00029 0.00010 -0.00037
Si6 0.06014 -0.00004 -0.00108
Si7 0.00052 0.00007 0.00151
Si8 -0.00034 -0.00014 -0.00178
Si9 -0.00014 0.00018 0.00071
Si10 0.00019 -0.00024 -0.00009
Si11 0.00016 0.00031 -0.00287
Si12 -0.00027 -0.00029 0.00288
Si13 0.00047 0.00040 -0.00101
Si14 0.00093 -0.00041 0.00176
Si15 0.01907 0.02341 0.01181
Si16 -0.00052 -0.00066 -0.00004
Si17 0.00610 -0.00014 -0.00357
Si18 0.00044 0.00015 0.00009
Si19 0.00046 -0.00006 0.00123
Si20 -0.00018 0.00008 -0.00145
Si21 -0.00015 0.00011 0.00047
Si22 0.00020 -0.00005 0.00013
Si23 0.00113 -0.00062 -0.00178
Si24 -0.00092 0.00066 0.00202
Ni1 -0.00008 -0.00050 0.00101
Ni2 0.02945 0.03151 -0.00990
Ni3 0.00030 -0.00013 0.00162
Ni4 0.00044 -0.00001 -0.00053
Ni5 -0.16790 -0.00058 0.00705
Ni6 0.00026 -0.00009 -0.00164
Ni7 0.00148 -0.00006 -0.00321
Ni8 -0.00134 -0.00003 0.00234
Ni9 -0.00069 -0.00003 -0.00177
Ni10 0.00157 -0.00202 0.00033
Ni11 0.00096 0.00082 0.00021
Ni12 -0.00111 -0.00077 -0.00020
Ni13 0.00014 0.00011 0.00097
Ni14 0.02947 -0.03089 -0.00923
Ni15 0.00009 0.00021 0.00152
Ni16 0.00047 0.00037 -0.00034
Ni17 0.00040 0.00020 0.00291
Ni18 0.00167 -0.00018 -0.00248
Ni19 0.00076 -0.00079 -0.00331
Ni20 -0.00056 0.00076 0.00233
Ni21 -0.00038 0.00005 -0.00146
Ni22 0.00147 0.00172 0.00004
Ni23 0.00086 0.00078 0.00095
Ni24 -0.00062 -0.00081 -0.00077
In1 -0.00296 0.00230 0.00299
In2 -0.00341 0.00013 -0.00140
In3 0.00330 -0.00002 0.00148
In4 -0.00072 0.00129 0.00512
In5 -0.00090 0.00016 0.00288
In6 0.00184 0.00158 -0.00332
In7 0.00096 -0.00025 -0.00287
In8 -0.00183 -0.00158 0.00332
In9 0.00098 0.00211 -0.00433
In10 -0.00293 -0.00245 0.00318
In11 0.00076 -0.00143 -0.00507
In12 -0.00107 -0.00215 0.00427
In13 0.00122 0.00027 0.00534
In14 0.00047 -0.00114 -0.00039
In15 -0.00122 -0.00022 -0.00533
In16 -0.00046 0.00122 0.00046

Ni5 moved by -0.01500 0.00000 0.00006
Si1 0.00065 0.00007 -0.00044
Si2 -0.00356 -0.00001 0.01454
Si3 -0.01784 0.02194 -0.01229
Si4 -0.00045 -0.00072 0.00072
Si5 -0.00012 0.00006 -0.00025
Si6 -0.05798 -0.00013 0.00015
Si7 0.00006 0.00016 0.00182
Si8 -0.00024 -0.00009 -0.00159
Si9 -0.00012 0.00014 0.00079
Si10 0.00007 -0.00009 -0.00139
Si11 0.00027 0.00028 -0.00288
Si12 -0.00016 -0.00031 0.00287
Si13 0.00006 0.00039 -0.00023
Si14 -0.00150 -0.00037 -0.00048
Si15 -0.01807 -0.02243 -0.01182
Si16 -0.00024 0.00069 0.00048
Si17 -0.00573 -0.00011 0.00287
Si18 -0.00086 0.00011 0.00053
Si19 0.00003 -0.00006 0.00169
Si20 -0.00032 0.00005 -0.00145
Si21 -0.00010 0.00014 0.00054
Si22 0.00005 -0.00019 -0.00112
Si23 0.00076 -0.00067 -0.00236
Si24 -0.00097 0.00064 0.00211
Ni1 0.00011 0.00024 0.00113
Ni2 -0.02969 -0.03277 0.00818
Ni3 0.00009 -0.00012 0.00101
Ni4 0.00013 0.00019 -0.00009
Ni5 0.16599 0.00072 -0.00592
Ni6 -0.00046 -0.00006 -0.00066
Ni7 0.00123 0.00007 -0.00174
Ni8 -0.00138 0.00001 0.00259
Ni9 0.00031 0.00024 -0.00089
Ni10 -0.00217 0.00180 0.00033
Ni11 0.00109 0.00078 0.00019
Ni12 -0.00096 -0.00082 -0.00020
Ni13 0.00039 -0.00064 0.00119
Ni14 -0.03022 0.03295 0.00748
Ni15 -0.00023 0.00015 0.00081
Ni16 0.00022 0.00016 0.00019
Ni17 0.00056 0.00016 -0.00095
Ni18 -0.00262 -0.00018 0.00056
Ni19 0.00039 -0.00075 -0.00172
Ni20 -0.00060 0.00078 0.00269
Ni21 0.00054 -0.00038 -0.00090
Ni22 -0.00218 -0.00222 0.00014
Ni23 0.00084 0.00075 0.00087
Ni24 -0.00108 -0.00073 -0.00102
In1 0.00297 -0.00216 -0.00287
In2 -0.00334 -0.00002 -0.00157
In3 0.00345 -0.00009 0.00148
In4 -0.00081 0.00137 0.00514
In5 -0.00090 0.00015 0.00290
In6 0.00187 0.00161 -0.00334
In7 0.00085 -0.00007 -0.00290
In8 -0.00189 -0.00161 0.00334
In9 0.00106 0.00208 -0.00428
In10 0.00294 0.00231 -0.00306
In11 0.00076 -0.00123 -0.00519
In12 -0.00098 -0.00204 0.00434
In13 0.00128 0.00032 0.00535
In14 0.00052 -0.00130 -0.00042
In15 -0.00128 -0.00037 -0.00536
In16 -0.00052 0.00122 0.00036

Ni5 moved by -0.00003 0.01500 -0.00006
Si1 0.00059 0.00055 -0.00056
Si2 -0.00065 0.00113 0.00068
Si3 -0.02515 0.04724 -0.01787
Si4 -0.00068 -0.00022 0.00022
Si5 0.00008 0.00019 -0.00033
Si6 -0.00055 0.00062 0.00033
Si7 0.00027 -0.00005 0.00176
Si8 -0.00030 0.00017 -0.00168
Si9 -0.00013 0.00012 0.00083
Si10 -0.00007 -0.00025 -0.00043
Si11 0.00023 0.00045 -0.00290
Si12 -0.00021 -0.00019 0.00287
Si13 0.00028 0.00049 -0.00063
Si14 -0.00032 -0.00202 0.00068
Si15 0.02861 0.05107 0.01832
Si16 -0.00026 -0.00010 0.00048
Si17 0.00017 -0.00079 -0.00030
Si18 -0.00027 -0.00142 0.00030
Si19 0.00020 -0.00026 0.00146
Si20 -0.00024 -0.00001 -0.00145
Si21 -0.00015 0.00007 0.00041
Si22 0.00041 -0.00020 -0.00082
Si23 0.00098 -0.00057 -0.00212
Si24 -0.00096 0.00057 0.00210
Ni1 -0.00066 0.00004 0.00213
Ni2 0.02709 0.03490 -0.01331
Ni3 0.00022 0.00018 0.00120
Ni4 0.00033 -0.00009 -0.00041
Ni5 -0.00017 -0.22262 0.00187
Ni6 -0.00012 -0.00278 -0.00113
Ni7 0.00152 0.00026 -0.00242
Ni8 -0.00145 0.00003 0.00204
Ni9 0.00052 0.00036 -0.00131
Ni10 0.00003 -0.00012 -0.00237
Ni11 0.00102 0.00076 0.00025
Ni12 -0.00105 -0.00104 -0.00020
Ni13 0.00096 -0.00013 -0.00003
Ni14 -0.02868 0.03616 0.01100
Ni15 -0.00013 0.00051 0.00130
Ni16 0.00035 0.00008 -0.00002
Ni17 0.00031 0.01364 0.00089
Ni18 -0.00048 -0.00121 -0.00093
Ni19 0.00038 -0.00055 -0.00248
Ni20 -0.00047 0.00088 0.00293
Ni21 -0.00060 -0.00011 -0.00148
Ni22 -0.00057 -0.00030 0.00267
Ni23 0.00084 0.00077 0.00087
Ni24 -0.00087 -0.00107 -0.00089
In1 0.00064 0.02204 0.02453
In2 -0.00341 0.00003 -0.00149
In3 0.00341 -0.00010 0.00146
In4 -0.00077 0.00134 0.00517
In5 -0.00093 0.00018 0.00291
In6 0.00189 0.00155 -0.00333
In7 0.00083 -0.00023 -0.00283
In8 -0.00186 -0.00162 0.00334
In9 0.00106 0.00212 -0.00431
In10 -0.00083 0.02287 -0.02607
In11 0.00072 -0.00132 -0.00514
In12 -0.00102 -0.00207 0.00435
In13 0.00129 0.00030 0.00532
In14 0.00054 -0.00110 -0.00041
In15 -0.00121 -0.00036 -0.00541
In16 -0.00052 0.00121 0.00038

Ni5 moved by 0.00003 -0.01500 0.00006
Si1 0.00057 -0.00045 -0.00053
Si2 -0.00065 -0.00122 0.00055
Si3 0.02835 -0.05011 0.01835
Si4 -0.00048 0.00006 0.00077
Si5 0.00010 -0.00003 -0.00033
Si6 -0.00022 -0.00078 0.00024
Si7 0.00035 0.00028 0.00164
Si8 -0.00028 -0.00041 -0.00170
Si9 -0.00013 0.00020 0.00067
Si10 0.00033 -0.00009 -0.00107
Si11 0.00020 0.00014 -0.00284
Si12 -0.00021 -0.00040 0.00289
Si13 0.00029 0.00030 -0.00067
Si14 -0.00028 0.00123 0.00062
Si15 -0.02581 -0.04806 -0.01735
Si16 -0.00049 0.00017 -0.00002
Si17 0.00027 0.00053 -0.00034
Si18 -0.00026 0.00168 0.00052
Si19 0.00031 0.00014 0.00142
Si20 -0.00026 0.00013 -0.00146
Si21 -0.00011 0.00018 0.00059
Si22 -0.00015 -0.00003 -0.00018
Si23 0.00091 -0.00072 -0.00203
Si24 -0.00092 0.00072 0.00203
Ni1 0.00070 -0.00026 0.00002
Ni2 -0.02871 -0.03601 0.01169
Ni3 0.00016 -0.00042 0.00145
Ni4 0.00025 0.00028 -0.00020
Ni5 0.00066 0.22273 -0.00063
Ni6 -0.00010 0.00263 -0.00115
Ni7 0.00117 -0.00022 -0.00252
Ni8 -0.00127 -0.00005 0.00289
Ni9 -0.00090 0.00001 -0.00142
Ni10 -0.00062 -0.00007 0.00295
Ni11 0.00104 0.00084 0.00015
Ni12 -0.00101 -0.00056 -0.00022
Ni13 -0.00041 -0.00043 0.00221
Ni14 0.02657 -0.03426 -0.01266
Ni15 -0.00002 -0.00016 0.00106
Ni16 0.00035 0.00044 -0.00013
Ni17 0.00046 -0.01328 0.00112
Ni18 -0.00046 0.00085 -0.00107
Ni19 0.00076 -0.00100 -0.00254
Ni20 -0.00069 0.00067 0.00209
Ni21 0.00075 -0.00037 -0.00095
Ni22 -0.00014 -0.00024 -0.00257
Ni23 0.00086 0.00076 0.00095
Ni24 -0.00083 -0.00047 -0.00091
In1 -0.00073 -0.02317 -0.02600
In2 -0.00334 0.00008 -0.00147
In3 0.00334 -0.00001 0.00150
In4 -0.00076 0.00133 0.00508
In5 -0.00088 0.00013 0.00287
In6 0.00182 0.00164 -0.00333
In7 0.00097 -0.00008 -0.00294
In8 -0.00185 -0.00157 0.00332
In9 0.00099 0.00207 -0.00430
In10 0.00074 -0.02176 0.02459
In11 0.00081 -0.00135 -0.00511
In12 -0.00102 -0.00212 0.00425
In13 0.00122 0.00029 0.00537
In14 0.00045 -0.00134 -0.00041
In15 -0.00130 -0.00023 -0.00527
In16 -0.00047 0.00124 0.00044

Ni5 moved by -0.00015 -0.00065 0.01498
Si1 0.00080 0.00003 -0.00064
Si2 -0.01941 -0.00005 0.02856
Si3 0.01775 -0.02323 0.01011
Si4 -0.00121 -0.00161 0.00042
Si5 0.00197 0.00002 -0.00142
Si6 -0.00759 -0.00004 0.01423
Si7 0.00256 0.00007 0.00478
Si8 -0.00053 -0.00014 -0.00157
Si9 -0.00020 0.00033 0.00068
Si10 0.00020 0.00018 -0.00133
Si11 0.00043 0.00028 -0.00364
Si12 -0.00010 -0.00025 0.00272
Si13 0.00091 0.00035 -0.00365
Si14 0.00043 -0.00033 0.00046
Si15 0.01485 0.01867 0.00832
Si16 -0.00097 0.00159 0.00011
Si17 0.00028 -0.00003 0.00453
Si18 0.00033 0.00020 0.00184
Si19 0.00029 -0.00008 0.00113
Si20 -0.00035 0.00002 -0.00178
Si21 -0.00029 0.00000 0.00047
Si22 0.00020 -0.00043 -0.00109
Si23 0.00051 -0.00068 -0.00227
Si24 -0.00093 0.00061 0.00241
Ni1 -0.00035 0.00152 0.00510
Ni2 -0.01135 -0.01386 -0.00559
Ni3 0.00012 0.00022 0.00259
Ni4 0.00041 0.00031 -0.00042
Ni5 0.00817 0.01065 -0.11107
Ni6 -0.00061 0.00004 -0.00459
Ni7 0.00150 0.00015 -0.00217
Ni8 -0.00144 -0.00008 0.00236
Ni9 -0.00045 -0.00012 0.00072
Ni10 0.00111 -0.00175 0.00226
Ni11 0.00110 0.00074 0.00075
Ni12 -0.00115 -0.00066 0.00175
Ni13 -0.00020 -0.00193 0.00535
Ni14 -0.00846 0.01031 -0.00718
Ni15 -0.00015 -0.00017 0.00262
Ni16 0.00045 0.00004 -0.00014
Ni17 0.00235 -0.00042 -0.00376
Ni18 -0.00198 -0.00012 -0.00155
Ni19 0.00066 -0.00094 -0.00243
Ni20 -0.00061 0.00086 0.00237
Ni21 -0.00005 -0.00018 0.00088
Ni22 0.00110 0.00151 0.00179
Ni23 0.00090 0.00078 0.00054
Ni24 -0.00073 -0.00077 -0.00105
In1 -0.00040 0.02188 0.02290
In2 -0.00331 0.00006 -0.00140
In3 0.00332 0.00006 0.00145
In4 -0.00074 0.00130 0.00507
In5 -0.00088 0.00012 0.00275
In6 0.00194 0.00171 -0.00335
In7 0.00095 -0.00037 -0.00299
In8 -0.00181 -0.00168 0.00334
In9 0.00116 0.00214 -0.00437
In10 -0.00028 -0.02355 0.02523
In11 0.00073 -0.00139 -0.00507
In12 -0.00101 -0.00218 0.00415
In13 0.00126 0.00029 0.00518
In14 0.00046 -0.00124 -0.00039
In15 -0.00108 -0.00009 -0.00537
In16 -0.00058 0.00132 0.00038

Ni5 moved by 0.00015 0.00065 -0.01498
Si1 0.00040 0.00007 -0.00045
Si2 0.01664 -0.00001 -0.02574
Si3 -0.01618 0.02269 -0.01127
Si4 0.00003 0.00150 0.00052
Si5 -0.00182 0.00014 0.00078
Si6 0.00771 -0.00012 -0.01340
Si7 -0.00182 0.00018 -0.00129
Si8 -0.00006 -0.00010 -0.00180
Si9 -0.00006 -0.00001 0.00081
Si10 0.00007 -0.00050 -0.00017
Si11 0.00000 0.00031 -0.00207
Si12 -0.00032 -0.00034 0.00303
Si13 -0.00040 0.00044 0.00247
Si14 -0.00104 -0.00047 0.00081
Si15 -0.01388 -0.01835 -0.00902
Si16 0.00020 -0.00157 0.00030
Si17 0.00004 -0.00024 -0.00528
Si18 -0.00074 0.00006 -0.00116
Si19 0.00019 -0.00004 0.00177
Si20 -0.00015 0.00010 -0.00111
Si21 0.00004 0.00026 0.00053
Si22 0.00006 0.00018 0.00009
Si23 0.00138 -0.00061 -0.00187
Si24 -0.00095 0.00069 0.00172
Ni1 0.00043 -0.00184 -0.00305
Ni2 0.01128 0.01408 0.00328
Ni3 0.00027 -0.00050 0.00002
Ni4 0.00018 -0.00012 -0.00022
Ni5 -0.00729 -0.01037 0.11416
Ni6 0.00041 -0.00019 0.00225
Ni7 0.00120 -0.00013 -0.00283
Ni8 -0.00128 0.00007 0.00258
Ni9 0.00012 0.00051 -0.00346
Ni10 -0.00164 0.00150 -0.00159
Ni11 0.00096 0.00085 -0.00035
Ni12 -0.00092 -0.00093 -0.00218
Ni13 0.00079 0.00146 -0.00328
Ni14 0.00801 -0.00986 0.00490
Ni15 0.00001 0.00057 -0.00031
Ni16 0.00026 0.00049 -0.00003
Ni17 -0.00139 0.00078 0.00574
Ni18 0.00108 -0.00024 -0.00014
Ni19 0.00048 -0.00061 -0.00265
Ni20 -0.00055 0.00068 0.00266
Ni21 0.00025 -0.00032 -0.00329
Ni22 -0.00175 -0.00197 -0.00161
Ni23 0.00080 0.00075 0.00128
Ni24 -0.00096 -0.00077 -0.00074
In1 0.00024 -0.02310 -0.02367
In2 -0.00344 0.00005 -0.00155
In3 0.00343 -0.00016 0.00150
In4 -0.00079 0.00137 0.00518
In5 -0.00092 0.00020 0.00303
In6 0.00176 0.00148 -0.00332
In7 0.00086 0.00006 -0.00279
In8 -0.00190 -0.00151 0.00332
In9 0.00088 0.00204 -0.00423
In10 0.00009 0.02502 -0.02626
In11 0.00079 -0.00129 -0.00519
In12 -0.00103 -0.00201 0.00446
In13 0.00124 0.00030 0.00551
In14 0.00053 -0.00121 -0.00043
In15 -0.00142 -0.00050 -0.00532
In16 -0.00041 0.00113 0.00044

Ni7 moved by 0.01500 0.00000 -0.00006
Si1 0.00060 0.00011 -0.00048
Si2 -0.00051 0.00031 -0.00017
Si3 0.00135 0.00010 -0.00043
Si4 -0.00050 -0.00007 0.00046
Si5 0.00013 0.00022 -0.00034
Si6 -0.00022 -0.00022 -0.00020
Si7 0.00099 -0.00146 0.00446
Si8 -0.00025 -0.00008 -0.00170
Si9 -0.00013 0.00018 0.00070
Si10 0.08168 0.00019 0.00069
Si11 0.01416 0.01771 0.00529
Si12 -0.00031 -0.00028 0.00286
Si13 0.00026 0.00034 -0.00058
Si14 -0.00023 -0.00079 -0.00005
Si15 0.00077 -0.00006 0.00012
Si16 -0.00046 0.00002 0.00022
Si17 0.00025 -0.00027 -0.00036
Si18 -0.00030 0.00029 -0.00022
Si19 0.00124 0.00188 0.00458
Si20 -0.00015 0.00001 -0.00146
Si21 -0.00017 0.00009 0.00048
Si22 -0.00026 -0.00009 -0.00188
Si23 0.01613 -0.02174 0.00692
Si24 -0.00101 0.00060 0.00183
Ni1 -0.00002 -0.00015 0.00079
Ni2 -0.00172 0.00012 0.00002
Ni3 0.00018 -0.00013 0.00123
Ni4 0.00025 0.00010 -0.00016
Ni5 0.00024 0.00025 0.00128
Ni6 -0.00008 -0.00016 -0.00122
Ni7 -0.16217 0.00357 0.02281
Ni8 -0.00136 -0.00005 0.00267
Ni9 0.00481 0.00043 0.01199
Ni10 0.00429 -0.00031 -0.02841
Ni11 0.00105 0.00076 0.00010
Ni12 0.01923 -0.01970 -0.00935
Ni13 0.00026 -0.00027 0.00119
Ni14 0.00008 0.00034 -0.00211
Ni15 -0.00012 0.00020 0.00124
Ni16 0.00031 0.00026 -0.00014
Ni17 0.00062 -0.00001 0.00113
Ni18 -0.00046 -0.00009 -0.00103
Ni19 -0.00074 -0.00058 -0.00261
Ni20 -0.00049 0.00074 0.00261
Ni21 0.00054 -0.00026 -0.00387
Ni22 0.00061 -0.00021 0.00061
Ni23 0.00089 0.00078 0.00103
Ni24 0.01855 0.01674 -0.00978
In1 0.00002 -0.00003 0.00007
In2 -0.00365 0.00035 -0.00158
In3 0.00335 -0.00006 0.00153
In4 -0.00084 0.00124 0.00514
In5 -0.00081 0.00017 0.00291
In6 0.00221 0.00203 -0.00360
In7 0.00054 0.00023 -0.01311
In8 -0.00184 -0.00151 0.00337
In9 0.00094 0.00227 -0.00459
In10 0.00005 0.00001 0.00030
In11 0.00118 -0.00121 -0.00564
In12 -0.00123 -0.00218 0.00432
In13 0.00130 0.00029 0.00535
In14 0.00065 -0.00172 -0.00028
In15 0.00067 -0.00040 -0.00548
In16 -0.00035 0.00114 0.00052

Ni7 moved by -0.01500 0.00000 0.00006
Si1 0.00058 -0.00002 -0.00060
Si2 -0.00066 -0.00039 0.00121
Si3 -0.00018 0.00004 -0.00055
Si4 -0.00067 -0.00007 0.00052
Si5 0.00004 -0.00007 -0.00032
Si6 0.00005 0.00006 0.00086
Si7 -0.00042 0.00160 -0.00098
Si8 -0.00033 -0.00016 -0.00168
Si9 -0.00014 0.00014 0.00079
Si10 -0.07962 -0.00051 -0.00280
Si11 -0.01370 -0.01649 -0.01073
Si12 -0.00012 -0.00031 0.00288
Si13 0.00029 0.00045 -0.00069
Si14 -0.00032 -0.00002 0.00128
Si15 -0.00001 0.00001 -0.00058
Si16 -0.00030 0.00003 0.00023
Si17 0.00022 0.00002 -0.00030
Si18 -0.00017 -0.00003 0.00087
Si19 -0.00074 -0.00191 -0.00158
Si20 -0.00035 0.00011 -0.00144
Si21 -0.00009 0.00016 0.00052
Si22 0.00054 -0.00015 0.00092
Si23 -0.01423 0.01975 -0.01075
Si24 -0.00089 0.00070 0.00230
Ni1 0.00006 -0.00009 0.00137
Ni2 0.00172 0.00012 -0.00213
Ni3 0.00020 -0.00011 0.00142
Ni4 0.00033 0.00009 -0.00045
Ni5 -0.00002 -0.00010 0.00098
Ni6 -0.00013 0.00001 -0.00105
Ni7 0.16350 -0.00352 -0.02808
Ni8 -0.00136 0.00003 0.00227
Ni9 -0.00537 -0.00019 -0.01512
Ni10 -0.00505 0.00012 0.02871
Ni11 0.00101 0.00084 0.00029
Ni12 -0.02139 0.01919 0.00947
Ni13 0.00028 -0.00028 0.00098
Ni14 -0.00063 0.00021 -0.00008
Ni15 -0.00002 0.00015 0.00110
Ni16 0.00038 0.00026 0.00001
Ni17 0.00033 0.00036 0.00086
Ni18 -0.00048 -0.00027 -0.00096
Ni19 0.00189 -0.00098 -0.00248
Ni20 -0.00067 0.00080 0.00243
Ni21 -0.00045 -0.00009 0.00148
Ni22 -0.00131 -0.00032 -0.00048
Ni23 0.00080 0.00075 0.00078
Ni24 -0.02034 -0.01932 0.00848
In1 -0.00002 0.00003 -0.00007
In2 -0.00311 -0.00023 -0.00137
In3 0.00339 -0.00005 0.00143
In4 -0.00069 0.00143 0.00511
In5 -0.00100 0.00014 0.00286
In6 0.00150 0.00119 -0.00303
In7 0.00140 -0.00053 0.00728
In8 -0.00187 -0.00168 0.00329
In9 0.00111 0.00192 -0.00400
In10 -0.00005 -0.00001 -0.00030
In11 0.00034 -0.00146 -0.00462
In12 -0.00082 -0.00201 0.00429
In13 0.00121 0.00030 0.00534
In14 0.00033 -0.00076 -0.00051
In15 -0.00318 -0.00020 -0.00519
In16 -0.00064 0.00130 0.00030

Ni7 moved by -0.00003 0.01500 -0.00006
Si1 0.00050 0.00006 -0.00056
Si2 -0.00076 0.00032 -0.00035
Si3 0.00057 0.00076 -0.00048
Si4 -0.00057 -0.00004 0.00051
Si5 0.00017 0.00012 -0.00027
Si6 -0.00018 -0.00014 0.00052
Si7 0.00069 0.02177 -0.01291
Si8 -0.00024 -0.00014 -0.00163
Si9 -0.00011 0.00015 0.00073
Si10 -0.00022 0.00002 -0.00103
Si11 0.02034 0.03836 0.01331
Si12 -0.00017 -0.00028 0.00298
Si13 0.00033 0.00040 -0.00061
Si14 -0.00011 -0.00002 0.00156
Si15 0.00037 0.00085 -0.00023
Si16 -0.00035 0.00003 0.00027
Si17 0.00011 -0.00013 -0.00038
Si18 -0.00013 0.00003 0.00017
Si19 0.00014 0.01911 0.01321
Si20 -0.00029 0.00003 -0.00136
Si21 -0.00016 0.00010 0.00051
Si22 0.00006 -0.00594 -0.00018
Si23 -0.02038 0.04089 -0.01966
Si24 -0.00099 0.00078 0.00209
Ni1 -0.00001 -0.00014 0.00107
Ni2 0.00005 -0.00028 -0.00121
Ni3 0.00022 -0.00004 0.00132
Ni4 0.00029 0.00016 -0.00035
Ni5 0.00004 0.00031 0.00128
Ni6 -0.00013 -0.00003 -0.00121
Ni7 0.00517 -0.15915 0.00074
Ni8 -0.00140 0.00003 0.00244
Ni9 -0.00020 -0.00661 -0.00122
Ni10 -0.00041 -0.01166 0.00070
Ni11 0.00104 0.00078 0.00008
Ni12 -0.02609 0.02588 0.01444
Ni13 0.00028 -0.00033 0.00106
Ni14 -0.00026 0.00005 -0.00114
Ni15 -0.00008 0.00020 0.00119
Ni16 0.00034 0.00025 -0.00008
Ni17 0.00047 0.00044 0.00089
Ni18 -0.00045 -0.00008 -0.00101
Ni19 0.00041 0.01666 -0.00243
Ni20 -0.00058 0.00076 0.00249
Ni21 0.00009 -0.00238 -0.00100
Ni22 -0.00025 -0.00223 -0.00009
Ni23 0.00078 0.00085 0.00083
Ni24 0.02182 0.02385 -0.01502
In1 -0.00002 0.00006 -0.00002
In2 -0.00355 0.00029 -0.00153
In3 0.00357 -0.00011 0.00179
In4 -0.00078 0.00117 0.00523
In5 -0.00094 0.00012 0.00287
In6 0.00108 0.00178 -0.00383
In7 0.00112 -0.00266 -0.00338
In8 -0.00195 -0.00163 0.00325
In9 0.00134 0.00196 -0.00388
In10 0.00002 0.00007 -0.00003
In11 0.00091 -0.00107 -0.00505
In12 -0.00122 -0.00212 0.00434
In13 0.00114 0.00033 0.00536
In14 0.00100 -0.00167 0.00012
In15 -0.00099 -0.00203 -0.00561
In16 -0.00053 0.00116 0.00041

Ni7 moved by 0.00003 -0.01500 0.00006
Si1 0.00067 0.00004 -0.00053
Si2 -0.00042 -0.00040 0.00147
Si3 0.00061 -0.00061 -0.00047
Si4 -0.00060 -0.00010 0.00048
Si5 0.00000 0.00004 -0.00039
Si6 0.00000 -0.00001 0.00014
Si7 -0.00023 -0.02008 0.01482
Si8 -0.00034 -0.00010 -0.00174
Si9 -0.00015 0.00017 0.00077
Si10 0.00013 -0.00037 -0.00050
Si11 -0.01845 -0.03556 -0.01776
Si12 -0.00026 -0.00031 0.00277
Si13 0.00022 0.00039 -0.00066
Si14 -0.00045 -0.00078 -0.00025
Si15 0.00040 -0.00090 -0.00020
Si16 -0.00040 0.00001 0.00018
Si17 0.00035 -0.00013 -0.00028
Si18 -0.00034 0.00022 0.00048
Si19 0.00024 -0.02064 -0.01170
Si20 -0.00022 0.00009 -0.00153
Si21 -0.00010 0.00015 0.00050
Si22 0.00011 0.00570 -0.00075
Si23 0.02394 -0.04470 0.01697
Si24 -0.00091 0.00051 0.00204
Ni1 0.00004 -0.00010 0.00109
Ni2 -0.00006 0.00052 -0.00096
Ni3 0.00016 -0.00020 0.00133
Ni4 0.00028 0.00002 -0.00027
Ni5 0.00017 -0.00017 0.00098
Ni6 -0.00008 -0.00012 -0.00107
Ni7 -0.00228 0.15942 -0.00782
Ni8 -0.00131 -0.00005 0.00250
Ni9 -0.00017 0.00685 -0.00123
Ni10 -0.00037 0.01147 0.00048
Ni11 0.00103 0.00082 0.00032
Ni12 0.02284 -0.02643 -0.01412
Ni13 0.00026 -0.00021 0.00112
Ni14 -0.00030 0.00049 -0.00109
Ni15 -0.00006 0.00016 0.00115
Ni16 0.00035 0.00028 -0.00005
Ni17 0.00048 -0.00008 0.00109
Ni18 -0.00049 -0.00027 -0.00098
Ni19 0.00054 -0.01824 -0.00246
Ni20 -0.00058 0.00079 0.00253
Ni21 0.00007 0.00204 -0.00136
Ni22 -0.00045 0.00170 0.00016
Ni23 0.00092 0.00068 0.00099
Ni24 -0.02466 -0.02637 0.01391
In1 0.00002 -0.00006 0.00001
In2 -0.00321 -0.00019 -0.00143
In3 0.00318 0.00000 0.00117
In4 -0.00076 0.00150 0.00501
In5 -0.00086 0.00020 0.00290
In6 0.00264 0.00141 -0.00282
In7 0.00071 0.00235 -0.00252
In8 -0.00177 -0.00156 0.00341
In9 0.00071 0.00224 -0.00474
In10 -0.00002 -0.00007 0.00004
In11 0.00063 -0.00161 -0.00517
In12 -0.00082 -0.00206 0.00428
In13 0.00136 0.00026 0.00533
In14 -0.00002 -0.00078 -0.00094
In15 -0.00148 0.00145 -0.00506
In16 -0.00046 0.00129 0.00042

Ni7 moved by -0.00015 -0.00065 0.01498
Si1 0.00063 0.00022 -0.00058
Si2 0.00009 -0.00183 0.00225
Si3 0.00001 0.00002 0.00118
Si4 -0.00045 -0.00008 0.00036
Si5 -0.00022 0.00036 -0.00050
Si6 0.00001 -0.00009 0.00088
Si7 -0.00059 -0.01839 0.01530
Si8 -0.00026 -0.00003 -0.00159
Si9 -0.00005 0.00027 0.00069
Si10 -0.00018 -0.00020 0.00371
Si11 0.01124 0.01542 0.00519
Si12 -0.00041 -0.00017 0.00254
Si13 0.00026 0.00027 -0.00070
Si14 0.00051 0.00139 0.00199
Si15 0.00074 -0.00002 0.00007
Si16 -0.00036 0.00001 0.00023
Si17 -0.00011 -0.00045 -0.00048
Si18 -0.00020 0.00013 0.00087
Si19 -0.00066 0.01515 0.01291
Si20 -0.00022 0.00000 -0.00152
Si21 0.00004 -0.00001 0.00043
Si22 0.00030 -0.00002 0.00111
Si23 0.01465 -0.02126 0.00792
Si24 -0.00128 0.00053 0.00176
Ni1 0.00000 -0.00015 0.00127
Ni2 0.00078 0.00012 -0.00722
Ni3 0.00011 -0.00017 0.00098
Ni4 0.00009 0.00002 0.00007
Ni5 -0.00060 0.00011 0.00147
Ni6 -0.00023 -0.00050 -0.00126
Ni7 0.02750 0.01075 -0.14801
Ni8 -0.00115 -0.00004 0.00236
Ni9 0.00634 0.00027 0.01489
Ni10 -0.02358 0.00092 0.05134
Ni11 0.00091 0.00061 0.00079
Ni12 -0.01065 0.01230 -0.00256
Ni13 0.00036 -0.00030 0.00092
Ni14 -0.00141 0.00024 -0.00170
Ni15 0.00001 0.00024 0.00109
Ni16 0.00024 0.00031 0.00019
Ni17 -0.00014 0.00022 0.00127
Ni18 -0.00062 0.00021 -0.00117
Ni19 0.00078 -0.00153 -0.00606
Ni20 -0.00039 0.00090 0.00240
Ni21 -0.00092 -0.00001 -0.00145
Ni22 0.00025 -0.00025 0.00039
Ni23 0.00089 0.00075 0.00141
Ni24 -0.01268 -0.01639 -0.00130
In1 -0.00038 0.00003 -0.00046
In2 -0.00333 -0.00044 -0.00231
In3 0.00389 -0.00007 0.00200
In4 -0.00041 0.00147 0.00486
In5 -0.00101 0.00023 0.00316
In6 0.00270 0.00318 -0.00256
In7 -0.01015 -0.00056 0.03390
In8 -0.00184 -0.00154 0.00343
In9 -0.00041 0.00258 -0.00432
In10 0.00049 0.00000 0.00067
In11 -0.00010 -0.00094 -0.00728
In12 -0.00144 -0.00211 0.00344
In13 0.00123 0.00025 0.00539
In14 0.00152 -0.00280 0.00114
In15 0.00001 -0.00016 -0.00577
In16 -0.00016 0.00103 0.00059

Ni7 moved by 0.00015 0.00065 -0.01498
Si1 0.00055 -0.00013 -0.00051
Si2 -0.00129 0.00183 -0.00126
Si3 0.00120 0.00013 -0.00228
Si4 -0.00072 -0.00006 0.00063
Si5 0.00041 -0.00020 -0.00017
Si6 -0.00018 -0.00005 -0.00024
Si7 0.00100 0.01984 -0.01258
Si8 -0.00033 -0.00020 -0.00179
Si9 -0.00021 0.00005 0.00080
Si10 0.00039 -0.00014 -0.00492
Si11 -0.01062 -0.01454 -0.01091
Si12 -0.00002 -0.00042 0.00320
Si13 0.00029 0.00052 -0.00057
Si14 -0.00109 -0.00226 -0.00080
Si15 0.00004 -0.00003 -0.00052
Si16 -0.00039 0.00003 0.00022
Si17 0.00059 0.00020 -0.00018
Si18 -0.00025 0.00011 -0.00024
Si19 0.00103 -0.01617 -0.01045
Si20 -0.00030 0.00013 -0.00137
Si21 -0.00029 0.00025 0.00057
Si22 -0.00002 -0.00022 -0.00213
Si23 -0.01242 0.01938 -0.01192
Si24 -0.00061 0.00078 0.00238
Ni1 0.00003 -0.00009 0.00090
Ni2 -0.00075 0.00012 0.00528
Ni3 0.00028 -0.00007 0.00168
Ni4 0.00050 0.00017 -0.00069
Ni5 0.00086 0.00003 0.00084
Ni6 0.00002 0.00036 -0.00101
Ni7 -0.02513 -0.01051 0.14548
Ni8 -0.00156 0.00002 0.00259
Ni9 -0.00762 -0.00005 -0.01871
Ni10 0.02455 -0.00119 -0.05353
Ni11 0.00115 0.00099 -0.00037
Ni12 0.00861 -0.01390 0.00205
Ni13 0.00017 -0.00025 0.00127
Ni14 0.00085 0.00031 -0.00051
Ni15 -0.00015 0.00012 0.00125
Ni16 0.00045 0.00022 -0.00032
Ni17 0.00113 0.00015 0.00077
Ni18 -0.00031 -0.00057 -0.00082
Ni19 0.00039 -0.00003 0.00101
Ni20 -0.00076 0.00065 0.00261
Ni21 0.00105 -0.00034 -0.00096
Ni22 -0.00093 -0.00027 -0.00032
Ni23 0.00081 0.00079 0.00041
Ni24 0.01088 0.01475 -0.00067
In1 0.00038 -0.00003 0.00044
In2 -0.00341 0.00054 -0.00064
In3 0.00284 -0.00005 0.00097
In4 -0.00114 0.00121 0.00536
In5 -0.00079 0.00008 0.00261
In6 0.00108 0.00004 -0.00403
In7 0.01128 0.00025 -0.03713
In8 -0.00187 -0.00165 0.00323
In9 0.00247 0.00161 -0.00427
In10 -0.00051 0.00000 -0.00066
In11 0.00159 -0.00173 -0.00294
In12 -0.00062 -0.00208 0.00517
In13 0.00128 0.00034 0.00530
In14 -0.00051 0.00028 -0.00189
In15 -0.00251 -0.00042 -0.00489
In16 -0.00083 0.00142 0.00023

Ni11 moved by 0.01500 0.00000 -0.00006
Si1 0.00114 0.00004 -0.00092
Si2 -0.00052 -0.00003 0.00049
Si3 0.00056 0.00014 -0.00053
Si4 -0.00080 0.00004 0.00076
Si5 0.00000 0.00011 -0.00047
Si6 0.00003 -0.00010 0.00033
Si7 0.00022 0.00012 0.00160
Si8 -0.00181 -0.00032 -0.00620
Si9 0.01310 0.01512 0.01129
Si10 0.00019 -0.00020 -0.00079
Si11 0.00015 0.00029 -0.00283
Si12 0.09051 0.00008 0.00750
Si13 0.00036 0.00040 -0.00063
Si14 -0.00027 -0.00042 0.00072
Si15 0.00033 -0.00009 -0.00018
Si16 -0.00067 -0.00011 0.00053
Si17 0.00048 -0.00014 -0.00027
Si18 -0.00021 0.00014 0.00039
Si19 0.00022 -0.00010 0.00142
Si20 0.00055 0.00018 -0.00017
Si21 0.01362 -0.01588 0.01217
Si22 0.00015 -0.00008 -0.00055
Si23 0.00089 -0.00060 -0.00219
Si24 -0.00068 0.00068 0.00222
Ni1 0.00002 -0.00022 0.00123
Ni2 0.00001 0.00011 -0.00100
Ni3 0.00000 0.00081 0.00121
Ni4 0.00152 0.00162 -0.00085
Ni5 0.00004 0.00007 0.00120
Ni6 -0.00018 -0.00010 -0.00127
Ni7 0.00138 0.00001 -0.00259
Ni8 0.01893 -0.02398 -0.00780
Ni9 -0.00020 0.00007 -0.00139
Ni10 -0.00027 -0.00008 0.00037
Ni11 -0.15672 0.00162 -0.00950
Ni12 -0.00100 -0.00082 -0.00012
Ni13 0.00026 -0.00012 0.00126
Ni14 -0.00026 0.00028 -0.00101
Ni15 -0.00027 -0.00068 0.00126
Ni16 0.00176 -0.00128 -0.00065
Ni17 0.00045 0.00018 0.00105
Ni18 -0.00023 -0.00013 -0.00083
Ni19 0.00052 -0.00082 -0.00235
Ni20 0.02005 0.02549 -0.00795
Ni21 0.00005 -0.00012 -0.00122
Ni22 -0.00030 -0.00030 0.00004
Ni23 -0.00024 0.00112 0.00153
Ni24 -0.00079 -0.00075 -0.00096
In1 -0.00001 0.00012 -0.00015
In2 -0.00327 0.00001 -0.00151
In3 0.00259 -0.00012 0.00125
In4 -0.00100 0.00139 0.00510
In5 -0.00162 -0.00433 0.00811
In6 0.00184 0.00154 -0.00324
In7 0.00087 -0.00020 -0.00278
In8 -0.00127 -0.00175 0.00049
In9 0.00094 0.00222 -0.00435
In10 -0.00006 -0.00011 -0.00008
In11 0.00065 -0.00130 -0.00517
In12 -0.00102 -0.00209 0.00447
In13 0.00133 0.00414 0.00985
In14 0.00052 -0.00115 -0.00036
In15 -0.00126 -0.00034 -0.00515
In16 -0.00134 0.00070 0.00013

Ni11 moved by -0.01500 0.00000 0.00006
Si1 0.00006 0.00006 -0.00019
Si2 -0.00065 -0.00006 0.00059
Si3 0.00060 0.00001 -0.00046
Si4 -0.00037 -0.00018 0.00023
Si5 0.00018 0.00004 -0.00018
Si6 -0.00020 -0.00006 0.00033
Si7 0.00036 0.00012 0.00178
Si8 0.00104 0.00009 0.00326
Si9 -0.01318 -0.01416 -0.00936
Si10 0.00007 -0.00012 -0.00070
Si11 0.00028 0.00030 -0.00292
Si12 -0.08816 -0.00064 -0.00238
Si13 0.00017 0.00039 -0.00064
Si14 -0.00027 -0.00037 0.00055
Si15 0.00042 0.00004 -0.00028
Si16 -0.00009 0.00015 -0.00006
Si17 -0.00002 -0.00012 -0.00039
Si18 -0.00026 0.00012 0.00026
Si19 0.00028 -0.00003 0.00148
Si20 -0.00109 -0.00006 -0.00274
Si21 -0.01369 0.01547 -0.01070
Si22 0.00011 -0.00016 -0.00046
Si23 0.00100 -0.00070 -0.00194
Si24 -0.00118 0.00063 0.00199
Ni1 0.00002 -0.00002 0.00092
Ni2 -0.00005 0.00013 -0.00116
Ni3 0.00039 -0.00107 0.00142
Ni4 -0.00095 -0.00139 0.00026
Ni5 0.00017 0.00008 0.00107
Ni6 -0.00003 -0.00006 -0.00101
Ni7 0.00134 0.00000 -0.00234
Ni8 -0.02167 0.02509 0.01321
Ni9 -0.00019 0.00017 -0.00125
Ni10 -0.00031 -0.00011 0.00024
Ni11 0.15579 0.00001 0.00841
Ni12 -0.00106 -0.00078 -0.00028
Ni13 0.00028 -0.00043 0.00092
Ni14 -0.00029 0.00026 -0.00117
Ni15 0.00013 0.00105 0.00108
Ni16 -0.00107 0.00177 0.00053
Ni17 0.00048 0.00017 0.00094
Ni18 -0.00071 -0.00022 -0.00115
Ni19 0.00063 -0.00072 -0.00267
Ni20 -0.02123 -0.02508 0.01351
Ni21 0.00009 -0.00023 -0.00113
Ni22 -0.00039 -0.00023 0.00009
Ni23 0.00198 0.00041 0.00021
Ni24 -0.00091 -0.00078 -0.00086
In1 0.00001 -0.00012 0.00015
In2 -0.00348 0.00010 -0.00146
In3 0.00415 0.00002 0.00172
In4 -0.00053 0.00128 0.00513
In5 -0.00015 0.00470 -0.00238
In6 0.00188 0.00166 -0.00342
In7 0.00093 -0.00012 -0.00299
In8 -0.00244 -0.00144 0.00604
In9 0.00110 0.00196 -0.00425
In10 0.00006 0.00011 0.00008
In11 0.00088 -0.00137 -0.00508
In12 -0.00103 -0.00210 0.00414
In13 0.00118 -0.00364 0.00076
In14 0.00047 -0.00130 -0.00047
In15 -0.00125 -0.00026 -0.00554
In16 0.00035 0.00175 0.00070

Ni11 moved by -0.00003 0.01500 -0.00006
Si1 0.00048 0.00076 -0.00050
Si2 -0.00054 0.00000 0.00050
Si3 0.00060 0.00006 -0.00052
Si4 -0.00055 -0.00011 0.00029
Si5 0.00007 0.00008 -0.00035
Si6 -0.00007 0.00011 0.00032
Si7 0.00024 0.00012 0.00172
Si8 -0.00015 0.00414 -0.00191
Si9 0.01936 0.03847 0.01715
Si10 0.00015 -0.00010 -0.00069
Si11 0.00022 0.00027 -0.00290
Si12 -0.00060 0.00024 0.00339
Si13 0.00025 0.00046 -0.00062
Si14 -0.00030 -0.00040 0.00059
Si15 0.00037 -0.00006 -0.00026
Si16 -0.00026 0.00015 0.00044
Si17 0.00026 0.00005 -0.00030
Si18 -0.00024 0.00015 0.00037
Si19 0.00024 -0.00003 0.00143
Si20 -0.00013 -0.00171 -0.00162
Si21 -0.01886 0.03597 -0.01611
Si22 0.00019 -0.00017 -0.00046
Si23 0.00092 -0.00053 -0.00192
Si24 -0.00096 -0.00133 0.00135
Ni1 -0.00018 0.00009 0.00095
Ni2 -0.00011 0.00010 -0.00107
Ni3 -0.00024 0.00108 0.00278
Ni4 0.00005 0.00005 0.00182
Ni5 0.00013 0.00004 0.00107
Ni6 -0.00008 -0.00031 -0.00103
Ni7 0.00131 -0.00002 -0.00266
Ni8 -0.02135 0.02666 0.01690
Ni9 -0.00018 0.00005 -0.00137
Ni10 -0.00031 -0.00009 0.00031
Ni11 0.00239 -0.15757 0.00411
Ni12 -0.00105 -0.00081 -0.00022
Ni13 0.00052 -0.00010 0.00110
Ni14 -0.00024 0.00033 -0.00107
Ni15 0.00023 0.00113 -0.00036
Ni16 0.00056 0.00020 -0.00186
Ni17 0.00048 0.00019 0.00100
Ni18 -0.00048 -0.00045 -0.00102
Ni19 0.00057 -0.00073 -0.00249
Ni20 0.01934 0.02777 -0.01241
Ni21 0.00008 -0.00016 -0.00116
Ni22 -0.00035 -0.00024 0.00015
Ni23 0.00045 0.01037 0.00120
Ni24 -0.00080 -0.00081 -0.00106
In1 -0.00006 -0.00002 0.00007
In2 -0.00356 0.00003 -0.00162
In3 0.00319 0.00015 0.00080
In4 0.00005 0.00099 0.00622
In5 -0.00273 0.01087 -0.00754
In6 0.00199 0.00169 -0.00337
In7 0.00075 -0.00007 -0.00300
In8 -0.00189 -0.00136 0.00305
In9 0.00098 0.00195 -0.00420
In10 0.00003 -0.00006 0.00000
In11 0.00077 -0.00123 -0.00481
In12 -0.00079 -0.00191 0.00433
In13 0.00190 0.00630 0.01198
In14 0.00056 -0.00123 -0.00038
In15 -0.00130 -0.00042 -0.00535
In16 -0.00133 0.00099 0.00085

Ni11 moved by 0.00003 -0.01500 0.00006
Si1 0.00074 -0.00067 -0.00059
Si2 -0.00063 -0.00010 0.00058
Si3 0.00056 0.00008 -0.00046
Si4 -0.00062 -0.00002 0.00069
Si5 0.00011 0.00007 -0.00029
Si6 -0.00010 -0.00026 0.00034
Si7 0.00034 0.00012 0.00165
Si8 -0.00060 -0.00436 -0.00137
Si9 -0.01805 -0.03554 -0.01411
Si10 0.00011 -0.00022 -0.00080
Si11 0.00021 0.00032 -0.00285
Si12 -0.00020 -0.00085 0.00234
Si13 0.00028 0.00033 -0.00068
Si14 -0.00025 -0.00038 0.00069
Si15 0.00038 0.00002 -0.00019
Si16 -0.00049 -0.00012 0.00002
Si17 0.00021 -0.00031 -0.00036
Si18 -0.00022 0.00011 0.00028
Si19 0.00027 -0.00010 0.00147
Si20 -0.00042 0.00183 -0.00127
Si21 0.02020 -0.03826 0.01872
Si22 0.00007 -0.00008 -0.00055
Si23 0.00096 -0.00076 -0.00222
Si24 -0.00093 0.00264 0.00297
Ni1 0.00020 -0.00034 0.00121
Ni2 0.00008 0.00014 -0.00108
Ni3 0.00063 -0.00140 -0.00017
Ni4 0.00051 0.00018 -0.00243
Ni5 0.00009 0.00011 0.00119
Ni6 -0.00013 0.00016 -0.00126
Ni7 0.00140 0.00003 -0.00228
Ni8 0.01742 -0.02566 -0.01128
Ni9 -0.00021 0.00019 -0.00127
Ni10 -0.00027 -0.00010 0.00030
Ni11 0.00015 0.15890 -0.00722
Ni12 -0.00101 -0.00078 -0.00018
Ni13 0.00001 -0.00044 0.00108
Ni14 -0.00030 0.00022 -0.00110
Ni15 -0.00038 -0.00069 0.00268
Ni16 0.00012 0.00029 0.00173
Ni17 0.00045 0.00016 0.00099
Ni18 -0.00046 0.00010 -0.00094
Ni19 0.00059 -0.00081 -0.00254
Ni20 -0.02176 -0.02723 0.01816
Ni21 0.00006 -0.00019 -0.00119
Ni22 -0.00034 -0.00029 -0.00001
Ni23 0.00116 -0.00881 0.00055
Ni24 -0.00090 -0.00072 -0.00075
In1 0.00006 0.00002 -0.00007
In2 -0.00319 0.00008 -0.00135
In3 0.00355 -0.00026 0.00216
In4 -0.00157 0.00167 0.00402
In5 0.00065 -0.01005 0.01264
In6 0.00172 0.00150 -0.00329
In7 0.00106 -0.00025 -0.00278
In8 -0.00183 -0.00182 0.00360
In9 0.00106 0.00224 -0.00440
In10 -0.00004 0.00006 -0.00001
In11 0.00076 -0.00145 -0.00544
In12 -0.00126 -0.00227 0.00428
In13 0.00034 -0.00609 -0.00175
In14 0.00043 -0.00122 -0.00044
In15 -0.00121 -0.00017 -0.00534
In16 0.00042 0.00148 -0.00007

Ni11 moved by -0.00015 -0.00065 0.01498
Si1 0.00091 0.00006 -0.00021
Si2 -0.00074 -0.00012 0.00054
Si3 0.00060 0.00009 -0.00046
Si4 -0.00082 0.00026 0.00000
Si5 0.00002 0.00006 -0.00116
Si6 -0.00022 -0.00010 0.00026
Si7 0.00031 0.00006 0.00162
Si8 -0.00045 -0.00021 0.00535
Si9 0.01163 0.01489 0.01300
Si10 0.00015 -0.00008 -0.00083
Si11 0.00030 0.00016 -0.00290
Si12 -0.00850 0.00048 0.00068
Si13 0.00119 0.00039 -0.00062
Si14 -0.00024 -0.00036 0.00060
Si15 0.00049 -0.00001 -0.00028
Si16 -0.00054 -0.00027 -0.00038
Si17 0.00007 -0.00017 0.00019
Si18 -0.00007 0.00016 0.00048
Si19 0.00018 -0.00007 0.00149
Si20 0.00073 0.00002 -0.00242
Si21 0.01415 -0.01929 0.01507
Si22 0.00017 -0.00024 -0.00052
Si23 0.00085 -0.00074 -0.00259
Si24 -0.00053 0.00116 0.00455
Ni1 0.00029 -0.00066 0.00187
Ni2 0.00003 0.00022 -0.00082
Ni3 -0.00067 0.00268 0.00591
Ni4 0.00100 0.00082 0.00130
Ni5 0.00012 0.00013 0.00169
Ni6 -0.00010 -0.00005 0.00080
Ni7 0.00127 -0.00011 -0.00189
Ni8 -0.01012 0.01328 0.00013
Ni9 -0.00026 0.00019 -0.00120
Ni10 -0.00017 -0.00003 0.00017
Ni11 -0.00648 0.01321 -0.06182
Ni12 -0.00094 -0.00082 -0.00052
Ni13 0.00056 0.00015 0.00189
Ni14 -0.00025 0.00018 -0.00094
Ni15 -0.00105 -0.00253 0.00563
Ni16 0.00099 -0.00036 0.00198
Ni17 0.00053 0.00013 0.00075
Ni18 -0.00031 -0.00020 -0.00105
Ni19 0.00067 -0.00081 -0.00220
Ni20 -0.01187 -0.01641 0.00224
Ni21 -0.00001 -0.00032 -0.00131
Ni22 -0.00029 -0.00025 0.00020
Ni23 0.00157 0.00020 -0.00241
Ni24 -0.00086 -0.00082 -0.00033
In1 0.00009 0.00031 -0.00021
In2 -0.00380 0.00040 -0.00250
In3 0.00160 -0.00017 0.00052
In4 -0.00051 0.00091 0.00307
In5 0.00263 -0.00985 0.01314
In6 0.00216 0.00198 -0.00352
In7 0.00060 -0.00026 -0.00273
In8 0.00105 0.00080 0.00707
In9 0.00109 0.00245 -0.00450
In10 0.00013 -0.00030 -0.00027
In11 0.00074 -0.00148 -0.00449
In12 -0.00162 -0.00230 0.00500
In13 0.00304 0.00423 0.01243
In14 0.00094 -0.00147 -0.00003
In15 -0.00102 -0.00044 -0.00524
In16 -0.00042 0.00125 0.00072

Ni11 moved by 0.00015 0.00065 -0.01498
Si1 0.00041 0.00004 -0.00082
Si2 -0.00043 0.00002 0.00053
Si3 0.00057 0.00007 -0.00052
Si4 -0.00034 -0.00038 0.00097
Si5 0.00016 0.00010 0.00049
Si6 0.00006 -0.00005 0.00040
Si7 0.00027 0.00017 0.00176
Si8 -0.00102 0.00000 -0.00739
Si9 -0.01152 -0.01390 -0.01150
Si10 0.00011 -0.00024 -0.00065
Si11 0.00013 0.00043 -0.00284
Si12 0.00790 -0.00108 0.00544
Si13 -0.00066 0.00040 -0.00068
Si14 -0.00031 -0.00044 0.00068
Si15 0.00026 -0.00004 -0.00018
Si16 -0.00021 0.00029 0.00082
Si17 0.00039 -0.00009 -0.00084
Si18 -0.00039 0.00009 0.00016
Si19 0.00032 -0.00005 0.00142
Si20 -0.00127 0.00010 -0.00046
Si21 -0.01385 0.01856 -0.01394
Si22 0.00009 0.00000 -0.00049
Si23 0.00103 -0.00055 -0.00154
Si24 -0.00135 0.00014 -0.00037
Ni1 -0.00026 0.00041 0.00031
Ni2 -0.00007 0.00002 -0.00134
Ni3 0.00106 -0.00296 -0.00327
Ni4 -0.00036 -0.00059 -0.00187
Ni5 0.00010 0.00002 0.00057
Ni6 -0.00012 -0.00010 -0.00312
Ni7 0.00145 0.00012 -0.00307
Ni8 0.00741 -0.01340 0.00470
Ni9 -0.00013 0.00004 -0.00143
Ni10 -0.00041 -0.00016 0.00043
Ni11 0.00883 -0.01134 0.06152
Ni12 -0.00111 -0.00077 0.00011
Ni13 -0.00003 -0.00069 0.00030
Ni14 -0.00029 0.00037 -0.00123
Ni15 0.00090 0.00292 -0.00331
Ni16 -0.00024 0.00083 -0.00207
Ni17 0.00041 0.00023 0.00123
Ni18 -0.00062 -0.00016 -0.00091
Ni19 0.00048 -0.00073 -0.00282
Ni20 0.01060 0.01791 0.00268
Ni21 0.00015 -0.00003 -0.00104
Ni22 -0.00040 -0.00027 -0.00006
Ni23 0.00016 0.00133 0.00419
Ni24 -0.00083 -0.00071 -0.00150
In1 -0.00009 -0.00031 0.00020
In2 -0.00292 -0.00031 -0.00046
In3 0.00510 0.00005 0.00244
In4 -0.00104 0.00175 0.00718
In5 -0.00464 0.01080 -0.00774
In6 0.00155 0.00121 -0.00313
In7 0.00120 -0.00005 -0.00305
In8 -0.00466 -0.00405 -0.00084
In9 0.00094 0.00173 -0.00406
In10 -0.00013 0.00029 0.00026
In11 0.00079 -0.00119 -0.00575
In12 -0.00043 -0.00187 0.00362
In13 -0.00069 -0.00403 -0.00198
In14 0.00004 -0.00097 -0.00080
In15 -0.00148 -0.00015 -0.00543
In16 -0.00053 0.00124 0.00009

Ni13 moved by 0.01500 0.00000 -0.00006
Si1 0.00263 -0.00061 0.00275
Si2 -0.00057 -0.00010 -0.00030
Si3 0.00115 0.00013 -0.00041
Si4 -0.00162 0.00010 -0.00023
Si5 0.01163 0.01194 0.00869
Si6 -0.00005 -0.00164 0.00016
Si7 0.00020 0.00003 0.00154
Si8 -0.00097 0.00043 -0.00206
Si9 -0.00005 0.00013 0.00134
Si10 0.00019 -0.00016 -0.00082
Si11 0.00021 0.00027 -0.00287
Si12 -0.00032 -0.00036 0.00243
Si13 0.00219 0.00098 0.00261
Si14 -0.00031 -0.00036 -0.00013
Si15 0.00040 -0.00007 -0.00010
Si16 0.10303 -0.00024 -0.00400
Si17 0.01167 -0.01145 0.00854
Si18 -0.00015 0.00172 0.00012
Si19 0.00022 0.00002 0.00132
Si20 -0.00083 -0.00056 -0.00166
Si21 0.00068 0.00017 0.00038
Si22 0.00013 -0.00014 -0.00050
Si23 0.00098 -0.00064 -0.00216
Si24 -0.00100 0.00065 0.00162
Ni1 -0.00207 -0.00016 0.00011
Ni2 0.00066 0.00014 -0.00028
Ni3 0.00114 -0.00024 -0.00124
Ni4 0.00099 0.00012 -0.00048
Ni5 -0.00002 0.00077 0.00063
Ni6 0.02960 -0.02701 -0.01006
Ni7 0.00135 0.00002 -0.00238
Ni8 -0.00100 0.00001 0.00133
Ni9 -0.00025 0.00007 -0.00125
Ni10 -0.00035 -0.00009 0.00096
Ni11 0.00102 0.00105 0.00049
Ni12 -0.00101 -0.00077 -0.00017
Ni13 -0.20005 -0.00042 0.03525
Ni14 -0.00117 0.00032 0.00106
Ni15 0.00464 0.00031 0.01433
Ni16 0.00277 0.00015 -0.02333
Ni17 0.00035 -0.00053 0.00051
Ni18 0.02879 0.02685 -0.01027
Ni19 0.00055 -0.00076 -0.00251
Ni20 -0.00230 0.00076 0.00330
Ni21 0.00001 -0.00017 -0.00076
Ni22 -0.00054 -0.00029 0.00049
Ni23 0.00081 0.00052 0.00122
Ni24 -0.00084 -0.00084 -0.00083
In1 0.00107 0.00002 0.00077
In2 -0.00341 0.00006 -0.00144
In3 0.00348 -0.00001 0.00149
In4 -0.00080 0.00139 0.00507
In5 -0.00085 0.00014 0.00305
In6 0.00187 0.00153 -0.00332
In7 0.00089 -0.00012 -0.00286
In8 -0.00199 -0.00159 0.00347
In9 0.00098 0.00209 -0.00431
In10 0.00656 -0.00013 -0.02346
In11 0.00084 -0.00139 -0.00513
In12 -0.00101 -0.00215 0.00438
In13 0.00121 0.00034 0.00526
In14 0.00052 -0.00118 -0.00036
In15 -0.00131 -0.00032 -0.00537
In16 -0.00057 0.00123 0.00042

Ni13 moved by -0.01500 0.00000 0.00006
Si1 -0.00151 0.00067 -0.00384
Si2 -0.00061 0.00000 0.00137
Si3 0.00003 0.00002 -0.00059
Si4 0.00050 -0.00024 0.00126
Si5 -0.01135 -0.01120 -0.00900
Si6 -0.00012 0.00148 0.00052
Si7 0.00038 0.00021 0.00183
Si8 0.00039 -0.00064 -0.00134
Si9 -0.00020 0.00019 0.00016
Si10 0.00007 -0.00016 -0.00068
Si11 0.00022 0.00033 -0.00288
Si12 -0.00011 -0.00023 0.00333
Si13 -0.00168 -0.00015 -0.00389
Si14 -0.00025 -0.00043 0.00140
Si15 0.00035 0.00002 -0.00034
Si16 -0.09877 0.00025 0.00325
Si17 -0.01109 0.01062 -0.00885
Si18 -0.00032 -0.00146 0.00055
Si19 0.00029 -0.00015 0.00157
Si20 0.00033 0.00066 -0.00126
Si21 -0.00094 0.00008 0.00064
Si22 0.00012 -0.00011 -0.00050
Si23 0.00091 -0.00066 -0.00197
Si24 -0.00089 0.00063 0.00253
Ni1 0.00217 -0.00009 0.00197
Ni2 -0.00068 0.00010 -0.00184
Ni3 -0.00078 0.00000 0.00383
Ni4 -0.00043 0.00006 -0.00014
Ni5 0.00023 -0.00061 0.00161
Ni6 -0.03008 0.02831 0.00819
Ni7 0.00136 0.00000 -0.00257
Ni8 -0.00172 -0.00003 0.00358
Ni9 -0.00013 0.00017 -0.00138
Ni10 -0.00023 -0.00010 -0.00033
Ni11 0.00104 0.00054 -0.00012
Ni12 -0.00104 -0.00083 -0.00022
Ni13 0.19627 -0.00012 -0.03325
Ni14 0.00062 0.00023 -0.00319
Ni15 -0.00487 0.00004 -0.01247
Ni16 -0.00216 0.00038 0.02298
Ni17 0.00058 0.00088 0.00146
Ni18 -0.02998 -0.02863 0.00869
Ni19 0.00061 -0.00079 -0.00251
Ni20 0.00118 0.00079 0.00176
Ni21 0.00013 -0.00019 -0.00159
Ni22 -0.00016 -0.00024 -0.00035
Ni23 0.00089 0.00102 0.00058
Ni24 -0.00086 -0.00069 -0.00099
In1 -0.00112 -0.00002 -0.00080
In2 -0.00334 0.00004 -0.00152
In3 0.00327 -0.00010 0.00148
In4 -0.00073 0.00129 0.00518
In5 -0.00095 0.00018 0.00272
In6 0.00184 0.00166 -0.00334
In7 0.00092 -0.00020 -0.00292
In8 -0.00173 -0.00161 0.00319
In9 0.00107 0.00209 -0.00430
In10 -0.00671 0.00013 0.02416
In11 0.00069 -0.00128 -0.00512
In12 -0.00104 -0.00203 0.00423
In13 0.00129 0.00025 0.00542
In14 0.00047 -0.00127 -0.00046
In15 -0.00119 -0.00027 -0.00532
In16 -0.00042 0.00122 0.00039

Ni13 moved by -0.00003 0.01500 -0.00006
Si1 0.00368 0.01551 -0.00959
Si2 -0.00039 -0.00005 0.00043
Si3 0.00057 0.00000 -0.00049
Si4 -0.00062 -0.00450 0.00053
Si5 0.01546 0.03114 0.01499
Si6 -0.00014 0.00099 0.00160
Si7 0.00029 0.00013 0.00169
Si8 -0.00054 0.00045 -0.00220
Si9 -0.00016 0.00097 0.00074
Si10 0.00013 -0.00020 -0.00073
Si11 0.00019 0.00034 -0.00284
Si12 -0.00043 -0.00030 0.00285
Si13 -0.00291 0.01445 0.00670
Si14 -0.00056 -0.00037 0.00078
Si15 0.00038 0.00004 -0.00021
Si16 -0.00097 -0.00270 0.00021
Si17 -0.01348 0.02785 -0.01423
Si18 -0.00016 0.00124 -0.00089
Si19 0.00028 -0.00005 0.00145
Si20 0.00000 0.00058 -0.00083
Si21 -0.00009 0.00094 0.00051
Si22 0.00015 -0.00016 -0.00050
Si23 0.00098 -0.00062 -0.00214
Si24 -0.00071 0.00062 0.00219
Ni1 -0.00012 0.01665 0.00116
Ni2 0.00003 0.00003 -0.00102
Ni3 0.00011 -0.00279 0.00122
Ni4 0.00028 -0.00138 -0.00035
Ni5 0.00047 0.00023 -0.00056
Ni6 -0.03277 0.03583 0.01053
Ni7 0.00136 -0.00005 -0.00250
Ni8 -0.00130 -0.00023 0.00241
Ni9 -0.00014 0.00007 -0.00134
Ni10 -0.00029 0.00013 0.00026
Ni11 0.00119 0.00096 0.00062
Ni12 -0.00102 -0.00075 -0.00029
Ni13 0.00108 -0.14968 0.00054
Ni14 -0.00023 -0.00043 -0.00110
Ni15 -0.00008 -0.00629 0.00125
Ni16 0.00024 -0.00964 0.00040
Ni17 0.00013 0.00032 0.00283
Ni18 0.03076 0.03458 -0.01232
Ni19 0.00056 -0.00081 -0.00254
Ni20 -0.00061 0.00033 0.00245
Ni21 0.00006 0.00014 -0.00121
Ni22 -0.00036 -0.00031 0.00008
Ni23 0.00073 0.00092 0.00047
Ni24 -0.00087 -0.00075 -0.00077
In1 -0.00005 -0.00046 -0.00011
In2 -0.00331 0.00001 -0.00148
In3 0.00339 -0.00009 0.00145
In4 -0.00072 0.00140 0.00513
In5 -0.00089 0.00034 0.00290
In6 0.00181 0.00161 -0.00335
In7 0.00089 -0.00013 -0.00290
In8 -0.00189 -0.00160 0.00341
In9 0.00095 0.00217 -0.00434
In10 -0.00003 -0.00298 -0.00015
In11 0.00076 -0.00136 -0.00510
In12 -0.00101 -0.00210 0.00435
In13 0.00132 0.00011 0.00532
In14 0.00049 -0.00124 -0.00036
In15 -0.00124 -0.00028 -0.00533
In16 -0.00058 0.00123 0.00031

Ni13 moved by 0.00003 -0.01500 0.00006
Si1 -0.00260 -0.01428 0.00736
Si2 -0.00079 -0.00004 0.00066
Si3 0.00060 0.00014 -0.00050
Si4 -0.00064 0.00436 0.00053
Si5 -0.01399 -0.02891 -0.01438
Si6 0.00000 -0.00118 -0.00094
Si7 0.00028 0.00010 0.00169
Si8 -0.00003 -0.00066 -0.00116
Si9 -0.00009 -0.00065 0.00077
Si10 0.00013 -0.00012 -0.00076
Si11 0.00024 0.00026 -0.00291
Si12 0.00000 -0.00029 0.00290
Si13 0.00338 -0.01479 -0.00908
Si14 0.00000 -0.00042 0.00049
Si15 0.00038 -0.00008 -0.00024
Si16 -0.00025 0.00276 0.00026
Si17 0.01522 -0.03014 0.01483
Si18 -0.00028 -0.00095 0.00155
Si19 0.00022 -0.00008 0.00145
Si20 -0.00051 -0.00049 -0.00205
Si21 -0.00015 -0.00069 0.00050
Si22 0.00011 -0.00009 -0.00050
Si23 0.00091 -0.00068 -0.00199
Si24 -0.00118 0.00067 0.00195
Ni1 -0.00005 -0.01688 0.00108
Ni2 -0.00004 0.00021 -0.00108
Ni3 0.00029 0.00256 0.00136
Ni4 0.00030 0.00157 -0.00032
Ni5 -0.00026 -0.00006 0.00285
Ni6 0.03101 -0.03457 -0.01216
Ni7 0.00135 0.00007 -0.00245
Ni8 -0.00143 0.00021 0.00249
Ni9 -0.00023 0.00017 -0.00131
Ni10 -0.00029 -0.00032 0.00034
Ni11 0.00088 0.00062 -0.00022
Ni12 -0.00104 -0.00085 -0.00010
Ni13 0.00099 0.14906 -0.00057
Ni14 -0.00031 0.00098 -0.00105
Ni15 -0.00005 0.00664 0.00128
Ni16 0.00033 0.01018 -0.00005
Ni17 0.00080 0.00002 -0.00081
Ni18 -0.03325 -0.03635 0.01099
Ni19 0.00060 -0.00073 -0.00249
Ni20 -0.00052 0.00122 0.00256
Ni21 0.00008 -0.00049 -0.00114
Ni22 -0.00034 -0.00022 0.00007
Ni23 0.00097 0.00062 0.00136
Ni24 -0.00082 -0.00078 -0.00105
In1 -0.00001 0.00045 0.00008
In2 -0.00344 0.00010 -0.00147
In3 0.00336 -0.00002 0.00151
In4 -0.00081 0.00127 0.00513
In5 -0.00092 -0.00003 0.00287
In6 0.00191 0.00158 -0.00331
In7 0.00092 -0.00019 -0.00288
In8 -0.00182 -0.00159 0.00324
In9 0.00110 0.00202 -0.00426
In10 0.00003 0.00298 -0.00003
In11 0.00077 -0.00131 -0.00515
In12 -0.00103 -0.00208 0.00425
In13 0.00118 0.00048 0.00535
In14 0.00051 -0.00121 -0.00046
In15 -0.00127 -0.00031 -0.00536
In16 -0.00040 0.00123 0.00050

Ni13 moved by -0.00015 -0.00065 0.01498
Si1 -0.00084 -0.01105 0.00821
Si2 -0.00138 -0.00041 0.00074
Si3 0.00214 0.00005 -0.00004
Si4 -0.00053 0.00019 0.00156
Si5 0.00703 0.00838 0.01158
Si6 0.00095 -0.00457 0.00083
Si7 0.00031 0.00001 0.00199
Si8 0.00003 -0.00112 -0.00084
Si9 0.00027 0.00014 0.00128
Si10 0.00018 -0.00008 -0.00063
Si11 0.00027 0.00031 -0.00295
Si12 -0.00039 -0.00083 0.00376
Si13 -0.00070 0.00971 0.00696
Si14 -0.00098 -0.00004 0.00078
Si15 -0.00039 -0.00002 -0.00064
Si16 -0.01147 0.00019 0.00447
Si17 0.00844 -0.01075 0.01278
Si18 0.00077 0.00459 0.00097
Si19 0.00030 -0.00001 0.00181
Si20 0.00002 0.00099 -0.00075
Si21 -0.00017 0.00002 0.00112
Si22 0.00008 -0.00013 -0.00048
Si23 0.00085 -0.00075 -0.00228
Si24 -0.00109 0.00110 0.00291
Ni1 -0.00077 -0.00092 -0.00150
Ni2 0.00066 0.00010 -0.00031
Ni3 -0.00090 0.00009 0.00004
Ni4 0.00099 0.00013 -0.00066
Ni5 -0.00002 -0.00106 0.00550
Ni6 -0.00725 0.01033 -0.00719
Ni7 0.00146 -0.00002 -0.00265
Ni8 -0.00238 -0.00003 0.00184
Ni9 -0.00078 0.00011 -0.00254
Ni10 -0.00004 -0.00009 0.00154
Ni11 0.00121 0.00079 0.00097
Ni12 -0.00095 -0.00079 -0.00004
Ni13 0.03606 0.00641 -0.12974
Ni14 0.00184 0.00027 -0.00584
Ni15 0.00650 0.00047 0.01751
Ni16 -0.01802 0.00122 0.04406
Ni17 0.00041 0.00137 0.00519
Ni18 -0.01088 -0.01424 -0.00569
Ni19 0.00024 -0.00075 -0.00241
Ni20 0.00042 0.00077 -0.00382
Ni21 0.00013 -0.00016 -0.00186
Ni22 0.00050 -0.00029 -0.00130
Ni23 0.00106 0.00077 0.00167
Ni24 -0.00079 -0.00081 -0.00075
In1 0.00111 0.00001 0.00032
In2 -0.00339 0.00000 -0.00153
In3 0.00327 -0.00006 0.00176
In4 -0.00097 0.00129 0.00531
In5 -0.00046 0.00022 0.00326
In6 0.00193 0.00159 -0.00336
In7 0.00087 -0.00010 -0.00273
In8 -0.00195 -0.00205 0.00327
In9 0.00115 0.00212 -0.00419
In10 -0.01317 0.00028 0.03421
In11 0.00069 -0.00121 -0.00511
In12 -0.00103 -0.00210 0.00413
In13 0.00099 0.00030 0.00488
In14 0.00040 -0.00125 -0.00053
In15 -0.00135 -0.00036 -0.00528
In16 -0.00051 0.00173 0.00045

Ni13 moved by 0.00015 0.00065 -0.01498
Si1 0.00185 0.01215 -0.00988
Si2 0.00020 0.00032 0.00031
Si3 -0.00099 0.00010 -0.00096
Si4 -0.00062 -0.00033 -0.00065
Si5 -0.00664 -0.00778 -0.01199
Si6 -0.00106 0.00435 -0.00012
Si7 0.00026 0.00024 0.00137
Si8 -0.00063 0.00099 -0.00261
Si9 -0.00052 0.00019 0.00024
Si10 0.00009 -0.00025 -0.00086
Si11 0.00015 0.00029 -0.00279
Si12 -0.00003 0.00027 0.00202
Si13 0.00111 -0.00968 -0.00864
Si14 0.00043 -0.00076 0.00047
Si15 0.00111 -0.00003 0.00023
Si16 0.01042 -0.00015 -0.00356
Si17 -0.00762 0.00981 -0.01305
Si18 -0.00118 -0.00428 -0.00027
Si19 0.00020 -0.00012 0.00108
Si20 -0.00055 -0.00097 -0.00221
Si21 -0.00009 0.00023 -0.00021
Si22 0.00017 -0.00011 -0.00052
Si23 0.00104 -0.00054 -0.00185
Si24 -0.00079 0.00016 0.00125
Ni1 0.00083 0.00067 0.00358
Ni2 -0.00066 0.00013 -0.00174
Ni3 0.00129 -0.00034 0.00252
Ni4 -0.00041 0.00006 -0.00002
Ni5 0.00020 0.00117 -0.00319
Ni6 0.00730 -0.01072 0.00484
Ni7 0.00125 0.00004 -0.00230
Ni8 -0.00033 0.00001 0.00303
Ni9 0.00040 0.00013 -0.00010
Ni10 -0.00055 -0.00009 -0.00091
Ni11 0.00088 0.00078 -0.00058
Ni12 -0.00111 -0.00081 -0.00034
Ni13 -0.03530 -0.00677 0.13351
Ni14 -0.00238 0.00029 0.00375
Ni15 -0.00742 -0.00014 -0.01620
Ni16 0.02005 -0.00075 -0.04672
Ni17 0.00050 -0.00097 -0.00317
Ni18 0.01010 0.01402 0.00359
Ni19 0.00092 -0.00080 -0.00262
Ni20 -0.00153 0.00079 0.00906
Ni21 0.00001 -0.00019 -0.00045
Ni22 -0.00120 -0.00024 0.00142
Ni23 0.00067 0.00078 0.00015
Ni24 -0.00091 -0.00072 -0.00106
In1 -0.00114 0.00000 -0.00029
In2 -0.00336 0.00011 -0.00143
In3 0.00349 -0.00004 0.00120
In4 -0.00056 0.00139 0.00494
In5 -0.00136 0.00010 0.00249
In6 0.00178 0.00159 -0.00330
In7 0.00093 -0.00022 -0.00304
In8 -0.00176 -0.00114 0.00337
In9 0.00089 0.00207 -0.00442
In10 0.01186 -0.00027 -0.03213
In11 0.00084 -0.00146 -0.00514
In12 -0.00101 -0.00209 0.00448
In13 0.00151 0.00028 0.00580
In14 0.00059 -0.00120 -0.00029
In15 -0.00116 -0.00023 -0.00541
In16 -0.00049 0.00072 0.00036

Ni15 moved by 0.01500 0.00000 -0.00006
Si1 0.01503 0.02604 0.00623
Si2 -0.00041 -0.00002 0.00042
Si3 0.00050 0.00006 -0.00014
Si4 -0.00030 -0.00018 0.00091
Si5 0.00035 0.00062 0.00037
Si6 -0.00016 0.00021 0.00036
Si7 0.00024 0.00013 0.00165
Si8 0.01326 -0.02182 0.00471
Si9 0.00028 0.00016 0.00136
Si10 0.00002 -0.00017 -0.00073
Si11 0.00017 0.00026 -0.00277
Si12 0.00071 -0.00084 0.00360
Si13 0.01421 -0.02450 0.00599
Si14 -0.00009 -0.00042 0.00052
Si15 0.00028 -0.00003 -0.00029
Si16 0.01534 -0.00003 -0.02472
Si17 0.00051 -0.00061 0.00034
Si18 -0.00032 -0.00017 0.00034
Si19 0.00019 -0.00003 0.00134
Si20 0.01296 0.02230 0.00493
Si21 0.00974 0.00008 -0.01825
Si22 0.00015 -0.00013 -0.00054
Si23 0.00092 -0.00055 -0.00197
Si24 -0.00003 0.00115 0.00264
Ni1 0.00102 -0.00006 0.00005
Ni2 -0.00011 0.00013 -0.00166
Ni3 -0.00021 -0.00022 0.00294
Ni4 0.00236 0.00015 0.00100
Ni5 0.00026 0.00002 0.00104
Ni6 -0.00056 -0.00076 -0.00135
Ni7 0.00131 0.00000 -0.00239
Ni8 -0.00089 0.00000 0.00147
Ni9 -0.00007 0.00012 -0.00105
Ni10 -0.00030 -0.00011 0.00012
Ni11 0.00083 0.00108 -0.00075
Ni12 -0.00105 -0.00079 -0.00028
Ni13 0.00509 -0.00025 0.00827
Ni14 -0.00033 0.00026 -0.00102
Ni15 -0.28334 -0.00152 -0.00417
Ni16 0.18698 0.00030 0.00538
Ni17 0.00061 0.00019 0.00086
Ni18 -0.00090 0.00046 -0.00144
Ni19 0.00057 -0.00078 -0.00256
Ni20 0.00514 0.00086 0.01036
Ni21 0.00020 -0.00015 -0.00098
Ni22 -0.00047 -0.00024 0.00014
Ni23 0.00084 0.00051 0.00007
Ni24 -0.00080 -0.00075 -0.00096
In1 0.00025 -0.00002 -0.00017
In2 -0.00325 0.00004 -0.00128
In3 0.00324 -0.00002 0.00154
In4 -0.00087 0.00126 0.00510
In5 -0.00077 0.00019 0.00335
In6 0.00173 0.00162 -0.00340
In7 0.00094 -0.00015 -0.00298
In8 -0.00189 -0.00181 0.00303
In9 0.00102 0.00197 -0.00416
In10 -0.00005 0.00003 0.00082
In11 0.00069 -0.00124 -0.00513
In12 -0.00099 -0.00204 0.00422
In13 0.00145 0.00040 0.00530
In14 0.00044 -0.00126 -0.00049
In15 -0.00118 -0.00034 -0.00538
In16 -0.00052 0.00144 0.00023

Ni15 moved by -0.01500 0.00000 0.00006
Si1 -0.01362 -0.02466 -0.00682
Si2 -0.00075 -0.00008 0.00066
Si3 0.00067 0.00008 -0.00084
Si4 -0.00089 0.00004 0.00010
Si5 -0.00016 -0.00043 -0.00096
Si6 0.00000 -0.00038 0.00029
Si7 0.00033 0.00010 0.00174
Si8 -0.01406 0.02273 -0.00860
Si9 -0.00052 0.00016 0.00011
Si10 0.00024 -0.00015 -0.00075
Si11 0.00025 0.00034 -0.00299
Si12 -0.00115 0.00029 0.00210
Si13 -0.01342 0.02403 -0.00677
Si14 -0.00046 -0.00037 0.00075
Si15 0.00046 -0.00002 -0.00016
Si16 -0.01610 0.00008 0.02623
Si17 -0.00004 0.00032 -0.00091
Si18 -0.00014 0.00044 0.00030
Si19 0.00031 -0.00009 0.00157
Si20 -0.01366 -0.02330 -0.00832
Si21 -0.01001 0.00016 0.01843
Si22 0.00010 -0.00012 -0.00045
Si23 0.00097 -0.00075 -0.00217
Si24 -0.00186 0.00011 0.00144
Ni1 -0.00092 -0.00018 0.00212
Ni2 0.00007 0.00011 -0.00050
Ni3 0.00060 -0.00002 -0.00032
Ni4 -0.00179 0.00003 -0.00160
Ni5 -0.00005 0.00013 0.00122
Ni6 0.00036 0.00059 -0.00096
Ni7 0.00141 0.00002 -0.00255
Ni8 -0.00189 -0.00002 0.00343
Ni9 -0.00032 0.00012 -0.00159
Ni10 -0.00027 -0.00007 0.00048
Ni11 0.00123 0.00048 0.00122
Ni12 -0.00101 -0.00081 -0.00012
Ni13 -0.00438 -0.00030 -0.00562
Ni14 -0.00021 0.00028 -0.00115
Ni15 0.28282 0.00187 0.00637
Ni16 -0.18595 0.00020 -0.00568
Ni17 0.00032 0.00017 0.00113
Ni18 -0.00003 -0.00080 -0.00059
Ni19 0.00059 -0.00076 -0.00247
Ni20 -0.00649 0.00068 -0.00575
Ni21 -0.00006 -0.00020 -0.00135
Ni22 -0.00022 -0.00029 -0.00001
Ni23 0.00085 0.00106 0.00182
Ni24 -0.00089 -0.00078 -0.00086
In1 -0.00026 0.00002 0.00015
In2 -0.00350 0.00007 -0.00168
In3 0.00352 -0.00009 0.00142
In4 -0.00066 0.00141 0.00515
In5 -0.00103 0.00013 0.00244
In6 0.00199 0.00157 -0.00326
In7 0.00086 -0.00016 -0.00280
In8 -0.00183 -0.00138 0.00363
In9 0.00102 0.00222 -0.00445
In10 0.00005 -0.00003 -0.00082
In11 0.00084 -0.00143 -0.00513
In12 -0.00106 -0.00215 0.00439
In13 0.00106 0.00019 0.00538
In14 0.00055 -0.00119 -0.00034
In15 -0.00133 -0.00025 -0.00531
In16 -0.00048 0.00101 0.00059

Ni15 moved by -0.00003 0.01500 -0.00006
Si1 0.02727 0.04192 0.01050
Si2 -0.00024 -0.00017 0.00012
Si3 0.00057 0.00064 -0.00054
Si4 -0.00067 0.00200 0.00058
Si5 -0.00015 -0.00121 -0.00053
Si6 -0.00042 -0.00023 0.00081
Si7 0.00028 0.00007 0.00166
Si8 -0.02276 0.03717 -0.01480
Si9 -0.00010 -0.00016 0.00073
Si10 0.00011 -0.00012 -0.00076
Si11 0.00014 0.00033 -0.00285
Si12 -0.00030 -0.00122 0.00284
Si13 -0.02345 0.03860 -0.01051
Si14 -0.00059 -0.00048 0.00102
Si15 0.00038 -0.00042 -0.00026
Si16 -0.00032 -0.00423 -0.00005
Si17 0.00042 -0.00158 0.00016
Si18 0.00005 -0.00001 -0.00022
Si19 0.00026 -0.00011 0.00145
Si20 0.02067 0.03651 0.01065
Si21 -0.00001 0.00175 0.00063
Si22 0.00015 -0.00009 -0.00050
Si23 0.00096 -0.00068 -0.00217
Si24 -0.00089 -0.00040 0.00201
Ni1 0.00006 -0.00285 0.00103
Ni2 -0.00001 0.00006 -0.00104
Ni3 0.00021 0.02039 0.00125
Ni4 0.00034 -0.00503 -0.00032
Ni5 0.00013 0.00040 0.00077
Ni6 0.00009 -0.00001 -0.00112
Ni7 0.00138 0.00003 -0.00241
Ni8 -0.00146 -0.00221 0.00256
Ni9 -0.00022 -0.00016 -0.00129
Ni10 -0.00029 -0.00014 0.00033
Ni11 0.00016 0.00166 -0.00251
Ni12 -0.00098 -0.00079 -0.00034
Ni13 0.00032 -0.00674 0.00094
Ni14 -0.00026 0.00059 -0.00106
Ni15 -0.00140 -0.12152 0.00066
Ni16 -0.00016 -0.02703 0.00001
Ni17 0.00044 0.00047 0.00140
Ni18 -0.00065 0.00013 -0.00137
Ni19 0.00055 -0.00073 -0.00257
Ni20 -0.00038 -0.00625 0.00289
Ni21 0.00010 -0.00001 -0.00118
Ni22 -0.00037 -0.00016 0.00009
Ni23 0.00182 0.00193 0.00394
Ni24 -0.00091 -0.00079 -0.00071
In1 0.00000 0.00103 -0.00007
In2 -0.00337 0.00008 -0.00145
In3 0.00332 0.00002 0.00149
In4 -0.00069 0.00111 0.00519
In5 -0.00096 0.00011 0.00292
In6 0.00192 0.00169 -0.00328
In7 0.00089 -0.00022 -0.00291
In8 -0.00160 -0.00146 0.00325
In9 0.00102 0.00213 -0.00432
In10 0.00002 -0.00052 0.00000
In11 0.00065 -0.00139 -0.00506
In12 -0.00113 -0.00210 0.00430
In13 0.00115 0.00047 0.00528
In14 0.00059 -0.00124 -0.00037
In15 -0.00124 -0.00032 -0.00540
In16 -0.00047 0.00148 0.00050

Ni15 moved by 0.00003 -0.01500 0.00006
Si1 -0.02418 -0.03938 -0.01059
Si2 -0.00093 0.00007 0.00097
Si3 0.00060 -0.00050 -0.00045
Si4 -0.00053 -0.00214 0.00039
Si5 0.00030 0.00144 -0.00004
Si6 0.00024 0.00007 -0.00016
Si7 0.00029 0.00016 0.00172
Si8 0.02046 -0.03514 0.01032
Si9 -0.00015 0.00048 0.00077
Si10 0.00016 -0.00020 -0.00073
Si11 0.00029 0.00027 -0.00291
Si12 -0.00010 0.00068 0.00287
Si13 0.02585 -0.04020 0.01022
Si14 0.00004 -0.00031 0.00026
Si15 0.00037 0.00037 -0.00020
Si16 -0.00028 0.00428 0.00004
Si17 0.00002 0.00126 -0.00072
Si18 -0.00052 0.00027 0.00087
Si19 0.00024 -0.00001 0.00145
Si20 -0.02289 -0.03874 -0.01466
Si21 -0.00032 -0.00151 0.00079
Si22 0.00011 -0.00015 -0.00049
Si23 0.00092 -0.00062 -0.00197
Si24 -0.00098 0.00164 0.00210
Ni1 0.00004 0.00261 0.00107
Ni2 0.00000 0.00019 -0.00112
Ni3 0.00016 -0.02064 0.00142
Ni4 0.00023 0.00522 -0.00027
Ni5 0.00007 -0.00025 0.00150
Ni6 -0.00034 -0.00027 -0.00126
Ni7 0.00133 -0.00001 -0.00253
Ni8 -0.00131 0.00220 0.00242
Ni9 -0.00017 0.00039 -0.00136
Ni10 -0.00029 -0.00005 0.00028
Ni11 0.00192 -0.00014 0.00292
Ni12 -0.00108 -0.00081 -0.00006
Ni13 0.00018 0.00619 0.00106
Ni14 -0.00028 -0.00004 -0.00112
Ni15 0.00096 0.12189 0.00198
Ni16 0.00076 0.02759 -0.00009
Ni17 0.00049 -0.00012 0.00060
Ni18 -0.00034 -0.00036 -0.00072
Ni19 0.00060 -0.00082 -0.00246
Ni20 -0.00070 0.00780 0.00236
Ni21 0.00005 -0.00034 -0.00117
Ni22 -0.00032 -0.00037 0.00005
Ni23 -0.00011 -0.00032 -0.00211
Ni24 -0.00079 -0.00074 -0.00111
In1 0.00001 -0.00103 0.00000
In2 -0.00338 0.00003 -0.00151
In3 0.00343 -0.00013 0.00147
In4 -0.00084 0.00156 0.00506
In5 -0.00085 0.00020 0.00288
In6 0.00179 0.00150 -0.00338
In7 0.00092 -0.00009 -0.00287
In8 -0.00211 -0.00174 0.00341
In9 0.00102 0.00206 -0.00428
In10 -0.00001 0.00052 0.00002
In11 0.00088 -0.00128 -0.00520
In12 -0.00092 -0.00209 0.00431
In13 0.00136 0.00012 0.00538
In14 0.00040 -0.00120 -0.00045
In15 -0.00126 -0.00028 -0.00530
In16 -0.00051 0.00097 0.00031

Ni15 moved by -0.00015 -0.00065 0.01498
Si1 0.00914 0.01644 0.00273
Si2 -0.00101 -0.00017 0.00114
Si3 0.00088 -0.00001 -0.00079
Si4 0.00040 -0.00027 0.00093
Si5 0.00030 0.00046 -0.00201
Si6 -0.00029 -0.00024 0.00073
Si7 0.00042 0.00005 0.00197
Si8 0.00959 -0.01872 0.00492
Si9 0.00080 -0.00016 0.00064
Si10 0.00010 -0.00021 -0.00071
Si11 0.00018 0.00029 -0.00280
Si12 0.00067 0.00021 0.00155
Si13 0.01099 -0.01946 0.00361
Si14 -0.00062 -0.00029 0.00114
Si15 0.00029 0.00007 -0.00069
Si16 -0.03315 0.00047 0.04935
Si17 0.00037 -0.00037 -0.00220
Si18 -0.00045 0.00032 0.00074
Si19 0.00037 -0.00001 0.00179
Si20 0.00770 0.01577 0.00416
Si21 -0.02159 0.00036 0.04114
Si22 0.00016 -0.00007 -0.00041
Si23 0.00088 -0.00064 -0.00199
Si24 0.00006 0.00051 0.00059
Ni1 -0.00232 0.00013 -0.00018
Ni2 0.00005 0.00012 -0.00222
Ni3 0.00172 -0.00116 -0.00430
Ni4 -0.00115 0.00029 0.00158
Ni5 0.00046 0.00018 0.00265
Ni6 -0.00036 -0.00037 0.00090
Ni7 0.00142 0.00003 -0.00255
Ni8 -0.00406 0.00026 0.00221
Ni9 0.00004 0.00019 -0.00204
Ni10 -0.00046 -0.00008 0.00039
Ni11 0.00117 -0.00076 0.00476
Ni12 -0.00108 -0.00078 -0.00032
Ni13 0.01417 0.00010 0.01851
Ni14 0.00014 0.00023 -0.00177
Ni15 -0.00262 0.00435 -0.11397
Ni16 -0.00647 0.00138 -0.03162
Ni17 0.00077 0.00002 0.00249
Ni18 -0.00071 0.00008 0.00097
Ni19 0.00038 -0.00075 -0.00295
Ni20 0.01345 0.00119 0.02039
Ni21 0.00026 -0.00019 -0.00183
Ni22 -0.00012 -0.00032 -0.00030
Ni23 0.00092 0.00243 0.00577
Ni24 -0.00089 -0.00083 -0.00089
In1 0.00039 -0.00017 0.00022
In2 -0.00327 0.00022 -0.00109
In3 0.00342 0.00005 0.00133
In4 -0.00063 0.00125 0.00517
In5 -0.00015 -0.00003 0.00341
In6 0.00167 0.00149 -0.00344
In7 0.00109 -0.00019 -0.00278
In8 -0.00277 -0.00160 0.00343
In9 0.00123 0.00207 -0.00432
In10 -0.00028 0.00013 -0.00106
In11 0.00062 -0.00138 -0.00527
In12 -0.00102 -0.00210 0.00419
In13 0.00053 0.00038 0.00418
In14 0.00049 -0.00116 -0.00045
In15 -0.00135 -0.00026 -0.00527
In16 -0.00089 0.00117 0.00057

Ni15 moved by 0.00015 0.00065 -0.01498
Si1 -0.00796 -0.01636 -0.00395
Si2 -0.00018 0.00007 -0.00007
Si3 0.00029 0.00015 -0.00021
Si4 -0.00157 0.00011 0.00008
Si5 -0.00012 -0.00026 0.00152
Si6 0.00010 0.00007 -0.00007
Si7 0.00015 0.00018 0.00139
Si8 -0.01041 0.01882 -0.00828
Si9 -0.00106 0.00049 0.00080
Si10 0.00016 -0.00012 -0.00079
Si11 0.00025 0.00031 -0.00296
Si12 -0.00110 -0.00077 0.00410
Si13 -0.01029 0.02004 -0.00498
Si14 0.00007 -0.00049 0.00012
Si15 0.00045 -0.00012 0.00023
Si16 0.03022 -0.00039 -0.04594
Si17 0.00010 0.00007 0.00173
Si18 -0.00003 -0.00005 -0.00009
Si19 0.00014 -0.00011 0.00111
Si20 -0.00831 -0.01575 -0.00696
Si21 0.02328 -0.00015 -0.04307
Si22 0.00010 -0.00018 -0.00059
Si23 0.00101 -0.00066 -0.00215
Si24 -0.00194 0.00076 0.00346
Ni1 0.00245 -0.00037 0.00231
Ni2 -0.00005 0.00012 0.00006
Ni3 -0.00131 0.00091 0.00692
Ni4 0.00172 -0.00011 -0.00217
Ni5 -0.00026 -0.00004 -0.00034
Ni6 0.00019 0.00014 -0.00324
Ni7 0.00129 -0.00001 -0.00238
Ni8 0.00128 -0.00028 0.00272
Ni9 -0.00043 0.00004 -0.00061
Ni10 -0.00011 -0.00011 0.00023
Ni11 0.00088 0.00232 -0.00431
Ni12 -0.00098 -0.00081 -0.00007
Ni13 -0.01264 -0.00062 -0.01534
Ni14 -0.00069 0.00032 -0.00037
Ni15 0.00293 -0.00401 0.11630
Ni16 0.00713 -0.00084 0.03172
Ni17 0.00015 0.00033 -0.00046
Ni18 -0.00018 -0.00036 -0.00304
Ni19 0.00078 -0.00079 -0.00208
Ni20 -0.01564 0.00033 -0.01653
Ni21 -0.00011 -0.00016 -0.00050
Ni22 -0.00056 -0.00021 0.00042
Ni23 0.00074 -0.00087 -0.00391
Ni24 -0.00081 -0.00070 -0.00091
In1 -0.00039 0.00017 -0.00032
In2 -0.00349 -0.00011 -0.00187
In3 0.00336 -0.00016 0.00165
In4 -0.00090 0.00142 0.00508
In5 -0.00169 0.00033 0.00241
In6 0.00205 0.00169 -0.00322
In7 0.00072 -0.00013 -0.00300
In8 -0.00095 -0.00160 0.00324
In9 0.00081 0.00213 -0.00429
In10 0.00027 -0.00013 0.00107
In11 0.00091 -0.00130 -0.00500
In12 -0.00103 -0.00210 0.00443
In13 0.00198 0.00022 0.00650
In14 0.00050 -0.00128 -0.00038
In15 -0.00116 -0.00033 -0.00542
In16 -0.00009 0.00128 0.00026

Ni16 moved by 0.01500 0.00000 -0.00006
Si1 0.01332 -0.01665 -0.00581
Si2 -0.00077 -0.00002 0.00047
Si3 0.00080 0.00005 -0.00097
Si4 -0.00007 -0.00002 -0.00032
Si5 0.00087 -0.00004 -0.00048
Si6 0.00020 0.00007 0.00020
Si7 0.00042 0.00006 0.00161
Si8 0.01178 0.01597 -0.00524
Si9 0.00045 0.00012 0.00014
Si10 0.00020 -0.00017 -0.00089
Si11 0.00023 0.00030 -0.00281
Si12 0.00054 -0.00010 0.00340
Si13 0.01344 0.01769 -0.00635
Si14 -0.00046 -0.00046 0.00054
Si15 0.00038 -0.00002 -0.00024
Si16 0.01291 0.00010 0.01759
Si17 0.00105 -0.00003 -0.00050
Si18 0.00003 0.00002 0.00019
Si19 0.00034 -0.00005 0.00137
Si20 0.01160 -0.01516 -0.00443
Si21 0.01109 0.00001 0.01157
Si22 0.00013 -0.00011 -0.00057
Si23 0.00096 -0.00063 -0.00201
Si24 -0.00011 0.00071 0.00264
Ni1 0.00071 -0.00020 0.00175
Ni2 -0.00009 0.00012 -0.00085
Ni3 0.00220 -0.00012 -0.00011
Ni4 0.00021 0.00000 -0.00056
Ni5 0.00023 0.00008 0.00124
Ni6 0.00173 -0.00029 0.00031
Ni7 0.00132 0.00001 -0.00258
Ni8 -0.00038 0.00009 0.00306
Ni9 -0.00021 0.00014 -0.00154
Ni10 -0.00041 -0.00007 0.00062
Ni11 0.00244 0.00105 0.00082
Ni12 -0.00098 -0.00080 -0.00014
Ni13 0.00279 -0.00039 -0.01794
Ni14 -0.00046 0.00027 -0.00023
Ni15 0.18621 0.00007 -0.00356
Ni16 -0.28224 -0.00091 0.03557
Ni17 0.00062 0.00023 0.00113
Ni18 0.00138 0.00015 0.00051
Ni19 0.00050 -0.00076 -0.00272
Ni20 0.00477 0.00060 -0.02336
Ni21 -0.00005 -0.00020 -0.00095
Ni22 -0.00025 -0.00029 0.00002
Ni23 0.00227 0.00046 0.00142
Ni24 -0.00086 -0.00078 -0.00078
In1 -0.00025 0.00003 -0.00005
In2 -0.00346 0.00008 -0.00157
In3 0.00347 -0.00005 0.00153
In4 -0.00077 0.00139 0.00515
In5 -0.00087 0.00010 0.00272
In6 0.00180 0.00155 -0.00335
In7 0.00092 -0.00017 -0.00285
In8 -0.00196 -0.00143 0.00326
In9 0.00111 0.00215 -0.00440
In10 -0.00047 -0.00003 -0.00019
In11 0.00079 -0.00136 -0.00513
In12 -0.00091 -0.00215 0.00420
In13 0.00120 0.00016 0.00582
In14 0.00050 -0.00120 -0.00043
In15 -0.00132 -0.00029 -0.00528
In16 -0.00060 0.00118 0.00033

Ni16 moved by -0.01500 0.00000 0.00006
Si1 -0.01256 0.01792 0.00517
Si2 -0.00041 -0.00007 0.00062
Si3 0.00037 0.00009 -0.00002
Si4 -0.00109 -0.00012 0.00131
Si5 -0.00070 0.00018 -0.00021
Si6 -0.00036 -0.00022 0.00047
Si7 0.00016 0.00017 0.00178
Si8 -0.01198 -0.01514 0.00143
Si9 -0.00073 0.00021 0.00136
Si10 0.00006 -0.00015 -0.00060
Si11 0.00019 0.00030 -0.00293
Si12 -0.00096 -0.00053 0.00240
Si13 -0.01331 -0.01808 0.00554
Si14 -0.00009 -0.00033 0.00073
Si15 0.00037 -0.00003 -0.00023
Si16 -0.01337 -0.00004 -0.01621
Si17 -0.00058 -0.00021 -0.00018
Si18 -0.00048 0.00023 0.00047
Si19 0.00016 -0.00007 0.00154
Si20 -0.01172 0.01422 0.00111
Si21 -0.01160 0.00023 -0.01141
Si22 0.00013 -0.00014 -0.00043
Si23 0.00092 -0.00066 -0.00211
Si24 -0.00178 0.00062 0.00153
Ni1 -0.00069 -0.00004 0.00043
Ni2 0.00005 0.00012 -0.00132
Ni3 -0.00182 -0.00011 0.00276
Ni4 0.00037 0.00019 -0.00004
Ni5 -0.00002 0.00007 0.00104
Ni6 -0.00193 0.00015 -0.00255
Ni7 0.00139 0.00001 -0.00236
Ni8 -0.00230 -0.00011 0.00185
Ni9 -0.00018 0.00010 -0.00110
Ni10 -0.00016 -0.00012 -0.00002
Ni11 -0.00040 0.00058 -0.00044
Ni12 -0.00108 -0.00079 -0.00026
Ni13 -0.00218 -0.00015 0.02048
Ni14 -0.00008 0.00028 -0.00194
Ni15 -0.18664 0.00032 0.00604
Ni16 0.28322 0.00140 -0.03588
Ni17 0.00033 0.00013 0.00087
Ni18 -0.00230 -0.00052 -0.00248
Ni19 0.00065 -0.00078 -0.00231
Ni20 -0.00600 0.00095 0.02786
Ni21 0.00020 -0.00015 -0.00139
Ni22 -0.00043 -0.00024 0.00010
Ni23 -0.00059 0.00105 0.00038
Ni24 -0.00083 -0.00075 -0.00105
In1 0.00026 -0.00003 0.00004
In2 -0.00329 0.00003 -0.00139
In3 0.00328 -0.00006 0.00144
In4 -0.00076 0.00128 0.00510
In5 -0.00093 0.00022 0.00306
In6 0.00191 0.00164 -0.00331
In7 0.00089 -0.00014 -0.00292
In8 -0.00176 -0.00176 0.00339
In9 0.00094 0.00204 -0.00421
In10 0.00045 0.00003 0.00021
In11 0.00073 -0.00130 -0.00512
In12 -0.00113 -0.00204 0.00440
In13 0.00131 0.00043 0.00486
In14 0.00048 -0.00125 -0.00040
In15 -0.00118 -0.00030 -0.00541
In16 -0.00040 0.00128 0.00049

Ni16 moved by -0.00003 0.01500 -0.00006
Si1 -0.01604 0.03047 0.00943
Si2 -0.00052 0.00005 0.00058
Si3 0.00056 0.00001 -0.00046
Si4 -0.00059 -0.00080 0.00040
Si5 0.00017 0.00098 0.00267
Si6 -0.00009 0.00048 0.00096
Si7 0.00028 0.00016 0.00165
Si8 0.01396 0.02537 -0.00963
Si9 -0.00012 -0.00036 0.00080
Si10 0.00015 -0.00022 -0.00074
Si11 0.00017 0.00034 -0.00290
Si12 -0.00040 0.00058 -0.00015
Si13 0.01596 0.02904 -0.01005
Si14 -0.00035 -0.00028 0.00063
Si15 0.00038 -0.00007 -0.00024
Si16 -0.00037 0.00611 0.00014
Si17 0.00011 0.00074 -0.00327
Si18 -0.00021 0.00072 -0.00036
Si19 0.00027 0.00002 0.00144
Si20 -0.01276 0.02212 0.00462
Si21 -0.00003 0.00732 0.00051
Si22 0.00014 -0.00018 -0.00052
Si23 0.00093 -0.00069 -0.00210
Si24 -0.00068 0.00157 0.00524
Ni1 0.00001 -0.00149 0.00118
Ni2 -0.00001 0.00036 -0.00107
Ni3 0.00023 -0.00519 0.00129
Ni4 0.00028 0.02217 -0.00040
Ni5 0.00021 -0.00010 0.00091
Ni6 0.00189 -0.00012 0.00064
Ni7 0.00136 -0.00001 -0.00243
Ni8 -0.00125 -0.00198 0.00237
Ni9 -0.00022 0.00006 -0.00129
Ni10 -0.00028 -0.00005 0.00026
Ni11 -0.00052 0.00076 -0.00045
Ni12 -0.00106 -0.00077 -0.00019
Ni13 0.00032 -0.01019 0.00124
Ni14 -0.00029 0.00023 -0.00111
Ni15 -0.00036 -0.02714 0.00121
Ni16 -0.00019 -0.08731 0.00076
Ni17 0.00038 -0.00003 0.00126
Ni18 -0.00239 -0.00026 -0.00282
Ni19 0.00058 -0.00073 -0.00258
Ni20 -0.00078 -0.01120 0.00306
Ni21 0.00009 -0.00007 -0.00122
Ni22 -0.00038 -0.00027 0.00012
Ni23 0.00226 0.00073 0.00158
Ni24 -0.00083 -0.00081 -0.00087
In1 -0.00001 -0.00016 0.00000
In2 -0.00338 0.00005 -0.00150
In3 0.00338 0.00003 0.00153
In4 -0.00072 0.00135 0.00514
In5 -0.00093 -0.00026 0.00289
In6 0.00184 0.00163 -0.00334
In7 0.00091 -0.00012 -0.00285
In8 -0.00153 -0.00132 0.00333
In9 0.00099 0.00199 -0.00426
In10 -0.00001 -0.00009 -0.00002
In11 0.00081 -0.00138 -0.00512
In12 -0.00111 -0.00206 0.00430
In13 0.00123 0.00013 0.00523
In14 0.00049 -0.00119 -0.00041
In15 -0.00124 -0.00029 -0.00537
In16 -0.00071 0.00161 0.00038

Ni16 moved by 0.00003 -0.01500 0.00006
Si1 0.01576 -0.02829 -0.00963
Si2 -0.00067 -0.00015 0.00051
Si3 0.00061 0.00013 -0.00053
Si4 -0.00054 0.00066 0.00051
Si5 -0.00002 -0.00080 -0.00337
Si6 -0.00008 -0.00063 -0.00030
Si7 0.00031 0.00008 0.00173
Si8 -0.01328 -0.02383 0.00549
Si9 -0.00019 0.00068 0.00078
Si10 0.00011 -0.00010 -0.00074
Si11 0.00026 0.00025 -0.00285
Si12 -0.00001 -0.00120 0.00598
Si13 -0.01687 -0.03033 0.00970
Si14 -0.00021 -0.00051 0.00064
Si15 0.00037 0.00002 -0.00021
Si16 -0.00045 -0.00607 0.00004
Si17 0.00033 -0.00102 0.00258
Si18 -0.00025 -0.00047 0.00102
Si19 0.00024 -0.00014 0.00146
Si20 0.01348 -0.02370 -0.00822
Si21 -0.00018 -0.00706 0.00068
Si22 0.00012 -0.00007 -0.00048
Si23 0.00095 -0.00060 -0.00203
Si24 -0.00120 -0.00025 -0.00103
Ni1 -0.00006 0.00124 0.00102
Ni2 -0.00003 -0.00012 -0.00108
Ni3 0.00015 0.00496 0.00137
Ni4 0.00030 -0.02197 -0.00021
Ni5 0.00000 0.00026 0.00137
Ni6 -0.00207 -0.00006 -0.00286
Ni7 0.00136 0.00002 -0.00252
Ni8 -0.00136 0.00196 0.00252
Ni9 -0.00017 0.00017 -0.00135
Ni10 -0.00031 -0.00014 0.00034
Ni11 0.00254 0.00085 0.00080
Ni12 -0.00100 -0.00082 -0.00021
Ni13 0.00037 0.00963 0.00043
Ni14 -0.00024 0.00032 -0.00106
Ni15 0.00028 0.02747 0.00109
Ni16 0.00140 0.08775 -0.00123
Ni17 0.00056 0.00038 0.00073
Ni18 0.00149 -0.00008 0.00088
Ni19 0.00058 -0.00081 -0.00245
Ni20 -0.00060 0.01277 0.00250
Ni21 0.00005 -0.00028 -0.00113
Ni22 -0.00032 -0.00026 0.00002
Ni23 -0.00062 0.00079 0.00019
Ni24 -0.00086 -0.00072 -0.00095
In1 0.00001 0.00016 -0.00001
In2 -0.00337 0.00006 -0.00145
In3 0.00337 -0.00014 0.00144
In4 -0.00080 0.00132 0.00512
In5 -0.00086 0.00058 0.00287
In6 0.00187 0.00156 -0.00333
In7 0.00090 -0.00019 -0.00293
In8 -0.00219 -0.00188 0.00332
In9 0.00106 0.00220 -0.00434
In10 -0.00002 0.00009 0.00005
In11 0.00072 -0.00128 -0.00513
In12 -0.00094 -0.00213 0.00431
In13 0.00129 0.00046 0.00543
In14 0.00050 -0.00126 -0.00041
In15 -0.00126 -0.00030 -0.00532
In16 -0.00029 0.00085 0.00043

Ni16 moved by -0.00015 -0.00065 0.01498
Si1 -0.00337 0.00880 0.00675
Si2 -0.00067 -0.00017 0.00041
Si3 0.00065 0.00009 -0.00005
Si4 -0.00138 -0.00009 0.00112
Si5 -0.00035 0.00057 0.00386
Si6 -0.00006 -0.00166 -0.00053
Si7 0.00028 0.00011 0.00179
Si8 -0.00573 -0.01147 0.00577
Si9 -0.00074 0.00031 0.00096
Si10 0.00012 -0.00007 -0.00051
Si11 0.00015 0.00022 -0.00313
Si12 -0.00008 -0.00173 0.00565
Si13 -0.00545 -0.01152 0.00791
Si14 -0.00037 -0.00025 0.00050
Si15 0.00063 -0.00003 -0.00016
Si16 0.01734 -0.00013 0.03121
Si17 -0.00019 -0.00069 0.00427
Si18 -0.00021 0.00162 -0.00042
Si19 0.00037 -0.00002 0.00153
Si20 -0.00443 0.00882 0.00491
Si21 0.01176 -0.00030 0.02164
Si22 0.00017 -0.00021 -0.00046
Si23 0.00078 -0.00060 -0.00233
Si24 -0.00118 0.00172 0.00459
Ni1 -0.00028 -0.00008 0.00084
Ni2 0.00069 0.00011 0.00014
Ni3 0.00158 0.00027 0.00325
Ni4 -0.00003 -0.00099 -0.00314
Ni5 -0.00017 0.00014 0.00111
Ni6 -0.00025 0.00256 0.00062
Ni7 0.00128 -0.00001 -0.00221
Ni8 -0.00079 -0.00005 0.00279
Ni9 -0.00033 0.00006 -0.00122
Ni10 -0.00003 -0.00012 0.00040
Ni11 0.00050 -0.00096 0.00212
Ni12 -0.00106 -0.00072 -0.00007
Ni13 -0.02345 0.00055 0.04764
Ni14 0.00015 0.00027 -0.00247
Ni15 0.00346 0.00129 -0.03049
Ni16 0.03785 0.00447 -0.16913
Ni17 0.00023 0.00009 0.00100
Ni18 -0.00037 -0.00289 0.00086
Ni19 0.00073 -0.00083 -0.00215
Ni20 -0.02972 0.00187 0.05502
Ni21 0.00014 -0.00016 -0.00154
Ni22 -0.00037 -0.00021 0.00042
Ni23 0.00010 0.00255 0.00269
Ni24 -0.00080 -0.00079 -0.00115
In1 -0.00024 -0.00007 0.00044
In2 -0.00321 0.00001 -0.00139
In3 0.00322 -0.00023 0.00129
In4 -0.00064 0.00118 0.00519
In5 -0.00082 0.00015 0.00310
In6 0.00217 0.00164 -0.00321
In7 0.00080 -0.00007 -0.00295
In8 -0.00168 -0.00201 0.00361
In9 0.00098 0.00223 -0.00413
In10 0.00175 0.00007 -0.00128
In11 0.00067 -0.00133 -0.00506
In12 -0.00139 -0.00196 0.00416
In13 0.00220 0.00071 0.00440
In14 0.00048 -0.00125 -0.00035
In15 -0.00124 -0.00036 -0.00536
In16 -0.00015 0.00157 0.00093

Ni16 moved by 0.00015 0.00065 -0.01498
Si1 0.00442 -0.00849 -0.00786
Si2 -0.00051 0.00007 0.00069
Si3 0.00050 0.00005 -0.00094
Si4 0.00025 -0.00005 -0.00015
Si5 0.00051 -0.00036 -0.00453
Si6 -0.00010 0.00150 0.00121
Si7 0.00030 0.00013 0.00160
Si8 0.00539 0.01167 -0.00919
Si9 0.00045 0.00001 0.00053
Si10 0.00014 -0.00025 -0.00097
Si11 0.00028 0.00037 -0.00263
Si12 -0.00032 0.00112 0.00020
Si13 0.00576 0.01190 -0.00914
Si14 -0.00018 -0.00054 0.00078
Si15 0.00011 -0.00002 -0.00032
Si16 -0.01641 0.00020 -0.02847
Si17 0.00064 0.00038 -0.00492
Si18 -0.00024 -0.00137 0.00110
Si19 0.00014 -0.00011 0.00138
Si20 0.00404 -0.00894 -0.00781
Si21 -0.01343 0.00056 -0.02244
Si22 0.00009 -0.00004 -0.00055
Si23 0.00111 -0.00069 -0.00179
Si24 -0.00067 -0.00040 -0.00036
Ni1 0.00029 -0.00017 0.00137
Ni2 -0.00073 0.00013 -0.00229
Ni3 -0.00120 -0.00050 -0.00059
Ni4 0.00062 0.00118 0.00254
Ni5 0.00038 0.00002 0.00120
Ni6 0.00004 -0.00270 -0.00282
Ni7 0.00143 0.00002 -0.00272
Ni8 -0.00186 0.00003 0.00208
Ni9 -0.00006 0.00017 -0.00141
Ni10 -0.00054 -0.00007 0.00019
Ni11 0.00156 0.00261 -0.00180
Ni12 -0.00100 -0.00087 -0.00033
Ni13 0.02251 -0.00105 -0.04304
Ni14 -0.00068 0.00027 0.00026
Ni15 -0.00353 -0.00095 0.03264
Ni16 -0.03795 -0.00391 0.16897
Ni17 0.00071 0.00026 0.00102
Ni18 -0.00055 0.00253 -0.00277
Ni19 0.00042 -0.00072 -0.00287
Ni20 0.03040 -0.00038 -0.05286
Ni21 0.00000 -0.00019 -0.00082
Ni22 -0.00030 -0.00032 -0.00030
Ni23 0.00161 -0.00106 -0.00095
Ni24 -0.00089 -0.00074 -0.00068
In1 0.00023 0.00007 -0.00044
In2 -0.00354 0.00010 -0.00157
In3 0.00353 0.00011 0.00169
In4 -0.00090 0.00148 0.00508
In5 -0.00096 0.00018 0.00264
In6 0.00154 0.00155 -0.00346
In7 0.00102 -0.00024 -0.00282
In8 -0.00205 -0.00119 0.00301
In9 0.00108 0.00196 -0.00446
In10 -0.00177 -0.00007 0.00131
In11 0.00085 -0.00133 -0.00520
In12 -0.00066 -0.00223 0.00443
In13 0.00032 -0.00012 0.00626
In14 0.00050 -0.00120 -0.00049
In15 -0.00126 -0.00023 -0.00533
In16 -0.00087 0.00089 -0.00014

Ni17 moved by 0.01500 0.00000 -0.00006
Si1 0.00079 0.00003 -0.00094
Si2 0.00069 0.00000 0.00173
Si3 0.01931 0.02345 0.01176
Si4 -0.00069 -0.00074 0.00021
Si5 0.00600 0.00006 -0.00352
Si6 0.00059 0.00000 0.00016
Si7 0.00045 0.00015 0.00148
Si8 -0.00023 -0.00012 -0.00166
Si9 -0.00014 0.00012 0.00071
Si10 0.00019 -0.00006 -0.00014
Si11 0.00043 0.00027 -0.00273
Si12 -0.00017 -0.00030 0.00280
Si13 0.00025 0.00039 -0.00075
Si14 0.00265 -0.00055 -0.01289
Si15 0.01921 -0.02336 0.01211
Si16 -0.00053 0.00072 -0.00003
Si17 0.00041 -0.00013 -0.00042
Si18 0.05969 0.00014 -0.00085
Si19 0.00045 -0.00008 0.00126
Si20 -0.00034 0.00004 -0.00153
Si21 -0.00015 0.00016 0.00049
Si22 0.00023 -0.00022 0.00007
Si23 0.00092 -0.00068 -0.00198
Si24 -0.00096 0.00062 0.00211
Ni1 -0.00009 0.00023 0.00103
Ni2 0.02935 -0.03094 -0.00961
Ni3 0.00036 -0.00009 0.00164
Ni4 0.00041 0.00020 -0.00055
Ni5 0.00004 0.00001 0.00301
Ni6 0.00204 -0.00009 -0.00260
Ni7 0.00150 0.00000 -0.00311
Ni8 -0.00135 0.00001 0.00231
Ni9 -0.00065 0.00040 -0.00173
Ni10 0.00157 0.00181 0.00034
Ni11 0.00101 0.00082 0.00026
Ni12 -0.00079 -0.00081 -0.00003
Ni13 0.00016 -0.00063 0.00100
Ni14 0.02902 0.03158 -0.00965
Ni15 0.00008 0.00014 0.00147
Ni16 0.00049 0.00017 -0.00031
Ni17 -0.16726 0.00004 0.00656
Ni18 -0.00017 -0.00017 -0.00152
Ni19 0.00070 -0.00077 -0.00333
Ni20 -0.00055 0.00075 0.00234
Ni21 -0.00036 -0.00034 -0.00146
Ni22 0.00148 -0.00221 0.00011
Ni23 0.00082 0.00077 0.00092
Ni24 -0.00085 -0.00079 -0.00094
In1 -0.00298 -0.00241 0.00317
In2 -0.00343 -0.00002 -0.00150
In3 0.00337 -0.00006 0.00146
In4 -0.00079 0.00139 0.00512
In5 -0.00092 0.00014 0.00290
In6 0.00186 0.00154 -0.00327
In7 0.00096 -0.00008 -0.00282
In8 -0.00183 -0.00160 0.00338
In9 0.00112 0.00208 -0.00425
In10 -0.00299 0.00233 0.00307
In11 0.00071 -0.00127 -0.00512
In12 -0.00103 -0.00207 0.00421
In13 0.00125 0.00036 0.00537
In14 0.00045 -0.00126 -0.00046
In15 -0.00124 -0.00030 -0.00529
In16 -0.00051 0.00121 0.00042

Ni17 moved by -0.01500 0.00000 0.00006
Si1 0.00036 0.00007 -0.00011
Si2 -0.00189 -0.00010 -0.00064
Si3 -0.01790 -0.02228 -0.01229
Si4 -0.00047 0.00059 0.00076
Si5 -0.00592 0.00009 0.00282
Si6 -0.00071 -0.00016 0.00047
Si7 0.00012 0.00008 0.00191
Si8 -0.00034 -0.00011 -0.00172
Si9 -0.00012 0.00020 0.00078
Si10 0.00007 -0.00027 -0.00135
Si11 0.00000 0.00032 -0.00303
Si12 -0.00025 -0.00029 0.00295
Si13 0.00030 0.00040 -0.00052
Si14 -0.00343 -0.00023 0.01491
Si15 -0.01820 0.02228 -0.01211
Si16 -0.00023 -0.00066 0.00047
Si17 0.00005 -0.00013 -0.00019
Si18 -0.05789 0.00011 -0.00007
Si19 0.00006 -0.00004 0.00160
Si20 -0.00017 0.00008 -0.00137
Si21 -0.00011 0.00009 0.00051
Si22 0.00002 -0.00003 -0.00107
Si23 0.00097 -0.00061 -0.00216
Si24 -0.00092 0.00067 0.00202
Ni1 0.00012 -0.00045 0.00111
Ni2 -0.02959 0.03268 0.00788
Ni3 0.00003 -0.00014 0.00099
Ni4 0.00016 -0.00001 -0.00007
Ni5 0.00020 0.00014 -0.00078
Ni6 -0.00226 -0.00006 0.00040
Ni7 0.00121 0.00002 -0.00183
Ni8 -0.00136 -0.00003 0.00262
Ni9 0.00027 -0.00014 -0.00094
Ni10 -0.00216 -0.00196 0.00032
Ni11 0.00104 0.00078 0.00014
Ni12 -0.00126 -0.00079 -0.00035
Ni13 0.00038 0.00006 0.00116
Ni14 -0.02976 -0.03253 0.00792
Ni15 -0.00022 0.00020 0.00086
Ni16 0.00020 0.00035 0.00017
Ni17 0.16612 0.00032 -0.00575
Ni18 -0.00076 -0.00018 -0.00050
Ni19 0.00045 -0.00077 -0.00170
Ni20 -0.00061 0.00079 0.00268
Ni21 0.00051 -0.00003 -0.00090
Ni22 -0.00219 0.00165 0.00008
Ni23 0.00087 0.00076 0.00090
Ni24 -0.00085 -0.00074 -0.00089
In1 0.00299 0.00227 -0.00305
In2 -0.00333 0.00013 -0.00146
In3 0.00338 -0.00005 0.00150
In4 -0.00074 0.00128 0.00513
In5 -0.00089 0.00017 0.00288
In6 0.00185 0.00165 -0.00339
In7 0.00085 -0.00024 -0.00295
In8 -0.00188 -0.00159 0.00327
In9 0.00092 0.00211 -0.00436
In10 0.00301 -0.00218 -0.00294
In11 0.00081 -0.00140 -0.00513
In12 -0.00101 -0.00213 0.00440
In13 0.00126 0.00023 0.00532
In14 0.00054 -0.00118 -0.00035
In15 -0.00126 -0.00029 -0.00540
In16 -0.00048 0.00124 0.00040

Ni17 moved by -0.00003 0.01500 -0.00006
Si1 0.00057 0.00015 -0.00054
Si2 -0.00058 -0.00175 0.00054
Si3 0.02867 0.05104 0.01842
Si4 -0.00049 -0.00026 0.00075
Si5 0.00007 -0.00058 -0.00036
Si6 -0.00005 -0.00160 0.00059
Si7 0.00035 -0.00015 0.00169
Si8 -0.00028 -0.00015 -0.00165
Si9 -0.00013 0.00007 0.00068
Si10 0.00031 -0.00030 -0.00108
Si11 0.00025 0.00042 -0.00285
Si12 -0.00022 -0.00034 0.00286
Si13 0.00032 0.00091 -0.00066
Si14 -0.00046 0.00084 0.00067
Si15 -0.02595 0.04748 -0.01787
Si16 -0.00049 -0.00005 0.00002
Si17 0.00023 -0.00004 -0.00037
Si18 -0.00056 0.00111 0.00033
Si19 0.00028 -0.00012 0.00144
Si20 -0.00029 0.00036 -0.00139
Si21 -0.00013 0.00008 0.00062
Si22 -0.00014 -0.00023 -0.00016
Si23 0.00099 -0.00042 -0.00209
Si24 -0.00094 0.00072 0.00206
Ni1 0.00073 0.00007 -0.00001
Ni2 -0.02817 0.03576 0.01134
Ni3 0.00013 0.00023 0.00143
Ni4 0.00029 -0.00009 -0.00028
Ni5 0.00004 0.01354 0.00115
Ni6 -0.00011 -0.00111 -0.00112
Ni7 0.00116 0.00026 -0.00242
Ni8 -0.00127 0.00009 0.00286
Ni9 -0.00092 0.00049 -0.00133
Ni10 -0.00060 -0.00011 0.00300
Ni11 0.00104 0.00081 0.00015
Ni12 -0.00099 -0.00107 -0.00022
Ni13 -0.00042 -0.00012 0.00224
Ni14 0.02664 0.03505 -0.01310
Ni15 -0.00006 0.00047 0.00103
Ni16 0.00040 0.00006 -0.00017
Ni17 0.00068 -0.22431 0.00079
Ni18 -0.00046 -0.00292 -0.00103
Ni19 0.00077 -0.00057 -0.00248
Ni20 -0.00067 0.00083 0.00208
Ni21 0.00071 0.00014 -0.00098
Ni22 -0.00004 -0.00035 -0.00267
Ni23 0.00086 0.00073 0.00092
Ni24 -0.00083 -0.00095 -0.00087
In1 -0.00086 0.02355 -0.02678
In2 -0.00339 0.00009 -0.00143
In3 0.00341 0.00001 0.00148
In4 -0.00078 0.00131 0.00506
In5 -0.00087 0.00012 0.00293
In6 0.00178 0.00168 -0.00332
In7 0.00100 -0.00025 -0.00298
In8 -0.00192 -0.00158 0.00333
In9 0.00105 0.00207 -0.00428
In10 0.00070 0.02249 0.02486
In11 0.00077 -0.00134 -0.00519
In12 -0.00100 -0.00210 0.00428
In13 0.00122 0.00036 0.00541
In14 0.00047 -0.00128 -0.00043
In15 -0.00132 -0.00039 -0.00531
In16 -0.00048 0.00116 0.00043

Ni17 moved by 0.00003 -0.01500 0.00006
Si1 0.00063 -0.00005 -0.00057
Si2 -0.00064 0.00165 0.00058
Si3 -0.02546 -0.04785 -0.01794
Si4 -0.00068 0.00014 0.00024
Si5 0.00008 0.00074 -0.00029
Si6 -0.00019 0.00145 0.00024
Si7 0.00023 0.00038 0.00167
Si8 -0.00030 -0.00009 -0.00174
Si9 -0.00014 0.00025 0.00082
Si10 -0.00005 0.00000 -0.00041
Si11 0.00018 0.00017 -0.00293
Si12 -0.00021 -0.00025 0.00289
Si13 0.00022 -0.00012 -0.00061
Si14 -0.00021 -0.00163 0.00075
Si15 0.02876 -0.05055 0.01887
Si16 -0.00027 0.00008 0.00044
Si17 0.00024 -0.00022 -0.00028
Si18 -0.00050 -0.00086 0.00023
Si19 0.00027 0.00000 0.00149
Si20 -0.00022 -0.00024 -0.00152
Si21 -0.00013 0.00016 0.00039
Si22 0.00040 -0.00003 -0.00085
Si23 0.00091 -0.00087 -0.00203
Si24 -0.00094 0.00057 0.00207
Ni1 -0.00068 -0.00033 0.00217
Ni2 0.02658 -0.03418 -0.01297
Ni3 0.00025 -0.00048 0.00122
Ni4 0.00029 0.00027 -0.00034
Ni5 0.00000 -0.01339 0.00114
Ni6 -0.00011 0.00096 -0.00116
Ni7 0.00153 -0.00025 -0.00252
Ni8 -0.00145 -0.00010 0.00208
Ni9 0.00054 -0.00038 -0.00139
Ni10 0.00000 -0.00007 -0.00242
Ni11 0.00103 0.00078 0.00025
Ni12 -0.00108 -0.00052 -0.00015
Ni13 0.00097 -0.00041 -0.00006
Ni14 -0.02874 -0.03585 0.01146
Ni15 -0.00009 -0.00012 0.00133
Ni16 0.00030 0.00047 0.00002
Ni17 0.00050 0.22466 0.00019
Ni18 -0.00047 0.00256 -0.00097
Ni19 0.00036 -0.00097 -0.00254
Ni20 -0.00049 0.00072 0.00295
Ni21 -0.00056 -0.00036 -0.00144
Ni22 -0.00067 -0.00017 0.00277
Ni23 0.00083 0.00080 0.00090
Ni24 -0.00087 -0.00058 -0.00097
In1 0.00077 -0.02240 0.02527
In2 -0.00336 0.00002 -0.00153
In3 0.00334 -0.00012 0.00148
In4 -0.00074 0.00135 0.00519
In5 -0.00094 0.00020 0.00285
In6 0.00194 0.00151 -0.00333
In7 0.00080 -0.00007 -0.00279
In8 -0.00180 -0.00161 0.00333
In9 0.00100 0.00212 -0.00432
In10 -0.00079 -0.02363 -0.02635
In11 0.00076 -0.00134 -0.00507
In12 -0.00105 -0.00209 0.00433
In13 0.00128 0.00023 0.00528
In14 0.00051 -0.00117 -0.00040
In15 -0.00119 -0.00020 -0.00537
In16 -0.00051 0.00128 0.00039

Ni17 moved by -0.00015 -0.00065 0.01498
Si1 0.00141 0.00004 -0.00370
Si2 0.00008 0.00000 0.00051
Si3 0.01527 0.01895 0.00870
Si4 -0.00131 0.00160 0.00035
Si5 0.00014 0.00008 0.00450
Si6 0.00043 -0.00006 0.00190
Si7 0.00038 0.00015 0.00135
Si8 -0.00050 -0.00012 -0.00201
Si9 -0.00022 0.00013 0.00069
Si10 0.00017 -0.00061 -0.00130
Si11 -0.00015 0.00027 -0.00303
Si12 -0.00020 -0.00026 0.00323
Si13 0.00054 0.00040 -0.00074
Si14 -0.01896 -0.00017 0.02946
Si15 0.01770 -0.02341 0.01044
Si16 -0.00105 -0.00169 0.00009
Si17 0.00210 -0.00004 -0.00150
Si18 -0.00747 0.00011 0.01439
Si19 0.00232 0.00007 0.00459
Si20 -0.00054 0.00011 -0.00139
Si21 -0.00019 0.00016 0.00044
Si22 0.00026 0.00029 -0.00113
Si23 0.00116 -0.00053 -0.00268
Si24 -0.00084 0.00064 0.00184
Ni1 -0.00039 -0.00182 0.00540
Ni2 -0.00853 0.01042 -0.00699
Ni3 0.00012 -0.00058 0.00280
Ni4 0.00040 -0.00017 -0.00046
Ni5 0.00203 -0.00064 -0.00363
Ni6 -0.00163 0.00004 -0.00169
Ni7 0.00149 -0.00011 -0.00224
Ni8 -0.00140 -0.00003 0.00228
Ni9 -0.00057 0.00083 0.00100
Ni10 0.00128 0.00157 0.00193
Ni11 0.00108 0.00080 -0.00005
Ni12 -0.00087 -0.00083 -0.00026
Ni13 -0.00013 0.00152 0.00524
Ni14 -0.01127 -0.01327 -0.00578
Ni15 -0.00020 0.00055 0.00265
Ni16 0.00048 0.00054 -0.00008
Ni17 0.00816 0.00982 -0.11479
Ni18 -0.00099 -0.00010 -0.00439
Ni19 0.00072 -0.00066 -0.00240
Ni20 -0.00067 0.00074 0.00242
Ni21 -0.00034 -0.00042 0.00076
Ni22 0.00114 -0.00211 0.00196
Ni23 0.00091 0.00082 0.00153
Ni24 -0.00099 -0.00073 0.00129
In1 -0.00022 -0.02409 0.02591
In2 -0.00343 0.00009 -0.00156
In3 0.00345 -0.00005 0.00138
In4 -0.00092 0.00132 0.00500
In5 -0.00086 0.00030 0.00280
In6 0.00189 0.00163 -0.00329
In7 0.00103 -0.00008 -0.00295
In8 -0.00196 -0.00163 0.00324
In9 0.00113 0.00205 -0.00417
In10 -0.00033 0.02192 0.02304
In11 0.00074 -0.00140 -0.00512
In12 -0.00107 -0.00205 0.00425
In13 0.00129 0.00014 0.00522
In14 0.00053 -0.00131 -0.00053
In15 -0.00120 -0.00038 -0.00534
In16 -0.00043 0.00124 0.00056

Ni17 moved by 0.00015 0.00065 -0.01498
Si1 -0.00028 0.00005 0.00270
Si2 -0.00130 -0.00010 0.00057
Si3 -0.01387 -0.01840 -0.00992
Si4 0.00013 -0.00177 0.00059
Si5 -0.00011 0.00007 -0.00525
Si6 -0.00055 -0.00009 -0.00122
Si7 0.00018 0.00009 0.00202
Si8 -0.00006 -0.00011 -0.00136
Si9 -0.00004 0.00019 0.00080
Si10 0.00011 0.00029 -0.00019
Si11 0.00057 0.00032 -0.00274
Si12 -0.00022 -0.00033 0.00252
Si13 0.00004 0.00039 -0.00054
Si14 0.01679 -0.00058 -0.02640
Si15 -0.01654 0.02267 -0.01108
Si16 0.00028 0.00176 0.00032
Si17 -0.00166 -0.00022 0.00086
Si18 0.00730 0.00015 -0.01358
Si19 -0.00166 -0.00019 -0.00158
Si20 0.00002 0.00001 -0.00151
Si21 -0.00006 0.00008 0.00057
Si22 0.00001 -0.00053 0.00012
Si23 0.00074 -0.00076 -0.00140
Si24 -0.00105 0.00065 0.00229
Ni1 0.00048 0.00166 -0.00335
Ni2 0.00857 -0.01027 0.00473
Ni3 0.00026 0.00039 -0.00020
Ni4 0.00020 0.00036 -0.00018
Ni5 -0.00179 0.00079 0.00588
Ni6 0.00145 -0.00019 -0.00029
Ni7 0.00121 0.00011 -0.00275
Ni8 -0.00132 0.00001 0.00266
Ni9 0.00024 -0.00073 -0.00371
Ni10 -0.00182 -0.00170 -0.00128
Ni11 0.00098 0.00080 0.00044
Ni12 -0.00118 -0.00077 -0.00011
Ni13 0.00072 -0.00215 -0.00316
Ni14 0.01072 0.01382 0.00346
Ni15 0.00006 -0.00024 -0.00034
Ni16 0.00023 -0.00001 -0.00009
Ni17 -0.00655 -0.00942 0.11755
Ni18 0.00006 -0.00025 0.00233
Ni19 0.00042 -0.00087 -0.00268
Ni20 -0.00050 0.00080 0.00261
Ni21 0.00054 0.00023 -0.00320
Ni22 -0.00179 0.00152 -0.00177
Ni23 0.00078 0.00071 0.00029
Ni24 -0.00072 -0.00080 -0.00313
In1 0.00002 0.02559 -0.02695
In2 -0.00332 0.00002 -0.00140
In3 0.00330 -0.00006 0.00158
In4 -0.00061 0.00135 0.00525
In5 -0.00094 0.00001 0.00297
In6 0.00183 0.00155 -0.00336
In7 0.00077 -0.00024 -0.00283
In8 -0.00175 -0.00156 0.00341
In9 0.00092 0.00213 -0.00444
In10 0.00017 -0.02316 -0.02382
In11 0.00079 -0.00127 -0.00513
In12 -0.00098 -0.00213 0.00435
In13 0.00121 0.00045 0.00547
In14 0.00045 -0.00113 -0.00030
In15 -0.00131 -0.00021 -0.00536
In16 -0.00056 0.00120 0.00026

Ni19 moved by 0.01500 0.00000 -0.00006
Si1 0.00055 -0.00003 -0.00046
Si2 -0.00051 -0.00033 -0.00018
Si3 0.00089 0.00004 -0.00017
Si4 -0.00067 -0.00007 0.00048
Si5 0.00010 -0.00005 -0.00028
Si6 -0.00017 -0.00001 -0.00013
Si7 0.00098 0.00190 0.00474
Si8 -0.00021 -0.00012 -0.00165
Si9 -0.00016 0.00020 0.00071
Si10 -0.00036 -0.00017 -0.00249
Si11 0.01324 -0.01495 0.00460
Si12 -0.00017 -0.00030 0.00266
Si13 0.00028 0.00045 -0.00056
Si14 -0.00030 -0.00006 -0.00019
Si15 0.00110 0.00001 -0.00002
Si16 -0.00031 0.00004 0.00024
Si17 0.00022 0.00001 -0.00032
Si18 -0.00032 0.00001 -0.00021
Si19 0.00118 -0.00259 0.00503
Si20 -0.00019 0.00008 -0.00143
Si21 -0.00013 0.00008 0.00045
Si22 0.08227 -0.00010 0.00042
Si23 0.01504 0.01789 0.00660
Si24 -0.00107 0.00055 0.00198
Ni1 0.00001 -0.00009 0.00113
Ni2 0.00042 0.00007 -0.00213
Ni3 0.00016 -0.00008 0.00142
Ni4 0.00024 0.00006 -0.00037
Ni5 0.00030 -0.00011 0.00122
Ni6 -0.00008 0.00004 -0.00116
Ni7 0.00004 -0.00006 -0.00231
Ni8 -0.00127 -0.00001 0.00266
Ni9 0.00046 0.00007 -0.00376
Ni10 0.00044 -0.00010 0.00066
Ni11 0.00097 0.00079 0.00029
Ni12 0.01955 0.01926 -0.01005
Ni13 0.00024 -0.00030 0.00075
Ni14 -0.00199 0.00023 -0.00008
Ni15 -0.00008 0.00015 0.00097
Ni16 0.00027 0.00027 0.00009
Ni17 0.00060 0.00038 0.00115
Ni18 -0.00044 -0.00027 -0.00108
Ni19 -0.16315 -0.00492 0.02098
Ni20 -0.00058 0.00077 0.00263
Ni21 0.00582 0.00005 0.01312
Ni22 0.00493 -0.00046 -0.03037
Ni23 0.00087 0.00069 0.00077
Ni24 0.01913 -0.01892 -0.01027
In1 0.00011 -0.00003 0.00034
In2 -0.00384 -0.00017 -0.00102
In3 0.00342 -0.00003 0.00111
In4 -0.00083 0.00148 0.00504
In5 -0.00078 0.00014 0.00301
In6 0.00250 0.00170 -0.00385
In7 0.00306 -0.00012 -0.00276
In8 -0.00178 -0.00157 0.00337
In9 0.00096 0.00202 -0.00473
In10 0.00000 0.00004 0.00011
In11 0.00079 -0.00115 -0.00460
In12 -0.00108 -0.00197 0.00445
In13 0.00137 0.00032 0.00540
In14 0.00052 -0.00130 -0.00061
In15 -0.00204 -0.00051 -0.01175
In16 -0.00055 0.00117 0.00040

Ni19 moved by -0.01500 0.00000 0.00006
Si1 0.00062 0.00013 -0.00063
Si2 -0.00066 0.00022 0.00122
Si3 0.00029 0.00010 -0.00081
Si4 -0.00050 -0.00007 0.00050
Si5 0.00007 0.00020 -0.00037
Si6 0.00000 -0.00015 0.00079
Si7 -0.00040 -0.00154 -0.00125
Si8 -0.00037 -0.00011 -0.00173
Si9 -0.00010 0.00013 0.00078
Si10 0.00063 -0.00015 0.00103
Si11 -0.01275 0.01495 -0.01006
Si12 -0.00026 -0.00029 0.00309
Si13 0.00026 0.00034 -0.00071
Si14 -0.00025 -0.00072 0.00141
Si15 -0.00035 -0.00006 -0.00042
Si16 -0.00044 0.00001 0.00022
Si17 0.00024 -0.00027 -0.00033
Si18 -0.00014 0.00026 0.00085
Si19 -0.00067 0.00236 -0.00202
Si20 -0.00032 0.00005 -0.00147
Si21 -0.00012 0.00017 0.00055
Si22 -0.08022 -0.00017 -0.00202
Si23 -0.01311 -0.01852 -0.01046
Si24 -0.00082 0.00074 0.00215
Ni1 0.00003 -0.00015 0.00103
Ni2 -0.00046 0.00017 -0.00004
Ni3 0.00024 -0.00015 0.00122
Ni4 0.00033 0.00013 -0.00023
Ni5 -0.00008 0.00026 0.00104
Ni6 -0.00013 -0.00019 -0.00110
Ni7 0.00267 0.00008 -0.00270
Ni8 -0.00144 -0.00001 0.00228
Ni9 -0.00089 0.00017 0.00107
Ni10 -0.00103 -0.00009 -0.00006
Ni11 0.00108 0.00081 0.00010
Ni12 -0.02173 -0.02195 0.01022
Ni13 0.00030 -0.00025 0.00143
Ni14 0.00148 0.00032 -0.00204
Ni15 -0.00006 0.00020 0.00137
Ni16 0.00042 0.00026 -0.00022
Ni17 0.00034 -0.00003 0.00083
Ni18 -0.00050 -0.00009 -0.00091
Ni19 0.16297 0.00335 -0.02621
Ni20 -0.00057 0.00077 0.00240
Ni21 -0.00586 -0.00041 -0.01597
Ni22 -0.00580 -0.00007 0.03013
Ni23 0.00083 0.00084 0.00104
Ni24 -0.02095 0.01846 0.00899
In1 -0.00011 0.00003 -0.00034
In2 -0.00291 0.00028 -0.00192
In3 0.00331 -0.00008 0.00184
In4 -0.00070 0.00119 0.00521
In5 -0.00103 0.00017 0.00277
In6 0.00121 0.00146 -0.00277
In7 -0.00127 -0.00019 -0.00301
In8 -0.00193 -0.00161 0.00329
In9 0.00109 0.00217 -0.00388
In10 0.00000 -0.00004 -0.00012
In11 0.00072 -0.00152 -0.00564
In12 -0.00097 -0.00222 0.00416
In13 0.00113 0.00027 0.00529
In14 0.00045 -0.00112 -0.00017
In15 -0.00039 -0.00011 0.00090
In16 -0.00044 0.00127 0.00042

Ni19 moved by -0.00003 0.01500 -0.00006
Si1 0.00061 0.00005 -0.00048
Si2 -0.00034 0.00057 0.00166
Si3 0.00060 0.00085 -0.00050
Si4 -0.00060 -0.00008 0.00047
Si5 -0.00004 0.00005 -0.00041
Si6 0.00007 -0.00021 0.00014
Si7 -0.00004 0.02344 0.01702
Si8 -0.00030 -0.00013 -0.00170
Si9 -0.00013 0.00018 0.00073
Si10 0.00038 -0.00586 -0.00081
Si11 -0.01582 0.03192 -0.01678
Si12 -0.00011 -0.00018 0.00278
Si13 0.00025 0.00043 -0.00065
Si14 -0.00044 0.00018 -0.00041
Si15 0.00041 0.00067 -0.00019
Si16 -0.00038 0.00008 0.00020
Si17 0.00030 -0.00009 -0.00030
Si18 -0.00039 0.00005 0.00052
Si19 -0.00017 0.02480 -0.01545
Si20 -0.00022 0.00005 -0.00148
Si21 -0.00013 0.00007 0.00048
Si22 -0.00030 -0.00014 -0.00022
Si23 0.02079 0.03885 0.01553
Si24 -0.00084 0.00053 0.00205
Ni1 0.00003 -0.00014 0.00107
Ni2 -0.00006 -0.00010 -0.00114
Ni3 0.00023 -0.00010 0.00133
Ni4 0.00023 0.00002 -0.00023
Ni5 0.00009 0.00030 0.00097
Ni6 -0.00011 0.00003 -0.00104
Ni7 0.00148 0.01747 -0.00236
Ni8 -0.00139 -0.00002 0.00259
Ni9 -0.00012 -0.00221 -0.00133
Ni10 -0.00036 -0.00194 0.00027
Ni11 0.00098 0.00084 0.00016
Ni12 0.02359 0.02620 -0.01551
Ni13 0.00028 -0.00031 0.00112
Ni14 -0.00028 -0.00017 -0.00110
Ni15 -0.00008 0.00022 0.00119
Ni16 0.00035 0.00030 -0.00013
Ni17 0.00047 0.00037 0.00111
Ni18 -0.00049 -0.00012 -0.00102
Ni19 -0.00315 -0.16008 -0.00691
Ni20 -0.00058 0.00087 0.00261
Ni21 0.00013 -0.00720 -0.00105
Ni22 -0.00053 -0.01224 0.00079
Ni23 0.00085 0.00074 0.00090
Ni24 -0.02492 0.02511 0.01437
In1 0.00002 0.00008 0.00003
In2 -0.00321 -0.00008 -0.00127
In3 0.00332 -0.00009 0.00157
In4 -0.00074 0.00135 0.00523
In5 -0.00096 0.00017 0.00294
In6 0.00338 0.00107 -0.00263
In7 0.00079 -0.00219 -0.00271
In8 -0.00186 -0.00161 0.00332
In9 0.00090 0.00246 -0.00460
In10 -0.00001 0.00012 -0.00004
In11 0.00077 -0.00101 -0.00512
In12 -0.00094 -0.00199 0.00434
In13 0.00139 0.00035 0.00534
In14 -0.00064 -0.00111 -0.00072
In15 -0.00143 -0.00276 -0.00478
In16 -0.00060 0.00131 0.00027

Ni19 moved by 0.00003 -0.01500 0.00006
Si1 0.00056 0.00004 -0.00060
Si2 -0.00084 -0.00066 -0.00055
Si3 0.00057 -0.00071 -0.00045
Si4 -0.00057 -0.00006 0.00051
Si5 0.00021 0.00010 -0.00025
Si6 -0.00025 0.00005 0.00052
Si7 0.00049 -0.02479 -0.01521
Si8 -0.00028 -0.00011 -0.00167
Si9 -0.00013 0.00014 0.00076
Si10 -0.00020 0.00554 -0.00061
Si11 0.01759 -0.03332 0.01223
Si12 -0.00032 -0.00041 0.00296
Si13 0.00029 0.00036 -0.00062
Si14 -0.00012 -0.00096 0.00171
Si15 0.00036 -0.00072 -0.00023
Si16 -0.00036 -0.00003 0.00025
Si17 0.00016 -0.00017 -0.00036
Si18 -0.00007 0.00021 0.00013
Si19 0.00053 -0.02333 0.01677
Si20 -0.00029 0.00008 -0.00141
Si21 -0.00013 0.00018 0.00053
Si22 0.00021 -0.00007 -0.00086
Si23 -0.01733 -0.03778 -0.01837
Si24 -0.00104 0.00076 0.00208
Ni1 0.00000 -0.00010 0.00109
Ni2 0.00000 0.00034 -0.00107
Ni3 0.00016 -0.00014 0.00131
Ni4 0.00035 0.00017 -0.00038
Ni5 0.00012 -0.00015 0.00130
Ni6 -0.00010 -0.00018 -0.00123
Ni7 0.00107 -0.01743 -0.00242
Ni8 -0.00133 0.00001 0.00235
Ni9 -0.00026 0.00244 -0.00133
Ni10 -0.00022 0.00176 0.00028
Ni11 0.00108 0.00076 0.00024
Ni12 -0.02689 -0.02883 0.01591
Ni13 0.00025 -0.00023 0.00106
Ni14 -0.00024 0.00072 -0.00109
Ni15 -0.00006 0.00013 0.00115
Ni16 0.00034 0.00023 -0.00001
Ni17 0.00047 -0.00003 0.00088
Ni18 -0.00045 -0.00024 -0.00097
Ni19 0.00481 0.15815 0.00017
Ni20 -0.00058 0.00068 0.00242
Ni21 0.00004 0.00686 -0.00110
Ni22 -0.00037 0.01173 -0.00008
Ni23 0.00085 0.00080 0.00092
Ni24 0.02207 -0.02565 -0.01546
In1 -0.00002 -0.00007 -0.00002
In2 -0.00354 0.00018 -0.00167
In3 0.00342 -0.00003 0.00138
In4 -0.00079 0.00131 0.00504
In5 -0.00085 0.00014 0.00283
In6 0.00035 0.00212 -0.00402
In7 0.00102 0.00188 -0.00307
In8 -0.00185 -0.00157 0.00334
In9 0.00115 0.00173 -0.00400
In10 0.00001 -0.00012 0.00002
In11 0.00075 -0.00166 -0.00511
In12 -0.00111 -0.00220 0.00428
In13 0.00112 0.00024 0.00534
In14 0.00165 -0.00133 -0.00009
In15 -0.00107 0.00213 -0.00599
In16 -0.00039 0.00113 0.00055

Ni19 moved by -0.00015 -0.00065 0.01498
Si1 0.00057 -0.00004 -0.00059
Si2 0.00031 0.00184 0.00201
Si3 0.00075 0.00004 -0.00013
Si4 -0.00052 -0.00012 0.00053
Si5 -0.00030 -0.00020 -0.00050
Si6 -0.00004 -0.00005 0.00104
Si7 -0.00028 0.01823 0.01417
Si8 -0.00030 -0.00011 -0.00177
Si9 0.00005 0.00011 0.00081
Si10 0.00008 0.00021 0.00075
Si11 0.01195 -0.01672 0.00698
Si12 -0.00058 -0.00045 0.00278
Si13 0.00023 0.00051 -0.00067
Si14 0.00069 -0.00230 0.00231
Si15 -0.00034 -0.00009 0.00167
Si16 -0.00027 0.00000 0.00012
Si17 -0.00008 0.00016 -0.00044
Si18 -0.00023 0.00012 0.00107
Si19 -0.00036 -0.02039 0.01618
Si20 -0.00018 0.00010 -0.00150
Si21 -0.00012 0.00021 0.00041
Si22 -0.00040 0.00010 0.00382
Si23 0.01136 0.01483 0.00707
Si24 -0.00111 0.00077 0.00169
Ni1 0.00017 -0.00012 0.00075
Ni2 -0.00109 0.00014 -0.00146
Ni3 0.00031 -0.00007 0.00134
Ni4 0.00014 0.00013 -0.00005
Ni5 -0.00067 0.00011 0.00126
Ni6 -0.00028 0.00033 -0.00127
Ni7 0.00130 -0.00075 -0.00601
Ni8 -0.00126 -0.00003 0.00235
Ni9 -0.00130 0.00005 -0.00114
Ni10 0.00041 0.00001 0.00061
Ni11 0.00119 0.00082 0.00051
Ni12 -0.01313 -0.01755 -0.00046
Ni13 0.00027 -0.00030 0.00120
Ni14 0.00052 0.00022 -0.00743
Ni15 -0.00012 0.00012 0.00075
Ni16 0.00015 0.00020 0.00028
Ni17 -0.00032 0.00019 0.00115
Ni18 -0.00064 -0.00061 -0.00111
Ni19 0.02508 0.00212 -0.15445
Ni20 -0.00046 0.00087 0.00252
Ni21 0.00767 0.00047 0.01660
Ni22 -0.02496 0.00068 0.05261
Ni23 0.00074 0.00055 0.00132
Ni24 -0.01023 0.01284 -0.00311
In1 0.00054 0.00000 0.00051
In2 -0.00370 0.00087 -0.00426
In3 0.00364 0.00008 0.00119
In4 -0.00107 0.00121 0.00458
In5 -0.00089 0.00027 0.00294
In6 0.00142 -0.00021 -0.00258
In7 0.00260 -0.00032 -0.00382
In8 -0.00169 -0.00175 0.00343
In9 0.00043 0.00229 -0.00440
In10 -0.00033 0.00000 -0.00053
In11 0.00182 -0.00156 -0.00442
In12 -0.00108 -0.00165 0.00441
In13 0.00103 0.00025 0.00566
In14 0.00061 0.00082 0.00152
In15 -0.00752 0.00100 0.03054
In16 -0.00021 0.00152 0.00067

Ni19 moved by 0.00015 0.00065 -0.01498
Si1 0.00061 0.00013 -0.00049
Si2 -0.00151 -0.00201 -0.00101
Si3 0.00044 0.00011 -0.00085
Si4 -0.00065 -0.00002 0.00045
Si5 0.00049 0.00036 -0.00017
Si6 -0.00012 -0.00013 -0.00040
Si7 0.00070 -0.01897 -0.01125
Si8 -0.00029 -0.00013 -0.00161
Si9 -0.00030 0.00021 0.00067
Si10 0.00020 -0.00053 -0.00228
Si11 -0.01118 0.01673 -0.01259
Si12 0.00015 -0.00014 0.00297
Si13 0.00032 0.00028 -0.00061
Si14 -0.00127 0.00160 -0.00113
Si15 0.00113 0.00004 -0.00223
Si16 -0.00049 0.00005 0.00034
Si17 0.00056 -0.00041 -0.00022
Si18 -0.00023 0.00016 -0.00044
Si19 0.00069 0.02156 -0.01397
Si20 -0.00033 0.00003 -0.00140
Si21 -0.00014 0.00003 0.00060
Si22 0.00058 -0.00034 -0.00458
Si23 -0.00926 -0.01578 -0.01121
Si24 -0.00077 0.00051 0.00243
Ni1 -0.00015 -0.00012 0.00143
Ni2 0.00104 0.00010 -0.00074
Ni3 0.00008 -0.00016 0.00129
Ni4 0.00043 0.00006 -0.00055
Ni5 0.00093 0.00006 0.00105
Ni6 0.00007 -0.00049 -0.00100
Ni7 0.00144 0.00078 0.00106
Ni8 -0.00145 0.00001 0.00258
Ni9 0.00088 0.00018 -0.00157
Ni10 -0.00098 -0.00020 -0.00006
Ni11 0.00087 0.00077 -0.00013
Ni12 0.01093 0.01584 -0.00004
Ni13 0.00026 -0.00025 0.00099
Ni14 -0.00099 0.00033 0.00546
Ni15 -0.00003 0.00023 0.00162
Ni16 0.00055 0.00033 -0.00043
Ni17 0.00131 0.00015 0.00089
Ni18 -0.00030 0.00026 -0.00089
Ni19 -0.02446 -0.00359 0.15204
Ni20 -0.00069 0.00068 0.00253
Ni21 -0.00847 -0.00085 -0.02021
Ni22 0.02588 -0.00127 -0.05535
Ni23 0.00096 0.00099 0.00053
Ni24 0.00853 -0.01438 0.00112
In1 -0.00056 0.00000 -0.00051
In2 -0.00305 -0.00073 0.00125
In3 0.00308 -0.00019 0.00173
In4 -0.00044 0.00144 0.00568
In5 -0.00092 0.00005 0.00283
In6 0.00236 0.00337 -0.00399
In7 -0.00079 0.00001 -0.00194
In8 -0.00202 -0.00143 0.00324
In9 0.00164 0.00190 -0.00417
In10 0.00032 0.00000 0.00050
In11 -0.00031 -0.00111 -0.00581
In12 -0.00097 -0.00253 0.00418
In13 0.00147 0.00035 0.00504
In14 0.00042 -0.00323 -0.00225
In15 0.00452 -0.00163 -0.03859
In16 -0.00077 0.00093 0.00017

Ni23 moved by 0.01500 0.00000 -0.00006
Si1 0.00063 0.00011 -0.00071
Si2 -0.00064 -0.00003 0.00062
Si3 0.00056 -0.00004 -0.00049
Si4 -0.00088 -0.00016 0.00077
Si5 0.00037 0.00008 -0.00030
Si6 -0.00006 -0.00007 0.00036
Si7 0.00029 0.00012 0.00166
Si8 0.00051 -0.00008 -0.00018
Si9 0.01216 -0.01250 0.01049
Si10 0.00013 -0.00016 -0.00081
Si11 0.00015 0.00031 -0.00292
Si12 0.00011 -0.00024 0.00333
Si13 0.00092 0.00036 -0.00124
Si14 -0.00023 -0.00040 0.00055
Si15 0.00037 0.00007 -0.00024
Si16 -0.00073 0.00013 0.00048
Si17 0.00013 -0.00016 -0.00045
Si18 -0.00010 0.00012 0.00033
Si19 0.00020 -0.00005 0.00138
Si20 -0.00251 0.00025 -0.00471
Si21 0.01284 0.01461 0.01126
Si22 0.00016 -0.00012 -0.00054
Si23 0.00093 -0.00067 -0.00199
Si24 0.09260 0.00039 0.00869
Ni1 -0.00002 0.00002 0.00121
Ni2 -0.00002 0.00013 -0.00102
Ni3 0.00002 -0.00096 0.00122
Ni4 0.00171 -0.00137 -0.00094
Ni5 0.00012 0.00007 0.00118
Ni6 0.00013 -0.00010 -0.00100
Ni7 0.00140 -0.00006 -0.00243
Ni8 0.01807 0.02274 -0.00787
Ni9 -0.00026 0.00017 -0.00141
Ni10 -0.00023 -0.00011 0.00029
Ni11 -0.00006 0.00044 0.00085
Ni12 -0.00097 -0.00075 -0.00022
Ni13 0.00023 -0.00039 0.00127
Ni14 -0.00026 0.00025 -0.00103
Ni15 -0.00006 0.00112 0.00128
Ni16 0.00177 0.00172 -0.00074
Ni17 0.00045 0.00019 0.00105
Ni18 -0.00047 -0.00016 -0.00114
Ni19 0.00060 -0.00077 -0.00262
Ni20 0.01944 -0.02223 -0.00745
Ni21 0.00011 -0.00024 -0.00122
Ni22 -0.00036 -0.00025 0.00012
Ni23 -0.16016 -0.00256 -0.01192
Ni24 -0.00082 -0.00077 -0.00078
In1 -0.00002 -0.00011 -0.00011
In2 -0.00345 0.00019 -0.00148
In3 0.00319 0.00002 0.00121
In4 -0.00096 0.00157 0.00489
In5 -0.00074 0.00621 0.00957
In6 0.00191 0.00165 -0.00318
In7 0.00089 -0.00019 -0.00266
In8 -0.00246 -0.00133 0.00323
In9 0.00089 0.00197 -0.00442
In10 -0.00003 0.00012 -0.00008
In11 0.00077 -0.00125 -0.00517
In12 -0.00091 -0.00209 0.00384
In13 0.00178 -0.00491 0.01069
In14 0.00051 -0.00123 -0.00031
In15 -0.00131 -0.00032 -0.00522
In16 0.00165 0.00171 -0.00283

Ni23 moved by -0.01500 0.00000 0.00006
Si1 0.00053 -0.00001 -0.00038
Si2 -0.00053 -0.00007 0.00047
Si3 0.00060 0.00018 -0.00049
Si4 -0.00029 0.00002 0.00022
Si5 -0.00020 0.00008 -0.00036
Si6 -0.00011 -0.00009 0.00029
Si7 0.00029 0.00011 0.00172
Si8 -0.00112 -0.00016 -0.00321
Si9 -0.01223 0.01225 -0.00859
Si10 0.00013 -0.00017 -0.00068
Si11 0.00028 0.00028 -0.00283
Si12 -0.00051 -0.00036 0.00250
Si13 -0.00034 0.00043 -0.00006
Si14 -0.00032 -0.00039 0.00072
Si15 0.00038 -0.00011 -0.00021
Si16 -0.00003 -0.00008 -0.00002
Si17 0.00034 -0.00010 -0.00019
Si18 -0.00036 0.00014 0.00033
Si19 0.00031 -0.00008 0.00152
Si20 0.00181 -0.00013 0.00221
Si21 -0.01293 -0.01377 -0.00983
Si22 0.00009 -0.00013 -0.00047
Si23 0.00096 -0.00063 -0.00214
Si24 -0.09141 0.00084 -0.00490
Ni1 0.00006 -0.00025 0.00094
Ni2 -0.00002 0.00011 -0.00114
Ni3 0.00037 0.00075 0.00140
Ni4 -0.00114 0.00152 0.00036
Ni5 0.00009 0.00008 0.00108
Ni6 -0.00034 -0.00006 -0.00124
Ni7 0.00131 0.00007 -0.00251
Ni8 -0.02081 -0.02383 0.01328
Ni9 -0.00013 0.00007 -0.00123
Ni10 -0.00035 -0.00008 0.00031
Ni11 0.00216 0.00115 -0.00053
Ni12 -0.00109 -0.00085 -0.00018
Ni13 0.00031 -0.00016 0.00089
Ni14 -0.00028 0.00030 -0.00115
Ni15 -0.00007 -0.00079 0.00106
Ni16 -0.00108 -0.00115 0.00063
Ni17 0.00049 0.00017 0.00093
Ni18 -0.00047 -0.00019 -0.00086
Ni19 0.00056 -0.00077 -0.00240
Ni20 -0.02064 0.02490 0.01298
Ni21 0.00003 -0.00011 -0.00113
Ni22 -0.00033 -0.00028 0.00002
Ni23 0.15857 0.00406 0.01223
Ni24 -0.00087 -0.00076 -0.00104
In1 0.00002 0.00011 0.00011
In2 -0.00329 -0.00009 -0.00149
In3 0.00355 -0.00013 0.00176
In4 -0.00058 0.00112 0.00535
In5 -0.00101 -0.00596 -0.00385
In6 0.00181 0.00154 -0.00348
In7 0.00092 -0.00012 -0.00312
In8 -0.00126 -0.00185 0.00344
In9 0.00115 0.00222 -0.00419
In10 0.00003 -0.00012 0.00008
In11 0.00076 -0.00141 -0.00508
In12 -0.00113 -0.00211 0.00476
In13 0.00076 0.00563 -0.00011
In14 0.00047 -0.00121 -0.00051
In15 -0.00120 -0.00027 -0.00547
In16 -0.00265 0.00072 0.00348

Ni23 moved by -0.00003 0.01500 -0.00006
Si1 0.00066 0.00007 -0.00063
Si2 -0.00061 -0.00006 0.00052
Si3 0.00059 0.00008 -0.00046
Si4 -0.00051 -0.00002 0.00061
Si5 0.00008 0.00027 -0.00035
Si6 -0.00007 -0.00009 0.00037
Si7 0.00030 0.00013 0.00170
Si8 -0.00040 -0.00216 -0.00164
Si9 -0.01613 0.03224 -0.01288
Si10 0.00018 -0.00021 -0.00072
Si11 0.00010 0.00037 -0.00275
Si12 -0.00026 -0.00203 0.00324
Si13 0.00026 0.00117 -0.00068
Si14 -0.00030 -0.00035 0.00067
Si15 0.00040 -0.00006 -0.00025
Si16 -0.00051 0.00005 0.00010
Si17 0.00027 -0.00015 -0.00038
Si18 -0.00022 0.00031 0.00032
Si19 0.00027 -0.00002 0.00149
Si20 -0.00019 0.00447 -0.00129
Si21 0.01895 0.03697 0.01743
Si22 0.00013 -0.00009 -0.00045
Si23 0.00088 -0.00072 -0.00217
Si24 -0.00120 0.00136 0.00156
Ni1 0.00021 0.00005 0.00126
Ni2 0.00005 0.00014 -0.00110
Ni3 0.00060 0.00109 -0.00027
Ni4 0.00050 0.00005 -0.00230
Ni5 0.00012 0.00008 0.00116
Ni6 -0.00015 -0.00037 -0.00113
Ni7 0.00137 0.00009 -0.00249
Ni8 0.01605 0.02461 -0.01149
Ni9 -0.00022 0.00012 -0.00134
Ni10 -0.00026 -0.00010 0.00033
Ni11 0.00135 0.01037 0.00004
Ni12 -0.00101 -0.00084 -0.00026
Ni13 0.00001 -0.00012 0.00109
Ni14 -0.00035 0.00029 -0.00113
Ni15 -0.00034 0.00126 0.00284
Ni16 0.00004 0.00025 0.00173
Ni17 0.00048 0.00015 0.00104
Ni18 -0.00049 -0.00036 -0.00099
Ni19 0.00050 -0.00081 -0.00273
Ni20 -0.01980 0.02664 0.01742
Ni21 0.00009 -0.00020 -0.00124
Ni22 -0.00036 -0.00031 0.00004
Ni23 -0.00185 -0.15387 -0.00694
Ni24 -0.00085 -0.00069 -0.00103
In1 0.00007 -0.00006 -0.00012
In2 -0.00340 0.00008 -0.00147
In3 0.00395 -0.00078 0.00293
In4 -0.00172 0.00145 0.00476
In5 0.00178 0.01313 0.01580
In6 0.00190 0.00170 -0.00336
In7 0.00096 -0.00011 -0.00285
In8 -0.00087 -0.00139 0.00304
In9 0.00129 0.00231 -0.00436
In10 -0.00007 -0.00002 0.00003
In11 0.00062 -0.00151 -0.00516
In12 -0.00108 -0.00209 0.00435
In13 -0.00155 0.00865 -0.00365
In14 0.00062 -0.00128 -0.00048
In15 -0.00137 -0.00021 -0.00546
In16 0.00054 0.00106 0.00011

Ni23 moved by 0.00003 -0.01500 0.00006
Si1 0.00050 0.00002 -0.00047
Si2 -0.00056 -0.00003 0.00056
Si3 0.00058 0.00006 -0.00052
Si4 -0.00065 -0.00015 0.00037
Si5 0.00009 -0.00011 -0.00032
Si6 -0.00010 -0.00007 0.00027
Si7 0.00028 0.00011 0.00168
Si8 -0.00022 0.00193 -0.00172
Si9 0.01732 -0.03440 0.01587
Si10 0.00008 -0.00011 -0.00077
Si11 0.00032 0.00022 -0.00300
Si12 -0.00016 0.00144 0.00270
Si13 0.00034 -0.00038 -0.00058
Si14 -0.00025 -0.00044 0.00060
Si15 0.00036 0.00001 -0.00020
Si16 -0.00024 0.00002 0.00035
Si17 0.00021 -0.00010 -0.00026
Si18 -0.00024 -0.00005 0.00034
Si19 0.00023 -0.00011 0.00141
Si20 -0.00050 -0.00435 -0.00151
Si21 -0.01770 -0.03424 -0.01487
Si22 0.00012 -0.00016 -0.00056
Si23 0.00101 -0.00057 -0.00196
Si24 -0.00103 -0.00006 0.00253
Ni1 -0.00018 -0.00028 0.00090
Ni2 -0.00009 0.00010 -0.00106
Ni3 -0.00021 -0.00125 0.00288
Ni4 0.00005 0.00010 0.00170
Ni5 0.00009 0.00007 0.00111
Ni6 -0.00007 0.00022 -0.00111
Ni7 0.00134 -0.00008 -0.00245
Ni8 -0.01992 -0.02559 0.01709
Ni9 -0.00017 0.00012 -0.00131
Ni10 -0.00031 -0.00009 0.00028
Ni11 0.00063 -0.00881 0.00030
Ni12 -0.00104 -0.00076 -0.00014
Ni13 0.00052 -0.00043 0.00109
Ni14 -0.00019 0.00026 -0.00104
Ni15 0.00019 -0.00099 -0.00052
Ni16 0.00063 0.00031 -0.00186
Ni17 0.00046 0.00021 0.00094
Ni18 -0.00044 0.00001 -0.00103
Ni19 0.00065 -0.00074 -0.00229
Ni20 0.01745 -0.02414 -0.01172
Ni21 0.00005 -0.00015 -0.00111
Ni22 -0.00033 -0.00022 0.00009
Ni23 0.00421 0.15565 0.00561
Ni24 -0.00084 -0.00084 -0.00079
In1 -0.00007 0.00006 0.00011
In2 -0.00334 0.00003 -0.00149
In3 0.00279 0.00066 0.00003
In4 0.00019 0.00124 0.00548
In5 -0.00395 -0.01339 -0.01083
In6 0.00182 0.00149 -0.00330
In7 0.00085 -0.00021 -0.00293
In8 -0.00276 -0.00182 0.00357
In9 0.00075 0.00188 -0.00425
In10 0.00007 0.00002 -0.00003
In11 0.00090 -0.00116 -0.00510
In12 -0.00096 -0.00210 0.00424
In13 0.00377 -0.00766 0.01380
In14 0.00037 -0.00117 -0.00035
In15 -0.00114 -0.00038 -0.00523
In16 -0.00155 0.00136 0.00074

Ni23 moved by -0.00015 -0.00065 0.01498
Si1 0.00160 -0.00006 -0.00059
Si2 -0.00048 0.00004 0.00046
Si3 0.00064 0.00017 -0.00053
Si4 -0.00074 -0.00032 -0.00014
Si5 -0.00007 0.00009 0.00018
Si6 0.00007 -0.00009 0.00062
Si7 0.00010 0.00023 0.00184
Si8 0.00068 -0.00003 -0.00288
Si9 0.01257 -0.01622 0.01443
Si10 0.00027 -0.00014 -0.00074
Si11 0.00022 0.00038 -0.00349
Si12 -0.00009 -0.00031 0.00524
Si13 0.00020 0.00039 -0.00032
Si14 -0.00050 -0.00043 0.00067
Si15 0.00035 -0.00012 -0.00012
Si16 -0.00053 0.00026 -0.00036
Si17 0.00011 -0.00010 -0.00111
Si18 -0.00038 0.00011 0.00030
Si19 0.00036 -0.00021 0.00150
Si20 0.00169 -0.00016 0.00316
Si21 0.01133 0.01459 0.01345
Si22 0.00011 -0.00019 -0.00057
Si23 0.00107 -0.00090 -0.00206
Si24 -0.00835 -0.00021 0.00014
Ni1 0.00032 0.00035 0.00178
Ni2 0.00001 0.00000 -0.00089
Ni3 -0.00067 -0.00307 0.00614
Ni4 0.00098 -0.00068 0.00168
Ni5 0.00014 0.00003 0.00076
Ni6 0.00002 -0.00006 -0.00127
Ni7 0.00148 -0.00007 -0.00197
Ni8 -0.01152 -0.01582 0.00210
Ni9 -0.00032 -0.00011 -0.00148
Ni10 -0.00019 -0.00015 0.00042
Ni11 0.00168 0.00070 -0.00311
Ni12 -0.00107 -0.00095 0.00038
Ni13 0.00060 -0.00073 0.00184
Ni14 -0.00019 0.00041 -0.00092
Ni15 -0.00091 0.00314 0.00606
Ni16 0.00090 0.00098 0.00173
Ni17 0.00048 0.00019 0.00161
Ni18 -0.00048 -0.00011 0.00120
Ni19 0.00045 -0.00079 -0.00211
Ni20 -0.00960 0.01475 0.00034
Ni21 0.00002 0.00002 -0.00115
Ni22 -0.00021 -0.00023 -0.00017
Ni23 -0.00959 0.00122 -0.06235
Ni24 -0.00072 -0.00089 -0.00131
In1 0.00016 -0.00026 -0.00022
In2 -0.00323 0.00037 -0.00210
In3 0.00333 0.00096 0.00104
In4 -0.00154 0.00261 0.00220
In5 0.00355 0.01219 0.01547
In6 0.00219 0.00145 -0.00306
In7 0.00116 0.00002 -0.00251
In8 -0.00145 -0.00236 0.00375
In9 0.00065 0.00272 -0.00423
In10 0.00009 0.00023 -0.00019
In11 0.00057 -0.00157 -0.00656
In12 -0.00055 -0.00235 0.00274
In13 0.00580 -0.00673 0.01447
In14 0.00044 -0.00089 -0.00081
In15 -0.00132 -0.00055 -0.00502
In16 -0.00172 -0.00079 0.00665

Ni23 moved by 0.00015 0.00065 -0.01498
Si1 -0.00044 0.00016 -0.00052
Si2 -0.00069 -0.00013 0.00063
Si3 0.00053 -0.00004 -0.00045
Si4 -0.00042 0.00015 0.00110
Si5 0.00024 0.00007 -0.00083
Si6 -0.00023 -0.00007 0.00003
Si7 0.00049 0.00001 0.00155
Si8 -0.00128 -0.00021 -0.00047
Si9 -0.01231 0.01560 -0.01279
Si10 0.00000 -0.00018 -0.00075
Si11 0.00020 0.00022 -0.00225
Si12 -0.00033 -0.00028 0.00057
Si13 0.00049 0.00040 -0.00090
Si14 -0.00005 -0.00036 0.00059
Si15 0.00041 0.00008 -0.00034
Si16 -0.00022 -0.00019 0.00080
Si17 0.00035 -0.00015 0.00044
Si18 -0.00008 0.00014 0.00036
Si19 0.00014 0.00009 0.00140
Si20 -0.00302 0.00029 -0.00479
Si21 -0.01121 -0.01367 -0.01242
Si22 0.00014 -0.00005 -0.00043
Si23 0.00082 -0.00040 -0.00205
Si24 0.00621 0.00149 0.00426
Ni1 -0.00028 -0.00058 0.00040
Ni2 -0.00005 0.00024 -0.00126
Ni3 0.00104 0.00288 -0.00351
Ni4 -0.00035 0.00082 -0.00223
Ni5 0.00007 0.00012 0.00150
Ni6 -0.00022 -0.00010 -0.00096
Ni7 0.00123 0.00009 -0.00297
Ni8 0.00870 0.01576 0.00271
Ni9 -0.00007 0.00035 -0.00116
Ni10 -0.00038 -0.00004 0.00019
Ni11 0.00040 0.00090 0.00344
Ni12 -0.00098 -0.00064 -0.00078
Ni13 -0.00006 0.00017 0.00036
Ni14 -0.00035 0.00013 -0.00124
Ni15 0.00077 -0.00283 -0.00372
Ni16 -0.00015 -0.00040 -0.00183
Ni17 0.00046 0.00017 0.00038
Ni18 -0.00045 -0.00025 -0.00322
Ni19 0.00071 -0.00076 -0.00293
Ni20 0.00843 -0.01325 0.00453
Ni21 0.00012 -0.00038 -0.00119
Ni22 -0.00048 -0.00031 0.00029
Ni23 0.01155 0.00076 0.06398
Ni24 -0.00097 -0.00064 -0.00052
In1 -0.00016 0.00025 0.00022
In2 -0.00352 -0.00027 -0.00086
In3 0.00341 -0.00110 0.00194
In4 -0.00002 0.00009 0.00804
In5 -0.00557 -0.01247 -0.01007
In6 0.00153 0.00175 -0.00360
In7 0.00064 -0.00035 -0.00327
In8 -0.00223 -0.00086 0.00288
In9 0.00138 0.00147 -0.00437
In10 -0.00009 -0.00022 0.00019
In11 0.00097 -0.00109 -0.00367
In12 -0.00149 -0.00184 0.00582
In13 -0.00350 0.00787 -0.00416
In14 0.00054 -0.00156 -0.00002
In15 -0.00120 -0.00004 -0.00567
In16 0.00089 0.00321 -0.00641

In1 moved by 0.01500 0.00000 -0.00006
Si1 0.00038 -0.00064 -0.00082
Si2 -0.00079 -0.00075 0.00030
Si3 0.00584 0.00008 0.01163
Si4 0.00479 -0.00006 0.01239
Si5 0.00928 -0.00311 -0.00170
Si6 0.00908 -0.00304 -0.00079
Si7 0.00035 0.00046 0.00180
Si8 -0.00023 0.00024 -0.00158
Si9 -0.00009 0.00018 0.00058
Si10 0.00017 -0.00014 -0.00091
Si11 0.00010 0.00037 -0.00296
Si12 -0.00032 -0.00023 0.00279
Si13 0.00004 0.00111 -0.00092
Si14 -0.00050 0.00033 0.00038
Si15 0.00098 -0.00004 -0.00129
Si16 0.00029 0.00001 -0.00086
Si17 0.00939 0.00321 -0.00181
Si18 0.00890 0.00324 -0.00090
Si19 0.00035 -0.00039 0.00154
Si20 -0.00016 -0.00028 -0.00136
Si21 -0.00020 0.00011 0.00015
Si22 0.00005 -0.00014 -0.00084
Si23 0.00087 -0.00071 -0.00224
Si24 -0.00102 0.00059 0.00188
Ni1 0.00617 -0.00019 -0.01076
Ni2 0.00607 0.00005 -0.01232
Ni3 0.00003 -0.00013 0.00102
Ni4 -0.00011 0.00012 0.00143
Ni5 -0.00287 0.00058 0.00065
Ni6 -0.00308 0.00055 -0.00151
Ni7 0.00138 -0.00001 -0.00285
Ni8 -0.00134 -0.00003 0.00209
Ni9 -0.00035 0.00011 -0.00160
Ni10 -0.00069 -0.00007 0.00202
Ni11 0.00102 0.00074 0.00029
Ni12 -0.00104 -0.00086 -0.00011
Ni13 0.00137 -0.00029 0.00225
Ni14 0.00082 0.00026 0.00002
Ni15 0.00018 0.00017 0.00158
Ni16 0.00009 0.00026 -0.00029
Ni17 -0.00254 -0.00048 0.00065
Ni18 -0.00346 -0.00095 -0.00123
Ni19 0.00069 -0.00075 -0.00196
Ni20 -0.00047 0.00079 0.00307
Ni21 0.00034 -0.00018 -0.00079
Ni22 -0.00060 -0.00027 -0.00019
Ni23 0.00083 0.00084 0.00108
Ni24 -0.00087 -0.00070 -0.00075
In1 -0.04938 0.00009 0.00342
In2 -0.00342 0.00004 -0.00148
In3 0.00333 -0.00007 0.00148
In4 -0.00080 0.00136 0.00513
In5 -0.00083 0.00018 0.00291
In6 0.00185 0.00159 -0.00331
In7 0.00098 -0.00014 -0.00286
In8 -0.00186 -0.00160 0.00335
In9 0.00099 0.00211 -0.00431
In10 0.00019 -0.00001 0.00002
In11 0.00073 -0.00131 -0.00512
In12 -0.00105 -0.00208 0.00430
In13 0.00130 0.00025 0.00539
In14 0.00051 -0.00124 -0.00035
In15 -0.00121 -0.00034 -0.00530
In16 -0.00047 0.00120 0.00048

In1 moved by -0.00003 0.01500 -0.00006
Si1 0.00073 0.00019 0.00013
Si2 -0.00043 0.00007 0.00120
Si3 0.00051 -0.00451 -0.00063
Si4 -0.00056 -0.00465 0.00052
Si5 -0.00281 0.00571 0.00443
Si6 -0.00306 0.00559 0.00521
Si7 0.00021 0.00025 0.00198
Si8 -0.00036 0.00002 -0.00137
Si9 -0.00012 0.00012 0.00077
Si10 0.00014 -0.00020 -0.00074
Si11 0.00013 0.00040 -0.00326
Si12 -0.00030 -0.00020 0.00249
Si13 0.00004 0.00056 -0.00120
Si14 -0.00050 -0.00021 0.00005
Si15 0.00037 0.00368 -0.00034
Si16 -0.00040 0.00373 0.00008
Si17 0.00332 0.00555 -0.00528
Si18 0.00278 0.00578 -0.00450
Si19 0.00030 0.00009 0.00114
Si20 -0.00020 0.00020 -0.00173
Si21 -0.00012 -0.00008 0.00050
Si22 0.00014 -0.00033 -0.00051
Si23 0.00109 -0.00060 -0.00172
Si24 -0.00081 0.00069 0.00241
Ni1 -0.00004 -0.00296 0.00123
Ni2 0.00010 -0.00272 -0.00107
Ni3 0.00019 -0.00064 0.00128
Ni4 0.00033 0.00007 -0.00036
Ni5 0.00251 0.02322 0.02525
Ni6 0.00215 0.02197 0.02161
Ni7 0.00133 0.00007 -0.00243
Ni8 -0.00138 0.00005 0.00249
Ni9 -0.00021 -0.00040 -0.00129
Ni10 -0.00024 -0.00012 0.00024
Ni11 0.00115 0.00078 0.00050
Ni12 -0.00091 -0.00082 0.00012
Ni13 0.00032 -0.00073 0.00104
Ni14 -0.00030 -0.00018 -0.00108
Ni15 -0.00009 0.00120 0.00104
Ni16 0.00038 0.00011 -0.00016
Ni17 -0.00190 0.02260 -0.02229
Ni18 -0.00299 0.02336 -0.02570
Ni19 0.00054 -0.00070 -0.00252
Ni20 -0.00061 0.00085 0.00251
Ni21 0.00005 0.00085 -0.00129
Ni22 -0.00031 -0.00042 0.00001
Ni23 0.00074 0.00070 0.00064
Ni24 -0.00096 -0.00082 -0.00115
In1 0.00015 -0.11008 0.00183
In2 -0.00335 -0.00001 -0.00149
In3 0.00341 -0.00012 0.00147
In4 -0.00076 0.00135 0.00512
In5 -0.00089 0.00014 0.00292
In6 0.00188 0.00160 -0.00321
In7 0.00092 -0.00018 -0.00286
In8 -0.00183 -0.00160 0.00345
In9 0.00102 0.00215 -0.00433
In10 0.00001 0.00297 -0.00004
In11 0.00077 -0.00132 -0.00514
In12 -0.00102 -0.00203 0.00428
In13 0.00126 0.00030 0.00534
In14 0.00037 -0.00126 -0.00052
In15 -0.00124 -0.00029 -0.00536
In16 -0.00062 0.00119 0.00029

In1 moved by -0.00015 -0.00065 0.01498
Si1 0.00042 0.00178 0.00183
Si2 -0.00077 0.00171 0.00297
Si3 0.01272 0.00031 0.02863
Si4 0.01092 0.00014 0.02841
Si5 0.00010 0.00565 -0.00160
Si6 -0.00004 0.00553 -0.00099
Si7 0.00024 0.00051 0.00217
Si8 -0.00034 0.00028 -0.00122
Si9 -0.00016 0.00015 0.00112
Si10 0.00010 -0.00017 -0.00036
Si11 0.00013 0.00034 -0.00286
Si12 -0.00030 -0.00025 0.00289
Si13 0.00023 -0.00134 0.00181
Si14 -0.00034 -0.00216 0.00315
Si15 0.00262 -0.00011 0.00217
Si16 0.00182 -0.00005 0.00260
Si17 -0.00027 -0.00630 -0.00109
Si18 -0.00071 -0.00609 -0.00048
Si19 0.00020 -0.00046 0.00192
Si20 -0.00031 -0.00034 -0.00098
Si21 -0.00010 0.00015 0.00018
Si22 0.00016 -0.00010 -0.00082
Si23 0.00088 -0.00065 -0.00201
Si24 -0.00101 0.00065 0.00212
Ni1 -0.02171 0.00014 0.03143
Ni2 -0.02308 0.00041 0.03132
Ni3 0.00097 -0.00008 0.00034
Ni4 0.00019 0.00010 -0.00161
Ni5 0.00312 0.02499 0.02491
Ni6 0.00280 0.02370 0.02190
Ni7 0.00143 -0.00001 -0.00292
Ni8 -0.00129 -0.00003 0.00203
Ni9 0.00060 0.00016 -0.00226
Ni10 -0.00041 -0.00009 -0.00104
Ni11 0.00088 0.00087 -0.00002
Ni12 -0.00118 -0.00073 -0.00042
Ni13 0.00104 -0.00034 0.00140
Ni14 0.00051 0.00020 -0.00080
Ni15 -0.00023 0.00010 0.00145
Ni16 0.00031 0.00028 0.00037
Ni17 0.00389 -0.02741 0.02789
Ni18 0.00280 -0.02635 0.02487
Ni19 0.00092 -0.00075 -0.00201
Ni20 -0.00023 0.00080 0.00302
Ni21 -0.00009 -0.00025 -0.00091
Ni22 -0.00039 -0.00025 0.00053
Ni23 0.00074 0.00065 0.00070
Ni24 -0.00095 -0.00088 -0.00112
In1 0.00298 0.00571 -0.22616
In2 -0.00340 -0.00004 -0.00146
In3 0.00335 -0.00015 0.00150
In4 -0.00076 0.00131 0.00524
In5 -0.00076 0.00019 0.00296
In6 0.00182 0.00163 -0.00327
In7 0.00104 -0.00013 -0.00281
In8 -0.00189 -0.00156 0.00339
In9 0.00103 0.00213 -0.00426
In10 0.00009 -0.00006 -0.00322
In11 0.00077 -0.00136 -0.00502
In12 -0.00102 -0.00206 0.00435
In13 0.00125 0.00025 0.00537
In14 0.00048 -0.00120 -0.00036
In15 -0.00125 -0.00034 -0.00533
In16 -0.00051 0.00125 0.00046

In2 moved by 0.01500 0.00000 -0.00006
Si1 0.00061 -0.00002 -0.00060
Si2 -0.00077 -0.00003 0.00058
Si3 0.00071 0.00008 -0.00040
Si4 -0.00062 -0.00004 0.00052
Si5 0.00008 0.00006 -0.00030
Si6 -0.00010 -0.00008 0.00033
Si7 0.00057 0.00026 0.00211
Si8 -0.00034 -0.00019 -0.00191
Si9 -0.00008 0.00014 0.00040
Si10 -0.00001 0.00010 -0.00039
Si11 -0.00059 0.00038 -0.00241
Si12 0.00018 -0.00019 0.00320
Si13 0.00025 0.00040 -0.00063
Si14 -0.00035 -0.00037 0.00073
Si15 0.00045 -0.00003 -0.00017
Si16 -0.00037 0.00001 0.00016
Si17 0.00022 -0.00012 -0.00027
Si18 -0.00018 0.00011 0.00038
Si19 0.00041 -0.00007 0.00150
Si20 -0.00047 0.00007 -0.00156
Si21 -0.00002 0.00012 0.00045
Si22 0.00006 -0.00024 -0.00028
Si23 0.00061 -0.00125 -0.00175
Si24 -0.00074 0.00027 0.00205
Ni1 0.00003 -0.00017 0.00098
Ni2 0.00004 0.00011 -0.00112
Ni3 0.00024 -0.00017 0.00127
Ni4 0.00020 0.00015 -0.00017
Ni5 0.00007 0.00004 0.00120
Ni6 -0.00018 -0.00005 -0.00119
Ni7 0.00110 -0.00015 -0.00242
Ni8 -0.00137 0.00018 0.00300
Ni9 -0.00039 0.00027 -0.00129
Ni10 -0.00016 -0.00018 0.00024
Ni11 0.00113 0.00061 -0.00025
Ni12 -0.00181 -0.00098 -0.00194
Ni13 0.00024 -0.00021 0.00108
Ni14 -0.00016 0.00029 -0.00120
Ni15 0.00005 0.00018 0.00128
Ni16 0.00026 0.00026 0.00009
Ni17 0.00042 0.00016 0.00094
Ni18 -0.00048 -0.00014 -0.00091
Ni19 0.00011 -0.00061 -0.00283
Ni20 -0.00052 0.00073 0.00279
Ni21 -0.00007 -0.00023 -0.00115
Ni22 -0.00025 -0.00026 -0.00008
Ni23 0.00077 0.00074 0.00106
Ni24 -0.00103 -0.00019 -0.00092
In1 -0.00005 0.00003 -0.00003
In2 -0.03665 0.00924 -0.00174
In3 0.01592 0.00360 0.01597
In4 -0.00116 0.00120 0.00630
In5 -0.00131 0.00032 0.00280
In6 0.01762 0.00044 -0.01192
In7 0.00076 0.00153 -0.00161
In8 -0.00137 -0.00144 0.00213
In9 0.00697 -0.01418 -0.00866
In10 -0.00002 -0.00002 0.00001
In11 -0.00177 -0.00649 -0.00420
In12 0.00632 0.00812 -0.00258
In13 0.00158 0.00043 0.00452
In14 0.00163 -0.00134 0.00061
In15 -0.00598 -0.00225 -0.00209
In16 -0.00018 0.00106 0.00030

In2 moved by -0.01500 0.00000 0.00006
Si1 0.00057 0.00012 -0.00048
Si2 -0.00039 -0.00007 0.00050
Si3 0.00045 0.00007 -0.00058
Si4 -0.00055 -0.00010 0.00046
Si5 0.00009 0.00010 -0.00036
Si6 -0.00007 -0.00008 0.00033
Si7 0.00000 -0.00003 0.00126
Si8 -0.00024 -0.00005 -0.00147
Si9 -0.00018 0.00018 0.00109
Si10 0.00028 -0.00041 -0.00111
Si11 0.00104 0.00023 -0.00332
Si12 -0.00061 -0.00041 0.00255
Si13 0.00030 0.00039 -0.00063
Si14 -0.00020 -0.00042 0.00054
Si15 0.00030 -0.00002 -0.00030
Si16 -0.00038 0.00003 0.00030
Si17 0.00024 -0.00013 -0.00038
Si18 -0.00028 0.00015 0.00027
Si19 0.00010 -0.00005 0.00139
Si20 -0.00004 0.00005 -0.00134
Si21 -0.00023 0.00013 0.00056
Si22 0.00020 -0.00002 -0.00072
Si23 0.00127 -0.00006 -0.00240
Si24 -0.00115 0.00102 0.00208
Ni1 0.00001 -0.00007 0.00118
Ni2 -0.00008 0.00013 -0.00104
Ni3 0.00015 -0.00007 0.00136
Ni4 0.00038 0.00003 -0.00044
Ni5 0.00014 0.00011 0.00107
Ni6 -0.00003 -0.00011 -0.00108
Ni7 0.00163 0.00018 -0.00249
Ni8 -0.00135 -0.00020 0.00194
Ni9 0.00000 -0.00004 -0.00135
Ni10 -0.00041 -0.00001 0.00038
Ni11 0.00093 0.00099 0.00064
Ni12 -0.00024 -0.00062 0.00158
Ni13 0.00030 -0.00033 0.00110
Ni14 -0.00038 0.00026 -0.00098
Ni15 -0.00020 0.00017 0.00106
Ni16 0.00043 0.00027 -0.00023
Ni17 0.00052 0.00019 0.00106
Ni18 -0.00046 -0.00022 -0.00107
Ni19 0.00105 -0.00093 -0.00220
Ni20 -0.00064 0.00082 0.00224
Ni21 0.00021 -0.00012 -0.00120
Ni22 -0.00044 -0.00027 0.00023
Ni23 0.00093 0.00079 0.00076
Ni24 -0.00067 -0.00133 -0.00089
In1 0.00005 -0.00003 0.00003
In2 0.02964 -0.00911 -0.00165
In3 -0.00903 -0.00356 -0.01237
In4 -0.00037 0.00144 0.00396
In5 -0.00050 0.00000 0.00298
In6 -0.01378 0.00253 0.00455
In7 0.00103 -0.00178 -0.00417
In8 -0.00234 -0.00175 0.00451
In9 -0.00492 0.01876 0.00016
In10 0.00002 0.00002 -0.00001
In11 0.00321 0.00382 -0.00601
In12 -0.00835 -0.01260 0.01142
In13 0.00093 0.00016 0.00616
In14 -0.00064 -0.00111 -0.00143
In15 0.00355 0.00160 -0.00850
In16 -0.00082 0.00138 0.00051

In2 moved by -0.00003 0.01500 -0.00006
Si1 0.00044 0.00004 -0.00055
Si2 -0.00063 -0.00005 0.00050
Si3 0.00062 0.00012 -0.00046
Si4 -0.00058 -0.00009 0.00050
Si5 0.00011 0.00015 -0.00027
Si6 -0.00009 -0.00007 0.00027
Si7 0.00037 0.00003 0.00191
Si8 -0.00018 -0.00014 -0.00173
Si9 -0.00021 0.00039 0.00074
Si10 0.00015 -0.00012 -0.00051
Si11 0.00040 0.00029 -0.00241
Si12 0.00019 -0.00063 0.00291
Si13 0.00016 0.00037 -0.00064
Si14 -0.00033 -0.00044 0.00075
Si15 0.00032 -0.00008 -0.00021
Si16 -0.00035 0.00004 0.00021
Si17 0.00024 -0.00016 -0.00035
Si18 -0.00018 0.00013 0.00028
Si19 0.00028 0.00007 0.00153
Si20 -0.00014 0.00004 -0.00145
Si21 -0.00016 0.00004 0.00034
Si22 0.00014 -0.00035 -0.00079
Si23 0.00027 -0.00011 -0.00227
Si24 -0.00125 0.00082 0.00166
Ni1 0.00001 -0.00005 0.00108
Ni2 0.00001 0.00015 -0.00087
Ni3 0.00022 -0.00007 0.00139
Ni4 0.00033 0.00008 -0.00035
Ni5 0.00018 0.00005 0.00113
Ni6 -0.00007 -0.00012 -0.00103
Ni7 0.00165 0.00025 -0.00294
Ni8 -0.00136 -0.00006 0.00245
Ni9 -0.00025 0.00006 -0.00151
Ni10 -0.00025 -0.00015 0.00034
Ni11 0.00099 0.00078 0.00056
Ni12 -0.00110 -0.00059 -0.00029
Ni13 0.00028 -0.00032 0.00103
Ni14 -0.00023 0.00024 -0.00110
Ni15 -0.00009 0.00020 0.00134
Ni16 0.00037 0.00026 -0.00012
Ni17 0.00040 0.00021 0.00103
Ni18 -0.00047 -0.00011 -0.00099
Ni19 0.00035 -0.00090 -0.00171
Ni20 -0.00055 0.00074 0.00265
Ni21 0.00010 -0.00010 -0.00106
Ni22 -0.00034 -0.00018 -0.00009
Ni23 0.00099 0.00079 0.00124
Ni24 -0.00077 -0.00149 0.00009
In1 -0.00002 -0.00006 -0.00010
In2 0.00632 -0.05593 -0.00759
In3 0.00686 -0.00402 0.00726
In4 0.00043 0.00215 0.00521
In5 -0.00062 0.00010 0.00283
In6 -0.00173 -0.00117 0.00476
In7 0.00187 0.00152 -0.00180
In8 -0.00210 -0.00185 0.00326
In9 -0.01489 0.02840 0.00423
In10 -0.00003 0.00004 -0.00005
In11 -0.00395 0.02236 -0.00316
In12 0.00934 0.00832 -0.00818
In13 0.00144 0.00022 0.00554
In14 0.00037 0.00021 -0.00162
In15 -0.00258 -0.00156 -0.01359
In16 -0.00069 0.00131 0.00076

In2 moved by 0.00003 -0.01500 0.00006
Si1 0.00073 0.00005 -0.00053
Si2 -0.00054 -0.00005 0.00058
Si3 0.00055 0.00002 -0.00053
Si4 -0.00059 -0.00005 0.00048
Si5 0.00006 0.00000 -0.00039
Si6 -0.00008 -0.00008 0.00038
Si7 0.00021 0.00021 0.00147
Si8 -0.00040 -0.00009 -0.00166
Si9 -0.00005 -0.00007 0.00076
Si10 0.00011 -0.00020 -0.00098
Si11 0.00001 0.00031 -0.00334
Si12 -0.00061 0.00003 0.00283
Si13 0.00039 0.00042 -0.00063
Si14 -0.00022 -0.00035 0.00052
Si15 0.00043 0.00003 -0.00025
Si16 -0.00040 0.00001 0.00026
Si17 0.00023 -0.00010 -0.00030
Si18 -0.00028 0.00013 0.00038
Si19 0.00022 -0.00019 0.00137
Si20 -0.00036 0.00008 -0.00145
Si21 -0.00010 0.00020 0.00067
Si22 0.00012 0.00011 -0.00022
Si23 0.00162 -0.00120 -0.00189
Si24 -0.00063 0.00048 0.00247
Ni1 0.00003 -0.00020 0.00108
Ni2 -0.00005 0.00009 -0.00129
Ni3 0.00017 -0.00016 0.00125
Ni4 0.00025 0.00011 -0.00026
Ni5 0.00003 0.00010 0.00113
Ni6 -0.00014 -0.00003 -0.00125
Ni7 0.00107 -0.00023 -0.00200
Ni8 -0.00135 0.00005 0.00248
Ni9 -0.00014 0.00018 -0.00113
Ni10 -0.00032 -0.00003 0.00027
Ni11 0.00107 0.00082 -0.00016
Ni12 -0.00095 -0.00101 -0.00010
Ni13 0.00026 -0.00023 0.00115
Ni14 -0.00031 0.00031 -0.00108
Ni15 -0.00005 0.00015 0.00101
Ni16 0.00032 0.00027 -0.00002
Ni17 0.00054 0.00014 0.00096
Ni18 -0.00047 -0.00024 -0.00100
Ni19 0.00080 -0.00064 -0.00332
Ni20 -0.00060 0.00080 0.00238
Ni21 0.00003 -0.00025 -0.00129
Ni22 -0.00035 -0.00035 0.00023
Ni23 0.00071 0.00074 0.00058
Ni24 -0.00093 -0.00004 -0.00191
In1 0.00002 0.00006 0.00010
In2 -0.01209 0.05642 0.00409
In3 -0.00019 0.00378 -0.00448
In4 -0.00195 0.00052 0.00506
In5 -0.00119 0.00021 0.00294
In6 0.00546 0.00448 -0.01144
In7 -0.00007 -0.00185 -0.00400
In8 -0.00162 -0.00134 0.00341
In9 0.01607 -0.02311 -0.01239
In10 0.00003 -0.00004 0.00005
In11 0.00587 -0.02613 -0.00724
In12 -0.01179 -0.01280 0.01722
In13 0.00107 0.00037 0.00515
In14 0.00059 -0.00265 0.00079
In15 0.00007 0.00090 0.00290
In16 -0.00031 0.00114 0.00008

In2 moved by -0.00015 -0.00065 0.01498
Si1 0.00049 0.00010 -0.00060
Si2 -0.00068 0.00002 0.00039
Si3 0.00057 0.00003 -0.00052
Si4 -0.00059 -0.00003 0.00056
Si5 0.00007 0.00009 -0.00033
Si6 -0.00010 0.00000 0.00032
Si7 0.00056 0.00036 0.00219
Si8 -0.00026 -0.00011 -0.00183
Si9 -0.00029 0.00018 0.00091
Si10 0.00014 -0.00017 -0.00036
Si11 -0.00101 0.00102 -0.00256
Si12 0.00030 0.00003 0.00359
Si13 0.00016 0.00030 -0.00070
Si14 -0.00029 -0.00040 0.00063
Si15 0.00040 0.00001 -0.00025
Si16 -0.00031 0.00002 0.00022
Si17 0.00028 -0.00017 -0.00030
Si18 -0.00026 0.00011 0.00031
Si19 0.00037 -0.00014 0.00152
Si20 -0.00021 0.00017 -0.00154
Si21 -0.00012 0.00005 0.00054
Si22 0.00028 -0.00001 0.00044
Si23 0.00075 -0.00107 -0.00240
Si24 -0.00087 0.00031 0.00227
Ni1 -0.00006 -0.00014 0.00105
Ni2 0.00005 0.00019 -0.00106
Ni3 0.00017 -0.00012 0.00151
Ni4 0.00034 0.00007 -0.00044
Ni5 0.00019 0.00007 0.00121
Ni6 -0.00010 -0.00010 -0.00117
Ni7 0.00123 -0.00004 -0.00328
Ni8 -0.00130 0.00030 0.00299
Ni9 -0.00021 0.00014 -0.00152
Ni10 -0.00033 -0.00005 0.00027
Ni11 0.00100 0.00066 -0.00083
Ni12 -0.00127 -0.00149 -0.00119
Ni13 0.00031 -0.00028 0.00104
Ni14 -0.00027 0.00024 -0.00081
Ni15 0.00013 0.00020 0.00156
Ni16 0.00026 0.00024 0.00002
Ni17 0.00045 0.00022 0.00091
Ni18 -0.00049 -0.00018 -0.00109
Ni19 0.00103 -0.00059 -0.00527
Ni20 -0.00094 0.00087 0.00223
Ni21 0.00014 -0.00016 -0.00133
Ni22 -0.00031 -0.00022 -0.00011
Ni23 0.00084 0.00077 0.00028
Ni24 -0.00113 0.00070 -0.00134
In1 0.00000 -0.00001 0.00003
In2 -0.00405 -0.00370 -0.05670
In3 0.01773 0.00617 0.02181
In4 0.00038 0.00228 0.00602
In5 -0.00078 0.00033 0.00310
In6 -0.00517 0.01064 0.00669
In7 0.00122 0.00170 -0.00225
In8 -0.00290 -0.00083 0.00349
In9 -0.00303 0.00972 -0.00630
In10 -0.00002 0.00001 0.00002
In11 0.00201 0.00069 -0.00800
In12 -0.00788 -0.01386 0.01147
In13 0.00106 0.00054 0.00397
In14 0.00010 -0.00684 0.00023
In15 0.00272 -0.00919 0.01935
In16 -0.00055 0.00036 0.00095

In2 moved by 0.00015 0.00065 -0.01498
Si1 0.00068 0.00000 -0.00048
Si2 -0.00050 -0.00012 0.00069
Si3 0.00060 0.00012 -0.00047
Si4 -0.00058 -0.00011 0.00043
Si5 0.00010 0.00006 -0.00033
Si6 -0.00007 -0.00016 0.00034
Si7 0.00002 -0.00013 0.00119
Si8 -0.00032 -0.00012 -0.00154
Si9 0.00002 0.00015 0.00058
Si10 0.00012 -0.00015 -0.00114
Si11 0.00147 -0.00045 -0.00323
Si12 -0.00072 -0.00062 0.00217
Si13 0.00039 0.00049 -0.00057
Si14 -0.00026 -0.00039 0.00064
Si15 0.00035 -0.00007 -0.00022
Si16 -0.00044 0.00003 0.00024
Si17 0.00018 -0.00009 -0.00036
Si18 -0.00021 0.00015 0.00035
Si19 0.00014 0.00003 0.00137
Si20 -0.00030 -0.00004 -0.00136
Si21 -0.00014 0.00019 0.00046
Si22 -0.00002 -0.00024 -0.00144
Si23 0.00115 -0.00023 -0.00172
Si24 -0.00102 0.00098 0.00185
Ni1 0.00010 -0.00010 0.00111
Ni2 -0.00009 0.00005 -0.00111
Ni3 0.00022 -0.00012 0.00114
Ni4 0.00023 0.00012 -0.00017
Ni5 0.00002 0.00008 0.00106
Ni6 -0.00011 -0.00005 -0.00110
Ni7 0.00148 0.00007 -0.00165
Ni8 -0.00141 -0.00032 0.00195
Ni9 -0.00018 0.00009 -0.00112
Ni10 -0.00025 -0.00014 0.00033
Ni11 0.00105 0.00094 0.00124
Ni12 -0.00081 -0.00011 0.00076
Ni13 0.00023 -0.00027 0.00114
Ni14 -0.00027 0.00030 -0.00137
Ni15 -0.00027 0.00015 0.00079
Ni16 0.00044 0.00029 -0.00016
Ni17 0.00048 0.00013 0.00108
Ni18 -0.00045 -0.00018 -0.00090
Ni19 0.00012 -0.00097 0.00028
Ni20 -0.00021 0.00068 0.00278
Ni21 0.00001 -0.00019 -0.00101
Ni22 -0.00040 -0.00030 0.00026
Ni23 0.00085 0.00076 0.00155
Ni24 -0.00057 -0.00225 -0.00047
In1 0.00000 0.00001 -0.00003
In2 -0.00335 0.00371 0.05447
In3 -0.01019 -0.00605 -0.01803
In4 -0.00190 0.00040 0.00425
In5 -0.00102 -0.00002 0.00270
In6 0.00908 -0.00770 -0.01361
In7 0.00056 -0.00202 -0.00354
In8 -0.00084 -0.00237 0.00320
In9 0.00514 -0.00565 -0.00245
In10 0.00002 -0.00001 -0.00002
In11 -0.00048 -0.00321 -0.00223
In12 0.00560 0.00933 -0.00278
In13 0.00144 0.00004 0.00671
In14 0.00090 0.00442 -0.00105
In15 -0.00540 0.00907 -0.03135
In16 -0.00043 0.00210 -0.00010

In4 moved by 0.01500 0.00000 -0.00006
Si1 0.00059 0.00003 -0.00064
Si2 -0.00068 -0.00004 0.00057
Si3 0.00052 0.00006 -0.00041
Si4 -0.00057 -0.00001 0.00054
Si5 0.00010 0.00008 -0.00031
Si6 -0.00007 -0.00004 0.00039
Si7 0.00043 0.00024 0.00168
Si8 -0.00028 -0.00017 -0.00189
Si9 -0.00012 0.00023 0.00117
Si10 0.00012 -0.00032 -0.00052
Si11 -0.00022 0.00009 -0.00298
Si12 0.00039 -0.00077 0.00248
Si13 0.00021 0.00040 -0.00071
Si14 -0.00026 -0.00041 0.00069
Si15 0.00037 0.00000 -0.00018
Si16 -0.00035 -0.00004 0.00036
Si17 0.00027 -0.00012 -0.00023
Si18 -0.00022 0.00009 0.00035
Si19 0.00024 -0.00015 0.00145
Si20 -0.00015 0.00011 -0.00185
Si21 -0.00023 0.00002 0.00034
Si22 0.00013 -0.00001 -0.00045
Si23 0.00102 -0.00066 -0.00195
Si24 -0.00048 0.00120 0.00193
Ni1 0.00002 -0.00016 0.00108
Ni2 0.00000 0.00013 -0.00123
Ni3 0.00025 -0.00017 0.00135
Ni4 0.00035 0.00003 -0.00002
Ni5 0.00015 0.00007 0.00116
Ni6 -0.00011 -0.00012 -0.00116
Ni7 0.00129 0.00000 -0.00210
Ni8 -0.00094 0.00013 0.00163
Ni9 -0.00012 0.00010 -0.00120
Ni10 -0.00036 -0.00005 0.00031
Ni11 0.00079 0.00161 0.00050
Ni12 -0.00115 -0.00080 -0.00022
Ni13 0.00024 -0.00023 0.00089
Ni14 -0.00019 0.00027 -0.00116
Ni15 -0.00017 0.00025 0.00131
Ni16 0.00034 0.00030 0.00006
Ni17 0.00044 0.00016 0.00084
Ni18 -0.00052 -0.00017 -0.00102
Ni19 0.00051 -0.00075 -0.00283
Ni20 -0.00055 0.00079 0.00357
Ni21 -0.00001 -0.00030 -0.00132
Ni22 -0.00032 -0.00022 -0.00002
Ni23 0.00065 -0.00020 0.00011
Ni24 -0.00084 -0.00091 -0.00110
In1 -0.00003 0.00000 0.00001
In2 -0.00379 0.00127 -0.00030
In3 0.00085 -0.00498 0.00251
In4 -0.04106 0.00682 0.01061
In5 0.00398 -0.00031 0.01878
In6 0.00118 0.00118 -0.00323
In7 0.00193 -0.00041 -0.00263
In8 0.00407 0.00475 -0.00347
In9 0.01960 0.00105 -0.01072
In10 -0.00002 -0.00001 0.00001
In11 -0.00444 -0.00379 -0.00331
In12 0.01255 0.00326 0.00443
In13 0.00035 0.00020 0.00617
In14 0.00025 -0.00087 -0.00063
In15 -0.00124 0.00001 -0.00525
In16 0.00530 -0.00776 -0.01221

In4 moved by -0.01500 0.00000 0.00006
Si1 0.00059 0.00007 -0.00044
Si2 -0.00049 -0.00005 0.00051
Si3 0.00064 0.00009 -0.00058
Si4 -0.00060 -0.00014 0.00045
Si5 0.00007 0.00008 -0.00035
Si6 -0.00010 -0.00012 0.00027
Si7 0.00015 0.00000 0.00170
Si8 -0.00029 -0.00006 -0.00148
Si9 -0.00015 0.00010 0.00033
Si10 0.00014 -0.00001 -0.00098
Si11 0.00065 0.00050 -0.00276
Si12 -0.00083 0.00018 0.00327
Si13 0.00034 0.00039 -0.00056
Si14 -0.00028 -0.00038 0.00058
Si15 0.00038 -0.00005 -0.00028
Si16 -0.00041 0.00008 0.00010
Si17 0.00019 -0.00014 -0.00042
Si18 -0.00024 0.00016 0.00030
Si19 0.00028 0.00003 0.00146
Si20 -0.00036 0.00001 -0.00104
Si21 -0.00003 0.00023 0.00067
Si22 0.00013 -0.00024 -0.00056
Si23 0.00087 -0.00063 -0.00219
Si24 -0.00143 0.00009 0.00222
Ni1 0.00002 -0.00008 0.00108
Ni2 -0.00003 0.00011 -0.00093
Ni3 0.00013 -0.00006 0.00129
Ni4 0.00023 0.00016 -0.00059
Ni5 0.00006 0.00008 0.00111
Ni6 -0.00011 -0.00003 -0.00111
Ni7 0.00143 0.00002 -0.00283
Ni8 -0.00177 -0.00015 0.00330
Ni9 -0.00027 0.00014 -0.00144
Ni10 -0.00021 -0.00014 0.00030
Ni11 0.00126 0.00000 -0.00011
Ni12 -0.00091 -0.00081 -0.00017
Ni13 0.00030 -0.00032 0.00129
Ni14 -0.00035 0.00028 -0.00101
Ni15 0.00003 0.00010 0.00104
Ni16 0.00035 0.00023 -0.00020
Ni17 0.00049 0.00020 0.00115
Ni18 -0.00042 -0.00018 -0.00097
Ni19 0.00065 -0.00080 -0.00220
Ni20 -0.00062 0.00076 0.00144
Ni21 0.00015 -0.00006 -0.00102
Ni22 -0.00038 -0.00031 0.00016
Ni23 0.00104 0.00172 0.00169
Ni24 -0.00085 -0.00063 -0.00070
In1 0.00003 0.00000 -0.00001
In2 -0.00300 -0.00113 -0.00267
In3 0.00583 0.00486 0.00046
In4 0.03945 -0.00432 -0.00021
In5 -0.00586 0.00062 -0.01270
In6 0.00253 0.00200 -0.00342
In7 -0.00012 0.00008 -0.00313
In8 -0.00777 -0.00818 0.01029
In9 -0.01748 0.00280 0.00138
In10 0.00002 0.00001 -0.00001
In11 0.00603 0.00108 -0.00683
In12 -0.01451 -0.00692 0.00389
In13 0.00216 0.00037 0.00451
In14 0.00076 -0.00158 -0.00018
In15 -0.00126 -0.00060 -0.00544
In16 -0.00626 0.01049 0.01329

In4 moved by -0.00003 0.01500 -0.00006
Si1 0.00055 0.00005 -0.00037
Si2 -0.00057 0.00001 0.00051
Si3 0.00052 0.00002 -0.00047
Si4 -0.00057 -0.00012 0.00046
Si5 0.00009 0.00009 -0.00035
Si6 -0.00003 -0.00009 0.00036
Si7 0.00041 0.00011 0.00161
Si8 -0.00019 0.00005 -0.00173
Si9 -0.00024 -0.00021 0.00051
Si10 0.00015 -0.00034 -0.00072
Si11 -0.00030 0.00039 -0.00292
Si12 -0.00055 0.00022 0.00242
Si13 0.00034 0.00048 -0.00064
Si14 -0.00027 -0.00045 0.00059
Si15 0.00033 0.00004 -0.00019
Si16 -0.00038 0.00003 0.00028
Si17 0.00027 -0.00011 -0.00040
Si18 -0.00030 0.00010 0.00042
Si19 0.00019 -0.00012 0.00131
Si20 -0.00042 0.00012 -0.00123
Si21 -0.00028 0.00045 0.00049
Si22 0.00015 -0.00001 -0.00038
Si23 0.00112 -0.00067 -0.00183
Si24 -0.00046 0.00099 0.00284
Ni1 0.00003 -0.00014 0.00102
Ni2 0.00000 0.00014 -0.00101
Ni3 0.00022 0.00008 0.00144
Ni4 0.00028 0.00010 -0.00049
Ni5 0.00006 0.00008 0.00110
Ni6 -0.00021 -0.00006 -0.00119
Ni7 0.00127 -0.00016 -0.00235
Ni8 -0.00122 0.00027 0.00289
Ni9 -0.00028 0.00016 -0.00133
Ni10 -0.00032 -0.00005 0.00040
Ni11 0.00109 0.00046 -0.00023
Ni12 -0.00099 -0.00069 -0.00034
Ni13 0.00032 -0.00021 0.00104
Ni14 -0.00033 0.00025 -0.00096
Ni15 -0.00014 -0.00005 0.00108
Ni16 0.00040 0.00028 -0.00022
Ni17 0.00053 0.00016 0.00098
Ni18 -0.00040 -0.00018 -0.00106
Ni19 0.00072 -0.00075 -0.00262
Ni20 -0.00040 0.00110 0.00230
Ni21 0.00016 -0.00023 -0.00121
Ni22 -0.00038 -0.00032 0.00007
Ni23 0.00108 0.00087 0.00219
Ni24 -0.00077 -0.00094 -0.00114
In1 0.00003 0.00002 -0.00003
In2 -0.00350 0.00085 -0.00052
In3 -0.00157 0.02363 0.00438
In4 0.00499 -0.04804 0.00319
In5 -0.00032 -0.00453 0.00233
In6 0.00169 0.00181 -0.00299
In7 0.00070 -0.00031 -0.00228
In8 0.00769 0.00810 -0.00964
In9 -0.00116 -0.00053 0.00292
In10 0.00002 -0.00001 0.00001
In11 -0.00170 -0.00224 -0.01361
In12 0.00266 0.00640 -0.00149
In13 0.00204 0.00122 0.00564
In14 0.00031 -0.00095 -0.00092
In15 -0.00111 -0.00015 -0.00500
In16 -0.01106 0.01353 0.01707

In4 moved by 0.00003 -0.01500 0.00006
Si1 0.00062 0.00004 -0.00072
Si2 -0.00061 -0.00011 0.00057
Si3 0.00065 0.00013 -0.00052
Si4 -0.00059 -0.00002 0.00053
Si5 0.00009 0.00007 -0.00031
Si6 -0.00014 -0.00007 0.00030
Si7 0.00016 0.00012 0.00177
Si8 -0.00039 -0.00028 -0.00165
Si9 -0.00002 0.00054 0.00099
Si10 0.00011 0.00002 -0.00077
Si11 0.00072 0.00020 -0.00284
Si12 0.00012 -0.00082 0.00335
Si13 0.00020 0.00031 -0.00063
Si14 -0.00028 -0.00034 0.00068
Si15 0.00043 -0.00009 -0.00027
Si16 -0.00037 0.00001 0.00018
Si17 0.00020 -0.00015 -0.00026
Si18 -0.00017 0.00016 0.00024
Si19 0.00032 0.00000 0.00159
Si20 -0.00009 0.00000 -0.00167
Si21 0.00003 -0.00021 0.00052
Si22 0.00010 -0.00024 -0.00063
Si23 0.00076 -0.00063 -0.00230
Si24 -0.00144 0.00029 0.00131
Ni1 0.00000 -0.00011 0.00115
Ni2 -0.00003 0.00010 -0.00115
Ni3 0.00017 -0.00032 0.00121
Ni4 0.00030 0.00008 -0.00012
Ni5 0.00015 0.00007 0.00117
Ni6 -0.00001 -0.00009 -0.00108
Ni7 0.00145 0.00018 -0.00259
Ni8 -0.00149 -0.00028 0.00205
Ni9 -0.00011 0.00008 -0.00131
Ni10 -0.00026 -0.00014 0.00021
Ni11 0.00097 0.00116 0.00062
Ni12 -0.00107 -0.00091 -0.00006
Ni13 0.00022 -0.00033 0.00113
Ni14 -0.00021 0.00030 -0.00122
Ni15 0.00001 0.00040 0.00126
Ni16 0.00029 0.00025 0.00008
Ni17 0.00041 0.00020 0.00102
Ni18 -0.00053 -0.00018 -0.00093
Ni19 0.00043 -0.00079 -0.00240
Ni20 -0.00077 0.00045 0.00272
Ni21 -0.00003 -0.00012 -0.00113
Ni22 -0.00032 -0.00022 0.00007
Ni23 0.00062 0.00065 -0.00038
Ni24 -0.00092 -0.00059 -0.00067
In1 -0.00003 -0.00002 0.00003
In2 -0.00327 -0.00078 -0.00246
In3 0.00870 -0.02487 -0.00155
In4 -0.00623 0.05147 0.00671
In5 -0.00158 0.00485 0.00322
In6 0.00203 0.00138 -0.00367
In7 0.00110 0.00000 -0.00349
In8 -0.01177 -0.01157 0.01672
In9 0.00323 0.00487 -0.01158
In10 -0.00002 0.00000 -0.00001
In11 0.00324 -0.00049 0.00332
In12 -0.00455 -0.01032 0.00991
In13 0.00048 -0.00063 0.00508
In14 0.00069 -0.00151 0.00008
In15 -0.00139 -0.00044 -0.00569
In16 0.00967 -0.01074 -0.01570

In4 moved by -0.00015 -0.00065 0.01498
Si1 0.00042 0.00004 -0.00057
Si2 -0.00052 -0.00006 0.00046
Si3 0.00054 0.00007 -0.00051
Si4 -0.00048 -0.00004 0.00047
Si5 0.00007 0.00008 -0.00036
Si6 -0.00013 -0.00012 0.00039
Si7 0.00012 0.00015 0.00168
Si8 -0.00023 -0.00030 -0.00185
Si9 0.00007 0.00021 0.00107
Si10 0.00026 -0.00019 -0.00035
Si11 0.00019 0.00029 -0.00313
Si12 -0.00021 -0.00172 0.00424
Si13 0.00020 0.00042 -0.00066
Si14 -0.00024 -0.00042 0.00057
Si15 0.00035 -0.00002 -0.00025
Si16 -0.00025 0.00002 0.00017
Si17 0.00026 -0.00012 -0.00038
Si18 -0.00029 0.00017 0.00036
Si19 0.00018 -0.00011 0.00136
Si20 -0.00016 0.00032 -0.00156
Si21 -0.00005 0.00009 0.00108
Si22 0.00027 -0.00002 -0.00051
Si23 0.00063 -0.00061 -0.00129
Si24 -0.00115 0.00218 0.00376
Ni1 0.00010 -0.00013 0.00106
Ni2 -0.00011 0.00012 -0.00100
Ni3 0.00026 -0.00008 0.00121
Ni4 0.00043 0.00009 -0.00048
Ni5 0.00010 0.00012 0.00108
Ni6 -0.00004 -0.00009 -0.00107
Ni7 0.00138 0.00013 -0.00272
Ni8 -0.00188 0.00003 0.00030
Ni9 -0.00005 0.00008 -0.00100
Ni10 -0.00041 -0.00013 0.00032
Ni11 0.00101 0.00190 -0.00180
Ni12 -0.00107 -0.00049 0.00046
Ni13 0.00022 -0.00027 0.00128
Ni14 -0.00027 0.00030 -0.00108
Ni15 -0.00009 0.00025 0.00123
Ni16 0.00037 0.00028 -0.00001
Ni17 0.00046 0.00011 0.00087
Ni18 -0.00046 -0.00023 -0.00099
Ni19 0.00048 -0.00069 -0.00305
Ni20 -0.00006 0.00076 0.00322
Ni21 0.00007 -0.00011 -0.00130
Ni22 -0.00035 -0.00026 0.00014
Ni23 0.00060 0.00040 -0.00206
Ni24 -0.00090 -0.00080 -0.00233
In1 0.00000 -0.00001 0.00011
In2 -0.00219 0.00009 -0.00065
In3 0.00451 0.00105 -0.00142
In4 0.00428 0.00123 -0.06502
In5 0.01474 -0.00069 0.03528
In6 0.00208 0.00153 -0.00341
In7 0.00126 -0.00015 -0.00338
In8 -0.00873 -0.01276 0.01038
In9 -0.00344 0.01307 0.00626
In10 0.00003 0.00000 0.00002
In11 0.00272 -0.00943 0.01492
In12 -0.00508 -0.01239 0.00200
In13 0.00205 0.00096 0.00487
In14 -0.00076 -0.00086 -0.00071
In15 -0.00136 0.00011 -0.00577
In16 -0.00971 0.01666 0.01002

In4 moved by 0.00015 0.00065 -0.01498
Si1 0.00075 0.00005 -0.00051
Si2 -0.00065 -0.00004 0.00063
Si3 0.00062 0.00007 -0.00048
Si4 -0.00068 -0.00010 0.00051
Si5 0.00010 0.00008 -0.00030
Si6 -0.00004 -0.00003 0.00027
Si7 0.00047 0.00008 0.00170
Si8 -0.00034 0.00007 -0.00153
Si9 -0.00033 0.00011 0.00040
Si10 0.00000 -0.00014 -0.00115
Si11 0.00023 0.00031 -0.00263
Si12 -0.00023 0.00111 0.00155
Si13 0.00035 0.00037 -0.00061
Si14 -0.00031 -0.00037 0.00070
Si15 0.00040 -0.00003 -0.00021
Si16 -0.00050 0.00002 0.00029
Si17 0.00021 -0.00014 -0.00028
Si18 -0.00017 0.00009 0.00029
Si19 0.00033 -0.00002 0.00154
Si20 -0.00034 -0.00020 -0.00134
Si21 -0.00021 0.00015 -0.00007
Si22 -0.00002 -0.00022 -0.00050
Si23 0.00126 -0.00070 -0.00285
Si24 -0.00074 -0.00087 0.00040
Ni1 -0.00006 -0.00011 0.00110
Ni2 0.00007 0.00012 -0.00116
Ni3 0.00012 -0.00016 0.00142
Ni4 0.00015 0.00010 -0.00013
Ni5 0.00011 0.00004 0.00119
Ni6 -0.00017 -0.00006 -0.00119
Ni7 0.00134 -0.00011 -0.00221
Ni8 -0.00083 -0.00004 0.00467
Ni9 -0.00033 0.00016 -0.00164
Ni10 -0.00016 -0.00006 0.00029
Ni11 0.00105 -0.00030 0.00219
Ni12 -0.00099 -0.00112 -0.00084
Ni13 0.00033 -0.00027 0.00090
Ni14 -0.00027 0.00025 -0.00110
Ni15 -0.00005 0.00010 0.00113
Ni16 0.00033 0.00025 -0.00013
Ni17 0.00047 0.00024 0.00112
Ni18 -0.00047 -0.00012 -0.00100
Ni19 0.00067 -0.00086 -0.00198
Ni20 -0.00108 0.00079 0.00182
Ni21 0.00008 -0.00025 -0.00105
Ni22 -0.00035 -0.00027 0.00000
Ni23 0.00110 0.00113 0.00391
Ni24 -0.00079 -0.00074 0.00053
In1 0.00000 0.00002 -0.00011
In2 -0.00456 0.00003 -0.00234
In3 0.00222 -0.00099 0.00443
In4 -0.00626 0.00107 0.07439
In5 -0.01567 0.00095 -0.02798
In6 0.00161 0.00166 -0.00325
In7 0.00058 -0.00018 -0.00234
In8 0.00480 0.00929 -0.00361
In9 0.00560 -0.00910 -0.01505
In10 -0.00002 -0.00001 -0.00002
In11 -0.00129 0.00718 -0.02619
In12 0.00305 0.00824 0.00673
In13 0.00048 -0.00036 0.00583
In14 0.00177 -0.00160 -0.00015
In15 -0.00115 -0.00070 -0.00491
In16 0.00844 -0.01386 -0.00907

In5 moved by 0.01500 0.00000 -0.00006
Si1 0.00040 -0.00017 -0.00049
Si2 -0.00059 -0.00002 0.00050
Si3 0.00060 0.00009 -0.00057
Si4 -0.00057 -0.00001 0.00044
Si5 -0.00001 0.00010 -0.00043
Si6 -0.00010 -0.00008 0.00033
Si7 0.00031 0.00009 0.00181
Si8 -0.00030 -0.00030 -0.00158
Si9 0.00303 -0.00029 0.00330
Si10 0.00015 -0.00011 -0.00086
Si11 0.00031 0.00034 -0.00284
Si12 0.00561 0.00310 0.00007
Si13 0.00003 0.00058 -0.00054
Si14 -0.00024 -0.00042 0.00062
Si15 0.00039 -0.00005 -0.00020
Si16 -0.00047 -0.00001 0.00010
Si17 0.00014 -0.00020 -0.00041
Si18 -0.00020 0.00014 0.00033
Si19 0.00030 -0.00006 0.00165
Si20 -0.00033 0.00018 -0.00125
Si21 0.00205 0.00038 0.00061
Si22 0.00007 -0.00019 -0.00046
Si23 0.00100 -0.00071 -0.00202
Si24 0.00588 -0.00234 -0.00164
Ni1 0.00003 -0.00017 0.00091
Ni2 -0.00010 0.00012 -0.00111
Ni3 0.00027 -0.00012 0.00019
Ni4 0.00013 0.00014 0.00045
Ni5 0.00011 0.00005 0.00115
Ni6 -0.00005 -0.00015 -0.00109
Ni7 0.00145 -0.00003 -0.00258
Ni8 -0.00174 0.00015 -0.00841
Ni9 -0.00015 0.00012 -0.00141
Ni10 -0.00030 -0.00005 0.00032
Ni11 0.00025 -0.00085 0.00374
Ni12 -0.00106 -0.00095 -0.00050
Ni13 0.00032 -0.00026 0.00154
Ni14 -0.00029 0.00026 -0.00112
Ni15 0.00006 0.00012 0.00193
Ni16 0.00037 0.00023 -0.00001
Ni17 0.00046 0.00021 0.00104
Ni18 -0.00042 -0.00008 -0.00086
Ni19 0.00071 -0.00082 -0.00250
Ni20 0.00159 0.00067 0.00423
Ni21 0.00011 -0.00019 -0.00099
Ni22 -0.00033 -0.00026 -0.00004
Ni23 0.00092 0.00361 0.00559
Ni24 -0.00086 -0.00071 -0.00065
In1 0.00007 0.00001 0.00014
In2 -0.00377 0.00034 -0.00137
In3 0.00324 0.00092 0.00184
In4 0.00420 0.00205 0.02010
In5 -0.05224 0.00084 0.00405
In6 0.00181 0.00165 -0.00344
In7 0.00069 -0.00021 -0.00260
In8 0.01268 -0.01382 -0.00384
In9 0.00085 0.00191 -0.00484
In10 0.00006 -0.00001 0.00004
In11 0.00181 -0.00153 -0.00479
In12 -0.00105 -0.00169 0.00382
In13 -0.00183 0.00020 0.00556
In14 0.00081 -0.00152 -0.00035
In15 -0.00131 -0.00049 -0.00516
In16 0.01507 0.01023 -0.00546

In5 moved by -0.01500 0.00000 0.00006
Si1 0.00077 0.00026 -0.00059
Si2 -0.00059 -0.00007 0.00059
Si3 0.00057 0.00005 -0.00041
Si4 -0.00060 -0.00013 0.00055
Si5 0.00018 0.00005 -0.00023
Si6 -0.00007 -0.00007 0.00033
Si7 0.00027 0.00014 0.00157
Si8 -0.00027 0.00008 -0.00178
Si9 -0.00329 0.00061 -0.00169
Si10 0.00011 -0.00021 -0.00064
Si11 0.00012 0.00025 -0.00292
Si12 -0.00612 -0.00391 0.00590
Si13 0.00051 0.00021 -0.00073
Si14 -0.00030 -0.00037 0.00065
Si15 0.00036 0.00001 -0.00025
Si16 -0.00028 0.00005 0.00036
Si17 0.00032 -0.00006 -0.00025
Si18 -0.00026 0.00012 0.00032
Si19 0.00021 -0.00007 0.00125
Si20 -0.00017 -0.00006 -0.00165
Si21 -0.00233 -0.00014 0.00037
Si22 0.00019 -0.00006 -0.00054
Si23 0.00089 -0.00059 -0.00212
Si24 -0.00784 0.00384 0.00598
Ni1 0.00001 -0.00007 0.00125
Ni2 0.00006 0.00012 -0.00106
Ni3 0.00012 -0.00012 0.00245
Ni4 0.00043 0.00005 -0.00107
Ni5 0.00010 0.00010 0.00111
Ni6 -0.00017 0.00000 -0.00118
Ni7 0.00126 0.00005 -0.00236
Ni8 -0.00087 -0.00018 0.01331
Ni9 -0.00023 0.00012 -0.00123
Ni10 -0.00027 -0.00014 0.00029
Ni11 0.00173 0.00242 -0.00329
Ni12 -0.00099 -0.00064 0.00011
Ni13 0.00022 -0.00029 0.00064
Ni14 -0.00025 0.00029 -0.00106
Ni15 -0.00020 0.00023 0.00040
Ni16 0.00031 0.00030 -0.00015
Ni17 0.00048 0.00014 0.00095
Ni18 -0.00052 -0.00028 -0.00113
Ni19 0.00045 -0.00072 -0.00252
Ni20 -0.00275 0.00088 0.00080
Ni21 0.00003 -0.00016 -0.00136
Ni22 -0.00036 -0.00027 0.00018
Ni23 0.00068 -0.00203 -0.00367
Ni24 -0.00083 -0.00082 -0.00117
In1 -0.00007 -0.00001 -0.00014
In2 -0.00297 -0.00023 -0.00162
In3 0.00352 -0.00101 0.00111
In4 -0.00564 0.00065 -0.01022
In5 0.05022 -0.00056 0.00213
In6 0.00191 0.00154 -0.00322
In7 0.00112 -0.00011 -0.00317
In8 -0.01623 0.00995 0.01017
In9 0.00121 0.00228 -0.00378
In10 -0.00006 0.00001 -0.00004
In11 -0.00025 -0.00114 -0.00548
In12 -0.00100 -0.00249 0.00479
In13 0.00437 0.00038 0.00514
In14 0.00019 -0.00093 -0.00047
In15 -0.00120 -0.00010 -0.00552
In16 -0.01591 -0.00712 0.00598

In5 moved by -0.00003 0.01500 -0.00006
Si1 0.00061 0.00034 -0.00073
Si2 -0.00060 -0.00011 0.00057
Si3 0.00062 0.00002 -0.00058
Si4 -0.00058 0.00006 0.00056
Si5 0.00006 0.00005 -0.00025
Si6 -0.00006 -0.00010 0.00031
Si7 0.00031 0.00011 0.00161
Si8 -0.00016 0.00028 -0.00242
Si9 0.00002 -0.00238 0.00078
Si10 0.00013 -0.00018 -0.00079
Si11 0.00023 0.00028 -0.00295
Si12 0.00320 0.00597 -0.00441
Si13 0.00037 0.00062 -0.00045
Si14 -0.00027 -0.00036 0.00061
Si15 0.00039 0.00003 -0.00030
Si16 -0.00047 -0.00027 0.00037
Si17 0.00027 -0.00005 -0.00040
Si18 -0.00024 0.00018 0.00035
Si19 0.00020 -0.00006 0.00141
Si20 -0.00068 0.00030 -0.00087
Si21 0.00006 0.00539 0.00043
Si22 0.00017 -0.00008 -0.00048
Si23 0.00109 -0.00074 -0.00205
Si24 -0.00551 0.00669 0.01125
Ni1 -0.00003 -0.00033 0.00113
Ni2 -0.00002 0.00017 -0.00113
Ni3 0.00019 0.00015 0.00129
Ni4 0.00039 -0.00019 -0.00035
Ni5 0.00011 0.00010 0.00110
Ni6 -0.00020 -0.00015 -0.00135
Ni7 0.00137 -0.00003 -0.00239
Ni8 -0.00089 -0.00251 0.00173
Ni9 -0.00021 0.00007 -0.00125
Ni10 -0.00030 -0.00007 0.00033
Ni11 -0.00341 0.01099 -0.00945
Ni12 -0.00107 -0.00071 -0.00031
Ni13 0.00025 -0.00009 0.00115
Ni14 -0.00023 0.00030 -0.00103
Ni15 -0.00004 0.00013 0.00097
Ni16 0.00028 -0.00016 -0.00010
Ni17 0.00045 0.00014 0.00114
Ni18 -0.00039 -0.00027 -0.00092
Ni19 0.00056 -0.00076 -0.00240
Ni20 -0.00056 -0.00127 0.00226
Ni21 0.00008 -0.00024 -0.00121
Ni22 -0.00036 -0.00023 0.00016
Ni23 0.00714 0.01433 0.01424
Ni24 -0.00088 -0.00072 -0.00073
In1 0.00002 -0.00002 0.00003
In2 -0.00321 0.00000 -0.00131
In3 0.00503 0.00163 0.00341
In4 -0.00125 -0.00337 0.00405
In5 -0.00078 -0.06631 -0.00261
In6 0.00180 0.00176 -0.00336
In7 0.00085 -0.00018 -0.00299
In8 -0.01436 0.00978 0.01123
In9 0.00108 0.00191 -0.00412
In10 -0.00004 0.00002 -0.00007
In11 0.00052 -0.00149 -0.00513
In12 -0.00051 -0.00127 0.00361
In13 0.00037 0.01218 0.00529
In14 0.00039 -0.00118 -0.00066
In15 -0.00110 -0.00010 -0.00533
In16 0.00981 0.01200 -0.00651

In5 moved by 0.00003 -0.01500 0.00006
Si1 0.00056 -0.00024 -0.00035
Si2 -0.00058 0.00001 0.00052
Si3 0.00055 0.00012 -0.00041
Si4 -0.00059 -0.00021 0.00043
Si5 0.00011 0.00010 -0.00040
Si6 -0.00011 -0.00006 0.00035
Si7 0.00027 0.00012 0.00177
Si8 -0.00042 -0.00050 -0.00095
Si9 -0.00029 0.00270 0.00066
Si10 0.00013 -0.00014 -0.00070
Si11 0.00020 0.00031 -0.00280
Si12 -0.00389 -0.00670 0.01050
Si13 0.00018 0.00016 -0.00082
Si14 -0.00028 -0.00043 0.00066
Si15 0.00037 -0.00008 -0.00016
Si16 -0.00028 0.00032 0.00009
Si17 0.00020 -0.00020 -0.00025
Si18 -0.00022 0.00007 0.00030
Si19 0.00031 -0.00007 0.00149
Si20 0.00015 -0.00019 -0.00201
Si21 -0.00026 -0.00514 0.00057
Si22 0.00009 -0.00016 -0.00053
Si23 0.00080 -0.00056 -0.00208
Si24 0.00336 -0.00529 -0.00675
Ni1 0.00007 0.00009 0.00104
Ni2 -0.00001 0.00007 -0.00103
Ni3 0.00019 -0.00038 0.00136
Ni4 0.00019 0.00038 -0.00027
Ni5 0.00010 0.00005 0.00117
Ni6 -0.00002 0.00000 -0.00091
Ni7 0.00134 0.00005 -0.00254
Ni8 -0.00173 0.00250 0.00301
Ni9 -0.00018 0.00017 -0.00139
Ni10 -0.00028 -0.00012 0.00028
Ni11 0.00574 -0.00992 0.01050
Ni12 -0.00099 -0.00089 -0.00010
Ni13 0.00029 -0.00046 0.00102
Ni14 -0.00031 0.00024 -0.00115
Ni15 -0.00010 0.00022 0.00135
Ni16 0.00040 0.00069 -0.00003
Ni17 0.00048 0.00022 0.00086
Ni18 -0.00055 -0.00009 -0.00107
Ni19 0.00059 -0.00079 -0.00262
Ni20 -0.00063 0.00280 0.00277
Ni21 0.00006 -0.00011 -0.00114
Ni22 -0.00033 -0.00030 -0.00002
Ni23 -0.00510 -0.01219 -0.01160
Ni24 -0.00081 -0.00081 -0.00110
In1 -0.00002 0.00002 -0.00003
In2 -0.00354 0.00011 -0.00166
In3 0.00171 -0.00176 -0.00049
In4 -0.00016 0.00602 0.00643
In5 -0.00229 0.06656 0.00690
In6 0.00192 0.00143 -0.00330
In7 0.00096 -0.00012 -0.00278
In8 0.01117 -0.01332 -0.00489
In9 0.00097 0.00229 -0.00449
In10 0.00004 -0.00001 0.00007
In11 0.00101 -0.00118 -0.00514
In12 -0.00153 -0.00293 0.00497
In13 0.00217 -0.01152 0.00540
In14 0.00060 -0.00127 -0.00015
In15 -0.00141 -0.00049 -0.00535
In16 -0.01038 -0.00922 0.00703

In5 moved by -0.00015 -0.00065 0.01498
Si1 0.00068 -0.00019 -0.00039
Si2 -0.00054 -0.00006 0.00048
Si3 0.00053 0.00010 -0.00042
Si4 -0.00067 -0.00006 0.00085
Si5 0.00004 0.00006 -0.00028
Si6 -0.00005 -0.00010 0.00028
Si7 0.00038 0.00010 0.00178
Si8 -0.00061 -0.00224 0.00088
Si9 0.00243 0.00033 0.00912
Si10 0.00010 -0.00024 -0.00082
Si11 -0.00005 0.00033 -0.00306
Si12 -0.00608 -0.00964 0.00701
Si13 0.00030 0.00059 -0.00046
Si14 -0.00026 -0.00041 0.00061
Si15 0.00030 -0.00002 -0.00012
Si16 -0.00043 0.00000 -0.00021
Si17 0.00020 -0.00012 -0.00032
Si18 -0.00020 0.00015 0.00024
Si19 0.00028 -0.00008 0.00152
Si20 -0.00061 0.00220 0.00114
Si21 0.00070 -0.00002 0.00317
Si22 0.00018 -0.00013 -0.00041
Si23 0.00084 -0.00076 -0.00234
Si24 -0.00687 0.00943 0.00543
Ni1 -0.00013 -0.00011 0.00078
Ni2 -0.00002 0.00009 -0.00108
Ni3 0.00020 -0.00013 0.00018
Ni4 0.00062 0.00019 -0.00108
Ni5 0.00009 0.00010 0.00100
Ni6 -0.00009 -0.00001 -0.00122
Ni7 0.00138 -0.00001 -0.00220
Ni8 -0.01181 -0.00021 0.03935
Ni9 -0.00020 0.00010 -0.00139
Ni10 -0.00031 -0.00010 0.00039
Ni11 0.00664 -0.00995 0.01086
Ni12 -0.00093 -0.00091 -0.00004
Ni13 0.00044 -0.00026 0.00147
Ni14 -0.00024 0.00026 -0.00094
Ni15 0.00038 0.00020 0.00167
Ni16 0.00018 0.00029 0.00016
Ni17 0.00048 0.00022 0.00091
Ni18 -0.00041 -0.00027 -0.00107
Ni19 0.00070 -0.00072 -0.00246
Ni20 -0.00048 0.00104 0.00156
Ni21 -0.00002 -0.00019 -0.00106
Ni22 -0.00031 -0.00023 0.00000
Ni23 0.00747 0.01381 0.01390
Ni24 -0.00061 -0.00073 -0.00054
In1 0.00002 0.00003 0.00007
In2 -0.00346 0.00000 -0.00131
In3 0.00458 0.00096 0.00209
In4 0.01460 0.00127 0.03600
In5 0.00078 -0.00217 -0.11295
In6 0.00172 0.00148 -0.00285
In7 0.00119 -0.00026 -0.00235
In8 -0.00816 0.00743 0.00337
In9 0.00020 0.00230 -0.00444
In10 0.00009 -0.00002 0.00000
In11 0.00103 -0.00073 -0.00562
In12 -0.00259 -0.00229 0.00561
In13 0.00176 -0.00040 0.00434
In14 0.00065 -0.00137 -0.00035
In15 -0.00124 -0.00021 -0.00510
In16 -0.00479 -0.00772 0.00064

In5 moved by 0.00015 0.00065 -0.01498
Si1 0.00049 0.00028 -0.00069
Si2 -0.00063 -0.00004 0.00061
Si3 0.00064 0.00004 -0.00057
Si4 -0.00050 -0.00009 0.00014
Si5 0.00014 0.00010 -0.00037
Si6 -0.00013 -0.00006 0.00037
Si7 0.00019 0.00013 0.00160
Si8 0.00003 0.00196 -0.00421
Si9 -0.00259 -0.00001 -0.00740
Si10 0.00016 -0.00008 -0.00067
Si11 0.00048 0.00026 -0.00269
Si12 0.00544 0.00879 -0.00118
Si13 0.00025 0.00020 -0.00081
Si14 -0.00029 -0.00038 0.00067
Si15 0.00045 -0.00002 -0.00034
Si16 -0.00033 0.00005 0.00067
Si17 0.00026 -0.00014 -0.00033
Si18 -0.00027 0.00011 0.00041
Si19 0.00023 -0.00004 0.00139
Si20 0.00010 -0.00204 -0.00399
Si21 -0.00093 0.00027 -0.00213
Si22 0.00008 -0.00012 -0.00059
Si23 0.00105 -0.00053 -0.00179
Si24 0.00481 -0.00791 -0.00123
Ni1 0.00017 -0.00013 0.00137
Ni2 -0.00002 0.00015 -0.00108
Ni3 0.00020 -0.00011 0.00248
Ni4 -0.00006 0.00000 0.00048
Ni5 0.00012 0.00006 0.00127
Ni6 -0.00013 -0.00014 -0.00105
Ni7 0.00133 0.00002 -0.00274
Ni8 0.00831 0.00018 -0.03171
Ni9 -0.00019 0.00014 -0.00126
Ni10 -0.00027 -0.00009 0.00022
Ni11 -0.00434 0.01098 -0.01004
Ni12 -0.00114 -0.00068 -0.00036
Ni13 0.00011 -0.00028 0.00071
Ni14 -0.00030 0.00028 -0.00124
Ni15 -0.00052 0.00015 0.00066
Ni16 0.00051 0.00024 -0.00030
Ni17 0.00046 0.00014 0.00109
Ni18 -0.00053 -0.00009 -0.00093
Ni19 0.00046 -0.00083 -0.00257
Ni20 -0.00067 0.00051 0.00344
Ni21 0.00016 -0.00016 -0.00128
Ni22 -0.00038 -0.00030 0.00013
Ni23 -0.00552 -0.01171 -0.01172
Ni24 -0.00108 -0.00081 -0.00128
In1 -0.00002 -0.00003 -0.00007
In2 -0.00328 0.00012 -0.00168
In3 0.00216 -0.00108 0.00086
In4 -0.01706 0.00145 -0.02734
In5 -0.00114 0.00247 0.11611
In6 0.00200 0.00173 -0.00381
In7 0.00060 -0.00006 -0.00341
In8 0.00446 -0.01064 0.00344
In9 0.00186 0.00189 -0.00421
In10 -0.00009 0.00002 0.00000
In11 0.00054 -0.00195 -0.00462
In12 0.00053 -0.00188 0.00297
In13 0.00074 0.00098 0.00635
In14 0.00035 -0.00107 -0.00048
In15 -0.00128 -0.00040 -0.00557
In16 0.00382 0.01021 0.00030

In6 moved by 0.01500 0.00000 -0.00006
Si1 0.00060 0.00004 -0.00058
Si2 -0.00005 -0.00003 0.00063
Si3 0.00042 0.00006 -0.00055
Si4 -0.00058 -0.00008 0.00053
Si5 0.00010 0.00009 -0.00032
Si6 -0.00004 -0.00010 0.00021
Si7 0.00010 0.00018 0.00242
Si8 -0.00033 -0.00015 -0.00180
Si9 -0.00009 0.00025 0.00080
Si10 0.00074 0.00039 -0.00152
Si11 0.00579 0.00182 0.00569
Si12 -0.00022 -0.00045 0.00261
Si13 0.00032 0.00042 -0.00069
Si14 0.00011 -0.00049 0.00059
Si15 0.00027 0.00001 -0.00031
Si16 -0.00033 0.00005 0.00021
Si17 0.00027 -0.00014 -0.00034
Si18 -0.00020 0.00015 0.00027
Si19 -0.00035 -0.00033 0.00161
Si20 -0.00024 0.00010 -0.00160
Si21 -0.00003 0.00009 0.00045
Si22 0.00071 -0.00061 -0.00130
Si23 -0.00020 -0.00112 -0.00155
Si24 -0.00110 0.00064 0.00161
Ni1 0.00001 -0.00009 0.00120
Ni2 -0.00006 0.00018 -0.00121
Ni3 0.00014 -0.00003 0.00135
Ni4 0.00029 -0.00003 -0.00024
Ni5 0.00009 0.00011 0.00123
Ni6 -0.00008 -0.00008 -0.00108
Ni7 0.00172 -0.00077 -0.00169
Ni8 -0.00134 -0.00010 0.00248
Ni9 -0.00021 -0.00014 -0.00171
Ni10 -0.00034 -0.00036 0.00026
Ni11 0.00101 0.00093 0.00051
Ni12 -0.00043 -0.00082 0.00260
Ni13 0.00029 -0.00032 0.00116
Ni14 -0.00040 0.00023 -0.00118
Ni15 -0.00020 0.00024 0.00099
Ni16 0.00030 0.00025 0.00025
Ni17 0.00047 0.00010 0.00102
Ni18 -0.00045 -0.00024 -0.00110
Ni19 0.00123 0.00074 -0.00292
Ni20 -0.00050 0.00077 0.00268
Ni21 0.00004 0.00008 -0.00207
Ni22 -0.00044 0.00007 0.00027
Ni23 0.00090 0.00081 0.00124
Ni24 -0.00145 0.00019 -0.00045
In1 0.00000 0.00002 -0.00003
In2 0.01228 -0.00342 -0.00826
In3 0.00384 -0.00030 0.00043
In4 -0.00144 0.00116 0.00536
In5 -0.00096 0.00010 0.00274
In6 -0.06080 -0.00174 0.01027
In7 0.01546 -0.01331 -0.00981
In8 -0.00162 -0.00149 0.00352
In9 0.00069 0.00288 -0.00404
In10 0.00006 -0.00005 -0.00008
In11 0.00671 0.00833 -0.01134
In12 -0.00174 -0.00302 0.00533
In13 0.00148 0.00039 0.00530
In14 -0.00415 -0.00166 0.00000
In15 0.02402 0.00831 -0.01082
In16 -0.00005 0.00127 0.00080

In6 moved by -0.01500 0.00000 0.00006
Si1 0.00057 0.00006 -0.00050
Si2 -0.00111 -0.00007 0.00045
Si3 0.00074 0.00008 -0.00044
Si4 -0.00059 -0.00007 0.00045
Si5 0.00007 0.00007 -0.00034
Si6 -0.00013 -0.00006 0.00045
Si7 0.00048 0.00006 0.00097
Si8 -0.00025 -0.00009 -0.00158
Si9 -0.00017 0.00008 0.00069
Si10 -0.00046 -0.00070 0.00003
Si11 -0.00526 -0.00124 -0.01174
Si12 -0.00021 -0.00014 0.00314
Si13 0.00023 0.00037 -0.00058
Si14 -0.00065 -0.00030 0.00068
Si15 0.00048 -0.00006 -0.00016
Si16 -0.00042 -0.00001 0.00025
Si17 0.00019 -0.00012 -0.00032
Si18 -0.00027 0.00011 0.00038
Si19 0.00085 0.00020 0.00128
Si20 -0.00027 0.00002 -0.00130
Si21 -0.00022 0.00016 0.00055
Si22 -0.00045 0.00037 0.00030
Si23 0.00207 -0.00019 -0.00255
Si24 -0.00078 0.00065 0.00252
Ni1 0.00003 -0.00015 0.00097
Ni2 0.00002 0.00007 -0.00094
Ni3 0.00025 -0.00020 0.00129
Ni4 0.00029 0.00021 -0.00037
Ni5 0.00012 0.00004 0.00104
Ni6 -0.00014 -0.00007 -0.00118
Ni7 0.00101 0.00078 -0.00324
Ni8 -0.00137 0.00008 0.00246
Ni9 -0.00019 0.00037 -0.00094
Ni10 -0.00024 0.00017 0.00036
Ni11 0.00105 0.00066 -0.00011
Ni12 -0.00165 -0.00078 -0.00311
Ni13 0.00025 -0.00022 0.00102
Ni14 -0.00014 0.00031 -0.00099
Ni15 0.00006 0.00011 0.00136
Ni16 0.00039 0.00028 -0.00038
Ni17 0.00047 0.00025 0.00096
Ni18 -0.00049 -0.00012 -0.00089
Ni19 -0.00006 -0.00228 -0.00212
Ni20 -0.00065 0.00077 0.00235
Ni21 0.00010 -0.00043 -0.00028
Ni22 -0.00025 -0.00059 -0.00012
Ni23 0.00080 0.00073 0.00057
Ni24 -0.00025 -0.00170 -0.00130
In1 0.00001 -0.00002 0.00003
In2 -0.01912 0.00385 0.00608
In3 0.00288 0.00019 0.00250
In4 -0.00009 0.00150 0.00491
In5 -0.00085 0.00022 0.00303
In6 0.06404 0.00461 -0.01662
In7 -0.01346 0.01230 0.00365
In8 -0.00209 -0.00170 0.00315
In9 0.00138 0.00128 -0.00456
In10 -0.00006 0.00004 0.00008
In11 -0.00514 -0.01121 0.00129
In12 -0.00031 -0.00116 0.00328
In13 0.00103 0.00020 0.00539
In14 0.00516 -0.00083 -0.00083
In15 -0.02632 -0.00793 -0.00043
In16 -0.00094 0.00117 0.00003

In6 moved by -0.00003 0.01500 -0.00006
Si1 0.00071 0.00009 -0.00061
Si2 -0.00064 -0.00020 0.00068
Si3 0.00070 0.00000 -0.00072
Si4 -0.00063 -0.00001 0.00053
Si5 0.00004 0.00007 -0.00032
Si6 -0.00005 -0.00004 0.00035
Si7 0.00033 0.00040 0.00179
Si8 -0.00041 -0.00008 -0.00167
Si9 -0.00008 0.00026 0.00077
Si10 0.00018 -0.00041 -0.00014
Si11 0.00156 0.00051 -0.00312
Si12 -0.00036 -0.00025 0.00278
Si13 0.00031 0.00034 -0.00061
Si14 -0.00029 -0.00031 0.00076
Si15 0.00044 0.00002 -0.00007
Si16 -0.00040 -0.00004 0.00022
Si17 0.00021 -0.00014 -0.00037
Si18 -0.00024 0.00006 0.00028
Si19 0.00026 -0.00020 0.00173
Si20 -0.00025 0.00003 -0.00152
Si21 -0.00008 0.00010 0.00048
Si22 -0.00038 0.00024 -0.00166
Si23 0.00154 0.00001 -0.00257
Si24 -0.00112 0.00052 0.00208
Ni1 0.00002 -0.00014 0.00110
Ni2 -0.00003 0.00023 -0.00105
Ni3 0.00017 -0.00012 0.00134
Ni4 0.00029 0.00002 -0.00029
Ni5 0.00009 0.00003 0.00125
Ni6 -0.00009 -0.00010 -0.00122
Ni7 0.00178 0.00021 -0.00091
Ni8 -0.00127 -0.00004 0.00252
Ni9 0.00007 0.00008 -0.00150
Ni10 -0.00035 0.00026 0.00034
Ni11 0.00097 0.00089 0.00058
Ni12 -0.00118 -0.00055 0.00225
Ni13 0.00020 -0.00026 0.00109
Ni14 -0.00026 0.00026 -0.00155
Ni15 -0.00004 0.00027 0.00108
Ni16 0.00030 0.00030 -0.00002
Ni17 0.00041 0.00026 0.00104
Ni18 -0.00048 -0.00016 -0.00103
Ni19 0.00069 -0.00132 -0.00432
Ni20 -0.00056 0.00075 0.00235
Ni21 -0.00014 -0.00003 -0.00117
Ni22 -0.00018 0.00001 -0.00032
Ni23 0.00090 0.00088 0.00077
Ni24 -0.00057 -0.00055 -0.00167
In1 0.00000 0.00000 0.00004
In2 -0.00437 -0.00284 0.00756
In3 0.00353 -0.00031 0.00224
In4 -0.00117 0.00155 0.00508
In5 -0.00084 0.00032 0.00277
In6 -0.00151 -0.04008 0.00155
In7 -0.01070 0.01121 0.00639
In8 -0.00176 -0.00127 0.00330
In9 0.00131 0.00246 -0.00300
In10 0.00003 0.00000 0.00010
In11 0.00704 0.00837 -0.01548
In12 -0.00170 -0.00270 0.00392
In13 0.00132 0.00030 0.00497
In14 0.00077 0.00832 -0.00139
In15 0.00659 0.01140 -0.01811
In16 -0.00061 0.00112 0.00037

In6 moved by 0.00003 -0.01500 0.00006
Si1 0.00046 0.00000 -0.00047
Si2 -0.00053 0.00010 0.00040
Si3 0.00046 0.00014 -0.00026
Si4 -0.00054 -0.00013 0.00045
Si5 0.00012 0.00008 -0.00034
Si6 -0.00012 -0.00011 0.00031
Si7 0.00026 -0.00017 0.00160
Si8 -0.00017 -0.00015 -0.00171
Si9 -0.00018 0.00007 0.00072
Si10 0.00008 0.00008 -0.00135
Si11 -0.00105 0.00009 -0.00250
Si12 -0.00006 -0.00034 0.00298
Si13 0.00024 0.00045 -0.00066
Si14 -0.00026 -0.00048 0.00051
Si15 0.00031 -0.00006 -0.00039
Si16 -0.00035 0.00009 0.00024
Si17 0.00025 -0.00012 -0.00028
Si18 -0.00023 0.00019 0.00037
Si19 0.00024 0.00008 0.00118
Si20 -0.00025 0.00010 -0.00138
Si21 -0.00017 0.00015 0.00052
Si22 0.00064 -0.00048 0.00064
Si23 0.00034 -0.00128 -0.00158
Si24 -0.00077 0.00077 0.00205
Ni1 0.00001 -0.00010 0.00106
Ni2 -0.00001 0.00001 -0.00112
Ni3 0.00022 -0.00012 0.00130
Ni4 0.00029 0.00016 -0.00032
Ni5 0.00012 0.00012 0.00103
Ni6 -0.00012 -0.00005 -0.00105
Ni7 0.00093 -0.00018 -0.00407
Ni8 -0.00144 0.00003 0.00241
Ni9 -0.00046 0.00016 -0.00114
Ni10 -0.00022 -0.00045 0.00026
Ni11 0.00109 0.00070 -0.00019
Ni12 -0.00091 -0.00104 -0.00258
Ni13 0.00034 -0.00029 0.00109
Ni14 -0.00028 0.00028 -0.00064
Ni15 -0.00010 0.00009 0.00127
Ni16 0.00039 0.00023 -0.00011
Ni17 0.00052 0.00010 0.00095
Ni18 -0.00046 -0.00020 -0.00096
Ni19 0.00047 -0.00024 -0.00069
Ni20 -0.00059 0.00079 0.00268
Ni21 0.00028 -0.00031 -0.00118
Ni22 -0.00051 -0.00054 0.00047
Ni23 0.00080 0.00066 0.00106
Ni24 -0.00109 -0.00098 -0.00019
In1 0.00000 0.00000 -0.00003
In2 -0.00236 0.00280 -0.01048
In3 0.00321 0.00019 0.00071
In4 -0.00035 0.00113 0.00520
In5 -0.00096 0.00000 0.00300
In6 0.00470 0.04347 -0.00812
In7 0.01299 -0.01190 -0.01249
In8 -0.00196 -0.00191 0.00336
In9 0.00075 0.00172 -0.00559
In10 -0.00003 0.00000 -0.00010
In11 -0.00584 -0.01131 0.00564
In12 -0.00035 -0.00148 0.00469
In13 0.00119 0.00030 0.00571
In14 0.00020 -0.01047 0.00052
In15 -0.00882 -0.01177 0.00713
In16 -0.00038 0.00132 0.00046

In6 moved by -0.00015 -0.00065 0.01498
Si1 0.00068 0.00000 -0.00063
Si2 -0.00049 0.00000 0.00050
Si3 0.00045 0.00008 -0.00042
Si4 -0.00060 -0.00009 0.00047
Si5 0.00010 0.00005 -0.00044
Si6 -0.00010 -0.00009 0.00050
Si7 0.00103 0.00006 0.00308
Si8 -0.00034 -0.00018 -0.00161
Si9 -0.00001 0.00033 0.00068
Si10 0.00035 0.00036 0.00145
Si11 0.01233 0.00173 0.02045
Si12 -0.00011 -0.00028 0.00277
Si13 0.00030 0.00042 -0.00069
Si14 -0.00017 -0.00040 0.00034
Si15 0.00025 -0.00003 -0.00025
Si16 -0.00039 0.00005 0.00021
Si17 0.00019 -0.00011 -0.00038
Si18 -0.00013 0.00014 0.00048
Si19 0.00011 -0.00006 0.00152
Si20 -0.00027 0.00004 -0.00139
Si21 -0.00006 0.00002 0.00050
Si22 0.00046 -0.00065 0.00192
Si23 0.00159 -0.00071 -0.00185
Si24 -0.00123 0.00068 0.00156
Ni1 0.00000 -0.00010 0.00112
Ni2 0.00007 0.00002 -0.00108
Ni3 0.00019 -0.00008 0.00118
Ni4 0.00028 0.00008 -0.00022
Ni5 0.00012 0.00007 0.00111
Ni6 -0.00012 -0.00007 -0.00112
Ni7 0.00106 -0.00049 -0.00185
Ni8 -0.00132 -0.00009 0.00257
Ni9 -0.00055 0.00013 -0.00127
Ni10 -0.00025 -0.00013 0.00060
Ni11 0.00112 0.00075 -0.00001
Ni12 -0.00367 -0.00108 0.00335
Ni13 0.00028 -0.00029 0.00105
Ni14 -0.00013 0.00036 -0.00111
Ni15 -0.00014 0.00022 0.00108
Ni16 0.00033 0.00026 0.00005
Ni17 0.00053 0.00018 0.00103
Ni18 -0.00041 -0.00018 -0.00108
Ni19 0.00003 -0.00007 -0.00172
Ni20 -0.00054 0.00076 0.00261
Ni21 -0.00022 -0.00026 -0.00108
Ni22 -0.00041 -0.00027 0.00038
Ni23 0.00100 0.00073 0.00118
Ni24 -0.00096 -0.00104 -0.00047
In1 0.00002 0.00012 0.00007
In2 -0.01180 0.00846 0.00872
In3 0.00217 -0.00012 0.00159
In4 -0.00063 0.00167 0.00507
In5 -0.00101 0.00012 0.00337
In6 0.01631 0.00815 -0.05924
In7 -0.00572 0.00751 -0.00292
In8 -0.00168 -0.00163 0.00354
In9 0.00186 0.00173 -0.00428
In10 0.00007 -0.00011 0.00001
In11 -0.00654 -0.01519 0.00180
In12 0.00032 -0.00222 0.00653
In13 0.00116 0.00007 0.00579
In14 0.00106 -0.00206 -0.00154
In15 -0.00584 -0.00855 -0.00466
In16 0.00002 0.00126 0.00106

In6 moved by 0.00015 0.00065 -0.01498
Si1 0.00050 0.00010 -0.00045
Si2 -0.00068 -0.00009 0.00058
Si3 0.00072 0.00006 -0.00056
Si4 -0.00056 -0.00005 0.00052
Si5 0.00007 0.00011 -0.00022
Si6 -0.00007 -0.00006 0.00017
Si7 -0.00043 0.00017 0.00028
Si8 -0.00024 -0.00006 -0.00177
Si9 -0.00025 -0.00001 0.00080
Si10 -0.00009 -0.00072 -0.00297
Si11 -0.01274 -0.00123 -0.02771
Si12 -0.00031 -0.00030 0.00299
Si13 0.00025 0.00036 -0.00058
Si14 -0.00038 -0.00039 0.00094
Si15 0.00050 -0.00002 -0.00021
Si16 -0.00036 0.00000 0.00025
Si17 0.00027 -0.00014 -0.00028
Si18 -0.00033 0.00012 0.00017
Si19 0.00040 -0.00006 0.00137
Si20 -0.00024 0.00008 -0.00152
Si21 -0.00019 0.00023 0.00050
Si22 -0.00020 0.00044 -0.00297
Si23 0.00030 -0.00059 -0.00229
Si24 -0.00066 0.00062 0.00259
Ni1 0.00004 -0.00014 0.00104
Ni2 -0.00011 0.00022 -0.00108
Ni3 0.00019 -0.00015 0.00146
Ni4 0.00030 0.00011 -0.00039
Ni5 0.00010 0.00008 0.00115
Ni6 -0.00009 -0.00008 -0.00115
Ni7 0.00166 0.00052 -0.00311
Ni8 -0.00139 0.00007 0.00238
Ni9 0.00017 0.00010 -0.00138
Ni10 -0.00032 -0.00006 0.00001
Ni11 0.00094 0.00085 0.00042
Ni12 0.00184 -0.00053 -0.00421
Ni13 0.00026 -0.00026 0.00112
Ni14 -0.00041 0.00019 -0.00107
Ni15 0.00000 0.00013 0.00128
Ni16 0.00036 0.00027 -0.00019
Ni17 0.00041 0.00018 0.00096
Ni18 -0.00052 -0.00018 -0.00092
Ni19 0.00112 -0.00147 -0.00335
Ni20 -0.00062 0.00078 0.00242
Ni21 0.00036 -0.00009 -0.00128
Ni22 -0.00028 -0.00026 -0.00025
Ni23 0.00070 0.00080 0.00063
Ni24 -0.00074 -0.00049 -0.00136
In1 -0.00002 -0.00012 -0.00007
In2 0.00479 -0.00810 -0.01148
In3 0.00457 0.00000 0.00139
In4 -0.00087 0.00101 0.00520
In5 -0.00079 0.00019 0.00241
In6 -0.01161 -0.00479 0.05409
In7 0.00752 -0.00781 -0.00273
In8 -0.00204 -0.00155 0.00311
In9 0.00020 0.00245 -0.00434
In10 -0.00007 0.00012 -0.00001
In11 0.00784 0.01216 -0.01195
In12 -0.00239 -0.00201 0.00215
In13 0.00134 0.00051 0.00489
In14 -0.00004 -0.00040 0.00072
In15 0.00337 0.00800 -0.00589
In16 -0.00102 0.00120 -0.00024

In9 moved by 0.01500 0.00000 -0.00006
Si1 0.00055 0.00008 -0.00054
Si2 -0.00065 -0.00007 0.00067
Si3 0.00061 0.00003 -0.00061
Si4 -0.00048 -0.00011 0.00041
Si5 0.00010 0.00008 -0.00037
Si6 -0.00008 -0.00011 0.00027
Si7 0.00031 0.00004 0.00183
Si8 -0.00046 -0.00012 -0.00173
Si9 -0.00019 0.00028 0.00063
Si10 0.00014 -0.00023 -0.00068
Si11 0.00023 0.00000 -0.00292
Si12 0.00028 -0.00018 0.00368
Si13 0.00022 0.00035 -0.00064
Si14 -0.00032 -0.00040 0.00057
Si15 0.00038 -0.00001 -0.00030
Si16 -0.00032 0.00007 0.00022
Si17 0.00022 -0.00014 -0.00037
Si18 -0.00026 0.00014 0.00028
Si19 0.00018 0.00002 0.00200
Si20 -0.00022 -0.00001 -0.00146
Si21 -0.00037 0.00010 0.00047
Si22 0.00001 0.00000 -0.00042
Si23 0.00104 -0.00022 -0.00190
Si24 -0.00095 0.00098 0.00219
Ni1 -0.00005 -0.00005 0.00118
Ni2 -0.00003 0.00008 -0.00098
Ni3 0.00032 -0.00006 0.00150
Ni4 0.00030 0.00015 -0.00040
Ni5 0.00006 0.00011 0.00128
Ni6 -0.00015 -0.00008 -0.00113
Ni7 0.00127 0.00031 -0.00391
Ni8 -0.00157 -0.00021 0.00205
Ni9 -0.00020 0.00026 -0.00156
Ni10 -0.00020 0.00001 -0.00002
Ni11 0.00095 0.00076 0.00026
Ni12 -0.00103 -0.00057 -0.00077
Ni13 0.00022 -0.00035 0.00122
Ni14 -0.00026 0.00029 -0.00110
Ni15 -0.00007 0.00018 0.00138
Ni16 0.00043 0.00023 -0.00012
Ni17 0.00057 0.00020 0.00110
Ni18 -0.00048 -0.00015 -0.00104
Ni19 0.00051 -0.00089 -0.00312
Ni20 -0.00063 0.00085 0.00247
Ni21 0.00010 -0.00028 -0.00117
Ni22 -0.00024 -0.00035 -0.00030
Ni23 0.00072 0.00103 0.00055
Ni24 -0.00073 -0.00083 -0.00045
In1 -0.00003 0.00000 0.00000
In2 0.00256 -0.01565 -0.00624
In3 0.01073 0.01040 -0.00465
In4 0.01774 -0.00069 0.00101
In5 -0.00109 0.00020 0.00205
In6 0.00151 0.00186 -0.00249
In7 0.00087 0.00036 -0.00443
In8 -0.00258 -0.00227 0.00464
In9 -0.03901 0.00379 0.00424
In10 -0.00003 0.00001 -0.00004
In11 0.01433 0.00256 -0.00903
In12 -0.00709 -0.00274 0.00453
In13 0.00104 -0.00019 0.00581
In14 0.00360 -0.00031 0.01151
In15 -0.00138 -0.00013 -0.00600
In16 -0.00095 0.00156 0.00085

In9 moved by -0.01500 0.00000 0.00006
Si1 0.00062 0.00002 -0.00055
Si2 -0.00052 -0.00002 0.00041
Si3 0.00055 0.00011 -0.00037
Si4 -0.00068 -0.00003 0.00057
Si5 0.00007 0.00007 -0.00029
Si6 -0.00009 -0.00005 0.00038
Si7 0.00027 0.00020 0.00156
Si8 -0.00012 -0.00011 -0.00166
Si9 -0.00007 0.00005 0.00086
Si10 0.00013 -0.00009 -0.00081
Si11 0.00019 0.00059 -0.00284
Si12 -0.00070 -0.00042 0.00208
Si13 0.00033 0.00043 -0.00063
Si14 -0.00023 -0.00039 0.00069
Si15 0.00037 -0.00004 -0.00016
Si16 -0.00043 -0.00002 0.00024
Si17 0.00024 -0.00012 -0.00028
Si18 -0.00020 0.00012 0.00037
Si19 0.00033 -0.00014 0.00090
Si20 -0.00028 0.00013 -0.00145
Si21 0.00012 0.00014 0.00054
Si22 0.00024 -0.00026 -0.00057
Si23 0.00083 -0.00107 -0.00224
Si24 -0.00093 0.00032 0.00195
Ni1 0.00009 -0.00019 0.00098
Ni2 0.00000 0.00016 -0.00118
Ni3 0.00007 -0.00018 0.00115
Ni4 0.00027 0.00004 -0.00021
Ni5 0.00015 0.00004 0.00099
Ni6 -0.00006 -0.00007 -0.00114
Ni7 0.00145 -0.00030 -0.00105
Ni8 -0.00115 0.00019 0.00289
Ni9 -0.00019 -0.00003 -0.00109
Ni10 -0.00037 -0.00020 0.00063
Ni11 0.00111 0.00084 0.00011
Ni12 -0.00103 -0.00103 0.00040
Ni13 0.00032 -0.00020 0.00096
Ni14 -0.00028 0.00026 -0.00108
Ni15 -0.00007 0.00017 0.00096
Ni16 0.00026 0.00030 -0.00002
Ni17 0.00037 0.00015 0.00089
Ni18 -0.00046 -0.00021 -0.00095
Ni19 0.00064 -0.00065 -0.00190
Ni20 -0.00052 0.00069 0.00257
Ni21 0.00003 -0.00007 -0.00118
Ni22 -0.00046 -0.00018 0.00044
Ni23 0.00098 0.00050 0.00126
Ni24 -0.00096 -0.00071 -0.00140
In1 0.00003 0.00000 0.00000
In2 -0.00933 0.01540 0.00315
In3 -0.00395 -0.01080 0.00782
In4 -0.01935 0.00373 0.00996
In5 -0.00073 0.00010 0.00370
In6 0.00220 0.00130 -0.00416
In7 0.00094 -0.00066 -0.00133
In8 -0.00115 -0.00093 0.00202
In9 0.04098 0.00037 -0.01313
In10 0.00003 -0.00001 0.00004
In11 -0.01269 -0.00471 -0.00150
In12 0.00506 -0.00158 0.00404
In13 0.00146 0.00078 0.00489
In14 -0.00254 -0.00214 -0.01249
In15 -0.00115 -0.00048 -0.00469
In16 -0.00003 0.00088 -0.00005

In9 moved by -0.00003 0.01500 -0.00006
Si1 0.00070 -0.00007 -0.00043
Si2 -0.00059 -0.00003 0.00047
Si3 0.00054 0.00005 -0.00045
Si4 -0.00057 -0.00002 0.00043
Si5 0.00004 0.00001 -0.00037
Si6 -0.00009 -0.00009 0.00029
Si7 0.00016 0.00021 0.00179
Si8 -0.00035 -0.00015 -0.00187
Si9 -0.00010 0.00002 0.00042
Si10 0.00024 0.00008 -0.00068
Si11 0.00024 0.00076 -0.00263
Si12 -0.00039 -0.00025 0.00257
Si13 0.00031 0.00061 -0.00061
Si14 -0.00029 -0.00043 0.00054
Si15 0.00041 0.00004 -0.00023
Si16 -0.00040 -0.00002 0.00024
Si17 0.00027 -0.00010 -0.00030
Si18 -0.00022 0.00015 0.00040
Si19 0.00038 -0.00013 0.00134
Si20 -0.00039 0.00016 -0.00161
Si21 -0.00008 0.00024 0.00048
Si22 0.00013 -0.00052 -0.00059
Si23 0.00059 -0.00096 -0.00292
Si24 -0.00058 0.00069 0.00256
Ni1 0.00005 -0.00026 0.00113
Ni2 -0.00006 0.00012 -0.00110
Ni3 0.00034 -0.00009 0.00138
Ni4 0.00022 0.00013 -0.00021
Ni5 0.00012 0.00010 0.00119
Ni6 -0.00016 -0.00005 -0.00122
Ni7 0.00153 -0.00013 -0.00199
Ni8 -0.00144 -0.00004 0.00247
Ni9 -0.00021 0.00003 -0.00135
Ni10 -0.00029 -0.00012 0.00029
Ni11 0.00116 0.00066 0.00056
Ni12 -0.00102 -0.00062 -0.00040
Ni13 0.00027 -0.00019 0.00112
Ni14 -0.00033 0.00027 -0.00109
Ni15 -0.00020 0.00021 0.00114
Ni16 0.00040 0.00016 0.00006
Ni17 0.00046 0.00015 0.00096
Ni18 -0.00044 -0.00019 -0.00096
Ni19 0.00051 -0.00040 -0.00231
Ni20 -0.00044 0.00089 0.00297
Ni21 0.00012 -0.00018 -0.00118
Ni22 -0.00040 -0.00023 0.00021
Ni23 0.00073 0.00099 0.00155
Ni24 -0.00084 -0.00076 -0.00116
In1 0.00002 0.00006 0.00004
In2 -0.01938 0.02527 0.00695
In3 0.01354 0.01035 -0.00936
In4 -0.00160 -0.00142 0.01607
In5 -0.00108 -0.00003 0.00308
In6 0.00264 0.00196 -0.00367
In7 0.00131 0.00068 -0.00305
In8 -0.00278 -0.00221 0.00317
In9 0.00239 -0.06238 -0.00997
In10 0.00002 -0.00005 -0.00005
In11 0.00589 0.00713 -0.01512
In12 -0.00160 0.02158 0.01060
In13 0.00087 0.00049 0.00595
In14 0.00123 -0.00381 -0.00135
In15 -0.00163 -0.00036 -0.00412
In16 0.00017 0.00208 -0.00007

In9 moved by 0.00003 -0.01500 0.00006
Si1 0.00048 0.00016 -0.00065
Si2 -0.00059 -0.00006 0.00061
Si3 0.00063 0.00009 -0.00053
Si4 -0.00060 -0.00012 0.00056
Si5 0.00013 0.00015 -0.00029
Si6 -0.00008 -0.00007 0.00036
Si7 0.00042 0.00003 0.00160
Si8 -0.00023 -0.00008 -0.00152
Si9 -0.00016 0.00031 0.00106
Si10 0.00002 -0.00040 -0.00080
Si11 0.00018 -0.00017 -0.00312
Si12 -0.00002 -0.00034 0.00318
Si13 0.00024 0.00018 -0.00066
Si14 -0.00026 -0.00036 0.00073
Si15 0.00034 -0.00009 -0.00023
Si16 -0.00035 0.00007 0.00022
Si17 0.00020 -0.00015 -0.00035
Si18 -0.00024 0.00011 0.00025
Si19 0.00014 0.00001 0.00156
Si20 -0.00012 -0.00004 -0.00130
Si21 -0.00018 0.00000 0.00052
Si22 0.00012 0.00028 -0.00041
Si23 0.00129 -0.00035 -0.00124
Si24 -0.00131 0.00061 0.00157
Ni1 -0.00001 0.00002 0.00103
Ni2 0.00002 0.00012 -0.00106
Ni3 0.00005 -0.00015 0.00127
Ni4 0.00036 0.00006 -0.00040
Ni5 0.00009 0.00005 0.00108
Ni6 -0.00005 -0.00010 -0.00105
Ni7 0.00118 0.00015 -0.00296
Ni8 -0.00128 0.00002 0.00248
Ni9 -0.00017 0.00021 -0.00129
Ni10 -0.00028 -0.00006 0.00031
Ni11 0.00090 0.00094 -0.00015
Ni12 -0.00103 -0.00097 0.00001
Ni13 0.00027 -0.00035 0.00106
Ni14 -0.00021 0.00028 -0.00109
Ni15 0.00006 0.00014 0.00120
Ni16 0.00029 0.00037 -0.00020
Ni17 0.00048 0.00021 0.00104
Ni18 -0.00050 -0.00017 -0.00104
Ni19 0.00065 -0.00114 -0.00273
Ni20 -0.00070 0.00067 0.00208
Ni21 0.00002 -0.00017 -0.00118
Ni22 -0.00029 -0.00030 -0.00007
Ni23 0.00096 0.00055 0.00028
Ni24 -0.00086 -0.00077 -0.00066
In1 -0.00002 -0.00006 -0.00004
In2 0.01348 -0.02624 -0.01038
In3 -0.00713 -0.01078 0.01275
In4 0.00007 0.00394 -0.00579
In5 -0.00072 0.00035 0.00269
In6 0.00104 0.00123 -0.00299
In7 0.00051 -0.00099 -0.00273
In8 -0.00091 -0.00099 0.00347
In9 -0.00104 0.06683 0.00102
In10 -0.00002 0.00005 0.00005
In11 -0.00415 -0.00956 0.00466
In12 -0.00052 -0.02476 -0.00161
In13 0.00163 0.00010 0.00473
In14 -0.00016 0.00133 0.00073
In15 -0.00086 -0.00023 -0.00657
In16 -0.00118 0.00039 0.00091

In9 moved by -0.00015 -0.00065 0.01498
Si1 0.00077 0.00008 -0.00062
Si2 -0.00064 0.00001 0.00069
Si3 0.00065 0.00010 -0.00056
Si4 -0.00061 -0.00008 0.00055
Si5 0.00008 0.00006 -0.00038
Si6 -0.00005 -0.00008 0.00044
Si7 0.00019 0.00014 0.00167
Si8 -0.00058 -0.00026 -0.00184
Si9 -0.00012 0.00000 0.00085
Si10 0.00008 -0.00036 -0.00064
Si11 0.00024 0.00057 -0.00297
Si12 -0.00013 -0.00050 0.00380
Si13 0.00038 0.00037 -0.00062
Si14 -0.00042 -0.00038 0.00073
Si15 0.00046 -0.00010 -0.00023
Si16 -0.00048 0.00006 0.00023
Si17 0.00020 -0.00012 -0.00035
Si18 -0.00026 0.00015 0.00035
Si19 0.00066 -0.00005 0.00203
Si20 -0.00028 0.00019 -0.00153
Si21 0.00003 0.00013 0.00056
Si22 0.00017 -0.00002 -0.00041
Si23 0.00057 -0.00034 -0.00326
Si24 -0.00104 0.00124 0.00166
Ni1 -0.00002 -0.00006 0.00111
Ni2 0.00000 0.00007 -0.00124
Ni3 0.00026 -0.00020 0.00139
Ni4 0.00030 0.00014 -0.00046
Ni5 0.00008 0.00007 0.00106
Ni6 -0.00014 -0.00003 -0.00128
Ni7 0.00105 0.00044 -0.00250
Ni8 -0.00135 0.00002 0.00161
Ni9 -0.00022 0.00004 -0.00144
Ni10 -0.00040 0.00005 0.00016
Ni11 0.00098 0.00090 -0.00006
Ni12 -0.00086 -0.00078 0.00053
Ni13 0.00026 -0.00032 0.00120
Ni14 -0.00019 0.00032 -0.00126
Ni15 0.00008 0.00015 0.00116
Ni16 0.00025 0.00032 0.00008
Ni17 0.00052 0.00020 0.00113
Ni18 -0.00057 -0.00020 -0.00105
Ni19 0.00016 -0.00109 -0.00266
Ni20 -0.00044 0.00081 0.00260
Ni21 -0.00002 -0.00018 -0.00130
Ni22 -0.00044 -0.00027 -0.00008
Ni23 0.00074 0.00070 0.00096
Ni24 -0.00131 -0.00072 -0.00246
In1 0.00000 -0.00003 0.00004
In2 -0.00716 0.00742 -0.00335
In3 -0.00423 -0.01347 0.00857
In4 -0.00699 0.00887 0.01571
In5 -0.00144 0.00035 0.00279
In6 0.00208 0.00286 -0.00324
In7 0.00041 -0.00086 -0.00160
In8 -0.00078 -0.00194 0.00554
In9 0.01041 -0.00079 -0.04795
In10 -0.00003 0.00003 -0.00001
In11 0.00068 -0.00741 -0.00724
In12 -0.00069 0.00298 0.00445
In13 0.00127 0.00045 0.00524
In14 0.01010 -0.00157 0.02646
In15 -0.00229 0.00047 -0.00342
In16 0.00009 0.00147 0.00063

In9 moved by 0.00015 0.00065 -0.01498
Si1 0.00039 0.00002 -0.00047
Si2 -0.00054 -0.00011 0.00039
Si3 0.00051 0.00004 -0.00043
Si4 -0.00055 -0.00006 0.00044
Si5 0.00009 0.00010 -0.00028
Si6 -0.00012 -0.00008 0.00022
Si7 0.00039 0.00010 0.00172
Si8 0.00001 0.00003 -0.00154
Si9 -0.00014 0.00032 0.00064
Si10 0.00018 0.00003 -0.00086
Si11 0.00019 0.00002 -0.00280
Si12 -0.00030 -0.00008 0.00199
Si13 0.00017 0.00042 -0.00065
Si14 -0.00013 -0.00040 0.00055
Si15 0.00029 0.00005 -0.00023
Si16 -0.00027 -0.00001 0.00023
Si17 0.00026 -0.00014 -0.00030
Si18 -0.00020 0.00011 0.00030
Si19 -0.00015 -0.00007 0.00087
Si20 -0.00023 -0.00007 -0.00137
Si21 -0.00029 0.00012 0.00045
Si22 0.00008 -0.00022 -0.00060
Si23 0.00134 -0.00095 -0.00079
Si24 -0.00084 0.00006 0.00249
Ni1 0.00006 -0.00018 0.00105
Ni2 -0.00004 0.00017 -0.00092
Ni3 0.00013 -0.00003 0.00125
Ni4 0.00028 0.00005 -0.00017
Ni5 0.00013 0.00008 0.00121
Ni6 -0.00007 -0.00012 -0.00099
Ni7 0.00166 -0.00042 -0.00247
Ni8 -0.00138 -0.00004 0.00333
Ni9 -0.00016 0.00020 -0.00119
Ni10 -0.00017 -0.00024 0.00043
Ni11 0.00108 0.00070 0.00040
Ni12 -0.00120 -0.00081 -0.00089
Ni13 0.00028 -0.00023 0.00098
Ni14 -0.00035 0.00022 -0.00092
Ni15 -0.00022 0.00019 0.00119
Ni16 0.00045 0.00022 -0.00024
Ni17 0.00042 0.00016 0.00086
Ni18 -0.00037 -0.00015 -0.00094
Ni19 0.00099 -0.00046 -0.00239
Ni20 -0.00072 0.00075 0.00240
Ni21 0.00016 -0.00017 -0.00105
Ni22 -0.00025 -0.00026 0.00020
Ni23 0.00096 0.00083 0.00087
Ni24 -0.00037 -0.00081 0.00061
In1 0.00000 0.00003 -0.00004
In2 0.00035 -0.00721 0.00052
In3 0.01075 0.01300 -0.00553
In4 0.00530 -0.00596 -0.00525
In5 -0.00039 -0.00003 0.00301
In6 0.00161 0.00032 -0.00342
In7 0.00141 0.00057 -0.00422
In8 -0.00295 -0.00126 0.00118
In9 -0.00722 0.00491 0.04033
In10 0.00003 -0.00003 0.00001
In11 0.00088 0.00480 -0.00295
In12 -0.00135 -0.00721 0.00408
In13 0.00124 0.00014 0.00546
In14 -0.00983 -0.00083 -0.02867
In15 -0.00018 -0.00108 -0.00732
In16 -0.00107 0.00097 0.00020

In10 moved by 0.01500 0.00000 -0.00006
Si1 0.00034 0.00080 -0.00082
Si2 -0.00083 0.00072 0.00029
Si3 0.00126 0.00010 -0.00156
Si4 0.00015 -0.00005 -0.00061
Si5 0.00919 0.00322 -0.00168
Si6 0.00899 0.00284 -0.00077
Si7 0.00040 -0.00020 0.00177
Si8 -0.00019 -0.00045 -0.00161
Si9 -0.00019 0.00014 0.00039
Si10 0.00007 -0.00018 -0.00109
Si11 0.00014 0.00029 -0.00303
Si12 -0.00029 -0.00030 0.00272
Si13 0.00007 -0.00033 -0.00091
Si14 -0.00048 -0.00114 0.00039
Si15 0.00584 0.00004 0.01216
Si16 0.00521 0.00008 0.01238
Si17 0.00924 -0.00325 -0.00171
Si18 0.00875 -0.00277 -0.00081
Si19 0.00034 0.00028 0.00154
Si20 -0.00017 0.00042 -0.00136
Si21 -0.00011 0.00012 0.00030
Si22 0.00014 -0.00013 -0.00070
Si23 0.00085 -0.00061 -0.00216
Si24 -0.00104 0.00068 0.00196
Ni1 0.00116 -0.00010 0.00225
Ni2 0.00110 0.00014 0.00002
Ni3 0.00054 -0.00013 0.00171
Ni4 0.00002 0.00007 -0.00056
Ni5 -0.00285 -0.00056 0.00074
Ni6 -0.00305 -0.00082 -0.00143
Ni7 0.00141 0.00003 -0.00197
Ni8 -0.00130 0.00002 0.00298
Ni9 0.00017 0.00010 -0.00097
Ni10 -0.00056 -0.00012 0.00002
Ni11 0.00097 0.00083 0.00033
Ni12 -0.00109 -0.00076 -0.00007
Ni13 0.00699 -0.00034 -0.01182
Ni14 0.00638 0.00021 -0.01336
Ni15 -0.00013 0.00019 0.00089
Ni16 -0.00010 0.00028 0.00170
Ni17 -0.00255 0.00075 0.00059
Ni18 -0.00348 0.00051 -0.00130
Ni19 0.00058 -0.00078 -0.00284
Ni20 -0.00058 0.00076 0.00219
Ni21 0.00001 -0.00016 -0.00143
Ni22 -0.00080 -0.00025 0.00182
Ni23 0.00082 0.00070 0.00100
Ni24 -0.00087 -0.00084 -0.00083
In1 0.00019 0.00001 0.00011
In2 -0.00340 0.00002 -0.00150
In3 0.00335 -0.00009 0.00146
In4 -0.00079 0.00135 0.00515
In5 -0.00084 0.00011 0.00297
In6 0.00191 0.00162 -0.00325
In7 0.00097 -0.00020 -0.00280
In8 -0.00180 -0.00157 0.00340
In9 0.00099 0.00211 -0.00433
In10 -0.05085 -0.00009 0.00484
In11 0.00074 -0.00132 -0.00510
In12 -0.00105 -0.00208 0.00428
In13 0.00129 0.00031 0.00534
In14 0.00050 -0.00118 -0.00037
In15 -0.00121 -0.00028 -0.00535
In16 -0.00049 0.00126 0.00045

In10 moved by -0.00003 0.01500 -0.00006
Si1 0.00044 0.00025 -0.00116
Si2 -0.00073 0.00018 -0.00008
Si3 0.00057 0.00360 -0.00043
Si4 -0.00062 0.00346 0.00052
Si5 0.00314 0.00579 -0.00517
Si6 0.00290 0.00561 -0.00439
Si7 0.00036 0.00022 0.00132
Si8 -0.00022 -0.00002 -0.00203
Si9 -0.00011 0.00004 0.00072
Si10 0.00015 -0.00028 -0.00077
Si11 0.00030 0.00034 -0.00253
Si12 -0.00013 -0.00025 0.00322
Si13 0.00055 0.00061 -0.00007
Si14 0.00000 -0.00021 0.00118
Si15 0.00034 -0.00476 -0.00017
Si16 -0.00032 -0.00472 0.00046
Si17 -0.00265 0.00556 0.00433
Si18 -0.00319 0.00584 0.00511
Si19 0.00019 0.00005 0.00169
Si20 -0.00031 0.00018 -0.00118
Si21 -0.00016 0.00013 0.00053
Si22 0.00009 -0.00012 -0.00050
Si23 0.00080 -0.00057 -0.00240
Si24 -0.00109 0.00072 0.00174
Ni1 0.00001 -0.00055 0.00102
Ni2 -0.00011 -0.00031 -0.00109
Ni3 0.00021 0.00092 0.00134
Ni4 0.00028 -0.00008 -0.00027
Ni5 -0.00230 0.02185 -0.02164
Ni6 -0.00266 0.02279 -0.02529
Ni7 0.00136 0.00008 -0.00247
Ni8 -0.00135 0.00006 0.00248
Ni9 -0.00018 0.00116 -0.00129
Ni10 -0.00030 -0.00027 0.00037
Ni11 0.00092 0.00074 -0.00011
Ni12 -0.00113 -0.00085 -0.00049
Ni13 0.00013 -0.00325 0.00119
Ni14 -0.00022 -0.00270 -0.00113
Ni15 -0.00004 -0.00034 0.00124
Ni16 0.00031 0.00018 0.00000
Ni17 0.00290 0.02379 0.02519
Ni18 0.00182 0.02232 0.02181
Ni19 0.00062 -0.00065 -0.00249
Ni20 -0.00054 0.00090 0.00252
Ni21 0.00009 -0.00069 -0.00102
Ni22 -0.00038 -0.00035 0.00013
Ni23 0.00097 0.00075 0.00113
Ni24 -0.00073 -0.00078 -0.00067
In1 -0.00001 0.00297 0.00009
In2 -0.00340 0.00010 -0.00147
In3 0.00336 -0.00001 0.00150
In4 -0.00077 0.00133 0.00513
In5 -0.00091 0.00017 0.00287
In6 0.00181 0.00159 -0.00344
In7 0.00090 -0.00014 -0.00292
In8 -0.00190 -0.00160 0.00321
In9 0.00103 0.00205 -0.00428
In10 -0.00004 -0.10934 -0.00054
In11 0.00076 -0.00134 -0.00512
In12 -0.00101 -0.00214 0.00433
In13 0.00123 0.00027 0.00536
In14 0.00063 -0.00118 -0.00030
In15 -0.00127 -0.00032 -0.00534
In16 -0.00036 0.00126 0.00052

In10 moved by -0.00015 -0.00065 0.01498
Si1 0.00053 -0.00172 0.00196
Si2 -0.00066 -0.00185 0.00311
Si3 0.00277 -0.00016 0.00193
Si4 0.00156 -0.00029 0.00289
Si5 -0.00022 -0.00593 -0.00113
Si6 -0.00037 -0.00614 -0.00052
Si7 0.00024 -0.00024 0.00211
Si8 -0.00034 -0.00047 -0.00128
Si9 -0.00009 0.00011 0.00043
Si10 0.00017 -0.00021 -0.00106
Si11 0.00017 0.00030 -0.00280
Si12 -0.00025 -0.00029 0.00295
Si13 0.00026 0.00220 0.00174
Si14 -0.00030 0.00144 0.00306
Si15 0.01282 0.00047 0.02945
Si16 0.01141 0.00049 0.02868
Si17 0.00025 0.00527 -0.00159
Si18 -0.00018 0.00556 -0.00098
Si19 0.00013 0.00043 0.00186
Si20 -0.00039 0.00056 -0.00104
Si21 -0.00021 0.00011 0.00085
Si22 0.00004 -0.00013 -0.00015
Si23 0.00086 -0.00058 -0.00193
Si24 -0.00103 0.00071 0.00220
Ni1 0.00089 -0.00010 0.00151
Ni2 0.00086 0.00014 -0.00067
Ni3 -0.00002 -0.00008 0.00193
Ni4 0.00028 0.00010 0.00009
Ni5 0.00353 -0.02678 0.02733
Ni6 0.00317 -0.02554 0.02406
Ni7 0.00166 -0.00003 -0.00181
Ni8 -0.00105 -0.00005 0.00313
Ni9 -0.00041 0.00016 -0.00074
Ni10 -0.00030 -0.00009 0.00072
Ni11 0.00095 0.00080 -0.00006
Ni12 -0.00111 -0.00079 -0.00046
Ni13 -0.02276 -0.00013 0.03308
Ni14 -0.02469 0.00045 0.03303
Ni15 0.00074 0.00019 0.00009
Ni16 0.00016 0.00023 -0.00137
Ni17 0.00356 0.02541 0.02492
Ni18 0.00251 0.02392 0.02219
Ni19 0.00069 -0.00081 -0.00303
Ni20 -0.00047 0.00073 0.00201
Ni21 0.00089 -0.00016 -0.00221
Ni22 -0.00055 -0.00030 -0.00127
Ni23 0.00076 0.00080 0.00071
Ni24 -0.00093 -0.00073 -0.00112
In1 0.00001 -0.00018 -0.00322
In2 -0.00337 0.00001 -0.00146
In3 0.00338 -0.00011 0.00150
In4 -0.00075 0.00135 0.00514
In5 -0.00087 0.00009 0.00289
In6 0.00178 0.00169 -0.00331
In7 0.00094 -0.00022 -0.00289
In8 -0.00193 -0.00150 0.00335
In9 0.00098 0.00205 -0.00432
In10 0.00440 0.00329 -0.23004
In11 0.00077 -0.00132 -0.00511
In12 -0.00106 -0.00214 0.00429
In13 0.00140 0.00033 0.00547
In14 0.00043 -0.00125 -0.00036
In15 -0.00111 -0.00026 -0.00522
In16 -0.00056 0.00120 0.00046

In13 moved by 0.01500 0.00000 -0.00006
Si1 0.00039 0.00011 -0.00030
Si2 -0.00048 -0.00009 0.00065
Si3 0.00056 0.00006 -0.00046
Si4 -0.00063 -0.00010 0.00038
Si5 -0.00004 0.00010 -0.00040
Si6 -0.00007 -0.00011 0.00024
Si7 0.00020 0.00014 0.00183
Si8 -0.00036 0.00009 -0.00217
Si9 0.00207 0.00004 0.00088
Si10 0.00018 -0.00012 -0.00073
Si11 0.00024 0.00044 -0.00295
Si12 0.00645 -0.00658 -0.00433
Si13 0.00021 0.00035 -0.00049
Si14 -0.00025 -0.00036 0.00069
Si15 0.00035 -0.00003 -0.00024
Si16 -0.00029 0.00003 0.00013
Si17 0.00014 -0.00009 -0.00030
Si18 -0.00022 0.00013 0.00031
Si19 0.00024 -0.00010 0.00148
Si20 -0.00058 0.00008 -0.00155
Si21 0.00285 0.00037 0.00147
Si22 0.00013 -0.00018 -0.00053
Si23 0.00093 -0.00060 -0.00199
Si24 0.00573 0.00801 -0.00795
Ni1 0.00007 -0.00008 0.00134
Ni2 0.00001 0.00009 -0.00108
Ni3 0.00035 0.00015 0.00211
Ni4 0.00031 0.00015 0.00003
Ni5 0.00007 0.00011 0.00114
Ni6 -0.00008 -0.00003 -0.00096
Ni7 0.00140 -0.00010 -0.00250
Ni8 0.00058 0.00024 0.00377
Ni9 -0.00018 0.00010 -0.00128
Ni10 -0.00029 -0.00008 0.00023
Ni11 0.00107 0.00159 0.00212
Ni12 -0.00103 -0.00084 0.00003
Ni13 0.00023 -0.00020 0.00083
Ni14 -0.00033 0.00029 -0.00118
Ni15 0.00013 0.00007 0.00046
Ni16 0.00029 0.00024 0.00087
Ni17 0.00046 0.00015 0.00103
Ni18 -0.00046 -0.00024 -0.00094
Ni19 0.00070 -0.00064 -0.00273
Ni20 -0.00137 0.00057 -0.00378
Ni21 0.00014 -0.00017 -0.00127
Ni22 -0.00041 -0.00026 0.00008
Ni23 0.00132 -0.00188 0.00549
Ni24 -0.00090 -0.00088 -0.00098
In1 0.00005 0.00001 0.00000
In2 -0.00305 0.00024 -0.00165
In3 -0.00135 -0.00136 0.00541
In4 -0.00168 0.00212 0.00594
In5 -0.00399 -0.00074 0.00333
In6 0.00208 0.00166 -0.00342
In7 0.00084 0.00000 -0.00286
In8 0.02340 0.00664 -0.00094
In9 0.00081 0.00171 -0.00431
In10 0.00004 -0.00002 0.00015
In11 0.00077 -0.00120 -0.00522
In12 -0.00114 -0.00249 0.00322
In13 -0.07098 -0.00021 0.02166
In14 0.00044 -0.00120 -0.00031
In15 -0.00136 -0.00062 -0.00516
In16 0.03527 -0.00450 -0.00230

In13 moved by -0.01500 0.00000 0.00006
Si1 0.00078 -0.00002 -0.00078
Si2 -0.00069 -0.00001 0.00044
Si3 0.00061 0.00009 -0.00053
Si4 -0.00053 -0.00004 0.00061
Si5 0.00021 0.00006 -0.00026
Si6 -0.00010 -0.00005 0.00042
Si7 0.00037 0.00010 0.00155
Si8 -0.00022 -0.00033 -0.00119
Si9 -0.00234 0.00028 0.00060
Si10 0.00008 -0.00021 -0.00076
Si11 0.00018 0.00015 -0.00281
Si12 -0.00691 0.00626 0.01033
Si13 0.00034 0.00044 -0.00078
Si14 -0.00030 -0.00043 0.00058
Si15 0.00041 -0.00002 -0.00022
Si16 -0.00046 0.00002 0.00034
Si17 0.00033 -0.00017 -0.00035
Si18 -0.00024 0.00012 0.00035
Si19 0.00027 -0.00002 0.00142
Si20 0.00008 0.00004 -0.00134
Si21 -0.00312 -0.00012 -0.00038
Si22 0.00013 -0.00007 -0.00047
Si23 0.00096 -0.00070 -0.00215
Si24 -0.00762 -0.00699 0.01232
Ni1 -0.00003 -0.00016 0.00083
Ni2 -0.00005 0.00015 -0.00109
Ni3 0.00004 -0.00039 0.00052
Ni4 0.00026 0.00003 -0.00065
Ni5 0.00014 0.00004 0.00113
Ni6 -0.00013 -0.00012 -0.00131
Ni7 0.00132 0.00012 -0.00244
Ni8 -0.00328 -0.00026 0.00118
Ni9 -0.00021 0.00014 -0.00136
Ni10 -0.00029 -0.00011 0.00038
Ni11 0.00095 0.00007 -0.00161
Ni12 -0.00103 -0.00075 -0.00042
Ni13 0.00031 -0.00034 0.00135
Ni14 -0.00021 0.00026 -0.00099
Ni15 -0.00026 0.00028 0.00190
Ni16 0.00039 0.00029 -0.00102
Ni17 0.00047 0.00021 0.00096
Ni18 -0.00048 -0.00011 -0.00105
Ni19 0.00046 -0.00091 -0.00230
Ni20 0.00027 0.00098 0.00858
Ni21 0.00000 -0.00019 -0.00108
Ni22 -0.00028 -0.00027 0.00006
Ni23 0.00031 0.00333 -0.00352
Ni24 -0.00079 -0.00065 -0.00085
In1 -0.00005 -0.00001 0.00000
In2 -0.00370 -0.00013 -0.00130
In3 0.00818 0.00121 -0.00230
In4 0.00012 0.00056 0.00431
In5 0.00220 0.00107 0.00243
In6 0.00163 0.00153 -0.00324
In7 0.00096 -0.00032 -0.00291
In8 -0.02695 -0.00893 0.00709
In9 0.00123 0.00247 -0.00430
In10 -0.00004 0.00002 -0.00015
In11 0.00076 -0.00147 -0.00503
In12 -0.00092 -0.00170 0.00539
In13 0.07324 0.00128 -0.01052
In14 0.00055 -0.00125 -0.00051
In15 -0.00115 0.00003 -0.00553
In16 -0.03615 0.00562 0.00245

In13 moved by -0.00003 0.01500 -0.00006
Si1 0.00059 0.00019 -0.00043
Si2 -0.00059 -0.00004 0.00052
Si3 0.00061 0.00012 -0.00045
Si4 -0.00063 -0.00036 0.00040
Si5 0.00006 0.00015 -0.00038
Si6 -0.00007 -0.00004 0.00034
Si7 0.00023 0.00012 0.00177
Si8 -0.00043 0.00013 -0.00118
Si9 -0.00041 0.00466 0.00079
Si10 0.00017 -0.00004 -0.00069
Si11 0.00027 0.00034 -0.00262
Si12 -0.00641 0.01032 0.01504
Si13 0.00034 0.00064 -0.00084
Si14 -0.00029 -0.00045 0.00063
Si15 0.00040 -0.00004 -0.00021
Si16 -0.00033 0.00021 0.00006
Si17 0.00019 -0.00007 -0.00018
Si18 -0.00020 0.00008 0.00032
Si19 0.00029 -0.00008 0.00149
Si20 -0.00005 0.00052 -0.00203
Si21 -0.00002 -0.00181 0.00083
Si22 0.00008 -0.00021 -0.00051
Si23 0.00084 -0.00054 -0.00210
Si24 0.00607 0.01046 -0.01225
Ni1 0.00011 0.00007 0.00108
Ni2 -0.00002 0.00011 -0.00103
Ni3 0.00013 -0.00004 0.00141
Ni4 0.00027 -0.00023 -0.00045
Ni5 0.00008 0.00008 0.00113
Ni6 -0.00003 -0.00014 -0.00093
Ni7 0.00135 0.00005 -0.00251
Ni8 -0.00147 -0.00175 0.00254
Ni9 -0.00018 0.00012 -0.00135
Ni10 -0.00029 -0.00004 0.00028
Ni11 0.00504 0.00718 0.00484
Ni12 -0.00107 -0.00092 -0.00034
Ni13 0.00031 -0.00046 0.00110
Ni14 -0.00030 0.00029 -0.00115
Ni15 0.00003 0.00035 0.00127
Ni16 0.00021 0.00010 0.00033
Ni17 0.00053 0.00025 0.00084
Ni18 -0.00048 -0.00027 -0.00109
Ni19 0.00060 -0.00072 -0.00256
Ni20 -0.00072 -0.00168 0.00347
Ni21 0.00003 -0.00020 -0.00114
Ni22 -0.00034 -0.00026 0.00000
Ni23 -0.00434 0.00873 -0.00587
Ni24 -0.00087 -0.00068 -0.00117
In1 -0.00004 0.00001 -0.00004
In2 -0.00324 -0.00002 -0.00123
In3 0.00141 -0.00135 -0.00784
In4 -0.00086 0.00226 0.00581
In5 -0.00095 0.01197 0.00272
In6 0.00195 0.00160 -0.00355
In7 0.00071 0.00004 -0.00278
In8 0.00634 0.01013 -0.00450
In9 0.00053 0.00230 -0.00415
In10 0.00002 -0.00002 0.00004
In11 0.00108 -0.00119 -0.00472
In12 -0.00084 -0.00216 0.00506
In13 0.00044 -0.06704 0.01295
In14 0.00053 -0.00135 -0.00023
In15 -0.00158 -0.00072 -0.00528
In16 -0.00480 0.01136 0.01073

In13 moved by 0.00003 -0.01500 0.00006
Si1 0.00059 -0.00010 -0.00065
Si2 -0.00058 -0.00005 0.00056
Si3 0.00056 0.00003 -0.00053
Si4 -0.00054 0.00021 0.00058
Si5 0.00011 0.00000 -0.00028
Si6 -0.00009 -0.00012 0.00032
Si7 0.00035 0.00011 0.00161
Si8 -0.00016 -0.00037 -0.00220
Si9 0.00020 -0.00434 0.00067
Si10 0.00009 -0.00028 -0.00080
Si11 0.00016 0.00025 -0.00313
Si12 0.00561 -0.01062 -0.00878
Si13 0.00022 0.00016 -0.00044
Si14 -0.00025 -0.00035 0.00065
Si15 0.00035 -0.00001 -0.00025
Si16 -0.00042 -0.00015 0.00041
Si17 0.00028 -0.00018 -0.00047
Si18 -0.00027 0.00017 0.00033
Si19 0.00022 -0.00005 0.00141
Si20 -0.00047 -0.00040 -0.00085
Si21 -0.00024 0.00206 0.00013
Si22 0.00017 -0.00004 -0.00049
Si23 0.00105 -0.00075 -0.00203
Si24 -0.00830 -0.00941 0.01691
Ni1 -0.00007 -0.00031 0.00109
Ni2 -0.00002 0.00013 -0.00114
Ni3 0.00027 -0.00019 0.00122
Ni4 0.00029 0.00042 -0.00015
Ni5 0.00013 0.00007 0.00114
Ni6 -0.00018 -0.00001 -0.00134
Ni7 0.00136 -0.00003 -0.00242
Ni8 -0.00127 0.00173 0.00243
Ni9 -0.00021 0.00012 -0.00130
Ni10 -0.00028 -0.00015 0.00033
Ni11 -0.00275 -0.00520 -0.00399
Ni12 -0.00099 -0.00068 -0.00005
Ni13 0.00023 -0.00009 0.00108
Ni14 -0.00024 0.00026 -0.00103
Ni15 -0.00018 0.00000 0.00108
Ni16 0.00048 0.00043 -0.00049
Ni17 0.00041 0.00011 0.00115
Ni18 -0.00046 -0.00008 -0.00090
Ni19 0.00055 -0.00083 -0.00246
Ni20 -0.00038 0.00321 0.00131
Ni21 0.00011 -0.00016 -0.00120
Ni22 -0.00035 -0.00027 0.00014
Ni23 0.00630 -0.00759 0.00822
Ni24 -0.00082 -0.00085 -0.00066
In1 0.00004 -0.00001 0.00004
In2 -0.00351 0.00013 -0.00173
In3 0.00534 0.00113 0.01079
In4 -0.00069 0.00041 0.00441
In5 -0.00078 -0.01174 0.00307
In6 0.00176 0.00159 -0.00311
In7 0.00110 -0.00035 -0.00298
In8 -0.00979 -0.01309 0.01088
In9 0.00151 0.00190 -0.00446
In10 -0.00002 0.00002 -0.00004
In11 0.00046 -0.00147 -0.00554
In12 -0.00120 -0.00203 0.00352
In13 0.00175 0.06777 -0.00333
In14 0.00046 -0.00110 -0.00059
In15 -0.00093 0.00013 -0.00541
In16 0.00396 -0.00910 -0.01024

In13 moved by -0.00015 -0.00065 0.01498
Si1 0.00060 0.00019 -0.00031
Si2 -0.00055 -0.00003 0.00055
Si3 0.00052 0.00006 -0.00037
Si4 -0.00048 -0.00015 0.00004
Si5 0.00007 0.00004 -0.00029
Si6 -0.00006 0.00000 0.00027
Si7 0.00031 0.00006 0.00166
Si8 -0.00046 0.00191 0.00041
Si9 0.00017 0.00002 0.00311
Si10 0.00018 -0.00025 -0.00070
Si11 -0.00001 0.00022 -0.00308
Si12 -0.00804 0.01216 0.00832
Si13 0.00026 0.00022 -0.00043
Si14 -0.00021 -0.00043 0.00059
Si15 0.00029 0.00000 -0.00015
Si16 -0.00044 0.00006 0.00063
Si17 0.00020 -0.00011 -0.00026
Si18 -0.00022 0.00007 0.00029
Si19 0.00021 0.00000 0.00146
Si20 -0.00048 -0.00217 0.00064
Si21 0.00061 0.00022 0.00697
Si22 0.00013 -0.00003 -0.00047
Si23 0.00088 -0.00053 -0.00229
Si24 -0.00918 -0.01259 0.00910
Ni1 0.00009 -0.00008 0.00126
Ni2 -0.00001 0.00011 -0.00104
Ni3 0.00054 -0.00017 0.00191
Ni4 0.00022 0.00022 -0.00011
Ni5 0.00010 0.00005 0.00097
Ni6 -0.00009 -0.00014 -0.00117
Ni7 0.00136 0.00003 -0.00243
Ni8 -0.00152 -0.00021 0.00200
Ni9 -0.00030 0.00018 -0.00141
Ni10 -0.00022 -0.00007 0.00028
Ni11 0.00552 0.00757 0.00765
Ni12 -0.00083 -0.00080 -0.00009
Ni13 0.00019 -0.00028 0.00062
Ni14 -0.00029 0.00028 -0.00102
Ni15 -0.00012 0.00011 0.00003
Ni16 0.00082 0.00017 -0.00102
Ni17 0.00049 0.00024 0.00088
Ni18 -0.00042 -0.00014 -0.00098
Ni19 0.00063 -0.00077 -0.00220
Ni20 -0.00699 0.00165 0.03844
Ni21 0.00004 -0.00022 -0.00110
Ni22 -0.00028 -0.00029 0.00006
Ni23 0.00664 -0.00846 0.01035
Ni24 -0.00072 -0.00088 -0.00057
In1 0.00005 -0.00001 0.00002
In2 -0.00419 0.00025 -0.00285
In3 0.00673 -0.00787 0.02622
In4 0.00007 0.00157 0.00462
In5 -0.00066 -0.00041 0.00189
In6 0.00181 0.00122 -0.00289
In7 0.00109 -0.00015 -0.00265
In8 -0.00764 -0.01477 0.00379
In9 0.00149 0.00269 -0.00439
In10 -0.00001 0.00001 0.00012
In11 0.00085 -0.00100 -0.00556
In12 -0.00168 -0.00087 0.00626
In13 0.01802 0.01084 -0.09648
In14 0.00041 -0.00101 -0.00019
In15 -0.00105 -0.00021 -0.00508
In16 -0.00444 0.01269 0.00020

In13 moved by 0.00015 0.00065 -0.01498
Si1 0.00057 -0.00009 -0.00077
Si2 -0.00062 -0.00007 0.00054
Si3 0.00065 0.00009 -0.00062
Si4 -0.00069 0.00000 0.00095
Si5 0.00010 0.00011 -0.00036
Si6 -0.00011 -0.00015 0.00038
Si7 0.00027 0.00018 0.00172
Si8 -0.00012 -0.00211 -0.00375
Si9 -0.00041 0.00030 -0.00160
Si10 0.00008 -0.00007 -0.00080
Si11 0.00043 0.00038 -0.00267
Si12 0.00740 -0.01244 -0.00248
Si13 0.00028 0.00056 -0.00084
Si14 -0.00034 -0.00036 0.00068
Si15 0.00046 -0.00005 -0.00031
Si16 -0.00031 -0.00001 -0.00016
Si17 0.00027 -0.00015 -0.00039
Si18 -0.00025 0.00019 0.00036
Si19 0.00030 -0.00013 0.00144
Si20 -0.00002 0.00225 -0.00349
Si21 -0.00084 0.00002 -0.00585
Si22 0.00013 -0.00021 -0.00053
Si23 0.00101 -0.00076 -0.00184
Si24 0.00697 0.01345 -0.00478
Ni1 -0.00005 -0.00015 0.00091
Ni2 -0.00003 0.00013 -0.00112
Ni3 -0.00015 -0.00007 0.00073
Ni4 0.00036 -0.00003 -0.00049
Ni5 0.00011 0.00010 0.00130
Ni6 -0.00012 -0.00001 -0.00110
Ni7 0.00135 -0.00001 -0.00252
Ni8 -0.00119 0.00019 0.00293
Ni9 -0.00009 0.00005 -0.00123
Ni10 -0.00036 -0.00012 0.00033
Ni11 -0.00329 -0.00566 -0.00703
Ni12 -0.00123 -0.00080 -0.00030
Ni13 0.00036 -0.00026 0.00154
Ni14 -0.00025 0.00026 -0.00115
Ni15 -0.00001 0.00024 0.00234
Ni16 -0.00015 0.00036 0.00090
Ni17 0.00044 0.00011 0.00111
Ni18 -0.00052 -0.00021 -0.00101
Ni19 0.00053 -0.00077 -0.00283
Ni20 0.00533 -0.00004 -0.03065
Ni21 0.00010 -0.00013 -0.00125
Ni22 -0.00041 -0.00024 0.00008
Ni23 -0.00468 0.00953 -0.00815
Ni24 -0.00098 -0.00065 -0.00124
In1 -0.00005 0.00001 -0.00002
In2 -0.00252 -0.00013 -0.00009
In3 -0.00015 0.00826 -0.02456
In4 -0.00161 0.00110 0.00561
In5 -0.00114 0.00073 0.00390
In6 0.00190 0.00197 -0.00378
In7 0.00071 -0.00016 -0.00312
In8 0.00397 0.01163 0.00302
In9 0.00053 0.00148 -0.00422
In10 0.00001 -0.00001 -0.00012
In11 0.00068 -0.00168 -0.00471
In12 -0.00037 -0.00335 0.00231
In13 -0.01483 -0.01056 0.10424
In14 0.00059 -0.00144 -0.00063
In15 -0.00145 -0.00039 -0.00559
In16 0.00346 -0.01020 0.00083

In14 moved by 0.01500 0.00000 -0.00006
Si1 0.00061 0.00012 -0.00055
Si2 -0.00031 -0.00001 0.00041
Si3 0.00049 0.00003 -0.00044
Si4 -0.00056 -0.00005 0.00049
Si5 0.00014 0.00004 -0.00022
Si6 -0.00003 -0.00008 0.00042
Si7 -0.00021 0.00021 0.00178
Si8 -0.00027 -0.00004 -0.00173
Si9 -0.00015 0.00020 0.00075
Si10 0.00058 -0.00041 -0.00095
Si11 -0.00107 0.00068 -0.00235
Si12 -0.00026 -0.00017 0.00241
Si13 0.00025 0.00041 -0.00068
Si14 0.00002 -0.00035 0.00065
Si15 0.00033 0.00001 -0.00027
Si16 -0.00037 -0.00001 0.00028
Si17 0.00021 -0.00010 -0.00033
Si18 -0.00025 0.00011 0.00015
Si19 0.00059 -0.00005 0.00151
Si20 -0.00017 0.00007 -0.00153
Si21 -0.00011 0.00008 0.00048
Si22 0.00076 0.00008 -0.00070
Si23 0.00571 -0.00412 0.01194
Si24 -0.00102 0.00048 0.00185
Ni1 0.00009 -0.00014 0.00103
Ni2 -0.00004 0.00013 -0.00117
Ni3 0.00010 -0.00022 0.00120
Ni4 0.00021 0.00004 -0.00002
Ni5 0.00008 0.00012 0.00110
Ni6 -0.00008 -0.00010 -0.00122
Ni7 0.00152 0.00053 -0.00144
Ni8 -0.00121 -0.00004 0.00281
Ni9 -0.00026 -0.00002 -0.00146
Ni10 -0.00027 -0.00006 0.00034
Ni11 0.00105 0.00086 0.00064
Ni12 -0.00187 -0.00168 -0.00015
Ni13 0.00030 -0.00028 0.00099
Ni14 -0.00035 0.00018 -0.00110
Ni15 -0.00012 0.00027 0.00117
Ni16 0.00035 0.00026 -0.00008
Ni17 0.00042 0.00016 0.00104
Ni18 -0.00049 -0.00017 -0.00093
Ni19 0.00062 -0.00192 -0.00247
Ni20 -0.00063 0.00067 0.00279
Ni21 0.00005 -0.00016 -0.00157
Ni22 -0.00044 -0.00048 0.00042
Ni23 0.00087 0.00089 0.00087
Ni24 0.00130 0.00028 -0.00228
In1 0.00002 -0.00012 -0.00002
In2 -0.00225 -0.00006 -0.00186
In3 0.00369 -0.00025 0.00141
In4 -0.00103 0.00114 0.00385
In5 -0.00059 0.00005 0.00304
In6 -0.00281 0.00187 -0.00283
In7 0.01650 0.01034 -0.00677
In8 -0.00141 -0.00171 0.00385
In9 0.00404 0.00284 0.00570
In10 0.00000 0.00013 -0.00006
In11 0.00659 -0.01169 -0.01453
In12 -0.00148 -0.00143 0.00491
In13 0.00120 0.00033 0.00526
In14 -0.06242 0.00616 -0.00669
In15 0.03453 -0.00535 -0.00947
In16 -0.00071 0.00145 0.00031

In14 moved by -0.01500 0.00000 0.00006
Si1 0.00056 -0.00002 -0.00053
Si2 -0.00085 -0.00009 0.00066
Si3 0.00067 0.00012 -0.00055
Si4 -0.00060 -0.00009 0.00050
Si5 0.00003 0.00012 -0.00044
Si6 -0.00014 -0.00008 0.00024
Si7 0.00078 0.00002 0.00160
Si8 -0.00031 -0.00020 -0.00165
Si9 -0.00011 0.00012 0.00074
Si10 -0.00032 0.00007 -0.00056
Si11 0.00145 -0.00006 -0.00337
Si12 -0.00016 -0.00043 0.00334
Si13 0.00030 0.00038 -0.00059
Si14 -0.00057 -0.00044 0.00063
Si15 0.00041 -0.00006 -0.00020
Si16 -0.00038 0.00006 0.00018
Si17 0.00026 -0.00015 -0.00032
Si18 -0.00022 0.00015 0.00050
Si19 -0.00007 -0.00007 0.00139
Si20 -0.00034 0.00006 -0.00137
Si21 -0.00014 0.00016 0.00052
Si22 -0.00050 -0.00033 -0.00031
Si23 -0.00363 0.00287 -0.01637
Si24 -0.00087 0.00081 0.00228
Ni1 -0.00005 -0.00010 0.00113
Ni2 0.00000 0.00011 -0.00100
Ni3 0.00029 -0.00002 0.00144
Ni4 0.00036 0.00015 -0.00058
Ni5 0.00013 0.00003 0.00116
Ni6 -0.00013 -0.00005 -0.00105
Ni7 0.00119 -0.00050 -0.00351
Ni8 -0.00150 0.00002 0.00213
Ni9 -0.00013 0.00025 -0.00118
Ni10 -0.00030 -0.00012 0.00025
Ni11 0.00101 0.00073 -0.00026
Ni12 -0.00019 0.00007 -0.00017
Ni13 0.00024 -0.00026 0.00119
Ni14 -0.00019 0.00036 -0.00107
Ni15 -0.00002 0.00008 0.00117
Ni16 0.00034 0.00027 -0.00006
Ni17 0.00051 0.00020 0.00095
Ni18 -0.00045 -0.00019 -0.00106
Ni19 0.00054 0.00037 -0.00254
Ni20 -0.00052 0.00087 0.00224
Ni21 0.00009 -0.00020 -0.00077
Ni22 -0.00025 -0.00006 -0.00028
Ni23 0.00083 0.00064 0.00095
Ni24 -0.00302 -0.00181 0.00023
In1 -0.00002 0.00012 0.00002
In2 -0.00450 0.00015 -0.00107
In3 0.00305 0.00013 0.00155
In4 -0.00050 0.00153 0.00640
In5 -0.00121 0.00026 0.00274
In6 0.00651 0.00131 -0.00387
In7 -0.01450 -0.00992 0.00065
In8 -0.00230 -0.00148 0.00282
In9 -0.00209 0.00135 -0.01414
In10 0.00000 -0.00014 0.00006
In11 -0.00500 0.00923 0.00453
In12 -0.00056 -0.00278 0.00370
In13 0.00130 0.00026 0.00544
In14 0.06298 -0.00820 0.00690
In15 -0.03689 0.00339 -0.00190
In16 -0.00028 0.00100 0.00051

In14 moved by -0.00003 0.01500 -0.00006
Si1 0.00049 0.00003 -0.00051
Si2 -0.00059 0.00001 0.00053
Si3 0.00047 0.00000 -0.00015
Si4 -0.00057 -0.00008 0.00044
Si5 0.00007 0.00007 -0.00030
Si6 -0.00005 -0.00013 0.00034
Si7 0.00031 -0.00004 0.00177
Si8 -0.00032 -0.00011 -0.00168
Si9 -0.00009 0.00023 0.00065
Si10 0.00002 0.00038 -0.00146
Si11 0.00019 0.00082 -0.00200
Si12 -0.00012 -0.00031 0.00296
Si13 0.00028 0.00041 -0.00067
Si14 -0.00033 -0.00054 0.00054
Si15 0.00041 0.00005 -0.00048
Si16 -0.00036 0.00002 0.00026
Si17 0.00022 -0.00012 -0.00036
Si18 -0.00026 0.00013 0.00036
Si19 0.00011 0.00026 0.00085
Si20 -0.00018 0.00011 -0.00144
Si21 -0.00013 0.00007 0.00048
Si22 0.00056 -0.00028 0.00106
Si23 -0.00118 -0.00184 -0.00171
Si24 -0.00102 0.00074 0.00201
Ni1 -0.00001 -0.00010 0.00108
Ni2 -0.00001 0.00018 -0.00120
Ni3 0.00025 -0.00015 0.00125
Ni4 0.00028 0.00012 -0.00030
Ni5 0.00018 0.00020 0.00112
Ni6 -0.00010 -0.00009 -0.00104
Ni7 0.00086 -0.00045 -0.00405
Ni8 -0.00144 -0.00008 0.00227
Ni9 -0.00043 0.00003 -0.00113
Ni10 -0.00023 -0.00001 0.00031
Ni11 0.00110 0.00079 -0.00005
Ni12 -0.00153 -0.00104 -0.00022
Ni13 0.00031 -0.00029 0.00106
Ni14 -0.00027 0.00028 -0.00059
Ni15 -0.00011 0.00016 0.00123
Ni16 0.00037 0.00030 -0.00009
Ni17 0.00043 0.00012 0.00090
Ni18 -0.00048 -0.00024 -0.00098
Ni19 0.00050 -0.00065 -0.00050
Ni20 -0.00063 0.00086 0.00281
Ni21 0.00029 0.00008 -0.00122
Ni22 -0.00039 0.00012 0.00042
Ni23 0.00084 0.00071 0.00124
Ni24 -0.00038 -0.00094 -0.00290
In1 -0.00002 -0.00003 0.00002
In2 -0.00351 0.00146 -0.00703
In3 0.00321 0.00002 0.00062
In4 -0.00041 0.00162 0.00552
In5 -0.00120 0.00020 0.00274
In6 0.00146 0.01082 -0.00375
In7 0.00973 0.01062 -0.01143
In8 -0.00181 -0.00170 0.00335
In9 0.00184 -0.00046 -0.00500
In10 0.00004 0.00004 -0.00002
In11 -0.00844 0.01095 0.01083
In12 -0.00069 -0.00125 0.00460
In13 0.00128 0.00017 0.00555
In14 0.00768 -0.04371 -0.01367
In15 -0.00623 0.00983 0.00634
In16 -0.00027 0.00162 0.00041

In14 moved by 0.00003 -0.01500 0.00006
Si1 0.00068 0.00006 -0.00058
Si2 -0.00058 -0.00010 0.00055
Si3 0.00070 0.00015 -0.00083
Si4 -0.00060 -0.00006 0.00054
Si5 0.00010 0.00008 -0.00036
Si6 -0.00012 -0.00003 0.00032
Si7 0.00026 0.00028 0.00161
Si8 -0.00026 -0.00012 -0.00170
Si9 -0.00017 0.00009 0.00084
Si10 0.00024 -0.00071 -0.00003
Si11 0.00022 -0.00023 -0.00378
Si12 -0.00031 -0.00028 0.00279
Si13 0.00027 0.00038 -0.00060
Si14 -0.00023 -0.00025 0.00074
Si15 0.00034 -0.00011 0.00002
Si16 -0.00039 0.00003 0.00020
Si17 0.00024 -0.00014 -0.00029
Si18 -0.00020 0.00013 0.00030
Si19 0.00040 -0.00038 0.00205
Si20 -0.00032 0.00002 -0.00146
Si21 -0.00012 0.00018 0.00052
Si22 -0.00030 0.00002 -0.00207
Si23 0.00315 0.00050 -0.00227
Si24 -0.00087 0.00056 0.00212
Ni1 0.00005 -0.00014 0.00108
Ni2 -0.00003 0.00005 -0.00097
Ni3 0.00014 -0.00009 0.00139
Ni4 0.00030 0.00007 -0.00030
Ni5 0.00003 -0.00004 0.00114
Ni6 -0.00011 -0.00006 -0.00123
Ni7 0.00184 0.00046 -0.00090
Ni8 -0.00128 0.00006 0.00267
Ni9 0.00003 0.00021 -0.00150
Ni10 -0.00034 -0.00018 0.00029
Ni11 0.00095 0.00080 0.00045
Ni12 -0.00049 -0.00056 -0.00021
Ni13 0.00023 -0.00026 0.00112
Ni14 -0.00028 0.00027 -0.00159
Ni15 -0.00003 0.00020 0.00111
Ni16 0.00032 0.00023 -0.00005
Ni17 0.00051 0.00024 0.00109
Ni18 -0.00045 -0.00012 -0.00101
Ni19 0.00065 -0.00089 -0.00455
Ni20 -0.00053 0.00068 0.00222
Ni21 -0.00014 -0.00043 -0.00113
Ni22 -0.00030 -0.00065 -0.00029
Ni23 0.00086 0.00082 0.00058
Ni24 -0.00136 -0.00063 0.00115
In1 0.00002 0.00004 -0.00002
In2 -0.00322 -0.00136 0.00412
In3 0.00354 -0.00013 0.00236
In4 -0.00113 0.00105 0.00474
In5 -0.00060 0.00012 0.00304
In6 0.00227 -0.00797 -0.00291
In7 -0.00755 -0.01058 0.00541
In8 -0.00191 -0.00149 0.00331
In9 0.00012 0.00468 -0.00379
In10 -0.00004 -0.00004 0.00002
In11 0.00960 -0.01332 -0.02055
In12 -0.00137 -0.00294 0.00402
In13 0.00123 0.00042 0.00513
In14 -0.00684 0.04125 0.01292
In15 0.00390 -0.01064 -0.01739
In16 -0.00072 0.00083 0.00042

In14 moved by -0.00015 -0.00065 0.01498
Si1 0.00058 0.00004 -0.00056
Si2 -0.00051 0.00000 0.00027
Si3 0.00045 0.00005 -0.00041
Si4 -0.00058 -0.00003 0.00045
Si5 0.00006 0.00011 -0.00032
Si6 -0.00004 -0.00006 0.00042
Si7 0.00007 0.00027 0.00147
Si8 -0.00024 -0.00013 -0.00164
Si9 -0.00012 0.00011 0.00071
Si10 0.00070 -0.00067 0.00179
Si11 0.00075 0.00059 -0.00223
Si12 -0.00026 -0.00036 0.00223
Si13 0.00028 0.00039 -0.00071
Si14 -0.00017 -0.00048 0.00056
Si15 0.00027 -0.00001 -0.00018
Si16 -0.00036 -0.00003 0.00017
Si17 0.00020 -0.00016 -0.00034
Si18 -0.00027 0.00009 0.00042
Si19 0.00095 -0.00009 0.00239
Si20 -0.00019 0.00004 -0.00132
Si21 -0.00012 0.00022 0.00044
Si22 0.00028 0.00045 0.00192
Si23 0.01608 -0.00325 0.02704
Si24 -0.00087 0.00042 0.00201
Ni1 0.00002 -0.00017 0.00103
Ni2 0.00006 0.00020 -0.00097
Ni3 0.00016 -0.00016 0.00112
Ni4 0.00030 0.00009 -0.00015
Ni5 0.00012 0.00007 0.00116
Ni6 -0.00006 -0.00010 -0.00117
Ni7 0.00151 0.00056 -0.00088
Ni8 -0.00124 -0.00001 0.00266
Ni9 -0.00041 0.00000 -0.00103
Ni10 -0.00028 -0.00018 0.00083
Ni11 0.00108 0.00083 0.00059
Ni12 -0.00128 -0.00032 0.00013
Ni13 0.00032 -0.00023 0.00097
Ni14 -0.00026 0.00018 -0.00107
Ni15 -0.00014 0.00021 0.00113
Ni16 0.00033 0.00026 0.00000
Ni17 0.00042 0.00017 0.00088
Ni18 -0.00046 -0.00016 -0.00084
Ni19 0.00037 -0.00108 -0.00075
Ni20 -0.00059 0.00063 0.00274
Ni21 -0.00012 -0.00009 -0.00101
Ni22 -0.00042 -0.00031 0.00058
Ni23 0.00094 0.00070 0.00050
Ni24 -0.00386 -0.00105 0.00538
In1 0.00007 -0.00011 0.00004
In2 -0.00235 -0.00122 -0.00065
In3 0.00327 0.00029 0.00206
In4 -0.00102 0.00082 0.00483
In5 -0.00083 -0.00010 0.00295
In6 0.00234 0.00024 -0.00449
In7 -0.00534 -0.00748 -0.00261
In8 -0.00148 -0.00163 0.00398
In9 0.01342 0.00130 0.02395
In10 0.00004 0.00011 0.00006
In11 -0.01176 0.01483 0.00447
In12 -0.00057 -0.00264 0.00449
In13 0.00136 0.00048 0.00557
In14 -0.00623 -0.01341 -0.08542
In15 -0.00378 0.00978 -0.00561
In16 -0.00060 0.00120 -0.00002

In14 moved by 0.00015 0.00065 -0.01498
Si1 0.00059 0.00005 -0.00052
Si2 -0.00066 -0.00009 0.00081
Si3 0.00071 0.00010 -0.00058
Si4 -0.00058 -0.00011 0.00054
Si5 0.00011 0.00005 -0.00034
Si6 -0.00013 -0.00009 0.00024
Si7 0.00050 -0.00003 0.00190
Si8 -0.00034 -0.00010 -0.00174
Si9 -0.00014 0.00021 0.00077
Si10 -0.00044 0.00039 -0.00332
Si11 -0.00031 0.00000 -0.00352
Si12 -0.00017 -0.00024 0.00353
Si13 0.00027 0.00040 -0.00056
Si14 -0.00038 -0.00031 0.00070
Si15 0.00048 -0.00004 -0.00028
Si16 -0.00040 0.00008 0.00029
Si17 0.00026 -0.00010 -0.00031
Si18 -0.00019 0.00016 0.00024
Si19 -0.00041 -0.00003 0.00049
Si20 -0.00032 0.00008 -0.00158
Si21 -0.00014 0.00003 0.00057
Si22 -0.00002 -0.00075 -0.00297
Si23 -0.01518 0.00211 -0.03309
Si24 -0.00102 0.00088 0.00212
Ni1 0.00002 -0.00007 0.00114
Ni2 -0.00010 0.00004 -0.00119
Ni3 0.00023 -0.00008 0.00152
Ni4 0.00028 0.00010 -0.00046
Ni5 0.00009 0.00008 0.00111
Ni6 -0.00015 -0.00005 -0.00110
Ni7 0.00122 -0.00054 -0.00408
Ni8 -0.00147 -0.00001 0.00228
Ni9 0.00002 0.00024 -0.00162
Ni10 -0.00030 -0.00001 -0.00023
Ni11 0.00098 0.00077 -0.00019
Ni12 -0.00078 -0.00128 -0.00054
Ni13 0.00022 -0.00032 0.00121
Ni14 -0.00029 0.00037 -0.00111
Ni15 0.00000 0.00014 0.00121
Ni16 0.00036 0.00027 -0.00014
Ni17 0.00052 0.00019 0.00111
Ni18 -0.00048 -0.00020 -0.00115
Ni19 0.00079 -0.00047 -0.00430
Ni20 -0.00057 0.00092 0.00229
Ni21 0.00026 -0.00026 -0.00134
Ni22 -0.00027 -0.00023 -0.00045
Ni23 0.00075 0.00083 0.00132
Ni24 0.00248 -0.00046 -0.00779
In1 -0.00007 0.00011 -0.00004
In2 -0.00438 0.00131 -0.00234
In3 0.00347 -0.00039 0.00091
In4 -0.00054 0.00185 0.00544
In5 -0.00097 0.00041 0.00283
In6 0.00139 0.00298 -0.00218
In7 0.00716 0.00719 -0.00305
In8 -0.00224 -0.00156 0.00269
In9 -0.01066 0.00290 -0.03119
In10 -0.00003 -0.00011 -0.00006
In11 0.01296 -0.01709 -0.01461
In12 -0.00146 -0.00158 0.00413
In13 0.00115 0.00011 0.00513
In14 0.00744 0.01031 0.08546
In15 0.00125 -0.01034 -0.00489
In16 -0.00039 0.00126 0.00085
```

### The stretched cell

Its vectors, as rows in Å, are:

```
 4.7622  -0.0013  -0.0370
-0.0142   7.5375  -0.0364
-0.3724  -1.2066  27.5405
```

It returned this stress in GPa, positive in tension:

```
 1.0801   0.0002   0.0024
 0.0002   1.0839  -0.0065
 0.0024  -0.0065   1.0627
```

So its pressure is -1.0762 GPa from the relaxed cell's 0.0006, at a volume +1.20% from it. The largest force left on an atom is 5.7 meV/Å. Its displaced cells returned these forces in eV/Å, with the shifts in Å:

```
at rest
Si1 0.00078 0.00010 -0.00096
Si2 -0.00078 -0.00010 0.00096
Si3 0.00084 0.00001 -0.00050
Si4 -0.00084 -0.00001 0.00050
Si5 0.00011 0.00003 -0.00054
Si6 -0.00011 -0.00003 0.00054
Si7 0.00040 0.00001 0.00143
Si8 -0.00040 -0.00001 -0.00143
Si9 0.00016 0.00001 0.00103
Si10 -0.00016 -0.00001 -0.00103
Si11 0.00033 0.00043 -0.00291
Si12 -0.00033 -0.00043 0.00291
Si13 0.00043 0.00033 -0.00102
Si14 -0.00043 -0.00033 0.00102
Si15 0.00069 -0.00003 -0.00018
Si16 -0.00069 0.00003 0.00018
Si17 0.00024 -0.00015 -0.00047
Si18 -0.00024 0.00015 0.00047
Si19 0.00036 0.00003 0.00107
Si20 -0.00036 -0.00003 -0.00107
Si21 0.00018 0.00023 0.00046
Si22 -0.00018 -0.00023 -0.00046
Si23 0.00130 -0.00039 -0.00205
Si24 -0.00130 0.00039 0.00205
Ni1 0.00001 -0.00015 0.00153
Ni2 -0.00001 0.00015 -0.00153
Ni3 0.00015 -0.00009 0.00145
Ni4 0.00012 0.00005 -0.00014
Ni5 0.00032 0.00007 0.00121
Ni6 -0.00032 -0.00007 -0.00121
Ni7 0.00112 -0.00015 -0.00199
Ni8 -0.00112 0.00015 0.00199
Ni9 -0.00015 0.00009 -0.00145
Ni10 -0.00012 -0.00005 0.00014
Ni11 0.00092 0.00074 0.00043
Ni12 -0.00092 -0.00074 -0.00043
Ni13 0.00025 -0.00028 0.00138
Ni14 -0.00025 0.00028 -0.00138
Ni15 -0.00014 0.00019 0.00096
Ni16 0.00023 0.00022 -0.00009
Ni17 0.00069 0.00022 0.00103
Ni18 -0.00069 -0.00022 -0.00103
Ni19 0.00056 -0.00061 -0.00214
Ni20 -0.00056 0.00061 0.00214
Ni21 0.00014 -0.00019 -0.00096
Ni22 -0.00023 -0.00022 0.00009
Ni23 0.00065 0.00060 0.00028
Ni24 -0.00065 -0.00060 -0.00028
In1 0.00000 0.00000 0.00000
In2 -0.00353 0.00030 -0.00079
In3 0.00353 -0.00030 0.00079
In4 -0.00142 0.00104 0.00416
In5 -0.00068 -0.00015 0.00329
In6 0.00203 0.00149 -0.00323
In7 0.00068 0.00015 -0.00329
In8 -0.00203 -0.00149 0.00323
In9 0.00090 0.00110 -0.00401
In10 0.00000 0.00000 0.00000
In11 0.00142 -0.00104 -0.00416
In12 -0.00090 -0.00110 0.00401
In13 0.00070 0.00083 0.00559
In14 0.00056 -0.00136 0.00027
In15 -0.00070 -0.00083 -0.00559
In16 -0.00056 0.00136 -0.00027

Si1 moved by 0.01500 0.00000 -0.00012
Si1 -0.08678 -0.00086 -0.00462
Si2 -0.00083 -0.00012 0.00091
Si3 0.00084 0.00053 -0.00057
Si4 0.00472 0.00245 0.00166
Si5 0.00286 0.00008 0.00326
Si6 -0.00029 -0.00001 0.00141
Si7 0.00052 0.00000 0.00146
Si8 0.01074 0.00016 0.00209
Si9 -0.00057 0.00006 0.00089
Si10 -0.00012 0.00002 -0.00098
Si11 0.00018 0.00040 -0.00286
Si12 -0.00066 -0.00025 0.00256
Si13 -0.00210 0.00029 -0.00064
Si14 -0.00104 -0.00034 0.00189
Si15 0.00066 -0.00053 -0.00022
Si16 0.00492 -0.00241 0.00127
Si17 0.00137 -0.00013 -0.00153
Si18 -0.00044 0.00013 0.00185
Si19 0.00056 0.00006 0.00122
Si20 0.00583 0.00016 -0.00100
Si21 -0.00064 0.00004 0.00033
Si22 -0.00010 -0.00029 -0.00046
Si23 0.00115 -0.00039 -0.00218
Si24 -0.00131 0.00025 0.00160
Ni1 0.00217 -0.00331 0.00055
Ni2 -0.00001 -0.00003 -0.00225
Ni3 0.01362 -0.02318 0.01102
Ni4 0.01267 0.01515 -0.00491
Ni5 0.00027 0.00008 0.00145
Ni6 0.00210 -0.00016 -0.01803
Ni7 0.00115 -0.00020 -0.00201
Ni8 -0.00108 -0.00005 0.00264
Ni9 -0.00002 -0.00020 -0.00178
Ni10 -0.00025 -0.00012 0.00010
Ni11 0.00146 0.00060 0.00070
Ni12 -0.00086 -0.00069 -0.00063
Ni13 0.00240 0.00298 0.00008
Ni14 -0.00025 0.00044 -0.00210
Ni15 0.01341 0.02394 0.00995
Ni16 0.01270 -0.01474 -0.00429
Ni17 0.00090 0.00018 0.00173
Ni18 0.00058 -0.00018 -0.00034
Ni19 0.00050 -0.00062 -0.00222
Ni20 -0.00053 0.00084 0.00306
Ni21 0.00029 0.00009 -0.00135
Ni22 -0.00036 -0.00016 0.00001
Ni23 0.00070 0.00075 0.00130
Ni24 -0.00068 -0.00063 -0.00023
In1 -0.00019 0.00013 -0.00017
In2 -0.00353 0.00016 -0.00089
In3 0.00331 -0.00037 0.00075
In4 -0.00145 0.00101 0.00403
In5 -0.00091 -0.00008 0.00341
In6 0.00199 0.00159 -0.00315
In7 0.00070 0.00013 -0.00322
In8 -0.00149 -0.00159 0.00334
In9 0.00090 0.00122 -0.00380
In10 -0.00021 -0.00012 -0.00006
In11 0.00138 -0.00099 -0.00412
In12 -0.00095 -0.00109 0.00396
In13 0.00049 0.00081 0.00558
In14 0.00051 -0.00144 0.00023
In15 -0.00058 -0.00083 -0.00553
In16 -0.00029 0.00140 -0.00015

Si1 moved by -0.01500 0.00000 0.00012
Si1 0.08854 0.00109 0.00427
Si2 -0.00072 -0.00009 0.00101
Si3 0.00083 -0.00052 -0.00043
Si4 -0.00636 -0.00249 -0.00064
Si5 -0.00268 -0.00003 -0.00426
Si6 0.00007 -0.00005 -0.00033
Si7 0.00029 0.00003 0.00140
Si8 -0.01193 -0.00020 -0.00576
Si9 0.00089 -0.00005 0.00120
Si10 -0.00019 -0.00005 -0.00108
Si11 0.00047 0.00046 -0.00296
Si12 0.00000 -0.00061 0.00325
Si13 0.00298 0.00037 -0.00143
Si14 0.00020 -0.00032 0.00014
Si15 0.00072 0.00049 -0.00013
Si16 -0.00626 0.00248 -0.00091
Si17 -0.00094 -0.00017 0.00062
Si18 -0.00004 0.00016 -0.00089
Si19 0.00015 -0.00001 0.00091
Si20 -0.00653 -0.00021 -0.00111
Si21 0.00102 0.00043 0.00061
Si22 -0.00027 -0.00017 -0.00045
Si23 0.00146 -0.00038 -0.00191
Si24 -0.00131 0.00053 0.00252
Ni1 -0.00212 0.00304 0.00248
Ni2 0.00000 0.00033 -0.00080
Ni3 -0.01354 0.02385 -0.00851
Ni4 -0.01213 -0.01421 0.00429
Ni5 0.00037 0.00005 0.00096
Ni6 -0.00290 0.00003 0.01622
Ni7 0.00108 -0.00009 -0.00196
Ni8 -0.00114 0.00034 0.00131
Ni9 -0.00027 0.00038 -0.00112
Ni10 0.00003 0.00003 0.00018
Ni11 0.00036 0.00089 0.00019
Ni12 -0.00098 -0.00079 -0.00024
Ni13 -0.00186 -0.00356 0.00266
Ni14 -0.00025 0.00011 -0.00067
Ni15 -0.01389 -0.02442 -0.00840
Ni16 -0.01192 0.01434 0.00378
Ni17 0.00048 0.00025 0.00032
Ni18 -0.00197 -0.00025 -0.00174
Ni19 0.00063 -0.00060 -0.00205
Ni20 -0.00058 0.00038 0.00119
Ni21 -0.00002 -0.00047 -0.00057
Ni22 -0.00009 -0.00028 0.00017
Ni23 0.00061 0.00045 -0.00076
Ni24 -0.00062 -0.00056 -0.00032
In1 0.00020 -0.00015 0.00015
In2 -0.00352 0.00045 -0.00069
In3 0.00374 -0.00024 0.00084
In4 -0.00139 0.00107 0.00429
In5 -0.00045 -0.00021 0.00316
In6 0.00207 0.00140 -0.00331
In7 0.00067 0.00017 -0.00335
In8 -0.00257 -0.00140 0.00311
In9 0.00088 0.00098 -0.00423
In10 0.00022 0.00015 0.00004
In11 0.00146 -0.00108 -0.00420
In12 -0.00084 -0.00111 0.00406
In13 0.00091 0.00085 0.00561
In14 0.00061 -0.00129 0.00030
In15 -0.00082 -0.00083 -0.00564
In16 -0.00083 0.00133 -0.00038

Si1 moved by -0.00003 0.01500 -0.00007
Si1 0.00009 -0.20873 0.00061
Si2 -0.00079 -0.00038 0.00093
Si3 0.00096 0.00011 -0.00030
Si4 0.00141 0.00181 0.00663
Si5 0.00008 -0.00374 -0.00042
Si6 -0.00010 -0.00083 0.00058
Si7 0.00045 -0.00012 0.00138
Si8 -0.00060 0.00108 -0.00162
Si9 0.00001 0.00053 -0.00494
Si10 -0.00014 -0.00004 -0.00105
Si11 0.00032 0.00038 -0.00297
Si12 -0.00029 -0.00002 0.00289
Si13 0.00046 0.01827 -0.00105
Si14 -0.00042 -0.00022 0.00100
Si15 0.00059 0.00010 -0.00048
Si16 -0.00301 0.00176 -0.00600
Si17 0.00025 0.00594 -0.00034
Si18 -0.00017 0.00170 0.00044
Si19 0.00035 0.00011 0.00106
Si20 -0.00028 0.01859 -0.00127
Si21 0.00036 0.00091 0.00641
Si22 -0.00020 -0.00019 -0.00047
Si23 0.00129 -0.00033 -0.00213
Si24 -0.00130 0.00129 0.00204
Ni1 0.00081 0.01507 0.01261
Ni2 0.00005 0.00018 -0.00108
Ni3 -0.02425 0.03858 -0.01688
Ni4 0.01692 0.02842 -0.01010
Ni5 0.00031 0.00059 0.00123
Ni6 -0.00024 0.00125 -0.00137
Ni7 0.00117 -0.00011 -0.00183
Ni8 -0.00081 0.00047 0.00019
Ni9 -0.00018 -0.00001 -0.00128
Ni10 -0.00017 0.00007 0.00028
Ni11 0.00091 0.00141 0.00051
Ni12 -0.00091 -0.00072 -0.00050
Ni13 -0.00043 0.01288 -0.00824
Ni14 -0.00028 0.00027 -0.00175
Ni15 0.02303 0.03787 0.01791
Ni16 -0.01492 0.02653 0.00847
Ni17 0.00066 0.00032 0.00106
Ni18 -0.00064 -0.00191 -0.00104
Ni19 0.00048 -0.00060 -0.00219
Ni20 -0.00080 0.00117 0.00406
Ni21 0.00015 -0.00030 -0.00112
Ni22 -0.00019 -0.00012 0.00001
Ni23 0.00072 0.00066 0.00017
Ni24 -0.00063 -0.00060 -0.00020
In1 -0.00067 0.00012 0.00169
In2 -0.00355 0.00031 -0.00072
In3 0.00356 -0.00029 0.00084
In4 -0.00146 0.00102 0.00416
In5 -0.00088 0.00012 0.00302
In6 0.00202 0.00153 -0.00327
In7 0.00068 0.00006 -0.00329
In8 -0.00205 -0.00161 0.00324
In9 0.00095 0.00098 -0.00400
In10 0.00069 0.00023 -0.00170
In11 0.00142 -0.00096 -0.00416
In12 -0.00092 -0.00111 0.00407
In13 0.00075 0.00097 0.00574
In14 0.00064 -0.00137 0.00029
In15 -0.00072 -0.00081 -0.00557
In16 -0.00051 0.00144 -0.00023

Si1 moved by 0.00003 -0.01500 0.00007
Si1 0.00178 0.20896 -0.00051
Si2 -0.00076 0.00017 0.00098
Si3 0.00072 -0.00009 -0.00071
Si4 -0.00308 -0.00186 -0.00555
Si5 0.00014 0.00380 -0.00072
Si6 -0.00012 0.00078 0.00052
Si7 0.00035 0.00015 0.00148
Si8 -0.00023 -0.00110 -0.00132
Si9 0.00031 -0.00056 0.00694
Si10 -0.00018 0.00002 -0.00100
Si11 0.00034 0.00048 -0.00285
Si12 -0.00036 -0.00084 0.00294
Si13 0.00038 -0.01761 -0.00094
Si14 -0.00044 -0.00044 0.00103
Si15 0.00080 -0.00016 0.00012
Si16 0.00163 -0.00167 0.00643
Si17 0.00029 -0.00623 -0.00051
Si18 -0.00029 -0.00141 0.00048
Si19 0.00036 -0.00006 0.00107
Si20 -0.00046 -0.01865 -0.00105
Si21 0.00001 -0.00040 -0.00557
Si22 -0.00017 -0.00027 -0.00044
Si23 0.00131 -0.00044 -0.00197
Si24 -0.00130 -0.00052 0.00207
Ni1 -0.00068 -0.01421 -0.00847
Ni2 -0.00006 0.00012 -0.00197
Ni3 0.02284 -0.03663 0.01865
Ni4 -0.01533 -0.02645 0.00895
Ni5 0.00034 -0.00045 0.00120
Ni6 -0.00028 -0.00139 -0.00126
Ni7 0.00106 -0.00018 -0.00215
Ni8 -0.00143 -0.00016 0.00378
Ni9 -0.00011 0.00019 -0.00162
Ni10 -0.00006 -0.00016 -0.00001
Ni11 0.00093 0.00007 0.00041
Ni12 -0.00092 -0.00076 -0.00036
Ni13 0.00105 -0.01453 0.01206
Ni14 -0.00022 0.00028 -0.00101
Ni15 -0.02503 -0.03969 -0.01710
Ni16 0.01673 -0.02799 -0.00949
Ni17 0.00073 0.00011 0.00101
Ni18 -0.00073 0.00147 -0.00101
Ni19 0.00065 -0.00062 -0.00209
Ni20 -0.00033 0.00004 0.00022
Ni21 0.00013 -0.00008 -0.00081
Ni22 -0.00027 -0.00032 0.00017
Ni23 0.00062 0.00053 0.00040
Ni24 -0.00068 -0.00059 -0.00035
In1 0.00065 -0.00013 -0.00168
In2 -0.00350 0.00030 -0.00086
In3 0.00349 -0.00032 0.00074
In4 -0.00138 0.00105 0.00416
In5 -0.00048 -0.00042 0.00354
In6 0.00204 0.00146 -0.00320
In7 0.00069 0.00024 -0.00328
In8 -0.00201 -0.00138 0.00322
In9 0.00085 0.00122 -0.00403
In10 -0.00071 -0.00023 0.00172
In11 0.00141 -0.00111 -0.00416
In12 -0.00088 -0.00109 0.00395
In13 0.00065 0.00070 0.00543
In14 0.00047 -0.00136 0.00024
In15 -0.00067 -0.00086 -0.00561
In16 -0.00061 0.00129 -0.00030

Si1 moved by -0.00020 -0.00066 0.01498
Si1 -0.00272 0.00921 -0.09827
Si2 -0.00083 -0.00011 0.00124
Si3 0.00055 -0.00035 -0.00026
Si4 0.00052 0.00250 -0.00321
Si5 0.00426 0.00025 0.01062
Si6 0.00018 0.00001 -0.00024
Si7 0.00035 0.00003 0.00121
Si8 0.00452 -0.00004 0.00223
Si9 0.00031 -0.00297 0.00733
Si10 -0.00015 0.00003 -0.00101
Si11 0.00043 0.00048 -0.00271
Si12 0.00013 -0.00050 0.00436
Si13 0.00076 -0.00044 -0.00567
Si14 0.00049 -0.00029 0.00055
Si15 0.00045 0.00032 0.00005
Si16 0.00099 -0.00279 -0.00287
Si17 0.00049 -0.00038 0.00357
Si18 -0.00084 0.00002 0.00170
Si19 0.00014 0.00003 0.00086
Si20 -0.00092 -0.00123 0.00113
Si21 0.00038 0.00334 0.00609
Si22 -0.00025 -0.00028 -0.00039
Si23 0.00133 -0.00043 -0.00183
Si24 -0.00189 0.00041 0.00252
Ni1 0.00326 0.00749 0.00936
Ni2 -0.00071 0.00028 -0.00131
Ni3 0.00707 -0.01139 0.00671
Ni4 -0.00592 -0.01037 0.00823
Ni5 0.00021 0.00003 0.00110
Ni6 -0.01369 0.00004 0.02598
Ni7 0.00111 -0.00017 -0.00204
Ni8 -0.00177 -0.00068 0.00365
Ni9 -0.00021 0.00044 -0.00078
Ni10 -0.00022 -0.00009 -0.00002
Ni11 0.00058 0.00080 0.00073
Ni12 -0.00096 -0.00080 -0.00045
Ni13 0.00361 -0.00875 0.01007
Ni14 -0.00105 0.00018 -0.00115
Ni15 0.00460 0.00797 0.00391
Ni16 -0.00421 0.00785 0.00719
Ni17 0.00024 0.00022 -0.00208
Ni18 0.00045 -0.00016 -0.00100
Ni19 0.00064 -0.00053 -0.00220
Ni20 -0.00124 0.00162 0.00344
Ni21 0.00004 -0.00058 -0.00034
Ni22 -0.00030 -0.00018 -0.00006
Ni23 0.00051 0.00048 0.00021
Ni24 -0.00057 -0.00061 -0.00036
In1 -0.00021 0.00065 0.00231
In2 -0.00355 0.00031 -0.00086
In3 0.00360 -0.00032 0.00062
In4 -0.00151 0.00119 0.00410
In5 -0.00053 -0.00036 0.00343
In6 0.00201 0.00145 -0.00332
In7 0.00062 0.00017 -0.00339
In8 -0.00198 -0.00134 0.00311
In9 0.00083 0.00115 -0.00406
In10 -0.00027 -0.00061 0.00254
In11 0.00145 -0.00105 -0.00420
In12 -0.00079 -0.00115 0.00413
In13 0.00096 0.00090 0.00580
In14 0.00057 -0.00137 0.00025
In15 -0.00061 -0.00084 -0.00563
In16 -0.00075 0.00135 -0.00061

Si1 moved by 0.00020 0.00066 -0.01498
Si1 0.00518 -0.00927 0.09317
Si2 -0.00073 -0.00009 0.00068
Si3 0.00112 0.00036 -0.00073
Si4 -0.00218 -0.00249 0.00409
Si5 -0.00387 -0.00018 -0.01130
Si6 -0.00040 -0.00007 0.00132
Si7 0.00047 -0.00001 0.00164
Si8 -0.00559 0.00000 -0.00535
Si9 0.00001 0.00303 -0.00531
Si10 -0.00017 -0.00005 -0.00105
Si11 0.00022 0.00038 -0.00310
Si12 -0.00074 -0.00036 0.00145
Si13 0.00013 0.00110 0.00358
Si14 -0.00134 -0.00037 0.00148
Si15 0.00093 -0.00037 -0.00038
Si16 -0.00236 0.00281 0.00309
Si17 0.00000 0.00008 -0.00443
Si18 0.00034 0.00027 -0.00074
Si19 0.00058 0.00002 0.00127
Si20 0.00018 0.00120 -0.00320
Si21 0.00000 -0.00290 -0.00521
Si22 -0.00012 -0.00018 -0.00052
Si23 0.00127 -0.00035 -0.00226
Si24 -0.00069 0.00037 0.00160
Ni1 -0.00315 -0.00713 -0.00589
Ni2 0.00069 0.00002 -0.00175
Ni3 -0.00696 0.01145 -0.00367
Ni4 0.00635 0.01077 -0.00850
Ni5 0.00043 0.00011 0.00133
Ni6 0.01184 -0.00016 -0.02654
Ni7 0.00112 -0.00012 -0.00193
Ni8 -0.00044 0.00102 0.00028
Ni9 -0.00008 -0.00025 -0.00211
Ni10 -0.00001 -0.00001 0.00030
Ni11 0.00124 0.00069 0.00013
Ni12 -0.00088 -0.00068 -0.00042
Ni13 -0.00298 0.00735 -0.00669
Ni14 0.00053 0.00038 -0.00161
Ni15 -0.00490 -0.00758 -0.00182
Ni16 0.00472 -0.00752 -0.00731
Ni17 0.00114 0.00021 0.00409
Ni18 -0.00181 -0.00027 -0.00104
Ni19 0.00049 -0.00069 -0.00207
Ni20 0.00013 -0.00044 0.00079
Ni21 0.00023 0.00020 -0.00158
Ni22 -0.00015 -0.00025 0.00024
Ni23 0.00079 0.00071 0.00033
Ni24 -0.00073 -0.00058 -0.00019
In1 0.00022 -0.00062 -0.00227
In2 -0.00350 0.00030 -0.00073
In3 0.00345 -0.00029 0.00096
In4 -0.00132 0.00088 0.00422
In5 -0.00084 0.00007 0.00314
In6 0.00205 0.00154 -0.00315
In7 0.00074 0.00013 -0.00318
In8 -0.00208 -0.00165 0.00334
In9 0.00097 0.00105 -0.00396
In10 0.00027 0.00058 -0.00248
In11 0.00139 -0.00102 -0.00411
In12 -0.00101 -0.00105 0.00390
In13 0.00043 0.00076 0.00537
In14 0.00054 -0.00136 0.00029
In15 -0.00078 -0.00082 -0.00555
In16 -0.00036 0.00138 0.00007

Si3 moved by 0.01500 0.00000 -0.00012
Si1 0.00078 0.00022 -0.00124
Si2 0.00478 0.00217 0.00255
Si3 -0.19167 -0.00064 -0.00702
Si4 -0.00082 0.00000 0.00061
Si5 0.00006 0.00160 -0.00113
Si6 0.00679 0.00987 -0.00607
Si7 -0.00063 0.00046 0.00166
Si8 -0.00038 0.00005 -0.00153
Si9 0.00019 0.00000 0.00100
Si10 0.00436 -0.00005 -0.00292
Si11 0.00051 0.00056 -0.00253
Si12 -0.00026 -0.00043 0.00288
Si13 0.00043 0.00023 -0.00127
Si14 0.00514 -0.00254 0.00263
Si15 -0.00054 -0.00001 -0.00062
Si16 -0.00074 0.00000 0.00049
Si17 0.00022 -0.00172 -0.00106
Si18 0.00665 -0.00950 -0.00580
Si19 -0.00067 -0.00042 0.00120
Si20 -0.00033 -0.00006 -0.00114
Si21 0.00015 0.00023 0.00051
Si22 -0.00044 -0.00023 -0.00049
Si23 0.00151 -0.00047 -0.00174
Si24 -0.00123 0.00037 0.00202
Ni1 0.00000 -0.00015 0.00079
Ni2 0.09715 0.00010 -0.01172
Ni3 0.00009 -0.00011 0.00145
Ni4 0.00009 0.00005 0.00011
Ni5 0.01828 -0.02465 0.01623
Ni6 -0.00047 -0.00017 -0.00184
Ni7 0.00183 -0.00015 -0.00257
Ni8 -0.00108 0.00015 0.00215
Ni9 0.01409 -0.00011 -0.03004
Ni10 0.01236 0.00005 0.01535
Ni11 0.00090 0.00075 0.00045
Ni12 -0.00113 -0.00070 -0.00061
Ni13 0.00085 -0.00027 0.00287
Ni14 -0.00132 0.00028 -0.00127
Ni15 -0.00022 0.00019 0.00124
Ni16 0.00044 0.00020 -0.00003
Ni17 0.01866 0.02537 0.01590
Ni18 -0.00082 -0.00011 -0.00173
Ni19 0.00085 -0.00060 -0.00204
Ni20 -0.00066 0.00061 0.00224
Ni21 0.00045 -0.00022 0.00004
Ni22 0.00027 -0.00023 -0.00069
Ni23 0.00065 0.00060 0.00032
Ni24 -0.00092 -0.00055 -0.00043
In1 0.00515 0.00007 0.01102
In2 -0.00344 0.00034 -0.00083
In3 0.00352 -0.00028 0.00079
In4 -0.00147 0.00096 0.00411
In5 -0.00067 -0.00012 0.00324
In6 0.00192 0.00163 -0.00336
In7 0.00066 0.00016 -0.00334
In8 -0.00203 -0.00153 0.00322
In9 0.00092 0.00106 -0.00397
In10 0.00073 -0.00002 0.00211
In11 0.00145 -0.00103 -0.00408
In12 -0.00083 -0.00111 0.00400
In13 0.00068 0.00084 0.00552
In14 0.00049 -0.00147 0.00015
In15 -0.00077 -0.00090 -0.00547
In16 -0.00053 0.00140 -0.00025

Si3 moved by -0.01500 0.00000 0.00012
Si1 0.00078 -0.00001 -0.00068
Si2 -0.00631 -0.00227 -0.00056
Si3 0.18825 0.00065 0.00690
Si4 -0.00086 -0.00002 0.00039
Si5 0.00018 -0.00153 0.00001
Si6 -0.00705 -0.00952 0.00693
Si7 0.00145 -0.00046 0.00115
Si8 -0.00043 -0.00007 -0.00133
Si9 0.00013 0.00003 0.00106
Si10 -0.00468 0.00003 0.00091
Si11 0.00014 0.00030 -0.00330
Si12 -0.00040 -0.00044 0.00294
Si13 0.00043 0.00042 -0.00076
Si14 -0.00597 0.00179 -0.00053
Si15 0.00196 -0.00004 0.00026
Si16 -0.00064 0.00005 -0.00012
Si17 0.00027 0.00142 0.00010
Si18 -0.00715 0.00938 0.00652
Si19 0.00139 0.00050 0.00088
Si20 -0.00038 0.00000 -0.00099
Si21 0.00022 0.00023 0.00040
Si22 0.00007 -0.00023 -0.00043
Si23 0.00110 -0.00030 -0.00236
Si24 -0.00137 0.00040 0.00207
Ni1 0.00003 -0.00015 0.00222
Ni2 -0.09227 0.00018 0.00747
Ni3 0.00020 -0.00007 0.00144
Ni4 0.00014 0.00004 -0.00038
Ni5 -0.01776 0.02553 -0.01422
Ni6 -0.00017 0.00004 -0.00057
Ni7 0.00039 -0.00013 -0.00143
Ni8 -0.00116 0.00014 0.00182
Ni9 -0.01445 0.00029 0.02813
Ni10 -0.01238 -0.00013 -0.01424
Ni11 0.00093 0.00073 0.00041
Ni12 -0.00070 -0.00078 -0.00025
Ni13 -0.00035 -0.00028 -0.00010
Ni14 0.00082 0.00028 -0.00149
Ni15 -0.00006 0.00019 0.00068
Ni16 0.00002 0.00024 -0.00015
Ni17 -0.01739 -0.02568 -0.01424
Ni18 -0.00056 -0.00032 -0.00032
Ni19 0.00027 -0.00063 -0.00225
Ni20 -0.00046 0.00061 0.00203
Ni21 -0.00016 -0.00016 -0.00195
Ni22 -0.00071 -0.00021 0.00088
Ni23 0.00065 0.00060 0.00024
Ni24 -0.00039 -0.00064 -0.00013
In1 -0.00498 -0.00007 -0.01127
In2 -0.00361 0.00027 -0.00076
In3 0.00353 -0.00032 0.00080
In4 -0.00136 0.00112 0.00421
In5 -0.00069 -0.00018 0.00334
In6 0.00215 0.00137 -0.00311
In7 0.00070 0.00014 -0.00322
In8 -0.00203 -0.00146 0.00325
In9 0.00087 0.00114 -0.00406
In10 -0.00072 0.00002 -0.00211
In11 0.00138 -0.00104 -0.00424
In12 -0.00096 -0.00109 0.00403
In13 0.00071 0.00082 0.00566
In14 0.00062 -0.00126 0.00039
In15 -0.00063 -0.00077 -0.00570
In16 -0.00058 0.00133 -0.00029

Si3 moved by -0.00003 0.01500 -0.00007
Si1 0.00129 0.00020 -0.00130
Si2 0.00170 0.00171 0.00358
Si3 0.00204 -0.13055 0.00224
Si4 -0.00082 0.00014 0.00046
Si5 0.00065 -0.00083 0.00030
Si6 0.00937 0.01437 -0.00903
Si7 -0.00075 0.00049 0.00462
Si8 -0.00042 0.00002 -0.00133
Si9 0.00015 0.00004 0.00105
Si10 -0.00017 -0.00042 -0.00105
Si11 0.00002 0.00041 -0.00305
Si12 -0.00040 -0.00038 0.00291
Si13 -0.00013 0.00046 -0.00062
Si14 -0.00293 0.00140 -0.00173
Si15 0.00071 0.00856 -0.00030
Si16 -0.00071 -0.00006 0.00017
Si17 -0.00031 -0.00093 -0.00132
Si18 -0.00891 0.01344 0.00911
Si19 0.00150 0.00048 -0.00207
Si20 -0.00035 0.00002 -0.00115
Si21 0.00022 0.00016 0.00044
Si22 -0.00023 0.00030 -0.00046
Si23 0.00167 -0.00048 -0.00179
Si24 -0.00125 0.00038 0.00200
Ni1 0.00002 -0.00009 0.00151
Ni2 -0.00045 -0.00200 -0.00138
Ni3 0.00013 -0.00041 0.00145
Ni4 0.00014 -0.00001 -0.00017
Ni5 -0.02186 0.04785 -0.01937
Ni6 0.00036 -0.00023 -0.00272
Ni7 0.00111 0.00054 -0.00207
Ni8 -0.00110 0.00018 0.00195
Ni9 -0.00026 -0.00330 -0.00142
Ni10 -0.00018 0.00628 0.00004
Ni11 0.00097 0.00072 0.00043
Ni12 -0.00081 -0.00081 -0.00014
Ni13 0.00028 -0.00039 0.00135
Ni14 -0.00018 -0.00411 -0.00134
Ni15 -0.00015 0.00070 0.00092
Ni16 0.00021 0.00016 -0.00008
Ni17 0.02148 0.04598 0.01996
Ni18 -0.00134 -0.00043 0.00055
Ni19 0.00054 0.00016 -0.00216
Ni20 -0.00057 0.00058 0.00211
Ni21 0.00003 0.00170 -0.00101
Ni22 -0.00018 -0.00089 0.00005
Ni23 0.00054 0.00061 0.00036
Ni24 -0.00075 -0.00054 -0.00050
In1 0.00002 -0.00446 0.00005
In2 -0.00353 0.00034 -0.00082
In3 0.00353 -0.00034 0.00084
In4 -0.00141 0.00101 0.00415
In5 -0.00068 -0.00018 0.00330
In6 0.00204 0.00144 -0.00321
In7 0.00072 0.00024 -0.00329
In8 -0.00203 -0.00146 0.00322
In9 0.00086 0.00110 -0.00396
In10 0.00003 0.00348 -0.00006
In11 0.00150 -0.00104 -0.00410
In12 -0.00092 -0.00107 0.00401
In13 0.00070 0.00088 0.00556
In14 0.00050 -0.00145 0.00022
In15 -0.00071 -0.00111 -0.00568
In16 -0.00056 0.00137 -0.00022

Si3 moved by 0.00003 -0.01500 0.00007
Si1 0.00025 0.00000 -0.00061
Si2 -0.00326 -0.00193 -0.00167
Si3 0.00260 0.13060 0.00158
Si4 -0.00084 -0.00016 0.00053
Si5 -0.00040 0.00086 -0.00138
Si6 -0.00895 -0.01372 0.00932
Si7 0.00154 -0.00048 -0.00173
Si8 -0.00039 -0.00005 -0.00153
Si9 0.00017 -0.00002 0.00101
Si10 -0.00013 0.00040 -0.00108
Si11 0.00063 0.00045 -0.00277
Si12 -0.00026 -0.00048 0.00292
Si13 0.00097 0.00021 -0.00140
Si14 0.00207 -0.00204 0.00376
Si15 0.00071 -0.00862 0.00004
Si16 -0.00068 0.00011 0.00017
Si17 0.00081 0.00067 0.00039
Si18 0.00906 -0.01385 -0.00895
Si19 -0.00081 -0.00041 0.00423
Si20 -0.00036 -0.00007 -0.00098
Si21 0.00015 0.00030 0.00048
Si22 -0.00015 -0.00076 -0.00045
Si23 0.00094 -0.00029 -0.00230
Si24 -0.00135 0.00039 0.00211
Ni1 -0.00002 -0.00020 0.00157
Ni2 -0.00032 0.00230 -0.00164
Ni3 0.00016 0.00024 0.00144
Ni4 0.00009 0.00010 -0.00009
Ni5 0.02080 -0.04495 0.02034
Ni6 -0.00099 0.00010 0.00029
Ni7 0.00111 -0.00083 -0.00196
Ni8 -0.00112 0.00011 0.00202
Ni9 0.00010 0.00347 -0.00189
Ni10 -0.00022 -0.00638 -0.00005
Ni11 0.00086 0.00076 0.00042
Ni12 -0.00102 -0.00067 -0.00073
Ni13 0.00020 -0.00017 0.00141
Ni14 -0.00044 0.00467 -0.00141
Ni15 -0.00012 -0.00033 0.00099
Ni16 0.00024 0.00028 -0.00011
Ni17 -0.02181 -0.04836 -0.01935
Ni18 -0.00003 -0.00001 -0.00260
Ni19 0.00059 -0.00138 -0.00212
Ni20 -0.00056 0.00064 0.00215
Ni21 0.00022 -0.00208 -0.00083
Ni22 -0.00028 0.00045 0.00012
Ni23 0.00076 0.00058 0.00019
Ni24 -0.00056 -0.00066 -0.00005
In1 0.00010 0.00446 0.00018
In2 -0.00352 0.00027 -0.00076
In3 0.00352 -0.00027 0.00074
In4 -0.00142 0.00107 0.00417
In5 -0.00069 -0.00012 0.00327
In6 0.00202 0.00155 -0.00325
In7 0.00064 0.00005 -0.00328
In8 -0.00203 -0.00152 0.00325
In9 0.00093 0.00109 -0.00407
In10 -0.00006 -0.00348 0.00001
In11 0.00134 -0.00104 -0.00421
In12 -0.00087 -0.00113 0.00402
In13 0.00069 0.00078 0.00562
In14 0.00061 -0.00129 0.00031
In15 -0.00069 -0.00056 -0.00549
In16 -0.00055 0.00136 -0.00031

Si3 moved by -0.00020 -0.00066 0.01498
Si1 0.00070 0.00030 -0.00069
Si2 0.00014 0.00587 -0.00259
Si3 -0.00416 0.00504 -0.15926
Si4 -0.00073 -0.00006 -0.00113
Si5 0.00001 0.00043 -0.00134
Si6 -0.00725 -0.01125 0.01057
Si7 0.00019 0.00543 0.00644
Si8 -0.00045 0.00010 -0.00119
Si9 0.00023 0.00000 0.00104
Si10 -0.00210 0.00020 0.01098
Si11 0.00056 0.00020 -0.00212
Si12 -0.00027 -0.00043 0.00278
Si13 0.00044 0.00007 -0.00085
Si14 0.00072 -0.00642 -0.00226
Si15 0.00030 -0.00037 -0.00325
Si16 -0.00044 0.00008 -0.00100
Si17 0.00019 -0.00050 -0.00114
Si18 -0.00634 0.00986 0.00923
Si19 -0.00003 -0.00550 0.00643
Si20 -0.00035 -0.00019 -0.00077
Si21 0.00035 0.00025 0.00036
Si22 -0.00012 -0.00022 0.00017
Si23 0.00158 -0.00024 -0.00129
Si24 -0.00132 0.00036 0.00195
Ni1 0.00018 -0.00009 0.00088
Ni2 -0.00500 0.00045 0.00306
Ni3 0.00006 -0.00004 0.00092
Ni4 0.00008 0.00006 0.00008
Ni5 0.01234 -0.01845 0.01173
Ni6 -0.00058 -0.00035 -0.00124
Ni7 0.00119 -0.00017 -0.00038
Ni8 -0.00112 0.00019 0.00180
Ni9 -0.02367 0.00066 0.04460
Ni10 0.01509 -0.00032 0.02797
Ni11 0.00088 0.00071 0.00053
Ni12 -0.00064 -0.00093 -0.00104
Ni13 0.00030 -0.00028 0.00178
Ni14 -0.00098 0.00049 -0.00029
Ni15 0.00017 0.00011 0.00065
Ni16 -0.00024 0.00026 0.00035
Ni17 0.01084 0.01476 0.00989
Ni18 -0.00090 0.00006 -0.00126
Ni19 0.00088 -0.00064 -0.00172
Ni20 -0.00056 0.00058 0.00216
Ni21 0.00058 -0.00020 -0.00045
Ni22 -0.00103 -0.00026 0.00060
Ni23 0.00065 0.00063 0.00024
Ni24 -0.00038 -0.00048 -0.00087
In1 0.01118 0.00031 0.02659
In2 -0.00342 0.00029 -0.00078
In3 0.00353 -0.00030 0.00084
In4 -0.00136 0.00107 0.00413
In5 -0.00073 -0.00020 0.00330
In6 0.00196 0.00129 -0.00317
In7 0.00067 0.00017 -0.00291
In8 -0.00198 -0.00149 0.00321
In9 0.00080 0.00114 -0.00405
In10 -0.00109 -0.00012 0.00229
In11 0.00140 -0.00100 -0.00416
In12 -0.00093 -0.00113 0.00402
In13 0.00070 0.00089 0.00566
In14 0.00063 -0.00106 0.00037
In15 -0.00079 -0.00091 -0.00601
In16 -0.00055 0.00130 -0.00037

Si3 moved by 0.00020 0.00066 -0.01498
Si1 0.00087 -0.00010 -0.00122
Si2 -0.00174 -0.00603 0.00442
Si3 0.00699 -0.00553 0.15361
Si4 -0.00092 0.00004 0.00218
Si5 0.00026 -0.00042 0.00022
Si6 0.00733 0.01164 -0.00974
Si7 0.00063 -0.00526 -0.00355
Si8 -0.00036 -0.00013 -0.00167
Si9 0.00009 0.00002 0.00101
Si10 0.00177 -0.00021 -0.01277
Si11 0.00008 0.00066 -0.00371
Si12 -0.00039 -0.00043 0.00304
Si13 0.00042 0.00059 -0.00119
Si14 -0.00161 0.00573 0.00421
Si15 0.00109 0.00032 0.00294
Si16 -0.00096 -0.00003 0.00136
Si17 0.00033 0.00026 0.00018
Si18 0.00608 -0.00989 -0.00846
Si19 0.00075 0.00541 -0.00425
Si20 -0.00037 0.00015 -0.00136
Si21 0.00002 0.00021 0.00056
Si22 -0.00026 -0.00024 -0.00111
Si23 0.00102 -0.00053 -0.00281
Si24 -0.00128 0.00041 0.00214
Ni1 -0.00017 -0.00020 0.00210
Ni2 0.00457 -0.00014 -0.00564
Ni3 0.00023 -0.00014 0.00199
Ni4 0.00014 0.00003 -0.00034
Ni5 -0.01196 0.01902 -0.00919
Ni6 -0.00004 0.00022 -0.00122
Ni7 0.00103 -0.00012 -0.00364
Ni8 -0.00110 0.00010 0.00217
Ni9 0.02140 -0.00041 -0.04454
Ni10 -0.01377 0.00025 -0.02543
Ni11 0.00095 0.00077 0.00033
Ni12 -0.00119 -0.00056 0.00017
Ni13 0.00017 -0.00027 0.00095
Ni14 0.00047 0.00005 -0.00243
Ni15 -0.00045 0.00026 0.00128
Ni16 0.00069 0.00018 -0.00054
Ni17 -0.00954 -0.01448 -0.00763
Ni18 -0.00046 -0.00050 -0.00083
Ni19 0.00025 -0.00058 -0.00252
Ni20 -0.00056 0.00065 0.00211
Ni21 -0.00030 -0.00018 -0.00143
Ni22 0.00058 -0.00019 -0.00043
Ni23 0.00066 0.00057 0.00032
Ni24 -0.00092 -0.00070 0.00031
In1 -0.01167 -0.00033 -0.02763
In2 -0.00363 0.00033 -0.00080
In3 0.00352 -0.00031 0.00075
In4 -0.00148 0.00101 0.00419
In5 -0.00063 -0.00009 0.00327
In6 0.00211 0.00169 -0.00329
In7 0.00070 0.00012 -0.00365
In8 -0.00208 -0.00150 0.00326
In9 0.00099 0.00106 -0.00397
In10 0.00108 0.00012 -0.00228
In11 0.00144 -0.00107 -0.00416
In12 -0.00086 -0.00107 0.00401
In13 0.00069 0.00077 0.00552
In14 0.00048 -0.00168 0.00017
In15 -0.00060 -0.00076 -0.00517
In16 -0.00056 0.00142 -0.00016

Si5 moved by 0.01500 0.00000 -0.00012
Si1 0.00360 0.00010 0.00304
Si2 -0.00097 -0.00009 0.00126
Si3 0.00078 0.00052 -0.00059
Si4 0.00606 0.00937 -0.00651
Si5 -0.12291 -0.00079 -0.00557
Si6 0.00071 -0.00003 0.00082
Si7 0.00041 0.00001 0.00141
Si8 -0.00052 -0.00007 -0.00098
Si9 0.00021 0.00039 0.00123
Si10 -0.00010 -0.00005 -0.00081
Si11 0.00029 0.00044 -0.00277
Si12 -0.00038 -0.00047 0.00297
Si13 0.00160 0.00033 -0.00075
Si14 -0.00055 -0.00033 0.00033
Si15 0.00064 -0.00056 -0.00021
Si16 0.00612 -0.00909 -0.00657
Si17 -0.00023 -0.00016 -0.00054
Si18 -0.00018 0.00018 0.00546
Si19 0.00031 0.00002 0.00150
Si20 -0.00025 -0.00003 -0.00151
Si21 0.00024 -0.00012 0.00072
Si22 -0.00017 -0.00016 -0.00023
Si23 0.00132 -0.00043 -0.00216
Si24 -0.00150 0.00040 0.00195
Ni1 0.01112 -0.01311 0.00819
Ni2 0.00007 0.00023 -0.00058
Ni3 0.00044 0.00016 0.00165
Ni4 0.00085 -0.00007 -0.00058
Ni5 0.00053 0.00007 0.00308
Ni6 0.05611 -0.00016 -0.00881
Ni7 0.00116 -0.00007 -0.00226
Ni8 -0.00124 0.00006 0.00206
Ni9 -0.00025 0.00041 -0.00164
Ni10 0.00016 0.00000 0.00018
Ni11 0.00084 0.00073 0.00035
Ni12 -0.00081 -0.00073 -0.00056
Ni13 0.01137 0.01318 0.00815
Ni14 -0.00020 0.00020 -0.00041
Ni15 0.00013 -0.00005 0.00115
Ni16 0.00098 0.00029 -0.00056
Ni17 0.00657 0.00022 0.00110
Ni18 -0.00007 -0.00016 -0.00057
Ni19 0.00059 -0.00074 -0.00249
Ni20 -0.00064 0.00079 0.00215
Ni21 0.00005 -0.00052 -0.00115
Ni22 0.00005 -0.00024 0.00011
Ni23 0.00093 0.00057 0.00013
Ni24 -0.00064 -0.00059 -0.00012
In1 0.00875 -0.00276 0.00004
In2 -0.00351 0.00033 -0.00082
In3 0.00349 -0.00030 0.00079
In4 -0.00139 0.00103 0.00417
In5 -0.00078 -0.00016 0.00322
In6 0.00204 0.00145 -0.00322
In7 0.00068 0.00017 -0.00325
In8 -0.00197 -0.00144 0.00320
In9 0.00090 0.00107 -0.00401
In10 0.00867 0.00288 -0.00007
In11 0.00142 -0.00098 -0.00422
In12 -0.00090 -0.00112 0.00405
In13 0.00058 0.00080 0.00558
In14 0.00059 -0.00138 0.00024
In15 -0.00068 -0.00082 -0.00556
In16 -0.00049 0.00136 -0.00020

Si5 moved by -0.01500 0.00000 0.00012
Si1 -0.00194 0.00011 -0.00500
Si2 -0.00060 -0.00012 0.00066
Si3 0.00089 -0.00052 -0.00040
Si4 -0.00777 -0.00905 0.00724
Si5 0.12077 0.00086 0.00736
Si6 -0.00092 -0.00003 0.00022
Si7 0.00040 0.00001 0.00145
Si8 -0.00027 0.00004 -0.00185
Si9 0.00011 -0.00037 0.00085
Si10 -0.00022 0.00003 -0.00125
Si11 0.00037 0.00043 -0.00305
Si12 -0.00027 -0.00039 0.00287
Si13 -0.00073 0.00033 -0.00128
Si14 -0.00029 -0.00033 0.00164
Si15 0.00074 0.00051 -0.00012
Si16 -0.00754 0.00880 0.00665
Si17 0.00070 -0.00013 -0.00032
Si18 -0.00041 0.00011 -0.00481
Si19 0.00040 0.00004 0.00062
Si20 -0.00047 -0.00002 -0.00061
Si21 0.00013 0.00058 0.00021
Si22 -0.00021 -0.00030 -0.00069
Si23 0.00129 -0.00034 -0.00194
Si24 -0.00110 0.00037 0.00216
Ni1 -0.01117 0.01334 -0.00553
Ni2 -0.00007 0.00010 -0.00245
Ni3 -0.00013 -0.00027 0.00119
Ni4 -0.00061 0.00016 0.00025
Ni5 0.00010 0.00007 -0.00067
Ni6 -0.05437 0.00001 0.00506
Ni7 0.00107 -0.00021 -0.00171
Ni8 -0.00100 0.00023 0.00190
Ni9 -0.00004 -0.00022 -0.00123
Ni10 -0.00039 -0.00008 0.00010
Ni11 0.00099 0.00075 0.00049
Ni12 -0.00102 -0.00075 -0.00030
Ni13 -0.01091 -0.01426 -0.00577
Ni14 -0.00029 0.00033 -0.00232
Ni15 -0.00040 0.00036 0.00072
Ni16 -0.00052 0.00015 0.00033
Ni17 -0.00511 0.00021 0.00093
Ni18 -0.00125 -0.00027 -0.00151
Ni19 0.00053 -0.00049 -0.00179
Ni20 -0.00049 0.00044 0.00211
Ni21 0.00023 0.00012 -0.00075
Ni22 -0.00050 -0.00021 0.00008
Ni23 0.00037 0.00062 0.00041
Ni24 -0.00066 -0.00061 -0.00043
In1 -0.00877 0.00295 0.00008
In2 -0.00354 0.00028 -0.00076
In3 0.00356 -0.00031 0.00080
In4 -0.00144 0.00104 0.00414
In5 -0.00058 -0.00014 0.00336
In6 0.00202 0.00153 -0.00325
In7 0.00069 0.00013 -0.00332
In8 -0.00210 -0.00154 0.00326
In9 0.00089 0.00112 -0.00402
In10 -0.00869 -0.00307 0.00019
In11 0.00142 -0.00109 -0.00410
In12 -0.00089 -0.00108 0.00397
In13 0.00081 0.00087 0.00560
In14 0.00053 -0.00135 0.00030
In15 -0.00071 -0.00085 -0.00562
In16 -0.00063 0.00137 -0.00034

Si5 moved by -0.00003 0.01500 -0.00007
Si1 0.00082 -0.00367 -0.00090
Si2 -0.00076 -0.00091 0.00097
Si3 0.00240 -0.00083 -0.00007
Si4 0.00911 0.01436 -0.01057
Si5 0.00034 -0.11972 0.00177
Si6 -0.00011 -0.00179 0.00057
Si7 0.00039 -0.00023 0.00145
Si8 -0.00038 0.00002 -0.00149
Si9 -0.00001 -0.00003 0.00079
Si10 -0.00014 -0.00009 -0.00112
Si11 0.00037 0.00030 -0.00293
Si12 -0.00033 -0.00059 0.00292
Si13 0.00045 0.00639 -0.00118
Si14 -0.00041 0.00121 0.00099
Si15 -0.00090 -0.00089 -0.00060
Si16 -0.00979 0.01341 0.01005
Si17 0.00027 0.01237 -0.00055
Si18 -0.00020 0.01221 0.00035
Si19 0.00035 0.00052 0.00109
Si20 -0.00038 0.00056 -0.00110
Si21 0.00029 0.00028 0.00065
Si22 -0.00018 -0.00028 -0.00037
Si23 0.00128 -0.00032 -0.00201
Si24 -0.00131 0.00041 0.00204
Ni1 -0.01094 0.02809 -0.00747
Ni2 0.00151 0.00123 0.00295
Ni3 -0.00028 -0.00141 0.00130
Ni4 0.00015 0.00080 -0.00050
Ni5 0.00033 0.00014 0.00115
Ni6 -0.00053 0.00078 -0.00116
Ni7 0.00124 -0.00011 -0.00172
Ni8 -0.00124 0.00008 0.00196
Ni9 -0.00046 -0.00007 -0.00132
Ni10 -0.00024 0.00046 0.00163
Ni11 0.00096 0.00074 0.00043
Ni12 -0.00093 -0.00058 -0.00044
Ni13 0.01039 0.02709 0.00916
Ni14 -0.00181 0.00129 -0.00573
Ni15 0.00035 -0.00116 0.00128
Ni16 0.00011 0.00108 0.00040
Ni17 0.00070 -0.00038 0.00096
Ni18 -0.00062 -0.00171 -0.00111
Ni19 0.00045 -0.00063 -0.00239
Ni20 -0.00049 0.00050 0.00217
Ni21 0.00042 -0.00031 -0.00111
Ni22 -0.00009 0.00032 -0.00142
Ni23 0.00064 0.00077 0.00031
Ni24 -0.00064 -0.00058 -0.00029
In1 -0.00296 0.00543 0.00566
In2 -0.00354 0.00036 -0.00077
In3 0.00354 -0.00029 0.00086
In4 -0.00142 0.00104 0.00416
In5 -0.00062 -0.00016 0.00326
In6 0.00204 0.00151 -0.00326
In7 0.00067 0.00012 -0.00332
In8 -0.00205 -0.00145 0.00322
In9 0.00091 0.00105 -0.00404
In10 0.00279 0.00538 -0.00549
In11 0.00143 -0.00104 -0.00420
In12 -0.00092 -0.00112 0.00402
In13 0.00070 0.00089 0.00556
In14 0.00053 -0.00138 0.00028
In15 -0.00072 -0.00078 -0.00551
In16 -0.00055 0.00133 -0.00026

Si5 moved by 0.00003 -0.01500 0.00007
Si1 0.00076 0.00387 -0.00088
Si2 -0.00079 0.00071 0.00096
Si3 -0.00074 0.00086 -0.00090
Si4 -0.01017 -0.01372 0.01093
Si5 0.00153 0.11983 0.00073
Si6 -0.00011 0.00174 0.00056
Si7 0.00042 0.00026 0.00141
Si8 -0.00044 -0.00005 -0.00137
Si9 0.00033 0.00006 0.00127
Si10 -0.00018 0.00007 -0.00093
Si11 0.00028 0.00057 -0.00289
Si12 -0.00033 -0.00027 0.00290
Si13 0.00039 -0.00573 -0.00097
Si14 -0.00046 -0.00187 0.00104
Si15 0.00226 0.00082 0.00027
Si16 0.00901 -0.01401 -0.01032
Si17 0.00028 -0.01266 -0.00041
Si18 -0.00030 -0.01192 0.00031
Si19 0.00036 -0.00047 0.00104
Si20 -0.00034 -0.00062 -0.00105
Si21 0.00008 0.00018 0.00026
Si22 -0.00019 -0.00018 -0.00054
Si23 0.00132 -0.00046 -0.00208
Si24 -0.00130 0.00037 0.00206
Ni1 0.00982 -0.02652 0.00929
Ni2 -0.00151 -0.00091 -0.00596
Ni3 0.00054 0.00125 0.00158
Ni4 0.00006 -0.00072 0.00027
Ni5 0.00030 -0.00001 0.00123
Ni6 -0.00040 -0.00092 -0.00120
Ni7 0.00099 -0.00018 -0.00225
Ni8 -0.00099 0.00021 0.00201
Ni9 0.00017 0.00025 -0.00158
Ni10 0.00001 -0.00056 -0.00138
Ni11 0.00088 0.00074 0.00044
Ni12 -0.00090 -0.00090 -0.00043
Ni13 -0.01103 -0.02956 -0.00762
Ni14 0.00132 -0.00077 0.00302
Ni15 -0.00066 0.00152 0.00063
Ni16 0.00033 -0.00062 -0.00053
Ni17 0.00071 0.00081 0.00103
Ni18 -0.00076 0.00128 -0.00100
Ni19 0.00068 -0.00059 -0.00189
Ni20 -0.00064 0.00074 0.00210
Ni21 -0.00014 -0.00006 -0.00080
Ni22 -0.00036 -0.00076 0.00159
Ni23 0.00066 0.00043 0.00025
Ni24 -0.00066 -0.00062 -0.00027
In1 0.00282 -0.00537 -0.00553
In2 -0.00351 0.00025 -0.00081
In3 0.00351 -0.00032 0.00072
In4 -0.00142 0.00103 0.00416
In5 -0.00075 -0.00013 0.00331
In6 0.00202 0.00148 -0.00320
In7 0.00069 0.00018 -0.00325
In8 -0.00201 -0.00153 0.00324
In9 0.00088 0.00115 -0.00399
In10 -0.00293 -0.00544 0.00561
In11 0.00141 -0.00103 -0.00412
In12 -0.00087 -0.00108 0.00401
In13 0.00069 0.00077 0.00561
In14 0.00058 -0.00135 0.00025
In15 -0.00068 -0.00088 -0.00567
In16 -0.00056 0.00140 -0.00027

Si5 moved by -0.00020 -0.00066 0.01498
Si1 0.00443 0.00047 0.00981
Si2 0.00009 -0.00004 0.00019
Si3 0.00019 0.00089 -0.00122
Si4 -0.00755 -0.00959 0.01059
Si5 -0.00590 0.00496 -0.13383
Si6 0.00018 0.00005 0.00018
Si7 0.00019 0.00000 0.00135
Si8 0.00046 0.00003 -0.00161
Si9 0.00033 -0.00013 0.00130
Si10 -0.00015 -0.00006 -0.00114
Si11 0.00037 0.00041 -0.00284
Si12 -0.00035 -0.00042 0.00287
Si13 -0.00072 -0.00015 0.00300
Si14 0.00099 -0.00034 0.00228
Si15 0.00019 -0.00085 -0.00080
Si16 -0.00640 0.00815 0.00893
Si17 0.00006 -0.00080 -0.00321
Si18 0.00544 -0.00018 0.05759
Si19 0.00015 0.00004 0.00122
Si20 0.00016 -0.00010 -0.00071
Si21 0.00029 0.00036 0.00070
Si22 -0.00022 -0.00018 -0.00056
Si23 0.00133 -0.00039 -0.00198
Si24 -0.00140 0.00040 0.00154
Ni1 0.00844 -0.01439 0.01385
Ni2 -0.00018 -0.00126 -0.00144
Ni3 0.00075 0.00015 -0.00064
Ni4 -0.00004 -0.00276 0.00412
Ni5 0.00027 0.00005 0.00006
Ni6 -0.00175 0.00001 0.01284
Ni7 0.00111 -0.00008 -0.00212
Ni8 -0.00166 0.00036 0.00255
Ni9 -0.00011 -0.00044 -0.00112
Ni10 -0.00030 -0.00070 -0.00069
Ni11 0.00077 0.00071 -0.00036
Ni12 -0.00094 -0.00075 -0.00051
Ni13 0.00786 0.01174 0.01293
Ni14 -0.00033 0.00153 -0.00077
Ni15 0.00042 -0.00001 -0.00084
Ni16 0.00013 0.00311 0.00410
Ni17 -0.00245 0.00026 0.00583
Ni18 -0.00081 0.00002 0.00053
Ni19 0.00061 -0.00071 -0.00228
Ni20 -0.00103 0.00042 0.00287
Ni21 0.00018 0.00034 -0.00060
Ni22 -0.00040 0.00037 -0.00065
Ni23 0.00069 0.00058 0.00076
Ni24 -0.00064 -0.00057 -0.00007
In1 -0.00118 0.00441 -0.00144
In2 -0.00351 0.00037 -0.00078
In3 0.00352 -0.00034 0.00080
In4 -0.00141 0.00100 0.00414
In5 -0.00078 -0.00008 0.00333
In6 0.00205 0.00150 -0.00334
In7 0.00071 0.00013 -0.00335
In8 -0.00217 -0.00149 0.00339
In9 0.00090 0.00108 -0.00404
In10 -0.00145 -0.00489 -0.00087
In11 0.00151 -0.00103 -0.00408
In12 -0.00096 -0.00114 0.00413
In13 0.00063 0.00076 0.00565
In14 0.00065 -0.00133 0.00026
In15 -0.00075 -0.00081 -0.00564
In16 -0.00050 0.00138 -0.00020

Si5 moved by 0.00020 0.00066 -0.01498
Si1 -0.00317 -0.00028 -0.01211
Si2 -0.00164 -0.00016 0.00173
Si3 0.00148 -0.00084 0.00031
Si4 0.00631 0.01014 -0.00986
Si5 0.00572 -0.00529 0.12877
Si6 -0.00039 -0.00011 0.00089
Si7 0.00062 0.00002 0.00150
Si8 -0.00123 -0.00005 -0.00129
Si9 -0.00002 0.00015 0.00074
Si10 -0.00017 0.00004 -0.00091
Si11 0.00028 0.00045 -0.00299
Si12 -0.00030 -0.00044 0.00295
Si13 0.00151 0.00082 -0.00506
Si14 -0.00186 -0.00032 -0.00033
Si15 0.00118 0.00077 0.00055
Si16 0.00536 -0.00853 -0.00875
Si17 0.00039 0.00052 0.00230
Si18 -0.00539 0.00052 -0.05190
Si19 0.00057 0.00001 0.00090
Si20 -0.00084 0.00005 -0.00141
Si21 0.00008 0.00010 0.00019
Si22 -0.00016 -0.00028 -0.00035
Si23 0.00127 -0.00038 -0.00212
Si24 -0.00120 0.00037 0.00256
Ni1 -0.00873 0.01472 -0.01106
Ni2 0.00022 0.00162 -0.00151
Ni3 -0.00045 -0.00030 0.00346
Ni4 0.00025 0.00290 -0.00440
Ni5 0.00037 0.00009 0.00233
Ni6 0.00087 -0.00014 -0.01483
Ni7 0.00111 -0.00021 -0.00184
Ni8 -0.00056 -0.00007 0.00141
Ni9 -0.00017 0.00063 -0.00176
Ni10 0.00008 0.00062 0.00098
Ni11 0.00106 0.00077 0.00125
Ni12 -0.00089 -0.00073 -0.00035
Ni13 -0.00753 -0.01268 -0.01030
Ni14 -0.00012 -0.00105 -0.00188
Ni15 -0.00069 0.00036 0.00268
Ni16 0.00031 -0.00272 -0.00428
Ni17 0.00390 0.00018 -0.00379
Ni18 -0.00057 -0.00046 -0.00256
Ni19 0.00050 -0.00052 -0.00199
Ni20 -0.00009 0.00080 0.00139
Ni21 0.00010 -0.00073 -0.00129
Ni22 -0.00003 -0.00082 0.00084
Ni23 0.00061 0.00062 -0.00020
Ni24 -0.00066 -0.00063 -0.00050
In1 0.00116 -0.00439 0.00138
In2 -0.00354 0.00024 -0.00080
In3 0.00353 -0.00026 0.00078
In4 -0.00142 0.00108 0.00418
In5 -0.00059 -0.00022 0.00324
In6 0.00202 0.00149 -0.00312
In7 0.00066 0.00017 -0.00323
In8 -0.00189 -0.00150 0.00308
In9 0.00090 0.00112 -0.00398
In10 0.00143 0.00484 0.00081
In11 0.00133 -0.00104 -0.00424
In12 -0.00083 -0.00106 0.00390
In13 0.00077 0.00090 0.00553
In14 0.00046 -0.00140 0.00027
In15 -0.00064 -0.00085 -0.00554
In16 -0.00061 0.00135 -0.00034

Si7 moved by 0.01500 0.00000 -0.00012
Si1 0.00089 0.00015 -0.00102
Si2 0.01037 -0.00024 0.00573
Si3 -0.00020 -0.00115 -0.00081
Si4 -0.00081 -0.00002 0.00045
Si5 0.00011 0.00001 -0.00076
Si6 -0.00023 0.00001 0.00139
Si7 -0.07616 -0.00174 -0.02049
Si8 -0.00053 0.00006 -0.00128
Si9 0.00018 -0.00004 0.00110
Si10 0.00481 -0.00029 -0.00038
Si11 0.00323 0.00015 0.00415
Si12 -0.00023 -0.00031 0.00280
Si13 0.00059 0.00033 -0.00120
Si14 0.00572 -0.00028 0.00047
Si15 -0.00033 0.00120 -0.00053
Si16 -0.00065 0.00001 0.00018
Si17 0.00021 -0.00012 -0.00065
Si18 -0.00016 0.00006 0.00088
Si19 -0.00112 -0.00003 0.00120
Si20 -0.00044 -0.00009 -0.00099
Si21 0.00012 0.00029 0.00054
Si22 0.00513 0.00014 0.00014
Si23 0.00217 -0.00024 -0.00253
Si24 -0.00116 0.00033 0.00212
Ni1 -0.00005 -0.00015 0.00155
Ni2 -0.00067 0.00044 -0.00130
Ni3 0.00012 -0.00009 0.00149
Ni4 0.00018 0.00009 -0.00009
Ni5 0.00055 0.00003 0.00326
Ni6 -0.00038 -0.00008 -0.00143
Ni7 0.00205 0.00062 -0.00293
Ni8 -0.00111 0.00019 0.00209
Ni9 0.01312 0.02090 0.00644
Ni10 0.01109 -0.01251 -0.00388
Ni11 0.00084 0.00068 0.00048
Ni12 -0.00241 -0.00056 -0.00016
Ni13 0.00016 -0.00026 0.00136
Ni14 -0.00094 0.00001 -0.00106
Ni15 -0.00019 0.00020 0.00103
Ni16 0.00031 0.00021 -0.00006
Ni17 0.00084 0.00024 0.00109
Ni18 -0.00062 -0.00020 -0.00114
Ni19 0.00149 -0.00117 -0.00293
Ni20 -0.00043 0.00059 0.00217
Ni21 0.01300 -0.01989 0.00746
Ni22 0.01109 0.01253 -0.00444
Ni23 0.00063 0.00064 0.00014
Ni24 0.00016 -0.00074 0.00064
In1 0.00006 -0.00005 -0.00005
In2 -0.00319 0.00038 -0.00054
In3 0.00349 -0.00018 0.00086
In4 -0.00136 0.00106 0.00406
In5 -0.00067 -0.00014 0.00334
In6 0.00166 0.00155 -0.00247
In7 0.00074 0.00019 -0.00360
In8 -0.00202 -0.00157 0.00315
In9 0.00098 0.00095 -0.00410
In10 0.00010 0.00004 -0.00008
In11 0.00145 -0.00089 -0.00414
In12 -0.00106 -0.00110 0.00367
In13 0.00059 0.00079 0.00554
In14 0.00009 -0.00136 0.00005
In15 -0.00070 -0.00088 -0.00576
In16 -0.00049 0.00132 -0.00023

Si7 moved by -0.01500 0.00000 0.00012
Si1 0.00067 0.00005 -0.00090
Si2 -0.01233 0.00003 -0.00464
Si3 0.00189 0.00119 -0.00016
Si4 -0.00086 0.00001 0.00055
Si5 0.00011 0.00005 -0.00033
Si6 0.00001 -0.00006 -0.00031
Si7 0.07722 0.00183 0.02517
Si8 -0.00028 -0.00009 -0.00158
Si9 0.00014 0.00006 0.00097
Si10 -0.00513 0.00025 -0.00161
Si11 -0.00258 0.00072 -0.00984
Si12 -0.00043 -0.00055 0.00302
Si13 0.00026 0.00033 -0.00084
Si14 -0.00656 -0.00039 0.00158
Si15 0.00173 -0.00127 0.00021
Si16 -0.00073 0.00004 0.00017
Si17 0.00026 -0.00017 -0.00028
Si18 -0.00033 0.00023 0.00006
Si19 0.00185 0.00008 0.00092
Si20 -0.00027 0.00004 -0.00115
Si21 0.00025 0.00017 0.00038
Si22 -0.00549 -0.00058 -0.00099
Si23 0.00038 -0.00053 -0.00157
Si24 -0.00144 0.00045 0.00198
Ni1 0.00005 -0.00014 0.00151
Ni2 0.00066 -0.00014 -0.00177
Ni3 0.00017 -0.00009 0.00141
Ni4 0.00006 0.00001 -0.00018
Ni5 0.00007 0.00010 -0.00080
Ni6 -0.00027 -0.00006 -0.00099
Ni7 0.00018 -0.00092 -0.00110
Ni8 -0.00112 0.00010 0.00188
Ni9 -0.01358 -0.02145 -0.00968
Ni10 -0.01099 0.01164 0.00383
Ni11 0.00099 0.00080 0.00038
Ni12 0.00046 -0.00092 -0.00055
Ni13 0.00033 -0.00029 0.00141
Ni14 0.00044 0.00055 -0.00172
Ni15 -0.00009 0.00018 0.00090
Ni16 0.00014 0.00023 -0.00012
Ni17 0.00055 0.00019 0.00097
Ni18 -0.00076 -0.00023 -0.00093
Ni19 -0.00037 -0.00007 -0.00141
Ni20 -0.00069 0.00063 0.00211
Ni21 -0.01289 0.02020 -0.00972
Ni22 -0.01123 -0.01220 0.00429
Ni23 0.00067 0.00055 0.00041
Ni24 -0.00149 -0.00045 -0.00119
In1 -0.00006 0.00006 0.00006
In2 -0.00387 0.00023 -0.00104
In3 0.00356 -0.00043 0.00072
In4 -0.00148 0.00101 0.00426
In5 -0.00070 -0.00015 0.00323
In6 0.00242 0.00144 -0.00400
In7 0.00063 0.00011 -0.00299
In8 -0.00205 -0.00142 0.00331
In9 0.00081 0.00125 -0.00392
In10 -0.00010 -0.00004 0.00008
In11 0.00138 -0.00119 -0.00417
In12 -0.00073 -0.00110 0.00435
In13 0.00080 0.00087 0.00564
In14 0.00103 -0.00137 0.00048
In15 -0.00069 -0.00078 -0.00543
In16 -0.00062 0.00141 -0.00030

Si7 moved by -0.00003 0.01500 -0.00007
Si1 0.00076 -0.00003 -0.00094
Si2 -0.00064 0.00099 0.00092
Si3 0.00134 0.00054 0.00483
Si4 -0.00078 0.00003 0.00061
Si5 0.00011 -0.00022 -0.00057
Si6 -0.00017 0.00001 0.00059
Si7 -0.00104 -0.21151 0.00094
Si8 -0.00033 -0.00010 -0.00150
Si9 0.00014 -0.00001 0.00105
Si10 -0.00077 0.00223 -0.00672
Si11 0.00022 -0.00291 -0.00288
Si12 -0.00034 -0.00049 0.00287
Si13 0.00039 0.00045 -0.00100
Si14 -0.00043 0.01806 0.00092
Si15 0.00013 0.00023 -0.00557
Si16 -0.00069 0.00005 -0.00003
Si17 0.00026 0.00034 -0.00050
Si18 -0.00021 0.00078 0.00056
Si19 0.00031 0.01836 0.00111
Si20 -0.00034 0.00010 -0.00113
Si21 0.00015 0.00027 0.00043
Si22 0.00054 0.00216 0.00550
Si23 0.00121 0.00760 -0.00197
Si24 -0.00126 0.00042 0.00203
Ni1 0.00012 -0.00014 0.00172
Ni2 -0.00044 0.00068 -0.00046
Ni3 0.00012 -0.00013 0.00156
Ni4 0.00011 0.00011 -0.00010
Ni5 0.00030 -0.00005 0.00116
Ni6 -0.00034 0.00022 -0.00120
Ni7 -0.00057 0.01914 -0.01872
Ni8 -0.00109 0.00011 0.00206
Ni9 0.02118 0.03516 0.01473
Ni10 -0.01337 0.02196 0.00875
Ni11 0.00092 0.00076 0.00030
Ni12 -0.00108 0.00345 -0.00038
Ni13 0.00018 -0.00026 0.00124
Ni14 0.00024 0.00081 -0.00240
Ni15 -0.00012 0.00014 0.00088
Ni16 0.00017 0.00025 -0.00008
Ni17 0.00074 -0.00003 0.00108
Ni18 -0.00070 -0.00026 -0.00101
Ni19 0.00252 0.02284 0.01711
Ni20 -0.00058 0.00060 0.00219
Ni21 -0.02172 0.03497 -0.01814
Ni22 0.01459 0.02331 -0.00984
Ni23 0.00065 0.00062 0.00040
Ni24 -0.00064 -0.00261 -0.00031
In1 0.00033 0.00012 0.00039
In2 -0.00339 0.00028 -0.00058
In3 0.00350 -0.00031 0.00081
In4 -0.00130 0.00103 0.00416
In5 -0.00072 -0.00018 0.00328
In6 0.00206 0.00173 -0.00333
In7 0.00046 0.00050 -0.00532
In8 -0.00208 -0.00147 0.00317
In9 0.00084 0.00116 -0.00397
In10 -0.00032 0.00009 -0.00035
In11 0.00139 -0.00093 -0.00428
In12 -0.00088 -0.00114 0.00386
In13 0.00072 0.00085 0.00556
In14 0.00064 -0.00146 0.00040
In15 -0.00053 -0.00062 -0.00368
In16 -0.00047 0.00141 -0.00020

Si7 moved by 0.00003 -0.01500 0.00007
Si1 0.00079 0.00023 -0.00097
Si2 -0.00091 -0.00119 0.00091
Si3 0.00033 -0.00047 -0.00588
Si4 -0.00089 -0.00004 0.00038
Si5 0.00011 0.00027 -0.00053
Si6 -0.00005 -0.00006 0.00051
Si7 0.00215 0.21151 0.00290
Si8 -0.00048 0.00008 -0.00136
Si9 0.00017 0.00003 0.00101
Si10 0.00044 -0.00220 0.00474
Si11 0.00046 0.00377 -0.00297
Si12 -0.00031 -0.00037 0.00295
Si13 0.00045 0.00021 -0.00103
Si14 -0.00045 -0.01872 0.00094
Si15 0.00125 -0.00033 0.00517
Si16 -0.00068 0.00000 0.00038
Si17 0.00022 -0.00063 -0.00044
Si18 -0.00027 -0.00049 0.00036
Si19 0.00041 -0.01831 0.00105
Si20 -0.00037 -0.00015 -0.00100
Si21 0.00022 0.00019 0.00048
Si22 -0.00092 -0.00266 -0.00633
Si23 0.00148 -0.00836 -0.00203
Si24 -0.00134 0.00036 0.00206
Ni1 -0.00010 -0.00015 0.00133
Ni2 0.00041 -0.00040 -0.00258
Ni3 0.00017 -0.00005 0.00133
Ni4 0.00012 -0.00001 -0.00017
Ni5 0.00035 0.00019 0.00130
Ni6 -0.00030 -0.00035 -0.00121
Ni7 0.00300 -0.02083 0.01613
Ni8 -0.00114 0.00019 0.00192
Ni9 -0.02306 -0.03710 -0.01882
Ni10 0.01433 -0.02363 -0.00920
Ni11 0.00091 0.00072 0.00056
Ni12 -0.00074 -0.00493 -0.00049
Ni13 0.00033 -0.00029 0.00153
Ni14 -0.00076 -0.00024 -0.00035
Ni15 -0.00016 0.00023 0.00104
Ni16 0.00028 0.00019 -0.00010
Ni17 0.00066 0.00046 0.00100
Ni18 -0.00067 -0.00017 -0.00104
Ni19 -0.00121 -0.02253 -0.01993
Ni20 -0.00054 0.00062 0.00209
Ni21 0.02046 -0.03332 0.01504
Ni22 -0.01385 -0.02219 0.00927
Ni23 0.00066 0.00058 0.00015
Ni24 -0.00067 0.00141 -0.00025
In1 -0.00033 -0.00012 -0.00040
In2 -0.00367 0.00033 -0.00100
In3 0.00355 -0.00030 0.00078
In4 -0.00153 0.00105 0.00416
In5 -0.00065 -0.00012 0.00329
In6 0.00200 0.00126 -0.00315
In7 0.00090 -0.00020 -0.00122
In8 -0.00199 -0.00152 0.00329
In9 0.00096 0.00104 -0.00405
In10 0.00032 -0.00009 0.00034
In11 0.00145 -0.00115 -0.00404
In12 -0.00091 -0.00106 0.00416
In13 0.00067 0.00082 0.00561
In14 0.00048 -0.00128 0.00015
In15 -0.00087 -0.00105 -0.00745
In16 -0.00064 0.00131 -0.00033

Si7 moved by -0.00020 -0.00066 0.01498
Si1 0.00080 0.00006 -0.00117
Si2 0.00288 -0.00027 0.00460
Si3 0.00114 0.00317 0.00439
Si4 -0.00094 0.00009 0.00074
Si5 0.00009 0.00006 -0.00061
Si6 0.00035 -0.00009 0.00037
Si7 -0.02201 0.00774 -0.09135
Si8 -0.00026 -0.00008 -0.00168
Si9 0.00011 0.00002 0.00086
Si10 0.00065 -0.00393 -0.00480
Si11 0.00653 0.00061 0.01272
Si12 -0.00029 -0.00042 0.00297
Si13 0.00058 0.00031 -0.00120
Si14 -0.00052 -0.00126 0.00333
Si15 0.00094 -0.00308 0.00537
Si16 -0.00075 -0.00004 0.00040
Si17 0.00065 -0.00014 -0.00033
Si18 -0.00064 0.00018 0.00085
Si19 0.00036 -0.00100 -0.00262
Si20 -0.00036 -0.00002 -0.00141
Si21 0.00016 0.00022 0.00031
Si22 0.00098 0.00330 -0.00468
Si23 0.00309 -0.00082 0.00227
Si24 -0.00114 0.00031 0.00211
Ni1 -0.00017 -0.00011 0.00186
Ni2 -0.00038 0.00062 -0.00084
Ni3 0.00007 -0.00008 0.00168
Ni4 0.00006 0.00005 -0.00010
Ni5 0.00022 0.00015 0.00419
Ni6 -0.00039 -0.00007 -0.00111
Ni7 0.00415 -0.01448 0.01163
Ni8 -0.00112 0.00017 0.00206
Ni9 0.00496 0.01013 0.00340
Ni10 -0.00254 0.00557 0.00649
Ni11 0.00083 0.00076 0.00045
Ni12 -0.00566 -0.00110 0.00654
Ni13 0.00010 -0.00027 0.00174
Ni14 -0.00061 -0.00024 -0.00055
Ni15 -0.00019 0.00017 0.00125
Ni16 0.00016 0.00020 -0.00002
Ni17 0.00048 0.00023 0.00075
Ni18 -0.00066 -0.00019 -0.00132
Ni19 0.00357 0.01369 0.00964
Ni20 -0.00055 0.00063 0.00211
Ni21 0.00688 -0.01283 0.00560
Ni22 -0.00381 -0.00801 0.00751
Ni23 0.00064 0.00062 0.00044
Ni24 0.00079 -0.00045 -0.00145
In1 0.00009 0.00028 0.00041
In2 -0.00323 0.00047 -0.00026
In3 0.00335 -0.00031 0.00061
In4 -0.00140 0.00098 0.00409
In5 -0.00057 -0.00012 0.00347
In6 0.00278 0.00151 -0.00201
In7 0.00076 -0.00053 -0.00085
In8 -0.00213 -0.00153 0.00330
In9 0.00092 0.00130 -0.00406
In10 0.00009 -0.00033 0.00035
In11 0.00133 -0.00107 -0.00420
In12 -0.00098 -0.00126 0.00385
In13 0.00078 0.00084 0.00567
In14 0.00073 -0.00134 0.00007
In15 -0.00118 -0.00037 -0.00374
In16 -0.00059 0.00137 -0.00010

Si7 moved by 0.00020 0.00066 -0.01498
Si1 0.00075 0.00014 -0.00075
Si2 -0.00470 0.00006 -0.00293
Si3 0.00057 -0.00321 -0.00542
Si4 -0.00074 -0.00011 0.00026
Si5 0.00014 -0.00001 -0.00048
Si6 -0.00053 0.00003 0.00070
Si7 0.02279 -0.00789 0.09135
Si8 -0.00055 0.00005 -0.00118
Si9 0.00020 0.00000 0.00121
Si10 -0.00094 0.00390 0.00262
Si11 -0.00547 0.00026 -0.01783
Si12 -0.00037 -0.00044 0.00285
Si13 0.00027 0.00035 -0.00084
Si14 -0.00036 0.00062 -0.00125
Si15 0.00048 0.00309 -0.00576
Si16 -0.00064 0.00010 -0.00006
Si17 -0.00017 -0.00015 -0.00060
Si18 0.00018 0.00011 0.00008
Si19 0.00039 0.00106 0.00471
Si20 -0.00035 -0.00003 -0.00072
Si21 0.00021 0.00024 0.00060
Si22 -0.00132 -0.00376 0.00366
Si23 -0.00047 0.00002 -0.00632
Si24 -0.00146 0.00047 0.00199
Ni1 0.00018 -0.00018 0.00120
Ni2 0.00036 -0.00036 -0.00226
Ni3 0.00022 -0.00010 0.00122
Ni4 0.00017 0.00005 -0.00018
Ni5 0.00046 -0.00001 -0.00170
Ni6 -0.00025 -0.00006 -0.00131
Ni7 -0.00178 0.01313 -0.01492
Ni8 -0.00112 0.00013 0.00191
Ni9 -0.00532 -0.01001 -0.00617
Ni10 0.00240 -0.00579 -0.00621
Ni11 0.00100 0.00072 0.00041
Ni12 0.00321 -0.00037 -0.00617
Ni13 0.00040 -0.00028 0.00104
Ni14 0.00010 0.00082 -0.00225
Ni15 -0.00010 0.00020 0.00067
Ni16 0.00030 0.00024 -0.00017
Ni17 0.00090 0.00020 0.00132
Ni18 -0.00073 -0.00024 -0.00073
Ni19 -0.00233 -0.01412 -0.01349
Ni20 -0.00058 0.00059 0.00217
Ni21 -0.00682 0.01275 -0.00744
Ni22 0.00356 0.00786 -0.00737
Ni23 0.00067 0.00057 0.00010
Ni24 -0.00208 -0.00074 0.00090
In1 -0.00011 -0.00029 -0.00040
In2 -0.00382 0.00014 -0.00131
In3 0.00369 -0.00030 0.00097
In4 -0.00143 0.00109 0.00422
In5 -0.00079 -0.00018 0.00310
In6 0.00128 0.00148 -0.00446
In7 0.00062 0.00079 -0.00567
In8 -0.00193 -0.00146 0.00316
In9 0.00087 0.00090 -0.00396
In10 -0.00010 0.00034 -0.00035
In11 0.00151 -0.00101 -0.00410
In12 -0.00080 -0.00094 0.00417
In13 0.00061 0.00082 0.00551
In14 0.00039 -0.00139 0.00048
In15 -0.00022 -0.00126 -0.00740
In16 -0.00053 0.00135 -0.00044

Si9 moved by 0.01500 0.00000 -0.00012
Si1 0.00005 0.00001 -0.00089
Si2 -0.00074 -0.00008 0.00097
Si3 0.00087 0.00000 -0.00043
Si4 0.00370 -0.00003 -0.00145
Si5 0.00016 -0.00014 -0.00038
Si6 -0.00006 -0.00001 0.00055
Si7 0.00042 0.00000 0.00139
Si8 0.00456 -0.00063 -0.00053
Si9 -0.16321 -0.00326 0.00375
Si10 -0.00016 0.00000 -0.00108
Si11 0.00022 0.00041 -0.00292
Si12 0.00973 -0.01247 -0.00646
Si13 -0.00028 0.00040 -0.00100
Si14 -0.00036 -0.00035 0.00098
Si15 0.00065 0.00002 -0.00001
Si16 -0.00095 -0.00001 0.00019
Si17 0.00027 0.00001 -0.00031
Si18 -0.00023 0.00011 0.00044
Si19 0.00034 0.00001 0.00097
Si20 0.00474 0.00065 -0.00013
Si21 -0.00062 0.00015 -0.00045
Si22 -0.00020 -0.00023 -0.00048
Si23 0.00126 -0.00039 -0.00215
Si24 0.00963 0.01435 -0.00853
Ni1 0.00080 -0.00022 0.00164
Ni2 0.00000 0.00016 -0.00154
Ni3 0.00976 -0.00033 -0.01981
Ni4 0.01081 0.00001 0.01085
Ni5 0.00031 0.00006 0.00109
Ni6 -0.00027 -0.00026 -0.00110
Ni7 0.00112 -0.00016 -0.00192
Ni8 0.07594 0.00000 0.00181
Ni9 -0.00014 0.00011 -0.00140
Ni10 -0.00009 -0.00005 0.00017
Ni11 0.01387 0.01854 0.01248
Ni12 -0.00082 -0.00071 -0.00050
Ni13 0.00032 -0.00030 0.00167
Ni14 -0.00022 0.00027 -0.00127
Ni15 0.00026 0.00019 0.00186
Ni16 0.00083 0.00027 -0.00062
Ni17 0.00068 0.00021 0.00088
Ni18 -0.00065 -0.00001 -0.00093
Ni19 0.00054 -0.00058 -0.00201
Ni20 -0.00104 0.00086 0.00213
Ni21 0.00006 -0.00022 -0.00091
Ni22 -0.00014 -0.00021 0.00002
Ni23 0.01298 -0.01564 0.01179
Ni24 -0.00063 -0.00055 -0.00017
In1 0.00006 0.00000 -0.00003
In2 -0.00346 0.00024 -0.00092
In3 0.00333 -0.00022 0.00079
In4 -0.00138 0.00094 0.00443
In5 0.00220 0.00000 0.00552
In6 0.00205 0.00155 -0.00311
In7 0.00070 0.00013 -0.00326
In8 -0.00142 -0.00139 0.00343
In9 0.00081 0.00111 -0.00399
In10 -0.00007 0.00003 0.00005
In11 0.00143 -0.00102 -0.00405
In12 -0.00088 -0.00104 0.00400
In13 0.00275 0.00055 0.00592
In14 0.00054 -0.00131 0.00030
In15 -0.00065 -0.00079 -0.00553
In16 -0.00012 0.00125 0.00019

Si9 moved by -0.01500 0.00000 0.00012
Si1 0.00150 0.00022 -0.00107
Si2 -0.00081 -0.00012 0.00094
Si3 0.00081 0.00002 -0.00057
Si4 -0.00535 0.00001 0.00248
Si5 0.00006 0.00020 -0.00071
Si6 -0.00017 -0.00005 0.00053
Si7 0.00039 0.00003 0.00148
Si8 -0.00538 0.00046 -0.00227
Si9 0.16110 0.00324 -0.00114
Si10 -0.00016 -0.00002 -0.00097
Si11 0.00044 0.00045 -0.00290
Si12 -0.01028 0.01105 0.01201
Si13 0.00113 0.00023 -0.00108
Si14 -0.00050 -0.00031 0.00105
Si15 0.00073 -0.00007 -0.00035
Si16 -0.00043 0.00006 0.00015
Si17 0.00020 -0.00030 -0.00063
Si18 -0.00025 0.00019 0.00050
Si19 0.00038 0.00005 0.00116
Si20 -0.00546 -0.00057 -0.00195
Si21 0.00102 0.00031 0.00138
Si22 -0.00017 -0.00023 -0.00043
Si23 0.00135 -0.00038 -0.00195
Si24 -0.01212 -0.01296 0.01234
Ni1 -0.00079 -0.00008 0.00139
Ni2 -0.00001 0.00013 -0.00151
Ni3 -0.00950 0.00016 0.02341
Ni4 -0.01032 0.00009 -0.01045
Ni5 0.00033 0.00007 0.00133
Ni6 -0.00037 0.00012 -0.00132
Ni7 0.00111 -0.00013 -0.00205
Ni8 -0.07616 0.00029 0.00148
Ni9 -0.00015 0.00007 -0.00150
Ni10 -0.00014 -0.00004 0.00011
Ni11 -0.01210 -0.01754 -0.01194
Ni12 -0.00101 -0.00077 -0.00036
Ni13 0.00019 -0.00025 0.00109
Ni14 -0.00029 0.00028 -0.00150
Ni15 -0.00053 0.00019 0.00010
Ni16 -0.00037 0.00017 0.00044
Ni17 0.00070 0.00022 0.00118
Ni18 -0.00073 -0.00042 -0.00113
Ni19 0.00058 -0.00064 -0.00226
Ni20 -0.00007 0.00036 0.00213
Ni21 0.00022 -0.00016 -0.00101
Ni22 -0.00031 -0.00023 0.00016
Ni23 -0.01176 0.01729 -0.01155
Ni24 -0.00067 -0.00064 -0.00038
In1 -0.00007 0.00000 0.00003
In2 -0.00358 0.00037 -0.00066
In3 0.00371 -0.00040 0.00079
In4 -0.00146 0.00113 0.00388
In5 -0.00355 -0.00030 0.00093
In6 0.00201 0.00144 -0.00335
In7 0.00066 0.00016 -0.00331
In8 -0.00264 -0.00160 0.00304
In9 0.00099 0.00109 -0.00404
In10 0.00007 -0.00003 -0.00005
In11 0.00140 -0.00105 -0.00427
In12 -0.00092 -0.00116 0.00402
In13 -0.00137 0.00111 0.00528
In14 0.00057 -0.00142 0.00023
In15 -0.00074 -0.00087 -0.00565
In16 -0.00098 0.00148 -0.00071

Si9 moved by -0.00003 0.01500 -0.00007
Si1 0.00081 0.00067 -0.00395
Si2 -0.00074 -0.00013 0.00099
Si3 0.00082 0.00004 -0.00051
Si4 -0.00085 -0.00041 0.00059
Si5 0.00049 -0.00001 -0.00068
Si6 -0.00015 -0.00011 0.00049
Si7 0.00035 -0.00001 0.00144
Si8 -0.00075 0.00222 -0.00524
Si9 -0.00221 -0.13084 0.00389
Si10 -0.00015 0.00002 -0.00103
Si11 0.00031 0.00046 -0.00317
Si12 -0.01138 0.01616 0.01486
Si13 0.00058 0.00107 0.00209
Si14 -0.00039 -0.00030 0.00095
Si15 0.00069 -0.00005 -0.00025
Si16 -0.00069 0.00058 0.00026
Si17 -0.00011 -0.00008 -0.00039
Si18 -0.00021 0.00007 0.00046
Si19 0.00038 0.00006 0.00104
Si20 -0.00049 0.00241 0.00266
Si21 0.00026 0.01379 0.00020
Si22 -0.00012 -0.00028 -0.00045
Si23 0.00125 -0.00046 -0.00205
Si24 0.01209 0.02012 -0.01150
Ni1 -0.00010 0.00071 0.00159
Ni2 -0.00001 0.00014 -0.00151
Ni3 0.00026 0.00140 0.00115
Ni4 0.00010 0.00702 0.00001
Ni5 0.00033 0.00003 0.00135
Ni6 -0.00040 -0.00015 -0.00090
Ni7 0.00116 -0.00017 -0.00189
Ni8 -0.00106 0.00069 0.00193
Ni9 -0.00017 0.00012 -0.00144
Ni10 -0.00012 -0.00014 0.00015
Ni11 0.01433 0.03532 0.01509
Ni12 -0.00096 -0.00071 -0.00034
Ni13 0.00024 0.00051 0.00143
Ni14 -0.00025 0.00024 -0.00131
Ni15 -0.00016 -0.00005 0.00072
Ni16 0.00022 -0.00024 0.00003
Ni17 0.00065 0.00015 0.00099
Ni18 -0.00061 -0.00035 -0.00143
Ni19 0.00057 -0.00058 -0.00223
Ni20 -0.00057 -0.00480 0.00227
Ni21 0.00014 -0.00015 -0.00097
Ni22 -0.00023 -0.00026 0.00016
Ni23 -0.01263 0.03502 -0.01483
Ni24 -0.00065 -0.00064 -0.00030
In1 0.00002 -0.00003 -0.00003
In2 -0.00350 0.00043 -0.00075
In3 0.00370 -0.00019 0.00070
In4 -0.00138 0.00068 0.00424
In5 -0.00105 -0.00245 0.00332
In6 0.00212 0.00156 -0.00306
In7 0.00076 0.00017 -0.00329
In8 -0.00147 -0.00170 0.00357
In9 0.00097 0.00094 -0.00410
In10 -0.00002 -0.00012 -0.00005
In11 0.00132 -0.00108 -0.00425
In12 -0.00101 -0.00090 0.00382
In13 0.00059 0.00499 0.00559
In14 0.00057 -0.00134 0.00021
In15 -0.00070 -0.00078 -0.00566
In16 -0.00082 0.00173 -0.00070

Si9 moved by 0.00003 -0.01500 0.00007
Si1 0.00075 -0.00045 0.00206
Si2 -0.00081 -0.00008 0.00092
Si3 0.00085 -0.00002 -0.00049
Si4 -0.00078 0.00040 0.00032
Si5 -0.00027 0.00007 -0.00040
Si6 -0.00007 0.00005 0.00059
Si7 0.00046 0.00003 0.00142
Si8 -0.00013 -0.00224 0.00238
Si9 0.00376 0.13084 0.00298
Si10 -0.00017 -0.00004 -0.00103
Si11 0.00035 0.00040 -0.00265
Si12 0.01156 -0.01785 -0.00974
Si13 0.00028 -0.00042 -0.00410
Si14 -0.00046 -0.00036 0.00108
Si15 0.00069 -0.00001 -0.00010
Si16 -0.00070 -0.00053 0.00010
Si17 0.00059 -0.00021 -0.00055
Si18 -0.00027 0.00022 0.00047
Si19 0.00033 -0.00001 0.00109
Si20 -0.00029 -0.00247 -0.00479
Si21 0.00014 -0.01332 0.00081
Si22 -0.00025 -0.00018 -0.00046
Si23 0.00136 -0.00032 -0.00204
Si24 -0.01375 -0.01841 0.01486
Ni1 0.00010 -0.00101 0.00140
Ni2 0.00000 0.00015 -0.00154
Ni3 0.00011 -0.00158 0.00135
Ni4 0.00005 -0.00692 -0.00042
Ni5 0.00031 0.00011 0.00107
Ni6 -0.00025 0.00001 -0.00152
Ni7 0.00107 -0.00012 -0.00208
Ni8 -0.00148 -0.00041 0.00200
Ni9 -0.00012 0.00006 -0.00146
Ni10 -0.00011 0.00004 0.00012
Ni11 -0.01379 -0.03625 -0.01564
Ni12 -0.00088 -0.00077 -0.00053
Ni13 0.00027 -0.00107 0.00134
Ni14 -0.00026 0.00031 -0.00146
Ni15 -0.00012 0.00042 0.00127
Ni16 0.00024 0.00068 -0.00023
Ni17 0.00073 0.00029 0.00106
Ni18 -0.00077 -0.00008 -0.00063
Ni19 0.00055 -0.00065 -0.00204
Ni20 -0.00061 0.00602 0.00198
Ni21 0.00013 -0.00023 -0.00094
Ni22 -0.00022 -0.00018 0.00001
Ni23 0.01270 -0.03148 0.01400
Ni24 -0.00066 -0.00055 -0.00025
In1 -0.00002 0.00003 0.00003
In2 -0.00355 0.00018 -0.00084
In3 0.00335 -0.00042 0.00088
In4 -0.00145 0.00139 0.00407
In5 -0.00026 0.00215 0.00331
In6 0.00194 0.00143 -0.00340
In7 0.00061 0.00013 -0.00328
In8 -0.00260 -0.00129 0.00289
In9 0.00082 0.00126 -0.00393
In10 0.00002 0.00012 0.00005
In11 0.00152 -0.00100 -0.00407
In12 -0.00079 -0.00130 0.00420
In13 0.00074 -0.00332 0.00555
In14 0.00054 -0.00139 0.00032
In15 -0.00070 -0.00088 -0.00552
In16 -0.00029 0.00101 0.00016

Si9 moved by -0.00020 -0.00066 0.01498
Si1 0.00068 -0.00589 0.00525
Si2 -0.00073 -0.00013 0.00098
Si3 0.00081 0.00002 -0.00049
Si4 -0.00273 0.00008 0.01250
Si5 0.00029 -0.00020 -0.00027
Si6 0.00011 -0.00012 0.00043
Si7 0.00047 0.00003 0.00126
Si8 0.00010 -0.00586 -0.00525
Si9 0.00423 0.00534 -0.13690
Si10 -0.00022 -0.00001 -0.00106
Si11 0.00046 0.00037 -0.00297
Si12 -0.00700 0.01099 0.01049
Si13 0.00031 0.00625 0.00467
Si14 -0.00041 -0.00033 0.00105
Si15 0.00075 -0.00004 -0.00032
Si16 -0.00072 0.00003 0.00080
Si17 0.00045 0.00008 -0.00015
Si18 0.00000 0.00024 0.00038
Si19 0.00044 0.00002 0.00091
Si20 0.00019 0.00557 -0.00531
Si21 -0.00062 -0.00028 -0.00364
Si22 -0.00017 -0.00019 -0.00060
Si23 0.00140 -0.00033 -0.00208
Si24 -0.01002 -0.01358 0.01001
Ni1 -0.00011 -0.00019 0.00231
Ni2 0.00002 0.00018 -0.00156
Ni3 -0.01811 0.00038 0.04493
Ni4 0.01026 -0.00021 0.01984
Ni5 0.00029 0.00016 0.00119
Ni6 0.00030 0.00025 -0.00183
Ni7 0.00110 -0.00013 -0.00207
Ni8 -0.00088 -0.00011 0.00672
Ni9 -0.00018 0.00008 -0.00144
Ni10 -0.00020 -0.00004 0.00022
Ni11 0.00995 0.01364 0.01231
Ni12 -0.00099 -0.00071 -0.00042
Ni13 0.00085 -0.00035 0.00192
Ni14 -0.00033 0.00030 -0.00136
Ni15 0.00051 0.00016 0.00095
Ni16 -0.00043 0.00023 0.00003
Ni17 0.00067 0.00015 0.00102
Ni18 -0.00009 -0.00055 -0.00164
Ni19 0.00055 -0.00063 -0.00201
Ni20 -0.00221 0.00075 0.00347
Ni21 0.00016 -0.00020 -0.00102
Ni22 -0.00040 -0.00022 0.00037
Ni23 0.01026 -0.01427 0.01332
Ni24 -0.00075 -0.00059 -0.00032
In1 -0.00015 0.00001 0.00034
In2 -0.00380 0.00030 -0.00063
In3 0.00398 -0.00017 0.00117
In4 -0.00112 0.00091 0.00467
In5 0.00164 -0.00004 0.01084
In6 0.00210 0.00148 -0.00336
In7 0.00058 0.00017 -0.00336
In8 -0.00287 -0.00099 0.00513
In9 0.00095 0.00086 -0.00391
In10 -0.00033 0.00000 -0.00034
In11 0.00157 -0.00095 -0.00384
In12 -0.00089 -0.00107 0.00413
In13 0.00084 0.00082 0.00780
In14 0.00062 -0.00143 0.00023
In15 -0.00071 -0.00078 -0.00553
In16 -0.00073 0.00074 0.00201

Si9 moved by 0.00020 0.00066 -0.01498
Si1 0.00088 0.00597 -0.00712
Si2 -0.00083 -0.00008 0.00094
Si3 0.00086 -0.00001 -0.00052
Si4 0.00103 -0.00009 -0.01124
Si5 -0.00006 0.00026 -0.00081
Si6 -0.00033 0.00006 0.00066
Si7 0.00034 -0.00001 0.00161
Si8 -0.00095 0.00581 0.00234
Si9 -0.00322 -0.00581 0.13393
Si10 -0.00010 -0.00001 -0.00100
Si11 0.00020 0.00050 -0.00285
Si12 0.00660 -0.01220 -0.00465
Si13 0.00055 -0.00547 -0.00667
Si14 -0.00045 -0.00034 0.00098
Si15 0.00064 -0.00002 -0.00004
Si16 -0.00068 0.00003 -0.00046
Si17 0.00003 -0.00037 -0.00078
Si18 -0.00047 0.00005 0.00056
Si19 0.00027 0.00003 0.00123
Si20 -0.00095 -0.00560 0.00313
Si21 0.00101 0.00075 0.00459
Si22 -0.00020 -0.00027 -0.00032
Si23 0.00121 -0.00045 -0.00202
Si24 0.00778 0.01483 -0.00591
Ni1 0.00012 -0.00011 0.00073
Ni2 -0.00003 0.00012 -0.00149
Ni3 0.01661 -0.00049 -0.03889
Ni4 -0.00878 0.00033 -0.01839
Ni5 0.00035 -0.00002 0.00123
Ni6 -0.00093 -0.00038 -0.00060
Ni7 0.00113 -0.00016 -0.00190
Ni8 -0.00154 0.00042 -0.00241
Ni9 -0.00011 0.00010 -0.00146
Ni10 -0.00003 -0.00005 0.00006
Ni11 -0.00828 -0.01244 -0.01146
Ni12 -0.00085 -0.00077 -0.00044
Ni13 -0.00034 -0.00020 0.00087
Ni14 -0.00017 0.00025 -0.00141
Ni15 -0.00079 0.00021 0.00101
Ni16 0.00090 0.00021 -0.00022
Ni17 0.00071 0.00028 0.00105
Ni18 -0.00128 0.00011 -0.00043
Ni19 0.00058 -0.00060 -0.00227
Ni20 0.00113 0.00047 0.00081
Ni21 0.00012 -0.00018 -0.00091
Ni22 -0.00005 -0.00022 -0.00019
Ni23 -0.00926 0.01601 -0.01293
Ni24 -0.00056 -0.00061 -0.00023
In1 0.00014 -0.00001 -0.00034
In2 -0.00324 0.00031 -0.00095
In3 0.00307 -0.00045 0.00041
In4 -0.00172 0.00116 0.00366
In5 -0.00311 -0.00027 -0.00445
In6 0.00196 0.00150 -0.00310
In7 0.00079 0.00013 -0.00322
In8 -0.00118 -0.00203 0.00127
In9 0.00085 0.00133 -0.00412
In10 0.00033 0.00000 0.00033
In11 0.00126 -0.00112 -0.00448
In12 -0.00091 -0.00113 0.00389
In13 0.00051 0.00086 0.00339
In14 0.00049 -0.00130 0.00030
In15 -0.00068 -0.00088 -0.00565
In16 -0.00037 0.00204 -0.00262

Si11 moved by 0.01500 0.00000 -0.00012
Si1 0.00063 0.00009 -0.00086
Si2 -0.00109 -0.00007 0.00138
Si3 0.00102 -0.00029 -0.00027
Si4 -0.00077 -0.00008 0.00056
Si5 0.00007 0.00007 -0.00050
Si6 -0.00017 -0.00003 0.00051
Si7 0.00333 -0.00007 0.00723
Si8 -0.00030 -0.00003 -0.00139
Si9 0.00005 0.00000 0.00116
Si10 0.00989 -0.01185 -0.00844
Si11 -0.15228 -0.00047 -0.00741
Si12 -0.00043 -0.00048 0.00285
Si13 0.00032 0.00034 -0.00105
Si14 -0.00039 -0.00040 0.00052
Si15 0.00088 0.00026 0.00001
Si16 -0.00059 0.00010 0.00013
Si17 0.00024 -0.00021 -0.00033
Si18 -0.00041 0.00017 0.00035
Si19 0.00117 0.00002 0.00247
Si20 -0.00021 0.00001 -0.00103
Si21 0.00008 0.00023 0.00061
Si22 0.00957 0.01184 -0.00797
Si23 0.00181 -0.00047 -0.00222
Si24 -0.00123 0.00049 0.00216
Ni1 0.00002 -0.00013 0.00149
Ni2 -0.00014 0.00030 -0.00180
Ni3 0.00015 -0.00003 0.00152
Ni4 0.00012 0.00003 -0.00028
Ni5 0.00029 0.00009 0.00146
Ni6 -0.00036 -0.00006 -0.00114
Ni7 0.01442 0.01779 0.00899
Ni8 -0.00124 0.00016 0.00192
Ni9 0.00078 0.00000 -0.00069
Ni10 0.00065 0.00012 -0.00014
Ni11 0.00089 0.00077 0.00040
Ni12 0.08406 -0.00086 -0.00809
Ni13 0.00027 -0.00030 0.00144
Ni14 -0.00035 0.00010 -0.00156
Ni15 -0.00018 0.00013 0.00100
Ni16 0.00027 0.00019 -0.00015
Ni17 0.00088 0.00023 0.00073
Ni18 -0.00067 -0.00022 -0.00106
Ni19 0.01314 -0.01615 0.00809
Ni20 -0.00059 0.00073 0.00194
Ni21 0.00109 -0.00022 -0.00018
Ni22 0.00050 -0.00038 0.00006
Ni23 0.00061 0.00050 0.00016
Ni24 -0.00040 -0.00066 -0.00021
In1 -0.00013 -0.00007 -0.00008
In2 -0.00442 0.00043 -0.00197
In3 0.00388 0.00003 0.00119
In4 -0.00176 0.00071 0.00411
In5 -0.00062 -0.00016 0.00300
In6 0.00650 0.00273 0.00751
In7 0.00602 0.00351 -0.00856
In8 -0.00204 -0.00151 0.00337
In9 0.00093 0.00110 -0.00386
In10 -0.00009 0.00007 -0.00005
In11 0.00184 -0.00140 -0.00419
In12 -0.00060 -0.00145 0.00418
In13 0.00076 0.00092 0.00533
In14 -0.00043 -0.00133 0.00082
In15 0.00538 -0.00631 -0.01281
In16 -0.00064 0.00142 -0.00037

Si11 moved by -0.01500 0.00000 0.00012
Si1 0.00092 0.00011 -0.00106
Si2 -0.00044 -0.00013 0.00055
Si3 0.00066 0.00032 -0.00072
Si4 -0.00091 0.00006 0.00044
Si5 0.00015 -0.00002 -0.00059
Si6 -0.00006 -0.00003 0.00057
Si7 -0.00246 0.00010 -0.00461
Si8 -0.00050 0.00000 -0.00148
Si9 0.00026 0.00003 0.00090
Si10 -0.01015 0.01131 0.00604
Si11 0.15018 0.00131 0.00312
Si12 -0.00023 -0.00039 0.00297
Si13 0.00053 0.00032 -0.00099
Si14 -0.00046 -0.00026 0.00152
Si15 0.00051 -0.00032 -0.00036
Si16 -0.00079 -0.00005 0.00022
Si17 0.00024 -0.00008 -0.00061
Si18 -0.00007 0.00013 0.00059
Si19 -0.00047 0.00002 -0.00035
Si20 -0.00050 -0.00006 -0.00111
Si21 0.00029 0.00023 0.00030
Si22 -0.00988 -0.01178 0.00671
Si23 0.00080 -0.00032 -0.00184
Si24 -0.00138 0.00029 0.00194
Ni1 -0.00001 -0.00016 0.00157
Ni2 0.00013 -0.00001 -0.00125
Ni3 0.00014 -0.00015 0.00138
Ni4 0.00011 0.00006 0.00000
Ni5 0.00035 0.00004 0.00095
Ni6 -0.00028 -0.00007 -0.00128
Ni7 -0.01226 -0.01858 -0.01325
Ni8 -0.00099 0.00013 0.00204
Ni9 -0.00108 0.00013 -0.00226
Ni10 -0.00088 -0.00019 0.00043
Ni11 0.00094 0.00071 0.00047
Ni12 -0.08309 -0.00061 0.00661
Ni13 0.00023 -0.00025 0.00133
Ni14 -0.00015 0.00045 -0.00119
Ni15 -0.00010 0.00025 0.00093
Ni16 0.00018 0.00025 -0.00003
Ni17 0.00050 0.00020 0.00133
Ni18 -0.00071 -0.00021 -0.00100
Ni19 -0.01213 0.01539 -0.01266
Ni20 -0.00053 0.00049 0.00234
Ni21 -0.00081 -0.00011 -0.00180
Ni22 -0.00095 -0.00008 0.00013
Ni23 0.00070 0.00069 0.00040
Ni24 -0.00086 -0.00052 -0.00038
In1 0.00012 0.00008 0.00008
In2 -0.00266 0.00016 0.00039
In3 0.00317 -0.00065 0.00038
In4 -0.00108 0.00137 0.00422
In5 -0.00074 -0.00013 0.00358
In6 -0.00249 0.00029 -0.01374
In7 -0.00472 -0.00343 0.00217
In8 -0.00202 -0.00147 0.00310
In9 0.00086 0.00110 -0.00416
In10 0.00009 -0.00008 0.00005
In11 0.00099 -0.00068 -0.00412
In12 -0.00120 -0.00075 0.00385
In13 0.00063 0.00074 0.00585
In14 0.00159 -0.00140 -0.00030
In15 -0.00680 0.00488 0.00183
In16 -0.00048 0.00131 -0.00016

Si11 moved by -0.00003 0.01500 -0.00007
Si1 0.00075 0.00005 -0.00091
Si2 -0.00060 0.00031 0.00091
Si3 0.00096 -0.00001 -0.00074
Si4 -0.00083 0.00004 0.00051
Si5 0.00012 -0.00011 -0.00057
Si6 -0.00015 -0.00018 0.00055
Si7 0.00008 -0.00333 0.00142
Si8 -0.00029 -0.00007 -0.00142
Si9 0.00013 0.00004 0.00096
Si10 -0.01142 0.01660 0.01080
Si11 0.00070 -0.13448 -0.00660
Si12 -0.00037 -0.00032 0.00304
Si13 0.00037 0.00038 -0.00099
Si14 -0.00030 0.00045 0.00093
Si15 0.00042 -0.00020 -0.00018
Si16 -0.00072 0.00002 0.00019
Si17 0.00025 -0.00011 -0.00049
Si18 -0.00025 0.00015 0.00042
Si19 0.00024 0.00719 0.00095
Si20 -0.00036 -0.00001 -0.00115
Si21 0.00014 0.00020 0.00049
Si22 0.01192 0.01745 -0.01324
Si23 0.00140 0.01325 -0.00204
Si24 -0.00133 0.00034 0.00209
Ni1 0.00002 -0.00017 0.00148
Ni2 -0.00004 0.00011 -0.00099
Ni3 0.00019 -0.00008 0.00146
Ni4 0.00016 -0.00001 -0.00016
Ni5 0.00033 0.00024 0.00123
Ni6 -0.00031 0.00002 -0.00115
Ni7 0.01623 0.03356 0.01289
Ni8 -0.00110 0.00013 0.00206
Ni9 0.00071 -0.00098 -0.00146
Ni10 -0.00023 0.00086 0.00120
Ni11 0.00094 0.00075 0.00022
Ni12 -0.00098 0.00018 0.00037
Ni13 0.00023 -0.00023 0.00142
Ni14 -0.00031 0.00026 -0.00186
Ni15 -0.00016 0.00020 0.00101
Ni16 0.00024 0.00028 -0.00018
Ni17 0.00066 0.00027 0.00104
Ni18 -0.00069 -0.00026 -0.00100
Ni19 -0.01428 0.03147 -0.01747
Ni20 -0.00058 0.00071 0.00209
Ni21 -0.00042 -0.00112 -0.00057
Ni22 -0.00006 0.00063 -0.00107
Ni23 0.00071 0.00068 0.00043
Ni24 -0.00054 -0.00232 -0.00039
In1 0.00006 0.00010 0.00005
In2 -0.00345 0.00037 -0.00024
In3 0.00363 -0.00054 0.00096
In4 -0.00151 0.00116 0.00418
In5 -0.00063 -0.00017 0.00330
In6 0.00343 0.00177 -0.00211
In7 0.00370 0.00608 -0.01166
In8 -0.00221 -0.00144 0.00330
In9 0.00056 0.00146 -0.00376
In10 -0.00002 0.00003 -0.00001
In11 0.00103 -0.00078 -0.00537
In12 -0.00093 -0.00107 0.00376
In13 0.00086 0.00089 0.00556
In14 0.00092 -0.00071 0.00051
In15 -0.00656 0.00871 0.00621
In16 -0.00046 0.00132 -0.00023

Si11 moved by 0.00003 -0.01500 0.00007
Si1 0.00081 0.00015 -0.00101
Si2 -0.00097 -0.00052 0.00102
Si3 0.00072 0.00003 -0.00026
Si4 -0.00084 -0.00006 0.00050
Si5 0.00011 0.00016 -0.00052
Si6 -0.00007 0.00013 0.00054
Si7 0.00073 0.00335 0.00154
Si8 -0.00052 0.00005 -0.00144
Si9 0.00018 -0.00002 0.00109
Si10 0.01186 -0.01741 -0.01356
Si11 0.00202 0.13542 0.00425
Si12 -0.00028 -0.00055 0.00278
Si13 0.00048 0.00029 -0.00105
Si14 -0.00057 -0.00111 0.00110
Si15 0.00098 0.00015 -0.00017
Si16 -0.00066 0.00004 0.00016
Si17 0.00023 -0.00018 -0.00045
Si18 -0.00023 0.00014 0.00051
Si19 0.00048 -0.00714 0.00106
Si20 -0.00036 -0.00004 -0.00099
Si21 0.00023 0.00026 0.00042
Si22 -0.01154 -0.01710 0.01160
Si23 0.00124 -0.01402 -0.00205
Si24 -0.00127 0.00044 0.00200
Ni1 -0.00001 -0.00012 0.00157
Ni2 0.00003 0.00019 -0.00207
Ni3 0.00010 -0.00009 0.00144
Ni4 0.00007 0.00010 -0.00011
Ni5 0.00031 -0.00011 0.00118
Ni6 -0.00033 -0.00016 -0.00127
Ni7 -0.01536 -0.03598 -0.01825
Ni8 -0.00113 0.00016 0.00192
Ni9 -0.00102 0.00113 -0.00145
Ni10 -0.00001 -0.00092 -0.00090
Ni11 0.00089 0.00073 0.00064
Ni12 -0.00125 -0.00167 -0.00115
Ni13 0.00027 -0.00033 0.00134
Ni14 -0.00020 0.00029 -0.00090
Ni15 -0.00011 0.00018 0.00091
Ni16 0.00021 0.00016 0.00001
Ni17 0.00072 0.00016 0.00102
Ni18 -0.00069 -0.00017 -0.00105
Ni19 0.01414 -0.03075 0.01189
Ni20 -0.00055 0.00052 0.00219
Ni21 0.00067 0.00077 -0.00137
Ni22 -0.00040 -0.00110 0.00128
Ni23 0.00060 0.00051 0.00012
Ni24 -0.00073 0.00112 -0.00022
In1 -0.00006 -0.00010 -0.00005
In2 -0.00360 0.00024 -0.00132
In3 0.00342 -0.00007 0.00062
In4 -0.00131 0.00091 0.00415
In5 -0.00074 -0.00012 0.00327
In6 0.00061 0.00120 -0.00450
In7 -0.00256 -0.00591 0.00537
In8 -0.00185 -0.00154 0.00317
In9 0.00123 0.00072 -0.00425
In10 0.00001 -0.00003 0.00001
In11 0.00179 -0.00130 -0.00293
In12 -0.00086 -0.00112 0.00427
In13 0.00053 0.00077 0.00562
In14 0.00024 -0.00200 0.00003
In15 0.00482 -0.01013 -0.01697
In16 -0.00065 0.00141 -0.00030

Si11 moved by -0.00020 -0.00066 0.01498
Si1 0.00083 0.00004 -0.00077
Si2 -0.00110 -0.00014 0.00236
Si3 0.00122 -0.00012 0.00030
Si4 -0.00087 -0.00001 0.00038
Si5 0.00026 0.00001 -0.00047
Si6 -0.00006 -0.00001 0.00051
Si7 0.00725 0.00028 0.01634
Si8 -0.00052 -0.00005 -0.00138
Si9 0.00015 -0.00024 0.00096
Si10 -0.00878 0.01154 0.00654
Si11 -0.00349 0.00018 -0.09177
Si12 -0.00039 -0.00030 0.00317
Si13 0.00043 0.00034 -0.00080
Si14 -0.00084 -0.00033 0.00162
Si15 0.00096 0.00004 0.00078
Si16 -0.00077 0.00004 0.00003
Si17 0.00014 -0.00011 -0.00034
Si18 -0.00033 0.00014 0.00000
Si19 -0.00013 -0.00032 0.00501
Si20 -0.00045 0.00001 -0.00089
Si21 0.00017 0.00041 0.00048
Si22 -0.01048 -0.01349 0.00898
Si23 0.00069 -0.00092 -0.00554
Si24 -0.00118 0.00045 0.00233
Ni1 0.00005 -0.00016 0.00130
Ni2 -0.00034 0.00015 -0.00080
Ni3 0.00026 -0.00012 0.00145
Ni4 0.00007 0.00010 -0.00024
Ni5 0.00029 0.00002 0.00033
Ni6 -0.00034 -0.00007 -0.00135
Ni7 0.00753 0.01219 0.00604
Ni8 -0.00110 0.00031 0.00160
Ni9 0.00056 0.00008 -0.00292
Ni10 0.00022 0.00266 0.00276
Ni11 0.00090 0.00066 0.00053
Ni12 0.00215 -0.00026 -0.00136
Ni13 0.00026 -0.00026 0.00128
Ni14 -0.00063 0.00029 -0.00059
Ni15 0.00001 0.00021 0.00095
Ni16 0.00022 0.00018 -0.00028
Ni17 0.00087 0.00024 0.00082
Ni18 -0.00078 -0.00022 -0.00066
Ni19 0.00775 -0.01496 0.00777
Ni20 -0.00067 0.00052 0.00190
Ni21 0.00085 -0.00011 -0.00230
Ni22 0.00021 -0.00311 0.00256
Ni23 0.00056 0.00068 -0.00008
Ni24 -0.00026 -0.00029 0.00205
In1 -0.00008 -0.00032 0.00004
In2 -0.00322 0.00079 -0.00119
In3 0.00395 -0.00024 0.00157
In4 -0.00151 0.00098 0.00374
In5 -0.00068 -0.00026 0.00315
In6 0.00976 0.00124 0.01845
In7 -0.00245 -0.00756 0.00042
In8 -0.00222 -0.00176 0.00318
In9 0.00089 0.00136 -0.00413
In10 -0.00013 0.00030 0.00012
In11 0.00112 -0.00144 -0.00312
In12 -0.00013 -0.00145 0.00464
In13 0.00058 0.00112 0.00545
In14 0.00108 -0.00070 0.00080
In15 -0.00738 0.01021 -0.00088
In16 -0.00092 0.00155 -0.00084

Si11 moved by 0.00020 0.00066 -0.01498
Si1 0.00073 0.00016 -0.00115
Si2 -0.00042 -0.00006 -0.00054
Si3 0.00045 0.00014 -0.00131
Si4 -0.00080 0.00000 0.00063
Si5 -0.00003 0.00004 -0.00063
Si6 -0.00017 -0.00005 0.00058
Si7 -0.00692 -0.00028 -0.01425
Si8 -0.00029 0.00003 -0.00149
Si9 0.00016 0.00027 0.00110
Si10 0.00879 -0.01189 -0.00856
Si11 0.00428 0.00005 0.08490
Si12 -0.00027 -0.00056 0.00264
Si13 0.00043 0.00033 -0.00123
Si14 0.00003 -0.00033 0.00043
Si15 0.00042 -0.00011 -0.00114
Si16 -0.00061 0.00001 0.00032
Si17 0.00034 -0.00017 -0.00060
Si18 -0.00014 0.00015 0.00095
Si19 0.00081 0.00038 -0.00290
Si20 -0.00026 -0.00006 -0.00124
Si21 0.00021 0.00004 0.00043
Si22 0.01055 0.01353 -0.00995
Si23 0.00191 0.00017 0.00147
Si24 -0.00143 0.00032 0.00175
Ni1 -0.00003 -0.00014 0.00176
Ni2 0.00032 0.00013 -0.00225
Ni3 0.00002 -0.00006 0.00144
Ni4 0.00016 0.00000 -0.00003
Ni5 0.00035 0.00011 0.00207
Ni6 -0.00030 -0.00006 -0.00107
Ni7 -0.00547 -0.01288 -0.01003
Ni8 -0.00113 -0.00002 0.00238
Ni9 -0.00084 0.00008 -0.00001
Ni10 -0.00045 -0.00280 -0.00245
Ni11 0.00094 0.00082 0.00033
Ni12 -0.00431 -0.00120 0.00082
Ni13 0.00025 -0.00029 0.00148
Ni14 0.00012 0.00028 -0.00217
Ni15 -0.00029 0.00016 0.00096
Ni16 0.00023 0.00026 0.00011
Ni17 0.00051 0.00019 0.00126
Ni18 -0.00060 -0.00021 -0.00139
Ni19 -0.00693 0.01437 -0.01215
Ni20 -0.00045 0.00070 0.00239
Ni21 -0.00056 -0.00024 0.00034
Ni22 -0.00067 0.00271 -0.00234
Ni23 0.00075 0.00052 0.00063
Ni24 -0.00104 -0.00091 -0.00260
In1 0.00009 0.00032 -0.00005
In2 -0.00388 -0.00020 -0.00037
In3 0.00309 -0.00038 -0.00001
In4 -0.00133 0.00110 0.00459
In5 -0.00070 -0.00004 0.00342
In6 -0.00493 0.00184 -0.02338
In7 0.00363 0.00768 -0.00695
In8 -0.00183 -0.00121 0.00329
In9 0.00090 0.00082 -0.00388
In10 0.00013 -0.00030 -0.00013
In11 0.00172 -0.00063 -0.00516
In12 -0.00167 -0.00074 0.00339
In13 0.00082 0.00054 0.00573
In14 0.00009 -0.00202 -0.00027
In15 0.00573 -0.01159 -0.01023
In16 -0.00019 0.00117 0.00032

Si13 moved by 0.01500 0.00000 -0.00012
Si1 -0.00175 0.00013 -0.00065
Si2 -0.00140 -0.00009 0.00187
Si3 0.00084 -0.00054 -0.00051
Si4 0.00473 -0.00246 0.00167
Si5 0.00124 0.00005 -0.00166
Si6 -0.00023 0.00000 0.00197
Si7 0.00057 -0.00002 0.00159
Si8 0.00575 0.00001 -0.00143
Si9 -0.00055 0.00014 0.00087
Si10 -0.00009 0.00002 -0.00101
Si11 0.00022 0.00038 -0.00292
Si12 -0.00030 -0.00030 0.00249
Si13 -0.08688 -0.00010 -0.00489
Si14 -0.00054 -0.00036 0.00098
Si15 0.00071 0.00056 -0.00019
Si16 0.00491 0.00239 0.00120
Si17 0.00295 -0.00009 0.00317
Si18 -0.00047 0.00009 0.00140
Si19 0.00052 0.00005 0.00110
Si20 0.01136 0.00005 0.00336
Si21 -0.00070 0.00010 0.00039
Si22 -0.00015 -0.00024 -0.00042
Si23 0.00112 -0.00034 -0.00195
Si24 -0.00166 0.00021 0.00156
Ni1 0.00208 0.00308 0.00043
Ni2 -0.00003 0.00033 -0.00228
Ni3 0.01319 0.02259 0.01061
Ni4 0.01249 -0.01461 -0.00456
Ni5 0.00051 0.00006 0.00179
Ni6 0.00090 -0.00007 -0.00050
Ni7 0.00113 -0.00010 -0.00201
Ni8 -0.00113 0.00026 0.00276
Ni9 0.00000 0.00041 -0.00188
Ni10 -0.00025 0.00000 0.00009
Ni11 0.00102 0.00068 0.00138
Ni12 -0.00091 -0.00073 -0.00041
Ni13 0.00232 -0.00354 0.00021
Ni14 -0.00028 0.00004 -0.00206
Ni15 0.01308 -0.02254 0.00989
Ni16 0.01293 0.01553 -0.00453
Ni17 0.00066 0.00025 0.00132
Ni18 0.00181 -0.00039 -0.01767
Ni19 0.00055 -0.00063 -0.00224
Ni20 -0.00063 0.00046 0.00312
Ni21 0.00032 -0.00048 -0.00130
Ni22 -0.00038 -0.00028 -0.00001
Ni23 0.00132 0.00061 0.00027
Ni24 -0.00060 -0.00064 -0.00053
In1 -0.00021 -0.00021 -0.00009
In2 -0.00358 0.00021 -0.00093
In3 0.00345 -0.00035 0.00079
In4 -0.00154 0.00103 0.00410
In5 -0.00092 -0.00003 0.00338
In6 0.00204 0.00154 -0.00322
In7 0.00071 0.00015 -0.00326
In8 -0.00167 -0.00156 0.00334
In9 0.00085 0.00112 -0.00390
In10 -0.00020 0.00025 -0.00002
In11 0.00144 -0.00102 -0.00413
In12 -0.00090 -0.00110 0.00387
In13 0.00061 0.00087 0.00559
In14 0.00054 -0.00137 0.00022
In15 -0.00069 -0.00086 -0.00550
In16 -0.00025 0.00139 -0.00013

Si13 moved by -0.01500 0.00000 0.00012
Si1 0.00333 0.00007 -0.00129
Si2 -0.00016 -0.00011 0.00005
Si3 0.00083 0.00056 -0.00049
Si4 -0.00637 0.00246 -0.00065
Si5 -0.00106 0.00000 0.00060
Si6 -0.00001 -0.00006 -0.00087
Si7 0.00024 0.00004 0.00127
Si8 -0.00654 -0.00004 -0.00141
Si9 0.00087 -0.00011 0.00121
Si10 -0.00023 -0.00004 -0.00105
Si11 0.00043 0.00049 -0.00290
Si12 -0.00037 -0.00057 0.00336
Si13 0.08801 0.00072 0.00443
Si14 -0.00031 -0.00030 0.00105
Si15 0.00067 -0.00062 -0.00016
Si16 -0.00626 -0.00235 -0.00084
Si17 -0.00252 -0.00020 -0.00401
Si18 0.00000 0.00020 -0.00048
Si19 0.00019 0.00000 0.00103
Si20 -0.01253 -0.00010 -0.00633
Si21 0.00107 0.00035 0.00055
Si22 -0.00022 -0.00022 -0.00049
Si23 0.00149 -0.00043 -0.00214
Si24 -0.00095 0.00056 0.00253
Ni1 -0.00203 -0.00339 0.00259
Ni2 0.00003 -0.00004 -0.00078
Ni3 -0.01310 -0.02358 -0.00807
Ni4 -0.01194 0.01388 0.00395
Ni5 0.00013 0.00007 0.00062
Ni6 -0.00155 -0.00007 -0.00194
Ni7 0.00110 -0.00018 -0.00196
Ni8 -0.00109 0.00003 0.00119
Ni9 -0.00029 -0.00024 -0.00101
Ni10 0.00003 -0.00010 0.00019
Ni11 0.00082 0.00080 -0.00054
Ni12 -0.00092 -0.00075 -0.00045
Ni13 -0.00178 0.00301 0.00253
Ni14 -0.00021 0.00052 -0.00071
Ni15 -0.01357 0.02375 -0.00833
Ni16 -0.01217 -0.01424 0.00400
Ni17 0.00072 0.00018 0.00073
Ni18 -0.00336 -0.00005 0.01622
Ni19 0.00058 -0.00059 -0.00204
Ni20 -0.00048 0.00076 0.00113
Ni21 -0.00004 0.00011 -0.00062
Ni22 -0.00007 -0.00015 0.00019
Ni23 -0.00004 0.00058 0.00032
Ni24 -0.00070 -0.00055 -0.00003
In1 0.00022 0.00023 0.00007
In2 -0.00347 0.00040 -0.00066
In3 0.00360 -0.00026 0.00080
In4 -0.00129 0.00104 0.00421
In5 -0.00044 -0.00027 0.00320
In6 0.00203 0.00145 -0.00324
In7 0.00065 0.00015 -0.00331
In8 -0.00240 -0.00143 0.00312
In9 0.00094 0.00108 -0.00412
In10 0.00021 -0.00027 0.00000
In11 0.00140 -0.00105 -0.00419
In12 -0.00089 -0.00110 0.00416
In13 0.00078 0.00079 0.00560
In14 0.00057 -0.00136 0.00031
In15 -0.00070 -0.00081 -0.00568
In16 -0.00086 0.00133 -0.00041

Si13 moved by -0.00003 0.01500 -0.00007
Si1 0.00074 0.01804 -0.00090
Si2 -0.00079 0.00001 0.00101
Si3 0.00074 0.00013 -0.00076
Si4 -0.00307 0.00172 -0.00548
Si5 0.00014 0.00608 -0.00074
Si6 -0.00010 0.00151 0.00059
Si7 0.00040 0.00013 0.00142
Si8 -0.00037 0.01838 -0.00167
Si9 0.00029 0.00079 0.00687
Si10 -0.00018 0.00002 -0.00102
Si11 0.00034 0.00048 -0.00291
Si12 -0.00039 0.00035 0.00295
Si13 0.00030 -0.20647 0.00277
Si14 -0.00046 -0.00062 0.00105
Si15 0.00083 0.00006 0.00012
Si16 0.00164 0.00184 0.00641
Si17 0.00025 -0.00390 -0.00057
Si18 -0.00027 -0.00067 0.00053
Si19 0.00038 -0.00013 0.00106
Si20 -0.00036 0.00105 -0.00113
Si21 0.00008 0.00081 -0.00553
Si22 -0.00018 -0.00026 -0.00043
Si23 0.00132 -0.00044 -0.00207
Si24 -0.00127 0.00073 0.00208
Ni1 -0.00083 0.01437 -0.00903
Ni2 -0.00003 0.00016 -0.00197
Ni3 0.02228 0.03615 0.01823
Ni4 -0.01477 0.02563 0.00812
Ni5 0.00033 0.00016 0.00121
Ni6 -0.00035 -0.00170 -0.00122
Ni7 0.00107 -0.00013 -0.00211
Ni8 -0.00145 0.00046 0.00379
Ni9 -0.00013 -0.00002 -0.00165
Ni10 -0.00005 0.00006 0.00003
Ni11 0.00095 0.00087 0.00042
Ni12 -0.00094 -0.00074 -0.00038
Ni13 0.00089 0.01381 0.01145
Ni14 -0.00022 0.00030 -0.00102
Ni15 -0.02418 0.03876 -0.01700
Ni16 0.01721 0.02864 -0.01002
Ni17 0.00070 0.00073 0.00106
Ni18 -0.00073 0.00116 -0.00099
Ni19 0.00063 -0.00057 -0.00207
Ni20 -0.00025 0.00114 0.00024
Ni21 0.00012 -0.00029 -0.00086
Ni22 -0.00029 -0.00012 0.00021
Ni23 0.00064 0.00132 0.00033
Ni24 -0.00065 -0.00056 -0.00030
In1 0.00067 0.00019 -0.00168
In2 -0.00356 0.00027 -0.00088
In3 0.00355 -0.00035 0.00081
In4 -0.00139 0.00110 0.00413
In5 -0.00051 0.00010 0.00351
In6 0.00205 0.00145 -0.00318
In7 0.00068 0.00018 -0.00330
In8 -0.00211 -0.00146 0.00324
In9 0.00084 0.00129 -0.00402
In10 -0.00070 0.00019 0.00172
In11 0.00143 -0.00110 -0.00416
In12 -0.00091 -0.00114 0.00399
In13 0.00065 0.00104 0.00542
In14 0.00055 -0.00137 0.00026
In15 -0.00066 -0.00087 -0.00564
In16 -0.00052 0.00126 -0.00033

Si13 moved by 0.00003 -0.01500 0.00007
Si1 0.00080 -0.01783 -0.00097
Si2 -0.00077 -0.00021 0.00092
Si3 0.00094 -0.00012 -0.00025
Si4 0.00139 -0.00169 0.00657
Si5 0.00014 -0.00603 -0.00026
Si6 -0.00010 -0.00157 0.00048
Si7 0.00041 -0.00010 0.00145
Si8 -0.00047 -0.01840 -0.00139
Si9 0.00003 -0.00072 -0.00487
Si10 -0.00014 -0.00004 -0.00103
Si11 0.00031 0.00039 -0.00292
Si12 -0.00026 -0.00121 0.00289
Si13 0.00081 0.20714 -0.00283
Si14 -0.00039 -0.00004 0.00098
Si15 0.00056 -0.00010 -0.00048
Si16 -0.00302 -0.00183 -0.00597
Si17 0.00022 0.00361 -0.00042
Si18 -0.00020 0.00096 0.00042
Si19 0.00033 0.00018 0.00107
Si20 -0.00037 -0.00110 -0.00108
Si21 0.00029 -0.00039 0.00638
Si22 -0.00019 -0.00020 -0.00048
Si23 0.00128 -0.00033 -0.00202
Si24 -0.00133 0.00004 0.00202
Ni1 0.00097 -0.01582 0.01321
Ni2 0.00003 0.00014 -0.00107
Ni3 -0.02366 -0.03847 -0.01643
Ni4 0.01633 -0.02737 -0.00922
Ni5 0.00032 -0.00002 0.00123
Ni6 -0.00029 0.00156 -0.00118
Ni7 0.00116 -0.00016 -0.00187
Ni8 -0.00078 -0.00019 0.00019
Ni9 -0.00016 0.00020 -0.00126
Ni10 -0.00018 -0.00016 0.00025
Ni11 0.00092 0.00062 0.00046
Ni12 -0.00089 -0.00074 -0.00048
Ni13 -0.00028 -0.01326 -0.00765
Ni14 -0.00028 0.00025 -0.00173
Ni15 0.02222 -0.03623 0.01782
Ni16 -0.01539 -0.02631 0.00897
Ni17 0.00068 -0.00030 0.00101
Ni18 -0.00054 -0.00159 -0.00127
Ni19 0.00050 -0.00065 -0.00221
Ni20 -0.00089 0.00010 0.00404
Ni21 0.00016 -0.00009 -0.00107
Ni22 -0.00017 -0.00032 -0.00003
Ni23 0.00067 -0.00013 0.00027
Ni24 -0.00065 -0.00064 -0.00026
In1 -0.00068 -0.00018 0.00169
In2 -0.00349 0.00033 -0.00071
In3 0.00350 -0.00026 0.00077
In4 -0.00144 0.00097 0.00418
In5 -0.00086 -0.00039 0.00305
In6 0.00202 0.00153 -0.00329
In7 0.00068 0.00012 -0.00328
In8 -0.00196 -0.00153 0.00322
In9 0.00096 0.00090 -0.00400
In10 0.00069 -0.00019 -0.00170
In11 0.00141 -0.00097 -0.00415
In12 -0.00088 -0.00106 0.00403
In13 0.00075 0.00062 0.00575
In14 0.00056 -0.00136 0.00027
In15 -0.00073 -0.00079 -0.00554
In16 -0.00060 0.00147 -0.00020

Si13 moved by -0.00020 -0.00066 0.01498
Si1 0.00119 -0.00076 -0.00561
Si2 0.00010 -0.00012 0.00049
Si3 0.00059 0.00040 -0.00030
Si4 0.00074 -0.00282 -0.00265
Si5 0.00040 -0.00033 0.00355
Si6 -0.00077 -0.00011 0.00183
Si7 0.00022 0.00002 0.00125
Si8 -0.00104 -0.00081 0.00089
Si9 0.00025 0.00307 0.00656
Si10 -0.00020 -0.00008 -0.00100
Si11 0.00030 0.00046 -0.00269
Si12 -0.00081 -0.00055 0.00351
Si13 -0.00329 0.01165 -0.09922
Si14 -0.00045 -0.00028 0.00136
Si15 0.00039 -0.00043 0.00002
Si16 0.00072 0.00257 -0.00349
Si17 0.00445 0.00013 0.01082
Si18 0.00003 0.00020 -0.00033
Si19 0.00027 0.00005 0.00088
Si20 0.00570 -0.00017 0.00269
Si21 0.00031 -0.00276 0.00664
Si22 -0.00021 -0.00022 -0.00045
Si23 0.00143 -0.00039 -0.00187
Si24 -0.00095 0.00043 0.00383
Ni1 0.00362 -0.00961 0.01090
Ni2 -0.00068 0.00006 -0.00122
Ni3 0.00455 0.00747 0.00501
Ni4 -0.00414 0.00735 0.00711
Ni5 -0.00009 0.00007 -0.00178
Ni6 0.00077 0.00001 -0.00127
Ni7 0.00114 -0.00014 -0.00212
Ni8 -0.00175 0.00098 0.00320
Ni9 -0.00025 -0.00031 -0.00077
Ni10 -0.00020 -0.00001 -0.00004
Ni11 0.00095 0.00078 0.00045
Ni12 -0.00083 -0.00081 -0.00051
Ni13 0.00344 0.00645 0.00861
Ni14 -0.00099 0.00041 -0.00125
Ni15 0.00652 -0.01064 0.00554
Ni16 -0.00588 -0.01001 0.00825
Ni17 0.00055 0.00017 0.00089
Ni18 -0.01420 -0.00021 0.02659
Ni19 0.00061 -0.00062 -0.00217
Ni20 -0.00140 -0.00038 0.00367
Ni21 0.00005 0.00017 -0.00041
Ni22 -0.00031 -0.00024 -0.00008
Ni23 0.00014 0.00051 0.00060
Ni24 -0.00072 -0.00054 -0.00025
In1 -0.00028 -0.00062 0.00249
In2 -0.00352 0.00027 -0.00086
In3 0.00367 -0.00020 0.00082
In4 -0.00148 0.00107 0.00410
In5 -0.00054 0.00003 0.00345
In6 0.00199 0.00152 -0.00329
In7 0.00065 0.00013 -0.00339
In8 -0.00211 -0.00138 0.00290
In9 0.00084 0.00110 -0.00395
In10 -0.00020 0.00059 0.00232
In11 0.00153 -0.00104 -0.00420
In12 -0.00096 -0.00119 0.00412
In13 0.00092 0.00062 0.00577
In14 0.00049 -0.00141 0.00019
In15 -0.00063 -0.00084 -0.00567
In16 -0.00065 0.00129 -0.00043

Si13 moved by 0.00020 0.00066 -0.01498
Si1 0.00041 0.00097 0.00364
Si2 -0.00165 -0.00008 0.00143
Si3 0.00108 -0.00038 -0.00069
Si4 -0.00240 0.00277 0.00352
Si5 -0.00016 0.00037 -0.00457
Si6 0.00052 0.00006 -0.00072
Si7 0.00059 0.00000 0.00161
Si8 0.00020 0.00081 -0.00369
Si9 0.00007 -0.00309 -0.00453
Si10 -0.00012 0.00006 -0.00106
Si11 0.00036 0.00040 -0.00312
Si12 0.00017 -0.00031 0.00233
Si13 0.00510 -0.01110 0.09399
Si14 -0.00040 -0.00038 0.00068
Si15 0.00099 0.00038 -0.00036
Si16 -0.00210 -0.00249 0.00371
Si17 -0.00381 -0.00041 -0.01135
Si18 -0.00051 0.00009 0.00127
Si19 0.00045 0.00000 0.00124
Si20 -0.00671 0.00011 -0.00508
Si21 0.00007 0.00326 -0.00577
Si22 -0.00016 -0.00024 -0.00047
Si23 0.00117 -0.00038 -0.00221
Si24 -0.00161 0.00035 0.00026
Ni1 -0.00347 0.00841 -0.00721
Ni2 0.00066 0.00024 -0.00184
Ni3 -0.00429 -0.00766 -0.00194
Ni4 0.00444 -0.00737 -0.00734
Ni5 0.00074 0.00007 0.00416
Ni6 -0.00139 -0.00015 -0.00114
Ni7 0.00110 -0.00015 -0.00186
Ni8 -0.00047 -0.00074 0.00073
Ni9 -0.00004 0.00048 -0.00212
Ni10 -0.00004 -0.00008 0.00031
Ni11 0.00088 0.00070 0.00039
Ni12 -0.00101 -0.00067 -0.00036
Ni13 -0.00284 -0.00638 -0.00545
Ni14 0.00048 0.00014 -0.00152
Ni15 -0.00696 0.01123 -0.00347
Ni16 0.00651 0.01074 -0.00843
Ni17 0.00082 0.00026 0.00117
Ni18 0.01160 -0.00020 -0.02676
Ni19 0.00052 -0.00060 -0.00210
Ni20 0.00029 0.00166 0.00056
Ni21 0.00023 -0.00054 -0.00151
Ni22 -0.00014 -0.00020 0.00026
Ni23 0.00115 0.00068 -0.00005
Ni24 -0.00058 -0.00065 -0.00031
In1 0.00028 0.00059 -0.00244
In2 -0.00353 0.00034 -0.00073
In3 0.00339 -0.00041 0.00077
In4 -0.00135 0.00100 0.00422
In5 -0.00083 -0.00032 0.00312
In6 0.00207 0.00147 -0.00318
In7 0.00071 0.00016 -0.00318
In8 -0.00196 -0.00160 0.00357
In9 0.00095 0.00110 -0.00407
In10 0.00020 -0.00055 -0.00227
In11 0.00131 -0.00103 -0.00411
In12 -0.00084 -0.00101 0.00391
In13 0.00048 0.00105 0.00541
In14 0.00062 -0.00132 0.00034
In15 -0.00077 -0.00083 -0.00550
In16 -0.00047 0.00143 -0.00011

Si15 moved by 0.01500 0.00000 -0.00012
Si1 0.00075 -0.00001 -0.00120
Si2 0.00483 -0.00241 0.00267
Si3 -0.00039 0.00000 -0.00089
Si4 -0.00089 -0.00002 0.00078
Si5 0.00007 -0.00156 -0.00112
Si6 0.00671 -0.00972 -0.00584
Si7 -0.00061 -0.00050 0.00155
Si8 -0.00037 -0.00002 -0.00149
Si9 0.00012 0.00001 0.00109
Si10 -0.00042 -0.00001 -0.00106
Si11 0.00051 0.00015 -0.00266
Si12 -0.00023 -0.00046 0.00283
Si13 0.00045 0.00047 -0.00131
Si14 0.00518 0.00202 0.00266
Si15 -0.19397 -0.00046 -0.00594
Si16 -0.00068 0.00003 0.00025
Si17 0.00021 0.00144 -0.00107
Si18 0.00678 0.01019 -0.00627
Si19 -0.00075 0.00053 0.00112
Si20 -0.00034 0.00000 -0.00115
Si21 0.00022 0.00021 0.00041
Si22 0.00447 -0.00019 -0.00231
Si23 0.00146 -0.00016 -0.00169
Si24 -0.00126 0.00040 0.00206
Ni1 0.00065 -0.00015 0.00307
Ni2 -0.00114 0.00023 -0.00140
Ni3 0.00009 -0.00009 0.00179
Ni4 0.00033 0.00003 -0.00009
Ni5 0.01830 0.02540 0.01598
Ni6 -0.00048 0.00005 -0.00178
Ni7 0.00150 -0.00014 -0.00168
Ni8 -0.00121 0.00016 0.00201
Ni9 0.00020 0.00014 -0.00040
Ni10 0.00033 -0.00006 -0.00061
Ni11 0.00088 0.00073 0.00053
Ni12 -0.00120 -0.00063 -0.00058
Ni13 0.00028 -0.00028 0.00061
Ni14 0.09785 0.00005 -0.01193
Ni15 -0.00022 0.00018 0.00090
Ni16 0.00024 0.00022 0.00016
Ni17 0.01876 -0.02499 0.01613
Ni18 -0.00085 -0.00033 -0.00170
Ni19 0.00125 -0.00059 -0.00284
Ni20 -0.00052 0.00061 0.00227
Ni21 0.01494 -0.00039 -0.03073
Ni22 0.01239 -0.00006 0.01586
Ni23 0.00065 0.00061 0.00029
Ni24 -0.00098 -0.00072 -0.00041
In1 0.00068 -0.00002 0.00214
In2 -0.00346 0.00025 -0.00079
In3 0.00356 -0.00029 0.00084
In4 -0.00144 0.00101 0.00414
In5 -0.00065 -0.00014 0.00321
In6 0.00196 0.00155 -0.00334
In7 0.00060 0.00007 -0.00333
In8 -0.00200 -0.00152 0.00324
In9 0.00090 0.00114 -0.00393
In10 0.00535 0.00007 0.01129
In11 0.00146 -0.00101 -0.00406
In12 -0.00087 -0.00111 0.00390
In13 0.00069 0.00086 0.00552
In14 0.00051 -0.00136 0.00015
In15 -0.00062 -0.00079 -0.00561
In16 -0.00054 0.00137 -0.00023

Si15 moved by -0.01500 0.00000 0.00012
Si1 0.00081 0.00020 -0.00071
Si2 -0.00636 0.00211 -0.00068
Si3 0.00211 0.00001 -0.00011
Si4 -0.00079 0.00001 0.00024
Si5 0.00017 0.00160 0.00000
Si6 -0.00696 0.00926 0.00671
Si7 0.00143 0.00054 0.00126
Si8 -0.00045 -0.00001 -0.00137
Si9 0.00020 0.00001 0.00097
Si10 0.00011 -0.00001 -0.00101
Si11 0.00014 0.00071 -0.00317
Si12 -0.00043 -0.00040 0.00299
Si13 0.00041 0.00020 -0.00072
Si14 -0.00601 -0.00258 -0.00057
Si15 0.19017 0.00041 0.00645
Si16 -0.00070 0.00002 0.00009
Si17 0.00028 -0.00172 0.00011
Si18 -0.00728 -0.00949 0.00698
Si19 0.00147 -0.00050 0.00097
Si20 -0.00037 -0.00005 -0.00098
Si21 0.00016 0.00025 0.00050
Si22 -0.00485 -0.00027 0.00144
Si23 0.00114 -0.00061 -0.00241
Si24 -0.00135 0.00038 0.00203
Ni1 -0.00064 -0.00015 -0.00001
Ni2 0.00113 0.00007 -0.00165
Ni3 0.00020 -0.00009 0.00111
Ni4 -0.00010 0.00007 -0.00019
Ni5 -0.01777 -0.02601 -0.01396
Ni6 -0.00016 -0.00019 -0.00063
Ni7 0.00074 -0.00014 -0.00230
Ni8 -0.00102 0.00013 0.00196
Ni9 -0.00048 0.00004 -0.00248
Ni10 -0.00055 -0.00003 0.00089
Ni11 0.00095 0.00075 0.00033
Ni12 -0.00064 -0.00086 -0.00028
Ni13 0.00024 -0.00027 0.00211
Ni14 -0.09336 0.00047 0.00795
Ni15 -0.00006 0.00019 0.00101
Ni16 0.00022 0.00022 -0.00034
Ni17 -0.01751 0.02618 -0.01449
Ni18 -0.00052 -0.00010 -0.00035
Ni19 -0.00014 -0.00063 -0.00146
Ni20 -0.00061 0.00061 0.00200
Ni21 -0.01475 0.00001 0.02984
Ni22 -0.01264 -0.00037 -0.01483
Ni23 0.00065 0.00058 0.00027
Ni24 -0.00032 -0.00048 -0.00014
In1 -0.00067 0.00002 -0.00215
In2 -0.00359 0.00036 -0.00080
In3 0.00349 -0.00032 0.00075
In4 -0.00140 0.00107 0.00418
In5 -0.00072 -0.00016 0.00337
In6 0.00210 0.00144 -0.00312
In7 0.00077 0.00023 -0.00325
In8 -0.00206 -0.00147 0.00323
In9 0.00090 0.00106 -0.00409
In10 -0.00517 -0.00007 -0.01155
In11 0.00138 -0.00107 -0.00426
In12 -0.00092 -0.00109 0.00413
In13 0.00071 0.00080 0.00566
In14 0.00060 -0.00137 0.00038
In15 -0.00077 -0.00087 -0.00556
In16 -0.00057 0.00136 -0.00031

Si15 moved by -0.00003 0.01500 -0.00007
Si1 0.00026 0.00024 -0.00061
Si2 -0.00326 0.00165 -0.00179
Si3 0.00088 0.00860 -0.00040
Si4 -0.00086 -0.00009 0.00056
Si5 -0.00042 -0.00081 -0.00139
Si6 -0.00865 0.01332 0.00896
Si7 0.00161 0.00031 -0.00164
Si8 -0.00042 0.00002 -0.00150
Si9 0.00020 -0.00001 0.00102
Si10 -0.00019 0.00054 -0.00101
Si11 0.00062 0.00026 -0.00285
Si12 -0.00025 -0.00044 0.00292
Si13 0.00101 0.00041 -0.00141
Si14 0.00195 0.00147 0.00367
Si15 0.00211 -0.13064 0.00332
Si16 -0.00068 0.00022 0.00015
Si17 0.00085 -0.00104 0.00038
Si18 0.00953 0.01471 -0.00940
Si19 -0.00077 0.00042 0.00422
Si20 -0.00042 -0.00002 -0.00097
Si21 0.00016 0.00026 0.00048
Si22 -0.00020 -0.00053 -0.00046
Si23 0.00094 -0.00049 -0.00229
Si24 -0.00134 0.00040 0.00213
Ni1 -0.00004 -0.00025 0.00152
Ni2 -0.00013 -0.00438 -0.00158
Ni3 0.00017 0.00041 0.00144
Ni4 0.00007 0.00001 -0.00010
Ni5 0.02117 0.04595 0.02003
Ni6 -0.00100 -0.00022 0.00030
Ni7 0.00109 0.00070 -0.00196
Ni8 -0.00113 0.00015 0.00201
Ni9 -0.00002 0.00181 -0.00153
Ni10 -0.00017 -0.00066 0.00018
Ni11 0.00086 0.00071 0.00043
Ni12 -0.00103 -0.00061 -0.00070
Ni13 0.00022 -0.00020 0.00141
Ni14 -0.00098 -0.00201 -0.00130
Ni15 -0.00013 -0.00015 0.00102
Ni16 0.00022 0.00017 -0.00009
Ni17 -0.02191 0.04830 -0.01960
Ni18 0.00000 -0.00032 -0.00264
Ni19 0.00059 0.00009 -0.00219
Ni20 -0.00054 0.00067 0.00210
Ni21 0.00017 -0.00392 -0.00106
Ni22 -0.00034 0.00604 -0.00011
Ni23 0.00073 0.00055 0.00020
Ni24 -0.00055 -0.00059 -0.00004
In1 -0.00001 0.00363 0.00000
In2 -0.00351 0.00027 -0.00076
In3 0.00352 -0.00026 0.00075
In4 -0.00143 0.00106 0.00416
In5 -0.00070 -0.00008 0.00329
In6 0.00205 0.00153 -0.00326
In7 0.00068 -0.00015 -0.00330
In8 -0.00201 -0.00154 0.00324
In9 0.00092 0.00115 -0.00409
In10 0.00005 -0.00457 0.00020
In11 0.00133 -0.00106 -0.00417
In12 -0.00086 -0.00115 0.00403
In13 0.00067 0.00082 0.00562
In14 0.00058 -0.00133 0.00029
In15 -0.00068 -0.00064 -0.00553
In16 -0.00057 0.00136 -0.00032

Si15 moved by 0.00003 -0.01500 0.00007
Si1 0.00128 -0.00003 -0.00130
Si2 0.00170 -0.00182 0.00371
Si3 0.00083 -0.00858 -0.00050
Si4 -0.00081 0.00007 0.00044
Si5 0.00067 0.00090 0.00031
Si6 0.00906 -0.01409 -0.00865
Si7 -0.00082 -0.00027 0.00453
Si8 -0.00039 -0.00004 -0.00136
Si9 0.00011 0.00003 0.00104
Si10 -0.00013 -0.00057 -0.00105
Si11 0.00004 0.00060 -0.00297
Si12 -0.00041 -0.00042 0.00290
Si13 -0.00017 0.00025 -0.00062
Si14 -0.00281 -0.00216 -0.00164
Si15 0.00226 0.13060 0.00115
Si16 -0.00069 -0.00017 0.00019
Si17 -0.00035 0.00072 -0.00131
Si18 -0.00936 -0.01370 0.00952
Si19 0.00147 -0.00038 -0.00206
Si20 -0.00029 -0.00004 -0.00115
Si21 0.00021 0.00020 0.00043
Si22 -0.00015 0.00007 -0.00053
Si23 0.00167 -0.00028 -0.00180
Si24 -0.00126 0.00038 0.00197
Ni1 0.00003 -0.00004 0.00153
Ni2 0.00000 0.00468 -0.00145
Ni3 0.00013 -0.00059 0.00145
Ni4 0.00016 0.00009 -0.00018
Ni5 -0.02224 -0.04864 -0.01903
Ni6 0.00037 0.00009 -0.00272
Ni7 0.00115 -0.00098 -0.00201
Ni8 -0.00110 0.00014 0.00195
Ni9 -0.00030 -0.00164 -0.00129
Ni10 -0.00007 0.00057 0.00008
Ni11 0.00097 0.00078 0.00042
Ni12 -0.00081 -0.00087 -0.00016
Ni13 0.00028 -0.00035 0.00138
Ni14 -0.00030 0.00258 -0.00142
Ni15 -0.00015 0.00053 0.00090
Ni16 0.00023 0.00027 -0.00008
Ni17 0.02156 -0.04508 0.02021
Ni18 -0.00137 -0.00011 0.00059
Ni19 0.00053 -0.00131 -0.00215
Ni20 -0.00058 0.00055 0.00218
Ni21 0.00025 0.00354 -0.00128
Ni22 -0.00030 -0.00648 0.00000
Ni23 0.00057 0.00065 0.00035
Ni24 -0.00076 -0.00060 -0.00051
In1 -0.00001 -0.00363 -0.00005
In2 -0.00354 0.00034 -0.00082
In3 0.00353 -0.00034 0.00084
In4 -0.00141 0.00101 0.00416
In5 -0.00067 -0.00022 0.00328
In6 0.00202 0.00145 -0.00321
In7 0.00068 0.00045 -0.00327
In8 -0.00205 -0.00145 0.00322
In9 0.00087 0.00105 -0.00394
In10 0.00007 0.00458 0.00003
In11 0.00150 -0.00102 -0.00415
In12 -0.00093 -0.00105 0.00400
In13 0.00072 0.00085 0.00555
In14 0.00053 -0.00139 0.00025
In15 -0.00071 -0.00102 -0.00565
In16 -0.00054 0.00136 -0.00021

Si15 moved by -0.00020 -0.00066 0.01498
Si1 0.00076 -0.00020 -0.00077
Si2 0.00030 -0.00639 -0.00222
Si3 0.00039 -0.00055 -0.00359
Si4 -0.00055 -0.00001 -0.00068
Si5 0.00011 -0.00033 -0.00121
Si6 -0.00624 0.00954 0.00936
Si7 0.00004 -0.00540 0.00692
Si8 -0.00040 -0.00022 -0.00120
Si9 0.00032 -0.00006 0.00089
Si10 -0.00013 0.00005 -0.00040
Si11 0.00050 0.00045 -0.00195
Si12 -0.00038 -0.00041 0.00277
Si13 0.00039 0.00062 -0.00079
Si14 0.00037 0.00575 -0.00247
Si15 -0.00352 0.00575 -0.16117
Si16 -0.00062 -0.00001 -0.00158
Si17 0.00019 0.00030 -0.00125
Si18 -0.00747 -0.01106 0.01043
Si19 0.00017 0.00535 0.00606
Si20 -0.00041 0.00012 -0.00078
Si21 0.00025 0.00033 0.00051
Si22 -0.00198 -0.00017 0.01158
Si23 0.00152 -0.00039 -0.00130
Si24 -0.00123 0.00040 0.00193
Ni1 0.00007 -0.00014 0.00200
Ni2 -0.00076 0.00049 -0.00058
Ni3 0.00044 -0.00009 0.00117
Ni4 -0.00037 0.00008 0.00036
Ni5 0.01035 0.01439 0.00959
Ni6 -0.00053 0.00022 -0.00141
Ni7 0.00143 -0.00018 -0.00164
Ni8 -0.00111 0.00020 0.00201
Ni9 0.00026 -0.00003 -0.00101
Ni10 -0.00094 -0.00001 0.00063
Ni11 0.00095 0.00071 0.00042
Ni12 -0.00060 -0.00053 -0.00102
Ni13 0.00040 -0.00027 0.00085
Ni14 -0.00552 0.00037 0.00323
Ni15 -0.00020 0.00019 0.00042
Ni16 0.00019 0.00021 0.00006
Ni17 0.01277 -0.01842 0.01150
Ni18 -0.00097 -0.00046 -0.00111
Ni19 0.00074 -0.00063 -0.00034
Ni20 -0.00053 0.00058 0.00199
Ni21 -0.02461 0.00023 0.04641
Ni22 0.01579 -0.00034 0.02866
Ni23 0.00062 0.00058 0.00038
Ni24 -0.00040 -0.00077 -0.00089
In1 -0.00108 -0.00026 0.00229
In2 -0.00347 0.00033 -0.00080
In3 0.00345 -0.00030 0.00081
In4 -0.00136 0.00103 0.00410
In5 -0.00069 -0.00024 0.00338
In6 0.00197 0.00165 -0.00323
In7 0.00054 0.00027 -0.00376
In8 -0.00202 -0.00151 0.00317
In9 0.00086 0.00108 -0.00398
In10 0.01139 0.00047 0.02706
In11 0.00156 -0.00094 -0.00415
In12 -0.00091 -0.00108 0.00398
In13 0.00065 0.00086 0.00562
In14 0.00050 -0.00163 0.00031
In15 -0.00075 -0.00099 -0.00522
In16 -0.00049 0.00141 -0.00032

Si15 moved by 0.00020 0.00066 -0.01498
Si1 0.00080 0.00040 -0.00115
Si2 -0.00189 0.00615 0.00405
Si3 0.00128 0.00057 0.00263
Si4 -0.00114 -0.00001 0.00169
Si5 0.00016 0.00043 0.00009
Si6 0.00623 -0.00991 -0.00843
Si7 0.00077 0.00529 -0.00401
Si8 -0.00041 0.00019 -0.00166
Si9 -0.00001 0.00008 0.00117
Si10 -0.00019 -0.00007 -0.00167
Si11 0.00015 0.00042 -0.00387
Si12 -0.00028 -0.00045 0.00305
Si13 0.00047 0.00003 -0.00124
Si14 -0.00126 -0.00637 0.00443
Si15 0.00610 -0.00630 0.15610
Si16 -0.00075 0.00006 0.00197
Si17 0.00033 -0.00063 0.00028
Si18 0.00729 0.01180 -0.00975
Si19 0.00055 -0.00516 -0.00389
Si20 -0.00030 -0.00018 -0.00136
Si21 0.00012 0.00014 0.00040
Si22 0.00160 -0.00029 -0.01222
Si23 0.00108 -0.00038 -0.00280
Si24 -0.00138 0.00037 0.00216
Ni1 -0.00009 -0.00015 0.00103
Ni2 0.00075 -0.00020 -0.00244
Ni3 -0.00015 -0.00009 0.00173
Ni4 0.00061 0.00002 -0.00064
Ni5 -0.00979 -0.01440 -0.00697
Ni6 -0.00010 -0.00036 -0.00105
Ni7 0.00080 -0.00010 -0.00230
Ni8 -0.00112 0.00009 0.00195
Ni9 -0.00053 0.00020 -0.00185
Ni10 0.00070 -0.00009 -0.00036
Ni11 0.00089 0.00077 0.00044
Ni12 -0.00123 -0.00094 0.00015
Ni13 0.00010 -0.00028 0.00184
Ni14 0.00458 0.00019 -0.00551
Ni15 -0.00008 0.00019 0.00151
Ni16 0.00025 0.00023 -0.00023
Ni17 -0.01164 0.01928 -0.00932
Ni18 -0.00040 0.00003 -0.00098
Ni19 0.00038 -0.00060 -0.00398
Ni20 -0.00059 0.00065 0.00228
Ni21 0.02285 -0.00055 -0.04531
Ni22 -0.01466 -0.00008 -0.02620
Ni23 0.00068 0.00061 0.00018
Ni24 -0.00089 -0.00044 0.00032
In1 0.00107 0.00026 -0.00228
In2 -0.00358 0.00028 -0.00078
In3 0.00360 -0.00031 0.00077
In4 -0.00148 0.00105 0.00422
In5 -0.00068 -0.00006 0.00320
In6 0.00210 0.00134 -0.00323
In7 0.00082 0.00003 -0.00282
In8 -0.00204 -0.00147 0.00330
In9 0.00094 0.00112 -0.00404
In10 -0.01190 -0.00049 -0.02812
In11 0.00127 -0.00113 -0.00416
In12 -0.00089 -0.00112 0.00404
In13 0.00074 0.00081 0.00556
In14 0.00061 -0.00110 0.00023
In15 -0.00064 -0.00067 -0.00596
In16 -0.00062 0.00131 -0.00021

Si17 moved by 0.01500 0.00000 -0.00012
Si1 0.00195 0.00009 -0.00073
Si2 -0.00099 -0.00004 0.00032
Si3 0.00081 -0.00054 -0.00058
Si4 0.00604 -0.00924 -0.00623
Si5 -0.00036 0.00002 -0.00066
Si6 -0.00006 0.00004 0.00539
Si7 0.00038 0.00004 0.00184
Si8 -0.00033 0.00001 -0.00183
Si9 0.00019 -0.00034 0.00123
Si10 -0.00015 0.00002 -0.00079
Si11 0.00032 0.00044 -0.00301
Si12 -0.00050 -0.00044 0.00282
Si13 0.00322 0.00037 0.00304
Si14 -0.00068 -0.00036 0.00129
Si15 0.00066 0.00056 -0.00020
Si16 0.00632 0.00968 -0.00691
Si17 -0.12220 -0.00106 -0.00544
Si18 0.00062 0.00011 0.00074
Si19 0.00039 -0.00002 0.00103
Si20 -0.00055 -0.00001 -0.00061
Si21 0.00025 0.00056 0.00072
Si22 -0.00012 -0.00026 -0.00025
Si23 0.00126 -0.00041 -0.00183
Si24 -0.00132 0.00037 0.00213
Ni1 0.01107 0.01310 0.00838
Ni2 0.00006 0.00008 -0.00056
Ni3 0.00035 -0.00033 0.00167
Ni4 0.00087 0.00016 -0.00058
Ni5 0.00616 0.00004 0.00128
Ni6 0.00033 -0.00007 -0.00074
Ni7 0.00113 -0.00025 -0.00232
Ni8 -0.00118 0.00025 0.00200
Ni9 -0.00027 -0.00016 -0.00168
Ni10 0.00017 -0.00007 0.00020
Ni11 0.00118 0.00075 0.00026
Ni12 -0.00089 -0.00075 -0.00027
Ni13 0.01128 -0.01333 0.00811
Ni14 -0.00016 0.00035 -0.00046
Ni15 0.00014 0.00044 0.00111
Ni16 0.00101 0.00012 -0.00057
Ni17 0.00089 0.00022 0.00289
Ni18 0.05541 -0.00019 -0.00840
Ni19 0.00055 -0.00055 -0.00243
Ni20 -0.00064 0.00047 0.00213
Ni21 0.00004 0.00010 -0.00114
Ni22 0.00004 -0.00018 0.00010
Ni23 0.00057 0.00062 0.00019
Ni24 -0.00054 -0.00059 -0.00042
In1 0.00872 0.00290 -0.00020
In2 -0.00351 0.00030 -0.00073
In3 0.00356 -0.00025 0.00077
In4 -0.00136 0.00110 0.00419
In5 -0.00078 -0.00013 0.00325
In6 0.00205 0.00148 -0.00327
In7 0.00071 0.00013 -0.00325
In8 -0.00199 -0.00150 0.00334
In9 0.00087 0.00114 -0.00405
In10 0.00858 -0.00274 0.00005
In11 0.00142 -0.00109 -0.00421
In12 -0.00092 -0.00110 0.00399
In13 0.00060 0.00080 0.00555
In14 0.00055 -0.00137 0.00024
In15 -0.00070 -0.00079 -0.00560
In16 -0.00056 0.00134 -0.00031

Si17 moved by -0.01500 0.00000 0.00012
Si1 -0.00037 0.00012 -0.00119
Si2 -0.00056 -0.00016 0.00153
Si3 0.00086 0.00056 -0.00040
Si4 -0.00775 0.00890 0.00696
Si5 0.00057 0.00003 -0.00036
Si6 -0.00029 -0.00010 -0.00459
Si7 0.00042 -0.00001 0.00101
Si8 -0.00048 -0.00004 -0.00101
Si9 0.00012 0.00036 0.00085
Si10 -0.00017 -0.00004 -0.00127
Si11 0.00033 0.00043 -0.00281
Si12 -0.00016 -0.00042 0.00301
Si13 -0.00227 0.00028 -0.00512
Si14 -0.00019 -0.00030 0.00074
Si15 0.00072 -0.00062 -0.00013
Si16 -0.00774 -0.00929 0.00699
Si17 0.12036 0.00077 0.00738
Si18 -0.00108 0.00018 0.00015
Si19 0.00033 0.00007 0.00109
Si20 -0.00015 -0.00004 -0.00149
Si21 0.00012 -0.00010 0.00021
Si22 -0.00025 -0.00020 -0.00066
Si23 0.00134 -0.00036 -0.00227
Si24 -0.00128 0.00040 0.00199
Ni1 -0.01111 -0.01392 -0.00571
Ni2 -0.00006 0.00018 -0.00247
Ni3 -0.00005 0.00008 0.00117
Ni4 -0.00063 -0.00007 0.00025
Ni5 -0.00544 0.00009 0.00112
Ni6 -0.00091 -0.00006 -0.00172
Ni7 0.00109 -0.00004 -0.00166
Ni8 -0.00105 0.00004 0.00197
Ni9 -0.00003 0.00033 -0.00120
Ni10 -0.00039 -0.00003 0.00008
Ni11 0.00066 0.00074 0.00059
Ni12 -0.00094 -0.00073 -0.00059
Ni13 -0.01084 0.01330 -0.00573
Ni14 -0.00033 0.00023 -0.00228
Ni15 -0.00041 0.00001 0.00075
Ni16 -0.00055 0.00032 0.00033
Ni17 0.00049 0.00021 -0.00084
Ni18 -0.05446 -0.00025 0.00503
Ni19 0.00057 -0.00067 -0.00184
Ni20 -0.00048 0.00075 0.00213
Ni21 0.00024 -0.00046 -0.00076
Ni22 -0.00049 -0.00025 0.00009
Ni23 0.00073 0.00058 0.00035
Ni24 -0.00076 -0.00061 -0.00013
In1 -0.00874 -0.00309 0.00032
In2 -0.00354 0.00032 -0.00085
In3 0.00349 -0.00036 0.00082
In4 -0.00147 0.00098 0.00413
In5 -0.00059 -0.00016 0.00332
In6 0.00201 0.00151 -0.00319
In7 0.00066 0.00016 -0.00332
In8 -0.00208 -0.00149 0.00313
In9 0.00092 0.00105 -0.00398
In10 -0.00860 0.00292 0.00006
In11 0.00141 -0.00098 -0.00411
In12 -0.00087 -0.00110 0.00404
In13 0.00080 0.00086 0.00563
In14 0.00056 -0.00136 0.00030
In15 -0.00070 -0.00087 -0.00558
In16 -0.00055 0.00139 -0.00023

Si17 moved by -0.00003 0.01500 -0.00007
Si1 0.00079 0.00619 -0.00100
Si2 -0.00080 0.00145 0.00089
Si3 -0.00074 -0.00080 -0.00092
Si4 -0.00988 0.01332 0.01052
Si5 0.00014 0.01255 -0.00065
Si6 -0.00012 0.01204 0.00030
Si7 0.00043 0.00050 0.00146
Si8 -0.00049 0.00062 -0.00138
Si9 0.00032 0.00007 0.00125
Si10 -0.00020 -0.00009 -0.00094
Si11 0.00026 0.00047 -0.00288
Si12 -0.00031 -0.00043 0.00291
Si13 0.00047 -0.00342 -0.00090
Si14 -0.00048 -0.00115 0.00104
Si15 0.00227 -0.00090 0.00029
Si16 0.00941 0.01456 -0.01088
Si17 0.00037 -0.11989 0.00205
Si18 -0.00027 -0.00160 0.00048
Si19 0.00039 -0.00022 0.00107
Si20 -0.00036 0.00000 -0.00101
Si21 0.00009 0.00021 0.00025
Si22 -0.00018 -0.00027 -0.00055
Si23 0.00132 -0.00052 -0.00209
Si24 -0.00128 0.00019 0.00204
Ni1 0.00993 0.02671 0.00931
Ni2 -0.00153 0.00111 -0.00594
Ni3 0.00053 -0.00146 0.00160
Ni4 0.00007 0.00086 0.00025
Ni5 0.00032 -0.00054 0.00121
Ni6 -0.00030 -0.00159 -0.00124
Ni7 0.00098 -0.00015 -0.00228
Ni8 -0.00096 0.00005 0.00200
Ni9 0.00017 -0.00007 -0.00161
Ni10 -0.00001 0.00047 -0.00137
Ni11 0.00091 0.00091 0.00042
Ni12 -0.00091 -0.00070 -0.00041
Ni13 -0.01066 0.02817 -0.00746
Ni14 0.00133 0.00138 0.00305
Ni15 -0.00061 -0.00123 0.00064
Ni16 0.00030 0.00106 -0.00054
Ni17 0.00069 0.00028 0.00109
Ni18 -0.00090 0.00088 -0.00102
Ni19 0.00070 -0.00058 -0.00189
Ni20 -0.00069 0.00052 0.00211
Ni21 -0.00015 -0.00032 -0.00079
Ni22 -0.00032 0.00035 0.00156
Ni23 0.00065 0.00059 0.00030
Ni24 -0.00066 -0.00043 -0.00029
In1 0.00293 0.00535 -0.00562
In2 -0.00352 0.00026 -0.00081
In3 0.00350 -0.00031 0.00077
In4 -0.00140 0.00104 0.00418
In5 -0.00079 -0.00007 0.00331
In6 0.00202 0.00147 -0.00321
In7 0.00070 0.00021 -0.00325
In8 -0.00200 -0.00155 0.00325
In9 0.00087 0.00114 -0.00398
In10 -0.00291 0.00545 0.00548
In11 0.00140 -0.00107 -0.00412
In12 -0.00091 -0.00107 0.00402
In13 0.00074 0.00087 0.00559
In14 0.00057 -0.00135 0.00025
In15 -0.00070 -0.00088 -0.00566
In16 -0.00057 0.00136 -0.00029

Si17 moved by 0.00003 -0.01500 0.00007
Si1 0.00074 -0.00598 -0.00103
Si2 -0.00077 -0.00165 0.00103
Si3 0.00240 0.00080 -0.00005
Si4 0.00881 -0.01398 -0.01014
Si5 0.00016 -0.01249 -0.00045
Si6 -0.00014 -0.01209 0.00051
Si7 0.00038 -0.00047 0.00141
Si8 -0.00032 -0.00064 -0.00150
Si9 0.00001 -0.00005 0.00080
Si10 -0.00012 0.00006 -0.00112
Si11 0.00039 0.00039 -0.00294
Si12 -0.00035 -0.00044 0.00291
Si13 0.00041 0.00408 -0.00099
Si14 -0.00037 0.00048 0.00100
Si15 -0.00090 0.00087 -0.00061
Si16 -0.01017 -0.01384 0.01058
Si17 0.00173 0.11958 0.00059
Si18 -0.00020 0.00189 0.00049
Si19 0.00032 0.00027 0.00107
Si20 -0.00036 -0.00006 -0.00112
Si21 0.00028 0.00026 0.00066
Si22 -0.00019 -0.00019 -0.00036
Si23 0.00128 -0.00026 -0.00201
Si24 -0.00133 0.00059 0.00205
Ni1 -0.01105 -0.02890 -0.00748
Ni2 0.00153 -0.00084 0.00294
Ni3 -0.00027 0.00127 0.00128
Ni4 0.00014 -0.00075 -0.00048
Ni5 0.00035 0.00067 0.00114
Ni6 -0.00034 0.00145 -0.00124
Ni7 0.00124 -0.00014 -0.00169
Ni8 -0.00128 0.00025 0.00197
Ni9 -0.00046 0.00025 -0.00128
Ni10 -0.00022 -0.00056 0.00163
Ni11 0.00093 0.00057 0.00044
Ni12 -0.00092 -0.00078 -0.00045
Ni13 0.01003 -0.02684 0.00900
Ni14 -0.00182 -0.00079 -0.00577
Ni15 0.00031 0.00162 0.00126
Ni16 0.00013 -0.00064 0.00041
Ni17 0.00068 0.00016 0.00093
Ni18 -0.00076 -0.00131 -0.00098
Ni19 0.00043 -0.00064 -0.00239
Ni20 -0.00044 0.00070 0.00216
Ni21 0.00043 -0.00006 -0.00112
Ni22 -0.00013 -0.00080 -0.00140
Ni23 0.00066 0.00060 0.00026
Ni24 -0.00064 -0.00077 -0.00027
In1 -0.00308 -0.00541 0.00575
In2 -0.00353 0.00035 -0.00078
In3 0.00355 -0.00029 0.00081
In4 -0.00144 0.00103 0.00414
In5 -0.00058 -0.00023 0.00326
In6 0.00204 0.00152 -0.00325
In7 0.00067 0.00009 -0.00333
In8 -0.00206 -0.00144 0.00321
In9 0.00092 0.00105 -0.00404
In10 0.00277 -0.00539 -0.00536
In11 0.00144 -0.00101 -0.00419
In12 -0.00089 -0.00112 0.00400
In13 0.00065 0.00079 0.00559
In14 0.00054 -0.00138 0.00029
In15 -0.00069 -0.00078 -0.00552
In16 -0.00054 0.00137 -0.00024

Si17 moved by -0.00020 -0.00066 0.01498
Si1 -0.00031 -0.00006 0.00302
Si2 0.00059 -0.00018 0.00216
Si3 0.00031 -0.00082 -0.00114
Si4 -0.00643 0.00834 0.00921
Si5 -0.00002 -0.00060 -0.00328
Si6 0.00571 -0.00024 0.05767
Si7 0.00023 -0.00003 0.00155
Si8 0.00003 0.00006 -0.00102
Si9 0.00031 0.00009 0.00133
Si10 -0.00019 -0.00001 -0.00112
Si11 0.00047 0.00041 -0.00278
Si12 -0.00045 -0.00048 0.00244
Si13 0.00392 0.00048 0.00986
Si14 0.00051 -0.00025 0.00023
Si15 0.00002 0.00086 -0.00089
Si16 -0.00754 -0.00985 0.01019
Si17 -0.00573 0.00501 -0.13388
Si18 0.00005 0.00021 -0.00004
Si19 0.00010 0.00006 0.00103
Si20 0.00063 -0.00007 -0.00120
Si21 0.00038 0.00010 0.00069
Si22 -0.00018 -0.00025 -0.00056
Si23 0.00131 -0.00037 -0.00199
Si24 -0.00130 0.00046 0.00206
Ni1 0.00756 0.01168 0.01321
Ni2 -0.00007 0.00148 -0.00096
Ni3 0.00081 -0.00033 -0.00072
Ni4 0.00000 0.00278 0.00405
Ni5 -0.00286 0.00014 0.00604
Ni6 -0.00052 -0.00008 0.00029
Ni7 0.00111 -0.00020 -0.00208
Ni8 -0.00168 -0.00002 0.00253
Ni9 -0.00011 0.00066 -0.00101
Ni10 -0.00031 0.00057 -0.00058
Ni11 0.00097 0.00076 0.00091
Ni12 -0.00088 -0.00069 -0.00030
Ni13 0.00862 -0.01448 0.01353
Ni14 -0.00051 -0.00104 -0.00113
Ni15 0.00044 0.00061 -0.00094
Ni16 0.00009 -0.00260 0.00425
Ni17 0.00058 0.00017 -0.00021
Ni18 -0.00193 -0.00016 0.01320
Ni19 0.00056 -0.00060 -0.00227
Ni20 -0.00107 0.00083 0.00291
Ni21 0.00020 -0.00074 -0.00063
Ni22 -0.00040 -0.00094 -0.00075
Ni23 0.00051 0.00055 -0.00044
Ni24 -0.00067 -0.00063 -0.00035
In1 -0.00156 -0.00498 -0.00083
In2 -0.00346 0.00028 -0.00077
In3 0.00357 -0.00037 0.00080
In4 -0.00136 0.00101 0.00409
In5 -0.00077 -0.00021 0.00333
In6 0.00203 0.00146 -0.00328
In7 0.00071 0.00015 -0.00336
In8 -0.00208 -0.00155 0.00337
In9 0.00089 0.00115 -0.00405
In10 -0.00118 0.00433 -0.00141
In11 0.00145 -0.00098 -0.00411
In12 -0.00096 -0.00104 0.00403
In13 0.00070 0.00096 0.00567
In14 0.00055 -0.00137 0.00027
In15 -0.00069 -0.00081 -0.00564
In16 -0.00071 0.00140 -0.00019

Si17 moved by 0.00020 0.00066 -0.01498
Si1 0.00180 0.00027 -0.00496
Si2 -0.00217 -0.00002 -0.00033
Si3 0.00135 0.00081 0.00023
Si4 0.00510 -0.00880 -0.00839
Si5 0.00022 0.00066 0.00223
Si6 -0.00541 0.00023 -0.05183
Si7 0.00059 0.00006 0.00130
Si8 -0.00081 -0.00008 -0.00181
Si9 0.00000 -0.00007 0.00071
Si10 -0.00013 -0.00001 -0.00093
Si11 0.00018 0.00045 -0.00304
Si12 -0.00020 -0.00039 0.00339
Si13 -0.00336 0.00017 -0.01229
Si14 -0.00136 -0.00042 0.00181
Si15 0.00135 -0.00088 0.00063
Si16 0.00659 0.01047 -0.01011
Si17 0.00580 -0.00565 0.12897
Si18 -0.00051 0.00007 0.00096
Si19 0.00062 -0.00001 0.00109
Si20 -0.00131 0.00002 -0.00098
Si21 -0.00001 0.00036 0.00021
Si22 -0.00019 -0.00021 -0.00035
Si23 0.00129 -0.00040 -0.00212
Si24 -0.00130 0.00032 0.00204
Ni1 -0.00772 -0.01237 -0.01030
Ni2 0.00011 -0.00126 -0.00199
Ni3 -0.00051 0.00013 0.00354
Ni4 0.00021 -0.00274 -0.00433
Ni5 0.00356 0.00000 -0.00365
Ni6 -0.00011 -0.00007 -0.00269
Ni7 0.00111 -0.00009 -0.00189
Ni8 -0.00054 0.00031 0.00144
Ni9 -0.00017 -0.00050 -0.00186
Ni10 0.00009 -0.00068 0.00087
Ni11 0.00086 0.00073 -0.00004
Ni12 -0.00096 -0.00079 -0.00057
Ni13 -0.00841 0.01453 -0.01103
Ni14 0.00005 0.00167 -0.00153
Ni15 -0.00071 -0.00021 0.00278
Ni16 0.00035 0.00308 -0.00444
Ni17 0.00079 0.00026 0.00223
Ni18 0.00031 -0.00027 -0.01483
Ni19 0.00055 -0.00062 -0.00199
Ni20 -0.00005 0.00039 0.00136
Ni21 0.00008 0.00037 -0.00126
Ni22 -0.00004 0.00052 0.00094
Ni23 0.00079 0.00065 0.00102
Ni24 -0.00063 -0.00056 -0.00020
In1 0.00154 0.00494 0.00078
In2 -0.00359 0.00033 -0.00081
In3 0.00348 -0.00024 0.00078
In4 -0.00147 0.00106 0.00422
In5 -0.00060 -0.00008 0.00324
In6 0.00203 0.00152 -0.00318
In7 0.00066 0.00015 -0.00321
In8 -0.00198 -0.00144 0.00310
In9 0.00091 0.00104 -0.00397
In10 0.00117 -0.00431 0.00135
In11 0.00139 -0.00109 -0.00420
In12 -0.00084 -0.00115 0.00400
In13 0.00070 0.00071 0.00551
In14 0.00056 -0.00136 0.00027
In15 -0.00070 -0.00086 -0.00554
In16 -0.00040 0.00133 -0.00035

Si19 moved by 0.01500 0.00000 -0.00012
Si1 0.00098 0.00009 -0.00118
Si2 0.00540 -0.00001 0.00049
Si3 -0.00019 0.00117 -0.00088
Si4 -0.00081 -0.00001 0.00051
Si5 0.00006 0.00002 -0.00075
Si6 0.00000 -0.00005 0.00104
Si7 -0.00108 -0.00004 0.00141
Si8 -0.00049 0.00000 -0.00143
Si9 0.00014 0.00004 0.00112
Si10 0.00494 -0.00012 -0.00033
Si11 0.00111 0.00031 -0.00341
Si12 -0.00019 -0.00043 0.00282
Si13 0.00059 0.00035 -0.00110
Si14 0.01130 -0.00028 0.00694
Si15 -0.00041 -0.00117 -0.00045
Si16 -0.00067 -0.00004 0.00012
Si17 0.00027 -0.00011 -0.00073
Si18 -0.00043 0.00015 0.00144
Si19 -0.07700 -0.00048 -0.02548
Si20 -0.00044 0.00000 -0.00100
Si21 0.00018 0.00021 0.00052
Si22 0.00501 -0.00024 0.00009
Si23 0.00508 0.00001 0.00692
Si24 -0.00129 0.00036 0.00183
Ni1 -0.00008 -0.00016 0.00151
Ni2 -0.00064 -0.00008 -0.00137
Ni3 0.00009 -0.00014 0.00153
Ni4 0.00014 0.00006 0.00000
Ni5 0.00050 0.00000 0.00123
Ni6 -0.00024 -0.00006 -0.00130
Ni7 0.00228 -0.00044 -0.00306
Ni8 -0.00102 0.00011 0.00207
Ni9 0.01280 -0.02021 0.00649
Ni10 0.01132 0.01290 -0.00413
Ni11 0.00087 0.00072 0.00038
Ni12 -0.00013 -0.00059 0.00046
Ni13 0.00022 -0.00026 0.00140
Ni14 -0.00085 0.00051 -0.00108
Ni15 -0.00019 0.00020 0.00105
Ni16 0.00027 0.00025 0.00006
Ni17 0.00094 0.00023 0.00296
Ni18 -0.00077 -0.00023 -0.00130
Ni19 0.00171 -0.00060 -0.00295
Ni20 -0.00049 0.00065 0.00229
Ni21 0.01280 0.02000 0.00750
Ni22 0.01078 -0.01246 -0.00432
Ni23 0.00060 0.00062 0.00034
Ni24 -0.00277 -0.00046 0.00132
In1 0.00010 0.00004 -0.00005
In2 -0.00341 0.00032 -0.00072
In3 0.00333 -0.00021 0.00092
In4 -0.00151 0.00098 0.00412
In5 -0.00066 -0.00017 0.00332
In6 0.00147 0.00155 -0.00339
In7 0.00067 -0.00015 -0.00371
In8 -0.00197 -0.00154 0.00324
In9 0.00077 0.00124 -0.00364
In10 0.00009 -0.00005 -0.00013
In11 0.00160 -0.00120 -0.00407
In12 -0.00081 -0.00116 0.00403
In13 0.00069 0.00087 0.00554
In14 0.00081 -0.00158 0.00099
In15 -0.00092 -0.00071 -0.00580
In16 -0.00045 0.00147 -0.00022

Si19 moved by -0.01500 0.00000 0.00012
Si1 0.00057 0.00011 -0.00075
Si2 -0.00695 -0.00019 0.00144
Si3 0.00188 -0.00118 -0.00009
Si4 -0.00086 -0.00001 0.00050
Si5 0.00016 0.00004 -0.00033
Si6 -0.00024 -0.00001 0.00005
Si7 0.00190 0.00007 0.00143
Si8 -0.00032 -0.00002 -0.00143
Si9 0.00018 -0.00001 0.00094
Si10 -0.00525 0.00011 -0.00166
Si11 -0.00050 0.00055 -0.00242
Si12 -0.00047 -0.00043 0.00301
Si13 0.00026 0.00031 -0.00093
Si14 -0.01262 -0.00039 -0.00575
Si15 0.00181 0.00113 0.00014
Si16 -0.00071 0.00009 0.00024
Si17 0.00021 -0.00018 -0.00021
Si18 -0.00004 0.00015 -0.00051
Si19 0.07800 0.00045 0.02936
Si20 -0.00027 -0.00005 -0.00114
Si21 0.00018 0.00025 0.00039
Si22 -0.00538 -0.00023 -0.00094
Si23 -0.00247 -0.00078 -0.01082
Si24 -0.00132 0.00041 0.00227
Ni1 0.00009 -0.00014 0.00155
Ni2 0.00063 0.00038 -0.00170
Ni3 0.00020 -0.00004 0.00137
Ni4 0.00009 0.00003 -0.00027
Ni5 0.00014 0.00014 0.00119
Ni6 -0.00040 -0.00007 -0.00113
Ni7 -0.00006 0.00018 -0.00095
Ni8 -0.00121 0.00018 0.00190
Ni9 -0.01324 0.02109 -0.00972
Ni10 -0.01122 -0.01219 0.00407
Ni11 0.00097 0.00076 0.00048
Ni12 -0.00173 -0.00089 -0.00131
Ni13 0.00028 -0.00030 0.00137
Ni14 0.00035 0.00004 -0.00171
Ni15 -0.00009 0.00018 0.00087
Ni16 0.00018 0.00019 -0.00024
Ni17 0.00042 0.00021 -0.00086
Ni18 -0.00061 -0.00020 -0.00076
Ni19 -0.00060 -0.00063 -0.00138
Ni20 -0.00064 0.00057 0.00198
Ni21 -0.01267 -0.02105 -0.00975
Ni22 -0.01091 0.01125 0.00418
Ni23 0.00071 0.00057 0.00021
Ni24 0.00134 -0.00073 -0.00174
In1 -0.00010 -0.00004 0.00006
In2 -0.00365 0.00029 -0.00086
In3 0.00373 -0.00040 0.00066
In4 -0.00133 0.00109 0.00420
In5 -0.00071 -0.00012 0.00325
In6 0.00260 0.00144 -0.00307
In7 0.00070 0.00045 -0.00287
In8 -0.00209 -0.00145 0.00322
In9 0.00102 0.00096 -0.00439
In10 -0.00009 0.00005 0.00013
In11 0.00124 -0.00088 -0.00424
In12 -0.00098 -0.00104 0.00400
In13 0.00070 0.00079 0.00564
In14 0.00032 -0.00115 -0.00047
In15 -0.00048 -0.00095 -0.00539
In16 -0.00066 0.00126 -0.00031

Si19 moved by -0.00003 0.01500 -0.00007
Si1 0.00081 0.00019 -0.00095
Si2 -0.00062 0.01852 0.00046
Si3 0.00033 0.00041 -0.00600
Si4 -0.00087 0.00004 0.00033
Si5 0.00010 0.00053 -0.00051
Si6 -0.00011 0.00056 0.00049
Si7 0.00036 0.01834 0.00124
Si8 -0.00047 0.00011 -0.00141
Si9 0.00014 0.00005 0.00103
Si10 0.00048 0.00242 0.00474
Si11 0.00036 0.00759 -0.00292
Si12 -0.00029 -0.00042 0.00294
Si13 0.00044 0.00018 -0.00100
Si14 -0.00038 0.00074 0.00086
Si15 0.00125 0.00041 0.00506
Si16 -0.00067 0.00004 0.00032
Si17 0.00019 -0.00039 -0.00045
Si18 -0.00022 0.00018 0.00043
Si19 0.00033 -0.20860 0.00642
Si20 -0.00033 -0.00015 -0.00105
Si21 0.00019 0.00018 0.00051
Si22 -0.00096 0.00218 -0.00633
Si23 0.00139 -0.00462 -0.00206
Si24 -0.00133 0.00032 0.00205
Ni1 -0.00007 -0.00011 0.00132
Ni2 0.00047 0.00072 -0.00249
Ni3 0.00017 -0.00019 0.00137
Ni4 0.00009 0.00012 -0.00016
Ni5 0.00034 -0.00012 0.00119
Ni6 -0.00031 -0.00015 -0.00123
Ni7 0.00311 0.01896 0.01385
Ni8 -0.00115 0.00011 0.00193
Ni9 -0.02293 0.03727 -0.01872
Ni10 0.01467 0.02336 -0.00963
Ni11 0.00087 0.00078 0.00050
Ni12 -0.00083 -0.00253 -0.00055
Ni13 0.00033 -0.00026 0.00145
Ni14 -0.00083 0.00080 -0.00035
Ni15 -0.00011 0.00014 0.00100
Ni16 0.00023 0.00031 -0.00006
Ni17 0.00067 0.00017 0.00113
Ni18 -0.00070 0.00007 -0.00099
Ni19 -0.00173 0.02085 -0.01987
Ni20 -0.00054 0.00058 0.00213
Ni21 0.02100 0.03446 0.01517
Ni22 -0.01297 0.02024 0.00863
Ni23 0.00069 0.00065 0.00014
Ni24 -0.00043 0.00371 -0.00035
In1 -0.00031 0.00014 -0.00039
In2 -0.00356 0.00034 -0.00086
In3 0.00353 -0.00033 0.00090
In4 -0.00150 0.00099 0.00416
In5 -0.00066 -0.00012 0.00327
In6 0.00182 0.00137 -0.00320
In7 0.00081 0.00040 -0.00124
In8 -0.00201 -0.00151 0.00324
In9 0.00094 0.00107 -0.00404
In10 0.00032 0.00011 0.00046
In11 0.00143 -0.00094 -0.00401
In12 -0.00097 -0.00103 0.00414
In13 0.00067 0.00083 0.00560
In14 0.00058 -0.00104 0.00023
In15 -0.00072 -0.00044 -0.00757
In16 -0.00056 0.00138 -0.00030

Si19 moved by 0.00003 -0.01500 0.00007
Si1 0.00075 0.00001 -0.00097
Si2 -0.00097 -0.01872 0.00128
Si3 0.00134 -0.00045 0.00495
Si4 -0.00080 -0.00005 0.00067
Si5 0.00013 -0.00047 -0.00059
Si6 -0.00011 -0.00062 0.00059
Si7 0.00046 -0.01832 0.00166
Si8 -0.00034 -0.00014 -0.00144
Si9 0.00018 -0.00002 0.00103
Si10 -0.00081 -0.00249 -0.00672
Si11 0.00037 -0.00673 -0.00281
Si12 -0.00036 -0.00044 0.00287
Si13 0.00040 0.00048 -0.00104
Si14 -0.00044 -0.00141 0.00110
Si15 0.00013 -0.00042 -0.00546
Si16 -0.00071 0.00001 0.00002
Si17 0.00028 0.00010 -0.00049
Si18 -0.00025 0.00012 0.00052
Si19 0.00074 0.20874 -0.00320
Si20 -0.00038 0.00010 -0.00108
Si21 0.00018 0.00028 0.00040
Si22 0.00057 -0.00259 0.00549
Si23 0.00122 0.00385 -0.00208
Si24 -0.00127 0.00045 0.00204
Ni1 0.00009 -0.00019 0.00173
Ni2 -0.00050 -0.00041 -0.00055
Ni3 0.00012 0.00001 0.00153
Ni4 0.00014 -0.00003 -0.00011
Ni5 0.00033 0.00025 0.00126
Ni6 -0.00034 0.00001 -0.00118
Ni7 -0.00069 -0.01789 -0.01655
Ni8 -0.00109 0.00018 0.00205
Ni9 0.02104 -0.03496 0.01462
Ni10 -0.01370 -0.02190 0.00916
Ni11 0.00096 0.00070 0.00036
Ni12 -0.00101 0.00104 -0.00031
Ni13 0.00017 -0.00029 0.00131
Ni14 0.00031 -0.00027 -0.00240
Ni15 -0.00016 0.00024 0.00092
Ni16 0.00022 0.00013 -0.00012
Ni17 0.00071 0.00026 0.00096
Ni18 -0.00068 -0.00051 -0.00106
Ni19 0.00307 -0.02359 0.01705
Ni20 -0.00059 0.00065 0.00215
Ni21 -0.02229 -0.03696 -0.01828
Ni22 0.01367 -0.02217 -0.00915
Ni23 0.00062 0.00054 0.00042
Ni24 -0.00088 -0.00490 -0.00021
In1 0.00031 -0.00014 0.00038
In2 -0.00349 0.00026 -0.00073
In3 0.00352 -0.00028 0.00068
In4 -0.00134 0.00109 0.00416
In5 -0.00071 -0.00018 0.00330
In6 0.00226 0.00162 -0.00324
In7 0.00055 -0.00010 -0.00530
In8 -0.00206 -0.00148 0.00323
In9 0.00085 0.00112 -0.00399
In10 -0.00032 -0.00012 -0.00047
In11 0.00141 -0.00114 -0.00430
In12 -0.00082 -0.00116 0.00388
In13 0.00072 0.00084 0.00558
In14 0.00053 -0.00169 0.00028
In15 -0.00068 -0.00123 -0.00356
In16 -0.00055 0.00135 -0.00023

Si19 moved by -0.00020 -0.00066 0.01498
Si1 0.00092 0.00009 -0.00116
Si2 -0.00081 -0.00100 0.00317
Si3 0.00109 -0.00311 0.00493
Si4 -0.00091 -0.00009 0.00080
Si5 0.00055 0.00003 -0.00037
Si6 -0.00055 -0.00008 0.00088
Si7 0.00056 -0.00077 -0.00225
Si8 -0.00032 -0.00008 -0.00177
Si9 0.00006 -0.00002 0.00087
Si10 0.00064 0.00359 -0.00539
Si11 0.00177 0.00008 0.00109
Si12 -0.00029 -0.00051 0.00308
Si13 0.00045 0.00033 -0.00120
Si14 0.00413 -0.00037 0.00476
Si15 0.00082 0.00310 0.00470
Si16 -0.00078 0.00012 0.00046
Si17 0.00021 -0.00014 -0.00049
Si18 0.00022 0.00020 0.00035
Si19 -0.02677 0.01348 -0.09333
Si20 -0.00029 -0.00001 -0.00141
Si21 0.00016 0.00024 0.00031
Si22 0.00106 -0.00411 -0.00407
Si23 0.01010 0.00023 0.01723
Si24 -0.00117 0.00052 0.00207
Ni1 -0.00017 -0.00014 0.00190
Ni2 -0.00037 -0.00042 -0.00065
Ni3 0.00009 -0.00006 0.00166
Ni4 0.00010 0.00005 -0.00010
Ni5 0.00010 0.00011 0.00095
Ni6 -0.00030 -0.00006 -0.00156
Ni7 0.00403 0.01062 0.00864
Ni8 -0.00113 0.00018 0.00194
Ni9 0.00682 -0.01327 0.00509
Ni10 -0.00386 -0.00740 0.00732
Ni11 0.00090 0.00072 0.00047
Ni12 0.00034 -0.00083 -0.00136
Ni13 0.00011 -0.00028 0.00179
Ni14 -0.00043 0.00080 -0.00075
Ni15 -0.00025 0.00020 0.00131
Ni16 0.00016 0.00020 -0.00002
Ni17 0.00059 0.00021 0.00407
Ni18 -0.00076 -0.00018 -0.00095
Ni19 0.00415 -0.01666 0.01205
Ni20 -0.00054 0.00064 0.00219
Ni21 0.00508 0.00961 0.00413
Ni22 -0.00210 0.00464 0.00620
Ni23 0.00059 0.00064 0.00042
Ni24 -0.00464 -0.00071 0.00526
In1 0.00010 -0.00028 0.00044
In2 -0.00348 0.00030 -0.00069
In3 0.00343 -0.00024 0.00066
In4 -0.00140 0.00087 0.00409
In5 -0.00058 -0.00012 0.00338
In6 0.00228 0.00173 -0.00308
In7 0.00085 0.00051 -0.00096
In8 -0.00215 -0.00159 0.00333
In9 0.00142 0.00113 -0.00347
In10 0.00007 0.00024 0.00034
In11 0.00110 -0.00075 -0.00423
In12 -0.00095 -0.00125 0.00384
In13 0.00072 0.00085 0.00566
In14 0.00066 -0.00187 0.00111
In15 -0.00088 -0.00127 -0.00365
In16 -0.00056 0.00139 -0.00001

Si19 moved by 0.00020 0.00066 -0.01498
Si1 0.00063 0.00011 -0.00076
Si2 -0.00077 0.00082 -0.00120
Si3 0.00062 0.00319 -0.00596
Si4 -0.00077 0.00008 0.00020
Si5 -0.00033 0.00002 -0.00071
Si6 0.00035 0.00002 0.00020
Si7 0.00029 0.00080 0.00506
Si8 -0.00049 0.00006 -0.00109
Si9 0.00025 0.00004 0.00119
Si10 -0.00093 -0.00361 0.00322
Si11 -0.00109 0.00077 -0.00687
Si12 -0.00037 -0.00035 0.00274
Si13 0.00039 0.00033 -0.00083
Si14 -0.00528 -0.00029 -0.00297
Si15 0.00060 -0.00322 -0.00508
Si16 -0.00060 -0.00007 -0.00011
Si17 0.00027 -0.00015 -0.00044
Si18 -0.00066 0.00009 0.00057
Si19 0.02731 -0.01340 0.09242
Si20 -0.00042 -0.00004 -0.00072
Si21 0.00021 0.00022 0.00060
Si22 -0.00139 0.00364 0.00304
Si23 -0.00694 -0.00098 -0.02045
Si24 -0.00144 0.00025 0.00202
Ni1 0.00018 -0.00015 0.00117
Ni2 0.00035 0.00075 -0.00245
Ni3 0.00020 -0.00012 0.00123
Ni4 0.00014 0.00005 -0.00017
Ni5 0.00055 0.00002 0.00149
Ni6 -0.00034 -0.00007 -0.00085
Ni7 -0.00170 -0.01021 -0.01218
Ni8 -0.00110 0.00011 0.00204
Ni9 -0.00732 0.01373 -0.00790
Ni10 0.00383 0.00758 -0.00709
Ni11 0.00094 0.00076 0.00039
Ni12 -0.00217 -0.00066 0.00051
Ni13 0.00040 -0.00028 0.00099
Ni14 -0.00008 -0.00027 -0.00205
Ni15 -0.00003 0.00018 0.00061
Ni16 0.00030 0.00024 -0.00017
Ni17 0.00083 0.00022 -0.00194
Ni18 -0.00062 -0.00025 -0.00111
Ni19 -0.00285 0.01432 -0.01563
Ni20 -0.00059 0.00058 0.00209
Ni21 -0.00488 -0.01006 -0.00591
Ni22 0.00174 -0.00521 -0.00602
Ni23 0.00072 0.00055 0.00014
Ni24 0.00273 -0.00048 -0.00462
In1 -0.00012 0.00029 -0.00044
In2 -0.00357 0.00030 -0.00090
In3 0.00362 -0.00037 0.00092
In4 -0.00144 0.00120 0.00422
In5 -0.00078 -0.00017 0.00319
In6 0.00179 0.00126 -0.00337
In7 0.00052 -0.00017 -0.00556
In8 -0.00192 -0.00140 0.00314
In9 0.00038 0.00107 -0.00454
In10 -0.00009 -0.00026 -0.00034
In11 0.00174 -0.00132 -0.00408
In12 -0.00084 -0.00094 0.00418
In13 0.00067 0.00081 0.00551
In14 0.00044 -0.00086 -0.00057
In15 -0.00052 -0.00044 -0.00747
In16 -0.00055 0.00134 -0.00052

Si21 moved by 0.01500 0.00000 -0.00012
Si1 -0.00005 0.00021 -0.00084
Si2 -0.00069 -0.00012 0.00089
Si3 0.00080 0.00004 -0.00033
Si4 -0.00109 -0.00005 0.00056
Si5 0.00016 0.00013 -0.00043
Si6 -0.00009 -0.00002 0.00052
Si7 0.00034 -0.00003 0.00140
Si8 0.00490 0.00076 -0.00012
Si9 -0.00065 0.00007 0.00025
Si10 -0.00017 0.00006 -0.00101
Si11 0.00022 0.00039 -0.00293
Si12 0.00943 0.01163 -0.00718
Si13 -0.00046 0.00029 -0.00098
Si14 -0.00039 -0.00033 0.00099
Si15 0.00072 -0.00005 -0.00011
Si16 0.00398 0.00001 -0.00164
Si17 0.00030 -0.00024 -0.00027
Si18 -0.00018 0.00015 0.00048
Si19 0.00036 0.00003 0.00105
Si20 0.00483 -0.00080 0.00025
Si21 -0.16346 0.00165 0.00135
Si22 -0.00012 -0.00027 -0.00044
Si23 0.00118 -0.00037 -0.00208
Si24 0.00915 -0.01290 -0.00827
Ni1 0.00007 -0.00014 0.00187
Ni2 0.00002 0.00017 -0.00143
Ni3 0.00049 -0.00008 0.00249
Ni4 0.00070 -0.00001 -0.00072
Ni5 0.00030 0.00005 0.00101
Ni6 -0.00027 0.00020 -0.00108
Ni7 0.00111 -0.00017 -0.00192
Ni8 -0.00145 0.00010 0.00213
Ni9 -0.00027 0.00005 -0.00146
Ni10 -0.00003 -0.00006 0.00010
Ni11 0.01438 -0.01757 0.01308
Ni12 -0.00090 -0.00069 -0.00039
Ni13 0.00105 -0.00024 0.00133
Ni14 -0.00027 0.00030 -0.00139
Ni15 0.00907 0.00021 -0.01987
Ni16 0.01117 0.00039 0.01167
Ni17 0.00068 0.00021 0.00091
Ni18 -0.00061 -0.00047 -0.00090
Ni19 0.00054 -0.00063 -0.00216
Ni20 0.07671 0.00057 0.00191
Ni21 0.00017 -0.00016 -0.00093
Ni22 -0.00021 -0.00021 0.00014
Ni23 0.01358 0.01840 0.01204
Ni24 -0.00060 -0.00061 -0.00040
In1 -0.00007 0.00001 0.00002
In2 -0.00344 0.00024 -0.00087
In3 0.00341 -0.00032 0.00105
In4 -0.00152 0.00094 0.00422
In5 0.00142 -0.00004 0.00415
In6 0.00211 0.00153 -0.00314
In7 0.00065 0.00020 -0.00323
In8 -0.00142 -0.00203 0.00352
In9 0.00072 0.00110 -0.00378
In10 0.00003 -0.00004 -0.00007
In11 0.00145 -0.00090 -0.00401
In12 -0.00106 -0.00110 0.00407
In13 0.00339 0.00093 0.00631
In14 0.00055 -0.00140 0.00026
In15 -0.00072 -0.00089 -0.00554
In16 0.00004 0.00188 -0.00011

Si21 moved by -0.01500 0.00000 0.00012
Si1 0.00161 -0.00004 -0.00113
Si2 -0.00086 -0.00008 0.00103
Si3 0.00087 -0.00003 -0.00067
Si4 -0.00058 0.00003 0.00044
Si5 0.00006 -0.00008 -0.00065
Si6 -0.00013 -0.00003 0.00057
Si7 0.00047 0.00005 0.00146
Si8 -0.00573 -0.00064 -0.00269
Si9 0.00099 -0.00005 0.00183
Si10 -0.00014 -0.00008 -0.00105
Si11 0.00043 0.00048 -0.00289
Si12 -0.00998 -0.01194 0.01272
Si13 0.00131 0.00040 -0.00110
Si14 -0.00046 -0.00033 0.00104
Si15 0.00066 0.00000 -0.00024
Si16 -0.00534 0.00005 0.00201
Si17 0.00018 -0.00005 -0.00066
Si18 -0.00030 0.00014 0.00046
Si19 0.00036 0.00002 0.00109
Si20 -0.00557 0.00061 -0.00233
Si21 0.16147 -0.00118 0.00006
Si22 -0.00025 -0.00019 -0.00047
Si23 0.00143 -0.00040 -0.00202
Si24 -0.01165 0.01306 0.01209
Ni1 -0.00005 -0.00016 0.00118
Ni2 -0.00003 0.00012 -0.00163
Ni3 -0.00019 -0.00010 0.00044
Ni4 -0.00046 0.00010 0.00045
Ni5 0.00034 0.00009 0.00141
Ni6 -0.00037 -0.00033 -0.00134
Ni7 0.00112 -0.00012 -0.00205
Ni8 -0.00076 0.00019 0.00183
Ni9 -0.00002 0.00012 -0.00144
Ni10 -0.00020 -0.00003 0.00017
Ni11 -0.01261 0.01955 -0.01257
Ni12 -0.00093 -0.00079 -0.00047
Ni13 -0.00055 -0.00032 0.00140
Ni14 -0.00024 0.00025 -0.00137
Ni15 -0.00938 0.00017 0.02247
Ni16 -0.01045 0.00006 -0.01115
Ni17 0.00069 0.00022 0.00115
Ni18 -0.00077 0.00003 -0.00115
Ni19 0.00059 -0.00060 -0.00212
Ni20 -0.07587 0.00065 0.00175
Ni21 0.00010 -0.00022 -0.00100
Ni22 -0.00024 -0.00023 0.00004
Ni23 -0.01233 -0.01769 -0.01180
Ni24 -0.00070 -0.00058 -0.00015
In1 0.00007 -0.00001 -0.00002
In2 -0.00360 0.00037 -0.00071
In3 0.00363 -0.00029 0.00052
In4 -0.00130 0.00113 0.00409
In5 -0.00280 -0.00026 0.00243
In6 0.00196 0.00146 -0.00333
In7 0.00072 0.00010 -0.00335
In8 -0.00264 -0.00097 0.00295
In9 0.00107 0.00110 -0.00425
In10 -0.00004 0.00004 0.00007
In11 0.00138 -0.00117 -0.00430
In12 -0.00073 -0.00110 0.00396
In13 -0.00197 0.00074 0.00477
In14 0.00056 -0.00133 0.00027
In15 -0.00067 -0.00077 -0.00564
In16 -0.00114 0.00086 -0.00041

Si21 moved by -0.00003 0.01500 -0.00007
Si1 0.00061 0.00073 0.00217
Si2 -0.00084 -0.00006 0.00091
Si3 0.00084 -0.00006 -0.00048
Si4 -0.00084 0.00053 0.00053
Si5 -0.00023 0.00008 -0.00042
Si6 -0.00004 -0.00007 0.00059
Si7 0.00046 0.00005 0.00142
Si8 -0.00006 0.00238 0.00223
Si9 0.00011 0.01357 0.00118
Si10 -0.00016 -0.00006 -0.00099
Si11 0.00033 0.00041 -0.00272
Si12 0.01182 0.01726 -0.01009
Si13 0.00028 0.00095 -0.00402
Si14 -0.00043 -0.00036 0.00103
Si15 0.00067 0.00000 -0.00008
Si16 -0.00063 -0.00028 0.00011
Si17 0.00056 -0.00017 -0.00060
Si18 -0.00027 0.00011 0.00045
Si19 0.00033 -0.00002 0.00108
Si20 -0.00044 0.00237 -0.00483
Si21 0.00254 -0.13395 0.00365
Si22 -0.00022 -0.00024 -0.00047
Si23 0.00132 -0.00025 -0.00200
Si24 -0.01312 0.01842 0.01453
Ni1 0.00006 0.00070 0.00146
Ni2 0.00000 0.00010 -0.00151
Ni3 0.00012 -0.00007 0.00160
Ni4 0.00015 -0.00043 -0.00029
Ni5 0.00030 0.00003 0.00109
Ni6 -0.00026 -0.00015 -0.00149
Ni7 0.00106 -0.00015 -0.00210
Ni8 -0.00117 -0.00541 0.00190
Ni9 -0.00010 0.00015 -0.00141
Ni10 -0.00010 -0.00005 0.00013
Ni11 -0.01487 0.03776 -0.01691
Ni12 -0.00087 -0.00079 -0.00061
Ni13 0.00027 0.00054 0.00124
Ni14 -0.00027 0.00025 -0.00139
Ni15 -0.00010 0.00194 0.00084
Ni16 0.00003 0.00748 -0.00038
Ni17 0.00073 0.00018 0.00107
Ni18 -0.00077 -0.00032 -0.00067
Ni19 0.00054 -0.00064 -0.00203
Ni20 -0.00089 0.00091 0.00229
Ni21 0.00012 -0.00017 -0.00094
Ni22 -0.00021 -0.00027 0.00000
Ni23 0.01420 0.03467 0.01488
Ni24 -0.00065 -0.00059 -0.00031
In1 -0.00002 -0.00019 0.00003
In2 -0.00355 0.00028 -0.00087
In3 0.00351 -0.00062 0.00092
In4 -0.00150 0.00136 0.00408
In5 -0.00048 0.00481 0.00333
In6 0.00199 0.00150 -0.00333
In7 0.00061 0.00015 -0.00334
In8 -0.00254 -0.00126 0.00285
In9 0.00089 0.00125 -0.00404
In10 0.00000 0.00000 -0.00002
In11 0.00153 -0.00101 -0.00400
In12 -0.00074 -0.00144 0.00409
In13 0.00086 -0.00083 0.00559
In14 0.00052 -0.00139 0.00037
In15 -0.00073 -0.00087 -0.00550
In16 -0.00026 0.00129 0.00019

Si21 moved by 0.00003 -0.01500 0.00007
Si1 0.00095 -0.00055 -0.00407
Si2 -0.00072 -0.00014 0.00100
Si3 0.00084 0.00008 -0.00052
Si4 -0.00084 -0.00054 0.00047
Si5 0.00046 -0.00002 -0.00067
Si6 -0.00018 0.00002 0.00049
Si7 0.00035 -0.00003 0.00144
Si8 -0.00081 -0.00241 -0.00509
Si9 0.00025 -0.01355 0.00098
Si10 -0.00016 0.00004 -0.00107
Si11 0.00032 0.00046 -0.00310
Si12 -0.01165 -0.01729 0.01519
Si13 0.00057 -0.00028 0.00201
Si14 -0.00042 -0.00030 0.00101
Si15 0.00071 -0.00005 -0.00027
Si16 -0.00071 0.00033 0.00014
Si17 -0.00009 -0.00012 -0.00034
Si18 -0.00020 0.00018 0.00049
Si19 0.00038 0.00007 0.00105
Si20 -0.00035 -0.00242 0.00269
Si21 -0.00083 0.13450 0.00217
Si22 -0.00015 -0.00022 -0.00045
Si23 0.00128 -0.00053 -0.00209
Si24 0.01142 -0.01856 -0.01115
Ni1 -0.00004 -0.00100 0.00160
Ni2 -0.00001 0.00019 -0.00154
Ni3 0.00016 -0.00011 0.00137
Ni4 0.00009 0.00052 0.00000
Ni5 0.00034 0.00011 0.00133
Ni6 -0.00038 0.00002 -0.00093
Ni7 0.00118 -0.00014 -0.00187
Ni8 -0.00112 0.00571 0.00205
Ni9 -0.00019 0.00002 -0.00148
Ni10 -0.00013 -0.00004 0.00014
Ni11 0.01540 -0.03395 0.01630
Ni12 -0.00096 -0.00069 -0.00025
Ni13 0.00023 -0.00109 0.00146
Ni14 -0.00024 0.00030 -0.00137
Ni15 -0.00012 -0.00157 0.00070
Ni16 0.00034 -0.00704 0.00005
Ni17 0.00065 0.00025 0.00098
Ni18 -0.00061 -0.00012 -0.00139
Ni19 0.00058 -0.00058 -0.00224
Ni20 -0.00057 0.00033 0.00193
Ni21 0.00016 -0.00021 -0.00098
Ni22 -0.00025 -0.00016 0.00018
Ni23 -0.01416 -0.03583 -0.01575
Ni24 -0.00065 -0.00061 -0.00024
In1 0.00002 0.00019 -0.00003
In2 -0.00351 0.00033 -0.00071
In3 0.00356 0.00001 0.00066
In4 -0.00133 0.00072 0.00422
In5 -0.00095 -0.00511 0.00321
In6 0.00208 0.00149 -0.00314
In7 0.00075 0.00015 -0.00323
In8 -0.00153 -0.00173 0.00360
In9 0.00090 0.00095 -0.00398
In10 0.00000 0.00000 0.00002
In11 0.00132 -0.00107 -0.00432
In12 -0.00106 -0.00076 0.00393
In13 0.00057 0.00250 0.00563
In14 0.00059 -0.00134 0.00016
In15 -0.00067 -0.00080 -0.00568
In16 -0.00085 0.00145 -0.00072

Si21 moved by -0.00020 -0.00066 0.01498
Si1 0.00071 0.00614 0.00483
Si2 -0.00078 -0.00012 0.00102
Si3 0.00089 -0.00001 -0.00061
Si4 -0.00087 -0.00004 0.00113
Si5 0.00038 0.00022 -0.00028
Si6 0.00011 0.00006 0.00044
Si7 0.00048 -0.00002 0.00129
Si8 0.00002 0.00577 -0.00553
Si9 -0.00076 -0.00090 -0.00308
Si10 -0.00018 -0.00001 -0.00117
Si11 0.00048 0.00047 -0.00289
Si12 -0.00806 -0.01347 0.01239
Si13 0.00041 -0.00568 0.00508
Si14 -0.00039 -0.00030 0.00103
Si15 0.00065 -0.00001 -0.00013
Si16 -0.00255 0.00013 0.01221
Si17 0.00048 -0.00034 -0.00023
Si18 -0.00003 0.00005 0.00036
Si19 0.00042 0.00008 0.00093
Si20 0.00003 -0.00605 -0.00475
Si21 0.00221 0.00591 -0.13808
Si22 -0.00017 -0.00024 -0.00046
Si23 0.00140 -0.00042 -0.00219
Si24 -0.00804 0.01172 0.00908
Ni1 0.00065 -0.00019 0.00217
Ni2 -0.00006 0.00016 -0.00149
Ni3 0.00086 -0.00004 0.00173
Ni4 -0.00073 0.00006 -0.00005
Ni5 0.00030 -0.00002 0.00124
Ni6 0.00028 -0.00036 -0.00186
Ni7 0.00113 -0.00012 -0.00200
Ni8 -0.00250 0.00066 0.00357
Ni9 -0.00013 0.00011 -0.00158
Ni10 -0.00025 -0.00004 0.00037
Ni11 0.01224 -0.01669 0.01443
Ni12 -0.00098 -0.00070 -0.00034
Ni13 0.00009 -0.00031 0.00214
Ni14 -0.00026 0.00028 -0.00145
Ni15 -0.01769 0.00020 0.04244
Ni16 0.01103 0.00001 0.02077
Ni17 0.00069 0.00032 0.00102
Ni18 -0.00014 0.00011 -0.00168
Ni19 0.00055 -0.00064 -0.00224
Ni20 -0.00067 0.00095 0.00663
Ni21 0.00012 -0.00022 -0.00095
Ni22 -0.00035 -0.00024 0.00017
Ni23 0.01007 0.01420 0.01261
Ni24 -0.00074 -0.00055 -0.00019
In1 -0.00034 0.00001 -0.00035
In2 -0.00365 0.00025 -0.00071
In3 0.00374 -0.00053 0.00161
In4 -0.00154 0.00110 0.00469
In5 -0.00062 -0.00043 0.00568
In6 0.00201 0.00144 -0.00329
In7 0.00074 0.00018 -0.00319
In8 -0.00267 -0.00251 0.00533
In9 0.00098 0.00108 -0.00401
In10 -0.00019 0.00002 0.00029
In11 0.00147 -0.00105 -0.00417
In12 -0.00086 -0.00122 0.00411
In13 0.00153 0.00118 0.01158
In14 0.00058 -0.00139 0.00015
In15 -0.00076 -0.00080 -0.00558
In16 -0.00078 0.00279 0.00199

Si21 moved by 0.00020 0.00066 -0.01498
Si1 0.00085 -0.00582 -0.00671
Si2 -0.00078 -0.00008 0.00089
Si3 0.00078 0.00002 -0.00040
Si4 -0.00082 0.00002 -0.00014
Si5 -0.00016 -0.00016 -0.00080
Si6 -0.00034 -0.00011 0.00064
Si7 0.00033 0.00004 0.00158
Si8 -0.00087 -0.00578 0.00263
Si9 0.00110 0.00094 0.00519
Si10 -0.00013 -0.00002 -0.00089
Si11 0.00017 0.00040 -0.00294
Si12 0.00776 0.01311 -0.00664
Si13 0.00045 0.00622 -0.00707
Si14 -0.00047 -0.00036 0.00101
Si15 0.00074 -0.00005 -0.00023
Si16 0.00114 -0.00008 -0.01159
Si17 0.00000 0.00006 -0.00070
Si18 -0.00045 0.00023 0.00057
Si19 0.00029 -0.00003 0.00121
Si20 -0.00080 0.00598 0.00257
Si21 -0.00124 -0.00597 0.13403
Si22 -0.00020 -0.00022 -0.00045
Si23 0.00121 -0.00035 -0.00191
Si24 0.00567 -0.01127 -0.00492
Ni1 -0.00063 -0.00011 0.00092
Ni2 0.00006 0.00013 -0.00157
Ni3 -0.00057 -0.00014 0.00121
Ni4 0.00097 0.00004 -0.00023
Ni5 0.00034 0.00015 0.00119
Ni6 -0.00091 0.00022 -0.00056
Ni7 0.00110 -0.00016 -0.00197
Ni8 0.00031 -0.00038 0.00040
Ni9 -0.00016 0.00007 -0.00133
Ni10 0.00002 -0.00006 -0.00010
Ni11 -0.01076 0.01876 -0.01372
Ni12 -0.00085 -0.00078 -0.00051
Ni13 0.00040 -0.00024 0.00061
Ni14 -0.00024 0.00027 -0.00131
Ni15 0.01568 0.00022 -0.03747
Ni16 -0.00929 0.00044 -0.01917
Ni17 0.00068 0.00011 0.00105
Ni18 -0.00123 -0.00053 -0.00039
Ni19 0.00058 -0.00059 -0.00204
Ni20 -0.00064 0.00029 -0.00204
Ni21 0.00015 -0.00016 -0.00098
Ni22 -0.00010 -0.00020 0.00001
Ni23 -0.00894 -0.01331 -0.01208
Ni24 -0.00057 -0.00064 -0.00036
In1 0.00034 -0.00001 0.00034
In2 -0.00340 0.00036 -0.00087
In3 0.00332 -0.00008 -0.00005
In4 -0.00128 0.00098 0.00360
In5 -0.00079 0.00014 0.00088
In6 0.00206 0.00154 -0.00317
In7 0.00063 0.00012 -0.00339
In8 -0.00138 -0.00043 0.00106
In9 0.00082 0.00112 -0.00402
In10 0.00017 -0.00002 -0.00030
In11 0.00137 -0.00104 -0.00414
In12 -0.00094 -0.00098 0.00391
In13 -0.00017 0.00048 -0.00050
In14 0.00054 -0.00134 0.00038
In15 -0.00063 -0.00087 -0.00560
In16 -0.00031 -0.00010 -0.00259

Si23 moved by 0.01500 0.00000 -0.00012
Si1 0.00062 0.00010 -0.00093
Si2 -0.00078 -0.00010 0.00036
Si3 0.00104 0.00036 -0.00020
Si4 -0.00077 0.00004 0.00049
Si5 0.00013 0.00001 -0.00051
Si6 -0.00031 -0.00004 0.00044
Si7 0.00132 -0.00011 0.00318
Si8 -0.00027 0.00003 -0.00127
Si9 0.00012 -0.00004 0.00112
Si10 0.01077 0.01327 -0.00946
Si11 0.00084 0.00051 -0.00347
Si12 -0.00025 -0.00046 0.00303
Si13 0.00024 0.00035 -0.00089
Si14 -0.00076 -0.00030 0.00134
Si15 0.00086 -0.00038 0.00003
Si16 -0.00065 -0.00001 0.00025
Si17 0.00020 -0.00013 -0.00046
Si18 -0.00026 0.00017 0.00047
Si19 0.00416 0.00016 0.00935
Si20 -0.00034 -0.00006 -0.00093
Si21 0.00006 0.00025 0.00055
Si22 0.01027 -0.01290 -0.00795
Si23 -0.15933 0.00062 -0.01316
Si24 -0.00112 0.00038 0.00212
Ni1 0.00003 -0.00017 0.00147
Ni2 -0.00019 -0.00004 -0.00169
Ni3 0.00022 -0.00010 0.00148
Ni4 0.00016 0.00004 -0.00029
Ni5 0.00050 0.00011 0.00086
Ni6 -0.00031 -0.00007 -0.00120
Ni7 0.01561 -0.02050 0.00969
Ni8 -0.00124 0.00015 0.00181
Ni9 0.00103 0.00014 -0.00076
Ni10 0.00075 -0.00022 -0.00032
Ni11 0.00088 0.00073 0.00030
Ni12 -0.00071 -0.00074 -0.00009
Ni13 0.00030 -0.00026 0.00130
Ni14 -0.00032 0.00049 -0.00151
Ni15 -0.00019 0.00020 0.00094
Ni16 0.00032 0.00020 -0.00033
Ni17 0.00069 0.00024 0.00125
Ni18 -0.00073 -0.00022 -0.00096
Ni19 0.01419 0.01744 0.00840
Ni20 -0.00068 0.00068 0.00206
Ni21 0.00111 -0.00022 -0.00005
Ni22 0.00056 0.00001 -0.00018
Ni23 0.00065 0.00054 0.00033
Ni24 0.08664 -0.00058 -0.00699
In1 -0.00009 0.00013 -0.00005
In2 -0.00391 -0.00028 -0.00108
In3 0.00383 -0.00051 0.00084
In4 -0.00142 0.00119 0.00380
In5 -0.00063 -0.00005 0.00324
In6 0.00104 0.00193 -0.00267
In7 0.00668 -0.00345 -0.00861
In8 -0.00225 -0.00163 0.00297
In9 0.00107 0.00075 -0.00439
In10 -0.00010 -0.00013 -0.00011
In11 0.00188 -0.00075 -0.00435
In12 -0.00094 -0.00074 0.00395
In13 0.00072 0.00081 0.00557
In14 0.00449 -0.00320 0.01442
In15 0.00528 0.00511 -0.01237
In16 -0.00071 0.00132 -0.00015

Si23 moved by -0.01500 0.00000 0.00012
Si1 0.00093 0.00011 -0.00099
Si2 -0.00077 -0.00010 0.00157
Si3 0.00063 -0.00036 -0.00079
Si4 -0.00091 -0.00006 0.00052
Si5 0.00010 0.00005 -0.00057
Si6 0.00009 -0.00002 0.00064
Si7 -0.00052 0.00014 -0.00033
Si8 -0.00054 -0.00005 -0.00159
Si9 0.00020 0.00006 0.00094
Si10 -0.01102 -0.01271 0.00704
Si11 -0.00017 0.00036 -0.00233
Si12 -0.00041 -0.00040 0.00279
Si13 0.00061 0.00031 -0.00115
Si14 -0.00006 -0.00036 0.00071
Si15 0.00053 0.00034 -0.00037
Si16 -0.00074 0.00007 0.00010
Si17 0.00028 -0.00017 -0.00048
Si18 -0.00022 0.00012 0.00046
Si19 -0.00338 -0.00011 -0.00751
Si20 -0.00037 0.00001 -0.00120
Si21 0.00031 0.00021 0.00036
Si22 -0.01058 0.01187 0.00669
Si23 0.15894 -0.00137 0.01042
Si24 -0.00148 0.00039 0.00198
Ni1 -0.00002 -0.00012 0.00159
Ni2 0.00017 0.00034 -0.00136
Ni3 0.00007 -0.00008 0.00142
Ni4 0.00008 0.00006 0.00001
Ni5 0.00014 0.00003 0.00157
Ni6 -0.00033 -0.00007 -0.00123
Ni7 -0.01343 0.02076 -0.01397
Ni8 -0.00099 0.00014 0.00217
Ni9 -0.00133 0.00009 -0.00219
Ni10 -0.00097 0.00010 0.00060
Ni11 0.00096 0.00076 0.00056
Ni12 -0.00108 -0.00074 -0.00080
Ni13 0.00021 -0.00029 0.00147
Ni14 -0.00018 0.00006 -0.00125
Ni15 -0.00009 0.00017 0.00098
Ni16 0.00014 0.00024 0.00015
Ni17 0.00069 0.00019 0.00079
Ni18 -0.00065 -0.00021 -0.00110
Ni19 -0.01315 -0.01918 -0.01296
Ni20 -0.00045 0.00055 0.00221
Ni21 -0.00084 -0.00020 -0.00193
Ni22 -0.00101 -0.00043 0.00038
Ni23 0.00065 0.00066 0.00022
Ni24 -0.08497 -0.00066 0.00607
In1 0.00009 -0.00013 0.00005
In2 -0.00314 0.00089 -0.00051
In3 0.00323 -0.00009 0.00075
In4 -0.00142 0.00088 0.00452
In5 -0.00074 -0.00024 0.00334
In6 0.00307 0.00106 -0.00380
In7 -0.00537 0.00397 0.00223
In8 -0.00181 -0.00136 0.00350
In9 0.00073 0.00146 -0.00363
In10 0.00010 0.00013 0.00011
In11 0.00095 -0.00133 -0.00396
In12 -0.00085 -0.00146 0.00409
In13 0.00067 0.00085 0.00562
In14 -0.00354 0.00044 -0.01364
In15 -0.00665 -0.00700 0.00140
In16 -0.00040 0.00141 -0.00038

Si23 moved by -0.00003 0.01500 -0.00007
Si1 0.00077 0.00016 -0.00100
Si2 -0.00092 0.00081 0.00102
Si3 0.00075 -0.00009 -0.00036
Si4 -0.00085 -0.00001 0.00048
Si5 0.00007 0.00009 -0.00055
Si6 -0.00010 -0.00001 0.00056
Si7 0.00055 0.00799 0.00126
Si8 -0.00046 0.00002 -0.00151
Si9 0.00016 -0.00006 0.00108
Si10 0.01386 0.01971 -0.01463
Si11 0.00028 0.01406 -0.00282
Si12 -0.00023 -0.00048 0.00297
Si13 0.00047 0.00027 -0.00102
Si14 -0.00060 0.00001 0.00107
Si15 0.00092 -0.00013 -0.00018
Si16 -0.00068 0.00004 0.00019
Si17 0.00022 -0.00027 -0.00046
Si18 -0.00025 -0.00006 0.00053
Si19 0.00071 -0.00420 0.00144
Si20 -0.00038 -0.00009 -0.00093
Si21 0.00020 0.00037 0.00042
Si22 -0.01263 0.01781 0.01131
Si23 0.00383 -0.14759 0.00680
Si24 -0.00131 0.00056 0.00211
Ni1 -0.00007 -0.00010 0.00154
Ni2 0.00005 0.00018 -0.00229
Ni3 0.00009 -0.00005 0.00144
Ni4 0.00011 0.00011 -0.00016
Ni5 0.00036 0.00007 0.00118
Ni6 -0.00030 -0.00014 -0.00125
Ni7 -0.01910 0.04151 -0.02013
Ni8 -0.00116 0.00030 0.00186
Ni9 -0.00090 -0.00090 -0.00154
Ni10 -0.00025 0.00088 -0.00062
Ni11 0.00096 0.00082 0.00047
Ni12 -0.00087 -0.00272 -0.00017
Ni13 0.00025 -0.00026 0.00128
Ni14 -0.00024 0.00026 -0.00096
Ni15 -0.00006 0.00017 0.00095
Ni16 0.00025 0.00019 -0.00005
Ni17 0.00066 0.00046 0.00111
Ni18 -0.00071 -0.00014 -0.00105
Ni19 0.01729 0.03517 0.01345
Ni20 -0.00066 0.00046 0.00218
Ni21 0.00068 -0.00121 -0.00108
Ni22 -0.00020 0.00064 0.00097
Ni23 0.00064 0.00055 -0.00001
Ni24 -0.00116 0.00045 -0.00099
In1 -0.00005 0.00000 0.00001
In2 -0.00393 0.00077 -0.00101
In3 0.00317 -0.00019 0.00040
In4 -0.00146 0.00097 0.00413
In5 -0.00069 -0.00022 0.00313
In6 0.00161 0.00220 -0.00325
In7 -0.00192 0.00561 0.00493
In8 -0.00200 -0.00156 0.00324
In9 0.00121 0.00075 -0.00378
In10 0.00003 0.00009 0.00009
In11 0.00180 -0.00069 -0.00284
In12 -0.00057 -0.00104 0.00455
In13 0.00072 0.00089 0.00565
In14 -0.00257 -0.00243 -0.00221
In15 0.00529 0.00776 -0.01643
In16 -0.00071 0.00147 -0.00048

Si23 moved by 0.00003 -0.01500 0.00007
Si1 0.00078 0.00005 -0.00092
Si2 -0.00065 -0.00101 0.00090
Si3 0.00093 0.00010 -0.00064
Si4 -0.00082 0.00000 0.00052
Si5 0.00016 -0.00004 -0.00054
Si6 -0.00013 -0.00005 0.00052
Si7 0.00025 -0.00797 0.00145
Si8 -0.00035 -0.00004 -0.00135
Si9 0.00016 0.00008 0.00097
Si10 -0.01333 -0.01883 0.01181
Si11 0.00042 -0.01320 -0.00296
Si12 -0.00043 -0.00038 0.00284
Si13 0.00038 0.00039 -0.00101
Si14 -0.00026 -0.00067 0.00098
Si15 0.00047 0.00007 -0.00017
Si16 -0.00070 0.00002 0.00016
Si17 0.00026 -0.00002 -0.00047
Si18 -0.00022 0.00035 0.00041
Si19 0.00002 0.00426 0.00080
Si20 -0.00033 0.00004 -0.00119
Si21 0.00017 0.00009 0.00049
Si22 0.01308 -0.01916 -0.01295
Si23 0.00110 0.14675 -0.00707
Si24 -0.00129 0.00021 0.00198
Ni1 0.00008 -0.00020 0.00152
Ni2 -0.00007 0.00012 -0.00077
Ni3 0.00019 -0.00013 0.00145
Ni4 0.00012 -0.00002 -0.00012
Ni5 0.00028 0.00006 0.00125
Ni6 -0.00034 0.00000 -0.00117
Ni7 0.01976 -0.03936 0.01464
Ni8 -0.00107 -0.00001 0.00212
Ni9 0.00059 0.00111 -0.00137
Ni10 0.00001 -0.00101 0.00093
Ni11 0.00087 0.00066 0.00040
Ni12 -0.00093 0.00124 -0.00073
Ni13 0.00025 -0.00029 0.00148
Ni14 -0.00027 0.00030 -0.00181
Ni15 -0.00022 0.00021 0.00098
Ni16 0.00020 0.00024 -0.00013
Ni17 0.00072 -0.00003 0.00094
Ni18 -0.00067 -0.00029 -0.00100
Ni19 -0.01763 -0.03870 -0.01915
Ni20 -0.00047 0.00077 0.00210
Ni21 -0.00042 0.00080 -0.00086
Ni22 -0.00026 -0.00104 -0.00074
Ni23 0.00066 0.00065 0.00056
Ni24 -0.00057 -0.00165 0.00049
In1 0.00004 0.00000 -0.00001
In2 -0.00312 -0.00016 -0.00058
In3 0.00388 -0.00042 0.00118
In4 -0.00138 0.00110 0.00419
In5 -0.00068 -0.00008 0.00344
In6 0.00249 0.00075 -0.00321
In7 0.00307 -0.00520 -0.01123
In8 -0.00205 -0.00142 0.00323
In9 0.00059 0.00146 -0.00422
In10 -0.00003 -0.00010 -0.00009
In11 0.00103 -0.00139 -0.00547
In12 -0.00122 -0.00115 0.00347
In13 0.00067 0.00077 0.00553
In14 0.00359 -0.00027 0.00254
In15 -0.00697 -0.00965 0.00567
In16 -0.00040 0.00126 -0.00005

Si23 moved by -0.00020 -0.00066 0.01498
Si1 0.00065 0.00002 -0.00074
Si2 -0.00121 -0.00015 0.00142
Si3 0.00114 0.00025 0.00026
Si4 -0.00086 -0.00007 0.00040
Si5 0.00001 0.00006 -0.00048
Si6 -0.00022 -0.00004 0.00004
Si7 -0.00007 -0.00028 0.00570
Si8 -0.00033 -0.00003 -0.00137
Si9 0.00006 0.00001 0.00100
Si10 -0.01106 -0.01393 0.00691
Si11 0.00010 -0.00018 -0.00641
Si12 -0.00022 -0.00038 0.00319
Si13 0.00053 0.00031 -0.00085
Si14 -0.00085 -0.00031 0.00273
Si15 0.00104 -0.00025 0.00057
Si16 -0.00068 0.00010 0.00007
Si17 0.00046 -0.00018 -0.00041
Si18 -0.00017 0.00015 0.00048
Si19 0.00900 0.00032 0.01942
Si20 -0.00057 -0.00002 -0.00105
Si21 0.00016 0.00027 0.00032
Si22 -0.00972 0.01179 0.00658
Si23 -0.00905 0.01247 -0.09796
Si24 -0.00124 0.00044 0.00246
Ni1 -0.00005 -0.00008 0.00140
Ni2 -0.00033 0.00008 -0.00082
Ni3 0.00035 0.00009 0.00163
Ni4 0.00016 0.00002 -0.00047
Ni5 0.00057 0.00002 0.00098
Ni6 -0.00038 -0.00003 -0.00083
Ni7 0.00977 -0.01828 0.00764
Ni8 -0.00129 0.00016 0.00160
Ni9 0.00055 0.00033 -0.00289
Ni10 0.00026 -0.00289 0.00265
Ni11 0.00081 0.00079 0.00017
Ni12 -0.00077 -0.00131 0.00179
Ni13 0.00020 -0.00035 0.00115
Ni14 -0.00064 0.00037 -0.00063
Ni15 -0.00009 0.00009 0.00098
Ni16 0.00025 0.00021 -0.00030
Ni17 0.00072 0.00019 0.00034
Ni18 -0.00068 -0.00021 -0.00122
Ni19 0.00742 0.01338 0.00676
Ni20 -0.00060 0.00062 0.00175
Ni21 0.00073 -0.00022 -0.00234
Ni22 0.00027 0.00280 0.00248
Ni23 0.00068 0.00054 0.00055
Ni24 0.00420 -0.00109 -0.00097
In1 -0.00017 0.00032 0.00010
In2 -0.00313 -0.00006 -0.00125
In3 0.00356 -0.00063 0.00099
In4 -0.00138 0.00122 0.00489
In5 -0.00071 -0.00019 0.00295
In6 0.00257 0.00124 -0.00281
In7 -0.00287 0.00800 -0.00037
In8 -0.00240 -0.00143 0.00282
In9 0.00116 0.00025 -0.00536
In10 -0.00010 -0.00031 0.00015
In11 0.00101 0.00006 -0.00282
In12 -0.00072 -0.00081 0.00313
In13 0.00074 0.00079 0.00525
In14 0.01450 -0.00091 0.02845
In15 -0.01035 -0.01433 0.00040
In16 -0.00069 0.00121 -0.00019

Si23 moved by 0.00020 0.00066 -0.01498
Si1 0.00091 0.00018 -0.00117
Si2 -0.00031 -0.00004 0.00051
Si3 0.00052 -0.00026 -0.00127
Si4 -0.00081 0.00005 0.00060
Si5 0.00022 0.00000 -0.00062
Si6 0.00000 -0.00002 0.00106
Si7 0.00085 0.00031 -0.00284
Si8 -0.00048 0.00001 -0.00149
Si9 0.00026 0.00001 0.00107
Si10 0.01116 0.01439 -0.00895
Si11 0.00055 0.00104 0.00060
Si12 -0.00043 -0.00048 0.00262
Si13 0.00033 0.00035 -0.00119
Si14 0.00006 -0.00035 -0.00082
Si15 0.00033 0.00021 -0.00092
Si16 -0.00070 -0.00005 0.00029
Si17 0.00002 -0.00011 -0.00054
Si18 -0.00032 0.00014 0.00046
Si19 -0.00890 -0.00029 -0.01824
Si20 -0.00014 -0.00003 -0.00108
Si21 0.00021 0.00019 0.00059
Si22 0.00965 -0.01259 -0.00741
Si23 0.01181 -0.01328 0.09237
Si24 -0.00137 0.00033 0.00162
Ni1 0.00007 -0.00021 0.00166
Ni2 0.00031 0.00022 -0.00223
Ni3 -0.00007 -0.00027 0.00126
Ni4 0.00007 0.00008 0.00020
Ni5 0.00008 0.00011 0.00146
Ni6 -0.00026 -0.00010 -0.00159
Ni7 -0.00786 0.01866 -0.01165
Ni8 -0.00094 0.00013 0.00239
Ni9 -0.00083 -0.00012 -0.00006
Ni10 -0.00048 0.00281 -0.00233
Ni11 0.00102 0.00070 0.00070
Ni12 -0.00106 -0.00017 -0.00261
Ni13 0.00031 -0.00020 0.00161
Ni14 0.00013 0.00017 -0.00212
Ni15 -0.00019 0.00029 0.00093
Ni16 0.00020 0.00023 0.00012
Ni17 0.00065 0.00025 0.00170
Ni18 -0.00070 -0.00022 -0.00084
Ni19 -0.00645 -0.01500 -0.01096
Ni20 -0.00052 0.00060 0.00254
Ni21 -0.00044 -0.00018 0.00038
Ni22 -0.00072 -0.00327 -0.00224
Ni23 0.00063 0.00065 0.00000
Ni24 -0.00581 -0.00013 0.00069
In1 0.00018 -0.00033 -0.00011
In2 -0.00391 0.00069 -0.00034
In3 0.00350 0.00003 0.00059
In4 -0.00146 0.00085 0.00340
In5 -0.00065 -0.00011 0.00364
In6 0.00155 0.00171 -0.00368
In7 0.00410 -0.00750 -0.00619
In8 -0.00167 -0.00156 0.00365
In9 0.00061 0.00197 -0.00271
In10 0.00010 0.00032 -0.00016
In11 0.00182 -0.00214 -0.00545
In12 -0.00107 -0.00139 0.00492
In13 0.00065 0.00088 0.00594
In14 -0.01250 -0.00189 -0.02598
In15 0.00863 0.01221 -0.01142
In16 -0.00042 0.00153 -0.00034

Ni1 moved by 0.01500 0.00000 -0.00012
Si1 0.00294 0.00080 0.00224
Si2 -0.00078 -0.00006 0.00026
Si3 0.00083 0.00003 -0.00031
Si4 0.09631 0.00008 -0.00364
Si5 0.01132 -0.01050 0.00783
Si6 -0.00006 0.00144 0.00042
Si7 0.00035 0.00012 0.00126
Si8 -0.00107 -0.00046 -0.00185
Si9 0.00095 -0.00009 0.00092
Si10 -0.00015 -0.00002 -0.00100
Si11 0.00035 0.00044 -0.00287
Si12 -0.00047 -0.00048 0.00257
Si13 0.00249 -0.00049 0.00246
Si14 -0.00046 -0.00036 0.00034
Si15 0.00132 -0.00006 -0.00010
Si16 -0.00181 -0.00005 -0.00058
Si17 0.01138 0.01060 0.00786
Si18 -0.00018 -0.00135 0.00032
Si19 0.00027 -0.00005 0.00088
Si20 -0.00099 0.00047 -0.00144
Si21 0.00025 0.00028 0.00110
Si22 -0.00016 -0.00022 -0.00052
Si23 0.00133 -0.00046 -0.00211
Si24 -0.00148 0.00046 0.00173
Ni1 -0.18875 -0.00063 0.03349
Ni2 -0.00080 0.00017 0.00050
Ni3 0.00448 -0.00002 0.01315
Ni4 0.00194 -0.00003 -0.02211
Ni5 0.00023 -0.00061 0.00080
Ni6 0.02775 0.02553 -0.01037
Ni7 0.00104 -0.00019 -0.00198
Ni8 -0.00280 0.00022 0.00282
Ni9 -0.00018 0.00007 -0.00106
Ni10 -0.00030 -0.00005 0.00048
Ni11 0.00095 0.00059 0.00069
Ni12 -0.00089 -0.00084 -0.00044
Ni13 -0.00173 -0.00030 0.00054
Ni14 0.00041 0.00032 -0.00073
Ni15 0.00076 0.00019 -0.00134
Ni16 0.00092 0.00024 -0.00042
Ni17 0.00058 0.00091 0.00064
Ni18 0.02737 -0.02540 -0.00981
Ni19 0.00054 -0.00058 -0.00197
Ni20 -0.00017 0.00056 0.00104
Ni21 0.00007 -0.00021 -0.00087
Ni22 -0.00031 -0.00021 0.00077
Ni23 0.00064 0.00076 0.00054
Ni24 -0.00067 -0.00053 -0.00023
In1 0.00533 -0.00005 -0.02072
In2 -0.00350 0.00030 -0.00085
In3 0.00358 -0.00026 0.00087
In4 -0.00142 0.00105 0.00421
In5 -0.00062 -0.00020 0.00313
In6 0.00202 0.00151 -0.00326
In7 0.00060 0.00015 -0.00328
In8 -0.00208 -0.00149 0.00328
In9 0.00083 0.00113 -0.00403
In10 0.00103 -0.00006 0.00083
In11 0.00143 -0.00103 -0.00423
In12 -0.00088 -0.00117 0.00404
In13 0.00077 0.00091 0.00565
In14 0.00062 -0.00140 0.00028
In15 -0.00066 -0.00084 -0.00558
In16 -0.00062 0.00139 -0.00021

Ni1 moved by -0.01500 0.00000 0.00012
Si1 -0.00142 -0.00055 -0.00416
Si2 -0.00078 -0.00015 0.00165
Si3 0.00084 -0.00002 -0.00068
Si4 -0.09321 -0.00011 0.00347
Si5 -0.01099 0.01000 -0.00858
Si6 -0.00017 -0.00150 0.00069
Si7 0.00046 -0.00010 0.00160
Si8 0.00026 0.00042 -0.00104
Si9 -0.00064 0.00011 0.00115
Si10 -0.00017 0.00000 -0.00105
Si11 0.00031 0.00042 -0.00295
Si12 -0.00019 -0.00039 0.00325
Si13 -0.00168 0.00110 -0.00449
Si14 -0.00040 -0.00030 0.00169
Si15 0.00007 0.00001 -0.00026
Si16 0.00047 0.00010 0.00098
Si17 -0.01081 -0.01034 -0.00847
Si18 -0.00029 0.00164 0.00064
Si19 0.00044 0.00011 0.00125
Si20 0.00028 -0.00051 -0.00072
Si21 0.00013 0.00018 -0.00018
Si22 -0.00021 -0.00024 -0.00040
Si23 0.00128 -0.00031 -0.00198
Si24 -0.00112 0.00033 0.00238
Ni1 0.18466 0.00035 -0.03059
Ni2 0.00078 0.00013 -0.00351
Ni3 -0.00428 -0.00016 -0.01070
Ni4 -0.00180 0.00012 0.02164
Ni5 0.00041 0.00073 0.00161
Ni6 -0.02864 -0.02705 0.00834
Ni7 0.00119 -0.00010 -0.00200
Ni8 0.00061 0.00007 0.00119
Ni9 -0.00011 0.00011 -0.00183
Ni10 0.00006 -0.00004 -0.00021
Ni11 0.00089 0.00089 0.00016
Ni12 -0.00095 -0.00064 -0.00042
Ni13 0.00229 -0.00025 0.00215
Ni14 -0.00090 0.00023 -0.00200
Ni15 -0.00106 0.00019 0.00321
Ni16 -0.00048 0.00020 0.00023
Ni17 0.00079 -0.00046 0.00140
Ni18 -0.02900 0.02634 0.00814
Ni19 0.00059 -0.00064 -0.00230
Ni20 -0.00096 0.00067 0.00321
Ni21 0.00021 -0.00017 -0.00105
Ni22 -0.00015 -0.00023 -0.00057
Ni23 0.00067 0.00043 0.00000
Ni24 -0.00064 -0.00067 -0.00032
In1 -0.00547 0.00005 0.02136
In2 -0.00355 0.00031 -0.00074
In3 0.00347 -0.00035 0.00072
In4 -0.00142 0.00103 0.00410
In5 -0.00074 -0.00010 0.00344
In6 0.00205 0.00148 -0.00320
In7 0.00077 0.00014 -0.00329
In8 -0.00198 -0.00150 0.00318
In9 0.00096 0.00106 -0.00400
In10 -0.00109 0.00006 -0.00086
In11 0.00141 -0.00105 -0.00408
In12 -0.00091 -0.00103 0.00399
In13 0.00062 0.00076 0.00553
In14 0.00049 -0.00133 0.00025
In15 -0.00073 -0.00083 -0.00560
In16 -0.00049 0.00133 -0.00032

Ni1 moved by -0.00003 0.01500 -0.00007
Si1 -0.00238 0.01416 0.00637
Si2 -0.00095 -0.00007 0.00109
Si3 0.00084 0.00006 -0.00043
Si4 -0.00122 -0.00216 0.00069
Si5 -0.01266 0.02633 -0.01359
Si6 -0.00005 0.00102 -0.00085
Si7 0.00040 0.00001 0.00146
Si8 -0.00011 0.00051 -0.00090
Si9 0.00009 0.00087 0.00103
Si10 -0.00014 -0.00001 -0.00100
Si11 0.00034 0.00041 -0.00292
Si12 -0.00017 -0.00047 0.00292
Si13 0.00355 0.01602 -0.00995
Si14 -0.00024 -0.00032 0.00093
Si15 0.00068 -0.00013 -0.00018
Si16 -0.00066 -0.00450 0.00036
Si17 0.01443 0.02868 0.01351
Si18 -0.00027 0.00114 0.00188
Si19 0.00035 0.00007 0.00107
Si20 -0.00059 0.00056 -0.00162
Si21 0.00019 0.00108 0.00046
Si22 -0.00016 -0.00028 -0.00044
Si23 0.00128 -0.00033 -0.00198
Si24 -0.00150 0.00042 0.00197
Ni1 0.00041 -0.14293 0.00107
Ni2 0.00000 -0.00053 -0.00155
Ni3 0.00022 -0.00632 0.00163
Ni4 0.00001 -0.00970 0.00028
Ni5 -0.00006 0.00019 0.00281
Ni6 0.02937 0.03281 -0.01254
Ni7 0.00110 -0.00015 -0.00198
Ni8 -0.00110 -0.00028 0.00198
Ni9 -0.00016 0.00036 -0.00150
Ni10 -0.00011 -0.00010 0.00017
Ni11 0.00083 0.00097 -0.00007
Ni12 -0.00092 -0.00075 -0.00032
Ni13 0.00014 0.01602 0.00138
Ni14 -0.00022 0.00020 -0.00136
Ni15 -0.00010 -0.00251 0.00104
Ni16 0.00014 -0.00116 -0.00013
Ni17 0.00103 0.00039 -0.00060
Ni18 -0.03161 0.03360 0.01042
Ni19 0.00059 -0.00062 -0.00218
Ni20 -0.00061 0.00043 0.00213
Ni21 0.00018 -0.00025 -0.00096
Ni22 -0.00023 0.00002 0.00008
Ni23 0.00080 0.00076 0.00074
Ni24 -0.00066 -0.00058 -0.00038
In1 -0.00003 -0.00257 -0.00003
In2 -0.00360 0.00036 -0.00082
In3 0.00352 -0.00029 0.00084
In4 -0.00146 0.00100 0.00414
In5 -0.00071 -0.00034 0.00330
In6 0.00208 0.00149 -0.00322
In7 0.00068 0.00021 -0.00331
In8 -0.00197 -0.00139 0.00315
In9 0.00096 0.00095 -0.00397
In10 -0.00003 -0.00045 -0.00002
In11 0.00143 -0.00099 -0.00415
In12 -0.00093 -0.00109 0.00396
In13 0.00071 0.00099 0.00566
In14 0.00056 -0.00135 0.00021
In15 -0.00075 -0.00086 -0.00559
In16 -0.00056 0.00141 -0.00020

Ni1 moved by 0.00003 -0.01500 0.00007
Si1 0.00384 -0.01509 -0.00939
Si2 -0.00061 -0.00013 0.00083
Si3 0.00084 -0.00005 -0.00056
Si4 -0.00088 0.00215 0.00032
Si5 0.01412 -0.02822 0.01370
Si6 -0.00015 -0.00105 0.00194
Si7 0.00041 0.00001 0.00140
Si8 -0.00070 -0.00056 -0.00193
Si9 0.00024 -0.00085 0.00104
Si10 -0.00017 -0.00001 -0.00106
Si11 0.00031 0.00046 -0.00290
Si12 -0.00049 -0.00039 0.00290
Si13 -0.00279 -0.01422 0.00679
Si14 -0.00062 -0.00035 0.00110
Si15 0.00070 0.00008 -0.00017
Si16 -0.00082 0.00456 0.00007
Si17 -0.01272 -0.02700 -0.01325
Si18 -0.00018 -0.00088 -0.00094
Si19 0.00036 -0.00002 0.00106
Si20 -0.00012 -0.00058 -0.00049
Si21 0.00018 -0.00062 0.00048
Si22 -0.00021 -0.00018 -0.00047
Si23 0.00132 -0.00044 -0.00212
Si24 -0.00111 0.00036 0.00213
Ni1 0.00107 0.14259 -0.00006
Ni2 -0.00001 0.00082 -0.00149
Ni3 0.00007 0.00614 0.00144
Ni4 0.00011 0.00981 -0.00010
Ni5 0.00070 -0.00006 -0.00037
Ni6 -0.03148 -0.03429 0.01075
Ni7 0.00113 -0.00014 -0.00200
Ni8 -0.00111 0.00057 0.00198
Ni9 -0.00013 -0.00019 -0.00140
Ni10 -0.00012 0.00000 0.00012
Ni11 0.00101 0.00052 0.00094
Ni12 -0.00091 -0.00073 -0.00054
Ni13 0.00016 -0.01657 0.00146
Ni14 -0.00025 0.00035 -0.00134
Ni15 -0.00017 0.00289 0.00083
Ni16 0.00031 0.00160 -0.00012
Ni17 0.00034 0.00005 0.00268
Ni18 0.02877 -0.03269 -0.01185
Ni19 0.00053 -0.00060 -0.00210
Ni20 -0.00052 0.00079 0.00210
Ni21 0.00012 -0.00013 -0.00096
Ni22 -0.00022 -0.00046 0.00009
Ni23 0.00051 0.00043 -0.00018
Ni24 -0.00065 -0.00061 -0.00017
In1 0.00001 0.00257 -0.00012
In2 -0.00345 0.00025 -0.00076
In3 0.00353 -0.00031 0.00074
In4 -0.00138 0.00107 0.00418
In5 -0.00066 0.00004 0.00326
In6 0.00198 0.00150 -0.00324
In7 0.00069 0.00008 -0.00326
In8 -0.00210 -0.00159 0.00331
In9 0.00084 0.00124 -0.00405
In10 -0.00003 0.00045 -0.00001
In11 0.00140 -0.00108 -0.00416
In12 -0.00086 -0.00111 0.00406
In13 0.00068 0.00067 0.00552
In14 0.00055 -0.00137 0.00032
In15 -0.00065 -0.00080 -0.00559
In16 -0.00055 0.00131 -0.00033

Ni1 moved by -0.00020 -0.00066 0.01498
Si1 -0.00008 0.00964 0.00653
Si2 -0.00150 0.00034 0.00118
Si3 0.00011 -0.00003 -0.00111
Si4 -0.01179 0.00021 0.00498
Si5 0.00767 -0.00964 0.01231
Si6 0.00085 0.00438 0.00088
Si7 0.00043 0.00020 0.00176
Si8 -0.00018 0.00099 -0.00072
Si9 0.00028 0.00008 0.00179
Si10 -0.00017 0.00001 -0.00106
Si11 0.00029 0.00039 -0.00314
Si12 -0.00059 0.00010 0.00367
Si13 -0.00083 -0.01090 0.00757
Si14 -0.00118 -0.00078 0.00129
Si15 0.00223 -0.00002 0.00032
Si16 -0.00054 0.00017 0.00107
Si17 0.00673 0.00715 0.01117
Si18 0.00075 -0.00434 0.00077
Si19 0.00033 -0.00018 0.00142
Si20 -0.00017 -0.00098 -0.00021
Si21 0.00054 0.00012 0.00108
Si22 -0.00008 -0.00021 -0.00041
Si23 0.00124 -0.00038 -0.00218
Si24 -0.00144 -0.00035 0.00274
Ni1 0.03367 0.00623 -0.12065
Ni2 0.00198 0.00013 -0.00649
Ni3 0.00578 0.00034 0.01599
Ni4 -0.01709 0.00076 0.04191
Ni5 0.00026 0.00107 0.00521
Ni6 -0.01064 -0.01385 -0.00557
Ni7 0.00089 -0.00015 -0.00188
Ni8 -0.00004 -0.00002 -0.00411
Ni9 -0.00008 0.00005 -0.00232
Ni10 0.00076 -0.00005 -0.00125
Ni11 0.00103 0.00059 0.00117
Ni12 -0.00083 -0.00075 -0.00005
Ni13 -0.00060 -0.00101 -0.00106
Ni14 0.00052 0.00034 -0.00061
Ni15 -0.00119 0.00033 -0.00019
Ni16 0.00089 0.00033 -0.00039
Ni17 0.00063 -0.00081 0.00537
Ni18 -0.00797 0.01013 -0.00672
Ni19 0.00064 -0.00063 -0.00257
Ni20 -0.00160 0.00062 0.00173
Ni21 -0.00044 -0.00017 -0.00211
Ni22 0.00003 -0.00021 0.00125
Ni23 0.00078 0.00076 0.00094
Ni24 -0.00059 -0.00060 0.00004
In1 -0.01059 0.00037 0.03024
In2 -0.00363 0.00031 -0.00080
In3 0.00357 -0.00011 0.00079
In4 -0.00142 0.00099 0.00422
In5 -0.00084 -0.00007 0.00296
In6 0.00220 0.00150 -0.00321
In7 0.00063 0.00012 -0.00322
In8 -0.00220 -0.00143 0.00326
In9 0.00106 0.00116 -0.00404
In10 0.00111 -0.00005 0.00040
In11 0.00124 -0.00097 -0.00417
In12 -0.00082 -0.00112 0.00389
In13 0.00098 0.00084 0.00575
In14 0.00050 -0.00134 0.00021
In15 -0.00077 -0.00083 -0.00551
In16 -0.00065 0.00122 -0.00010

Ni1 moved by 0.00020 0.00066 -0.01498
Si1 0.00150 -0.01018 -0.00884
Si2 -0.00007 -0.00055 0.00071
Si3 0.00154 0.00005 0.00015
Si4 0.00985 -0.00024 -0.00356
Si5 -0.00710 0.00904 -0.01303
Si6 -0.00102 -0.00439 0.00026
Si7 0.00038 -0.00019 0.00108
Si8 -0.00065 -0.00110 -0.00220
Si9 0.00003 -0.00005 0.00019
Si10 -0.00015 -0.00003 -0.00100
Si11 0.00037 0.00048 -0.00267
Si12 -0.00005 -0.00099 0.00217
Si13 0.00152 0.01253 -0.01018
Si14 0.00032 0.00012 0.00071
Si15 -0.00085 -0.00004 -0.00069
Si16 -0.00083 -0.00011 -0.00079
Si17 -0.00604 -0.00702 -0.01188
Si18 -0.00116 0.00457 0.00022
Si19 0.00037 0.00024 0.00070
Si20 -0.00056 0.00102 -0.00199
Si21 -0.00016 0.00033 -0.00015
Si22 -0.00028 -0.00025 -0.00050
Si23 0.00136 -0.00040 -0.00191
Si24 -0.00115 0.00116 0.00138
Ni1 -0.03353 -0.00634 0.12534
Ni2 -0.00198 0.00017 0.00351
Ni3 -0.00621 -0.00055 -0.01404
Ni4 0.01857 -0.00072 -0.04462
Ni5 0.00035 -0.00090 -0.00274
Ni6 0.01014 0.01382 0.00304
Ni7 0.00133 -0.00014 -0.00211
Ni8 -0.00215 0.00031 0.00828
Ni9 -0.00020 0.00013 -0.00055
Ni10 -0.00099 -0.00005 0.00150
Ni11 0.00084 0.00091 -0.00031
Ni12 -0.00100 -0.00073 -0.00081
Ni13 0.00113 0.00045 0.00374
Ni14 -0.00099 0.00022 -0.00205
Ni15 0.00092 0.00004 0.00204
Ni16 -0.00042 0.00011 0.00013
Ni17 0.00072 0.00121 -0.00326
Ni18 0.00683 -0.01077 0.00457
Ni19 0.00047 -0.00059 -0.00172
Ni20 0.00047 0.00061 0.00249
Ni21 0.00073 -0.00021 0.00020
Ni22 -0.00049 -0.00022 -0.00106
Ni23 0.00056 0.00041 -0.00038
Ni24 -0.00071 -0.00059 -0.00059
In1 0.00943 -0.00034 -0.02833
In2 -0.00342 0.00031 -0.00078
In3 0.00349 -0.00050 0.00079
In4 -0.00142 0.00109 0.00409
In5 -0.00053 -0.00023 0.00360
In6 0.00186 0.00149 -0.00325
In7 0.00073 0.00017 -0.00336
In8 -0.00187 -0.00156 0.00319
In9 0.00073 0.00103 -0.00399
In10 -0.00114 0.00005 -0.00037
In11 0.00160 -0.00110 -0.00415
In12 -0.00097 -0.00107 0.00414
In13 0.00040 0.00083 0.00541
In14 0.00061 -0.00139 0.00033
In15 -0.00062 -0.00083 -0.00568
In16 -0.00046 0.00151 -0.00045

Ni3 moved by 0.01500 0.00000 -0.00012
Si1 0.01445 -0.02386 0.00544
Si2 -0.00065 -0.00014 0.00089
Si3 0.00077 -0.00001 -0.00058
Si4 0.01349 -0.00026 -0.02173
Si5 0.00041 -0.00040 0.00010
Si6 -0.00022 -0.00034 0.00055
Si7 0.00037 -0.00001 0.00136
Si8 0.01282 0.02145 0.00459
Si9 0.00981 0.00001 -0.01693
Si10 -0.00015 -0.00004 -0.00107
Si11 0.00034 0.00048 -0.00279
Si12 0.00060 0.00042 0.00364
Si13 0.01366 0.02380 0.00480
Si14 -0.00028 -0.00031 0.00091
Si15 0.00064 -0.00001 0.00012
Si16 -0.00037 0.00017 0.00059
Si17 0.00045 0.00027 0.00027
Si18 -0.00035 0.00046 0.00050
Si19 0.00029 0.00005 0.00102
Si20 0.01254 -0.02128 0.00495
Si21 0.00053 0.00022 0.00116
Si22 -0.00031 -0.00018 -0.00044
Si23 0.00138 -0.00044 -0.00184
Si24 -0.00013 -0.00033 0.00270
Ni1 0.00443 -0.00003 0.00769
Ni2 -0.00004 0.00013 -0.00146
Ni3 -0.27058 -0.00019 -0.00108
Ni4 0.17939 0.00025 0.00398
Ni5 0.00044 0.00009 0.00114
Ni6 -0.00081 0.00061 -0.00155
Ni7 0.00111 -0.00012 -0.00204
Ni8 0.00354 0.00019 0.00815
Ni9 -0.00003 0.00011 -0.00129
Ni10 -0.00022 -0.00006 0.00017
Ni11 0.00069 0.00031 -0.00053
Ni12 -0.00091 -0.00070 -0.00047
Ni13 0.00122 -0.00037 0.00028
Ni14 -0.00032 0.00031 -0.00196
Ni15 -0.00055 0.00020 0.00245
Ni16 0.00218 0.00029 0.00129
Ni17 0.00086 0.00017 0.00096
Ni18 -0.00117 -0.00091 -0.00147
Ni19 0.00052 -0.00059 -0.00200
Ni20 0.00008 0.00066 0.00106
Ni21 0.00026 -0.00021 -0.00077
Ni22 -0.00024 -0.00024 -0.00003
Ni23 0.00043 0.00100 -0.00053
Ni24 -0.00071 -0.00062 -0.00039
In1 -0.00017 -0.00002 0.00074
In2 -0.00347 0.00034 -0.00083
In3 0.00335 -0.00034 0.00075
In4 -0.00138 0.00104 0.00422
In5 -0.00058 -0.00017 0.00323
In6 0.00196 0.00146 -0.00325
In7 0.00075 0.00013 -0.00332
In8 -0.00210 -0.00128 0.00294
In9 0.00101 0.00119 -0.00393
In10 0.00035 0.00004 -0.00020
In11 0.00147 -0.00109 -0.00405
In12 -0.00090 -0.00113 0.00397
In13 0.00089 0.00079 0.00588
In14 0.00045 -0.00131 0.00021
In15 -0.00069 -0.00078 -0.00571
In16 -0.00065 0.00113 -0.00045

Ni3 moved by -0.01500 0.00000 0.00012
Si1 -0.01265 0.02284 -0.00686
Si2 -0.00090 -0.00007 0.00103
Si3 0.00089 0.00002 -0.00042
Si4 -0.01515 0.00026 0.02370
Si5 -0.00017 0.00042 -0.00111
Si6 -0.00001 0.00029 0.00053
Si7 0.00043 0.00004 0.00151
Si8 -0.01385 -0.02261 -0.00792
Si9 -0.00951 0.00000 0.01818
Si10 -0.00017 0.00002 -0.00099
Si11 0.00032 0.00039 -0.00303
Si12 -0.00126 -0.00132 0.00212
Si13 -0.01258 -0.02194 -0.00636
Si14 -0.00057 -0.00035 0.00112
Si15 0.00075 -0.00005 -0.00047
Si16 -0.00104 -0.00012 -0.00021
Si17 0.00004 -0.00053 -0.00113
Si18 -0.00012 -0.00017 0.00043
Si19 0.00041 0.00000 0.00112
Si20 -0.01347 0.02233 -0.00756
Si21 -0.00014 0.00025 -0.00028
Si22 -0.00006 -0.00028 -0.00047
Si23 0.00123 -0.00034 -0.00225
Si24 -0.00249 0.00114 0.00133
Ni1 -0.00424 -0.00026 -0.00419
Ni2 0.00003 0.00016 -0.00159
Ni3 0.27059 0.00003 0.00383
Ni4 -0.17893 -0.00013 -0.00437
Ni5 0.00020 0.00004 0.00128
Ni6 0.00018 -0.00073 -0.00091
Ni7 0.00112 -0.00017 -0.00193
Ni8 -0.00596 0.00011 -0.00457
Ni9 -0.00026 0.00007 -0.00160
Ni10 0.00000 -0.00003 0.00009
Ni11 0.00113 0.00121 0.00146
Ni12 -0.00093 -0.00079 -0.00039
Ni13 -0.00067 -0.00018 0.00250
Ni14 -0.00018 0.00025 -0.00080
Ni15 0.00028 0.00018 -0.00055
Ni16 -0.00173 0.00015 -0.00147
Ni17 0.00052 0.00027 0.00109
Ni18 -0.00020 0.00046 -0.00063
Ni19 0.00061 -0.00063 -0.00228
Ni20 -0.00126 0.00056 0.00319
Ni21 0.00001 -0.00017 -0.00116
Ni22 -0.00020 -0.00020 0.00021
Ni23 0.00086 0.00016 0.00115
Ni24 -0.00059 -0.00057 -0.00016
In1 0.00017 0.00002 -0.00073
In2 -0.00358 0.00027 -0.00076
In3 0.00371 -0.00026 0.00083
In4 -0.00145 0.00103 0.00410
In5 -0.00078 -0.00013 0.00333
In6 0.00210 0.00153 -0.00321
In7 0.00062 0.00017 -0.00325
In8 -0.00198 -0.00171 0.00353
In9 0.00078 0.00101 -0.00410
In10 -0.00036 -0.00004 0.00018
In11 0.00136 -0.00098 -0.00427
In12 -0.00089 -0.00107 0.00406
In13 0.00050 0.00088 0.00531
In14 0.00067 -0.00142 0.00032
In15 -0.00071 -0.00088 -0.00547
In16 -0.00047 0.00159 -0.00007

Ni3 moved by -0.00003 0.01500 -0.00007
Si1 -0.02199 0.03660 -0.01062
Si2 -0.00106 -0.00020 0.00130
Si3 0.00081 -0.00032 -0.00047
Si4 -0.00086 -0.00339 0.00049
Si5 0.00032 -0.00133 -0.00033
Si6 0.00020 -0.00019 0.00001
Si7 0.00040 -0.00003 0.00144
Si8 0.01997 0.03496 0.00997
Si9 -0.00003 0.00150 0.00155
Si10 -0.00013 0.00002 -0.00104
Si11 0.00039 0.00044 -0.00294
Si12 -0.00039 -0.00151 0.00285
Si13 0.02442 0.03876 0.00896
Si14 -0.00010 -0.00044 0.00062
Si15 0.00069 0.00047 -0.00016
Si16 -0.00067 0.00175 0.00013
Si17 0.00002 -0.00149 -0.00071
Si18 -0.00048 -0.00002 0.00104
Si19 0.00031 -0.00007 0.00109
Si20 -0.02202 0.03726 -0.01388
Si21 0.00020 0.00025 0.00050
Si22 -0.00022 -0.00017 -0.00043
Si23 0.00129 -0.00035 -0.00187
Si24 -0.00127 -0.00059 0.00221
Ni1 -0.00001 -0.00638 0.00155
Ni2 -0.00002 0.00042 -0.00155
Ni3 0.00045 -0.11766 0.00182
Ni4 -0.00034 -0.02606 0.00001
Ni5 0.00030 0.00040 0.00154
Ni6 -0.00050 0.00021 -0.00174
Ni7 0.00108 -0.00009 -0.00200
Ni8 -0.00086 -0.00639 0.00200
Ni9 -0.00012 0.00030 -0.00142
Ni10 -0.00010 0.00002 0.00014
Ni11 0.00186 0.00201 0.00324
Ni12 -0.00095 -0.00080 -0.00036
Ni13 0.00020 -0.00293 0.00142
Ni14 -0.00027 0.00023 -0.00140
Ni15 -0.00025 0.02025 0.00083
Ni16 0.00022 -0.00488 0.00007
Ni17 0.00071 0.00056 0.00063
Ni18 -0.00045 0.00009 -0.00028
Ni19 0.00060 -0.00059 -0.00210
Ni20 -0.00062 -0.00180 0.00205
Ni21 0.00014 -0.00043 -0.00093
Ni22 -0.00022 -0.00028 0.00007
Ni23 -0.00016 0.00165 -0.00254
Ni24 -0.00061 -0.00060 -0.00046
In1 0.00000 -0.00046 0.00006
In2 -0.00354 0.00035 -0.00083
In3 0.00369 -0.00034 0.00077
In4 -0.00149 0.00120 0.00417
In5 -0.00063 0.00006 0.00327
In6 0.00212 0.00151 -0.00320
In7 0.00067 0.00010 -0.00333
In8 -0.00228 -0.00156 0.00324
In9 0.00095 0.00114 -0.00407
In10 -0.00002 0.00099 0.00002
In11 0.00138 -0.00103 -0.00419
In12 -0.00074 -0.00121 0.00396
In13 0.00091 0.00098 0.00558
In14 0.00052 -0.00140 0.00020
In15 -0.00074 -0.00081 -0.00555
In16 -0.00065 0.00129 -0.00038

Ni3 moved by 0.00003 -0.01500 0.00007
Si1 0.02536 -0.03869 0.00968
Si2 -0.00050 0.00000 0.00062
Si3 0.00086 0.00033 -0.00054
Si4 -0.00069 0.00337 0.00008
Si5 -0.00011 0.00133 -0.00068
Si6 -0.00043 0.00014 0.00108
Si7 0.00041 0.00005 0.00142
Si8 -0.02248 -0.03726 -0.01390
Si9 0.00028 -0.00148 0.00089
Si10 -0.00018 -0.00004 -0.00102
Si11 0.00027 0.00042 -0.00289
Si12 -0.00025 0.00060 0.00293
Si13 -0.02180 -0.03579 -0.01005
Si14 -0.00075 -0.00022 0.00142
Si15 0.00070 -0.00053 -0.00019
Si16 -0.00075 -0.00170 0.00021
Si17 0.00044 0.00126 -0.00015
Si18 0.00000 0.00030 -0.00010
Si19 0.00040 0.00012 0.00104
Si20 0.01962 -0.03503 0.01067
Si21 0.00019 0.00021 0.00040
Si22 -0.00015 -0.00029 -0.00048
Si23 0.00131 -0.00043 -0.00223
Si24 -0.00131 0.00141 0.00184
Ni1 -0.00002 0.00608 0.00136
Ni2 0.00002 -0.00013 -0.00151
Ni3 -0.00030 0.11749 0.00136
Ni4 0.00050 0.02614 -0.00024
Ni5 0.00034 -0.00026 0.00090
Ni6 -0.00018 -0.00023 -0.00078
Ni7 0.00115 -0.00020 -0.00198
Ni8 -0.00129 0.00668 0.00217
Ni9 -0.00016 -0.00012 -0.00148
Ni10 -0.00013 -0.00011 0.00014
Ni11 -0.00001 -0.00045 -0.00236
Ni12 -0.00088 -0.00068 -0.00050
Ni13 0.00036 0.00238 0.00128
Ni14 -0.00021 0.00032 -0.00137
Ni15 -0.00004 -0.01987 0.00111
Ni16 0.00023 0.00531 -0.00023
Ni17 0.00066 -0.00013 0.00144
Ni18 -0.00097 -0.00065 -0.00187
Ni19 0.00052 -0.00064 -0.00217
Ni20 -0.00056 0.00302 0.00228
Ni21 0.00013 0.00005 -0.00100
Ni22 -0.00023 -0.00016 0.00012
Ni23 0.00148 -0.00054 0.00312
Ni24 -0.00069 -0.00059 -0.00009
In1 0.00001 0.00046 -0.00003
In2 -0.00352 0.00026 -0.00075
In3 0.00336 -0.00027 0.00081
In4 -0.00134 0.00088 0.00414
In5 -0.00074 -0.00036 0.00328
In6 0.00195 0.00148 -0.00327
In7 0.00070 0.00019 -0.00325
In8 -0.00177 -0.00143 0.00322
In9 0.00084 0.00106 -0.00395
In10 0.00003 -0.00099 -0.00008
In11 0.00145 -0.00105 -0.00412
In12 -0.00105 -0.00099 0.00407
In13 0.00048 0.00069 0.00563
In14 0.00059 -0.00133 0.00033
In15 -0.00066 -0.00085 -0.00563
In16 -0.00046 0.00143 -0.00016

Ni3 moved by -0.00020 -0.00066 0.01498
Si1 0.01149 -0.01903 0.00390
Si2 -0.00110 0.00008 0.00161
Si3 0.00084 0.00003 -0.00104
Si4 -0.03078 0.00057 0.04641
Si5 0.00031 -0.00007 -0.00253
Si6 -0.00033 0.00012 0.00089
Si7 0.00045 0.00013 0.00166
Si8 0.00655 0.01486 0.00364
Si9 -0.02029 -0.00002 0.04139
Si10 -0.00011 0.00000 -0.00101
Si11 0.00041 0.00044 -0.00291
Si12 0.00043 -0.00042 0.00142
Si13 0.00860 0.01572 0.00279
Si14 -0.00088 -0.00052 0.00169
Si15 0.00103 -0.00006 -0.00046
Si16 0.00034 -0.00018 0.00061
Si17 0.00048 0.00008 -0.00251
Si18 -0.00047 -0.00003 0.00086
Si19 0.00044 -0.00005 0.00127
Si20 0.00841 -0.01776 0.00528
Si21 0.00120 0.00035 0.00069
Si22 -0.00019 -0.00020 -0.00059
Si23 0.00133 -0.00039 -0.00187
Si24 -0.00062 0.00037 0.00058
Ni1 0.01244 0.00033 0.01709
Ni2 0.00037 0.00008 -0.00240
Ni3 0.00066 0.00474 -0.10688
Ni4 -0.00746 0.00111 -0.03101
Ni5 0.00060 -0.00005 0.00258
Ni6 -0.00070 -0.00005 0.00083
Ni7 0.00104 -0.00014 -0.00227
Ni8 0.01115 0.00060 0.01714
Ni9 0.00001 0.00011 -0.00222
Ni10 0.00000 -0.00007 -0.00008
Ni11 0.00076 0.00218 0.00466
Ni12 -0.00101 -0.00073 -0.00026
Ni13 -0.00216 -0.00019 0.00018
Ni14 -0.00015 0.00026 -0.00260
Ni15 0.00138 -0.00084 -0.00437
Ni16 -0.00116 0.00043 0.00172
Ni17 0.00103 0.00032 0.00258
Ni18 -0.00105 -0.00020 0.00115
Ni19 0.00065 -0.00062 -0.00207
Ni20 -0.00300 0.00068 0.00248
Ni21 0.00035 -0.00017 -0.00174
Ni22 -0.00045 -0.00020 0.00026
Ni23 0.00059 -0.00099 0.00496
Ni24 -0.00078 -0.00064 -0.00033
In1 -0.00028 0.00004 -0.00098
In2 -0.00356 0.00039 -0.00057
In3 0.00365 -0.00047 0.00054
In4 -0.00134 0.00109 0.00415
In5 -0.00186 -0.00025 0.00209
In6 0.00208 0.00150 -0.00343
In7 0.00061 0.00020 -0.00341
In8 -0.00247 -0.00159 0.00331
In9 0.00110 0.00117 -0.00397
In10 0.00037 -0.00006 0.00050
In11 0.00153 -0.00107 -0.00393
In12 -0.00115 -0.00115 0.00394
In13 0.00154 0.00099 0.00621
In14 0.00045 -0.00140 0.00003
In15 -0.00069 -0.00086 -0.00574
In16 -0.00067 0.00149 0.00006

Ni3 moved by 0.00020 0.00066 -0.01498
Si1 -0.00978 0.01901 -0.00590
Si2 -0.00047 -0.00028 0.00030
Si3 0.00083 -0.00001 0.00004
Si4 0.02706 -0.00052 -0.04257
Si5 -0.00008 0.00009 0.00160
Si6 0.00010 -0.00016 0.00020
Si7 0.00036 -0.00011 0.00119
Si8 -0.00742 -0.01495 -0.00641
Si9 0.02252 -0.00002 -0.04229
Si10 -0.00021 -0.00002 -0.00104
Si11 0.00027 0.00042 -0.00292
Si12 -0.00110 -0.00048 0.00432
Si13 -0.00774 -0.01506 -0.00494
Si14 0.00001 -0.00015 0.00034
Si15 0.00036 0.00000 0.00010
Si16 -0.00173 0.00022 -0.00024
Si17 0.00000 -0.00034 0.00172
Si18 -0.00003 0.00030 0.00008
Si19 0.00027 0.00010 0.00085
Si20 -0.00933 0.01800 -0.00738
Si21 -0.00083 0.00012 0.00016
Si22 -0.00018 -0.00026 -0.00034
Si23 0.00128 -0.00038 -0.00222
Si24 -0.00199 0.00045 0.00343
Ni1 -0.01151 -0.00059 -0.01311
Ni2 -0.00038 0.00021 -0.00064
Ni3 -0.00013 -0.00494 0.10985
Ni4 0.00766 -0.00102 0.03090
Ni5 0.00003 0.00019 -0.00010
Ni6 0.00009 -0.00002 -0.00333
Ni7 0.00118 -0.00015 -0.00170
Ni8 -0.01430 -0.00033 -0.01417
Ni9 -0.00029 0.00007 -0.00067
Ni10 -0.00023 -0.00003 0.00034
Ni11 0.00105 -0.00066 -0.00377
Ni12 -0.00083 -0.00075 -0.00060
Ni13 0.00275 -0.00037 0.00255
Ni14 -0.00032 0.00030 -0.00018
Ni15 -0.00163 0.00122 0.00627
Ni16 0.00161 0.00002 -0.00189
Ni17 0.00035 0.00011 -0.00047
Ni18 -0.00029 -0.00030 -0.00326
Ni19 0.00046 -0.00060 -0.00219
Ni20 0.00181 0.00054 0.00180
Ni21 -0.00008 -0.00021 -0.00020
Ni22 0.00000 -0.00024 -0.00007
Ni23 0.00069 0.00215 -0.00437
Ni24 -0.00053 -0.00056 -0.00022
In1 0.00028 -0.00003 0.00098
In2 -0.00350 0.00022 -0.00102
In3 0.00341 -0.00013 0.00104
In4 -0.00149 0.00098 0.00418
In5 0.00051 -0.00006 0.00447
In6 0.00198 0.00149 -0.00303
In7 0.00075 0.00009 -0.00317
In8 -0.00160 -0.00139 0.00316
In9 0.00069 0.00103 -0.00406
In10 -0.00037 0.00006 -0.00060
In11 0.00131 -0.00100 -0.00439
In12 -0.00064 -0.00105 0.00409
In13 -0.00016 0.00070 0.00501
In14 0.00066 -0.00132 0.00050
In15 -0.00071 -0.00080 -0.00545
In16 -0.00044 0.00123 -0.00059

Ni4 moved by 0.01500 0.00000 -0.00012
Si1 0.01298 0.01573 -0.00607
Si2 -0.00092 -0.00016 0.00085
Si3 0.00080 0.00004 -0.00054
Si4 0.01168 0.00010 0.01534
Si5 0.00084 0.00009 -0.00072
Si6 0.00016 -0.00017 0.00036
Si7 0.00046 0.00001 0.00138
Si8 0.01084 -0.01445 -0.00462
Si9 0.01059 0.00010 0.01016
Si10 -0.00013 -0.00001 -0.00111
Si11 0.00033 0.00048 -0.00295
Si12 0.00044 -0.00052 0.00325
Si13 0.01243 -0.01473 -0.00568
Si14 -0.00057 -0.00026 0.00094
Si15 0.00090 -0.00008 -0.00067
Si16 -0.00025 -0.00003 -0.00064
Si17 0.00099 -0.00019 -0.00061
Si18 0.00005 0.00027 0.00029
Si19 0.00037 0.00000 0.00105
Si20 0.01112 0.01475 -0.00440
Si21 0.00075 0.00026 -0.00038
Si22 -0.00010 -0.00022 -0.00059
Si23 0.00134 -0.00039 -0.00200
Si24 -0.00044 0.00024 0.00243
Ni1 0.00194 -0.00028 -0.01645
Ni2 -0.00018 0.00015 -0.00064
Ni3 0.17913 -0.00020 -0.00341
Ni4 -0.26828 -0.00050 0.03512
Ni5 0.00048 0.00012 0.00138
Ni6 0.00150 0.00030 0.00021
Ni7 0.00113 -0.00014 -0.00228
Ni8 0.00302 0.00005 -0.02134
Ni9 -0.00025 0.00010 -0.00133
Ni10 0.00000 -0.00006 0.00010
Ni11 0.00211 0.00051 0.00116
Ni12 -0.00093 -0.00078 -0.00019
Ni13 0.00093 -0.00028 0.00214
Ni14 -0.00032 0.00028 -0.00110
Ni15 0.00181 0.00022 -0.00046
Ni16 0.00023 0.00017 -0.00038
Ni17 0.00080 0.00019 0.00117
Ni18 0.00114 -0.00055 0.00049
Ni19 0.00056 -0.00064 -0.00238
Ni20 0.00015 0.00055 0.00281
Ni21 0.00012 -0.00019 -0.00117
Ni22 -0.00035 -0.00020 0.00035
Ni23 0.00200 0.00083 0.00100
Ni24 -0.00062 -0.00057 -0.00004
In1 -0.00041 0.00004 -0.00008
In2 -0.00365 0.00033 -0.00072
In3 0.00369 -0.00033 0.00074
In4 -0.00138 0.00106 0.00434
In5 -0.00090 -0.00006 0.00360
In6 0.00209 0.00148 -0.00324
In7 0.00064 0.00015 -0.00331
In8 -0.00201 -0.00151 0.00328
In9 0.00090 0.00103 -0.00409
In10 -0.00026 -0.00002 -0.00003
In11 0.00134 -0.00109 -0.00427
In12 -0.00086 -0.00104 0.00393
In13 0.00070 0.00085 0.00553
In14 0.00053 -0.00141 0.00030
In15 -0.00073 -0.00083 -0.00555
In16 -0.00049 0.00138 -0.00027

Ni4 moved by -0.01500 0.00000 0.00012
Si1 -0.01182 -0.01664 0.00459
Si2 -0.00064 -0.00004 0.00107
Si3 0.00086 -0.00002 -0.00048
Si4 -0.01306 -0.00011 -0.01346
Si5 -0.00061 -0.00001 -0.00039
Si6 -0.00038 0.00010 0.00073
Si7 0.00035 0.00001 0.00149
Si8 -0.01126 0.01339 0.00136
Si9 -0.01053 -0.00009 -0.00889
Si10 -0.00018 -0.00001 -0.00095
Si11 0.00032 0.00038 -0.00286
Si12 -0.00110 -0.00029 0.00261
Si13 -0.01198 0.01651 0.00408
Si14 -0.00029 -0.00039 0.00110
Si15 0.00048 0.00002 0.00032
Si16 -0.00113 0.00008 0.00100
Si17 -0.00051 -0.00012 -0.00035
Si18 -0.00052 0.00003 0.00066
Si19 0.00034 0.00005 0.00109
Si20 -0.01145 -0.01377 0.00185
Si21 -0.00040 0.00020 0.00130
Si22 -0.00027 -0.00025 -0.00032
Si23 0.00126 -0.00039 -0.00209
Si24 -0.00217 0.00049 0.00171
Ni1 -0.00186 -0.00002 0.01986
Ni2 0.00017 0.00014 -0.00241
Ni3 -0.17905 0.00000 0.00642
Ni4 0.26870 0.00061 -0.03558
Ni5 0.00017 0.00001 0.00105
Ni6 -0.00213 -0.00045 -0.00262
Ni7 0.00111 -0.00015 -0.00170
Ni8 -0.00532 0.00024 0.02483
Ni9 -0.00003 0.00007 -0.00156
Ni10 -0.00022 -0.00003 0.00016
Ni11 -0.00029 0.00094 -0.00031
Ni12 -0.00090 -0.00070 -0.00067
Ni13 -0.00044 -0.00027 0.00065
Ni14 -0.00019 0.00027 -0.00166
Ni15 -0.00209 0.00015 0.00239
Ni16 0.00021 0.00027 0.00021
Ni17 0.00058 0.00024 0.00090
Ni18 -0.00251 0.00013 -0.00253
Ni19 0.00056 -0.00058 -0.00191
Ni20 -0.00125 0.00067 0.00144
Ni21 0.00016 -0.00019 -0.00076
Ni22 -0.00010 -0.00024 -0.00018
Ni23 -0.00072 0.00040 -0.00046
Ni24 -0.00069 -0.00063 -0.00051
In1 0.00038 -0.00004 0.00010
In2 -0.00339 0.00027 -0.00087
In3 0.00336 -0.00028 0.00085
In4 -0.00146 0.00101 0.00398
In5 -0.00045 -0.00024 0.00296
In6 0.00197 0.00151 -0.00323
In7 0.00073 0.00015 -0.00326
In8 -0.00206 -0.00149 0.00318
In9 0.00090 0.00118 -0.00393
In10 0.00027 0.00002 0.00002
In11 0.00149 -0.00099 -0.00405
In12 -0.00093 -0.00116 0.00408
In13 0.00070 0.00081 0.00564
In14 0.00058 -0.00132 0.00023
In15 -0.00066 -0.00083 -0.00562
In16 -0.00063 0.00135 -0.00026

Ni4 moved by -0.00003 0.01500 -0.00007
Si1 0.01473 0.02655 -0.00975
Si2 -0.00086 0.00001 0.00093
Si3 0.00084 -0.00005 -0.00049
Si4 -0.00087 0.00632 0.00021
Si5 -0.00004 0.00076 -0.00338
Si6 -0.00008 0.00047 -0.00009
Si7 0.00045 0.00007 0.00143
Si8 -0.01184 0.02192 0.00472
Si9 0.00006 0.00698 0.00103
Si10 -0.00016 -0.00010 -0.00103
Si11 0.00031 0.00038 -0.00286
Si12 -0.00014 0.00048 0.00571
Si13 -0.01443 0.02780 0.00772
Si14 -0.00038 -0.00022 0.00106
Si15 0.00067 -0.00007 -0.00015
Si16 -0.00069 -0.00059 0.00015
Si17 0.00036 0.00068 0.00230
Si18 -0.00026 0.00068 0.00112
Si19 0.00037 0.00010 0.00107
Si20 0.01276 0.02346 -0.00779
Si21 0.00010 -0.00024 0.00049
Si22 -0.00020 -0.00024 -0.00045
Si23 0.00129 -0.00032 -0.00207
Si24 -0.00148 0.00131 -0.00074
Ni1 0.00010 -0.00990 0.00143
Ni2 -0.00001 0.00010 -0.00152
Ni3 0.00000 -0.02618 0.00153
Ni4 0.00006 -0.08147 0.00025
Ni5 0.00022 -0.00012 0.00141
Ni6 -0.00221 -0.00009 -0.00278
Ni7 0.00111 -0.00007 -0.00203
Ni8 -0.00132 -0.01092 0.00267
Ni9 -0.00016 0.00016 -0.00147
Ni10 -0.00013 -0.00001 0.00017
Ni11 0.00235 0.00064 0.00107
Ni12 -0.00090 -0.00074 -0.00042
Ni13 0.00023 -0.00176 0.00137
Ni14 -0.00026 0.00050 -0.00135
Ni15 -0.00010 -0.00498 0.00093
Ni16 0.00014 0.02170 -0.00017
Ni17 0.00080 0.00004 0.00077
Ni18 0.00122 -0.00024 0.00059
Ni19 0.00055 -0.00066 -0.00212
Ni20 -0.00055 -0.00124 0.00207
Ni21 0.00013 -0.00024 -0.00094
Ni22 -0.00020 -0.00019 0.00006
Ni23 -0.00085 0.00053 -0.00048
Ni24 -0.00068 -0.00063 -0.00032
In1 0.00002 -0.00002 0.00001
In2 -0.00347 0.00032 -0.00080
In3 0.00345 -0.00035 0.00082
In4 -0.00146 0.00103 0.00416
In5 -0.00065 -0.00045 0.00335
In6 0.00191 0.00141 -0.00326
In7 0.00072 0.00017 -0.00328
In8 -0.00222 -0.00119 0.00318
In9 0.00094 0.00114 -0.00399
In10 -0.00001 -0.00018 -0.00001
In11 0.00147 -0.00102 -0.00418
In12 -0.00080 -0.00111 0.00412
In13 0.00079 0.00056 0.00566
In14 0.00050 -0.00132 0.00027
In15 -0.00067 -0.00078 -0.00555
In16 -0.00056 0.00140 -0.00036

Ni4 moved by 0.00003 -0.01500 0.00007
Si1 -0.01453 -0.02832 0.00871
Si2 -0.00071 -0.00022 0.00100
Si3 0.00083 0.00006 -0.00051
Si4 -0.00086 -0.00633 0.00054
Si5 0.00023 -0.00073 0.00226
Si6 -0.00015 -0.00053 0.00118
Si7 0.00037 -0.00005 0.00143
Si8 0.01223 -0.02365 -0.00829
Si9 0.00029 -0.00696 0.00119
Si10 -0.00016 0.00008 -0.00103
Si11 0.00034 0.00048 -0.00296
Si12 -0.00049 -0.00132 0.00019
Si13 0.01395 -0.02521 -0.00892
Si14 -0.00048 -0.00044 0.00098
Si15 0.00071 0.00001 -0.00021
Si16 -0.00066 0.00064 0.00013
Si17 0.00009 -0.00095 -0.00327
Si18 -0.00022 -0.00037 -0.00018
Si19 0.00035 -0.00005 0.00106
Si20 -0.01227 -0.02183 0.00495
Si21 0.00021 0.00071 0.00051
Si22 -0.00017 -0.00022 -0.00046
Si23 0.00131 -0.00045 -0.00202
Si24 -0.00111 -0.00056 0.00492
Ni1 0.00005 0.00960 0.00115
Ni2 0.00000 0.00020 -0.00153
Ni3 0.00034 0.02601 0.00135
Ni4 0.00054 0.08163 -0.00080
Ni5 0.00042 0.00025 0.00102
Ni6 0.00160 -0.00002 0.00040
Ni7 0.00112 -0.00022 -0.00194
Ni8 -0.00110 0.01121 0.00180
Ni9 -0.00013 0.00002 -0.00144
Ni10 -0.00010 -0.00008 0.00011
Ni11 -0.00056 0.00083 -0.00026
Ni12 -0.00093 -0.00074 -0.00045
Ni13 0.00018 0.00121 0.00142
Ni14 -0.00025 0.00005 -0.00141
Ni15 -0.00017 0.00536 0.00101
Ni16 0.00031 -0.02126 -0.00001
Ni17 0.00058 0.00040 0.00130
Ni18 -0.00257 -0.00021 -0.00261
Ni19 0.00058 -0.00056 -0.00217
Ni20 -0.00047 0.00247 0.00215
Ni21 0.00015 -0.00014 -0.00098
Ni22 -0.00025 -0.00025 0.00012
Ni23 0.00210 0.00067 0.00099
Ni24 -0.00063 -0.00057 -0.00023
In1 -0.00004 0.00002 0.00001
In2 -0.00358 0.00029 -0.00079
In3 0.00361 -0.00026 0.00077
In4 -0.00138 0.00104 0.00416
In5 -0.00071 0.00015 0.00320
In6 0.00214 0.00158 -0.00321
In7 0.00065 0.00012 -0.00330
In8 -0.00185 -0.00180 0.00327
In9 0.00086 0.00106 -0.00403
In10 0.00001 0.00018 0.00001
In11 0.00137 -0.00105 -0.00413
In12 -0.00099 -0.00110 0.00391
In13 0.00063 0.00110 0.00551
In14 0.00060 -0.00141 0.00026
In15 -0.00072 -0.00088 -0.00563
In16 -0.00055 0.00132 -0.00018

Ni4 moved by -0.00020 -0.00066 0.01498
Si1 -0.00468 -0.01100 0.00743
Si2 -0.00082 0.00004 0.00082
Si3 0.00108 -0.00003 -0.00029
Si4 0.01477 -0.00008 0.02827
Si5 -0.00028 -0.00040 0.00382
Si6 -0.00008 0.00145 -0.00018
Si7 0.00045 0.00005 0.00148
Si8 -0.00376 0.00804 0.00501
Si9 0.01017 0.00003 0.01935
Si10 -0.00013 0.00001 -0.00095
Si11 0.00018 0.00041 -0.00302
Si12 -0.00060 0.00061 0.00548
Si13 -0.00337 0.00818 0.00624
Si14 -0.00048 -0.00045 0.00084
Si15 0.00073 0.00002 0.00033
Si16 -0.00143 0.00011 0.00067
Si17 -0.00016 0.00023 0.00361
Si18 -0.00018 -0.00138 -0.00033
Si19 0.00049 -0.00001 0.00111
Si20 -0.00499 -0.01037 0.00596
Si21 -0.00042 0.00011 0.00055
Si22 -0.00022 -0.00023 -0.00022
Si23 0.00115 -0.00041 -0.00238
Si24 -0.00173 -0.00044 0.00467
Ni1 -0.02225 0.00067 0.04591
Ni2 0.00034 0.00017 -0.00293
Ni3 0.00167 0.00104 -0.02946
Ni4 0.03752 0.00349 -0.15620
Ni5 0.00011 -0.00005 0.00101
Ni6 -0.00022 -0.00264 0.00057
Ni7 0.00119 -0.00017 -0.00145
Ni8 -0.02708 0.00091 0.05083
Ni9 -0.00011 0.00009 -0.00167
Ni10 -0.00014 -0.00002 0.00049
Ni11 0.00029 0.00275 0.00207
Ni12 -0.00081 -0.00071 -0.00079
Ni13 0.00000 -0.00025 0.00106
Ni14 0.00037 0.00023 -0.00021
Ni15 0.00121 0.00045 0.00284
Ni16 -0.00006 -0.00084 -0.00275
Ni17 0.00044 0.00027 0.00082
Ni18 -0.00079 0.00241 0.00055
Ni19 0.00047 -0.00057 -0.00185
Ni20 -0.00015 0.00077 0.00256
Ni21 -0.00001 -0.00016 -0.00078
Ni22 0.00009 -0.00029 0.00012
Ni23 0.00012 -0.00130 0.00206
Ni24 -0.00063 -0.00059 -0.00042
In1 0.00173 -0.00005 -0.00120
In2 -0.00337 0.00023 -0.00097
In3 0.00332 -0.00015 0.00078
In4 -0.00116 0.00083 0.00392
In5 0.00013 -0.00007 0.00261
In6 0.00202 0.00154 -0.00314
In7 0.00074 0.00013 -0.00318
In8 -0.00204 -0.00150 0.00347
In9 0.00087 0.00124 -0.00397
In10 -0.00026 0.00005 0.00044
In11 0.00140 -0.00096 -0.00413
In12 -0.00109 -0.00127 0.00388
In13 0.00093 0.00063 0.00581
In14 0.00076 -0.00132 0.00035
In15 -0.00072 -0.00085 -0.00558
In16 -0.00055 0.00142 0.00030

Ni4 moved by 0.00020 0.00066 -0.01498
Si1 0.00600 0.01079 -0.00929
Si2 -0.00075 -0.00024 0.00112
Si3 0.00058 0.00004 -0.00072
Si4 -0.01489 0.00008 -0.02516
Si5 0.00049 0.00040 -0.00491
Si6 -0.00013 -0.00151 0.00130
Si7 0.00036 -0.00002 0.00139
Si8 0.00307 -0.00831 -0.00788
Si9 -0.01114 -0.00002 -0.01894
Si10 -0.00019 -0.00003 -0.00111
Si11 0.00047 0.00045 -0.00279
Si12 -0.00003 -0.00144 0.00044
Si13 0.00410 -0.00729 -0.00826
Si14 -0.00038 -0.00021 0.00120
Si15 0.00064 -0.00007 -0.00068
Si16 0.00007 -0.00005 -0.00032
Si17 0.00063 -0.00047 -0.00455
Si18 -0.00028 0.00167 0.00130
Si19 0.00023 0.00005 0.00104
Si20 0.00450 0.01071 -0.00816
Si21 0.00076 0.00035 0.00037
Si22 -0.00015 -0.00023 -0.00069
Si23 0.00145 -0.00036 -0.00171
Si24 -0.00085 0.00117 -0.00047
Ni1 0.02086 -0.00091 -0.04052
Ni2 -0.00034 0.00013 -0.00016
Ni3 -0.00134 -0.00121 0.03221
Ni4 -0.03798 -0.00334 0.15582
Ni5 0.00053 0.00019 0.00144
Ni6 -0.00040 0.00249 -0.00291
Ni7 0.00104 -0.00012 -0.00252
Ni8 0.02654 -0.00069 -0.04955
Ni9 -0.00018 0.00009 -0.00125
Ni10 -0.00008 -0.00008 -0.00025
Ni11 0.00154 -0.00131 -0.00128
Ni12 -0.00102 -0.00076 -0.00007
Ni13 0.00047 -0.00031 0.00175
Ni14 -0.00087 0.00033 -0.00254
Ni15 -0.00150 -0.00007 -0.00090
Ni16 0.00053 0.00127 0.00258
Ni17 0.00094 0.00016 0.00127
Ni18 -0.00058 -0.00283 -0.00254
Ni19 0.00065 -0.00066 -0.00243
Ni20 -0.00092 0.00047 0.00165
Ni21 0.00029 -0.00021 -0.00114
Ni22 -0.00054 -0.00015 0.00003
Ni23 0.00118 0.00255 -0.00158
Ni24 -0.00067 -0.00061 -0.00014
In1 -0.00175 0.00005 0.00122
In2 -0.00368 0.00038 -0.00061
In3 0.00373 -0.00045 0.00080
In4 -0.00168 0.00124 0.00440
In5 -0.00148 -0.00022 0.00393
In6 0.00204 0.00145 -0.00333
In7 0.00063 0.00017 -0.00339
In8 -0.00205 -0.00148 0.00296
In9 0.00093 0.00097 -0.00403
In10 0.00026 -0.00005 -0.00043
In11 0.00144 -0.00112 -0.00418
In12 -0.00070 -0.00093 0.00413
In13 0.00050 0.00103 0.00533
In14 0.00034 -0.00141 0.00017
In15 -0.00068 -0.00081 -0.00560
In16 -0.00057 0.00131 -0.00085

Ni5 moved by 0.01500 0.00000 -0.00012
Si1 0.00073 0.00009 -0.00107
Si2 0.00164 -0.00014 -0.01162
Si3 0.01896 -0.02157 0.01113
Si4 -0.00098 0.00068 0.00025
Si5 0.00031 0.00004 -0.00056
Si6 0.05631 0.00000 -0.00090
Si7 0.00063 -0.00001 0.00127
Si8 -0.00046 -0.00003 -0.00150
Si9 0.00015 0.00002 0.00100
Si10 -0.00010 -0.00008 -0.00040
Si11 0.00029 0.00044 -0.00293
Si12 -0.00037 -0.00042 0.00289
Si13 0.00060 0.00033 -0.00139
Si14 0.00079 -0.00035 0.00212
Si15 0.01882 0.02209 0.01125
Si16 -0.00085 -0.00068 -0.00008
Si17 0.00597 -0.00017 -0.00366
Si18 0.00040 0.00017 0.00024
Si19 0.00053 0.00003 0.00086
Si20 -0.00027 -0.00001 -0.00104
Si21 0.00017 0.00021 0.00043
Si22 -0.00014 -0.00016 0.00015
Si23 0.00149 -0.00034 -0.00180
Si24 -0.00129 0.00041 0.00198
Ni1 -0.00009 -0.00055 0.00142
Ni2 0.02810 0.02994 -0.00996
Ni3 0.00026 -0.00012 0.00172
Ni4 0.00027 -0.00005 -0.00035
Ni5 -0.15987 -0.00054 0.00727
Ni6 0.00002 -0.00008 -0.00172
Ni7 0.00123 -0.00022 -0.00269
Ni8 -0.00108 0.00013 0.00185
Ni9 -0.00064 -0.00008 -0.00188
Ni10 0.00168 -0.00195 0.00018
Ni11 0.00085 0.00076 0.00044
Ni12 -0.00102 -0.00073 -0.00042
Ni13 0.00013 0.00013 0.00124
Ni14 0.02810 -0.02931 -0.00917
Ni15 0.00003 0.00024 0.00129
Ni16 0.00034 0.00032 -0.00035
Ni17 0.00068 0.00023 0.00293
Ni18 0.00137 -0.00021 -0.00246
Ni19 0.00074 -0.00063 -0.00287
Ni20 -0.00054 0.00060 0.00196
Ni21 -0.00033 0.00004 -0.00126
Ni22 0.00152 0.00174 0.00008
Ni23 0.00066 0.00060 0.00030
Ni24 -0.00042 -0.00063 -0.00012
In1 -0.00263 0.00216 0.00282
In2 -0.00354 0.00037 -0.00071
In3 0.00345 -0.00028 0.00079
In4 -0.00138 0.00100 0.00414
In5 -0.00067 -0.00015 0.00327
In6 0.00200 0.00150 -0.00322
In7 0.00074 0.00006 -0.00329
In8 -0.00202 -0.00149 0.00323
In9 0.00086 0.00111 -0.00401
In10 -0.00262 -0.00230 0.00300
In11 0.00144 -0.00110 -0.00409
In12 -0.00093 -0.00115 0.00397
In13 0.00067 0.00081 0.00560
In14 0.00051 -0.00130 0.00026
In15 -0.00067 -0.00077 -0.00558
In16 -0.00052 0.00136 -0.00021

Ni5 moved by -0.01500 0.00000 0.00012
Si1 0.00084 0.00012 -0.00085
Si2 -0.00342 -0.00006 0.01426
Si3 -0.01703 0.02060 -0.01168
Si4 -0.00069 -0.00069 0.00073
Si5 -0.00009 0.00001 -0.00049
Si6 -0.05426 -0.00008 0.00046
Si7 0.00018 0.00003 0.00155
Si8 -0.00035 0.00001 -0.00136
Si9 0.00017 0.00000 0.00106
Si10 -0.00022 0.00006 -0.00165
Si11 0.00036 0.00042 -0.00289
Si12 -0.00029 -0.00044 0.00293
Si13 0.00024 0.00033 -0.00061
Si14 -0.00167 -0.00031 -0.00008
Si15 -0.01719 -0.02114 -0.01117
Si16 -0.00054 0.00072 0.00041
Si17 -0.00558 -0.00012 0.00269
Si18 -0.00083 0.00012 0.00067
Si19 0.00017 0.00002 0.00129
Si20 -0.00043 -0.00004 -0.00109
Si21 0.00020 0.00025 0.00048
Si22 -0.00024 -0.00030 -0.00106
Si23 0.00112 -0.00043 -0.00230
Si24 -0.00131 0.00036 0.00211
Ni1 0.00009 0.00023 0.00161
Ni2 -0.02830 -0.03108 0.00733
Ni3 0.00003 -0.00007 0.00116
Ni4 -0.00004 0.00015 0.00007
Ni5 0.15841 0.00067 -0.00594
Ni6 -0.00065 -0.00006 -0.00073
Ni7 0.00100 -0.00007 -0.00130
Ni8 -0.00115 0.00016 0.00212
Ni9 0.00036 0.00024 -0.00103
Ni10 -0.00192 0.00183 0.00014
Ni11 0.00098 0.00073 0.00042
Ni12 -0.00082 -0.00075 -0.00046
Ni13 0.00036 -0.00066 0.00151
Ni14 -0.02881 0.03131 0.00681
Ni15 -0.00030 0.00015 0.00063
Ni16 0.00011 0.00012 0.00017
Ni17 0.00073 0.00020 -0.00090
Ni18 -0.00275 -0.00022 0.00048
Ni19 0.00038 -0.00059 -0.00141
Ni20 -0.00059 0.00063 0.00231
Ni21 0.00062 -0.00039 -0.00068
Ni22 -0.00199 -0.00215 0.00015
Ni23 0.00064 0.00059 0.00025
Ni24 -0.00089 -0.00056 -0.00041
In1 0.00264 -0.00202 -0.00271
In2 -0.00351 0.00024 -0.00088
In3 0.00360 -0.00033 0.00080
In4 -0.00145 0.00107 0.00417
In5 -0.00069 -0.00014 0.00330
In6 0.00207 0.00149 -0.00324
In7 0.00063 0.00024 -0.00328
In8 -0.00204 -0.00150 0.00323
In9 0.00094 0.00108 -0.00402
In10 0.00263 0.00217 -0.00289
In11 0.00140 -0.00097 -0.00423
In12 -0.00086 -0.00105 0.00406
In13 0.00072 0.00085 0.00558
In14 0.00060 -0.00143 0.00028
In15 -0.00072 -0.00089 -0.00560
In16 -0.00059 0.00137 -0.00032

Ni5 moved by -0.00003 0.01500 -0.00007
Si1 0.00079 0.00062 -0.00097
Si2 -0.00085 0.00122 0.00109
Si3 -0.02351 0.04496 -0.01695
Si4 -0.00094 -0.00018 0.00021
Si5 0.00011 0.00010 -0.00056
Si6 -0.00056 0.00082 0.00055
Si7 0.00038 -0.00011 0.00150
Si8 -0.00041 0.00027 -0.00142
Si9 0.00015 -0.00003 0.00112
Si10 -0.00034 -0.00010 -0.00072
Si11 0.00035 0.00061 -0.00294
Si12 -0.00032 -0.00034 0.00291
Si13 0.00043 0.00042 -0.00101
Si14 -0.00046 -0.00196 0.00104
Si15 0.02744 0.04874 0.01730
Si16 -0.00057 -0.00012 0.00046
Si17 0.00019 -0.00075 -0.00044
Si18 -0.00028 -0.00137 0.00048
Si19 0.00029 -0.00016 0.00110
Si20 -0.00035 -0.00010 -0.00106
Si21 0.00016 0.00019 0.00037
Si22 0.00008 -0.00031 -0.00074
Si23 0.00135 -0.00038 -0.00210
Si24 -0.00130 0.00032 0.00208
Ni1 -0.00065 -0.00002 0.00249
Ni2 0.02545 0.03305 -0.01326
Ni3 0.00016 0.00024 0.00134
Ni4 0.00017 -0.00014 -0.00027
Ni5 0.00005 -0.21131 0.00211
Ni6 -0.00033 -0.00273 -0.00120
Ni7 0.00128 0.00010 -0.00198
Ni8 -0.00120 0.00018 0.00157
Ni9 0.00053 0.00037 -0.00149
Ni10 0.00022 -0.00008 -0.00245
Ni11 0.00090 0.00071 0.00047
Ni12 -0.00094 -0.00096 -0.00045
Ni13 0.00092 -0.00015 0.00034
Ni14 -0.02694 0.03424 0.01024
Ni15 -0.00019 0.00052 0.00109
Ni16 0.00022 0.00003 -0.00003
Ni17 0.00054 0.01339 0.00092
Ni18 -0.00070 -0.00130 -0.00098
Ni19 0.00036 -0.00040 -0.00209
Ni20 -0.00047 0.00069 0.00254
Ni21 -0.00053 -0.00011 -0.00122
Ni22 -0.00046 -0.00025 0.00259
Ni23 0.00065 0.00058 0.00022
Ni24 -0.00067 -0.00085 -0.00025
In1 0.00054 0.02055 0.02294
In2 -0.00354 0.00026 -0.00079
In3 0.00355 -0.00036 0.00075
In4 -0.00142 0.00104 0.00419
In5 -0.00071 -0.00011 0.00330
In6 0.00207 0.00146 -0.00321
In7 0.00059 0.00006 -0.00322
In8 -0.00204 -0.00153 0.00322
In9 0.00093 0.00112 -0.00402
In10 -0.00073 0.02134 -0.02449
In11 0.00136 -0.00101 -0.00416
In12 -0.00090 -0.00105 0.00406
In13 0.00073 0.00084 0.00556
In14 0.00060 -0.00126 0.00027
In15 -0.00064 -0.00088 -0.00565
In16 -0.00058 0.00135 -0.00031

Ni5 moved by 0.00003 -0.01500 0.00007
Si1 0.00076 -0.00042 -0.00095
Si2 -0.00083 -0.00142 0.00098
Si3 0.02715 -0.04786 0.01735
Si4 -0.00073 0.00014 0.00079
Si5 0.00012 -0.00005 -0.00053
Si6 -0.00025 -0.00087 0.00046
Si7 0.00047 0.00013 0.00138
Si8 -0.00040 -0.00030 -0.00144
Si9 0.00016 0.00005 0.00095
Si10 0.00003 0.00007 -0.00134
Si11 0.00031 0.00026 -0.00287
Si12 -0.00033 -0.00052 0.00291
Si13 0.00044 0.00024 -0.00105
Si14 -0.00044 0.00130 0.00102
Si15 -0.02408 -0.04583 -0.01628
Si16 -0.00082 0.00020 -0.00011
Si17 0.00027 0.00046 -0.00049
Si18 -0.00026 0.00167 0.00063
Si19 0.00042 0.00021 0.00102
Si20 -0.00036 0.00005 -0.00107
Si21 0.00020 0.00027 0.00055
Si22 -0.00045 -0.00014 -0.00017
Si23 0.00126 -0.00039 -0.00201
Si24 -0.00130 0.00046 0.00202
Ni1 0.00067 -0.00026 0.00056
Ni2 -0.02696 -0.03404 0.01072
Ni3 0.00012 -0.00042 0.00156
Ni4 0.00007 0.00024 -0.00001
Ni5 0.00082 0.21141 -0.00071
Ni6 -0.00031 0.00260 -0.00123
Ni7 0.00094 -0.00037 -0.00200
Ni8 -0.00104 0.00011 0.00240
Ni9 -0.00082 -0.00007 -0.00149
Ni10 -0.00047 -0.00001 0.00269
Ni11 0.00093 0.00077 0.00039
Ni12 -0.00089 -0.00052 -0.00044
Ni13 -0.00041 -0.00042 0.00243
Ni14 0.02495 -0.03240 -0.01251
Ni15 -0.00009 -0.00015 0.00085
Ni16 0.00024 0.00040 -0.00016
Ni17 0.00068 -0.01296 0.00116
Ni18 -0.00069 0.00087 -0.00109
Ni19 0.00074 -0.00084 -0.00219
Ni20 -0.00066 0.00054 0.00173
Ni21 0.00081 -0.00039 -0.00078
Ni22 -0.00002 -0.00019 -0.00244
Ni23 0.00066 0.00061 0.00034
Ni24 -0.00064 -0.00034 -0.00028
In1 -0.00063 -0.02162 -0.02433
In2 -0.00351 0.00035 -0.00079
In3 0.00350 -0.00025 0.00084
In4 -0.00142 0.00103 0.00412
In5 -0.00066 -0.00019 0.00327
In6 0.00199 0.00153 -0.00325
In7 0.00078 0.00024 -0.00335
In8 -0.00202 -0.00147 0.00324
In9 0.00087 0.00107 -0.00400
In10 0.00065 -0.02029 0.02309
In11 0.00147 -0.00106 -0.00415
In12 -0.00089 -0.00115 0.00396
In13 0.00067 0.00083 0.00561
In14 0.00051 -0.00147 0.00026
In15 -0.00075 -0.00078 -0.00553
In16 -0.00053 0.00138 -0.00022

Ni5 moved by -0.00020 -0.00066 0.01498
Si1 0.00104 0.00010 -0.00107
Si2 -0.01850 -0.00009 0.02801
Si3 0.01717 -0.02180 0.00981
Si4 -0.00147 -0.00150 0.00041
Si5 0.00196 -0.00002 -0.00165
Si6 -0.00751 0.00001 0.01437
Si7 0.00253 -0.00003 0.00446
Si8 -0.00063 -0.00002 -0.00133
Si9 0.00004 0.00015 0.00101
Si10 -0.00004 0.00030 -0.00166
Si11 0.00058 0.00044 -0.00375
Si12 -0.00026 -0.00037 0.00277
Si13 0.00096 0.00030 -0.00392
Si14 0.00025 -0.00028 0.00094
Si15 0.01445 0.01735 0.00816
Si16 -0.00128 0.00153 0.00001
Si17 0.00021 -0.00006 0.00437
Si18 0.00028 0.00023 0.00198
Si19 0.00036 0.00000 0.00079
Si20 -0.00044 -0.00005 -0.00142
Si21 -0.00001 0.00012 0.00048
Si22 -0.00007 -0.00051 -0.00111
Si23 0.00094 -0.00043 -0.00231
Si24 -0.00128 0.00035 0.00243
Ni1 -0.00031 0.00142 0.00547
Ni2 -0.01093 -0.01342 -0.00589
Ni3 0.00008 0.00020 0.00278
Ni4 0.00028 0.00025 -0.00035
Ni5 0.00857 0.01028 -0.10709
Ni6 -0.00084 0.00004 -0.00472
Ni7 0.00125 0.00000 -0.00167
Ni8 -0.00126 0.00005 0.00194
Ni9 -0.00045 -0.00031 0.00057
Ni10 0.00129 -0.00163 0.00197
Ni11 0.00100 0.00069 0.00088
Ni12 -0.00104 -0.00061 0.00160
Ni13 -0.00017 -0.00187 0.00557
Ni14 -0.00817 0.01004 -0.00728
Ni15 -0.00020 -0.00011 0.00244
Ni16 0.00036 -0.00001 -0.00024
Ni17 0.00256 -0.00039 -0.00362
Ni18 -0.00217 -0.00016 -0.00127
Ni19 0.00063 -0.00080 -0.00202
Ni20 -0.00065 0.00074 0.00200
Ni21 -0.00002 -0.00002 0.00105
Ni22 0.00122 0.00148 0.00170
Ni23 0.00071 0.00059 -0.00013
Ni24 -0.00052 -0.00060 -0.00026
In1 -0.00049 0.02019 0.02158
In2 -0.00347 0.00038 -0.00069
In3 0.00353 -0.00019 0.00069
In4 -0.00141 0.00102 0.00412
In5 -0.00067 -0.00019 0.00316
In6 0.00214 0.00162 -0.00328
In7 0.00070 -0.00009 -0.00336
In8 -0.00200 -0.00150 0.00329
In9 0.00103 0.00109 -0.00415
In10 -0.00039 -0.02178 0.02388
In11 0.00135 -0.00116 -0.00418
In12 -0.00091 -0.00119 0.00389
In13 0.00071 0.00083 0.00545
In14 0.00055 -0.00139 0.00028
In15 -0.00058 -0.00061 -0.00561
In16 -0.00059 0.00141 -0.00024

Ni5 moved by 0.00020 0.00066 -0.01498
Si1 0.00055 0.00011 -0.00085
Si2 0.01539 -0.00007 -0.02438
Si3 -0.01510 0.02116 -0.01098
Si4 -0.00022 0.00152 0.00055
Si5 -0.00176 0.00007 0.00058
Si6 0.00759 -0.00006 -0.01313
Si7 -0.00157 0.00006 -0.00149
Si8 -0.00019 -0.00001 -0.00152
Si9 0.00028 -0.00013 0.00105
Si10 -0.00026 -0.00032 -0.00041
Si11 0.00008 0.00042 -0.00202
Si12 -0.00039 -0.00049 0.00304
Si13 -0.00015 0.00036 0.00199
Si14 -0.00115 -0.00039 0.00109
Si15 -0.01286 -0.01705 -0.00874
Si16 -0.00012 -0.00151 0.00029
Si17 0.00013 -0.00024 -0.00541
Si18 -0.00071 0.00007 -0.00102
Si19 0.00033 0.00005 0.00133
Si20 -0.00026 0.00000 -0.00070
Si21 0.00038 0.00035 0.00043
Si22 -0.00029 0.00005 0.00020
Si23 0.00166 -0.00034 -0.00180
Si24 -0.00132 0.00043 0.00167
Ni1 0.00037 -0.00179 -0.00252
Ni2 0.01089 0.01368 0.00271
Ni3 0.00021 -0.00042 0.00007
Ni4 -0.00004 -0.00016 0.00004
Ni5 -0.00729 -0.01002 0.11024
Ni6 0.00021 -0.00018 0.00223
Ni7 0.00096 -0.00028 -0.00235
Ni8 -0.00098 0.00024 0.00203
Ni9 0.00021 0.00063 -0.00356
Ni10 -0.00148 0.00147 -0.00164
Ni11 0.00084 0.00079 -0.00001
Ni12 -0.00080 -0.00086 -0.00249
Ni13 0.00072 0.00139 -0.00291
Ni14 0.00775 -0.00957 0.00442
Ni15 -0.00007 0.00053 -0.00055
Ni16 0.00011 0.00045 0.00003
Ni17 -0.00115 0.00082 0.00566
Ni18 0.00083 -0.00027 -0.00049
Ni19 0.00047 -0.00043 -0.00231
Ni20 -0.00049 0.00048 0.00228
Ni21 0.00036 -0.00049 -0.00303
Ni22 -0.00163 -0.00185 -0.00148
Ni23 0.00059 0.00060 0.00068
Ni24 -0.00078 -0.00059 -0.00027
In1 0.00034 -0.02134 -0.02232
In2 -0.00357 0.00023 -0.00088
In3 0.00352 -0.00041 0.00089
In4 -0.00142 0.00105 0.00420
In5 -0.00069 -0.00011 0.00342
In6 0.00190 0.00137 -0.00319
In7 0.00067 0.00038 -0.00321
In8 -0.00206 -0.00149 0.00318
In9 0.00076 0.00110 -0.00388
In10 0.00021 0.02317 -0.02487
In11 0.00148 -0.00092 -0.00413
In12 -0.00087 -0.00101 0.00414
In13 0.00068 0.00083 0.00573
In14 0.00056 -0.00134 0.00026
In15 -0.00081 -0.00105 -0.00557
In16 -0.00052 0.00132 -0.00030

Ni7 moved by 0.01500 0.00000 -0.00012
Si1 0.00082 0.00016 -0.00096
Si2 -0.00076 0.00023 0.00027
Si3 0.00157 0.00001 -0.00042
Si4 -0.00080 0.00000 0.00049
Si5 0.00016 0.00015 -0.00054
Si6 -0.00024 -0.00015 -0.00002
Si7 0.00136 -0.00167 0.00428
Si8 -0.00040 0.00001 -0.00143
Si9 0.00017 0.00006 0.00101
Si10 0.07683 0.00035 0.00001
Si11 0.01366 0.01644 0.00455
Si12 -0.00045 -0.00041 0.00292
Si13 0.00044 0.00028 -0.00099
Si14 -0.00046 -0.00069 0.00033
Si15 0.00108 -0.00006 0.00014
Si16 -0.00079 0.00001 0.00018
Si17 0.00026 -0.00027 -0.00047
Si18 -0.00031 0.00030 -0.00010
Si19 0.00155 0.00186 0.00398
Si20 -0.00026 -0.00005 -0.00108
Si21 0.00018 0.00017 0.00047
Si22 -0.00054 -0.00026 -0.00186
Si23 0.01580 -0.01994 0.00621
Si24 -0.00143 0.00034 0.00187
Ni1 -0.00007 -0.00017 0.00131
Ni2 -0.00169 0.00016 -0.00042
Ni3 0.00014 -0.00012 0.00138
Ni4 0.00013 0.00004 -0.00007
Ni5 0.00045 0.00024 0.00136
Ni6 -0.00029 -0.00014 -0.00135
Ni7 -0.15478 0.00323 0.02199
Ni8 -0.00110 0.00011 0.00212
Ni9 0.00457 0.00037 0.01100
Ni10 0.00393 -0.00028 -0.02717
Ni11 0.00095 0.00071 0.00037
Ni12 0.01877 -0.01880 -0.00908
Ni13 0.00021 -0.00027 0.00155
Ni14 0.00008 0.00032 -0.00238
Ni15 -0.00018 0.00024 0.00104
Ni16 0.00022 0.00023 -0.00015
Ni17 0.00083 0.00003 0.00116
Ni18 -0.00067 -0.00015 -0.00110
Ni19 -0.00067 -0.00040 -0.00222
Ni20 -0.00048 0.00056 0.00218
Ni21 0.00064 -0.00026 -0.00361
Ni22 0.00065 -0.00011 0.00063
Ni23 0.00074 0.00062 0.00029
Ni24 0.01822 0.01642 -0.00869
In1 0.00003 -0.00003 0.00009
In2 -0.00389 0.00051 -0.00098
In3 0.00353 -0.00039 0.00082
In4 -0.00147 0.00107 0.00422
In5 -0.00065 -0.00011 0.00338
In6 0.00231 0.00190 -0.00336
In7 0.00049 0.00057 -0.01223
In8 -0.00199 -0.00148 0.00333
In9 0.00089 0.00132 -0.00431
In10 0.00007 0.00002 0.00031
In11 0.00179 -0.00094 -0.00459
In12 -0.00110 -0.00117 0.00417
In13 0.00070 0.00082 0.00567
In14 0.00060 -0.00184 0.00040
In15 0.00118 -0.00098 -0.00576
In16 -0.00051 0.00129 -0.00014

Ni7 moved by -0.01500 0.00000 0.00012
Si1 0.00074 0.00005 -0.00096
Si2 -0.00080 -0.00041 0.00160
Si3 0.00011 0.00001 -0.00058
Si4 -0.00088 -0.00002 0.00051
Si5 0.00006 -0.00010 -0.00055
Si6 0.00001 0.00010 0.00111
Si7 -0.00056 0.00161 -0.00134
Si8 -0.00041 -0.00003 -0.00143
Si9 0.00015 -0.00003 0.00104
Si10 -0.07529 -0.00037 -0.00267
Si11 -0.01296 -0.01498 -0.01007
Si12 -0.00020 -0.00045 0.00289
Si13 0.00041 0.00038 -0.00103
Si14 -0.00040 0.00001 0.00166
Si15 0.00032 0.00000 -0.00049
Si16 -0.00059 0.00004 0.00017
Si17 0.00021 -0.00002 -0.00047
Si18 -0.00017 -0.00002 0.00103
Si19 -0.00085 -0.00172 -0.00177
Si20 -0.00045 0.00000 -0.00105
Si21 0.00020 0.00029 0.00044
Si22 0.00018 -0.00020 0.00099
Si23 -0.01318 0.01850 -0.01001
Si24 -0.00118 0.00043 0.00222
Ni1 0.00008 -0.00013 0.00175
Ni2 0.00172 0.00014 -0.00258
Ni3 0.00015 -0.00006 0.00152
Ni4 0.00010 0.00006 -0.00021
Ni5 0.00021 -0.00011 0.00105
Ni6 -0.00035 0.00001 -0.00107
Ni7 0.15557 -0.00347 -0.02628
Ni8 -0.00113 0.00018 0.00186
Ni9 -0.00503 -0.00020 -0.01436
Ni10 -0.00434 0.00019 0.02716
Ni11 0.00088 0.00077 0.00050
Ni12 -0.02072 0.01837 0.00871
Ni13 0.00029 -0.00029 0.00121
Ni14 -0.00059 0.00024 -0.00040
Ni15 -0.00009 0.00014 0.00088
Ni16 0.00023 0.00021 -0.00002
Ni17 0.00056 0.00040 0.00089
Ni18 -0.00071 -0.00029 -0.00095
Ni19 0.00179 -0.00084 -0.00212
Ni20 -0.00064 0.00066 0.00210
Ni21 -0.00040 -0.00012 0.00164
Ni22 -0.00111 -0.00033 -0.00046
Ni23 0.00057 0.00058 0.00027
Ni24 -0.01963 -0.01864 0.00864
In1 -0.00003 0.00002 -0.00009
In2 -0.00316 0.00011 -0.00060
In3 0.00352 -0.00022 0.00076
In4 -0.00136 0.00101 0.00410
In5 -0.00072 -0.00019 0.00319
In6 0.00174 0.00111 -0.00307
In7 0.00100 -0.00027 0.00562
In8 -0.00207 -0.00151 0.00313
In9 0.00090 0.00088 -0.00371
In10 -0.00007 -0.00001 -0.00031
In11 0.00104 -0.00114 -0.00373
In12 -0.00070 -0.00103 0.00386
In13 0.00070 0.00085 0.00551
In14 0.00050 -0.00092 0.00016
In15 -0.00257 -0.00069 -0.00540
In16 -0.00060 0.00144 -0.00039

Ni7 moved by -0.00003 0.01500 -0.00007
Si1 0.00072 0.00014 -0.00099
Si2 -0.00098 0.00022 0.00013
Si3 0.00084 0.00070 -0.00049
Si4 -0.00083 0.00003 0.00055
Si5 0.00018 0.00006 -0.00048
Si6 -0.00020 -0.00009 0.00075
Si7 0.00102 0.02073 -0.01230
Si8 -0.00037 -0.00005 -0.00141
Si9 0.00014 -0.00002 0.00105
Si10 -0.00061 0.00053 -0.00132
Si11 0.01927 0.03627 0.01200
Si12 -0.00031 -0.00045 0.00307
Si13 0.00047 0.00035 -0.00101
Si14 -0.00031 -0.00001 0.00191
Si15 0.00070 0.00081 -0.00016
Si16 -0.00067 0.00003 0.00022
Si17 0.00013 -0.00015 -0.00052
Si18 -0.00014 0.00004 0.00030
Si19 0.00008 0.01776 0.01160
Si20 -0.00039 -0.00006 -0.00103
Si21 0.00016 0.00022 0.00048
Si22 -0.00028 -0.00579 -0.00015
Si23 -0.01875 0.03883 -0.01845
Si24 -0.00130 0.00054 0.00207
Ni1 -0.00004 -0.00015 0.00152
Ni2 0.00008 -0.00028 -0.00168
Ni3 0.00017 -0.00003 0.00146
Ni4 0.00012 0.00012 -0.00016
Ni5 0.00026 0.00030 0.00135
Ni6 -0.00033 -0.00004 -0.00131
Ni7 0.00474 -0.15139 0.00139
Ni8 -0.00115 0.00019 0.00191
Ni9 -0.00013 -0.00644 -0.00128
Ni10 -0.00021 -0.01111 0.00052
Ni11 0.00094 0.00075 0.00026
Ni12 -0.02496 0.02487 0.01363
Ni13 0.00027 -0.00031 0.00135
Ni14 -0.00024 0.00009 -0.00149
Ni15 -0.00017 0.00021 0.00098
Ni16 0.00022 0.00021 -0.00008
Ni17 0.00069 0.00047 0.00091
Ni18 -0.00068 -0.00015 -0.00106
Ni19 0.00031 0.01603 -0.00203
Ni20 -0.00058 0.00060 0.00220
Ni21 0.00016 -0.00246 -0.00084
Ni22 -0.00015 -0.00214 -0.00014
Ni23 0.00060 0.00066 0.00019
Ni24 0.02135 0.02323 -0.01369
In1 -0.00002 0.00006 -0.00001
In2 -0.00373 0.00043 -0.00078
In3 0.00367 -0.00027 0.00100
In4 -0.00142 0.00090 0.00426
In5 -0.00072 -0.00017 0.00326
In6 0.00141 0.00167 -0.00377
In7 0.00077 -0.00214 -0.00359
In8 -0.00218 -0.00155 0.00320
In9 0.00123 0.00096 -0.00357
In10 0.00002 0.00004 -0.00002
In11 0.00152 -0.00072 -0.00410
In12 -0.00101 -0.00116 0.00409
In13 0.00063 0.00089 0.00562
In14 0.00109 -0.00165 0.00075
In15 -0.00054 -0.00248 -0.00582
In16 -0.00057 0.00134 -0.00028

Ni7 moved by 0.00003 -0.01500 0.00007
Si1 0.00083 0.00007 -0.00093
Si2 -0.00058 -0.00042 0.00182
Si3 0.00085 -0.00068 -0.00048
Si4 -0.00084 -0.00004 0.00045
Si5 0.00004 -0.00001 -0.00061
Si6 -0.00003 0.00004 0.00033
Si7 -0.00034 -0.01930 0.01373
Si8 -0.00045 0.00003 -0.00145
Si9 0.00017 0.00004 0.00102
Si10 -0.00003 -0.00057 -0.00079
Si11 -0.01721 -0.03328 -0.01657
Si12 -0.00034 -0.00041 0.00274
Si13 0.00039 0.00032 -0.00103
Si14 -0.00055 -0.00065 0.00017
Si15 0.00070 -0.00087 -0.00016
Si16 -0.00071 0.00002 0.00012
Si17 0.00034 -0.00015 -0.00042
Si18 -0.00034 0.00024 0.00064
Si19 0.00051 -0.01905 -0.01077
Si20 -0.00032 0.00001 -0.00110
Si21 0.00021 0.00024 0.00044
Si22 -0.00019 0.00533 -0.00069
Si23 0.02296 -0.04204 0.01571
Si24 -0.00131 0.00023 0.00202
Ni1 0.00005 -0.00014 0.00154
Ni2 -0.00006 0.00058 -0.00138
Ni3 0.00012 -0.00015 0.00144
Ni4 0.00011 -0.00003 -0.00012
Ni5 0.00039 -0.00017 0.00106
Ni6 -0.00031 -0.00010 -0.00112
Ni7 -0.00230 0.15132 -0.00740
Ni8 -0.00108 0.00010 0.00207
Ni9 -0.00013 0.00663 -0.00144
Ni10 -0.00021 0.01102 0.00028
Ni11 0.00090 0.00074 0.00061
Ni12 0.02198 -0.02535 -0.01381
Ni13 0.00023 -0.00025 0.00141
Ni14 -0.00028 0.00046 -0.00133
Ni15 -0.00011 0.00017 0.00094
Ni16 0.00023 0.00023 -0.00010
Ni17 0.00070 -0.00003 0.00114
Ni18 -0.00070 -0.00028 -0.00100
Ni19 0.00062 -0.01729 -0.00211
Ni20 -0.00055 0.00063 0.00207
Ni21 0.00014 0.00209 -0.00110
Ni22 -0.00031 0.00171 0.00026
Ni23 0.00071 0.00054 0.00036
Ni24 -0.02376 -0.02539 0.01382
In1 0.00002 -0.00005 -0.00001
In2 -0.00333 0.00017 -0.00080
In3 0.00338 -0.00034 0.00058
In4 -0.00142 0.00118 0.00405
In5 -0.00065 -0.00012 0.00331
In6 0.00265 0.00131 -0.00269
In7 0.00061 0.00244 -0.00307
In8 -0.00188 -0.00143 0.00326
In9 0.00057 0.00124 -0.00446
In10 -0.00002 -0.00004 0.00002
In11 0.00133 -0.00136 -0.00419
In12 -0.00078 -0.00104 0.00394
In13 0.00076 0.00077 0.00556
In14 0.00002 -0.00107 -0.00020
In15 -0.00083 0.00082 -0.00534
In16 -0.00054 0.00139 -0.00026

Ni7 moved by -0.00020 -0.00066 0.01498
Si1 0.00076 0.00025 -0.00101
Si2 -0.00011 -0.00186 0.00257
Si3 0.00029 -0.00007 0.00106
Si4 -0.00068 -0.00004 0.00032
Si5 -0.00016 0.00029 -0.00069
Si6 -0.00002 -0.00003 0.00110
Si7 -0.00054 -0.01760 0.01414
Si8 -0.00030 0.00006 -0.00135
Si9 0.00023 0.00011 0.00095
Si10 -0.00100 -0.00006 0.00366
Si11 0.01062 0.01444 0.00526
Si12 -0.00039 -0.00036 0.00251
Si13 0.00040 0.00021 -0.00115
Si14 0.00035 0.00143 0.00227
Si15 0.00101 -0.00004 0.00016
Si16 -0.00066 0.00006 0.00020
Si17 -0.00008 -0.00044 -0.00058
Si18 -0.00022 0.00016 0.00102
Si19 -0.00068 0.01400 0.01139
Si20 -0.00028 -0.00008 -0.00112
Si21 0.00026 0.00011 0.00043
Si22 -0.00001 -0.00005 0.00113
Si23 0.01406 -0.01945 0.00770
Si24 -0.00149 0.00025 0.00165
Ni1 0.00001 -0.00014 0.00165
Ni2 0.00081 0.00014 -0.00761
Ni3 0.00009 -0.00011 0.00117
Ni4 -0.00017 0.00000 0.00038
Ni5 -0.00034 0.00006 0.00155
Ni6 -0.00045 -0.00048 -0.00127
Ni7 0.02593 0.01030 -0.13683
Ni8 -0.00098 0.00006 0.00192
Ni9 0.00585 0.00036 0.01357
Ni10 -0.02212 0.00103 0.04904
Ni11 0.00078 0.00056 0.00061
Ni12 -0.01008 0.01201 -0.00277
Ni13 0.00033 -0.00032 0.00116
Ni14 -0.00140 0.00026 -0.00191
Ni15 -0.00004 0.00020 0.00101
Ni16 0.00007 0.00024 0.00018
Ni17 0.00011 0.00026 0.00127
Ni18 -0.00085 0.00018 -0.00121
Ni19 0.00075 -0.00139 -0.00548
Ni20 -0.00042 0.00072 0.00226
Ni21 -0.00085 -0.00007 -0.00113
Ni22 0.00037 -0.00020 0.00042
Ni23 0.00061 0.00058 0.00082
Ni24 -0.01201 -0.01561 -0.00078
In1 -0.00039 -0.00001 -0.00045
In2 -0.00347 -0.00006 -0.00177
In3 0.00406 -0.00028 0.00128
In4 -0.00101 0.00109 0.00390
In5 -0.00075 -0.00020 0.00344
In6 0.00266 0.00302 -0.00272
In7 -0.00888 -0.00026 0.02868
In8 -0.00209 -0.00143 0.00334
In9 -0.00032 0.00161 -0.00387
In10 0.00044 0.00003 0.00064
In11 0.00080 -0.00081 -0.00633
In12 -0.00125 -0.00111 0.00306
In13 0.00076 0.00086 0.00555
In14 0.00149 -0.00281 0.00167
In15 0.00070 -0.00076 -0.00597
In16 -0.00014 0.00118 -0.00009

Ni7 moved by 0.00020 0.00066 -0.01498
Si1 0.00081 -0.00006 -0.00091
Si2 -0.00148 0.00174 -0.00075
Si3 0.00142 0.00009 -0.00217
Si4 -0.00100 0.00003 0.00069
Si5 0.00040 -0.00023 -0.00041
Si6 -0.00020 -0.00001 -0.00004
Si7 0.00118 0.01880 -0.01192
Si8 -0.00052 -0.00008 -0.00151
Si9 0.00009 -0.00008 0.00111
Si10 0.00063 0.00003 -0.00545
Si11 -0.00978 -0.01329 -0.01103
Si12 -0.00027 -0.00050 0.00329
Si13 0.00046 0.00045 -0.00088
Si14 -0.00123 -0.00216 -0.00032
Si15 0.00040 -0.00002 -0.00050
Si16 -0.00072 -0.00001 0.00014
Si17 0.00058 0.00015 -0.00037
Si18 -0.00025 0.00012 -0.00010
Si19 0.00126 -0.01479 -0.00968
Si20 -0.00045 0.00004 -0.00101
Si21 0.00012 0.00035 0.00047
Si22 -0.00034 -0.00041 -0.00206
Si23 -0.01113 0.01813 -0.01166
Si24 -0.00112 0.00053 0.00245
Ni1 -0.00001 -0.00015 0.00141
Ni2 -0.00076 0.00016 0.00477
Ni3 0.00020 -0.00007 0.00175
Ni4 0.00040 0.00009 -0.00067
Ni5 0.00104 0.00006 0.00091
Ni6 -0.00018 0.00036 -0.00115
Ni7 -0.02409 -0.01042 0.13533
Ni8 -0.00124 0.00022 0.00205
Ni9 -0.00698 -0.00021 -0.01756
Ni10 0.02335 -0.00121 -0.05148
Ni11 0.00106 0.00092 0.00030
Ni12 0.00826 -0.01349 0.00180
Ni13 0.00016 -0.00023 0.00162
Ni14 0.00089 0.00029 -0.00089
Ni15 -0.00024 0.00018 0.00090
Ni16 0.00038 0.00020 -0.00035
Ni17 0.00133 0.00019 0.00083
Ni18 -0.00053 -0.00062 -0.00084
Ni19 0.00039 0.00015 0.00116
Ni20 -0.00070 0.00050 0.00200
Ni21 0.00111 -0.00031 -0.00086
Ni22 -0.00081 -0.00023 -0.00031
Ni23 0.00070 0.00062 -0.00025
Ni24 0.01061 0.01431 0.00009
In1 0.00039 0.00001 0.00043
In2 -0.00357 0.00065 0.00019
In3 0.00298 -0.00033 0.00031
In4 -0.00185 0.00099 0.00438
In5 -0.00061 -0.00010 0.00314
In6 0.00146 0.00000 -0.00369
In7 0.00964 0.00056 -0.03298
In8 -0.00196 -0.00156 0.00314
In9 0.00212 0.00060 -0.00413
In10 -0.00046 -0.00003 -0.00064
In11 0.00201 -0.00127 -0.00197
In12 -0.00056 -0.00109 0.00495
In13 0.00062 0.00081 0.00563
In14 -0.00035 0.00002 -0.00107
In15 -0.00210 -0.00090 -0.00519
In16 -0.00096 0.00155 -0.00044

Ni11 moved by 0.01500 0.00000 -0.00012
Si1 0.00134 0.00009 -0.00130
Si2 -0.00072 -0.00010 0.00092
Si3 0.00082 0.00006 -0.00054
Si4 -0.00105 0.00010 0.00079
Si5 0.00004 0.00006 -0.00068
Si6 -0.00001 -0.00004 0.00052
Si7 0.00033 0.00002 0.00134
Si8 -0.00197 -0.00020 -0.00573
Si9 0.01322 0.01432 0.01107
Si10 -0.00006 -0.00005 -0.00110
Si11 0.00031 0.00046 -0.00293
Si12 0.08470 -0.00012 0.00697
Si13 0.00052 0.00035 -0.00098
Si14 -0.00042 -0.00036 0.00110
Si15 0.00066 -0.00008 -0.00015
Si16 -0.00097 -0.00008 0.00049
Si17 0.00050 -0.00015 -0.00041
Si18 -0.00022 0.00015 0.00051
Si19 0.00030 -0.00002 0.00104
Si20 0.00044 0.00007 0.00021
Si21 0.01376 -0.01502 0.01162
Si22 -0.00017 -0.00019 -0.00052
Si23 0.00126 -0.00034 -0.00214
Si24 -0.00111 0.00042 0.00222
Ni1 0.00003 -0.00023 0.00161
Ni2 0.00002 0.00014 -0.00144
Ni3 -0.00007 0.00082 0.00130
Ni4 0.00130 0.00152 -0.00069
Ni5 0.00026 0.00005 0.00128
Ni6 -0.00042 -0.00009 -0.00136
Ni7 0.00115 -0.00012 -0.00213
Ni8 0.01861 -0.02290 -0.00772
Ni9 -0.00013 0.00006 -0.00154
Ni10 -0.00013 -0.00003 0.00024
Ni11 -0.14931 0.00145 -0.00829
Ni12 -0.00093 -0.00077 -0.00028
Ni13 0.00025 -0.00012 0.00148
Ni14 -0.00026 0.00028 -0.00130
Ni15 -0.00035 -0.00067 0.00100
Ni16 0.00160 -0.00128 -0.00069
Ni17 0.00067 0.00022 0.00109
Ni18 -0.00045 -0.00018 -0.00089
Ni19 0.00056 -0.00065 -0.00211
Ni20 0.01937 0.02430 -0.00784
Ni21 0.00014 -0.00014 -0.00102
Ni22 -0.00021 -0.00025 0.00008
Ni23 -0.00040 0.00095 0.00086
Ni24 -0.00062 -0.00060 -0.00022
In1 -0.00002 0.00011 -0.00014
In2 -0.00347 0.00022 -0.00079
In3 0.00295 -0.00043 0.00036
In4 -0.00162 0.00116 0.00404
In5 -0.00147 -0.00421 0.00799
In6 0.00205 0.00144 -0.00314
In7 0.00064 0.00006 -0.00320
In8 -0.00161 -0.00155 0.00150
In9 0.00086 0.00120 -0.00414
In10 -0.00006 -0.00010 -0.00008
In11 0.00128 -0.00104 -0.00423
In12 -0.00079 -0.00110 0.00412
In13 0.00061 0.00423 0.00962
In14 0.00060 -0.00126 0.00026
In15 -0.00074 -0.00080 -0.00540
In16 -0.00135 0.00096 -0.00052

Ni11 moved by -0.01500 0.00000 0.00012
Si1 0.00024 0.00012 -0.00064
Si2 -0.00084 -0.00011 0.00100
Si3 0.00085 -0.00005 -0.00047
Si4 -0.00062 -0.00011 0.00022
Si5 0.00019 -0.00001 -0.00040
Si6 -0.00021 -0.00001 0.00057
Si7 0.00048 0.00001 0.00152
Si8 0.00098 0.00018 0.00330
Si9 -0.01272 -0.01366 -0.00858
Si10 -0.00026 0.00003 -0.00096
Si11 0.00035 0.00040 -0.00289
Si12 -0.08265 -0.00072 -0.00179
Si13 0.00032 0.00031 -0.00105
Si14 -0.00043 -0.00030 0.00093
Si15 0.00073 0.00003 -0.00020
Si16 -0.00041 0.00013 -0.00013
Si17 -0.00002 -0.00014 -0.00053
Si18 -0.00026 0.00014 0.00043
Si19 0.00041 0.00007 0.00109
Si20 -0.00117 -0.00013 -0.00236
Si21 -0.01320 0.01483 -0.01025
Si22 -0.00020 -0.00027 -0.00039
Si23 0.00134 -0.00043 -0.00195
Si24 -0.00147 0.00036 0.00194
Ni1 -0.00002 -0.00006 0.00144
Ni2 -0.00003 0.00015 -0.00161
Ni3 0.00036 -0.00101 0.00159
Ni4 -0.00107 -0.00139 0.00044
Ni5 0.00039 0.00008 0.00113
Ni6 -0.00022 -0.00005 -0.00108
Ni7 0.00108 -0.00017 -0.00185
Ni8 -0.02087 0.02428 0.01215
Ni9 -0.00016 0.00012 -0.00135
Ni10 -0.00010 -0.00006 0.00003
Ni11 0.14827 0.00005 0.00772
Ni12 -0.00090 -0.00071 -0.00058
Ni13 0.00026 -0.00042 0.00128
Ni14 -0.00025 0.00027 -0.00147
Ni15 0.00007 0.00107 0.00092
Ni16 -0.00114 0.00169 0.00053
Ni17 0.00071 0.00021 0.00096
Ni18 -0.00093 -0.00025 -0.00116
Ni19 0.00056 -0.00058 -0.00217
Ni20 -0.02052 -0.02418 0.01262
Ni21 0.00014 -0.00024 -0.00090
Ni22 -0.00024 -0.00019 0.00010
Ni23 0.00174 0.00024 -0.00038
Ni24 -0.00068 -0.00060 -0.00034
In1 0.00002 -0.00011 0.00014
In2 -0.00358 0.00038 -0.00080
In3 0.00409 -0.00017 0.00123
In4 -0.00121 0.00091 0.00426
In5 0.00013 0.00398 -0.00146
In6 0.00201 0.00156 -0.00332
In7 0.00073 0.00024 -0.00337
In8 -0.00245 -0.00144 0.00487
In9 0.00093 0.00100 -0.00387
In10 0.00006 0.00010 0.00008
In11 0.00156 -0.00104 -0.00409
In12 -0.00101 -0.00109 0.00391
In13 0.00078 -0.00266 0.00149
In14 0.00051 -0.00147 0.00027
In15 -0.00065 -0.00087 -0.00577
In16 0.00022 0.00177 0.00000

Ni11 moved by -0.00003 0.01500 -0.00007
Si1 0.00066 0.00077 -0.00088
Si2 -0.00072 -0.00008 0.00090
Si3 0.00085 -0.00001 -0.00054
Si4 -0.00079 -0.00007 0.00031
Si5 0.00010 0.00003 -0.00056
Si6 -0.00010 0.00013 0.00055
Si7 0.00035 0.00003 0.00145
Si8 -0.00031 0.00418 -0.00158
Si9 0.01903 0.03709 0.01659
Si10 -0.00013 0.00002 -0.00100
Si11 0.00035 0.00044 -0.00299
Si12 -0.00075 0.00049 0.00340
Si13 0.00035 0.00046 -0.00099
Si14 -0.00042 -0.00033 0.00095
Si15 0.00068 -0.00006 -0.00021
Si16 -0.00057 0.00015 0.00039
Si17 0.00024 0.00002 -0.00045
Si18 -0.00025 0.00018 0.00051
Si19 0.00034 0.00007 0.00105
Si20 -0.00024 -0.00181 -0.00122
Si21 -0.01781 0.03484 -0.01530
Si22 -0.00014 -0.00028 -0.00042
Si23 0.00129 -0.00031 -0.00200
Si24 -0.00131 -0.00159 0.00147
Ni1 -0.00016 0.00008 0.00137
Ni2 -0.00011 0.00013 -0.00154
Ni3 -0.00029 0.00109 0.00289
Ni4 -0.00010 -0.00002 0.00189
Ni5 0.00034 0.00004 0.00116
Ni6 -0.00031 -0.00028 -0.00112
Ni7 0.00109 -0.00014 -0.00216
Ni8 -0.02017 0.02575 0.01596
Ni9 -0.00010 0.00003 -0.00144
Ni10 -0.00016 -0.00005 0.00016
Ni11 0.00213 -0.15068 0.00424
Ni12 -0.00095 -0.00082 -0.00045
Ni13 0.00048 -0.00010 0.00137
Ni14 -0.00024 0.00031 -0.00138
Ni15 0.00017 0.00114 -0.00055
Ni16 0.00043 0.00012 -0.00188
Ni17 0.00070 0.00022 0.00100
Ni18 -0.00070 -0.00046 -0.00107
Ni19 0.00055 -0.00059 -0.00212
Ni20 0.01836 0.02633 -0.01209
Ni21 0.00014 -0.00018 -0.00095
Ni22 -0.00025 -0.00022 0.00018
Ni23 0.00025 0.00996 0.00056
Ni24 -0.00063 -0.00066 -0.00041
In1 -0.00006 -0.00002 0.00007
In2 -0.00364 0.00026 -0.00090
In3 0.00341 -0.00017 0.00012
In4 -0.00075 0.00084 0.00524
In5 -0.00202 0.00934 -0.00615
In6 0.00212 0.00156 -0.00324
In7 0.00057 0.00018 -0.00337
In8 -0.00211 -0.00110 0.00289
In9 0.00087 0.00106 -0.00400
In10 0.00004 -0.00003 0.00001
In11 0.00147 -0.00096 -0.00394
In12 -0.00062 -0.00089 0.00401
In13 0.00098 0.00602 0.01145
In14 0.00060 -0.00137 0.00029
In15 -0.00074 -0.00092 -0.00559
In16 -0.00131 0.00085 0.00006

Ni11 moved by 0.00003 -0.01500 0.00007
Si1 0.00095 -0.00056 -0.00104
Si2 -0.00083 -0.00013 0.00101
Si3 0.00083 0.00002 -0.00047
Si4 -0.00088 0.00007 0.00069
Si5 0.00013 0.00002 -0.00051
Si6 -0.00012 -0.00019 0.00055
Si7 0.00046 0.00000 0.00141
Si8 -0.00067 -0.00420 -0.00118
Si9 -0.01717 -0.03450 -0.01303
Si10 -0.00019 -0.00004 -0.00106
Si11 0.00030 0.00042 -0.00283
Si12 -0.00027 -0.00135 0.00239
Si13 0.00049 0.00020 -0.00107
Si14 -0.00043 -0.00033 0.00109
Si15 0.00070 0.00001 -0.00014
Si16 -0.00081 -0.00012 -0.00005
Si17 0.00023 -0.00031 -0.00050
Si18 -0.00022 0.00011 0.00042
Si19 0.00037 -0.00001 0.00109
Si20 -0.00052 0.00176 -0.00090
Si21 0.01975 -0.03687 0.01776
Si22 -0.00024 -0.00019 -0.00050
Si23 0.00131 -0.00046 -0.00210
Si24 -0.00129 0.00238 0.00281
Ni1 0.00015 -0.00038 0.00168
Ni2 0.00009 0.00016 -0.00151
Ni3 0.00058 -0.00135 -0.00002
Ni4 0.00031 0.00015 -0.00215
Ni5 0.00031 0.00009 0.00126
Ni6 -0.00033 0.00015 -0.00133
Ni7 0.00115 -0.00015 -0.00181
Ni8 0.01677 -0.02449 -0.01133
Ni9 -0.00019 0.00015 -0.00145
Ni10 -0.00007 -0.00005 0.00011
Ni11 0.00009 0.15192 -0.00680
Ni12 -0.00089 -0.00066 -0.00042
Ni13 0.00001 -0.00044 0.00140
Ni14 -0.00027 0.00024 -0.00139
Ni15 -0.00045 -0.00068 0.00245
Ni16 0.00000 0.00028 0.00170
Ni17 0.00067 0.00021 0.00105
Ni18 -0.00069 0.00002 -0.00096
Ni19 0.00057 -0.00063 -0.00216
Ni20 -0.02069 -0.02607 0.01706
Ni21 0.00013 -0.00020 -0.00097
Ni22 -0.00020 -0.00022 0.00000
Ni23 0.00097 -0.00874 -0.00007
Ni24 -0.00068 -0.00054 -0.00014
In1 0.00005 0.00002 -0.00008
In2 -0.00340 0.00035 -0.00069
In3 0.00363 -0.00044 0.00147
In4 -0.00207 0.00122 0.00307
In5 0.00040 -0.00917 0.01209
In6 0.00195 0.00143 -0.00322
In7 0.00079 0.00011 -0.00321
In8 -0.00195 -0.00189 0.00356
In9 0.00092 0.00114 -0.00402
In10 -0.00004 0.00003 -0.00001
In11 0.00137 -0.00112 -0.00437
In12 -0.00118 -0.00130 0.00402
In13 0.00017 -0.00470 -0.00069
In14 0.00051 -0.00136 0.00024
In15 -0.00065 -0.00074 -0.00559
In16 0.00026 0.00190 -0.00064

Ni11 moved by -0.00020 -0.00066 0.01498
Si1 0.00111 0.00013 -0.00062
Si2 -0.00098 -0.00018 0.00093
Si3 0.00086 0.00002 -0.00040
Si4 -0.00102 0.00030 -0.00009
Si5 0.00004 0.00002 -0.00136
Si6 -0.00024 -0.00004 0.00047
Si7 0.00046 -0.00012 0.00145
Si8 -0.00060 -0.00010 0.00565
Si9 0.01166 0.01398 0.01297
Si10 -0.00023 0.00008 -0.00101
Si11 0.00029 0.00021 -0.00281
Si12 -0.00886 0.00027 0.00184
Si13 0.00138 0.00030 -0.00099
Si14 -0.00041 -0.00028 0.00095
Si15 0.00079 -0.00002 -0.00018
Si16 -0.00084 -0.00026 -0.00045
Si17 0.00008 -0.00016 0.00000
Si18 -0.00007 0.00017 0.00060
Si19 0.00030 0.00009 0.00111
Si20 0.00049 -0.00008 -0.00199
Si21 0.01400 -0.01808 0.01461
Si22 -0.00014 -0.00041 -0.00038
Si23 0.00117 -0.00035 -0.00231
Si24 -0.00093 0.00077 0.00431
Ni1 0.00028 -0.00066 0.00226
Ni2 -0.00001 0.00026 -0.00114
Ni3 -0.00080 0.00264 0.00571
Ni4 0.00089 0.00072 0.00152
Ni5 0.00033 0.00011 0.00165
Ni6 -0.00029 -0.00005 0.00081
Ni7 0.00105 -0.00032 -0.00185
Ni8 -0.00946 0.01299 -0.00033
Ni9 -0.00018 0.00016 -0.00128
Ni10 0.00013 -0.00004 -0.00022
Ni11 -0.00540 0.01269 -0.05924
Ni12 -0.00077 -0.00075 -0.00095
Ni13 0.00050 0.00016 0.00212
Ni14 -0.00020 0.00019 -0.00109
Ni15 -0.00105 -0.00243 0.00525
Ni16 0.00089 -0.00040 0.00188
Ni17 0.00074 0.00015 0.00067
Ni18 -0.00053 -0.00020 -0.00092
Ni19 0.00049 -0.00064 -0.00181
Ni20 -0.01139 -0.01597 0.00193
Ni21 0.00002 -0.00032 -0.00099
Ni22 -0.00007 -0.00019 0.00007
Ni23 0.00131 0.00009 -0.00271
Ni24 -0.00054 -0.00065 0.00005
In1 0.00010 0.00029 -0.00021
In2 -0.00393 0.00041 -0.00187
In3 0.00133 -0.00052 0.00005
In4 -0.00114 0.00064 0.00221
In5 0.00215 -0.00854 0.01307
In6 0.00232 0.00187 -0.00323
In7 0.00035 0.00005 -0.00314
In8 0.00203 0.00066 0.00496
In9 0.00082 0.00138 -0.00390
In10 0.00012 -0.00029 -0.00025
In11 0.00143 -0.00105 -0.00340
In12 -0.00166 -0.00117 0.00455
In13 0.00196 0.00364 0.01205
In14 0.00079 -0.00156 0.00067
In15 -0.00048 -0.00102 -0.00532
In16 -0.00043 0.00141 0.00005

Ni11 moved by 0.00020 0.00066 -0.01498
Si1 0.00059 0.00008 -0.00124
Si2 -0.00058 -0.00003 0.00098
Si3 0.00082 0.00001 -0.00060
Si4 -0.00065 -0.00029 0.00108
Si5 0.00018 0.00004 0.00025
Si6 0.00002 -0.00001 0.00062
Si7 0.00035 0.00014 0.00142
Si8 -0.00109 0.00009 -0.00720
Si9 -0.01100 -0.01334 -0.01092
Si10 -0.00008 -0.00011 -0.00104
Si11 0.00036 0.00064 -0.00300
Si12 0.00807 -0.00113 0.00431
Si13 -0.00054 0.00036 -0.00107
Si14 -0.00044 -0.00038 0.00109
Si15 0.00059 -0.00004 -0.00017
Si16 -0.00053 0.00029 0.00078
Si17 0.00040 -0.00013 -0.00093
Si18 -0.00040 0.00012 0.00033
Si19 0.00040 -0.00004 0.00103
Si20 -0.00122 0.00002 -0.00012
Si21 -0.01310 0.01761 -0.01359
Si22 -0.00022 -0.00005 -0.00053
Si23 0.00143 -0.00042 -0.00178
Si24 -0.00167 0.00001 -0.00018
Ni1 -0.00028 0.00035 0.00081
Ni2 0.00000 0.00004 -0.00191
Ni3 0.00108 -0.00286 -0.00281
Ni4 -0.00060 -0.00058 -0.00175
Ni5 0.00031 0.00002 0.00076
Ni6 -0.00036 -0.00008 -0.00328
Ni7 0.00118 0.00003 -0.00216
Ni8 0.00724 -0.01279 0.00420
Ni9 -0.00010 0.00002 -0.00162
Ni10 -0.00036 -0.00006 0.00050
Ni11 0.00756 -0.01095 0.05931
Ni12 -0.00106 -0.00072 0.00009
Ni13 0.00000 -0.00070 0.00066
Ni14 -0.00030 0.00036 -0.00168
Ni15 0.00076 0.00285 -0.00334
Ni16 -0.00037 0.00078 -0.00201
Ni17 0.00064 0.00028 0.00138
Ni18 -0.00084 -0.00023 -0.00112
Ni19 0.00063 -0.00059 -0.00248
Ni20 0.01015 0.01714 0.00225
Ni21 0.00026 -0.00006 -0.00094
Ni22 -0.00038 -0.00025 0.00011
Ni23 0.00001 0.00110 0.00323
Ni24 -0.00076 -0.00054 -0.00060
In1 -0.00010 -0.00028 0.00021
In2 -0.00309 0.00018 0.00030
In3 0.00569 -0.00009 0.00153
In4 -0.00171 0.00143 0.00611
In5 -0.00371 0.00883 -0.00687
In6 0.00174 0.00111 -0.00322
In7 0.00101 0.00024 -0.00344
In8 -0.00606 -0.00371 0.00124
In9 0.00096 0.00080 -0.00410
In10 -0.00012 0.00028 0.00024
In11 0.00141 -0.00102 -0.00491
In12 -0.00014 -0.00101 0.00349
In13 -0.00071 -0.00233 -0.00110
In14 0.00032 -0.00117 -0.00014
In15 -0.00092 -0.00064 -0.00584
In16 -0.00064 0.00136 -0.00061

Ni13 moved by 0.01500 0.00000 -0.00012
Si1 0.00291 -0.00056 0.00227
Si2 -0.00078 -0.00013 0.00016
Si3 0.00143 0.00005 -0.00043
Si4 -0.00189 0.00012 -0.00022
Si5 0.01132 0.01100 0.00785
Si6 -0.00008 -0.00156 0.00037
Si7 0.00032 -0.00006 0.00127
Si8 -0.00110 0.00050 -0.00179
Si9 0.00023 0.00000 0.00163
Si10 -0.00012 -0.00001 -0.00111
Si11 0.00035 0.00041 -0.00290
Si12 -0.00043 -0.00048 0.00253
Si13 0.00249 0.00087 0.00211
Si14 -0.00046 -0.00031 0.00028
Si15 0.00072 -0.00006 -0.00002
Si16 0.09740 -0.00017 -0.00424
Si17 0.01137 -0.01064 0.00783
Si18 -0.00016 0.00169 0.00026
Si19 0.00033 0.00010 0.00092
Si20 -0.00096 -0.00061 -0.00129
Si21 0.00098 0.00025 0.00032
Si22 -0.00020 -0.00024 -0.00046
Si23 0.00135 -0.00039 -0.00210
Si24 -0.00137 0.00040 0.00166
Ni1 -0.00197 -0.00017 0.00061
Ni2 0.00066 0.00017 -0.00075
Ni3 0.00106 -0.00018 -0.00102
Ni4 0.00079 0.00007 -0.00036
Ni5 0.00020 0.00074 0.00075
Ni6 0.02800 -0.02540 -0.00971
Ni7 0.00108 -0.00013 -0.00190
Ni8 -0.00078 0.00016 0.00084
Ni9 -0.00020 0.00006 -0.00136
Ni10 -0.00018 -0.00005 0.00076
Ni11 0.00092 0.00098 0.00068
Ni12 -0.00092 -0.00073 -0.00038
Ni13 -0.19017 -0.00044 0.03447
Ni14 -0.00113 0.00031 0.00073
Ni15 0.00427 0.00032 0.01314
Ni16 0.00226 0.00015 -0.02228
Ni17 0.00058 -0.00047 0.00058
Ni18 0.02727 0.02526 -0.00992
Ni19 0.00052 -0.00061 -0.00210
Ni20 -0.00227 0.00059 0.00290
Ni21 0.00009 -0.00018 -0.00054
Ni22 -0.00042 -0.00024 0.00051
Ni23 0.00064 0.00036 0.00056
Ni24 -0.00064 -0.00066 -0.00024
In1 0.00100 0.00000 0.00073
In2 -0.00359 0.00031 -0.00075
In3 0.00364 -0.00027 0.00080
In4 -0.00145 0.00108 0.00409
In5 -0.00058 -0.00017 0.00345
In6 0.00207 0.00144 -0.00322
In7 0.00065 0.00020 -0.00327
In8 -0.00218 -0.00150 0.00334
In9 0.00085 0.00110 -0.00399
In10 0.00582 -0.00010 -0.02190
In11 0.00148 -0.00111 -0.00412
In12 -0.00087 -0.00111 0.00405
In13 0.00069 0.00089 0.00550
In14 0.00058 -0.00132 0.00032
In15 -0.00075 -0.00085 -0.00562
In16 -0.00066 0.00137 -0.00027

Ni13 moved by -0.01500 0.00000 0.00012
Si1 -0.00140 0.00073 -0.00420
Si2 -0.00078 -0.00007 0.00175
Si3 0.00025 -0.00004 -0.00058
Si4 0.00026 -0.00013 0.00127
Si5 -0.01098 -0.01038 -0.00860
Si6 -0.00015 0.00151 0.00074
Si7 0.00049 0.00009 0.00159
Si8 0.00029 -0.00050 -0.00109
Si9 0.00009 0.00003 0.00044
Si10 -0.00019 -0.00001 -0.00095
Si11 0.00031 0.00045 -0.00291
Si12 -0.00023 -0.00037 0.00330
Si13 -0.00168 -0.00018 -0.00416
Si14 -0.00039 -0.00036 0.00175
Si15 0.00067 0.00000 -0.00032
Si16 -0.09391 0.00019 0.00340
Si17 -0.01078 0.00980 -0.00844
Si18 -0.00032 -0.00140 0.00069
Si19 0.00039 -0.00006 0.00121
Si20 0.00025 0.00054 -0.00087
Si21 -0.00062 0.00021 0.00061
Si22 -0.00017 -0.00022 -0.00045
Si23 0.00126 -0.00039 -0.00200
Si24 -0.00123 0.00037 0.00245
Ni1 0.00204 -0.00013 0.00236
Ni2 -0.00065 0.00013 -0.00227
Ni3 -0.00080 0.00000 0.00386
Ni4 -0.00057 0.00002 0.00008
Ni5 0.00044 -0.00059 0.00165
Ni6 -0.02890 0.02665 0.00766
Ni7 0.00115 -0.00016 -0.00208
Ni8 -0.00146 0.00013 0.00311
Ni9 -0.00008 0.00012 -0.00154
Ni10 -0.00006 -0.00004 -0.00047
Ni11 0.00092 0.00050 0.00017
Ni12 -0.00091 -0.00076 -0.00048
Ni13 0.18646 -0.00010 -0.03184
Ni14 0.00062 0.00024 -0.00344
Ni15 -0.00464 0.00006 -0.01169
Ni16 -0.00189 0.00029 0.02190
Ni17 0.00080 0.00089 0.00146
Ni18 -0.02889 -0.02707 0.00826
Ni19 0.00060 -0.00061 -0.00218
Ni20 0.00118 0.00064 0.00141
Ni21 0.00019 -0.00020 -0.00138
Ni22 -0.00004 -0.00020 -0.00033
Ni23 0.00067 0.00084 -0.00003
Ni24 -0.00067 -0.00053 -0.00031
In1 -0.00106 0.00001 -0.00076
In2 -0.00346 0.00030 -0.00083
In3 0.00341 -0.00034 0.00078
In4 -0.00138 0.00100 0.00422
In5 -0.00079 -0.00013 0.00312
In6 0.00199 0.00155 -0.00325
In7 0.00072 0.00010 -0.00330
In8 -0.00188 -0.00149 0.00312
In9 0.00095 0.00109 -0.00403
In10 -0.00596 0.00010 0.02256
In11 0.00135 -0.00097 -0.00419
In12 -0.00092 -0.00108 0.00398
In13 0.00070 0.00077 0.00567
In14 0.00054 -0.00141 0.00022
In15 -0.00065 -0.00081 -0.00556
In16 -0.00046 0.00136 -0.00027

Ni13 moved by -0.00003 0.01500 -0.00007
Si1 0.00395 0.01437 -0.00897
Si2 -0.00061 -0.00011 0.00086
Si3 0.00083 -0.00010 -0.00051
Si4 -0.00088 -0.00440 0.00056
Si5 0.01453 0.02939 0.01365
Si6 -0.00016 0.00102 0.00188
Si7 0.00042 0.00003 0.00143
Si8 -0.00068 0.00053 -0.00193
Si9 0.00013 0.00080 0.00100
Si10 -0.00016 -0.00005 -0.00100
Si11 0.00030 0.00048 -0.00289
Si12 -0.00050 -0.00044 0.00291
Si13 -0.00283 0.01331 0.00540
Si14 -0.00067 -0.00031 0.00115
Si15 0.00070 0.00005 -0.00016
Si16 -0.00126 -0.00227 0.00016
Si17 -0.01263 0.02635 -0.01345
Si18 -0.00018 0.00121 -0.00084
Si19 0.00037 0.00003 0.00106
Si20 -0.00012 0.00049 -0.00050
Si21 0.00023 0.00104 0.00046
Si22 -0.00016 -0.00026 -0.00045
Si23 0.00132 -0.00037 -0.00212
Si24 -0.00109 0.00036 0.00215
Ni1 -0.00011 0.01615 0.00156
Ni2 0.00005 0.00007 -0.00145
Ni3 0.00006 -0.00274 0.00140
Ni4 0.00010 -0.00144 -0.00020
Ni5 0.00070 0.00020 -0.00042
Ni6 -0.03129 0.03392 0.01001
Ni7 0.00112 -0.00017 -0.00203
Ni8 -0.00108 -0.00004 0.00195
Ni9 -0.00010 0.00004 -0.00147
Ni10 -0.00011 0.00017 0.00009
Ni11 0.00107 0.00090 0.00087
Ni12 -0.00091 -0.00071 -0.00052
Ni13 0.00096 -0.14100 0.00106
Ni14 -0.00022 -0.00043 -0.00138
Ni15 -0.00015 -0.00612 0.00103
Ni16 0.00016 -0.00943 0.00030
Ni17 0.00033 0.00034 0.00276
Ni18 0.02896 0.03267 -0.01195
Ni19 0.00053 -0.00065 -0.00216
Ni20 -0.00059 0.00014 0.00211
Ni21 0.00012 0.00011 -0.00099
Ni22 -0.00023 -0.00026 0.00010
Ni23 0.00054 0.00076 -0.00019
Ni24 -0.00067 -0.00059 -0.00016
In1 -0.00005 -0.00045 -0.00010
In2 -0.00347 0.00026 -0.00079
In3 0.00356 -0.00032 0.00078
In4 -0.00137 0.00109 0.00419
In5 -0.00068 0.00002 0.00329
In6 0.00199 0.00150 -0.00324
In7 0.00067 0.00014 -0.00331
In8 -0.00208 -0.00149 0.00330
In9 0.00083 0.00118 -0.00403
In10 -0.00001 -0.00270 -0.00013
In11 0.00141 -0.00105 -0.00414
In12 -0.00088 -0.00111 0.00405
In13 0.00074 0.00065 0.00557
In14 0.00052 -0.00136 0.00031
In15 -0.00067 -0.00081 -0.00560
In16 -0.00061 0.00138 -0.00033

Ni13 moved by 0.00003 -0.01500 0.00007
Si1 -0.00248 -0.01308 0.00597
Si2 -0.00095 -0.00010 0.00106
Si3 0.00084 0.00012 -0.00049
Si4 -0.00088 0.00438 0.00052
Si5 -0.01306 -0.02733 -0.01353
Si6 -0.00004 -0.00110 -0.00079
Si7 0.00039 0.00000 0.00143
Si8 -0.00013 -0.00052 -0.00090
Si9 0.00019 -0.00078 0.00108
Si10 -0.00015 0.00003 -0.00106
Si11 0.00036 0.00038 -0.00293
Si12 -0.00016 -0.00042 0.00291
Si13 0.00360 -0.01373 -0.00848
Si14 -0.00019 -0.00035 0.00088
Si15 0.00069 -0.00010 -0.00018
Si16 -0.00057 0.00233 0.00021
Si17 0.01433 -0.02860 0.01372
Si18 -0.00027 -0.00089 0.00178
Si19 0.00034 0.00001 0.00107
Si20 -0.00060 -0.00058 -0.00161
Si21 0.00015 -0.00059 0.00047
Si22 -0.00021 -0.00020 -0.00046
Si23 0.00129 -0.00040 -0.00197
Si24 -0.00152 0.00040 0.00195
Ni1 -0.00008 -0.01644 0.00157
Ni2 -0.00003 0.00022 -0.00155
Ni3 0.00024 0.00257 0.00144
Ni4 0.00012 0.00153 -0.00014
Ni5 -0.00006 -0.00006 0.00286
Ni6 0.02918 -0.03271 -0.01181
Ni7 0.00110 -0.00012 -0.00194
Ni8 -0.00116 0.00033 0.00198
Ni9 -0.00017 0.00013 -0.00143
Ni10 -0.00012 -0.00027 0.00018
Ni11 0.00077 0.00057 0.00000
Ni12 -0.00092 -0.00077 -0.00034
Ni13 0.00098 0.14039 -0.00044
Ni14 -0.00028 0.00099 -0.00136
Ni15 -0.00013 0.00650 0.00106
Ni16 0.00018 0.00987 -0.00003
Ni17 0.00105 0.00008 -0.00067
Ni18 -0.03182 -0.03445 0.01053
Ni19 0.00059 -0.00058 -0.00212
Ni20 -0.00050 0.00109 0.00214
Ni21 0.00015 -0.00049 -0.00094
Ni22 -0.00022 -0.00018 0.00009
Ni23 0.00077 0.00044 0.00074
Ni24 -0.00063 -0.00060 -0.00040
In1 0.00000 0.00044 0.00007
In2 -0.00358 0.00035 -0.00079
In3 0.00349 -0.00029 0.00081
In4 -0.00146 0.00099 0.00412
In5 -0.00069 -0.00032 0.00329
In6 0.00208 0.00149 -0.00322
In7 0.00070 0.00016 -0.00326
In8 -0.00198 -0.00150 0.00316
In9 0.00096 0.00101 -0.00399
In10 0.00001 0.00270 -0.00004
In11 0.00142 -0.00102 -0.00418
In12 -0.00091 -0.00109 0.00398
In13 0.00064 0.00101 0.00559
In14 0.00059 -0.00137 0.00022
In15 -0.00073 -0.00086 -0.00558
In16 -0.00050 0.00136 -0.00021

Ni13 moved by -0.00020 -0.00066 0.01498
Si1 -0.00070 -0.01012 0.00697
Si2 -0.00151 -0.00047 0.00116
Si3 0.00232 -0.00001 -0.00008
Si4 -0.00070 0.00023 0.00155
Si5 0.00651 0.00730 0.01095
Si6 0.00088 -0.00445 0.00089
Si7 0.00038 -0.00013 0.00177
Si8 -0.00006 -0.00101 -0.00063
Si9 0.00046 0.00002 0.00157
Si10 -0.00004 0.00007 -0.00100
Si11 0.00038 0.00047 -0.00301
Si12 -0.00049 -0.00089 0.00369
Si13 -0.00062 0.00894 0.00588
Si14 -0.00109 0.00002 0.00115
Si15 -0.00008 -0.00001 -0.00066
Si16 -0.01199 0.00019 0.00468
Si17 0.00785 -0.00967 0.01221
Si18 0.00070 0.00451 0.00096
Si19 0.00037 0.00009 0.00146
Si20 -0.00005 0.00093 -0.00042
Si21 0.00014 0.00009 0.00118
Si22 -0.00020 -0.00024 -0.00052
Si23 0.00122 -0.00049 -0.00227
Si24 -0.00143 0.00080 0.00282
Ni1 -0.00078 -0.00091 -0.00092
Ni2 0.00064 0.00014 -0.00076
Ni3 -0.00098 0.00009 0.00025
Ni4 0.00085 0.00009 -0.00051
Ni5 0.00019 -0.00099 0.00550
Ni6 -0.00728 0.01003 -0.00707
Ni7 0.00127 -0.00017 -0.00222
Ni8 -0.00212 0.00007 0.00144
Ni9 -0.00073 0.00006 -0.00267
Ni10 0.00017 -0.00002 0.00131
Ni11 0.00104 0.00071 0.00114
Ni12 -0.00083 -0.00074 -0.00013
Ni13 0.03505 0.00619 -0.12146
Ni14 0.00181 0.00028 -0.00604
Ni15 0.00578 0.00055 0.01596
Ni16 -0.01704 0.00098 0.04220
Ni17 0.00064 0.00130 0.00515
Ni18 -0.01081 -0.01380 -0.00557
Ni19 0.00028 -0.00059 -0.00218
Ni20 0.00044 0.00065 -0.00414
Ni21 0.00017 -0.00017 -0.00175
Ni22 0.00062 -0.00025 -0.00127
Ni23 0.00086 0.00062 0.00098
Ni24 -0.00060 -0.00064 0.00007
In1 0.00110 0.00000 0.00029
In2 -0.00361 0.00027 -0.00085
In3 0.00343 -0.00035 0.00101
In4 -0.00162 0.00107 0.00436
In5 -0.00034 -0.00004 0.00364
In6 0.00214 0.00147 -0.00328
In7 0.00065 0.00020 -0.00308
In8 -0.00210 -0.00185 0.00327
In9 0.00104 0.00115 -0.00399
In10 -0.01154 0.00029 0.03175
In11 0.00131 -0.00098 -0.00417
In12 -0.00092 -0.00116 0.00388
In13 0.00042 0.00079 0.00515
In14 0.00049 -0.00139 0.00006
In15 -0.00085 -0.00088 -0.00554
In16 -0.00052 0.00180 -0.00011

Ni13 moved by 0.00020 0.00066 -0.01498
Si1 0.00210 0.01127 -0.00944
Si2 -0.00006 0.00027 0.00072
Si3 -0.00065 0.00003 -0.00094
Si4 -0.00097 -0.00024 -0.00061
Si5 -0.00608 -0.00682 -0.01180
Si6 -0.00104 0.00434 0.00025
Si7 0.00043 0.00016 0.00108
Si8 -0.00077 0.00108 -0.00230
Si9 -0.00013 0.00000 0.00052
Si10 -0.00027 -0.00009 -0.00106
Si11 0.00027 0.00040 -0.00281
Si12 -0.00015 0.00006 0.00215
Si13 0.00134 -0.00900 -0.00830
Si14 0.00023 -0.00069 0.00086
Si15 0.00144 -0.00004 0.00036
Si16 0.01034 -0.00014 -0.00390
Si17 -0.00704 0.00873 -0.01278
Si18 -0.00112 -0.00417 0.00003
Si19 0.00034 -0.00005 0.00065
Si20 -0.00069 -0.00109 -0.00177
Si21 0.00023 0.00038 -0.00035
Si22 -0.00017 -0.00022 -0.00039
Si23 0.00140 -0.00029 -0.00181
Si24 -0.00116 -0.00006 0.00130
Ni1 0.00082 0.00061 0.00389
Ni2 -0.00062 0.00015 -0.00218
Ni3 0.00127 -0.00027 0.00257
Ni4 -0.00061 0.00001 0.00016
Ni5 0.00042 0.00108 -0.00304
Ni6 0.00688 -0.01039 0.00457
Ni7 0.00095 -0.00012 -0.00177
Ni8 -0.00012 0.00022 0.00247
Ni9 0.00045 0.00011 -0.00023
Ni10 -0.00041 -0.00007 -0.00102
Ni11 0.00083 0.00075 -0.00028
Ni12 -0.00100 -0.00075 -0.00072
Ni13 -0.03438 -0.00656 0.12574
Ni14 -0.00230 0.00028 0.00336
Ni15 -0.00679 -0.00019 -0.01499
Ni16 0.01876 -0.00060 -0.04482
Ni17 0.00071 -0.00083 -0.00305
Ni18 0.00958 0.01349 0.00341
Ni19 0.00084 -0.00063 -0.00211
Ni20 -0.00152 0.00058 0.00862
Ni21 0.00011 -0.00020 -0.00014
Ni22 -0.00108 -0.00019 0.00143
Ni23 0.00047 0.00059 -0.00042
Ni24 -0.00071 -0.00055 -0.00061
In1 -0.00113 0.00000 -0.00026
In2 -0.00344 0.00034 -0.00073
In3 0.00362 -0.00025 0.00057
In4 -0.00122 0.00101 0.00395
In5 -0.00104 -0.00025 0.00290
In6 0.00192 0.00151 -0.00319
In7 0.00072 0.00010 -0.00349
In8 -0.00196 -0.00114 0.00318
In9 0.00076 0.00105 -0.00404
In10 0.01031 -0.00027 -0.02977
In11 0.00152 -0.00110 -0.00415
In12 -0.00087 -0.00104 0.00415
In13 0.00097 0.00086 0.00602
In14 0.00062 -0.00134 0.00048
In15 -0.00054 -0.00078 -0.00565
In16 -0.00060 0.00093 -0.00044

Ni15 moved by 0.01500 0.00000 -0.00012
Si1 0.01453 0.02464 0.00525
Si2 -0.00062 -0.00009 0.00086
Si3 0.00076 -0.00001 -0.00019
Si4 -0.00055 -0.00010 0.00095
Si5 0.00039 0.00055 0.00009
Si6 -0.00020 0.00025 0.00059
Si7 0.00035 0.00003 0.00139
Si8 0.01241 -0.02037 0.00440
Si9 0.00056 -0.00001 0.00167
Si10 -0.00024 0.00000 -0.00101
Si11 0.00029 0.00041 -0.00276
Si12 0.00062 -0.00096 0.00359
Si13 0.01385 -0.02329 0.00512
Si14 -0.00024 -0.00035 0.00092
Si15 0.00060 -0.00002 -0.00023
Si16 0.01420 -0.00010 -0.02322
Si17 0.00052 -0.00061 0.00014
Si18 -0.00033 -0.00014 0.00051
Si19 0.00030 0.00005 0.00096
Si20 0.01226 0.02098 0.00477
Si21 0.00944 0.00017 -0.01682
Si22 -0.00015 -0.00025 -0.00047
Si23 0.00125 -0.00031 -0.00199
Si24 -0.00033 0.00093 0.00265
Ni1 0.00095 -0.00011 0.00050
Ni2 -0.00008 0.00017 -0.00210
Ni3 -0.00027 -0.00019 0.00297
Ni4 0.00209 0.00009 0.00124
Ni5 0.00048 0.00001 0.00113
Ni6 -0.00079 -0.00075 -0.00147
Ni7 0.00107 -0.00018 -0.00189
Ni8 -0.00061 0.00015 0.00100
Ni9 -0.00002 0.00009 -0.00123
Ni10 -0.00014 -0.00006 -0.00002
Ni11 0.00069 0.00104 -0.00046
Ni12 -0.00092 -0.00074 -0.00055
Ni13 0.00475 -0.00025 0.00784
Ni14 -0.00031 0.00026 -0.00135
Ni15 -0.27086 -0.00135 -0.00273
Ni16 0.17912 0.00028 0.00442
Ni17 0.00085 0.00023 0.00091
Ni18 -0.00113 0.00043 -0.00143
Ni19 0.00056 -0.00062 -0.00218
Ni20 0.00477 0.00068 0.00921
Ni21 0.00027 -0.00017 -0.00081
Ni22 -0.00034 -0.00021 0.00014
Ni23 0.00059 0.00031 -0.00055
Ni24 -0.00061 -0.00056 -0.00029
In1 0.00027 -0.00002 -0.00016
In2 -0.00339 0.00025 -0.00058
In3 0.00333 -0.00032 0.00081
In4 -0.00155 0.00099 0.00414
In5 -0.00052 -0.00014 0.00367
In6 0.00192 0.00152 -0.00334
In7 0.00070 0.00017 -0.00336
In8 -0.00210 -0.00164 0.00297
In9 0.00093 0.00099 -0.00388
In10 -0.00006 0.00002 0.00079
In11 0.00132 -0.00093 -0.00416
In12 -0.00083 -0.00107 0.00393
In13 0.00090 0.00091 0.00555
In14 0.00053 -0.00140 0.00018
In15 -0.00064 -0.00089 -0.00561
In16 -0.00060 0.00156 -0.00045

Ni15 moved by -0.01500 0.00000 0.00012
Si1 -0.01272 -0.02321 -0.00669
Si2 -0.00093 -0.00011 0.00106
Si3 0.00092 0.00002 -0.00081
Si4 -0.00115 0.00008 0.00007
Si5 -0.00015 -0.00046 -0.00111
Si6 -0.00002 -0.00031 0.00050
Si7 0.00045 -0.00001 0.00148
Si8 -0.01344 0.02144 -0.00775
Si9 -0.00023 0.00003 0.00036
Si10 -0.00008 -0.00002 -0.00105
Si11 0.00037 0.00046 -0.00306
Si12 -0.00128 0.00013 0.00217
Si13 -0.01275 0.02273 -0.00667
Si14 -0.00061 -0.00031 0.00111
Si15 0.00077 -0.00003 -0.00012
Si16 -0.01559 0.00016 0.02458
Si17 -0.00003 0.00029 -0.00100
Si18 -0.00014 0.00044 0.00042
Si19 0.00041 0.00000 0.00118
Si20 -0.01317 -0.02212 -0.00737
Si21 -0.00908 0.00028 0.01694
Si22 -0.00022 -0.00021 -0.00044
Si23 0.00136 -0.00047 -0.00211
Si24 -0.00228 -0.00019 0.00138
Ni1 -0.00089 -0.00018 0.00257
Ni2 0.00007 0.00012 -0.00095
Ni3 0.00056 0.00001 -0.00010
Ni4 -0.00186 0.00000 -0.00150
Ni5 0.00016 0.00012 0.00128
Ni6 0.00016 0.00060 -0.00099
Ni7 0.00116 -0.00011 -0.00208
Ni8 -0.00168 0.00014 0.00294
Ni9 -0.00028 0.00008 -0.00168
Ni10 -0.00009 -0.00003 0.00029
Ni11 0.00114 0.00040 0.00139
Ni12 -0.00091 -0.00075 -0.00031
Ni13 -0.00408 -0.00030 -0.00462
Ni14 -0.00020 0.00029 -0.00142
Ni15 0.27021 0.00172 0.00449
Ni16 -0.17835 0.00015 -0.00476
Ni17 0.00053 0.00021 0.00114
Ni18 -0.00024 -0.00084 -0.00066
Ni19 0.00057 -0.00061 -0.00210
Ni20 -0.00609 0.00054 -0.00534
Ni21 0.00001 -0.00020 -0.00111
Ni22 -0.00011 -0.00023 0.00002
Ni23 0.00071 0.00093 0.00117
Ni24 -0.00069 -0.00063 -0.00026
In1 -0.00027 0.00002 0.00014
In2 -0.00366 0.00036 -0.00100
In3 0.00372 -0.00029 0.00078
In4 -0.00129 0.00108 0.00418
In5 -0.00085 -0.00016 0.00292
In6 0.00215 0.00146 -0.00313
In7 0.00066 0.00012 -0.00322
In8 -0.00197 -0.00135 0.00350
In9 0.00086 0.00120 -0.00414
In10 0.00006 -0.00002 -0.00079
In11 0.00151 -0.00114 -0.00415
In12 -0.00097 -0.00113 0.00410
In13 0.00050 0.00075 0.00562
In14 0.00058 -0.00132 0.00035
In15 -0.00075 -0.00077 -0.00557
In16 -0.00052 0.00117 -0.00008

Ni15 moved by -0.00003 0.01500 -0.00007
Si1 0.02592 0.04003 0.00931
Si2 -0.00050 -0.00021 0.00057
Si3 0.00084 0.00052 -0.00055
Si4 -0.00089 0.00189 0.00056
Si5 -0.00011 -0.00129 -0.00074
Si6 -0.00043 -0.00015 0.00107
Si7 0.00042 -0.00004 0.00141
Si8 -0.02144 0.03525 -0.01359
Si9 0.00016 -0.00022 0.00100
Si10 -0.00019 0.00003 -0.00104
Si11 0.00027 0.00044 -0.00289
Si12 -0.00038 -0.00135 0.00292
Si13 -0.02197 0.03671 -0.01020
Si14 -0.00072 -0.00043 0.00136
Si15 0.00069 -0.00037 -0.00019
Si16 -0.00071 -0.00370 0.00000
Si17 0.00044 -0.00160 -0.00007
Si18 0.00003 0.00002 -0.00009
Si19 0.00036 -0.00002 0.00107
Si20 0.01939 0.03453 0.01007
Si21 0.00026 0.00198 0.00056
Si22 -0.00016 -0.00021 -0.00048
Si23 0.00131 -0.00041 -0.00215
Si24 -0.00131 -0.00065 0.00198
Ni1 0.00005 -0.00285 0.00153
Ni2 -0.00001 0.00009 -0.00150
Ni3 0.00015 0.01996 0.00134
Ni4 0.00015 -0.00512 -0.00010
Ni5 0.00036 0.00040 0.00090
Ni6 -0.00012 0.00002 -0.00102
Ni7 0.00116 -0.00012 -0.00197
Ni8 -0.00120 -0.00212 0.00203
Ni9 -0.00017 -0.00015 -0.00144
Ni10 -0.00011 -0.00009 0.00016
Ni11 0.00004 0.00161 -0.00219
Ni12 -0.00087 -0.00073 -0.00056
Ni13 0.00029 -0.00659 0.00131
Ni14 -0.00024 0.00057 -0.00135
Ni15 -0.00133 -0.11503 0.00060
Ni16 -0.00021 -0.02616 -0.00002
Ni17 0.00066 0.00054 0.00137
Ni18 -0.00087 0.00006 -0.00150
Ni19 0.00052 -0.00060 -0.00219
Ni20 -0.00038 -0.00621 0.00240
Ni21 0.00016 -0.00005 -0.00096
Ni22 -0.00023 -0.00012 0.00009
Ni23 0.00158 0.00175 0.00314
Ni24 -0.00070 -0.00061 -0.00008
In1 -0.00001 0.00096 -0.00006
In2 -0.00355 0.00030 -0.00076
In3 0.00345 -0.00025 0.00084
In4 -0.00136 0.00083 0.00424
In5 -0.00072 -0.00011 0.00330
In6 0.00208 0.00157 -0.00317
In7 0.00069 0.00009 -0.00331
In8 -0.00180 -0.00138 0.00313
In9 0.00094 0.00111 -0.00398
In10 0.00002 -0.00045 0.00000
In11 0.00133 -0.00105 -0.00410
In12 -0.00102 -0.00111 0.00403
In13 0.00060 0.00096 0.00551
In14 0.00059 -0.00138 0.00029
In15 -0.00066 -0.00084 -0.00564
In16 -0.00054 0.00157 -0.00018

Ni15 moved by 0.00003 -0.01500 0.00007
Si1 -0.02252 -0.03747 -0.01028
Si2 -0.00106 0.00001 0.00135
Si3 0.00084 -0.00051 -0.00045
Si4 -0.00082 -0.00190 0.00043
Si5 0.00031 0.00140 -0.00026
Si6 0.00020 0.00009 0.00002
Si7 0.00039 0.00006 0.00145
Si8 0.01898 -0.03309 0.00968
Si9 0.00017 0.00024 0.00107
Si10 -0.00012 -0.00005 -0.00102
Si11 0.00038 0.00042 -0.00294
Si12 -0.00025 0.00054 0.00287
Si13 0.02462 -0.03836 0.00912
Si14 -0.00014 -0.00022 0.00067
Si15 0.00070 0.00031 -0.00017
Si16 -0.00054 0.00375 -0.00010
Si17 0.00001 0.00125 -0.00078
Si18 -0.00052 0.00028 0.00103
Si19 0.00035 0.00008 0.00106
Si20 -0.02177 -0.03685 -0.01326
Si21 0.00005 -0.00152 0.00075
Si22 -0.00021 -0.00026 -0.00042
Si23 0.00129 -0.00037 -0.00195
Si24 -0.00127 0.00137 0.00209
Ni1 0.00003 0.00256 0.00146
Ni2 0.00003 0.00020 -0.00155
Ni3 0.00013 -0.02016 0.00159
Ni4 0.00008 0.00522 -0.00016
Ni5 0.00028 -0.00027 0.00153
Ni6 -0.00056 -0.00028 -0.00150
Ni7 0.00106 -0.00017 -0.00199
Ni8 -0.00108 0.00242 0.00199
Ni9 -0.00012 0.00033 -0.00146
Ni10 -0.00012 0.00000 0.00012
Ni11 0.00182 -0.00020 0.00307
Ni12 -0.00096 -0.00075 -0.00030
Ni13 0.00017 0.00604 0.00130
Ni14 -0.00026 -0.00002 -0.00142
Ni15 0.00076 0.11543 0.00159
Ni16 0.00058 0.02661 -0.00011
Ni17 0.00071 -0.00011 0.00070
Ni18 -0.00055 -0.00037 -0.00066
Ni19 0.00060 -0.00062 -0.00209
Ni20 -0.00067 0.00744 0.00209
Ni21 0.00013 -0.00033 -0.00097
Ni22 -0.00022 -0.00032 0.00009
Ni23 -0.00025 -0.00048 -0.00257
Ni24 -0.00061 -0.00059 -0.00047
In1 0.00002 -0.00096 -0.00001
In2 -0.00350 0.00031 -0.00082
In3 0.00361 -0.00036 0.00074
In4 -0.00147 0.00125 0.00407
In5 -0.00065 -0.00019 0.00330
In6 0.00199 0.00142 -0.00330
In7 0.00068 0.00022 -0.00327
In8 -0.00226 -0.00162 0.00332
In9 0.00085 0.00109 -0.00404
In10 -0.00001 0.00045 0.00002
In11 0.00150 -0.00103 -0.00421
In12 -0.00078 -0.00109 0.00400
In13 0.00079 0.00071 0.00564
In14 0.00052 -0.00135 0.00025
In15 -0.00073 -0.00082 -0.00555
In16 -0.00057 0.00116 -0.00037

Ni15 moved by -0.00020 -0.00066 0.01498
Si1 0.00873 0.01558 0.00223
Si2 -0.00118 -0.00025 0.00158
Si3 0.00112 -0.00005 -0.00082
Si4 0.00015 -0.00018 0.00101
Si5 0.00032 0.00041 -0.00220
Si6 -0.00030 -0.00019 0.00085
Si7 0.00047 -0.00006 0.00171
Si8 0.00882 -0.01758 0.00492
Si9 0.00104 -0.00025 0.00097
Si10 -0.00010 -0.00003 -0.00109
Si11 0.00037 0.00048 -0.00291
Si12 0.00046 0.00003 0.00156
Si13 0.01046 -0.01844 0.00315
Si14 -0.00076 -0.00022 0.00155
Si15 0.00063 0.00004 -0.00072
Si16 -0.03186 0.00049 0.04741
Si17 0.00039 -0.00041 -0.00228
Si18 -0.00044 0.00033 0.00081
Si19 0.00045 0.00007 0.00141
Si20 0.00719 0.01481 0.00426
Si21 -0.01986 0.00037 0.03894
Si22 -0.00015 -0.00021 -0.00044
Si23 0.00129 -0.00040 -0.00202
Si24 -0.00039 0.00029 0.00065
Ni1 -0.00224 0.00007 0.00038
Ni2 0.00010 0.00015 -0.00268
Ni3 0.00161 -0.00113 -0.00388
Ni4 -0.00132 0.00024 0.00169
Ni5 0.00065 0.00018 0.00275
Ni6 -0.00057 -0.00031 0.00077
Ni7 0.00119 -0.00012 -0.00192
Ni8 -0.00378 0.00037 0.00183
Ni9 0.00004 0.00013 -0.00222
Ni10 -0.00032 -0.00003 0.00032
Ni11 0.00102 -0.00080 0.00481
Ni12 -0.00098 -0.00073 -0.00044
Ni13 0.01318 0.00010 0.01740
Ni14 0.00016 0.00023 -0.00217
Ni15 -0.00061 0.00421 -0.10731
Ni16 -0.00752 0.00132 -0.03065
Ni17 0.00099 0.00008 0.00255
Ni18 -0.00094 -0.00001 0.00088
Ni19 0.00041 -0.00059 -0.00257
Ni20 0.01259 0.00103 0.01862
Ni21 0.00029 -0.00019 -0.00171
Ni22 -0.00002 -0.00026 -0.00023
Ni23 0.00071 0.00222 0.00486
Ni24 -0.00071 -0.00063 -0.00011
In1 0.00038 -0.00013 0.00019
In2 -0.00347 0.00049 -0.00032
In3 0.00357 -0.00020 0.00055
In4 -0.00128 0.00093 0.00412
In5 0.00011 -0.00026 0.00381
In6 0.00193 0.00143 -0.00336
In7 0.00083 0.00009 -0.00325
In8 -0.00290 -0.00149 0.00338
In9 0.00109 0.00102 -0.00411
In10 -0.00027 0.00011 -0.00106
In11 0.00122 -0.00117 -0.00428
In12 -0.00085 -0.00110 0.00385
In13 -0.00002 0.00092 0.00447
In14 0.00059 -0.00132 0.00016
In15 -0.00080 -0.00078 -0.00564
In16 -0.00088 0.00131 -0.00002

Ni15 moved by 0.00020 0.00066 -0.01498
Si1 -0.00717 -0.01540 -0.00427
Si2 -0.00039 0.00004 0.00033
Si3 0.00056 0.00007 -0.00019
Si4 -0.00183 0.00015 0.00002
Si5 -0.00009 -0.00032 0.00128
Si6 0.00006 0.00012 0.00023
Si7 0.00033 0.00009 0.00113
Si8 -0.00985 0.01787 -0.00776
Si9 -0.00072 0.00027 0.00104
Si10 -0.00021 0.00001 -0.00098
Si11 0.00030 0.00039 -0.00291
Si12 -0.00112 -0.00086 0.00416
Si13 -0.00946 0.01890 -0.00527
Si14 -0.00011 -0.00044 0.00048
Si15 0.00075 -0.00010 0.00036
Si16 0.02836 -0.00039 -0.04415
Si17 0.00009 0.00009 0.00151
Si18 -0.00005 -0.00002 0.00013
Si19 0.00027 -0.00002 0.00071
Si20 -0.00800 -0.01496 -0.00630
Si21 0.02210 0.00007 -0.04088
Si22 -0.00022 -0.00025 -0.00047
Si23 0.00132 -0.00037 -0.00208
Si24 -0.00222 0.00045 0.00336
Ni1 0.00234 -0.00036 0.00264
Ni2 -0.00007 0.00015 -0.00038
Ni3 -0.00131 0.00095 0.00676
Ni4 0.00155 -0.00014 -0.00196
Ni5 -0.00002 -0.00005 -0.00028
Ni6 -0.00002 0.00010 -0.00326
Ni7 0.00104 -0.00016 -0.00203
Ni8 0.00148 -0.00008 0.00214
Ni9 -0.00033 0.00004 -0.00069
Ni10 0.00008 -0.00007 -0.00003
Ni11 0.00080 0.00225 -0.00391
Ni12 -0.00085 -0.00075 -0.00041
Ni13 -0.01175 -0.00062 -0.01372
Ni14 -0.00067 0.00032 -0.00057
Ni15 0.00078 -0.00386 0.10916
Ni16 0.00794 -0.00087 0.03068
Ni17 0.00038 0.00035 -0.00044
Ni18 -0.00040 -0.00035 -0.00301
Ni19 0.00071 -0.00063 -0.00171
Ni20 -0.01469 0.00017 -0.01542
Ni21 0.00000 -0.00019 -0.00020
Ni22 -0.00042 -0.00018 0.00040
Ni23 0.00057 -0.00099 -0.00426
Ni24 -0.00060 -0.00057 -0.00043
In1 -0.00039 0.00014 -0.00030
In2 -0.00358 0.00013 -0.00127
In3 0.00350 -0.00040 0.00104
In4 -0.00156 0.00115 0.00418
In5 -0.00150 -0.00005 0.00281
In6 0.00214 0.00156 -0.00311
In7 0.00054 0.00021 -0.00333
In8 -0.00117 -0.00150 0.00309
In9 0.00070 0.00118 -0.00391
In10 0.00027 -0.00011 0.00107
In11 0.00162 -0.00092 -0.00405
In12 -0.00095 -0.00110 0.00418
In13 0.00141 0.00075 0.00670
In14 0.00052 -0.00141 0.00037
In15 -0.00059 -0.00088 -0.00555
In16 -0.00023 0.00143 -0.00052

Ni16 moved by 0.01500 0.00000 -0.00012
Si1 0.01288 -0.01523 -0.00581
Si2 -0.00092 -0.00006 0.00089
Si3 0.00104 -0.00001 -0.00097
Si4 -0.00034 0.00004 -0.00030
Si5 0.00087 -0.00010 -0.00068
Si6 0.00017 0.00013 0.00038
Si7 0.00049 -0.00005 0.00136
Si8 0.01096 0.01479 -0.00461
Si9 0.00075 0.00000 0.00037
Si10 -0.00008 -0.00002 -0.00120
Si11 0.00037 0.00044 -0.00291
Si12 0.00041 -0.00027 0.00337
Si13 0.01277 0.01612 -0.00618
Si14 -0.00058 -0.00039 0.00093
Si15 0.00070 -0.00003 -0.00021
Si16 0.01197 0.00011 0.01581
Si17 0.00102 -0.00005 -0.00063
Si18 0.00003 0.00003 0.00030
Si19 0.00040 0.00003 0.00100
Si20 0.01069 -0.01391 -0.00368
Si21 0.01086 0.00014 0.01020
Si22 -0.00017 -0.00021 -0.00058
Si23 0.00139 -0.00036 -0.00202
Si24 -0.00051 0.00044 0.00256
Ni1 0.00070 -0.00023 0.00220
Ni2 -0.00009 0.00014 -0.00128
Ni3 0.00207 -0.00009 0.00007
Ni4 0.00013 -0.00004 -0.00041
Ni5 0.00044 0.00006 0.00134
Ni6 0.00145 -0.00029 0.00023
Ni7 0.00111 -0.00015 -0.00215
Ni8 -0.00022 0.00023 0.00257
Ni9 -0.00017 0.00009 -0.00167
Ni10 -0.00024 -0.00002 0.00045
Ni11 0.00229 0.00099 0.00107
Ni12 -0.00090 -0.00077 -0.00027
Ni13 0.00240 -0.00037 -0.01666
Ni14 -0.00044 0.00028 -0.00052
Ni15 0.17839 0.00012 -0.00407
Ni16 -0.26917 -0.00099 0.03501
Ni17 0.00082 0.00027 0.00119
Ni18 0.00109 0.00012 0.00043
Ni19 0.00053 -0.00057 -0.00238
Ni20 0.00423 0.00047 -0.02251
Ni21 0.00003 -0.00019 -0.00076
Ni22 -0.00017 -0.00024 0.00008
Ni23 0.00203 0.00032 0.00089
Ni24 -0.00069 -0.00061 -0.00002
In1 -0.00025 0.00004 -0.00004
In2 -0.00361 0.00035 -0.00082
In3 0.00362 -0.00030 0.00079
In4 -0.00139 0.00109 0.00416
In5 -0.00071 -0.00019 0.00315
In6 0.00201 0.00144 -0.00325
In7 0.00064 0.00013 -0.00328
In8 -0.00207 -0.00134 0.00320
In9 0.00095 0.00110 -0.00415
In10 -0.00046 -0.00003 -0.00019
In11 0.00144 -0.00110 -0.00416
In12 -0.00080 -0.00113 0.00392
In13 0.00057 0.00069 0.00603
In14 0.00061 -0.00136 0.00027
In15 -0.00078 -0.00082 -0.00555
In16 -0.00057 0.00134 -0.00029

Ni16 moved by -0.01500 0.00000 0.00012
Si1 -0.01173 0.01656 0.00432
Si2 -0.00064 -0.00014 0.00103
Si3 0.00063 0.00003 -0.00003
Si4 -0.00132 -0.00006 0.00130
Si5 -0.00064 0.00013 -0.00044
Si6 -0.00038 -0.00017 0.00072
Si7 0.00032 0.00007 0.00150
Si8 -0.01139 -0.01379 0.00134
Si9 -0.00045 0.00003 0.00169
Si10 -0.00024 0.00000 -0.00085
Si11 0.00028 0.00042 -0.00290
Si12 -0.00106 -0.00063 0.00249
Si13 -0.01232 -0.01659 0.00458
Si14 -0.00027 -0.00027 0.00111
Si15 0.00068 -0.00002 -0.00015
Si16 -0.01306 -0.00005 -0.01458
Si17 -0.00054 -0.00023 -0.00033
Si18 -0.00050 0.00025 0.00065
Si19 0.00031 0.00002 0.00114
Si20 -0.01103 0.01285 0.00115
Si21 -0.01074 0.00031 -0.01010
Si22 -0.00020 -0.00025 -0.00033
Si23 0.00121 -0.00041 -0.00207
Si24 -0.00209 0.00037 0.00158
Ni1 -0.00071 -0.00006 0.00088
Ni2 0.00008 0.00015 -0.00178
Ni3 -0.00180 -0.00008 0.00283
Ni4 0.00011 0.00014 0.00015
Ni5 0.00021 0.00008 0.00109
Ni6 -0.00208 0.00017 -0.00263
Ni7 0.00112 -0.00014 -0.00184
Ni8 -0.00198 0.00005 0.00137
Ni9 -0.00012 0.00009 -0.00122
Ni10 0.00001 -0.00007 -0.00018
Ni11 -0.00047 0.00052 -0.00022
Ni12 -0.00093 -0.00071 -0.00059
Ni13 -0.00182 -0.00018 0.01978
Ni14 -0.00006 0.00028 -0.00224
Ni15 -0.17894 0.00028 0.00612
Ni16 0.26991 0.00140 -0.03536
Ni17 0.00057 0.00016 0.00087
Ni18 -0.00246 -0.00056 -0.00246
Ni19 0.00059 -0.00066 -0.00191
Ni20 -0.00542 0.00075 0.02628
Ni21 0.00026 -0.00019 -0.00116
Ni22 -0.00028 -0.00020 0.00009
Ni23 -0.00074 0.00085 -0.00034
Ni24 -0.00061 -0.00058 -0.00054
In1 0.00025 -0.00004 0.00004
In2 -0.00344 0.00026 -0.00076
In3 0.00343 -0.00031 0.00080
In4 -0.00145 0.00099 0.00416
In5 -0.00065 -0.00011 0.00342
In6 0.00205 0.00155 -0.00322
In7 0.00073 0.00016 -0.00329
In8 -0.00200 -0.00165 0.00326
In9 0.00085 0.00109 -0.00388
In10 0.00043 0.00003 0.00020
In11 0.00139 -0.00097 -0.00415
In12 -0.00099 -0.00107 0.00410
In13 0.00082 0.00098 0.00514
In14 0.00050 -0.00137 0.00026
In15 -0.00061 -0.00085 -0.00563
In16 -0.00055 0.00140 -0.00025

Ni16 moved by -0.00003 0.01500 -0.00007
Si1 -0.01439 0.02836 0.00814
Si2 -0.00072 0.00000 0.00100
Si3 0.00082 -0.00005 -0.00047
Si4 -0.00083 -0.00068 0.00040
Si5 0.00019 0.00090 0.00237
Si6 -0.00012 0.00053 0.00117
Si7 0.00039 0.00005 0.00141
Si8 0.01253 0.02360 -0.00861
Si9 0.00018 -0.00045 0.00106
Si10 -0.00015 -0.00005 -0.00103
Si11 0.00030 0.00049 -0.00294
Si12 -0.00049 0.00041 0.00005
Si13 0.01457 0.02682 -0.00960
Si14 -0.00049 -0.00023 0.00101
Si15 0.00069 -0.00007 -0.00018
Si16 -0.00067 0.00628 0.00003
Si17 0.00011 0.00068 -0.00331
Si18 -0.00021 0.00071 -0.00023
Si19 0.00039 0.00012 0.00105
Si20 -0.01160 0.02035 0.00429
Si21 0.00030 0.00749 0.00053
Si22 -0.00018 -0.00029 -0.00048
Si23 0.00128 -0.00041 -0.00206
Si24 -0.00105 0.00125 0.00516
Ni1 -0.00002 -0.00153 0.00160
Ni2 0.00000 0.00039 -0.00151
Ni3 0.00020 -0.00518 0.00143
Ni4 0.00008 0.02153 -0.00024
Ni5 0.00042 -0.00011 0.00097
Ni6 0.00165 -0.00011 0.00049
Ni7 0.00113 -0.00016 -0.00197
Ni8 -0.00096 -0.00178 0.00189
Ni9 -0.00016 0.00003 -0.00143
Ni10 -0.00010 -0.00002 0.00007
Ni11 -0.00059 0.00067 -0.00022
Ni12 -0.00095 -0.00074 -0.00040
Ni13 0.00035 -0.00993 0.00133
Ni14 -0.00027 0.00024 -0.00141
Ni15 -0.00040 -0.02620 0.00104
Ni16 -0.00041 -0.08069 0.00080
Ni17 0.00060 0.00001 0.00129
Ni18 -0.00259 -0.00027 -0.00275
Ni19 0.00055 -0.00056 -0.00218
Ni20 -0.00070 -0.01085 0.00263
Ni21 0.00015 -0.00009 -0.00100
Ni22 -0.00025 -0.00022 0.00014
Ni23 0.00208 0.00056 0.00099
Ni24 -0.00064 -0.00063 -0.00029
In1 -0.00001 -0.00017 0.00001
In2 -0.00353 0.00027 -0.00083
In3 0.00354 -0.00026 0.00085
In4 -0.00139 0.00106 0.00418
In5 -0.00072 -0.00053 0.00328
In6 0.00202 0.00155 -0.00324
In7 0.00072 0.00018 -0.00326
In8 -0.00176 -0.00122 0.00327
In9 0.00084 0.00102 -0.00400
In10 -0.00001 -0.00008 0.00000
In11 0.00147 -0.00105 -0.00415
In12 -0.00097 -0.00106 0.00398
In13 0.00068 0.00066 0.00550
In14 0.00054 -0.00138 0.00026
In15 -0.00071 -0.00084 -0.00561
In16 -0.00074 0.00171 -0.00030

Ni16 moved by 0.00003 -0.01500 0.00007
Si1 0.01457 -0.02616 -0.00921
Si2 -0.00084 -0.00020 0.00092
Si3 0.00086 0.00007 -0.00054
Si4 -0.00081 0.00066 0.00053
Si5 0.00000 -0.00082 -0.00350
Si6 -0.00010 -0.00057 -0.00008
Si7 0.00042 -0.00002 0.00145
Si8 -0.01214 -0.02193 0.00502
Si9 0.00009 0.00047 0.00108
Si10 -0.00017 0.00003 -0.00103
Si11 0.00036 0.00038 -0.00287
Si12 -0.00014 -0.00129 0.00583
Si13 -0.01510 -0.02814 0.00844
Si14 -0.00037 -0.00043 0.00103
Si15 0.00069 0.00002 -0.00016
Si16 -0.00078 -0.00623 0.00007
Si17 0.00034 -0.00099 0.00234
Si18 -0.00026 -0.00042 0.00118
Si19 0.00033 -0.00006 0.00108
Si20 0.01203 -0.02204 -0.00708
Si21 0.00011 -0.00703 0.00055
Si22 -0.00019 -0.00018 -0.00043
Si23 0.00132 -0.00036 -0.00203
Si24 -0.00154 -0.00045 -0.00098
Ni1 -0.00006 0.00123 0.00149
Ni2 -0.00002 -0.00009 -0.00153
Ni3 0.00008 0.00501 0.00148
Ni4 0.00016 -0.02143 -0.00004
Ni5 0.00022 0.00026 0.00145
Ni6 -0.00226 -0.00005 -0.00287
Ni7 0.00111 -0.00013 -0.00201
Ni8 -0.00116 0.00207 0.00203
Ni9 -0.00013 0.00015 -0.00146
Ni10 -0.00014 -0.00008 0.00020
Ni11 0.00238 0.00083 0.00103
Ni12 -0.00089 -0.00074 -0.00046
Ni13 0.00029 0.00937 0.00095
Ni14 -0.00023 0.00032 -0.00136
Ni15 0.00019 0.02657 0.00084
Ni16 0.00134 0.08104 -0.00130
Ni17 0.00078 0.00042 0.00077
Ni18 0.00124 -0.00014 0.00073
Ni19 0.00058 -0.00066 -0.00210
Ni20 -0.00063 0.01209 0.00215
Ni21 0.00013 -0.00028 -0.00093
Ni22 -0.00020 -0.00022 0.00004
Ni23 -0.00083 0.00062 -0.00049
Ni24 -0.00067 -0.00056 -0.00027
In1 0.00001 0.00017 -0.00001
In2 -0.00352 0.00034 -0.00076
In3 0.00352 -0.00035 0.00074
In4 -0.00144 0.00102 0.00414
In5 -0.00063 0.00024 0.00328
In6 0.00204 0.00144 -0.00322
In7 0.00065 0.00012 -0.00331
In8 -0.00231 -0.00177 0.00318
In9 0.00096 0.00118 -0.00402
In10 -0.00001 0.00008 0.00003
In11 0.00136 -0.00102 -0.00416
In12 -0.00082 -0.00114 0.00404
In13 0.00073 0.00101 0.00565
In14 0.00057 -0.00135 0.00027
In15 -0.00068 -0.00082 -0.00557
In16 -0.00038 0.00103 -0.00024

Ni16 moved by -0.00020 -0.00066 0.01498
Si1 -0.00278 0.00823 0.00631
Si2 -0.00086 -0.00019 0.00081
Si3 0.00089 0.00003 -0.00005
Si4 -0.00161 -0.00001 0.00101
Si5 -0.00032 0.00050 0.00353
Si6 -0.00010 -0.00156 -0.00028
Si7 0.00043 0.00003 0.00151
Si8 -0.00528 -0.01050 0.00584
Si9 -0.00039 0.00016 0.00116
Si10 -0.00023 0.00007 -0.00074
Si11 0.00027 0.00033 -0.00311
Si12 -0.00033 -0.00164 0.00548
Si13 -0.00471 -0.01075 0.00734
Si14 -0.00052 -0.00021 0.00086
Si15 0.00094 -0.00003 -0.00004
Si16 0.01548 -0.00013 0.02868
Si17 -0.00019 -0.00066 0.00397
Si18 -0.00024 0.00160 -0.00026
Si19 0.00050 0.00005 0.00115
Si20 -0.00412 0.00800 0.00515
Si21 0.01093 -0.00017 0.01960
Si22 -0.00014 -0.00032 -0.00038
Si23 0.00106 -0.00035 -0.00226
Si24 -0.00157 0.00123 0.00435
Ni1 -0.00035 -0.00010 0.00128
Ni2 0.00067 0.00014 -0.00036
Ni3 0.00151 0.00030 0.00330
Ni4 -0.00019 -0.00099 -0.00280
Ni5 0.00005 0.00014 0.00110
Ni6 -0.00044 0.00246 0.00043
Ni7 0.00105 -0.00014 -0.00172
Ni8 -0.00055 0.00003 0.00232
Ni9 -0.00027 0.00007 -0.00128
Ni10 0.00015 -0.00008 0.00017
Ni11 0.00037 -0.00102 0.00227
Ni12 -0.00093 -0.00065 -0.00046
Ni13 -0.02222 0.00051 0.04601
Ni14 0.00017 0.00028 -0.00275
Ni15 0.00183 0.00124 -0.02966
Ni16 0.03745 0.00412 -0.16033
Ni17 0.00047 0.00012 0.00092
Ni18 -0.00060 -0.00280 0.00071
Ni19 0.00063 -0.00073 -0.00170
Ni20 -0.02810 0.00170 0.05265
Ni21 0.00020 -0.00020 -0.00129
Ni22 -0.00022 -0.00017 0.00043
Ni23 -0.00005 0.00241 0.00204
Ni24 -0.00057 -0.00066 -0.00076
In1 -0.00023 -0.00007 0.00045
In2 -0.00335 0.00021 -0.00079
In3 0.00331 -0.00053 0.00071
In4 -0.00141 0.00089 0.00421
In5 -0.00065 -0.00014 0.00362
In6 0.00224 0.00155 -0.00310
In7 0.00068 0.00021 -0.00329
In8 -0.00179 -0.00188 0.00350
In9 0.00091 0.00132 -0.00373
In10 0.00175 0.00007 -0.00117
In11 0.00136 -0.00097 -0.00410
In12 -0.00122 -0.00099 0.00391
In13 0.00165 0.00123 0.00477
In14 0.00044 -0.00137 0.00022
In15 -0.00063 -0.00090 -0.00559
In16 -0.00023 0.00170 0.00019

Ni16 moved by 0.00020 0.00066 -0.01498
Si1 0.00422 -0.00780 -0.00824
Si2 -0.00070 -0.00002 0.00112
Si3 0.00077 -0.00001 -0.00096
Si4 -0.00004 -0.00001 -0.00002
Si5 0.00054 -0.00040 -0.00463
Si6 -0.00011 0.00151 0.00139
Si7 0.00038 0.00000 0.00136
Si8 0.00471 0.01090 -0.00876
Si9 0.00068 -0.00014 0.00090
Si10 -0.00009 -0.00009 -0.00132
Si11 0.00039 0.00053 -0.00271
Si12 -0.00030 0.00076 0.00043
Si13 0.00533 0.01099 -0.00932
Si14 -0.00034 -0.00045 0.00119
Si15 0.00044 -0.00002 -0.00033
Si16 -0.01528 0.00020 -0.02619
Si17 0.00065 0.00032 -0.00491
Si18 -0.00023 -0.00131 0.00123
Si19 0.00021 0.00000 0.00099
Si20 0.00352 -0.00830 -0.00729
Si21 -0.01189 0.00064 -0.02038
Si22 -0.00023 -0.00014 -0.00054
Si23 0.00154 -0.00042 -0.00183
Si24 -0.00101 -0.00043 -0.00016
Ni1 0.00033 -0.00020 0.00183
Ni2 -0.00068 0.00016 -0.00268
Ni3 -0.00122 -0.00047 -0.00039
Ni4 0.00043 0.00108 0.00254
Ni5 0.00059 -0.00001 0.00135
Ni6 -0.00019 -0.00259 -0.00278
Ni7 0.00118 -0.00015 -0.00226
Ni8 -0.00162 0.00026 0.00160
Ni9 -0.00002 0.00011 -0.00161
Ni10 -0.00038 -0.00002 0.00008
Ni11 0.00146 0.00254 -0.00149
Ni12 -0.00090 -0.00083 -0.00041
Ni13 0.02131 -0.00101 -0.04090
Ni14 -0.00065 0.00028 -0.00004
Ni15 -0.00203 -0.00088 0.03141
Ni16 -0.03774 -0.00366 0.16015
Ni17 0.00091 0.00031 0.00117
Ni18 -0.00076 0.00236 -0.00269
Ni19 0.00049 -0.00049 -0.00257
Ni20 0.02872 -0.00053 -0.05116
Ni21 0.00008 -0.00018 -0.00066
Ni22 -0.00022 -0.00027 -0.00028
Ni23 0.00136 -0.00126 -0.00156
Ni24 -0.00073 -0.00053 0.00021
In1 0.00023 0.00007 -0.00044
In2 -0.00371 0.00040 -0.00079
In3 0.00373 -0.00008 0.00089
In4 -0.00143 0.00119 0.00412
In5 -0.00069 -0.00015 0.00292
In6 0.00182 0.00144 -0.00337
In7 0.00069 0.00009 -0.00328
In8 -0.00229 -0.00111 0.00293
In9 0.00090 0.00087 -0.00428
In10 -0.00177 -0.00007 0.00119
In11 0.00147 -0.00110 -0.00422
In12 -0.00057 -0.00122 0.00410
In13 -0.00024 0.00043 0.00638
In14 0.00066 -0.00136 0.00030
In15 -0.00076 -0.00076 -0.00559
In16 -0.00090 0.00104 -0.00074

Ni17 moved by 0.01500 0.00000 -0.00012
Si1 0.00097 0.00006 -0.00137
Si2 0.00049 -0.00005 0.00211
Si3 0.01896 0.02206 0.01104
Si4 -0.00096 -0.00068 0.00024
Si5 0.00588 0.00002 -0.00371
Si6 0.00050 0.00005 0.00041
Si7 0.00054 0.00005 0.00124
Si8 -0.00033 -0.00003 -0.00139
Si9 0.00015 -0.00002 0.00100
Si10 -0.00011 0.00008 -0.00042
Si11 0.00052 0.00040 -0.00273
Si12 -0.00031 -0.00044 0.00282
Si13 0.00040 0.00034 -0.00115
Si14 0.00207 -0.00048 -0.01170
Si15 0.01893 -0.02202 0.01149
Si16 -0.00085 0.00073 -0.00009
Si17 0.00042 -0.00014 -0.00054
Si18 0.05587 0.00017 -0.00079
Si19 0.00061 0.00001 0.00091
Si20 -0.00044 -0.00004 -0.00114
Si21 0.00018 0.00027 0.00046
Si22 -0.00010 -0.00031 0.00010
Si23 0.00130 -0.00042 -0.00201
Si24 -0.00134 0.00037 0.00206
Ni1 -0.00010 0.00022 0.00145
Ni2 0.02809 -0.02940 -0.00963
Ni3 0.00032 -0.00006 0.00177
Ni4 0.00022 0.00016 -0.00038
Ni5 0.00031 0.00000 0.00308
Ni6 0.00174 -0.00007 -0.00265
Ni7 0.00125 -0.00015 -0.00260
Ni8 -0.00110 0.00016 0.00183
Ni9 -0.00062 0.00035 -0.00185
Ni10 0.00169 0.00185 0.00015
Ni11 0.00089 0.00076 0.00049
Ni12 -0.00067 -0.00075 -0.00026
Ni13 0.00014 -0.00066 0.00129
Ni14 0.02774 0.03003 -0.00963
Ni15 0.00002 0.00016 0.00125
Ni16 0.00035 0.00013 -0.00031
Ni17 -0.15924 0.00005 0.00683
Ni18 -0.00041 -0.00021 -0.00155
Ni19 0.00069 -0.00064 -0.00291
Ni20 -0.00051 0.00060 0.00196
Ni21 -0.00030 -0.00036 -0.00127
Ni22 0.00153 -0.00213 0.00013
Ni23 0.00062 0.00061 0.00029
Ni24 -0.00068 -0.00062 -0.00030
In1 -0.00263 -0.00224 0.00300
In2 -0.00356 0.00024 -0.00082
In3 0.00350 -0.00028 0.00077
In4 -0.00142 0.00108 0.00416
In5 -0.00069 -0.00016 0.00329
In6 0.00202 0.00143 -0.00320
In7 0.00072 0.00024 -0.00324
In8 -0.00199 -0.00150 0.00330
In9 0.00095 0.00111 -0.00396
In10 -0.00265 0.00215 0.00287
In11 0.00137 -0.00101 -0.00414
In12 -0.00090 -0.00109 0.00393
In13 0.00070 0.00089 0.00562
In14 0.00052 -0.00139 0.00021
In15 -0.00068 -0.00086 -0.00555
In16 -0.00056 0.00135 -0.00024

Ni17 moved by -0.01500 0.00000 0.00012
Si1 0.00057 0.00014 -0.00052
Si2 -0.00207 -0.00016 -0.00019
Si3 -0.01704 -0.02105 -0.01160
Si4 -0.00071 0.00066 0.00074
Si5 -0.00574 0.00004 0.00258
Si6 -0.00068 -0.00010 0.00065
Si7 0.00026 -0.00002 0.00164
Si8 -0.00047 0.00000 -0.00147
Si9 0.00017 0.00005 0.00106
Si10 -0.00020 -0.00010 -0.00163
Si11 0.00013 0.00046 -0.00310
Si12 -0.00034 -0.00043 0.00300
Si13 0.00046 0.00032 -0.00088
Si14 -0.00316 -0.00018 0.01446
Si15 -0.01729 0.02096 -0.01140
Si16 -0.00053 -0.00066 0.00042
Si17 0.00005 -0.00015 -0.00036
Si18 -0.05411 0.00011 0.00021
Si19 0.00011 0.00005 0.00118
Si20 -0.00028 -0.00002 -0.00099
Si21 0.00019 0.00019 0.00045
Si22 -0.00027 -0.00015 -0.00100
Si23 0.00131 -0.00036 -0.00209
Si24 -0.00126 0.00040 0.00203
Ni1 0.00010 -0.00049 0.00158
Ni2 -0.02829 0.03114 0.00700
Ni3 -0.00003 -0.00011 0.00111
Ni4 0.00000 -0.00006 0.00010
Ni5 0.00036 0.00013 -0.00070
Ni6 -0.00238 -0.00006 0.00030
Ni7 0.00098 -0.00014 -0.00138
Ni8 -0.00113 0.00013 0.00214
Ni9 0.00034 -0.00016 -0.00107
Ni10 -0.00194 -0.00192 0.00018
Ni11 0.00094 0.00073 0.00037
Ni12 -0.00116 -0.00074 -0.00058
Ni13 0.00035 0.00009 0.00145
Ni14 -0.02843 -0.03091 0.00728
Ni15 -0.00030 0.00021 0.00066
Ni16 0.00010 0.00031 0.00013
Ni17 0.15856 0.00038 -0.00590
Ni18 -0.00096 -0.00022 -0.00053
Ni19 0.00043 -0.00058 -0.00137
Ni20 -0.00062 0.00062 0.00231
Ni21 0.00059 -0.00004 -0.00067
Ni22 -0.00199 0.00166 0.00010
Ni23 0.00068 0.00058 0.00026
Ni24 -0.00063 -0.00058 -0.00026
In1 0.00264 0.00210 -0.00288
In2 -0.00349 0.00037 -0.00076
In3 0.00355 -0.00032 0.00081
In4 -0.00141 0.00100 0.00415
In5 -0.00067 -0.00014 0.00329
In6 0.00204 0.00156 -0.00326
In7 0.00065 0.00005 -0.00333
In8 -0.00207 -0.00148 0.00316
In9 0.00085 0.00109 -0.00407
In10 0.00266 -0.00202 -0.00275
In11 0.00146 -0.00107 -0.00418
In12 -0.00089 -0.00111 0.00410
In13 0.00070 0.00077 0.00556
In14 0.00059 -0.00134 0.00032
In15 -0.00071 -0.00081 -0.00562
In16 -0.00055 0.00138 -0.00029

Ni17 moved by -0.00003 0.01500 -0.00007
Si1 0.00075 0.00021 -0.00095
Si2 -0.00077 -0.00179 0.00095
Si3 0.02741 0.04865 0.01720
Si4 -0.00073 -0.00021 0.00078
Si5 0.00010 -0.00057 -0.00055
Si6 -0.00009 -0.00152 0.00080
Si7 0.00043 -0.00024 0.00143
Si8 -0.00039 -0.00006 -0.00141
Si9 0.00016 -0.00006 0.00096
Si10 0.00005 -0.00014 -0.00136
Si11 0.00035 0.00049 -0.00289
Si12 -0.00034 -0.00048 0.00290
Si13 0.00046 0.00085 -0.00104
Si14 -0.00058 0.00104 0.00104
Si15 -0.02416 0.04521 -0.01674
Si16 -0.00081 -0.00009 -0.00007
Si17 0.00023 -0.00009 -0.00050
Si18 -0.00057 0.00124 0.00046
Si19 0.00037 -0.00002 0.00106
Si20 -0.00037 0.00026 -0.00102
Si21 0.00018 0.00019 0.00056
Si22 -0.00043 -0.00034 -0.00014
Si23 0.00132 -0.00015 -0.00205
Si24 -0.00131 0.00046 0.00206
Ni1 0.00069 0.00002 0.00051
Ni2 -0.02653 0.03394 0.01033
Ni3 0.00009 0.00026 0.00156
Ni4 0.00009 -0.00013 -0.00009
Ni5 0.00025 0.01324 0.00121
Ni6 -0.00032 -0.00115 -0.00120
Ni7 0.00092 0.00010 -0.00194
Ni8 -0.00105 0.00021 0.00239
Ni9 -0.00082 0.00039 -0.00144
Ni10 -0.00046 -0.00006 0.00273
Ni11 0.00093 0.00075 0.00037
Ni12 -0.00089 -0.00098 -0.00042
Ni13 -0.00041 -0.00015 0.00243
Ni14 0.02508 0.03318 -0.01293
Ni15 -0.00013 0.00051 0.00084
Ni16 0.00028 0.00002 -0.00020
Ni17 0.00084 -0.21227 0.00105
Ni18 -0.00069 -0.00292 -0.00106
Ni19 0.00077 -0.00039 -0.00215
Ni20 -0.00065 0.00066 0.00173
Ni21 0.00078 0.00009 -0.00082
Ni22 0.00007 -0.00028 -0.00252
Ni23 0.00066 0.00058 0.00028
Ni24 -0.00065 -0.00079 -0.00023
In1 -0.00074 0.02173 -0.02492
In2 -0.00355 0.00036 -0.00074
In3 0.00355 -0.00025 0.00080
In4 -0.00143 0.00100 0.00409
In5 -0.00065 -0.00019 0.00332
In6 0.00199 0.00158 -0.00322
In7 0.00080 0.00005 -0.00338
In8 -0.00208 -0.00148 0.00322
In9 0.00093 0.00104 -0.00399
In10 0.00060 0.02073 0.02305
In11 0.00144 -0.00104 -0.00421
In12 -0.00088 -0.00111 0.00398
In13 0.00067 0.00090 0.00565
In14 0.00054 -0.00142 0.00025
In15 -0.00078 -0.00093 -0.00556
In16 -0.00054 0.00132 -0.00026

Ni17 moved by 0.00003 -0.01500 0.00007
Si1 0.00083 -0.00001 -0.00099
Si2 -0.00083 0.00159 0.00100
Si3 -0.02376 -0.04568 -0.01681
Si4 -0.00095 0.00022 0.00023
Si5 0.00011 0.00063 -0.00054
Si6 -0.00020 0.00147 0.00046
Si7 0.00038 0.00026 0.00141
Si8 -0.00042 0.00003 -0.00146
Si9 0.00016 0.00008 0.00110
Si10 -0.00036 0.00014 -0.00070
Si11 0.00032 0.00037 -0.00295
Si12 -0.00032 -0.00039 0.00292
Si13 0.00039 -0.00019 -0.00100
Si14 -0.00040 -0.00170 0.00114
Si15 0.02752 -0.04819 0.01779
Si16 -0.00058 0.00012 0.00042
Si17 0.00025 -0.00021 -0.00043
Si18 -0.00049 -0.00095 0.00039
Si19 0.00037 0.00007 0.00110
Si20 -0.00034 -0.00031 -0.00112
Si21 0.00018 0.00027 0.00036
Si22 0.00007 -0.00014 -0.00077
Si23 0.00128 -0.00063 -0.00203
Si24 -0.00129 0.00031 0.00204
Ni1 -0.00067 -0.00033 0.00254
Ni2 0.02504 -0.03237 -0.01288
Ni3 0.00019 -0.00044 0.00135
Ni4 0.00014 0.00022 -0.00019
Ni5 0.00023 -0.01311 0.00124
Ni6 -0.00033 0.00102 -0.00123
Ni7 0.00129 -0.00040 -0.00203
Ni8 -0.00119 0.00008 0.00158
Ni9 0.00054 -0.00034 -0.00154
Ni10 0.00020 -0.00003 -0.00249
Ni11 0.00091 0.00073 0.00049
Ni12 -0.00095 -0.00050 -0.00042
Ni13 0.00092 -0.00039 0.00034
Ni14 -0.02707 -0.03392 0.01067
Ni15 -0.00015 -0.00013 0.00110
Ni16 0.00018 0.00043 0.00001
Ni17 0.00074 0.21269 -0.00001
Ni18 -0.00069 0.00249 -0.00101
Ni19 0.00033 -0.00082 -0.00213
Ni20 -0.00048 0.00057 0.00254
Ni21 -0.00050 -0.00035 -0.00118
Ni22 -0.00055 -0.00016 0.00267
Ni23 0.00064 0.00062 0.00028
Ni24 -0.00066 -0.00040 -0.00035
In1 0.00064 -0.02065 0.02349
In2 -0.00350 0.00025 -0.00084
In3 0.00350 -0.00036 0.00078
In4 -0.00141 0.00107 0.00422
In5 -0.00071 -0.00011 0.00325
In6 0.00208 0.00141 -0.00324
In7 0.00056 0.00024 -0.00318
In8 -0.00198 -0.00151 0.00325
In9 0.00086 0.00115 -0.00404
In10 -0.00068 -0.02181 -0.02445
In11 0.00140 -0.00104 -0.00410
In12 -0.00092 -0.00109 0.00404
In13 0.00072 0.00076 0.00552
In14 0.00057 -0.00131 0.00028
In15 -0.00062 -0.00073 -0.00562
In16 -0.00057 0.00141 -0.00027

Ni17 moved by -0.00020 -0.00066 0.01498
Si1 0.00143 0.00011 -0.00398
Si2 -0.00012 -0.00004 0.00097
Si3 0.01472 0.01753 0.00831
Si4 -0.00155 0.00157 0.00031
Si5 0.00009 0.00004 0.00426
Si6 0.00039 0.00000 0.00210
Si7 0.00044 0.00006 0.00115
Si8 -0.00051 0.00000 -0.00173
Si9 0.00001 -0.00002 0.00101
Si10 -0.00007 -0.00041 -0.00164
Si11 0.00002 0.00044 -0.00315
Si12 -0.00035 -0.00040 0.00327
Si13 0.00073 0.00033 -0.00114
Si14 -0.01797 -0.00014 0.02851
Si15 0.01713 -0.02189 0.01009
Si16 -0.00137 -0.00158 0.00002
Si17 0.00208 -0.00007 -0.00165
Si18 -0.00742 0.00013 0.01447
Si19 0.00236 0.00014 0.00416
Si20 -0.00063 0.00000 -0.00099
Si21 0.00007 0.00028 0.00044
Si22 -0.00005 0.00013 -0.00111
Si23 0.00153 -0.00031 -0.00269
Si24 -0.00123 0.00036 0.00185
Ni1 -0.00035 -0.00174 0.00576
Ni2 -0.00822 0.01014 -0.00725
Ni3 0.00009 -0.00048 0.00293
Ni4 0.00026 -0.00021 -0.00039
Ni5 0.00221 -0.00064 -0.00345
Ni6 -0.00180 0.00003 -0.00145
Ni7 0.00125 -0.00027 -0.00179
Ni8 -0.00120 0.00011 0.00179
Ni9 -0.00048 0.00081 0.00076
Ni10 0.00142 0.00156 0.00168
Ni11 0.00098 0.00071 0.00008
Ni12 -0.00079 -0.00079 -0.00032
Ni13 -0.00010 0.00142 0.00545
Ni14 -0.01090 -0.01287 -0.00592
Ni15 -0.00025 0.00049 0.00245
Ni16 0.00039 0.00049 -0.00021
Ni17 0.00866 0.00954 -0.10951
Ni18 -0.00122 -0.00014 -0.00450
Ni19 0.00070 -0.00049 -0.00209
Ni20 -0.00069 0.00060 0.00204
Ni21 -0.00023 -0.00053 0.00091
Ni22 0.00121 -0.00195 0.00187
Ni23 0.00073 0.00065 0.00084
Ni24 -0.00080 -0.00053 0.00197
In1 -0.00036 -0.02209 0.02436
In2 -0.00364 0.00032 -0.00085
In3 0.00365 -0.00028 0.00068
In4 -0.00156 0.00104 0.00407
In5 -0.00066 -0.00003 0.00321
In6 0.00214 0.00151 -0.00320
In7 0.00075 0.00026 -0.00337
In8 -0.00216 -0.00152 0.00322
In9 0.00101 0.00104 -0.00392
In10 -0.00043 0.02006 0.02160
In11 0.00144 -0.00108 -0.00422
In12 -0.00091 -0.00107 0.00399
In13 0.00078 0.00071 0.00549
In14 0.00058 -0.00148 0.00012
In15 -0.00068 -0.00094 -0.00562
In16 -0.00054 0.00138 -0.00007

Ni17 moved by 0.00020 0.00066 -0.01498
Si1 0.00007 0.00010 0.00216
Si2 -0.00148 -0.00016 0.00094
Si3 -0.01282 -0.01714 -0.00954
Si4 -0.00014 -0.00161 0.00064
Si5 0.00000 0.00001 -0.00545
Si6 -0.00056 -0.00005 -0.00099
Si7 0.00034 -0.00003 0.00170
Si8 -0.00029 -0.00002 -0.00113
Si9 0.00031 0.00004 0.00105
Si10 -0.00024 0.00039 -0.00042
Si11 0.00063 0.00042 -0.00268
Si12 -0.00030 -0.00046 0.00254
Si13 0.00015 0.00033 -0.00089
Si14 0.01555 -0.00049 -0.02473
Si15 -0.01536 0.02118 -0.01061
Si16 -0.00003 0.00166 0.00028
Si17 -0.00163 -0.00022 0.00073
Si18 0.00724 0.00016 -0.01338
Si19 -0.00150 -0.00008 -0.00192
Si20 -0.00009 -0.00005 -0.00114
Si21 0.00030 0.00018 0.00047
Si22 -0.00031 -0.00060 0.00019
Si23 0.00108 -0.00046 -0.00135
Si24 -0.00137 0.00041 0.00224
Ni1 0.00041 0.00152 -0.00281
Ni2 0.00828 -0.00992 0.00410
Ni3 0.00020 0.00035 -0.00007
Ni4 -0.00001 0.00031 0.00008
Ni5 -0.00154 0.00078 0.00585
Ni6 0.00120 -0.00017 -0.00068
Ni7 0.00096 -0.00003 -0.00223
Ni8 -0.00104 0.00018 0.00219
Ni9 0.00025 -0.00076 -0.00372
Ni10 -0.00161 -0.00160 -0.00137
Ni11 0.00086 0.00077 0.00078
Ni12 -0.00105 -0.00070 -0.00052
Ni13 0.00065 -0.00205 -0.00279
Ni14 0.01038 0.01342 0.00303
Ni15 -0.00003 -0.00016 -0.00057
Ni16 0.00008 -0.00005 -0.00001
Ni17 -0.00664 -0.00906 0.11228
Ni18 -0.00014 -0.00029 0.00238
Ni19 0.00041 -0.00073 -0.00224
Ni20 -0.00044 0.00063 0.00224
Ni21 0.00056 0.00031 -0.00292
Ni22 -0.00163 0.00145 -0.00164
Ni23 0.00057 0.00054 -0.00028
Ni24 -0.00051 -0.00067 -0.00255
In1 0.00017 0.02350 -0.02537
In2 -0.00342 0.00029 -0.00074
In3 0.00340 -0.00032 0.00091
In4 -0.00128 0.00103 0.00425
In5 -0.00070 -0.00027 0.00337
In6 0.00193 0.00148 -0.00326
In7 0.00061 0.00003 -0.00321
In8 -0.00190 -0.00147 0.00324
In9 0.00078 0.00115 -0.00410
In10 0.00028 -0.02121 -0.02234
In11 0.00140 -0.00099 -0.00409
In12 -0.00087 -0.00113 0.00403
In13 0.00061 0.00096 0.00569
In14 0.00053 -0.00125 0.00041
In15 -0.00071 -0.00073 -0.00556
In16 -0.00057 0.00135 -0.00046

Ni19 moved by 0.01500 0.00000 -0.00012
Si1 0.00072 0.00002 -0.00089
Si2 -0.00076 -0.00036 0.00022
Si3 0.00114 -0.00002 -0.00018
Si4 -0.00093 -0.00001 0.00050
Si5 0.00014 -0.00009 -0.00049
Si6 -0.00019 0.00004 0.00007
Si7 0.00136 0.00180 0.00442
Si8 -0.00028 -0.00003 -0.00141
Si9 0.00014 0.00002 0.00101
Si10 -0.00065 0.00000 -0.00270
Si11 0.01297 -0.01390 0.00407
Si12 -0.00036 -0.00045 0.00280
Si13 0.00041 0.00039 -0.00096
Si14 -0.00052 0.00001 0.00015
Si15 0.00140 0.00000 0.00001
Si16 -0.00065 0.00005 0.00021
Si17 0.00023 -0.00001 -0.00046
Si18 -0.00032 0.00002 -0.00006
Si19 0.00154 -0.00226 0.00443
Si20 -0.00028 0.00000 -0.00104
Si21 0.00016 0.00021 0.00044
Si22 0.07702 -0.00026 0.00023
Si23 0.01497 0.01731 0.00590
Si24 -0.00142 0.00029 0.00200
Ni1 -0.00002 -0.00012 0.00161
Ni2 0.00038 0.00010 -0.00256
Ni3 0.00010 -0.00005 0.00154
Ni4 0.00011 0.00003 -0.00023
Ni5 0.00051 -0.00012 0.00128
Ni6 -0.00029 0.00002 -0.00128
Ni7 -0.00011 -0.00030 -0.00183
Ni8 -0.00103 0.00013 0.00213
Ni9 0.00050 0.00005 -0.00387
Ni10 0.00058 -0.00008 0.00052
Ni11 0.00092 0.00073 0.00036
Ni12 0.01897 0.01834 -0.00981
Ni13 0.00021 -0.00031 0.00110
Ni14 -0.00196 0.00023 -0.00035
Ni15 -0.00015 0.00015 0.00082
Ni16 0.00020 0.00021 -0.00002
Ni17 0.00083 0.00044 0.00118
Ni18 -0.00063 -0.00030 -0.00115
Ni19 -0.15545 -0.00454 0.02050
Ni20 -0.00061 0.00061 0.00223
Ni21 0.00553 0.00003 0.01240
Ni22 0.00447 -0.00038 -0.02885
Ni23 0.00069 0.00053 0.00019
Ni24 0.01872 -0.01806 -0.00909
In1 0.00012 -0.00003 0.00036
In2 -0.00406 0.00010 -0.00027
In3 0.00352 -0.00028 0.00042
In4 -0.00142 0.00117 0.00404
In5 -0.00055 -0.00019 0.00345
In6 0.00264 0.00155 -0.00360
In7 0.00269 0.00029 -0.00325
In8 -0.00208 -0.00150 0.00331
In9 0.00093 0.00098 -0.00443
In10 0.00001 0.00003 0.00012
In11 0.00138 -0.00083 -0.00372
In12 -0.00092 -0.00101 0.00413
In13 0.00082 0.00089 0.00570
In14 0.00052 -0.00143 0.00018
In15 -0.00127 -0.00120 -0.01119
In16 -0.00063 0.00133 -0.00032

Ni19 moved by -0.01500 0.00000 0.00012
Si1 0.00084 0.00019 -0.00103
Si2 -0.00079 0.00014 0.00165
Si3 0.00055 0.00003 -0.00082
Si4 -0.00074 0.00000 0.00050
Si5 0.00008 0.00014 -0.00060
Si6 -0.00004 -0.00010 0.00101
Si7 -0.00056 -0.00166 -0.00147
Si8 -0.00053 0.00001 -0.00145
Si9 0.00018 0.00000 0.00104
Si10 0.00035 -0.00002 0.00068
Si11 -0.01225 0.01417 -0.00960
Si12 -0.00030 -0.00042 0.00301
Si13 0.00044 0.00027 -0.00107
Si14 -0.00034 -0.00065 0.00183
Si15 -0.00001 -0.00006 -0.00035
Si16 -0.00074 0.00001 0.00014
Si17 0.00024 -0.00028 -0.00048
Si18 -0.00016 0.00027 0.00099
Si19 -0.00083 0.00222 -0.00220
Si20 -0.00043 -0.00005 -0.00110
Si21 0.00021 0.00025 0.00047
Si22 -0.07560 -0.00023 -0.00172
Si23 -0.01232 -0.01743 -0.00973
Si24 -0.00119 0.00048 0.00209
Ni1 0.00003 -0.00018 0.00143
Ni2 -0.00040 0.00019 -0.00050
Ni3 0.00019 -0.00013 0.00135
Ni4 0.00011 0.00007 -0.00004
Ni5 0.00014 0.00025 0.00113
Ni6 -0.00035 -0.00016 -0.00113
Ni7 0.00234 0.00001 -0.00221
Ni8 -0.00120 0.00016 0.00185
Ni9 -0.00083 0.00013 0.00093
Ni10 -0.00082 -0.00001 -0.00025
Ni11 0.00092 0.00075 0.00050
Ni12 -0.02092 -0.02089 0.00948
Ni13 0.00030 -0.00025 0.00167
Ni14 0.00149 0.00032 -0.00236
Ni15 -0.00013 0.00023 0.00111
Ni16 0.00026 0.00023 -0.00016
Ni17 0.00056 0.00000 0.00087
Ni18 -0.00075 -0.00013 -0.00090
Ni19 0.15525 0.00328 -0.02498
Ni20 -0.00052 0.00061 0.00205
Ni21 -0.00542 -0.00041 -0.01479
Ni22 -0.00510 -0.00005 0.02868
Ni23 0.00061 0.00067 0.00037
Ni24 -0.02015 0.01791 0.00905
In1 -0.00012 0.00003 -0.00036
In2 -0.00299 0.00050 -0.00130
In3 0.00352 -0.00034 0.00115
In4 -0.00142 0.00090 0.00428
In5 -0.00081 -0.00010 0.00313
In6 0.00142 0.00141 -0.00282
In7 -0.00133 0.00002 -0.00332
In8 -0.00198 -0.00148 0.00316
In9 0.00087 0.00122 -0.00359
In10 -0.00001 -0.00003 -0.00013
In11 0.00144 -0.00124 -0.00459
In12 -0.00087 -0.00118 0.00389
In13 0.00058 0.00078 0.00548
In14 0.00057 -0.00127 0.00040
In15 -0.00006 -0.00049 -0.00013
In16 -0.00048 0.00140 -0.00021

Ni19 moved by -0.00003 0.01500 -0.00007
Si1 0.00077 0.00011 -0.00088
Si2 -0.00055 0.00046 0.00203
Si3 0.00086 0.00078 -0.00048
Si4 -0.00084 -0.00004 0.00046
Si5 -0.00001 0.00001 -0.00064
Si6 0.00006 -0.00015 0.00035
Si7 -0.00009 0.02191 0.01553
Si8 -0.00042 -0.00003 -0.00141
Si9 0.00018 0.00005 0.00102
Si10 0.00005 -0.00542 -0.00109
Si11 -0.01497 0.03057 -0.01594
Si12 -0.00021 -0.00033 0.00282
Si13 0.00041 0.00037 -0.00103
Si14 -0.00059 0.00020 0.00003
Si15 0.00072 0.00067 -0.00015
Si16 -0.00069 0.00009 0.00014
Si17 0.00030 -0.00012 -0.00046
Si18 -0.00038 0.00006 0.00068
Si19 0.00019 0.02303 -0.01429
Si20 -0.00032 -0.00006 -0.00103
Si21 0.00017 0.00020 0.00043
Si22 -0.00053 0.00006 -0.00018
Si23 0.02045 0.03771 0.01460
Si24 -0.00124 0.00023 0.00205
Ni1 0.00003 -0.00015 0.00151
Ni2 -0.00007 -0.00004 -0.00155
Ni3 0.00017 -0.00007 0.00144
Ni4 0.00009 0.00000 -0.00010
Ni5 0.00031 0.00029 0.00104
Ni6 -0.00033 0.00000 -0.00108
Ni7 0.00126 0.01653 -0.00193
Ni8 -0.00117 0.00013 0.00209
Ni9 -0.00008 -0.00232 -0.00149
Ni10 -0.00019 -0.00190 0.00017
Ni11 0.00088 0.00076 0.00040
Ni12 0.02263 0.02497 -0.01514
Ni13 0.00025 -0.00031 0.00141
Ni14 -0.00026 -0.00019 -0.00135
Ni15 -0.00014 0.00019 0.00098
Ni16 0.00027 0.00027 -0.00021
Ni17 0.00067 0.00043 0.00116
Ni18 -0.00070 -0.00017 -0.00104
Ni19 -0.00300 -0.15216 -0.00607
Ni20 -0.00056 0.00070 0.00210
Ni21 0.00018 -0.00701 -0.00084
Ni22 -0.00036 -0.01168 0.00077
Ni23 0.00065 0.00059 0.00025
Ni24 -0.02387 0.02452 0.01421
In1 0.00001 0.00004 0.00001
In2 -0.00338 0.00030 -0.00069
In3 0.00350 -0.00042 0.00087
In4 -0.00148 0.00101 0.00416
In5 -0.00067 -0.00012 0.00336
In6 0.00340 0.00092 -0.00259
In7 0.00057 -0.00171 -0.00314
In8 -0.00204 -0.00151 0.00323
In9 0.00077 0.00142 -0.00435
In10 -0.00002 0.00013 -0.00004
In11 0.00143 -0.00082 -0.00413
In12 -0.00084 -0.00092 0.00400
In13 0.00080 0.00090 0.00560
In14 -0.00048 -0.00136 -0.00004
In15 -0.00086 -0.00302 -0.00511
In16 -0.00070 0.00141 -0.00040

Ni19 moved by 0.00003 -0.01500 0.00007
Si1 0.00079 0.00009 -0.00104
Si2 -0.00102 -0.00067 -0.00008
Si3 0.00083 -0.00077 -0.00049
Si4 -0.00083 0.00002 0.00054
Si5 0.00024 0.00004 -0.00045
Si6 -0.00029 0.00009 0.00074
Si7 0.00076 -0.02342 -0.01418
Si8 -0.00039 0.00000 -0.00145
Si9 0.00013 -0.00003 0.00105
Si10 -0.00045 0.00540 -0.00090
Si11 0.01694 -0.03166 0.01128
Si12 -0.00045 -0.00052 0.00299
Si13 0.00045 0.00029 -0.00101
Si14 -0.00027 -0.00085 0.00203
Si15 0.00068 -0.00073 -0.00017
Si16 -0.00069 -0.00003 0.00020
Si17 0.00018 -0.00017 -0.00048
Si18 -0.00010 0.00023 0.00026
Si19 0.00038 -0.02147 0.01494
Si20 -0.00040 0.00001 -0.00109
Si21 0.00020 0.00027 0.00049
Si22 -0.00017 -0.00051 -0.00082
Si23 -0.01632 -0.03617 -0.01745
Si24 -0.00137 0.00054 0.00205
Ni1 -0.00002 -0.00014 0.00155
Ni2 0.00004 0.00033 -0.00155
Ni3 0.00012 -0.00011 0.00146
Ni4 0.00014 0.00010 -0.00017
Ni5 0.00034 -0.00015 0.00138
Ni6 -0.00031 -0.00014 -0.00134
Ni7 0.00081 -0.01680 -0.00189
Ni8 -0.00107 0.00016 0.00187
Ni9 -0.00020 0.00249 -0.00143
Ni10 -0.00005 0.00181 0.00004
Ni11 0.00095 0.00072 0.00046
Ni12 -0.02566 -0.02744 0.01503
Ni13 0.00025 -0.00024 0.00136
Ni14 -0.00022 0.00075 -0.00143
Ni15 -0.00013 0.00018 0.00094
Ni16 0.00018 0.00017 0.00003
Ni17 0.00071 0.00000 0.00090
Ni18 -0.00068 -0.00026 -0.00102
Ni19 0.00460 0.15057 0.00012
Ni20 -0.00056 0.00053 0.00218
Ni21 0.00013 0.00664 -0.00089
Ni22 -0.00029 0.01126 -0.00006
Ni23 0.00066 0.00061 0.00031
Ni24 0.02144 -0.02474 -0.01407
In1 -0.00001 -0.00004 -0.00001
In2 -0.00368 0.00030 -0.00088
In3 0.00355 -0.00020 0.00071
In4 -0.00136 0.00105 0.00417
In5 -0.00070 -0.00017 0.00320
In6 0.00068 0.00207 -0.00387
In7 0.00080 0.00202 -0.00344
In8 -0.00202 -0.00147 0.00324
In9 0.00102 0.00078 -0.00367
In10 0.00001 -0.00013 0.00002
In11 0.00140 -0.00126 -0.00417
In12 -0.00095 -0.00127 0.00403
In13 0.00059 0.00077 0.00557
In14 0.00161 -0.00138 0.00059
In15 -0.00053 0.00133 -0.00612
In16 -0.00041 0.00132 -0.00013

Ni19 moved by -0.00020 -0.00066 0.01498
Si1 0.00069 0.00005 -0.00103
Si2 0.00014 0.00177 0.00230
Si3 0.00096 -0.00004 -0.00010
Si4 -0.00073 -0.00003 0.00052
Si5 -0.00022 -0.00022 -0.00070
Si6 -0.00009 0.00000 0.00129
Si7 -0.00032 0.01707 0.01289
Si8 -0.00038 0.00004 -0.00146
Si9 0.00029 -0.00009 0.00115
Si10 -0.00014 0.00038 0.00032
Si11 0.01146 -0.01562 0.00713
Si12 -0.00053 -0.00049 0.00266
Si13 0.00033 0.00040 -0.00106
Si14 0.00057 -0.00220 0.00251
Si15 0.00002 -0.00007 0.00158
Si16 -0.00056 -0.00002 0.00003
Si17 -0.00005 0.00010 -0.00061
Si18 -0.00022 0.00014 0.00123
Si19 -0.00043 -0.01868 0.01436
Si20 -0.00021 -0.00003 -0.00102
Si21 0.00016 0.00034 0.00036
Si22 -0.00113 -0.00004 0.00398
Si23 0.01116 0.01425 0.00686
Si24 -0.00138 0.00043 0.00164
Ni1 0.00016 -0.00019 0.00111
Ni2 -0.00110 0.00017 -0.00193
Ni3 0.00029 -0.00006 0.00151
Ni4 -0.00012 0.00008 0.00016
Ni5 -0.00039 0.00012 0.00137
Ni6 -0.00049 0.00033 -0.00134
Ni7 0.00106 -0.00084 -0.00531
Ni8 -0.00107 0.00021 0.00211
Ni9 -0.00123 0.00007 -0.00113
Ni10 0.00057 0.00000 0.00056
Ni11 0.00095 0.00076 0.00077
Ni12 -0.01254 -0.01679 -0.00063
Ni13 0.00029 -0.00029 0.00136
Ni14 0.00050 0.00026 -0.00767
Ni15 -0.00019 0.00013 0.00054
Ni16 0.00000 0.00018 0.00034
Ni17 -0.00005 0.00018 0.00111
Ni18 -0.00087 -0.00062 -0.00115
Ni19 0.02417 0.00240 -0.14221
Ni20 -0.00047 0.00057 0.00210
Ni21 0.00702 0.00035 0.01539
Ni22 -0.02350 0.00070 0.05065
Ni23 0.00054 0.00034 0.00025
Ni24 -0.00948 0.01227 -0.00243
In1 0.00050 0.00000 0.00056
In2 -0.00369 0.00104 -0.00321
In3 0.00376 -0.00023 0.00068
In4 -0.00168 0.00086 0.00358
In5 -0.00055 -0.00017 0.00324
In6 0.00163 -0.00019 -0.00264
In7 0.00232 0.00005 -0.00410
In8 -0.00189 -0.00158 0.00328
In9 0.00042 0.00120 -0.00400
In10 -0.00033 0.00000 -0.00046
In11 0.00228 -0.00119 -0.00374
In12 -0.00100 -0.00088 0.00434
In13 0.00066 0.00079 0.00565
In14 0.00063 0.00059 0.00199
In15 -0.00597 0.00040 0.02461
In16 -0.00051 0.00152 -0.00016

Ni19 moved by 0.00020 0.00066 -0.01498
Si1 0.00086 0.00015 -0.00088
Si2 -0.00172 -0.00205 -0.00047
Si3 0.00075 0.00006 -0.00090
Si4 -0.00094 0.00001 0.00047
Si5 0.00047 0.00027 -0.00039
Si6 -0.00012 -0.00008 -0.00022
Si7 0.00098 -0.01799 -0.01046
Si8 -0.00044 -0.00007 -0.00140
Si9 0.00004 0.00011 0.00090
Si10 -0.00015 -0.00039 -0.00241
Si11 -0.01046 0.01590 -0.01280
Si12 -0.00012 -0.00037 0.00315
Si13 0.00053 0.00026 -0.00098
Si14 -0.00146 0.00163 -0.00058
Si15 0.00140 0.00001 -0.00203
Si16 -0.00083 0.00007 0.00032
Si17 0.00054 -0.00039 -0.00034
Si18 -0.00025 0.00017 -0.00032
Si19 0.00097 0.01994 -0.01288
Si20 -0.00051 -0.00002 -0.00112
Si21 0.00021 0.00013 0.00055
Si22 0.00070 -0.00041 -0.00465
Si23 -0.00835 -0.01470 -0.01097
Si24 -0.00122 0.00034 0.00243
Ni1 -0.00016 -0.00011 0.00196
Ni2 0.00108 0.00012 -0.00116
Ni3 0.00000 -0.00012 0.00138
Ni4 0.00034 0.00002 -0.00042
Ni5 0.00108 0.00003 0.00109
Ni6 -0.00015 -0.00047 -0.00108
Ni7 0.00120 0.00057 0.00133
Ni8 -0.00116 0.00008 0.00185
Ni9 0.00092 0.00009 -0.00183
Ni10 -0.00079 -0.00009 -0.00035
Ni11 0.00088 0.00072 0.00009
Ni12 0.01057 0.01518 -0.00034
Ni13 0.00021 -0.00026 0.00142
Ni14 -0.00093 0.00030 0.00510
Ni15 -0.00009 0.00024 0.00140
Ni16 0.00046 0.00026 -0.00053
Ni17 0.00149 0.00023 0.00099
Ni18 -0.00051 0.00019 -0.00091
Ni19 -0.02361 -0.00349 0.14066
Ni20 -0.00065 0.00066 0.00219
Ni21 -0.00764 -0.00075 -0.01848
Ni22 0.02458 -0.00120 -0.05326
Ni23 0.00076 0.00085 0.00034
Ni24 0.00817 -0.01348 0.00172
In1 -0.00052 0.00000 -0.00056
In2 -0.00335 -0.00040 0.00156
In3 0.00327 -0.00037 0.00087
In4 -0.00115 0.00120 0.00475
In5 -0.00083 -0.00012 0.00333
In6 0.00249 0.00315 -0.00373
In7 -0.00094 0.00026 -0.00247
In8 -0.00217 -0.00141 0.00320
In9 0.00138 0.00099 -0.00399
In10 0.00033 0.00000 0.00044
In11 0.00055 -0.00088 -0.00456
In12 -0.00079 -0.00130 0.00366
In13 0.00074 0.00087 0.00553
In14 0.00052 -0.00329 -0.00137
In15 0.00413 -0.00210 -0.03352
In16 -0.00059 0.00122 -0.00034

Ni23 moved by 0.01500 0.00000 -0.00012
Si1 0.00081 0.00015 -0.00109
Si2 -0.00081 -0.00008 0.00104
Si3 0.00084 -0.00010 -0.00051
Si4 -0.00110 -0.00010 0.00077
Si5 0.00039 0.00002 -0.00051
Si6 -0.00010 -0.00002 0.00055
Si7 0.00039 0.00001 0.00141
Si8 0.00041 0.00001 0.00002
Si9 0.01261 -0.01277 0.01053
Si10 -0.00014 0.00000 -0.00112
Si11 0.00028 0.00048 -0.00300
Si12 -0.00008 -0.00034 0.00332
Si13 0.00112 0.00031 -0.00153
Si14 -0.00037 -0.00033 0.00095
Si15 0.00069 0.00005 -0.00020
Si16 -0.00102 0.00013 0.00043
Si17 0.00016 -0.00016 -0.00060
Si18 -0.00013 0.00014 0.00045
Si19 0.00030 0.00006 0.00100
Si20 -0.00255 0.00018 -0.00460
Si21 0.01321 0.01465 0.01088
Si22 -0.00013 -0.00023 -0.00054
Si23 0.00130 -0.00039 -0.00202
Si24 0.08604 0.00026 0.00802
Ni1 -0.00001 0.00000 0.00163
Ni2 -0.00002 0.00014 -0.00147
Ni3 -0.00006 -0.00087 0.00132
Ni4 0.00146 -0.00144 -0.00071
Ni5 0.00033 0.00006 0.00127
Ni6 -0.00009 -0.00009 -0.00107
Ni7 0.00120 -0.00020 -0.00204
Ni8 0.01779 0.02226 -0.00786
Ni9 -0.00020 0.00013 -0.00157
Ni10 -0.00008 -0.00007 0.00016
Ni11 -0.00014 0.00038 0.00104
Ni12 -0.00089 -0.00071 -0.00032
Ni13 0.00024 -0.00039 0.00156
Ni14 -0.00024 0.00025 -0.00133
Ni15 -0.00019 0.00107 0.00103
Ni16 0.00160 0.00169 -0.00072
Ni17 0.00066 0.00023 0.00110
Ni18 -0.00071 -0.00021 -0.00120
Ni19 0.00060 -0.00062 -0.00224
Ni20 0.01885 -0.02162 -0.00718
Ni21 0.00018 -0.00023 -0.00102
Ni22 -0.00027 -0.00020 0.00018
Ni23 -0.15209 -0.00233 -0.01090
Ni24 -0.00066 -0.00059 -0.00014
In1 -0.00002 -0.00013 -0.00012
In2 -0.00359 0.00047 -0.00070
In3 0.00333 -0.00026 0.00057
In4 -0.00162 0.00117 0.00400
In5 -0.00087 0.00469 0.00869
In6 0.00210 0.00154 -0.00314
In7 0.00063 0.00014 -0.00305
In8 -0.00261 -0.00120 0.00313
In9 0.00083 0.00092 -0.00419
In10 -0.00003 0.00013 -0.00009
In11 0.00143 -0.00097 -0.00420
In12 -0.00082 -0.00108 0.00365
In13 0.00086 -0.00348 0.00995
In14 0.00062 -0.00139 0.00037
In15 -0.00074 -0.00087 -0.00549
In16 0.00114 0.00174 -0.00255

Ni23 moved by -0.01500 0.00000 0.00012
Si1 0.00073 0.00005 -0.00082
Si2 -0.00074 -0.00012 0.00088
Si3 0.00084 0.00011 -0.00049
Si4 -0.00058 0.00008 0.00024
Si5 -0.00017 0.00004 -0.00059
Si6 -0.00012 -0.00004 0.00053
Si7 0.00042 0.00002 0.00145
Si8 -0.00125 -0.00004 -0.00289
Si9 -0.01209 0.01220 -0.00806
Si10 -0.00018 -0.00002 -0.00093
Si11 0.00037 0.00038 -0.00282
Si12 -0.00055 -0.00053 0.00257
Si13 -0.00024 0.00035 -0.00054
Si14 -0.00048 -0.00033 0.00109
Si15 0.00069 -0.00010 -0.00015
Si16 -0.00037 -0.00007 -0.00007
Si17 0.00032 -0.00014 -0.00033
Si18 -0.00035 0.00015 0.00049
Si19 0.00041 -0.00001 0.00113
Si20 0.00164 -0.00023 0.00288
Si21 -0.01268 -0.01358 -0.00954
Si22 -0.00024 -0.00023 -0.00037
Si23 0.00130 -0.00038 -0.00207
Si24 -0.08577 0.00046 -0.00432
Ni1 0.00002 -0.00029 0.00141
Ni2 0.00001 0.00015 -0.00159
Ni3 0.00036 0.00072 0.00156
Ni4 -0.00124 0.00151 0.00047
Ni5 0.00031 0.00007 0.00114
Ni6 -0.00056 -0.00005 -0.00133
Ni7 0.00103 -0.00009 -0.00194
Ni8 -0.02004 -0.02302 0.01228
Ni9 -0.00009 0.00005 -0.00133
Ni10 -0.00015 -0.00002 0.00011
Ni11 0.00200 0.00110 -0.00025
Ni12 -0.00095 -0.00077 -0.00054
Ni13 0.00026 -0.00017 0.00119
Ni14 -0.00027 0.00030 -0.00143
Ni15 -0.00009 -0.00072 0.00089
Ni16 -0.00115 -0.00121 0.00056
Ni17 0.00072 0.00020 0.00095
Ni18 -0.00067 -0.00022 -0.00087
Ni19 0.00052 -0.00061 -0.00203
Ni20 -0.02002 0.02393 0.01193
Ni21 0.00010 -0.00014 -0.00090
Ni22 -0.00018 -0.00024 0.00000
Ni23 0.15033 0.00350 0.00998
Ni24 -0.00064 -0.00061 -0.00042
In1 0.00002 0.00013 0.00012
In2 -0.00345 0.00014 -0.00089
In3 0.00371 -0.00035 0.00102
In4 -0.00123 0.00092 0.00430
In5 -0.00046 -0.00506 -0.00216
In6 0.00196 0.00144 -0.00332
In7 0.00074 0.00015 -0.00352
In8 -0.00145 -0.00179 0.00334
In9 0.00096 0.00129 -0.00384
In10 0.00003 -0.00013 0.00009
In11 0.00141 -0.00110 -0.00411
In12 -0.00096 -0.00112 0.00437
In13 0.00055 0.00525 0.00113
In14 0.00049 -0.00133 0.00017
In15 -0.00065 -0.00080 -0.00568
In16 -0.00226 0.00097 0.00187

Ni23 moved by -0.00003 0.01500 -0.00007
Si1 0.00091 0.00016 -0.00107
Si2 -0.00081 -0.00010 0.00094
Si3 0.00084 0.00002 -0.00047
Si4 -0.00079 0.00005 0.00061
Si5 0.00009 0.00020 -0.00057
Si6 -0.00010 -0.00001 0.00057
Si7 0.00045 0.00003 0.00146
Si8 -0.00058 -0.00202 -0.00137
Si9 -0.01578 0.03201 -0.01226
Si10 -0.00011 -0.00006 -0.00102
Si11 0.00024 0.00051 -0.00283
Si12 -0.00039 -0.00214 0.00322
Si13 0.00046 0.00106 -0.00106
Si14 -0.00047 -0.00029 0.00107
Si15 0.00071 -0.00008 -0.00019
Si16 -0.00081 0.00004 0.00001
Si17 0.00026 -0.00015 -0.00051
Si18 -0.00022 0.00032 0.00045
Si19 0.00038 0.00008 0.00111
Si20 -0.00031 0.00428 -0.00096
Si21 0.01905 0.03673 0.01671
Si22 -0.00020 -0.00022 -0.00041
Si23 0.00124 -0.00044 -0.00210
Si24 -0.00156 0.00144 0.00159
Ni1 0.00017 0.00002 0.00171
Ni2 0.00007 0.00016 -0.00153
Ni3 0.00056 0.00106 -0.00010
Ni4 0.00030 -0.00004 -0.00207
Ni5 0.00032 0.00005 0.00121
Ni6 -0.00036 -0.00032 -0.00121
Ni7 0.00114 -0.00008 -0.00200
Ni8 0.01576 0.02398 -0.01135
Ni9 -0.00017 0.00009 -0.00149
Ni10 -0.00008 -0.00008 0.00015
Ni11 0.00123 0.01007 0.00033
Ni12 -0.00092 -0.00080 -0.00049
Ni13 0.00001 -0.00012 0.00139
Ni14 -0.00032 0.00028 -0.00142
Ni15 -0.00044 0.00126 0.00258
Ni16 -0.00004 0.00021 0.00174
Ni17 0.00071 0.00020 0.00108
Ni18 -0.00071 -0.00041 -0.00099
Ni19 0.00049 -0.00062 -0.00240
Ni20 -0.01901 0.02572 0.01622
Ni21 0.00018 -0.00020 -0.00099
Ni22 -0.00024 -0.00026 0.00002
Ni23 -0.00178 -0.14744 -0.00626
Ni24 -0.00064 -0.00058 -0.00035
In1 0.00008 -0.00004 -0.00011
In2 -0.00357 0.00035 -0.00081
In3 0.00393 -0.00096 0.00214
In4 -0.00227 0.00115 0.00372
In5 0.00103 0.01035 0.01367
In6 0.00204 0.00157 -0.00324
In7 0.00080 0.00017 -0.00325
In8 -0.00098 -0.00160 0.00297
In9 0.00109 0.00115 -0.00401
In10 -0.00007 -0.00003 0.00003
In11 0.00142 -0.00116 -0.00422
In12 -0.00103 -0.00113 0.00412
In13 -0.00130 0.00748 -0.00176
In14 0.00054 -0.00145 0.00017
In15 -0.00078 -0.00077 -0.00571
In16 0.00036 0.00135 -0.00039

Ni23 moved by 0.00003 -0.01500 0.00007
Si1 0.00063 0.00003 -0.00086
Si2 -0.00074 -0.00010 0.00098
Si3 0.00084 -0.00001 -0.00053
Si4 -0.00088 -0.00008 0.00038
Si5 0.00014 -0.00014 -0.00054
Si6 -0.00012 -0.00005 0.00051
Si7 0.00036 -0.00001 0.00140
Si8 -0.00027 0.00200 -0.00148
Si9 0.01755 -0.03447 0.01578
Si10 -0.00020 0.00004 -0.00104
Si11 0.00042 0.00035 -0.00299
Si12 -0.00026 0.00129 0.00278
Si13 0.00044 -0.00039 -0.00096
Si14 -0.00038 -0.00037 0.00096
Si15 0.00067 0.00002 -0.00016
Si16 -0.00057 0.00004 0.00033
Si17 0.00022 -0.00014 -0.00042
Si18 -0.00025 -0.00003 0.00050
Si19 0.00033 -0.00003 0.00102
Si20 -0.00058 -0.00433 -0.00108
Si21 -0.01717 -0.03378 -0.01429
Si22 -0.00017 -0.00024 -0.00050
Si23 0.00137 -0.00034 -0.00199
Si24 -0.00137 -0.00066 0.00247
Ni1 -0.00017 -0.00031 0.00135
Ni2 -0.00008 0.00013 -0.00152
Ni3 -0.00027 -0.00116 0.00297
Ni4 -0.00009 0.00010 0.00180
Ni5 0.00032 0.00008 0.00121
Ni6 -0.00029 0.00019 -0.00118
Ni7 0.00109 -0.00021 -0.00197
Ni8 -0.01911 -0.02462 0.01596
Ni9 -0.00012 0.00009 -0.00141
Ni10 -0.00015 -0.00002 0.00012
Ni11 0.00052 -0.00862 0.00049
Ni12 -0.00092 -0.00068 -0.00037
Ni13 0.00048 -0.00044 0.00137
Ni14 -0.00019 0.00027 -0.00134
Ni15 0.00015 -0.00096 -0.00068
Ni16 0.00047 0.00026 -0.00191
Ni17 0.00067 0.00024 0.00097
Ni18 -0.00067 -0.00002 -0.00109
Ni19 0.00063 -0.00060 -0.00188
Ni20 0.01673 -0.02356 -0.01130
Ni21 0.00010 -0.00018 -0.00093
Ni22 -0.00021 -0.00018 0.00015
Ni23 0.00355 0.14883 0.00363
Ni24 -0.00066 -0.00061 -0.00020
In1 -0.00008 0.00004 0.00010
In2 -0.00347 0.00025 -0.00077
In3 0.00311 0.00035 -0.00055
In4 -0.00057 0.00094 0.00459
In5 -0.00269 -0.01114 -0.00778
In6 0.00203 0.00142 -0.00322
In7 0.00056 0.00013 -0.00332
In8 -0.00300 -0.00140 0.00345
In9 0.00070 0.00105 -0.00402
In10 0.00006 0.00003 -0.00003
In11 0.00141 -0.00092 -0.00410
In12 -0.00076 -0.00107 0.00390
In13 0.00246 -0.00547 0.01247
In14 0.00057 -0.00128 0.00036
In15 -0.00062 -0.00090 -0.00547
In16 -0.00150 0.00136 -0.00013

Ni23 moved by -0.00020 -0.00066 0.01498
Si1 0.00179 -0.00001 -0.00102
Si2 -0.00073 -0.00003 0.00088
Si3 0.00088 0.00009 -0.00054
Si4 -0.00099 -0.00025 -0.00012
Si5 -0.00003 0.00006 -0.00006
Si6 0.00004 -0.00003 0.00076
Si7 0.00027 0.00014 0.00161
Si8 0.00049 0.00004 -0.00260
Si9 0.01271 -0.01602 0.01423
Si10 -0.00005 -0.00004 -0.00107
Si11 0.00021 0.00058 -0.00326
Si12 -0.00022 -0.00043 0.00524
Si13 0.00047 0.00033 -0.00065
Si14 -0.00068 -0.00035 0.00104
Si15 0.00070 -0.00009 -0.00008
Si16 -0.00082 0.00027 -0.00043
Si17 0.00015 -0.00013 -0.00121
Si18 -0.00038 0.00013 0.00040
Si19 0.00042 -0.00011 0.00120
Si20 0.00080 -0.00026 0.00458
Si21 0.01140 0.01418 0.01282
Si22 -0.00031 -0.00027 -0.00037
Si23 0.00136 -0.00067 -0.00177
Si24 -0.00908 -0.00042 0.00117
Ni1 0.00027 0.00032 0.00221
Ni2 0.00004 0.00005 -0.00121
Ni3 -0.00068 -0.00291 0.00604
Ni4 0.00086 -0.00067 0.00178
Ni5 0.00034 0.00001 0.00080
Ni6 -0.00018 -0.00004 -0.00119
Ni7 0.00113 -0.00023 -0.00146
Ni8 -0.01085 -0.01500 0.00151
Ni9 -0.00026 -0.00010 -0.00152
Ni10 0.00012 -0.00009 0.00000
Ni11 0.00152 0.00064 -0.00255
Ni12 -0.00086 -0.00087 -0.00011
Ni13 0.00056 -0.00075 0.00207
Ni14 -0.00021 0.00040 -0.00103
Ni15 -0.00095 0.00298 0.00556
Ni16 0.00088 0.00097 0.00170
Ni17 0.00071 0.00022 0.00158
Ni18 -0.00069 -0.00014 0.00121
Ni19 0.00048 -0.00064 -0.00218
Ni20 -0.00911 0.01391 0.00003
Ni21 0.00013 0.00000 -0.00079
Ni22 0.00003 -0.00023 -0.00039
Ni23 -0.00792 0.00209 -0.05890
Ni24 -0.00052 -0.00067 -0.00048
In1 0.00015 -0.00025 -0.00023
In2 -0.00332 0.00051 -0.00124
In3 0.00347 0.00079 0.00039
In4 -0.00221 0.00210 0.00126
In5 0.00293 0.00941 0.01400
In6 0.00229 0.00141 -0.00284
In7 0.00082 0.00018 -0.00297
In8 -0.00186 -0.00226 0.00346
In9 0.00022 0.00159 -0.00405
In10 0.00007 0.00023 -0.00021
In11 0.00138 -0.00118 -0.00512
In12 0.00000 -0.00138 0.00240
In13 0.00448 -0.00443 0.01326
In14 0.00041 -0.00117 -0.00013
In15 -0.00083 -0.00095 -0.00532
In16 -0.00126 -0.00052 0.00391

Ni23 moved by 0.00020 0.00066 -0.01498
Si1 -0.00025 0.00022 -0.00093
Si2 -0.00083 -0.00018 0.00104
Si3 0.00080 -0.00008 -0.00046
Si4 -0.00068 0.00021 0.00110
Si5 0.00025 0.00000 -0.00102
Si6 -0.00026 -0.00002 0.00032
Si7 0.00054 -0.00012 0.00126
Si8 -0.00131 -0.00007 -0.00023
Si9 -0.01191 0.01515 -0.01205
Si10 -0.00026 0.00002 -0.00099
Si11 0.00044 0.00028 -0.00255
Si12 -0.00043 -0.00043 0.00063
Si13 0.00053 0.00033 -0.00133
Si14 -0.00018 -0.00031 0.00098
Si15 0.00068 0.00005 -0.00027
Si16 -0.00056 -0.00019 0.00076
Si17 0.00033 -0.00016 0.00025
Si18 -0.00009 0.00016 0.00054
Si19 0.00029 0.00017 0.00093
Si20 -0.00236 0.00022 -0.00542
Si21 -0.01068 -0.01308 -0.01191
Si22 -0.00006 -0.00019 -0.00054
Si23 0.00124 -0.00011 -0.00231
Si24 0.00629 0.00118 0.00320
Ni1 -0.00027 -0.00060 0.00086
Ni2 -0.00005 0.00025 -0.00183
Ni3 0.00096 0.00278 -0.00315
Ni4 -0.00057 0.00072 -0.00200
Ni5 0.00030 0.00013 0.00161
Ni6 -0.00046 -0.00010 -0.00120
Ni7 0.00110 -0.00006 -0.00252
Ni8 0.00852 0.01525 0.00235
Ni9 -0.00003 0.00028 -0.00139
Ni10 -0.00035 0.00000 0.00028
Ni11 0.00033 0.00084 0.00335
Ni12 -0.00097 -0.00061 -0.00075
Ni13 -0.00006 0.00018 0.00071
Ni14 -0.00030 0.00016 -0.00173
Ni15 0.00066 -0.00265 -0.00365
Ni16 -0.00036 -0.00049 -0.00184
Ni17 0.00067 0.00021 0.00046
Ni18 -0.00069 -0.00029 -0.00331
Ni19 0.00065 -0.00058 -0.00211
Ni20 0.00798 -0.01273 0.00412
Ni21 0.00015 -0.00038 -0.00113
Ni22 -0.00049 -0.00021 0.00057
Ni23 0.00951 -0.00047 0.05900
Ni24 -0.00079 -0.00052 -0.00008
In1 -0.00014 0.00024 0.00023
In2 -0.00374 0.00009 -0.00033
In3 0.00358 -0.00141 0.00121
In4 -0.00065 -0.00001 0.00706
In5 -0.00449 -0.01023 -0.00775
In6 0.00178 0.00159 -0.00362
In7 0.00053 0.00011 -0.00360
In8 -0.00216 -0.00075 0.00297
In9 0.00156 0.00060 -0.00397
In10 -0.00007 -0.00021 0.00021
In11 0.00147 -0.00088 -0.00316
In12 -0.00179 -0.00082 0.00561
In13 -0.00327 0.00658 -0.00243
In14 0.00070 -0.00157 0.00066
In15 -0.00058 -0.00071 -0.00586
In16 0.00027 0.00325 -0.00489

In1 moved by 0.01500 0.00000 -0.00012
Si1 0.00058 -0.00057 -0.00124
Si2 -0.00097 -0.00078 0.00071
Si3 0.00585 0.00003 0.01090
Si4 0.00429 0.00001 0.01168
Si5 0.00887 -0.00300 -0.00184
Si6 0.00863 -0.00284 -0.00051
Si7 0.00046 0.00034 0.00154
Si8 -0.00035 0.00032 -0.00132
Si9 0.00022 0.00003 0.00088
Si10 -0.00009 0.00001 -0.00117
Si11 0.00020 0.00049 -0.00300
Si12 -0.00045 -0.00037 0.00282
Si13 0.00021 0.00101 -0.00130
Si14 -0.00064 0.00036 0.00076
Si15 0.00131 -0.00003 -0.00125
Si16 -0.00001 0.00002 -0.00093
Si17 0.00897 0.00302 -0.00188
Si18 0.00848 0.00310 -0.00070
Si19 0.00046 -0.00028 0.00116
Si20 -0.00026 -0.00034 -0.00097
Si21 0.00011 0.00021 0.00011
Si22 -0.00026 -0.00025 -0.00079
Si23 0.00122 -0.00043 -0.00223
Si24 -0.00139 0.00034 0.00186
Ni1 0.00553 -0.00021 -0.00892
Ni2 0.00545 0.00009 -0.01141
Ni3 -0.00003 -0.00010 0.00116
Ni4 -0.00027 0.00008 0.00163
Ni5 -0.00234 0.00041 0.00055
Ni6 -0.00298 0.00037 -0.00178
Ni7 0.00115 -0.00016 -0.00237
Ni8 -0.00109 0.00013 0.00160
Ni9 -0.00032 0.00008 -0.00171
Ni10 -0.00050 -0.00001 0.00188
Ni11 0.00090 0.00068 0.00053
Ni12 -0.00093 -0.00079 -0.00034
Ni13 0.00129 -0.00029 0.00254
Ni14 0.00077 0.00026 -0.00029
Ni15 0.00013 0.00018 0.00136
Ni16 -0.00002 0.00021 -0.00031
Ni17 -0.00198 -0.00025 0.00047
Ni18 -0.00335 -0.00078 -0.00149
Ni19 0.00069 -0.00060 -0.00164
Ni20 -0.00044 0.00062 0.00264
Ni21 0.00042 -0.00020 -0.00059
Ni22 -0.00048 -0.00023 -0.00016
Ni23 0.00063 0.00068 0.00043
Ni24 -0.00067 -0.00052 -0.00013
In1 -0.04719 0.00002 0.00264
In2 -0.00359 0.00028 -0.00080
In3 0.00346 -0.00033 0.00079
In4 -0.00145 0.00106 0.00416
In5 -0.00060 -0.00012 0.00332
In6 0.00202 0.00147 -0.00321
In7 0.00076 0.00017 -0.00326
In8 -0.00204 -0.00152 0.00325
In9 0.00088 0.00111 -0.00400
In10 0.00017 0.00000 0.00005
In11 0.00139 -0.00102 -0.00415
In12 -0.00092 -0.00108 0.00402
In13 0.00074 0.00079 0.00565
In14 0.00057 -0.00136 0.00033
In15 -0.00065 -0.00087 -0.00553
In16 -0.00055 0.00137 -0.00021

In1 moved by -0.00003 0.01500 -0.00007
Si1 0.00092 0.00023 -0.00032
Si2 -0.00063 0.00001 0.00158
Si3 0.00080 -0.00445 -0.00061
Si4 -0.00079 -0.00447 0.00055
Si5 -0.00269 0.00541 0.00401
Si6 -0.00298 0.00539 0.00521
Si7 0.00035 0.00013 0.00170
Si8 -0.00045 0.00011 -0.00113
Si9 0.00016 -0.00002 0.00104
Si10 -0.00016 -0.00005 -0.00103
Si11 0.00025 0.00053 -0.00323
Si12 -0.00041 -0.00033 0.00259
Si13 0.00020 0.00051 -0.00161
Si14 -0.00064 -0.00013 0.00040
Si15 0.00067 0.00360 -0.00027
Si16 -0.00073 0.00365 0.00004
Si17 0.00322 0.00526 -0.00521
Si18 0.00267 0.00552 -0.00415
Si19 0.00039 0.00017 0.00077
Si20 -0.00031 0.00011 -0.00133
Si21 0.00020 0.00004 0.00046
Si22 -0.00017 -0.00042 -0.00046
Si23 0.00144 -0.00038 -0.00172
Si24 -0.00117 0.00039 0.00238
Ni1 -0.00003 -0.00271 0.00171
Ni2 0.00012 -0.00242 -0.00147
Ni3 0.00013 -0.00055 0.00143
Ni4 0.00016 0.00003 -0.00018
Ni5 0.00265 0.02167 0.02349
Ni6 0.00187 0.02049 0.01977
Ni7 0.00109 -0.00009 -0.00198
Ni8 -0.00114 0.00020 0.00197
Ni9 -0.00017 -0.00037 -0.00139
Ni10 -0.00008 -0.00007 0.00009
Ni11 0.00103 0.00073 0.00071
Ni12 -0.00080 -0.00076 -0.00013
Ni13 0.00028 -0.00072 0.00133
Ni14 -0.00030 -0.00017 -0.00138
Ni15 -0.00015 0.00115 0.00086
Ni16 0.00027 0.00005 -0.00018
Ni17 -0.00158 0.02089 -0.02035
Ni18 -0.00311 0.02150 -0.02373
Ni19 0.00053 -0.00057 -0.00214
Ni20 -0.00059 0.00065 0.00213
Ni21 0.00012 0.00077 -0.00104
Ni22 -0.00019 -0.00039 0.00003
Ni23 0.00052 0.00056 0.00002
Ni24 -0.00078 -0.00063 -0.00052
In1 0.00008 -0.10268 0.00138
In2 -0.00349 0.00026 -0.00076
In3 0.00357 -0.00035 0.00083
In4 -0.00140 0.00107 0.00416
In5 -0.00069 -0.00017 0.00329
In6 0.00201 0.00148 -0.00311
In7 0.00068 0.00012 -0.00329
In8 -0.00205 -0.00151 0.00335
In9 0.00090 0.00116 -0.00406
In10 0.00002 0.00259 -0.00002
In11 0.00143 -0.00100 -0.00415
In12 -0.00089 -0.00104 0.00398
In13 0.00075 0.00087 0.00553
In14 0.00044 -0.00139 0.00018
In15 -0.00064 -0.00079 -0.00565
In16 -0.00068 0.00134 -0.00037

In1 moved by -0.00020 -0.00066 0.01498
Si1 0.00064 0.00178 0.00135
Si2 -0.00093 0.00161 0.00332
Si3 0.01242 0.00030 0.02717
Si4 0.01014 0.00026 0.02704
Si5 0.00007 0.00540 -0.00187
Si6 -0.00012 0.00537 -0.00083
Si7 0.00035 0.00040 0.00184
Si8 -0.00046 0.00037 -0.00103
Si9 0.00014 -0.00001 0.00137
Si10 -0.00019 -0.00003 -0.00068
Si11 0.00025 0.00048 -0.00285
Si12 -0.00040 -0.00039 0.00297
Si13 0.00039 -0.00135 0.00137
Si14 -0.00048 -0.00203 0.00346
Si15 0.00287 -0.00015 0.00217
Si16 0.00144 -0.00009 0.00250
Si17 -0.00029 -0.00608 -0.00128
Si18 -0.00074 -0.00584 -0.00039
Si19 0.00030 -0.00036 0.00150
Si20 -0.00041 -0.00041 -0.00064
Si21 0.00020 0.00026 0.00012
Si22 -0.00017 -0.00020 -0.00079
Si23 0.00125 -0.00038 -0.00195
Si24 -0.00135 0.00039 0.00214
Ni1 -0.02024 0.00010 0.02968
Ni2 -0.02150 0.00042 0.02859
Ni3 0.00086 -0.00003 0.00046
Ni4 0.00003 0.00004 -0.00135
Ni5 0.00326 0.02339 0.02365
Ni6 0.00251 0.02219 0.02052
Ni7 0.00120 -0.00015 -0.00243
Ni8 -0.00103 0.00014 0.00156
Ni9 0.00059 0.00015 -0.00239
Ni10 -0.00022 -0.00005 -0.00112
Ni11 0.00077 0.00082 0.00021
Ni12 -0.00107 -0.00066 -0.00066
Ni13 0.00098 -0.00034 0.00166
Ni14 0.00049 0.00021 -0.00113
Ni15 -0.00029 0.00012 0.00121
Ni16 0.00019 0.00024 0.00035
Ni17 0.00402 -0.02543 0.02634
Ni18 0.00249 -0.02452 0.02330
Ni19 0.00092 -0.00060 -0.00158
Ni20 -0.00020 0.00062 0.00270
Ni21 -0.00001 -0.00026 -0.00073
Ni22 -0.00026 -0.00020 0.00055
Ni23 0.00054 0.00049 0.00005
Ni24 -0.00076 -0.00070 -0.00051
In1 0.00163 0.00486 -0.21258
In2 -0.00354 0.00019 -0.00081
In3 0.00351 -0.00042 0.00078
In4 -0.00140 0.00102 0.00427
In5 -0.00051 -0.00012 0.00338
In6 0.00198 0.00148 -0.00316
In7 0.00086 0.00018 -0.00320
In8 -0.00208 -0.00150 0.00330
In9 0.00085 0.00115 -0.00395
In10 0.00007 -0.00005 -0.00316
In11 0.00144 -0.00106 -0.00405
In12 -0.00094 -0.00105 0.00407
In13 0.00072 0.00079 0.00565
In14 0.00050 -0.00132 0.00030
In15 -0.00067 -0.00087 -0.00554
In16 -0.00061 0.00141 -0.00023

In2 moved by 0.01500 0.00000 -0.00012
Si1 0.00078 0.00007 -0.00098
Si2 -0.00099 -0.00007 0.00103
Si3 0.00092 0.00000 -0.00040
Si4 -0.00084 0.00000 0.00051
Si5 0.00012 0.00001 -0.00053
Si6 -0.00015 -0.00001 0.00054
Si7 0.00074 0.00015 0.00173
Si8 -0.00045 -0.00004 -0.00160
Si9 0.00022 0.00004 0.00075
Si10 -0.00034 0.00017 -0.00058
Si11 -0.00053 0.00051 -0.00257
Si12 0.00002 -0.00033 0.00334
Si13 0.00038 0.00029 -0.00101
Si14 -0.00050 -0.00031 0.00116
Si15 0.00075 -0.00001 -0.00012
Si16 -0.00066 0.00002 0.00010
Si17 0.00025 -0.00014 -0.00040
Si18 -0.00020 0.00012 0.00051
Si19 0.00048 -0.00001 0.00110
Si20 -0.00056 -0.00003 -0.00116
Si21 0.00027 0.00021 0.00033
Si22 -0.00029 -0.00026 -0.00026
Si23 0.00093 -0.00080 -0.00168
Si24 -0.00100 0.00003 0.00207
Ni1 0.00003 -0.00022 0.00142
Ni2 0.00005 0.00014 -0.00149
Ni3 0.00020 -0.00010 0.00142
Ni4 -0.00001 0.00011 0.00002
Ni5 0.00030 0.00006 0.00126
Ni6 -0.00040 -0.00005 -0.00121
Ni7 0.00076 -0.00034 -0.00192
Ni8 -0.00111 0.00029 0.00253
Ni9 -0.00033 0.00025 -0.00132
Ni10 0.00005 -0.00013 -0.00006
Ni11 0.00097 0.00062 0.00002
Ni12 -0.00150 -0.00086 -0.00261
Ni13 0.00019 -0.00022 0.00130
Ni14 -0.00014 0.00031 -0.00148
Ni15 -0.00001 0.00017 0.00101
Ni16 0.00014 0.00021 0.00009
Ni17 0.00065 0.00019 0.00092
Ni18 -0.00071 -0.00019 -0.00090
Ni19 0.00002 -0.00046 -0.00229
Ni20 -0.00056 0.00059 0.00238
Ni21 -0.00006 -0.00027 -0.00093
Ni22 -0.00014 -0.00021 -0.00011
Ni23 0.00058 0.00055 0.00049
Ni24 -0.00085 -0.00019 -0.00031
In1 -0.00007 0.00004 -0.00002
In2 -0.02760 0.00970 0.00068
In3 0.01264 0.00201 0.00978
In4 -0.00139 0.00074 0.00517
In5 -0.00115 0.00005 0.00318
In6 0.01455 0.00093 -0.00880
In7 0.00071 0.00117 -0.00183
In8 -0.00156 -0.00142 0.00219
In9 0.00592 -0.01289 -0.00746
In10 -0.00002 -0.00004 0.00002
In11 -0.00061 -0.00582 -0.00373
In12 0.00393 0.00696 -0.00139
In13 0.00084 0.00074 0.00495
In14 0.00113 -0.00129 0.00095
In15 -0.00460 -0.00206 -0.00358
In16 -0.00022 0.00126 -0.00019

In2 moved by -0.01500 0.00000 0.00012
Si1 0.00078 0.00013 -0.00093
Si2 -0.00057 -0.00014 0.00088
Si3 0.00075 0.00001 -0.00060
Si4 -0.00084 -0.00001 0.00050
Si5 0.00010 0.00005 -0.00056
Si6 -0.00008 -0.00005 0.00055
Si7 0.00006 -0.00013 0.00112
Si8 -0.00037 0.00001 -0.00126
Si9 0.00010 -0.00002 0.00131
Si10 0.00003 -0.00019 -0.00149
Si11 0.00120 0.00036 -0.00323
Si12 -0.00068 -0.00054 0.00247
Si13 0.00048 0.00037 -0.00102
Si14 -0.00036 -0.00035 0.00087
Si15 0.00063 -0.00004 -0.00023
Si16 -0.00073 0.00003 0.00025
Si17 0.00022 -0.00015 -0.00053
Si18 -0.00027 0.00017 0.00043
Si19 0.00024 0.00006 0.00102
Si20 -0.00016 -0.00003 -0.00097
Si21 0.00010 0.00025 0.00058
Si22 -0.00007 -0.00021 -0.00066
Si23 0.00168 0.00001 -0.00243
Si24 -0.00160 0.00074 0.00203
Ni1 -0.00002 -0.00008 0.00163
Ni2 -0.00006 0.00015 -0.00157
Ni3 0.00009 -0.00008 0.00148
Ni4 0.00025 -0.00001 -0.00029
Ni5 0.00034 0.00008 0.00117
Ni6 -0.00025 -0.00009 -0.00122
Ni7 0.00149 0.00006 -0.00202
Ni8 -0.00113 0.00000 0.00144
Ni9 0.00003 -0.00008 -0.00157
Ni10 -0.00028 0.00004 0.00035
Ni11 0.00086 0.00086 0.00085
Ni12 -0.00034 -0.00063 0.00177
Ni13 0.00032 -0.00033 0.00147
Ni14 -0.00036 0.00024 -0.00129
Ni15 -0.00027 0.00021 0.00091
Ni16 0.00031 0.00023 -0.00027
Ni17 0.00073 0.00024 0.00114
Ni18 -0.00067 -0.00024 -0.00116
Ni19 0.00111 -0.00076 -0.00199
Ni20 -0.00057 0.00063 0.00190
Ni21 0.00034 -0.00011 -0.00099
Ni22 -0.00032 -0.00023 0.00030
Ni23 0.00072 0.00064 0.00006
Ni24 -0.00046 -0.00099 -0.00024
In1 0.00006 -0.00004 0.00002
In2 0.02043 -0.00914 -0.00252
In3 -0.00549 -0.00250 -0.00771
In4 -0.00145 0.00131 0.00314
In5 -0.00022 -0.00035 0.00340
In6 -0.01044 0.00189 0.00172
In7 0.00064 -0.00081 -0.00476
In8 -0.00250 -0.00158 0.00427
In9 -0.00416 0.01543 -0.00049
In10 0.00002 0.00004 -0.00002
In11 0.00338 0.00373 -0.00453
In12 -0.00570 -0.00936 0.00960
In13 0.00056 0.00092 0.00623
In14 -0.00002 -0.00146 -0.00041
In15 0.00326 0.00034 -0.00754
In16 -0.00090 0.00147 -0.00035

In2 moved by -0.00003 0.01500 -0.00007
Si1 0.00064 0.00011 -0.00096
Si2 -0.00085 -0.00009 0.00095
Si3 0.00088 0.00005 -0.00052
Si4 -0.00082 -0.00004 0.00050
Si5 0.00014 0.00009 -0.00048
Si6 -0.00011 -0.00001 0.00050
Si7 0.00048 -0.00001 0.00159
Si8 -0.00028 -0.00002 -0.00143
Si9 0.00009 0.00014 0.00103
Si10 -0.00007 0.00011 -0.00089
Si11 0.00047 0.00050 -0.00241
Si12 0.00001 -0.00067 0.00297
Si13 0.00033 0.00030 -0.00105
Si14 -0.00047 -0.00038 0.00112
Si15 0.00064 -0.00006 -0.00015
Si16 -0.00068 0.00007 0.00018
Si17 0.00023 -0.00019 -0.00049
Si18 -0.00018 0.00014 0.00041
Si19 0.00037 0.00007 0.00107
Si20 -0.00026 -0.00005 -0.00100
Si21 0.00012 0.00021 0.00040
Si22 -0.00020 -0.00054 -0.00070
Si23 0.00072 0.00007 -0.00242
Si24 -0.00152 0.00050 0.00172
Ni1 0.00000 -0.00009 0.00153
Ni2 0.00005 0.00016 -0.00133
Ni3 0.00018 -0.00004 0.00154
Ni4 0.00014 0.00007 -0.00021
Ni5 0.00039 0.00003 0.00129
Ni6 -0.00029 -0.00012 -0.00111
Ni7 0.00132 -0.00002 -0.00233
Ni8 -0.00120 0.00018 0.00201
Ni9 -0.00019 0.00005 -0.00162
Ni10 -0.00014 -0.00009 0.00029
Ni11 0.00084 0.00070 0.00055
Ni12 -0.00104 -0.00061 -0.00063
Ni13 0.00026 -0.00032 0.00135
Ni14 -0.00022 0.00026 -0.00144
Ni15 -0.00019 0.00018 0.00114
Ni16 0.00027 0.00019 -0.00019
Ni17 0.00063 0.00027 0.00104
Ni18 -0.00067 -0.00016 -0.00101
Ni19 0.00036 -0.00061 -0.00141
Ni20 -0.00053 0.00050 0.00221
Ni21 0.00013 -0.00013 -0.00086
Ni22 -0.00022 -0.00018 -0.00013
Ni23 0.00082 0.00065 0.00050
Ni24 -0.00060 -0.00125 0.00080
In1 -0.00002 -0.00005 -0.00012
In2 0.00628 -0.04765 -0.00646
In3 0.00573 -0.00339 0.00501
In4 -0.00065 0.00170 0.00424
In5 -0.00046 -0.00022 0.00330
In6 -0.00043 -0.00096 0.00283
In7 0.00140 0.00180 -0.00247
In8 -0.00228 -0.00174 0.00328
In9 -0.01306 0.02415 0.00265
In10 -0.00004 0.00004 -0.00005
In11 -0.00293 0.01988 -0.00220
In12 0.00724 0.00683 -0.00604
In13 0.00096 0.00074 0.00588
In14 0.00062 -0.00020 -0.00044
In15 -0.00140 -0.00215 -0.01136
In16 -0.00071 0.00128 0.00003

In2 moved by 0.00003 -0.01500 0.00007
Si1 0.00092 0.00009 -0.00096
Si2 -0.00071 -0.00012 0.00097
Si3 0.00080 -0.00003 -0.00049
Si4 -0.00086 0.00003 0.00050
Si5 0.00008 -0.00003 -0.00061
Si6 -0.00012 -0.00005 0.00058
Si7 0.00034 0.00004 0.00127
Si8 -0.00053 -0.00001 -0.00143
Si9 0.00022 -0.00011 0.00103
Si10 -0.00025 -0.00013 -0.00117
Si11 0.00017 0.00036 -0.00341
Si12 -0.00066 -0.00020 0.00285
Si13 0.00052 0.00036 -0.00098
Si14 -0.00038 -0.00028 0.00091
Si15 0.00075 0.00000 -0.00020
Si16 -0.00070 -0.00001 0.00018
Si17 0.00025 -0.00010 -0.00044
Si18 -0.00030 0.00016 0.00053
Si19 0.00034 -0.00001 0.00106
Si20 -0.00045 0.00000 -0.00113
Si21 0.00025 0.00026 0.00052
Si22 -0.00016 0.00008 -0.00022
Si23 0.00189 -0.00085 -0.00169
Si24 -0.00109 0.00027 0.00238
Ni1 0.00001 -0.00021 0.00153
Ni2 -0.00006 0.00014 -0.00173
Ni3 0.00012 -0.00014 0.00136
Ni4 0.00009 0.00003 -0.00007
Ni5 0.00026 0.00011 0.00113
Ni6 -0.00035 -0.00001 -0.00132
Ni7 0.00092 -0.00027 -0.00164
Ni8 -0.00103 0.00012 0.00196
Ni9 -0.00010 0.00013 -0.00128
Ni10 -0.00009 0.00000 -0.00001
Ni11 0.00100 0.00078 0.00031
Ni12 -0.00079 -0.00087 -0.00022
Ni13 0.00025 -0.00023 0.00142
Ni14 -0.00028 0.00029 -0.00133
Ni15 -0.00009 0.00019 0.00078
Ni16 0.00018 0.00026 0.00001
Ni17 0.00075 0.00016 0.00102
Ni18 -0.00071 -0.00027 -0.00105
Ni19 0.00075 -0.00061 -0.00287
Ni20 -0.00059 0.00072 0.00208
Ni21 0.00015 -0.00025 -0.00107
Ni22 -0.00023 -0.00027 0.00031
Ni23 0.00048 0.00054 0.00006
Ni24 -0.00071 0.00006 -0.00135
In1 0.00002 0.00005 0.00012
In2 -0.01255 0.04856 0.00443
In3 0.00127 0.00266 -0.00357
In4 -0.00219 0.00038 0.00408
In5 -0.00091 -0.00008 0.00328
In6 0.00451 0.00405 -0.00929
In7 -0.00004 -0.00152 -0.00413
In8 -0.00179 -0.00125 0.00320
In9 0.01408 -0.02098 -0.01030
In10 0.00004 -0.00004 0.00005
In11 0.00615 -0.02297 -0.00626
In12 -0.00935 -0.00924 0.01442
In13 0.00044 0.00092 0.00531
In14 0.00047 -0.00253 0.00096
In15 0.00001 0.00044 0.00017
In16 -0.00041 0.00146 -0.00054

In2 moved by -0.00020 -0.00066 0.01498
Si1 0.00069 0.00017 -0.00102
Si2 -0.00082 -0.00005 0.00079
Si3 0.00080 -0.00003 -0.00049
Si4 -0.00084 0.00005 0.00055
Si5 0.00008 0.00004 -0.00054
Si6 -0.00012 0.00004 0.00056
Si7 0.00065 0.00022 0.00196
Si8 -0.00034 0.00001 -0.00160
Si9 0.00003 0.00005 0.00119
Si10 -0.00016 -0.00010 -0.00067
Si11 -0.00084 0.00095 -0.00335
Si12 0.00007 -0.00025 0.00372
Si13 0.00029 0.00025 -0.00109
Si14 -0.00043 -0.00031 0.00104
Si15 0.00070 0.00001 -0.00019
Si16 -0.00065 -0.00002 0.00019
Si17 0.00030 -0.00016 -0.00045
Si18 -0.00026 0.00013 0.00048
Si19 0.00043 -0.00003 0.00117
Si20 -0.00023 0.00009 -0.00119
Si21 0.00011 0.00015 0.00053
Si22 0.00009 -0.00009 0.00039
Si23 0.00105 -0.00063 -0.00250
Si24 -0.00125 0.00000 0.00225
Ni1 -0.00005 -0.00018 0.00152
Ni2 0.00007 0.00020 -0.00154
Ni3 0.00011 -0.00013 0.00167
Ni4 0.00019 0.00004 -0.00032
Ni5 0.00041 0.00007 0.00130
Ni6 -0.00032 -0.00011 -0.00132
Ni7 0.00091 -0.00014 -0.00295
Ni8 -0.00108 0.00036 0.00248
Ni9 -0.00018 0.00007 -0.00169
Ni10 -0.00017 -0.00002 0.00012
Ni11 0.00091 0.00063 -0.00065
Ni12 -0.00136 -0.00143 -0.00119
Ni13 0.00029 -0.00027 0.00133
Ni14 -0.00024 0.00026 -0.00117
Ni15 0.00008 0.00022 0.00144
Ni16 0.00020 0.00019 -0.00009
Ni17 0.00066 0.00026 0.00098
Ni18 -0.00071 -0.00021 -0.00115
Ni19 0.00107 -0.00054 -0.00452
Ni20 -0.00093 0.00070 0.00203
Ni21 0.00016 -0.00014 -0.00121
Ni22 -0.00024 -0.00017 0.00002
Ni23 0.00074 0.00057 -0.00019
Ni24 -0.00088 0.00076 -0.00067
In1 0.00000 0.00004 0.00000
In2 -0.00254 -0.00333 -0.03983
In3 0.01243 0.00425 0.01479
In4 -0.00030 0.00167 0.00502
In5 -0.00054 0.00019 0.00310
In6 -0.00201 0.00875 0.00563
In7 0.00087 0.00169 -0.00268
In8 -0.00321 -0.00086 0.00269
In9 -0.00237 0.00721 -0.00552
In10 -0.00002 -0.00003 0.00000
In11 0.00232 0.00092 -0.00661
In12 -0.00571 -0.01022 0.01032
In13 0.00062 0.00100 0.00430
In14 0.00023 -0.00618 0.00082
In15 0.00181 -0.00720 0.01208
In16 -0.00056 0.00060 -0.00005

In2 moved by 0.00020 0.00066 -0.01498
Si1 0.00087 0.00003 -0.00089
Si2 -0.00074 -0.00015 0.00113
Si3 0.00088 0.00004 -0.00051
Si4 -0.00083 -0.00006 0.00046
Si5 0.00014 0.00001 -0.00055
Si6 -0.00011 -0.00009 0.00053
Si7 0.00016 -0.00020 0.00091
Si8 -0.00047 -0.00003 -0.00126
Si9 0.00028 -0.00003 0.00086
Si10 -0.00016 0.00008 -0.00140
Si11 0.00152 -0.00012 -0.00250
Si12 -0.00071 -0.00061 0.00212
Si13 0.00056 0.00041 -0.00094
Si14 -0.00042 -0.00035 0.00099
Si15 0.00069 -0.00006 -0.00017
Si16 -0.00074 0.00007 0.00016
Si17 0.00018 -0.00013 -0.00049
Si18 -0.00021 0.00017 0.00046
Si19 0.00029 0.00010 0.00096
Si20 -0.00048 -0.00014 -0.00094
Si21 0.00026 0.00031 0.00037
Si22 -0.00046 -0.00039 -0.00130
Si23 0.00156 -0.00016 -0.00158
Si24 -0.00135 0.00077 0.00185
Ni1 0.00006 -0.00012 0.00154
Ni2 -0.00008 0.00010 -0.00153
Ni3 0.00018 -0.00005 0.00123
Ni4 0.00004 0.00006 0.00004
Ni5 0.00024 0.00006 0.00112
Ni6 -0.00032 -0.00002 -0.00110
Ni7 0.00131 -0.00014 -0.00101
Ni8 -0.00115 -0.00007 0.00150
Ni9 -0.00011 0.00011 -0.00120
Ni10 -0.00006 -0.00008 0.00015
Ni11 0.00091 0.00085 0.00153
Ni12 -0.00050 -0.00006 0.00028
Ni13 0.00021 -0.00028 0.00144
Ni14 -0.00026 0.00029 -0.00161
Ni15 -0.00035 0.00016 0.00049
Ni16 0.00026 0.00025 -0.00009
Ni17 0.00072 0.00017 0.00108
Ni18 -0.00067 -0.00022 -0.00091
Ni19 0.00004 -0.00069 0.00029
Ni20 -0.00019 0.00053 0.00223
Ni21 0.00013 -0.00024 -0.00071
Ni22 -0.00023 -0.00027 0.00017
Ni23 0.00056 0.00062 0.00075
Ni24 -0.00043 -0.00197 0.00012
In1 0.00000 -0.00004 0.00001
In2 -0.00494 0.00396 0.03882
In3 -0.00482 -0.00470 -0.01262
In4 -0.00253 0.00040 0.00330
In5 -0.00082 -0.00050 0.00348
In6 0.00618 -0.00599 -0.01233
In7 0.00048 -0.00139 -0.00391
In8 -0.00087 -0.00212 0.00379
In9 0.00423 -0.00514 -0.00262
In10 0.00002 0.00003 0.00000
In11 0.00053 -0.00286 -0.00168
In12 0.00371 0.00773 -0.00220
In13 0.00077 0.00067 0.00687
In14 0.00090 0.00348 -0.00027
In15 -0.00330 0.00586 -0.02423
In16 -0.00055 0.00213 -0.00048

In4 moved by 0.01500 0.00000 -0.00012
Si1 0.00075 0.00006 -0.00105
Si2 -0.00082 -0.00009 0.00099
Si3 0.00078 0.00001 -0.00044
Si4 -0.00080 0.00007 0.00049
Si5 0.00014 0.00003 -0.00054
Si6 -0.00011 -0.00002 0.00063
Si7 0.00046 0.00013 0.00145
Si8 -0.00037 -0.00004 -0.00152
Si9 0.00020 0.00005 0.00133
Si10 -0.00014 -0.00011 -0.00088
Si11 -0.00001 0.00033 -0.00300
Si12 0.00009 -0.00080 0.00259
Si13 0.00030 0.00036 -0.00108
Si14 -0.00040 -0.00032 0.00112
Si15 0.00068 -0.00004 -0.00012
Si16 -0.00065 -0.00006 0.00032
Si17 0.00029 -0.00013 -0.00041
Si18 -0.00023 0.00012 0.00050
Si19 0.00027 -0.00006 0.00108
Si20 -0.00018 -0.00002 -0.00138
Si21 0.00007 0.00014 0.00032
Si22 -0.00015 -0.00013 -0.00040
Si23 0.00131 -0.00042 -0.00202
Si24 -0.00085 0.00076 0.00166
Ni1 0.00001 -0.00019 0.00153
Ni2 0.00001 0.00016 -0.00171
Ni3 0.00018 -0.00017 0.00152
Ni4 0.00016 0.00001 0.00013
Ni5 0.00035 0.00007 0.00122
Ni6 -0.00030 -0.00012 -0.00128
Ni7 0.00106 -0.00014 -0.00156
Ni8 -0.00074 0.00024 0.00141
Ni9 -0.00009 0.00006 -0.00134
Ni10 -0.00019 0.00000 0.00012
Ni11 0.00071 0.00140 0.00075
Ni12 -0.00106 -0.00069 -0.00042
Ni13 0.00022 -0.00023 0.00118
Ni14 -0.00019 0.00027 -0.00149
Ni15 -0.00027 0.00024 0.00110
Ni16 0.00026 0.00024 -0.00008
Ni17 0.00068 0.00020 0.00089
Ni18 -0.00074 -0.00019 -0.00101
Ni19 0.00056 -0.00067 -0.00240
Ni20 -0.00059 0.00063 0.00299
Ni21 0.00004 -0.00028 -0.00116
Ni22 -0.00020 -0.00017 0.00004
Ni23 0.00044 -0.00026 -0.00053
Ni24 -0.00064 -0.00059 -0.00030
In1 -0.00003 0.00001 0.00002
In2 -0.00351 0.00109 0.00035
In3 0.00151 -0.00487 0.00148
In4 -0.03380 0.00685 0.01010
In5 0.00252 -0.00060 0.01542
In6 0.00150 0.00126 -0.00321
In7 0.00141 0.00006 -0.00274
In8 0.00258 0.00328 -0.00249
In9 0.01443 0.00000 -0.00950
In10 -0.00004 -0.00002 0.00001
In11 -0.00271 -0.00257 -0.00347
In12 0.01176 0.00289 0.00507
In13 0.00003 0.00048 0.00631
In14 0.00036 -0.00119 0.00015
In15 -0.00079 -0.00062 -0.00537
In16 0.00449 -0.00572 -0.01134

In4 moved by -0.01500 0.00000 0.00012
Si1 0.00081 0.00014 -0.00086
Si2 -0.00074 -0.00011 0.00092
Si3 0.00089 0.00000 -0.00056
Si4 -0.00087 -0.00008 0.00052
Si5 0.00009 0.00003 -0.00055
Si6 -0.00012 -0.00003 0.00046
Si7 0.00034 -0.00010 0.00141
Si8 -0.00044 0.00001 -0.00134
Si9 0.00012 -0.00003 0.00074
Si10 -0.00018 0.00009 -0.00119
Si11 0.00067 0.00053 -0.00281
Si12 -0.00076 -0.00005 0.00323
Si13 0.00055 0.00031 -0.00095
Si14 -0.00045 -0.00034 0.00091
Si15 0.00071 -0.00002 -0.00024
Si16 -0.00073 0.00011 0.00004
Si17 0.00018 -0.00017 -0.00053
Si18 -0.00024 0.00017 0.00044
Si19 0.00045 0.00011 0.00105
Si20 -0.00053 -0.00003 -0.00075
Si21 0.00029 0.00032 0.00060
Si22 -0.00022 -0.00033 -0.00051
Si23 0.00130 -0.00034 -0.00208
Si24 -0.00177 0.00001 0.00245
Ni1 0.00000 -0.00011 0.00153
Ni2 -0.00001 0.00013 -0.00135
Ni3 0.00011 -0.00001 0.00137
Ni4 0.00007 0.00008 -0.00040
Ni5 0.00029 0.00007 0.00121
Ni6 -0.00034 -0.00001 -0.00115
Ni7 0.00117 -0.00015 -0.00240
Ni8 -0.00149 0.00005 0.00257
Ni9 -0.00020 0.00012 -0.00156
Ni10 -0.00004 -0.00010 0.00016
Ni11 0.00111 0.00009 0.00009
Ni12 -0.00078 -0.00079 -0.00043
Ni13 0.00029 -0.00032 0.00158
Ni14 -0.00031 0.00028 -0.00128
Ni15 -0.00001 0.00013 0.00082
Ni16 0.00019 0.00020 -0.00010
Ni17 0.00070 0.00023 0.00117
Ni18 -0.00064 -0.00024 -0.00105
Ni19 0.00057 -0.00056 -0.00187
Ni20 -0.00054 0.00059 0.00126
Ni21 0.00024 -0.00010 -0.00076
Ni22 -0.00025 -0.00027 0.00015
Ni23 0.00085 0.00144 0.00107
Ni24 -0.00066 -0.00060 -0.00024
In1 0.00003 -0.00001 -0.00002
In2 -0.00357 -0.00046 -0.00194
In3 0.00549 0.00425 0.00011
In4 0.03098 -0.00508 -0.00162
In5 -0.00394 0.00029 -0.00864
In6 0.00256 0.00172 -0.00326
In7 -0.00004 0.00024 -0.00382
In8 -0.00664 -0.00646 0.00909
In9 -0.01258 0.00195 0.00091
In10 0.00004 0.00002 -0.00002
In11 0.00558 0.00047 -0.00477
In12 -0.01350 -0.00456 0.00268
In13 0.00137 0.00118 0.00488
In14 0.00077 -0.00154 0.00039
In15 -0.00060 -0.00104 -0.00582
In16 -0.00560 0.00869 0.01104

In4 moved by -0.00003 0.01500 -0.00007
Si1 0.00075 0.00009 -0.00081
Si2 -0.00073 -0.00003 0.00095
Si3 0.00076 -0.00002 -0.00048
Si4 -0.00083 -0.00001 0.00054
Si5 0.00011 0.00003 -0.00059
Si6 -0.00006 -0.00003 0.00055
Si7 0.00043 0.00000 0.00137
Si8 -0.00026 0.00010 -0.00145
Si9 0.00006 -0.00034 0.00089
Si10 -0.00014 -0.00005 -0.00095
Si11 -0.00001 0.00056 -0.00297
Si12 -0.00069 -0.00017 0.00251
Si13 0.00042 0.00040 -0.00098
Si14 -0.00041 -0.00039 0.00101
Si15 0.00066 -0.00001 -0.00019
Si16 -0.00066 0.00001 0.00027
Si17 0.00030 -0.00014 -0.00049
Si18 -0.00029 0.00012 0.00052
Si19 0.00030 -0.00002 0.00090
Si20 -0.00051 0.00008 -0.00077
Si21 0.00009 0.00055 0.00052
Si22 -0.00005 -0.00020 -0.00046
Si23 0.00146 -0.00045 -0.00187
Si24 -0.00101 0.00073 0.00317
Ni1 0.00001 -0.00018 0.00148
Ni2 0.00000 0.00019 -0.00146
Ni3 0.00015 0.00007 0.00151
Ni4 0.00014 0.00004 -0.00035
Ni5 0.00029 0.00007 0.00119
Ni6 -0.00039 -0.00004 -0.00133
Ni7 0.00114 -0.00029 -0.00194
Ni8 -0.00101 0.00047 0.00224
Ni9 -0.00020 0.00010 -0.00148
Ni10 -0.00017 -0.00003 0.00022
Ni11 0.00104 0.00055 0.00003
Ni12 -0.00092 -0.00066 -0.00044
Ni13 0.00029 -0.00023 0.00142
Ni14 -0.00032 0.00026 -0.00133
Ni15 -0.00018 -0.00003 0.00084
Ni16 0.00027 0.00024 -0.00024
Ni17 0.00073 0.00018 0.00104
Ni18 -0.00066 -0.00022 -0.00108
Ni19 0.00069 -0.00063 -0.00230
Ni20 -0.00036 0.00084 0.00198
Ni21 0.00024 -0.00020 -0.00108
Ni22 -0.00029 -0.00023 0.00016
Ni23 0.00079 0.00071 0.00135
Ni24 -0.00059 -0.00072 -0.00042
In1 0.00002 0.00004 -0.00002
In2 -0.00382 0.00095 -0.00014
In3 -0.00104 0.02060 0.00350
In4 0.00465 -0.04002 0.00256
In5 -0.00041 -0.00409 0.00252
In6 0.00211 0.00189 -0.00324
In7 0.00047 0.00013 -0.00289
In8 0.00590 0.00618 -0.00721
In9 -0.00101 -0.00139 0.00096
In10 0.00001 -0.00003 0.00001
In11 -0.00014 -0.00216 -0.00997
In12 0.00079 0.00633 -0.00111
In13 0.00122 0.00195 0.00602
In14 0.00050 -0.00116 -0.00017
In15 -0.00066 -0.00086 -0.00545
In16 -0.00897 0.01059 0.01340

In4 moved by 0.00003 -0.01500 0.00007
Si1 0.00081 0.00012 -0.00111
Si2 -0.00082 -0.00018 0.00097
Si3 0.00092 0.00004 -0.00053
Si4 -0.00084 -0.00001 0.00047
Si5 0.00012 0.00002 -0.00051
Si6 -0.00017 -0.00002 0.00054
Si7 0.00038 0.00002 0.00149
Si8 -0.00055 -0.00013 -0.00141
Si9 0.00026 0.00037 0.00118
Si10 -0.00017 0.00003 -0.00111
Si11 0.00066 0.00031 -0.00286
Si12 0.00003 -0.00070 0.00332
Si13 0.00043 0.00026 -0.00105
Si14 -0.00044 -0.00027 0.00102
Si15 0.00072 -0.00005 -0.00017
Si16 -0.00072 0.00005 0.00009
Si17 0.00018 -0.00015 -0.00045
Si18 -0.00018 0.00017 0.00042
Si19 0.00042 0.00008 0.00123
Si20 -0.00020 -0.00013 -0.00136
Si21 0.00028 -0.00009 0.00038
Si22 -0.00032 -0.00026 -0.00045
Si23 0.00115 -0.00033 -0.00223
Si24 -0.00161 0.00003 0.00094
Ni1 0.00000 -0.00012 0.00158
Ni2 -0.00001 0.00010 -0.00159
Ni3 0.00014 -0.00025 0.00139
Ni4 0.00009 0.00005 0.00007
Ni5 0.00035 0.00006 0.00123
Ni6 -0.00025 -0.00009 -0.00110
Ni7 0.00109 0.00000 -0.00203
Ni8 -0.00122 -0.00018 0.00173
Ni9 -0.00009 0.00008 -0.00141
Ni10 -0.00007 -0.00006 0.00006
Ni11 0.00079 0.00094 0.00082
Ni12 -0.00092 -0.00082 -0.00042
Ni13 0.00021 -0.00032 0.00135
Ni14 -0.00018 0.00029 -0.00144
Ni15 -0.00009 0.00040 0.00108
Ni16 0.00018 0.00020 0.00006
Ni17 0.00065 0.00025 0.00102
Ni18 -0.00072 -0.00022 -0.00098
Ni19 0.00043 -0.00059 -0.00197
Ni20 -0.00077 0.00039 0.00228
Ni21 0.00003 -0.00018 -0.00084
Ni22 -0.00016 -0.00021 0.00003
Ni23 0.00052 0.00047 -0.00081
Ni24 -0.00071 -0.00047 -0.00013
In1 -0.00002 -0.00004 0.00002
In2 -0.00324 -0.00038 -0.00145
In3 0.00846 -0.02225 -0.00205
In4 -0.00730 0.04283 0.00549
In5 -0.00102 0.00381 0.00387
In6 0.00196 0.00111 -0.00323
In7 0.00088 0.00017 -0.00368
In8 -0.01026 -0.00939 0.01402
In9 0.00283 0.00372 -0.00901
In10 -0.00001 0.00003 -0.00001
In11 0.00299 0.00005 0.00164
In12 -0.00250 -0.00828 0.00897
In13 0.00019 -0.00030 0.00518
In14 0.00063 -0.00158 0.00069
In15 -0.00073 -0.00081 -0.00573
In16 0.00755 -0.00763 -0.01349

In4 moved by -0.00020 -0.00066 0.01498
Si1 0.00065 0.00010 -0.00102
Si2 -0.00074 -0.00010 0.00091
Si3 0.00079 0.00000 -0.00054
Si4 -0.00076 0.00005 0.00050
Si5 0.00013 0.00003 -0.00056
Si6 -0.00017 -0.00007 0.00062
Si7 0.00031 0.00001 0.00137
Si8 -0.00040 -0.00014 -0.00148
Si9 0.00043 0.00012 0.00153
Si10 -0.00004 -0.00010 -0.00072
Si11 0.00029 0.00045 -0.00333
Si12 -0.00035 -0.00167 0.00391
Si13 0.00037 0.00030 -0.00108
Si14 -0.00040 -0.00033 0.00097
Si15 0.00067 -0.00003 -0.00024
Si16 -0.00059 0.00002 0.00017
Si17 0.00026 -0.00013 -0.00053
Si18 -0.00029 0.00018 0.00051
Si19 0.00032 0.00003 0.00101
Si20 -0.00027 0.00012 -0.00114
Si21 0.00026 0.00015 0.00100
Si22 -0.00005 -0.00007 -0.00046
Si23 0.00095 -0.00042 -0.00132
Si24 -0.00151 0.00169 0.00338
Ni1 0.00006 -0.00016 0.00159
Ni2 -0.00008 0.00015 -0.00154
Ni3 0.00020 -0.00008 0.00143
Ni4 0.00030 0.00005 -0.00037
Ni5 0.00031 0.00010 0.00117
Ni6 -0.00025 -0.00007 -0.00123
Ni7 0.00117 -0.00003 -0.00222
Ni8 -0.00157 0.00016 -0.00019
Ni9 -0.00003 0.00006 -0.00122
Ni10 -0.00022 -0.00007 0.00015
Ni11 0.00080 0.00182 -0.00146
Ni12 -0.00098 -0.00053 0.00034
Ni13 0.00019 -0.00024 0.00159
Ni14 -0.00021 0.00030 -0.00140
Ni15 -0.00016 0.00028 0.00095
Ni16 0.00023 0.00024 -0.00004
Ni17 0.00069 0.00015 0.00094
Ni18 -0.00067 -0.00027 -0.00109
Ni19 0.00043 -0.00062 -0.00272
Ni20 -0.00012 0.00062 0.00255
Ni21 0.00013 -0.00013 -0.00107
Ni22 -0.00023 -0.00022 0.00015
Ni23 0.00048 0.00015 -0.00267
Ni24 -0.00071 -0.00066 -0.00124
In1 0.00000 0.00000 0.00011
In2 -0.00249 0.00036 0.00004
In3 0.00413 0.00092 -0.00169
In4 0.00402 0.00094 -0.04970
In5 0.01123 -0.00090 0.03008
In6 0.00204 0.00140 -0.00324
In7 0.00123 -0.00001 -0.00394
In8 -0.00747 -0.01076 0.00915
In9 -0.00279 0.00990 0.00494
In10 0.00003 -0.00002 0.00002
In11 0.00228 -0.00656 0.00990
In12 -0.00395 -0.01063 0.00187
In13 0.00139 0.00143 0.00517
In14 -0.00048 -0.00111 -0.00059
In15 -0.00072 -0.00037 -0.00640
In16 -0.00807 0.01422 0.00842

In4 moved by 0.00020 0.00066 -0.01498
Si1 0.00091 0.00010 -0.00089
Si2 -0.00082 -0.00010 0.00101
Si3 0.00088 0.00002 -0.00047
Si4 -0.00091 -0.00006 0.00050
Si5 0.00010 0.00003 -0.00053
Si6 -0.00005 0.00001 0.00047
Si7 0.00051 0.00001 0.00150
Si8 -0.00041 0.00011 -0.00138
Si9 -0.00012 -0.00010 0.00050
Si10 -0.00027 0.00007 -0.00135
Si11 0.00036 0.00043 -0.00250
Si12 -0.00031 0.00078 0.00194
Si13 0.00048 0.00036 -0.00095
Si14 -0.00046 -0.00033 0.00106
Si15 0.00071 -0.00003 -0.00012
Si16 -0.00079 0.00004 0.00018
Si17 0.00021 -0.00016 -0.00041
Si18 -0.00019 0.00011 0.00043
Si19 0.00039 0.00002 0.00113
Si20 -0.00045 -0.00017 -0.00099
Si21 0.00010 0.00031 -0.00008
Si22 -0.00033 -0.00039 -0.00045
Si23 0.00167 -0.00037 -0.00278
Si24 -0.00110 -0.00090 0.00074
Ni1 -0.00005 -0.00013 0.00146
Ni2 0.00007 0.00015 -0.00151
Ni3 0.00008 -0.00010 0.00146
Ni4 -0.00006 0.00005 0.00009
Ni5 0.00033 0.00003 0.00125
Ni6 -0.00039 -0.00006 -0.00119
Ni7 0.00106 -0.00026 -0.00174
Ni8 -0.00066 0.00013 0.00419
Ni9 -0.00025 0.00012 -0.00168
Ni10 -0.00001 -0.00002 0.00012
Ni11 0.00104 -0.00033 0.00232
Ni12 -0.00086 -0.00097 -0.00119
Ni13 0.00032 -0.00031 0.00118
Ni14 -0.00029 0.00025 -0.00137
Ni15 -0.00012 0.00009 0.00099
Ni16 0.00023 0.00020 -0.00015
Ni17 0.00069 0.00028 0.00112
Ni18 -0.00071 -0.00016 -0.00096
Ni19 0.00069 -0.00060 -0.00156
Ni20 -0.00098 0.00060 0.00173
Ni21 0.00015 -0.00025 -0.00085
Ni22 -0.00023 -0.00023 0.00003
Ni23 0.00083 0.00104 0.00324
Ni24 -0.00060 -0.00054 0.00072
In1 0.00000 0.00000 -0.00011
In2 -0.00456 0.00027 -0.00163
In3 0.00290 -0.00137 0.00331
In4 -0.00720 0.00090 0.05705
In5 -0.01191 0.00054 -0.02220
In6 0.00200 0.00159 -0.00323
In7 0.00016 0.00030 -0.00260
In8 0.00323 0.00753 -0.00258
In9 0.00468 -0.00790 -0.01315
In10 -0.00002 0.00002 -0.00002
In11 0.00051 0.00475 -0.01891
In12 0.00217 0.00847 0.00626
In13 0.00002 0.00025 0.00602
In14 0.00161 -0.00163 0.00112
In15 -0.00067 -0.00130 -0.00477
In16 0.00671 -0.01118 -0.00882

In5 moved by 0.01500 0.00000 -0.00012
Si1 0.00055 -0.00010 -0.00081
Si2 -0.00077 -0.00011 0.00090
Si3 0.00085 0.00001 -0.00055
Si4 -0.00086 0.00003 0.00049
Si5 0.00001 0.00009 -0.00064
Si6 -0.00012 -0.00004 0.00057
Si7 0.00042 -0.00002 0.00154
Si8 -0.00035 -0.00021 -0.00138
Si9 0.00303 -0.00037 0.00343
Si10 -0.00014 0.00006 -0.00113
Si11 0.00039 0.00049 -0.00290
Si12 0.00502 0.00266 0.00015
Si13 0.00018 0.00051 -0.00087
Si14 -0.00040 -0.00033 0.00099
Si15 0.00073 -0.00004 -0.00018
Si16 -0.00078 0.00003 0.00004
Si17 0.00014 -0.00025 -0.00056
Si18 -0.00021 0.00016 0.00050
Si19 0.00038 0.00005 0.00117
Si20 -0.00037 0.00009 -0.00091
Si21 0.00228 0.00046 0.00055
Si22 -0.00022 -0.00030 -0.00041
Si23 0.00136 -0.00039 -0.00207
Si24 0.00471 -0.00208 -0.00140
Ni1 0.00007 -0.00017 0.00137
Ni2 -0.00009 0.00014 -0.00158
Ni3 0.00023 -0.00004 0.00027
Ni4 -0.00011 0.00008 0.00067
Ni5 0.00033 0.00004 0.00122
Ni6 -0.00027 -0.00016 -0.00120
Ni7 0.00115 -0.00018 -0.00205
Ni8 -0.00134 0.00018 -0.00753
Ni9 -0.00008 0.00007 -0.00152
Ni10 -0.00016 -0.00001 0.00019
Ni11 0.00007 -0.00040 0.00325
Ni12 -0.00096 -0.00085 -0.00077
Ni13 0.00036 -0.00027 0.00173
Ni14 -0.00029 0.00026 -0.00142
Ni15 0.00003 0.00016 0.00175
Ni16 0.00019 0.00018 -0.00009
Ni17 0.00068 0.00024 0.00105
Ni18 -0.00066 -0.00010 -0.00095
Ni19 0.00069 -0.00059 -0.00200
Ni20 0.00146 0.00051 0.00380
Ni21 0.00016 -0.00018 -0.00081
Ni22 -0.00027 -0.00019 0.00008
Ni23 0.00039 0.00240 0.00402
Ni24 -0.00071 -0.00047 -0.00013
In1 0.00008 -0.00001 0.00018
In2 -0.00399 0.00054 -0.00067
In3 0.00356 0.00042 0.00102
In4 0.00185 0.00142 0.01545
In5 -0.04561 -0.00119 0.00678
In6 0.00203 0.00151 -0.00332
In7 0.00048 0.00020 -0.00313
In8 0.01068 -0.01108 -0.00277
In9 0.00065 0.00112 -0.00408
In10 0.00008 0.00000 0.00007
In11 0.00216 -0.00124 -0.00362
In12 -0.00083 -0.00076 0.00335
In13 -0.00225 0.00082 0.00569
In14 0.00079 -0.00159 0.00049
In15 -0.00069 -0.00112 -0.00540
In16 0.01427 0.00991 -0.00589

In5 moved by -0.01500 0.00000 0.00012
Si1 0.00101 0.00030 -0.00110
Si2 -0.00079 -0.00010 0.00102
Si3 0.00083 0.00000 -0.00045
Si4 -0.00082 -0.00005 0.00052
Si5 0.00021 -0.00004 -0.00045
Si6 -0.00010 -0.00002 0.00052
Si7 0.00039 0.00004 0.00132
Si8 -0.00046 0.00019 -0.00147
Si9 -0.00272 0.00039 -0.00126
Si10 -0.00018 -0.00008 -0.00093
Si11 0.00027 0.00037 -0.00293
Si12 -0.00575 -0.00372 0.00587
Si13 0.00067 0.00016 -0.00116
Si14 -0.00045 -0.00033 0.00104
Si15 0.00066 -0.00001 -0.00017
Si16 -0.00060 0.00003 0.00031
Si17 0.00033 -0.00004 -0.00038
Si18 -0.00026 0.00013 0.00044
Si19 0.00033 0.00000 0.00096
Si20 -0.00034 -0.00014 -0.00121
Si21 -0.00194 -0.00001 0.00034
Si22 -0.00015 -0.00016 -0.00051
Si23 0.00125 -0.00038 -0.00202
Si24 -0.00738 0.00304 0.00568
Ni1 -0.00006 -0.00012 0.00169
Ni2 0.00008 0.00015 -0.00148
Ni3 0.00006 -0.00014 0.00262
Ni4 0.00033 0.00002 -0.00095
Ni5 0.00031 0.00009 0.00120
Ni6 -0.00037 0.00003 -0.00122
Ni7 0.00108 -0.00011 -0.00191
Ni8 -0.00081 0.00010 0.01147
Ni9 -0.00021 0.00010 -0.00138
Ni10 -0.00007 -0.00009 0.00008
Ni11 0.00169 0.00186 -0.00235
Ni12 -0.00087 -0.00063 -0.00009
Ni13 0.00014 -0.00028 0.00104
Ni14 -0.00022 0.00029 -0.00135
Ni15 -0.00030 0.00022 0.00015
Ni16 0.00025 0.00026 -0.00011
Ni17 0.00070 0.00019 0.00101
Ni18 -0.00072 -0.00034 -0.00111
Ni19 0.00043 -0.00063 -0.00227
Ni20 -0.00258 0.00072 0.00048
Ni21 0.00012 -0.00020 -0.00111
Ni22 -0.00018 -0.00025 0.00010
Ni23 0.00084 -0.00117 -0.00339
Ni24 -0.00060 -0.00072 -0.00042
In1 -0.00008 0.00000 -0.00018
In2 -0.00306 0.00008 -0.00095
In3 0.00351 -0.00100 0.00057
In4 -0.00461 0.00068 -0.00741
In5 0.04407 0.00082 0.00011
In6 0.00203 0.00148 -0.00314
In7 0.00088 0.00010 -0.00345
In8 -0.01461 0.00749 0.00893
In9 0.00115 0.00108 -0.00395
In10 -0.00008 0.00000 -0.00006
In11 0.00071 -0.00083 -0.00471
In12 -0.00096 -0.00144 0.00469
In13 0.00367 0.00084 0.00550
In14 0.00032 -0.00115 0.00004
In15 -0.00070 -0.00055 -0.00577
In16 -0.01524 -0.00654 0.00506

In5 moved by -0.00003 0.01500 -0.00007
Si1 0.00084 0.00037 -0.00116
Si2 -0.00080 -0.00019 0.00097
Si3 0.00087 -0.00002 -0.00056
Si4 -0.00083 0.00009 0.00053
Si5 0.00011 0.00002 -0.00047
Si6 -0.00009 -0.00006 0.00053
Si7 0.00041 -0.00002 0.00146
Si8 -0.00037 0.00035 -0.00209
Si9 0.00029 -0.00229 0.00098
Si10 -0.00017 0.00001 -0.00101
Si11 0.00031 0.00041 -0.00302
Si12 0.00298 0.00551 -0.00426
Si13 0.00055 0.00058 -0.00083
Si14 -0.00043 -0.00030 0.00100
Si15 0.00070 0.00004 -0.00026
Si16 -0.00077 -0.00027 0.00029
Si17 0.00025 -0.00006 -0.00053
Si18 -0.00025 0.00021 0.00047
Si19 0.00033 0.00006 0.00109
Si20 -0.00066 0.00021 -0.00072
Si21 0.00031 0.00519 0.00038
Si22 -0.00014 -0.00023 -0.00043
Si23 0.00140 -0.00046 -0.00209
Si24 -0.00505 0.00583 0.01016
Ni1 -0.00004 -0.00034 0.00160
Ni2 0.00000 0.00021 -0.00155
Ni3 0.00013 0.00012 0.00137
Ni4 0.00021 -0.00025 -0.00008
Ni5 0.00032 0.00011 0.00117
Ni6 -0.00041 -0.00016 -0.00145
Ni7 0.00115 -0.00017 -0.00203
Ni8 -0.00062 -0.00215 0.00127
Ni9 -0.00017 0.00005 -0.00139
Ni10 -0.00012 -0.00002 0.00012
Ni11 -0.00314 0.00975 -0.00767
Ni12 -0.00100 -0.00070 -0.00053
Ni13 0.00023 -0.00011 0.00149
Ni14 -0.00021 0.00027 -0.00134
Ni15 -0.00013 0.00022 0.00085
Ni16 0.00018 -0.00016 -0.00010
Ni17 0.00068 0.00018 0.00115
Ni18 -0.00060 -0.00031 -0.00092
Ni19 0.00052 -0.00059 -0.00216
Ni20 -0.00045 -0.00126 0.00195
Ni21 0.00016 -0.00025 -0.00103
Ni22 -0.00024 -0.00019 0.00015
Ni23 0.00573 0.01160 0.01093
Ni24 -0.00066 -0.00058 -0.00025
In1 0.00002 -0.00003 0.00003
In2 -0.00332 0.00024 -0.00046
In3 0.00452 0.00135 0.00240
In4 -0.00189 -0.00293 0.00320
In5 -0.00217 -0.05810 0.00086
In6 0.00190 0.00145 -0.00330
In7 0.00074 0.00029 -0.00323
In8 -0.01168 0.00754 0.00976
In9 0.00097 0.00089 -0.00368
In10 -0.00003 0.00004 -0.00005
In11 0.00132 -0.00106 -0.00432
In12 -0.00061 -0.00042 0.00353
In13 0.00020 0.01128 0.00543
In14 0.00034 -0.00134 0.00009
In15 -0.00058 -0.00075 -0.00553
In16 0.00895 0.01129 -0.00672

In5 moved by 0.00003 -0.01500 0.00007
Si1 0.00071 -0.00017 -0.00075
Si2 -0.00076 -0.00001 0.00094
Si3 0.00081 0.00004 -0.00045
Si4 -0.00085 -0.00010 0.00048
Si5 0.00012 0.00004 -0.00061
Si6 -0.00013 0.00000 0.00056
Si7 0.00040 0.00004 0.00140
Si8 -0.00045 -0.00036 -0.00077
Si9 0.00002 0.00231 0.00103
Si10 -0.00014 -0.00003 -0.00105
Si11 0.00035 0.00046 -0.00280
Si12 -0.00388 -0.00649 0.01040
Si13 0.00030 0.00008 -0.00120
Si14 -0.00043 -0.00036 0.00103
Si15 0.00068 -0.00009 -0.00009
Si16 -0.00061 0.00033 0.00006
Si17 0.00022 -0.00023 -0.00041
Si18 -0.00022 0.00008 0.00047
Si19 0.00038 0.00000 0.00104
Si20 -0.00007 -0.00027 -0.00140
Si21 0.00010 -0.00473 0.00053
Si22 -0.00024 -0.00023 -0.00048
Si23 0.00121 -0.00032 -0.00201
Si24 0.00222 -0.00497 -0.00572
Ni1 0.00005 0.00005 0.00146
Ni2 -0.00001 0.00008 -0.00150
Ni3 0.00016 -0.00030 0.00154
Ni4 0.00003 0.00034 -0.00021
Ni5 0.00032 0.00003 0.00125
Ni6 -0.00023 0.00002 -0.00097
Ni7 0.00108 -0.00012 -0.00193
Ni8 -0.00153 0.00244 0.00254
Ni9 -0.00013 0.00013 -0.00150
Ni10 -0.00011 -0.00007 0.00016
Ni11 0.00522 -0.00875 0.00913
Ni12 -0.00083 -0.00078 -0.00034
Ni13 0.00027 -0.00045 0.00127
Ni14 -0.00030 0.00028 -0.00143
Ni15 -0.00014 0.00015 0.00106
Ni16 0.00026 0.00060 -0.00007
Ni17 0.00070 0.00025 0.00091
Ni18 -0.00078 -0.00012 -0.00114
Ni19 0.00061 -0.00064 -0.00211
Ni20 -0.00071 0.00248 0.00232
Ni21 0.00011 -0.00012 -0.00090
Ni22 -0.00021 -0.00025 0.00003
Ni23 -0.00414 -0.00989 -0.00968
Ni24 -0.00065 -0.00062 -0.00031
In1 -0.00003 0.00003 -0.00003
In2 -0.00373 0.00037 -0.00114
In3 0.00253 -0.00197 -0.00085
In4 -0.00085 0.00498 0.00530
In5 -0.00024 0.05776 0.00440
In6 0.00217 0.00154 -0.00316
In7 0.00063 0.00001 -0.00334
In8 0.00802 -0.01082 -0.00357
In9 0.00083 0.00132 -0.00434
In10 0.00003 -0.00004 0.00005
In11 0.00151 -0.00101 -0.00400
In12 -0.00118 -0.00179 0.00447
In13 0.00123 -0.00956 0.00575
In14 0.00076 -0.00140 0.00045
In15 -0.00082 -0.00091 -0.00565
In16 -0.00967 -0.00825 0.00590

In5 moved by -0.00020 -0.00066 0.01498
Si1 0.00090 -0.00017 -0.00081
Si2 -0.00071 -0.00010 0.00085
Si3 0.00078 0.00002 -0.00048
Si4 -0.00090 -0.00002 0.00087
Si5 0.00005 0.00001 -0.00050
Si6 -0.00008 -0.00006 0.00048
Si7 0.00046 0.00001 0.00162
Si8 -0.00070 -0.00208 0.00094
Si9 0.00251 0.00016 0.00878
Si10 -0.00013 -0.00002 -0.00110
Si11 0.00004 0.00044 -0.00304
Si12 -0.00598 -0.00936 0.00655
Si13 0.00052 0.00055 -0.00085
Si14 -0.00040 -0.00034 0.00092
Si15 0.00061 -0.00002 -0.00008
Si16 -0.00073 0.00002 -0.00030
Si17 0.00020 -0.00013 -0.00042
Si18 -0.00021 0.00018 0.00040
Si19 0.00039 0.00001 0.00116
Si20 -0.00075 0.00202 0.00133
Si21 0.00104 0.00009 0.00289
Si22 -0.00012 -0.00029 -0.00036
Si23 0.00125 -0.00054 -0.00240
Si24 -0.00669 0.00837 0.00497
Ni1 -0.00015 -0.00012 0.00120
Ni2 0.00000 0.00012 -0.00146
Ni3 0.00010 -0.00011 0.00029
Ni4 0.00042 0.00013 -0.00080
Ni5 0.00031 0.00008 0.00108
Ni6 -0.00032 0.00000 -0.00128
Ni7 0.00121 -0.00017 -0.00183
Ni8 -0.01016 0.00012 0.03406
Ni9 -0.00018 0.00005 -0.00157
Ni10 -0.00014 -0.00004 0.00025
Ni11 0.00602 -0.00897 0.01060
Ni12 -0.00083 -0.00082 -0.00028
Ni13 0.00042 -0.00028 0.00175
Ni14 -0.00024 0.00026 -0.00118
Ni15 0.00023 0.00019 0.00145
Ni16 0.00010 0.00024 0.00026
Ni17 0.00069 0.00025 0.00095
Ni18 -0.00065 -0.00031 -0.00112
Ni19 0.00073 -0.00053 -0.00218
Ni20 -0.00056 0.00084 0.00130
Ni21 0.00007 -0.00021 -0.00093
Ni22 -0.00023 -0.00020 0.00008
Ni23 0.00606 0.01111 0.01135
Ni24 -0.00042 -0.00056 0.00004
In1 0.00003 0.00000 0.00009
In2 -0.00364 0.00031 -0.00101
In3 0.00495 0.00044 0.00138
In4 0.01041 0.00071 0.02964
In5 0.00312 0.00017 -0.09732
In6 0.00199 0.00148 -0.00295
In7 0.00084 0.00020 -0.00263
In8 -0.00719 0.00640 0.00347
In9 0.00015 0.00140 -0.00459
In10 0.00010 0.00001 0.00002
In11 0.00197 -0.00064 -0.00479
In12 -0.00256 -0.00101 0.00507
In13 0.00102 0.00023 0.00496
In14 0.00070 -0.00153 0.00052
In15 -0.00072 -0.00096 -0.00518
In16 -0.00497 -0.00709 -0.00011

In5 moved by 0.00020 0.00066 -0.01498
Si1 0.00065 0.00037 -0.00110
Si2 -0.00084 -0.00010 0.00107
Si3 0.00089 -0.00001 -0.00052
Si4 -0.00078 0.00000 0.00014
Si5 0.00018 0.00005 -0.00058
Si6 -0.00015 0.00000 0.00060
Si7 0.00035 0.00002 0.00124
Si8 -0.00011 0.00202 -0.00375
Si9 -0.00210 -0.00014 -0.00651
Si10 -0.00018 0.00000 -0.00096
Si11 0.00062 0.00042 -0.00278
Si12 0.00513 0.00824 -0.00065
Si13 0.00033 0.00011 -0.00118
Si14 -0.00045 -0.00032 0.00112
Si15 0.00077 -0.00003 -0.00027
Si16 -0.00066 0.00003 0.00065
Si17 0.00027 -0.00017 -0.00052
Si18 -0.00027 0.00011 0.00054
Si19 0.00032 0.00004 0.00097
Si20 0.00003 -0.00204 -0.00341
Si21 -0.00065 0.00037 -0.00194
Si22 -0.00025 -0.00018 -0.00056
Si23 0.00136 -0.00024 -0.00170
Si24 0.00393 -0.00738 -0.00081
Ni1 0.00016 -0.00018 0.00184
Ni2 -0.00001 0.00017 -0.00160
Ni3 0.00021 -0.00007 0.00263
Ni4 -0.00021 -0.00004 0.00053
Ni5 0.00034 0.00006 0.00134
Ni6 -0.00032 -0.00014 -0.00115
Ni7 0.00102 -0.00012 -0.00214
Ni8 0.00724 0.00017 -0.02766
Ni9 -0.00011 0.00012 -0.00133
Ni10 -0.00010 -0.00006 0.00003
Ni11 -0.00396 0.00992 -0.00933
Ni12 -0.00101 -0.00066 -0.00059
Ni13 0.00009 -0.00027 0.00102
Ni14 -0.00027 0.00029 -0.00159
Ni15 -0.00051 0.00019 0.00046
Ni16 0.00036 0.00020 -0.00044
Ni17 0.00069 0.00018 0.00111
Ni18 -0.00073 -0.00012 -0.00094
Ni19 0.00040 -0.00069 -0.00209
Ni20 -0.00055 0.00038 0.00295
Ni21 0.00021 -0.00017 -0.00100
Ni22 -0.00023 -0.00024 0.00010
Ni23 -0.00454 -0.00944 -0.01047
Ni24 -0.00089 -0.00064 -0.00059
In1 -0.00003 0.00000 -0.00009
In2 -0.00341 0.00030 -0.00059
In3 0.00210 -0.00105 0.00019
In4 -0.01399 0.00142 -0.02269
In5 -0.00329 -0.00045 0.10142
In6 0.00208 0.00152 -0.00353
In7 0.00051 0.00010 -0.00394
In8 0.00314 -0.00941 0.00311
In9 0.00165 0.00079 -0.00345
In10 -0.00009 0.00000 -0.00002
In11 0.00091 -0.00144 -0.00351
In12 0.00076 -0.00118 0.00293
In13 0.00036 0.00143 0.00624
In14 0.00042 -0.00120 0.00002
In15 -0.00068 -0.00072 -0.00599
In16 0.00388 0.00986 -0.00031

In6 moved by 0.01500 0.00000 -0.00012
Si1 0.00074 0.00009 -0.00098
Si2 -0.00024 -0.00012 0.00102
Si3 0.00072 0.00001 -0.00058
Si4 -0.00084 -0.00001 0.00055
Si5 0.00012 0.00004 -0.00053
Si6 -0.00005 -0.00005 0.00040
Si7 0.00003 0.00005 0.00217
Si8 -0.00039 -0.00006 -0.00154
Si9 0.00018 0.00010 0.00110
Si10 0.00045 0.00055 -0.00186
Si11 0.00485 0.00187 0.00428
Si12 -0.00034 -0.00061 0.00270
Si13 0.00043 0.00035 -0.00105
Si14 -0.00006 -0.00041 0.00094
Si15 0.00062 -0.00001 -0.00024
Si16 -0.00066 0.00005 0.00019
Si17 0.00026 -0.00015 -0.00047
Si18 -0.00020 0.00018 0.00042
Si19 -0.00021 -0.00020 0.00129
Si20 -0.00030 0.00000 -0.00118
Si21 0.00026 0.00018 0.00043
Si22 0.00043 -0.00074 -0.00113
Si23 0.00027 -0.00084 -0.00156
Si24 -0.00152 0.00041 0.00168
Ni1 -0.00001 -0.00009 0.00170
Ni2 -0.00006 0.00021 -0.00169
Ni3 0.00007 0.00000 0.00150
Ni4 0.00018 -0.00007 -0.00015
Ni5 0.00029 0.00011 0.00133
Ni6 -0.00031 -0.00008 -0.00118
Ni7 0.00141 -0.00076 -0.00141
Ni8 -0.00107 0.00000 0.00192
Ni9 -0.00021 -0.00017 -0.00190
Ni10 -0.00009 -0.00024 0.00014
Ni11 0.00093 0.00082 0.00072
Ni12 -0.00047 -0.00079 0.00356
Ni13 0.00030 -0.00032 0.00150
Ni14 -0.00040 0.00022 -0.00145
Ni15 -0.00025 0.00023 0.00086
Ni16 0.00021 0.00021 0.00012
Ni17 0.00068 0.00017 0.00113
Ni18 -0.00065 -0.00027 -0.00116
Ni19 0.00118 0.00075 -0.00251
Ni20 -0.00061 0.00060 0.00228
Ni21 0.00007 0.00004 -0.00182
Ni22 -0.00026 0.00006 0.00036
Ni23 0.00073 0.00060 0.00053
Ni24 -0.00123 0.00042 -0.00006
In1 -0.00001 -0.00002 -0.00005
In2 0.00896 -0.00209 -0.00457
In3 0.00397 -0.00055 -0.00040
In4 -0.00195 0.00111 0.00418
In5 -0.00069 -0.00028 0.00323
In6 -0.05123 -0.00143 0.00439
In7 0.01341 -0.01007 -0.00890
In8 -0.00186 -0.00139 0.00346
In9 0.00078 0.00150 -0.00375
In10 0.00004 -0.00002 -0.00008
In11 0.00606 0.00702 -0.00905
In12 -0.00140 -0.00196 0.00509
In13 0.00079 0.00096 0.00568
In14 -0.00384 -0.00157 0.00055
In15 0.02224 0.00507 -0.01009
In16 -0.00027 0.00137 -0.00006

In6 moved by -0.01500 0.00000 0.00012
Si1 0.00082 0.00011 -0.00094
Si2 -0.00131 -0.00009 0.00090
Si3 0.00095 0.00000 -0.00043
Si4 -0.00083 -0.00001 0.00045
Si5 0.00010 0.00002 -0.00056
Si6 -0.00017 0.00000 0.00069
Si7 0.00079 -0.00002 0.00069
Si8 -0.00042 0.00003 -0.00133
Si9 0.00014 -0.00008 0.00095
Si10 -0.00075 -0.00057 -0.00020
Si11 -0.00408 -0.00102 -0.01034
Si12 -0.00031 -0.00025 0.00311
Si13 0.00042 0.00032 -0.00098
Si14 -0.00079 -0.00025 0.00109
Si15 0.00076 -0.00004 -0.00011
Si16 -0.00072 0.00000 0.00016
Si17 0.00022 -0.00014 -0.00047
Si18 -0.00028 0.00012 0.00052
Si19 0.00091 0.00025 0.00084
Si20 -0.00042 -0.00005 -0.00095
Si21 0.00011 0.00028 0.00048
Si22 -0.00078 0.00028 0.00023
Si23 0.00230 0.00005 -0.00249
Si24 -0.00108 0.00036 0.00241
Ni1 0.00002 -0.00020 0.00136
Ni2 0.00005 0.00008 -0.00136
Ni3 0.00021 -0.00017 0.00139
Ni4 0.00006 0.00016 -0.00012
Ni5 0.00036 0.00003 0.00109
Ni6 -0.00033 -0.00005 -0.00124
Ni7 0.00084 0.00046 -0.00256
Ni8 -0.00116 0.00029 0.00206
Ni9 -0.00008 0.00035 -0.00101
Ni10 -0.00014 0.00014 0.00015
Ni11 0.00090 0.00065 0.00014
Ni12 -0.00139 -0.00069 -0.00452
Ni13 0.00021 -0.00023 0.00127
Ni14 -0.00010 0.00033 -0.00131
Ni15 -0.00002 0.00015 0.00107
Ni16 0.00024 0.00023 -0.00030
Ni17 0.00070 0.00026 0.00092
Ni18 -0.00073 -0.00016 -0.00090
Ni19 -0.00004 -0.00196 -0.00177
Ni20 -0.00052 0.00062 0.00200
Ni21 0.00021 -0.00042 -0.00011
Ni22 -0.00020 -0.00049 -0.00017
Ni23 0.00058 0.00059 0.00002
Ni24 -0.00008 -0.00160 -0.00043
In1 0.00001 0.00002 0.00005
In2 -0.01605 0.00294 0.00365
In3 0.00304 -0.00006 0.00195
In4 -0.00088 0.00096 0.00415
In5 -0.00069 -0.00002 0.00333
In6 0.05486 0.00413 -0.01055
In7 -0.01189 0.00974 0.00198
In8 -0.00220 -0.00160 0.00301
In9 0.00103 0.00067 -0.00427
In10 -0.00004 0.00002 0.00008
In11 -0.00318 -0.00926 0.00090
In12 -0.00039 -0.00023 0.00293
In13 0.00061 0.00070 0.00550
In14 0.00497 -0.00119 -0.00005
In15 -0.02350 -0.00584 -0.00161
In16 -0.00083 0.00136 -0.00047

In6 moved by -0.00003 0.01500 -0.00007
Si1 0.00087 0.00014 -0.00100
Si2 -0.00088 -0.00022 0.00111
Si3 0.00097 -0.00006 -0.00070
Si4 -0.00087 0.00002 0.00051
Si5 0.00007 0.00004 -0.00054
Si6 -0.00006 0.00001 0.00055
Si7 0.00046 0.00025 0.00145
Si8 -0.00048 0.00002 -0.00147
Si9 0.00021 0.00007 0.00103
Si10 -0.00005 -0.00022 -0.00052
Si11 0.00152 0.00071 -0.00324
Si12 -0.00035 -0.00038 0.00264
Si13 0.00047 0.00029 -0.00099
Si14 -0.00049 -0.00030 0.00113
Si15 0.00075 0.00002 -0.00002
Si16 -0.00071 -0.00002 0.00015
Si17 0.00022 -0.00017 -0.00050
Si18 -0.00024 0.00009 0.00041
Si19 0.00041 -0.00010 0.00130
Si20 -0.00040 -0.00004 -0.00117
Si21 0.00022 0.00023 0.00041
Si22 -0.00072 0.00001 -0.00151
Si23 0.00173 0.00035 -0.00225
Si24 -0.00144 0.00031 0.00211
Ni1 0.00002 -0.00016 0.00153
Ni2 0.00000 0.00025 -0.00146
Ni3 0.00011 -0.00007 0.00145
Ni4 0.00010 -0.00003 -0.00010
Ni5 0.00032 0.00004 0.00134
Ni6 -0.00032 -0.00010 -0.00122
Ni7 0.00152 0.00005 -0.00048
Ni8 -0.00110 0.00009 0.00205
Ni9 0.00007 0.00002 -0.00155
Ni10 -0.00012 0.00026 0.00014
Ni11 0.00086 0.00081 0.00081
Ni12 -0.00096 -0.00033 0.00178
Ni13 0.00020 -0.00027 0.00137
Ni14 -0.00026 0.00028 -0.00174
Ni15 -0.00011 0.00026 0.00090
Ni16 0.00017 0.00027 -0.00003
Ni17 0.00063 0.00030 0.00105
Ni18 -0.00070 -0.00020 -0.00106
Ni19 0.00062 -0.00121 -0.00383
Ni20 -0.00057 0.00059 0.00205
Ni21 0.00000 -0.00007 -0.00095
Ni22 -0.00007 0.00005 -0.00028
Ni23 0.00070 0.00067 0.00019
Ni24 -0.00034 -0.00070 -0.00105
In1 -0.00002 -0.00002 -0.00001
In2 -0.00394 -0.00225 0.00645
In3 0.00361 -0.00054 0.00141
In4 -0.00165 0.00143 0.00408
In5 -0.00066 -0.00019 0.00326
In6 -0.00085 -0.03299 0.00155
In7 -0.00834 0.00919 0.00478
In8 -0.00192 -0.00130 0.00341
In9 0.00101 0.00160 -0.00285
In10 0.00002 0.00000 0.00010
In11 0.00612 0.00664 -0.01275
In12 -0.00128 -0.00174 0.00381
In13 0.00071 0.00085 0.00529
In14 0.00102 0.00696 -0.00064
In15 0.00486 0.00919 -0.01729
In16 -0.00063 0.00131 -0.00037

In6 moved by 0.00003 -0.01500 0.00007
Si1 0.00068 0.00007 -0.00091
Si2 -0.00068 0.00002 0.00081
Si3 0.00071 0.00006 -0.00030
Si4 -0.00080 -0.00004 0.00050
Si5 0.00015 0.00001 -0.00056
Si6 -0.00016 -0.00007 0.00054
Si7 0.00036 -0.00022 0.00142
Si8 -0.00033 -0.00004 -0.00140
Si9 0.00011 -0.00005 0.00103
Si10 -0.00027 0.00019 -0.00153
Si11 -0.00079 0.00016 -0.00247
Si12 -0.00030 -0.00048 0.00318
Si13 0.00038 0.00037 -0.00104
Si14 -0.00036 -0.00036 0.00090
Si15 0.00063 -0.00007 -0.00034
Si16 -0.00067 0.00008 0.00020
Si17 0.00026 -0.00012 -0.00044
Si18 -0.00024 0.00020 0.00053
Si19 0.00030 0.00015 0.00084
Si20 -0.00031 -0.00001 -0.00097
Si21 0.00015 0.00023 0.00051
Si22 0.00036 -0.00046 0.00058
Si23 0.00086 -0.00110 -0.00186
Si24 -0.00117 0.00046 0.00198
Ni1 -0.00001 -0.00014 0.00152
Ni2 -0.00001 0.00005 -0.00160
Ni3 0.00018 -0.00010 0.00145
Ni4 0.00013 0.00013 -0.00017
Ni5 0.00032 0.00010 0.00109
Ni6 -0.00032 -0.00004 -0.00120
Ni7 0.00070 -0.00033 -0.00352
Ni8 -0.00113 0.00021 0.00192
Ni9 -0.00037 0.00016 -0.00135
Ni10 -0.00010 -0.00035 0.00014
Ni11 0.00097 0.00068 0.00005
Ni12 -0.00090 -0.00115 -0.00259
Ni13 0.00030 -0.00028 0.00140
Ni14 -0.00024 0.00027 -0.00103
Ni15 -0.00017 0.00012 0.00102
Ni16 0.00028 0.00017 -0.00015
Ni17 0.00075 0.00013 0.00101
Ni18 -0.00068 -0.00023 -0.00100
Ni19 0.00050 -0.00003 -0.00043
Ni20 -0.00055 0.00063 0.00223
Ni21 0.00028 -0.00031 -0.00097
Ni22 -0.00038 -0.00049 0.00046
Ni23 0.00060 0.00053 0.00037
Ni24 -0.00093 -0.00049 0.00046
In1 0.00002 0.00002 0.00001
In2 -0.00310 0.00273 -0.00800
In3 0.00343 -0.00007 0.00016
In4 -0.00118 0.00065 0.00425
In5 -0.00070 -0.00010 0.00330
In6 0.00453 0.03610 -0.00788
In7 0.01009 -0.00919 -0.01163
In8 -0.00214 -0.00169 0.00306
In9 0.00079 0.00059 -0.00515
In10 -0.00002 0.00000 -0.00010
In11 -0.00354 -0.00893 0.00479
In12 -0.00051 -0.00045 0.00421
In13 0.00069 0.00082 0.00588
In14 0.00008 -0.00942 0.00112
In15 -0.00606 -0.01066 0.00585
In16 -0.00048 0.00141 -0.00016

In6 moved by -0.00020 -0.00066 0.01498
Si1 0.00085 0.00007 -0.00104
Si2 -0.00067 -0.00009 0.00083
Si3 0.00071 0.00003 -0.00044
Si4 -0.00085 -0.00002 0.00048
Si5 0.00013 0.00000 -0.00066
Si6 -0.00014 -0.00004 0.00070
Si7 0.00119 -0.00008 0.00265
Si8 -0.00048 -0.00007 -0.00136
Si9 0.00027 0.00018 0.00091
Si10 0.00004 0.00033 0.00089
Si11 0.01063 0.00167 0.01743
Si12 -0.00019 -0.00036 0.00288
Si13 0.00043 0.00038 -0.00107
Si14 -0.00032 -0.00032 0.00068
Si15 0.00058 -0.00005 -0.00018
Si16 -0.00069 0.00004 0.00011
Si17 0.00020 -0.00013 -0.00052
Si18 -0.00013 0.00017 0.00061
Si19 0.00020 0.00006 0.00120
Si20 -0.00035 -0.00002 -0.00097
Si21 0.00028 0.00014 0.00039
Si22 0.00013 -0.00058 0.00170
Si23 0.00187 -0.00043 -0.00160
Si24 -0.00156 0.00039 0.00164
Ni1 -0.00002 -0.00014 0.00155
Ni2 0.00004 0.00006 -0.00150
Ni3 0.00012 -0.00006 0.00125
Ni4 0.00011 0.00003 -0.00004
Ni5 0.00033 0.00009 0.00116
Ni6 -0.00032 -0.00007 -0.00116
Ni7 0.00095 -0.00068 -0.00161
Ni8 -0.00101 0.00012 0.00209
Ni9 -0.00045 0.00010 -0.00137
Ni10 -0.00006 -0.00010 0.00039
Ni11 0.00101 0.00073 0.00041
Ni12 -0.00251 -0.00109 0.00109
Ni13 0.00027 -0.00028 0.00134
Ni14 -0.00014 0.00035 -0.00132
Ni15 -0.00024 0.00025 0.00084
Ni16 0.00021 0.00021 0.00004
Ni17 0.00072 0.00022 0.00106
Ni18 -0.00062 -0.00023 -0.00103
Ni19 0.00016 0.00004 -0.00151
Ni20 -0.00049 0.00061 0.00218
Ni21 -0.00012 -0.00029 -0.00082
Ni22 -0.00026 -0.00019 0.00038
Ni23 0.00074 0.00058 0.00067
Ni24 -0.00076 -0.00085 -0.00002
In1 0.00002 0.00012 0.00008
In2 -0.00894 0.00664 0.00821
In3 0.00247 -0.00026 0.00022
In4 -0.00137 0.00102 0.00416
In5 -0.00077 -0.00021 0.00358
In6 0.01037 0.00761 -0.04920
In7 -0.00492 0.00653 -0.00313
In8 -0.00182 -0.00132 0.00316
In9 0.00195 0.00069 -0.00396
In10 0.00006 -0.00012 0.00001
In11 -0.00469 -0.01222 0.00166
In12 0.00033 -0.00083 0.00507
In13 0.00062 0.00065 0.00593
In14 0.00114 -0.00204 -0.00059
In15 -0.00416 -0.00822 -0.00461
In16 -0.00011 0.00131 0.00012

In6 moved by 0.00020 0.00066 -0.01498
Si1 0.00071 0.00014 -0.00088
Si2 -0.00089 -0.00012 0.00108
Si3 0.00097 -0.00002 -0.00057
Si4 -0.00082 0.00001 0.00053
Si5 0.00010 0.00006 -0.00044
Si6 -0.00008 -0.00002 0.00039
Si7 -0.00036 0.00010 0.00020
Si8 -0.00033 0.00005 -0.00150
Si9 0.00004 -0.00016 0.00115
Si10 -0.00036 -0.00038 -0.00298
Si11 -0.01071 -0.00090 -0.02464
Si12 -0.00046 -0.00049 0.00295
Si13 0.00042 0.00028 -0.00096
Si14 -0.00053 -0.00034 0.00136
Si15 0.00080 0.00000 -0.00017
Si16 -0.00070 0.00001 0.00024
Si17 0.00028 -0.00016 -0.00042
Si18 -0.00034 0.00012 0.00033
Si19 0.00051 0.00000 0.00093
Si20 -0.00037 -0.00003 -0.00117
Si21 0.00009 0.00032 0.00052
Si22 -0.00050 0.00015 -0.00265
Si23 0.00074 -0.00034 -0.00249
Si24 -0.00104 0.00038 0.00247
Ni1 0.00003 -0.00016 0.00151
Ni2 -0.00005 0.00023 -0.00156
Ni3 0.00017 -0.00012 0.00165
Ni4 0.00012 0.00006 -0.00023
Ni5 0.00031 0.00005 0.00126
Ni6 -0.00032 -0.00006 -0.00127
Ni7 0.00128 0.00040 -0.00238
Ni8 -0.00122 0.00017 0.00189
Ni9 0.00015 0.00007 -0.00154
Ni10 -0.00017 0.00001 -0.00012
Ni11 0.00082 0.00076 0.00046
Ni12 0.00084 -0.00040 -0.00226
Ni13 0.00023 -0.00027 0.00143
Ni14 -0.00036 0.00020 -0.00145
Ni15 -0.00003 0.00013 0.00109
Ni16 0.00024 0.00023 -0.00022
Ni17 0.00066 0.00021 0.00100
Ni18 -0.00076 -0.00020 -0.00103
Ni19 0.00096 -0.00126 -0.00281
Ni20 -0.00064 0.00062 0.00210
Ni21 0.00039 -0.00008 -0.00112
Ni22 -0.00019 -0.00025 -0.00021
Ni23 0.00056 0.00061 -0.00012
Ni24 -0.00054 -0.00034 -0.00054
In1 -0.00002 -0.00012 -0.00008
In2 0.00172 -0.00583 -0.00961
In3 0.00457 -0.00036 0.00137
In4 -0.00146 0.00106 0.00416
In5 -0.00059 -0.00009 0.00300
In6 -0.00549 -0.00448 0.04406
In7 0.00629 -0.00623 -0.00334
In8 -0.00225 -0.00166 0.00330
In9 -0.00014 0.00149 -0.00408
In10 -0.00006 0.00013 -0.00001
In11 0.00734 0.00985 -0.00988
In12 -0.00213 -0.00138 0.00299
In13 0.00077 0.00101 0.00524
In14 0.00000 -0.00070 0.00114
In15 0.00279 0.00659 -0.00645
In16 -0.00101 0.00142 -0.00066

In9 moved by 0.01500 0.00000 -0.00012
Si1 0.00079 0.00015 -0.00103
Si2 -0.00083 -0.00012 0.00106
Si3 0.00086 -0.00003 -0.00060
Si4 -0.00077 -0.00003 0.00047
Si5 0.00012 0.00004 -0.00054
Si6 -0.00012 -0.00005 0.00047
Si7 0.00049 -0.00004 0.00146
Si8 -0.00057 0.00000 -0.00152
Si9 0.00007 0.00009 0.00109
Si10 -0.00014 -0.00012 -0.00102
Si11 0.00036 0.00010 -0.00293
Si12 -0.00002 -0.00046 0.00368
Si13 0.00038 0.00027 -0.00107
Si14 -0.00043 -0.00035 0.00095
Si15 0.00069 0.00000 -0.00022
Si16 -0.00067 0.00006 0.00017
Si17 0.00022 -0.00017 -0.00048
Si18 -0.00026 0.00014 0.00041
Si19 0.00024 0.00008 0.00158
Si20 -0.00027 -0.00010 -0.00112
Si21 0.00001 0.00022 0.00054
Si22 -0.00035 -0.00007 -0.00041
Si23 0.00148 -0.00007 -0.00175
Si24 -0.00135 0.00071 0.00225
Ni1 -0.00006 -0.00009 0.00170
Ni2 0.00001 0.00011 -0.00145
Ni3 0.00026 -0.00003 0.00166
Ni4 0.00012 0.00009 -0.00016
Ni5 0.00028 0.00010 0.00135
Ni6 -0.00036 -0.00008 -0.00123
Ni7 0.00111 0.00018 -0.00320
Ni8 -0.00133 0.00003 0.00164
Ni9 -0.00015 0.00024 -0.00170
Ni10 -0.00008 0.00005 -0.00006
Ni11 0.00088 0.00072 0.00034
Ni12 -0.00082 -0.00046 -0.00118
Ni13 0.00020 -0.00034 0.00152
Ni14 -0.00022 0.00029 -0.00141
Ni15 -0.00011 0.00024 0.00116
Ni16 0.00028 0.00016 -0.00008
Ni17 0.00074 0.00025 0.00114
Ni18 -0.00070 -0.00019 -0.00105
Ni19 0.00059 -0.00073 -0.00262
Ni20 -0.00059 0.00067 0.00204
Ni21 0.00021 -0.00031 -0.00092
Ni22 -0.00013 -0.00029 -0.00024
Ni23 0.00059 0.00079 -0.00039
Ni24 -0.00057 -0.00073 0.00062
In1 -0.00002 0.00001 -0.00004
In2 0.00151 -0.01349 -0.00467
In3 0.00837 0.00795 -0.00346
In4 0.01207 -0.00078 0.00071
In5 -0.00094 -0.00009 0.00253
In6 0.00191 0.00158 -0.00218
In7 0.00075 0.00044 -0.00493
In8 -0.00254 -0.00188 0.00443
In9 -0.03074 0.00454 0.00152
In10 -0.00002 0.00001 -0.00005
In11 0.01405 0.00091 -0.00710
In12 -0.00611 -0.00121 0.00437
In13 0.00058 0.00054 0.00585
In14 0.00264 -0.00052 0.01012
In15 -0.00076 -0.00033 -0.00607
In16 -0.00083 0.00147 0.00007

In9 moved by -0.01500 0.00000 0.00012
Si1 0.00077 0.00005 -0.00089
Si2 -0.00073 -0.00008 0.00085
Si3 0.00081 0.00004 -0.00040
Si4 -0.00091 0.00002 0.00054
Si5 0.00011 0.00001 -0.00055
Si6 -0.00011 0.00000 0.00062
Si7 0.00032 0.00007 0.00141
Si8 -0.00024 -0.00003 -0.00134
Si9 0.00025 -0.00007 0.00098
Si10 -0.00018 0.00010 -0.00103
Si11 0.00029 0.00076 -0.00290
Si12 -0.00063 -0.00040 0.00214
Si13 0.00047 0.00039 -0.00096
Si14 -0.00042 -0.00031 0.00108
Si15 0.00069 -0.00005 -0.00013
Si16 -0.00072 -0.00001 0.00019
Si17 0.00026 -0.00012 -0.00046
Si18 -0.00022 0.00016 0.00053
Si19 0.00048 -0.00002 0.00055
Si20 -0.00044 0.00005 -0.00102
Si21 0.00036 0.00024 0.00038
Si22 -0.00002 -0.00039 -0.00049
Si23 0.00112 -0.00069 -0.00235
Si24 -0.00126 0.00007 0.00185
Ni1 0.00007 -0.00021 0.00136
Ni2 -0.00002 0.00018 -0.00160
Ni3 0.00003 -0.00015 0.00124
Ni4 0.00011 0.00001 -0.00011
Ni5 0.00036 0.00004 0.00107
Ni6 -0.00028 -0.00006 -0.00119
Ni7 0.00113 -0.00047 -0.00078
Ni8 -0.00091 0.00026 0.00233
Ni9 -0.00014 -0.00007 -0.00120
Ni10 -0.00015 -0.00014 0.00033
Ni11 0.00095 0.00077 0.00049
Ni12 -0.00102 -0.00102 0.00034
Ni13 0.00030 -0.00021 0.00125
Ni14 -0.00028 0.00026 -0.00137
Ni15 -0.00017 0.00014 0.00077
Ni16 0.00017 0.00028 -0.00009
Ni17 0.00064 0.00018 0.00091
Ni18 -0.00068 -0.00024 -0.00101
Ni19 0.00053 -0.00049 -0.00165
Ni20 -0.00053 0.00056 0.00225
Ni21 0.00007 -0.00007 -0.00101
Ni22 -0.00032 -0.00014 0.00042
Ni23 0.00072 0.00040 0.00093
Ni24 -0.00073 -0.00046 -0.00120
In1 0.00002 -0.00001 0.00004
In2 -0.00856 0.01376 0.00298
In3 -0.00129 -0.00877 0.00520
In4 -0.01497 0.00312 0.00815
In5 -0.00043 -0.00021 0.00403
In6 0.00215 0.00138 -0.00428
In7 0.00063 -0.00012 -0.00162
In8 -0.00154 -0.00112 0.00204
In9 0.03244 -0.00238 -0.00971
In10 0.00002 -0.00001 0.00005
In11 -0.01114 -0.00248 -0.00150
In12 0.00431 -0.00110 0.00363
In13 0.00081 0.00112 0.00534
In14 -0.00145 -0.00222 -0.00968
In15 -0.00066 -0.00136 -0.00510
In16 -0.00027 0.00126 -0.00061

In9 moved by -0.00003 0.01500 -0.00007
Si1 0.00090 -0.00002 -0.00091
Si2 -0.00077 -0.00011 0.00091
Si3 0.00080 0.00001 -0.00046
Si4 -0.00085 0.00003 0.00047
Si5 0.00009 -0.00002 -0.00057
Si6 -0.00013 -0.00004 0.00050
Si7 0.00026 0.00007 0.00164
Si8 -0.00040 -0.00005 -0.00160
Si9 0.00017 -0.00015 0.00078
Si10 -0.00010 0.00019 -0.00099
Si11 0.00032 0.00080 -0.00262
Si12 -0.00068 -0.00041 0.00254
Si13 0.00044 0.00053 -0.00100
Si14 -0.00043 -0.00037 0.00092
Si15 0.00073 0.00003 -0.00019
Si16 -0.00070 -0.00002 0.00019
Si17 0.00028 -0.00010 -0.00041
Si18 -0.00024 0.00017 0.00053
Si19 0.00050 0.00000 0.00109
Si20 -0.00042 0.00004 -0.00122
Si21 0.00019 0.00038 0.00044
Si22 -0.00018 -0.00057 -0.00059
Si23 0.00094 -0.00075 -0.00294
Si24 -0.00094 0.00044 0.00235
Ni1 0.00004 -0.00029 0.00159
Ni2 -0.00008 0.00016 -0.00155
Ni3 0.00024 -0.00005 0.00152
Ni4 0.00004 0.00009 0.00000
Ni5 0.00034 0.00009 0.00121
Ni6 -0.00037 -0.00002 -0.00130
Ni7 0.00134 -0.00028 -0.00148
Ni8 -0.00119 0.00008 0.00198
Ni9 -0.00018 -0.00002 -0.00150
Ni10 -0.00006 -0.00005 -0.00004
Ni11 0.00102 0.00071 0.00073
Ni12 -0.00092 -0.00053 -0.00050
Ni13 0.00026 -0.00019 0.00143
Ni14 -0.00027 0.00027 -0.00145
Ni15 -0.00024 0.00020 0.00088
Ni16 0.00023 0.00014 0.00013
Ni17 0.00070 0.00016 0.00098
Ni18 -0.00068 -0.00023 -0.00100
Ni19 0.00044 -0.00029 -0.00203
Ni20 -0.00047 0.00079 0.00236
Ni21 0.00017 -0.00020 -0.00096
Ni22 -0.00025 -0.00017 0.00021
Ni23 0.00047 0.00065 0.00078
Ni24 -0.00063 -0.00063 -0.00055
In1 0.00001 0.00006 0.00005
In2 -0.01724 0.02240 0.00600
In3 0.01151 0.00762 -0.00758
In4 -0.00232 -0.00157 0.01291
In5 -0.00066 -0.00036 0.00359
In6 0.00243 0.00200 -0.00360
In7 0.00103 0.00084 -0.00317
In8 -0.00290 -0.00215 0.00346
In9 0.00402 -0.05521 -0.00924
In10 0.00003 -0.00005 -0.00005
In11 0.00512 0.00636 -0.01343
In12 -0.00091 0.02064 0.01107
In13 0.00038 0.00111 0.00608
In14 0.00101 -0.00353 -0.00115
In15 -0.00094 -0.00079 -0.00457
In16 -0.00030 0.00221 -0.00069

In9 moved by 0.00003 -0.01500 0.00007
Si1 0.00066 0.00022 -0.00100
Si2 -0.00079 -0.00009 0.00101
Si3 0.00088 0.00000 -0.00054
Si4 -0.00083 -0.00004 0.00053
Si5 0.00014 0.00008 -0.00052
Si6 -0.00009 -0.00001 0.00059
Si7 0.00055 -0.00005 0.00123
Si8 -0.00041 0.00003 -0.00127
Si9 0.00015 0.00018 0.00127
Si10 -0.00022 -0.00021 -0.00107
Si11 0.00032 0.00006 -0.00320
Si12 0.00003 -0.00045 0.00327
Si13 0.00041 0.00013 -0.00103
Si14 -0.00043 -0.00029 0.00111
Si15 0.00065 -0.00008 -0.00016
Si16 -0.00068 0.00007 0.00016
Si17 0.00019 -0.00019 -0.00053
Si18 -0.00023 0.00012 0.00041
Si19 0.00022 0.00005 0.00104
Si20 -0.00030 -0.00009 -0.00092
Si21 0.00018 0.00008 0.00046
Si22 -0.00019 0.00011 -0.00032
Si23 0.00166 -0.00003 -0.00119
Si24 -0.00167 0.00033 0.00175
Ni1 -0.00003 0.00000 0.00147
Ni2 0.00007 0.00014 -0.00150
Ni3 0.00005 -0.00013 0.00138
Ni4 0.00019 0.00001 -0.00027
Ni5 0.00030 0.00004 0.00121
Ni6 -0.00027 -0.00012 -0.00113
Ni7 0.00089 -0.00001 -0.00249
Ni8 -0.00105 0.00021 0.00200
Ni9 -0.00011 0.00020 -0.00139
Ni10 -0.00017 -0.00004 0.00030
Ni11 0.00081 0.00078 0.00014
Ni12 -0.00091 -0.00094 -0.00036
Ni13 0.00024 -0.00036 0.00133
Ni14 -0.00023 0.00029 -0.00132
Ni15 -0.00003 0.00018 0.00104
Ni16 0.00022 0.00030 -0.00031
Ni17 0.00068 0.00027 0.00109
Ni18 -0.00070 -0.00021 -0.00106
Ni19 0.00068 -0.00093 -0.00226
Ni20 -0.00065 0.00044 0.00193
Ni21 0.00010 -0.00018 -0.00097
Ni22 -0.00020 -0.00027 -0.00003
Ni23 0.00083 0.00055 -0.00022
Ni24 -0.00067 -0.00056 0.00000
In1 -0.00002 -0.00006 -0.00005
In2 0.01095 -0.02274 -0.00798
In3 -0.00472 -0.00847 0.00951
In4 -0.00051 0.00350 -0.00458
In5 -0.00070 0.00007 0.00299
In6 0.00160 0.00100 -0.00286
In7 0.00035 -0.00054 -0.00340
In8 -0.00116 -0.00085 0.00300
In9 -0.00287 0.05753 0.00087
In10 -0.00003 0.00005 0.00005
In11 -0.00213 -0.00821 0.00492
In12 -0.00093 -0.02190 -0.00263
In13 0.00102 0.00056 0.00510
In14 0.00016 0.00077 0.00187
In15 -0.00044 -0.00087 -0.00662
In16 -0.00083 0.00053 0.00016

In9 moved by -0.00020 -0.00066 0.01498
Si1 0.00098 0.00012 -0.00100
Si2 -0.00083 -0.00004 0.00108
Si3 0.00088 0.00006 -0.00054
Si4 -0.00085 -0.00001 0.00051
Si5 0.00012 0.00001 -0.00058
Si6 -0.00007 -0.00002 0.00066
Si7 0.00032 0.00005 0.00137
Si8 -0.00074 -0.00016 -0.00159
Si9 0.00018 -0.00007 0.00114
Si10 -0.00017 -0.00021 -0.00092
Si11 0.00048 0.00066 -0.00305
Si12 -0.00015 -0.00068 0.00355
Si13 0.00053 0.00031 -0.00096
Si14 -0.00057 -0.00034 0.00112
Si15 0.00077 -0.00010 -0.00015
Si16 -0.00080 0.00004 0.00015
Si17 0.00020 -0.00012 -0.00051
Si18 -0.00027 0.00016 0.00048
Si19 0.00073 0.00001 0.00160
Si20 -0.00034 0.00010 -0.00122
Si21 0.00042 0.00020 0.00046
Si22 -0.00013 -0.00014 -0.00035
Si23 0.00094 -0.00016 -0.00330
Si24 -0.00139 0.00092 0.00117
Ni1 -0.00001 -0.00010 0.00150
Ni2 0.00002 0.00010 -0.00165
Ni3 0.00022 -0.00015 0.00149
Ni4 0.00004 0.00006 -0.00012
Ni5 0.00032 0.00006 0.00107
Ni6 -0.00036 -0.00002 -0.00133
Ni7 0.00080 0.00031 -0.00186
Ni8 -0.00097 0.00022 0.00104
Ni9 -0.00019 0.00004 -0.00152
Ni10 -0.00019 0.00006 0.00001
Ni11 0.00078 0.00075 0.00050
Ni12 -0.00081 -0.00076 0.00012
Ni13 0.00027 -0.00030 0.00141
Ni14 -0.00022 0.00031 -0.00151
Ni15 0.00000 0.00021 0.00087
Ni16 0.00010 0.00024 0.00017
Ni17 0.00075 0.00024 0.00112
Ni18 -0.00078 -0.00024 -0.00106
Ni19 0.00015 -0.00096 -0.00218
Ni20 -0.00044 0.00059 0.00246
Ni21 0.00005 -0.00017 -0.00113
Ni22 -0.00032 -0.00025 -0.00001
Ni23 0.00049 0.00059 0.00022
Ni24 -0.00102 -0.00049 -0.00189
In1 0.00001 -0.00004 0.00006
In2 -0.00649 0.00600 -0.00221
In3 -0.00244 -0.01113 0.00701
In4 -0.00677 0.00628 0.01312
In5 -0.00076 0.00019 0.00273
In6 0.00226 0.00261 -0.00311
In7 0.00002 -0.00034 -0.00225
In8 -0.00091 -0.00166 0.00427
In9 0.00697 -0.00174 -0.04108
In10 -0.00002 0.00003 0.00003
In11 0.00228 -0.00639 -0.00608
In12 -0.00044 0.00482 0.00507
In13 0.00079 0.00069 0.00520
In14 0.00806 -0.00174 0.02437
In15 -0.00156 -0.00018 -0.00394
In16 0.00009 0.00168 -0.00007

In9 moved by 0.00020 0.00066 -0.01498
Si1 0.00057 0.00008 -0.00091
Si2 -0.00073 -0.00016 0.00084
Si3 0.00079 -0.00005 -0.00047
Si4 -0.00082 0.00000 0.00050
Si5 0.00011 0.00005 -0.00051
Si6 -0.00015 -0.00003 0.00043
Si7 0.00049 -0.00003 0.00149
Si8 -0.00007 0.00014 -0.00126
Si9 0.00013 0.00009 0.00092
Si10 -0.00015 0.00018 -0.00114
Si11 0.00018 0.00020 -0.00279
Si12 -0.00051 -0.00018 0.00232
Si13 0.00032 0.00035 -0.00108
Si14 -0.00028 -0.00031 0.00091
Si15 0.00062 0.00005 -0.00020
Si16 -0.00058 0.00001 0.00020
Si17 0.00028 -0.00017 -0.00042
Si18 -0.00021 0.00014 0.00046
Si19 -0.00002 0.00004 0.00054
Si20 -0.00037 -0.00015 -0.00091
Si21 -0.00005 0.00027 0.00045
Si22 -0.00025 -0.00032 -0.00056
Si23 0.00169 -0.00061 -0.00072
Si24 -0.00121 -0.00014 0.00295
Ni1 0.00002 -0.00019 0.00156
Ni2 -0.00004 0.00020 -0.00140
Ni3 0.00007 -0.00002 0.00141
Ni4 0.00019 0.00003 -0.00017
Ni5 0.00032 0.00008 0.00135
Ni6 -0.00028 -0.00012 -0.00109
Ni7 0.00142 -0.00059 -0.00214
Ni8 -0.00128 0.00007 0.00292
Ni9 -0.00010 0.00014 -0.00138
Ni10 -0.00004 -0.00015 0.00024
Ni11 0.00105 0.00073 0.00033
Ni12 -0.00103 -0.00072 -0.00097
Ni13 0.00023 -0.00025 0.00136
Ni14 -0.00028 0.00024 -0.00125
Ni15 -0.00027 0.00016 0.00106
Ni16 0.00036 0.00020 -0.00036
Ni17 0.00063 0.00019 0.00094
Ni18 -0.00060 -0.00019 -0.00100
Ni19 0.00097 -0.00026 -0.00212
Ni20 -0.00068 0.00064 0.00180
Ni21 0.00023 -0.00021 -0.00080
Ni22 -0.00013 -0.00019 0.00018
Ni23 0.00082 0.00060 0.00033
Ni24 -0.00028 -0.00070 0.00132
In1 -0.00001 0.00004 -0.00005
In2 -0.00062 -0.00529 0.00073
In3 0.00929 0.01020 -0.00533
In4 0.00378 -0.00402 -0.00460
In5 -0.00063 -0.00048 0.00385
In6 0.00178 0.00036 -0.00335
In7 0.00137 0.00066 -0.00436
In8 -0.00317 -0.00133 0.00223
In9 -0.00421 0.00385 0.03395
In10 0.00002 -0.00003 -0.00003
In11 0.00059 0.00437 -0.00217
In12 -0.00135 -0.00702 0.00288
In13 0.00060 0.00098 0.00598
In14 -0.00754 -0.00096 -0.02513
In15 0.00020 -0.00149 -0.00728
In16 -0.00119 0.00104 -0.00046

In10 moved by 0.01500 0.00000 -0.00012
Si1 0.00056 0.00081 -0.00123
Si2 -0.00100 0.00062 0.00072
Si3 0.00151 0.00004 -0.00158
Si4 -0.00011 0.00003 -0.00061
Si5 0.00880 0.00305 -0.00185
Si6 0.00855 0.00278 -0.00053
Si7 0.00051 -0.00030 0.00151
Si8 -0.00031 -0.00033 -0.00135
Si9 0.00009 -0.00001 0.00070
Si10 -0.00023 -0.00003 -0.00136
Si11 0.00024 0.00042 -0.00304
Si12 -0.00042 -0.00045 0.00277
Si13 0.00022 -0.00037 -0.00128
Si14 -0.00063 -0.00105 0.00078
Si15 0.00590 0.00003 0.01144
Si16 0.00463 0.00008 0.01157
Si17 0.00883 -0.00312 -0.00177
Si18 0.00833 -0.00262 -0.00059
Si19 0.00045 0.00034 0.00116
Si20 -0.00026 0.00030 -0.00098
Si21 0.00022 0.00023 0.00027
Si22 -0.00015 -0.00023 -0.00064
Si23 0.00120 -0.00036 -0.00215
Si24 -0.00140 0.00041 0.00194
Ni1 0.00108 -0.00014 0.00269
Ni2 0.00105 0.00015 -0.00042
Ni3 0.00049 -0.00011 0.00183
Ni4 -0.00015 0.00004 -0.00039
Ni5 -0.00234 -0.00040 0.00062
Ni6 -0.00297 -0.00064 -0.00171
Ni7 0.00119 -0.00012 -0.00154
Ni8 -0.00104 0.00017 0.00243
Ni9 0.00022 0.00007 -0.00110
Ni10 -0.00038 -0.00006 -0.00014
Ni11 0.00086 0.00078 0.00056
Ni12 -0.00097 -0.00070 -0.00031
Ni13 0.00626 -0.00033 -0.01000
Ni14 0.00569 0.00023 -0.01217
Ni15 -0.00021 0.00020 0.00069
Ni16 -0.00020 0.00023 0.00169
Ni17 -0.00199 0.00060 0.00043
Ni18 -0.00336 0.00028 -0.00154
Ni19 0.00057 -0.00063 -0.00246
Ni20 -0.00056 0.00059 0.00182
Ni21 0.00007 -0.00017 -0.00121
Ni22 -0.00066 -0.00021 0.00184
Ni23 0.00062 0.00053 0.00035
Ni24 -0.00068 -0.00066 -0.00021
In1 0.00017 0.00002 0.00010
In2 -0.00355 0.00026 -0.00081
In3 0.00350 -0.00035 0.00077
In4 -0.00146 0.00104 0.00418
In5 -0.00060 -0.00018 0.00338
In6 0.00207 0.00152 -0.00317
In7 0.00076 0.00012 -0.00319
In8 -0.00199 -0.00147 0.00330
In9 0.00088 0.00113 -0.00403
In10 -0.04846 -0.00009 0.00393
In11 0.00138 -0.00103 -0.00413
In12 -0.00091 -0.00107 0.00399
In13 0.00075 0.00085 0.00558
In14 0.00055 -0.00132 0.00029
In15 -0.00064 -0.00082 -0.00560
In16 -0.00056 0.00141 -0.00024

In10 moved by -0.00003 0.01500 -0.00007
Si1 0.00063 0.00032 -0.00155
Si2 -0.00092 0.00015 0.00035
Si3 0.00082 0.00349 -0.00046
Si4 -0.00088 0.00348 0.00050
Si5 0.00307 0.00545 -0.00519
Si6 0.00278 0.00537 -0.00398
Si7 0.00044 0.00011 0.00108
Si8 -0.00036 0.00007 -0.00175
Si9 0.00019 -0.00011 0.00103
Si10 -0.00014 -0.00013 -0.00103
Si11 0.00041 0.00046 -0.00261
Si12 -0.00025 -0.00040 0.00321
Si13 0.00069 0.00053 -0.00044
Si14 -0.00016 -0.00016 0.00158
Si15 0.00065 -0.00460 -0.00012
Si16 -0.00064 -0.00455 0.00038
Si17 -0.00254 0.00526 0.00401
Si18 -0.00308 0.00558 0.00506
Si19 0.00031 0.00013 0.00130
Si20 -0.00040 0.00009 -0.00080
Si21 0.00015 0.00023 0.00048
Si22 -0.00022 -0.00023 -0.00045
Si23 0.00117 -0.00029 -0.00236
Si24 -0.00144 0.00048 0.00174
Ni1 -0.00002 -0.00060 0.00143
Ni2 -0.00011 -0.00030 -0.00157
Ni3 0.00018 0.00090 0.00143
Ni4 0.00010 -0.00013 -0.00011
Ni5 -0.00202 0.02037 -0.01987
Ni6 -0.00280 0.02127 -0.02360
Ni7 0.00113 -0.00011 -0.00196
Ni8 -0.00110 0.00018 0.00201
Ni9 -0.00011 0.00108 -0.00146
Ni10 -0.00014 -0.00023 0.00019
Ni11 0.00081 0.00071 0.00013
Ni12 -0.00102 -0.00077 -0.00071
Ni13 0.00016 -0.00298 0.00148
Ni14 -0.00017 -0.00242 -0.00141
Ni15 -0.00012 -0.00026 0.00102
Ni16 0.00020 0.00014 -0.00002
Ni17 0.00301 0.02201 0.02319
Ni18 0.00149 0.02052 0.01984
Ni19 0.00059 -0.00048 -0.00212
Ni20 -0.00053 0.00074 0.00214
Ni21 0.00015 -0.00064 -0.00082
Ni22 -0.00025 -0.00030 0.00015
Ni23 0.00079 0.00057 0.00049
Ni24 -0.00052 -0.00062 -0.00004
In1 0.00000 0.00259 0.00008
In2 -0.00356 0.00035 -0.00082
In3 0.00349 -0.00026 0.00077
In4 -0.00144 0.00101 0.00414
In5 -0.00068 -0.00011 0.00330
In6 0.00201 0.00150 -0.00336
In7 0.00068 0.00019 -0.00328
In8 -0.00205 -0.00149 0.00310
In9 0.00090 0.00104 -0.00399
In10 -0.00005 -0.10199 0.00015
In11 0.00140 -0.00106 -0.00418
In12 -0.00088 -0.00115 0.00404
In13 0.00065 0.00080 0.00565
In14 0.00069 -0.00133 0.00036
In15 -0.00074 -0.00086 -0.00554
In16 -0.00042 0.00140 -0.00018

In10 moved by -0.00020 -0.00066 0.01498
Si1 0.00077 -0.00160 0.00148
Si2 -0.00081 -0.00183 0.00345
Si3 0.00298 -0.00017 0.00184
Si4 0.00126 -0.00018 0.00282
Si5 -0.00028 -0.00577 -0.00139
Si6 -0.00048 -0.00588 -0.00034
Si7 0.00033 -0.00033 0.00178
Si8 -0.00049 -0.00035 -0.00108
Si9 0.00021 -0.00004 0.00069
Si10 -0.00011 -0.00006 -0.00136
Si11 0.00027 0.00042 -0.00279
Si12 -0.00038 -0.00044 0.00302
Si13 0.00043 0.00203 0.00130
Si14 -0.00044 0.00140 0.00339
Si15 0.01256 0.00043 0.02799
Si16 0.01055 0.00046 0.02718
Si17 0.00022 0.00505 -0.00177
Si18 -0.00022 0.00537 -0.00088
Si19 0.00023 0.00048 0.00141
Si20 -0.00049 0.00043 -0.00072
Si21 0.00012 0.00021 0.00075
Si22 -0.00025 -0.00025 -0.00016
Si23 0.00120 -0.00030 -0.00187
Si24 -0.00140 0.00047 0.00222
Ni1 0.00083 -0.00013 0.00192
Ni2 0.00083 0.00016 -0.00115
Ni3 -0.00005 -0.00008 0.00200
Ni4 0.00010 0.00005 0.00029
Ni5 0.00366 -0.02514 0.02603
Ni6 0.00287 -0.02395 0.02263
Ni7 0.00143 -0.00016 -0.00135
Ni8 -0.00080 0.00013 0.00262
Ni9 -0.00033 0.00010 -0.00091
Ni10 -0.00013 -0.00005 0.00059
Ni11 0.00084 0.00075 0.00020
Ni12 -0.00100 -0.00073 -0.00067
Ni13 -0.02115 -0.00011 0.03097
Ni14 -0.02296 0.00047 0.03024
Ni15 0.00063 0.00019 -0.00012
Ni16 0.00004 0.00020 -0.00128
Ni17 0.00368 0.02365 0.02350
Ni18 0.00219 0.02215 0.02073
Ni19 0.00068 -0.00065 -0.00259
Ni20 -0.00044 0.00057 0.00170
Ni21 0.00093 -0.00018 -0.00199
Ni22 -0.00043 -0.00024 -0.00114
Ni23 0.00056 0.00063 0.00006
Ni24 -0.00075 -0.00056 -0.00050
In1 0.00002 -0.00014 -0.00317
In2 -0.00350 0.00025 -0.00079
In3 0.00355 -0.00035 0.00079
In4 -0.00140 0.00105 0.00418
In5 -0.00062 -0.00020 0.00331
In6 0.00195 0.00160 -0.00322
In7 0.00075 0.00010 -0.00327
In8 -0.00211 -0.00139 0.00325
In9 0.00085 0.00105 -0.00398
In10 0.00291 0.00358 -0.21607
In11 0.00143 -0.00103 -0.00413
In12 -0.00094 -0.00115 0.00404
In13 0.00085 0.00086 0.00574
In14 0.00047 -0.00139 0.00029
In15 -0.00054 -0.00080 -0.00544
In16 -0.00064 0.00134 -0.00024

In13 moved by 0.01500 0.00000 -0.00012
Si1 0.00057 0.00015 -0.00070
Si2 -0.00066 -0.00013 0.00105
Si3 0.00082 0.00001 -0.00050
Si4 -0.00091 -0.00002 0.00041
Si5 0.00000 0.00003 -0.00062
Si6 -0.00010 -0.00005 0.00049
Si7 0.00030 0.00004 0.00152
Si8 -0.00041 0.00014 -0.00191
Si9 0.00221 -0.00006 0.00119
Si10 -0.00011 -0.00001 -0.00104
Si11 0.00039 0.00059 -0.00302
Si12 0.00574 -0.00611 -0.00375
Si13 0.00034 0.00028 -0.00080
Si14 -0.00042 -0.00029 0.00109
Si15 0.00068 -0.00005 -0.00022
Si16 -0.00062 0.00004 0.00012
Si17 0.00014 -0.00010 -0.00047
Si18 -0.00024 0.00014 0.00048
Si19 0.00035 0.00000 0.00109
Si20 -0.00058 -0.00003 -0.00126
Si21 0.00286 0.00038 0.00134
Si22 -0.00021 -0.00026 -0.00053
Si23 0.00133 -0.00036 -0.00200
Si24 0.00463 0.00644 -0.00704
Ni1 0.00008 -0.00013 0.00182
Ni2 0.00003 0.00010 -0.00161
Ni3 0.00035 0.00013 0.00230
Ni4 0.00011 0.00012 0.00008
Ni5 0.00029 0.00010 0.00123
Ni6 -0.00030 -0.00001 -0.00110
Ni7 0.00112 -0.00021 -0.00192
Ni8 0.00078 0.00031 0.00343
Ni9 -0.00014 0.00005 -0.00144
Ni10 -0.00015 -0.00003 0.00012
Ni11 0.00079 0.00113 0.00178
Ni12 -0.00096 -0.00078 -0.00021
Ni13 0.00025 -0.00023 0.00111
Ni14 -0.00030 0.00031 -0.00154
Ni15 0.00006 0.00009 0.00026
Ni16 0.00010 0.00020 0.00085
Ni17 0.00069 0.00019 0.00111
Ni18 -0.00068 -0.00030 -0.00102
Ni19 0.00068 -0.00051 -0.00217
Ni20 -0.00115 0.00042 -0.00325
Ni21 0.00019 -0.00015 -0.00106
Ni22 -0.00031 -0.00023 0.00015
Ni23 0.00077 -0.00124 0.00407
Ni24 -0.00070 -0.00068 -0.00041
In1 0.00004 0.00006 0.00002
In2 -0.00338 0.00055 -0.00084
In3 -0.00038 -0.00098 0.00319
In4 -0.00210 0.00156 0.00486
In5 -0.00364 -0.00066 0.00355
In6 0.00212 0.00151 -0.00330
In7 0.00069 0.00027 -0.00330
In8 0.02090 0.00450 0.00006
In9 0.00078 0.00077 -0.00393
In10 0.00006 -0.00005 0.00016
In11 0.00133 -0.00100 -0.00418
In12 -0.00096 -0.00136 0.00310
In13 -0.06449 0.00177 0.02080
In14 0.00054 -0.00136 0.00028
In15 -0.00074 -0.00107 -0.00552
In16 0.03150 -0.00395 -0.00245

In13 moved by -0.01500 0.00000 0.00012
Si1 0.00098 0.00005 -0.00122
Si2 -0.00090 -0.00007 0.00087
Si3 0.00085 0.00000 -0.00050
Si4 -0.00076 0.00000 0.00059
Si5 0.00023 0.00002 -0.00048
Si6 -0.00013 -0.00001 0.00060
Si7 0.00051 -0.00001 0.00135
Si8 -0.00039 -0.00017 -0.00093
Si9 -0.00190 0.00009 0.00085
Si10 -0.00020 -0.00001 -0.00102
Si11 0.00026 0.00027 -0.00280
Si12 -0.00644 0.00550 0.00980
Si13 0.00051 0.00037 -0.00123
Si14 -0.00043 -0.00036 0.00095
Si15 0.00070 0.00000 -0.00013
Si16 -0.00077 0.00001 0.00023
Si17 0.00034 -0.00019 -0.00047
Si18 -0.00024 0.00015 0.00046
Si19 0.00036 0.00005 0.00104
Si20 -0.00013 -0.00002 -0.00087
Si21 -0.00251 0.00007 -0.00034
Si22 -0.00016 -0.00020 -0.00039
Si23 0.00128 -0.00042 -0.00210
Si24 -0.00725 -0.00591 0.01134
Ni1 -0.00007 -0.00016 0.00124
Ni2 -0.00004 0.00020 -0.00145
Ni3 -0.00005 -0.00031 0.00058
Ni4 0.00011 -0.00003 -0.00036
Ni5 0.00035 0.00004 0.00120
Ni6 -0.00034 -0.00013 -0.00133
Ni7 0.00112 -0.00008 -0.00205
Ni8 -0.00300 -0.00002 0.00055
Ni9 -0.00016 0.00013 -0.00146
Ni10 -0.00008 -0.00007 0.00016
Ni11 0.00100 0.00040 -0.00082
Ni12 -0.00087 -0.00070 -0.00065
Ni13 0.00026 -0.00032 0.00165
Ni14 -0.00020 0.00025 -0.00123
Ni15 -0.00033 0.00029 0.00167
Ni16 0.00034 0.00024 -0.00104
Ni17 0.00069 0.00024 0.00094
Ni18 -0.00070 -0.00013 -0.00104
Ni19 0.00044 -0.00072 -0.00210
Ni20 0.00007 0.00081 0.00733
Ni21 0.00009 -0.00022 -0.00086
Ni22 -0.00014 -0.00021 0.00003
Ni23 0.00047 0.00237 -0.00340
Ni24 -0.00060 -0.00052 -0.00015
In1 -0.00004 -0.00006 -0.00003
In2 -0.00367 0.00005 -0.00073
In3 0.00747 0.00034 -0.00148
In4 -0.00076 0.00053 0.00346
In5 0.00228 0.00038 0.00301
In6 0.00194 0.00148 -0.00316
In7 0.00068 0.00003 -0.00327
In8 -0.02486 -0.00666 0.00592
In9 0.00101 0.00142 -0.00410
In10 -0.00006 0.00005 -0.00016
In11 0.00151 -0.00107 -0.00414
In12 -0.00085 -0.00083 0.00492
In13 0.06578 0.00030 -0.00919
In14 0.00057 -0.00138 0.00025
In15 -0.00065 -0.00060 -0.00566
In16 -0.03252 0.00545 0.00132

In13 moved by -0.00003 0.01500 -0.00007
Si1 0.00076 0.00023 -0.00088
Si2 -0.00078 -0.00008 0.00095
Si3 0.00085 0.00006 -0.00044
Si4 -0.00090 -0.00029 0.00041
Si5 0.00008 0.00008 -0.00062
Si6 -0.00010 0.00002 0.00057
Si7 0.00036 0.00002 0.00144
Si8 -0.00045 0.00019 -0.00098
Si9 -0.00010 0.00417 0.00117
Si10 -0.00012 0.00004 -0.00098
Si11 0.00042 0.00050 -0.00262
Si12 -0.00598 0.00911 0.01439
Si13 0.00047 0.00055 -0.00123
Si14 -0.00045 -0.00037 0.00101
Si15 0.00073 -0.00004 -0.00015
Si16 -0.00065 0.00022 0.00003
Si17 0.00021 -0.00010 -0.00034
Si18 -0.00020 0.00009 0.00049
Si19 0.00039 0.00002 0.00109
Si20 -0.00025 0.00037 -0.00146
Si21 0.00027 -0.00143 0.00069
Si22 -0.00024 -0.00027 -0.00042
Si23 0.00128 -0.00033 -0.00209
Si24 0.00453 0.00899 -0.01055
Ni1 0.00008 0.00001 0.00154
Ni2 -0.00001 0.00012 -0.00153
Ni3 0.00010 0.00006 0.00159
Ni4 0.00013 -0.00023 -0.00035
Ni5 0.00030 0.00007 0.00121
Ni6 -0.00026 -0.00012 -0.00099
Ni7 0.00110 -0.00009 -0.00195
Ni8 -0.00128 -0.00150 0.00199
Ni9 -0.00010 0.00011 -0.00147
Ni10 -0.00012 0.00000 0.00012
Ni11 0.00447 0.00626 0.00387
Ni12 -0.00088 -0.00083 -0.00063
Ni13 0.00031 -0.00046 0.00134
Ni14 -0.00027 0.00030 -0.00143
Ni15 -0.00006 0.00031 0.00106
Ni16 0.00009 0.00005 0.00029
Ni17 0.00075 0.00029 0.00091
Ni18 -0.00072 -0.00031 -0.00114
Ni19 0.00062 -0.00055 -0.00217
Ni20 -0.00086 -0.00156 0.00305
Ni21 0.00008 -0.00020 -0.00091
Ni22 -0.00021 -0.00023 0.00002
Ni23 -0.00366 0.00690 -0.00483
Ni24 -0.00069 -0.00053 -0.00040
In1 -0.00004 0.00004 -0.00004
In2 -0.00361 0.00022 -0.00063
In3 0.00228 -0.00164 -0.00591
In4 -0.00177 0.00216 0.00478
In5 -0.00065 0.01024 0.00316
In6 0.00215 0.00151 -0.00341
In7 0.00040 0.00023 -0.00340
In8 0.00344 0.00856 -0.00380
In9 0.00061 0.00138 -0.00415
In10 0.00001 -0.00003 0.00003
In11 0.00163 -0.00106 -0.00369
In12 -0.00037 -0.00106 0.00466
In13 0.00140 -0.05838 0.01011
In14 0.00065 -0.00152 0.00039
In15 -0.00093 -0.00105 -0.00565
In16 -0.00419 0.01081 0.00889

In13 moved by 0.00003 -0.01500 0.00007
Si1 0.00080 -0.00004 -0.00103
Si2 -0.00078 -0.00013 0.00097
Si3 0.00083 -0.00004 -0.00056
Si4 -0.00077 0.00027 0.00059
Si5 0.00015 -0.00003 -0.00048
Si6 -0.00013 -0.00007 0.00052
Si7 0.00045 0.00000 0.00142
Si8 -0.00036 -0.00023 -0.00188
Si9 0.00046 -0.00415 0.00087
Si10 -0.00020 -0.00006 -0.00108
Si11 0.00024 0.00037 -0.00321
Si12 0.00499 -0.00972 -0.00810
Si13 0.00039 0.00012 -0.00081
Si14 -0.00040 -0.00029 0.00102
Si15 0.00066 -0.00001 -0.00020
Si16 -0.00073 -0.00016 0.00033
Si17 0.00027 -0.00019 -0.00060
Si18 -0.00028 0.00020 0.00045
Si19 0.00032 0.00003 0.00105
Si20 -0.00048 -0.00043 -0.00065
Si21 0.00009 0.00190 0.00019
Si22 -0.00013 -0.00020 -0.00049
Si23 0.00133 -0.00045 -0.00201
Si24 -0.00743 -0.00841 0.01512
Ni1 -0.00007 -0.00030 0.00152
Ni2 0.00000 0.00018 -0.00153
Ni3 0.00019 -0.00023 0.00130
Ni4 0.00009 0.00032 0.00008
Ni5 0.00034 0.00006 0.00121
Ni6 -0.00038 -0.00002 -0.00143
Ni7 0.00113 -0.00020 -0.00201
Ni8 -0.00098 0.00179 0.00201
Ni9 -0.00019 0.00007 -0.00143
Ni10 -0.00011 -0.00010 0.00016
Ni11 -0.00244 -0.00443 -0.00260
Ni12 -0.00095 -0.00065 -0.00024
Ni13 0.00019 -0.00009 0.00143
Ni14 -0.00023 0.00025 -0.00133
Ni15 -0.00022 0.00006 0.00087
Ni16 0.00037 0.00039 -0.00049
Ni17 0.00063 0.00015 0.00115
Ni18 -0.00066 -0.00012 -0.00092
Ni19 0.00051 -0.00068 -0.00210
Ni20 -0.00021 0.00278 0.00101
Ni21 0.00020 -0.00018 -0.00101
Ni22 -0.00024 -0.00021 0.00016
Ni23 0.00519 -0.00604 0.00583
Ni24 -0.00062 -0.00066 -0.00016
In1 0.00004 -0.00004 0.00004
In2 -0.00344 0.00039 -0.00096
In3 0.00478 0.00095 0.00749
In4 -0.00108 -0.00009 0.00351
In5 -0.00064 -0.01061 0.00343
In6 0.00190 0.00148 -0.00306
In7 0.00097 0.00007 -0.00316
In8 -0.00733 -0.01134 0.01001
In9 0.00119 0.00084 -0.00387
In10 -0.00001 0.00003 -0.00003
In11 0.00121 -0.00101 -0.00464
In12 -0.00142 -0.00114 0.00334
In13 -0.00022 0.06016 0.00012
In14 0.00046 -0.00121 0.00014
In15 -0.00046 -0.00061 -0.00552
In16 0.00322 -0.00828 -0.00974

In13 moved by -0.00020 -0.00066 0.01498
Si1 0.00077 0.00025 -0.00074
Si2 -0.00072 -0.00008 0.00092
Si3 0.00077 -0.00003 -0.00043
Si4 -0.00073 -0.00009 0.00009
Si5 0.00010 0.00000 -0.00048
Si6 -0.00008 0.00005 0.00050
Si7 0.00036 -0.00001 0.00151
Si8 -0.00055 0.00188 0.00049
Si9 0.00049 -0.00014 0.00324
Si10 -0.00010 -0.00008 -0.00097
Si11 0.00006 0.00040 -0.00307
Si12 -0.00754 0.01097 0.00764
Si13 0.00043 0.00015 -0.00083
Si14 -0.00034 -0.00038 0.00093
Si15 0.00062 0.00001 -0.00014
Si16 -0.00072 0.00008 0.00056
Si17 0.00020 -0.00015 -0.00039
Si18 -0.00025 0.00007 0.00042
Si19 0.00031 0.00004 0.00114
Si20 -0.00055 -0.00206 0.00080
Si21 0.00097 0.00031 0.00654
Si22 -0.00013 -0.00013 -0.00045
Si23 0.00128 -0.00033 -0.00239
Si24 -0.00863 -0.01129 0.00816
Ni1 0.00006 -0.00008 0.00170
Ni2 0.00001 0.00015 -0.00144
Ni3 0.00043 -0.00012 0.00203
Ni4 0.00006 0.00014 0.00012
Ni5 0.00033 0.00004 0.00107
Ni6 -0.00031 -0.00013 -0.00124
Ni7 0.00119 -0.00012 -0.00203
Ni8 -0.00131 -0.00003 0.00156
Ni9 -0.00026 0.00013 -0.00159
Ni10 -0.00008 -0.00001 0.00015
Ni11 0.00496 0.00674 0.00728
Ni12 -0.00073 -0.00073 -0.00016
Ni13 0.00016 -0.00028 0.00094
Ni14 -0.00028 0.00027 -0.00132
Ni15 -0.00019 0.00011 -0.00014
Ni16 0.00066 0.00015 -0.00092
Ni17 0.00071 0.00028 0.00093
Ni18 -0.00065 -0.00018 -0.00106
Ni19 0.00067 -0.00060 -0.00208
Ni20 -0.00607 0.00137 0.03239
Ni21 0.00012 -0.00023 -0.00101
Ni22 -0.00018 -0.00024 0.00010
Ni23 0.00542 -0.00692 0.00823
Ni24 -0.00055 -0.00072 0.00000
In1 0.00006 -0.00006 0.00005
In2 -0.00416 0.00059 -0.00207
In3 0.00570 -0.00573 0.01850
In4 -0.00069 0.00140 0.00370
In5 -0.00055 -0.00076 0.00266
In6 0.00212 0.00120 -0.00289
In7 0.00089 0.00020 -0.00287
In8 -0.00679 -0.01354 0.00399
In9 0.00114 0.00157 -0.00437
In10 -0.00001 0.00006 0.00015
In11 0.00163 -0.00090 -0.00499
In12 -0.00139 -0.00007 0.00569
In13 0.01616 0.00793 -0.07909
In14 0.00048 -0.00112 0.00055
In15 -0.00062 -0.00088 -0.00520
In16 -0.00415 0.01169 -0.00035

In13 moved by 0.00020 0.00066 -0.01498
Si1 0.00079 -0.00005 -0.00117
Si2 -0.00083 -0.00012 0.00100
Si3 0.00090 0.00004 -0.00057
Si4 -0.00095 0.00008 0.00092
Si5 0.00012 0.00005 -0.00061
Si6 -0.00015 -0.00010 0.00059
Si7 0.00045 0.00004 0.00136
Si8 -0.00026 -0.00188 -0.00331
Si9 -0.00015 0.00016 -0.00116
Si10 -0.00022 0.00006 -0.00109
Si11 0.00059 0.00046 -0.00276
Si12 0.00668 -0.01154 -0.00173
Si13 0.00043 0.00050 -0.00119
Si14 -0.00051 -0.00028 0.00110
Si15 0.00077 -0.00006 -0.00021
Si16 -0.00067 -0.00003 -0.00020
Si17 0.00027 -0.00014 -0.00054
Si18 -0.00023 0.00021 0.00052
Si19 0.00041 0.00001 0.00099
Si20 -0.00016 0.00197 -0.00289
Si21 -0.00058 0.00015 -0.00552
Si22 -0.00024 -0.00033 -0.00047
Si23 0.00133 -0.00044 -0.00171
Si24 0.00573 0.01168 -0.00389
Ni1 -0.00005 -0.00021 0.00136
Ni2 -0.00002 0.00014 -0.00162
Ni3 -0.00014 -0.00005 0.00086
Ni4 0.00017 -0.00004 -0.00038
Ni5 0.00031 0.00009 0.00135
Ni6 -0.00033 -0.00001 -0.00118
Ni7 0.00104 -0.00018 -0.00195
Ni8 -0.00091 0.00031 0.00240
Ni9 -0.00002 0.00005 -0.00131
Ni10 -0.00015 -0.00009 0.00012
Ni11 -0.00297 -0.00498 -0.00619
Ni12 -0.00110 -0.00075 -0.00069
Ni13 0.00034 -0.00027 0.00181
Ni14 -0.00022 0.00028 -0.00145
Ni15 -0.00008 0.00026 0.00208
Ni16 -0.00022 0.00029 0.00075
Ni17 0.00067 0.00016 0.00112
Ni18 -0.00073 -0.00025 -0.00101
Ni19 0.00046 -0.00062 -0.00220
Ni20 0.00449 -0.00010 -0.02569
Ni21 0.00016 -0.00014 -0.00092
Ni22 -0.00027 -0.00020 0.00009
Ni23 -0.00389 0.00771 -0.00732
Ni24 -0.00075 -0.00048 -0.00055
In1 -0.00006 0.00006 -0.00006
In2 -0.00287 0.00002 0.00051
In3 0.00126 0.00548 -0.01788
In4 -0.00216 0.00067 0.00458
In5 -0.00081 0.00046 0.00395
In6 0.00195 0.00179 -0.00357
In7 0.00048 0.00009 -0.00371
In8 0.00277 0.01060 0.00260
In9 0.00062 0.00060 -0.00365
In10 0.00001 -0.00006 -0.00015
In11 0.00121 -0.00118 -0.00333
In12 -0.00040 -0.00214 0.00231
In13 -0.01420 -0.00649 0.08743
In14 0.00064 -0.00161 -0.00001
In15 -0.00078 -0.00079 -0.00597
In16 0.00305 -0.00892 -0.00001

In14 moved by 0.01500 0.00000 -0.00012
Si1 0.00073 0.00018 -0.00094
Si2 -0.00051 -0.00005 0.00077
Si3 0.00077 -0.00005 -0.00043
Si4 -0.00081 -0.00001 0.00051
Si5 0.00014 0.00001 -0.00045
Si6 -0.00004 -0.00002 0.00060
Si7 -0.00007 0.00009 0.00160
Si8 -0.00034 0.00007 -0.00146
Si9 0.00014 0.00002 0.00109
Si10 0.00027 -0.00027 -0.00124
Si11 -0.00070 0.00078 -0.00240
Si12 -0.00041 -0.00034 0.00255
Si13 0.00041 0.00032 -0.00108
Si14 -0.00012 -0.00029 0.00093
Si15 0.00064 0.00000 -0.00023
Si16 -0.00068 0.00002 0.00024
Si17 0.00023 -0.00013 -0.00047
Si18 -0.00024 0.00013 0.00031
Si19 0.00060 0.00005 0.00117
Si20 -0.00025 -0.00003 -0.00107
Si21 0.00018 0.00020 0.00047
Si22 0.00040 0.00006 -0.00069
Si23 0.00541 -0.00336 0.01104
Si24 -0.00146 0.00023 0.00190
Ni1 0.00007 -0.00015 0.00148
Ni2 -0.00007 0.00014 -0.00162
Ni3 0.00003 -0.00013 0.00134
Ni4 0.00009 0.00000 0.00007
Ni5 0.00028 0.00011 0.00120
Ni6 -0.00029 -0.00009 -0.00125
Ni7 0.00117 0.00040 -0.00105
Ni8 -0.00107 0.00013 0.00240
Ni9 -0.00023 -0.00001 -0.00157
Ni10 -0.00004 -0.00005 0.00014
Ni11 0.00096 0.00079 0.00066
Ni12 -0.00170 -0.00153 -0.00033
Ni13 0.00027 -0.00031 0.00132
Ni14 -0.00035 0.00022 -0.00135
Ni15 -0.00017 0.00023 0.00100
Ni16 0.00028 0.00020 -0.00020
Ni17 0.00066 0.00020 0.00105
Ni18 -0.00069 -0.00020 -0.00102
Ni19 0.00054 -0.00166 -0.00214
Ni20 -0.00064 0.00046 0.00217
Ni21 0.00010 -0.00017 -0.00129
Ni22 -0.00023 -0.00040 0.00042
Ni23 0.00071 0.00059 0.00013
Ni24 0.00105 0.00033 -0.00111
In1 0.00001 -0.00012 -0.00006
In2 -0.00296 0.00037 -0.00110
In3 0.00386 -0.00045 0.00078
In4 -0.00163 0.00097 0.00311
In5 -0.00045 -0.00036 0.00342
In6 -0.00238 0.00195 -0.00272
In7 0.01555 0.00988 -0.00728
In8 -0.00175 -0.00157 0.00368
In9 0.00287 0.00158 0.00369
In10 0.00000 0.00013 -0.00008
In11 0.00651 -0.00934 -0.01181
In12 -0.00118 -0.00083 0.00466
In13 0.00068 0.00092 0.00552
In14 -0.05471 0.00377 -0.00537
In15 0.03137 -0.00520 -0.00924
In16 -0.00083 0.00157 -0.00042

In14 moved by -0.01500 0.00000 0.00012
Si1 0.00083 0.00002 -0.00098
Si2 -0.00104 -0.00015 0.00114
Si3 0.00090 0.00007 -0.00057
Si4 -0.00086 0.00000 0.00050
Si5 0.00008 0.00005 -0.00064
Si6 -0.00018 -0.00003 0.00049
Si7 0.00087 -0.00006 0.00127
Si8 -0.00047 -0.00009 -0.00140
Si9 0.00017 0.00000 0.00096
Si10 -0.00058 0.00024 -0.00083
Si11 0.00132 0.00010 -0.00338
Si12 -0.00024 -0.00053 0.00327
Si13 0.00044 0.00034 -0.00095
Si14 -0.00073 -0.00037 0.00110
Si15 0.00074 -0.00005 -0.00012
Si16 -0.00070 0.00004 0.00011
Si17 0.00024 -0.00016 -0.00046
Si18 -0.00023 0.00016 0.00062
Si19 0.00012 0.00000 0.00096
Si20 -0.00046 -0.00002 -0.00106
Si21 0.00019 0.00027 0.00044
Si22 -0.00077 -0.00053 -0.00023
Si23 -0.00261 0.00263 -0.01539
Si24 -0.00115 0.00054 0.00219
Ni1 -0.00006 -0.00015 0.00158
Ni2 0.00006 0.00015 -0.00143
Ni3 0.00026 -0.00005 0.00155
Ni4 0.00014 0.00010 -0.00034
Ni5 0.00036 0.00002 0.00121
Ni6 -0.00035 -0.00005 -0.00117
Ni7 0.00106 -0.00067 -0.00293
Ni8 -0.00116 0.00016 0.00158
Ni9 -0.00006 0.00018 -0.00132
Ni10 -0.00019 -0.00004 0.00013
Ni11 0.00087 0.00069 0.00020
Ni12 -0.00013 0.00005 -0.00045
Ni13 0.00023 -0.00024 0.00145
Ni14 -0.00015 0.00033 -0.00142
Ni15 -0.00011 0.00015 0.00092
Ni16 0.00017 0.00024 0.00002
Ni17 0.00072 0.00023 0.00101
Ni18 -0.00068 -0.00023 -0.00104
Ni19 0.00058 0.00043 -0.00212
Ni20 -0.00049 0.00076 0.00211
Ni21 0.00018 -0.00020 -0.00063
Ni22 -0.00022 -0.00005 -0.00024
Ni23 0.00059 0.00061 0.00042
Ni24 -0.00237 -0.00153 0.00036
In1 -0.00001 0.00012 0.00006
In2 -0.00409 0.00022 -0.00045
In3 0.00319 -0.00016 0.00080
In4 -0.00121 0.00110 0.00520
In5 -0.00092 0.00006 0.00316
In6 0.00643 0.00102 -0.00379
In7 -0.01400 -0.00885 0.00036
In8 -0.00231 -0.00142 0.00278
In9 -0.00118 0.00062 -0.01163
In10 0.00001 -0.00014 0.00008
In11 -0.00363 0.00744 0.00372
In12 -0.00062 -0.00138 0.00337
In13 0.00071 0.00074 0.00567
In14 0.05541 -0.00616 0.00691
In15 -0.03262 0.00227 -0.00256
In16 -0.00027 0.00116 -0.00011

In14 moved by -0.00003 0.01500 -0.00007
Si1 0.00070 0.00010 -0.00096
Si2 -0.00074 -0.00002 0.00095
Si3 0.00073 -0.00007 -0.00019
Si4 -0.00080 0.00000 0.00044
Si5 0.00010 0.00001 -0.00051
Si6 -0.00012 -0.00007 0.00055
Si7 0.00041 -0.00008 0.00145
Si8 -0.00045 0.00004 -0.00142
Si9 0.00021 0.00004 0.00096
Si10 -0.00029 0.00035 -0.00168
Si11 0.00036 0.00107 -0.00223
Si12 -0.00027 -0.00047 0.00310
Si13 0.00042 0.00032 -0.00106
Si14 -0.00040 -0.00043 0.00094
Si15 0.00070 0.00000 -0.00044
Si16 -0.00069 0.00003 0.00023
Si17 0.00023 -0.00013 -0.00047
Si18 -0.00026 0.00014 0.00050
Si19 0.00014 0.00035 0.00057
Si20 -0.00025 -0.00001 -0.00105
Si21 0.00015 0.00020 0.00043
Si22 0.00033 -0.00031 0.00098
Si23 -0.00054 -0.00148 -0.00171
Si24 -0.00135 0.00049 0.00188
Ni1 -0.00003 -0.00014 0.00155
Ni2 0.00002 0.00019 -0.00167
Ni3 0.00020 -0.00012 0.00141
Ni4 0.00007 0.00009 -0.00009
Ni5 0.00039 0.00017 0.00118
Ni6 -0.00032 -0.00009 -0.00117
Ni7 0.00063 -0.00045 -0.00344
Ni8 -0.00119 0.00012 0.00180
Ni9 -0.00038 0.00002 -0.00132
Ni10 -0.00010 -0.00001 0.00019
Ni11 0.00102 0.00074 0.00023
Ni12 -0.00130 -0.00127 -0.00045
Ni13 0.00029 -0.00027 0.00136
Ni14 -0.00024 0.00029 -0.00095
Ni15 -0.00018 0.00018 0.00101
Ni16 0.00023 0.00021 -0.00010
Ni17 0.00066 0.00016 0.00091
Ni18 -0.00071 -0.00026 -0.00102
Ni19 0.00049 -0.00058 -0.00022
Ni20 -0.00059 0.00066 0.00229
Ni21 0.00034 0.00001 -0.00101
Ni22 -0.00025 0.00012 0.00043
Ni23 0.00062 0.00052 0.00047
Ni24 -0.00029 -0.00062 -0.00214
In1 0.00000 -0.00002 0.00005
In2 -0.00347 0.00145 -0.00556
In3 0.00341 -0.00040 0.00002
In4 -0.00124 0.00125 0.00443
In5 -0.00090 -0.00012 0.00312
In6 0.00185 0.00953 -0.00354
In7 0.00903 0.01007 -0.01135
In8 -0.00203 -0.00154 0.00317
In9 0.00165 -0.00104 -0.00470
In10 0.00005 0.00003 -0.00002
In11 -0.00578 0.00818 0.00905
In12 -0.00079 -0.00026 0.00438
In13 0.00071 0.00068 0.00583
In14 0.00545 -0.03785 -0.01000
In15 -0.00529 0.00860 0.00493
In16 -0.00035 0.00172 -0.00031

In14 moved by 0.00003 -0.01500 0.00007
Si1 0.00085 0.00011 -0.00096
Si2 -0.00081 -0.00018 0.00097
Si3 0.00094 0.00009 -0.00080
Si4 -0.00087 -0.00002 0.00056
Si5 0.00013 0.00004 -0.00057
Si6 -0.00011 0.00001 0.00053
Si7 0.00040 0.00011 0.00141
Si8 -0.00036 -0.00006 -0.00144
Si9 0.00010 -0.00001 0.00110
Si10 -0.00003 -0.00037 -0.00038
Si11 0.00028 -0.00022 -0.00362
Si12 -0.00039 -0.00039 0.00271
Si13 0.00043 0.00034 -0.00097
Si14 -0.00046 -0.00023 0.00109
Si15 0.00069 -0.00006 0.00009
Si16 -0.00070 0.00003 0.00013
Si17 0.00024 -0.00016 -0.00046
Si18 -0.00021 0.00015 0.00044
Si19 0.00058 -0.00030 0.00156
Si20 -0.00046 -0.00004 -0.00109
Si21 0.00022 0.00026 0.00048
Si22 -0.00071 -0.00016 -0.00190
Si23 0.00324 0.00066 -0.00224
Si24 -0.00125 0.00028 0.00220
Ni1 0.00004 -0.00016 0.00151
Ni2 -0.00003 0.00010 -0.00139
Ni3 0.00009 -0.00005 0.00149
Ni4 0.00016 0.00000 -0.00018
Ni5 0.00025 -0.00004 0.00123
Ni6 -0.00032 -0.00005 -0.00125
Ni7 0.00159 0.00015 -0.00055
Ni8 -0.00104 0.00017 0.00218
Ni9 0.00008 0.00016 -0.00157
Ni10 -0.00013 -0.00009 0.00008
Ni11 0.00081 0.00075 0.00063
Ni12 -0.00049 -0.00022 -0.00044
Ni13 0.00021 -0.00028 0.00141
Ni14 -0.00026 0.00026 -0.00182
Ni15 -0.00010 0.00020 0.00092
Ni16 0.00022 0.00023 -0.00008
Ni17 0.00072 0.00027 0.00115
Ni18 -0.00067 -0.00017 -0.00104
Ni19 0.00062 -0.00063 -0.00408
Ni20 -0.00053 0.00056 0.00199
Ni21 -0.00006 -0.00040 -0.00091
Ni22 -0.00020 -0.00056 -0.00026
Ni23 0.00068 0.00068 0.00008
Ni24 -0.00105 -0.00059 0.00166
In1 0.00000 0.00002 -0.00005
In2 -0.00356 -0.00084 0.00402
In3 0.00364 -0.00020 0.00157
In4 -0.00159 0.00082 0.00388
In5 -0.00046 -0.00018 0.00345
In6 0.00222 -0.00684 -0.00292
In7 -0.00730 -0.00944 0.00453
In8 -0.00203 -0.00145 0.00330
In9 0.00007 0.00326 -0.00348
In10 -0.00005 -0.00003 0.00002
In11 0.00834 -0.01005 -0.01694
In12 -0.00101 -0.00195 0.00366
In13 0.00069 0.00099 0.00535
In14 -0.00457 0.03518 0.01069
In15 0.00405 -0.01050 -0.01644
In16 -0.00077 0.00101 -0.00022

In14 moved by -0.00020 -0.00066 0.01498
Si1 0.00075 0.00012 -0.00098
Si2 -0.00067 -0.00007 0.00063
Si3 0.00072 -0.00003 -0.00042
Si4 -0.00082 0.00004 0.00041
Si5 0.00008 0.00004 -0.00055
Si6 -0.00004 -0.00002 0.00062
Si7 0.00019 0.00014 0.00122
Si8 -0.00037 0.00005 -0.00126
Si9 0.00019 -0.00005 0.00099
Si10 0.00031 -0.00042 0.00128
Si11 0.00091 0.00064 -0.00240
Si12 -0.00044 -0.00040 0.00233
Si13 0.00038 0.00033 -0.00109
Si14 -0.00029 -0.00039 0.00085
Si15 0.00057 -0.00001 -0.00013
Si16 -0.00065 -0.00002 0.00012
Si17 0.00021 -0.00017 -0.00047
Si18 -0.00028 0.00012 0.00055
Si19 0.00111 -0.00001 0.00192
Si20 -0.00032 -0.00006 -0.00082
Si21 0.00018 0.00034 0.00035
Si22 -0.00005 0.00022 0.00178
Si23 0.01511 -0.00245 0.02417
Si24 -0.00118 0.00017 0.00212
Ni1 0.00002 -0.00020 0.00147
Ni2 0.00005 0.00021 -0.00134
Ni3 0.00009 -0.00015 0.00122
Ni4 0.00015 0.00006 -0.00005
Ni5 0.00031 0.00007 0.00122
Ni6 -0.00027 -0.00011 -0.00119
Ni7 0.00127 0.00034 -0.00055
Ni8 -0.00098 0.00014 0.00217
Ni9 -0.00032 -0.00002 -0.00114
Ni10 -0.00012 -0.00014 0.00070
Ni11 0.00091 0.00077 0.00084
Ni12 -0.00115 -0.00035 -0.00010
Ni13 0.00030 -0.00023 0.00118
Ni14 -0.00025 0.00022 -0.00124
Ni15 -0.00023 0.00021 0.00085
Ni16 0.00023 0.00022 -0.00013
Ni17 0.00064 0.00020 0.00089
Ni18 -0.00066 -0.00021 -0.00084
Ni19 0.00047 -0.00091 -0.00057
Ni20 -0.00061 0.00048 0.00222
Ni21 -0.00005 -0.00010 -0.00071
Ni22 -0.00024 -0.00026 0.00053
Ni23 0.00075 0.00051 -0.00013
Ni24 -0.00274 -0.00072 0.00395
In1 0.00006 -0.00009 0.00003
In2 -0.00284 -0.00045 -0.00007
In3 0.00361 0.00000 0.00106
In4 -0.00156 0.00059 0.00328
In5 -0.00045 -0.00033 0.00354
In6 0.00241 0.00026 -0.00413
In7 -0.00533 -0.00670 -0.00309
In8 -0.00182 -0.00159 0.00362
In9 0.01121 -0.00018 0.02137
In10 0.00002 0.00009 0.00003
In11 -0.00960 0.01231 0.00451
In12 -0.00055 -0.00157 0.00417
In13 0.00071 0.00096 0.00587
In14 -0.00550 -0.01081 -0.07406
In15 -0.00281 0.00811 -0.00571
In16 -0.00072 0.00130 -0.00091

In14 moved by 0.00020 0.00066 -0.01498
Si1 0.00081 0.00008 -0.00094
Si2 -0.00088 -0.00013 0.00129
Si3 0.00095 0.00005 -0.00059
Si4 -0.00085 -0.00005 0.00060
Si5 0.00015 0.00002 -0.00054
Si6 -0.00018 -0.00004 0.00047
Si7 0.00062 -0.00011 0.00163
Si8 -0.00044 -0.00007 -0.00161
Si9 0.00013 0.00007 0.00107
Si10 -0.00062 0.00044 -0.00338
Si11 -0.00024 0.00022 -0.00343
Si12 -0.00022 -0.00047 0.00350
Si13 0.00047 0.00033 -0.00094
Si14 -0.00056 -0.00027 0.00117
Si15 0.00081 -0.00005 -0.00023
Si16 -0.00073 0.00008 0.00024
Si17 0.00027 -0.00012 -0.00047
Si18 -0.00020 0.00017 0.00039
Si19 -0.00037 0.00006 0.00019
Si20 -0.00040 0.00001 -0.00132
Si21 0.00019 0.00012 0.00056
Si22 -0.00032 -0.00072 -0.00273
Si23 -0.01341 0.00180 -0.03006
Si24 -0.00143 0.00061 0.00197
Ni1 -0.00001 -0.00009 0.00159
Ni2 -0.00006 0.00008 -0.00172
Ni3 0.00020 -0.00003 0.00168
Ni4 0.00008 0.00004 -0.00022
Ni5 0.00033 0.00007 0.00120
Ni6 -0.00037 -0.00002 -0.00124
Ni7 0.00097 -0.00063 -0.00343
Ni8 -0.00125 0.00015 0.00180
Ni9 0.00003 0.00020 -0.00177
Ni10 -0.00011 0.00004 -0.00043
Ni11 0.00092 0.00071 0.00002
Ni12 -0.00069 -0.00113 -0.00077
Ni13 0.00020 -0.00032 0.00159
Ni14 -0.00025 0.00034 -0.00153
Ni15 -0.00005 0.00017 0.00107
Ni16 0.00022 0.00022 -0.00005
Ni17 0.00075 0.00023 0.00117
Ni18 -0.00071 -0.00022 -0.00122
Ni19 0.00065 -0.00031 -0.00373
Ni20 -0.00051 0.00075 0.00207
Ni21 0.00033 -0.00027 -0.00122
Ni22 -0.00021 -0.00018 -0.00035
Ni23 0.00055 0.00069 0.00068
Ni24 0.00169 -0.00047 -0.00497
In1 -0.00006 0.00009 -0.00003
In2 -0.00419 0.00104 -0.00155
In3 0.00344 -0.00059 0.00054
In4 -0.00130 0.00147 0.00504
In5 -0.00092 0.00003 0.00303
In6 0.00169 0.00275 -0.00234
In7 0.00672 0.00703 -0.00338
In8 -0.00224 -0.00140 0.00286
In9 -0.00884 0.00238 -0.02812
In10 -0.00002 -0.00009 -0.00003
In11 0.01213 -0.01402 -0.01267
In12 -0.00123 -0.00065 0.00386
In13 0.00068 0.00070 0.00532
In14 0.00691 0.00754 0.07531
In15 0.00140 -0.00975 -0.00529
In16 -0.00039 0.00144 0.00038
```

### The modes' shifts

Each relaxed mode's eigenvector was applied to the two cells' dynamical matrices, which gives its frequency in each to first order and keeps the modes paired. The bulk modulus from the two cells is 2.2377/0.02400 = 93.2 GPa. For the highest mode the slope is (431.85 − 420.45)/2.2377 = 5.09 cm⁻¹ per GPa, and its Grüneisen parameter, the modulus times the slope over the frequency, is 93.2 × 5.09/426.1 = 1.11. An error bar is half the difference between the slopes from squeezing and from stretching, so it holds both the noise and the curvature.

| cm⁻¹ | Symmetry | Squeezed | Stretched | Slope (cm⁻¹ per GPa) | Grüneisen parameter | Kinetic energy and motion |
| --- | --- | --- | --- | --- | --- | --- |
| 11.91 | Au | 14.06 | 9.26 | 2.14 ± 0.31 | 16.79 | In 86% |
| 21.53 | Au | 23.07 | 20.27 | 1.25 ± 0.09 | 5.43 | In 79% |
| 22.26 | Ag | 22.74 | 21.62 | 0.50 ± 0.10 | 2.10 | In 68%, Ni 22% |
| 26.56 | Ag | 28.76 | 24.31 | 1.99 ± 0.10 | 6.99 | In 74%, Ni 18% |
| 27.47 | Ag | 28.59 | 26.22 | 1.06 ± 0.10 | 3.60 | In 81% |
| 31.27 | Au | 33.38 | 29.35 | 1.80 ± 0.02 | 5.37 | In 92% |
| 35.40 | Ag | 36.93 | 33.97 | 1.32 ± 0.01 | 3.49 | In 77%, Ni 16% |
| 37.36 | Au | 35.37 | 39.15 | -1.69 ± 0.03 | -4.21 | In 42%, Ni 40%, Si 17% |
| 38.68 | Au | 38.16 | 39.14 | -0.44 ± 0.02 | -1.05 | In 55%, Ni 31% |
| 40.76 | Au | 42.50 | 39.03 | 1.55 ± 0.06 | 3.55 | In 98% |
| 43.85 | Ag | 45.49 | 42.28 | 1.43 ± 0.02 | 3.05 | In 86% |
| 48.34 | Au | 50.12 | 46.68 | 1.54 ± 0.01 | 2.97 | In 76%, Ni 16% |
| 48.87 | Ag | 52.17 | 45.94 | 2.79 ± 0.06 | 5.32 | In 75%, Ni 18% |
| 50.90 | Ag | 52.30 | 49.59 | 1.21 ± 0.02 | 2.22 | In 84% |
| 53.68 | Au | 56.40 | 51.15 | 2.35 ± 0.01 | 4.08 | In 75%, Ni 18% |
| 54.08 | Ag | 56.77 | 51.58 | 2.32 ± 0.01 | 4.00 | In 62%, Ni 27% |
| 55.91 | Ag | 57.21 | 54.80 | 1.08 ± 0.05 | 1.80 | In 61%, Ni 28% |
| 57.59 | Au | 60.02 | 55.40 | 2.06 ± 0.03 | 3.34 | In 90% |
| 60.88 | Au | 62.58 | 59.31 | 1.46 ± 0.01 | 2.24 | In 56%, Ni 32% |
| 63.37 | Ag | 65.54 | 61.36 | 1.87 ± 0.01 | 2.75 | In 86% |
| 65.88 | Au | 67.43 | 64.46 | 1.33 ± 0.01 | 1.88 | In 77%, Ni 17% |
| 66.06 | Ag | 67.94 | 64.51 | 1.53 ± 0.09 | 2.16 | In 80% |
| 69.34 | Au | 73.07 | 65.88 | 3.21 ± 0.01 | 4.32 | In 78%, Ni 17% |
| 73.78 | Au | 75.31 | 72.32 | 1.34 ± 0.02 | 1.69 | In 70%, Ni 21% |
| 74.33 | Ag | 74.84 | 73.90 | 0.42 ± 0.03 | 0.53 | Ni 54%, Si 28%, In 18% |
| 78.44 | Ag | 80.71 | 76.40 | 1.93 ± 0.04 | 2.29 | In 64%, Ni 26% |
| 80.24 | Au | 83.91 | 76.66 | 3.24 ± 0.08 | 3.77 | In 94% |
| 81.69 | Ag | 84.94 | 78.72 | 2.78 ± 0.02 | 3.17 | In 73%, Ni 21% |
| 81.98 | Au | 82.82 | 81.16 | 0.74 ± 0.03 | 0.85 | In 97% |
| 84.36 | Ag | 86.06 | 82.78 | 1.47 ± 0.01 | 1.62 | Ni 45%, In 41% |
| 85.24 | Au | 87.34 | 83.26 | 1.82 ± 0.02 | 1.99 | In 52%, Ni 39% |
| 87.75 | Ag | 91.13 | 84.56 | 2.93 ± 0.04 | 3.12 | In 60%, Ni 30% |
| 88.96 | Au | 91.07 | 87.01 | 1.81 ± 0.01 | 1.90 | In 66%, Ni 29% |
| 91.79 | Ag | 93.49 | 90.10 | 1.51 ± 0.06 | 1.54 | Ni 70%, Si 23% |
| 92.95 | Ag | 96.17 | 89.92 | 2.79 ± 0.03 | 2.80 | In 50%, Ni 40% |
| 93.19 | Au | 94.35 | 92.09 | 1.01 ± 0.01 | 1.01 | In 45%, Ni 40% |
| 94.12 | Au | 97.38 | 91.04 | 2.83 ± 0.03 | 2.81 | In 78%, Ni 17% |
| 95.57 | Au | 96.91 | 94.28 | 1.18 ± 0.03 | 1.15 | Ni 43%, In 40%, Si 16% |
| 96.67 | Ag | 101.03 | 92.60 | 3.77 ± 0.02 | 3.63 | In 78%, Ni 18% |
| 98.08 | Ag | 101.12 | 95.26 | 2.62 ± 0.01 | 2.49 | Ni 53%, In 33% |
| 100.29 | Ag | 105.40 | 95.43 | 4.45 ± 0.06 | 4.14 | In 67%, Ni 26% |
| 100.39 | Au | 102.05 | 98.78 | 1.46 ± 0.04 | 1.35 | Ni 69%, Si 16% |
| 102.05 | Ag | 106.09 | 98.35 | 3.46 ± 0.02 | 3.16 | In 60%, Ni 35% |
| 102.48 | Au | 105.54 | 99.59 | 2.66 ± 0.03 | 2.42 | In 55%, Ni 38% |
| 104.73 | Au | 107.82 | 101.83 | 2.68 ± 0.03 | 2.38 | In 65%, Ni 30% |
| 108.87 | Ag | 112.73 | 105.15 | 3.39 ± 0.07 | 2.90 | In 62%, Ni 32% |
| 109.57 | Au | 113.40 | 105.87 | 3.36 ± 0.07 | 2.86 | In 62%, Ni 32% |
| 110.63 | Au | 115.81 | 105.56 | 4.58 ± 0.13 | 3.86 | In 86% |
| 112.47 | Ag | 116.34 | 108.71 | 3.41 ± 0.08 | 2.83 | In 84% |
| 117.74 | Ag | 120.86 | 114.51 | 2.84 ± 0.16 | 2.25 | Ni 86% |
| 118.06 | Au | 121.37 | 114.73 | 2.97 ± 0.13 | 2.34 | Ni 66%, In 27% |
| 118.84 | Ag | 121.37 | 116.31 | 2.26 ± 0.09 | 1.77 | Ni 57%, In 23%, Si 19% |
| 119.10 | Au | 122.57 | 115.68 | 3.08 ± 0.10 | 2.41 | In 50%, Ni 43% |
| 121.85 | Au | 125.58 | 118.22 | 3.29 ± 0.08 | 2.51 | In 58%, Ni 27% |
| 122.16 | Ag | 126.52 | 118.01 | 3.80 ± 0.05 | 2.90 | In 74%, Ni 18% |
| 124.34 | Ag | 128.82 | 120.03 | 3.93 ± 0.08 | 2.94 | In 55%, Ni 41% |
| 124.50 | Au | 128.19 | 120.83 | 3.29 ± 0.12 | 2.46 | In 58%, Ni 40% |
| 126.32 | Au | 130.71 | 122.02 | 3.89 ± 0.11 | 2.87 | In 68%, Ni 27% |
| 127.60 | Ag | 131.19 | 124.21 | 3.12 ± 0.04 | 2.28 | Ni 62%, In 33% |
| 128.89 | Au | 134.30 | 123.63 | 4.77 ± 0.12 | 3.45 | In 83% |
| 129.77 | Ag | 131.57 | 128.03 | 1.58 ± 0.04 | 1.14 | Ni 74%, Si 24% |
| 131.02 | Ag | 135.84 | 126.37 | 4.23 ± 0.08 | 3.01 | In 69%, Ni 28% |
| 133.71 | Ag | 138.23 | 129.23 | 4.02 ± 0.14 | 2.81 | In 69%, Ni 27% |
| 135.27 | Au | 138.45 | 132.18 | 2.80 ± 0.07 | 1.93 | Ni 59%, In 36% |
| 135.98 | Ag | 139.49 | 132.59 | 3.08 ± 0.07 | 2.11 | Ni 56%, In 39% |
| 136.91 | Au | 140.31 | 133.61 | 3.00 ± 0.08 | 2.04 | Ni 62%, In 34% |
| 138.67 | Au | 141.00 | 136.34 | 2.08 ± 0.09 | 1.40 | In 64%, Ni 27% |
| 139.70 | Ag | 144.15 | 135.23 | 3.98 ± 0.16 | 2.66 | In 59%, Ni 36% |
| 140.32 | Au | 144.10 | 136.63 | 3.34 ± 0.10 | 2.22 | In 50%, Ni 46% |
| 141.68 | Ag | 145.57 | 137.91 | 3.42 ± 0.08 | 2.25 | In 48%, Ni 47% |
| 149.29 | Au | 152.12 | 146.45 | 2.53 ± 0.11 | 1.58 | Ni 66%, In 24% |
| 150.36 | Ag | 154.80 | 145.90 | 3.98 ± 0.17 | 2.47 | In 50%, Ni 43% |
| 153.70 | Au | 155.74 | 151.64 | 1.83 ± 0.09 | 1.11 | Ni 55%, In 37% |
| 154.98 | Au | 158.70 | 151.38 | 3.27 ± 0.07 | 1.97 | Ni 50%, In 42% |
| 155.57 | Ag | 157.61 | 153.54 | 1.82 ± 0.07 | 1.09 | Ni 85% |
| 158.06 | Ag | 160.41 | 155.73 | 2.09 ± 0.07 | 1.23 | Ni 90% |
| 159.27 | Ag | 160.90 | 157.65 | 1.45 ± 0.06 | 0.85 | Ni 85% |
| 162.68 | Au | 164.71 | 160.66 | 1.81 ± 0.07 | 1.04 | Ni 81%, Si 15% |
| 163.28 | Ag | 165.81 | 160.80 | 2.24 ± 0.07 | 1.28 | Ni 87% |
| 163.44 | Au | 165.99 | 160.93 | 2.26 ± 0.07 | 1.29 | Ni 84% |
| 163.93 | Ag | 166.22 | 161.68 | 2.03 ± 0.06 | 1.15 | Ni 80%, Si 17% |
| 166.33 | Au | 168.30 | 164.39 | 1.75 ± 0.06 | 0.98 | Ni 89% |
| 168.46 | Au | 170.67 | 166.26 | 1.97 ± 0.08 | 1.09 | Ni 68%, In 23% |
| 172.28 | Ag | 174.76 | 169.81 | 2.21 ± 0.09 | 1.20 | Ni 90% |
| 175.25 | Au | 178.04 | 172.50 | 2.47 ± 0.08 | 1.32 | Ni 64%, Si 27% |
| 175.96 | Ag | 177.53 | 174.39 | 1.40 ± 0.06 | 0.74 | Ni 61%, Si 38% |
| 176.01 | Au | 177.93 | 174.10 | 1.71 ± 0.07 | 0.91 | Ni 63%, Si 34% |
| 179.23 | Au | 181.70 | 176.76 | 2.21 ± 0.09 | 1.15 | Ni 85% |
| 180.77 | Ag | 184.09 | 177.49 | 2.95 ± 0.10 | 1.52 | Ni 64%, Si 26% |
| 182.04 | Au | 184.50 | 179.58 | 2.20 ± 0.09 | 1.13 | Ni 39%, In 31%, Si 30% |
| 191.35 | Ag | 193.87 | 188.85 | 2.24 ± 0.08 | 1.09 | Ni 89% |
| 192.66 | Ag | 194.86 | 190.46 | 1.97 ± 0.08 | 0.95 | Si 53%, Ni 45% |
| 198.98 | Au | 201.68 | 196.31 | 2.40 ± 0.09 | 1.12 | Ni 87% |
| 199.10 | Au | 201.74 | 196.46 | 2.36 ± 0.09 | 1.10 | Ni 60%, Si 32% |
| 200.34 | Ag | 202.84 | 197.83 | 2.24 ± 0.10 | 1.04 | Ni 76%, Si 24% |
| 200.54 | Au | 203.01 | 198.06 | 2.21 ± 0.09 | 1.03 | Ni 76%, Si 23% |
| 205.13 | Au | 207.91 | 202.39 | 2.47 ± 0.08 | 1.12 | Ni 39%, In 36%, Si 25% |
| 208.10 | Ag | 210.78 | 205.45 | 2.38 ± 0.08 | 1.07 | Ni 50%, Si 47% |
| 210.58 | Ag | 213.41 | 207.76 | 2.52 ± 0.10 | 1.12 | Ni 68%, Si 32% |
| 211.88 | Au | 214.75 | 209.01 | 2.57 ± 0.10 | 1.13 | Ni 56%, Si 39% |
| 213.53 | Au | 216.24 | 210.85 | 2.41 ± 0.08 | 1.05 | Ni 52%, Si 45% |
| 215.31 | Ag | 217.51 | 213.09 | 1.97 ± 0.08 | 0.85 | Ni 76%, Si 24% |
| 215.45 | Au | 217.74 | 213.19 | 2.03 ± 0.07 | 0.88 | Ni 73%, Si 25% |
| 219.67 | Ag | 222.51 | 216.85 | 2.53 ± 0.09 | 1.07 | Ni 50%, Si 49% |
| 221.45 | Au | 224.21 | 218.71 | 2.46 ± 0.09 | 1.04 | Ni 54%, Si 45% |
| 221.66 | Ag | 224.89 | 218.46 | 2.87 ± 0.10 | 1.21 | Ni 81%, Si 17% |
| 222.42 | Au | 225.59 | 219.29 | 2.82 ± 0.10 | 1.18 | Ni 77%, Si 20% |
| 225.79 | Au | 228.95 | 222.65 | 2.82 ± 0.10 | 1.16 | Si 63%, Ni 36%; stretches Ni–Si |
| 226.25 | Ag | 229.27 | 223.12 | 2.75 ± 0.15 | 1.13 | Si 59%, Ni 41%; stretches Ni–Si |
| 227.06 | Ag | 229.51 | 224.57 | 2.20 ± 0.11 | 0.91 | Si 80%, Ni 18% |
| 232.06 | Au | 234.91 | 229.21 | 2.55 ± 0.10 | 1.02 | Si 78%, Ni 20% |
| 237.45 | Ag | 240.40 | 234.51 | 2.63 ± 0.10 | 1.03 | Si 68%, Ni 31% |
| 239.39 | Au | 242.75 | 236.19 | 2.93 ± 0.05 | 1.14 | Si 85% |
| 239.83 | Ag | 243.02 | 236.65 | 2.85 ± 0.11 | 1.11 | Si 60%, Ni 37% |
| 241.84 | Au | 244.65 | 239.04 | 2.51 ± 0.10 | 0.97 | Si 56%, Ni 38% |
| 245.19 | Ag | 248.25 | 242.09 | 2.75 ± 0.13 | 1.05 | Ni 54%, Si 45% |
| 245.90 | Ag | 248.95 | 242.84 | 2.73 ± 0.12 | 1.03 | Ni 65%, Si 34% |
| 246.00 | Au | 248.87 | 243.20 | 2.54 ± 0.07 | 0.96 | Ni 61%, Si 38% |
| 249.69 | Au | 252.81 | 246.58 | 2.78 ± 0.11 | 1.04 | Si 65%, Ni 32%; stretches Ni–Si |
| 250.15 | Au | 253.30 | 247.03 | 2.80 ± 0.10 | 1.04 | Ni 54%, Si 41% |
| 251.46 | Ag | 254.55 | 248.37 | 2.76 ± 0.11 | 1.02 | Si 76%, Ni 23%; stretches Ni–Si |
| 255.49 | Ag | 258.62 | 252.33 | 2.81 ± 0.12 | 1.03 | Ni 87% |
| 255.75 | Au | 259.16 | 252.34 | 3.05 ± 0.12 | 1.11 | Si 84%, Ni 15%; stretches Ni–Si |
| 258.15 | Ag | 261.53 | 254.77 | 3.02 ± 0.12 | 1.09 | Si 63%, Ni 37%; stretches Ni–Si |
| 258.46 | Ag | 261.99 | 254.97 | 3.14 ± 0.11 | 1.13 | Si 73%, Ni 27%; stretches Ni–Si |
| 258.49 | Au | 261.78 | 255.20 | 2.94 ± 0.12 | 1.06 | Ni 84% |
| 262.18 | Au | 264.97 | 259.38 | 2.49 ± 0.10 | 0.89 | Ni 51%, Si 44% |
| 267.00 | Au | 270.25 | 263.74 | 2.91 ± 0.12 | 1.02 | Si 75%, Ni 21%; stretches Ni–Si |
| 268.28 | Ag | 271.16 | 265.39 | 2.58 ± 0.11 | 0.90 | Si 71%, Ni 29%; stretches Ni–Si |
| 268.53 | Au | 271.98 | 265.10 | 3.08 ± 0.12 | 1.07 | Si 73%, Ni 27%; stretches Ni–Si |
| 270.32 | Ag | 273.47 | 267.19 | 2.80 ± 0.11 | 0.97 | Si 86%; stretches Ni–Si |
| 271.92 | Ag | 275.28 | 268.55 | 3.01 ± 0.12 | 1.03 | Si 60%, Ni 40%; stretches Ni–Si |
| 273.11 | Au | 276.55 | 269.66 | 3.08 ± 0.13 | 1.05 | Si 61%, Ni 39%; stretches Ni–Si |
| 275.67 | Ag | 278.22 | 273.13 | 2.28 ± 0.09 | 0.77 | Si 74%, Ni 25%; stretches Ni–Si |
| 275.73 | Au | 278.36 | 273.10 | 2.35 ± 0.09 | 0.80 | Si 74%, Ni 26%; stretches Ni–Si |
| 280.98 | Ag | 284.09 | 277.88 | 2.78 ± 0.11 | 0.92 | Si 78%, Ni 22%; stretches Ni–Si |
| 280.98 | Au | 284.04 | 277.93 | 2.73 ± 0.11 | 0.90 | Si 78%, Ni 22%; stretches Ni–Si |
| 282.37 | Ag | 285.68 | 279.07 | 2.96 ± 0.11 | 0.98 | Si 82%, Ni 17%; stretches Ni–Si |
| 284.97 | Ag | 288.62 | 281.29 | 3.27 ± 0.14 | 1.07 | Si 83%, Ni 17%; stretches Ni–Si |
| 286.44 | Au | 290.03 | 282.84 | 3.21 ± 0.13 | 1.05 | Si 81%, Ni 19%; stretches Ni–Si |
| 287.49 | Au | 290.60 | 284.35 | 2.79 ± 0.13 | 0.91 | Si 91%; stretches Ni–Si |
| 290.23 | Au | 293.84 | 286.65 | 3.22 ± 0.11 | 1.03 | Si 68%, Ni 32%; stretches Ni–Si |
| 299.49 | Ag | 303.27 | 295.72 | 3.37 ± 0.13 | 1.05 | Si 69%, Ni 31%; stretches Ni–Si |
| 300.61 | Au | 304.43 | 296.81 | 3.40 ± 0.13 | 1.06 | Si 74%, Ni 26%; stretches Ni–Si |
| 301.18 | Ag | 305.12 | 297.26 | 3.52 ± 0.13 | 1.09 | Si 64%, Ni 36%; stretches Ni–Si |
| 307.00 | Ag | 310.89 | 303.11 | 3.48 ± 0.14 | 1.06 | Si 77%, Ni 23%; stretches Ni–Si |
| 314.85 | Au | 318.89 | 310.82 | 3.60 ± 0.14 | 1.07 | Si 67%, Ni 32%; stretches Ni–Si |
| 320.75 | Ag | 324.23 | 317.26 | 3.12 ± 0.13 | 0.91 | Si 65%, Ni 35% |
| 325.61 | Au | 329.41 | 321.84 | 3.38 ± 0.12 | 0.97 | Si 74%, Ni 25%; stretches Ni–Si |
| 325.86 | Ag | 330.18 | 321.56 | 3.85 ± 0.15 | 1.10 | Si 84%, Ni 16%; stretches Ni–Si |
| 326.21 | Au | 330.09 | 322.36 | 3.46 ± 0.13 | 0.99 | Si 76%, Ni 23%; stretches Ni–Si |
| 328.33 | Ag | 332.03 | 324.69 | 3.28 ± 0.11 | 0.93 | Si 85%, Ni 15%; stretches Ni–Si |
| 328.60 | Au | 332.47 | 324.76 | 3.45 ± 0.13 | 0.98 | Si 83%, Ni 17%; stretches Ni–Si |
| 334.37 | Ag | 338.81 | 329.95 | 3.96 ± 0.14 | 1.10 | Si 85%; stretches Ni–Si |
| 336.69 | Au | 340.98 | 332.43 | 3.82 ± 0.14 | 1.06 | Si 79%, Ni 20%; stretches Ni–Si |
| 338.91 | Ag | 343.38 | 334.48 | 3.97 ± 0.14 | 1.09 | Si 81%, Ni 19%; stretches Ni–Si |
| 343.98 | Au | 348.12 | 339.85 | 3.70 ± 0.14 | 1.00 | Si 76%, Ni 24%; stretches Ni–Si |
| 347.31 | Ag | 351.65 | 342.98 | 3.87 ± 0.14 | 1.04 | Si 73%, Ni 27%; stretches Ni–Si |
| 347.91 | Au | 351.90 | 343.92 | 3.56 ± 0.14 | 0.95 | Si 82%, Ni 18%; stretches Ni–Si |
| 347.96 | Ag | 351.94 | 343.97 | 3.56 ± 0.15 | 0.95 | Si 82%, Ni 18%; stretches Ni–Si |
| 352.17 | Au | 356.25 | 348.10 | 3.64 ± 0.14 | 0.96 | Si 74%, Ni 25%; stretches Ni–Si |
| 354.06 | Au | 358.44 | 349.69 | 3.91 ± 0.15 | 1.03 | Si 60%, Ni 39%; stretches Ni–Si |
| 354.85 | Ag | 359.08 | 350.62 | 3.78 ± 0.15 | 0.99 | Si 66%, Ni 34%; stretches Ni–Si |
| 357.40 | Ag | 361.99 | 352.84 | 4.09 ± 0.15 | 1.07 | Si 66%, Ni 34%; stretches Ni–Si |
| 359.88 | Ag | 365.24 | 354.54 | 4.78 ± 0.18 | 1.24 | Si 75%, Ni 25%; stretches Ni–Si |
| 360.74 | Au | 365.81 | 355.70 | 4.52 ± 0.16 | 1.17 | Si 78%, Ni 22%; stretches Ni–Si |
| 361.12 | Au | 365.67 | 356.59 | 4.05 ± 0.15 | 1.05 | Si 70%, Ni 28%; stretches Ni–Si |
| 362.54 | Au | 369.30 | 355.89 | 5.99 ± 0.19 | 1.54 | Si 94% |
| 365.91 | Ag | 370.90 | 360.90 | 4.47 ± 0.18 | 1.14 | Si 84%, Ni 15%; stretches Ni–Si |
| 366.30 | Au | 371.26 | 361.33 | 4.44 ± 0.17 | 1.13 | Si 84%, Ni 16%; stretches Ni–Si |
| 368.23 | Ag | 373.65 | 362.81 | 4.85 ± 0.19 | 1.23 | Si 90%; stretches Ni–Si |
| 375.96 | Au | 381.49 | 370.42 | 4.95 ± 0.20 | 1.23 | Si 76%, Ni 23%; stretches Ni–Si |
| 376.07 | Ag | 381.57 | 370.57 | 4.92 ± 0.19 | 1.22 | Si 77%, Ni 23%; stretches Ni–Si |
| 377.65 | Au | 382.75 | 372.57 | 4.55 ± 0.17 | 1.12 | Si 91%; stretches Ni–Si |
| 377.76 | Ag | 382.86 | 372.69 | 4.54 ± 0.17 | 1.12 | Si 91%; stretches Ni–Si |
| 380.21 | Au | 385.34 | 375.11 | 4.57 ± 0.17 | 1.12 | Si 85%; stretches Ni–Si |
| 380.33 | Ag | 385.45 | 375.23 | 4.57 ± 0.17 | 1.12 | Si 85%; stretches Ni–Si |
| 385.42 | Au | 391.22 | 379.64 | 5.17 ± 0.19 | 1.25 | Si 74%, Ni 26%; stretches Ni–Si |
| 385.42 | Ag | 391.19 | 379.66 | 5.15 ± 0.20 | 1.25 | Si 73%, Ni 27%; stretches Ni–Si |
| 387.06 | Ag | 391.85 | 382.28 | 4.28 ± 0.16 | 1.03 | Ni 81%, Si 19%; stretches Ni–Si |
| 387.25 | Au | 392.05 | 382.49 | 4.27 ± 0.16 | 1.03 | Ni 82%, Si 18%; stretches Ni–Si |
| 395.58 | Au | 400.41 | 390.76 | 4.31 ± 0.17 | 1.02 | Si 78%, Ni 22%; stretches Ni–Si |
| 397.19 | Ag | 402.31 | 392.09 | 4.57 ± 0.17 | 1.07 | Si 79%, Ni 21%; stretches Ni–Si |
| 400.59 | Ag | 405.65 | 395.53 | 4.53 ± 0.18 | 1.05 | Si 77%, Ni 23%; stretches Ni–Si |
| 401.74 | Au | 406.84 | 396.61 | 4.57 ± 0.19 | 1.06 | Si 79%, Ni 20%; stretches Ni–Si |
| 411.52 | Ag | 416.73 | 406.33 | 4.64 ± 0.18 | 1.05 | Si 91%; stretches Ni–Si |
| 414.90 | Au | 420.09 | 409.69 | 4.65 ± 0.19 | 1.04 | Si 88%; stretches Ni–Si |
| 425.87 | Ag | 431.58 | 420.17 | 5.10 ± 0.19 | 1.12 | Ni 51%, Si 49%; stretches Ni–Si |
| 426.14 | Au | 431.85 | 420.45 | 5.09 ± 0.19 | 1.11 | Si 50%, Ni 50%; stretches Ni–Si |

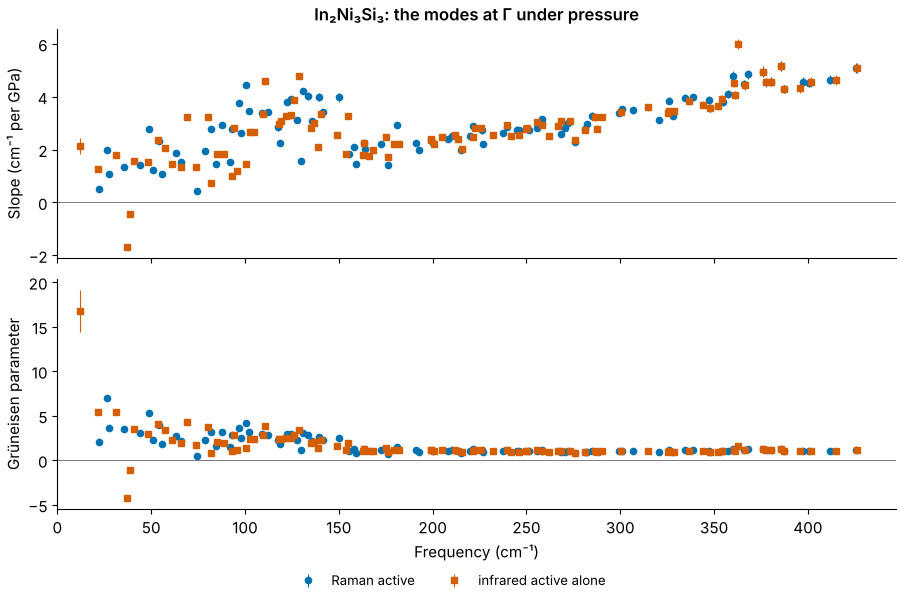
The slope with pressure (top) and the Grüneisen parameter (bottom) of each mode at Γ of polymorph S4 of In2Ni3Si3. An error bar is half the difference between the slopes from squeezing and from stretching.

The error bars are numerical, and rounded up. They leave out the functional's own error, which is usually the larger, and all effects of temperature.


```
Our DFT code, r²SCAN+rVV10, the stress and forces of a strained cell: 64 atoms (P-1 at rest), 8×5×2 k-points, 500 eV, 27 s (median of 12 runs) on one NVIDIA H100 GPU
Our DFT code, r²SCAN+rVV10, the forces in the squeezed cell: 64 atoms (P-1 at rest), 8×5×2 k-points, 500 eV, 13 s (median of 193 runs) on one NVIDIA H100 GPU
Our DFT code, r²SCAN+rVV10, the forces in the stretched cell: 64 atoms (P-1 at rest), 8×5×2 k-points, 500 eV, 13 s (median of 193 runs) on one NVIDIA H100 GPU
```

## Thermal expansion and heat capacity of polymorph S4

The phonons here are calculated in the learned interatomic potential that was used for the structure search.

A harmonic crystal doesn't expand. A real one does because its frequencies change with strain, so that straining it can lower the phonons' free energy at the cost of some elastic energy. Two routes are taken. The first expands to first order about the static structure, which gives every direction. The second finds the least of the free energy over several volumes, which also gives the bulk modulus against temperature, but it keeps the static shape of the cell at each volume. Neither includes the change of frequency that the phonons' own amplitudes bring.

### Polymorph S4

The structure (P1, 64 atoms) was taken from DFT and relaxed again in the learned potential, since phonons need a structure at rest in the forces that are used. Its volume went from 15.242 to 15.270 Å³ per atom, a change of 0.2%, and the furthest that an atom moved within the cell was 0.533 Å. The conventional cell is then a = 4.800, b = 7.502 and c = 27.144 Å, with α = 90.0°, β = 90.3° and γ = 90.0°.

The force constants come from moving each of the 64 atoms of the primitive cell by ±0.02 Å along three axes, in a supercell of 2560 atoms whose shortest repeat is 36.4 Å. On a mesh of 14×8×2 wave vectors, which avoids Γ, the frequencies reach 12.77 THz and average 6.08 THz. As interpolated, the lowest is imaginary, at 0.13i THz, and the 0.02% of the modes that are imaginary or under 0.1 THz are left out of every sum.

The softest interpolated modes were calculated again in supercells that hold their wave vectors, which are given in the conventional cell's reciprocal axes.

| q | Atoms in the supercell | Lowest mode as interpolated (THz) | Calculated directly (THz) |
| --- | --- | --- | --- |
| (1/2, 0, −1/4) | 256 | 0.20i | 0.19i |
| (1/2, 0, 1/2) | 128 | 0.20i | 0.19i |

The mesh's modes are spread as follows, per atom of the crystal. Each mode is divided among the elements by their shares of its kinetic energy.

| Frequency (THz) | All | Si | Ni | In |
| --- | --- | --- | --- | --- |
| 0.00 to 0.43 | 0.0167 | 0.0002 | 0.0004 | 0.0161 |
| 0.43 to 0.85 | 0.0742 | 0.0008 | 0.0014 | 0.0720 |
| 0.85 to 1.28 | 0.0480 | 0.0020 | 0.0052 | 0.0408 |
| 1.28 to 1.70 | 0.1077 | 0.0047 | 0.0142 | 0.0888 |
| 1.70 to 2.13 | 0.1057 | 0.0065 | 0.0236 | 0.0756 |
| 2.13 to 2.55 | 0.1342 | 0.0101 | 0.0394 | 0.0847 |
| 2.55 to 2.98 | 0.1486 | 0.0149 | 0.0527 | 0.0809 |
| 2.98 to 3.40 | 0.1511 | 0.0172 | 0.0682 | 0.0657 |
| 3.40 to 3.83 | 0.1719 | 0.0201 | 0.0905 | 0.0612 |
| 3.83 to 4.26 | 0.1441 | 0.0147 | 0.0709 | 0.0585 |
| 4.26 to 4.68 | 0.1198 | 0.0145 | 0.0715 | 0.0338 |
| 4.68 to 5.11 | 0.1173 | 0.0167 | 0.0663 | 0.0343 |
| 5.11 to 5.53 | 0.0956 | 0.0189 | 0.0660 | 0.0107 |
| 5.53 to 5.96 | 0.0859 | 0.0237 | 0.0550 | 0.0072 |
| 5.96 to 6.38 | 0.1208 | 0.0435 | 0.0704 | 0.0069 |
| 6.38 to 6.81 | 0.0937 | 0.0474 | 0.0433 | 0.0030 |
| 6.81 to 7.24 | 0.1141 | 0.0605 | 0.0510 | 0.0027 |
| 7.24 to 7.66 | 0.0986 | 0.0496 | 0.0475 | 0.0015 |
| 7.66 to 8.09 | 0.1215 | 0.0749 | 0.0455 | 0.0012 |
| 8.09 to 8.51 | 0.1501 | 0.0999 | 0.0490 | 0.0012 |
| 8.51 to 8.94 | 0.1044 | 0.0660 | 0.0378 | 0.0005 |
| 8.94 to 9.36 | 0.0424 | 0.0244 | 0.0179 | 0.0002 |
| 9.36 to 9.79 | 0.0765 | 0.0547 | 0.0216 | 0.0002 |
| 9.79 to 10.21 | 0.0996 | 0.0758 | 0.0235 | 0.0003 |
| 10.21 to 10.64 | 0.1046 | 0.0802 | 0.0240 | 0.0004 |
| 10.64 to 11.07 | 0.1289 | 0.1037 | 0.0246 | 0.0005 |
| 11.07 to 11.49 | 0.0427 | 0.0365 | 0.0062 | 0.0000 |
| 11.49 to 11.92 | 0.0896 | 0.0713 | 0.0181 | 0.0001 |
| 11.92 to 12.34 | 0.0709 | 0.0590 | 0.0118 | 0.0000 |
| 12.34 to 12.77 | 0.0201 | 0.0128 | 0.0073 | 0.0000 |

#### Heat capacity and entropy

With x = hν/kT, a mode adds k·x²eˣ/(eˣ − 1)² to the heat capacity, k[x/(eˣ − 1) − ln(1 − e⁻ˣ)] to the entropy, and hν/2 + kT ln(1 − e⁻ˣ) to the free energy. These are averaged over the mesh, and given per atom. The mean square frequency is 47.81 THz², which corresponds to a Debye temperature of (h/k)·√(5⟨ν²⟩/3) = 428 K.

| T (K) | Free energy (meV) | Energy (meV) | Entropy (k) | Cv (k) | Cv (J/(g K)) |
| --- | --- | --- | --- | --- | --- |
| 0 | 37.74 | 37.74 | 0.0000 | 0.0000 | 0.0000 |
| 30 | 37.54 | 38.12 | 0.2234 | 0.3853 | 0.0523 |
| 40 | 37.29 | 38.54 | 0.3618 | 0.5873 | 0.0797 |
| 50 | 36.91 | 39.13 | 0.5145 | 0.7874 | 0.1069 |
| 75 | 35.37 | 41.33 | 0.9231 | 1.2478 | 0.1694 |
| 100 | 32.93 | 44.45 | 1.3365 | 1.6307 | 0.2214 |
| 125 | 29.62 | 48.30 | 1.7340 | 1.9294 | 0.2619 |
| 150 | 25.48 | 52.71 | 2.1067 | 2.1547 | 0.2925 |
| 200 | 14.93 | 62.69 | 2.7709 | 2.4496 | 0.3325 |
| 250 | 1.74 | 73.64 | 3.3375 | 2.6200 | 0.3557 |
| 300 | −13.71 | 85.17 | 3.8251 | 2.7243 | 0.3698 |
| 350 | −31.13 | 97.07 | 4.2505 | 2.7917 | 0.3790 |
| 400 | −50.27 | 109.20 | 4.6264 | 2.8375 | 0.3852 |
| 450 | −70.94 | 121.50 | 4.9626 | 2.8699 | 0.3896 |
| 500 | −92.99 | 133.92 | 5.2663 | 2.8936 | 0.3928 |
| 600 | −140.72 | 159.00 | 5.7969 | 2.9250 | 0.3971 |
| 700 | −192.67 | 184.30 | 6.2493 | 2.9444 | 0.3997 |
| 800 | −248.26 | 209.73 | 6.6434 | 2.9571 | 0.4014 |
| 900 | −307.04 | 235.25 | 6.9922 | 2.9659 | 0.4026 |
| 1000 | −368.67 | 260.84 | 7.3051 | 2.9722 | 0.4035 |

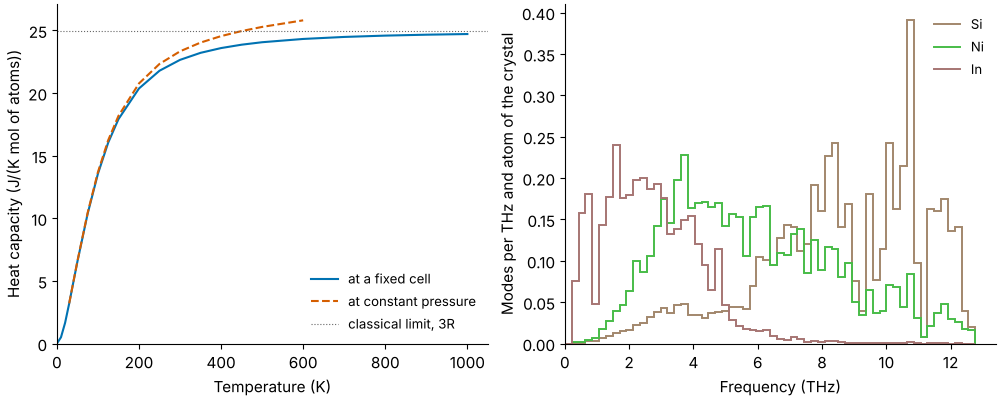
The lattice's heat capacity in S4 (left), and the density of the phonons from which it comes, divided among the elements by their shares of each mode's kinetic energy (right). The curve at constant pressure ends before the strain from warming passes 1.7% in the mean or 3% in one direction.

#### Stiffness

The cell was strained by ±0.6% in each of the six Voigt directions, with shears as engineering strains, and its atoms were relaxed each time. x, y and z are the Cartesian axes in which the conventional cell's unit vectors are a = (1.000, 0.001, 0.000), b = (−0.001, 1.000, 0.020), c = (−0.006, −0.020, 1.000). Stresses are in GPa, and positive in tension.

| Strain | xx | yy | zz | yz | xz | xy | Energy (meV/atom) | Largest shift (Å) |
| --- | --- | --- | --- | --- | --- | --- | --- | --- |
| +xx | 1.062 | 0.545 | 0.390 | 0.004 | −0.020 | 0.000 | 0.308 | 0.017 |
| −xx | −1.147 | −0.561 | −0.406 | −0.002 | 0.027 | −0.001 | 0.326 | 0.017 |
| +yy | 0.540 | 1.149 | 0.330 | 0.013 | −0.010 | 0.002 | 0.332 | 0.017 |
| −yy | −0.565 | −1.187 | −0.351 | −0.013 | 0.013 | −0.003 | 0.340 | 0.017 |
| +zz | 0.386 | 0.331 | 0.633 | −0.002 | 0.076 | −0.004 | 0.185 | 0.031 |
| −zz | −0.410 | −0.353 | −0.702 | 0.003 | −0.078 | 0.003 | 0.196 | 0.087 |
| +yz | 0.007 | 0.013 | −0.004 | 0.084 | 0.001 | −0.060 | 0.027 | 0.053 |
| −yz | 0.001 | −0.013 | 0.003 | −0.084 | 0.008 | 0.059 | 0.026 | 0.057 |
| +xz | −0.024 | −0.010 | 0.066 | −0.002 | 0.149 | 0.004 | 0.047 | 0.082 |
| −xz | 0.021 | 0.010 | −0.088 | 0.003 | −0.169 | −0.005 | 0.049 | 0.079 |
| +xy | 0.000 | −0.006 | −0.004 | −0.061 | 0.007 | 0.395 | 0.115 | 0.022 |
| −xy | −0.001 | −0.011 | 0.003 | 0.060 | −0.003 | −0.395 | 0.113 | 0.021 |

Each column of the stiffness is the difference between two such stresses over 0.012. So C₁₁ = (1.062 − (−1.147))/0.012 = 184.1 GPa. Making the matrix symmetric and giving it the relaxed structure's symmetry changes no entry by more than 0.2 GPa.

| C (GPa) | xx | yy | zz | yz | xz | xy |
| --- | --- | --- | --- | --- | --- | --- |
| xx | 184.1 | 92.1 | 66.3 | 0.5 | −3.9 | 0.1 |
| yy | 92.1 | 194.7 | 56.9 | 2.1 | −1.8 | 0.5 |
| zz | 66.3 | 56.9 | 111.3 | −0.5 | 12.8 | −0.6 |
| yz | 0.5 | 2.1 | −0.5 | 14.0 | −0.5 | −10.0 |
| xz | −3.9 | −1.8 | 12.8 | −0.5 | 26.5 | 0.8 |
| xy | 0.1 | 0.5 | −0.6 | −10.0 | 0.8 | 65.8 |

Its least eigenvalue is 12.1 GPa, so it resists every strain. Its inverse is the compliance S, and one over the sum of S's upper left nine entries is the static bulk modulus under even pressure, 90.1 GPa.

#### Grüneisen parameters

The force constants were calculated again in each of the twelve strained cells. A mode with eigenvector e and angular frequency ω then has γᵢ = −⟨e|∂D/∂εᵢ|e⟩/(2ω²) = −∂ln ω/∂εᵢ, where D is the dynamical matrix, and its volume parameter is the mean of γ along x, y and z. The optical modes at Γ are these. Modes within 0.005 THz share their mean. No separate long-range electric term is added to the phonons, so the splitting of longitudinal from transverse optical modes is missing at Γ and rough near it.

| Mode | THz | Mostly | γ xx | γ yy | γ zz | γ volume |
| --- | --- | --- | --- | --- | --- | --- |
| 4 | 0.27 | In 100% | −84.13 | 12.35 | −21.59 | −31.12 |
| 5 | 0.29 | In 100% | −46.34 | −0.98 | −12.85 | −20.05 |
| 6 | 0.68 | In 73% | 19.19 | 3.23 | 8.28 | 10.23 |
| 7 | 0.71 | In 58% | 0.04 | 5.32 | 1.47 | 2.27 |
| 8 | 0.74 | In 75% | 0.85 | 1.92 | 3.11 | 1.96 |
| 9 | 0.80 | In 91% | 3.73 | 3.07 | 12.18 | 6.33 |
| 10 | 0.91 | In 55% | −1.05 | 2.04 | 0.30 | 0.43 |
| 11 | 0.94 | In 93% | 2.33 | 3.12 | 10.53 | 5.32 |
| 12 | 0.97 | Ni 47% | 19.23 | −7.98 | −11.75 | −0.17 |
| 13 | 1.19 | In 99% | 1.10 | 3.78 | 4.41 | 3.10 |
| 14 | 1.25 | In 76% | 1.19 | 1.79 | 0.99 | 1.32 |
| 15 | 1.36 | In 54% | 0.33 | 5.95 | 0.50 | 2.26 |
| 16 | 1.47 | In 66% | 1.71 | 2.49 | 6.63 | 3.61 |
| 17 | 1.52 | In 83% | −1.17 | 1.98 | 4.57 | 1.79 |
| 18 | 1.55 | In 96% | −3.18 | 3.34 | 4.52 | 1.56 |
| 19 | 1.57 | In 86% | 1.17 | 3.07 | 0.46 | 1.56 |
| 20 | 1.59 | In 58% | −1.06 | 1.16 | 3.03 | 1.04 |
| 21 | 1.62 | In 52% | −2.76 | 1.44 | 2.07 | 0.25 |
| 22 | 1.79 | In 79% | 1.04 | 1.93 | 6.15 | 3.04 |
| 23 | 1.84 | In 77% | −0.05 | 2.48 | 2.74 | 1.72 |
| 24 | 2.03 | In 63% | 2.15 | 4.20 | 2.82 | 3.06 |
| 25 | 2.04 | In 60% | 1.05 | 3.05 | 2.77 | 2.29 |
| 26 | 2.06 | In 97% | 2.04 | 3.64 | 3.42 | 3.03 |
| 27 | 2.07 | In 75% | 0.91 | 2.18 | 5.13 | 2.74 |
| 28 | 2.10 | In 45% | 2.05 | 0.89 | 1.98 | 1.64 |
| 29 | 2.26 | In 60% | 1.11 | 1.56 | 3.27 | 1.98 |
| 30 | 2.31 | In 62% | −0.05 | 2.81 | 3.10 | 1.96 |
| 31 | 2.42 | Ni 49% | 6.46 | −0.50 | 0.49 | 2.15 |
| 32 | 2.48 | In 73% | 2.78 | 3.92 | 2.53 | 3.07 |
| 33 | 2.52 | In 97% | −0.55 | −0.18 | 1.45 | 0.24 |
| 34 | 2.53 | In 97% | 1.52 | 3.11 | 6.35 | 3.66 |
| 35 | 2.53 | Ni 53% | 2.46 | 0.75 | 1.55 | 1.59 |
| 36 | 2.59 | In 82% | 1.15 | 1.59 | 2.23 | 1.66 |
| 37 | 2.63 | Ni 44% | 1.71 | 3.36 | 2.14 | 2.40 |
| 38 | 2.76 | In 62% | 1.66 | 1.69 | 1.95 | 1.77 |
| 39 | 2.79 | In 53% | 0.78 | 0.61 | 1.17 | 0.85 |
| 40 | 2.81 | In 90% | 2.44 | 2.73 | 3.04 | 2.74 |
| 41 | 2.82 | In 66% | 2.38 | 3.88 | 3.42 | 3.23 |
| 42 | 2.86 | Ni 63% | 1.36 | 6.90 | 0.67 | 2.98 |
| 43 | 2.88 | In 74% | 2.38 | 3.03 | 1.38 | 2.26 |
| 44 | 2.91 | Ni 49% | 2.49 | −0.48 | 0.88 | 0.96 |
| 45 | 2.99 | Ni 76% | 0.82 | 1.36 | 2.16 | 1.45 |
| 46 | 3.08 | Ni 61% | 1.42 | 1.31 | 2.56 | 1.76 |
| 47 | 3.09 | Ni 56% | 1.42 | 1.31 | 2.56 | 1.76 |
| 48 | 3.15 | In 86% | 2.04 | 2.53 | 2.94 | 2.50 |
| 49 | 3.20 | In 98% | 2.30 | 2.79 | 4.10 | 3.07 |
| 50 | 3.26 | In 76% | 2.19 | 2.91 | 2.37 | 2.49 |
| 51 | 3.32 | In 62% | 2.24 | 1.76 | 5.80 | 3.26 |
| 52 | 3.44 | In 54% | 2.53 | 4.04 | 2.79 | 3.12 |
| 53 | 3.45 | In 54% | 2.75 | 4.06 | 2.45 | 3.09 |
| 54 | 3.52 | In 87% | 2.33 | 2.22 | 2.92 | 2.49 |
| 55 | 3.61 | In 80% | 2.87 | 2.91 | 3.20 | 2.99 |
| 56 | 3.66 | In 87% | 2.27 | 2.24 | 3.02 | 2.51 |
| 57 | 3.67 | Ni 67% | 0.15 | 0.13 | 1.87 | 0.72 |
| 58 | 3.76 | Ni 74% | 0.00 | 2.65 | 1.18 | 1.27 |
| 59 | 3.83 | Ni 49% | 1.04 | 0.20 | 2.61 | 1.28 |
| 60 | 3.87 | Ni 98% | 1.76 | 9.20 | 0.44 | 3.80 |
| 61 | 3.87 | Ni 99% | 1.76 | 9.20 | 0.44 | 3.80 |
| 62 | 3.91 | Ni 89% | 0.13 | 0.43 | 2.21 | 0.92 |
| 63 | 3.94 | In 73% | 2.80 | 2.64 | 3.04 | 2.83 |
| 64 | 3.99 | In 83% | 2.63 | 2.34 | 4.10 | 3.02 |
| 65 | 4.02 | Ni 75% | 1.01 | 1.32 | 2.44 | 1.59 |
| 66 | 4.03 | Ni 68% | 2.00 | 0.89 | 2.36 | 1.75 |
| 67 | 4.15 | Ni 54% | 2.29 | 1.00 | 1.61 | 1.63 |
| 68 | 4.20 | In 61% | 1.67 | 1.93 | 1.40 | 1.67 |
| 69 | 4.24 | In 63% | 2.21 | 3.65 | 0.74 | 2.20 |
| 70 | 4.26 | Ni 68% | 1.44 | 0.85 | 2.14 | 1.48 |
| 71 | 4.31 | In 70% | 1.96 | 1.70 | 3.36 | 2.34 |
| 72 | 4.37 | Ni 67% | 1.10 | 1.14 | 1.70 | 1.31 |
| 73 | 4.49 | In 65% | 1.51 | 2.00 | 2.62 | 2.04 |
| 74 | 4.50 | Ni 80% | 0.87 | 1.02 | 1.95 | 1.28 |
| 75 | 4.55 | Ni 56% | 1.17 | 1.51 | 1.44 | 1.38 |
| 76 | 4.60 | Ni 83% | 0.65 | 2.11 | 0.68 | 1.15 |
| 77 | 4.67 | Ni 75% | 1.35 | 1.95 | 1.52 | 1.61 |
| 78 | 4.68 | Ni 81% | 1.28 | 2.00 | 2.12 | 1.80 |
| 79 | 4.71 | Ni 50% | 1.07 | 0.66 | 2.98 | 1.57 |
| 80 | 4.72 | Ni 78% | 1.38 | 2.35 | 1.22 | 1.65 |
| 81 | 4.78 | In 60% | 2.20 | 2.37 | 4.14 | 2.90 |
| 82 | 4.84 | Ni 91% | 0.93 | 2.99 | 0.77 | 1.56 |
| 83 | 4.85 | In 60% | 1.33 | 1.76 | 4.90 | 2.66 |
| 84 | 4.86 | Ni 63% | 1.00 | 0.67 | 1.22 | 0.96 |
| 85 | 4.95 | Ni 66% | 1.01 | 1.15 | 2.82 | 1.66 |
| 86 | 5.10 | Ni 62% | 1.36 | 0.63 | 0.63 | 0.87 |
| 87 | 5.11 | Ni 79% | 1.16 | 1.21 | 1.75 | 1.37 |
| 88 | 5.12 | Ni 64% | 1.25 | 0.85 | 0.68 | 0.92 |
| 89 | 5.19 | Ni 51% | 1.00 | 0.26 | 2.63 | 1.29 |
| 90 | 5.34 | Ni 91% | 1.55 | 0.49 | 2.21 | 1.42 |
| 91 | 5.44 | Ni 58% | 1.13 | 0.66 | 2.55 | 1.45 |
| 92 | 5.50 | Ni 90% | 0.58 | 0.59 | 2.03 | 1.07 |
| 93 | 5.53 | Ni 39% | 1.59 | 2.52 | 0.76 | 1.62 |
| 94 | 5.70 | Si 51% | 1.19 | 1.51 | 0.77 | 1.15 |
| 95 | 5.70 | Ni 90% | 0.29 | 0.95 | 1.37 | 0.87 |
| 96 | 5.78 | Ni 76% | 2.13 | 2.57 | 0.18 | 1.63 |
| 97 | 5.79 | Ni 76% | 2.13 | 2.57 | 0.18 | 1.63 |
| 98 | 5.84 | Ni 56% | 1.10 | 2.19 | 0.71 | 1.33 |
| 99 | 5.87 | Ni 90% | 0.23 | 0.48 | 1.50 | 0.74 |
| 100 | 6.12 | Si 55% | 1.07 | 2.15 | 0.71 | 1.31 |
| 101 | 6.21 | Ni 48% | 0.84 | 2.07 | 0.89 | 1.27 |
| 102 | 6.25 | Ni 69% | 1.75 | 3.02 | 0.51 | 1.76 |
| 103 | 6.26 | Ni 75% | 1.39 | 1.40 | 0.75 | 1.18 |
| 104 | 6.28 | Ni 56% | 1.02 | 2.64 | 0.67 | 1.44 |
| 105 | 6.28 | Si 61% | 1.02 | 2.64 | 0.67 | 1.44 |
| 106 | 6.30 | Ni 82% | 1.41 | 1.13 | 0.58 | 1.04 |
| 107 | 6.59 | Si 87% | 0.70 | 2.27 | 0.68 | 1.22 |
| 108 | 6.63 | Ni 79% | 1.68 | 0.98 | 1.53 | 1.40 |
| 109 | 6.64 | Ni 77% | 1.66 | 1.74 | 1.04 | 1.48 |
| 110 | 6.64 | Si 62% | 1.66 | 1.74 | 1.04 | 1.48 |
| 111 | 6.66 | Si 76% | 1.48 | 2.42 | 0.45 | 1.45 |
| 112 | 6.81 | Si 63% | 1.87 | 2.26 | 0.50 | 1.54 |
| 113 | 6.84 | Si 62% | 1.00 | 2.03 | 0.94 | 1.32 |
| 114 | 6.85 | Si 59% | 0.99 | 2.07 | 0.76 | 1.27 |
| 115 | 7.04 | Si 72% | 1.49 | 1.87 | 0.61 | 1.32 |
| 116 | 7.13 | Si 79% | 1.59 | 1.70 | 1.08 | 1.45 |
| 117 | 7.13 | Si 85% | 1.59 | 1.70 | 1.08 | 1.45 |
| 118 | 7.19 | Si 55% | 0.66 | 1.52 | 1.00 | 1.06 |
| 119 | 7.27 | Ni 76% | 2.14 | 1.06 | 0.77 | 1.32 |
| 120 | 7.32 | Ni 57% | 1.22 | 1.13 | 0.97 | 1.11 |
| 121 | 7.34 | Si 67% | 1.71 | 2.32 | 0.63 | 1.56 |
| 122 | 7.38 | Si 69% | 1.24 | 1.73 | 0.78 | 1.25 |
| 123 | 7.38 | Ni 60% | 1.24 | 1.73 | 0.78 | 1.25 |
| 124 | 7.43 | Ni 64% | 1.64 | 0.85 | 0.96 | 1.15 |
| 125 | 7.66 | Ni 83% | 0.65 | 0.84 | 1.15 | 0.88 |
| 126 | 7.71 | Si 81% | 1.60 | 2.32 | 0.82 | 1.58 |
| 127 | 7.72 | Si 66% | 0.83 | 1.52 | 1.10 | 1.15 |
| 128 | 7.75 | Ni 85% | 1.01 | 1.07 | 1.07 | 1.05 |
| 129 | 7.77 | Si 78% | 1.07 | 1.60 | 0.72 | 1.13 |
| 130 | 7.81 | Si 77% | 1.28 | 2.50 | 0.98 | 1.58 |
| 131 | 7.84 | Si 57% | 0.95 | 1.35 | 0.77 | 1.02 |
| 132 | 7.84 | Si 48% | 0.95 | 1.35 | 0.77 | 1.02 |
| 133 | 7.92 | Si 74% | −0.28 | 2.56 | 1.18 | 1.15 |
| 134 | 7.97 | Si 84% | −0.09 | 1.60 | 1.20 | 0.91 |
| 135 | 8.07 | Si 73% | −0.14 | 2.36 | 0.65 | 0.96 |
| 136 | 8.08 | Si 73% | −0.14 | 2.36 | 0.65 | 0.96 |
| 137 | 8.20 | Si 64% | 1.40 | 1.40 | 0.97 | 1.26 |
| 138 | 8.21 | Si 77% | 0.76 | 1.90 | 0.77 | 1.14 |
| 139 | 8.21 | Si 78% | 0.76 | 1.90 | 0.77 | 1.14 |
| 140 | 8.23 | Si 64% | 1.16 | 1.37 | 1.05 | 1.20 |
| 141 | 8.24 | Si 82% | 1.41 | 1.57 | 0.80 | 1.26 |
| 142 | 8.34 | Si 80% | 2.14 | 1.16 | 0.84 | 1.38 |
| 143 | 8.39 | Si 84% | 1.37 | 1.29 | 0.85 | 1.17 |
| 144 | 8.39 | Si 86% | 1.37 | 1.29 | 0.85 | 1.17 |
| 145 | 8.56 | Si 67% | 1.65 | 2.18 | 0.65 | 1.50 |
| 146 | 8.84 | Si 61% | 2.86 | 1.14 | 0.50 | 1.50 |
| 147 | 8.91 | Si 69% | 1.58 | 2.16 | 0.83 | 1.53 |
| 148 | 8.97 | Si 72% | 1.83 | 2.06 | 0.86 | 1.58 |
| 149 | 9.05 | Si 75% | 2.64 | 1.61 | 0.61 | 1.62 |
| 150 | 9.06 | Si 64% | 2.64 | 1.61 | 0.61 | 1.62 |
| 151 | 9.46 | Si 59% | 1.88 | 1.16 | 0.67 | 1.24 |
| 152 | 9.57 | Si 85% | 0.86 | 1.91 | 0.91 | 1.22 |
| 153 | 9.58 | Si 86% | 0.89 | 1.88 | 0.87 | 1.21 |
| 154 | 9.59 | Si 61% | 1.81 | 1.24 | 0.67 | 1.24 |
| 155 | 9.67 | Si 83% | 1.11 | 1.05 | 1.28 | 1.15 |
| 156 | 9.67 | Si 81% | 1.11 | 1.05 | 1.28 | 1.15 |
| 157 | 9.98 | Si 87% | 0.86 | 1.68 | 1.15 | 1.23 |
| 158 | 10.05 | Si 82% | 0.95 | 1.62 | 1.05 | 1.21 |
| 159 | 10.11 | Si 76% | 0.99 | 1.96 | 0.84 | 1.26 |
| 160 | 10.13 | Si 80% | 0.54 | 2.05 | 0.67 | 1.09 |
| 161 | 10.13 | Si 80% | 0.54 | 2.05 | 0.67 | 1.09 |
| 162 | 10.14 | Si 72% | 1.62 | 0.84 | 0.96 | 1.14 |
| 163 | 10.16 | Si 74% | 1.27 | 1.98 | 0.79 | 1.35 |
| 164 | 10.39 | Si 65% | 2.67 | 1.02 | 0.83 | 1.51 |
| 165 | 10.45 | Si 59% | 0.35 | 2.13 | 0.98 | 1.15 |
| 166 | 10.46 | Si 66% | 0.35 | 2.13 | 0.98 | 1.15 |
| 167 | 10.49 | Si 77% | 3.10 | 1.13 | 0.83 | 1.68 |
| 168 | 10.52 | Si 80% | 2.44 | 0.92 | 0.78 | 1.38 |
| 169 | 10.67 | Si 86% | 3.89 | 1.02 | 0.49 | 1.80 |
| 170 | 10.69 | Si 85% | 3.57 | 1.00 | 0.59 | 1.72 |
| 171 | 10.74 | Si 67% | 1.40 | 1.03 | 1.01 | 1.15 |
| 172 | 10.83 | Si 71% | 1.24 | 1.09 | 1.03 | 1.12 |
| 173 | 10.85 | Si 77% | 2.92 | 1.66 | 0.66 | 1.75 |
| 174 | 10.85 | Si 77% | 2.93 | 1.66 | 0.67 | 1.75 |
| 175 | 10.94 | Si 81% | 3.09 | 1.32 | 0.41 | 1.61 |
| 176 | 10.94 | Si 81% | 3.07 | 1.35 | 0.44 | 1.62 |
| 177 | 11.25 | Si 76% | 1.30 | 0.90 | 1.20 | 1.13 |
| 178 | 11.42 | Si 96% | −0.76 | 1.10 | 2.17 | 0.83 |
| 179 | 11.44 | Si 96% | 1.81 | 2.32 | 0.63 | 1.59 |
| 180 | 11.44 | Si 96% | 1.81 | 2.32 | 0.63 | 1.59 |
| 181 | 11.44 | Ni 72% | 1.81 | 2.32 | 0.63 | 1.59 |
| 182 | 11.46 | Ni 80% | 3.19 | 0.68 | 0.60 | 1.49 |
| 183 | 11.62 | Si 79% | 2.01 | 0.84 | 0.82 | 1.22 |
| 184 | 11.70 | Si 76% | 1.60 | 3.25 | 0.73 | 1.86 |
| 185 | 11.70 | Si 76% | 1.60 | 3.25 | 0.73 | 1.86 |
| 186 | 11.86 | Si 74% | 1.77 | 1.41 | 0.80 | 1.32 |
| 187 | 11.90 | Si 75% | 1.66 | 1.57 | 0.79 | 1.34 |
| 188 | 11.95 | Si 88% | 0.40 | 0.93 | 1.52 | 0.95 |
| 189 | 12.24 | Si 94% | 1.21 | 2.86 | 0.68 | 1.59 |
| 190 | 12.31 | Si 91% | 1.27 | 2.71 | 0.69 | 1.56 |
| 191 | 12.77 | Si 53% | 2.28 | 2.37 | 0.57 | 1.74 |
| 192 | 12.78 | Si 53% | 2.27 | 2.35 | 0.57 | 1.73 |

Over the whole mesh, with the branches numbered by frequency at each wave vector:

| Branch | Range (THz) | Mean γ | Its standard deviation | Heat capacity at 300 K (k) | Mostly |
| --- | --- | --- | --- | --- | --- |
| 1 | 0.13i to 0.45 | −8.44 | 7.74 | 0.964 | In 99% |
| 2 | 0.28 to 0.58 | −0.05 | 4.84 | 0.999 | In 99% |
| 3 | 0.31 to 0.78 | 1.88 | 4.33 | 0.999 | In 97% |
| 4 | 0.34 to 0.79 | 1.67 | 2.72 | 0.999 | In 97% |
| 5 | 0.56 to 0.86 | 5.25 | 1.37 | 0.999 | In 95% |
| 6 | 0.62 to 0.93 | 4.65 | 0.91 | 0.999 | In 96% |
| 7 | 0.68 to 1.24 | 2.90 | 0.83 | 0.998 | In 91% |
| 8 | 0.81 to 1.31 | 3.01 | 0.80 | 0.997 | In 91% |
| 9 | 0.88 to 1.40 | 2.40 | 0.74 | 0.997 | In 84% |
| 10 | 0.94 to 1.46 | 2.36 | 0.86 | 0.996 | In 82% |
| 11 | 1.01 to 1.60 | 2.37 | 0.96 | 0.996 | In 80% |
| 12 | 1.02 to 1.66 | 2.59 | 0.71 | 0.995 | In 82% |
| 13 | 1.13 to 1.68 | 2.74 | 0.57 | 0.995 | In 84% |
| 14 | 1.21 to 1.71 | 2.99 | 0.84 | 0.995 | In 84% |
| 15 | 1.30 to 1.78 | 2.55 | 0.68 | 0.994 | In 79% |
| 16 | 1.39 to 1.86 | 2.32 | 0.67 | 0.994 | In 76% |
| 17 | 1.47 to 1.91 | 2.29 | 0.50 | 0.993 | In 73% |
| 18 | 1.52 to 1.97 | 2.38 | 0.49 | 0.993 | In 77% |
| 19 | 1.55 to 2.02 | 2.28 | 0.65 | 0.993 | In 73% |
| 20 | 1.61 to 2.09 | 2.15 | 0.57 | 0.992 | In 67% |
| 21 | 1.66 to 2.13 | 2.39 | 0.44 | 0.991 | In 66% |
| 22 | 1.81 to 2.15 | 2.41 | 0.35 | 0.991 | In 68% |
| 23 | 1.91 to 2.20 | 2.34 | 0.35 | 0.990 | In 66% |
| 24 | 1.96 to 2.25 | 2.26 | 0.32 | 0.990 | In 60% |
| 25 | 2.06 to 2.31 | 2.21 | 0.51 | 0.990 | In 64% |
| 26 | 2.12 to 2.36 | 1.68 | 0.68 | 0.989 | In 65% |
| 27 | 2.13 to 2.42 | 2.07 | 0.63 | 0.989 | In 67% |
| 28 | 2.19 to 2.46 | 2.10 | 0.70 | 0.988 | In 67% |
| 29 | 2.25 to 2.61 | 1.96 | 0.56 | 0.988 | In 61% |
| 30 | 2.30 to 2.67 | 1.93 | 0.52 | 0.987 | In 65% |
| 31 | 2.39 to 2.70 | 2.00 | 0.70 | 0.986 | In 59% |
| 32 | 2.43 to 2.74 | 2.30 | 0.49 | 0.986 | In 60% |
| 33 | 2.45 to 2.83 | 2.45 | 0.36 | 0.985 | In 64% |
| 34 | 2.50 to 2.88 | 2.15 | 0.50 | 0.985 | In 57% |
| 35 | 2.52 to 2.91 | 2.29 | 0.27 | 0.984 | In 51% |
| 36 | 2.58 to 2.93 | 2.27 | 0.43 | 0.984 | In 49% |
| 37 | 2.61 to 2.95 | 2.28 | 0.40 | 0.983 | In 50% |
| 38 | 2.70 to 3.00 | 2.40 | 0.32 | 0.983 | In 58% |
| 39 | 2.74 to 3.03 | 2.32 | 0.53 | 0.982 | In 48% |
| 40 | 2.79 to 3.10 | 2.42 | 0.40 | 0.982 | In 50% |
| 41 | 2.82 to 3.13 | 2.32 | 0.36 | 0.981 | In 48% |
| 42 | 2.86 to 3.19 | 2.21 | 0.36 | 0.981 | In 45% |
| 43 | 2.91 to 3.20 | 2.37 | 0.26 | 0.980 | In 47% |
| 44 | 2.97 to 3.23 | 2.32 | 0.22 | 0.980 | In 46% |
| 45 | 2.98 to 3.26 | 2.33 | 0.32 | 0.979 | Ni 47% |
| 46 | 3.02 to 3.30 | 2.28 | 0.35 | 0.979 | Ni 50% |
| 47 | 3.07 to 3.32 | 2.24 | 0.33 | 0.978 | Ni 46% |
| 48 | 3.11 to 3.37 | 2.37 | 0.27 | 0.978 | In 45% |
| 49 | 3.17 to 3.43 | 2.32 | 0.31 | 0.977 | In 49% |
| 50 | 3.19 to 3.47 | 2.38 | 0.26 | 0.976 | In 52% |
| 51 | 3.25 to 3.48 | 2.17 | 0.39 | 0.976 | Ni 54% |
| 52 | 3.34 to 3.54 | 2.26 | 0.37 | 0.975 | Ni 51% |
| 53 | 3.41 to 3.61 | 2.32 | 0.35 | 0.974 | Ni 49% |
| 54 | 3.42 to 3.62 | 2.22 | 0.49 | 0.974 | Ni 54% |
| 55 | 3.51 to 3.65 | 2.22 | 0.43 | 0.973 | Ni 50% |
| 56 | 3.54 to 3.66 | 2.22 | 0.39 | 0.973 | Ni 52% |
| 57 | 3.59 to 3.73 | 2.07 | 0.49 | 0.972 | Ni 55% |
| 58 | 3.63 to 3.75 | 2.19 | 0.45 | 0.971 | Ni 53% |
| 59 | 3.68 to 3.83 | 2.36 | 0.46 | 0.971 | Ni 50% |
| 60 | 3.70 to 3.83 | 2.31 | 0.62 | 0.970 | Ni 57% |
| 61 | 3.73 to 3.89 | 2.14 | 0.53 | 0.970 | Ni 57% |
| 62 | 3.75 to 3.90 | 2.18 | 0.44 | 0.969 | Ni 49% |
| 63 | 3.82 to 3.94 | 2.30 | 0.36 | 0.968 | In 50% |
| 64 | 3.85 to 3.98 | 2.20 | 0.34 | 0.968 | In 46% |
| 65 | 3.91 to 4.07 | 2.08 | 0.31 | 0.967 | Ni 49% |
| 66 | 3.93 to 4.09 | 2.00 | 0.28 | 0.966 | Ni 51% |
| 67 | 3.98 to 4.17 | 1.98 | 0.22 | 0.966 | Ni 48% |
| 68 | 4.03 to 4.20 | 1.95 | 0.21 | 0.965 | Ni 50% |
| 69 | 4.11 to 4.24 | 2.00 | 0.33 | 0.964 | Ni 48% |
| 70 | 4.12 to 4.27 | 1.82 | 0.29 | 0.963 | Ni 56% |
| 71 | 4.19 to 4.32 | 1.86 | 0.34 | 0.962 | Ni 59% |
| 72 | 4.20 to 4.41 | 1.85 | 0.37 | 0.961 | Ni 60% |
| 73 | 4.21 to 4.45 | 2.00 | 0.45 | 0.960 | Ni 54% |
| 74 | 4.25 to 4.48 | 1.94 | 0.43 | 0.960 | Ni 55% |
| 75 | 4.31 to 4.55 | 1.78 | 0.30 | 0.959 | Ni 64% |
| 76 | 4.41 to 4.66 | 1.77 | 0.28 | 0.958 | Ni 66% |
| 77 | 4.49 to 4.76 | 1.92 | 0.24 | 0.956 | Ni 60% |
| 78 | 4.55 to 4.79 | 1.96 | 0.43 | 0.955 | Ni 57% |
| 79 | 4.57 to 4.82 | 1.94 | 0.43 | 0.954 | Ni 58% |
| 80 | 4.60 to 4.86 | 1.92 | 0.42 | 0.953 | Ni 60% |
| 81 | 4.67 to 4.89 | 1.98 | 0.52 | 0.952 | Ni 54% |
| 82 | 4.69 to 4.95 | 2.10 | 0.55 | 0.951 | Ni 49% |
| 83 | 4.80 to 5.02 | 1.90 | 0.54 | 0.950 | Ni 55% |
| 84 | 4.82 to 5.16 | 1.74 | 0.47 | 0.949 | Ni 60% |
| 85 | 4.89 to 5.17 | 1.63 | 0.31 | 0.948 | Ni 60% |
| 86 | 4.96 to 5.17 | 1.50 | 0.23 | 0.947 | Ni 63% |
| 87 | 5.03 to 5.27 | 1.46 | 0.19 | 0.945 | Ni 67% |
| 88 | 5.08 to 5.29 | 1.44 | 0.14 | 0.944 | Ni 70% |
| 89 | 5.19 to 5.39 | 1.46 | 0.13 | 0.942 | Ni 64% |
| 90 | 5.27 to 5.54 | 1.37 | 0.18 | 0.941 | Ni 71% |
| 91 | 5.32 to 5.71 | 1.38 | 0.17 | 0.939 | Ni 66% |
| 92 | 5.38 to 5.78 | 1.37 | 0.16 | 0.937 | Ni 69% |
| 93 | 5.47 to 5.89 | 1.38 | 0.17 | 0.936 | Ni 67% |
| 94 | 5.52 to 5.94 | 1.40 | 0.16 | 0.933 | Ni 64% |
| 95 | 5.62 to 5.99 | 1.41 | 0.11 | 0.932 | Ni 60% |
| 96 | 5.67 to 6.00 | 1.42 | 0.15 | 0.931 | Ni 63% |
| 97 | 5.77 to 6.05 | 1.30 | 0.21 | 0.929 | Ni 67% |
| 98 | 5.78 to 6.12 | 1.32 | 0.18 | 0.928 | Ni 62% |
| 99 | 5.79 to 6.19 | 1.34 | 0.21 | 0.927 | Ni 60% |
| 100 | 5.87 to 6.21 | 1.39 | 0.20 | 0.925 | Ni 58% |
| 101 | 6.04 to 6.28 | 1.28 | 0.18 | 0.923 | Ni 61% |
| 102 | 6.09 to 6.29 | 1.25 | 0.15 | 0.922 | Ni 65% |
| 103 | 6.11 to 6.36 | 1.36 | 0.13 | 0.921 | Ni 59% |
| 104 | 6.12 to 6.39 | 1.29 | 0.15 | 0.921 | Ni 52% |
| 105 | 6.24 to 6.50 | 1.35 | 0.10 | 0.918 | Ni 53% |
| 106 | 6.28 to 6.51 | 1.32 | 0.09 | 0.917 | Si 51% |
| 107 | 6.36 to 6.69 | 1.31 | 0.10 | 0.915 | Si 49% |
| 108 | 6.46 to 6.71 | 1.32 | 0.10 | 0.913 | Ni 60% |
| 109 | 6.55 to 6.73 | 1.29 | 0.07 | 0.911 | Si 49% |
| 110 | 6.66 to 6.85 | 1.35 | 0.09 | 0.908 | Si 56% |
| 111 | 6.69 to 6.88 | 1.35 | 0.08 | 0.907 | Si 54% |
| 112 | 6.76 to 6.99 | 1.40 | 0.10 | 0.906 | Si 52% |
| 113 | 6.80 to 7.13 | 1.40 | 0.08 | 0.904 | Si 54% |
| 114 | 6.84 to 7.19 | 1.38 | 0.12 | 0.903 | Si 52% |
| 115 | 6.91 to 7.23 | 1.43 | 0.10 | 0.901 | Si 59% |
| 116 | 6.92 to 7.31 | 1.44 | 0.11 | 0.900 | Si 55% |
| 117 | 7.01 to 7.32 | 1.40 | 0.16 | 0.898 | Ni 50% |
| 118 | 7.02 to 7.41 | 1.37 | 0.18 | 0.896 | Ni 50% |
| 119 | 7.11 to 7.45 | 1.31 | 0.18 | 0.895 | Ni 54% |
| 120 | 7.14 to 7.51 | 1.31 | 0.15 | 0.893 | Ni 53% |
| 121 | 7.15 to 7.58 | 1.26 | 0.10 | 0.892 | Ni 57% |
| 122 | 7.21 to 7.65 | 1.28 | 0.14 | 0.891 | Ni 54% |
| 123 | 7.34 to 7.67 | 1.26 | 0.14 | 0.889 | Si 57% |
| 124 | 7.38 to 7.68 | 1.31 | 0.13 | 0.887 | Si 60% |
| 125 | 7.50 to 7.73 | 1.17 | 0.10 | 0.884 | Si 64% |
| 126 | 7.56 to 7.80 | 1.26 | 0.17 | 0.882 | Si 62% |
| 127 | 7.61 to 7.84 | 1.24 | 0.13 | 0.881 | Si 61% |
| 128 | 7.61 to 7.90 | 1.27 | 0.17 | 0.880 | Si 64% |
| 129 | 7.66 to 7.94 | 1.24 | 0.13 | 0.879 | Si 59% |
| 130 | 7.69 to 8.07 | 1.26 | 0.18 | 0.877 | Si 66% |
| 131 | 7.80 to 8.18 | 1.29 | 0.22 | 0.874 | Si 65% |
| 132 | 7.85 to 8.30 | 1.24 | 0.14 | 0.872 | Si 58% |
| 133 | 7.92 to 8.31 | 1.23 | 0.14 | 0.871 | Si 60% |
| 134 | 7.95 to 8.36 | 1.25 | 0.16 | 0.870 | Si 60% |
| 135 | 8.07 to 8.38 | 1.20 | 0.12 | 0.868 | Si 64% |
| 136 | 8.08 to 8.40 | 1.23 | 0.13 | 0.867 | Si 65% |
| 137 | 8.13 to 8.41 | 1.27 | 0.11 | 0.865 | Si 67% |
| 138 | 8.16 to 8.50 | 1.24 | 0.09 | 0.865 | Si 66% |
| 139 | 8.20 to 8.52 | 1.22 | 0.09 | 0.864 | Si 68% |
| 140 | 8.21 to 8.53 | 1.22 | 0.08 | 0.863 | Si 68% |
| 141 | 8.24 to 8.54 | 1.22 | 0.10 | 0.862 | Si 63% |
| 142 | 8.26 to 8.58 | 1.22 | 0.16 | 0.861 | Si 71% |
| 143 | 8.38 to 8.64 | 1.32 | 0.12 | 0.858 | Si 76% |
| 144 | 8.39 to 8.66 | 1.35 | 0.10 | 0.857 | Si 67% |
| 145 | 8.51 to 8.80 | 1.42 | 0.09 | 0.854 | Si 62% |
| 146 | 8.69 to 8.86 | 1.46 | 0.06 | 0.851 | Si 68% |
| 147 | 8.70 to 8.91 | 1.47 | 0.07 | 0.850 | Si 65% |
| 148 | 8.72 to 8.96 | 1.49 | 0.06 | 0.849 | Si 65% |
| 149 | 8.78 to 9.16 | 1.55 | 0.11 | 0.844 | Si 66% |
| 150 | 8.82 to 9.17 | 1.54 | 0.09 | 0.843 | Si 61% |
| 151 | 8.83 to 9.47 | 1.30 | 0.10 | 0.836 | Si 54% |
| 152 | 8.91 to 9.54 | 1.30 | 0.12 | 0.834 | Si 60% |
| 153 | 9.14 to 9.63 | 1.22 | 0.07 | 0.830 | Si 73% |
| 154 | 9.15 to 9.64 | 1.22 | 0.07 | 0.829 | Si 72% |
| 155 | 9.35 to 9.86 | 1.32 | 0.07 | 0.825 | Si 71% |
| 156 | 9.35 to 9.93 | 1.33 | 0.07 | 0.824 | Si 69% |
| 157 | 9.36 to 10.06 | 1.33 | 0.10 | 0.817 | Si 66% |
| 158 | 9.37 to 10.08 | 1.33 | 0.11 | 0.816 | Si 66% |
| 159 | 9.87 to 10.13 | 1.21 | 0.06 | 0.810 | Si 78% |
| 160 | 9.87 to 10.14 | 1.19 | 0.08 | 0.810 | Si 79% |
| 161 | 9.96 to 10.16 | 1.13 | 0.05 | 0.809 | Si 81% |
| 162 | 9.96 to 10.17 | 1.17 | 0.09 | 0.809 | Si 78% |
| 163 | 10.15 to 10.31 | 1.17 | 0.07 | 0.805 | Si 77% |
| 164 | 10.19 to 10.39 | 1.20 | 0.11 | 0.802 | Si 71% |
| 165 | 10.24 to 10.45 | 1.16 | 0.03 | 0.800 | Si 68% |
| 166 | 10.30 to 10.46 | 1.17 | 0.04 | 0.799 | Si 66% |
| 167 | 10.38 to 10.60 | 1.42 | 0.24 | 0.794 | Si 83% |
| 168 | 10.46 to 10.62 | 1.45 | 0.19 | 0.793 | Si 85% |
| 169 | 10.50 to 10.70 | 1.42 | 0.22 | 0.791 | Si 83% |
| 170 | 10.56 to 10.72 | 1.51 | 0.21 | 0.790 | Si 82% |
| 171 | 10.58 to 10.74 | 1.46 | 0.20 | 0.789 | Si 81% |
| 172 | 10.62 to 10.82 | 1.33 | 0.19 | 0.787 | Si 80% |
| 173 | 10.66 to 10.84 | 1.56 | 0.14 | 0.786 | Si 81% |
| 174 | 10.67 to 10.85 | 1.50 | 0.14 | 0.785 | Si 80% |
| 175 | 10.74 to 10.94 | 1.54 | 0.06 | 0.783 | Si 81% |
| 176 | 10.75 to 10.95 | 1.52 | 0.09 | 0.783 | Si 82% |
| 177 | 10.77 to 11.23 | 1.47 | 0.09 | 0.781 | Si 77% |
| 178 | 10.78 to 11.34 | 1.43 | 0.10 | 0.780 | Si 74% |
| 179 | 11.31 to 11.43 | 1.12 | 0.09 | 0.765 | Si 88% |
| 180 | 11.37 to 11.47 | 0.94 | 0.08 | 0.763 | Si 91% |
| 181 | 11.47 to 11.77 | 1.48 | 0.13 | 0.757 | Si 80% |
| 182 | 11.48 to 11.82 | 1.47 | 0.19 | 0.756 | Si 80% |
| 183 | 11.51 to 11.89 | 1.34 | 0.22 | 0.754 | Si 82% |
| 184 | 11.51 to 11.90 | 1.48 | 0.25 | 0.752 | Si 81% |
| 185 | 11.60 to 11.97 | 1.65 | 0.18 | 0.750 | Si 80% |
| 186 | 11.60 to 12.01 | 1.51 | 0.22 | 0.749 | Si 81% |
| 187 | 11.75 to 12.07 | 1.41 | 0.18 | 0.746 | Si 79% |
| 188 | 11.95 to 12.10 | 1.19 | 0.26 | 0.742 | Si 84% |
| 189 | 12.04 to 12.25 | 1.60 | 0.06 | 0.736 | Si 86% |
| 190 | 12.05 to 12.31 | 1.58 | 0.08 | 0.735 | Si 84% |
| 191 | 12.13 to 12.76 | 1.66 | 0.08 | 0.727 | Si 69% |
| 192 | 12.16 to 12.77 | 1.63 | 0.10 | 0.727 | Si 70% |

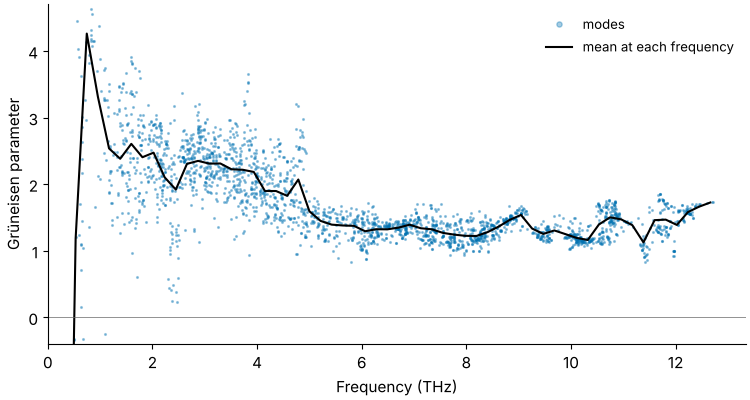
The volume Grüneisen parameters of 2,500 modes of S4 picked at random from the mesh, of which 39 lie outside the plot. A positive one softens as the crystal swells. Modes with a negative one hold 1.2% of the heat capacity at 300 K.

#### Expansion to first order

Warming at a fixed cell builds up a thermal pressure, positive in compression, whose slope with temperature is Σ c·γᵢ/V over the modes, where c is a mode's heat capacity. Letting the cell yield turns that into α = S·Σ c·γ/V. At 300 K, Cv = 2.7243 k per atom and V = 15.270 Å³ per atom, so Cv/V = 2.4632 MPa/K.

| Direction | γ, weighted by heat capacity | Thermal pressure's slope (MPa/K) | α (10⁻⁶/K) |
| --- | --- | --- | --- |
| xx | 1.692 | 4.169 | 4.05 |
| yy | 1.853 | 4.565 | 11.50 |
| zz | 1.579 | 3.890 | 32.61 |
| yz | 0.011 | 0.026 | 1.64 |
| xz | −0.398 | −0.981 | −51.43 |
| xy | 0.057 | 0.140 | 3.24 |

The first three add up to a volume coefficient of 48.2×10⁻⁶/K, and the shears are engineering strains. The tensor's principal values are −11.2, 11.6, 47.7×10⁻⁶/K. Zero-point motion alone swells the static cell by 0.61% in volume. The heat capacity at constant pressure adds T·V·α·C·α, which is 0.0820 k per atom at 300 K.

| T (K) | γ = αBV/Cv | α along a (10⁻⁶/K) | along b | along c | α volume | Volume over the static one (%) | Cp (J/(K mol of atoms)) |
| --- | --- | --- | --- | --- | --- | --- | --- |
| 30 | 2.738 | −3.73 | 1.89 | 12.59 | 10.58 | 0.617 | 3.213 |
| 40 | 2.611 | −3.41 | 2.41 | 16.57 | 15.38 | 0.630 | 4.902 |
| 50 | 2.486 | −2.93 | 3.02 | 19.77 | 19.64 | 0.648 | 6.578 |
| 75 | 2.230 | −1.54 | 4.69 | 25.00 | 27.91 | 0.708 | 10.450 |
| 100 | 2.062 | −0.20 | 6.31 | 27.87 | 33.73 | 0.785 | 13.689 |
| 125 | 1.958 | 0.91 | 7.66 | 29.57 | 37.89 | 0.875 | 16.236 |
| 150 | 1.892 | 1.78 | 8.73 | 30.65 | 40.89 | 0.974 | 18.176 |
| 200 | 1.819 | 2.93 | 10.16 | 31.87 | 44.70 | 1.189 | 20.768 |
| 250 | 1.783 | 3.61 | 11.01 | 32.50 | 46.86 | 1.418 | 22.326 |
| 300 | 1.762 | 4.03 | 11.54 | 32.86 | 48.16 | 1.656 | 23.333 |
| 350 | 1.750 | 4.30 | 11.88 | 33.08 | 49.00 | 1.899 | 24.031 |
| 400 | 1.742 | 4.48 | 12.12 | 33.23 | 49.57 | 2.146 | 24.547 |
| 450 | 1.736 | 4.61 | 12.28 | 33.34 | 49.97 | 2.395 | 24.951 |
| 500 | 1.732 | 4.71 | 12.41 | 33.41 | 50.26 | 2.645 | 25.281 |
| 600 | 1.726 | 4.84 | 12.57 | 33.51 | 50.65 | 3.150 | 25.807 |

Under 30 K the mesh is too coarse for the few modes that count. By 700 K the strain from warming has passed 1.7% in the mean or 3% in one direction, and a theory of first order gives no value.

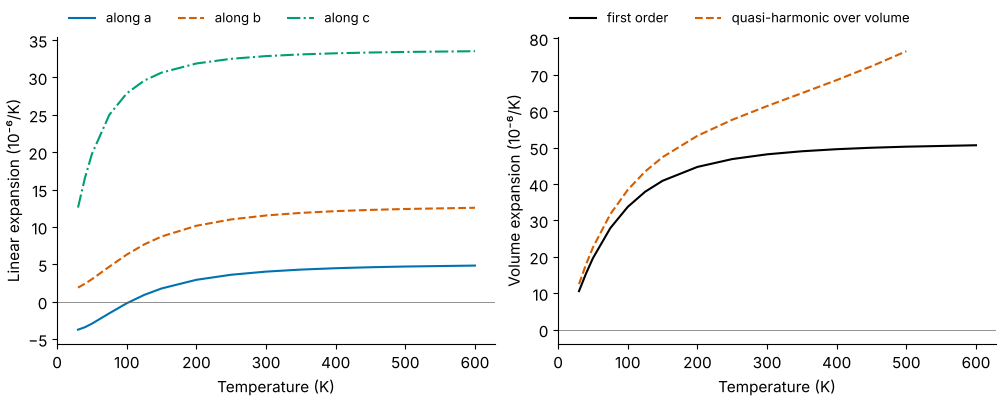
The coefficients of thermal expansion of S4, along the conventional cell's axes to first order (left) and of its volume (right). The first-order curves end before the strain from warming passes 1.7% in the mean or 3% in one direction. The quasi-harmonic curve ends where its least free energy leaves the volumes in the fit, or at 1,000 K.

#### The quasi-harmonic approximation over volume

At each of these volumes the cell's shape and the atoms were relaxed in the static potential, and the phonons were calculated again. Energies are in meV per atom, the static one being measured from the static minimum.

| Change (%) | Volume (Å³/atom) | Static energy | Static pressure (GPa) | Lowest mode (THz) | Mean (THz) | Phonons' free energy at 0 K | 300 K | 600 K | 900 K | In the fit |
| --- | --- | --- | --- | --- | --- | --- | --- | --- | --- | --- |
| −3.5 | 14.735 | 6.00 | 3.819 | 0.35i | 6.410 | 39.77 | −8.40 | −130.50 | −291.73 | no |
| −2.0 | 14.964 | 1.85 | 2.018 | 0.14i | 6.263 | 38.85 | −10.86 | −135.28 | −298.93 | yes |
| −1.0 | 15.117 | 0.45 | 0.954 | 0.06i | 6.171 | 38.28 | −12.38 | −138.20 | −303.31 | yes |
| 0.0 | 15.270 | 0.00 | 0.000 | 0.12i | 6.084 | 37.74 | −13.71 | −140.72 | −307.04 | yes |
| 1.0 | 15.423 | 0.41 | −0.841 | 0.13 | 6.003 | 37.24 | −15.23 | −143.64 | −311.39 | yes |
| 2.0 | 15.575 | 1.57 | −1.562 | 0.09 | 5.930 | 36.79 | −16.56 | −146.17 | −315.15 | yes |
| 3.5 | 15.804 | 4.40 | −2.333 | 0.21i | 5.843 | 36.25 | −18.60 | −150.13 | −321.04 | yes |
| 5.0 | 16.033 | 8.12 | −2.881 | 0.33i | 5.777 | 35.84 | −20.14 | −153.00 | −325.21 | no |
| 7.0 | 16.339 | 14.41 | −3.856 | 0.24i | 5.676 | 35.21 | −22.22 | −157.10 | −331.39 | no |
| 9.5 | 16.720 | 25.21 | −5.045 | 0.15i | 5.541 | 34.37 | −25.64 | −163.72 | −341.24 | no |

Modes that are imaginary or under 0.1 THz are left out of the sums, and take their entropy with them. So the fit uses the longest run of volumes round the static one in which a real lowest mode keeps a third of its frequency, the share that is left out changes by under 0.05%, the cell relaxed, and the results lie on smooth curves.

The static energy is fitted by a third-order Birch–Murnaghan curve, which gives the calculated pressures within 0.07 GPa, and the phonons' free energy by a parabola, which misses it at 300 K by at most 0.063 meV per atom. Their sum F is least at the equilibrium volume. There B = V·∂²F/∂V², α = (∂s/∂V)/B with s the entropy, and Cp = Cv + T·V·B·α².

| T (K) | Volume (Å³/atom) | B (GPa) | α volume (10⁻⁶/K) | The same to first order | Cp (J/(K mol of atoms)) |
| --- | --- | --- | --- | --- | --- |
| 0 | 15.3589 | 87.3 | 0.0 | 0.0 | 0.000 |
| 50 | 15.3667 | 85.9 | 22.6 | 19.6 | 6.674 |
| 75 | 15.3772 | 84.6 | 31.7 | 27.9 | 10.556 |
| 100 | 15.3908 | 83.1 | 38.4 | 33.7 | 13.801 |
| 125 | 15.4066 | 81.6 | 43.4 | 37.9 | 16.350 |
| 150 | 15.4240 | 80.1 | 47.4 | 40.9 | 18.290 |
| 200 | 15.4631 | 77.0 | 53.2 | 44.7 | 20.885 |
| 250 | 15.5061 | 73.8 | 57.6 | 46.9 | 22.454 |
| 300 | 15.5523 | 70.6 | 61.4 | 48.2 | 23.485 |
| 350 | 15.6014 | 67.4 | 65.0 | 49.0 | 24.222 |
| 400 | 15.6537 | 64.1 | 68.6 | 49.6 | 24.794 |
| 450 | 15.7089 | 60.7 | 72.3 | 50.0 | 25.272 |
| 500 | 15.7675 | 57.2 | 76.5 | 50.3 | 25.699 |

By 600 K the least free energy has left the volumes in the fit, and no value is given.

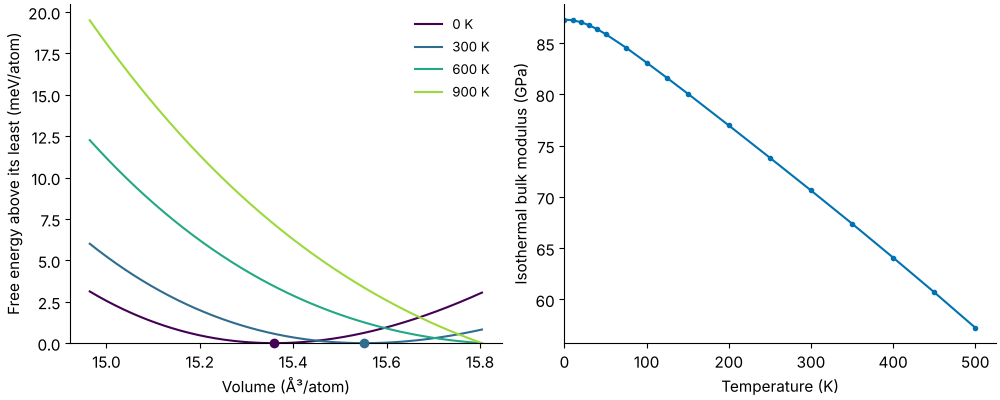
The fitted quasi-harmonic free energy of S4 against volume, each curve measured from its own lowest value, with a dot on each minimum that lies inside the range (left). The bulk modulus is the curvature at the minimum (right).

#### Error bars

The first-order calculation was repeated with a supercell of 1280 atoms, a mesh of 10×6×2 and strains of ±1.0%. Its lowest mode is 0.12i THz. At 300 K the two runs give the following.

| Run | α along a (10⁻⁶/K) | along b | along c | α volume | γ = αBV/Cv | Static B (GPa) | Cp (J/(K mol of atoms)) | Entropy (J/(K mol of atoms)) |
| --- | --- | --- | --- | --- | --- | --- | --- | --- |
| Main | 4.03 | 11.54 | 32.86 | 48.16 | 1.76 | 90.14 | 23.33 | 31.80 |
| Repeated | 3.68 | 11.44 | 35.29 | 50.10 | 1.83 | 90.20 | 23.41 | 31.79 |

The fit over volume was repeated without an outer volume.

| Fit | B (GPa) | α volume (10⁻⁶/K) |
| --- | --- | --- |
| All volumes | 70.63 | 61.41 |
| Without the smallest | 69.27 | 62.77 |
| Without the largest | 74.21 | 57.52 |

The potential was tested against r²SCAN+rVV10 in a cell of 64 atoms of S4, at rest and with every atom moved at random by about 0.06 Å along each axis, one way and then the opposite way. The part of the forces that changes sign is harmonic, and the part that keeps its sign is anharmonic.

| Part | DFT's rms force (eV/Å) | The potential's over DFT's, by least squares | Rms miss |
| --- | --- | --- | --- |
| Harmonic | 0.6189 | 1.00 | 3% |
| Anharmonic | 0.1020 | 0.97 | 9% |

Scaling each set of constants to match DFT gives a further row. The expansion goes as the cubic constants over the square of the harmonic ones, γ as their plain ratio, B as the harmonic ones, and the entropy as −1.5R times their logarithm.

| Value | Source | Arithmetic | Change |
| --- | --- | --- | --- |
| Volume expansion, first order (10⁻⁶/K) | supercell, mesh and strain | 50.10 − 48.16 | 1.94 |
| Volume expansion, first order (10⁻⁶/K) | the two theories | 61.41 − 48.16 | 13.25 |
| Volume expansion, first order (10⁻⁶/K) | the overall force ratio to DFT | 48.16 × (1.00²/0.97 − 1) | 1.49 |
| Volume expansion, quasi-harmonic over volume (10⁻⁶/K) | the two theories | 48.16 − 61.41 | −13.25 |
| Volume expansion, quasi-harmonic over volume (10⁻⁶/K) | the fit's range | 57.52 − 61.41 | −3.89 |
| Volume expansion, quasi-harmonic over volume (10⁻⁶/K) | the overall force ratio to DFT | 61.41 × (1.00²/0.97 − 1) | 1.90 |
| Grüneisen parameter, αBV/Cv | supercell, mesh and strain | 1.83 − 1.76 | 0.07 |
| Grüneisen parameter, αBV/Cv | the two theories | 13.25 × 0.0366, which is BV/Cv in 10⁶ K | 0.48 |
| Grüneisen parameter, αBV/Cv | the overall force ratio to DFT | 1.76 × (1.00/0.97 − 1) | 0.05 |
| Cp (J/(K mol of atoms)) | supercell, mesh and strain | 23.41 − 23.33 | 0.08 |
| Cp (J/(K mol of atoms)) | the expansion's bar | 2 × 13.47/70.62 × 0.68, which is Cp − Cv; 70.62 is the sum of the principal expansions without their signs | 0.26 |
| Vibrational entropy (J/(K mol of atoms)) | supercell, mesh and strain | 31.79 − 31.80 | −0.01 |
| Vibrational entropy (J/(K mol of atoms)) | the overall force ratio to DFT | 1.5R × ln 1.00 | 0.00 |
| Static bulk modulus (GPa) | supercell, mesh and strain | 90.20 − 90.14 | 0.06 |
| Static bulk modulus (GPa) | the overall force ratio to DFT | 90.14 × (1/1.00 − 1) | 0.00 |
| Bulk modulus, quasi-harmonic over volume (GPa) | the fit's range | 74.21 − 70.63 | 3.58 |
| Bulk modulus, quasi-harmonic over volume (GPa) | the overall force ratio to DFT | 70.63 × (1/1.00 − 1) | 0.00 |

A value's bar is the root of the sum of the squares of its changes, and at least one in the last place that is printed.

### The polymorph's values

| At 300 K | Value | Error bar | The bar covers |
| --- | --- | --- | --- |
| Volume expansion, first order (10⁻⁶/K) | 48.2 | ±13.5 | supercell, mesh and strain; the two theories; the overall force ratio to DFT |
| Volume expansion, quasi-harmonic over volume (10⁻⁶/K) | 61.4 | ±13.9 | the two theories; the fit's range; the overall force ratio to DFT |
| Grüneisen parameter, αBV/Cv | 1.76 | ±0.49 | supercell, mesh and strain; the two theories; the overall force ratio to DFT |
| Cp (J/(K mol of atoms)) | 23.33 | ±0.27 | supercell, mesh and strain; the expansion's bar |
| Vibrational entropy (J/(K mol of atoms)) | 31.80 | ±0.01 | supercell, mesh and strain; the overall force ratio to DFT |
| Static bulk modulus (GPa) | 90.1 | ±0.1 | supercell, mesh and strain; the overall force ratio to DFT |
| Bulk modulus, quasi-harmonic over volume (GPa) | 70.6 | ±3.6 | the fit's range; the overall force ratio to DFT |
| Cp (J/(g K)) | 0.381 | ±0.004 | supercell, mesh and strain; the expansion's bar |
| Debye temperature of the hot limit, from the mean square frequency (K) | 428 | not calculated | nothing |

The linear expansion of S4 at 300 K, to first order and in 10⁻⁶/K, is:

| Run | Along a | Along b | Along c | Least principal value | Middle | Greatest |
| --- | --- | --- | --- | --- | --- | --- |
| Main | 4.0 | 11.5 | 32.9 | −11.2 | 11.6 | 47.7 |
| Repeated with other settings | 3.7 | 11.4 | 35.3 | −14.4 | 11.5 | 53.1 |

As a test, six supercells were drawn from the harmonic phonons' own distribution of displacements, with zero-point motion. This is the rms force that the harmonic constants miss in them, as a share of the whole, at the first of 100, 300 and 600 K where it passes 40%. The test's supercell is smaller than the phonons', and has harmonic constants of its own. A large share need not shift an element's mean frequency much.

| T (K) | All atoms of S4 | Si | Ni | In |
| --- | --- | --- | --- | --- |
| 300 | 30% | 27% | 26% | 48% |
| 600 | 40% | 36% | 35% | 58% |

No bar covers anharmonicity beyond the quasi-harmonic level or the functional's error. The test against DFT enters only as overall ratios of the forces in a fixed cell, and strains nothing, so the potential's error can be far over these bars, most of all in the bulk modulus. For these phonons DFT's structure of S4 was relaxed afresh in the learned potential, which changed it by 0.2% in volume and up to 0.53 Å in an atom's place. The phonons are those of the result, which can differ from the search's structure too. With the force constants interpolated between the supercell's own wave vectors, S4 has imaginary modes down to 0.20i THz, which are left out of any sum that meets them. At q = (1/2, 0, −1/4) in the conventional cell's reciprocal axes, interpolation gives 0.20i THz, and a supercell that holds that wave vector gives 0.19i THz. So the potential has a weak instability there, and values that hang on the lowest modes are unsure. In S4 40% of the rms force at 600 K isn't harmonic, so its values at that temperature and above are rough. For In in S4 48% of the rms force isn't harmonic at 300 K, so that element's motion is rough from there. No separate long-range electric term is added to the phonons, so the splitting of longitudinal from transverse optical modes is missing at Γ and rough near it. Values above room temperature assume that the phase survives. The electrons' heat capacity is left out.

## Thermal conductivity of the lattice of polymorph S4

The phonons here are calculated in the learned interatomic potential that was used for the structure search.

Phonons carry heat in two ways. Each mode travels as a particle until it is scattered, which gives κ = Σ c·v·v·τ/V from its heat capacity c, group velocity v and lifetime τ. Where branches lie closer together than their widths, heat also passes between them like a wave. That second part, the coherence, comes from the terms of the Green–Kubo formula that join two different branches at one wave vector, each weighted by a Lorentzian of their difference in frequency with the sum of their widths. It is negligible in simple crystals, but its share grows with temperature, and it can dominate in large or soft cells. Both need the modes' widths, and so the cubic part of the energy.

### Polymorph S4

The structure (64 atoms in the primitive cell) is at rest in the potential, and its harmonic constants come from a supercell of 2560 atoms.

#### How anharmonic it is

Six supercells were drawn at each temperature from the harmonic phonons' own distribution of displacements, with zero-point motion and without modes under 0.3 THz. The measure is the rms of the force that the harmonic constants miss, over the rms of the whole force. The test's supercell is smaller than the phonons', and has harmonic constants of its own. Perturbation theory is taken here to be rough where that passes 0.4.

| T (K) | All atoms | Si | Ni | In |
| --- | --- | --- | --- | --- |
| 100 | 0.175 | 0.168 | 0.171 | 0.223 |
| 300 | 0.305 | 0.268 | 0.257 | 0.480 |
| 600 | 0.404 | 0.361 | 0.354 | 0.578 |

#### Third-order force constants

Each atom of the primitive cell was moved by ±0.03 Å along each axis, together with each atom within 5.46 Å of it, in a supercell of 256 atoms. That took 100,944 supercells. From the force F on a third atom, Φ = −[F(+,+) − F(+,−) − F(−,+) + F(−,−)]/(4h²), where h is the step. The constants were kept for the 63,136 ordered sets of three atoms, the first in the primitive cell, that all lie within that range of one another. They should not depend on the order of the three, and averaging over the orders changed them by 1.58%. They should also sum to zero over any one atom, since moving the whole crystal costs nothing. The cut-off breaks that rule slightly, and restoring it changed them by 1.56%.

#### Widths

A mode decays into two others, or merges with one, at a rate given by the golden rule, and its width is that rate over 2π. The sum runs over a mesh of 84 wave vectors, of which 43 are distinct, with tetrahedra for the conservation of energy. Natural isotopes add a width that doesn't depend on temperature. Widths here are full widths in THz, and a lifetime is τ = 1/(2π × width). These are the optical modes at Γ. The rule fails for a mode that is wider than its frequency, and overstates the isotopes' width in a flat branch. No separate long-range electric term is added to the phonons, so the splitting of longitudinal from transverse optical modes is missing at Γ and rough near it.

| Mode | THz | Width at 100 K | 300 K | 600 K | From isotopes | Lifetime at 300 K (ps) |
| --- | --- | --- | --- | --- | --- | --- |
| 4 | 0.27 | 0.1347 | overdamped | overdamped | 0.0000 | overdamped |
| 5 | 0.29 | 0.1457 | overdamped | overdamped | 0.0000 | overdamped |
| 6 | 0.68 | 0.0193 | 0.0626 | 0.1262 | 0.0000 | 2.54 |
| 7 | 0.71 | 0.0359 | 0.1117 | 0.2243 | 0.0000 | 1.42 |
| 8 | 0.74 | 0.0180 | 0.0589 | 0.1188 | 0.0000 | 2.70 |
| 9 | 0.80 | 0.1213 | 0.3712 | 0.7442 | 0.0000 | 0.429 |
| 10 | 0.91 | 0.0899 | 0.2744 | 0.5499 | 0.0000 | 0.580 |
| 11 | 0.94 | 0.2643 | 0.8060 | overdamped | 0.0000 | 0.197 |
| 12 | 0.97 | 0.0549 | 0.1938 | 0.3953 | 0.0000 | 0.821 |
| 13 | 1.19 | 0.1111 | 0.3416 | 0.6851 | 0.0000 | 0.466 |
| 14 | 1.25 | 0.0813 | 0.2582 | 0.5195 | 0.0000 | 0.616 |
| 15 | 1.36 | 0.0389 | 0.1246 | 0.2512 | 0.0000 | 1.28 |
| 16 | 1.47 | 0.0661 | 0.2034 | 0.4079 | 0.0000 | 0.783 |
| 17 | 1.52 | 0.0722 | 0.2241 | 0.4501 | 0.0000 | 0.710 |
| 18 | 1.55 | 0.1465 | 0.4532 | 0.9095 | 0.0000 | 0.351 |
| 19 | 1.57 | 0.1572 | 0.4810 | 0.9640 | 0.0000 | 0.331 |
| 20 | 1.59 | 0.0964 | 0.2973 | 0.5965 | 0.0001 | 0.535 |
| 21 | 1.62 | 0.1778 | 0.5412 | 1.0844 | 0.0001 | 0.294 |
| 22 | 1.79 | 0.1231 | 0.3749 | 0.7512 | 0.0000 | 0.424 |
| 23 | 1.84 | 0.1326 | 0.4083 | 0.8191 | 0.0001 | 0.390 |
| 24 | 2.03 | 0.0775 | 0.2499 | 0.5038 | 0.0001 | 0.637 |
| 25 | 2.04 | 0.0800 | 0.2538 | 0.5109 | 0.0001 | 0.627 |
| 26 | 2.06 | 0.1103 | 0.3433 | 0.6895 | 0.0000 | 0.464 |
| 27 | 2.07 | 0.2157 | 0.6588 | 1.3204 | 0.0001 | 0.242 |
| 28 | 2.10 | 0.0601 | 0.1931 | 0.3898 | 0.0004 | 0.822 |
| 29 | 2.26 | 0.1755 | 0.5434 | 1.0915 | 0.0005 | 0.293 |
| 30 | 2.31 | 0.1305 | 0.4071 | 0.8184 | 0.0006 | 0.390 |
| 31 | 2.42 | 0.0982 | 0.3233 | 0.6546 | 0.0003 | 0.492 |
| 32 | 2.48 | 0.1185 | 0.3813 | 0.7690 | 0.0001 | 0.417 |
| 33 | 2.52 | 0.0083 | 0.0341 | 0.0708 | 0.0004 | 4.61 |
| 34 | 2.53 | 0.1665 | 0.5215 | 1.0479 | 0.0001 | 0.305 |
| 35 | 2.53 | 0.1664 | 0.5180 | 1.0417 | 0.0005 | 0.307 |
| 36 | 2.59 | 0.3599 | 1.0770 | 2.1546 | 0.0001 | 0.148 |
| 37 | 2.63 | 0.0986 | 0.3125 | 0.6298 | 0.0002 | 0.509 |
| 38 | 2.76 | 0.1842 | 0.5583 | 1.1189 | 0.0002 | 0.285 |
| 39 | 2.79 | 0.1030 | 0.3213 | 0.6463 | 0.0002 | 0.495 |
| 40 | 2.81 | 0.1338 | 0.4106 | 0.8238 | 0.0001 | 0.388 |
| 41 | 2.82 | 0.1175 | 0.3766 | 0.7600 | 0.0003 | 0.422 |
| 42 | 2.86 | 0.0511 | 0.1872 | 0.3854 | 0.0007 | 0.847 |
| 43 | 2.88 | 0.1961 | 0.6005 | 1.2039 | 0.0003 | 0.265 |
| 44 | 2.91 | 0.0375 | 0.1322 | 0.2698 | 0.0007 | 1.20 |
| 45 | 2.99 | 0.0292 | 0.1169 | 0.2431 | 0.0013 | 1.35 |
| 46 | 3.08 | 0.0474 | 0.1663 | 0.3399 | 0.0014 | 0.949 |
| 47 | 3.09 | 0.0565 | 0.1882 | 0.3817 | 0.0008 | 0.842 |
| 48 | 3.15 | 0.1016 | 0.3152 | 0.6331 | 0.0004 | 0.504 |
| 49 | 3.20 | 0.1884 | 0.5728 | 1.1475 | 0.0001 | 0.278 |
| 50 | 3.26 | 0.1769 | 0.5393 | 1.0811 | 0.0004 | 0.295 |
| 51 | 3.32 | 0.0753 | 0.2307 | 0.4631 | 0.0003 | 0.689 |
| 52 | 3.44 | 0.0932 | 0.3167 | 0.6454 | 0.0008 | 0.501 |
| 53 | 3.45 | 0.1138 | 0.3779 | 0.7675 | 0.0008 | 0.420 |
| 54 | 3.52 | 0.0943 | 0.2932 | 0.5899 | 0.0002 | 0.542 |
| 55 | 3.61 | 0.1552 | 0.4643 | 0.9291 | 0.0003 | 0.343 |
| 56 | 3.66 | 0.1625 | 0.4802 | 0.9596 | 0.0004 | 0.331 |
| 57 | 3.67 | 0.1183 | 0.3738 | 0.7535 | 0.0016 | 0.424 |
| 58 | 3.76 | 0.0339 | 0.1321 | 0.2726 | 0.0024 | 1.18 |
| 59 | 3.83 | 0.0822 | 0.2689 | 0.5442 | 0.0008 | 0.590 |
| 60 | 3.87 | 0.0683 | 0.3609 | 0.7764 | 0.0040 | 0.436 |
| 61 | 3.87 | 0.0657 | 0.3532 | 0.7616 | 0.0041 | 0.445 |
| 62 | 3.91 | 0.0334 | 0.1493 | 0.3149 | 0.0011 | 1.06 |
| 63 | 3.94 | 0.1818 | 0.5509 | 1.1039 | 0.0005 | 0.289 |
| 64 | 3.99 | 0.2497 | 0.7364 | 1.4711 | 0.0002 | 0.216 |
| 65 | 4.02 | 0.0524 | 0.1899 | 0.3907 | 0.0014 | 0.832 |
| 66 | 4.03 | 0.0607 | 0.1963 | 0.3968 | 0.0012 | 0.806 |
| 67 | 4.15 | 0.1421 | 0.4250 | 0.8512 | 0.0016 | 0.373 |
| 68 | 4.20 | 0.1687 | 0.5094 | 1.0212 | 0.0013 | 0.312 |
| 69 | 4.24 | 0.0190 | 0.0946 | 0.2020 | 0.0009 | 1.67 |
| 70 | 4.26 | 0.1007 | 0.3269 | 0.6626 | 0.0047 | 0.480 |
| 71 | 4.31 | 0.0858 | 0.2626 | 0.5278 | 0.0008 | 0.604 |
| 72 | 4.37 | 0.1005 | 0.3257 | 0.6602 | 0.0017 | 0.486 |
| 73 | 4.49 | 0.1610 | 0.4742 | 0.9484 | 0.0010 | 0.335 |
| 74 | 4.50 | 0.0470 | 0.1807 | 0.3755 | 0.0019 | 0.872 |
| 75 | 4.55 | 0.0346 | 0.1339 | 0.2781 | 0.0008 | 1.18 |
| 76 | 4.60 | 0.0424 | 0.1607 | 0.3314 | 0.0020 | 0.978 |
| 77 | 4.67 | 0.0981 | 0.3148 | 0.6370 | 0.0023 | 0.502 |
| 78 | 4.68 | 0.0557 | 0.1887 | 0.3842 | 0.0020 | 0.835 |
| 79 | 4.71 | 0.0942 | 0.2910 | 0.5856 | 0.0017 | 0.544 |
| 80 | 4.72 | 0.0814 | 0.2639 | 0.5354 | 0.0037 | 0.595 |
| 81 | 4.78 | 0.1030 | 0.3102 | 0.6232 | 0.0012 | 0.511 |
| 82 | 4.84 | 0.0426 | 0.1642 | 0.3390 | 0.0040 | 0.946 |
| 83 | 4.85 | 0.1050 | 0.3115 | 0.6236 | 0.0022 | 0.507 |
| 84 | 4.86 | 0.0261 | 0.1072 | 0.2243 | 0.0017 | 1.46 |
| 85 | 4.95 | 0.0662 | 0.2180 | 0.4436 | 0.0021 | 0.723 |
| 86 | 5.10 | 0.1248 | 0.3822 | 0.7696 | 0.0014 | 0.415 |
| 87 | 5.11 | 0.0494 | 0.1991 | 0.4175 | 0.0027 | 0.788 |
| 88 | 5.12 | 0.1185 | 0.3694 | 0.7455 | 0.0015 | 0.429 |
| 89 | 5.19 | 0.0792 | 0.2448 | 0.4926 | 0.0018 | 0.646 |
| 90 | 5.34 | 0.0785 | 0.2833 | 0.5852 | 0.0034 | 0.555 |
| 91 | 5.44 | 0.0876 | 0.2666 | 0.5356 | 0.0038 | 0.589 |
| 92 | 5.50 | 0.0669 | 0.2543 | 0.5290 | 0.0051 | 0.614 |
| 93 | 5.53 | 0.0477 | 0.1587 | 0.3229 | 0.0026 | 0.987 |
| 94 | 5.70 | 0.0808 | 0.2591 | 0.5244 | 0.0028 | 0.608 |
| 95 | 5.70 | 0.0511 | 0.1717 | 0.3499 | 0.0064 | 0.893 |
| 96 | 5.78 | 0.0570 | 0.1952 | 0.3996 | 0.0177 | 0.748 |
| 97 | 5.79 | 0.0530 | 0.1861 | 0.3820 | 0.0237 | 0.759 |
| 98 | 5.84 | 0.0885 | 0.2693 | 0.5415 | 0.0024 | 0.586 |
| 99 | 5.87 | 0.0576 | 0.1854 | 0.3759 | 0.0038 | 0.841 |
| 100 | 6.12 | 0.0594 | 0.1871 | 0.3782 | 0.0019 | 0.842 |
| 101 | 6.21 | 0.0488 | 0.1625 | 0.3312 | 0.0104 | 0.920 |
| 102 | 6.25 | 0.0272 | 0.0958 | 0.1963 | 0.0061 | 1.56 |
| 103 | 6.26 | 0.0666 | 0.2305 | 0.4716 | 0.0055 | 0.675 |
| 104 | 6.28 | 0.0284 | 0.1069 | 0.2210 | 0.0053 | 1.42 |
| 105 | 6.28 | 0.0693 | 0.2211 | 0.4481 | 0.0023 | 0.712 |
| 106 | 6.30 | 0.0783 | 0.2658 | 0.5426 | 0.0067 | 0.584 |
| 107 | 6.59 | 0.0810 | 0.2651 | 0.5390 | 0.0016 | 0.597 |
| 108 | 6.63 | 0.1031 | 0.3051 | 0.6116 | 0.0036 | 0.516 |
| 109 | 6.64 | 0.0955 | 0.2867 | 0.5759 | 0.0030 | 0.549 |
| 110 | 6.64 | 0.0844 | 0.2589 | 0.5231 | 0.0032 | 0.607 |
| 111 | 6.66 | 0.0572 | 0.1950 | 0.3987 | 0.0025 | 0.806 |
| 112 | 6.81 | 0.0625 | 0.2029 | 0.4125 | 0.0048 | 0.766 |
| 113 | 6.84 | 0.1508 | 0.4399 | 0.8820 | 0.0140 | 0.351 |
| 114 | 6.85 | 0.1113 | 0.3403 | 0.6866 | 0.0129 | 0.451 |
| 115 | 7.04 | 0.0393 | 0.1312 | 0.2672 | 0.0036 | 1.18 |
| 116 | 7.13 | 0.1352 | 0.4183 | 0.8450 | 0.0055 | 0.376 |
| 117 | 7.13 | 0.1519 | 0.4542 | 0.9133 | 0.0058 | 0.346 |
| 118 | 7.19 | 0.0559 | 0.1775 | 0.3600 | 0.0043 | 0.875 |
| 119 | 7.27 | 0.0595 | 0.1655 | 0.3298 | 0.0081 | 0.917 |
| 120 | 7.32 | 0.0735 | 0.2277 | 0.4597 | 0.0122 | 0.663 |
| 121 | 7.34 | 0.0886 | 0.2781 | 0.5623 | 0.0045 | 0.563 |
| 122 | 7.38 | 0.0908 | 0.2850 | 0.5764 | 0.0050 | 0.549 |
| 123 | 7.38 | 0.0636 | 0.1935 | 0.3898 | 0.0112 | 0.777 |
| 124 | 7.43 | 0.0611 | 0.1699 | 0.3384 | 0.0043 | 0.914 |
| 125 | 7.66 | 0.0578 | 0.1660 | 0.3319 | 0.0062 | 0.924 |
| 126 | 7.71 | 0.0860 | 0.2831 | 0.5775 | 0.0117 | 0.540 |
| 127 | 7.72 | 0.1540 | 0.5191 | 1.0619 | 0.0271 | 0.291 |
| 128 | 7.75 | 0.0690 | 0.1891 | 0.3757 | 0.0081 | 0.807 |
| 129 | 7.77 | 0.0960 | 0.2953 | 0.5966 | 0.0102 | 0.521 |
| 130 | 7.81 | 0.1163 | 0.3691 | 0.7496 | 0.0074 | 0.423 |
| 131 | 7.84 | 0.0673 | 0.2120 | 0.4295 | 0.0099 | 0.717 |
| 132 | 7.84 | 0.1164 | 0.3733 | 0.7583 | 0.0109 | 0.414 |
| 133 | 7.92 | 0.0400 | 0.1299 | 0.2639 | 0.0083 | 1.15 |
| 134 | 7.97 | 0.0426 | 0.1335 | 0.2702 | 0.0181 | 1.05 |
| 135 | 8.07 | 0.0799 | 0.2476 | 0.4989 | 0.0058 | 0.628 |
| 136 | 8.08 | 0.0809 | 0.2520 | 0.5079 | 0.0078 | 0.613 |
| 137 | 8.20 | 0.1360 | 0.5442 | 1.1343 | 0.0147 | 0.285 |
| 138 | 8.21 | 0.0387 | 0.1092 | 0.2178 | 0.0154 | 1.28 |
| 139 | 8.21 | 0.0604 | 0.1826 | 0.3672 | 0.0112 | 0.821 |
| 140 | 8.23 | 0.1625 | 0.6885 | 1.4433 | 0.0120 | 0.227 |
| 141 | 8.24 | 0.0832 | 0.2471 | 0.4958 | 0.0187 | 0.599 |
| 142 | 8.34 | 0.1506 | 0.5483 | 1.1315 | 0.0082 | 0.286 |
| 143 | 8.39 | 0.1261 | 0.4552 | 0.9382 | 0.0103 | 0.342 |
| 144 | 8.39 | 0.1153 | 0.4068 | 0.8362 | 0.0118 | 0.380 |
| 145 | 8.56 | 0.0871 | 0.2586 | 0.5197 | 0.0025 | 0.610 |
| 146 | 8.84 | 0.0848 | 0.2564 | 0.5169 | 0.0137 | 0.589 |
| 147 | 8.91 | 0.1507 | 0.5149 | 1.0544 | 0.0059 | 0.306 |
| 148 | 8.97 | 0.1635 | 0.6108 | 1.2628 | 0.0010 | 0.260 |
| 149 | 9.05 | 0.1288 | 0.4670 | 0.9621 | 0.0090 | 0.334 |
| 150 | 9.06 | 0.0609 | 0.1662 | 0.3304 | 0.0168 | 0.869 |
| 151 | 9.46 | 0.0759 | 0.1981 | 0.3910 | 0.0072 | 0.775 |
| 152 | 9.57 | 0.1246 | 0.3440 | 0.6839 | 0.0208 | 0.436 |
| 153 | 9.58 | 0.1319 | 0.3595 | 0.7135 | 0.0200 | 0.419 |
| 154 | 9.59 | 0.0808 | 0.2056 | 0.4042 | 0.0090 | 0.741 |
| 155 | 9.67 | 0.1111 | 0.2754 | 0.5391 | 0.0092 | 0.559 |
| 156 | 9.67 | 0.1079 | 0.2667 | 0.5219 | 0.0078 | 0.580 |
| 157 | 9.98 | 0.1108 | 0.2731 | 0.5343 | 0.0312 | 0.523 |
| 158 | 10.05 | 0.0974 | 0.2375 | 0.4639 | 0.0223 | 0.612 |
| 159 | 10.11 | 0.0944 | 0.2319 | 0.4534 | 0.0098 | 0.658 |
| 160 | 10.13 | 0.1718 | 0.4390 | 0.8623 | 0.0399 | 0.332 |
| 161 | 10.13 | 0.1649 | 0.4216 | 0.8281 | 0.0273 | 0.355 |
| 162 | 10.14 | 0.0832 | 0.2069 | 0.4052 | 0.0190 | 0.704 |
| 163 | 10.16 | 0.1036 | 0.2735 | 0.5403 | 0.0229 | 0.537 |
| 164 | 10.39 | 0.1007 | 0.2463 | 0.4809 | 0.0036 | 0.637 |
| 165 | 10.45 | 0.1061 | 0.2506 | 0.4871 | 0.0109 | 0.609 |
| 166 | 10.46 | 0.1543 | 0.3570 | 0.6920 | 0.0010 | 0.444 |
| 167 | 10.49 | 0.1160 | 0.2801 | 0.5458 | 0.0104 | 0.548 |
| 168 | 10.52 | 0.1126 | 0.2636 | 0.5115 | 0.0229 | 0.555 |
| 169 | 10.67 | 0.0931 | 0.2165 | 0.4196 | 0.0796 | 0.538 |
| 170 | 10.69 | 0.0918 | 0.2101 | 0.4064 | 0.0558 | 0.598 |
| 171 | 10.74 | 0.1047 | 0.2394 | 0.4629 | 0.0234 | 0.606 |
| 172 | 10.83 | 0.1013 | 0.2303 | 0.4451 | 0.0193 | 0.638 |
| 173 | 10.85 | 0.1009 | 0.2363 | 0.4582 | 0.0634 | 0.531 |
| 174 | 10.85 | 0.0977 | 0.2289 | 0.4440 | 0.0475 | 0.576 |
| 175 | 10.94 | 0.1592 | 0.3787 | 0.7359 | 0.0286 | 0.391 |
| 176 | 10.94 | 0.1541 | 0.3667 | 0.7127 | 0.0220 | 0.409 |
| 177 | 11.25 | 0.0739 | 0.1644 | 0.3166 | 0.0008 | 0.963 |
| 178 | 11.42 | 0.0796 | 0.1768 | 0.3403 | 0.0890 | 0.599 |
| 179 | 11.44 | 0.6032 | 1.3233 | 2.5414 | 0.0243 | 0.118 |
| 180 | 11.44 | 0.6101 | 1.3362 | 2.5654 | 0.0223 | 0.117 |
| 181 | 11.44 | 0.0748 | 0.1660 | 0.3193 | 0.0060 | 0.926 |
| 182 | 11.46 | 0.1057 | 0.2326 | 0.4470 | 0.0036 | 0.674 |
| 183 | 11.62 | 0.0653 | 0.1433 | 0.2752 | 0.0211 | 0.968 |
| 184 | 11.70 | 0.6534 | 1.4229 | 2.7285 | 0.0405 | 0.109 |
| 185 | 11.70 | 0.7538 | 1.6424 | 3.1496 | 0.0392 | 0.0946 |
| 186 | 11.86 | 0.1598 | 0.3456 | 0.6620 | 0.0396 | 0.413 |
| 187 | 11.90 | 0.1872 | 0.4028 | 0.7710 | 0.0204 | 0.376 |
| 188 | 11.95 | 0.0786 | 0.1760 | 0.3388 | 0.0061 | 0.874 |
| 189 | 12.24 | 0.6410 | 1.3655 | 2.6080 | 0.0790 | 0.110 |
| 190 | 12.31 | 0.4164 | 0.8812 | 1.6814 | 0.0204 | 0.177 |
| 191 | 12.77 | 0.2999 | 0.6100 | 1.1566 | 0.0004 | 0.261 |
| 192 | 12.78 | 0.3050 | 0.6178 | 1.1707 | 0.0000 | 0.258 |

Over the whole mesh at 300 K, with the branches numbered by frequency and the means weighted by heat capacity:

| Branch | Mean THz | Heat capacity (kJ/(m³ K)) | Mean speed (km/s) | Mean width (THz) | Particle conductivity (mW/(m K)) |
| --- | --- | --- | --- | --- | --- |
| 1 | 0.38 | 12.9 | 0.324 | 0.3001 | 0.9 |
| 2 | 0.49 | 14.0 | 0.452 | 0.2076 | 1.1 |
| 3 | 0.58 | 13.9 | 0.357 | 0.2532 | 1.6 |
| 4 | 0.63 | 14.1 | 0.374 | 0.3013 | 1.0 |
| 5 | 0.77 | 14.1 | 0.320 | 0.4426 | 3.5 |
| 6 | 0.81 | 14.1 | 0.273 | 0.5029 | 1.3 |
| 7 | 1.07 | 14.1 | 0.702 | 0.3554 | 2.2 |
| 8 | 1.14 | 14.1 | 0.463 | 0.3866 | 1.0 |
| 9 | 1.28 | 14.1 | 0.640 | 0.4127 | 1.2 |
| 10 | 1.33 | 14.1 | 0.651 | 0.4195 | 3.2 |
| 11 | 1.42 | 14.1 | 0.699 | 0.3303 | 4.2 |
| 12 | 1.47 | 14.1 | 0.464 | 0.3734 | 1.0 |
| 13 | 1.53 | 14.1 | 0.507 | 0.2619 | 1.7 |
| 14 | 1.56 | 14.1 | 0.560 | 0.2918 | 1.8 |
| 15 | 1.63 | 14.0 | 0.503 | 0.3629 | 1.3 |
| 16 | 1.68 | 14.0 | 0.549 | 0.3450 | 1.9 |
| 17 | 1.75 | 14.0 | 0.575 | 0.3193 | 1.4 |
| 18 | 1.80 | 14.0 | 0.518 | 0.3939 | 1.3 |
| 19 | 1.87 | 14.0 | 0.508 | 0.4096 | 0.8 |
| 20 | 1.91 | 14.0 | 0.465 | 0.4017 | 0.6 |
| 21 | 2.00 | 14.0 | 0.718 | 0.3780 | 2.8 |
| 22 | 2.05 | 14.0 | 0.494 | 0.4478 | 1.6 |
| 23 | 2.13 | 14.0 | 0.521 | 0.4013 | 1.4 |
| 24 | 2.16 | 14.0 | 0.405 | 0.4172 | 0.7 |
| 25 | 2.22 | 14.0 | 0.573 | 0.3852 | 1.1 |
| 26 | 2.26 | 14.0 | 0.415 | 0.3992 | 0.4 |
| 27 | 2.33 | 14.0 | 0.493 | 0.4204 | 1.0 |
| 28 | 2.36 | 14.0 | 0.406 | 0.3510 | 0.6 |
| 29 | 2.43 | 14.0 | 0.634 | 0.3589 | 1.2 |
| 30 | 2.47 | 13.9 | 0.547 | 0.4506 | 0.9 |
| 31 | 2.54 | 13.9 | 0.568 | 0.4009 | 0.9 |
| 32 | 2.58 | 13.9 | 0.477 | 0.4706 | 0.8 |
| 33 | 2.63 | 13.9 | 0.517 | 0.3661 | 0.9 |
| 34 | 2.65 | 13.9 | 0.524 | 0.3342 | 0.9 |
| 35 | 2.72 | 13.9 | 0.475 | 0.3563 | 0.6 |
| 36 | 2.75 | 13.9 | 0.544 | 0.3689 | 0.8 |
| 37 | 2.82 | 13.9 | 0.542 | 0.3124 | 0.9 |
| 38 | 2.85 | 13.9 | 0.510 | 0.3226 | 1.0 |
| 39 | 2.90 | 13.9 | 0.608 | 0.2961 | 1.5 |
| 40 | 2.92 | 13.9 | 0.599 | 0.2977 | 1.3 |
| 41 | 2.97 | 13.9 | 0.555 | 0.2668 | 1.5 |
| 42 | 3.00 | 13.9 | 0.509 | 0.3111 | 0.8 |
| 43 | 3.04 | 13.9 | 0.545 | 0.2650 | 1.2 |
| 44 | 3.08 | 13.8 | 0.573 | 0.2695 | 1.3 |
| 45 | 3.14 | 13.8 | 0.639 | 0.2526 | 2.1 |
| 46 | 3.16 | 13.8 | 0.478 | 0.2949 | 0.8 |
| 47 | 3.21 | 13.8 | 0.486 | 0.2929 | 0.8 |
| 48 | 3.26 | 13.8 | 0.547 | 0.3401 | 1.0 |
| 49 | 3.31 | 13.8 | 0.620 | 0.3294 | 2.0 |
| 50 | 3.34 | 13.8 | 0.523 | 0.3862 | 1.4 |
| 51 | 3.40 | 13.8 | 0.707 | 0.2837 | 2.2 |
| 52 | 3.44 | 13.8 | 0.524 | 0.3335 | 0.9 |
| 53 | 3.50 | 13.8 | 0.420 | 0.3085 | 0.7 |
| 54 | 3.53 | 13.8 | 0.528 | 0.3451 | 1.2 |
| 55 | 3.59 | 13.7 | 0.485 | 0.2955 | 1.3 |
| 56 | 3.62 | 13.7 | 0.321 | 0.3555 | 0.3 |
| 57 | 3.65 | 13.7 | 0.376 | 0.3276 | 0.5 |
| 58 | 3.68 | 13.7 | 0.361 | 0.3334 | 0.4 |
| 59 | 3.73 | 13.7 | 0.513 | 0.3757 | 1.2 |
| 60 | 3.76 | 13.7 | 0.434 | 0.3773 | 0.7 |
| 61 | 3.80 | 13.7 | 0.541 | 0.3517 | 0.9 |
| 62 | 3.83 | 13.7 | 0.525 | 0.3570 | 1.3 |
| 63 | 3.89 | 13.7 | 0.344 | 0.4297 | 0.4 |
| 64 | 3.91 | 13.7 | 0.386 | 0.4395 | 0.5 |
| 65 | 3.96 | 13.7 | 0.390 | 0.3791 | 0.4 |
| 66 | 4.00 | 13.7 | 0.461 | 0.3660 | 0.7 |
| 67 | 4.08 | 13.6 | 0.450 | 0.3905 | 0.5 |
| 68 | 4.11 | 13.6 | 0.466 | 0.3789 | 0.7 |
| 69 | 4.18 | 13.6 | 0.396 | 0.3333 | 0.7 |
| 70 | 4.20 | 13.6 | 0.582 | 0.3207 | 1.7 |
| 71 | 4.26 | 13.6 | 0.503 | 0.2992 | 1.5 |
| 72 | 4.30 | 13.6 | 0.529 | 0.3086 | 1.3 |
| 73 | 4.36 | 13.6 | 0.523 | 0.2998 | 1.1 |
| 74 | 4.39 | 13.6 | 0.459 | 0.2978 | 0.9 |
| 75 | 4.47 | 13.5 | 0.497 | 0.2540 | 1.2 |
| 76 | 4.51 | 13.5 | 0.546 | 0.2319 | 1.7 |
| 77 | 4.58 | 13.5 | 0.650 | 0.2541 | 1.7 |
| 78 | 4.64 | 13.5 | 0.607 | 0.2576 | 1.3 |
| 79 | 4.70 | 13.5 | 0.609 | 0.2726 | 1.2 |
| 80 | 4.74 | 13.5 | 0.724 | 0.2723 | 1.8 |
| 81 | 4.80 | 13.5 | 0.546 | 0.2741 | 1.3 |
| 82 | 4.83 | 13.4 | 0.478 | 0.2586 | 1.1 |
| 83 | 4.92 | 13.4 | 0.672 | 0.2237 | 2.8 |
| 84 | 4.96 | 13.4 | 0.873 | 0.2175 | 3.5 |
| 85 | 5.03 | 13.4 | 0.868 | 0.1977 | 4.1 |
| 86 | 5.07 | 13.4 | 0.545 | 0.1984 | 1.8 |
| 87 | 5.14 | 13.4 | 0.568 | 0.1879 | 1.9 |
| 88 | 5.18 | 13.3 | 0.748 | 0.1893 | 2.9 |
| 89 | 5.29 | 13.3 | 0.371 | 0.1912 | 0.9 |
| 90 | 5.37 | 13.3 | 0.516 | 0.2125 | 1.2 |
| 91 | 5.47 | 13.3 | 0.444 | 0.2091 | 1.3 |
| 92 | 5.53 | 13.2 | 0.570 | 0.2264 | 1.6 |
| 93 | 5.60 | 13.2 | 0.432 | 0.2134 | 1.2 |
| 94 | 5.70 | 13.2 | 0.898 | 0.2314 | 3.2 |
| 95 | 5.78 | 13.2 | 0.486 | 0.2087 | 1.1 |
| 96 | 5.80 | 13.2 | 0.582 | 0.1989 | 1.9 |
| 97 | 5.91 | 13.1 | 0.490 | 0.2223 | 1.0 |
| 98 | 5.95 | 13.1 | 0.699 | 0.2306 | 1.9 |
| 99 | 5.99 | 13.1 | 0.614 | 0.2426 | 1.4 |
| 100 | 6.06 | 13.1 | 0.442 | 0.1857 | 1.2 |
| 101 | 6.15 | 13.0 | 0.384 | 0.1996 | 0.8 |
| 102 | 6.18 | 13.0 | 0.412 | 0.2450 | 0.8 |
| 103 | 6.22 | 13.0 | 0.278 | 0.2391 | 0.3 |
| 104 | 6.26 | 13.0 | 0.461 | 0.2269 | 1.0 |
| 105 | 6.36 | 13.0 | 0.385 | 0.2249 | 1.0 |
| 106 | 6.39 | 13.0 | 0.499 | 0.2451 | 1.1 |
| 107 | 6.49 | 12.9 | 0.374 | 0.2507 | 0.6 |
| 108 | 6.57 | 12.9 | 0.352 | 0.2276 | 0.5 |
| 109 | 6.65 | 12.9 | 0.390 | 0.2547 | 0.5 |
| 110 | 6.75 | 12.8 | 0.270 | 0.2511 | 0.3 |
| 111 | 6.79 | 12.8 | 0.265 | 0.2696 | 0.4 |
| 112 | 6.85 | 12.8 | 0.298 | 0.2639 | 0.4 |
| 113 | 6.92 | 12.8 | 0.338 | 0.3059 | 0.4 |
| 114 | 6.95 | 12.8 | 0.580 | 0.2668 | 2.1 |
| 115 | 7.02 | 12.7 | 0.635 | 0.2747 | 3.0 |
| 116 | 7.06 | 12.7 | 0.360 | 0.2787 | 0.7 |
| 117 | 7.12 | 12.7 | 0.667 | 0.2601 | 2.1 |
| 118 | 7.21 | 12.7 | 0.661 | 0.2321 | 1.7 |
| 119 | 7.27 | 12.6 | 0.368 | 0.2407 | 0.6 |
| 120 | 7.32 | 12.6 | 0.473 | 0.2550 | 0.9 |
| 121 | 7.37 | 12.6 | 0.652 | 0.2215 | 1.7 |
| 122 | 7.40 | 12.6 | 0.491 | 0.2520 | 0.8 |
| 123 | 7.50 | 12.5 | 0.499 | 0.2393 | 1.2 |
| 124 | 7.53 | 12.5 | 0.279 | 0.2644 | 0.2 |
| 125 | 7.65 | 12.5 | 0.432 | 0.2843 | 0.7 |
| 126 | 7.69 | 12.5 | 0.289 | 0.3068 | 0.3 |
| 127 | 7.75 | 12.4 | 0.282 | 0.3362 | 0.3 |
| 128 | 7.79 | 12.4 | 0.311 | 0.2968 | 0.3 |
| 129 | 7.84 | 12.4 | 0.382 | 0.2900 | 0.5 |
| 130 | 7.89 | 12.4 | 0.325 | 0.2897 | 0.3 |
| 131 | 8.00 | 12.3 | 0.458 | 0.2918 | 0.9 |
| 132 | 8.07 | 12.3 | 0.418 | 0.2878 | 0.5 |
| 133 | 8.12 | 12.3 | 0.337 | 0.2617 | 0.5 |
| 134 | 8.14 | 12.3 | 0.551 | 0.3307 | 1.0 |
| 135 | 8.22 | 12.3 | 0.384 | 0.3454 | 0.4 |
| 136 | 8.24 | 12.2 | 0.380 | 0.3159 | 0.4 |
| 137 | 8.30 | 12.2 | 0.299 | 0.3640 | 0.3 |
| 138 | 8.32 | 12.2 | 0.301 | 0.3144 | 0.2 |
| 139 | 8.34 | 12.2 | 0.283 | 0.3607 | 0.2 |
| 140 | 8.36 | 12.2 | 0.330 | 0.3086 | 0.4 |
| 141 | 8.39 | 12.2 | 0.384 | 0.3186 | 0.4 |
| 142 | 8.42 | 12.2 | 0.311 | 0.3676 | 0.2 |
| 143 | 8.54 | 12.1 | 0.326 | 0.5183 | 0.2 |
| 144 | 8.56 | 12.1 | 0.323 | 0.4559 | 0.2 |
| 145 | 8.66 | 12.1 | 0.420 | 0.3929 | 0.6 |
| 146 | 8.76 | 12.0 | 0.211 | 0.5203 | 0.1 |
| 147 | 8.81 | 12.0 | 0.237 | 0.3983 | 0.1 |
| 148 | 8.83 | 12.0 | 0.257 | 0.4686 | 0.1 |
| 149 | 8.98 | 11.9 | 0.413 | 0.2344 | 0.6 |
| 150 | 9.01 | 11.9 | 0.236 | 0.2800 | 0.2 |
| 151 | 9.25 | 11.8 | 0.633 | 0.2714 | 1.6 |
| 152 | 9.30 | 11.8 | 0.536 | 0.2905 | 1.1 |
| 153 | 9.44 | 11.7 | 0.380 | 0.3248 | 0.4 |
| 154 | 9.45 | 11.7 | 0.380 | 0.3173 | 0.4 |
| 155 | 9.61 | 11.6 | 0.456 | 0.3281 | 0.6 |
| 156 | 9.63 | 11.6 | 0.479 | 0.3289 | 0.6 |
| 157 | 9.82 | 11.5 | 0.820 | 0.3056 | 2.1 |
| 158 | 9.85 | 11.5 | 0.772 | 0.2984 | 2.0 |
| 159 | 10.03 | 11.5 | 0.219 | 0.3313 | 0.1 |
| 160 | 10.04 | 11.4 | 0.345 | 0.3615 | 0.5 |
| 161 | 10.07 | 11.4 | 0.189 | 0.3826 | 0.1 |
| 162 | 10.09 | 11.4 | 0.179 | 0.3634 | 0.1 |
| 163 | 10.21 | 11.4 | 0.281 | 0.2657 | 0.4 |
| 164 | 10.26 | 11.3 | 0.341 | 0.2705 | 0.3 |
| 165 | 10.34 | 11.3 | 0.225 | 0.2653 | 0.1 |
| 166 | 10.38 | 11.3 | 0.168 | 0.2721 | 0.1 |
| 167 | 10.51 | 11.2 | 0.230 | 0.3020 | 0.1 |
| 168 | 10.55 | 11.2 | 0.176 | 0.3209 | 0.1 |
| 169 | 10.61 | 11.2 | 0.238 | 0.3129 | 0.1 |
| 170 | 10.63 | 11.2 | 0.151 | 0.3046 | 0.1 |
| 171 | 10.67 | 11.1 | 0.156 | 0.3139 | 0.1 |
| 172 | 10.72 | 11.1 | 0.183 | 0.3164 | 0.1 |
| 173 | 10.76 | 11.1 | 0.262 | 0.3096 | 0.4 |
| 174 | 10.78 | 11.1 | 0.163 | 0.3068 | 0.1 |
| 175 | 10.83 | 11.1 | 0.223 | 0.3918 | 0.1 |
| 176 | 10.84 | 11.1 | 0.312 | 0.3718 | 0.5 |
| 177 | 10.90 | 11.0 | 0.305 | 0.3629 | 0.3 |
| 178 | 10.93 | 11.0 | 0.397 | 0.3648 | 0.5 |
| 179 | 11.37 | 10.8 | 0.106 | 0.3570 | 0.0 |
| 180 | 11.42 | 10.8 | 0.106 | 0.4411 | 0.0 |
| 181 | 11.58 | 10.7 | 0.232 | 0.9253 | 0.1 |
| 182 | 11.61 | 10.7 | 0.338 | 0.9729 | 0.1 |
| 183 | 11.69 | 10.6 | 0.385 | 0.6986 | 0.2 |
| 184 | 11.72 | 10.6 | 0.295 | 0.7622 | 0.1 |
| 185 | 11.80 | 10.6 | 0.385 | 1.0531 | 0.1 |
| 186 | 11.82 | 10.6 | 0.597 | 0.9989 | 0.3 |
| 187 | 11.89 | 10.5 | 0.595 | 0.8292 | 0.3 |
| 188 | 11.98 | 10.5 | 0.160 | 0.6366 | 0.0 |
| 189 | 12.20 | 10.4 | 0.306 | 1.1121 | 0.1 |
| 190 | 12.23 | 10.4 | 0.343 | 0.9946 | 0.1 |
| 191 | 12.40 | 10.3 | 0.620 | 0.6603 | 0.4 |
| 192 | 12.42 | 10.3 | 0.618 | 0.6650 | 0.4 |

The heat capacity comes to 2.46 MJ/(m³ K), and the last column to 0.184 W/(m K). The mean mode moves at 0.46 km/s and has a width of 0.34 THz, against a mean spacing between branches of 12.77/192 = 0.066 THz. Weighted by the particle conductivity, the median speed is 1.01 km/s, the median lifetime 0.71 ps and the median mean free path 0.70 nm.

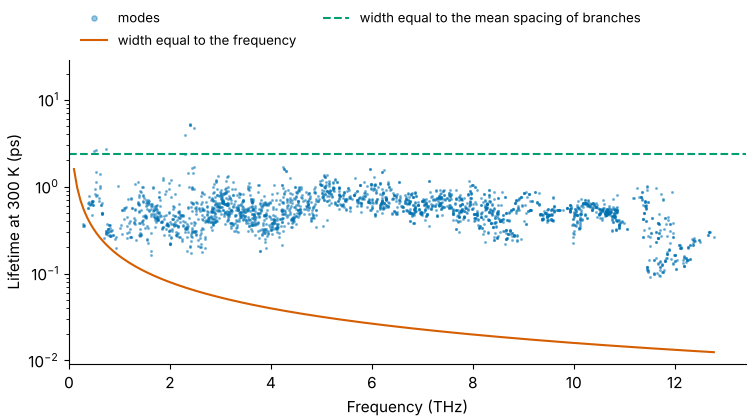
The lifetimes at 300 K of 2,500 modes of S4, picked at random from the mesh's distinct wave vectors. Modes below the dashed line overlap their neighbours, as do some above it where branches crowd. Below the solid line a mode would hardly oscillate, and 4 of those drawn lie there.

#### The conductivity

Conductivities are in W/(m K). x, y and z are the Cartesian axes in which the conventional cell's unit vectors are a = (1.000, 0.001, 0.000), b = (−0.001, 1.000, 0.020), c = (−0.006, −0.020, 1.000).

| T (K) | xx | yy | zz | yz | xz | xy | Mean as particles | Mean between branches | Mean in total | Width ÷ frequency, capped at 100%, mean by heat capacity |
| --- | --- | --- | --- | --- | --- | --- | --- | --- | --- | --- |
| 50 | 0.851 | 0.834 | 0.391 | 0.000 | −0.047 | 0.002 | 0.489 | 0.203 | 0.692 | 2.9% |
| 100 | 0.923 | 0.944 | 0.418 | 0.007 | −0.063 | 0.001 | 0.409 | 0.353 | 0.762 | 4.1% |
| 150 | 0.886 | 0.887 | 0.432 | 0.007 | −0.070 | 0.001 | 0.322 | 0.413 | 0.735 | 5.4% |
| 200 | 0.838 | 0.828 | 0.439 | 0.006 | −0.074 | 0.001 | 0.259 | 0.443 | 0.702 | 6.7% |
| 300 | 0.764 | 0.744 | 0.444 | 0.005 | −0.077 | 0.001 | 0.184 | 0.467 | 0.651 | 9.6% |
| 400 | 0.714 | 0.690 | 0.442 | 0.004 | −0.078 | 0.001 | 0.141 | 0.474 | 0.616 | 12.4% |
| 500 | 0.679 | 0.652 | 0.438 | 0.004 | −0.077 | 0.001 | 0.114 | 0.475 | 0.590 | 15.2% |
| 600 | 0.651 | 0.624 | 0.433 | 0.004 | −0.075 | 0.001 | 0.096 | 0.474 | 0.569 | 17.8% |
| 750 | 0.619 | 0.592 | 0.424 | 0.003 | −0.072 | 0.001 | 0.077 | 0.468 | 0.545 | 21.6% |
| 900 | 0.593 | 0.568 | 0.415 | 0.003 | −0.069 | 0.001 | 0.065 | 0.461 | 0.525 | 25.1% |

At 300 K the principal values are 0.426, 0.744 and 0.781, and the terms between branches give 72% of the mean. From 300 to 600 K the mean goes as T to the power −0.19, where particles with a classical heat capacity would give −1. The value at 50 K hangs on few modes, and is the least sure.

With the heat capacity C, the mean conductivity gives the diffusivity κ/C, which sets how fast a change of temperature spreads, and the effusivity √(κC), which sets how much heat a surface takes up.

| T (K) | κ (W/(m K)) | C (MJ/(m³ K)) | Diffusivity (mm²/s) | Effusivity (W √s/(m² K)) |
| --- | --- | --- | --- | --- |
| 100 | 0.762 | 1.47 | 0.517 | 1060 |
| 300 | 0.651 | 2.46 | 0.264 | 1270 |
| 600 | 0.569 | 2.64 | 0.215 | 1230 |

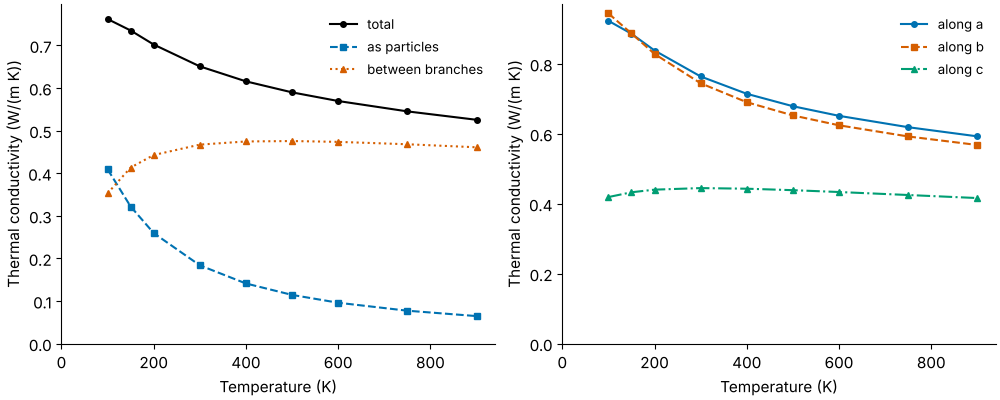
The lattice's thermal conductivity of S4, from the first run (on a mesh, with Lorentzian lines), as the mean over directions with its two parts (left), and in total along the conventional cell's axes (right).

#### Which phonons carry it

| Frequency (THz) | Particle conductivity at 300 K (mW/(m K)) |
| --- | --- |
| 0.00 to 0.64 | 9.0 |
| 0.64 to 1.28 | 9.1 |
| 1.28 to 1.92 | 14.6 |
| 1.92 to 2.56 | 13.2 |
| 2.56 to 3.20 | 15.7 |
| 3.20 to 3.83 | 16.8 |
| 3.83 to 4.47 | 12.6 |
| 4.47 to 5.11 | 21.9 |
| 5.11 to 5.75 | 14.2 |
| 5.75 to 6.39 | 12.6 |
| 6.39 to 7.03 | 4.0 |
| 7.03 to 7.67 | 15.7 |
| 7.67 to 8.31 | 5.1 |
| 8.31 to 8.95 | 4.4 |
| 8.95 to 9.59 | 5.2 |
| 9.59 to 10.23 | 4.5 |
| 10.23 to 10.86 | 1.8 |
| 10.86 to 11.50 | 1.3 |
| 11.50 to 12.14 | 1.4 |
| 12.14 to 12.78 | 0.8 |

| Mean free path up to (nm) | Share of the particle conductivity |
| --- | --- |
| 0.060 | 0.2% |
| 0.12 | 2.1% |
| 0.24 | 10.1% |
| 0.48 | 30.9% |
| 0.96 | 64.2% |
| 1.9 | 91.4% |
| 3.9 | 95.5% |
| 7.7 | 97.6% |

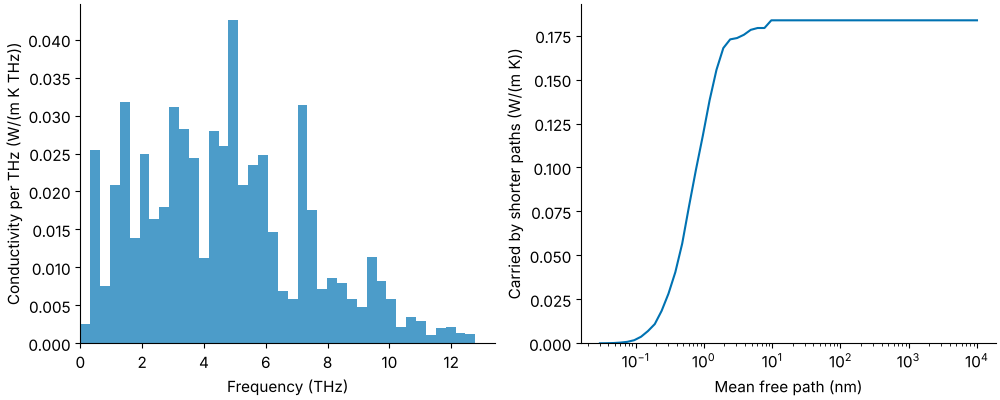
Which phonons of S4 carry the particle part of the conductivity at 300 K, by frequency (left) and accumulated over mean free path (right). Half of it comes from under 4.5 THz, and half from paths shorter than 0.70 nm.

Walls a distance L apart add a rate of about v/L to each mode. This is the mean conductivity with them, taking the terms between branches as unchanged, beside that of an isotopically pure crystal.

| T (K) | Large crystal | L = 10 nm | L = 30 nm | L = 100 nm | L = 1,000 nm | No isotopes |
| --- | --- | --- | --- | --- | --- | --- |
| 100 | 0.762 | 0.666 | 0.719 | 0.747 | 0.760 | 0.774 |
| 300 | 0.651 | 0.635 | 0.645 | 0.649 | 0.651 | 0.653 |
| 600 | 0.569 | 0.565 | 0.568 | 0.569 | 0.569 | 0.570 |

#### Convergence

At 300 K, as means over directions in W/(m K):

| Run | Wave vectors | Range of the constants (Å) | As particles | Between branches | Total |
| --- | --- | --- | --- | --- | --- |
| Main | 84 | 5.46 | 0.184 | 0.467 | 0.651 |
| Coarser mesh | 24 | 5.46 | 0.160 | 0.479 | 0.639 |
| Coarser mesh and shorter range | 24 | 4.47 | 0.161 | 0.479 | 0.641 |

The bar below also uses the test against r²SCAN+rVV10 that was made for the thermal expansion, in which the potential's harmonic forces were 1.00 times DFT's, and its anharmonic ones 0.97 times.

The runs' differences give an error bar on the mean at 300 K. Where the finer mesh gives more, what a mesh misses is taken to go as its spacing. The particle part goes as the harmonic constants to the power 3.5, over the square of the cubic ones, and the coherence roughly as the root of the harmonic ones. Scaling each set to match DFT's forces gives the last two rows.

| Source | Arithmetic | Change (W/(m K)) |
| --- | --- | --- |
| Mesh, carried on to an endless one | (0.651 − 0.639)/(∛(84/24) − 1) | 0.023 |
| Range of the constants | 0.641 − 0.639 | 0.002 |
| The potential against DFT, in the particle part | 0.184 × (0.97²/1.00^3.5 − 1) | −0.011 |
| The potential against DFT, in the coherence | 0.467 × (1/√1.00 − 1) | 0.000 |

The root of the sum of their squares is 0.026 W/(m K).

A finite mesh misses the longest sound waves, and relaxation times treat collisions that keep the crystal momentum as if they resisted the flow. Both tend to make the value too low, and leaving out four-phonon scattering and defects makes it too high.

### The polymorph's values

At 300 K the mean is 0.65 ± 0.03 W/(m K). That bar is the mean's alone, and covers the mesh and the range of the third-order constants, and the potential's difference from DFT. It doesn't cover the harmonic supercell's size, four-phonon scattering, the shift of frequencies with temperature or defects, which may matter more.

At 300 K S4 conducts 0.764, 0.744 and 0.445 W/(m K) along its conventional axes a, b and c. Half of its particle part comes from mean free paths under 0.70 nm, and grains of 30 nm would bring the mean down to 0.645 W/(m K).

In S4 the modes' widths at 300 K average 10% of their frequencies, counting none as over 100%, and modes wider than their frequency hold 0.2% of the heat capacity. The theory takes the widths to be small, so the value is far rougher than its bar. This is the lattice's part alone. If it is a metal, as in the DFT that relaxed it, the electrons carry heat too and scatter the phonons, and both are left out. For these phonons DFT's structure of S4 was relaxed afresh in the learned potential, which changed it by 0.2% in volume and up to 0.53 Å in an atom's place. The phonons are those of the result, which can differ from the search's structure too. With the force constants interpolated between the supercell's own wave vectors, S4 has imaginary modes down to 0.20i THz, which are left out of any sum that meets them. At q = (1/2, 0, −1/4) in the conventional cell's reciprocal axes, interpolation gives 0.20i THz, and a supercell that holds that wave vector gives 0.19i THz. So the potential has a weak instability there, and values that hang on the lowest modes are unsure. In S4 40% of the rms force at 600 K isn't harmonic, so its values at that temperature and above are rough. For In in S4 48% of the rms force isn't harmonic at 300 K, so that element's motion is rough from there. No separate long-range electric term is added to the phonons, so the splitting of longitudinal from transverse optical modes is missing at Γ and rough near it. The values are for a perfect crystal, and assume that the phase survives at each temperature.



Further known sources of error: the mesh of k-points or wave vectors.

## Inelastic neutron scattering of polymorph S4

The phonons here are calculated in the learned interatomic potential that was used for the structure search.

A neutron that creates a phonon loses that phonon's energy, so the scattering at each momentum transfer Q maps the spectrum. For one mode of angular frequency ω and eigenvector e, the strength is |Σ b·exp(−Q·U·Q/2)·(Q·e)/√m|²·(n + 1)·ħ/(2ω). Σ runs over the primitive cell's N atoms, b is the natural element's coherent scattering length in pymatgen's table, U the atom's mean square displacement, m its mass and n the mode's occupation. The dynamical matrix is taken at Q with the atoms' positions in its phases, so e already holds the phase factor through which the atoms interfere. S(Q, E) is the sum of the strengths in an energy bin, averaged over the directions of Q, and divided by N and by the bin's width. Modes under 0.1 THz are left out.

### Polymorph S4

The phonons are the learned potential's, from a supercell of 2560 atoms. In each of 40 shells of Q, 0.25 1/Å thick, 100 vectors were drawn at random. The table gives S(Q, E) in thousandths of fm² per meV and atom, averaged over ranges of Q in 1/Å. Empty rows are skipped. Below the optical modes the scattering comes from few of the vectors, and is the least sure. Warming fills the low modes, but its thermal factor also weakens every one-phonon line, so the warm spectrum can lie under the cold one at high energies.

| Energy (meV) | 20 K, Q 0 to 2 | 20 K, Q 2 to 4 | 20 K, Q 4 to 6 | 20 K, Q 6 to 8 | 20 K, Q 8 to 10 | 300 K, Q 2 to 10 |
| --- | --- | --- | --- | --- | --- | --- |
| 0.0 to 1.4 | 0.4 | 11.9 | 38.6 | 40.4 | 49.6 | 169.6 |
| 1.4 to 2.7 | 1.2 | 28.2 | 69.2 | 131.5 | 180.6 | 250.3 |
| 2.7 to 4.1 | 1.0 | 13.5 | 37.8 | 73.1 | 98.3 | 170.3 |
| 4.1 to 5.5 | 0.9 | 16.2 | 52.7 | 75.7 | 127.5 | 217.7 |
| 5.5 to 6.9 | 1.8 | 24.5 | 70.8 | 113.9 | 194.3 | 262.9 |
| 6.9 to 8.2 | 1.5 | 25.2 | 65.9 | 109.0 | 183.9 | 235.5 |
| 8.2 to 9.6 | 2.3 | 37.1 | 90.3 | 148.2 | 251.0 | 279.9 |
| 9.6 to 11.0 | 2.0 | 34.1 | 75.6 | 133.3 | 217.8 | 232.8 |
| 11.0 to 12.4 | 2.0 | 43.5 | 98.5 | 189.8 | 296.4 | 295.4 |
| 12.4 to 13.7 | 2.6 | 45.6 | 112.9 | 183.4 | 315.8 | 290.8 |
| 13.7 to 15.1 | 2.7 | 46.3 | 109.4 | 181.1 | 315.8 | 270.4 |
| 15.1 to 16.5 | 2.7 | 48.5 | 111.3 | 184.3 | 308.0 | 255.0 |
| 16.5 to 17.8 | 2.2 | 35.5 | 85.1 | 147.6 | 229.5 | 182.3 |
| 17.8 to 19.2 | 2.2 | 30.9 | 69.7 | 128.1 | 201.4 | 151.1 |
| 19.2 to 20.6 | 2.1 | 27.6 | 62.1 | 126.1 | 191.9 | 136.6 |
| 20.6 to 22.0 | 2.0 | 24.8 | 56.1 | 104.4 | 173.7 | 117.9 |
| 22.0 to 23.3 | 1.9 | 20.0 | 45.2 | 88.4 | 153.5 | 97.6 |
| 23.3 to 24.7 | 2.0 | 21.9 | 49.0 | 95.3 | 139.7 | 94.0 |
| 24.7 to 26.1 | 2.6 | 25.9 | 63.7 | 112.5 | 185.3 | 115.4 |
| 26.1 to 27.5 | 1.7 | 13.3 | 32.6 | 61.5 | 96.8 | 58.7 |
| 27.5 to 28.8 | 1.9 | 17.7 | 43.9 | 79.6 | 110.9 | 71.7 |
| 28.8 to 30.2 | 2.1 | 15.8 | 43.2 | 84.7 | 118.7 | 72.8 |
| 30.2 to 31.6 | 1.8 | 12.5 | 36.7 | 66.2 | 106.8 | 60.2 |
| 31.6 to 32.9 | 2.5 | 14.3 | 41.3 | 73.6 | 106.8 | 63.0 |
| 32.9 to 34.3 | 1.9 | 13.2 | 35.3 | 71.2 | 103.4 | 58.7 |
| 34.3 to 35.7 | 2.6 | 13.4 | 37.2 | 73.0 | 105.2 | 58.9 |
| 35.7 to 37.1 | 2.7 | 8.9 | 25.0 | 52.2 | 78.9 | 41.5 |
| 37.1 to 38.4 | 1.1 | 3.4 | 12.1 | 20.2 | 33.5 | 17.5 |
| 38.4 to 39.8 | 2.0 | 6.7 | 19.8 | 41.4 | 57.5 | 30.9 |
| 39.8 to 41.2 | 0.8 | 2.8 | 8.6 | 16.1 | 25.1 | 12.9 |
| 41.2 to 42.6 | 2.9 | 7.5 | 26.9 | 51.4 | 76.8 | 38.8 |
| 42.6 to 43.9 | 1.8 | 6.5 | 20.6 | 38.5 | 56.1 | 29.0 |
| 43.9 to 45.3 | 3.8 | 7.8 | 29.4 | 61.8 | 83.6 | 42.7 |
| 45.3 to 46.7 | 0.2 | 0.7 | 1.9 | 3.5 | 4.1 | 2.4 |
| 46.7 to 48.0 | 1.1 | 3.8 | 12.4 | 22.7 | 34.6 | 17.4 |
| 48.0 to 49.4 | 2.2 | 4.3 | 16.2 | 30.7 | 45.8 | 22.3 |
| 49.4 to 50.8 | 1.5 | 3.2 | 11.9 | 22.5 | 29.4 | 15.6 |
| 50.8 to 52.2 | 0.9 | 1.2 | 5.3 | 10.6 | 12.8 | 6.9 |
| 52.2 to 53.5 | 0.3 | 0.2 | 1.2 | 4.1 | 4.9 | 2.4 |

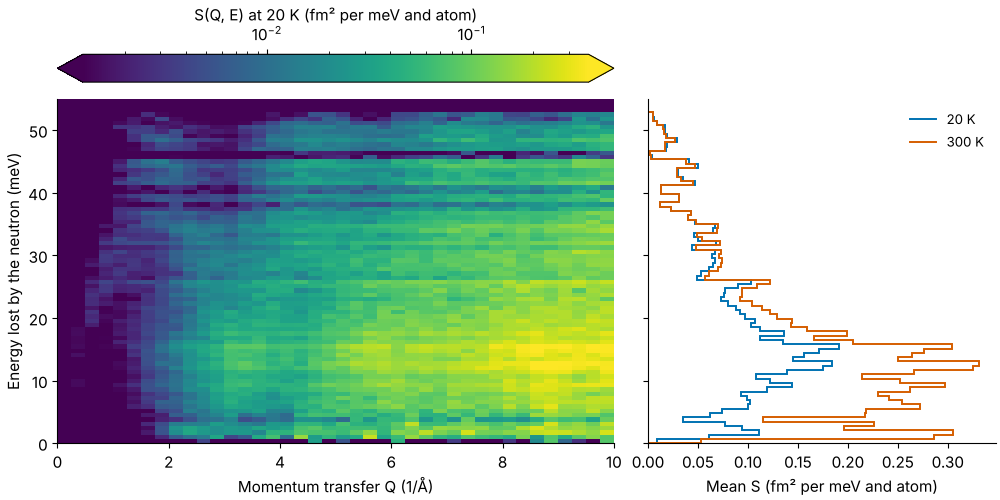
The coherent one-phonon scattering by a powder of S4 at 20 K (left, on a logarithmic scale), and its mean over Q from 2 to 10 1/Å at two temperatures (right). The speckle comes from sampling 100 vectors in each shell of Q.

These are the peaks of the mean spectrum at 20 K. A peak is a bin, 0.69 meV wide, that stands over three combined standard errors above the dip between it and any higher one. The search starts after the first bin that lies wholly above 0.1 THz, and at most the ten highest are listed.

| Energy (meV) | THz | S (fm² per meV and atom) | Standard error of S over ten batches of directions |
| --- | --- | --- | --- |
| 1.7 | 0.41 | 0.1107 | ±0.0068 |
| 9.3 | 2.24 | 0.1440 | ±0.0031 |
| 12.7 | 3.07 | 0.1839 | ±0.0070 |
| 15.4 | 3.73 | 0.1913 | ±0.0047 |
| 17.5 | 4.23 | 0.1364 | ±0.0026 |
| 25.7 | 6.22 | 0.1035 | ±0.0023 |
| 29.2 | 7.05 | 0.0668 | ±0.0024 |
| 31.9 | 7.72 | 0.0676 | ±0.0016 |
| 34.7 | 8.38 | 0.0672 | ±0.0021 |
| 44.3 | 10.71 | 0.0499 | ±0.0017 |

### Limits

As a test, six supercells were drawn from the harmonic phonons' own distribution of displacements, with zero-point motion. This is the rms force that the harmonic constants miss in them, as a share of the whole, at the first of 100, 300 and 600 K where it passes 40%. The test's supercell is smaller than the phonons', and has harmonic constants of its own. A large share need not shift an element's mean frequency much.

| T (K) | All atoms of S4 | Si | Ni | In |
| --- | --- | --- | --- | --- |
| 300 | 30% | 27% | 26% | 48% |
| 600 | 40% | 36% | 35% | 58% |

The bars cover the sampling alone. Incoherent scattering, absorption, scattering by several phonons and the modes' widths are left out, as is which Q and E an instrument can reach. For these phonons DFT's structure of S4 was relaxed afresh in the learned potential, which changed it by 0.2% in volume and up to 0.53 Å in an atom's place. The phonons are those of the result, which can differ from the search's structure too. With the force constants interpolated between the supercell's own wave vectors, S4 has imaginary modes down to 0.20i THz, which are left out of any sum that meets them. At q = (1/2, 0, −1/4) in the conventional cell's reciprocal axes, interpolation gives 0.20i THz, and a supercell that holds that wave vector gives 0.19i THz. So the potential has a weak instability there, and values that hang on the lowest modes are unsure. In S4 40% of the rms force at 600 K isn't harmonic, so its values at that temperature and above are rough. For In in S4 48% of the rms force isn't harmonic at 300 K, so that element's motion is rough from there. No separate long-range electric term is added to the phonons, so the splitting of longitudinal from transverse optical modes is missing at Γ and rough near it. Neutrons are strongly absorbed by natural In, and that absorption is left out.

## Powder patterns and thermal motion of polymorph S4

DFT here is VASP in r²SCAN+rVV10.

The phonons here are calculated in the learned interatomic potential that was used for the structure search.

A powder pattern is how a laboratory would recognise the phase. The lines' places follow from the cell by Bragg's law, λ = 2d sin θ, and their strengths from the structure factor F = Σ f·exp(−2π² g·U·g)·exp(2πi g·r), summed over the atoms. Here g is the reciprocal vector of length 1/d, r an atom's place, U its tensor of mean square displacements, and f its scattering strength. For X-rays f starts at the atomic number and falls with sin θ/λ, and for neutrons it's a fixed length, which doesn't grow with the atomic number. Both come from standard tables for neutral, natural atoms. The wavelength is set to λ = 1.5406 Å (copper Kα₁) throughout.

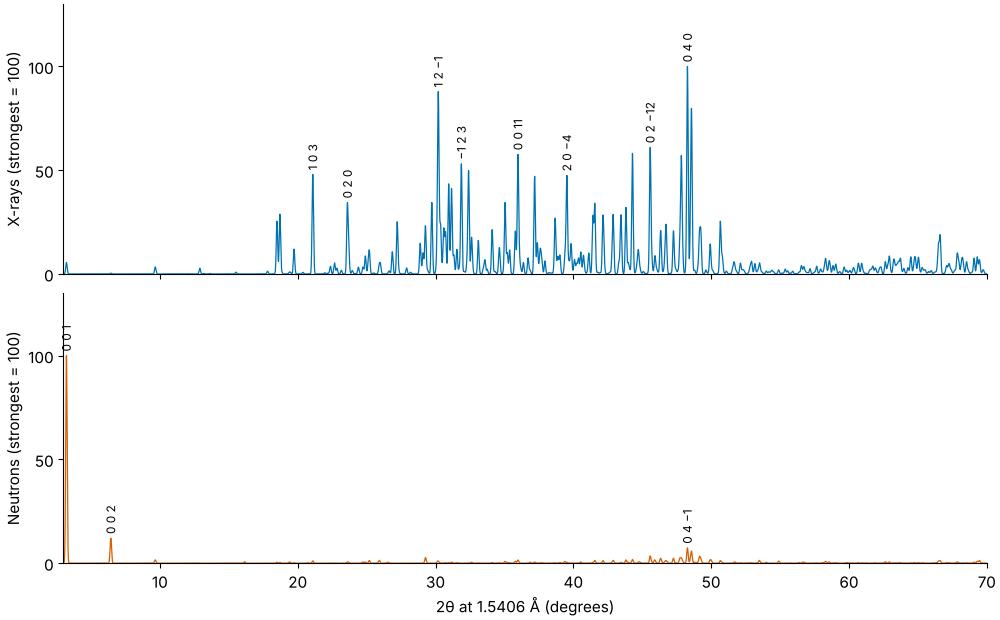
The calculated powder pattern of S4, for X-rays (top) and neutrons (bottom). Lines are given a full width of 0.12°, and some strong peaks are labelled, in the conventional cell of S4, by the reflection that adds the most at their top.

### Polymorph S4

DFT's static cell, in P1, has a = 4.785, b = 7.506 and c = 27.179 Å, with α = 92.3°, β = 90.3° and γ = 90.1°. The thermal strain comes from the learned potential's phonons in twelve strained cells. To first order it is the elastic compliance times Σ E·γ/V, where E is a mode's energy with its zero-point part, γ its Grüneisen tensor and V the volume. At 300 K that gives 0.19%, 0.43% and 1.04% along a, b and c. The cell then has a = 4.795, b = 7.539 and c = 27.463 Å, with α = 92.2°, β = 91.2° and γ = 90.0°, which is 1.7% larger in volume. The fractional coordinates are left as DFT's.

#### Thermal motion

An atom of mass m has U = Σ E·e·e*/(m·ω²), averaged over the mesh's wave vectors and summed over the branches, where E is a mode's energy with its zero-point part and e the atom's part of its eigenvector. These come from the learned potential's harmonic phonons, on a mesh of 14×8×2. A finite mesh misses a little of the longest waves' motion. At 300 K the distinct sites have the following, in Å², with B = 8π²U for the mean.

| Element and Wyckoff letter | x | y | z | Least U | Middle | Greatest | Mean U | B |
| --- | --- | --- | --- | --- | --- | --- | --- | --- |
| Si a | 0.7109 | 0.9642 | 0.3558 | 0.0042 | 0.0074 | 0.0099 | 0.0072 | 0.57 |
| Si a | 0.2671 | 0.5030 | 0.6403 | 0.0042 | 0.0074 | 0.0099 | 0.0072 | 0.57 |
| Si a | 0.7580 | 0.2468 | 0.5927 | 0.0050 | 0.0066 | 0.0073 | 0.0063 | 0.50 |
| Si a | 0.2201 | 0.2208 | 0.4033 | 0.0050 | 0.0066 | 0.0073 | 0.0063 | 0.50 |
| Si a | 0.9641 | 0.9781 | 0.4527 | 0.0060 | 0.0060 | 0.0065 | 0.0061 | 0.48 |
| Si a | 0.0137 | 0.4895 | 0.5434 | 0.0060 | 0.0060 | 0.0065 | 0.0061 | 0.48 |
| Si a | 0.7450 | 0.5111 | 0.6960 | 0.0041 | 0.0074 | 0.0121 | 0.0079 | 0.62 |
| Si a | 0.2332 | 0.9557 | 0.3000 | 0.0042 | 0.0074 | 0.0121 | 0.0079 | 0.62 |
| Si a | 0.6851 | 0.1980 | 0.2535 | 0.0051 | 0.0068 | 0.0069 | 0.0063 | 0.50 |
| Si a | 0.2937 | 0.2681 | 0.7426 | 0.0051 | 0.0068 | 0.0069 | 0.0063 | 0.50 |
| Si a | 0.0160 | 0.5241 | 0.7859 | 0.0064 | 0.0066 | 0.0101 | 0.0077 | 0.61 |
| Si a | 0.9626 | 0.9421 | 0.2101 | 0.0064 | 0.0066 | 0.0101 | 0.0077 | 0.61 |
| Si a | 0.7095 | 0.4637 | 0.3559 | 0.0042 | 0.0074 | 0.0099 | 0.0072 | 0.57 |
| Si a | 0.2683 | 0.0034 | 0.6402 | 0.0042 | 0.0074 | 0.0099 | 0.0072 | 0.57 |
| Si a | 0.7583 | 0.7471 | 0.5925 | 0.0050 | 0.0066 | 0.0073 | 0.0063 | 0.50 |
| Si a | 0.2194 | 0.7203 | 0.4037 | 0.0050 | 0.0066 | 0.0073 | 0.0063 | 0.50 |
| Si a | 0.9635 | 0.4774 | 0.4528 | 0.0060 | 0.0060 | 0.0065 | 0.0061 | 0.48 |
| Si a | 0.0141 | 0.9901 | 0.5434 | 0.0060 | 0.0060 | 0.0065 | 0.0061 | 0.48 |
| Si a | 0.7417 | 0.0113 | 0.6961 | 0.0041 | 0.0075 | 0.0123 | 0.0080 | 0.63 |
| Si a | 0.2364 | 0.4556 | 0.3000 | 0.0041 | 0.0075 | 0.0123 | 0.0080 | 0.63 |
| Si a | 0.6871 | 0.6998 | 0.2541 | 0.0051 | 0.0068 | 0.0069 | 0.0063 | 0.50 |
| Si a | 0.2915 | 0.7671 | 0.7421 | 0.0051 | 0.0068 | 0.0069 | 0.0063 | 0.50 |
| Si a | 0.0145 | 0.0240 | 0.7840 | 0.0063 | 0.0067 | 0.0104 | 0.0078 | 0.61 |
| Si a | 0.9642 | 0.4425 | 0.2121 | 0.0063 | 0.0067 | 0.0104 | 0.0078 | 0.61 |
| Ni a | 0.7561 | 0.2224 | 0.4139 | 0.0052 | 0.0063 | 0.0071 | 0.0062 | 0.49 |
| Ni a | 0.2215 | 0.2452 | 0.5821 | 0.0052 | 0.0063 | 0.0071 | 0.0062 | 0.49 |
| Ni a | 0.4656 | 0.2096 | 0.3304 | 0.0036 | 0.0086 | 0.0097 | 0.0073 | 0.57 |
| Ni a | 0.9641 | 0.2104 | 0.3282 | 0.0036 | 0.0058 | 0.0097 | 0.0064 | 0.50 |
| Ni a | 0.5366 | 0.4927 | 0.5643 | 0.0050 | 0.0062 | 0.0103 | 0.0072 | 0.57 |
| Ni a | 0.4409 | 0.9749 | 0.4318 | 0.0050 | 0.0063 | 0.0103 | 0.0072 | 0.57 |
| Ni a | 0.8047 | 0.2691 | 0.7508 | 0.0056 | 0.0072 | 0.0079 | 0.0069 | 0.54 |
| Ni a | 0.1738 | 0.1971 | 0.2453 | 0.0056 | 0.0072 | 0.0079 | 0.0069 | 0.54 |
| Ni a | 0.5126 | 0.2573 | 0.6656 | 0.0036 | 0.0086 | 0.0097 | 0.0073 | 0.57 |
| Ni a | 0.0141 | 0.2567 | 0.6679 | 0.0036 | 0.0058 | 0.0097 | 0.0064 | 0.50 |
| Ni a | 0.4837 | 0.9423 | 0.2179 | 0.0061 | 0.0067 | 0.0183 | 0.0104 | 0.82 |
| Ni a | 0.4947 | 0.5239 | 0.7780 | 0.0061 | 0.0067 | 0.0183 | 0.0104 | 0.82 |
| Ni a | 0.7561 | 0.7226 | 0.4144 | 0.0052 | 0.0063 | 0.0071 | 0.0062 | 0.49 |
| Ni a | 0.2216 | 0.7450 | 0.5818 | 0.0052 | 0.0063 | 0.0071 | 0.0062 | 0.49 |
| Ni a | 0.4650 | 0.7106 | 0.3311 | 0.0036 | 0.0086 | 0.0097 | 0.0073 | 0.57 |
| Ni a | 0.9632 | 0.7101 | 0.3289 | 0.0036 | 0.0058 | 0.0097 | 0.0064 | 0.50 |
| Ni a | 0.5367 | 0.9931 | 0.5642 | 0.0050 | 0.0062 | 0.0103 | 0.0072 | 0.57 |
| Ni a | 0.4411 | 0.4745 | 0.4320 | 0.0050 | 0.0063 | 0.0103 | 0.0072 | 0.57 |
| Ni a | 0.8027 | 0.7690 | 0.7494 | 0.0056 | 0.0072 | 0.0079 | 0.0069 | 0.55 |
| Ni a | 0.1758 | 0.6975 | 0.2468 | 0.0056 | 0.0072 | 0.0079 | 0.0069 | 0.55 |
| Ni a | 0.5128 | 0.7564 | 0.6652 | 0.0036 | 0.0086 | 0.0097 | 0.0073 | 0.57 |
| Ni a | 0.0146 | 0.7571 | 0.6673 | 0.0036 | 0.0058 | 0.0097 | 0.0064 | 0.50 |
| Ni a | 0.4868 | 0.4449 | 0.2174 | 0.0061 | 0.0067 | 0.0191 | 0.0106 | 0.84 |
| Ni a | 0.4920 | 0.0218 | 0.7791 | 0.0061 | 0.0067 | 0.0191 | 0.0106 | 0.84 |
| In a | 0.4889 | 0.2336 | 0.4981 | 0.0044 | 0.0089 | 0.0103 | 0.0078 | 0.62 |
| In a | 0.8162 | 0.7043 | 0.9531 | 0.0145 | 0.0696 | 0.0736 | 0.0526 | 4.15 |
| In a | 0.1672 | 0.7622 | 0.0432 | 0.0145 | 0.0700 | 0.0737 | 0.0527 | 4.16 |
| In a | 0.0285 | 0.1744 | 0.0525 | 0.0144 | 0.0688 | 0.0737 | 0.0523 | 4.13 |
| In a | 0.3051 | 0.1890 | 0.1503 | 0.0081 | 0.0142 | 0.0234 | 0.0152 | 1.20 |
| In a | 0.2609 | 0.5525 | 0.8805 | 0.0184 | 0.0201 | 0.0429 | 0.0272 | 2.14 |
| In a | 0.6754 | 0.2779 | 0.8458 | 0.0081 | 0.0142 | 0.0233 | 0.0152 | 1.20 |
| In a | 0.7189 | 0.9137 | 0.1154 | 0.0184 | 0.0201 | 0.0430 | 0.0272 | 2.15 |
| In a | 0.4864 | 0.0291 | 0.9816 | 0.0455 | 0.0618 | 0.1124 | 0.0733 | 5.78 |
| In a | 0.4889 | 0.7340 | 0.4981 | 0.0044 | 0.0088 | 0.0103 | 0.0078 | 0.62 |
| In a | 0.9529 | 0.2920 | 0.9436 | 0.0144 | 0.0690 | 0.0738 | 0.0524 | 4.14 |
| In a | 0.4949 | 0.4370 | 0.0143 | 0.0453 | 0.0620 | 0.1124 | 0.0732 | 5.78 |
| In a | 0.2627 | 0.6796 | 0.1503 | 0.0083 | 0.0142 | 0.0234 | 0.0153 | 1.21 |
| In a | 0.2343 | 0.0129 | 0.8787 | 0.0187 | 0.0226 | 0.0403 | 0.0272 | 2.15 |
| In a | 0.7173 | 0.7864 | 0.8460 | 0.0082 | 0.0142 | 0.0233 | 0.0153 | 1.21 |
| In a | 0.7458 | 0.4535 | 0.1173 | 0.0187 | 0.0226 | 0.0404 | 0.0273 | 2.15 |

| T (K) | Mean U of Si | Mean U of Ni | Mean U of In |
| --- | --- | --- | --- |
| 0 | 0.0025 | 0.0019 | 0.0025 |
| 100 | 0.0033 | 0.0030 | 0.0116 |
| 200 | 0.0050 | 0.0051 | 0.0227 |
| 300 | 0.0069 | 0.0074 | 0.0339 |
| 400 | 0.0090 | 0.0097 | 0.0451 |
| 600 | 0.0132 | 0.0145 | 0.0676 |
| 900 | 0.0196 | 0.0216 | 0.1013 |

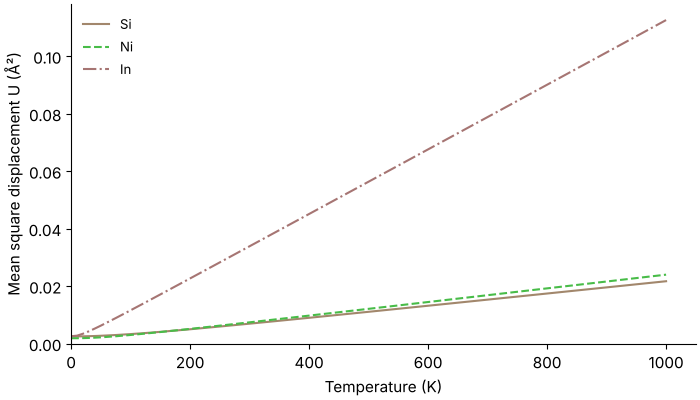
The harmonic mean square displacement along one direction in S4, averaged over directions and over each element's atoms. What remains at 0 K is zero-point motion.

#### The strongest X-ray line, worked through

For 2 2 5, d = 1.8727 Å, so 2θ = 48.58° and sin θ/λ = 0.2670 per Å. Each element's sum is over its atoms in the calculated cell of 64, and holds their phases and thermal factors.

| Element | f (electrons) | Sum, real part | Imaginary part |
| --- | --- | --- | --- |
| Si | 8.63 | 14.932 | −6.416 |
| Ni | 19.82 | 19.818 | −8.511 |
| In | 35.83 | 6.519 | −2.731 |

Adding f times each sum gives |F| = 820.9 electrons. The line's strength is |F|² times the number of equivalent reflections, 2, times the Lorentz and polarisation factor (1 + cos²2θ)/(sin²θ·cos θ) = 9.3. Neutrons have the same form without the factor 1 + cos²2θ.

#### Lines

From 2θ = 3.1° to 70°, 337 distinct reflections reach 1% of the strongest for X-rays or for neutrons. These are the 150 strongest. Reflections that overlap are listed apart.

| h k l | d (Å) | 2θ (°) | Equivalents | X-ray F (electrons) | X-ray strength (strongest = 100) | Neutron F (fm) | Neutron strength (strongest = 100) |
| --- | --- | --- | --- | --- | --- | --- | --- |
| 0 0 1 | 27.4357 | 3.22 | 2 | 14.6 | 8.6 | 110.8 | 100.0 |
| 0 0 2 | 13.7178 | 6.44 | 2 | 7.8 | 0.6 | 76.9 | 12.0 |
| 0 0 3 | 9.1452 | 9.66 | 2 | 34.2 | 5.2 | 41.5 | 1.6 |
| 1 0 0 | 4.7934 | 18.50 | 2 | 181.8 | 39.2 | 42.8 | 0.5 |
| 1 0 −1 | 4.7392 | 18.71 | 2 | 195.9 | 44.5 | 40.9 | 0.4 |
| 1 0 2 | 4.4951 | 19.73 | 2 | 133.4 | 18.5 | 26.2 | 0.2 |
| 1 0 3 | 4.2085 | 21.09 | 2 | 286.4 | 74.1 | 75.9 | 1.1 |
| 1 0 −4 | 3.9693 | 22.38 | 2 | 77.5 | 4.8 | 9.9 | 0.0 |
| 0 0 7 | 3.9194 | 22.67 | 2 | 102.8 | 8.2 | 6.1 | 0.0 |
| 0 2 0 | 3.7666 | 23.60 | 2 | 264.4 | 50.0 | 62.4 | 0.6 |
| 0 2 −1 | 3.7512 | 23.70 | 2 | 155.3 | 17.1 | 46.7 | 0.3 |
| 1 1 3 | 3.6445 | 24.40 | 2 | 85.6 | 4.9 | 7.7 | 0.0 |
| 0 2 2 | 3.5969 | 24.73 | 2 | 88.7 | 5.1 | 64.8 | 0.6 |
| 1 0 5 | 3.5721 | 24.91 | 2 | 144.9 | 13.4 | 62.9 | 0.6 |
| 1 1 −4 | 3.5427 | 25.12 | 2 | 105.3 | 7.0 | 9.3 | 0.0 |
| 0 2 −3 | 3.5312 | 25.20 | 2 | 158.8 | 15.7 | 96.9 | 1.3 |
| 0 2 3 | 3.4363 | 25.91 | 2 | 96.5 | 5.5 | 93.4 | 1.1 |
| 1 1 4 | 3.4242 | 26.00 | 2 | 100.0 | 5.8 | 10.0 | 0.0 |
| 1 1 −5 | 3.3162 | 26.86 | 2 | 174.1 | 16.5 | 15.6 | 0.0 |
| 1 0 6 | 3.2736 | 27.22 | 2 | 270.2 | 38.7 | 9.2 | 0.0 |
| 1 1 5 | 3.1953 | 27.90 | 2 | 94.6 | 4.5 | 9.2 | 0.0 |
| 1 1 −6 | 3.0884 | 28.89 | 2 | 220.6 | 22.7 | 21.7 | 0.1 |
| 1 0 −7 | 3.0667 | 29.09 | 2 | 182.3 | 15.3 | 14.4 | 0.0 |
| 0 2 5 | 3.0508 | 29.25 | 2 | 163.0 | 12.1 | 52.6 | 0.3 |
| 0 0 9 | 3.0484 | 29.27 | 2 | 232.7 | 24.6 | 153.9 | 2.5 |
| 1 0 7 | 3.0027 | 29.73 | 2 | 348.0 | 53.1 | 29.4 | 0.1 |
| 0 2 −6 | 2.9641 | 30.13 | 2 | 163.3 | 11.4 | 38.0 | 0.1 |
| 1 2 0 | 2.9595 | 30.17 | 2 | 335.3 | 47.8 | 85.7 | 0.7 |
| 1 2 −1 | 2.9562 | 30.21 | 2 | 432.6 | 79.4 | 15.5 | 0.0 |
| 1 −2 1 | 2.9521 | 30.25 | 2 | 210.8 | 18.8 | 58.2 | 0.3 |
| −1 2 1 | 2.9413 | 30.36 | 2 | 288.2 | 34.8 | 24.5 | 0.1 |
| 1 2 −2 | 2.9194 | 30.60 | 2 | 281.4 | 32.7 | 26.9 | 0.1 |
| 1 −2 2 | 2.9073 | 30.73 | 2 | 271.3 | 30.1 | 51.2 | 0.2 |
| −1 2 2 | 2.8868 | 30.95 | 2 | 408.3 | 67.1 | 55.0 | 0.3 |
| 1 1 −7 | 2.8699 | 31.14 | 2 | 220.3 | 19.3 | 23.3 | 0.1 |
| 1 2 2 | 2.8673 | 31.17 | 2 | 340.3 | 45.9 | 72.6 | 0.5 |
| 0 2 6 | 2.8536 | 31.32 | 2 | 134.8 | 7.1 | 4.6 | 0.0 |
| 1 2 −3 | 2.8525 | 31.33 | 2 | 132.3 | 6.9 | 19.8 | 0.0 |
| 1 −2 3 | 2.8337 | 31.55 | 2 | 218.0 | 18.4 | 54.1 | 0.3 |
| −1 2 3 | 2.8054 | 31.87 | 2 | 464.9 | 81.7 | 0.6 | 0.0 |
| 0 2 −7 | 2.7698 | 32.29 | 2 | 157.1 | 9.1 | 4.5 | 0.0 |
| 1 0 8 | 2.7612 | 32.40 | 2 | 439.6 | 70.5 | 23.1 | 0.0 |
| 0 0 10 | 2.7436 | 32.61 | 2 | 268.7 | 26.0 | 74.8 | 0.5 |
| −1 2 4 | 2.7039 | 33.10 | 2 | 267.9 | 25.0 | 37.9 | 0.1 |
| 1 1 −8 | 2.6665 | 33.58 | 2 | 174.1 | 10.2 | 18.2 | 0.0 |
| 1 −2 5 | 2.6266 | 34.11 | 2 | 317.2 | 32.8 | 63.0 | 0.3 |
| −1 2 5 | 2.5893 | 34.61 | 2 | 206.0 | 13.4 | 48.0 | 0.2 |
| 0 2 −8 | 2.5861 | 34.66 | 2 | 158.9 | 8.0 | 4.8 | 0.0 |
| 1 2 5 | 2.5585 | 35.04 | 2 | 414.9 | 52.9 | 107.4 | 0.9 |
| 1 0 9 | 2.5476 | 35.20 | 2 | 218.4 | 14.5 | 65.7 | 0.3 |
| 1 2 −6 | 2.5355 | 35.37 | 2 | 243.5 | 17.9 | 45.1 | 0.1 |
| 1 −2 6 | 2.5067 | 35.79 | 2 | 316.3 | 29.4 | 112.0 | 0.9 |
| 0 0 11 | 2.4942 | 35.98 | 2 | 548.2 | 87.2 | 143.6 | 1.5 |
| 0 3 −2 | 2.4871 | 36.08 | 2 | 170.2 | 8.4 | 18.5 | 0.0 |
| −1 2 6 | 2.4679 | 36.38 | 2 | 172.8 | 8.5 | 15.2 | 0.0 |
| 0 3 −3 | 2.4457 | 36.72 | 2 | 207.2 | 11.9 | 21.2 | 0.0 |
| 0 2 −9 | 2.4157 | 37.19 | 2 | 512.5 | 70.9 | 92.5 | 0.6 |
| 1 0 −10 | 2.4035 | 37.38 | 2 | 294.1 | 23.1 | 27.9 | 0.1 |
| 2 0 −1 | 2.3921 | 37.57 | 2 | 204.8 | 11.1 | 27.3 | 0.0 |
| 0 3 −4 | 2.3880 | 37.64 | 2 | 203.6 | 10.9 | 20.2 | 0.0 |
| 2 0 1 | 2.3832 | 37.72 | 2 | 170.3 | 7.6 | 28.3 | 0.1 |
| 2 0 −2 | 2.3696 | 37.94 | 2 | 193.7 | 9.7 | 28.5 | 0.1 |
| 0 2 9 | 2.3260 | 38.68 | 2 | 406.2 | 40.9 | 45.2 | 0.1 |
| 0 3 −5 | 2.3175 | 38.83 | 2 | 165.4 | 6.7 | 17.1 | 0.0 |
| 1 2 7 | 2.3137 | 38.89 | 2 | 184.6 | 8.3 | 26.8 | 0.0 |
| 2 0 3 | 2.3063 | 39.02 | 2 | 237.4 | 13.7 | 68.7 | 0.3 |
| 0 0 12 | 2.2863 | 39.38 | 2 | 178.3 | 7.6 | 115.3 | 0.8 |
| 2 1 0 | 2.2829 | 39.44 | 2 | 164.5 | 6.4 | 17.3 | 0.0 |
| 2 0 −4 | 2.2779 | 39.53 | 2 | 534.2 | 67.3 | 75.2 | 0.3 |
| 2 1 1 | 2.2690 | 39.69 | 2 | 189.3 | 8.4 | 19.0 | 0.0 |
| 1 −2 8 | 2.2617 | 39.83 | 2 | 277.5 | 17.9 | 10.3 | 0.0 |
| 0 2 −10 | 2.2596 | 39.86 | 2 | 151.9 | 5.3 | 40.2 | 0.1 |
| 2 0 4 | 2.2475 | 40.09 | 2 | 203.1 | 9.4 | 11.8 | 0.0 |
| 2 1 2 | 2.2403 | 40.22 | 2 | 154.9 | 5.4 | 16.1 | 0.0 |
| 1 0 −11 | 2.2323 | 40.37 | 2 | 224.0 | 11.3 | 5.7 | 0.0 |
| −1 2 8 | 2.2237 | 40.54 | 2 | 264.1 | 15.6 | 104.2 | 0.6 |
| 2 0 −5 | 2.2139 | 40.72 | 2 | 222.6 | 10.9 | 25.9 | 0.0 |
| 1 0 11 | 2.1933 | 41.12 | 2 | 265.2 | 15.2 | 36.9 | 0.1 |
| 1 3 2 | 2.1792 | 41.40 | 2 | 144.6 | 4.4 | 15.9 | 0.0 |
| 2 0 5 | 2.1792 | 41.40 | 2 | 156.1 | 5.2 | 49.0 | 0.1 |
| 0 2 10 | 2.1779 | 41.43 | 2 | 396.0 | 33.3 | 64.8 | 0.2 |
| 1 2 −9 | 2.1713 | 41.56 | 2 | 492.9 | 51.3 | 153.7 | 1.3 |
| 1 −2 9 | 2.1434 | 42.12 | 2 | 228.7 | 10.7 | 60.6 | 0.2 |
| 2 0 −6 | 2.1418 | 42.16 | 2 | 393.7 | 31.7 | 141.2 | 1.1 |
| 1 3 3 | 2.1385 | 42.23 | 2 | 205.0 | 8.6 | 22.5 | 0.0 |
| 0 0 13 | 2.1104 | 42.81 | 2 | 225.0 | 10.0 | 61.4 | 0.2 |
| −1 2 9 | 2.1071 | 42.89 | 2 | 446.3 | 39.2 | 145.1 | 1.1 |
| 1 3 4 | 2.0878 | 43.30 | 2 | 207.3 | 8.3 | 22.2 | 0.0 |
| 1 0 −12 | 2.0811 | 43.45 | 2 | 463.7 | 41.1 | 76.7 | 0.3 |
| 2 0 −7 | 2.0646 | 43.81 | 2 | 512.0 | 49.1 | 176.8 | 1.6 |
| 1 2 −10 | 2.0573 | 43.98 | 2 | 204.4 | 7.8 | 86.3 | 0.4 |
| 0 2 11 | 2.0435 | 44.29 | 2 | 695.6 | 88.5 | 189.6 | 1.8 |
| 2 0 7 | 2.0254 | 44.71 | 2 | 288.1 | 14.9 | 47.1 | 0.1 |
| 0 2 −12 | 1.9888 | 45.57 | 2 | 726.8 | 90.6 | 252.3 | 3.0 |
| 2 0 −8 | 1.9847 | 45.68 | 2 | 260.4 | 11.6 | 97.3 | 0.4 |
| −2 2 3 | 1.9746 | 45.92 | 2 | 270.8 | 12.4 | 152.0 | 1.1 |
| 2 2 −4 | 1.9591 | 46.31 | 2 | 305.0 | 15.4 | 164.4 | 1.2 |
| 2 2 3 | 1.9571 | 46.36 | 2 | 345.9 | 19.7 | 175.1 | 1.4 |
| 2 0 8 | 1.9450 | 46.66 | 2 | 296.7 | 14.3 | 129.9 | 0.8 |
| 2 −2 4 | 1.9421 | 46.74 | 2 | 432.8 | 30.3 | 136.8 | 0.8 |
| 0 2 12 | 1.9218 | 47.26 | 2 | 426.2 | 28.7 | 229.6 | 2.3 |
| 2 0 −9 | 1.9041 | 47.72 | 2 | 359.9 | 20.0 | 228.4 | 2.2 |
| 2 −2 5 | 1.9001 | 47.83 | 2 | 729.2 | 81.7 | 225.1 | 2.2 |
| −2 2 5 | 1.8969 | 47.92 | 2 | 317.0 | 15.4 | 143.3 | 0.9 |
| 0 4 −1 | 1.8839 | 48.27 | 2 | 712.9 | 76.5 | 306.8 | 4.0 |
| 0 4 0 | 1.8833 | 48.29 | 2 | 728.4 | 79.8 | 288.2 | 3.5 |
| 2 2 −6 | 1.8754 | 48.50 | 2 | 388.1 | 22.4 | 203.6 | 1.7 |
| 0 4 1 | 1.8740 | 48.54 | 2 | 256.2 | 9.8 | 44.9 | 0.1 |
| 2 2 5 | 1.8727 | 48.58 | 2 | 820.9 | 100.0 | 318.3 | 4.2 |
| 0 2 −13 | 1.8723 | 48.59 | 2 | 201.9 | 6.0 | 147.0 | 0.9 |
| 2 −2 6 | 1.8522 | 49.15 | 2 | 441.7 | 28.2 | 271.9 | 3.0 |
| −2 2 6 | 1.8486 | 49.25 | 2 | 429.8 | 26.6 | 210.9 | 1.8 |
| 2 2 −7 | 1.8252 | 49.93 | 2 | 391.9 | 21.4 | 167.8 | 1.1 |
| 1 0 14 | 1.8004 | 50.66 | 2 | 498.2 | 33.5 | 161.7 | 1.0 |
| 2 −2 7 | 1.7999 | 50.68 | 2 | 194.7 | 5.1 | 78.3 | 0.2 |
| −2 2 7 | 1.7961 | 50.79 | 2 | 278.1 | 10.4 | 85.6 | 0.3 |
| 2 2 7 | 1.7683 | 51.65 | 2 | 222.6 | 6.4 | 4.3 | 0.0 |
| 1 −4 3 | 1.7314 | 52.83 | 2 | 197.7 | 4.8 | 55.5 | 0.1 |
| 1 4 2 | 1.7284 | 52.93 | 2 | 251.0 | 7.7 | 66.8 | 0.2 |
| 1 0 −15 | 1.7212 | 53.17 | 2 | 248.0 | 7.4 | 20.1 | 0.0 |
| 0 4 −10 | 1.5815 | 58.30 | 2 | 316.7 | 9.8 | 150.0 | 0.7 |
| 0 4 9 | 1.5752 | 58.55 | 2 | 272.6 | 7.2 | 135.2 | 0.6 |
| 3 0 3 | 1.5683 | 58.84 | 2 | 240.6 | 5.6 | 70.3 | 0.2 |
| 3 0 −4 | 1.5636 | 59.03 | 2 | 240.3 | 5.5 | 93.3 | 0.3 |
| 3 0 4 | 1.5488 | 59.65 | 2 | 218.4 | 4.4 | 11.1 | 0.0 |
| 0 0 18 | 1.5242 | 60.71 | 2 | 219.4 | 4.3 | 39.3 | 0.0 |
| 1 0 17 | 1.5196 | 60.91 | 2 | 281.2 | 7.0 | 41.8 | 0.1 |
| 2 2 −13 | 1.4887 | 62.32 | 2 | 231.7 | 4.5 | 47.1 | 0.1 |
| 0 4 −12 | 1.4820 | 62.63 | 2 | 305.2 | 7.8 | 143.5 | 0.6 |
| 0 4 11 | 1.4758 | 62.93 | 2 | 355.8 | 10.5 | 149.4 | 0.6 |
| 3 −2 1 | 1.4692 | 63.24 | 2 | 228.8 | 4.3 | 38.6 | 0.0 |
| 1 0 −18 | 1.4616 | 63.61 | 2 | 266.4 | 5.7 | 55.3 | 0.1 |
| −2 2 13 | 1.4587 | 63.75 | 2 | 255.7 | 5.3 | 29.1 | 0.0 |
| 2 0 15 | 1.4392 | 64.72 | 2 | 240.1 | 4.5 | 97.9 | 0.3 |
| 2 −4 5 | 1.4369 | 64.84 | 2 | 253.1 | 5.0 | 39.0 | 0.0 |
| 3 2 −5 | 1.4326 | 65.05 | 2 | 239.1 | 4.4 | 34.5 | 0.0 |
| −2 2 14 | 1.4059 | 66.45 | 2 | 257.6 | 4.9 | 61.6 | 0.1 |
| 2 4 −7 | 1.4048 | 66.51 | 2 | 472.0 | 16.3 | 190.6 | 0.9 |
| −2 4 6 | 1.4027 | 66.62 | 2 | 590.6 | 25.5 | 211.7 | 1.1 |
| 2 −4 7 | 1.3941 | 67.09 | 2 | 257.6 | 4.8 | 91.3 | 0.2 |
| 1 2 17 | 1.3916 | 67.22 | 2 | 247.2 | 4.4 | 40.8 | 0.0 |
| 2 2 14 | 1.3802 | 67.85 | 2 | 262.3 | 4.8 | 129.7 | 0.4 |
| −3 2 7 | 1.3799 | 67.87 | 2 | 328.5 | 7.6 | 50.3 | 0.1 |
| 1 4 −13 | 1.3780 | 67.97 | 2 | 331.3 | 7.7 | 71.3 | 0.1 |
| 1 0 19 | 1.3745 | 68.17 | 2 | 301.0 | 6.3 | 35.9 | 0.0 |
| −1 4 12 | 1.3730 | 68.25 | 2 | 355.7 | 8.8 | 75.8 | 0.1 |
| 3 0 10 | 1.3680 | 68.54 | 2 | 260.2 | 4.7 | 59.8 | 0.1 |
| 2 −2 15 | 1.3586 | 69.08 | 2 | 381.4 | 9.9 | 144.6 | 0.5 |
| 2 4 −9 | 1.3546 | 69.31 | 2 | 353.2 | 8.4 | 192.8 | 0.9 |
| −2 4 8 | 1.3519 | 69.47 | 2 | 308.3 | 6.4 | 201.2 | 1.0 |

### Limits

As a test, six supercells were drawn from the harmonic phonons' own distribution of displacements, with zero-point motion. This is the rms force that the harmonic constants miss in them, as a share of the whole, at the first of 100, 300 and 600 K where it passes 40%. The test's supercell is smaller than the phonons', and has harmonic constants of its own. A large share need not shift an element's mean frequency much.

| T (K) | All atoms of S4 | Si | Ni | In |
| --- | --- | --- | --- | --- |
| 300 | 30% | 27% | 26% | 48% |
| 600 | 40% | 36% | 35% | 58% |

Texture, absorption, anomalous scattering and diffuse scattering are left out. The peaks' angles have no error bar, since the learned potential's relaxed structure is too far from DFT's for their lines to be compared. Neutrons are strongly absorbed by natural In, and that absorption is left out. For these phonons DFT's structure of S4 was relaxed afresh in the learned potential, which changed it by 0.2% in volume and up to 0.53 Å in an atom's place. Only the thermal motion and expansion come from the result, which can differ from the search's structure too. With the force constants interpolated between the supercell's own wave vectors, S4 has imaginary modes down to 0.20i THz, which are left out of any sum that meets them. At q = (1/2, 0, −1/4) in the conventional cell's reciprocal axes, interpolation gives 0.20i THz, and a supercell that holds that wave vector gives 0.19i THz. So the potential has a weak instability there, and values that hang on the lowest modes are unsure. In S4 40% of the rms force at 600 K isn't harmonic, so its values at that temperature and above are rough. For In in S4 48% of the rms force isn't harmonic at 300 K, so that element's motion is rough from there. No separate long-range electric term is added to the phonons, so the splitting of longitudinal from transverse optical modes is missing at Γ and rough near it.

## Local structure and the atoms' vibrations of polymorph S4

The phonons here are calculated in the learned interatomic potential that was used for the structure search.

Total scattering and X-ray absorption fine structure see distances between atoms, blurred by vibration. Neighbours tend to move together, so the blur is less than their separate motions would give. For two atoms joined by the unit vector d, the mean square relative displacement is σ² = d·U₁·d + d·U₂·d − 2⟨(d·u₁)(d·u₂)⟩, where U is an atom's own mean square displacement and the last term is summed over all the phonons with their phases.

### Polymorph S4

The phonons are the learned potential's, from a supercell of 2560 atoms and a mesh of 14×8×2 wave vectors. Distances are those of its static structure, with no thermal expansion.

#### Near contacts

Each row is a set of contacts that symmetry makes equal, in the first shell of its two elements. Two elements are listed if their shortest distance is within 1.25 times the larger of their nearest-neighbour distances. A shell ends at the widest gap in their distances that begins within 1.35 times the shortest. σ² is in Å². The last column is the share of the two atoms' separate motion at 300 K that their moving together removes.

| Pair | Length (Å) | In the primitive cell | σ² at 20 K | σ² at 100 K | σ² at 200 K | σ² at 300 K | σ² at 450 K | σ² at 600 K | Correlation |
| --- | --- | --- | --- | --- | --- | --- | --- | --- | --- |
| Si–Si | 2.446 | 2 | 0.0033 | 0.0034 | 0.0040 | 0.0050 | 0.0068 | 0.0087 | 60% |
| Si–Si | 2.599 | 4 | 0.0040 | 0.0044 | 0.0057 | 0.0075 | 0.0106 | 0.0137 | 45% |
| Si–Si | 2.601 | 4 | 0.0040 | 0.0044 | 0.0058 | 0.0076 | 0.0106 | 0.0138 | 45% |
| Si–Si | 2.638 | 4 | 0.0042 | 0.0047 | 0.0064 | 0.0085 | 0.0120 | 0.0156 | 36% |
| Si–Si | 2.638 | 4 | 0.0042 | 0.0047 | 0.0064 | 0.0085 | 0.0120 | 0.0156 | 36% |
| Si–Si | 2.763 | 2 | 0.0047 | 0.0054 | 0.0076 | 0.0102 | 0.0146 | 0.0191 | 42% |
| Si–Si | 2.767 | 2 | 0.0054 | 0.0068 | 0.0103 | 0.0143 | 0.0206 | 0.0272 | 12% |
| Si–Si | 2.768 | 2 | 0.0047 | 0.0054 | 0.0075 | 0.0102 | 0.0145 | 0.0190 | 41% |
| Si–Si | 2.769 | 2 | 0.0054 | 0.0068 | 0.0103 | 0.0143 | 0.0207 | 0.0272 | 12% |
| Si–Si | 2.880 | 2 | 0.0066 | 0.0093 | 0.0150 | 0.0214 | 0.0314 | 0.0414 | 3% |
| Si–Si | 2.881 | 2 | 0.0066 | 0.0092 | 0.0149 | 0.0213 | 0.0311 | 0.0411 | 3% |
| Si–Si | 2.903 | 2 | 0.0045 | 0.0050 | 0.0067 | 0.0090 | 0.0127 | 0.0166 | 33% |
| Si–Si | 2.903 | 2 | 0.0045 | 0.0050 | 0.0067 | 0.0090 | 0.0127 | 0.0166 | 33% |
| Si–Ni | 2.254 | 4 | 0.0026 | 0.0027 | 0.0033 | 0.0042 | 0.0057 | 0.0073 | 63% |
| Si–Ni | 2.294 | 4 | 0.0028 | 0.0030 | 0.0037 | 0.0048 | 0.0067 | 0.0086 | 62% |
| Si–Ni | 2.294 | 4 | 0.0028 | 0.0030 | 0.0037 | 0.0048 | 0.0067 | 0.0086 | 62% |
| Si–Ni | 2.303 | 2 | 0.0029 | 0.0032 | 0.0041 | 0.0054 | 0.0075 | 0.0097 | 64% |
| Si–Ni | 2.307 | 2 | 0.0030 | 0.0032 | 0.0042 | 0.0054 | 0.0076 | 0.0099 | 63% |
| Si–Ni | 2.316 | 4 | 0.0030 | 0.0032 | 0.0042 | 0.0055 | 0.0077 | 0.0100 | 64% |
| Si–Ni | 2.327 | 4 | 0.0030 | 0.0033 | 0.0044 | 0.0059 | 0.0082 | 0.0107 | 55% |
| Si–Ni | 2.328 | 4 | 0.0030 | 0.0033 | 0.0044 | 0.0059 | 0.0083 | 0.0107 | 55% |
| Si–Ni | 2.330 | 4 | 0.0031 | 0.0034 | 0.0044 | 0.0058 | 0.0082 | 0.0106 | 58% |
| Si–Ni | 2.333 | 4 | 0.0031 | 0.0034 | 0.0045 | 0.0059 | 0.0083 | 0.0108 | 58% |
| Si–Ni | 2.334 | 4 | 0.0030 | 0.0034 | 0.0046 | 0.0061 | 0.0085 | 0.0111 | 53% |
| Si–Ni | 2.335 | 4 | 0.0030 | 0.0034 | 0.0046 | 0.0061 | 0.0085 | 0.0111 | 53% |
| Si–Ni | 2.350 | 4 | 0.0032 | 0.0037 | 0.0050 | 0.0066 | 0.0094 | 0.0123 | 54% |
| Si–Ni | 2.352 | 4 | 0.0032 | 0.0037 | 0.0051 | 0.0068 | 0.0097 | 0.0126 | 51% |
| Si–Ni | 2.352 | 4 | 0.0032 | 0.0036 | 0.0049 | 0.0065 | 0.0092 | 0.0120 | 58% |
| Si–Ni | 2.352 | 4 | 0.0032 | 0.0037 | 0.0051 | 0.0068 | 0.0097 | 0.0126 | 51% |
| Si–Ni | 2.356 | 4 | 0.0031 | 0.0034 | 0.0045 | 0.0059 | 0.0083 | 0.0108 | 48% |
| Si–Ni | 2.356 | 4 | 0.0033 | 0.0037 | 0.0050 | 0.0067 | 0.0095 | 0.0125 | 54% |
| Si–Ni | 2.366 | 4 | 0.0030 | 0.0033 | 0.0044 | 0.0058 | 0.0081 | 0.0106 | 45% |
| Si–Ni | 2.367 | 2 | 0.0033 | 0.0035 | 0.0047 | 0.0062 | 0.0087 | 0.0114 | 51% |
| Si–Ni | 2.367 | 2 | 0.0033 | 0.0035 | 0.0047 | 0.0062 | 0.0087 | 0.0114 | 51% |
| Si–Ni | 2.377 | 4 | 0.0034 | 0.0039 | 0.0055 | 0.0075 | 0.0107 | 0.0140 | 49% |
| Si–Ni | 2.378 | 4 | 0.0034 | 0.0039 | 0.0055 | 0.0075 | 0.0107 | 0.0140 | 49% |
| Si–Ni | 2.379 | 4 | 0.0033 | 0.0037 | 0.0049 | 0.0066 | 0.0093 | 0.0121 | 48% |
| Si–Ni | 2.379 | 4 | 0.0033 | 0.0037 | 0.0049 | 0.0066 | 0.0093 | 0.0121 | 48% |
| Si–Ni | 2.401 | 4 | 0.0034 | 0.0040 | 0.0056 | 0.0076 | 0.0108 | 0.0142 | 43% |
| Si–Ni | 2.402 | 4 | 0.0034 | 0.0040 | 0.0056 | 0.0076 | 0.0108 | 0.0142 | 42% |
| Si–Ni | 2.407 | 4 | 0.0033 | 0.0037 | 0.0050 | 0.0067 | 0.0094 | 0.0123 | 41% |
| Si–Ni | 2.454 | 4 | 0.0036 | 0.0044 | 0.0063 | 0.0087 | 0.0125 | 0.0164 | 28% |
| Si–Ni | 2.454 | 4 | 0.0036 | 0.0044 | 0.0063 | 0.0087 | 0.0125 | 0.0164 | 28% |
| Si–Ni | 2.459 | 4 | 0.0035 | 0.0043 | 0.0062 | 0.0085 | 0.0122 | 0.0160 | 27% |
| Si–Ni | 2.467 | 2 | 0.0039 | 0.0046 | 0.0066 | 0.0091 | 0.0130 | 0.0171 | 48% |
| Si–Ni | 2.467 | 2 | 0.0039 | 0.0046 | 0.0066 | 0.0091 | 0.0130 | 0.0171 | 48% |
| Si–Ni | 2.509 | 2 | 0.0039 | 0.0050 | 0.0076 | 0.0105 | 0.0152 | 0.0200 | 23% |
| Si–Ni | 2.511 | 2 | 0.0039 | 0.0050 | 0.0077 | 0.0107 | 0.0155 | 0.0204 | 23% |
| Si–Ni | 2.565 | 2 | 0.0041 | 0.0053 | 0.0080 | 0.0112 | 0.0163 | 0.0215 | 13% |
| Si–Ni | 2.565 | 2 | 0.0041 | 0.0053 | 0.0080 | 0.0112 | 0.0163 | 0.0215 | 13% |
| Si–Ni | 2.580 | 4 | 0.0037 | 0.0048 | 0.0072 | 0.0100 | 0.0145 | 0.0190 | 12% |
| Si–Ni | 2.638 | 2 | 0.0068 | 0.0113 | 0.0199 | 0.0289 | 0.0428 | 0.0568 | 0% |
| Si–Ni | 2.651 | 2 | 0.0069 | 0.0120 | 0.0211 | 0.0309 | 0.0457 | 0.0607 | −3% |
| In–Si | 2.824 | 2 | 0.0040 | 0.0060 | 0.0098 | 0.0139 | 0.0204 | 0.0270 | 51% |
| In–Si | 2.824 | 2 | 0.0040 | 0.0061 | 0.0101 | 0.0144 | 0.0211 | 0.0279 | 51% |
| In–Si | 2.877 | 4 | 0.0028 | 0.0033 | 0.0047 | 0.0064 | 0.0092 | 0.0120 | 41% |
| In–Si | 2.900 | 4 | 0.0038 | 0.0059 | 0.0096 | 0.0137 | 0.0201 | 0.0266 | 38% |
| In–Si | 2.908 | 4 | 0.0039 | 0.0060 | 0.0100 | 0.0142 | 0.0209 | 0.0276 | 36% |
| In–Si | 3.206 | 4 | 0.0037 | 0.0050 | 0.0078 | 0.0110 | 0.0161 | 0.0212 | 28% |
| In–Si | 3.207 | 4 | 0.0037 | 0.0050 | 0.0078 | 0.0110 | 0.0161 | 0.0212 | 28% |
| In–Si | 3.356 | 4 | 0.0038 | 0.0053 | 0.0085 | 0.0121 | 0.0176 | 0.0232 | 20% |
| In–Si | 3.356 | 4 | 0.0038 | 0.0053 | 0.0085 | 0.0121 | 0.0176 | 0.0232 | 20% |
| In–Si | 3.372 | 4 | 0.0039 | 0.0066 | 0.0112 | 0.0161 | 0.0236 | 0.0313 | 20% |
| Ni–Ni | 2.391 | 4 | 0.0019 | 0.0020 | 0.0025 | 0.0033 | 0.0046 | 0.0059 | 54% |
| Ni–Ni | 2.410 | 4 | 0.0019 | 0.0021 | 0.0026 | 0.0035 | 0.0048 | 0.0063 | 52% |
| Ni–Ni | 2.465 | 4 | 0.0023 | 0.0026 | 0.0035 | 0.0048 | 0.0068 | 0.0089 | 58% |
| Ni–Ni | 2.465 | 4 | 0.0023 | 0.0026 | 0.0035 | 0.0048 | 0.0068 | 0.0089 | 58% |
| Ni–Ni | 2.472 | 4 | 0.0022 | 0.0025 | 0.0034 | 0.0045 | 0.0064 | 0.0084 | 60% |
| Ni–Ni | 2.529 | 4 | 0.0024 | 0.0027 | 0.0037 | 0.0050 | 0.0072 | 0.0094 | 55% |
| Ni–Ni | 2.533 | 4 | 0.0027 | 0.0031 | 0.0046 | 0.0063 | 0.0091 | 0.0120 | 59% |
| Ni–Ni | 2.536 | 4 | 0.0027 | 0.0032 | 0.0047 | 0.0065 | 0.0093 | 0.0123 | 59% |
| Ni–Ni | 2.636 | 4 | 0.0032 | 0.0041 | 0.0065 | 0.0092 | 0.0134 | 0.0177 | 41% |
| Ni–Ni | 2.663 | 4 | 0.0032 | 0.0041 | 0.0064 | 0.0090 | 0.0131 | 0.0173 | 39% |
| In–Ni | 2.599 | 4 | 0.0023 | 0.0028 | 0.0043 | 0.0060 | 0.0087 | 0.0115 | 58% |
| In–Ni | 2.599 | 4 | 0.0023 | 0.0028 | 0.0043 | 0.0060 | 0.0087 | 0.0115 | 58% |
| In–Ni | 2.647 | 4 | 0.0024 | 0.0030 | 0.0048 | 0.0068 | 0.0099 | 0.0130 | 42% |
| In–Ni | 2.648 | 4 | 0.0025 | 0.0034 | 0.0054 | 0.0077 | 0.0112 | 0.0149 | 50% |
| In–Ni | 2.746 | 4 | 0.0031 | 0.0049 | 0.0084 | 0.0122 | 0.0180 | 0.0239 | 47% |
| In–Ni | 2.762 | 4 | 0.0032 | 0.0052 | 0.0090 | 0.0131 | 0.0194 | 0.0257 | 44% |
| In–Ni | 3.005 | 2 | 0.0056 | 0.0133 | 0.0250 | 0.0371 | 0.0554 | 0.0738 | −1% |
| In–Ni | 3.022 | 2 | 0.0058 | 0.0144 | 0.0272 | 0.0404 | 0.0603 | 0.0803 | −6% |
| In–In | 2.909 | 4 | 0.0023 | 0.0038 | 0.0066 | 0.0096 | 0.0141 | 0.0188 | 65% |
| In–In | 2.962 | 2 | 0.0026 | 0.0043 | 0.0076 | 0.0112 | 0.0166 | 0.0220 | 65% |
| In–In | 2.987 | 4 | 0.0028 | 0.0051 | 0.0092 | 0.0135 | 0.0201 | 0.0267 | 72% |
| In–In | 3.010 | 4 | 0.0029 | 0.0054 | 0.0098 | 0.0144 | 0.0214 | 0.0284 | 70% |
| In–In | 3.028 | 4 | 0.0035 | 0.0081 | 0.0152 | 0.0225 | 0.0335 | 0.0446 | 75% |
| In–In | 3.046 | 4 | 0.0033 | 0.0066 | 0.0122 | 0.0180 | 0.0269 | 0.0357 | 85% |
| In–In | 3.052 | 4 | 0.0033 | 0.0066 | 0.0123 | 0.0181 | 0.0270 | 0.0359 | 85% |
| In–In | 3.066 | 4 | 0.0038 | 0.0091 | 0.0172 | 0.0255 | 0.0381 | 0.0507 | 72% |

Where a shell is narrow, a measurement sees its thermal σ² and the static variance of its lengths added together. By kind, and split at any gap of over 0.2 Å, these are:

| Pair | Contacts in the primitive cell | Mean length (Å) | Static variance (Å²) | Thermal σ² at 20 K (Å²) | At 300 K | Range of lengths (Å) | Range of σ² at 300 K |
| --- | --- | --- | --- | --- | --- | --- | --- |
| Si–Si | 34 | 2.708 | 0.0167 | 0.0046 | 0.0105 | 2.446 to 2.903 | 0.0050 to 0.0214 |
| Si–Ni | 136 | 2.387 | 0.0072 | 0.0034 | 0.0076 | 2.254 to 2.651 | 0.0042 to 0.0309 |
| In–Si from 2.82 Å | 16 | 2.877 | 0.0011 | 0.0036 | 0.0121 | 2.824 to 2.908 | 0.0064 to 0.0144 |
| In–Si from 3.21 Å | 20 | 3.299 | 0.0058 | 0.0038 | 0.0125 | 3.206 to 3.372 | 0.0110 to 0.0161 |
| Ni–Ni | 40 | 2.510 | 0.0071 | 0.0025 | 0.0057 | 2.391 to 2.663 | 0.0033 to 0.0092 |
| In–Ni from 2.60 Å | 24 | 2.667 | 0.0042 | 0.0026 | 0.0086 | 2.599 to 2.762 | 0.0060 to 0.0131 |
| In–Ni from 3.00 Å | 4 | 3.013 | 0.0001 | 0.0057 | 0.0388 | 3.005 to 3.022 | 0.0371 to 0.0404 |
| In–In | 30 | 3.011 | 0.0025 | 0.0031 | 0.0170 | 2.909 to 3.066 | 0.0096 to 0.0255 |

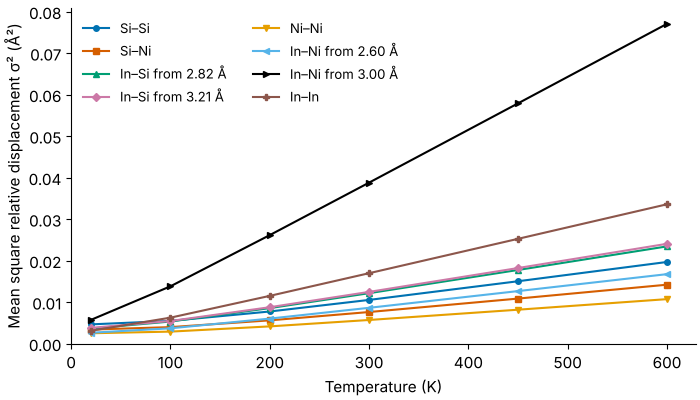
The mean σ² of each kind of near contact in S4. A stiff bond has a small value that rises slowly.

#### Pair distribution

Every pair within 13.5 Å adds a Gaussian of variance σ² at its distance. With ρᵢⱼ(r) the pairs of two elements per Å and per atom, each counted from both of its atoms, ρ the atoms per Å³ and w an element's weight, G(r) = Σ wᵢ·wⱼ·ρᵢⱼ(r)/(⟨w⟩²·r) − 4πr·ρ. Here ρ = 1/15.270. For X-rays w is taken as the atomic number, and for neutrons it is the natural element's scattering length in pymatgen's table. At 300 K, in 1/Å²:

| r (Å) | X-rays | neutrons |
| --- | --- | --- |
| 1.20 | −0.99 | −0.99 |
| 1.30 | −1.07 | −1.07 |
| 1.40 | −1.15 | −1.15 |
| 1.50 | −1.23 | −1.23 |
| 1.60 | −1.32 | −1.32 |
| 1.70 | −1.40 | −1.40 |
| 1.80 | −1.48 | −1.48 |
| 1.90 | −1.56 | −1.56 |
| 2.00 | −1.65 | −1.64 |
| 2.10 | −1.68 | −1.63 |
| 2.20 | −0.98 | −0.09 |
| 2.30 | 1.35 | 4.92 |
| 2.40 | 2.61 | 8.11 |
| 2.50 | 1.80 | 5.78 |
| 2.60 | 1.44 | 2.83 |
| 2.70 | 0.51 | 0.53 |
| 2.80 | 0.23 | −0.87 |
| 2.90 | 1.03 | −1.35 |
| 3.00 | 1.11 | −1.67 |
| 3.10 | 0.38 | −1.80 |
| 3.20 | −0.25 | −1.55 |
| 3.30 | −0.47 | −1.14 |
| 3.40 | −0.71 | −1.15 |
| 3.50 | −1.01 | −1.39 |
| 3.60 | −0.86 | −0.84 |
| 3.70 | −0.23 | 0.71 |
| 3.80 | −0.11 | 1.22 |
| 3.90 | −0.78 | −0.05 |
| 4.00 | −0.90 | −0.22 |
| 4.10 | −0.20 | 1.42 |
| 4.20 | 0.16 | 2.27 |
| 4.30 | 0.65 | 3.10 |
| 4.40 | 1.87 | 4.87 |
| 4.50 | 2.62 | 5.17 |
| 4.60 | 2.07 | 3.02 |
| 4.70 | 1.07 | 0.86 |
| 4.80 | 0.28 | −0.13 |
| 4.90 | −0.76 | −1.64 |
| 5.00 | −1.45 | −2.40 |
| 5.10 | −1.72 | −2.39 |
| 5.20 | −1.76 | −1.97 |
| 5.30 | −2.04 | −1.83 |
| 5.40 | −2.23 | −1.69 |
| 5.50 | −1.72 | −0.70 |
| 5.60 | −0.86 | 0.44 |
| 5.70 | 0.10 | 1.61 |
| 5.80 | 1.10 | 2.67 |
| 5.90 | 1.35 | 2.03 |
| 6.00 | 1.52 | 1.62 |
| 6.10 | 2.13 | 2.40 |
| 6.20 | 2.17 | 2.17 |
| 6.30 | 1.54 | 1.28 |
| 6.40 | 0.74 | 0.69 |
| 6.50 | 0.23 | 0.94 |
| 6.60 | −0.14 | 1.00 |
| 6.70 | −0.32 | 0.76 |
| 6.80 | −0.27 | 0.66 |
| 6.90 | −0.32 | 0.16 |
| 7.00 | −0.71 | −0.90 |
| 7.10 | −1.19 | −1.85 |
| 7.20 | −1.14 | −1.69 |
| 7.30 | −0.75 | −1.13 |
| 7.40 | −0.26 | −0.63 |
| 7.50 | 0.11 | −0.31 |
| 7.60 | −0.07 | −0.61 |
| 7.70 | −0.32 | −0.33 |
| 7.80 | 0.31 | 1.94 |
| 7.90 | 1.03 | 3.92 |
| 8.00 | 0.72 | 3.47 |

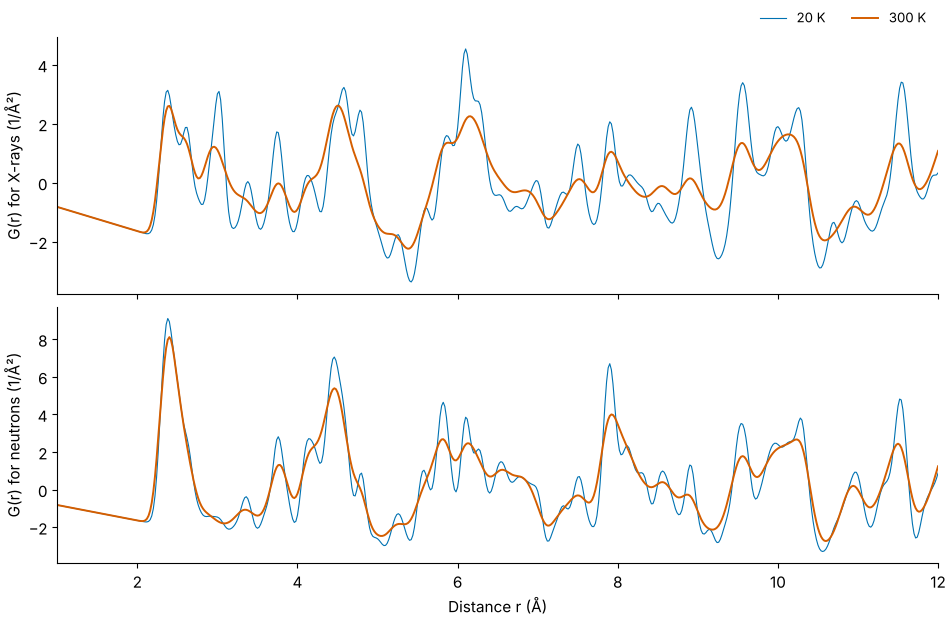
The reduced pair distribution function of S4 at 20 and 300 K, weighted for X-rays and for neutrons. The peaks' widths come from harmonic vibration alone, with no instrument's blur.

#### Kinetic energies and isotopes

An atom's kinetic energy K is half of its share of every mode's energy, and its mean force constant is its mass times its mean square angular frequency. K exceeds the classical 3kT/2 by an amount that, when hot, goes as the force constant over the mass, so among one element's sites the stiffest draws the heavy isotopes most. Modes too soft to count elsewhere are given their classical energy here. For a nominal isotope one unit heavier than the element's mean mass m, whether or not it has one, ln β = (K/kT − 3/2)/(m + 1), to first order in the mass. For the first site below at 300 K that is (44.913/25.852 − 1.5)/(28.09 + 1) = 8.16×10⁻³. Between two phases at equilibrium the difference of their 1000 ln β is the vibrational part of the fractionation, per thousand. In the heaviest elements the nucleus's size matters more.

| Element | Atoms | Nearest neighbour (Å) | K at 20 K (meV) | K at 300 K | K at 600 K | Force constant (N/m) | 1000 ln β at 300 K | At 600 K |
| --- | --- | --- | --- | --- | --- | --- | --- | --- |
| Si | 2 | 2.327 | 25.946 | 44.913 | 80.719 | 142 | 8.16 | 2.10 |
| Si | 4 | 2.254 | 28.938 | 46.214 | 81.403 | 173 | 9.89 | 2.56 |
| Si | 2 | 2.367 | 25.845 | 44.694 | 80.596 | 137 | 7.87 | 2.02 |
| Si | 2 | 2.335 | 25.248 | 44.706 | 80.614 | 138 | 7.88 | 2.03 |
| Si | 4 | 2.330 | 27.514 | 45.423 | 80.977 | 154 | 8.84 | 2.28 |
| Si | 2 | 2.307 | 25.558 | 44.616 | 80.555 | 135 | 7.76 | 1.99 |
| Si | 2 | 2.328 | 25.946 | 44.911 | 80.719 | 142 | 8.16 | 2.10 |
| Si | 2 | 2.367 | 25.844 | 44.693 | 80.596 | 137 | 7.87 | 2.02 |
| Si | 2 | 2.334 | 25.253 | 44.714 | 80.619 | 138 | 7.90 | 2.04 |
| Si | 2 | 2.303 | 25.681 | 44.679 | 80.589 | 136 | 7.85 | 2.02 |
| Ni | 4 | 2.254 | 18.540 | 42.101 | 79.252 | 159 | 2.15 | 0.55 |
| Ni | 4 | 2.316 | 18.662 | 42.393 | 79.411 | 174 | 2.34 | 0.60 |
| Ni | 4 | 2.352 | 19.946 | 42.727 | 79.580 | 190 | 2.56 | 0.66 |
| Ni | 2 | 2.294 | 18.609 | 42.198 | 79.303 | 164 | 2.22 | 0.57 |
| Ni | 4 | 2.350 | 18.302 | 42.006 | 79.201 | 154 | 2.09 | 0.53 |
| Ni | 2 | 2.307 | 15.525 | 41.259 | 78.819 | 118 | 1.61 | 0.41 |
| Ni | 2 | 2.294 | 18.614 | 42.199 | 79.303 | 164 | 2.22 | 0.57 |
| Ni | 2 | 2.303 | 15.540 | 41.264 | 78.821 | 118 | 1.61 | 0.41 |
| In | 2 | 2.599 | 11.814 | 40.231 | 78.291 | 134 | 0.49 | 0.12 |
| In | 4 | 2.909 | 7.527 | 39.378 | 77.857 | 55 | 0.20 | 0.05 |
| In | 4 | 2.648 | 9.675 | 39.715 | 78.027 | 86 | 0.31 | 0.08 |
| In | 2 | 2.824 | 7.886 | 39.402 | 77.869 | 57 | 0.21 | 0.05 |
| In | 2 | 3.046 | 6.555 | 39.228 | 77.782 | 41 | 0.15 | 0.04 |
| In | 2 | 2.824 | 7.822 | 39.380 | 77.858 | 55 | 0.20 | 0.05 |

### Limits

As a test, six supercells were drawn from the harmonic phonons' own distribution of displacements, with zero-point motion. This is the rms force that the harmonic constants miss in them, as a share of the whole, at the first of 100, 300 and 600 K where it passes 40%. The test's supercell is smaller than the phonons', and has harmonic constants of its own. A large share need not shift an element's mean frequency much.

| T (K) | All atoms of S4 | Si | Ni | In |
| --- | --- | --- | --- | --- |
| 300 | 30% | 27% | 26% | 48% |
| 600 | 40% | 36% | 35% | 58% |

The motion is harmonic, so the peaks are symmetric. These values have no error bar of their own. For these phonons DFT's structure of S4 was relaxed afresh in the learned potential, which changed it by 0.2% in volume and up to 0.53 Å in an atom's place. The phonons are those of the result, which can differ from the search's structure too. With the force constants interpolated between the supercell's own wave vectors, S4 has imaginary modes down to 0.20i THz, which are left out of any sum that meets them. At q = (1/2, 0, −1/4) in the conventional cell's reciprocal axes, interpolation gives 0.20i THz, and a supercell that holds that wave vector gives 0.19i THz. So the potential has a weak instability there, and values that hang on the lowest modes are unsure. In S4 40% of the rms force at 600 K isn't harmonic, so its values at that temperature and above are rough. For In in S4 48% of the rms force isn't harmonic at 300 K, so that element's motion is rough from there. No separate long-range electric term is added to the phonons, so the splitting of longitudinal from transverse optical modes is missing at Γ and rough near it. Neutrons are strongly absorbed by natural In, and that absorption is left out.

## Optical properties of In2Ni3Si3 in polymorph S4

It is one ordered structure, in space group P1.

#### Set-up

The cell has 64 atoms, and these vectors in Å, which fix the axes x, y and z and all fractional coordinates: a₁ = (4.7853, 0.0000, 0.0000); a₂ = (-0.0123, 7.5064, 0.0000); a₃ = (-0.1638, -1.0708, 27.1578). The ground state is that of r²SCAN+rVV10 in VASP, at 600 eV on a 7×5×2 mesh, with 736 valence electrons.

```
       N       E                     dE             d eps       ncg     rms          rms(c)
DAV:   1    -0.899000659809E+03   -0.89900E+03   -0.70912E+01 59715   0.201E+02    0.293E+01
DAV:   2    -0.210758104001E+04   -0.12086E+04   -0.10923E+03 47640   0.123E+03    0.216E+02
DAV:   3    -0.968116513541E+03    0.11395E+04   -0.65936E+02 60705   0.448E+02    0.110E+02
DAV:   4    -0.908538433129E+03    0.59578E+02   -0.30751E+02 61260   0.198E+02    0.403E+01
DAV:   5    -0.889821104343E+03    0.18717E+02   -0.11256E+02 59385   0.187E+02    0.285E+01
DAV:   6    -0.884731293500E+03    0.50898E+01   -0.38069E+01 61515   0.114E+02    0.193E+01
DAV:   7    -0.883233038720E+03    0.14983E+01   -0.92844E+00 57975   0.558E+01    0.155E+01
DAV:   8    -0.880695291743E+03    0.25377E+01   -0.75298E+00 55575   0.820E+01    0.833E+00
DAV:   9    -0.880379442153E+03    0.31585E+00   -0.81723E+00 59460   0.493E+01    0.794E+00
DAV:  10    -0.880325451710E+03    0.53990E-01   -0.18733E+00 60330   0.301E+01    0.582E+00
DAV:  11    -0.880241689836E+03    0.83762E-01   -0.15713E+00 52005   0.309E+01    0.419E+00
DAV:  12    -0.880116690068E+03    0.12500E+00   -0.10497E+00 55935   0.255E+01    0.280E+00
DAV:  13    -0.880083246791E+03    0.33443E-01   -0.32293E-01 56835   0.124E+01    0.168E+00
DAV:  14    -0.880087372710E+03   -0.41259E-02   -0.90991E-02 54390   0.597E+00    0.148E+00
DAV:  15    -0.880080667690E+03    0.67050E-02   -0.44021E-02 50010   0.556E+00    0.127E+00
DAV:  16    -0.880076438905E+03    0.42288E-02   -0.29995E-02 51300   0.515E+00    0.946E-01
DAV:  17    -0.880069984611E+03    0.64543E-02   -0.32852E-02 58470   0.377E+00    0.571E-01
DAV:  18    -0.880068179728E+03    0.18049E-02   -0.11634E-02 60495   0.249E+00    0.369E-01
DAV:  19    -0.880067713126E+03    0.46660E-03   -0.35521E-03 60045   0.125E+00    0.286E-01
DAV:  20    -0.880067004001E+03    0.70913E-03   -0.11063E-03 50700   0.632E-01    0.198E-01
DAV:  21    -0.880066553156E+03    0.45085E-03   -0.12459E-03 51300   0.846E-01    0.124E-01
DAV:  22    -0.880066451708E+03    0.10145E-03   -0.82923E-04 56445   0.674E-01    0.560E-02
DAV:  23    -0.880066485893E+03   -0.34185E-04   -0.38895E-04 44775   0.337E-01    0.425E-02
DAV:  24    -0.880066505794E+03   -0.19901E-04   -0.18772E-04 36210   0.280E-01    0.401E-02
DAV:  25    -0.880066506511E+03   -0.71686E-06   -0.62110E-05 24360   0.201E-01
   1 F= -.88006651E+03 E0= -.88001324E+03  d E =-.106524E+00
```

Its density was then held while many empty bands were found on other meshes. ε₂ is the sum of the squared dipoles of all the vertical transitions at each energy, broadened by Gaussians of 0.2 eV, and ε₁ follows from it by the Kramers–Kronig relation. This treats electrons and holes as independent, so it has no excitons, no local fields and no transitions that need a phonon. These are the optical run's main settings.

```
ENCUT = 600
NBANDS = 642
ISMEAR = 0
SIGMA = 0.2
METAGGA = R2SCAN
LUSE_VDW = True
BPARAM = 11.95
CPARAM = 0.0093
ICHARG = 11
LOPTICS = True
OMEGAMAX = 120
NEDOS = 12001
CSHIFT = 0.01
```

#### Convergence

Bands cross the Fermi level, so there is no gap, and the free electrons screen light with a plasma energy ωp, which their velocities at the Fermi level set. The run has no spin. Magnetic order or a larger cell, which it doesn't allow, could open a gap. A run is complete up to its top band's lowest level, measured from the Fermi level, and VASP rounds the number of bands up to suit its processors.

On the 2×2×2 mesh VASP gives this tensor of ωp², in eV²:

```
 plasma frequency squared (from intraband transitions)
       0.000      -0.000       0.000
      -0.000       0.000       0.000
       0.000       0.000       0.000
```

On the 3×2×2 mesh VASP gives this tensor of ωp², in eV²:

```
 plasma frequency squared (from intraband transitions)
       4.730      -0.619       0.207
      -0.619      13.166      -0.226
       0.207      -0.226       4.489
```

On the 4×2×2 mesh VASP gives this tensor of ωp², in eV²:

```
 plasma frequency squared (from intraband transitions)
      13.244      -1.748      -0.326
      -1.748       7.102      -0.204
      -0.326      -0.204       0.887
```

| Mesh | Distinct points | Bands | Complete to (eV) | ωp² along x (eV²) | Along y | Along z |
| --- | --- | --- | --- | --- | --- | --- |
| 2×2×2 | 8 | 660 | 19.82 | 0.00 | 0.00 | 0.00 |
| 3×2×2 | 8 | 660 | 20.06 | 4.73 | 13.17 | 4.49 |
| 4×2×2 | 12 | 660 | 19.91 | 13.24 | 7.10 | 0.89 |

A metal's sums are rough, so the meshes are averaged. Symmetry cancels the velocity at every point of the 2×2×2 mesh, so its ωp² is left out of the mean, and it takes the others'. The free electrons add −ωp² / (ω (ω + iγ)) to the tensor, with an assumed damping γ of 0.1 eV. VASP's mean ωp² is 7.270 eV², whose root is 2.70 eV. That is rough, and its filling is smeared by 0.2 eV. The calculation of the carriers, which interpolates the bands to a far denser mesh, gave principal plasma energies of 1.489, 1.723 and 2.947 eV. Those are used from here on, along their own axes: 1.489 eV along (0.69, -0.03, 0.73), 1.723 eV along (0.72, -0.04, -0.69) and 2.947 eV along (0.05, 1.00, -0.01).

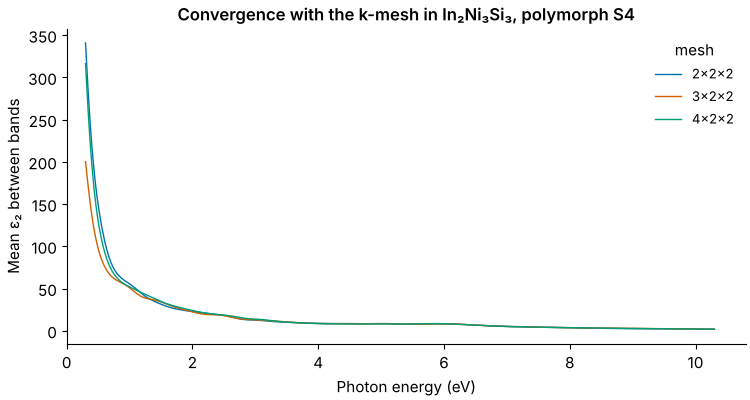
The mean ε₂ of transitions between bands on each k-mesh, as calculated, with no shift and no further smoothing.

#### The spectrum

 These are rows of VASP's imaginary part, every 0.1 eV and then every 0.5, on the 4×2×2 mesh, which has only the transitions between bands.

```
  frequency dependent IMAGINARY DIELECTRIC FUNCTION (independent particle, no local field effects) density-density
     E(ev)      X         Y         Z
    0.100000  354.080516  480.339734  249.826477
    0.200000  432.160366  558.622376  316.920945
    0.300000  322.116476  376.098670  250.653594
    0.400000  210.487907  211.178724  170.227202
    0.500000  144.497568  128.947699  117.333872
    0.600000  104.684217   90.758138   87.524942
    0.700000   79.962883   70.018532   71.690498
    0.800000   65.606064   58.492998   63.601198
    0.900000   56.591280   52.486331   59.423508
    1.000000   50.173860   48.317397   57.361176
    1.100000   45.895988   43.737188   55.399402
    1.200000   43.484876   39.553566   51.315112
    1.300000   42.111903   36.673327   45.342334
    1.400000   40.755047   33.902643   39.431917
    1.500000   38.686253   30.466619   34.994296
    1.600000   35.621991   27.341261   32.414856
    1.700000   32.012584   25.352131   31.028768
    1.800000   28.662750   24.063109   29.847962
    1.900000   25.892488   22.685542   28.554700
    2.000000   23.723767   20.945322   27.231256
    2.100000   22.115702   19.140312   25.912417
    2.200000   20.790202   17.694227   24.643548
    2.300000   19.578600   16.956306   23.317162
    2.400000   18.525049   17.172988   21.757845
    2.500000   17.451049   18.034520   20.054242
    2.600000   16.094590   18.552389   18.337717
    2.700000   14.642466   17.788250   16.720660
    2.800000   13.614126   16.114827   15.479975
    2.900000   13.191478   14.854880   14.769587
    3.000000   13.010803   14.272252   14.348221
    3.100000   12.582627   13.522493   13.830788
    3.200000   11.834973   12.233856   13.106413
    3.300000   11.167820   10.835832   12.337431
    3.400000   10.833027    9.812647   11.621936
    3.500000   10.618244    9.219720   10.907609
    3.600000   10.319007    8.805906   10.193954
    3.700000   10.005527    8.441012    9.573951
    3.800000    9.726492    8.203727    9.064393
    3.900000    9.412918    8.108325    8.606822
    4.000000    9.071428    8.009506    8.241603
    4.100000    8.828256    7.833278    8.071577
    4.200000    8.759455    7.664727    8.088489
    4.300000    8.772045    7.528628    8.176852
    4.400000    8.703027    7.375841    8.255075
    4.500000    8.490100    7.249951    8.320897
    4.600000    8.236838    7.232531    8.378930
    4.700000    8.096639    7.337012    8.426926
    4.800000    8.070231    7.575064    8.485964
    4.900000    8.027615    7.927922    8.560938
    5.000000    7.955726    8.212682    8.595941
    5.100000    7.912654    8.219645    8.493540
    5.200000    7.833431    8.008832    8.239583
    5.300000    7.721308    7.871871    7.992660
    5.400000    7.767992    7.961828    7.912612
    5.500000    8.059992    8.167349    7.945587
    5.600000    8.461436    8.356683    7.916663
    5.700000    8.804883    8.518793    7.771707
    5.800000    8.988519    8.700769    7.581953
    5.900000    8.966651    8.882564    7.377630
    6.000000    8.767538    8.920214    7.126504
    6.100000    8.474833    8.715975    6.838338
    6.200000    8.139774    8.355160    6.555037
    6.300000    7.793046    7.978095    6.269630
    6.400000    7.494436    7.602687    5.982920
    6.500000    7.206082    7.112416    5.750671
    6.600000    6.796536    6.471056    5.602384
    6.700000    6.291562    5.853259    5.480704
    6.800000    5.872506    5.409784    5.307459
    6.900000    5.603541    5.108179    5.074378
    7.000000    5.404867    4.880927    4.830387
    7.100000    5.229920    4.721027    4.624567
    7.200000    5.061713    4.633656    4.476312
    7.300000    4.833978    4.586192    4.369277
    7.400000    4.520839    4.514027    4.269946
    7.500000    4.216912    4.390630    4.158478
    7.600000    4.018544    4.243951    4.024175
    7.700000    3.930026    4.096706    3.864961
    7.800000    3.913347    3.960098    3.709862
    7.900000    3.913596    3.833545    3.588863
    8.000000    3.875045    3.695630    3.497960
    8.100000    3.784468    3.526992    3.412807
    8.200000    3.653775    3.327764    3.317344
    8.300000    3.498165    3.135072    3.221032
    8.400000    3.344600    2.982514    3.129608
    8.500000    3.204323    2.865824    3.024135
    8.600000    3.057223    2.785482    2.899728
    8.700000    2.912742    2.746103    2.782494
    8.800000    2.828692    2.723516    2.691511
    8.900000    2.812661    2.688039    2.618526
    9.000000    2.787729    2.629189    2.547918
    9.100000    2.704752    2.563177    2.473137
    9.200000    2.589441    2.528813    2.394679
    9.300000    2.476629    2.530430    2.320998
    9.400000    2.384418    2.517875    2.265945
    9.500000    2.314367    2.456428    2.229807
    9.600000    2.238093    2.353554    2.191838
    9.700000    2.131237    2.232414    2.132827
    9.800000    2.009241    2.124685    2.058521
    9.900000    1.904904    2.046894    1.983941
   10.000000    1.838864    1.982937    1.912223
   10.100000    1.806978    1.917065    1.849843
   10.200000    1.781031    1.851468    1.808506
   10.300000    1.735704    1.787453    1.783525
   10.500000    1.616638    1.656494    1.718404
   11.000000    1.366735    1.421306    1.501926
   11.500000    1.231629    1.233739    1.290341
   12.000000    1.123095    1.112875    1.149756
   12.500000    1.015493    1.014561    1.010533
   13.000000    0.862452    0.959897    0.949490
   13.500000    0.852735    0.921052    0.864050
   14.000000    0.765599    0.835728    0.773660
   14.500000    0.715633    0.778636    0.686808
   15.000000    0.669563    0.713923    0.703600
   15.500000    0.680437    0.758181    0.747617
   16.000000    0.639458    0.688385    0.671473
   16.500000    0.619771    0.614116    0.688443
   17.000000    0.599958    0.550901    0.658269
   17.500000    0.572943    0.528870    0.598339
   18.000000    0.526263    0.506495    0.568571
   18.500000    0.508188    0.454479    0.512029
   19.000000    0.497023    0.447869    0.500252
   19.500000    0.466437    0.435778    0.475722
```

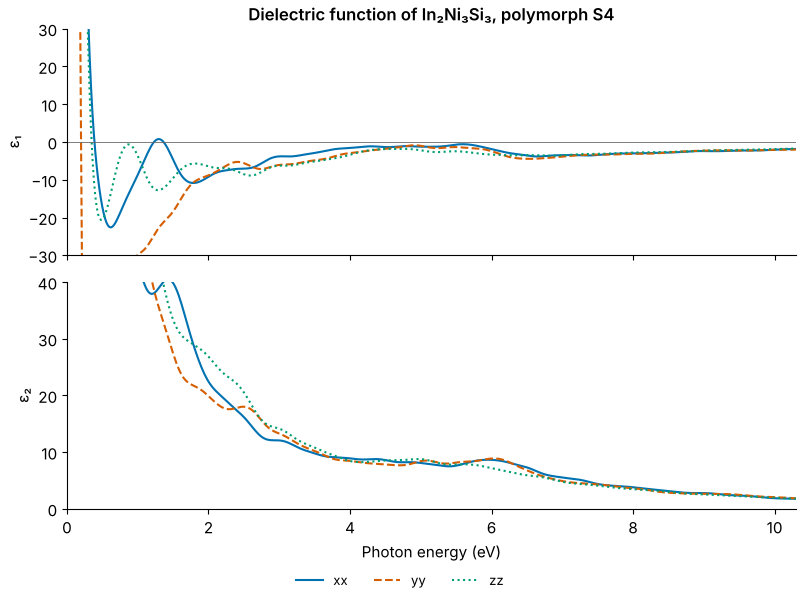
The real (top) and imaginary (bottom) diagonal parts of the dielectric tensor from independent transitions in r²SCAN+rVV10, with the free electrons' term. It is drawn from 0.1 eV, with the scales cut.

The table gives the tensor that results, in the axes above, each value as a mean over 0.02 eV. The complex index is n + ik = √ε, the absorption coefficient is α = 4πk/λ, and the reflectance face on is |(√ε − 1)/(√ε + 1)|². In the table n, k and α are those of the mean of the tensor's diagonal, and R is the mean over its three principal polarisations.

| Energy (eV) | ε₁ xx | ε₁ yy | ε₁ zz | ε₂ xx | ε₂ yy | ε₂ zz | n | k | α (1/µm) | R (%) |
| --- | --- | --- | --- | --- | --- | --- | --- | --- | --- | --- |
| 0.2 | 117.26 | -1.66 | 127.33 | 283.53 | 696.48 | 311.18 | 16.108 | 13.360 | 27.08 | 85.3 |
| 0.3 | 33.18 | -169.51 | 25.65 | 225.76 | 432.44 | 245.35 | 11.544 | 13.045 | 39.66 | 84.9 |
| 0.4 | -2.49 | -166.96 | -14.22 | 169.37 | 232.10 | 172.88 | 8.360 | 11.450 | 46.42 | 84.0 |
| 0.5 | -17.20 | -118.33 | -20.54 | 129.38 | 136.60 | 122.24 | 6.612 | 9.785 | 49.59 | 82.4 |
| 0.6 | -22.52 | -81.07 | -15.17 | 98.63 | 94.94 | 91.34 | 5.626 | 8.440 | 51.33 | 80.3 |
| 0.7 | -20.86 | -56.85 | -7.17 | 75.98 | 74.20 | 74.76 | 5.091 | 7.363 | 52.24 | 77.7 |
| 0.8 | -16.67 | -41.24 | -1.74 | 61.12 | 63.74 | 67.70 | 4.864 | 6.598 | 53.50 | 75.2 |
| 0.9 | -12.63 | -32.92 | -0.84 | 51.16 | 58.33 | 64.85 | 4.726 | 6.148 | 56.08 | 73.5 |
| 1.0 | -8.73 | -29.91 | -3.65 | 44.05 | 53.34 | 62.33 | 4.527 | 5.881 | 59.61 | 72.3 |
| 1.1 | -4.59 | -28.34 | -8.22 | 39.47 | 46.77 | 57.85 | 4.256 | 5.642 | 62.90 | 71.3 |
| 1.2 | -0.80 | -25.66 | -11.79 | 37.92 | 40.24 | 51.03 | 4.010 | 5.369 | 65.31 | 70.3 |
| 1.3 | 0.77 | -22.69 | -12.75 | 39.01 | 35.44 | 43.71 | 3.840 | 5.129 | 67.58 | 69.5 |
| 1.4 | -0.94 | -20.57 | -11.66 | 40.40 | 31.47 | 37.63 | 3.680 | 4.960 | 70.38 | 69.1 |
| 1.5 | -4.69 | -18.41 | -9.56 | 39.84 | 27.42 | 33.37 | 3.491 | 4.804 | 73.03 | 68.5 |
| 1.6 | -8.33 | -15.44 | -7.46 | 36.88 | 24.13 | 30.92 | 3.313 | 4.625 | 75.00 | 67.4 |
| 1.7 | -10.41 | -12.49 | -6.14 | 32.61 | 22.40 | 29.70 | 3.176 | 4.446 | 76.60 | 66.2 |
| 1.8 | -10.85 | -10.55 | -5.71 | 28.44 | 21.66 | 28.89 | 3.066 | 4.294 | 78.34 | 65.2 |
| 1.9 | -10.30 | -9.55 | -5.93 | 24.99 | 20.94 | 28.03 | 2.960 | 4.165 | 80.21 | 64.4 |
| 2.0 | -9.22 | -8.84 | -6.46 | 22.45 | 19.88 | 26.85 | 2.854 | 4.039 | 81.88 | 63.6 |
| 2.1 | -8.21 | -7.96 | -6.85 | 20.84 | 18.72 | 25.38 | 2.765 | 3.914 | 83.30 | 62.6 |
| 2.2 | -7.67 | -6.86 | -6.93 | 19.65 | 17.86 | 24.03 | 2.699 | 3.800 | 84.72 | 61.6 |
| 2.3 | -7.36 | -5.80 | -7.11 | 18.47 | 17.56 | 23.06 | 2.652 | 3.714 | 86.57 | 60.9 |
| 2.4 | -7.13 | -5.28 | -7.74 | 17.34 | 17.80 | 22.07 | 2.598 | 3.670 | 89.27 | 60.6 |
| 2.5 | -7.06 | -5.61 | -8.54 | 16.17 | 18.01 | 20.55 | 2.500 | 3.649 | 92.46 | 60.8 |
| 2.6 | -6.88 | -6.44 | -8.89 | 14.72 | 17.56 | 18.49 | 2.353 | 3.597 | 94.78 | 61.0 |
| 2.7 | -6.17 | -7.09 | -8.42 | 13.26 | 16.34 | 16.46 | 2.207 | 3.478 | 95.18 | 60.5 |
| 2.8 | -5.08 | -7.03 | -7.42 | 12.34 | 14.87 | 15.10 | 2.124 | 3.320 | 94.22 | 59.0 |
| 2.9 | -4.18 | -6.49 | -6.58 | 12.09 | 13.84 | 14.49 | 2.109 | 3.193 | 93.86 | 57.4 |
| 3.0 | -3.82 | -6.08 | -6.27 | 12.06 | 13.26 | 14.13 | 2.100 | 3.131 | 95.19 | 56.6 |
| 3.1 | -3.82 | -5.96 | -6.28 | 11.79 | 12.69 | 13.51 | 2.049 | 3.091 | 97.11 | 56.4 |
| 3.2 | -3.79 | -5.81 | -6.16 | 11.21 | 11.94 | 12.65 | 1.973 | 3.024 | 98.08 | 56.0 |
| 3.3 | -3.53 | -5.49 | -5.79 | 10.61 | 11.23 | 11.86 | 1.915 | 2.933 | 98.11 | 55.1 |
| 3.4 | -3.20 | -5.13 | -5.41 | 10.16 | 10.68 | 11.31 | 1.881 | 2.849 | 98.18 | 54.1 |
| 3.5 | -2.91 | -4.87 | -5.15 | 9.77 | 10.21 | 10.80 | 1.846 | 2.778 | 98.54 | 53.2 |
| 3.6 | -2.56 | -4.62 | -4.89 | 9.39 | 9.66 | 10.25 | 1.808 | 2.701 | 98.55 | 52.3 |
| 3.7 | -2.16 | -4.23 | -4.58 | 9.17 | 9.08 | 9.74 | 1.784 | 2.615 | 98.06 | 51.1 |
| 3.8 | -1.86 | -3.69 | -4.26 | 9.08 | 8.69 | 9.27 | 1.778 | 2.536 | 97.67 | 49.8 |
| 3.9 | -1.70 | -3.22 | -3.89 | 9.01 | 8.54 | 8.80 | 1.779 | 2.470 | 97.63 | 48.6 |
| 4.0 | -1.58 | -2.94 | -3.40 | 8.88 | 8.45 | 8.42 | 1.780 | 2.411 | 97.73 | 47.5 |
| 4.1 | -1.42 | -2.73 | -2.87 | 8.74 | 8.27 | 8.24 | 1.788 | 2.353 | 97.79 | 46.4 |
| 4.2 | -1.23 | -2.47 | -2.43 | 8.69 | 8.10 | 8.23 | 1.809 | 2.306 | 98.15 | 45.3 |
| 4.3 | -1.15 | -2.23 | -2.12 | 8.75 | 7.99 | 8.32 | 1.832 | 2.279 | 99.31 | 44.6 |
| 4.4 | -1.24 | -2.03 | -1.95 | 8.75 | 7.90 | 8.43 | 1.844 | 2.266 | 101.08 | 44.3 |
| 4.5 | -1.35 | -1.83 | -1.87 | 8.59 | 7.80 | 8.51 | 1.842 | 2.253 | 102.77 | 44.0 |
| 4.6 | -1.33 | -1.62 | -1.85 | 8.34 | 7.71 | 8.55 | 1.838 | 2.231 | 104.03 | 43.6 |
| 4.7 | -1.19 | -1.36 | -1.84 | 8.21 | 7.66 | 8.58 | 1.846 | 2.207 | 105.12 | 43.0 |
| 4.8 | -1.11 | -1.05 | -1.84 | 8.22 | 7.76 | 8.64 | 1.868 | 2.196 | 106.85 | 42.7 |
| 4.9 | -1.17 | -0.88 | -1.96 | 8.20 | 8.07 | 8.74 | 1.885 | 2.211 | 109.82 | 42.9 |
| 5.0 | -1.25 | -1.02 | -2.22 | 8.08 | 8.41 | 8.75 | 1.877 | 2.241 | 113.55 | 43.5 |
| 5.1 | -1.26 | -1.37 | -2.52 | 7.93 | 8.49 | 8.57 | 1.842 | 2.261 | 116.86 | 44.1 |
| 5.2 | -1.25 | -1.62 | -2.68 | 7.78 | 8.27 | 8.24 | 1.796 | 2.253 | 118.76 | 44.3 |
| 5.3 | -1.18 | -1.58 | -2.64 | 7.59 | 8.02 | 7.93 | 1.768 | 2.219 | 119.18 | 43.8 |
| 5.4 | -0.95 | -1.41 | -2.51 | 7.48 | 7.99 | 7.79 | 1.775 | 2.184 | 119.55 | 43.1 |
| 5.5 | -0.69 | -1.36 | -2.46 | 7.60 | 8.15 | 7.80 | 1.801 | 2.179 | 121.49 | 42.9 |
| 5.6 | -0.59 | -1.49 | -2.57 | 7.91 | 8.28 | 7.84 | 1.818 | 2.203 | 125.06 | 43.3 |
| 5.7 | -0.73 | -1.62 | -2.77 | 8.26 | 8.34 | 7.80 | 1.817 | 2.238 | 129.29 | 44.0 |
| 5.8 | -1.04 | -1.72 | -3.01 | 8.51 | 8.46 | 7.67 | 1.804 | 2.276 | 133.79 | 44.9 |
| 5.9 | -1.45 | -1.97 | -3.22 | 8.64 | 8.69 | 7.44 | 1.779 | 2.319 | 138.67 | 46.0 |
| 6.0 | -1.89 | -2.44 | -3.35 | 8.63 | 8.86 | 7.16 | 1.739 | 2.363 | 143.69 | 47.1 |
| 6.1 | -2.33 | -3.07 | -3.43 | 8.52 | 8.82 | 6.90 | 1.681 | 2.402 | 148.52 | 48.3 |
| 6.2 | -2.75 | -3.71 | -3.50 | 8.28 | 8.48 | 6.65 | 1.606 | 2.429 | 152.64 | 49.5 |
| 6.3 | -3.08 | -4.16 | -3.55 | 7.95 | 7.92 | 6.38 | 1.524 | 2.433 | 155.34 | 50.5 |
| 6.4 | -3.33 | -4.37 | -3.54 | 7.63 | 7.33 | 6.12 | 1.452 | 2.420 | 156.95 | 51.1 |
| 6.5 | -3.59 | -4.46 | -3.50 | 7.29 | 6.78 | 5.91 | 1.386 | 2.403 | 158.30 | 51.7 |
| 6.6 | -3.81 | -4.45 | -3.49 | 6.82 | 6.26 | 5.76 | 1.320 | 2.379 | 159.16 | 52.2 |
| 6.7 | -3.82 | -4.35 | -3.55 | 6.29 | 5.82 | 5.60 | 1.259 | 2.344 | 159.15 | 52.5 |
| 6.8 | -3.67 | -4.21 | -3.63 | 5.91 | 5.46 | 5.35 | 1.211 | 2.303 | 158.69 | 52.5 |
| 6.9 | -3.55 | -4.06 | -3.63 | 5.69 | 5.15 | 5.05 | 1.171 | 2.262 | 158.22 | 52.4 |
| 7.0 | -3.49 | -3.89 | -3.54 | 5.51 | 4.89 | 4.77 | 1.138 | 2.222 | 157.64 | 52.2 |
| 7.1 | -3.46 | -3.71 | -3.40 | 5.35 | 4.69 | 4.56 | 1.114 | 2.183 | 157.08 | 51.8 |
| 7.2 | -3.48 | -3.54 | -3.28 | 5.20 | 4.56 | 4.43 | 1.098 | 2.154 | 157.16 | 51.5 |
| 7.3 | -3.56 | -3.42 | -3.21 | 4.98 | 4.47 | 4.33 | 1.076 | 2.134 | 157.93 | 51.5 |
| 7.4 | -3.57 | -3.37 | -3.18 | 4.67 | 4.39 | 4.22 | 1.047 | 2.114 | 158.53 | 51.6 |
| 7.5 | -3.45 | -3.33 | -3.16 | 4.37 | 4.29 | 4.07 | 1.018 | 2.086 | 158.53 | 51.6 |
| 7.6 | -3.29 | -3.32 | -3.11 | 4.18 | 4.18 | 3.92 | 0.995 | 2.057 | 158.43 | 51.5 |
| 7.7 | -3.15 | -3.32 | -3.04 | 4.06 | 4.03 | 3.77 | 0.974 | 2.030 | 158.41 | 51.4 |
| 7.8 | -3.07 | -3.28 | -2.96 | 3.98 | 3.85 | 3.64 | 0.955 | 2.003 | 158.36 | 51.3 |
| 7.9 | -3.04 | -3.20 | -2.88 | 3.90 | 3.71 | 3.54 | 0.939 | 1.979 | 158.48 | 51.1 |
| 8.0 | -3.03 | -3.14 | -2.81 | 3.79 | 3.61 | 3.46 | 0.922 | 1.960 | 158.94 | 51.0 |
| 8.1 | -3.00 | -3.13 | -2.76 | 3.64 | 3.50 | 3.38 | 0.902 | 1.944 | 159.57 | 51.2 |
| 8.2 | -2.96 | -3.13 | -2.73 | 3.51 | 3.32 | 3.30 | 0.877 | 1.925 | 160.02 | 51.5 |
| 8.3 | -2.91 | -3.06 | -2.71 | 3.38 | 3.11 | 3.21 | 0.850 | 1.901 | 159.94 | 51.7 |
| 8.4 | -2.86 | -2.92 | -2.69 | 3.25 | 2.94 | 3.11 | 0.827 | 1.873 | 159.48 | 51.7 |
| 8.5 | -2.81 | -2.77 | -2.67 | 3.12 | 2.83 | 2.99 | 0.807 | 1.844 | 158.90 | 51.6 |
| 8.6 | -2.74 | -2.64 | -2.63 | 2.98 | 2.76 | 2.85 | 0.789 | 1.814 | 158.11 | 51.4 |
| 8.7 | -2.64 | -2.52 | -2.54 | 2.86 | 2.71 | 2.72 | 0.776 | 1.781 | 157.01 | 50.9 |
| 8.8 | -2.51 | -2.43 | -2.45 | 2.78 | 2.68 | 2.63 | 0.771 | 1.749 | 155.98 | 50.2 |
| 8.9 | -2.42 | -2.35 | -2.36 | 2.77 | 2.65 | 2.57 | 0.772 | 1.725 | 155.63 | 49.5 |
| 9.0 | -2.41 | -2.29 | -2.30 | 2.77 | 2.63 | 2.52 | 0.771 | 1.711 | 156.10 | 49.2 |
| 9.1 | -2.43 | -2.25 | -2.25 | 2.71 | 2.62 | 2.47 | 0.763 | 1.701 | 156.90 | 49.1 |
| 9.2 | -2.44 | -2.22 | -2.21 | 2.59 | 2.60 | 2.41 | 0.751 | 1.689 | 157.51 | 49.3 |
| 9.3 | -2.40 | -2.23 | -2.16 | 2.47 | 2.59 | 2.35 | 0.737 | 1.675 | 157.90 | 49.4 |
| 9.4 | -2.32 | -2.26 | -2.12 | 2.38 | 2.54 | 2.29 | 0.724 | 1.661 | 158.24 | 49.5 |
| 9.5 | -2.27 | -2.28 | -2.09 | 2.33 | 2.45 | 2.24 | 0.710 | 1.648 | 158.67 | 49.6 |
| 9.6 | -2.25 | -2.27 | -2.06 | 2.28 | 2.35 | 2.18 | 0.693 | 1.636 | 159.14 | 50.0 |
| 9.7 | -2.25 | -2.24 | -2.03 | 2.18 | 2.24 | 2.11 | 0.672 | 1.620 | 159.26 | 50.4 |
| 9.8 | -2.22 | -2.18 | -1.99 | 2.06 | 2.15 | 2.04 | 0.651 | 1.598 | 158.74 | 50.6 |
| 9.9 | -2.15 | -2.12 | -1.95 | 1.94 | 2.09 | 1.97 | 0.636 | 1.573 | 157.84 | 50.6 |
| 10.0 | -2.05 | -2.08 | -1.89 | 1.85 | 2.04 | 1.90 | 0.624 | 1.548 | 156.91 | 50.4 |
| 10.1 | -1.95 | -2.06 | -1.83 | 1.81 | 1.99 | 1.84 | 0.616 | 1.526 | 156.17 | 50.1 |
| 10.2 | -1.89 | -2.04 | -1.77 | 1.79 | 1.92 | 1.81 | 0.610 | 1.508 | 155.86 | 49.8 |
| 10.5 | -1.77 | -1.93 | -1.67 | 1.64 | 1.63 | 1.69 | 0.568 | 1.452 | 154.56 | 50.2 |
| 11.0 | -1.58 | -1.60 | -1.45 | 1.42 | 1.43 | 1.53 | 0.538 | 1.354 | 150.94 | 48.8 |
| 11.5 | -1.31 | -1.35 | -1.31 | 1.23 | 1.26 | 1.27 | 0.500 | 1.255 | 146.26 | 47.7 |
| 12.0 | -1.12 | -1.22 | -1.13 | 1.16 | 1.15 | 1.17 | 0.490 | 1.182 | 143.77 | 45.8 |
| 12.5 | -1.02 | -1.01 | -1.01 | 1.03 | 1.03 | 1.04 | 0.466 | 1.109 | 140.47 | 44.9 |
| 13.0 | -0.83 | -0.85 | -0.83 | 0.86 | 0.94 | 0.93 | 0.446 | 1.018 | 134.07 | 43.0 |
| 13.5 | -0.66 | -0.69 | -0.68 | 0.83 | 0.90 | 0.85 | 0.458 | 0.941 | 128.74 | 39.2 |
| 14.0 | -0.56 | -0.60 | -0.56 | 0.77 | 0.82 | 0.77 | 0.446 | 0.881 | 125.04 | 37.8 |
| 14.5 | -0.47 | -0.52 | -0.43 | 0.69 | 0.78 | 0.69 | 0.441 | 0.817 | 120.09 | 35.8 |
| 15.0 | -0.31 | -0.40 | -0.29 | 0.66 | 0.74 | 0.70 | 0.469 | 0.744 | 113.10 | 30.8 |
| 15.5 | -0.24 | -0.33 | -0.22 | 0.67 | 0.77 | 0.75 | 0.508 | 0.722 | 113.38 | 27.3 |
| 16.0 | -0.22 | -0.38 | -0.22 | 0.65 | 0.70 | 0.69 | 0.479 | 0.710 | 115.12 | 28.7 |
| 16.5 | -0.14 | -0.30 | -0.16 | 0.61 | 0.60 | 0.68 | 0.480 | 0.656 | 109.76 | 26.9 |
| 17.0 | -0.11 | -0.21 | -0.14 | 0.61 | 0.55 | 0.64 | 0.483 | 0.622 | 107.19 | 25.4 |
| 17.5 | -0.08 | -0.13 | -0.11 | 0.57 | 0.52 | 0.57 | 0.476 | 0.581 | 103.00 | 24.4 |
| 18.0 | -0.02 | -0.10 | -0.06 | 0.52 | 0.50 | 0.56 | 0.483 | 0.544 | 99.22 | 22.7 |
| 18.5 | 0.03 | -0.04 | -0.02 | 0.50 | 0.44 | 0.51 | 0.490 | 0.497 | 93.17 | 20.7 |
| 19.0 | 0.04 | 0.03 | 0.03 | 0.50 | 0.44 | 0.51 | 0.509 | 0.474 | 91.23 | 18.7 |
| 19.5 | 0.06 | 0.06 | 0.05 | 0.48 | 0.44 | 0.49 | 0.516 | 0.455 | 89.94 | 17.6 |

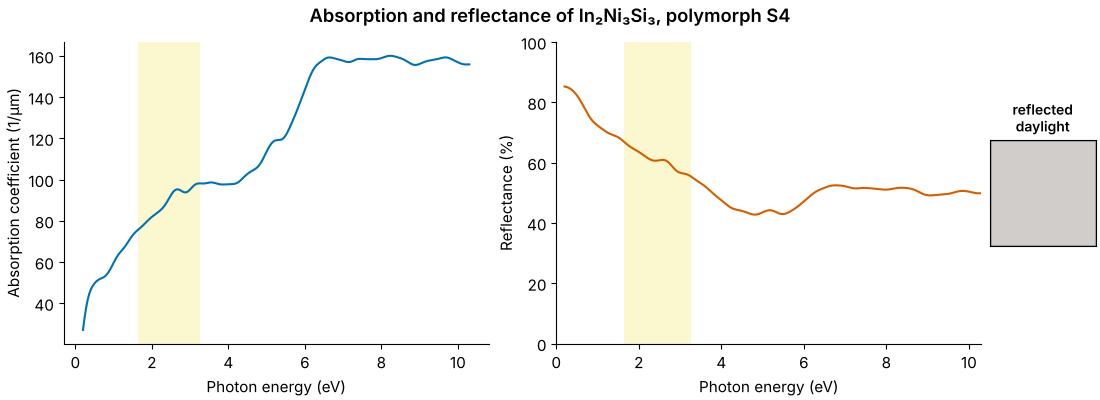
The absorption coefficient of the mean permittivity (left), and the reflectance face on as a mean over polarisations, smoothed by 0.05 eV (middle). Yellow marks the visible range. The square is the colour of reflected daylight.

Reflected daylight has the CIELAB coordinates L* 83, a* 1, b* 2, which is light grey.

#### Energy loss and films

A fast electron loses energy in proportion to −Im(1/ε), which peaks at a plasmon, where ε₁ passes through zero. A peak at which ε₁ stays far from zero comes from transitions between bands, and the main plasmon can lie above the range shown. Local fields, which are left out, move such peaks. The curve is highest near the end of its range, and isn't reliable there, since local fields can damp such a rise strongly and the calculated bands are running out.

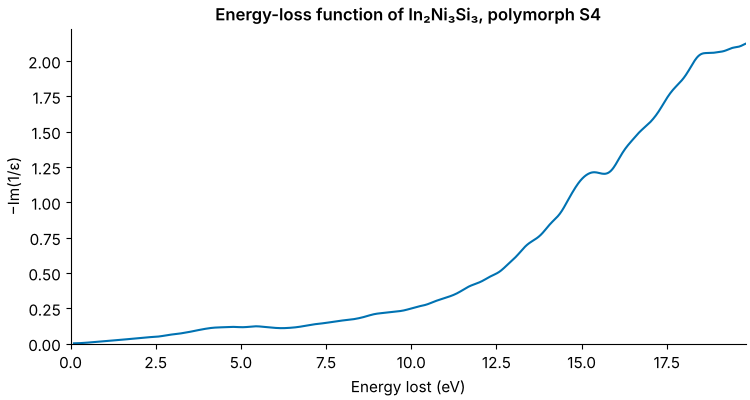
The loss function of the mean permittivity, as fast electrons would see it at small angles, smoothed by 0.1 eV.

A free-standing film of thickness d passes the share |(1 − r²) e^(iδ) / (1 − r² e^(2iδ))|² of the light, with r = (√ε − 1)/(√ε + 1) and δ = 2π √ε d/λ. The table gives it in %, for the mean permittivity.

| Wavelength (nm) | 5 nm | 20 nm | 50 nm |
| --- | --- | --- | --- |
| 193 | 37.4 | 3.8 | 0.0 |
| 248 | 41.8 | 7.3 | 0.3 |
| 355 | 45.6 | 8.9 | 0.5 |
| 405 | 43.0 | 8.1 | 0.5 |
| 486 | 39.2 | 6.9 | 0.4 |
| 589 | 39.2 | 7.4 | 0.6 |
| 656 | 38.4 | 7.2 | 0.7 |
| 1064 | 35.6 | 6.7 | 0.9 |
| 1550 | 36.0 | 7.0 | 1.1 |
| 2500 | 29.0 | 4.7 | 0.7 |

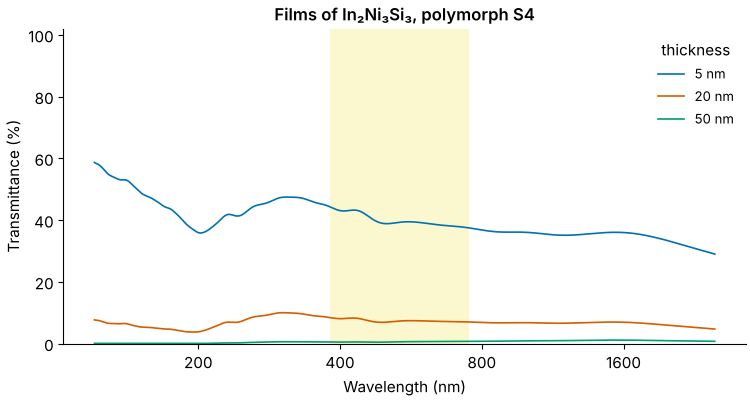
The transmittance of free-standing films of fine grains. Yellow marks the visible range.

#### Error bars

Each value was found again on each mesh alone. Its error bar is their standard deviation. The meshes are close to each other, and all have the same count along a₂ and a₃, so that covers only part of the sampling's error, and not the smearing, the functional or the assumed damping. Every mesh has the carriers' plasma energies, whose own error is left out.

|  | Value | 2×2×2 | 3×2×2 | 4×2×2 | ± |
| --- | --- | --- | --- | --- | --- |
| Reflectance at 193 nm (%) | 51.3 | 51.7 | 50.6 | 51.5 | 0.6 |
| Reflectance at 450 nm (%) | 59.7 | 61.8 | 56.6 | 60.8 | 2.7 |
| Reflectance at 589 nm (%) | 62.6 | 63.7 | 60.3 | 63.8 | 2.0 |
| Reflectance at 1550 nm (%) | 75.2 | 77.5 | 71.2 | 76.1 | 3.3 |

#### Limits

n, k, α, the loss function and the films use the plain mean of ε, which is rough wherever ε₁ has unlike signs along the axes.

## Fermi surface and conduction of In2Ni3Si3 (S4)

The bands are VASP's, in r²SCAN, with a Hubbard U where the polymorph has one.

The values are those of state S4, which stands for the polymorph.

The cell, in Å, is the one relaxed in r²SCAN+rVV10, with 64 atoms. Tensors are in its Cartesian frame.

```
    4.7853     0.0000     0.0000
   -0.0123     7.5064     0.0000
   -0.1638    -1.0708    27.1578
```

The density was found in r²SCAN without spin polarisation or U, in VASP, with plane waves to 500 eV on a 7×4×2 mesh. The levels were then calculated on a 12×8×4 mesh, at 196 distinct points, and BoltzTraP2's Fourier series carried them to a 105×75×21 one. These are the levels of the 8 bands that come nearest to the Fermi level, in eV from VASP's value of it, at the 120 points where one is nearest.

| k | Band 365 | Band 366 | Band 367 | Band 368 | Band 369 | Band 370 | Band 371 | Band 372 |
| --- | --- | --- | --- | --- | --- | --- | --- | --- |
| (−0.417, 0.25, 0) | −0.227 | −0.148 | −0.070 | −0.001 | 0.112 | 0.188 | 0.278 | 0.383 |
| (0.25, 0.5, 0) | −0.345 | −0.304 | −0.130 | −0.112 | −0.096 | −0.057 | 0.001 | 0.012 |
| (0.5, 0.125, 0.25) | −0.001 | 0.054 | 0.124 | 0.138 | 0.337 | 0.361 | 0.459 | 0.526 |
| (−0.333, 0.375, 0.25) | −0.308 | −0.289 | −0.206 | −0.142 | −0.101 | −0.034 | −0.001 | 0.123 |
| (0.5, −0.375, 0.25) | −0.306 | −0.279 | −0.206 | −0.144 | −0.107 | −0.001 | 0.042 | 0.163 |
| (−0.417, 0.375, 0.5) | −0.300 | −0.235 | −0.229 | −0.175 | −0.091 | −0.001 | 0.053 | 0.139 |
| (0.333, 0, 0.25) | −0.215 | −0.002 | 0.078 | 0.171 | 0.464 | 0.588 | 0.635 | 0.720 |
| (0.167, 0.25, 0.25) | −0.328 | −0.230 | −0.174 | −0.088 | 0.002 | 0.126 | 0.254 | 0.288 |
| (0.417, −0.375, 0.25) | −0.310 | −0.267 | −0.208 | −0.116 | −0.038 | −0.002 | 0.040 | 0.147 |
| (−0.25, 0.125, 0.5) | −0.134 | −0.057 | −0.030 | 0.002 | 0.203 | 0.266 | 0.568 | 0.627 |
| (0, 0, 0) | −0.188 | −0.048 | −0.003 | 0.225 | 0.323 | 0.415 | 0.423 | 0.432 |
| (−0.167, 0.375, 0.25) | −0.496 | −0.422 | −0.392 | −0.356 | −0.275 | 0.003 | 0.172 | 0.231 |
| (0.5, 0.5, 0.25) | −0.436 | −0.391 | −0.331 | −0.255 | −0.208 | −0.161 | −0.040 | 0.003 |
| (0.333, −0.25, 0.25) | −0.280 | 0.004 | 0.145 | 0.159 | 0.168 | 0.301 | 0.408 | 0.447 |
| (0.083, 0.125, 0.5) | −0.299 | −0.092 | −0.004 | 0.081 | 0.137 | 0.193 | 0.382 | 0.462 |
| (0.083, 0.25, 0.5) | −0.403 | −0.322 | −0.301 | −0.235 | −0.004 | 0.040 | 0.165 | 0.275 |
| (−0.333, 0.125, 0.25) | −0.231 | −0.189 | 0.005 | 0.143 | 0.469 | 0.551 | 0.609 | 0.755 |
| (−0.167, 0.125, 0.25) | −0.259 | −0.165 | −0.005 | 0.109 | 0.155 | 0.282 | 0.356 | 0.439 |
| (0.25, 0.25, 0.25) | −0.152 | −0.055 | −0.019 | 0.005 | 0.094 | 0.177 | 0.221 | 0.308 |
| (−0.25, 0.5, 0.25) | −0.377 | −0.352 | −0.127 | −0.112 | −0.108 | −0.032 | 0.005 | 0.014 |
| (−0.25, −0.25, 0.25) | −0.148 | −0.069 | −0.005 | 0.020 | 0.078 | 0.180 | 0.215 | 0.271 |
| (0.25, 0.25, 0) | −0.098 | −0.069 | −0.006 | 0.013 | 0.054 | 0.170 | 0.260 | 0.292 |
| (0.5, 0.25, 0) | −0.269 | −0.170 | −0.090 | −0.006 | 0.118 | 0.188 | 0.319 | 0.358 |
| (−0.083, 0.125, 0.25) | −0.250 | −0.218 | −0.006 | 0.046 | 0.125 | 0.324 | 0.395 | 0.405 |
| (−0.417, −0.375, 0.25) | −0.320 | −0.266 | −0.223 | −0.168 | −0.141 | −0.054 | 0.006 | 0.151 |
| (0.417, 0, 0.5) | −0.015 | −0.006 | 0.151 | 0.297 | 0.466 | 0.489 | 0.602 | 0.763 |
| (0.417, 0, 0) | −0.121 | 0.007 | 0.149 | 0.400 | 0.469 | 0.482 | 0.540 | 0.753 |
| (−0.333, 0.5, 0.25) | −0.419 | −0.292 | −0.224 | −0.194 | −0.148 | −0.064 | 0.007 | 0.056 |
| (0, 0.5, 0.5) | −0.579 | −0.560 | −0.474 | −0.435 | −0.271 | −0.181 | −0.015 | −0.007 |
| (0.25, 0.5, 0.5) | −0.373 | −0.346 | −0.182 | −0.145 | −0.112 | −0.068 | 0.007 | 0.007 |
| (0.167, 0.125, 0) | −0.268 | −0.174 | −0.008 | 0.064 | 0.102 | 0.237 | 0.330 | 0.457 |
| (−0.25, 0.125, 0) | −0.063 | −0.008 | 0.050 | 0.095 | 0.219 | 0.318 | 0.477 | 0.562 |
| (−0.167, 0.125, 0) | −0.242 | −0.126 | 0.008 | 0.106 | 0.222 | 0.264 | 0.331 | 0.435 |
| (0.25, 0.375, 0) | −0.240 | −0.150 | −0.137 | −0.027 | 0.008 | 0.065 | 0.097 | 0.193 |
| (0.417, 0.375, 0.25) | −0.296 | −0.242 | −0.216 | −0.175 | −0.075 | −0.008 | 0.068 | 0.139 |
| (0.25, −0.25, 0.25) | −0.150 | −0.052 | −0.008 | 0.027 | 0.099 | 0.191 | 0.266 | 0.347 |
| (0.083, −0.125, 0.25) | −0.284 | −0.245 | −0.008 | 0.076 | 0.195 | 0.316 | 0.332 | 0.409 |
| (−0.083, −0.125, 0.25) | −0.258 | −0.076 | 0.008 | 0.082 | 0.144 | 0.178 | 0.382 | 0.440 |
| (−0.25, 0.25, 0) | −0.074 | −0.009 | 0.012 | 0.032 | 0.050 | 0.167 | 0.260 | 0.339 |
| (−0.25, 0.25, 0.25) | −0.096 | −0.061 | −0.022 | 0.009 | 0.066 | 0.177 | 0.280 | 0.298 |
| (−0.083, 0.5, 0.25) | −0.516 | −0.498 | −0.463 | −0.327 | −0.236 | −0.174 | −0.032 | −0.009 |
| (−0.333, 0.375, 0.5) | −0.295 | −0.263 | −0.208 | −0.152 | −0.075 | −0.009 | 0.045 | 0.103 |
| (−0.083, 0.25, 0.25) | −0.486 | −0.393 | −0.257 | −0.199 | −0.152 | 0.010 | 0.194 | 0.299 |
| (−0.083, −0.25, 0.25) | −0.433 | −0.345 | −0.242 | −0.230 | −0.010 | 0.051 | 0.216 | 0.252 |
| (0.083, 0, 0.5) | −0.313 | −0.172 | 0.010 | 0.023 | 0.224 | 0.359 | 0.489 | 0.528 |
| (−0.417, 0.25, 0.5) | −0.241 | −0.143 | −0.030 | 0.010 | 0.061 | 0.134 | 0.308 | 0.479 |
| (−0.167, 0.25, 0.5) | −0.316 | −0.216 | −0.204 | −0.180 | 0.010 | 0.131 | 0.172 | 0.297 |
| (0.5, 0.5, 0) | −0.381 | −0.312 | −0.292 | −0.264 | −0.194 | −0.090 | −0.082 | 0.011 |
| (0.333, 0.375, 0.25) | −0.298 | −0.239 | −0.135 | −0.120 | −0.027 | 0.011 | 0.130 | 0.155 |
| (0.417, −0.25, 0.25) | −0.183 | −0.169 | 0.011 | 0.022 | 0.117 | 0.253 | 0.320 | 0.396 |
| (0.5, 0.5, 0.5) | −0.446 | −0.406 | −0.381 | −0.270 | −0.252 | −0.184 | −0.028 | 0.011 |
| (0.083, 0.125, 0) | −0.259 | −0.035 | 0.012 | 0.085 | 0.152 | 0.225 | 0.291 | 0.386 |
| (0.25, 0.125, 0) | −0.219 | −0.012 | 0.036 | 0.065 | 0.230 | 0.327 | 0.371 | 0.386 |
| (0.25, 0.125, 0.25) | −0.245 | −0.074 | −0.012 | 0.100 | 0.221 | 0.301 | 0.403 | 0.522 |
| (−0.167, 0.25, 0.25) | −0.312 | −0.259 | −0.211 | −0.139 | 0.012 | 0.184 | 0.212 | 0.278 |
| (0.25, −0.125, 0.25) | −0.088 | −0.061 | −0.012 | 0.074 | 0.219 | 0.340 | 0.485 | 0.601 |
| (−0.333, −0.125, 0.25) | −0.193 | −0.106 | 0.012 | 0.038 | 0.503 | 0.584 | 0.617 | 0.735 |
| (0.167, 0.25, 0.5) | −0.310 | −0.215 | −0.133 | −0.095 | −0.013 | 0.119 | 0.239 | 0.274 |
| (0.167, 0.25, 0) | −0.308 | −0.256 | −0.112 | −0.014 | 0.036 | 0.126 | 0.205 | 0.264 |
| (−0.417, −0.125, 0.25) | −0.107 | −0.083 | −0.014 | 0.205 | 0.384 | 0.463 | 0.596 | 0.660 |
| (0.417, 0.25, 0.5) | −0.207 | −0.077 | −0.014 | 0.057 | 0.137 | 0.194 | 0.317 | 0.489 |
| (0.083, 0.5, 0) | −0.536 | −0.499 | −0.456 | −0.349 | −0.204 | −0.168 | −0.044 | 0.015 |
| (−0.25, 0, 0.25) | −0.094 | −0.057 | 0.015 | 0.103 | 0.177 | 0.206 | 0.363 | 0.576 |
| (0, 0.125, 0.25) | −0.291 | −0.178 | 0.015 | 0.077 | 0.122 | 0.237 | 0.327 | 0.365 |
| (0, 0.125, 0.5) | −0.306 | −0.189 | 0.015 | 0.036 | 0.099 | 0.285 | 0.345 | 0.370 |
| (−0.417, 0.125, 0.5) | −0.121 | −0.066 | 0.015 | 0.207 | 0.350 | 0.487 | 0.564 | 0.739 |
| (0.333, 0.5, 0) | −0.377 | −0.354 | −0.277 | −0.195 | −0.089 | −0.017 | 0.017 | 0.099 |
| (0.25, 0.5, 0.25) | −0.307 | −0.283 | −0.226 | −0.148 | −0.110 | −0.071 | −0.022 | 0.017 |
| (0.5, −0.25, 0.25) | −0.285 | −0.128 | −0.061 | 0.017 | 0.104 | 0.134 | 0.310 | 0.362 |
| (0, 0.125, 0) | −0.279 | −0.128 | 0.018 | 0.118 | 0.120 | 0.224 | 0.299 | 0.323 |
| (−0.083, 0.25, 0) | −0.458 | −0.385 | −0.257 | −0.201 | −0.141 | 0.018 | 0.243 | 0.291 |
| (0, 0.5, 0) | −0.546 | −0.537 | −0.484 | −0.436 | −0.230 | −0.214 | −0.018 | 0.025 |
| (−0.417, 0, 0.25) | −0.109 | −0.018 | 0.150 | 0.375 | 0.439 | 0.476 | 0.576 | 0.863 |
| (0, 0.5, 0.25) | −0.561 | −0.550 | −0.478 | −0.436 | −0.251 | −0.200 | −0.022 | 0.018 |
| (0.333, 0.375, 0) | −0.252 | −0.236 | −0.215 | −0.143 | −0.019 | 0.024 | 0.175 | 0.257 |
| (0, 0, 0.25) | −0.218 | −0.089 | −0.019 | 0.261 | 0.315 | 0.408 | 0.416 | 0.473 |
| (0.25, 0, 0.25) | −0.119 | −0.093 | −0.019 | 0.128 | 0.183 | 0.262 | 0.376 | 0.581 |
| (0.083, 0.125, 0.25) | −0.296 | −0.058 | 0.019 | 0.058 | 0.135 | 0.225 | 0.363 | 0.386 |
| (−0.25, 0.375, 0.25) | −0.312 | −0.230 | −0.209 | −0.097 | −0.045 | 0.019 | 0.153 | 0.182 |
| (0.083, 0.5, 0.25) | −0.528 | −0.515 | −0.452 | −0.334 | −0.223 | −0.190 | −0.043 | 0.019 |
| (−0.167, −0.25, 0.25) | −0.297 | −0.222 | −0.109 | −0.019 | 0.049 | 0.117 | 0.184 | 0.220 |
| (−0.167, −0.125, 0.25) | −0.284 | −0.215 | −0.019 | 0.060 | 0.181 | 0.194 | 0.369 | 0.433 |
| (−0.167, 0.25, 0) | −0.317 | −0.286 | −0.155 | −0.074 | −0.020 | 0.137 | 0.210 | 0.305 |
| (0, −0.125, 0.25) | −0.288 | −0.146 | 0.020 | 0.054 | 0.094 | 0.274 | 0.322 | 0.363 |
| (−0.25, −0.125, 0.25) | −0.153 | −0.029 | 0.020 | 0.029 | 0.193 | 0.225 | 0.374 | 0.468 |
| (0.333, 0.125, 0.5) | −0.178 | −0.029 | −0.020 | 0.053 | 0.512 | 0.652 | 0.711 | 0.764 |
| (−0.25, 0.25, 0.5) | −0.178 | −0.099 | −0.026 | 0.020 | 0.075 | 0.187 | 0.260 | 0.352 |
| (0.417, 0, 0.25) | 0.021 | 0.144 | 0.165 | 0.289 | 0.333 | 0.471 | 0.631 | 0.759 |
| (−0.333, 0.25, 0.5) | −0.238 | −0.093 | −0.021 | 0.131 | 0.206 | 0.271 | 0.410 | 0.472 |
| (0.25, 0.375, 0.5) | −0.253 | −0.228 | −0.144 | −0.105 | −0.027 | 0.021 | 0.164 | 0.199 |
| (0.083, 0.5, 0.5) | −0.521 | −0.505 | −0.458 | −0.309 | −0.224 | −0.215 | −0.068 | 0.021 |
| (0.5, 0.375, 0) | −0.338 | −0.242 | −0.218 | −0.161 | −0.031 | −0.022 | 0.069 | 0.150 |
| (−0.333, 0.375, 0) | −0.262 | −0.246 | −0.179 | −0.114 | −0.096 | −0.022 | 0.054 | 0.151 |
| (0.5, 0.125, 0.5) | 0.022 | 0.130 | 0.148 | 0.177 | 0.244 | 0.365 | 0.447 | 0.564 |
| (0.167, 0.125, 0.25) | −0.275 | −0.188 | −0.077 | 0.023 | 0.106 | 0.319 | 0.385 | 0.451 |
| (0.5, 0.375, 0.25) | −0.379 | −0.276 | −0.194 | −0.164 | 0.023 | 0.077 | 0.092 | 0.184 |
| (0.333, −0.375, 0.25) | −0.268 | −0.251 | −0.146 | −0.099 | −0.076 | −0.023 | 0.075 | 0.169 |
| (−0.333, −0.375, 0.25) | −0.265 | −0.241 | −0.147 | −0.087 | −0.027 | −0.023 | 0.058 | 0.174 |
| (0.333, 0.25, 0.5) | −0.183 | −0.098 | 0.023 | 0.154 | 0.252 | 0.317 | 0.411 | 0.450 |
| (0.417, 0.375, 0) | −0.300 | −0.268 | −0.240 | −0.162 | −0.102 | −0.039 | 0.024 | 0.089 |
| (−0.083, 0, 0.25) | −0.264 | −0.176 | 0.024 | 0.051 | 0.220 | 0.350 | 0.450 | 0.490 |
| (0, 0, 0.5) | −0.257 | −0.115 | −0.024 | 0.282 | 0.307 | 0.403 | 0.416 | 0.519 |
| (0.333, 0, 0.5) | −0.215 | −0.145 | −0.024 | 0.172 | 0.506 | 0.598 | 0.723 | 0.786 |
| (0.417, 0.125, 0) | −0.139 | −0.065 | 0.025 | 0.206 | 0.381 | 0.533 | 0.607 | 0.647 |
| (0.083, 0.25, 0.25) | −0.397 | −0.345 | −0.251 | −0.190 | −0.025 | 0.036 | 0.148 | 0.298 |
| (0.167, −0.375, 0.25) | −0.475 | −0.447 | −0.394 | −0.351 | −0.237 | −0.025 | 0.137 | 0.161 |
| (0.167, 0.5, 0.5) | −0.391 | −0.351 | −0.325 | −0.265 | −0.255 | −0.249 | −0.134 | 0.025 |
| (0.5, 0.25, 0.25) | −0.249 | −0.101 | −0.043 | 0.026 | 0.115 | 0.136 | 0.311 | 0.340 |
| (0.25, 0.375, 0.25) | −0.238 | −0.183 | −0.124 | −0.070 | −0.028 | 0.026 | 0.148 | 0.196 |
| (0.25, 0, 0.5) | −0.157 | −0.060 | −0.026 | 0.062 | 0.173 | 0.255 | 0.358 | 0.669 |
| (0.083, 0, 0.25) | −0.302 | −0.176 | 0.027 | 0.054 | 0.231 | 0.364 | 0.438 | 0.493 |
| (0.167, 0.125, 0.5) | −0.295 | −0.233 | −0.084 | 0.027 | 0.178 | 0.288 | 0.402 | 0.423 |
| (0.333, 0.375, 0.5) | −0.246 | −0.229 | −0.130 | −0.083 | −0.061 | −0.027 | 0.028 | 0.131 |
| (−0.083, 0.375, 0.5) | −0.598 | −0.568 | −0.494 | −0.463 | −0.230 | −0.104 | 0.027 | 0.317 |
| (0.083, 0, 0) | −0.257 | −0.179 | 0.028 | 0.149 | 0.233 | 0.280 | 0.372 | 0.492 |
| (0.083, 0.25, 0) | −0.446 | −0.316 | −0.236 | −0.187 | −0.028 | 0.051 | 0.199 | 0.272 |
| (0.5, 0.25, 0.5) | −0.273 | −0.085 | −0.028 | 0.037 | 0.071 | 0.144 | 0.278 | 0.310 |
| (−0.25, 0.375, 0.5) | −0.340 | −0.242 | −0.193 | −0.122 | −0.102 | 0.028 | 0.155 | 0.174 |
| (0.333, 0.5, 0.5) | −0.424 | −0.281 | −0.275 | −0.227 | −0.115 | 0.028 | 0.045 | 0.075 |
| (0.25, 0, 0) | −0.112 | −0.030 | 0.046 | 0.125 | 0.152 | 0.289 | 0.407 | 0.449 |

For the density VASP printed:

```
       N       E                     dE             d eps       ncg     rms          rms(c)
DAV:   1    -0.101773108274E+04   -0.10177E+04   -0.22215E+02 52170   0.314E+02    0.638E+01
DAV:   2    -0.475634120476E+04   -0.37386E+04   -0.75974E+03 46305   0.198E+03    0.444E+02
DAV:   3    -0.181656664131E+04    0.29398E+04   -0.72646E+03 48615   0.780E+02    0.224E+02
DAV:   4    -0.891103565833E+03    0.92546E+03   -0.20850E+03 51960   0.457E+02    0.157E+02
DAV:   5    -0.940633208509E+03   -0.49530E+02   -0.18916E+03 52710   0.450E+02    0.121E+02
DAV:   6    -0.933030589684E+03    0.76026E+01   -0.10523E+03 53580   0.319E+02    0.569E+01
DAV:   7    -0.924926857516E+03    0.81037E+01   -0.25901E+02 51945   0.212E+02    0.481E+01
DAV:   8    -0.914149562470E+03    0.10777E+02   -0.74418E+01 49710   0.143E+02    0.381E+01
DAV:   9    -0.907150051022E+03    0.69995E+01   -0.39604E+01 50220   0.113E+02    0.283E+01
DAV:  10    -0.901343091779E+03    0.58070E+01   -0.19826E+01 51105   0.869E+01    0.178E+01
DAV:  11    -0.899708355497E+03    0.16347E+01   -0.96974E+00 51390   0.585E+01    0.103E+01
DAV:  12    -0.899664860245E+03    0.43495E-01   -0.39041E+00 50370   0.252E+01    0.845E+00
DAV:  13    -0.899448830103E+03    0.21603E+00   -0.10099E+00 40410   0.209E+01    0.740E+00
DAV:  14    -0.898972384273E+03    0.47645E+00   -0.13380E+00 49245   0.243E+01    0.551E+00
DAV:  15    -0.898590866582E+03    0.38152E+00   -0.98212E-01 46890   0.211E+01    0.376E+00
DAV:  16    -0.898467644473E+03    0.12322E+00   -0.71517E-01 51765   0.137E+01    0.206E+00
DAV:  17    -0.898486566417E+03   -0.18922E-01   -0.30407E-01 51900   0.750E+00    0.204E+00
DAV:  18    -0.898485788584E+03    0.77783E-03   -0.74976E-02 42990   0.508E+00    0.204E+00
DAV:  19    -0.898475873874E+03    0.99147E-02   -0.25846E-02 41850   0.376E+00    0.176E+00
DAV:  20    -0.898441045527E+03    0.34828E-01   -0.39704E-02 48855   0.388E+00    0.112E+00
DAV:  21    -0.898415234296E+03    0.25811E-01   -0.71395E-02 46530   0.511E+00    0.934E-01
DAV:  22    -0.898409918310E+03    0.53160E-02   -0.19897E-02 47145   0.264E+00    0.694E-01
DAV:  23    -0.898407797792E+03    0.21205E-02   -0.73896E-03 46710   0.140E+00    0.542E-01
DAV:  24    -0.898406326798E+03    0.14710E-02   -0.31375E-03 38040   0.108E+00    0.398E-01
DAV:  25    -0.898405707830E+03    0.61897E-03   -0.20123E-03 29085   0.105E+00    0.330E-01
DAV:  26    -0.898404523490E+03    0.11843E-02   -0.42764E-03 32970   0.153E+00    0.108E-01
DAV:  27    -0.898404793066E+03   -0.26958E-03   -0.29445E-03 39150   0.751E-01    0.101E-01
DAV:  28    -0.898404836198E+03   -0.43132E-04   -0.79456E-04 24810   0.505E-01    0.805E-02
DAV:  29    -0.898404813449E+03    0.22749E-04   -0.25259E-04 18135   0.378E-01    0.505E-02
DAV:  30    -0.898404823424E+03   -0.99754E-05   -0.12368E-04 17550   0.275E-01
   1 F= -.89840482E+03 E0= -.89834813E+03  d E =-.113391E+00
```

### The Fermi surface

Counting the electrons on the fine mesh at 300 K puts the Fermi level −1 meV from VASP's. The sheets are:

| Band | Share of the zone filled | States per eV and cell | Speed (10⁶ m/s) | Width (eV) |
| --- | --- | --- | --- | --- |
| 364 | 0.996 | 0.153 | 0.36 | 0.74 |
| 365 | 0.978 | 0.522 | 0.38 | 0.79 |
| 366 | 0.923 | 2.25 | 0.26 | 0.78 |
| 367 | 0.718 | 5.61 | 0.25 | 0.82 |
| 368 | 0.530 | 3.40 | 0.30 | 0.87 |
| 369 | 0.427 | 2.69 | 0.33 | 0.85 |
| 370 | 0.297 | 3.17 | 0.30 | 0.90 |
| 371 | 0.114 | 2.91 | 0.26 | 0.88 |
| 372 | 0.016 | 0.992 | 0.23 | 0.89 |

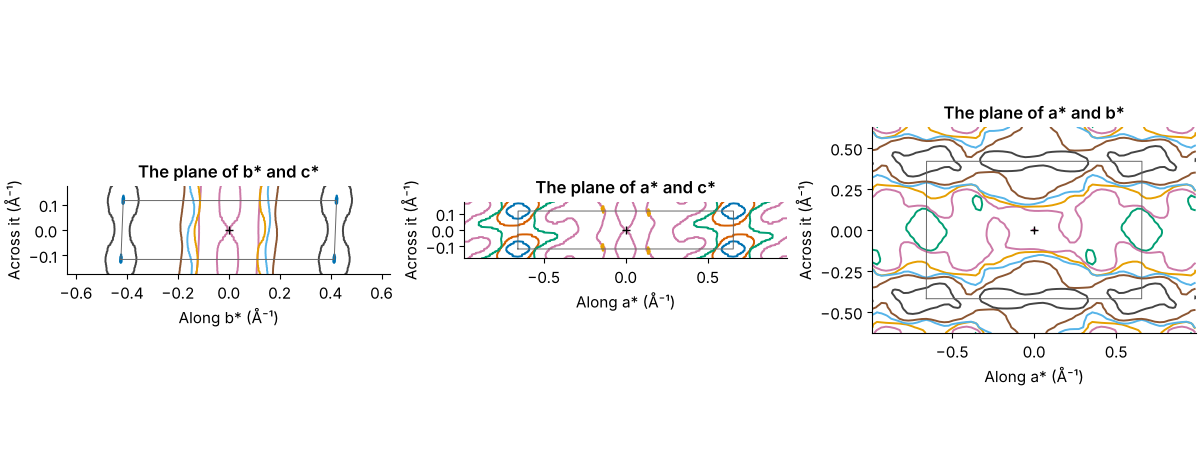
The Fermi surface of In2Ni3Si3 (S4), cut by three planes through Γ, which the cross marks. The grey outline is one cell of the reciprocal lattice, whose a*, b* and c* lie along the Cartesian directions (1.00, 0.00, 0.01), (0.00, 1.00, 0.04) and (0.00, 0.00, 1.00). Colours tell neighbouring bands apart, and repeat.

### Conduction

With one time τ between collisions, σ/τ = e² ∑ vv (−∂f/∂E) over a unit volume. At 300 K, in 10¹⁹ S/(m s), it is:

```
    5.371     0.596    -0.773
    0.596    17.722    -0.108
   -0.773    -0.108     5.260
```

Each principal value gives a plasma energy ħ√(σ/τε₀). With one free path λ instead, σ/λ is the same sum with each term over its speed. In 10¹⁴ S/m² it is:

```
    1.968     0.098    -0.252
    0.098     5.335    -0.018
   -0.252    -0.018     1.824
```

9 bands cross the Fermi level, with 0.34 states per eV and atom and a root mean square speed of 0.28×10⁶ m/s. The unscreened plasma energies along the principal axes are 1.5, 1.7 and 2.9 eV. The product of the resistivity and the free path is 33×10⁻¹⁶ Ω m², the inverse of the mean σ/λ, which is for grains side by side.

| T (K) | Fermi level (meV) | States per eV and atom | σ/τ (S/(m s)) | σ/τ on the coarser mesh | S (μV/K) | S on the coarser mesh |
| --- | --- | --- | --- | --- | --- | --- |
| 300 | −1 | 0.341 | 9.45×10¹⁹ | 6.71×10¹⁹ | −0.3 | −4.6 |
| 600 | −1 | 0.333 | 9.40×10¹⁹ | 6.61×10¹⁹ | −2.5 | −9.4 |
| 900 | +1 | 0.330 | 9.32×10¹⁹ | 6.46×10¹⁹ | −7.3 | −15.7 |

### Limits

With the bands that adjoin them, those at the Fermi level span at least 2.5 eV. A large cell folds its bands, so one band's width doesn't show that the electrons are localised. Two bands touch within 0.1 eV of the Fermi level. The Fourier series rounds that crossing, which tends to make the density of states too high and the speeds too low. A mesh twice as coarse, on the same density, changes the mean σ/τ by 29%, and a Fourier series smooths the places where bands cross. Spin–orbit coupling is left out. The time between collisions wasn't calculated, since that needs the coupling to phonons, so no resistivity is predicted. One time for all carriers often gives a metal's Seebeck coefficient the wrong sign.

## Molecular dynamics of In2Ni3Si3, polymorph S4

Classical molecular dynamics in a learned interatomic potential, by velocity Verlet with stochastic rescaling of the velocities and of the cell, which sample the constant-temperature, constant-pressure ensemble. It asks whether the structure survives heat, where it melts, and how its atoms move. The nuclei are classical, which overstates the heat capacity and the expansion of light or stiffly bound atoms near room temperature, and understates their motion. The potential has no explicit electrons. The runs last tens of picoseconds in small boxes, so surviving them shows that nothing happens quickly, and says nothing of slow decomposition.

### The box

Relaxed again in the learned potential, the cell has 64 atoms, with a = 4.799, b = 7.502 and c = 27.144 Å, α = 90.0°, β = 90.3° and γ = 90.0°. Its volume is 15.270 Å³ per atom, 0.2% more than in r²SCAN+rVV10. This is the smallest cell with its shortest edges, and all directions below refer to it.

| Atom | Element | x | y | z |
| --- | --- | --- | --- | --- |
| 1 | Si | 0.2287 | 0.7500 | 0.8574 |
| 2 | Si | 0.7713 | 0.2500 | 0.1426 |
| 3 | Si | 0.2637 | 1.0000 | 0.0954 |
| 4 | Si | 0.7363 | 0.0000 | 0.9046 |
| 5 | Si | 0.4774 | 0.7500 | 0.9551 |
| 6 | Si | 0.5226 | 0.2500 | 0.0449 |
| 7 | Si | 0.2591 | 0.2500 | 0.1975 |
| 8 | Si | 0.7409 | 0.7500 | 0.8025 |
| 9 | Si | 0.2100 | 0.9999 | 0.7549 |
| 10 | Si | 0.7900 | 0.0001 | 0.2451 |
| 11 | Si | 0.5113 | 0.2500 | 0.2894 |
| 12 | Si | 0.4887 | 0.7500 | 0.7106 |
| 13 | Si | 0.2287 | 0.2500 | 0.8574 |
| 14 | Si | 0.7713 | 0.7500 | 0.1426 |
| 15 | Si | 0.2637 | 0.5000 | 0.0954 |
| 16 | Si | 0.7363 | 0.5000 | 0.9046 |
| 17 | Si | 0.4774 | 0.2500 | 0.9551 |
| 18 | Si | 0.5226 | 0.7500 | 0.0449 |
| 19 | Si | 0.2591 | 0.7500 | 0.1974 |
| 20 | Si | 0.7409 | 0.2500 | 0.8026 |
| 21 | Si | 0.2100 | 0.5001 | 0.7549 |
| 22 | Si | 0.7900 | 0.4999 | 0.2451 |
| 23 | Si | 0.5111 | 0.7500 | 0.2892 |
| 24 | Si | 0.4889 | 0.2500 | 0.7108 |
| 25 | Ni | 0.2708 | 1.0000 | 0.9153 |
| 26 | Ni | 0.7292 | 0.0000 | 0.0847 |
| 27 | Ni | 0.9815 | 1.0000 | 0.8313 |
| 28 | Ni | 0.4795 | 1.0000 | 0.8299 |
| 29 | Ni | 0.0444 | 0.2500 | 0.0659 |
| 30 | Ni | 0.9556 | 0.7500 | 0.9341 |
| 31 | Ni | 0.3009 | 0.9998 | 0.2522 |
| 32 | Ni | 0.6991 | 0.0002 | 0.7478 |
| 33 | Ni | 0.0185 | 0.0000 | 0.1687 |
| 34 | Ni | 0.5205 | 0.0000 | 0.1701 |
| 35 | Ni | 0.0101 | 0.7500 | 0.7180 |
| 36 | Ni | 0.9899 | 0.2500 | 0.2820 |
| 37 | Ni | 0.2708 | 0.5000 | 0.9153 |
| 38 | Ni | 0.7292 | 0.5000 | 0.0847 |
| 39 | Ni | 0.9815 | 0.5000 | 0.8313 |
| 40 | Ni | 0.4795 | 0.5000 | 0.8299 |
| 41 | Ni | 0.0443 | 0.7500 | 0.0658 |
| 42 | Ni | 0.9557 | 0.2500 | 0.9342 |
| 43 | Ni | 0.3009 | 0.5002 | 0.2522 |
| 44 | Ni | 0.6991 | 0.4998 | 0.7478 |
| 45 | Ni | 0.0185 | 0.5000 | 0.1687 |
| 46 | Ni | 0.5205 | 0.5000 | 0.1701 |
| 47 | Ni | 0.0109 | 0.2500 | 0.7176 |
| 48 | Ni | 0.9891 | 0.7500 | 0.2824 |
| 49 | In | 0.0000 | 1.0000 | 0.0000 |
| 50 | In | 0.4040 | 0.4924 | 0.4481 |
| 51 | In | 0.5960 | 0.5076 | 0.5519 |
| 52 | In | 0.5960 | 0.9924 | 0.5519 |
| 53 | In | 0.8101 | 0.0013 | 0.6523 |
| 54 | In | 0.7547 | 0.2500 | 0.3843 |
| 55 | In | 0.1899 | 0.9987 | 0.3477 |
| 56 | In | 0.2453 | 0.7500 | 0.6157 |
| 57 | In | 0.9971 | 0.7500 | 0.4968 |
| 58 | In | 1.0000 | 0.5000 | 0.0000 |
| 59 | In | 0.4040 | 0.0076 | 0.4481 |
| 60 | In | 0.0029 | 0.2500 | 0.5032 |
| 61 | In | 0.8101 | 0.4987 | 0.6523 |
| 62 | In | 0.7455 | 0.7500 | 0.3848 |
| 63 | In | 0.1899 | 0.5013 | 0.3477 |
| 64 | In | 0.2545 | 0.2500 | 0.6152 |

It was repeated 3×2×1 times, which gives 384 atoms and a box 14.4 Å wide at its narrowest. The time step was 3 fs, set by the lightest atom.

### Heating until it flows

Three independent runs began at 100 K and were heated at 20 K/ps at zero pressure, with the cell free to change size and shape. The first run's table has every element. Each row is a mean over 2 ps. An element's order is the projection of its 20 strongest Bragg amplitudes on those of the crystal at rest, Re Σ F(hkl) F₀(hkl)* / Σ |F₀(hkl)|². Vibration lowers it gently, and melting takes it to 0. Its move is the mean squared shift, in Å², of its atoms' mean positions since two rows before. The order counts as lost from where its mean over the atoms stays under 0.25, which sliding layers or turning groups can bring about too. The box flows from where every element's move stays over 1.5 Å².

| T (K) | Enthalpy (meV/atom) | V (Å³/atom) | Si order | Ni order | In order | Mean order | Si move | Ni move | In move |
| --- | --- | --- | --- | --- | --- | --- | --- | --- | --- |
| 120 | 0.0 | 15.373 | 0.99 | 0.99 | 0.95 | 0.98 | 0.00 | 0.00 | 0.00 |
| 160 | 9.9 | 15.387 | 0.99 | 0.99 | 0.93 | 0.97 | 0.00 | 0.00 | 0.01 |
| 199 | 21.6 | 15.464 | 0.97 | 0.97 | 0.88 | 0.95 | 0.01 | 0.01 | 0.04 |
| 239 | 32.1 | 15.493 | 0.94 | 0.93 | 0.82 | 0.91 | 0.03 | 0.03 | 0.09 |
| 279 | 44.4 | 15.540 | 0.91 | 0.91 | 0.71 | 0.86 | 0.02 | 0.02 | 0.15 |
| 319 | 51.3 | 15.533 | 0.86 | 0.88 | 0.65 | 0.82 | 0.01 | 0.01 | 0.15 |
| 358 | 63.0 | 15.618 | 0.84 | 0.85 | 0.59 | 0.78 | 0.01 | 0.01 | 0.20 |
| 398 | 71.4 | 15.601 | 0.80 | 0.83 | 0.45 | 0.72 | 0.01 | 0.01 | 0.34 |
| 438 | 84.0 | 15.659 | 0.77 | 0.79 | 0.37 | 0.68 | 0.01 | 0.01 | 0.63 |
| 478 | 96.0 | 15.670 | 0.68 | 0.71 | 0.33 | 0.61 | 0.02 | 0.02 | 1.20 |
| 518 | 104.2 | 15.703 | 0.70 | 0.68 | 0.39 | 0.62 | 0.02 | 0.02 | 1.11 |
| 557 | 116.3 | 15.729 | 0.71 | 0.70 | 0.36 | 0.62 | 0.01 | 0.01 | 1.46 |
| 597 | 127.5 | 15.884 | 0.74 | 0.72 | 0.36 | 0.64 | 0.01 | 0.01 | 1.80 |
| 637 | 141.5 | 15.909 | 0.75 | 0.76 | 0.43 | 0.67 | 0.01 | 0.01 | 1.82 |
| 677 | 150.1 | 15.882 | 0.74 | 0.74 | 0.38 | 0.65 | 0.00 | 0.01 | 1.75 |
| 716 | 164.5 | 16.037 | 0.76 | 0.75 | 0.36 | 0.66 | 0.00 | 0.01 | 2.04 |
| 756 | 177.0 | 16.049 | 0.72 | 0.72 | 0.36 | 0.63 | 0.00 | 0.00 | 1.72 |
| 796 | 187.5 | 16.089 | 0.66 | 0.66 | 0.31 | 0.57 | 0.01 | 0.01 | 2.75 |
| 836 | 193.2 | 16.109 | 0.61 | 0.60 | 0.23 | 0.51 | 0.02 | 0.02 | 3.46 |
| 876 | 212.8 | 16.173 | 0.66 | 0.64 | 0.26 | 0.55 | 0.00 | 0.01 | 3.92 |
| 915 | 224.7 | 16.163 | 0.63 | 0.57 | 0.25 | 0.51 | 0.01 | 0.04 | 2.82 |
| 955 | 240.2 | 16.261 | 0.64 | 0.53 | 0.25 | 0.50 | 0.04 | 0.05 | 3.63 |
| 995 | 249.4 | 16.325 | 0.59 | 0.50 | 0.25 | 0.47 | 0.02 | 0.05 | 3.48 |
| 1035 | 266.7 | 16.270 | 0.53 | 0.44 | 0.23 | 0.42 | 0.02 | 0.03 | 2.70 |
| 1074 | 273.7 | 16.339 | 0.61 | 0.48 | 0.22 | 0.46 | 0.01 | 0.04 | 2.42 |
| 1114 | 282.4 | 16.408 | 0.63 | 0.57 | 0.25 | 0.52 | 0.04 | 0.08 | 4.37 |
| 1154 | 302.6 | 16.474 | 0.67 | 0.61 | 0.26 | 0.54 | 0.05 | 0.09 | 7.61 |
| 1194 | 318.3 | 16.587 | 0.61 | 0.50 | 0.20 | 0.47 | 0.02 | 0.07 | 8.31 |
| 1234 | 333.2 | 16.645 | 0.62 | 0.51 | 0.24 | 0.49 | 0.03 | 0.07 | 6.98 |
| 1273 | 341.2 | 16.708 | 0.67 | 0.51 | 0.25 | 0.51 | 0.05 | 0.13 | 6.90 |
| 1313 | 350.1 | 16.649 | 0.69 | 0.53 | 0.24 | 0.52 | 0.05 | 0.10 | 8.98 |
| 1353 | 361.8 | 16.751 | 0.65 | 0.46 | 0.21 | 0.47 | 0.01 | 0.10 | 10.56 |
| 1393 | 373.8 | 16.890 | 0.62 | 0.43 | 0.19 | 0.44 | 0.04 | 0.13 | 11.76 |
| 1433 | 401.1 | 16.820 | 0.57 | 0.33 | 0.17 | 0.38 | 0.04 | 0.18 | 10.52 |
| 1472 | 401.5 | 16.918 | 0.59 | 0.41 | 0.17 | 0.42 | 0.04 | 0.26 | 10.48 |
| 1512 | 436.6 | 17.015 | 0.61 | 0.46 | 0.18 | 0.44 | 0.18 | 0.30 | 12.58 |
| 1552 | 493.6 | 17.330 | 0.44 | 0.27 | 0.11 | 0.29 | 0.55 | 0.73 | 14.80 |
| 1592 | 511.3 | 17.353 | 0.39 | 0.28 | 0.08 | 0.27 | 1.48 | 1.23 | 17.39 |
| 1631 | 571.6 | 17.627 | 0.11 | 0.07 | 0.02 | 0.07 | 4.07 | 3.46 | 21.39 |
| 1671 | 590.1 | 17.386 | 0.02 | 0.03 | 0.04 | 0.03 | 8.40 | 7.18 | 20.40 |
| 1711 | 599.0 | 17.483 | 0.03 | 0.05 | 0.04 | 0.04 | 10.43 | 9.43 | 20.11 |
| 1751 | 633.3 | 17.679 | 0.02 | 0.04 | 0.02 | 0.03 | 9.07 | 11.05 | 20.74 |
| 1791 | 647.9 | 17.552 | 0.00 | 0.02 | 0.02 | 0.01 | 11.21 | 12.03 | 18.99 |

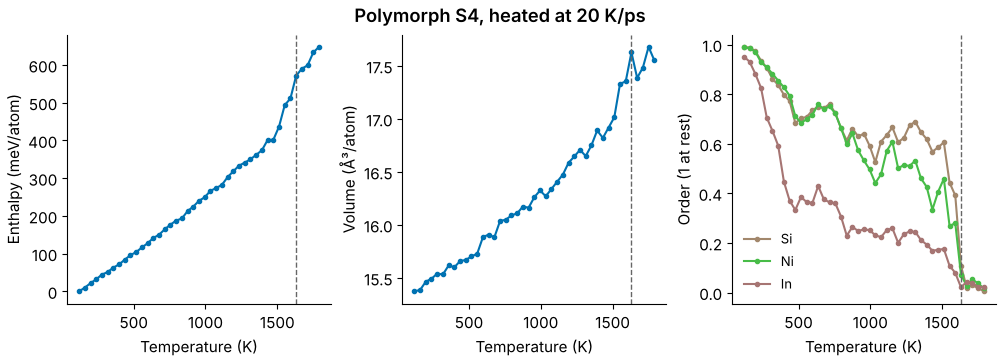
The enthalpy (from the first point), volume and each element's order as polymorph S4 is heated at 20 K/ps in the learned potential. The dashed line, at 1631 K, is where the order's mean over the atoms falls under 0.25 for good.

Heated at 20 K/ps, the crystal lost its order at about 1631 K and flowed from there. A perfect crystal with no surface superheats at this rate, so it would melt below where it flowed.



### The crystal beside its own melt

A second copy of the box was melted, and cooled to 1150 K. That melt and the crystal were each followed there for 8 ps at zero pressure. The enthalpy is from the crystal at rest. Errors are from five blocks, and are doubled, since blocks so short are correlated.

|  | Enthalpy (meV/atom) | V (Å³/atom) |
| --- | --- | --- |
| Crystal | 330.6 ± 2.1 | 16.621 ± 0.078 |
| Melt | 449.4 ± 6.8 | 16.761 ± 0.025 |

So the heat of melting at that temperature is 449.4 − 330.6 = 119 ± 7 meV per atom, and the volume changes by 16.761/16.621 − 1 = 1%. A melt that is thick at that temperature may not have had time to settle, which those errors leave out.

A surface takes away the barrier to melting, so such a melt was stacked on a slab of the crystal 56.6 Å thick, cut across the c axis where that leaves the least dipole. That gave 1152 atoms, 86.5 Å long, with two interfaces of 223 Å². Copies settled for 4 ps at each temperature and then ran for 40 ps at zero pressure. Melting takes up heat and freezing gives it out, so the enthalpy shows which side grows. The table has it in meV per atom, from the mean of each run's first three values.

| Time (ps) | 910 K | 1030 K | 1140 K | 1260 K | 1370 K | 1480 K |
| --- | --- | --- | --- | --- | --- | --- |
| 1 | 0.1 | 2.5 | 0.8 | -3.6 | -3.4 | -1.9 |
| 3 | 0.6 | 0.7 | 0.6 | 0.9 | 0.6 | -2.0 |
| 5 | -0.7 | -3.2 | -1.4 | 2.8 | 2.8 | 3.9 |
| 7 | -3.1 | -3.0 | -1.7 | 0.6 | -4.9 | 6.7 |
| 9 | -1.6 | -4.1 | 1.2 | 6.3 | -4.6 | 7.3 |
| 11 | -4.6 | -5.8 | 1.2 | 0.3 | -3.6 | 12.7 |
| 13 | -1.8 | -8.7 | 5.5 | -2.5 | -8.0 | 23.8 |
| 15 | -3.3 | -4.1 | 8.2 | 2.3 | -3.6 | 38.8 |
| 17 | -2.3 | 0.6 | 0.8 | 7.0 | 1.4 | 33.9 |
| 19 | -5.8 | -1.0 | 2.4 | 6.5 | 0.9 | 39.3 |
| 21 | -3.9 | -11.3 | 0.7 | -1.0 | 19.3 | 38.6 |
| 23 | -0.9 | -5.7 | 4.5 | 2.4 | 16.8 | 57.6 |
| 25 | 1.3 | -1.8 | -2.8 | 5.0 | 8.0 | 49.0 |
| 27 | -3.3 | -9.9 | 3.4 | 10.9 | 17.4 | 52.9 |
| 29 | -6.0 | -8.4 | 0.6 | 4.1 | 29.4 | 55.5 |
| 31 | -4.1 | -8.9 | 1.5 | 0.9 | 27.7 | 60.9 |
| 33 | -1.3 | -5.8 | -1.8 | 5.1 | 31.2 | 60.4 |
| 35 | -7.4 | -6.0 | 3.9 | 10.0 | 35.1 | 59.5 |
| 37 | -3.6 | -4.3 | -1.8 | 1.9 | 40.2 | 60.9 |
| 39 | -4.9 | 0.1 | -0.1 | 10.4 | 51.5 | 64.7 |

The mean of the last three values, over the heat of melting of 119 meV per atom, is the run's rise, which is about the share of the box that melted between those times. It misses what melted sooner, so it can be small in a hot run whose slab has gone. Its error is from the scatter between successive values, taken 1.6 times since they are correlated. The table also gives the share of each element's atoms in the slab that ended within 1.5 Å of where they began, and the share of the melt's atoms within 0.7 Å of the crystal's lattice, carried on beyond its faces, at the start and at the end. A run melts if its rise is over 6% and over twice its error. If instead no element kept 30% of its places, its slab counts as gone, by melting while it settled, provided that a colder run melted. Otherwise it has only left its places, as sliding would do too. It grows if half the melt ends on the lattice, or if the enthalpy fell by 6% and the share on the lattice rose by 10 points, since a cold melt also gives out heat by relaxing.

| T (K) | Rise (%) | Si kept (%) | Ni kept (%) | In kept (%) | Melt on the lattice (%) | Verdict |
| --- | --- | --- | --- | --- | --- | --- |
| 910 | -4 ± 2 | 0 | 0 | 1 | 2 to 1 | left its places |
| 1030 | -3 ± 3 | 0 | 0 | 2 | 4 to 2 | left its places |
| 1140 | 1 ± 3 | 50 | 50 | 8 | 3 to 2 | steady |
| 1260 | 6 ± 4 | 0 | 1 | 1 | 4 to 1 | left its places |
| 1370 | 36 ± 5 | 2 | 2 | 1 | 3 to 3 | melts |
| 1480 | 52 ± 5 | 0 | 0 | 0 | 4 to 4 | melts |

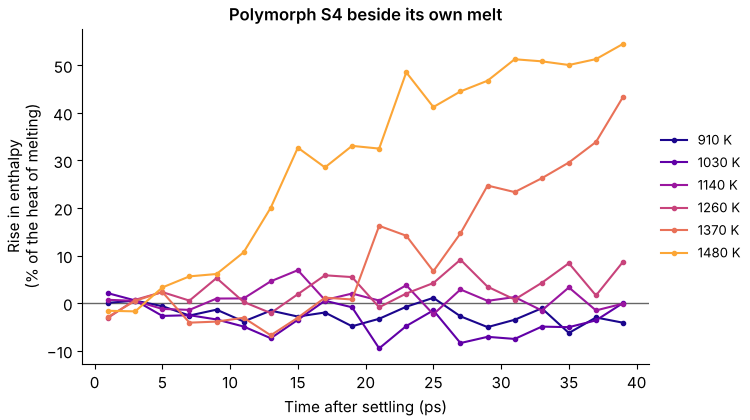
The enthalpy of a box of polymorph S4 and its melt against time, at 6 temperatures, from each run's start and as a share of the heat of melting. A rising line is melting, and a falling one is growth or a relaxing melt. A level line is a slab that neither melts nor grows, or one that has already gone.

Beside its own melt it melted from 1370 K, and at 1260 K did not clearly melt in 40 ps. It was never seen to grow, so the melting point may be well below 1370 K, and below runs in which the slab stood. A complex crystal grows far more slowly than it melts, and a slab this thin can melt a little below the bulk. This is melting to a liquid of the same composition, and a real sample may first split into other compounds, which takes longer than any of these runs.

### Runs at fixed temperatures

Independent runs began from the crystal at rest. Each settled for 10 ps and was measured for 20 ps at zero pressure, and then ran for 20 ps in its mean cell with a weak thermostat, so that the vibrations are undisturbed. The temperatures were chosen from the runs above. The enthalpy is measured from the crystal at rest, and errors are from five blocks.

| T set (K) | T found (K) | Enthalpy (meV/atom) | V (Å³/atom) | a (Å) | b (Å) | c (Å) | α (°) | β (°) | γ (°) |
| --- | --- | --- | --- | --- | --- | --- | --- | --- | --- |
| 300 | 298 | 78.2 ± 0.5 | 15.526 ± 0.009 | 4.802 ± 0.002 | 7.525 ± 0.003 | 27.589 ± 0.023 | 85.91 ± 0.10 | 92.06 ± 0.20 | 90.07 ± 0.02 |
| 500 | 501 | 135.4 ± 1.1 | 15.786 ± 0.013 | 4.812 ± 0.004 | 7.531 ± 0.007 | 27.986 ± 0.040 | 93.32 ± 0.37 | 93.55 ± 0.52 | 89.93 ± 0.03 |
| 725 | 723 | 198.0 ± 1.1 | 16.006 ± 0.028 | 4.826 ± 0.004 | 7.552 ± 0.010 | 28.262 ± 0.086 | 93.43 ± 0.10 | 94.66 ± 0.53 | 90.07 ± 0.10 |
| 950 | 951 | 267.7 ± 2.2 | 16.291 ± 0.032 | 4.845 ± 0.005 | 7.577 ± 0.008 | 28.467 ± 0.099 | 92.91 ± 0.75 | 90.72 ± 0.98 | 89.82 ± 0.04 |
| 1150 | 1140 | 332.6 ± 2.8 | 16.543 ± 0.038 | 4.863 ± 0.006 | 7.605 ± 0.010 | 28.777 ± 0.095 | 84.62 ± 0.73 | 89.37 ± 0.37 | 89.86 ± 0.18 |

A run that is still changing shows a drift. These are successive tenths of each measured stretch, as the enthalpy in meV per atom and V in Å³ per atom.

| Tenth | 300 K | 500 K | 725 K | 950 K | 1150 K |
| --- | --- | --- | --- | --- | --- |
| 1 | 77.0, 15.510 | 134.1, 15.761 | 195.1, 15.908 | 270.9, 16.288 | 326.9, 16.500 |
| 2 | 77.4, 15.489 | 143.2, 15.750 | 197.2, 15.933 | 272.7, 16.463 | 323.8, 16.486 |
| 3 | 76.3, 15.495 | 137.7, 15.822 | 195.9, 15.936 | 268.3, 16.270 | 330.5, 16.465 |
| 4 | 78.2, 15.517 | 136.0, 15.838 | 200.9, 16.002 | 267.3, 16.217 | 325.1, 16.450 |
| 5 | 78.1, 15.531 | 131.4, 15.787 | 198.8, 16.000 | 258.5, 16.233 | 329.3, 16.493 |
| 6 | 78.1, 15.546 | 133.5, 15.814 | 192.9, 16.020 | 262.3, 16.178 | 336.0, 16.527 |
| 7 | 78.0, 15.537 | 136.9, 15.796 | 195.9, 16.062 | 264.3, 16.357 | 344.1, 16.631 |
| 8 | 80.4, 15.540 | 131.4, 15.754 | 199.3, 16.073 | 280.1, 16.347 | 335.6, 16.709 |
| 9 | 80.2, 15.543 | 133.9, 15.718 | 203.0, 16.078 | 273.3, 16.342 | 337.6, 16.588 |
| 10 | 78.7, 15.549 | 136.2, 15.820 | 201.1, 16.052 | 259.3, 16.215 | 337.4, 16.580 |

Straight lines were put through the runs at 300 and 500 K. They take the two coldest runs, and further ones for as long as the framework stands, no element diffuses and the relaxed frame stays within 3 meV per atom of the coldest's (below). A line's slope is Σ (T − T̄) y / Σ (T − T̄)², where T is the temperature found and Σ (T − T̄)² = 20604 K². With y = ln V, the volume's expansion is 1.687/20604 = 82 ± 5 × 10⁻⁶/K. The same for a, b and c gives 11 ± 5, 4 ± 5 and 70 ± 8 × 10⁻⁶/K. With y the enthalpy in meV, the heat capacity is 5802/20604 = 0.2816 meV/K per atom, or 3.27 ± 0.07 k. The errors are from the blocks' errors, or from the points' scatter about the line where that is larger. These are means over that range with classical nuclei, and a classical harmonic crystal has exactly 3 k. Here In diffuses at 500 K, so the slopes need not be those of the undisturbed crystal at 300 K.

### Whether it survives

The last frame of each run was relaxed at 0 K, cell and all. A crystal that only vibrated returns to its starting energy, one that gathered defects ends above it, and an end below it is a lower structure or distortion that this box can hold. The framework counts as standing if the order's mean over the atoms is over 0.2 and some element's is over 0.3.

| T (K) | Si order | Ni order | In order | Mean order | Relaxed energy (meV/atom) | Relaxed V (Å³/atom) | Atoms off their sites |
| --- | --- | --- | --- | --- | --- | --- | --- |
| 300 | 0.72 | 0.77 | 0.33 | 0.64 | -0.8 | 15.248 | 64 In |
| 500 | 0.74 | 0.72 | 0.33 | 0.63 | -0.3 | 15.275 | 55 In |
| 725 | 0.69 | 0.62 | 0.28 | 0.56 | 1.0 | 15.263 | 1 Ni, 53 In |
| 950 | 0.77 | 0.77 | 0.31 | 0.65 | 3.6 | 15.327 | 1 Si, 1 Ni, 59 In |
| 1150 | 0.51 | 0.54 | 0.12 | 0.43 | 11.1 | 15.336 | 4 Si, 7 Ni, 63 In |

The framework stood for 50 ps at 300, 500, 725, 950 and 1150 K. That from 300 K ended 0.8 meV per atom below the starting structure, with 64 atoms more than 0.7 Å from any starting site of their element. That from 1150 K ended 11.1 meV per atom above the starting structure, with 74 atoms more than 0.7 Å from any starting site of their element, and 725 and 950 K gave a higher state too. That from 500 K ended level with the starting structure, with 55 atoms more than 0.7 Å from any starting site of their element. In diffused through the standing framework at 500, 725, 950 and 1150 K, with D = 3.0 × 10⁻⁵ cm²/s at 1150 K. In changed place at 300 K without travelling far, whether by hops, by groups that turn or by a part that slid.

### Thermal motion

The atoms' paths were followed over the last 40 ps of each run.

The mean squared displacement of Si, in Å²:

| Time (ps) | 300 K | 500 K | 725 K | 950 K | 1150 K |
| --- | --- | --- | --- | --- | --- |
| 0.05 | 0.037 | 0.062 | 0.092 | 0.121 | 0.150 |
| 0.10 | 0.036 | 0.066 | 0.101 | 0.143 | 0.195 |
| 0.15 | 0.042 | 0.075 | 0.114 | 0.157 | 0.219 |
| 0.26 | 0.041 | 0.077 | 0.119 | 0.167 | 0.241 |
| 0.46 | 0.039 | 0.074 | 0.114 | 0.161 | 0.242 |
| 0.77 | 0.039 | 0.075 | 0.112 | 0.162 | 0.247 |
| 1.33 | 0.039 | 0.075 | 0.113 | 0.165 | 0.258 |
| 2.29 | 0.040 | 0.080 | 0.115 | 0.172 | 0.275 |
| 3.98 | 0.041 | 0.086 | 0.120 | 0.185 | 0.300 |
| 6.02 | 0.041 | 0.089 | 0.118 | 0.202 | 0.322 |
| 8.01 | 0.042 | 0.093 | 0.122 | 0.221 | 0.325 |
| 10.00 | 0.044 | 0.095 | 0.128 | 0.239 | 0.353 |
| 11.98 | 0.044 | 0.099 | 0.130 | 0.256 | 0.353 |
| 13.97 | 0.047 | 0.090 | 0.133 | 0.261 | 0.356 |
| 16.01 | 0.045 | 0.089 | 0.126 | 0.277 | 0.384 |

The mean squared displacement of Ni, in Å²:

| Time (ps) | 300 K | 500 K | 725 K | 950 K | 1150 K |
| --- | --- | --- | --- | --- | --- |
| 0.05 | 0.024 | 0.042 | 0.060 | 0.078 | 0.096 |
| 0.10 | 0.048 | 0.084 | 0.124 | 0.166 | 0.209 |
| 0.15 | 0.053 | 0.096 | 0.144 | 0.197 | 0.260 |
| 0.26 | 0.045 | 0.084 | 0.132 | 0.190 | 0.271 |
| 0.46 | 0.042 | 0.080 | 0.123 | 0.179 | 0.273 |
| 0.77 | 0.043 | 0.083 | 0.123 | 0.183 | 0.289 |
| 1.33 | 0.042 | 0.081 | 0.126 | 0.190 | 0.311 |
| 2.29 | 0.044 | 0.087 | 0.127 | 0.201 | 0.340 |
| 3.98 | 0.044 | 0.093 | 0.132 | 0.215 | 0.375 |
| 6.02 | 0.045 | 0.093 | 0.130 | 0.233 | 0.390 |
| 8.01 | 0.045 | 0.102 | 0.134 | 0.248 | 0.390 |
| 10.00 | 0.047 | 0.104 | 0.145 | 0.273 | 0.407 |
| 11.98 | 0.047 | 0.106 | 0.151 | 0.282 | 0.404 |
| 13.97 | 0.049 | 0.094 | 0.142 | 0.285 | 0.389 |
| 16.01 | 0.048 | 0.096 | 0.139 | 0.306 | 0.408 |

The mean squared displacement of In, in Å²:

| Time (ps) | 300 K | 500 K | 725 K | 950 K | 1150 K |
| --- | --- | --- | --- | --- | --- |
| 0.05 | 0.016 | 0.028 | 0.040 | 0.052 | 0.063 |
| 0.10 | 0.052 | 0.091 | 0.133 | 0.175 | 0.214 |
| 0.15 | 0.091 | 0.162 | 0.238 | 0.317 | 0.393 |
| 0.26 | 0.145 | 0.273 | 0.413 | 0.574 | 0.732 |
| 0.46 | 0.209 | 0.425 | 0.657 | 0.986 | 1.319 |
| 0.77 | 0.255 | 0.571 | 0.930 | 1.518 | 2.133 |
| 1.33 | 0.308 | 0.794 | 1.331 | 2.398 | 3.510 |
| 2.29 | 0.375 | 1.159 | 1.946 | 3.821 | 5.617 |
| 3.98 | 0.498 | 1.829 | 2.940 | 6.196 | 9.045 |
| 6.02 | 0.662 | 2.663 | 4.198 | 9.248 | 12.932 |
| 8.01 | 0.842 | 3.579 | 5.472 | 12.124 | 16.477 |
| 10.00 | 1.054 | 4.390 | 6.677 | 14.909 | 19.939 |
| 11.98 | 1.288 | 5.396 | 7.844 | 17.799 | 23.583 |
| 13.97 | 1.509 | 6.576 | 9.167 | 20.824 | 27.366 |
| 16.01 | 1.671 | 7.640 | 10.280 | 23.748 | 31.077 |

U is the variance of an atom's position along one direction, for the atoms that kept to one site, with their mean position over each picosecond within 1 Å of it, and B = 8π²U is the thermal factor that diffraction would measure. Their errors are from the scatter among copies of one site, and from how far the run was off its temperature, and are doubled, since the copies don't move independently. The counts and the furthest move compare an atom's mean position in the last picosecond with that in the first, so they leave out vibration and fast turning. D is a sixth of the slope of the mean squared displacement, between a tenth and four tenths of the run. It is resolved if it's over three times its error, from resampling the atoms, and ten atoms went beyond 2 Å, or if it's over twice its error and five went beyond 6 Å. The element then diffuses if two went beyond 6 Å, and otherwise D is an upper limit. Short of that, it changes place if any atom went beyond 2 Å, and strays if over a quarter of its atoms didn't keep to one site. Otherwise it vibrates, off its site if half its atoms ended over 0.5 Å from any.

| T (K) | Element | Atoms | Kept one site | Median from a site (Å) | U (Å²) | B (Å²) | Over 2 Å | Over 6 Å | Furthest (Å) | D (cm²/s) | Verdict |
| --- | --- | --- | --- | --- | --- | --- | --- | --- | --- | --- | --- |
| 300 | Si | 144 | 144 | 0.36 | 0.0073 ± 0.0001 | 0.58 ± 0.01 | 0 | 0 | 0.2 | not resolved | vibrates |
| 300 | Ni | 144 | 144 | 0.35 | 0.0079 ± 0.0001 | 0.62 ± 0.01 | 0 | 0 | 0.2 | not resolved | vibrates |
| 300 | In | 96 | 42 | 0.82 | 0.0180 ± 0.0006 | 1.42 ± 0.05 | 16 | 0 | 4.2 | at most 1.68e-6 ± 3.27e-7 | changes place |
| 500 | Si | 144 | 144 | 0.41 | 0.0144 ± 0.0001 | 1.14 ± 0.01 | 0 | 0 | 0.3 | not resolved | vibrates |
| 500 | Ni | 144 | 144 | 0.39 | 0.0155 ± 0.0001 | 1.23 ± 0.01 | 0 | 0 | 0.3 | not resolved | vibrates |
| 500 | In | 96 | 18 | 0.89 | 0.0223 ± 0.0004 | 1.76 ± 0.03 | 36 | 20 | 16.8 | 8.06e-6 ± 1.53e-6 | diffuses |
| 725 | Si | 144 | 131 | 0.43 | 0.0197 ± 0.0002 | 1.56 ± 0.01 | 0 | 0 | 0.5 | not resolved | vibrates |
| 725 | Ni | 144 | 136 | 0.43 | 0.0216 ± 0.0002 | 1.71 ± 0.02 | 0 | 0 | 0.5 | not resolved | vibrates |
| 725 | In | 96 | 12 | 0.86 | 0.0213 ± 0.0012 | 1.68 ± 0.09 | 44 | 24 | 13.9 | 1.02e-5 ± 1.50e-6 | diffuses |
| 950 | Si | 144 | 144 | 0.26 | 0.0357 ± 0.0003 | 2.82 ± 0.02 | 0 | 0 | 0.8 | not resolved | vibrates |
| 950 | Ni | 144 | 135 | 0.26 | 0.0383 ± 0.0004 | 3.03 ± 0.03 | 1 | 0 | 2.0 | not resolved | changes place |
| 950 | In | 96 | 12 | 0.73 | 0.0295 ± 0.0009 | 2.33 ± 0.07 | 64 | 44 | 23.4 | 2.43e-5 ± 2.84e-6 | diffuses |
| 1150 | Si | 144 | 103 | 0.48 | 0.0386 ± 0.0011 | 3.05 ± 0.09 | 1 | 1 | 8.2 | not resolved | changes place |
| 1150 | Ni | 144 | 94 | 0.48 | 0.0404 ± 0.0010 | 3.19 ± 0.08 | 1 | 0 | 2.0 | not resolved | changes place |
| 1150 | In | 96 | 12 | 1.38 | 0.0411 ± 0.0014 | 3.25 ± 0.11 | 81 | 60 | 18.0 | 3.04e-5 ± 2.82e-6 | diffuses |

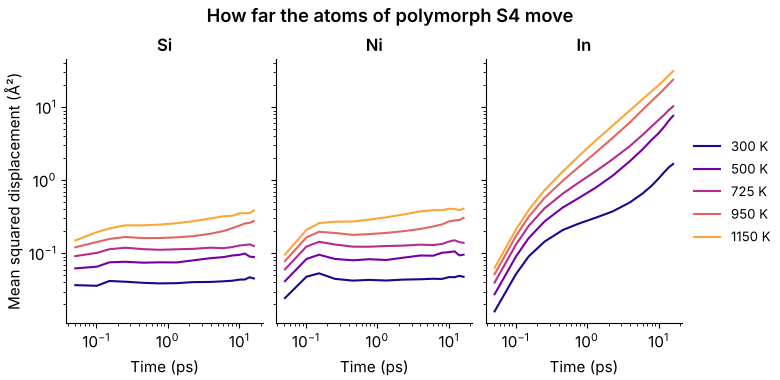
Each element's mean squared displacement against time in polymorph S4, with no defects put in. A level line is bounded motion, such as vibration or a group's turning, and one that keeps rising is hopping, diffusion or the sliding of layers or chains.

### Radial distributions

g(r) is the density of one element's atoms at a distance r from another's, over their mean density. It was gathered in the mean cell in steps of 0.05 Å, and is printed in steps of 0.1 Å from the first that isn't empty.

At 300 K:

| r (Å) | Si–Si | Si–Ni | Si–In | Ni–Ni | Ni–In | In–In |
| --- | --- | --- | --- | --- | --- | --- |
| 2.15 | 0 | 0.66 | 0 | 0 | 0 | 0 |
| 2.25 | 0 | 6.73 | 0 | 0.10 | 0 | 0 |
| 2.35 | 0.18 | 12.49 | 0 | 2.41 | 0 | 0 |
| 2.45 | 1.00 | 8.01 | 0 | 6.15 | 0.19 | 0 |
| 2.55 | 2.50 | 3.16 | 0.02 | 5.07 | 1.37 | 0 |
| 2.65 | 3.40 | 1.07 | 0.22 | 2.54 | 2.30 | 0.01 |
| 2.75 | 2.46 | 0.36 | 0.58 | 0.87 | 1.71 | 0.23 |
| 2.85 | 1.70 | 0.12 | 1.11 | 0.17 | 0.98 | 1.43 |
| 2.95 | 1.09 | 0.06 | 1.15 | 0.05 | 0.50 | 4.10 |
| 3.05 | 0.79 | 0.02 | 0.79 | 0.06 | 0.25 | 5.99 |
| 3.15 | 1.41 | 0.01 | 0.84 | 0.14 | 0.16 | 5.53 |
| 3.25 | 2.98 | 0 | 1.04 | 0.39 | 0.10 | 4.64 |
| 3.35 | 3.74 | 0.01 | 0.94 | 0.59 | 0.05 | 3.14 |
| 3.45 | 2.52 | 0.05 | 0.61 | 0.84 | 0.03 | 2.53 |
| 3.55 | 0.94 | 0.21 | 0.24 | 0.99 | 0.01 | 2.14 |
| 3.65 | 1.09 | 0.48 | 0.09 | 1.78 | 0.01 | 2.13 |
| 3.75 | 1.96 | 0.64 | 0.07 | 2.80 | 0 | 1.91 |
| 3.85 | 1.26 | 0.71 | 0.14 | 2.54 | 0.01 | 1.76 |
| 3.95 | 0.53 | 1.04 | 0.31 | 1.51 | 0.03 | 1.45 |
| 4.05 | 0.73 | 1.79 | 0.45 | 1.28 | 0.10 | 1.20 |
| 4.15 | 1.05 | 2.57 | 0.55 | 1.71 | 0.17 | 1.14 |
| 4.25 | 1.24 | 3.02 | 0.53 | 1.82 | 0.25 | 1.12 |
| 4.35 | 1.28 | 3.78 | 0.74 | 2.16 | 0.37 | 1.07 |
| 4.45 | 1.21 | 4.16 | 0.87 | 2.63 | 0.62 | 1.20 |
| 4.55 | 1.27 | 2.98 | 0.81 | 2.51 | 1.06 | 1.28 |
| 4.65 | 2.20 | 1.38 | 0.75 | 2.00 | 1.15 | 1.45 |
| 4.75 | 2.72 | 0.38 | 0.68 | 1.78 | 0.83 | 1.53 |
| 4.85 | 1.71 | 0.19 | 0.45 | 1.29 | 0.61 | 1.53 |
| 4.95 | 0.57 | 0.27 | 0.34 | 0.52 | 0.54 | 1.33 |
| 5.05 | 0.14 | 0.37 | 0.31 | 0.36 | 0.55 | 1.23 |
| 5.15 | 0.20 | 0.56 | 0.25 | 0.35 | 0.73 | 1.08 |
| 5.25 | 0.36 | 0.79 | 0.17 | 0.40 | 0.73 | 1.03 |
| 5.35 | 0.41 | 0.97 | 0.18 | 0.41 | 0.50 | 0.97 |
| 5.45 | 0.41 | 1.24 | 0.30 | 0.52 | 0.40 | 1.04 |
| 5.55 | 0.72 | 1.54 | 0.48 | 0.90 | 0.49 | 1.14 |
| 5.65 | 1.38 | 1.60 | 0.62 | 1.25 | 0.62 | 1.39 |
| 5.75 | 2.07 | 1.76 | 0.74 | 1.63 | 0.63 | 1.63 |
| 5.85 | 2.38 | 1.64 | 0.67 | 1.89 | 0.71 | 1.99 |
| 5.95 | 2.49 | 1.10 | 0.56 | 1.93 | 0.79 | 2.35 |

At 500 K:

| r (Å) | Si–Si | Si–Ni | Si–In | Ni–Ni | Ni–In | In–In |
| --- | --- | --- | --- | --- | --- | --- |
| 2.05 | 0 | 0.05 | 0 | 0 | 0 | 0 |
| 2.15 | 0 | 1.43 | 0 | 0 | 0 | 0 |
| 2.25 | 0.02 | 6.97 | 0 | 0.25 | 0 | 0 |
| 2.35 | 0.32 | 10.79 | 0 | 2.60 | 0.04 | 0 |
| 2.45 | 1.24 | 7.75 | 0 | 5.64 | 0.39 | 0 |
| 2.55 | 2.37 | 3.67 | 0.05 | 4.85 | 1.30 | 0 |
| 2.65 | 2.80 | 1.51 | 0.26 | 2.49 | 1.94 | 0.07 |
| 2.75 | 2.43 | 0.60 | 0.57 | 1.13 | 1.65 | 0.55 |
| 2.85 | 1.78 | 0.22 | 0.88 | 0.40 | 0.97 | 1.94 |
| 2.95 | 1.30 | 0.07 | 0.98 | 0.18 | 0.55 | 3.68 |
| 3.05 | 1.21 | 0.03 | 0.97 | 0.13 | 0.30 | 4.74 |
| 3.15 | 1.69 | 0.01 | 0.94 | 0.22 | 0.17 | 4.84 |
| 3.25 | 2.65 | 0.01 | 1.04 | 0.37 | 0.13 | 4.06 |
| 3.35 | 3.06 | 0.02 | 0.88 | 0.58 | 0.07 | 3.63 |
| 3.45 | 2.49 | 0.08 | 0.62 | 0.81 | 0.06 | 3.01 |
| 3.55 | 1.55 | 0.21 | 0.35 | 1.21 | 0.04 | 2.48 |
| 3.65 | 1.36 | 0.39 | 0.17 | 1.76 | 0.03 | 2.25 |
| 3.75 | 1.59 | 0.61 | 0.15 | 2.37 | 0.02 | 1.96 |
| 3.85 | 1.26 | 0.82 | 0.20 | 2.49 | 0.03 | 1.71 |
| 3.95 | 0.74 | 1.16 | 0.30 | 1.75 | 0.05 | 1.54 |
| 4.05 | 0.78 | 1.82 | 0.37 | 1.49 | 0.11 | 1.33 |
| 4.15 | 0.97 | 2.46 | 0.42 | 1.65 | 0.19 | 1.20 |
| 4.25 | 1.20 | 3.07 | 0.52 | 1.90 | 0.27 | 1.08 |
| 4.35 | 1.22 | 3.55 | 0.67 | 2.19 | 0.39 | 1.09 |
| 4.45 | 1.26 | 3.71 | 0.81 | 2.43 | 0.63 | 1.12 |
| 4.55 | 1.54 | 2.94 | 0.79 | 2.36 | 0.83 | 1.17 |
| 4.65 | 2.11 | 1.72 | 0.76 | 1.99 | 0.93 | 1.31 |
| 4.75 | 2.29 | 0.74 | 0.65 | 1.78 | 0.82 | 1.31 |
| 4.85 | 1.68 | 0.34 | 0.52 | 1.36 | 0.67 | 1.35 |
| 4.95 | 0.86 | 0.29 | 0.38 | 0.74 | 0.54 | 1.30 |
| 5.05 | 0.37 | 0.40 | 0.33 | 0.44 | 0.60 | 1.24 |
| 5.15 | 0.23 | 0.57 | 0.25 | 0.38 | 0.69 | 1.17 |
| 5.25 | 0.30 | 0.78 | 0.21 | 0.40 | 0.68 | 1.13 |
| 5.35 | 0.39 | 0.99 | 0.23 | 0.46 | 0.59 | 1.16 |
| 5.45 | 0.51 | 1.22 | 0.29 | 0.60 | 0.53 | 1.22 |
| 5.55 | 0.81 | 1.42 | 0.43 | 0.88 | 0.52 | 1.30 |
| 5.65 | 1.34 | 1.62 | 0.56 | 1.20 | 0.60 | 1.44 |
| 5.75 | 1.91 | 1.66 | 0.66 | 1.56 | 0.62 | 1.64 |
| 5.85 | 2.32 | 1.54 | 0.69 | 1.83 | 0.70 | 1.85 |
| 5.95 | 2.46 | 1.26 | 0.64 | 2.02 | 0.74 | 2.09 |

At 725 K:

| r (Å) | Si–Si | Si–Ni | Si–In | Ni–Ni | Ni–In | In–In |
| --- | --- | --- | --- | --- | --- | --- |
| 2.05 | 0 | 0.20 | 0 | 0 | 0 | 0 |
| 2.15 | 0 | 2.25 | 0 | 0.01 | 0 | 0 |
| 2.25 | 0.08 | 6.98 | 0 | 0.51 | 0 | 0 |
| 2.35 | 0.51 | 9.30 | 0 | 2.74 | 0.09 | 0 |
| 2.45 | 1.34 | 7.25 | 0.02 | 4.91 | 0.47 | 0 |
| 2.55 | 2.12 | 4.01 | 0.09 | 4.54 | 1.33 | 0.02 |
| 2.65 | 2.60 | 1.93 | 0.27 | 2.75 | 1.73 | 0.13 |
| 2.75 | 2.26 | 0.86 | 0.53 | 1.30 | 1.35 | 0.83 |
| 2.85 | 1.82 | 0.33 | 0.78 | 0.61 | 0.97 | 2.20 |
| 2.95 | 1.53 | 0.15 | 0.90 | 0.36 | 0.60 | 3.47 |
| 3.05 | 1.46 | 0.06 | 0.96 | 0.23 | 0.36 | 4.19 |
| 3.15 | 1.82 | 0.03 | 0.97 | 0.31 | 0.20 | 4.28 |
| 3.25 | 2.43 | 0.03 | 0.98 | 0.41 | 0.14 | 4.12 |
| 3.35 | 2.75 | 0.06 | 0.82 | 0.55 | 0.10 | 3.63 |
| 3.45 | 2.34 | 0.11 | 0.69 | 0.84 | 0.06 | 3.01 |
| 3.55 | 1.84 | 0.21 | 0.44 | 1.16 | 0.06 | 2.74 |
| 3.65 | 1.50 | 0.38 | 0.30 | 1.68 | 0.04 | 2.23 |
| 3.75 | 1.48 | 0.59 | 0.23 | 2.14 | 0.04 | 1.98 |
| 3.85 | 1.19 | 0.88 | 0.21 | 2.24 | 0.05 | 1.71 |
| 3.95 | 0.91 | 1.25 | 0.26 | 1.99 | 0.10 | 1.59 |
| 4.05 | 0.88 | 1.81 | 0.33 | 1.68 | 0.14 | 1.41 |
| 4.15 | 0.95 | 2.44 | 0.39 | 1.78 | 0.20 | 1.27 |
| 4.25 | 1.16 | 2.96 | 0.50 | 1.93 | 0.28 | 1.16 |
| 4.35 | 1.18 | 3.37 | 0.61 | 2.12 | 0.41 | 1.14 |
| 4.45 | 1.33 | 3.32 | 0.73 | 2.25 | 0.56 | 1.19 |
| 4.55 | 1.53 | 2.79 | 0.73 | 2.24 | 0.74 | 1.19 |
| 4.65 | 2.01 | 1.90 | 0.70 | 1.95 | 0.73 | 1.17 |
| 4.75 | 2.08 | 1.06 | 0.63 | 1.70 | 0.77 | 1.26 |
| 4.85 | 1.66 | 0.61 | 0.54 | 1.43 | 0.66 | 1.22 |
| 4.95 | 1.01 | 0.42 | 0.45 | 0.93 | 0.60 | 1.24 |
| 5.05 | 0.56 | 0.45 | 0.34 | 0.61 | 0.59 | 1.25 |
| 5.15 | 0.35 | 0.58 | 0.29 | 0.45 | 0.63 | 1.20 |
| 5.25 | 0.33 | 0.76 | 0.26 | 0.44 | 0.69 | 1.26 |
| 5.35 | 0.38 | 0.96 | 0.27 | 0.51 | 0.66 | 1.26 |
| 5.45 | 0.59 | 1.21 | 0.31 | 0.65 | 0.61 | 1.27 |
| 5.55 | 0.89 | 1.37 | 0.42 | 0.91 | 0.58 | 1.42 |
| 5.65 | 1.28 | 1.52 | 0.53 | 1.13 | 0.61 | 1.52 |
| 5.75 | 1.76 | 1.57 | 0.65 | 1.49 | 0.63 | 1.68 |
| 5.85 | 2.17 | 1.49 | 0.67 | 1.71 | 0.67 | 1.84 |
| 5.95 | 2.39 | 1.35 | 0.68 | 1.90 | 0.70 | 1.90 |

At 950 K:

| r (Å) | Si–Si | Si–Ni | Si–In | Ni–Ni | Ni–In | In–In |
| --- | --- | --- | --- | --- | --- | --- |
| 1.95 | 0 | 0.01 | 0 | 0 | 0 | 0 |
| 2.05 | 0 | 0.37 | 0 | 0 | 0 | 0 |
| 2.15 | 0 | 2.79 | 0 | 0.04 | 0 | 0 |
| 2.25 | 0.12 | 6.74 | 0 | 0.68 | 0.01 | 0 |
| 2.35 | 0.58 | 8.57 | 0 | 2.70 | 0.11 | 0 |
| 2.45 | 1.49 | 6.84 | 0.03 | 4.51 | 0.53 | 0 |
| 2.55 | 2.17 | 4.14 | 0.13 | 4.29 | 1.17 | 0.03 |
| 2.65 | 2.34 | 2.14 | 0.26 | 2.87 | 1.44 | 0.34 |
| 2.75 | 2.18 | 1.11 | 0.49 | 1.60 | 1.35 | 1.10 |
| 2.85 | 1.80 | 0.52 | 0.69 | 0.84 | 0.93 | 2.38 |
| 2.95 | 1.52 | 0.28 | 0.86 | 0.48 | 0.64 | 3.49 |
| 3.05 | 1.69 | 0.12 | 0.93 | 0.32 | 0.39 | 4.09 |
| 3.15 | 1.91 | 0.08 | 0.93 | 0.36 | 0.25 | 4.06 |
| 3.25 | 2.21 | 0.07 | 0.94 | 0.46 | 0.17 | 3.63 |
| 3.35 | 2.51 | 0.09 | 0.81 | 0.57 | 0.11 | 3.31 |
| 3.45 | 2.34 | 0.14 | 0.71 | 0.81 | 0.11 | 2.88 |
| 3.55 | 1.90 | 0.23 | 0.53 | 1.13 | 0.08 | 2.49 |
| 3.65 | 1.66 | 0.37 | 0.35 | 1.55 | 0.07 | 2.22 |
| 3.75 | 1.51 | 0.60 | 0.29 | 1.94 | 0.08 | 1.88 |
| 3.85 | 1.28 | 0.90 | 0.27 | 2.03 | 0.09 | 1.78 |
| 3.95 | 1.04 | 1.29 | 0.25 | 2.07 | 0.14 | 1.72 |
| 4.05 | 0.96 | 1.79 | 0.29 | 1.88 | 0.18 | 1.51 |
| 4.15 | 0.99 | 2.38 | 0.35 | 1.90 | 0.24 | 1.28 |
| 4.25 | 1.06 | 2.89 | 0.44 | 2.01 | 0.31 | 1.26 |
| 4.35 | 1.16 | 3.16 | 0.56 | 2.18 | 0.40 | 1.28 |
| 4.45 | 1.32 | 3.06 | 0.63 | 2.14 | 0.52 | 1.18 |
| 4.55 | 1.59 | 2.67 | 0.69 | 2.08 | 0.62 | 1.18 |
| 4.65 | 1.90 | 2.02 | 0.64 | 1.89 | 0.67 | 1.23 |
| 4.75 | 1.94 | 1.30 | 0.64 | 1.75 | 0.66 | 1.24 |
| 4.85 | 1.61 | 0.83 | 0.55 | 1.38 | 0.62 | 1.25 |
| 4.95 | 1.15 | 0.61 | 0.45 | 1.08 | 0.59 | 1.29 |
| 5.05 | 0.72 | 0.53 | 0.37 | 0.77 | 0.59 | 1.25 |
| 5.15 | 0.47 | 0.61 | 0.33 | 0.56 | 0.60 | 1.27 |
| 5.25 | 0.42 | 0.75 | 0.32 | 0.55 | 0.64 | 1.30 |
| 5.35 | 0.46 | 0.96 | 0.31 | 0.54 | 0.67 | 1.44 |
| 5.45 | 0.60 | 1.15 | 0.38 | 0.67 | 0.66 | 1.43 |
| 5.55 | 0.89 | 1.35 | 0.45 | 0.88 | 0.63 | 1.51 |
| 5.65 | 1.27 | 1.44 | 0.53 | 1.11 | 0.64 | 1.58 |
| 5.75 | 1.69 | 1.49 | 0.62 | 1.40 | 0.62 | 1.66 |
| 5.85 | 2.02 | 1.48 | 0.65 | 1.61 | 0.67 | 1.76 |
| 5.95 | 2.21 | 1.41 | 0.69 | 1.84 | 0.67 | 1.77 |

At 1150 K:

| r (Å) | Si–Si | Si–Ni | Si–In | Ni–Ni | Ni–In | In–In |
| --- | --- | --- | --- | --- | --- | --- |
| 1.95 | 0 | 0.04 | 0 | 0 | 0 | 0 |
| 2.05 | 0 | 0.60 | 0 | 0 | 0 | 0 |
| 2.15 | 0.02 | 3.17 | 0 | 0.06 | 0 | 0 |
| 2.25 | 0.21 | 6.62 | 0 | 0.83 | 0.02 | 0 |
| 2.35 | 0.70 | 7.82 | 0 | 2.39 | 0.17 | 0 |
| 2.45 | 1.50 | 6.29 | 0.04 | 4.15 | 0.61 | 0.01 |
| 2.55 | 2.09 | 4.19 | 0.16 | 4.10 | 1.09 | 0.12 |
| 2.65 | 2.18 | 2.37 | 0.30 | 2.95 | 1.28 | 0.45 |
| 2.75 | 1.97 | 1.34 | 0.50 | 1.86 | 1.16 | 1.49 |
| 2.85 | 1.87 | 0.71 | 0.68 | 1.14 | 0.80 | 2.47 |
| 2.95 | 1.77 | 0.37 | 0.87 | 0.76 | 0.60 | 3.46 |
| 3.05 | 1.79 | 0.23 | 0.88 | 0.55 | 0.39 | 3.85 |
| 3.15 | 1.91 | 0.13 | 0.91 | 0.53 | 0.28 | 3.66 |
| 3.25 | 2.12 | 0.11 | 0.88 | 0.52 | 0.21 | 3.51 |
| 3.35 | 2.22 | 0.13 | 0.81 | 0.60 | 0.14 | 3.28 |
| 3.45 | 2.14 | 0.17 | 0.64 | 0.79 | 0.14 | 2.68 |
| 3.55 | 1.97 | 0.26 | 0.54 | 1.06 | 0.12 | 2.37 |
| 3.65 | 1.82 | 0.39 | 0.45 | 1.41 | 0.12 | 2.27 |
| 3.75 | 1.54 | 0.62 | 0.35 | 1.68 | 0.14 | 1.90 |
| 3.85 | 1.35 | 0.94 | 0.30 | 1.89 | 0.14 | 1.75 |
| 3.95 | 1.12 | 1.31 | 0.29 | 1.99 | 0.17 | 1.61 |
| 4.05 | 1.04 | 1.81 | 0.28 | 1.97 | 0.22 | 1.47 |
| 4.15 | 1.01 | 2.27 | 0.36 | 2.02 | 0.27 | 1.39 |
| 4.25 | 1.07 | 2.64 | 0.43 | 2.13 | 0.34 | 1.42 |
| 4.35 | 1.12 | 2.87 | 0.48 | 2.19 | 0.41 | 1.26 |
| 4.45 | 1.29 | 2.85 | 0.58 | 2.06 | 0.48 | 1.23 |
| 4.55 | 1.57 | 2.51 | 0.62 | 2.05 | 0.56 | 1.28 |
| 4.65 | 1.84 | 2.04 | 0.64 | 1.87 | 0.60 | 1.22 |
| 4.75 | 1.79 | 1.53 | 0.58 | 1.69 | 0.57 | 1.25 |
| 4.85 | 1.54 | 1.12 | 0.54 | 1.41 | 0.56 | 1.25 |
| 4.95 | 1.21 | 0.83 | 0.49 | 1.17 | 0.57 | 1.26 |
| 5.05 | 0.86 | 0.70 | 0.40 | 0.87 | 0.57 | 1.39 |
| 5.15 | 0.62 | 0.72 | 0.36 | 0.69 | 0.60 | 1.34 |
| 5.25 | 0.51 | 0.80 | 0.35 | 0.62 | 0.65 | 1.42 |
| 5.35 | 0.56 | 0.96 | 0.37 | 0.62 | 0.67 | 1.44 |
| 5.45 | 0.67 | 1.10 | 0.42 | 0.72 | 0.66 | 1.43 |
| 5.55 | 0.90 | 1.25 | 0.46 | 0.87 | 0.65 | 1.57 |
| 5.65 | 1.23 | 1.35 | 0.53 | 1.06 | 0.65 | 1.60 |
| 5.75 | 1.59 | 1.44 | 0.60 | 1.31 | 0.65 | 1.59 |
| 5.85 | 1.89 | 1.43 | 0.64 | 1.52 | 0.66 | 1.70 |
| 5.95 | 2.06 | 1.40 | 0.69 | 1.71 | 0.64 | 1.78 |

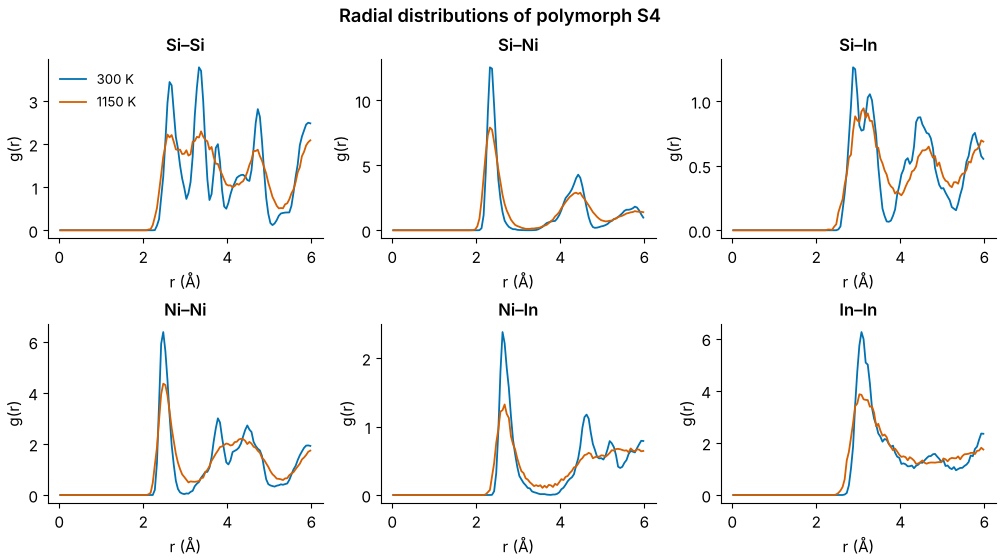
The radial distribution of each pair of elements in polymorph S4, at 300 and 1150 K.

The number of neighbours is the integral of 4πr²ρ g(r) out to the minimum after the first peak, on the finer steps. A peak under 0.8 doesn't count, and a pair is left out unless g(r), smoothed, then falls to under 1 and under 0.6 of the peak within the range gathered.

| T (K) | Pair | Peak (Å) | Height | Minimum (Å) | Of the second round the first | Of the first round the second |
| --- | --- | --- | --- | --- | --- | --- |
| 300 | Si–Si | 2.62 | 3.4 | 3.05 | 2.81 | 2.81 |
| 300 | Si–Ni | 2.33 | 12.5 | 3.25 | 5.67 | 5.67 |
| 500 | Si–Ni | 2.33 | 11.0 | 3.25 | 5.67 | 5.67 |
| 725 | Si–Ni | 2.33 | 9.4 | 3.25 | 5.67 | 5.67 |
| 950 | Si–Ni | 2.33 | 8.7 | 3.25 | 5.67 | 5.67 |
| 1150 | Si–Ni | 2.33 | 7.9 | 3.25 | 5.66 | 5.66 |
| 300 | Si–In | 2.88 | 1.3 | 3.75 | 1.50 | 2.26 |
| 500 | Si–In | 3.28 | 1.1 | 3.75 | 1.52 | 2.29 |
| 725 | Si–In | 3.23 | 1.0 | 3.85 | 1.60 | 2.40 |
| 950 | Si–In | 3.08 | 1.0 | 3.95 | 1.66 | 2.50 |
| 1150 | Si–In | 3.12 | 0.9 | 4.00 | 1.71 | 2.57 |
| 300 | Ni–Ni | 2.48 | 6.4 | 3.00 | 3.34 | 3.34 |
| 500 | Ni–Ni | 2.48 | 5.8 | 3.05 | 3.36 | 3.36 |
| 725 | Ni–Ni | 2.48 | 5.0 | 3.10 | 3.42 | 3.42 |
| 950 | Ni–Ni | 2.48 | 4.8 | 3.10 | 3.46 | 3.46 |
| 1150 | Ni–Ni | 2.48 | 4.4 | 3.20 | 3.71 | 3.71 |
| 300 | Ni–In | 2.62 | 2.4 | 3.80 | 1.17 | 1.75 |
| 500 | Ni–In | 2.68 | 2.0 | 3.80 | 1.16 | 1.74 |
| 725 | Ni–In | 2.62 | 1.8 | 3.75 | 1.13 | 1.70 |
| 950 | Ni–In | 2.68 | 1.5 | 3.65 | 1.09 | 1.64 |
| 1150 | Ni–In | 2.68 | 1.3 | 3.60 | 1.04 | 1.56 |

### Vibrational spectra

Each element's spectrum is the power of the Fourier transform of its velocities, in overlapping windows of 4 ps, with the frequencies corrected for the time step. For comparison the 1152 harmonic modes of the same box were found at 0 K by finite displacements, up to 12.8 THz, and none is imaginary beyond 0.3i THz. The difference between the two is from expansion and anharmonic motion.

The spectrum of Si in 1/THz, smoothed by a Gaussian of σ = 0.15 THz, up to 14.6 THz and without the empty rows:

| THz | Harmonic | 300 K | 500 K | 725 K | 950 K | 1150 K |
| --- | --- | --- | --- | --- | --- | --- |
| 0.12 | 0.002 | 0.000 | 0.000 | 0.001 | 0.001 | 0.002 |
| 0.38 | 0.000 | 0.001 | 0.001 | 0.001 | 0.002 | 0.003 |
| 0.62 | 0.002 | 0.002 | 0.003 | 0.002 | 0.003 | 0.006 |
| 0.88 | 0.003 | 0.003 | 0.003 | 0.004 | 0.005 | 0.009 |
| 1.12 | 0.003 | 0.004 | 0.005 | 0.007 | 0.008 | 0.013 |
| 1.38 | 0.006 | 0.007 | 0.007 | 0.010 | 0.011 | 0.017 |
| 1.62 | 0.011 | 0.010 | 0.011 | 0.014 | 0.016 | 0.022 |
| 1.88 | 0.012 | 0.015 | 0.016 | 0.019 | 0.022 | 0.027 |
| 2.12 | 0.019 | 0.019 | 0.022 | 0.024 | 0.027 | 0.034 |
| 2.38 | 0.022 | 0.023 | 0.026 | 0.030 | 0.033 | 0.040 |
| 2.62 | 0.024 | 0.029 | 0.033 | 0.037 | 0.038 | 0.043 |
| 2.88 | 0.034 | 0.037 | 0.040 | 0.042 | 0.040 | 0.045 |
| 3.12 | 0.042 | 0.038 | 0.039 | 0.041 | 0.039 | 0.047 |
| 3.38 | 0.038 | 0.035 | 0.037 | 0.040 | 0.040 | 0.049 |
| 3.62 | 0.034 | 0.033 | 0.038 | 0.040 | 0.044 | 0.052 |
| 3.88 | 0.029 | 0.035 | 0.038 | 0.040 | 0.047 | 0.056 |
| 4.12 | 0.035 | 0.035 | 0.036 | 0.041 | 0.050 | 0.061 |
| 4.38 | 0.033 | 0.033 | 0.037 | 0.044 | 0.055 | 0.064 |
| 4.62 | 0.032 | 0.037 | 0.041 | 0.049 | 0.061 | 0.068 |
| 4.88 | 0.033 | 0.044 | 0.046 | 0.055 | 0.069 | 0.075 |
| 5.12 | 0.046 | 0.045 | 0.050 | 0.062 | 0.077 | 0.082 |
| 5.38 | 0.034 | 0.048 | 0.060 | 0.073 | 0.085 | 0.087 |
| 5.62 | 0.041 | 0.065 | 0.076 | 0.085 | 0.091 | 0.091 |
| 5.88 | 0.073 | 0.078 | 0.084 | 0.092 | 0.094 | 0.095 |
| 6.12 | 0.082 | 0.084 | 0.092 | 0.096 | 0.098 | 0.099 |
| 6.38 | 0.077 | 0.095 | 0.106 | 0.104 | 0.103 | 0.103 |
| 6.62 | 0.116 | 0.106 | 0.116 | 0.111 | 0.112 | 0.110 |
| 6.88 | 0.125 | 0.112 | 0.121 | 0.117 | 0.122 | 0.118 |
| 7.12 | 0.112 | 0.114 | 0.123 | 0.122 | 0.129 | 0.123 |
| 7.38 | 0.103 | 0.123 | 0.124 | 0.131 | 0.131 | 0.124 |
| 7.62 | 0.142 | 0.146 | 0.136 | 0.140 | 0.132 | 0.123 |
| 7.88 | 0.155 | 0.162 | 0.148 | 0.141 | 0.132 | 0.121 |
| 8.12 | 0.169 | 0.156 | 0.140 | 0.133 | 0.128 | 0.119 |
| 8.38 | 0.204 | 0.140 | 0.127 | 0.125 | 0.124 | 0.118 |
| 8.62 | 0.156 | 0.124 | 0.123 | 0.123 | 0.123 | 0.118 |
| 8.88 | 0.111 | 0.116 | 0.121 | 0.122 | 0.122 | 0.117 |
| 9.12 | 0.070 | 0.111 | 0.118 | 0.121 | 0.125 | 0.118 |
| 9.38 | 0.098 | 0.112 | 0.118 | 0.127 | 0.128 | 0.119 |
| 9.62 | 0.103 | 0.126 | 0.134 | 0.136 | 0.128 | 0.118 |
| 9.88 | 0.108 | 0.147 | 0.153 | 0.143 | 0.128 | 0.113 |
| 10.12 | 0.179 | 0.162 | 0.161 | 0.144 | 0.121 | 0.105 |
| 10.38 | 0.163 | 0.174 | 0.155 | 0.134 | 0.112 | 0.100 |
| 10.62 | 0.254 | 0.164 | 0.136 | 0.119 | 0.104 | 0.096 |
| 10.88 | 0.195 | 0.132 | 0.117 | 0.107 | 0.094 | 0.090 |
| 11.12 | 0.044 | 0.120 | 0.106 | 0.093 | 0.082 | 0.081 |
| 11.38 | 0.118 | 0.118 | 0.102 | 0.079 | 0.074 | 0.071 |
| 11.62 | 0.152 | 0.107 | 0.089 | 0.069 | 0.067 | 0.062 |
| 11.88 | 0.135 | 0.088 | 0.071 | 0.063 | 0.059 | 0.055 |
| 12.12 | 0.128 | 0.071 | 0.060 | 0.058 | 0.053 | 0.049 |
| 12.38 | 0.067 | 0.058 | 0.054 | 0.051 | 0.047 | 0.044 |
| 12.62 | 0.017 | 0.043 | 0.042 | 0.041 | 0.038 | 0.037 |
| 12.88 | 0.006 | 0.027 | 0.030 | 0.031 | 0.031 | 0.031 |
| 13.12 | 0.000 | 0.016 | 0.021 | 0.023 | 0.025 | 0.026 |
| 13.38 | 0.000 | 0.010 | 0.015 | 0.018 | 0.020 | 0.022 |
| 13.62 | 0.000 | 0.007 | 0.011 | 0.014 | 0.016 | 0.019 |
| 13.88 | 0.000 | 0.005 | 0.009 | 0.012 | 0.013 | 0.017 |
| 14.12 | 0.000 | 0.004 | 0.007 | 0.010 | 0.012 | 0.015 |
| 14.38 | 0.000 | 0.004 | 0.006 | 0.008 | 0.010 | 0.013 |
| 14.62 | 0.000 | 0.003 | 0.005 | 0.007 | 0.009 | 0.011 |

The spectrum of Ni in 1/THz, smoothed by a Gaussian of σ = 0.15 THz, up to 14.6 THz and without the empty rows:

| THz | Harmonic | 300 K | 500 K | 725 K | 950 K | 1150 K |
| --- | --- | --- | --- | --- | --- | --- |
| 0.12 | 0.005 | 0.001 | 0.001 | 0.001 | 0.003 | 0.005 |
| 0.38 | 0.001 | 0.002 | 0.003 | 0.003 | 0.005 | 0.009 |
| 0.62 | 0.004 | 0.004 | 0.006 | 0.006 | 0.009 | 0.015 |
| 0.88 | 0.008 | 0.007 | 0.009 | 0.011 | 0.015 | 0.024 |
| 1.12 | 0.008 | 0.011 | 0.013 | 0.019 | 0.024 | 0.035 |
| 1.38 | 0.019 | 0.019 | 0.021 | 0.030 | 0.036 | 0.048 |
| 1.62 | 0.034 | 0.032 | 0.035 | 0.045 | 0.054 | 0.065 |
| 1.88 | 0.047 | 0.050 | 0.055 | 0.064 | 0.074 | 0.084 |
| 2.12 | 0.078 | 0.068 | 0.075 | 0.083 | 0.093 | 0.107 |
| 2.38 | 0.082 | 0.083 | 0.094 | 0.105 | 0.116 | 0.128 |
| 2.62 | 0.082 | 0.107 | 0.121 | 0.134 | 0.138 | 0.142 |
| 2.88 | 0.127 | 0.137 | 0.148 | 0.154 | 0.147 | 0.151 |
| 3.12 | 0.163 | 0.153 | 0.154 | 0.156 | 0.145 | 0.156 |
| 3.38 | 0.146 | 0.152 | 0.154 | 0.154 | 0.147 | 0.163 |
| 3.62 | 0.163 | 0.158 | 0.164 | 0.160 | 0.158 | 0.166 |
| 3.88 | 0.159 | 0.171 | 0.168 | 0.161 | 0.165 | 0.164 |
| 4.12 | 0.164 | 0.166 | 0.160 | 0.154 | 0.164 | 0.160 |
| 4.38 | 0.144 | 0.149 | 0.152 | 0.149 | 0.160 | 0.155 |
| 4.62 | 0.143 | 0.151 | 0.154 | 0.148 | 0.150 | 0.149 |
| 4.88 | 0.146 | 0.160 | 0.148 | 0.141 | 0.141 | 0.140 |
| 5.12 | 0.157 | 0.143 | 0.130 | 0.132 | 0.136 | 0.131 |
| 5.38 | 0.122 | 0.122 | 0.124 | 0.132 | 0.134 | 0.125 |
| 5.62 | 0.104 | 0.128 | 0.131 | 0.135 | 0.130 | 0.120 |
| 5.88 | 0.147 | 0.133 | 0.128 | 0.128 | 0.126 | 0.115 |
| 6.12 | 0.145 | 0.121 | 0.119 | 0.117 | 0.119 | 0.110 |
| 6.38 | 0.110 | 0.110 | 0.114 | 0.113 | 0.113 | 0.105 |
| 6.62 | 0.115 | 0.105 | 0.112 | 0.111 | 0.108 | 0.099 |
| 6.88 | 0.095 | 0.107 | 0.112 | 0.106 | 0.104 | 0.096 |
| 7.12 | 0.099 | 0.109 | 0.106 | 0.098 | 0.095 | 0.091 |
| 7.38 | 0.101 | 0.104 | 0.093 | 0.090 | 0.085 | 0.083 |
| 7.62 | 0.107 | 0.096 | 0.085 | 0.085 | 0.079 | 0.074 |
| 7.88 | 0.089 | 0.089 | 0.084 | 0.079 | 0.074 | 0.067 |
| 8.12 | 0.075 | 0.085 | 0.077 | 0.071 | 0.069 | 0.062 |
| 8.38 | 0.107 | 0.074 | 0.066 | 0.066 | 0.065 | 0.059 |
| 8.62 | 0.084 | 0.061 | 0.061 | 0.065 | 0.062 | 0.057 |
| 8.88 | 0.056 | 0.058 | 0.059 | 0.059 | 0.057 | 0.053 |
| 9.12 | 0.047 | 0.055 | 0.055 | 0.053 | 0.051 | 0.049 |
| 9.38 | 0.048 | 0.049 | 0.050 | 0.051 | 0.048 | 0.046 |
| 9.62 | 0.044 | 0.047 | 0.051 | 0.050 | 0.045 | 0.043 |
| 9.88 | 0.041 | 0.051 | 0.053 | 0.049 | 0.041 | 0.039 |
| 10.12 | 0.061 | 0.054 | 0.050 | 0.045 | 0.038 | 0.036 |
| 10.38 | 0.052 | 0.051 | 0.044 | 0.040 | 0.034 | 0.032 |
| 10.62 | 0.060 | 0.043 | 0.037 | 0.034 | 0.031 | 0.029 |
| 10.88 | 0.045 | 0.031 | 0.031 | 0.031 | 0.027 | 0.025 |
| 11.12 | 0.009 | 0.027 | 0.028 | 0.027 | 0.023 | 0.022 |
| 11.38 | 0.023 | 0.028 | 0.028 | 0.022 | 0.020 | 0.020 |
| 11.62 | 0.035 | 0.027 | 0.024 | 0.018 | 0.017 | 0.017 |
| 11.88 | 0.030 | 0.023 | 0.019 | 0.016 | 0.015 | 0.014 |
| 12.12 | 0.027 | 0.018 | 0.015 | 0.014 | 0.014 | 0.013 |
| 12.38 | 0.022 | 0.015 | 0.014 | 0.013 | 0.012 | 0.011 |
| 12.62 | 0.009 | 0.012 | 0.011 | 0.011 | 0.010 | 0.010 |
| 12.88 | 0.005 | 0.008 | 0.008 | 0.008 | 0.008 | 0.008 |
| 13.12 | 0.000 | 0.005 | 0.006 | 0.006 | 0.007 | 0.007 |
| 13.38 | 0.000 | 0.003 | 0.004 | 0.005 | 0.006 | 0.006 |
| 13.62 | 0.000 | 0.002 | 0.003 | 0.004 | 0.005 | 0.005 |
| 13.88 | 0.000 | 0.002 | 0.003 | 0.003 | 0.004 | 0.005 |
| 14.12 | 0.000 | 0.001 | 0.002 | 0.003 | 0.003 | 0.004 |
| 14.38 | 0.000 | 0.001 | 0.002 | 0.002 | 0.003 | 0.004 |
| 14.62 | 0.000 | 0.001 | 0.002 | 0.002 | 0.003 | 0.003 |

The spectrum of In in 1/THz, smoothed by a Gaussian of σ = 0.15 THz, up to 14.6 THz and without the empty rows:

| THz | Harmonic | 300 K | 500 K | 725 K | 950 K | 1150 K |
| --- | --- | --- | --- | --- | --- | --- |
| 0.12 | 0.037 | 0.056 | 0.089 | 0.110 | 0.155 | 0.191 |
| 0.38 | 0.117 | 0.105 | 0.136 | 0.150 | 0.188 | 0.224 |
| 0.62 | 0.180 | 0.174 | 0.188 | 0.192 | 0.218 | 0.243 |
| 0.88 | 0.180 | 0.231 | 0.229 | 0.230 | 0.242 | 0.256 |
| 1.12 | 0.147 | 0.259 | 0.260 | 0.259 | 0.259 | 0.266 |
| 1.38 | 0.228 | 0.265 | 0.267 | 0.270 | 0.263 | 0.267 |
| 1.62 | 0.300 | 0.265 | 0.263 | 0.272 | 0.267 | 0.270 |
| 1.88 | 0.244 | 0.269 | 0.273 | 0.290 | 0.278 | 0.272 |
| 2.12 | 0.250 | 0.280 | 0.285 | 0.301 | 0.276 | 0.257 |
| 2.38 | 0.282 | 0.275 | 0.277 | 0.280 | 0.248 | 0.224 |
| 2.62 | 0.233 | 0.253 | 0.253 | 0.245 | 0.213 | 0.192 |
| 2.88 | 0.253 | 0.235 | 0.231 | 0.214 | 0.190 | 0.173 |
| 3.12 | 0.231 | 0.220 | 0.210 | 0.183 | 0.171 | 0.159 |
| 3.38 | 0.185 | 0.204 | 0.182 | 0.155 | 0.152 | 0.143 |
| 3.62 | 0.195 | 0.184 | 0.154 | 0.135 | 0.135 | 0.127 |
| 3.88 | 0.188 | 0.156 | 0.132 | 0.119 | 0.117 | 0.110 |
| 4.12 | 0.163 | 0.126 | 0.108 | 0.101 | 0.097 | 0.093 |
| 4.38 | 0.132 | 0.094 | 0.082 | 0.082 | 0.081 | 0.077 |
| 4.62 | 0.113 | 0.064 | 0.064 | 0.066 | 0.067 | 0.063 |
| 4.88 | 0.102 | 0.046 | 0.051 | 0.054 | 0.055 | 0.051 |
| 5.12 | 0.051 | 0.034 | 0.042 | 0.043 | 0.046 | 0.041 |
| 5.38 | 0.032 | 0.028 | 0.035 | 0.034 | 0.036 | 0.034 |
| 5.62 | 0.030 | 0.027 | 0.027 | 0.027 | 0.028 | 0.027 |
| 5.88 | 0.024 | 0.024 | 0.020 | 0.021 | 0.022 | 0.021 |
| 6.12 | 0.017 | 0.019 | 0.015 | 0.017 | 0.017 | 0.018 |
| 6.38 | 0.018 | 0.014 | 0.013 | 0.014 | 0.014 | 0.015 |
| 6.62 | 0.011 | 0.010 | 0.012 | 0.012 | 0.012 | 0.012 |
| 6.88 | 0.007 | 0.009 | 0.010 | 0.010 | 0.010 | 0.011 |
| 7.12 | 0.007 | 0.008 | 0.008 | 0.008 | 0.009 | 0.009 |
| 7.38 | 0.006 | 0.006 | 0.006 | 0.007 | 0.007 | 0.008 |
| 7.62 | 0.005 | 0.005 | 0.005 | 0.006 | 0.006 | 0.007 |
| 7.88 | 0.003 | 0.004 | 0.004 | 0.005 | 0.005 | 0.006 |
| 8.12 | 0.002 | 0.004 | 0.004 | 0.004 | 0.004 | 0.005 |
| 8.38 | 0.004 | 0.003 | 0.003 | 0.003 | 0.004 | 0.004 |
| 8.62 | 0.003 | 0.002 | 0.002 | 0.003 | 0.003 | 0.004 |
| 8.88 | 0.001 | 0.002 | 0.002 | 0.002 | 0.002 | 0.003 |
| 9.12 | 0.001 | 0.001 | 0.002 | 0.002 | 0.002 | 0.003 |
| 9.38 | 0.001 | 0.001 | 0.001 | 0.002 | 0.002 | 0.002 |
| 9.62 | 0.001 | 0.001 | 0.001 | 0.002 | 0.002 | 0.002 |
| 9.88 | 0.001 | 0.001 | 0.002 | 0.002 | 0.002 | 0.002 |
| 10.12 | 0.001 | 0.001 | 0.001 | 0.002 | 0.001 | 0.001 |
| 10.38 | 0.001 | 0.002 | 0.001 | 0.001 | 0.001 | 0.001 |
| 10.62 | 0.002 | 0.001 | 0.001 | 0.001 | 0.001 | 0.001 |
| 10.88 | 0.001 | 0.001 | 0.001 | 0.001 | 0.001 | 0.001 |
| 11.12 | 0.000 | 0.001 | 0.001 | 0.001 | 0.001 | 0.001 |
| 11.38 | 0.000 | 0.001 | 0.001 | 0.000 | 0.001 | 0.001 |
| 11.62 | 0.000 | 0.000 | 0.001 | 0.000 | 0.000 | 0.000 |

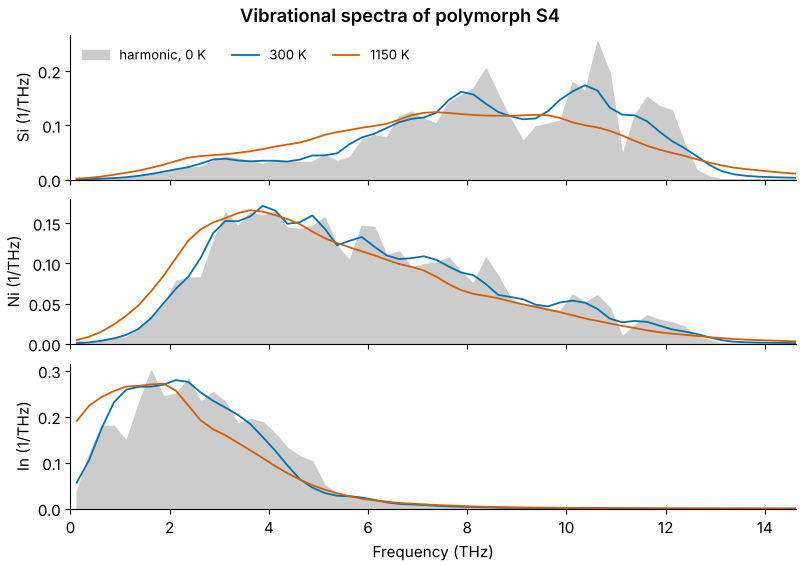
Each element's vibrational spectrum in polymorph S4, from its velocities at 300 and 1150 K, over the harmonic spectrum of the same box at 0 K (grey). Each curve has an area of 1.

Each element's mean frequency is the first moment of its spectrum before smoothing, from 0.2 THz to a quarter above the highest harmonic mode. Broad tails count in it, so it can rise while the peaks fall. The table has it in THz, with the error from the scatter between parts of the run, and its change from the harmonic one.

| Element | Harmonic | 300 K | 500 K | 725 K | 950 K | 1150 K |
| --- | --- | --- | --- | --- | --- | --- |
| Si | 8.55 | 8.48 ± 0.02 (−0.8%) | 8.34 ± 0.03 (−2.4%) | 8.19 ± 0.01 (−4.2%) | 8.03 ± 0.01 (−6.1%) | 7.85 ± 0.02 (−8.1%) |
| Ni | 5.88 | 5.84 ± 0.02 (−0.7%) | 5.76 ± 0.05 (−2.1%) | 5.66 ± 0.02 (−3.8%) | 5.54 ± 0.01 (−5.8%) | 5.37 ± 0.02 (−8.6%) |
| In | 2.69 | 2.52 ± 0.01 (−6.3%) | 2.46 ± 0.03 (−8.5%) | 2.43 ± 0.01 (−9.7%) | 2.39 ± 0.03 (−11.2%) | 2.32 ± 0.02 (−13.7%) |
